# Simulated properties of CuBPbBr7, polymorph S4 (part 2 of 3)

The nominal charges in CuBPbBr7 are Cu +2, B +3, Pb +2 and Br -1. A structure search gave the polymorphs and their orderings their names. “The learned potential” is the interatomic potential of that search. PET-MAD and PET-OMat are open learned potentials, and are named wherever they're used. Our DFT code, like VASP, is a plane-wave DFT code. These logs supplement a report on the compound, whose other calculations supply the inputs that aren't derived here.

S4, an ordered state, as relaxed in r²SCAN+rVV10 with no U, in fractional coordinates:
P1; a 4.273, b 18.612, c 24.183, α 103.8, β 91.2, γ 92.2
Cu 0.630 0.866 0.503
Cu 0.293 0.033 0.503
Cu 0.945 0.199 0.504
Cu 0.625 0.367 0.504
Cu 0.300 0.534 0.503
Cu 0.984 0.702 0.505
B 0.952 0.390 0.263
B 0.184 0.224 0.747
B 0.727 0.720 0.262
B 0.386 0.559 0.747
B 0.704 0.051 0.256
B 0.102 0.891 0.743
Pb 0.807 0.090 0.071
Pb 0.296 0.524 0.936
Pb 0.796 0.422 0.073
Pb 0.294 0.857 0.934
Pb 0.799 0.756 0.072
Pb 0.304 0.189 0.934
Br 0.303 0.284 0.820
Br 0.292 0.124 0.723
Br 0.863 0.939 0.696
Br 0.778 0.459 0.861
Br 0.945 0.114 0.564
Br 0.815 0.153 0.283
Br 0.816 0.329 0.190
Br 0.474 0.000 0.303
Br 0.327 0.157 0.146
Br 0.823 0.231 0.035
Br 0.625 0.950 0.441
Br 0.308 0.951 0.566
Br 0.278 0.117 0.441
Br 0.278 0.383 0.972
Br 0.265 0.618 0.819
Br 0.287 0.456 0.726
Br 0.954 0.269 0.697
Br 0.775 0.791 0.858
Br 0.287 0.449 0.565
Br 0.859 0.491 0.285
Br 0.828 0.661 0.189
Br 0.179 0.345 0.314
Br 0.314 0.487 0.148
Br 0.816 0.564 0.037
Br 0.949 0.282 0.441
Br 0.597 0.281 0.564
Br 0.657 0.454 0.444
Br 0.278 0.716 0.971
Br 0.257 0.949 0.815
Br 0.188 0.790 0.718
Br 0.604 0.606 0.697
Br 0.785 0.123 0.859
Br 0.628 0.782 0.564
Br 0.859 0.821 0.286
Br 0.826 0.996 0.184
Br 0.491 0.674 0.312
Br 0.318 0.821 0.147
Br 0.816 0.897 0.034
Br 0.302 0.617 0.441
Br 0.984 0.620 0.567
Br 0.990 0.787 0.443
Br 0.289 0.048 0.970
Cu has 4 Br at 2.40–2.42 Å; B has 3 Br at 1.89–1.91 Å; Pb has 5 Br at 2.87–3.20 Å.
By those neighbours, the Cu polyhedra share edges with one another and form chains; no two B share an anion; the Pb polyhedra share edges with one another and form chains. All the bonds between cations and anions together form isolated groups and chains.

A calculation below may use another cell or other axes, or relax the structure again.

## The vibrations under pressure: polymorph S4 of CuBPbBr7

The modes are from r²SCAN+rVV10 with a Hubbard U of 3.57 eV on Cu, in our DFT code. The log of the vibrations tells of the spins and the U.

Pressure shortens bonds and usually raises their frequencies, and a mode that falls instead may point to a coming distortion. The elastic constants and the atoms' shifts under strain, from strained cells, gave the cell and the atoms for a small pressure of each sign. Each of those cells then had its force constants calculated as the relaxed one had, by displacements of 0.015 Å in r²SCAN+rVV10 with a Hubbard U of 3.57 eV on Cu, in our DFT code.

### The squeezed cell

Its vectors, as rows in Å, are:

```
 4.1916  -0.0058   0.0220
-0.7212  18.5908  -0.0983
-0.3872  -5.9062  23.2849
```

It returned this stress in GPa, positive in tension:

```
-0.1236   0.0009  -0.0008
 0.0009  -0.1247   0.0008
-0.0008   0.0008  -0.1245
```

So its pressure is +0.1254 GPa from the relaxed cell's -0.0011, at a volume -1.20% from it. The largest force left on an atom is 6.7 meV/Å. Its displaced cells returned these forces in eV/Å, with the shifts in Å:

```
at rest
B1 0.00046 -0.00043 -0.00063
B2 -0.00072 0.00007 -0.00058
B3 -0.00145 0.00102 0.00029
B4 0.00037 -0.00074 -0.00009
B5 -0.00281 0.00067 -0.00089
B6 0.00123 0.00088 -0.00089
Cu1 0.00055 -0.00060 -0.00011
Cu2 0.00047 0.00004 0.00003
Cu3 -0.00011 -0.00049 0.00014
Cu4 -0.00030 0.00106 -0.00010
Cu5 -0.00002 0.00016 -0.00019
Cu6 0.00034 -0.00011 -0.00046
Br1 -0.00093 -0.00165 -0.00340
Br2 -0.00035 0.00421 0.00218
Br3 0.00096 -0.00297 0.00274
Br4 -0.00025 -0.00082 0.00142
Br5 0.00068 -0.00083 -0.00229
Br6 -0.00004 -0.00559 -0.00178
Br7 0.00056 0.00013 0.00296
Br8 0.00397 0.00486 -0.00222
Br9 -0.00014 -0.00084 -0.00120
Br10 0.00008 -0.00149 -0.00048
Br11 -0.00053 0.00036 0.00156
Br12 0.00074 -0.00078 -0.00221
Br13 0.00010 -0.00152 0.00127
Br14 0.00033 0.00056 0.00006
Br15 0.00125 -0.00108 -0.00455
Br16 0.00073 0.00559 0.00082
Br17 0.00295 -0.00222 0.00384
Br18 0.00062 0.00139 -0.00052
Br19 -0.00036 0.00141 -0.00071
Br20 -0.00003 -0.00172 -0.00103
Br21 -0.00061 -0.00160 0.00198
Br22 -0.00204 0.00140 -0.00266
Br23 0.00042 0.00019 -0.00072
Br24 -0.00044 -0.00082 0.00017
Br25 -0.00059 0.00034 0.00202
Br26 0.00070 0.00103 -0.00213
Br27 -0.00072 0.00033 0.00239
Br28 0.00001 0.00038 -0.00019
Br29 -0.00169 -0.00268 -0.00310
Br30 -0.00141 0.00262 0.00223
Br31 -0.00197 -0.00285 0.00250
Br32 0.00026 0.00135 -0.00093
Br33 0.00018 -0.00001 -0.00097
Br34 -0.00059 -0.00339 -0.00049
Br35 -0.00145 0.00139 0.00593
Br36 0.00175 0.00118 -0.00170
Br37 0.00046 0.00236 -0.00199
Br38 -0.00016 0.00061 0.00141
Br39 0.00038 0.00027 0.00086
Br40 -0.00037 -0.00087 -0.00103
Br41 -0.00008 -0.00104 0.00096
Br42 0.00000 0.00041 0.00205
Pb1 -0.00007 0.00133 0.00079
Pb2 0.00008 -0.00010 0.00012
Pb3 -0.00008 0.00097 -0.00010
Pb4 0.00002 -0.00096 0.00049
Pb5 -0.00031 -0.00062 -0.00110
Pb6 -0.00003 0.00026 0.00023

B1 moved by 0.01500 -0.00002 0.00008
B1 -0.14158 0.08329 -0.08586
B2 -0.00029 0.00008 0.00055
B3 -0.00161 -0.00061 0.00004
B4 0.00001 -0.00065 0.00074
B5 -0.00276 -0.00212 -0.00303
B6 0.00149 0.00105 -0.00016
Cu1 0.00065 -0.00094 -0.00022
Cu2 0.00058 -0.00058 0.00012
Cu3 0.00008 -0.00200 0.00077
Cu4 -0.00068 0.00173 0.00081
Cu5 -0.00033 0.00156 0.00017
Cu6 0.00040 0.00005 -0.00076
Br1 -0.00112 -0.00173 -0.00414
Br2 -0.00035 0.00408 0.00200
Br3 0.00083 -0.00282 0.00255
Br4 -0.00026 -0.00087 0.00095
Br5 0.00067 -0.00041 -0.00239
Br6 -0.00009 -0.00445 -0.00102
Br7 0.03600 0.01818 0.04676
Br8 0.00417 0.00559 -0.00226
Br9 0.00038 -0.00102 -0.00112
Br10 -0.00010 -0.00261 -0.00189
Br11 -0.00059 0.00051 0.00160
Br12 0.00072 -0.00055 -0.00225
Br13 0.00003 -0.00123 0.00117
Br14 0.00032 0.00085 -0.00094
Br15 0.00142 -0.00116 -0.00513
Br16 0.00072 0.00545 0.00070
Br17 0.00269 -0.00192 0.00352
Br18 0.00063 0.00134 -0.00074
Br19 -0.00028 0.00110 -0.00087
Br20 0.03518 -0.04537 -0.01574
Br21 -0.00075 -0.00136 0.00245
Br22 0.06804 -0.05587 0.05399
Br23 0.00077 0.00074 -0.00170
Br24 -0.00043 0.00022 -0.00047
Br25 -0.00027 0.00132 0.00068
Br26 0.00076 0.00117 -0.00248
Br27 -0.00056 -0.00005 0.00171
Br28 0.00000 0.00064 -0.00025
Br29 -0.00183 -0.00276 -0.00356
Br30 -0.00138 0.00243 0.00210
Br31 -0.00179 -0.00263 0.00225
Br32 0.00022 0.00109 -0.00153
Br33 0.00020 0.00010 -0.00096
Br34 -0.00033 -0.00237 -0.00017
Br35 -0.00178 0.00183 0.00749
Br36 0.00203 0.00087 -0.00238
Br37 0.00045 0.00259 -0.00179
Br38 -0.00016 0.00066 0.00137
Br39 0.00032 -0.00013 0.00148
Br40 -0.00021 -0.00131 -0.00117
Br41 -0.00017 -0.00100 0.00108
Br42 0.00002 0.00006 0.00194
Pb1 -0.00010 0.00288 0.00044
Pb2 0.00010 -0.00072 0.00125
Pb3 0.00021 -0.00075 0.00291
Pb4 0.00001 -0.00093 0.00095
Pb5 -0.00029 -0.00125 -0.00124
Pb6 0.00002 0.00072 0.00167

B1 moved by -0.01500 0.00002 -0.00008
B1 0.13981 -0.08116 0.08212
B2 -0.00116 0.00006 -0.00170
B3 -0.00130 0.00263 0.00055
B4 0.00073 -0.00083 -0.00091
B5 -0.00287 0.00344 0.00124
B6 0.00096 0.00072 -0.00163
Cu1 0.00045 -0.00026 -0.00001
Cu2 0.00037 0.00066 -0.00007
Cu3 -0.00030 0.00100 -0.00048
Cu4 0.00009 0.00040 -0.00100
Cu5 0.00029 -0.00123 -0.00054
Cu6 0.00029 -0.00028 -0.00018
Br1 -0.00075 -0.00157 -0.00266
Br2 -0.00035 0.00432 0.00235
Br3 0.00109 -0.00311 0.00292
Br4 -0.00024 -0.00077 0.00189
Br5 0.00068 -0.00126 -0.00220
Br6 0.00002 -0.00672 -0.00253
Br7 -0.03416 -0.01796 -0.04109
Br8 0.00378 0.00414 -0.00219
Br9 -0.00067 -0.00065 -0.00126
Br10 0.00027 -0.00039 0.00091
Br11 -0.00047 0.00021 0.00150
Br12 0.00078 -0.00101 -0.00216
Br13 0.00016 -0.00182 0.00136
Br14 0.00033 0.00028 0.00107
Br15 0.00108 -0.00100 -0.00396
Br16 0.00074 0.00573 0.00095
Br17 0.00322 -0.00252 0.00415
Br18 0.00061 0.00144 -0.00029
Br19 -0.00043 0.00172 -0.00054
Br20 -0.03442 0.04181 0.01362
Br21 -0.00046 -0.00183 0.00152
Br22 -0.07096 0.05585 -0.05653
Br23 0.00006 -0.00036 0.00029
Br24 -0.00046 -0.00184 0.00082
Br25 -0.00091 -0.00062 0.00336
Br26 0.00065 0.00090 -0.00178
Br27 -0.00086 0.00070 0.00304
Br28 0.00001 0.00014 -0.00012
Br29 -0.00154 -0.00260 -0.00262
Br30 -0.00143 0.00281 0.00236
Br31 -0.00214 -0.00307 0.00275
Br32 0.00031 0.00160 -0.00034
Br33 0.00017 -0.00012 -0.00099
Br34 -0.00085 -0.00440 -0.00080
Br35 -0.00111 0.00096 0.00437
Br36 0.00147 0.00151 -0.00103
Br37 0.00047 0.00214 -0.00219
Br38 -0.00016 0.00055 0.00145
Br39 0.00043 0.00067 0.00024
Br40 -0.00054 -0.00042 -0.00089
Br41 0.00001 -0.00109 0.00083
Br42 -0.00002 0.00075 0.00217
Pb1 -0.00003 -0.00019 0.00115
Pb2 0.00007 0.00050 -0.00102
Pb3 -0.00036 0.00265 -0.00310
Pb4 0.00002 -0.00100 0.00002
Pb5 -0.00033 0.00000 -0.00094
Pb6 -0.00009 -0.00018 -0.00123

B1 moved by -0.00058 0.01499 -0.00008
B1 0.08885 -0.35120 -0.04471
B2 -0.00070 0.00004 -0.00049
B3 0.00167 0.00583 -0.00338
B4 0.00030 -0.00095 -0.00005
B5 -0.00140 0.00538 0.00061
B6 0.00140 0.00118 -0.00028
Cu1 0.00023 0.00053 0.00030
Cu2 0.00025 0.00106 -0.00005
Cu3 -0.00018 0.00078 -0.00063
Cu4 0.00012 -0.00038 -0.00119
Cu5 0.00049 -0.00246 0.00015
Cu6 -0.00024 0.00049 0.00087
Br1 -0.00091 -0.00166 -0.00357
Br2 -0.00034 0.00426 0.00221
Br3 0.00087 -0.00290 0.00260
Br4 -0.00024 -0.00072 0.00166
Br5 0.00074 -0.00121 -0.00224
Br6 -0.00052 -0.00724 -0.00335
Br7 0.01682 0.04754 0.05590
Br8 0.00298 0.00310 -0.00135
Br9 0.00033 -0.00092 -0.00234
Br10 0.00011 -0.00109 -0.00188
Br11 -0.00044 -0.00006 0.00151
Br12 0.00085 -0.00128 -0.00229
Br13 0.00006 -0.00186 0.00144
Br14 0.00032 0.00095 0.00088
Br15 0.00127 -0.00105 -0.00457
Br16 0.00075 0.00566 0.00082
Br17 0.00291 -0.00220 0.00374
Br18 0.00063 0.00126 -0.00066
Br19 -0.00033 0.00188 -0.00060
Br20 -0.04737 0.20587 0.05832
Br21 -0.00082 -0.00195 0.00320
Br22 -0.06026 0.09777 -0.07499
Br23 0.00056 0.00374 0.00293
Br24 -0.00045 0.00038 0.00068
Br25 -0.00080 -0.00017 0.00301
Br26 0.00072 0.00119 -0.00195
Br27 -0.00071 0.00154 0.00391
Br28 0.00001 -0.00004 0.00020
Br29 -0.00182 -0.00276 -0.00344
Br30 -0.00136 0.00237 0.00207
Br31 -0.00193 -0.00274 0.00250
Br32 0.00026 0.00121 -0.00144
Br33 0.00029 -0.00053 -0.00123
Br34 -0.00170 -0.00611 -0.00075
Br35 -0.00131 0.00080 0.00511
Br36 -0.00011 -0.00002 0.00172
Br37 0.00045 0.00196 -0.00156
Br38 -0.00013 -0.00059 0.00143
Br39 0.00095 0.00075 -0.00095
Br40 -0.00064 -0.00009 -0.00106
Br41 0.00008 -0.00145 0.00069
Br42 0.00005 0.00024 0.00101
Pb1 -0.00017 0.00238 0.00309
Pb2 0.00009 -0.00018 -0.00037
Pb3 -0.00011 -0.00662 -0.00072
Pb4 -0.00001 -0.00010 0.00075
Pb5 -0.00031 0.00075 -0.00278
Pb6 -0.00003 -0.00035 0.00156

B1 moved by 0.00058 -0.01499 0.00008
B1 -0.08690 0.33768 0.03361
B2 -0.00075 0.00010 -0.00067
B3 -0.00457 -0.00377 0.00397
B4 0.00045 -0.00052 -0.00012
B5 -0.00423 -0.00404 -0.00239
B6 0.00105 0.00059 -0.00151
Cu1 0.00086 -0.00172 -0.00053
Cu2 0.00070 -0.00097 0.00010
Cu3 -0.00004 -0.00176 0.00091
Cu4 -0.00071 0.00249 0.00100
Cu5 -0.00052 0.00276 -0.00051
Cu6 0.00093 -0.00072 -0.00180
Br1 -0.00095 -0.00164 -0.00322
Br2 -0.00036 0.00414 0.00216
Br3 0.00105 -0.00303 0.00288
Br4 -0.00025 -0.00092 0.00119
Br5 0.00061 -0.00046 -0.00234
Br6 0.00045 -0.00393 -0.00021
Br7 -0.01587 -0.04651 -0.05048
Br8 0.00496 0.00661 -0.00309
Br9 -0.00062 -0.00076 -0.00005
Br10 0.00005 -0.00190 0.00089
Br11 -0.00062 0.00078 0.00160
Br12 0.00064 -0.00028 -0.00213
Br13 0.00014 -0.00119 0.00109
Br14 0.00034 0.00018 -0.00074
Br15 0.00123 -0.00112 -0.00452
Br16 0.00071 0.00551 0.00083
Br17 0.00300 -0.00225 0.00394
Br18 0.00061 0.00152 -0.00037
Br19 -0.00038 0.00093 -0.00083
Br20 0.04273 -0.19469 -0.05452
Br21 -0.00039 -0.00125 0.00076
Br22 0.05991 -0.09769 0.07414
Br23 0.00028 -0.00334 -0.00428
Br24 -0.00044 -0.00200 -0.00033
Br25 -0.00038 0.00086 0.00102
Br26 0.00069 0.00087 -0.00231
Br27 -0.00072 -0.00088 0.00080
Br28 0.00001 0.00081 -0.00057
Br29 -0.00155 -0.00260 -0.00274
Br30 -0.00145 0.00287 0.00239
Br31 -0.00201 -0.00297 0.00251
Br32 0.00026 0.00149 -0.00042
Br33 0.00008 0.00051 -0.00072
Br34 0.00052 -0.00068 -0.00023
Br35 -0.00158 0.00198 0.00675
Br36 0.00360 0.00239 -0.00512
Br37 0.00046 0.00276 -0.00242
Br38 -0.00019 0.00180 0.00140
Br39 -0.00019 -0.00021 0.00263
Br40 -0.00011 -0.00164 -0.00099
Br41 -0.00024 -0.00064 0.00122
Br42 -0.00005 0.00058 0.00309
Pb1 0.00004 0.00032 -0.00148
Pb2 0.00008 -0.00003 0.00059
Pb3 -0.00004 0.00848 0.00052
Pb4 0.00004 -0.00182 0.00021
Pb5 -0.00031 -0.00199 0.00059
Pb6 -0.00004 0.00088 -0.00112

B1 moved by -0.00024 -0.00369 0.01454
B1 -0.09852 0.04574 -0.29256
B2 0.00024 0.00009 0.00194
B3 -0.00022 0.00115 -0.00320
B4 -0.00050 -0.00069 0.00184
B5 -0.00242 -0.00361 -0.00585
B6 0.00191 0.00147 0.00109
Cu1 0.00055 -0.00058 -0.00005
Cu2 0.00054 -0.00061 0.00023
Cu3 -0.00001 -0.00232 0.00095
Cu4 -0.00065 0.00054 0.00146
Cu5 -0.00075 0.00203 0.00100
Cu6 0.00016 0.00062 -0.00040
Br1 -0.00133 -0.00182 -0.00508
Br2 -0.00035 0.00396 0.00181
Br3 0.00062 -0.00262 0.00225
Br4 -0.00026 -0.00088 0.00044
Br5 0.00074 -0.00027 -0.00246
Br6 0.00019 -0.00387 -0.00033
Br7 0.03631 0.04452 0.15342
Br8 0.00394 0.00563 -0.00172
Br9 -0.00063 -0.00369 -0.00352
Br10 0.00007 -0.00249 -0.00215
Br11 -0.00060 0.00040 0.00162
Br12 0.00076 -0.00062 -0.00237
Br13 -0.00003 -0.00112 0.00114
Br14 0.00033 0.00146 -0.00191
Br15 0.00166 -0.00125 -0.00590
Br16 0.00072 0.00533 0.00053
Br17 0.00237 -0.00156 0.00309
Br18 0.00064 0.00120 -0.00111
Br19 -0.00032 0.00127 -0.00103
Br20 -0.00541 0.00524 0.02678
Br21 -0.00104 -0.00143 0.00392
Br22 0.06720 -0.09287 0.10605
Br23 0.00009 0.00229 -0.00170
Br24 -0.00048 0.00190 -0.00118
Br25 -0.00055 0.00074 0.00158
Br26 0.00073 0.00154 -0.00265
Br27 -0.00005 0.00033 0.00138
Br28 0.00000 0.00071 -0.00004
Br29 -0.00210 -0.00291 -0.00433
Br30 -0.00132 0.00204 0.00185
Br31 -0.00154 -0.00227 0.00192
Br32 0.00024 0.00087 -0.00236
Br33 0.00028 -0.00013 -0.00106
Br34 -0.00064 -0.00302 0.00014
Br35 -0.00219 0.00209 0.00949
Br36 0.00128 0.00003 -0.00075
Br37 0.00043 0.00261 -0.00119
Br38 -0.00014 -0.00013 0.00137
Br39 0.00048 -0.00026 0.00123
Br40 -0.00012 -0.00159 -0.00144
Br41 -0.00013 -0.00120 0.00101
Br42 -0.00004 -0.00018 0.00064
Pb1 -0.00003 0.00492 0.00310
Pb2 0.00012 -0.00154 0.00251
Pb3 0.00009 -0.00429 0.00781
Pb4 0.00000 -0.00032 0.00173
Pb5 -0.00026 -0.00114 -0.00273
Pb6 -0.00004 0.00061 0.00376

B1 moved by 0.00024 0.00369 -0.01454
B1 0.09713 -0.03424 0.29682
B2 -0.00170 0.00005 -0.00311
B3 -0.00270 0.00087 0.00383
B4 0.00126 -0.00078 -0.00202
B5 -0.00321 0.00493 0.00408
B6 0.00054 0.00030 -0.00289
Cu1 0.00055 -0.00061 -0.00018
Cu2 0.00041 0.00070 -0.00017
Cu3 -0.00021 0.00133 -0.00067
Cu4 0.00005 0.00159 -0.00165
Cu5 0.00071 -0.00171 -0.00137
Cu6 0.00053 -0.00085 -0.00054
Br1 -0.00053 -0.00148 -0.00170
Br2 -0.00036 0.00445 0.00255
Br3 0.00131 -0.00332 0.00324
Br4 -0.00023 -0.00075 0.00242
Br5 0.00062 -0.00139 -0.00212
Br6 -0.00026 -0.00729 -0.00323
Br7 -0.03864 -0.04906 -0.15646
Br8 0.00401 0.00410 -0.00274
Br9 0.00034 0.00204 0.00115
Br10 0.00010 -0.00049 0.00118
Br11 -0.00047 0.00032 0.00149
Br12 0.00073 -0.00093 -0.00204
Br13 0.00023 -0.00193 0.00139
Br14 0.00033 -0.00033 0.00205
Br15 0.00084 -0.00091 -0.00318
Br16 0.00074 0.00583 0.00112
Br17 0.00355 -0.00289 0.00459
Br18 0.00060 0.00158 0.00009
Br19 -0.00039 0.00154 -0.00038
Br20 0.00578 -0.01038 -0.02963
Br21 -0.00016 -0.00177 0.00002
Br22 -0.06595 0.08978 -0.10715
Br23 0.00075 -0.00192 0.00028
Br24 -0.00041 -0.00354 0.00152
Br25 -0.00063 -0.00004 0.00244
Br26 0.00068 0.00053 -0.00161
Br27 -0.00138 0.00031 0.00336
Br28 0.00001 0.00006 -0.00033
Br29 -0.00127 -0.00245 -0.00184
Br30 -0.00150 0.00320 0.00261
Br31 -0.00241 -0.00344 0.00309
Br32 0.00028 0.00183 0.00051
Br33 0.00009 0.00012 -0.00089
Br34 -0.00054 -0.00376 -0.00112
Br35 -0.00070 0.00070 0.00235
Br36 0.00224 0.00235 -0.00269
Br37 0.00049 0.00212 -0.00280
Br38 -0.00019 0.00135 0.00146
Br39 0.00027 0.00079 0.00049
Br40 -0.00063 -0.00013 -0.00061
Br41 -0.00002 -0.00088 0.00090
Br42 0.00003 0.00099 0.00347
Pb1 -0.00010 -0.00225 -0.00151
Pb2 0.00005 0.00134 -0.00229
Pb3 -0.00024 0.00621 -0.00803
Pb4 0.00003 -0.00160 -0.00078
Pb5 -0.00036 -0.00011 0.00056
Pb6 -0.00003 -0.00008 -0.00333

B2 moved by 0.01500 -0.00002 0.00008
B1 0.00089 -0.00038 0.00039
B2 -0.14215 0.09085 -0.07452
B3 -0.00167 0.00117 0.00092
B4 0.00059 -0.00407 -0.00170
B5 -0.00313 0.00077 -0.00014
B6 0.00223 -0.00105 -0.00073
Cu1 0.00066 -0.00052 -0.00038
Cu2 0.00002 0.00089 -0.00009
Cu3 -0.00034 0.00066 0.00127
Cu4 -0.00036 -0.00003 0.00055
Cu5 0.00007 -0.00055 -0.00001
Cu6 0.00046 -0.00055 -0.00054
Br1 0.03045 0.01359 0.03495
Br2 0.03734 -0.04780 -0.01608
Br3 0.00092 -0.00151 0.00207
Br4 0.00022 -0.00083 0.00169
Br5 0.00113 -0.00131 -0.00249
Br6 -0.00006 -0.00576 -0.00188
Br7 0.00037 0.00002 0.00231
Br8 0.00415 0.00503 -0.00247
Br9 -0.00015 -0.00089 -0.00165
Br10 0.00007 -0.00128 -0.00145
Br11 -0.00036 0.00006 0.00144
Br12 0.00055 -0.00103 -0.00183
Br13 0.00009 -0.00183 0.00125
Br14 0.00010 -0.00059 -0.00129
Br15 0.00087 -0.00041 -0.00302
Br16 0.00056 0.00709 0.00119
Br17 0.07404 -0.05641 0.05768
Br18 0.00061 0.00165 -0.00034
Br19 -0.00042 0.00162 -0.00075
Br20 -0.00002 -0.00184 -0.00120
Br21 -0.00049 -0.00167 0.00156
Br22 -0.00228 0.00166 -0.00298
Br23 0.00038 -0.00005 -0.00126
Br24 -0.00043 -0.00118 0.00019
Br25 -0.00059 0.00026 0.00175
Br26 0.00095 0.00115 -0.00316
Br27 -0.00070 0.00072 0.00223
Br28 0.00001 0.00054 -0.00022
Br29 -0.00161 -0.00248 -0.00292
Br30 -0.00184 0.00373 0.00259
Br31 -0.00177 -0.00196 0.00226
Br32 0.00050 0.00171 -0.00190
Br33 0.00009 0.00002 -0.00086
Br34 -0.00062 -0.00356 -0.00062
Br35 -0.00128 0.00134 0.00536
Br36 0.00189 0.00132 -0.00185
Br37 0.00046 0.00233 -0.00218
Br38 -0.00016 0.00088 0.00133
Br39 0.00033 0.00060 0.00080
Br40 -0.00046 -0.00061 -0.00098
Br41 -0.00004 -0.00096 0.00098
Br42 0.00000 0.00137 0.00140
Pb1 -0.00006 0.00077 0.00191
Pb2 0.00005 0.00124 -0.00056
Pb3 -0.00001 0.00149 0.00117
Pb4 0.00003 -0.00169 0.00045
Pb5 -0.00031 -0.00067 -0.00071
Pb6 0.00028 -0.00112 0.00308

B2 moved by -0.01500 0.00002 -0.00008
B1 0.00002 -0.00047 -0.00167
B2 0.14352 -0.09321 0.07649
B3 -0.00122 0.00086 -0.00035
B4 0.00017 0.00264 0.00155
B5 -0.00250 0.00056 -0.00165
B6 0.00022 0.00283 -0.00107
Cu1 0.00043 -0.00067 0.00015
Cu2 0.00094 -0.00081 0.00014
Cu3 0.00012 -0.00165 -0.00100
Cu4 -0.00023 0.00216 -0.00075
Cu5 -0.00011 0.00086 -0.00036
Cu6 0.00023 0.00032 -0.00039
Br1 -0.03305 -0.01701 -0.04193
Br2 -0.03882 0.05588 0.02035
Br3 0.00101 -0.00444 0.00341
Br4 -0.00072 -0.00081 0.00114
Br5 0.00022 -0.00035 -0.00208
Br6 -0.00002 -0.00543 -0.00168
Br7 0.00075 0.00022 0.00360
Br8 0.00379 0.00469 -0.00198
Br9 -0.00014 -0.00080 -0.00075
Br10 0.00010 -0.00171 0.00049
Br11 -0.00070 0.00067 0.00167
Br12 0.00094 -0.00052 -0.00258
Br13 0.00011 -0.00122 0.00128
Br14 0.00055 0.00173 0.00144
Br15 0.00164 -0.00176 -0.00608
Br16 0.00090 0.00405 0.00045
Br17 -0.06941 0.05489 -0.05284
Br18 0.00063 0.00113 -0.00068
Br19 -0.00029 0.00119 -0.00066
Br20 -0.00004 -0.00160 -0.00086
Br21 -0.00073 -0.00152 0.00241
Br22 -0.00179 0.00113 -0.00233
Br23 0.00046 0.00043 -0.00019
Br24 -0.00046 -0.00045 0.00014
Br25 -0.00059 0.00042 0.00231
Br26 0.00045 0.00093 -0.00110
Br27 -0.00073 -0.00007 0.00253
Br28 0.00001 0.00024 -0.00015
Br29 -0.00176 -0.00289 -0.00325
Br30 -0.00098 0.00150 0.00186
Br31 -0.00218 -0.00375 0.00274
Br32 0.00003 0.00100 0.00002
Br33 0.00028 -0.00004 -0.00109
Br34 -0.00056 -0.00322 -0.00036
Br35 -0.00161 0.00144 0.00650
Br36 0.00162 0.00105 -0.00155
Br37 0.00045 0.00239 -0.00180
Br38 -0.00016 0.00033 0.00150
Br39 0.00043 -0.00006 0.00092
Br40 -0.00029 -0.00111 -0.00107
Br41 -0.00012 -0.00112 0.00094
Br42 -0.00001 -0.00056 0.00270
Pb1 -0.00007 0.00191 -0.00031
Pb2 0.00012 -0.00146 0.00082
Pb3 -0.00014 0.00045 -0.00137
Pb4 0.00000 -0.00024 0.00051
Pb5 -0.00030 -0.00058 -0.00149
Pb6 -0.00035 0.00168 -0.00265

B2 moved by -0.00058 0.01499 -0.00008
B1 0.00045 -0.00045 -0.00067
B2 0.09626 -0.33128 -0.03721
B3 -0.00157 0.00131 0.00085
B4 0.00145 0.00425 0.00114
B5 -0.00290 0.00045 -0.00090
B6 -0.00195 0.00563 -0.00425
Cu1 0.00001 0.00004 0.00088
Cu2 0.00094 -0.00091 0.00126
Cu3 0.00035 -0.00352 -0.00091
Cu4 -0.00010 0.00238 -0.00087
Cu5 -0.00017 0.00122 -0.00032
Cu6 0.00001 0.00105 -0.00018
Br1 0.01278 0.04372 0.04896
Br2 -0.04964 0.19268 0.05848
Br3 0.00293 -0.00435 0.00584
Br4 0.00023 -0.00082 0.00037
Br5 0.00012 0.00044 -0.00265
Br6 -0.00001 -0.00550 -0.00176
Br7 0.00059 0.00012 0.00288
Br8 0.00401 0.00496 -0.00220
Br9 -0.00013 -0.00074 -0.00094
Br10 0.00010 -0.00114 0.00037
Br11 -0.00073 0.00065 0.00149
Br12 0.00125 -0.00056 -0.00338
Br13 0.00013 -0.00086 0.00099
Br14 0.00037 0.00088 -0.00116
Br15 0.00146 -0.00183 -0.00552
Br16 0.00042 0.00393 -0.00034
Br17 -0.05885 0.09646 -0.07179
Br18 0.00060 0.00096 -0.00010
Br19 -0.00031 0.00110 -0.00067
Br20 -0.00004 -0.00165 -0.00099
Br21 -0.00050 -0.00168 0.00168
Br22 -0.00205 0.00141 -0.00270
Br23 0.00042 0.00007 -0.00117
Br24 -0.00039 -0.00098 -0.00079
Br25 -0.00067 0.00090 0.00234
Br26 -0.00008 0.00048 -0.00074
Br27 -0.00070 -0.00022 0.00254
Br28 0.00004 -0.00080 -0.00015
Br29 -0.00135 -0.00301 -0.00187
Br30 -0.00036 -0.00005 0.00190
Br31 -0.00280 -0.00461 0.00343
Br32 0.00050 0.00473 0.00302
Br33 0.00037 -0.00036 -0.00118
Br34 -0.00064 -0.00364 -0.00061
Br35 -0.00144 0.00143 0.00596
Br36 0.00182 0.00123 -0.00183
Br37 0.00047 0.00224 -0.00211
Br38 -0.00016 0.00018 0.00181
Br39 0.00052 -0.00029 0.00077
Br40 -0.00027 -0.00136 -0.00103
Br41 -0.00004 -0.00152 0.00076
Br42 -0.00002 0.00166 0.00257
Pb1 -0.00007 0.00129 0.00026
Pb2 -0.00002 0.00082 0.00223
Pb3 -0.00007 0.00036 0.00109
Pb4 0.00001 0.00040 -0.00120
Pb5 -0.00033 0.00021 -0.00088
Pb6 -0.00020 -0.00749 -0.00080

B2 moved by 0.00058 -0.01499 0.00008
B1 0.00047 -0.00040 -0.00059
B2 -0.09921 0.34331 0.04607
B3 -0.00133 0.00072 -0.00027
B4 -0.00071 -0.00571 -0.00129
B5 -0.00273 0.00089 -0.00087
B6 0.00441 -0.00388 0.00246
Cu1 0.00108 -0.00123 -0.00112
Cu2 0.00001 0.00098 -0.00123
Cu3 -0.00056 0.00256 0.00118
Cu4 -0.00050 -0.00025 0.00067
Cu5 0.00014 -0.00091 -0.00006
Cu6 0.00068 -0.00129 -0.00076
Br1 -0.01454 -0.04782 -0.05541
Br2 0.05412 -0.19811 -0.06010
Br3 -0.00102 -0.00156 -0.00037
Br4 -0.00073 -0.00081 0.00246
Br5 0.00123 -0.00210 -0.00186
Br6 -0.00007 -0.00569 -0.00181
Br7 0.00053 0.00013 0.00303
Br8 0.00393 0.00475 -0.00225
Br9 -0.00015 -0.00094 -0.00147
Br10 0.00007 -0.00185 -0.00135
Br11 -0.00033 0.00007 0.00162
Br12 0.00024 -0.00099 -0.00102
Br13 0.00006 -0.00220 0.00154
Br14 0.00028 0.00026 0.00132
Br15 0.00104 -0.00033 -0.00357
Br16 0.00104 0.00722 0.00197
Br17 0.06098 -0.09825 0.07508
Br18 0.00064 0.00181 -0.00094
Br19 -0.00040 0.00172 -0.00075
Br20 -0.00002 -0.00179 -0.00107
Br21 -0.00071 -0.00151 0.00228
Br22 -0.00202 0.00139 -0.00261
Br23 0.00042 0.00032 -0.00027
Br24 -0.00050 -0.00065 0.00113
Br25 -0.00051 -0.00022 0.00171
Br26 0.00149 0.00159 -0.00351
Br27 -0.00073 0.00087 0.00223
Br28 -0.00003 0.00157 -0.00022
Br29 -0.00202 -0.00234 -0.00431
Br30 -0.00246 0.00530 0.00257
Br31 -0.00114 -0.00110 0.00158
Br32 0.00002 -0.00204 -0.00497
Br33 0.00000 0.00035 -0.00077
Br34 -0.00054 -0.00314 -0.00037
Br35 -0.00145 0.00136 0.00589
Br36 0.00169 0.00114 -0.00157
Br37 0.00045 0.00248 -0.00187
Br38 -0.00016 0.00103 0.00102
Br39 0.00024 0.00084 0.00096
Br40 -0.00048 -0.00036 -0.00103
Br41 -0.00012 -0.00057 0.00116
Br42 0.00001 -0.00084 0.00152
Pb1 -0.00006 0.00139 0.00135
Pb2 0.00018 -0.00105 -0.00199
Pb3 -0.00008 0.00158 -0.00129
Pb4 0.00002 -0.00234 0.00218
Pb5 -0.00028 -0.00146 -0.00131
Pb6 0.00013 0.00809 0.00127

B2 moved by -0.00024 -0.00369 0.01454
B1 0.00153 -0.00027 0.00194
B2 -0.09135 0.02986 -0.30321
B3 -0.00214 0.00163 0.00236
B4 0.00110 -0.00545 -0.00438
B5 -0.00371 0.00075 0.00104
B6 -0.00018 0.00114 -0.00460
Cu1 0.00047 -0.00002 0.00000
Cu2 -0.00035 0.00149 0.00074
Cu3 -0.00049 -0.00022 0.00182
Cu4 -0.00021 -0.00078 0.00088
Cu5 0.00006 -0.00067 0.00012
Cu6 0.00033 -0.00024 -0.00036
Br1 0.03337 0.04709 0.16064
Br2 -0.00752 0.01664 0.03227
Br3 0.00150 -0.00413 0.00395
Br4 -0.00076 -0.00377 -0.00079
Br5 0.00140 -0.00099 -0.00308
Br6 -0.00006 -0.00591 -0.00202
Br7 0.00010 -0.00013 0.00130
Br8 0.00447 0.00540 -0.00282
Br9 -0.00015 -0.00089 -0.00219
Br10 0.00010 -0.00060 -0.00250
Br11 -0.00024 -0.00020 0.00118
Br12 0.00059 -0.00115 -0.00181
Br13 0.00006 -0.00166 0.00104
Br14 0.00031 -0.00051 -0.00165
Br15 0.00044 -0.00002 -0.00100
Br16 0.00073 0.00741 0.00157
Br17 0.06681 -0.08938 0.10691
Br18 0.00059 0.00167 0.00038
Br19 -0.00050 0.00173 -0.00072
Br20 -0.00001 -0.00201 -0.00144
Br21 -0.00021 -0.00185 0.00068
Br22 -0.00265 0.00205 -0.00347
Br23 0.00042 -0.00033 -0.00223
Br24 -0.00048 -0.00151 -0.00120
Br25 -0.00052 0.00052 0.00153
Br26 0.00158 0.00123 -0.00270
Br27 -0.00069 0.00090 0.00211
Br28 0.00004 -0.00043 -0.00021
Br29 -0.00115 -0.00254 -0.00106
Br30 -0.00130 0.00291 0.00286
Br31 -0.00207 -0.00203 0.00286
Br32 0.00023 0.00378 -0.00177
Br33 0.00015 -0.00017 -0.00094
Br34 -0.00069 -0.00401 -0.00090
Br35 -0.00103 0.00129 0.00448
Br36 0.00217 0.00157 -0.00220
Br37 0.00048 0.00218 -0.00259
Br38 -0.00016 0.00095 0.00161
Br39 0.00038 0.00060 0.00062
Br40 -0.00048 -0.00066 -0.00095
Br41 0.00004 -0.00117 0.00086
Br42 -0.00004 0.00336 0.00064
Pb1 -0.00004 -0.00021 0.00329
Pb2 0.00009 0.00358 0.00226
Pb3 -0.00007 0.00146 0.00359
Pb4 0.00005 -0.00152 -0.00137
Pb5 -0.00034 0.00002 0.00015
Pb6 0.00005 -0.00578 0.00847

B2 moved by 0.00024 0.00369 -0.01454
B1 -0.00061 -0.00058 -0.00320
B2 0.09256 -0.04187 0.29551
B3 -0.00076 0.00041 -0.00178
B4 -0.00035 0.00400 0.00421
B5 -0.00193 0.00060 -0.00281
B6 0.00260 0.00066 0.00276
Cu1 0.00062 -0.00117 -0.00023
Cu2 0.00130 -0.00142 -0.00069
Cu3 0.00027 -0.00076 -0.00155
Cu4 -0.00039 0.00290 -0.00108
Cu5 -0.00009 0.00098 -0.00049
Cu6 0.00036 0.00001 -0.00058
Br1 -0.03212 -0.04554 -0.15776
Br2 0.00633 -0.00662 -0.02705
Br3 0.00043 -0.00182 0.00155
Br4 0.00027 0.00210 0.00360
Br5 -0.00005 -0.00066 -0.00147
Br6 -0.00001 -0.00528 -0.00155
Br7 0.00102 0.00038 0.00460
Br8 0.00347 0.00432 -0.00162
Br9 -0.00014 -0.00080 -0.00021
Br10 0.00007 -0.00238 0.00151
Br11 -0.00082 0.00092 0.00193
Br12 0.00091 -0.00041 -0.00260
Br13 0.00014 -0.00138 0.00149
Br14 0.00033 0.00164 0.00180
Br15 0.00207 -0.00214 -0.00809
Br16 0.00073 0.00371 0.00006
Br17 -0.06616 0.09063 -0.10325
Br18 0.00065 0.00111 -0.00140
Br19 -0.00021 0.00108 -0.00069
Br20 -0.00005 -0.00143 -0.00062
Br21 -0.00100 -0.00134 0.00329
Br22 -0.00143 0.00074 -0.00184
Br23 0.00041 0.00071 0.00079
Br24 -0.00041 -0.00012 0.00153
Br25 -0.00067 0.00017 0.00252
Br26 -0.00018 0.00083 -0.00156
Br27 -0.00074 -0.00025 0.00265
Br28 -0.00003 0.00120 -0.00017
Br29 -0.00221 -0.00281 -0.00511
Br30 -0.00150 0.00232 0.00160
Br31 -0.00187 -0.00368 0.00215
Br32 0.00029 -0.00106 -0.00012
Br33 0.00021 0.00015 -0.00101
Br34 -0.00049 -0.00278 -0.00007
Br35 -0.00186 0.00149 0.00737
Br36 0.00134 0.00080 -0.00120
Br37 0.00044 0.00254 -0.00139
Br38 -0.00016 0.00027 0.00123
Br39 0.00037 -0.00005 0.00109
Br40 -0.00026 -0.00106 -0.00111
Br41 -0.00020 -0.00092 0.00105
Br42 0.00003 -0.00252 0.00346
Pb1 -0.00009 0.00288 -0.00169
Pb2 0.00008 -0.00379 -0.00200
Pb3 -0.00008 0.00048 -0.00378
Pb4 -0.00002 -0.00040 0.00232
Pb5 -0.00028 -0.00126 -0.00233
Pb6 -0.00011 0.00631 -0.00798

B3 moved by 0.01500 -0.00002 0.00008
B1 0.00030 0.00266 0.00141
B2 -0.00095 -0.00005 -0.00132
B3 -0.14232 -0.07912 0.08198
B4 0.00089 -0.00074 -0.00115
B5 -0.00198 0.00251 -0.00086
B6 0.00092 0.00071 -0.00173
Cu1 0.00085 -0.00192 -0.00047
Cu2 0.00034 -0.00011 0.00026
Cu3 -0.00023 -0.00012 0.00022
Cu4 -0.00040 0.00173 -0.00019
Cu5 -0.00019 0.00130 -0.00077
Cu6 0.00054 -0.00072 -0.00142
Br1 -0.00082 -0.00159 -0.00292
Br2 -0.00038 0.00436 0.00230
Br3 0.00115 -0.00315 0.00298
Br4 -0.00031 -0.00055 0.00201
Br5 0.00070 -0.00099 -0.00232
Br6 -0.00035 -0.00655 -0.00216
Br7 0.00032 -0.00046 0.00129
Br8 0.00418 0.00345 -0.00170
Br9 -0.00016 -0.00109 -0.00140
Br10 0.00008 -0.00157 -0.00042
Br11 -0.00021 0.00067 0.00119
Br12 0.00062 -0.00034 -0.00207
Br13 0.00022 -0.00161 0.00121
Br14 0.00034 0.00091 0.00013
Br15 0.00101 -0.00099 -0.00386
Br16 0.00071 0.00570 0.00102
Br17 0.00309 -0.00238 0.00401
Br18 0.00061 0.00144 -0.00003
Br19 -0.00035 0.00098 -0.00058
Br20 0.00004 -0.00307 -0.00160
Br21 0.03511 -0.02054 -0.04296
Br22 -0.00183 0.00066 -0.00257
Br23 0.00102 0.00067 -0.00080
Br24 -0.00084 0.00024 0.00147
Br25 -0.00055 0.00021 0.00195
Br26 0.00070 0.00081 -0.00206
Br27 -0.00064 0.00006 0.00236
Br28 -0.00002 0.00013 0.00081
Br29 -0.00152 -0.00259 -0.00249
Br30 -0.00145 0.00281 0.00236
Br31 -0.00221 -0.00318 0.00282
Br32 0.00026 0.00140 -0.00071
Br33 0.00014 0.00031 -0.00083
Br34 0.03249 0.04131 0.01520
Br35 -0.00133 0.00122 0.00576
Br36 0.07230 0.05514 -0.05424
Br37 0.00061 0.00199 -0.00110
Br38 -0.00014 -0.00043 0.00210
Br39 0.00006 -0.00021 0.00192
Br40 -0.00034 -0.00085 -0.00086
Br41 0.00005 -0.00049 0.00176
Br42 0.00000 0.00014 0.00213
Pb1 -0.00008 0.00200 0.00092
Pb2 0.00020 -0.00061 -0.00132
Pb3 -0.00011 -0.00045 0.00037
Pb4 0.00001 -0.00039 -0.00070
Pb5 -0.00008 0.00110 -0.00402
Pb6 -0.00003 0.00027 -0.00028

B3 moved by -0.01500 0.00002 -0.00008
B1 0.00062 -0.00355 -0.00270
B2 -0.00050 0.00020 0.00017
B3 0.14225 0.08423 -0.08388
B4 -0.00014 -0.00073 0.00099
B5 -0.00365 -0.00118 -0.00091
B6 0.00153 0.00106 -0.00005
Cu1 0.00024 0.00073 0.00026
Cu2 0.00061 0.00019 -0.00021
Cu3 0.00001 -0.00087 0.00006
Cu4 -0.00019 0.00040 -0.00001
Cu5 0.00016 -0.00099 0.00040
Cu6 0.00015 0.00048 0.00049
Br1 -0.00105 -0.00171 -0.00388
Br2 -0.00032 0.00405 0.00205
Br3 0.00077 -0.00278 0.00249
Br4 -0.00019 -0.00108 0.00083
Br5 0.00067 -0.00067 -0.00227
Br6 0.00028 -0.00463 -0.00140
Br7 0.00080 0.00072 0.00463
Br8 0.00376 0.00627 -0.00274
Br9 -0.00013 -0.00059 -0.00100
Br10 0.00009 -0.00141 -0.00054
Br11 -0.00087 0.00004 0.00192
Br12 0.00089 -0.00121 -0.00234
Br13 -0.00003 -0.00144 0.00132
Br14 0.00031 0.00021 0.00000
Br15 0.00149 -0.00118 -0.00524
Br16 0.00075 0.00546 0.00062
Br17 0.00282 -0.00207 0.00366
Br18 0.00063 0.00134 -0.00100
Br19 -0.00034 0.00183 -0.00083
Br20 -0.00010 -0.00035 -0.00045
Br21 -0.03707 0.01733 0.04670
Br22 -0.00225 0.00215 -0.00274
Br23 -0.00018 -0.00027 -0.00063
Br24 -0.00006 -0.00189 -0.00115
Br25 -0.00065 0.00047 0.00210
Br26 0.00072 0.00127 -0.00220
Br27 -0.00080 0.00059 0.00241
Br28 0.00004 0.00064 -0.00118
Br29 -0.00185 -0.00278 -0.00370
Br30 -0.00137 0.00243 0.00210
Br31 -0.00173 -0.00252 0.00218
Br32 0.00026 0.00130 -0.00115
Br33 0.00023 -0.00032 -0.00112
Br34 -0.03447 -0.04822 -0.01625
Br35 -0.00156 0.00157 0.00610
Br36 -0.07008 -0.05565 0.05363
Br37 0.00032 0.00273 -0.00285
Br38 -0.00018 0.00165 0.00073
Br39 0.00069 0.00075 -0.00019
Br40 -0.00040 -0.00087 -0.00119
Br41 -0.00021 -0.00161 0.00013
Br42 0.00000 0.00068 0.00198
Pb1 -0.00005 0.00067 0.00069
Pb2 -0.00003 0.00040 0.00155
Pb3 -0.00004 0.00240 -0.00055
Pb4 0.00002 -0.00153 0.00164
Pb5 -0.00054 -0.00238 0.00185
Pb6 -0.00004 0.00025 0.00069

B3 moved by -0.00058 0.01499 -0.00008
B1 -0.00115 0.00420 0.00063
B2 -0.00057 0.00038 0.00014
B3 -0.07892 -0.33998 -0.05231
B4 0.00030 -0.00085 0.00005
B5 0.00063 0.00574 -0.00499
B6 0.00137 0.00066 -0.00077
Cu1 0.00109 -0.00294 0.00035
Cu2 -0.00020 0.00067 0.00123
Cu3 -0.00047 0.00068 0.00051
Cu4 -0.00048 0.00208 -0.00015
Cu5 -0.00004 0.00111 -0.00097
Cu6 0.00062 -0.00189 -0.00149
Br1 -0.00106 -0.00174 -0.00379
Br2 -0.00029 0.00394 0.00202
Br3 0.00091 -0.00284 0.00269
Br4 -0.00026 -0.00099 0.00085
Br5 0.00087 -0.00139 -0.00256
Br6 -0.00101 -0.00829 -0.00207
Br7 0.00051 -0.00055 0.00208
Br8 0.00196 0.00330 0.00110
Br9 -0.00017 -0.00127 -0.00080
Br10 0.00011 -0.00281 -0.00046
Br11 0.00028 0.00082 0.00026
Br12 0.00046 -0.00008 -0.00222
Br13 0.00029 -0.00193 0.00119
Br14 0.00032 0.00037 -0.00104
Br15 0.00125 -0.00109 -0.00473
Br16 0.00074 0.00569 0.00086
Br17 0.00287 -0.00218 0.00365
Br18 0.00062 0.00148 -0.00031
Br19 -0.00031 0.00093 -0.00059
Br20 0.00069 -0.00329 -0.00234
Br21 -0.02102 0.04592 0.05731
Br22 -0.00109 -0.00028 -0.00178
Br23 0.00025 -0.00007 -0.00202
Br24 -0.00047 -0.00058 -0.00135
Br25 -0.00051 -0.00005 0.00193
Br26 0.00078 0.00053 -0.00222
Br27 -0.00069 0.00001 0.00244
Br28 -0.00002 0.00085 0.00058
Br29 -0.00172 -0.00265 -0.00316
Br30 -0.00144 0.00269 0.00224
Br31 -0.00190 -0.00278 0.00239
Br32 0.00026 0.00120 -0.00109
Br33 0.00021 0.00046 -0.00096
Br34 0.04380 0.19878 0.05944
Br35 -0.00187 0.00105 0.00766
Br36 0.05465 0.09299 -0.06770
Br37 0.00039 0.00569 0.00160
Br38 -0.00017 0.00180 0.00189
Br39 0.00016 0.00011 0.00172
Br40 -0.00035 -0.00039 -0.00104
Br41 -0.00019 0.00044 0.00182
Br42 0.00000 0.00000 0.00245
Pb1 -0.00006 0.00283 -0.00098
Pb2 0.00011 -0.00075 0.00161
Pb3 -0.00007 0.00213 0.00226
Pb4 0.00002 -0.00109 0.00008
Pb5 0.00006 -0.00794 -0.00165
Pb6 -0.00005 0.00115 0.00053

B3 moved by 0.00058 -0.01499 0.00008
B1 0.00207 -0.00508 -0.00191
B2 -0.00088 -0.00024 -0.00130
B3 0.07471 0.32960 0.04401
B4 0.00045 -0.00063 -0.00022
B5 -0.00625 -0.00438 0.00322
B6 0.00107 0.00111 -0.00102
Cu1 0.00000 0.00175 -0.00055
Cu2 0.00115 -0.00058 -0.00117
Cu3 0.00025 -0.00167 -0.00023
Cu4 -0.00012 0.00005 -0.00004
Cu5 0.00000 -0.00079 0.00060
Cu6 0.00007 0.00163 0.00057
Br1 -0.00081 -0.00156 -0.00300
Br2 -0.00041 0.00447 0.00233
Br3 0.00102 -0.00310 0.00278
Br4 -0.00024 -0.00065 0.00198
Br5 0.00049 -0.00027 -0.00203
Br6 0.00093 -0.00291 -0.00150
Br7 0.00061 0.00080 0.00383
Br8 0.00597 0.00638 -0.00553
Br9 -0.00012 -0.00041 -0.00159
Br10 0.00005 -0.00017 -0.00050
Br11 -0.00134 -0.00011 0.00280
Br12 0.00103 -0.00147 -0.00218
Br13 -0.00010 -0.00112 0.00133
Br14 0.00034 0.00075 0.00117
Br15 0.00125 -0.00107 -0.00436
Br16 0.00072 0.00548 0.00079
Br17 0.00304 -0.00227 0.00402
Br18 0.00062 0.00129 -0.00072
Br19 -0.00039 0.00187 -0.00082
Br20 -0.00074 -0.00013 0.00030
Br21 0.01994 -0.04833 -0.05395
Br22 -0.00299 0.00308 -0.00353
Br23 0.00058 0.00047 0.00059
Br24 -0.00042 -0.00106 0.00166
Br25 -0.00067 0.00073 0.00212
Br26 0.00064 0.00153 -0.00204
Br27 -0.00074 0.00064 0.00232
Br28 0.00003 -0.00007 -0.00093
Br29 -0.00165 -0.00271 -0.00302
Br30 -0.00138 0.00254 0.00222
Br31 -0.00204 -0.00293 0.00260
Br32 0.00026 0.00149 -0.00077
Br33 0.00017 -0.00047 -0.00098
Br34 -0.04043 -0.19171 -0.05460
Br35 -0.00102 0.00173 0.00420
Br36 -0.05452 -0.09277 0.06802
Br37 0.00051 -0.00096 -0.00549
Br38 -0.00015 -0.00058 0.00095
Br39 0.00059 0.00044 -0.00002
Br40 -0.00039 -0.00134 -0.00101
Br41 0.00003 -0.00251 0.00002
Br42 -0.00001 0.00081 0.00166
Pb1 -0.00007 -0.00014 0.00257
Pb2 0.00006 0.00053 -0.00136
Pb3 -0.00008 -0.00017 -0.00246
Pb4 0.00001 -0.00083 0.00089
Pb5 -0.00068 0.00663 -0.00059
Pb6 -0.00002 -0.00062 -0.00009

B3 moved by -0.00024 -0.00369 0.01454
B1 0.00064 -0.00526 -0.00543
B2 -0.00015 0.00057 0.00148
B3 0.10410 0.04662 -0.29454
B4 -0.00077 -0.00076 0.00231
B5 -0.00133 0.00096 -0.00462
B6 0.00204 0.00106 0.00107
Cu1 -0.00013 0.00118 0.00109
Cu2 0.00036 0.00066 0.00011
Cu3 -0.00012 -0.00050 0.00026
Cu4 -0.00024 0.00043 0.00012
Cu5 0.00004 -0.00143 0.00057
Cu6 0.00013 -0.00066 0.00112
Br1 -0.00126 -0.00185 -0.00469
Br2 -0.00024 0.00369 0.00182
Br3 0.00048 -0.00245 0.00214
Br4 -0.00026 -0.00136 -0.00006
Br5 0.00076 -0.00082 -0.00237
Br6 -0.00020 -0.00536 -0.00115
Br7 0.00106 0.00113 0.00664
Br8 0.00341 0.00360 -0.00089
Br9 -0.00013 -0.00055 -0.00037
Br10 0.00012 -0.00233 -0.00056
Br11 -0.00078 -0.00007 0.00187
Br12 0.00094 -0.00146 -0.00260
Br13 -0.00001 -0.00159 0.00129
Br14 0.00036 -0.00009 -0.00124
Br15 0.00177 -0.00129 -0.00611
Br16 0.00077 0.00536 0.00041
Br17 0.00261 -0.00188 0.00333
Br18 0.00063 0.00133 -0.00151
Br19 -0.00029 0.00185 -0.00084
Br20 -0.00055 0.00032 0.00014
Br21 -0.03948 0.04226 0.15698
Br22 -0.00206 0.00223 -0.00223
Br23 0.00065 -0.00253 -0.00274
Br24 -0.00043 -0.00183 -0.00145
Br25 -0.00064 0.00033 0.00209
Br26 0.00081 0.00116 -0.00237
Br27 -0.00081 0.00067 0.00238
Br28 0.00003 0.00129 -0.00217
Br29 -0.00208 -0.00286 -0.00449
Br30 -0.00135 0.00229 0.00195
Br31 -0.00141 -0.00211 0.00174
Br32 0.00026 0.00115 -0.00151
Br33 0.00017 -0.00016 -0.00128
Br34 0.00406 0.00457 0.02712
Br35 -0.00202 0.00154 0.00791
Br36 -0.06969 -0.09297 0.10520
Br37 0.00058 0.00460 -0.00318
Br38 -0.00019 0.00335 0.00004
Br39 0.00042 0.00039 0.00066
Br40 -0.00045 -0.00045 -0.00138
Br41 0.00043 -0.00123 -0.00014
Br42 -0.00001 0.00077 0.00223
Pb1 -0.00003 0.00088 -0.00092
Pb2 0.00007 0.00040 0.00373
Pb3 -0.00014 0.00471 0.00202
Pb4 0.00004 -0.00241 0.00289
Pb5 -0.00042 -0.00595 0.00672
Pb6 -0.00006 0.00085 0.00146

B3 moved by 0.00024 0.00369 -0.01454
B1 0.00029 0.00437 0.00417
B2 -0.00130 -0.00043 -0.00265
B3 -0.10478 -0.03211 0.30126
B4 0.00152 -0.00071 -0.00249
B5 -0.00433 0.00036 0.00290
B6 0.00040 0.00071 -0.00287
Cu1 0.00122 -0.00236 -0.00131
Cu2 0.00059 -0.00057 -0.00006
Cu3 -0.00009 -0.00049 0.00002
Cu4 -0.00035 0.00169 -0.00031
Cu5 -0.00008 0.00174 -0.00094
Cu6 0.00056 0.00042 -0.00205
Br1 -0.00061 -0.00145 -0.00210
Br2 -0.00046 0.00473 0.00253
Br3 0.00145 -0.00349 0.00333
Br4 -0.00024 -0.00027 0.00290
Br5 0.00060 -0.00084 -0.00222
Br6 0.00014 -0.00581 -0.00241
Br7 0.00005 -0.00088 -0.00073
Br8 0.00454 0.00614 -0.00358
Br9 -0.00016 -0.00114 -0.00203
Br10 0.00005 -0.00064 -0.00040
Br11 -0.00029 0.00079 0.00123
Br12 0.00055 -0.00010 -0.00180
Br13 0.00020 -0.00147 0.00124
Br14 0.00029 0.00122 0.00138
Br15 0.00072 -0.00087 -0.00297
Br16 0.00069 0.00581 0.00124
Br17 0.00331 -0.00257 0.00434
Br18 0.00061 0.00144 0.00048
Br19 -0.00041 0.00095 -0.00057
Br20 0.00049 -0.00372 -0.00218
Br21 0.04192 -0.05031 -0.16244
Br22 -0.00203 0.00058 -0.00308
Br23 0.00019 0.00295 0.00134
Br24 -0.00047 0.00019 0.00177
Br25 -0.00055 0.00036 0.00196
Br26 0.00060 0.00092 -0.00188
Br27 -0.00063 -0.00002 0.00238
Br28 -0.00001 -0.00053 0.00182
Br29 -0.00129 -0.00249 -0.00169
Br30 -0.00147 0.00295 0.00250
Br31 -0.00253 -0.00360 0.00326
Br32 0.00026 0.00155 -0.00034
Br33 0.00020 0.00014 -0.00067
Br34 -0.00566 -0.01305 -0.02890
Br35 -0.00086 0.00125 0.00393
Br36 0.06774 0.08940 -0.10446
Br37 0.00032 0.00011 -0.00076
Br38 -0.00013 -0.00215 0.00280
Br39 0.00033 0.00016 0.00106
Br40 -0.00029 -0.00126 -0.00067
Br41 -0.00058 -0.00087 0.00203
Br42 0.00000 0.00004 0.00187
Pb1 -0.00010 0.00179 0.00254
Pb2 0.00009 -0.00061 -0.00351
Pb3 -0.00001 -0.00277 -0.00221
Pb4 -0.00001 0.00049 -0.00195
Pb5 -0.00019 0.00471 -0.00895
Pb6 -0.00001 -0.00033 -0.00104

B4 moved by 0.01500 -0.00002 0.00008
B1 0.00011 -0.00052 -0.00157
B2 -0.00053 0.00118 0.00043
B3 -0.00093 0.00095 -0.00089
B4 -0.13510 -0.06166 0.09384
B5 -0.00249 0.00047 -0.00171
B6 0.00119 0.00376 0.00136
Cu1 0.00047 0.00004 -0.00030
Cu2 0.00040 0.00028 0.00004
Cu3 -0.00017 -0.00058 0.00026
Cu4 -0.00001 0.00016 -0.00032
Cu5 0.00013 -0.00063 -0.00129
Cu6 0.00028 0.00082 -0.00109
Br1 -0.00108 -0.00183 -0.00411
Br2 -0.00022 0.00357 0.00186
Br3 0.00110 -0.00362 0.00272
Br4 -0.00003 -0.00147 0.00227
Br5 0.00074 -0.00076 -0.00236
Br6 -0.00002 -0.00536 -0.00163
Br7 0.00072 0.00022 0.00362
Br8 0.00382 0.00471 -0.00201
Br9 -0.00014 -0.00078 -0.00096
Br10 0.00008 -0.00174 -0.00049
Br11 -0.00053 0.00014 0.00160
Br12 0.00080 -0.00094 -0.00222
Br13 0.00002 -0.00153 0.00128
Br14 0.00035 -0.00070 0.00073
Br15 0.04400 -0.02329 -0.05569
Br16 0.02918 0.03162 0.00933
Br17 0.00295 -0.00142 0.00400
Br18 0.00119 0.00202 -0.00043
Br19 -0.00040 0.00185 -0.00007
Br20 -0.00005 -0.00157 -0.00091
Br21 -0.00082 -0.00148 0.00275
Br22 -0.00183 0.00116 -0.00236
Br23 0.00041 0.00023 -0.00023
Br24 -0.00046 -0.00115 0.00119
Br25 -0.00067 0.00057 0.00214
Br26 0.00091 0.00120 -0.00241
Br27 -0.00076 0.00061 0.00257
Br28 -0.00036 0.00150 0.00142
Br29 -0.00199 -0.00319 -0.00476
Br30 -0.00135 0.00133 0.00149
Br31 0.06140 0.05141 -0.04862
Br32 0.00025 0.00113 -0.00123
Br33 0.00029 -0.00029 -0.00092
Br34 -0.00058 -0.00325 -0.00028
Br35 -0.00163 0.00146 0.00645
Br36 0.00145 0.00088 -0.00135
Br37 0.00039 0.00265 -0.00129
Br38 -0.00015 0.00102 0.00160
Br39 0.00041 0.00029 0.00103
Br40 -0.00049 -0.00076 -0.00021
Br41 -0.00007 -0.00144 0.00111
Br42 -0.00002 0.00051 0.00208
Pb1 -0.00005 0.00124 0.00029
Pb2 0.00023 0.00234 -0.00298
Pb3 -0.00009 0.00164 -0.00129
Pb4 0.00000 -0.00267 0.00067
Pb5 -0.00019 -0.00110 -0.00278
Pb6 -0.00005 0.00078 0.00067

B4 moved by -0.01500 0.00002 -0.00008
B1 0.00080 -0.00034 0.00029
B2 -0.00093 -0.00101 -0.00159
B3 -0.00196 0.00108 0.00146
B4 0.13412 0.05654 -0.09309
B5 -0.00314 0.00086 -0.00008
B6 0.00126 -0.00196 -0.00312
Cu1 0.00063 -0.00123 0.00007
Cu2 0.00055 -0.00020 0.00001
Cu3 -0.00005 -0.00041 0.00001
Cu4 -0.00058 0.00197 0.00011
Cu5 -0.00016 0.00094 0.00091
Cu6 0.00041 -0.00106 0.00015
Br1 -0.00079 -0.00148 -0.00269
Br2 -0.00047 0.00483 0.00249
Br3 0.00082 -0.00233 0.00275
Br4 -0.00047 -0.00016 0.00055
Br5 0.00062 -0.00090 -0.00223
Br6 -0.00005 -0.00582 -0.00193
Br7 0.00040 0.00003 0.00231
Br8 0.00412 0.00501 -0.00243
Br9 -0.00014 -0.00090 -0.00143
Br10 0.00008 -0.00124 -0.00047
Br11 -0.00054 0.00058 0.00151
Br12 0.00070 -0.00062 -0.00218
Br13 0.00017 -0.00152 0.00125
Br14 0.00030 0.00182 -0.00060
Br15 -0.04094 0.02143 0.04755
Br16 -0.02710 -0.01939 -0.00738
Br17 0.00296 -0.00305 0.00368
Br18 0.00004 0.00074 -0.00061
Br19 -0.00031 0.00097 -0.00132
Br20 -0.00001 -0.00186 -0.00115
Br21 -0.00039 -0.00171 0.00123
Br22 -0.00225 0.00164 -0.00294
Br23 0.00042 0.00016 -0.00121
Br24 -0.00043 -0.00048 -0.00085
Br25 -0.00052 0.00011 0.00191
Br26 0.00051 0.00087 -0.00185
Br27 -0.00068 0.00004 0.00219
Br28 0.00037 -0.00071 -0.00176
Br29 -0.00139 -0.00218 -0.00144
Br30 -0.00146 0.00389 0.00294
Br31 -0.06478 -0.05484 0.05144
Br32 0.00027 0.00157 -0.00063
Br33 0.00008 0.00028 -0.00102
Br34 -0.00060 -0.00353 -0.00069
Br35 -0.00126 0.00133 0.00542
Br36 0.00205 0.00148 -0.00204
Br37 0.00053 0.00209 -0.00268
Br38 -0.00017 0.00019 0.00122
Br39 0.00033 0.00026 0.00070
Br40 -0.00025 -0.00097 -0.00184
Br41 -0.00010 -0.00065 0.00080
Br42 0.00001 0.00031 0.00202
Pb1 -0.00008 0.00145 0.00130
Pb2 -0.00007 -0.00253 0.00324
Pb3 -0.00006 0.00030 0.00109
Pb4 0.00003 0.00074 0.00033
Pb5 -0.00042 -0.00014 0.00057
Pb6 -0.00002 -0.00026 -0.00022

B4 moved by -0.00058 0.01499 -0.00008
B1 0.00056 -0.00063 -0.00061
B2 -0.00405 0.00484 -0.00431
B3 -0.00147 0.00091 0.00027
B4 -0.05445 -0.35214 -0.03235
B5 -0.00297 0.00098 -0.00033
B6 -0.00031 0.00562 0.00060
Cu1 0.00033 0.00056 -0.00026
Cu2 0.00010 0.00110 0.00030
Cu3 -0.00067 0.00034 0.00118
Cu4 -0.00005 -0.00032 0.00069
Cu5 0.00025 -0.00265 -0.00126
Cu6 0.00031 0.00088 -0.00135
Br1 -0.00064 -0.00205 -0.00206
Br2 0.00087 0.00152 0.00194
Br3 0.00195 -0.00467 0.00360
Br4 -0.00013 0.00289 0.00515
Br5 0.00092 -0.00102 -0.00251
Br6 -0.00007 -0.00587 -0.00193
Br7 0.00054 0.00016 0.00296
Br8 0.00403 0.00489 -0.00234
Br9 -0.00014 -0.00099 -0.00132
Br10 0.00009 -0.00197 -0.00004
Br11 -0.00037 -0.00015 0.00142
Br12 0.00082 -0.00123 -0.00218
Br13 0.00005 -0.00188 0.00118
Br14 0.00033 0.00164 0.00066
Br15 -0.02298 0.04618 0.05027
Br16 0.02414 0.20815 0.05055
Br17 0.00509 -0.00335 0.00741
Br18 0.00042 0.00107 -0.00192
Br19 0.00002 0.00276 -0.00026
Br20 -0.00005 -0.00164 -0.00102
Br21 -0.00063 -0.00160 0.00186
Br22 -0.00210 0.00147 -0.00267
Br23 0.00042 0.00030 -0.00044
Br24 -0.00046 -0.00036 0.00113
Br25 -0.00057 0.00050 0.00179
Br26 0.00133 0.00102 -0.00329
Br27 -0.00081 0.00096 0.00247
Br28 -0.00003 0.00080 -0.00166
Br29 -0.00180 -0.00332 -0.00396
Br30 -0.00073 0.00095 0.00072
Br31 0.05257 0.09934 -0.07365
Br32 0.00022 0.00090 -0.00051
Br33 0.00033 -0.00045 -0.00090
Br34 -0.00057 -0.00330 -0.00043
Br35 -0.00130 0.00133 0.00563
Br36 0.00180 0.00124 -0.00176
Br37 0.00045 0.00223 -0.00252
Br38 -0.00017 0.00046 0.00027
Br39 0.00034 0.00110 0.00083
Br40 -0.00076 -0.00102 0.00060
Br41 0.00001 -0.00170 0.00116
Br42 0.00003 -0.00097 0.00211
Pb1 -0.00008 0.00229 0.00098
Pb2 0.00043 -0.00766 -0.00084
Pb3 -0.00008 0.00092 -0.00071
Pb4 0.00001 0.00016 0.00301
Pb5 -0.00029 -0.00138 0.00028
Pb6 -0.00002 0.00187 -0.00163

B4 moved by 0.00058 -0.01499 0.00008
B1 0.00036 -0.00022 -0.00064
B2 0.00259 -0.00472 0.00313
B3 -0.00143 0.00113 0.00032
B4 0.05495 0.36452 0.04139
B5 -0.00267 0.00036 -0.00143
B6 0.00276 -0.00384 -0.00239
Cu1 0.00076 -0.00177 0.00002
Cu2 0.00085 -0.00102 -0.00025
Cu3 0.00046 -0.00133 -0.00092
Cu4 -0.00054 0.00245 -0.00090
Cu5 -0.00029 0.00299 0.00087
Cu6 0.00038 -0.00112 0.00041
Br1 -0.00122 -0.00125 -0.00472
Br2 -0.00158 0.00689 0.00242
Br3 -0.00002 -0.00127 0.00188
Br4 -0.00036 -0.00453 -0.00240
Br5 0.00043 -0.00064 -0.00207
Br6 -0.00001 -0.00532 -0.00164
Br7 0.00057 0.00008 0.00293
Br8 0.00392 0.00483 -0.00211
Br9 -0.00014 -0.00070 -0.00108
Br10 0.00008 -0.00101 -0.00093
Br11 -0.00069 0.00087 0.00168
Br12 0.00067 -0.00032 -0.00223
Br13 0.00015 -0.00117 0.00135
Br14 0.00032 -0.00052 -0.00055
Br15 0.02528 -0.04909 -0.05870
Br16 -0.02563 -0.21287 -0.05448
Br17 0.00080 -0.00112 0.00027
Br18 0.00081 0.00170 0.00088
Br19 -0.00073 0.00002 -0.00105
Br20 -0.00001 -0.00181 -0.00104
Br21 -0.00057 -0.00160 0.00210
Br22 -0.00198 0.00132 -0.00266
Br23 0.00041 0.00009 -0.00102
Br24 -0.00043 -0.00127 -0.00081
Br25 -0.00061 0.00019 0.00226
Br26 0.00008 0.00105 -0.00095
Br27 -0.00062 -0.00032 0.00231
Br28 0.00004 -0.00002 0.00132
Br29 -0.00157 -0.00203 -0.00221
Br30 -0.00209 0.00427 0.00372
Br31 -0.05309 -0.10224 0.07435
Br32 0.00030 0.00180 -0.00135
Br33 0.00004 0.00044 -0.00105
Br34 -0.00061 -0.00348 -0.00055
Br35 -0.00159 0.00145 0.00621
Br36 0.00171 0.00112 -0.00165
Br37 0.00046 0.00250 -0.00146
Br38 -0.00015 0.00075 0.00256
Br39 0.00041 -0.00056 0.00089
Br40 0.00000 -0.00072 -0.00262
Br41 -0.00017 -0.00038 0.00075
Br42 -0.00003 0.00180 0.00199
Pb1 -0.00005 0.00038 0.00061
Pb2 -0.00026 0.00752 0.00113
Pb3 -0.00007 0.00101 0.00054
Pb4 0.00002 -0.00209 -0.00204
Pb5 -0.00033 0.00013 -0.00248
Pb6 -0.00005 -0.00135 0.00208

B4 moved by -0.00024 -0.00369 0.01454
B1 0.00124 -0.00030 0.00135
B2 -0.00148 -0.00003 -0.00375
B3 -0.00250 0.00116 0.00273
B4 0.10862 0.04866 -0.29337
B5 -0.00355 0.00116 0.00099
B6 0.00153 -0.00426 -0.00602
Cu1 0.00064 -0.00151 0.00020
Cu2 0.00051 -0.00012 0.00010
Cu3 -0.00017 -0.00006 0.00015
Cu4 -0.00099 0.00266 0.00072
Cu5 -0.00034 0.00049 0.00155
Cu6 0.00034 -0.00186 0.00052
Br1 -0.00061 -0.00154 -0.00155
Br2 -0.00044 0.00473 0.00278
Br3 0.00083 -0.00199 0.00308
Br4 0.00023 0.00132 0.00042
Br5 0.00062 -0.00103 -0.00223
Br6 -0.00008 -0.00615 -0.00213
Br7 0.00022 -0.00006 0.00157
Br8 0.00431 0.00520 -0.00270
Br9 -0.00014 -0.00102 -0.00175
Br10 0.00008 -0.00110 -0.00030
Br11 -0.00050 0.00065 0.00143
Br12 0.00067 -0.00060 -0.00217
Br13 0.00025 -0.00164 0.00122
Br14 0.00031 0.00325 -0.00133
Br15 -0.04749 0.04598 0.15011
Br16 0.00299 0.00695 0.02677
Br17 0.00318 -0.00324 0.00435
Br18 0.00084 -0.00128 -0.00243
Br19 0.00013 0.00095 -0.00153
Br20 0.00001 -0.00199 -0.00129
Br21 -0.00016 -0.00182 0.00040
Br22 -0.00251 0.00193 -0.00328
Br23 0.00042 0.00013 -0.00172
Br24 -0.00040 0.00004 -0.00182
Br25 -0.00041 -0.00014 0.00167
Br26 0.00050 0.00068 -0.00183
Br27 -0.00072 0.00007 0.00203
Br28 0.00004 -0.00063 -0.00173
Br29 -0.00107 -0.00172 0.00058
Br30 -0.00205 0.00498 0.00389
Br31 -0.06347 -0.09760 0.11001
Br32 0.00027 0.00165 -0.00012
Br33 0.00001 0.00046 -0.00103
Br34 -0.00062 -0.00370 -0.00091
Br35 -0.00101 0.00125 0.00475
Br36 0.00238 0.00182 -0.00242
Br37 0.00048 0.00188 -0.00344
Br38 -0.00013 -0.00003 0.00018
Br39 0.00034 0.00043 0.00051
Br40 -0.00040 -0.00071 -0.00156
Br41 -0.00007 -0.00041 0.00070
Br42 0.00003 -0.00035 0.00201
Pb1 -0.00009 0.00186 0.00196
Pb2 -0.00011 -0.00521 0.00795
Pb3 -0.00005 -0.00045 0.00233
Pb4 -0.00009 0.00265 0.00244
Pb5 -0.00034 -0.00011 0.00242
Pb6 0.00000 -0.00029 -0.00144

B4 moved by 0.00024 0.00369 -0.01454
B1 -0.00032 -0.00056 -0.00262
B2 0.00000 0.00019 0.00255
B3 -0.00040 0.00088 -0.00215
B4 -0.10934 -0.06328 0.28875
B5 -0.00208 0.00018 -0.00276
B6 0.00091 0.00606 0.00423
Cu1 0.00045 0.00032 -0.00043
Cu2 0.00044 0.00020 -0.00004
Cu3 -0.00005 -0.00093 0.00013
Cu4 0.00040 -0.00054 -0.00092
Cu5 0.00031 -0.00017 -0.00194
Cu6 0.00035 0.00163 -0.00147
Br1 -0.00125 -0.00176 -0.00523
Br2 -0.00025 0.00367 0.00157
Br3 0.00110 -0.00396 0.00239
Br4 -0.00071 -0.00294 0.00239
Br5 0.00074 -0.00063 -0.00235
Br6 0.00000 -0.00503 -0.00142
Br7 0.00090 0.00031 0.00435
Br8 0.00363 0.00452 -0.00173
Br9 -0.00014 -0.00066 -0.00065
Br10 0.00008 -0.00188 -0.00066
Br11 -0.00057 0.00007 0.00168
Br12 0.00083 -0.00097 -0.00224
Br13 -0.00005 -0.00141 0.00131
Br14 0.00035 -0.00211 0.00145
Br15 0.04591 -0.04357 -0.15077
Br16 -0.00126 0.00613 -0.02449
Br17 0.00274 -0.00123 0.00335
Br18 0.00039 0.00401 0.00137
Br19 -0.00083 0.00187 0.00015
Br20 -0.00007 -0.00144 -0.00076
Br21 -0.00105 -0.00137 0.00357
Br22 -0.00157 0.00086 -0.00203
Br23 0.00041 0.00026 0.00027
Br24 -0.00049 -0.00166 0.00215
Br25 -0.00078 0.00083 0.00237
Br26 0.00091 0.00139 -0.00243
Br27 -0.00071 0.00059 0.00273
Br28 -0.00002 0.00141 0.00138
Br29 -0.00230 -0.00364 -0.00676
Br30 -0.00076 0.00022 0.00054
Br31 0.06481 0.09859 -0.10967
Br32 0.00025 0.00104 -0.00174
Br33 0.00036 -0.00048 -0.00091
Br34 -0.00057 -0.00308 -0.00006
Br35 -0.00188 0.00154 0.00711
Br36 0.00113 0.00055 -0.00097
Br37 0.00044 0.00286 -0.00054
Br38 -0.00020 0.00125 0.00263
Br39 0.00041 0.00012 0.00121
Br40 -0.00035 -0.00103 -0.00047
Br41 -0.00009 -0.00167 0.00121
Br42 -0.00004 0.00116 0.00209
Pb1 -0.00004 0.00082 -0.00037
Pb2 0.00027 0.00500 -0.00766
Pb3 -0.00010 0.00239 -0.00251
Pb4 0.00012 -0.00458 -0.00144
Pb5 -0.00028 -0.00112 -0.00462
Pb6 -0.00007 0.00081 0.00187

B5 moved by 0.01500 -0.00002 0.00008
B1 0.00051 0.00098 0.00011
B2 -0.00104 -0.00003 -0.00151
B3 -0.00063 0.00447 0.00270
B4 0.00070 -0.00088 -0.00086
B5 -0.14433 -0.07420 0.08465
B6 0.00068 0.00082 -0.00210
Cu1 0.00061 0.00062 -0.00064
Cu2 0.00073 -0.00044 -0.00074
Cu3 0.00038 -0.00166 0.00000
Cu4 -0.00036 0.00096 0.00013
Cu5 -0.00008 0.00046 -0.00013
Cu6 0.00023 0.00055 -0.00059
Br1 -0.00080 -0.00158 -0.00271
Br2 -0.00038 0.00435 0.00228
Br3 0.00125 -0.00330 0.00310
Br4 -0.00025 -0.00077 0.00164
Br5 0.00059 -0.00059 -0.00216
Br6 0.02999 0.02658 0.01210
Br7 0.00040 -0.00010 0.00235
Br8 0.07322 0.06523 -0.04908
Br9 0.00007 -0.00150 -0.00036
Br10 0.00012 -0.00294 0.00027
Br11 -0.00081 -0.00050 0.00272
Br12 0.00078 -0.00080 -0.00199
Br13 -0.00037 -0.00123 0.00133
Br14 0.00033 0.00026 0.00006
Br15 0.00108 -0.00100 -0.00405
Br16 0.00073 0.00576 0.00096
Br17 0.00316 -0.00241 0.00413
Br18 0.00053 0.00169 0.00017
Br19 -0.00038 0.00135 -0.00072
Br20 0.00013 -0.00255 -0.00137
Br21 -0.00039 -0.00220 0.00009
Br22 -0.00194 0.00173 -0.00235
Br23 0.00043 -0.00007 -0.00104
Br24 -0.00045 -0.00084 0.00016
Br25 -0.00053 0.00066 0.00166
Br26 0.00056 0.00142 -0.00200
Br27 -0.00066 0.00030 0.00227
Br28 0.00001 0.00086 -0.00016
Br29 -0.00143 -0.00257 -0.00232
Br30 -0.00141 0.00278 0.00243
Br31 -0.00211 -0.00304 0.00269
Br32 0.00027 0.00139 -0.00041
Br33 0.00019 -0.00046 -0.00083
Br34 -0.00131 -0.00545 -0.00119
Br35 0.04011 -0.01785 -0.04646
Br36 0.00154 0.00049 -0.00165
Br37 0.00091 0.00295 -0.00214
Br38 -0.00060 0.00193 0.00302
Br39 0.00043 0.00009 0.00081
Br40 -0.00036 -0.00109 -0.00096
Br41 0.00002 -0.00135 0.00096
Br42 -0.00002 0.00011 0.00319
Pb1 0.00021 0.00402 -0.00270
Pb2 0.00009 -0.00015 -0.00032
Pb3 -0.00009 0.00169 0.00032
Pb4 0.00015 -0.00158 -0.00118
Pb5 -0.00031 -0.00236 -0.00051
Pb6 -0.00004 0.00099 -0.00107

B5 moved by -0.01500 0.00002 -0.00008
B1 0.00042 -0.00186 -0.00138
B2 -0.00041 0.00017 0.00036
B3 -0.00228 -0.00245 -0.00213
B4 0.00005 -0.00060 0.00070
B5 0.14113 0.07957 -0.08757
B6 0.00177 0.00095 0.00032
Cu1 0.00048 -0.00181 0.00042
Cu2 0.00022 0.00052 0.00080
Cu3 -0.00060 0.00068 0.00028
Cu4 -0.00023 0.00117 -0.00033
Cu5 0.00005 -0.00015 -0.00025
Cu6 0.00045 -0.00079 -0.00035
Br1 -0.00107 -0.00172 -0.00408
Br2 -0.00032 0.00406 0.00207
Br3 0.00068 -0.00263 0.00237
Br4 -0.00025 -0.00086 0.00121
Br5 0.00076 -0.00107 -0.00243
Br6 -0.03082 -0.03850 -0.01598
Br7 0.00072 0.00035 0.00356
Br8 -0.06642 -0.05857 0.04709
Br9 -0.00035 -0.00020 -0.00201
Br10 0.00004 -0.00004 -0.00124
Br11 -0.00025 0.00123 0.00038
Br12 0.00071 -0.00076 -0.00242
Br13 0.00058 -0.00181 0.00118
Br14 0.00033 0.00086 0.00007
Br15 0.00143 -0.00116 -0.00504
Br16 0.00073 0.00540 0.00068
Br17 0.00275 -0.00203 0.00354
Br18 0.00071 0.00109 -0.00120
Br19 -0.00032 0.00146 -0.00069
Br20 -0.00019 -0.00088 -0.00069
Br21 -0.00082 -0.00099 0.00388
Br22 -0.00213 0.00107 -0.00297
Br23 0.00041 0.00046 -0.00041
Br24 -0.00044 -0.00078 0.00019
Br25 -0.00066 0.00003 0.00239
Br26 0.00085 0.00065 -0.00226
Br27 -0.00078 0.00035 0.00249
Br28 0.00001 -0.00009 -0.00021
Br29 -0.00194 -0.00279 -0.00387
Br30 -0.00140 0.00245 0.00203
Br31 -0.00183 -0.00267 0.00230
Br32 0.00026 0.00131 -0.00144
Br33 0.00018 0.00044 -0.00112
Br34 0.00014 -0.00130 0.00024
Br35 -0.04356 0.02041 0.05733
Br36 0.00197 0.00188 -0.00174
Br37 0.00001 0.00180 -0.00183
Br38 0.00027 -0.00073 -0.00022
Br39 0.00032 0.00046 0.00091
Br40 -0.00038 -0.00064 -0.00110
Br41 -0.00018 -0.00074 0.00095
Br42 0.00002 0.00071 0.00091
Pb1 -0.00034 -0.00138 0.00430
Pb2 0.00008 -0.00006 0.00054
Pb3 -0.00006 0.00024 -0.00050
Pb4 -0.00012 -0.00033 0.00215
Pb5 -0.00031 0.00113 -0.00170
Pb6 -0.00003 -0.00047 0.00151

B5 moved by -0.00058 0.01499 -0.00008
B1 -0.00228 0.00410 -0.00392
B2 -0.00062 -0.00014 -0.00054
B3 0.00035 0.00604 0.00187
B4 0.00017 -0.00043 0.00051
B5 -0.07447 -0.34950 -0.05485
B6 0.00122 0.00087 -0.00087
Cu1 0.00061 0.00049 -0.00081
Cu2 0.00087 -0.00175 -0.00074
Cu3 0.00064 -0.00277 0.00112
Cu4 -0.00110 0.00182 0.00113
Cu5 -0.00031 0.00129 0.00019
Cu6 0.00014 0.00101 -0.00055
Br1 -0.00096 -0.00162 -0.00342
Br2 -0.00040 0.00428 0.00217
Br3 0.00094 -0.00297 0.00267
Br4 -0.00025 -0.00095 0.00127
Br5 0.00065 -0.00029 -0.00233
Br6 0.03319 0.19757 0.06974
Br7 0.00083 -0.00023 0.00411
Br8 0.06316 0.11138 -0.06857
Br9 -0.00012 0.00256 0.00264
Br10 0.00008 -0.00026 0.00000
Br11 -0.00098 -0.00006 0.00248
Br12 0.00076 -0.00051 -0.00208
Br13 -0.00069 -0.00034 0.00120
Br14 0.00033 0.00014 0.00043
Br15 0.00139 -0.00117 -0.00486
Br16 0.00071 0.00533 0.00068
Br17 0.00290 -0.00210 0.00386
Br18 0.00062 0.00129 -0.00096
Br19 -0.00024 0.00090 -0.00097
Br20 0.00090 -0.00422 -0.00124
Br21 -0.00054 -0.00232 0.00094
Br22 -0.00025 0.00025 0.00039
Br23 0.00041 -0.00024 -0.00033
Br24 -0.00041 -0.00203 0.00015
Br25 0.00025 0.00065 0.00043
Br26 0.00046 0.00181 -0.00230
Br27 -0.00061 -0.00002 0.00214
Br28 0.00000 0.00028 -0.00128
Br29 -0.00167 -0.00270 -0.00320
Br30 -0.00140 0.00268 0.00225
Br31 -0.00191 -0.00279 0.00237
Br32 0.00027 0.00144 -0.00070
Br33 0.00025 -0.00048 -0.00088
Br34 -0.00162 -0.00511 -0.00182
Br35 -0.02220 0.04289 0.05147
Br36 0.00077 -0.00053 -0.00086
Br37 0.00030 0.00214 -0.00336
Br38 -0.00018 0.00100 0.00038
Br39 0.00049 -0.00025 0.00081
Br40 -0.00025 -0.00142 -0.00112
Br41 -0.00006 -0.00143 0.00105
Br42 -0.00002 0.00076 0.00286
Pb1 0.00024 -0.00620 -0.00015
Pb2 0.00006 0.00075 0.00042
Pb3 -0.00007 0.00237 -0.00174
Pb4 0.00002 -0.00165 0.00166
Pb5 -0.00032 0.00016 0.00128
Pb6 -0.00004 0.00022 -0.00025

B5 moved by 0.00058 -0.01499 0.00008
B1 0.00320 -0.00495 0.00265
B2 -0.00083 0.00029 -0.00062
B3 -0.00326 -0.00401 -0.00130
B4 0.00058 -0.00104 -0.00067
B5 0.06961 0.33995 0.04204
B6 0.00123 0.00090 -0.00092
Cu1 0.00048 -0.00168 0.00058
Cu2 0.00008 0.00181 0.00080
Cu3 -0.00086 0.00178 -0.00083
Cu4 0.00050 0.00032 -0.00132
Cu5 0.00028 -0.00098 -0.00056
Cu6 0.00055 -0.00124 -0.00039
Br1 -0.00091 -0.00169 -0.00337
Br2 -0.00031 0.00413 0.00218
Br3 0.00098 -0.00297 0.00280
Br4 -0.00025 -0.00068 0.00158
Br5 0.00071 -0.00137 -0.00227
Br6 -0.02980 -0.19515 -0.06659
Br7 0.00029 0.00047 0.00180
Br8 -0.05942 -0.10519 0.06845
Br9 -0.00018 -0.00424 -0.00496
Br10 0.00008 -0.00272 -0.00096
Br11 -0.00009 0.00079 0.00060
Br12 0.00073 -0.00104 -0.00233
Br13 0.00089 -0.00271 0.00126
Br14 0.00032 0.00099 -0.00029
Br15 0.00111 -0.00099 -0.00423
Br16 0.00075 0.00583 0.00097
Br17 0.00301 -0.00235 0.00382
Br18 0.00062 0.00149 -0.00007
Br19 -0.00047 0.00191 -0.00044
Br20 -0.00096 0.00077 -0.00082
Br21 -0.00067 -0.00088 0.00303
Br22 -0.00381 0.00255 -0.00570
Br23 0.00043 0.00062 -0.00112
Br24 -0.00048 0.00039 0.00019
Br25 -0.00144 0.00002 0.00358
Br26 0.00095 0.00026 -0.00196
Br27 -0.00082 0.00067 0.00262
Br28 0.00001 0.00048 0.00091
Br29 -0.00170 -0.00266 -0.00299
Br30 -0.00141 0.00256 0.00220
Br31 -0.00203 -0.00291 0.00263
Br32 0.00025 0.00126 -0.00115
Br33 0.00012 0.00046 -0.00106
Br34 0.00044 -0.00164 0.00086
Br35 0.01927 -0.03926 -0.03959
Br36 0.00274 0.00289 -0.00254
Br37 0.00062 0.00259 -0.00061
Br38 -0.00014 0.00020 0.00242
Br39 0.00026 0.00078 0.00090
Br40 -0.00049 -0.00030 -0.00094
Br41 -0.00010 -0.00066 0.00086
Br42 0.00002 0.00007 0.00126
Pb1 -0.00037 0.00880 0.00172
Pb2 0.00011 -0.00096 -0.00018
Pb3 -0.00008 -0.00042 0.00155
Pb4 0.00001 -0.00028 -0.00068
Pb5 -0.00030 -0.00138 -0.00348
Pb6 -0.00003 0.00030 0.00068

B5 moved by -0.00024 -0.00369 0.01454
B1 -0.00090 -0.00024 -0.00447
B2 -0.00003 0.00015 0.00137
B3 -0.00188 -0.00431 -0.00492
B4 -0.00038 -0.00030 0.00177
B5 0.10376 0.04790 -0.28382
B6 0.00231 0.00101 0.00154
Cu1 0.00063 -0.00201 0.00063
Cu2 0.00035 -0.00051 0.00130
Cu3 -0.00086 0.00117 0.00112
Cu4 -0.00034 0.00152 0.00005
Cu5 -0.00006 0.00013 -0.00007
Cu6 0.00043 -0.00080 -0.00022
Br1 -0.00122 -0.00178 -0.00482
Br2 -0.00031 0.00396 0.00195
Br3 0.00040 -0.00231 0.00198
Br4 -0.00025 -0.00098 0.00091
Br5 0.00077 -0.00095 -0.00260
Br6 0.00574 0.01268 0.03094
Br7 0.00102 0.00030 0.00501
Br8 -0.06296 -0.09358 0.09148
Br9 0.00027 0.00165 -0.00199
Br10 0.00004 0.00157 -0.00193
Br11 -0.00023 0.00069 0.00120
Br12 0.00068 -0.00047 -0.00256
Br13 0.00066 -0.00139 0.00068
Br14 0.00033 0.00097 0.00032
Br15 0.00167 -0.00129 -0.00570
Br16 0.00073 0.00510 0.00047
Br17 0.00251 -0.00176 0.00325
Br18 0.00065 0.00084 -0.00199
Br19 -0.00024 0.00132 -0.00078
Br20 0.00008 -0.00143 -0.00037
Br21 -0.00111 -0.00063 0.00568
Br22 -0.00157 0.00012 -0.00144
Br23 0.00038 0.00052 0.00021
Br24 -0.00042 -0.00151 0.00023
Br25 -0.00066 0.00011 0.00250
Br26 0.00089 0.00048 -0.00250
Br27 -0.00076 0.00024 0.00241
Br28 0.00004 -0.00040 -0.00119
Br29 -0.00220 -0.00290 -0.00467
Br30 -0.00139 0.00229 0.00184
Br31 -0.00165 -0.00245 0.00204
Br32 0.00026 0.00130 -0.00192
Br33 0.00019 0.00051 -0.00119
Br34 0.00023 -0.00077 0.00127
Br35 -0.04715 0.03724 0.15598
Br36 0.00190 0.00220 -0.00136
Br37 0.00068 -0.00018 -0.00351
Br38 -0.00014 -0.00071 -0.00031
Br39 0.00033 0.00036 0.00092
Br40 -0.00031 -0.00072 -0.00124
Br41 -0.00020 -0.00066 0.00093
Br42 0.00002 0.00127 -0.00001
Pb1 -0.00027 -0.00497 0.00932
Pb2 0.00006 0.00045 0.00117
Pb3 -0.00004 0.00027 -0.00202
Pb4 -0.00002 -0.00025 0.00409
Pb5 -0.00041 0.00322 0.00036
Pb6 -0.00002 -0.00130 0.00270

B5 moved by 0.00024 0.00369 -0.01454
B1 0.00184 -0.00064 0.00326
B2 -0.00143 -0.00001 -0.00254
B3 -0.00103 0.00634 0.00551
B4 0.00113 -0.00118 -0.00195
B5 -0.10884 -0.03527 0.28967
B6 0.00013 0.00075 -0.00334
Cu1 0.00046 0.00082 -0.00085
Cu2 0.00060 0.00059 -0.00125
Cu3 0.00064 -0.00215 -0.00084
Cu4 -0.00024 0.00061 -0.00025
Cu5 0.00003 0.00018 -0.00031
Cu6 0.00026 0.00056 -0.00071
Br1 -0.00065 -0.00152 -0.00195
Br2 -0.00039 0.00444 0.00241
Br3 0.00153 -0.00363 0.00350
Br4 -0.00025 -0.00065 0.00194
Br5 0.00058 -0.00071 -0.00199
Br6 -0.00610 -0.02526 -0.03549
Br7 0.00009 -0.00005 0.00087
Br8 0.06618 0.09759 -0.09301
Br9 -0.00056 -0.00335 -0.00039
Br10 0.00012 -0.00457 0.00097
Br11 -0.00083 0.00005 0.00188
Br12 0.00082 -0.00108 -0.00185
Br13 -0.00046 -0.00168 0.00181
Br14 0.00032 0.00015 -0.00019
Br15 0.00082 -0.00087 -0.00338
Br16 0.00073 0.00607 0.00118
Br17 0.00341 -0.00269 0.00444
Br18 0.00059 0.00193 0.00096
Br19 -0.00047 0.00149 -0.00063
Br20 -0.00015 -0.00199 -0.00170
Br21 -0.00009 -0.00256 -0.00174
Br22 -0.00252 0.00269 -0.00391
Br23 0.00045 -0.00013 -0.00167
Br24 -0.00047 -0.00012 0.00011
Br25 -0.00053 0.00056 0.00154
Br26 0.00052 0.00159 -0.00176
Br27 -0.00067 0.00041 0.00236
Br28 -0.00002 0.00118 0.00083
Br29 -0.00117 -0.00246 -0.00150
Br30 -0.00143 0.00295 0.00262
Br31 -0.00230 -0.00326 0.00297
Br32 0.00027 0.00140 0.00007
Br33 0.00018 -0.00053 -0.00076
Br34 -0.00141 -0.00598 -0.00225
Br35 0.04871 -0.03866 -0.15363
Br36 0.00161 0.00017 -0.00205
Br37 0.00025 0.00495 -0.00043
Br38 -0.00019 0.00191 0.00311
Br39 0.00043 0.00018 0.00080
Br40 -0.00044 -0.00100 -0.00081
Br41 0.00004 -0.00143 0.00098
Br42 -0.00003 -0.00045 0.00413
Pb1 0.00015 0.00764 -0.00777
Pb2 0.00011 -0.00067 -0.00094
Pb3 -0.00011 0.00167 0.00185
Pb4 0.00005 -0.00168 -0.00313
Pb5 -0.00021 -0.00447 -0.00258
Pb6 -0.00005 0.00183 -0.00227

B6 moved by 0.01500 -0.00002 0.00008
B1 0.00072 -0.00024 0.00013
B2 0.00028 -0.00309 -0.00281
B3 -0.00177 0.00116 0.00117
B4 0.00035 -0.00226 -0.00018
B5 -0.00338 0.00065 0.00023
B6 -0.14359 0.08088 -0.08657
Cu1 0.00028 0.00052 0.00089
Cu2 0.00065 -0.00104 0.00064
Cu3 -0.00002 -0.00130 0.00032
Cu4 -0.00021 0.00064 -0.00014
Cu5 0.00014 0.00019 -0.00042
Cu6 -0.00001 0.00098 -0.00048
Br1 -0.00083 -0.00109 -0.00154
Br2 -0.00126 0.00605 0.00274
Br3 0.07318 -0.05984 0.05435
Br4 -0.00024 -0.00057 0.00166
Br5 0.00058 -0.00053 -0.00234
Br6 -0.00002 -0.00574 -0.00196
Br7 0.00042 0.00003 0.00248
Br8 0.00426 0.00519 -0.00256
Br9 -0.00020 -0.00111 -0.00182
Br10 0.00010 -0.00188 -0.00059
Br11 -0.00056 0.00036 0.00140
Br12 0.00112 -0.00068 -0.00338
Br13 0.00009 -0.00103 0.00106
Br14 0.00033 0.00060 0.00003
Br15 0.00109 -0.00086 -0.00413
Br16 0.00084 0.00659 0.00106
Br17 0.00277 -0.00159 0.00383
Br18 0.00102 0.00206 -0.00151
Br19 -0.00043 0.00147 -0.00064
Br20 -0.00001 -0.00190 -0.00117
Br21 -0.00046 -0.00169 0.00135
Br22 -0.00218 0.00154 -0.00286
Br23 0.00042 0.00014 -0.00095
Br24 -0.00045 -0.00056 0.00012
Br25 -0.00062 0.00063 0.00198
Br26 0.00066 0.00128 -0.00212
Br27 -0.00070 0.00044 0.00240
Br28 0.00002 0.00149 -0.00087
Br29 0.03625 0.01655 0.04652
Br30 0.03167 -0.03870 -0.01314
Br31 -0.00153 -0.00304 0.00178
Br32 0.00076 0.00097 -0.00088
Br33 0.00036 -0.00052 -0.00135
Br34 -0.00063 -0.00358 -0.00060
Br35 -0.00119 0.00135 0.00520
Br36 0.00196 0.00139 -0.00197
Br37 0.00046 0.00232 -0.00248
Br38 -0.00016 0.00093 0.00038
Br39 0.00049 -0.00005 0.00075
Br40 -0.00064 -0.00108 -0.00053
Br41 0.00003 -0.00152 0.00078
Br42 -0.00022 -0.00077 0.00060
Pb1 0.00000 0.00182 0.00232
Pb2 0.00011 -0.00076 -0.00009
Pb3 -0.00008 0.00103 0.00037
Pb4 0.00031 -0.00285 0.00364
Pb5 -0.00030 -0.00127 0.00009
Pb6 -0.00007 0.00191 -0.00020

B6 moved by -0.01500 0.00002 -0.00008
B1 0.00019 -0.00062 -0.00140
B2 -0.00175 0.00326 0.00166
B3 -0.00113 0.00088 -0.00059
B4 0.00041 0.00081 0.00000
B5 -0.00225 0.00069 -0.00200
B6 0.14904 -0.08273 0.08692
Cu1 0.00082 -0.00172 -0.00112
Cu2 0.00030 0.00113 -0.00059
Cu3 -0.00020 0.00032 -0.00004
Cu4 -0.00038 0.00150 -0.00005
Cu5 -0.00018 0.00013 0.00004
Cu6 0.00069 -0.00122 -0.00046
Br1 -0.00104 -0.00222 -0.00526
Br2 0.00057 0.00233 0.00161
Br3 -0.07277 0.05712 -0.05180
Br4 -0.00026 -0.00107 0.00119
Br5 0.00078 -0.00114 -0.00225
Br6 -0.00006 -0.00546 -0.00161
Br7 0.00069 0.00021 0.00343
Br8 0.00368 0.00453 -0.00189
Br9 -0.00009 -0.00057 -0.00058
Br10 0.00006 -0.00110 -0.00039
Br11 -0.00051 0.00036 0.00172
Br12 0.00035 -0.00089 -0.00100
Br13 0.00011 -0.00202 0.00148
Br14 0.00032 0.00052 0.00009
Br15 0.00141 -0.00130 -0.00496
Br16 0.00062 0.00457 0.00058
Br17 0.00315 -0.00286 0.00385
Br18 0.00022 0.00073 0.00045
Br19 -0.00028 0.00135 -0.00077
Br20 -0.00005 -0.00154 -0.00089
Br21 -0.00075 -0.00150 0.00262
Br22 -0.00190 0.00125 -0.00246
Br23 0.00041 0.00025 -0.00050
Br24 -0.00044 -0.00107 0.00022
Br25 -0.00057 0.00006 0.00207
Br26 0.00074 0.00079 -0.00214
Br27 -0.00073 0.00022 0.00237
Br28 -0.00001 -0.00072 0.00050
Br29 -0.04029 -0.02174 -0.05204
Br30 -0.03530 0.04417 0.01770
Br31 -0.00241 -0.00268 0.00323
Br32 -0.00022 0.00171 -0.00100
Br33 0.00001 0.00050 -0.00059
Br34 -0.00056 -0.00320 -0.00037
Br35 -0.00170 0.00144 0.00666
Br36 0.00155 0.00097 -0.00143
Br37 0.00045 0.00241 -0.00150
Br38 -0.00017 0.00028 0.00245
Br39 0.00026 0.00060 0.00097
Br40 -0.00011 -0.00064 -0.00153
Br41 -0.00019 -0.00057 0.00114
Br42 0.00021 0.00161 0.00353
Pb1 -0.00013 0.00086 -0.00073
Pb2 0.00006 0.00055 0.00033
Pb3 -0.00007 0.00091 -0.00055
Pb4 -0.00028 0.00096 -0.00267
Pb5 -0.00032 0.00003 -0.00228
Pb6 0.00000 -0.00141 0.00065

B6 moved by -0.00058 0.01499 -0.00008
B1 0.00061 -0.00014 0.00000
B2 -0.00271 0.00491 0.00095
B3 -0.00160 0.00078 0.00036
B4 0.00325 0.00413 -0.00410
B5 -0.00285 0.00066 -0.00082
B6 0.08879 -0.33301 -0.03897
Cu1 0.00098 -0.00351 -0.00113
Cu2 0.00051 0.00113 -0.00079
Cu3 -0.00028 0.00064 -0.00004
Cu4 -0.00058 0.00225 0.00016
Cu5 -0.00063 0.00097 0.00086
Cu6 0.00075 -0.00142 0.00070
Br1 -0.00091 -0.00233 -0.00441
Br2 0.00085 0.00246 0.00081
Br3 -0.06427 0.09862 -0.07042
Br4 -0.00029 -0.00122 0.00181
Br5 0.00075 -0.00130 -0.00216
Br6 -0.00004 -0.00553 -0.00176
Br7 0.00044 0.00003 0.00260
Br8 0.00401 0.00488 -0.00231
Br9 -0.00015 -0.00097 -0.00168
Br10 0.00013 -0.00165 -0.00153
Br11 -0.00050 0.00088 0.00161
Br12 0.00039 -0.00101 -0.00065
Br13 0.00020 -0.00215 0.00148
Br14 0.00035 -0.00061 0.00006
Br15 0.00098 -0.00140 -0.00322
Br16 -0.00003 0.00287 0.00071
Br17 0.00389 -0.00389 0.00463
Br18 0.00074 0.00480 0.00271
Br19 -0.00020 0.00102 -0.00091
Br20 0.00002 -0.00197 -0.00116
Br21 -0.00057 -0.00156 0.00196
Br22 -0.00211 0.00147 -0.00279
Br23 0.00042 0.00007 -0.00087
Br24 -0.00044 -0.00122 0.00054
Br25 -0.00048 -0.00010 0.00190
Br26 0.00071 0.00057 -0.00204
Br27 -0.00068 -0.00018 0.00217
Br28 -0.00002 0.00150 0.00028
Br29 0.01559 0.04090 0.04595
Br30 -0.04176 0.19166 0.06063
Br31 -0.00379 -0.00423 0.00604
Br32 0.00059 0.00121 -0.00212
Br33 -0.00005 0.00145 -0.00093
Br34 -0.00056 -0.00327 -0.00049
Br35 -0.00146 0.00137 0.00577
Br36 0.00183 0.00128 -0.00170
Br37 0.00046 0.00246 -0.00176
Br38 -0.00018 0.00098 0.00216
Br39 0.00028 0.00052 0.00070
Br40 0.00026 -0.00074 -0.00231
Br41 -0.00024 -0.00017 0.00098
Br42 0.00000 0.00081 0.00081
Pb1 -0.00005 0.00073 0.00207
Pb2 0.00008 0.00122 -0.00151
Pb3 -0.00009 0.00180 0.00020
Pb4 0.00011 -0.00796 0.00000
Pb5 -0.00030 -0.00070 -0.00155
Pb6 -0.00011 0.00118 0.00252

B6 moved by 0.00058 -0.01499 0.00008
B1 0.00031 -0.00073 -0.00128
B2 0.00125 -0.00475 -0.00209
B3 -0.00129 0.00126 0.00022
B4 -0.00250 -0.00562 0.00393
B5 -0.00278 0.00068 -0.00096
B6 -0.08664 0.34665 0.04773
Cu1 0.00012 0.00234 0.00089
Cu2 0.00044 -0.00105 0.00083
Cu3 0.00006 -0.00163 0.00031
Cu4 -0.00001 -0.00012 -0.00036
Cu5 0.00060 -0.00066 -0.00125
Cu6 -0.00006 0.00118 -0.00166
Br1 -0.00096 -0.00097 -0.00239
Br2 -0.00155 0.00592 0.00353
Br3 0.06211 -0.10152 0.07146
Br4 -0.00021 -0.00041 0.00103
Br5 0.00061 -0.00036 -0.00243
Br6 -0.00003 -0.00565 -0.00181
Br7 0.00068 0.00022 0.00332
Br8 0.00394 0.00484 -0.00212
Br9 -0.00014 -0.00071 -0.00071
Br10 0.00004 -0.00133 0.00056
Br11 -0.00057 -0.00016 0.00151
Br12 0.00109 -0.00056 -0.00373
Br13 0.00000 -0.00090 0.00104
Br14 0.00031 0.00175 0.00007
Br15 0.00152 -0.00076 -0.00587
Br16 0.00149 0.00830 0.00093
Br17 0.00203 -0.00056 0.00303
Br18 0.00049 -0.00203 -0.00382
Br19 -0.00051 0.00179 -0.00050
Br20 -0.00008 -0.00146 -0.00090
Br21 -0.00064 -0.00163 0.00201
Br22 -0.00197 0.00132 -0.00251
Br23 0.00041 0.00032 -0.00058
Br24 -0.00045 -0.00040 -0.00020
Br25 -0.00071 0.00079 0.00215
Br26 0.00071 0.00150 -0.00221
Br27 -0.00076 0.00083 0.00259
Br28 0.00003 -0.00074 -0.00066
Br29 -0.01888 -0.04710 -0.05198
Br30 0.04324 -0.20052 -0.06248
Br31 -0.00013 -0.00147 -0.00106
Br32 -0.00006 0.00148 0.00026
Br33 0.00041 -0.00147 -0.00094
Br34 -0.00063 -0.00352 -0.00048
Br35 -0.00143 0.00141 0.00609
Br36 0.00168 0.00108 -0.00169
Br37 0.00046 0.00227 -0.00222
Br38 -0.00014 0.00023 0.00065
Br39 0.00047 0.00002 0.00102
Br40 -0.00101 -0.00098 0.00027
Br41 0.00008 -0.00192 0.00094
Br42 -0.00001 0.00001 0.00332
Pb1 -0.00008 0.00195 -0.00049
Pb2 0.00009 -0.00145 0.00175
Pb3 -0.00006 0.00013 -0.00038
Pb4 -0.00008 0.00611 0.00100
Pb5 -0.00031 -0.00054 -0.00063
Pb6 0.00004 -0.00068 -0.00208

B6 moved by -0.00024 -0.00369 0.01454
B1 0.00112 0.00013 0.00135
B2 -0.00009 -0.00429 -0.00539
B3 -0.00222 0.00118 0.00222
B4 0.00187 -0.00037 -0.00381
B5 -0.00398 0.00067 0.00149
B6 -0.09838 0.02993 -0.29086
Cu1 0.00019 -0.00031 0.00138
Cu2 0.00061 -0.00169 0.00090
Cu3 -0.00005 -0.00140 0.00041
Cu4 -0.00031 0.00092 0.00000
Cu5 -0.00008 0.00067 -0.00008
Cu6 -0.00032 0.00139 0.00029
Br1 -0.00062 -0.00085 0.00027
Br2 -0.00134 0.00619 0.00329
Br3 0.06405 -0.08881 0.09842
Br4 -0.00024 -0.00053 0.00224
Br5 0.00052 -0.00048 -0.00232
Br6 0.00000 -0.00590 -0.00215
Br7 0.00020 -0.00012 0.00173
Br8 0.00458 0.00553 -0.00296
Br9 -0.00016 -0.00133 -0.00261
Br10 0.00007 -0.00211 -0.00180
Br11 -0.00054 0.00058 0.00126
Br12 0.00084 -0.00038 -0.00291
Br13 0.00016 -0.00090 0.00098
Br14 0.00035 -0.00018 0.00001
Br15 0.00069 -0.00089 -0.00257
Br16 0.00053 0.00576 0.00142
Br17 0.00299 -0.00159 0.00436
Br18 0.00030 0.00339 -0.00152
Br19 -0.00040 0.00132 -0.00071
Br20 0.00004 -0.00225 -0.00140
Br21 -0.00027 -0.00178 0.00060
Br22 -0.00239 0.00176 -0.00317
Br23 0.00044 0.00000 -0.00131
Br24 -0.00045 -0.00048 0.00033
Br25 -0.00057 0.00064 0.00185
Br26 0.00063 0.00125 -0.00208
Br27 -0.00066 0.00026 0.00230
Br28 -0.00003 0.00309 -0.00155
Br29 0.04227 0.04255 0.15539
Br30 -0.00829 0.01723 0.03325
Br31 -0.00250 -0.00411 0.00382
Br32 -0.00014 -0.00138 -0.00305
Br33 0.00062 -0.00027 -0.00173
Br34 -0.00064 -0.00371 -0.00076
Br35 -0.00091 0.00128 0.00433
Br36 0.00224 0.00169 -0.00228
Br37 0.00046 0.00231 -0.00297
Br38 -0.00015 0.00150 -0.00057
Br39 0.00060 -0.00030 0.00049
Br40 -0.00041 -0.00123 -0.00061
Br41 -0.00005 -0.00135 0.00063
Br42 -0.00001 -0.00066 0.00042
Pb1 -0.00006 0.00173 0.00429
Pb2 0.00012 -0.00064 -0.00155
Pb3 -0.00010 0.00160 0.00112
Pb4 0.00021 -0.00609 0.00829
Pb5 -0.00028 -0.00207 0.00128
Pb6 -0.00001 0.00388 0.00232

B6 moved by 0.00024 0.00369 -0.01454
B1 -0.00020 -0.00099 -0.00261
B2 -0.00138 0.00445 0.00423
B3 -0.00068 0.00087 -0.00163
B4 -0.00110 -0.00107 0.00359
B5 -0.00165 0.00067 -0.00325
B6 0.10231 -0.03953 0.28255
Cu1 0.00090 -0.00088 -0.00161
Cu2 0.00034 0.00178 -0.00085
Cu3 -0.00017 0.00041 -0.00013
Cu4 -0.00028 0.00121 -0.00019
Cu5 0.00004 -0.00036 -0.00029
Cu6 0.00101 -0.00164 -0.00123
Br1 -0.00124 -0.00246 -0.00704
Br2 0.00065 0.00218 0.00106
Br3 -0.06710 0.08823 -0.09626
Br4 -0.00026 -0.00110 0.00061
Br5 0.00083 -0.00119 -0.00227
Br6 -0.00007 -0.00529 -0.00142
Br7 0.00092 0.00037 0.00417
Br8 0.00337 0.00419 -0.00148
Br9 -0.00012 -0.00035 0.00021
Br10 0.00009 -0.00087 0.00083
Br11 -0.00053 0.00014 0.00185
Br12 0.00064 -0.00119 -0.00147
Br13 0.00004 -0.00215 0.00155
Br14 0.00030 0.00130 0.00012
Br15 0.00180 -0.00127 -0.00649
Br16 0.00092 0.00539 0.00023
Br17 0.00293 -0.00287 0.00332
Br18 0.00093 -0.00060 0.00047
Br19 -0.00031 0.00149 -0.00070
Br20 -0.00010 -0.00119 -0.00066
Br21 -0.00094 -0.00142 0.00335
Br22 -0.00169 0.00104 -0.00214
Br23 0.00040 0.00038 -0.00015
Br24 -0.00044 -0.00114 0.00001
Br25 -0.00061 0.00004 0.00219
Br26 0.00077 0.00082 -0.00218
Br27 -0.00077 0.00039 0.00247
Br28 0.00005 -0.00231 0.00118
Br29 -0.04173 -0.04338 -0.15264
Br30 0.00509 -0.01049 -0.02792
Br31 -0.00145 -0.00161 0.00122
Br32 0.00067 0.00405 0.00116
Br33 -0.00025 0.00027 -0.00019
Br34 -0.00054 -0.00307 -0.00022
Br35 -0.00197 0.00150 0.00751
Br36 0.00127 0.00068 -0.00112
Br37 0.00046 0.00242 -0.00102
Br38 -0.00017 -0.00029 0.00338
Br39 0.00016 0.00085 0.00123
Br40 -0.00033 -0.00049 -0.00144
Br41 -0.00011 -0.00074 0.00129
Br42 0.00000 0.00148 0.00370
Pb1 -0.00007 0.00094 -0.00271
Pb2 0.00004 0.00043 0.00178
Pb3 -0.00005 0.00034 -0.00131
Pb4 -0.00018 0.00418 -0.00726
Pb5 -0.00034 0.00081 -0.00347
Pb6 -0.00006 -0.00335 -0.00185

Cu1 moved by 0.01500 -0.00002 0.00008
B1 0.00055 -0.00074 -0.00072
B2 -0.00061 -0.00046 -0.00078
B3 -0.00114 0.00158 -0.00026
B4 0.00029 -0.00095 -0.00004
B5 -0.00275 0.00073 -0.00078
B6 0.00096 0.00130 -0.00114
Cu1 -0.05985 0.03947 0.04544
Cu2 0.00156 -0.00301 0.00145
Cu3 -0.00020 -0.00101 0.00027
Cu4 -0.00025 0.00066 -0.00010
Cu5 -0.00019 -0.00049 0.00015
Cu6 0.00160 -0.00341 0.00083
Br1 -0.00090 -0.00153 -0.00315
Br2 -0.00051 0.00459 0.00216
Br3 0.00110 -0.00307 0.00284
Br4 -0.00025 -0.00077 0.00149
Br5 0.00060 -0.00053 -0.00272
Br6 -0.00007 -0.00567 -0.00180
Br7 0.00056 0.00018 0.00304
Br8 0.00388 0.00481 -0.00222
Br9 -0.00014 -0.00083 -0.00117
Br10 0.00008 -0.00147 -0.00038
Br11 0.00493 0.00047 -0.00010
Br12 0.02284 -0.01758 -0.02349
Br13 0.00047 -0.00181 0.00122
Br14 0.00032 0.00061 0.00017
Br15 0.00127 -0.00105 -0.00459
Br16 0.00074 0.00566 0.00083
Br17 0.00294 -0.00215 0.00384
Br18 0.00062 0.00137 -0.00049
Br19 -0.00038 0.00162 -0.00069
Br20 -0.00007 -0.00156 -0.00099
Br21 -0.00071 -0.00166 0.00232
Br22 -0.00209 0.00149 -0.00269
Br23 0.00041 0.00024 -0.00062
Br24 -0.00045 -0.00080 0.00027
Br25 -0.00058 0.00047 0.00205
Br26 0.00069 0.00125 -0.00215
Br27 -0.00070 0.00051 0.00235
Br28 0.00001 0.00035 -0.00011
Br29 -0.00167 -0.00272 -0.00303
Br30 -0.00125 0.00238 0.00220
Br31 -0.00191 -0.00272 0.00247
Br32 0.00026 0.00137 -0.00082
Br33 0.00509 0.00092 -0.00302
Br34 -0.00064 -0.00352 -0.00044
Br35 -0.00144 0.00139 0.00590
Br36 0.00150 0.00071 -0.00147
Br37 0.00046 0.00235 -0.00191
Br38 -0.00016 0.00052 0.00147
Br39 0.00022 0.00095 0.00045
Br40 0.00017 -0.00088 -0.00129
Br41 0.02521 -0.01888 -0.02155
Br42 0.00000 0.00035 0.00211
Pb1 -0.00007 0.00137 0.00073
Pb2 0.00009 -0.00017 -0.00001
Pb3 -0.00007 0.00089 -0.00030
Pb4 0.00001 -0.00087 0.00038
Pb5 -0.00031 -0.00052 -0.00132
Pb6 -0.00003 0.00026 -0.00004

Cu1 moved by -0.01500 0.00002 -0.00008
B1 0.00036 -0.00011 -0.00055
B2 -0.00084 0.00060 -0.00037
B3 -0.00176 0.00046 0.00084
B4 0.00046 -0.00051 -0.00013
B5 -0.00288 0.00060 -0.00099
B6 0.00149 0.00046 -0.00064
Cu1 0.06055 -0.04053 -0.04551
Cu2 -0.00059 0.00311 -0.00140
Cu3 -0.00001 0.00002 0.00000
Cu4 -0.00035 0.00148 -0.00010
Cu5 0.00016 0.00080 -0.00052
Cu6 -0.00093 0.00315 -0.00176
Br1 -0.00096 -0.00177 -0.00365
Br2 -0.00019 0.00382 0.00220
Br3 0.00083 -0.00286 0.00263
Br4 -0.00025 -0.00086 0.00136
Br5 0.00074 -0.00113 -0.00186
Br6 -0.00001 -0.00552 -0.00176
Br7 0.00055 0.00007 0.00288
Br8 0.00407 0.00492 -0.00222
Br9 -0.00014 -0.00085 -0.00123
Br10 0.00008 -0.00151 -0.00058
Br11 -0.00599 0.00007 0.00333
Br12 -0.02225 0.01701 0.02034
Br13 -0.00028 -0.00123 0.00131
Br14 0.00033 0.00052 -0.00004
Br15 0.00123 -0.00111 -0.00450
Br16 0.00072 0.00551 0.00081
Br17 0.00298 -0.00230 0.00383
Br18 0.00062 0.00140 -0.00054
Br19 -0.00033 0.00119 -0.00071
Br20 0.00002 -0.00188 -0.00107
Br21 -0.00050 -0.00154 0.00166
Br22 -0.00199 0.00131 -0.00262
Br23 0.00042 0.00014 -0.00083
Br24 -0.00044 -0.00084 0.00008
Br25 -0.00060 0.00021 0.00200
Br26 0.00073 0.00082 -0.00211
Br27 -0.00073 0.00014 0.00242
Br28 0.00001 0.00043 -0.00026
Br29 -0.00170 -0.00264 -0.00316
Br30 -0.00157 0.00287 0.00226
Br31 -0.00203 -0.00299 0.00253
Br32 0.00026 0.00133 -0.00104
Br33 -0.00473 -0.00075 0.00096
Br34 -0.00054 -0.00327 -0.00053
Br35 -0.00144 0.00140 0.00596
Br36 0.00202 0.00165 -0.00192
Br37 0.00046 0.00238 -0.00207
Br38 -0.00016 0.00069 0.00136
Br39 0.00053 -0.00041 0.00127
Br40 -0.00091 -0.00085 -0.00076
Br41 -0.02408 0.01567 0.02203
Br42 0.00000 0.00047 0.00199
Pb1 -0.00006 0.00131 0.00087
Pb2 0.00008 -0.00004 0.00024
Pb3 -0.00008 0.00105 0.00012
Pb4 0.00002 -0.00106 0.00058
Pb5 -0.00031 -0.00071 -0.00087
Pb6 -0.00004 0.00025 0.00047

Cu1 moved by -0.00058 0.01499 -0.00008
B1 0.00011 0.00070 -0.00034
B2 -0.00065 0.00073 0.00019
B3 -0.00279 -0.00139 0.00150
B4 0.00102 0.00047 -0.00071
B5 -0.00159 0.00179 -0.00205
B6 0.00235 -0.00201 -0.00130
Cu1 0.04232 -0.14165 0.02405
Cu2 -0.00277 0.01038 0.00171
Cu3 -0.00056 0.00201 0.00026
Cu4 -0.00066 0.00315 -0.00007
Cu5 -0.00065 0.00301 0.00002
Cu6 -0.00294 0.01048 0.00116
Br1 -0.00107 -0.00180 -0.00403
Br2 -0.00019 0.00367 0.00218
Br3 0.00044 -0.00195 0.00257
Br4 -0.00026 -0.00094 0.00137
Br5 0.00024 -0.00179 -0.00209
Br6 -0.00016 -0.00583 -0.00174
Br7 0.00053 -0.00007 0.00265
Br8 0.00330 0.00379 -0.00189
Br9 -0.00015 -0.00090 -0.00104
Br10 0.00009 -0.00170 -0.00053
Br11 -0.00001 0.04361 -0.02948
Br12 -0.01657 0.01818 0.01515
Br13 0.00018 -0.00255 0.00095
Br14 0.00033 0.00039 -0.00010
Br15 0.00109 -0.00122 -0.00417
Br16 0.00062 0.00510 0.00082
Br17 0.00285 -0.00226 0.00359
Br18 0.00061 0.00150 -0.00024
Br19 -0.00012 0.00043 -0.00083
Br20 0.00015 -0.00240 -0.00116
Br21 -0.00033 -0.00125 0.00151
Br22 -0.00186 0.00113 -0.00250
Br23 0.00042 0.00010 -0.00092
Br24 -0.00045 -0.00083 0.00009
Br25 -0.00043 -0.00047 0.00183
Br26 0.00069 0.00012 -0.00211
Br27 -0.00064 -0.00081 0.00243
Br28 0.00001 0.00040 -0.00005
Br29 -0.00173 -0.00230 -0.00281
Br30 -0.00184 0.00427 0.00270
Br31 -0.00237 -0.00351 0.00285
Br32 0.00027 0.00138 -0.00105
Br33 0.00098 0.04100 -0.03050
Br34 -0.00024 -0.00233 -0.00065
Br35 -0.00187 0.00129 0.00684
Br36 0.00249 0.00229 -0.00248
Br37 0.00045 0.00253 -0.00187
Br38 -0.00017 0.00079 0.00165
Br39 0.00054 -0.00119 0.00045
Br40 -0.00006 -0.00238 -0.00126
Br41 -0.01853 0.01738 0.01730
Br42 -0.00001 0.00056 0.00217
Pb1 -0.00006 0.00149 0.00029
Pb2 0.00008 0.00011 0.00008
Pb3 -0.00008 0.00117 0.00029
Pb4 0.00002 -0.00117 -0.00002
Pb5 -0.00030 -0.00092 -0.00117
Pb6 -0.00004 0.00022 0.00054

Cu1 moved by 0.00058 -0.01499 0.00008
B1 0.00080 -0.00154 -0.00092
B2 -0.00079 -0.00059 -0.00134
B3 -0.00011 0.00343 -0.00091
B4 -0.00027 -0.00193 0.00054
B5 -0.00403 -0.00045 0.00028
B6 0.00010 0.00377 -0.00049
Cu1 -0.04115 0.14034 -0.02442
Cu2 0.00367 -0.01018 -0.00167
Cu3 0.00035 -0.00300 0.00001
Cu4 0.00006 -0.00101 -0.00013
Cu5 0.00062 -0.00268 -0.00040
Cu6 0.00368 -0.01083 -0.00209
Br1 -0.00080 -0.00150 -0.00276
Br2 -0.00052 0.00475 0.00218
Br3 0.00149 -0.00398 0.00289
Br4 -0.00024 -0.00070 0.00146
Br5 0.00110 0.00014 -0.00249
Br6 0.00008 -0.00536 -0.00183
Br7 0.00059 0.00031 0.00326
Br8 0.00464 0.00593 -0.00255
Br9 -0.00014 -0.00078 -0.00135
Br10 0.00008 -0.00128 -0.00044
Br11 -0.00113 -0.04042 0.03033
Br12 0.01724 -0.01934 -0.01873
Br13 0.00001 -0.00048 0.00158
Br14 0.00032 0.00074 0.00022
Br15 0.00141 -0.00094 -0.00492
Br16 0.00084 0.00606 0.00083
Br17 0.00306 -0.00218 0.00408
Br18 0.00063 0.00127 -0.00079
Br19 -0.00058 0.00238 -0.00058
Br20 -0.00021 -0.00104 -0.00090
Br21 -0.00089 -0.00194 0.00245
Br22 -0.00221 0.00167 -0.00281
Br23 0.00041 0.00028 -0.00053
Br24 -0.00044 -0.00080 0.00025
Br25 -0.00075 0.00114 0.00223
Br26 0.00073 0.00194 -0.00215
Br27 -0.00080 0.00145 0.00234
Br28 0.00001 0.00037 -0.00032
Br29 -0.00164 -0.00306 -0.00337
Br30 -0.00097 0.00097 0.00176
Br31 -0.00157 -0.00220 0.00215
Br32 0.00026 0.00132 -0.00081
Br33 -0.00059 -0.04349 0.03084
Br34 -0.00094 -0.00445 -0.00032
Br35 -0.00103 0.00149 0.00502
Br36 0.00101 0.00008 -0.00092
Br37 0.00046 0.00220 -0.00211
Br38 -0.00015 0.00042 0.00117
Br39 0.00022 0.00170 0.00127
Br40 -0.00067 0.00064 -0.00080
Br41 0.01918 -0.01975 -0.01610
Br42 0.00000 0.00026 0.00193
Pb1 -0.00007 0.00119 0.00131
Pb2 0.00009 -0.00033 0.00016
Pb3 -0.00007 0.00077 -0.00046
Pb4 0.00001 -0.00075 0.00099
Pb5 -0.00032 -0.00032 -0.00102
Pb6 -0.00003 0.00029 -0.00011

Cu1 moved by -0.00024 -0.00369 0.01454
B1 0.00044 -0.00030 -0.00054
B2 -0.00100 0.00088 -0.00041
B3 -0.00149 0.00202 0.00131
B4 0.00004 -0.00117 0.00034
B5 -0.00363 -0.00030 -0.00005
B6 0.00192 0.00064 0.00048
Cu1 0.03646 0.05768 -0.11393
Cu2 0.00265 -0.00083 -0.00834
Cu3 0.00022 -0.00093 -0.00102
Cu4 -0.00022 0.00057 -0.00013
Cu5 0.00040 -0.00041 -0.00150
Cu6 0.00242 -0.00093 -0.00852
Br1 -0.00092 -0.00180 -0.00356
Br2 -0.00019 0.00382 0.00213
Br3 0.00034 -0.00243 0.00281
Br4 -0.00025 -0.00086 0.00124
Br5 0.00094 -0.00148 -0.00118
Br6 0.00009 -0.00523 -0.00179
Br7 0.00056 0.00009 0.00293
Br8 0.00441 0.00545 -0.00241
Br9 -0.00014 -0.00085 -0.00145
Br10 0.00009 -0.00142 -0.00079
Br11 -0.00196 -0.03551 0.03842
Br12 -0.01718 0.00915 0.02401
Br13 -0.00027 -0.00054 0.00212
Br14 0.00033 0.00055 -0.00017
Br15 0.00132 -0.00106 -0.00474
Br16 0.00081 0.00582 0.00080
Br17 0.00308 -0.00242 0.00397
Br18 0.00062 0.00136 -0.00091
Br19 -0.00038 0.00159 -0.00065
Br20 -0.00004 -0.00170 -0.00110
Br21 -0.00045 -0.00183 0.00127
Br22 -0.00202 0.00132 -0.00267
Br23 0.00042 0.00008 -0.00094
Br24 -0.00044 -0.00086 -0.00010
Br25 -0.00062 0.00055 0.00213
Br26 0.00070 0.00122 -0.00203
Br27 -0.00076 0.00063 0.00245
Br28 0.00001 0.00058 -0.00063
Br29 -0.00204 -0.00272 -0.00407
Br30 -0.00147 0.00240 0.00215
Br31 -0.00178 -0.00267 0.00227
Br32 0.00026 0.00121 -0.00122
Br33 -0.00136 -0.03965 0.03799
Br34 -0.00073 -0.00414 -0.00062
Br35 -0.00121 0.00148 0.00537
Br36 0.00174 0.00121 -0.00187
Br37 0.00047 0.00228 -0.00242
Br38 -0.00015 0.00078 0.00094
Br39 0.00049 -0.00019 0.00210
Br40 -0.00076 0.00033 0.00003
Br41 -0.01930 0.00753 0.02621
Br42 0.00000 0.00042 0.00169
Pb1 -0.00006 0.00117 0.00150
Pb2 0.00009 -0.00014 0.00059
Pb3 -0.00007 0.00110 0.00034
Pb4 0.00001 -0.00120 0.00150
Pb5 -0.00032 -0.00074 -0.00014
Pb6 -0.00004 0.00037 0.00082

Cu1 moved by 0.00024 0.00369 -0.01454
B1 0.00047 -0.00056 -0.00073
B2 -0.00045 -0.00074 -0.00074
B3 -0.00141 0.00000 -0.00074
B4 0.00071 -0.00030 -0.00051
B5 -0.00199 0.00164 -0.00173
B6 0.00054 0.00111 -0.00226
Cu1 -0.03530 -0.05893 0.11356
Cu2 -0.00167 0.00087 0.00840
Cu3 -0.00044 -0.00006 0.00130
Cu4 -0.00037 0.00157 -0.00006
Cu5 -0.00043 0.00073 0.00112
Cu6 -0.00176 0.00073 0.00758
Br1 -0.00095 -0.00151 -0.00324
Br2 -0.00051 0.00459 0.00222
Br3 0.00158 -0.00349 0.00265
Br4 -0.00025 -0.00077 0.00161
Br5 0.00042 -0.00020 -0.00340
Br6 -0.00017 -0.00595 -0.00177
Br7 0.00056 0.00015 0.00298
Br8 0.00353 0.00427 -0.00203
Br9 -0.00014 -0.00084 -0.00095
Br10 0.00008 -0.00156 -0.00018
Br11 0.00094 0.03894 -0.03702
Br12 0.01795 -0.01013 -0.02793
Br13 0.00047 -0.00252 0.00040
Br14 0.00032 0.00058 0.00030
Br15 0.00118 -0.00111 -0.00435
Br16 0.00066 0.00535 0.00084
Br17 0.00283 -0.00203 0.00370
Br18 0.00062 0.00141 -0.00011
Br19 -0.00032 0.00122 -0.00076
Br20 -0.00002 -0.00173 -0.00096
Br21 -0.00076 -0.00136 0.00271
Br22 -0.00206 0.00147 -0.00264
Br23 0.00041 0.00030 -0.00052
Br24 -0.00045 -0.00077 0.00044
Br25 -0.00057 0.00013 0.00192
Br26 0.00072 0.00085 -0.00223
Br27 -0.00068 0.00001 0.00231
Br28 0.00000 0.00019 0.00026
Br29 -0.00134 -0.00263 -0.00212
Br30 -0.00134 0.00284 0.00230
Br31 -0.00216 -0.00304 0.00272
Br32 0.00027 0.00149 -0.00063
Br33 0.00163 0.03689 -0.03821
Br34 -0.00046 -0.00264 -0.00034
Br35 -0.00168 0.00131 0.00649
Br36 0.00178 0.00117 -0.00152
Br37 0.00045 0.00245 -0.00156
Br38 -0.00017 0.00044 0.00189
Br39 0.00027 0.00074 -0.00039
Br40 0.00001 -0.00206 -0.00207
Br41 0.01984 -0.01011 -0.02465
Br42 -0.00001 0.00040 0.00241
Pb1 -0.00007 0.00152 0.00010
Pb2 0.00008 -0.00008 -0.00036
Pb3 -0.00007 0.00084 -0.00052
Pb4 0.00002 -0.00072 -0.00053
Pb5 -0.00030 -0.00050 -0.00205
Pb6 -0.00003 0.00015 -0.00038

Cu2 moved by 0.01500 -0.00002 0.00008
B1 0.00056 -0.00066 -0.00063
B2 -0.00118 0.00052 -0.00131
B3 -0.00158 0.00034 -0.00001
B4 0.00030 -0.00111 -0.00014
B5 -0.00256 0.00108 -0.00091
B6 0.00141 0.00093 -0.00073
Cu1 0.00161 -0.00378 0.00129
Cu2 -0.05971 0.04103 0.04626
Cu3 0.00022 -0.00238 0.00122
Cu4 -0.00032 0.00021 0.00019
Cu5 0.00003 -0.00027 -0.00020
Cu6 0.00021 -0.00083 -0.00025
Br1 -0.00080 -0.00172 -0.00298
Br2 -0.00027 0.00414 0.00221
Br3 0.00096 -0.00282 0.00247
Br4 -0.00025 -0.00075 0.00154
Br5 0.02459 -0.01766 -0.02470
Br6 -0.00006 -0.00582 -0.00185
Br7 0.00055 0.00016 0.00296
Br8 0.00380 0.00467 -0.00218
Br9 -0.00014 -0.00085 -0.00118
Br10 0.00008 -0.00152 -0.00039
Br11 0.02354 -0.01792 -0.02278
Br12 0.00534 -0.00045 -0.00330
Br13 0.00497 -0.00202 0.00070
Br14 0.00032 0.00060 0.00019
Br15 0.00124 -0.00102 -0.00450
Br16 0.00075 0.00575 0.00089
Br17 0.00328 -0.00223 0.00461
Br18 0.00062 0.00139 -0.00051
Br19 -0.00037 0.00159 -0.00072
Br20 -0.00005 -0.00162 -0.00099
Br21 -0.00066 -0.00143 0.00232
Br22 -0.00210 0.00149 -0.00270
Br23 0.00042 0.00026 -0.00062
Br24 -0.00045 -0.00075 0.00030
Br25 0.00026 -0.00024 0.00164
Br26 0.00084 0.00099 -0.00230
Br27 -0.00074 0.00059 0.00236
Br28 0.00000 0.00041 -0.00009
Br29 -0.00175 -0.00271 -0.00321
Br30 -0.00139 0.00254 0.00220
Br31 -0.00191 -0.00272 0.00244
Br32 0.00026 0.00132 -0.00084
Br33 0.00062 -0.00006 -0.00119
Br34 -0.00049 -0.00283 -0.00028
Br35 -0.00147 0.00136 0.00596
Br36 0.00177 0.00126 -0.00169
Br37 0.00045 0.00238 -0.00185
Br38 -0.00016 0.00053 0.00146
Br39 0.00032 0.00055 0.00084
Br40 -0.00043 -0.00055 -0.00102
Br41 -0.00011 -0.00063 0.00057
Br42 0.00000 0.00029 0.00210
Pb1 -0.00007 0.00144 0.00072
Pb2 0.00009 -0.00022 -0.00012
Pb3 -0.00007 0.00088 -0.00028
Pb4 0.00001 -0.00092 0.00046
Pb5 -0.00030 -0.00060 -0.00139
Pb6 -0.00003 0.00039 -0.00008

Cu2 moved by -0.01500 0.00002 -0.00008
B1 0.00035 -0.00020 -0.00066
B2 -0.00026 -0.00038 0.00018
B3 -0.00132 0.00169 0.00057
B4 0.00045 -0.00036 -0.00001
B5 -0.00306 0.00027 -0.00088
B6 0.00104 0.00085 -0.00105
Cu1 -0.00054 0.00257 -0.00151
Cu2 0.06097 -0.04098 -0.04636
Cu3 -0.00043 0.00141 -0.00096
Cu4 -0.00027 0.00192 -0.00038
Cu5 -0.00007 0.00059 -0.00017
Cu6 0.00048 0.00059 -0.00068
Br1 -0.00108 -0.00159 -0.00384
Br2 -0.00044 0.00427 0.00213
Br3 0.00097 -0.00312 0.00300
Br4 -0.00025 -0.00089 0.00130
Br5 -0.02451 0.01711 0.02159
Br6 -0.00001 -0.00537 -0.00171
Br7 0.00057 0.00009 0.00296
Br8 0.00414 0.00504 -0.00225
Br9 -0.00014 -0.00083 -0.00122
Br10 0.00008 -0.00146 -0.00058
Br11 -0.02364 0.01760 0.02457
Br12 -0.00384 -0.00093 -0.00124
Br13 -0.00477 -0.00123 0.00197
Br14 0.00033 0.00052 -0.00006
Br15 0.00126 -0.00114 -0.00460
Br16 0.00071 0.00541 0.00075
Br17 0.00263 -0.00221 0.00305
Br18 0.00062 0.00138 -0.00052
Br19 -0.00033 0.00123 -0.00069
Br20 0.00000 -0.00181 -0.00106
Br21 -0.00056 -0.00176 0.00167
Br22 -0.00198 0.00131 -0.00261
Br23 0.00042 0.00013 -0.00082
Br24 -0.00044 -0.00087 0.00004
Br25 -0.00145 0.00091 0.00241
Br26 0.00058 0.00108 -0.00196
Br27 -0.00071 0.00007 0.00239
Br28 0.00001 0.00036 -0.00028
Br29 -0.00162 -0.00266 -0.00298
Br30 -0.00143 0.00270 0.00224
Br31 -0.00203 -0.00299 0.00255
Br32 0.00026 0.00138 -0.00103
Br33 -0.00023 0.00004 -0.00075
Br34 -0.00070 -0.00394 -0.00069
Br35 -0.00142 0.00143 0.00592
Br36 0.00173 0.00110 -0.00170
Br37 0.00046 0.00235 -0.00212
Br38 -0.00016 0.00069 0.00136
Br39 0.00042 -0.00001 0.00088
Br40 -0.00031 -0.00119 -0.00103
Br41 -0.00005 -0.00146 0.00134
Br42 -0.00001 0.00052 0.00200
Pb1 -0.00006 0.00124 0.00088
Pb2 0.00008 0.00000 0.00035
Pb3 -0.00008 0.00106 0.00009
Pb4 0.00002 -0.00100 0.00050
Pb5 -0.00031 -0.00064 -0.00080
Pb6 -0.00004 0.00013 0.00051

Cu2 moved by -0.00058 0.01499 -0.00008
B1 -0.00017 0.00057 -0.00107
B2 0.00014 -0.00086 0.00073
B3 -0.00160 0.00166 0.00109
B4 0.00062 0.00035 0.00003
B5 -0.00329 -0.00115 -0.00192
B6 0.00014 0.00192 -0.00244
Cu1 -0.00253 0.00964 0.00152
Cu2 0.04314 -0.14244 0.02637
Cu3 -0.00185 0.00740 0.00220
Cu4 -0.00104 0.00369 -0.00004
Cu5 -0.00040 0.00238 -0.00014
Cu6 -0.00035 0.00278 -0.00034
Br1 -0.00115 -0.00152 -0.00398
Br2 -0.00057 0.00441 0.00179
Br3 0.00143 -0.00409 0.00307
Br4 -0.00025 -0.00093 0.00125
Br5 -0.01848 0.01746 0.01499
Br6 0.00024 -0.00439 -0.00131
Br7 0.00067 0.00001 0.00315
Br8 0.00417 0.00525 -0.00198
Br9 -0.00014 -0.00077 -0.00090
Br10 0.00008 -0.00156 -0.00038
Br11 -0.01775 0.01864 0.01905
Br12 0.00176 0.04150 -0.03327
Br13 0.00025 0.04296 -0.03185
Br14 0.00033 0.00050 -0.00005
Br15 0.00129 -0.00125 -0.00470
Br16 0.00062 0.00500 0.00072
Br17 0.00249 -0.00159 0.00342
Br18 0.00061 0.00136 -0.00027
Br19 -0.00007 0.00040 -0.00079
Br20 0.00012 -0.00219 -0.00109
Br21 -0.00043 -0.00179 0.00128
Br22 -0.00169 0.00095 -0.00231
Br23 0.00042 0.00007 -0.00082
Br24 -0.00044 -0.00097 0.00001
Br25 -0.00119 0.00066 0.00190
Br26 -0.00013 0.00129 -0.00251
Br27 -0.00065 -0.00070 0.00245
Br28 0.00001 0.00021 -0.00018
Br29 -0.00127 -0.00272 -0.00203
Br30 -0.00133 0.00248 0.00233
Br31 -0.00215 -0.00320 0.00269
Br32 0.00027 0.00150 -0.00087
Br33 0.00032 -0.00096 -0.00122
Br34 -0.00080 -0.00406 -0.00041
Br35 -0.00157 0.00161 0.00652
Br36 0.00190 0.00131 -0.00193
Br37 0.00046 0.00244 -0.00207
Br38 -0.00017 0.00079 0.00162
Br39 0.00073 -0.00123 0.00083
Br40 0.00001 -0.00228 -0.00116
Br41 -0.00034 -0.00211 0.00090
Br42 -0.00001 0.00063 0.00231
Pb1 -0.00006 0.00124 0.00016
Pb2 0.00008 0.00012 0.00042
Pb3 -0.00008 0.00122 0.00000
Pb4 0.00002 -0.00088 -0.00017
Pb5 -0.00031 -0.00073 -0.00084
Pb6 -0.00004 -0.00001 0.00025

Cu2 moved by 0.00058 -0.01499 0.00008
B1 0.00108 -0.00142 -0.00020
B2 -0.00159 0.00100 -0.00189
B3 -0.00130 0.00038 -0.00050
B4 0.00014 -0.00182 -0.00020
B5 -0.00234 0.00249 0.00015
B6 0.00231 -0.00016 0.00065
Cu1 0.00367 -0.01094 -0.00175
Cu2 -0.04231 0.14274 -0.02619
Cu3 0.00162 -0.00833 -0.00193
Cu4 0.00045 -0.00156 -0.00016
Cu5 0.00036 -0.00206 -0.00023
Cu6 0.00103 -0.00299 -0.00060
Br1 -0.00072 -0.00178 -0.00281
Br2 -0.00013 0.00400 0.00256
Br3 0.00049 -0.00185 0.00240
Br4 -0.00024 -0.00070 0.00160
Br5 0.01908 -0.01889 -0.01890
Br6 -0.00031 -0.00680 -0.00225
Br7 0.00045 0.00023 0.00276
Br8 0.00377 0.00448 -0.00245
Br9 -0.00015 -0.00092 -0.00151
Br10 0.00008 -0.00142 -0.00059
Br11 0.01753 -0.01831 -0.01676
Br12 -0.00017 -0.04557 0.03122
Br13 -0.00017 -0.04346 0.03203
Br14 0.00032 0.00063 0.00017
Br15 0.00121 -0.00091 -0.00439
Br16 0.00084 0.00617 0.00092
Br17 0.00343 -0.00286 0.00425
Br18 0.00063 0.00142 -0.00074
Br19 -0.00063 0.00241 -0.00061
Br20 -0.00017 -0.00125 -0.00097
Br21 -0.00078 -0.00140 0.00267
Br22 -0.00238 0.00184 -0.00300
Br23 0.00041 0.00031 -0.00064
Br24 -0.00045 -0.00066 0.00033
Br25 0.00000 0.00002 0.00216
Br26 0.00154 0.00079 -0.00175
Br27 -0.00079 0.00134 0.00232
Br28 0.00000 0.00056 -0.00019
Br29 -0.00210 -0.00264 -0.00415
Br30 -0.00149 0.00277 0.00213
Br31 -0.00179 -0.00251 0.00232
Br32 0.00025 0.00120 -0.00098
Br33 0.00007 0.00093 -0.00073
Br34 -0.00039 -0.00273 -0.00056
Br35 -0.00132 0.00118 0.00533
Br36 0.00161 0.00106 -0.00147
Br37 0.00046 0.00229 -0.00192
Br38 -0.00015 0.00043 0.00121
Br39 0.00002 0.00176 0.00089
Br40 -0.00075 0.00056 -0.00089
Br41 0.00020 0.00000 0.00101
Br42 0.00000 0.00019 0.00179
Pb1 -0.00007 0.00144 0.00144
Pb2 0.00009 -0.00034 -0.00020
Pb3 -0.00007 0.00072 -0.00017
Pb4 0.00001 -0.00104 0.00112
Pb5 -0.00030 -0.00051 -0.00134
Pb6 -0.00003 0.00053 0.00017

Cu2 moved by -0.00024 -0.00369 0.01454
B1 0.00070 -0.00073 -0.00034
B2 -0.00104 0.00150 0.00014
B3 -0.00118 0.00205 0.00049
B4 0.00032 -0.00072 0.00003
B5 -0.00345 0.00035 0.00044
B6 0.00208 -0.00014 0.00018
Cu1 0.00269 -0.00137 -0.00848
Cu2 0.03697 0.06075 -0.11851
Cu3 0.00163 -0.00039 -0.00819
Cu4 0.00015 0.00058 -0.00128
Cu5 0.00009 -0.00037 -0.00021
Cu6 0.00083 -0.00062 -0.00170
Br1 -0.00100 -0.00194 -0.00398
Br2 0.00001 0.00330 0.00200
Br3 0.00045 -0.00240 0.00261
Br4 -0.00026 -0.00091 0.00124
Br5 -0.01970 0.00821 0.02398
Br6 -0.00002 -0.00576 -0.00200
Br7 0.00052 0.00014 0.00283
Br8 0.00432 0.00559 -0.00213
Br9 -0.00014 -0.00086 -0.00158
Br10 0.00008 -0.00130 -0.00090
Br11 -0.01946 0.01054 0.02842
Br12 -0.00026 -0.04215 0.03865
Br13 -0.00037 -0.03939 0.03897
Br14 0.00033 0.00052 -0.00017
Br15 0.00126 -0.00110 -0.00458
Br16 0.00076 0.00564 0.00079
Br17 0.00306 -0.00224 0.00400
Br18 0.00062 0.00138 -0.00079
Br19 -0.00050 0.00177 -0.00062
Br20 -0.00010 -0.00154 -0.00106
Br21 -0.00060 -0.00177 0.00179
Br22 -0.00216 0.00150 -0.00283
Br23 0.00042 0.00015 -0.00089
Br24 -0.00044 -0.00084 -0.00003
Br25 -0.00081 0.00097 0.00299
Br26 0.00091 0.00026 -0.00084
Br27 -0.00067 0.00041 0.00241
Br28 0.00001 0.00047 -0.00050
Br29 -0.00194 -0.00262 -0.00373
Br30 -0.00156 0.00299 0.00222
Br31 -0.00196 -0.00288 0.00245
Br32 0.00026 0.00125 -0.00133
Br33 -0.00032 0.00073 0.00000
Br34 -0.00075 -0.00389 -0.00048
Br35 -0.00112 0.00141 0.00500
Br36 0.00160 0.00089 -0.00157
Br37 0.00046 0.00224 -0.00229
Br38 -0.00015 0.00063 0.00104
Br39 0.00025 0.00063 0.00097
Br40 -0.00043 -0.00059 -0.00094
Br41 0.00002 -0.00145 0.00228
Br42 0.00000 0.00055 0.00159
Pb1 -0.00006 0.00106 0.00179
Pb2 0.00008 0.00000 0.00048
Pb3 -0.00007 0.00097 0.00032
Pb4 0.00001 -0.00114 0.00122
Pb5 -0.00032 -0.00053 -0.00048
Pb6 -0.00004 0.00019 0.00110

Cu2 moved by 0.00024 0.00369 -0.01454
B1 0.00022 -0.00012 -0.00093
B2 -0.00041 -0.00135 -0.00130
B3 -0.00171 -0.00001 0.00009
B4 0.00042 -0.00075 -0.00019
B5 -0.00217 0.00102 -0.00221
B6 0.00038 0.00189 -0.00196
Cu1 -0.00163 0.00022 0.00824
Cu2 -0.03597 -0.06058 0.11854
Cu3 -0.00187 -0.00055 0.00847
Cu4 -0.00073 0.00153 0.00108
Cu5 -0.00012 0.00068 -0.00016
Cu6 -0.00015 0.00038 0.00076
Br1 -0.00087 -0.00136 -0.00281
Br2 -0.00071 0.00510 0.00236
Br3 0.00147 -0.00353 0.00286
Br4 -0.00024 -0.00072 0.00160
Br5 0.02032 -0.00937 -0.02818
Br6 -0.00006 -0.00544 -0.00158
Br7 0.00060 0.00011 0.00308
Br8 0.00362 0.00411 -0.00231
Br9 -0.00014 -0.00083 -0.00083
Br10 0.00008 -0.00169 -0.00006
Br11 0.01915 -0.01040 -0.02580
Br12 0.00169 0.03774 -0.04123
Br13 0.00058 0.03913 -0.03814
Br14 0.00032 0.00061 0.00029
Br15 0.00125 -0.00106 -0.00451
Br16 0.00070 0.00553 0.00087
Br17 0.00285 -0.00220 0.00368
Br18 0.00062 0.00140 -0.00024
Br19 -0.00022 0.00104 -0.00080
Br20 0.00004 -0.00190 -0.00101
Br21 -0.00061 -0.00142 0.00218
Br22 -0.00191 0.00129 -0.00249
Br23 0.00041 0.00023 -0.00056
Br24 -0.00045 -0.00078 0.00038
Br25 -0.00035 -0.00031 0.00104
Br26 0.00050 0.00177 -0.00340
Br27 -0.00076 0.00025 0.00235
Br28 0.00000 0.00030 0.00013
Br29 -0.00143 -0.00274 -0.00246
Br30 -0.00125 0.00225 0.00224
Br31 -0.00199 -0.00283 0.00256
Br32 0.00026 0.00145 -0.00053
Br33 0.00068 -0.00074 -0.00195
Br34 -0.00043 -0.00289 -0.00050
Br35 -0.00177 0.00137 0.00686
Br36 0.00191 0.00147 -0.00184
Br37 0.00045 0.00249 -0.00169
Br38 -0.00017 0.00058 0.00179
Br39 0.00051 -0.00009 0.00076
Br40 -0.00032 -0.00113 -0.00111
Br41 -0.00016 -0.00062 -0.00037
Br42 0.00000 0.00027 0.00251
Pb1 -0.00007 0.00161 -0.00019
Pb2 0.00009 -0.00021 -0.00025
Pb3 -0.00008 0.00097 -0.00049
Pb4 0.00002 -0.00079 -0.00026
Pb5 -0.00030 -0.00072 -0.00170
Pb6 -0.00003 0.00034 -0.00067

Cu3 moved by 0.01500 -0.00002 0.00008
B1 0.00066 -0.00050 -0.00054
B2 -0.00095 0.00051 -0.00086
B3 -0.00156 0.00066 0.00018
B4 0.00031 -0.00130 -0.00029
B5 -0.00232 0.00146 -0.00145
B6 0.00132 0.00072 -0.00087
Cu1 0.00045 -0.00105 0.00011
Cu2 0.00079 -0.00167 0.00136
Cu3 -0.05882 0.03853 0.04415
Cu4 -0.00034 -0.00069 0.00124
Cu5 -0.00012 -0.00032 0.00006
Cu6 0.00039 -0.00045 -0.00043
Br1 -0.00089 -0.00169 -0.00325
Br2 -0.00024 0.00395 0.00226
Br3 0.00093 -0.00289 0.00270
Br4 -0.00025 -0.00078 0.00154
Br5 0.00542 -0.00041 -0.00351
Br6 -0.00010 -0.00579 -0.00180
Br7 0.00049 0.00013 0.00282
Br8 0.00356 0.00456 -0.00142
Br9 -0.00015 -0.00088 -0.00112
Br10 0.00008 -0.00160 -0.00041
Br11 -0.00051 0.00018 0.00134
Br12 0.00163 -0.00163 -0.00236
Br13 0.02531 -0.01952 -0.02338
Br14 0.00033 0.00052 0.00013
Br15 0.00120 -0.00095 -0.00432
Br16 0.00082 0.00598 0.00081
Br17 0.00297 -0.00240 0.00387
Br18 0.00062 0.00144 -0.00043
Br19 -0.00037 0.00135 -0.00095
Br20 -0.00004 -0.00172 -0.00105
Br21 -0.00061 -0.00154 0.00207
Br22 -0.00224 0.00161 -0.00272
Br23 0.00042 0.00021 -0.00070
Br24 -0.00045 -0.00078 0.00027
Br25 0.00446 0.00088 0.00115
Br26 0.02302 -0.01483 -0.02209
Br27 -0.00013 -0.00070 0.00217
Br28 0.00000 0.00044 -0.00006
Br29 -0.00170 -0.00266 -0.00312
Br30 -0.00143 0.00268 0.00225
Br31 -0.00195 -0.00277 0.00248
Br32 0.00026 0.00134 -0.00089
Br33 0.00025 0.00002 -0.00101
Br34 -0.00053 -0.00321 -0.00041
Br35 -0.00163 0.00127 0.00635
Br36 0.00182 0.00129 -0.00174
Br37 0.00046 0.00243 -0.00186
Br38 -0.00016 0.00062 0.00153
Br39 0.00043 0.00034 0.00082
Br40 -0.00039 -0.00076 -0.00101
Br41 -0.00007 -0.00094 0.00096
Br42 0.00000 0.00036 0.00215
Pb1 -0.00007 0.00149 0.00052
Pb2 0.00009 -0.00013 -0.00016
Pb3 -0.00008 0.00097 -0.00012
Pb4 0.00002 -0.00102 0.00031
Pb5 -0.00031 -0.00072 -0.00134
Pb6 -0.00004 0.00038 0.00006

Cu3 moved by -0.01500 0.00002 -0.00008
B1 0.00026 -0.00036 -0.00073
B2 -0.00050 -0.00038 -0.00030
B3 -0.00133 0.00138 0.00040
B4 0.00043 -0.00017 0.00013
B5 -0.00330 -0.00010 -0.00033
B6 0.00113 0.00106 -0.00091
Cu1 0.00064 -0.00013 -0.00033
Cu2 0.00015 0.00176 -0.00129
Cu3 0.05855 -0.03950 -0.04375
Cu4 -0.00023 0.00280 -0.00146
Cu5 0.00009 0.00062 -0.00043
Cu6 0.00030 0.00021 -0.00051
Br1 -0.00098 -0.00161 -0.00355
Br2 -0.00047 0.00447 0.00209
Br3 0.00100 -0.00305 0.00277
Br4 -0.00025 -0.00085 0.00130
Br5 -0.00406 -0.00108 -0.00122
Br6 0.00002 -0.00540 -0.00176
Br7 0.00063 0.00012 0.00309
Br8 0.00438 0.00515 -0.00302
Br9 -0.00014 -0.00081 -0.00129
Br10 0.00008 -0.00138 -0.00056
Br11 -0.00055 0.00052 0.00178
Br12 -0.00013 0.00007 -0.00206
Br13 -0.02397 0.01539 0.02450
Br14 0.00033 0.00061 0.00000
Br15 0.00131 -0.00121 -0.00478
Br16 0.00064 0.00519 0.00083
Br17 0.00293 -0.00204 0.00380
Br18 0.00062 0.00134 -0.00059
Br19 -0.00033 0.00148 -0.00046
Br20 -0.00002 -0.00171 -0.00100
Br21 -0.00060 -0.00166 0.00191
Br22 -0.00185 0.00120 -0.00260
Br23 0.00042 0.00017 -0.00075
Br24 -0.00044 -0.00085 0.00007
Br25 -0.00564 -0.00036 0.00304
Br26 -0.02269 0.01796 0.01912
Br27 -0.00132 0.00135 0.00261
Br28 0.00001 0.00033 -0.00031
Br29 -0.00167 -0.00271 -0.00308
Br30 -0.00139 0.00255 0.00220
Br31 -0.00199 -0.00294 0.00251
Br32 0.00026 0.00137 -0.00097
Br33 0.00013 -0.00003 -0.00094
Br34 -0.00065 -0.00358 -0.00056
Br35 -0.00126 0.00151 0.00552
Br36 0.00169 0.00107 -0.00166
Br37 0.00046 0.00230 -0.00212
Br38 -0.00016 0.00059 0.00130
Br39 0.00032 0.00020 0.00091
Br40 -0.00035 -0.00097 -0.00105
Br41 -0.00009 -0.00114 0.00096
Br42 0.00000 0.00046 0.00195
Pb1 -0.00006 0.00118 0.00109
Pb2 0.00008 -0.00008 0.00038
Pb3 -0.00007 0.00096 -0.00005
Pb4 0.00001 -0.00091 0.00064
Pb5 -0.00031 -0.00052 -0.00085
Pb6 -0.00003 0.00014 0.00037

Cu3 moved by -0.00058 0.01499 -0.00008
B1 -0.00104 0.00078 -0.00224
B2 0.00043 -0.00294 -0.00104
B3 -0.00107 0.00223 0.00060
B4 0.00029 0.00010 0.00057
B5 -0.00401 -0.00167 0.00025
B6 0.00041 0.00199 -0.00157
Cu1 0.00004 0.00191 0.00006
Cu2 -0.00144 0.00789 0.00204
Cu3 0.04058 -0.14244 0.02374
Cu4 -0.00207 0.00900 0.00151
Cu5 -0.00051 0.00266 -0.00010
Cu6 -0.00009 0.00214 -0.00043
Br1 -0.00104 -0.00123 -0.00313
Br2 -0.00080 0.00590 0.00280
Br3 0.00135 -0.00352 0.00315
Br4 -0.00024 -0.00078 0.00131
Br5 0.00201 0.04126 -0.03240
Br6 0.00028 -0.00463 -0.00202
Br7 0.00098 0.00009 0.00400
Br8 0.00464 0.00588 -0.00303
Br9 -0.00013 -0.00066 -0.00107
Br10 0.00008 -0.00129 -0.00022
Br11 -0.00125 0.00056 0.00120
Br12 0.00010 -0.00094 -0.00238
Br13 -0.01820 0.01716 0.01946
Br14 0.00032 0.00070 0.00022
Br15 0.00143 -0.00128 -0.00511
Br16 0.00056 0.00491 0.00085
Br17 0.00254 -0.00117 0.00394
Br18 0.00062 0.00128 -0.00054
Br19 -0.00114 0.00166 -0.00100
Br20 0.00015 -0.00214 -0.00092
Br21 -0.00057 -0.00181 0.00166
Br22 -0.00120 0.00030 -0.00195
Br23 0.00041 0.00013 -0.00053
Br24 -0.00044 -0.00103 0.00013
Br25 0.00127 0.04371 -0.03026
Br26 -0.01748 0.01929 0.01519
Br27 -0.00132 0.00050 0.00234
Br28 0.00001 0.00020 -0.00034
Br29 -0.00151 -0.00279 -0.00271
Br30 -0.00123 0.00215 0.00218
Br31 -0.00194 -0.00285 0.00240
Br32 0.00027 0.00148 -0.00060
Br33 0.00027 -0.00091 -0.00092
Br34 -0.00082 -0.00415 -0.00065
Br35 -0.00121 0.00176 0.00551
Br36 0.00158 0.00088 -0.00159
Br37 0.00046 0.00227 -0.00220
Br38 -0.00016 0.00059 0.00135
Br39 0.00049 -0.00069 0.00082
Br40 -0.00024 -0.00177 -0.00114
Br41 -0.00001 -0.00198 0.00090
Br42 0.00000 0.00041 0.00220
Pb1 -0.00006 0.00102 0.00072
Pb2 0.00008 -0.00011 0.00040
Pb3 -0.00007 0.00111 -0.00067
Pb4 0.00001 -0.00073 0.00040
Pb5 -0.00032 -0.00042 -0.00070
Pb6 -0.00003 0.00005 -0.00037

Cu3 moved by 0.00058 -0.01499 0.00008
B1 0.00196 -0.00164 0.00098
B2 -0.00189 0.00308 -0.00012
B3 -0.00183 -0.00018 -0.00001
B4 0.00046 -0.00159 -0.00075
B5 -0.00162 0.00302 -0.00200
B6 0.00203 -0.00022 -0.00023
Cu1 0.00106 -0.00310 -0.00028
Cu2 0.00239 -0.00782 -0.00199
Cu3 -0.04081 0.14157 -0.02351
Cu4 0.00149 -0.00686 -0.00171
Cu5 0.00048 -0.00235 -0.00027
Cu6 0.00078 -0.00237 -0.00051
Br1 -0.00083 -0.00207 -0.00364
Br2 0.00010 0.00251 0.00156
Br3 0.00058 -0.00242 0.00234
Br4 -0.00025 -0.00085 0.00154
Br5 -0.00058 -0.04561 0.03012
Br6 -0.00035 -0.00656 -0.00155
Br7 0.00014 0.00016 0.00190
Br8 0.00331 0.00384 -0.00142
Br9 -0.00015 -0.00103 -0.00135
Br10 0.00009 -0.00169 -0.00074
Br11 0.00020 0.00014 0.00192
Br12 0.00140 -0.00064 -0.00204
Br13 0.01921 -0.02054 -0.01765
Br14 0.00033 0.00043 -0.00009
Br15 0.00107 -0.00088 -0.00397
Br16 0.00090 0.00627 0.00080
Br17 0.00338 -0.00328 0.00373
Br18 0.00062 0.00150 -0.00047
Br19 0.00042 0.00117 -0.00042
Br20 -0.00021 -0.00130 -0.00115
Br21 -0.00064 -0.00138 0.00229
Br22 -0.00288 0.00250 -0.00336
Br23 0.00042 0.00025 -0.00092
Br24 -0.00045 -0.00059 0.00021
Br25 -0.00248 -0.04051 0.03203
Br26 0.01803 -0.01682 -0.01869
Br27 -0.00013 0.00018 0.00243
Br28 0.00000 0.00057 -0.00003
Br29 -0.00186 -0.00257 -0.00346
Br30 -0.00159 0.00309 0.00228
Br31 -0.00200 -0.00286 0.00261
Br32 0.00025 0.00122 -0.00124
Br33 0.00010 0.00089 -0.00103
Br34 -0.00037 -0.00264 -0.00033
Br35 -0.00168 0.00102 0.00634
Br36 0.00193 0.00149 -0.00182
Br37 0.00045 0.00246 -0.00179
Br38 -0.00016 0.00062 0.00148
Br39 0.00027 0.00122 0.00091
Br40 -0.00050 0.00004 -0.00091
Br41 -0.00016 -0.00010 0.00101
Br42 0.00000 0.00040 0.00190
Pb1 -0.00007 0.00167 0.00090
Pb2 0.00009 -0.00011 -0.00019
Pb3 -0.00008 0.00082 0.00051
Pb4 0.00002 -0.00119 0.00054
Pb5 -0.00030 -0.00082 -0.00147
Pb6 -0.00004 0.00049 0.00078

Cu3 moved by -0.00024 -0.00369 0.01454
B1 0.00143 -0.00146 0.00039
B2 0.00009 -0.00017 0.00099
B3 -0.00146 0.00110 0.00042
B4 0.00051 0.00008 0.00004
B5 -0.00268 0.00217 0.00007
B6 0.00160 0.00046 -0.00050
Cu1 0.00081 -0.00107 -0.00129
Cu2 0.00205 0.00015 -0.00829
Cu3 0.03440 0.05748 -0.10897
Cu4 0.00153 0.00080 -0.00851
Cu5 0.00034 -0.00037 -0.00128
Cu6 0.00044 -0.00064 -0.00056
Br1 -0.00124 -0.00170 -0.00447
Br2 -0.00035 0.00401 0.00201
Br3 0.00075 -0.00281 0.00254
Br4 -0.00026 -0.00097 0.00112
Br5 -0.00090 -0.03989 0.03524
Br6 -0.00030 -0.00656 -0.00205
Br7 0.00031 0.00017 0.00233
Br8 0.00377 0.00492 -0.00190
Br9 -0.00015 -0.00094 -0.00165
Br10 0.00009 -0.00132 -0.00099
Br11 -0.00006 -0.00053 0.00256
Br12 0.00062 0.00023 -0.00146
Br13 -0.01845 0.00726 0.02696
Br14 0.00033 0.00057 -0.00033
Br15 0.00128 -0.00123 -0.00470
Br16 0.00069 0.00521 0.00080
Br17 0.00240 -0.00154 0.00360
Br18 0.00062 0.00135 -0.00070
Br19 0.00007 0.00057 0.00033
Br20 -0.00021 -0.00127 -0.00105
Br21 -0.00061 -0.00161 0.00195
Br22 -0.00258 0.00201 -0.00301
Br23 0.00042 0.00018 -0.00100
Br24 -0.00044 -0.00074 -0.00015
Br25 -0.00236 -0.03509 0.03862
Br26 -0.01629 0.00917 0.02168
Br27 -0.00098 0.00116 0.00299
Br28 0.00001 0.00037 -0.00042
Br29 -0.00176 -0.00266 -0.00328
Br30 -0.00151 0.00285 0.00222
Br31 -0.00207 -0.00312 0.00261
Br32 0.00026 0.00132 -0.00136
Br33 0.00019 0.00022 -0.00095
Br34 -0.00059 -0.00336 -0.00053
Br35 -0.00127 0.00112 0.00522
Br36 0.00174 0.00115 -0.00173
Br37 0.00046 0.00226 -0.00220
Br38 -0.00015 0.00056 0.00114
Br39 0.00036 0.00050 0.00094
Br40 -0.00040 -0.00065 -0.00093
Br41 -0.00009 -0.00082 0.00105
Br42 0.00000 0.00063 0.00158
Pb1 -0.00007 0.00121 0.00180
Pb2 0.00008 0.00001 0.00073
Pb3 -0.00007 0.00080 0.00067
Pb4 0.00001 -0.00100 0.00097
Pb5 -0.00031 -0.00050 -0.00068
Pb6 -0.00004 -0.00002 0.00133

Cu3 moved by 0.00024 0.00369 -0.01454
B1 -0.00050 0.00058 -0.00166
B2 -0.00154 0.00030 -0.00215
B3 -0.00143 0.00094 0.00014
B4 0.00023 -0.00157 -0.00019
B5 -0.00295 -0.00084 -0.00184
B6 0.00085 0.00132 -0.00128
Cu1 0.00028 -0.00010 0.00106
Cu2 -0.00108 -0.00007 0.00835
Cu3 -0.03479 -0.05843 0.10947
Cu4 -0.00213 0.00132 0.00831
Cu5 -0.00038 0.00067 0.00091
Cu6 0.00025 0.00041 -0.00038
Br1 -0.00063 -0.00159 -0.00232
Br2 -0.00036 0.00440 0.00235
Br3 0.00118 -0.00312 0.00293
Br4 -0.00024 -0.00067 0.00173
Br5 0.00220 0.03550 -0.03826
Br6 0.00023 -0.00463 -0.00151
Br7 0.00081 0.00008 0.00358
Br8 0.00417 0.00480 -0.00255
Br9 -0.00014 -0.00075 -0.00075
Br10 0.00008 -0.00166 0.00002
Br11 -0.00103 0.00128 0.00055
Br12 0.00085 -0.00176 -0.00295
Br13 0.01939 -0.01087 -0.02488
Br14 0.00032 0.00056 0.00046
Br15 0.00123 -0.00093 -0.00440
Br16 0.00077 0.00597 0.00084
Br17 0.00350 -0.00290 0.00408
Br18 0.00062 0.00142 -0.00033
Br19 -0.00075 0.00221 -0.00174
Br20 0.00015 -0.00215 -0.00102
Br21 -0.00061 -0.00158 0.00202
Br22 -0.00150 0.00080 -0.00231
Br23 0.00042 0.00020 -0.00045
Br24 -0.00045 -0.00089 0.00049
Br25 0.00130 0.03852 -0.03629
Br26 0.01706 -0.00658 -0.02558
Br27 -0.00044 -0.00056 0.00177
Br28 0.00000 0.00040 0.00005
Br29 -0.00161 -0.00271 -0.00291
Br30 -0.00131 0.00238 0.00223
Br31 -0.00187 -0.00259 0.00239
Br32 0.00026 0.00138 -0.00050
Br33 0.00018 -0.00022 -0.00101
Br34 -0.00060 -0.00342 -0.00044
Br35 -0.00163 0.00167 0.00663
Br36 0.00176 0.00122 -0.00166
Br37 0.00045 0.00247 -0.00178
Br38 -0.00017 0.00065 0.00169
Br39 0.00039 0.00003 0.00079
Br40 -0.00033 -0.00108 -0.00114
Br41 -0.00008 -0.00127 0.00087
Br42 0.00000 0.00019 0.00253
Pb1 -0.00006 0.00147 -0.00022
Pb2 0.00009 -0.00023 -0.00049
Pb3 -0.00007 0.00114 -0.00087
Pb4 0.00002 -0.00093 0.00001
Pb5 -0.00030 -0.00074 -0.00153
Pb6 -0.00003 0.00054 -0.00088

Cu4 moved by 0.01500 -0.00002 0.00008
B1 0.00008 -0.00003 -0.00089
B2 -0.00079 0.00026 -0.00043
B3 -0.00155 0.00084 0.00030
B4 0.00066 -0.00049 -0.00073
B5 -0.00288 -0.00013 -0.00114
B6 0.00131 0.00060 -0.00098
Cu1 0.00060 -0.00096 -0.00013
Cu2 0.00045 -0.00071 0.00028
Cu3 -0.00017 -0.00228 0.00154
Cu4 -0.06381 0.04085 0.05287
Cu5 0.00076 -0.00294 0.00135
Cu6 0.00016 -0.00070 -0.00011
Br1 -0.00090 -0.00169 -0.00336
Br2 -0.00032 0.00412 0.00215
Br3 0.00092 -0.00287 0.00271
Br4 -0.00025 -0.00082 0.00153
Br5 0.00146 -0.00138 -0.00260
Br6 0.00011 -0.00502 -0.00171
Br7 0.00060 0.00008 0.00306
Br8 0.00403 0.00500 -0.00227
Br9 -0.00014 -0.00082 -0.00106
Br10 0.00008 -0.00157 -0.00039
Br11 -0.00055 0.00052 0.00157
Br12 0.00070 -0.00054 -0.00223
Br13 0.00023 -0.00162 0.00104
Br14 0.00033 0.00047 0.00015
Br15 0.00113 -0.00109 -0.00424
Br16 0.00075 0.00557 0.00095
Br17 0.00316 -0.00239 0.00384
Br18 0.00062 0.00145 -0.00040
Br19 0.02536 -0.01797 -0.02480
Br20 0.00008 -0.00197 -0.00107
Br21 -0.00058 -0.00157 0.00196
Br22 -0.00172 0.00132 -0.00243
Br23 0.00042 0.00018 -0.00067
Br24 -0.00045 -0.00086 0.00028
Br25 0.02458 -0.01967 -0.02268
Br26 0.00592 0.00327 -0.00519
Br27 0.00428 0.00358 -0.00116
Br28 0.00000 0.00042 -0.00007
Br29 -0.00168 -0.00263 -0.00303
Br30 -0.00145 0.00275 0.00229
Br31 -0.00203 -0.00311 0.00284
Br32 0.00026 0.00135 -0.00089
Br33 0.00015 0.00020 -0.00100
Br34 -0.00057 -0.00331 -0.00047
Br35 -0.00153 0.00154 0.00622
Br36 0.00182 0.00128 -0.00172
Br37 0.00046 0.00242 -0.00190
Br38 -0.00016 0.00066 0.00154
Br39 0.00095 0.00021 0.00056
Br40 -0.00036 -0.00043 -0.00154
Br41 -0.00011 -0.00078 0.00094
Br42 -0.00001 0.00041 0.00217
Pb1 -0.00006 0.00136 0.00047
Pb2 0.00008 -0.00002 -0.00018
Pb3 -0.00008 0.00108 -0.00026
Pb4 0.00002 -0.00106 0.00026
Pb5 -0.00031 -0.00069 -0.00127
Pb6 -0.00004 0.00032 0.00010

Cu4 moved by -0.01500 0.00002 -0.00008
B1 0.00083 -0.00082 -0.00038
B2 -0.00066 -0.00011 -0.00072
B3 -0.00135 0.00120 0.00027
B4 0.00008 -0.00099 0.00057
B5 -0.00275 0.00147 -0.00064
B6 0.00114 0.00117 -0.00080
Cu1 0.00050 -0.00024 -0.00010
Cu2 0.00050 0.00079 -0.00023
Cu3 -0.00006 0.00128 -0.00125
Cu4 0.06337 -0.03883 -0.05312
Cu5 -0.00077 0.00326 -0.00173
Cu6 0.00053 0.00046 -0.00083
Br1 -0.00097 -0.00161 -0.00343
Br2 -0.00038 0.00428 0.00220
Br3 0.00100 -0.00306 0.00276
Br4 -0.00025 -0.00081 0.00131
Br5 -0.00010 -0.00027 -0.00200
Br6 -0.00018 -0.00617 -0.00185
Br7 0.00052 0.00017 0.00285
Br8 0.00391 0.00472 -0.00217
Br9 -0.00014 -0.00086 -0.00134
Br10 0.00008 -0.00142 -0.00057
Br11 -0.00051 0.00020 0.00155
Br12 0.00079 -0.00102 -0.00218
Br13 -0.00003 -0.00142 0.00150
Br14 0.00033 0.00066 -0.00002
Br15 0.00138 -0.00107 -0.00486
Br16 0.00071 0.00559 0.00069
Br17 0.00275 -0.00206 0.00383
Br18 0.00062 0.00133 -0.00063
Br19 -0.02724 0.02195 0.02485
Br20 -0.00014 -0.00147 -0.00100
Br21 -0.00063 -0.00162 0.00201
Br22 -0.00236 0.00147 -0.00287
Br23 0.00042 0.00021 -0.00077
Br24 -0.00044 -0.00077 0.00006
Br25 -0.02473 0.01927 0.02535
Br26 -0.00447 -0.00101 0.00079
Br27 -0.00577 -0.00310 0.00603
Br28 0.00001 0.00035 -0.00030
Br29 -0.00169 -0.00273 -0.00316
Br30 -0.00137 0.00248 0.00217
Br31 -0.00191 -0.00260 0.00215
Br32 0.00026 0.00134 -0.00097
Br33 0.00022 -0.00021 -0.00095
Br34 -0.00062 -0.00347 -0.00050
Br35 -0.00136 0.00124 0.00564
Br36 0.00169 0.00109 -0.00168
Br37 0.00046 0.00231 -0.00207
Br38 -0.00016 0.00055 0.00129
Br39 -0.00020 0.00034 0.00117
Br40 -0.00038 -0.00130 -0.00052
Br41 -0.00005 -0.00131 0.00098
Br42 0.00000 0.00040 0.00193
Pb1 -0.00007 0.00133 0.00112
Pb2 0.00009 -0.00020 0.00042
Pb3 -0.00007 0.00086 0.00007
Pb4 0.00001 -0.00087 0.00071
Pb5 -0.00031 -0.00054 -0.00093
Pb6 -0.00003 0.00020 0.00034

Cu4 moved by -0.00058 0.01499 -0.00008
B1 0.00113 -0.00185 -0.00152
B2 -0.00181 0.00133 -0.00218
B3 -0.00078 0.00206 -0.00009
B4 -0.00054 -0.00216 0.00120
B5 -0.00292 0.00145 -0.00023
B6 0.00080 0.00206 -0.00076
Cu1 0.00014 0.00147 -0.00010
Cu2 -0.00038 0.00265 0.00017
Cu3 -0.00185 0.00741 0.00183
Cu4 0.04142 -0.14563 0.01948
Cu5 -0.00326 0.01094 0.00135
Cu6 -0.00031 0.00262 -0.00030
Br1 -0.00052 -0.00175 -0.00215
Br2 -0.00018 0.00390 0.00229
Br3 0.00114 -0.00334 0.00294
Br4 -0.00024 -0.00065 0.00147
Br5 0.00007 -0.00042 -0.00241
Br6 -0.00020 -0.00632 -0.00168
Br7 0.00065 0.00034 0.00358
Br8 0.00406 0.00489 -0.00232
Br9 -0.00013 -0.00076 -0.00125
Br10 0.00008 -0.00131 -0.00028
Br11 -0.00027 -0.00062 0.00139
Br12 0.00094 -0.00176 -0.00218
Br13 -0.00090 -0.00101 0.00108
Br14 0.00032 0.00079 0.00033
Br15 0.00152 -0.00090 -0.00513
Br16 0.00082 0.00600 0.00046
Br17 0.00350 -0.00352 0.00401
Br18 0.00062 0.00127 -0.00070
Br19 -0.02163 0.02203 0.01986
Br20 -0.00051 -0.00058 -0.00063
Br21 -0.00073 -0.00172 0.00218
Br22 -0.00243 0.00141 -0.00247
Br23 0.00041 0.00027 -0.00042
Br24 -0.00044 -0.00086 0.00027
Br25 -0.01990 0.02077 0.02145
Br26 0.00351 0.04230 -0.03132
Br27 0.00297 0.04463 -0.03047
Br28 0.00001 0.00033 -0.00030
Br29 -0.00170 -0.00286 -0.00329
Br30 -0.00119 0.00196 0.00208
Br31 -0.00144 -0.00194 0.00193
Br32 0.00026 0.00131 -0.00070
Br33 0.00049 -0.00139 -0.00091
Br34 -0.00077 -0.00392 -0.00054
Br35 -0.00125 0.00124 0.00529
Br36 0.00138 0.00070 -0.00145
Br37 0.00046 0.00225 -0.00208
Br38 -0.00016 0.00045 0.00125
Br39 0.00049 -0.00068 0.00046
Br40 -0.00056 -0.00179 -0.00129
Br41 0.00025 -0.00230 0.00092
Br42 0.00000 0.00020 0.00207
Pb1 -0.00007 0.00124 0.00101
Pb2 0.00009 -0.00040 0.00017
Pb3 -0.00007 0.00083 -0.00074
Pb4 0.00001 -0.00072 0.00082
Pb5 -0.00031 -0.00039 -0.00102
Pb6 -0.00003 0.00040 -0.00047

Cu4 moved by 0.00058 -0.01499 0.00008
B1 -0.00022 0.00100 0.00024
B2 0.00036 -0.00119 0.00103
B3 -0.00212 -0.00003 0.00066
B4 0.00130 0.00070 -0.00137
B5 -0.00271 -0.00011 -0.00156
B6 0.00166 -0.00029 -0.00103
Cu1 0.00096 -0.00268 -0.00012
Cu2 0.00133 -0.00259 -0.00012
Cu3 0.00165 -0.00845 -0.00154
Cu4 -0.04194 0.14761 -0.01961
Cu5 0.00317 -0.01052 -0.00173
Cu6 0.00101 -0.00289 -0.00064
Br1 -0.00135 -0.00155 -0.00465
Br2 -0.00052 0.00450 0.00206
Br3 0.00078 -0.00260 0.00253
Br4 -0.00026 -0.00098 0.00137
Br5 0.00130 -0.00123 -0.00219
Br6 0.00012 -0.00487 -0.00188
Br7 0.00046 -0.00009 0.00233
Br8 0.00388 0.00482 -0.00211
Br9 -0.00015 -0.00092 -0.00115
Br10 0.00009 -0.00167 -0.00069
Br11 -0.00079 0.00134 0.00171
Br12 0.00055 0.00021 -0.00222
Br13 0.00108 -0.00203 0.00146
Br14 0.00034 0.00033 -0.00020
Br15 0.00098 -0.00126 -0.00396
Br16 0.00064 0.00516 0.00118
Br17 0.00241 -0.00092 0.00365
Br18 0.00061 0.00150 -0.00032
Br19 0.01999 -0.01882 -0.02040
Br20 0.00045 -0.00286 -0.00142
Br21 -0.00048 -0.00147 0.00178
Br22 -0.00164 0.00137 -0.00282
Br23 0.00043 0.00011 -0.00103
Br24 -0.00045 -0.00077 0.00007
Br25 0.01961 -0.02049 -0.01828
Br26 -0.00220 -0.04274 0.02932
Br27 -0.00427 -0.04141 0.03292
Br28 0.00001 0.00044 -0.00007
Br29 -0.00167 -0.00250 -0.00290
Br30 -0.00162 0.00328 0.00237
Br31 -0.00250 -0.00378 0.00307
Br32 0.00027 0.00138 -0.00116
Br33 -0.00011 0.00138 -0.00103
Br34 -0.00041 -0.00286 -0.00043
Br35 -0.00165 0.00155 0.00658
Br36 0.00213 0.00167 -0.00195
Br37 0.00046 0.00248 -0.00190
Br38 -0.00016 0.00076 0.00158
Br39 0.00025 0.00125 0.00125
Br40 -0.00020 0.00008 -0.00075
Br41 -0.00041 0.00022 0.00099
Br42 -0.00001 0.00062 0.00203
Pb1 -0.00006 0.00144 0.00058
Pb2 0.00008 0.00018 0.00007
Pb3 -0.00008 0.00111 0.00055
Pb4 0.00002 -0.00121 0.00015
Pb5 -0.00030 -0.00085 -0.00118
Pb6 -0.00004 0.00012 0.00091

Cu4 moved by -0.00024 -0.00369 0.01454
B1 0.00117 -0.00110 0.00090
B2 0.00017 -0.00096 0.00061
B3 -0.00170 0.00071 0.00059
B4 0.00039 0.00038 0.00062
B5 -0.00257 0.00170 -0.00059
B6 0.00128 0.00085 -0.00077
Cu1 0.00065 -0.00107 -0.00014
Cu2 0.00097 -0.00051 -0.00117
Cu3 0.00168 -0.00085 -0.00829
Cu4 0.04295 0.05649 -0.11649
Cu5 0.00229 -0.00095 -0.00835
Cu6 0.00075 -0.00066 -0.00172
Br1 -0.00117 -0.00158 -0.00415
Br2 -0.00054 0.00461 0.00214
Br3 0.00096 -0.00298 0.00268
Br4 -0.00025 -0.00092 0.00103
Br5 0.00044 -0.00025 -0.00150
Br6 -0.00014 -0.00608 -0.00188
Br7 0.00026 0.00012 0.00197
Br8 0.00380 0.00457 -0.00209
Br9 -0.00015 -0.00098 -0.00152
Br10 0.00009 -0.00146 -0.00087
Br11 -0.00068 0.00069 0.00167
Br12 0.00078 -0.00065 -0.00212
Br13 0.00046 -0.00236 0.00255
Br14 0.00033 0.00069 -0.00040
Br15 0.00138 -0.00131 -0.00508
Br16 0.00069 0.00477 0.00094
Br17 0.00252 -0.00155 0.00369
Br18 0.00062 0.00130 -0.00070
Br19 -0.02228 0.01333 0.02667
Br20 -0.00005 -0.00172 -0.00115
Br21 -0.00057 -0.00158 0.00187
Br22 -0.00236 0.00209 -0.00286
Br23 0.00042 0.00018 -0.00110
Br24 -0.00044 -0.00062 -0.00024
Br25 -0.01990 0.01123 0.02830
Br26 -0.00263 -0.03734 0.03601
Br27 -0.00429 -0.03764 0.04016
Br28 0.00001 0.00034 -0.00042
Br29 -0.00169 -0.00268 -0.00312
Br30 -0.00145 0.00270 0.00217
Br31 -0.00195 -0.00303 0.00241
Br32 0.00027 0.00134 -0.00121
Br33 0.00009 0.00036 -0.00093
Br34 -0.00052 -0.00320 -0.00050
Br35 -0.00141 0.00122 0.00570
Br36 0.00187 0.00130 -0.00186
Br37 0.00046 0.00232 -0.00215
Br38 -0.00016 0.00058 0.00120
Br39 0.00007 0.00114 0.00199
Br40 -0.00035 -0.00121 0.00027
Br41 -0.00013 -0.00083 0.00101
Br42 0.00000 0.00051 0.00172
Pb1 -0.00007 0.00142 0.00146
Pb2 0.00008 -0.00017 0.00098
Pb3 -0.00008 0.00072 0.00091
Pb4 0.00001 -0.00086 0.00087
Pb5 -0.00031 -0.00062 -0.00069
Pb6 -0.00004 0.00005 0.00102

Cu4 moved by 0.00024 0.00369 -0.01454
B1 -0.00026 0.00026 -0.00217
B2 -0.00162 0.00110 -0.00178
B3 -0.00120 0.00133 0.00000
B4 0.00037 -0.00184 -0.00079
B5 -0.00306 -0.00035 -0.00118
B6 0.00116 0.00091 -0.00103
Cu1 0.00045 -0.00012 -0.00008
Cu2 -0.00002 0.00061 0.00123
Cu3 -0.00188 -0.00018 0.00857
Cu4 -0.04360 -0.05435 0.11633
Cu5 -0.00228 0.00121 0.00798
Cu6 -0.00007 0.00043 0.00078
Br1 -0.00070 -0.00172 -0.00264
Br2 -0.00016 0.00380 0.00222
Br3 0.00097 -0.00296 0.00279
Br4 -0.00025 -0.00071 0.00181
Br5 0.00090 -0.00139 -0.00307
Br6 0.00007 -0.00512 -0.00168
Br7 0.00086 0.00013 0.00394
Br8 0.00414 0.00514 -0.00236
Br9 -0.00014 -0.00070 -0.00087
Br10 0.00008 -0.00152 -0.00009
Br11 -0.00038 0.00002 0.00144
Br12 0.00072 -0.00090 -0.00229
Br13 -0.00027 -0.00065 -0.00003
Br14 0.00032 0.00044 0.00053
Br15 0.00113 -0.00085 -0.00401
Br16 0.00076 0.00639 0.00069
Br17 0.00338 -0.00290 0.00399
Br18 0.00062 0.00148 -0.00033
Br19 0.02083 -0.00997 -0.02769
Br20 -0.00001 -0.00173 -0.00091
Br21 -0.00064 -0.00162 0.00209
Br22 -0.00172 0.00069 -0.00243
Br23 0.00041 0.00021 -0.00034
Br24 -0.00045 -0.00100 0.00058
Br25 0.01944 -0.01113 -0.02465
Br26 0.00383 0.03671 -0.03860
Br27 0.00312 0.04105 -0.03710
Br28 0.00000 0.00043 0.00005
Br29 -0.00168 -0.00268 -0.00307
Br30 -0.00137 0.00254 0.00229
Br31 -0.00199 -0.00268 0.00259
Br32 0.00026 0.00136 -0.00065
Br33 0.00029 -0.00037 -0.00102
Br34 -0.00067 -0.00358 -0.00047
Br35 -0.00147 0.00156 0.00615
Br36 0.00164 0.00106 -0.00154
Br37 0.00046 0.00241 -0.00183
Br38 -0.00017 0.00063 0.00163
Br39 0.00068 -0.00061 -0.00027
Br40 -0.00040 -0.00053 -0.00232
Br41 -0.00003 -0.00126 0.00090
Br42 -0.00001 0.00030 0.00238
Pb1 -0.00006 0.00125 0.00015
Pb2 0.00009 -0.00004 -0.00075
Pb3 -0.00007 0.00122 -0.00109
Pb4 0.00002 -0.00106 0.00009
Pb5 -0.00031 -0.00062 -0.00150
Pb6 -0.00003 0.00048 -0.00059

Cu5 moved by 0.01500 -0.00002 0.00008
B1 0.00015 0.00007 -0.00127
B2 -0.00063 -0.00008 -0.00053
B3 -0.00163 0.00098 0.00034
B4 0.00052 -0.00046 -0.00033
B5 -0.00288 0.00037 -0.00102
B6 0.00138 0.00028 -0.00110
Cu1 0.00037 -0.00124 0.00014
Cu2 0.00053 -0.00035 0.00004
Cu3 -0.00022 -0.00099 0.00038
Cu4 0.00046 -0.00213 0.00143
Cu5 -0.06175 0.04154 0.04784
Cu6 0.00131 -0.00324 0.00102
Br1 -0.00096 -0.00163 -0.00344
Br2 -0.00038 0.00425 0.00219
Br3 0.00092 -0.00287 0.00270
Br4 -0.00025 -0.00083 0.00146
Br5 0.00070 -0.00069 -0.00229
Br6 0.00000 -0.00544 -0.00172
Br7 0.00066 0.00010 0.00330
Br8 0.00401 0.00495 -0.00223
Br9 -0.00014 -0.00079 -0.00109
Br10 0.00008 -0.00147 -0.00039
Br11 -0.00055 0.00057 0.00156
Br12 0.00074 -0.00059 -0.00224
Br13 0.00006 -0.00131 0.00121
Br14 0.00033 0.00051 0.00015
Br15 0.00122 -0.00110 -0.00445
Br16 0.00063 0.00536 0.00092
Br17 0.00290 -0.00213 0.00382
Br18 0.00062 0.00141 -0.00040
Br19 0.00531 0.00301 -0.00350
Br20 -0.00002 -0.00181 -0.00102
Br21 -0.00054 -0.00160 0.00189
Br22 -0.00199 0.00099 -0.00234
Br23 0.00041 0.00017 -0.00064
Br24 -0.00044 -0.00091 0.00023
Br25 -0.00069 0.00079 0.00149
Br26 0.00113 0.00065 -0.00227
Br27 0.02527 -0.01837 -0.01984
Br28 0.00001 0.00034 -0.00012
Br29 -0.00165 -0.00255 -0.00285
Br30 -0.00155 0.00306 0.00229
Br31 -0.00197 -0.00283 0.00246
Br32 0.00026 0.00139 -0.00086
Br33 0.00004 0.00052 -0.00134
Br34 -0.00060 -0.00341 -0.00050
Br35 -0.00147 0.00144 0.00602
Br36 0.00194 0.00137 -0.00179
Br37 0.00046 0.00238 -0.00197
Br38 -0.00016 0.00064 0.00151
Br39 0.00553 0.00129 -0.00133
Br40 0.02261 -0.01991 -0.02380
Br41 0.00031 -0.00111 0.00072
Br42 -0.00001 0.00046 0.00216
Pb1 -0.00006 0.00126 0.00058
Pb2 0.00008 -0.00001 -0.00001
Pb3 -0.00007 0.00109 -0.00034
Pb4 0.00002 -0.00098 0.00023
Pb5 -0.00031 -0.00061 -0.00114
Pb6 -0.00003 0.00020 0.00009

Cu5 moved by -0.01500 0.00002 -0.00008
B1 0.00076 -0.00092 -0.00001
B2 -0.00082 0.00023 -0.00062
B3 -0.00127 0.00105 0.00023
B4 0.00023 -0.00101 0.00017
B5 -0.00275 0.00097 -0.00077
B6 0.00107 0.00149 -0.00068
Cu1 0.00072 0.00004 -0.00037
Cu2 0.00043 0.00041 0.00001
Cu3 0.00000 0.00001 -0.00010
Cu4 -0.00107 0.00425 -0.00161
Cu5 0.06129 -0.04109 -0.04808
Cu6 -0.00060 0.00301 -0.00195
Br1 -0.00091 -0.00168 -0.00336
Br2 -0.00032 0.00415 0.00217
Br3 0.00100 -0.00307 0.00277
Br4 -0.00025 -0.00081 0.00138
Br5 0.00066 -0.00096 -0.00230
Br6 -0.00008 -0.00574 -0.00185
Br7 0.00046 0.00015 0.00262
Br8 0.00393 0.00477 -0.00220
Br9 -0.00014 -0.00090 -0.00131
Br10 0.00008 -0.00151 -0.00058
Br11 -0.00052 0.00015 0.00155
Br12 0.00076 -0.00097 -0.00217
Br13 0.00012 -0.00173 0.00132
Br14 0.00033 0.00061 -0.00002
Br15 0.00128 -0.00106 -0.00465
Br16 0.00083 0.00581 0.00072
Br17 0.00302 -0.00231 0.00385
Br18 0.00062 0.00136 -0.00063
Br19 -0.00601 -0.00003 0.00199
Br20 -0.00003 -0.00162 -0.00104
Br21 -0.00067 -0.00159 0.00208
Br22 -0.00207 0.00180 -0.00296
Br23 0.00042 0.00022 -0.00080
Br24 -0.00045 -0.00072 0.00011
Br25 -0.00049 -0.00012 0.00255
Br26 0.00030 0.00140 -0.00200
Br27 -0.02542 0.01787 0.02318
Br28 0.00001 0.00043 -0.00025
Br29 -0.00173 -0.00282 -0.00334
Br30 -0.00127 0.00217 0.00216
Br31 -0.00197 -0.00287 0.00253
Br32 0.00026 0.00130 -0.00100
Br33 0.00034 -0.00054 -0.00060
Br34 -0.00059 -0.00336 -0.00047
Br35 -0.00143 0.00135 0.00585
Br36 0.00157 0.00100 -0.00161
Br37 0.00046 0.00235 -0.00201
Br38 -0.00016 0.00058 0.00132
Br39 -0.00481 -0.00093 0.00318
Br40 -0.02421 0.01922 0.02301
Br41 -0.00048 -0.00097 0.00119
Br42 0.00000 0.00036 0.00194
Pb1 -0.00007 0.00142 0.00101
Pb2 0.00009 -0.00021 0.00025
Pb3 -0.00007 0.00086 0.00014
Pb4 0.00001 -0.00095 0.00075
Pb5 -0.00031 -0.00063 -0.00105
Pb6 -0.00004 0.00031 0.00036

Cu5 moved by -0.00058 0.01499 -0.00008
B1 0.00185 -0.00300 0.00069
B2 -0.00143 0.00111 -0.00118
B3 -0.00029 0.00202 -0.00107
B4 -0.00041 -0.00359 -0.00048
B5 -0.00251 0.00183 -0.00061
B6 0.00125 0.00172 -0.00015
Cu1 -0.00008 0.00224 0.00000
Cu2 0.00005 0.00225 0.00004
Cu3 -0.00057 0.00201 0.00022
Cu4 -0.00340 0.01175 0.00142
Cu5 0.04311 -0.14294 0.02161
Cu6 -0.00295 0.01048 0.00091
Br1 -0.00078 -0.00177 -0.00302
Br2 -0.00014 0.00377 0.00216
Br3 0.00086 -0.00296 0.00263
Br4 -0.00024 -0.00069 0.00171
Br5 0.00079 -0.00175 -0.00234
Br6 -0.00022 -0.00629 -0.00194
Br7 0.00026 0.00048 0.00242
Br8 0.00380 0.00452 -0.00210
Br9 -0.00014 -0.00094 -0.00140
Br10 0.00008 -0.00150 -0.00056
Br11 -0.00034 -0.00069 0.00144
Br12 0.00092 -0.00195 -0.00222
Br13 0.00011 -0.00253 0.00147
Br14 0.00033 0.00058 0.00019
Br15 0.00125 -0.00066 -0.00435
Br16 0.00110 0.00720 0.00143
Br17 0.00336 -0.00278 0.00410
Br18 0.00063 0.00142 -0.00064
Br19 0.00107 0.04075 -0.02955
Br20 -0.00034 -0.00059 -0.00116
Br21 -0.00101 -0.00165 0.00296
Br22 -0.00271 0.00260 -0.00359
Br23 0.00042 0.00036 -0.00061
Br24 -0.00045 -0.00062 0.00041
Br25 -0.00094 -0.00046 0.00187
Br26 0.00074 0.00007 -0.00257
Br27 -0.01998 0.01938 0.01918
Br28 0.00000 0.00053 -0.00006
Br29 -0.00186 -0.00286 -0.00372
Br30 -0.00119 0.00198 0.00221
Br31 -0.00150 -0.00191 0.00259
Br32 0.00025 0.00123 -0.00098
Br33 0.00024 -0.00132 -0.00108
Br34 -0.00075 -0.00374 -0.00036
Br35 -0.00137 0.00122 0.00564
Br36 0.00111 0.00043 -0.00153
Br37 0.00046 0.00231 -0.00182
Br38 -0.00015 0.00041 0.00136
Br39 0.00184 0.04350 -0.03084
Br40 -0.01985 0.02040 0.01859
Br41 0.00014 -0.00247 0.00077
Br42 0.00000 0.00023 0.00189
Pb1 -0.00007 0.00153 0.00117
Pb2 0.00009 -0.00033 -0.00040
Pb3 -0.00008 0.00065 -0.00014
Pb4 0.00001 -0.00098 0.00081
Pb5 -0.00031 -0.00050 -0.00162
Pb6 -0.00003 0.00049 0.00020

Cu5 moved by 0.00058 -0.01499 0.00008
B1 -0.00093 0.00214 -0.00195
B2 -0.00002 -0.00097 0.00002
B3 -0.00261 0.00003 0.00166
B4 0.00117 0.00213 0.00030
B5 -0.00312 -0.00049 -0.00116
B6 0.00120 0.00005 -0.00165
Cu1 0.00118 -0.00345 -0.00023
Cu2 0.00090 -0.00218 0.00001
Cu3 0.00036 -0.00300 0.00006
Cu4 0.00285 -0.00972 -0.00160
Cu5 -0.04308 0.14310 -0.02213
Cu6 0.00359 -0.01060 -0.00186
Br1 -0.00109 -0.00153 -0.00376
Br2 -0.00056 0.00463 0.00220
Br3 0.00107 -0.00298 0.00285
Br4 -0.00026 -0.00094 0.00113
Br5 0.00056 0.00010 -0.00224
Br6 0.00015 -0.00490 -0.00162
Br7 0.00086 -0.00023 0.00347
Br8 0.00414 0.00520 -0.00235
Br9 -0.00014 -0.00075 -0.00101
Br10 0.00008 -0.00148 -0.00040
Br11 -0.00072 0.00142 0.00167
Br12 0.00057 0.00040 -0.00219
Br13 0.00008 -0.00051 0.00106
Br14 0.00033 0.00055 -0.00007
Br15 0.00125 -0.00150 -0.00473
Br16 0.00035 0.00396 0.00021
Br17 0.00255 -0.00167 0.00358
Br18 0.00061 0.00136 -0.00038
Br19 -0.00181 -0.04033 0.03040
Br20 0.00028 -0.00285 -0.00089
Br21 -0.00020 -0.00155 0.00099
Br22 -0.00137 0.00020 -0.00173
Br23 0.00042 0.00002 -0.00084
Br24 -0.00044 -0.00102 -0.00008
Br25 -0.00023 0.00112 0.00217
Br26 0.00067 0.00198 -0.00168
Br27 0.01943 -0.01907 -0.01518
Br28 0.00002 0.00024 -0.00031
Br29 -0.00151 -0.00249 -0.00245
Br30 -0.00163 0.00326 0.00225
Br31 -0.00244 -0.00379 0.00241
Br32 0.00027 0.00147 -0.00087
Br33 0.00011 0.00132 -0.00086
Br34 -0.00043 -0.00304 -0.00062
Br35 -0.00151 0.00156 0.00621
Br36 0.00240 0.00194 -0.00186
Br37 0.00046 0.00241 -0.00217
Br38 -0.00017 0.00079 0.00147
Br39 -0.00107 -0.04058 0.03028
Br40 0.01819 -0.02166 -0.01971
Br41 -0.00031 0.00041 0.00114
Br42 -0.00001 0.00059 0.00221
Pb1 -0.00006 0.00115 0.00042
Pb2 0.00007 0.00011 0.00064
Pb3 -0.00007 0.00129 -0.00005
Pb4 0.00002 -0.00094 0.00016
Pb5 -0.00031 -0.00074 -0.00058
Pb6 -0.00004 0.00002 0.00024

Cu5 moved by -0.00024 -0.00369 0.01454
B1 0.00046 0.00053 0.00032
B2 -0.00038 -0.00030 -0.00015
B3 -0.00230 0.00000 0.00117
B4 -0.00052 -0.00112 0.00148
B5 -0.00283 0.00076 -0.00074
B6 0.00099 0.00171 -0.00071
Cu1 0.00104 -0.00108 -0.00140
Cu2 0.00056 -0.00046 0.00001
Cu3 0.00025 -0.00101 -0.00095
Cu4 0.00197 0.00004 -0.00826
Cu5 0.03802 0.05662 -0.11567
Cu6 0.00261 -0.00140 -0.00876
Br1 -0.00100 -0.00163 -0.00360
Br2 -0.00045 0.00441 0.00215
Br3 0.00111 -0.00322 0.00285
Br4 -0.00025 -0.00085 0.00102
Br5 0.00064 -0.00061 -0.00224
Br6 -0.00001 -0.00555 -0.00188
Br7 0.00040 -0.00010 0.00220
Br8 0.00395 0.00481 -0.00225
Br9 -0.00015 -0.00096 -0.00142
Br10 0.00009 -0.00154 -0.00075
Br11 -0.00055 0.00054 0.00166
Br12 0.00068 -0.00047 -0.00214
Br13 0.00010 -0.00129 0.00126
Br14 0.00033 0.00076 -0.00039
Br15 0.00157 -0.00115 -0.00544
Br16 0.00079 0.00541 0.00086
Br17 0.00277 -0.00205 0.00364
Br18 0.00062 0.00125 -0.00081
Br19 -0.00267 -0.03678 0.03844
Br20 0.00014 -0.00248 -0.00114
Br21 -0.00037 -0.00152 0.00139
Br22 -0.00207 0.00142 -0.00280
Br23 0.00042 0.00011 -0.00116
Br24 -0.00044 -0.00064 -0.00031
Br25 -0.00044 -0.00015 0.00313
Br26 0.00028 0.00201 -0.00116
Br27 -0.01978 0.00923 0.02713
Br28 0.00001 0.00040 -0.00055
Br29 -0.00170 -0.00283 -0.00325
Br30 -0.00131 0.00225 0.00220
Br31 -0.00161 -0.00239 0.00204
Br32 0.00026 0.00131 -0.00111
Br33 0.00031 -0.00054 0.00039
Br34 -0.00041 -0.00295 -0.00049
Br35 -0.00144 0.00138 0.00589
Br36 0.00217 0.00173 -0.00181
Br37 0.00046 0.00235 -0.00225
Br38 -0.00016 0.00068 0.00111
Br39 -0.00179 -0.03637 0.03900
Br40 -0.01938 0.01078 0.02592
Br41 -0.00063 0.00001 0.00185
Br42 0.00000 0.00039 0.00181
Pb1 -0.00007 0.00146 0.00123
Pb2 0.00009 -0.00035 0.00114
Pb3 -0.00007 0.00085 0.00089
Pb4 0.00001 -0.00084 0.00108
Pb5 -0.00031 -0.00079 -0.00038
Pb6 -0.00004 0.00023 0.00070

Cu5 moved by 0.00024 0.00369 -0.01454
B1 0.00045 -0.00140 -0.00161
B2 -0.00106 0.00044 -0.00100
B3 -0.00059 0.00204 -0.00059
B4 0.00126 -0.00037 -0.00163
B5 -0.00280 0.00058 -0.00105
B6 0.00146 0.00006 -0.00107
Cu1 0.00005 -0.00013 0.00117
Cu2 0.00039 0.00053 0.00004
Cu3 -0.00047 0.00002 0.00123
Cu4 -0.00259 0.00213 0.00805
Cu5 -0.03797 -0.05651 0.11521
Cu6 -0.00189 0.00113 0.00783
Br1 -0.00087 -0.00167 -0.00319
Br2 -0.00026 0.00400 0.00220
Br3 0.00081 -0.00271 0.00262
Br4 -0.00025 -0.00078 0.00182
Br5 0.00072 -0.00105 -0.00235
Br6 -0.00007 -0.00563 -0.00169
Br7 0.00072 0.00035 0.00372
Br8 0.00399 0.00491 -0.00219
Br9 -0.00014 -0.00072 -0.00098
Br10 0.00008 -0.00144 -0.00021
Br11 -0.00051 0.00019 0.00145
Br12 0.00081 -0.00108 -0.00227
Br13 0.00009 -0.00175 0.00127
Br14 0.00032 0.00036 0.00052
Br15 0.00093 -0.00101 -0.00366
Br16 0.00067 0.00576 0.00078
Br17 0.00314 -0.00239 0.00403
Br18 0.00062 0.00152 -0.00021
Br19 0.00181 0.03685 -0.03809
Br20 -0.00020 -0.00095 -0.00091
Br21 -0.00084 -0.00167 0.00258
Br22 -0.00201 0.00137 -0.00251
Br23 0.00041 0.00028 -0.00029
Br24 -0.00045 -0.00098 0.00065
Br25 -0.00075 0.00085 0.00092
Br26 0.00112 0.00007 -0.00310
Br27 0.01901 -0.00906 -0.02267
Br28 0.00000 0.00037 0.00018
Br29 -0.00167 -0.00253 -0.00293
Br30 -0.00151 0.00299 0.00226
Br31 -0.00232 -0.00330 0.00295
Br32 0.00026 0.00139 -0.00075
Br33 0.00005 0.00051 -0.00233
Br34 -0.00078 -0.00383 -0.00048
Br35 -0.00145 0.00141 0.00597
Br36 0.00133 0.00063 -0.00159
Br37 0.00046 0.00238 -0.00173
Br38 -0.00016 0.00054 0.00172
Br39 0.00266 0.03971 -0.03911
Br40 0.01792 -0.01190 -0.02751
Br41 0.00047 -0.00209 0.00005
Br42 -0.00001 0.00043 0.00229
Pb1 -0.00006 0.00122 0.00036
Pb2 0.00008 0.00014 -0.00090
Pb3 -0.00007 0.00109 -0.00108
Pb4 0.00002 -0.00108 -0.00012
Pb5 -0.00031 -0.00045 -0.00180
Pb6 -0.00003 0.00029 -0.00026

Cu6 moved by 0.01500 -0.00002 0.00008
B1 0.00051 -0.00101 -0.00098
B2 -0.00061 -0.00026 -0.00067
B3 -0.00125 0.00130 0.00015
B4 0.00030 -0.00077 -0.00009
B5 -0.00293 0.00046 -0.00086
B6 0.00088 0.00128 -0.00148
Cu1 0.00182 -0.00384 0.00120
Cu2 0.00034 -0.00065 0.00035
Cu3 -0.00007 -0.00093 0.00013
Cu4 -0.00048 0.00039 0.00015
Cu5 0.00093 -0.00309 0.00129
Cu6 -0.05934 0.04005 0.04598
Br1 -0.00093 -0.00160 -0.00333
Br2 -0.00042 0.00437 0.00223
Br3 0.00130 -0.00325 0.00308
Br4 -0.00025 -0.00080 0.00143
Br5 0.00066 -0.00057 -0.00233
Br6 -0.00002 -0.00552 -0.00175
Br7 0.00061 0.00024 0.00324
Br8 0.00404 0.00497 -0.00224
Br9 -0.00014 -0.00079 -0.00112
Br10 0.00008 -0.00143 -0.00037
Br11 0.00003 0.00035 0.00132
Br12 0.00064 -0.00023 -0.00261
Br13 0.00006 -0.00121 0.00124
Br14 0.00032 0.00059 0.00016
Br15 0.00134 -0.00106 -0.00469
Br16 0.00071 0.00551 0.00078
Br17 0.00290 -0.00211 0.00381
Br18 0.00062 0.00136 -0.00043
Br19 0.00008 0.00125 -0.00092
Br20 -0.00007 -0.00129 -0.00091
Br21 -0.00064 -0.00163 0.00203
Br22 -0.00205 0.00145 -0.00266
Br23 0.00041 0.00021 -0.00060
Br24 -0.00044 -0.00088 0.00022
Br25 -0.00060 0.00055 0.00201
Br26 0.00068 0.00132 -0.00214
Br27 -0.00079 0.00081 0.00201
Br28 0.00001 0.00028 -0.00013
Br29 -0.00154 -0.00273 -0.00273
Br30 -0.00139 0.00256 0.00225
Br31 -0.00180 -0.00263 0.00252
Br32 0.00026 0.00141 -0.00082
Br33 0.02406 -0.01714 -0.02246
Br34 -0.00068 -0.00364 -0.00040
Br35 -0.00142 0.00142 0.00590
Br36 0.00167 0.00121 -0.00172
Br37 0.00046 0.00235 -0.00196
Br38 -0.00016 0.00057 0.00150
Br39 0.02308 -0.01838 -0.02184
Br40 0.00459 -0.00003 -0.00300
Br41 0.00506 -0.00015 -0.00130
Br42 0.00000 0.00043 0.00216
Pb1 -0.00006 0.00127 0.00065
Pb2 0.00008 -0.00008 0.00009
Pb3 -0.00007 0.00097 -0.00037
Pb4 0.00002 -0.00085 0.00023
Pb5 -0.00031 -0.00052 -0.00119
Pb6 -0.00003 0.00016 -0.00001

Cu6 moved by -0.01500 0.00002 -0.00008
B1 0.00040 0.00015 -0.00030
B2 -0.00084 0.00041 -0.00048
B3 -0.00164 0.00074 0.00042
B4 0.00045 -0.00070 -0.00008
B5 -0.00270 0.00088 -0.00092
B6 0.00158 0.00048 -0.00029
Cu1 -0.00071 0.00268 -0.00143
Cu2 0.00061 0.00074 -0.00030
Cu3 -0.00015 -0.00005 0.00015
Cu4 -0.00011 0.00174 -0.00034
Cu5 -0.00098 0.00338 -0.00165
Cu6 0.06043 -0.04043 -0.04710
Br1 -0.00093 -0.00171 -0.00347
Br2 -0.00028 0.00404 0.00213
Br3 0.00062 -0.00269 0.00238
Br4 -0.00025 -0.00083 0.00141
Br5 0.00070 -0.00108 -0.00225
Br6 -0.00006 -0.00567 -0.00182
Br7 0.00051 0.00001 0.00268
Br8 0.00391 0.00474 -0.00220
Br9 -0.00015 -0.00090 -0.00128
Br10 0.00008 -0.00155 -0.00060
Br11 -0.00110 0.00037 0.00179
Br12 0.00086 -0.00133 -0.00179
Br13 0.00013 -0.00183 0.00129
Br14 0.00033 0.00054 -0.00003
Br15 0.00116 -0.00110 -0.00440
Br16 0.00075 0.00566 0.00086
Br17 0.00301 -0.00233 0.00386
Br18 0.00062 0.00141 -0.00060
Br19 -0.00077 0.00156 -0.00048
Br20 0.00001 -0.00214 -0.00115
Br21 -0.00057 -0.00156 0.00194
Br22 -0.00203 0.00134 -0.00265
Br23 0.00042 0.00017 -0.00085
Br24 -0.00045 -0.00075 0.00012
Br25 -0.00058 0.00013 0.00204
Br26 0.00074 0.00074 -0.00212
Br27 -0.00065 -0.00015 0.00275
Br28 0.00001 0.00049 -0.00024
Br29 -0.00183 -0.00263 -0.00347
Br30 -0.00143 0.00268 0.00220
Br31 -0.00213 -0.00308 0.00248
Br32 0.00026 0.00129 -0.00105
Br33 -0.02497 0.01825 0.02197
Br34 -0.00051 -0.00314 -0.00057
Br35 -0.00147 0.00136 0.00596
Br36 0.00183 0.00116 -0.00168
Br37 0.00046 0.00238 -0.00202
Br38 -0.00016 0.00065 0.00133
Br39 -0.02146 0.01792 0.02233
Br40 -0.00532 -0.00150 0.00081
Br41 -0.00522 -0.00213 0.00332
Br42 0.00000 0.00039 0.00195
Pb1 -0.00007 0.00141 0.00095
Pb2 0.00008 -0.00013 0.00015
Pb3 -0.00008 0.00097 0.00019
Pb4 0.00001 -0.00108 0.00074
Pb5 -0.00031 -0.00072 -0.00101
Pb6 -0.00004 0.00036 0.00045

Cu6 moved by -0.00058 0.01499 -0.00008
B1 0.00062 0.00020 0.00030
B2 -0.00116 0.00123 -0.00042
B3 -0.00205 -0.00077 -0.00073
B4 0.00133 0.00029 -0.00161
B5 -0.00213 0.00183 -0.00128
B6 0.00232 -0.00039 0.00038
Cu1 -0.00280 0.01012 0.00163
Cu2 -0.00023 0.00292 0.00021
Cu3 -0.00044 0.00177 0.00016
Cu4 -0.00086 0.00383 0.00002
Cu5 -0.00315 0.01063 0.00109
Cu6 0.04225 -0.14268 0.02439
Br1 -0.00093 -0.00183 -0.00360
Br2 -0.00008 0.00356 0.00209
Br3 0.00042 -0.00206 0.00223
Br4 -0.00025 -0.00084 0.00166
Br5 0.00091 -0.00218 -0.00219
Br6 -0.00020 -0.00610 -0.00188
Br7 0.00037 -0.00006 0.00220
Br8 0.00359 0.00428 -0.00194
Br9 -0.00015 -0.00098 -0.00131
Br10 0.00009 -0.00166 -0.00066
Br11 -0.00047 -0.00083 0.00134
Br12 0.00067 -0.00178 -0.00263
Br13 0.00033 -0.00279 0.00131
Br14 0.00033 0.00038 0.00005
Br15 0.00082 -0.00112 -0.00346
Br16 0.00067 0.00543 0.00102
Br17 0.00315 -0.00263 0.00395
Br18 0.00062 0.00155 -0.00046
Br19 -0.00034 0.00043 -0.00094
Br20 0.00016 -0.00240 -0.00102
Br21 -0.00070 -0.00130 0.00260
Br22 -0.00218 0.00158 -0.00285
Br23 0.00042 0.00027 -0.00082
Br24 -0.00045 -0.00061 0.00037
Br25 -0.00035 -0.00090 0.00192
Br26 0.00093 -0.00022 -0.00219
Br27 -0.00091 -0.00063 0.00219
Br28 0.00000 0.00061 0.00009
Br29 -0.00198 -0.00251 -0.00370
Br30 -0.00163 0.00298 0.00187
Br31 -0.00237 -0.00396 0.00274
Br32 0.00026 0.00123 -0.00113
Br33 -0.01938 0.01878 0.01625
Br34 -0.00009 -0.00214 0.00009
Br35 -0.00156 0.00126 0.00615
Br36 0.00210 0.00122 -0.00137
Br37 0.00045 0.00245 -0.00166
Br38 -0.00016 0.00055 0.00152
Br39 -0.01699 0.01993 0.01813
Br40 0.00070 0.04037 -0.03091
Br41 0.00089 0.04243 -0.03101
Br42 0.00000 0.00035 0.00193
Pb1 -0.00007 0.00161 0.00089
Pb2 0.00009 -0.00003 -0.00055
Pb3 -0.00008 0.00086 0.00021
Pb4 0.00002 -0.00125 0.00053
Pb5 -0.00030 -0.00076 -0.00177
Pb6 -0.00004 0.00050 0.00057

Cu6 moved by 0.00058 -0.01499 0.00008
B1 0.00030 -0.00106 -0.00156
B2 -0.00029 -0.00109 -0.00074
B3 -0.00085 0.00281 0.00131
B4 -0.00058 -0.00177 0.00145
B5 -0.00350 -0.00049 -0.00049
B6 0.00012 0.00216 -0.00217
Cu1 0.00385 -0.01119 -0.00187
Cu2 0.00118 -0.00284 -0.00016
Cu3 0.00022 -0.00275 0.00012
Cu4 0.00027 -0.00169 -0.00022
Cu5 0.00317 -0.01045 -0.00146
Cu6 -0.04164 0.14253 -0.02520
Br1 -0.00094 -0.00147 -0.00319
Br2 -0.00062 0.00485 0.00227
Br3 0.00151 -0.00388 0.00325
Br4 -0.00025 -0.00079 0.00118
Br5 0.00045 0.00052 -0.00240
Br6 0.00012 -0.00509 -0.00168
Br7 0.00075 0.00031 0.00371
Br8 0.00435 0.00544 -0.00250
Br9 -0.00013 -0.00070 -0.00109
Br10 0.00008 -0.00132 -0.00031
Br11 -0.00060 0.00156 0.00176
Br12 0.00081 0.00025 -0.00176
Br13 -0.00013 -0.00026 0.00122
Br14 0.00032 0.00075 0.00007
Br15 0.00168 -0.00104 -0.00564
Br16 0.00079 0.00574 0.00062
Br17 0.00276 -0.00182 0.00373
Br18 0.00061 0.00123 -0.00056
Br19 -0.00036 0.00236 -0.00046
Br20 -0.00022 -0.00104 -0.00104
Br21 -0.00051 -0.00189 0.00137
Br22 -0.00190 0.00121 -0.00246
Br23 0.00041 0.00011 -0.00063
Br24 -0.00044 -0.00102 -0.00003
Br25 -0.00084 0.00158 0.00212
Br26 0.00048 0.00230 -0.00206
Br27 -0.00051 0.00126 0.00257
Br28 0.00002 0.00016 -0.00046
Br29 -0.00139 -0.00285 -0.00249
Br30 -0.00119 0.00225 0.00258
Br31 -0.00157 -0.00174 0.00225
Br32 0.00027 0.00147 -0.00072
Br33 0.01894 -0.01852 -0.01748
Br34 -0.00110 -0.00464 -0.00105
Br35 -0.00133 0.00153 0.00570
Br36 0.00140 0.00114 -0.00202
Br37 0.00046 0.00228 -0.00232
Br38 -0.00016 0.00066 0.00130
Br39 0.01861 -0.01984 -0.01729
Br40 -0.00142 -0.04448 0.03116
Br41 -0.00106 -0.04203 0.03064
Br42 0.00000 0.00047 0.00217
Pb1 -0.00006 0.00107 0.00071
Pb2 0.00008 -0.00018 0.00078
Pb3 -0.00007 0.00108 -0.00039
Pb4 0.00001 -0.00067 0.00043
Pb5 -0.00032 -0.00048 -0.00042
Pb6 -0.00003 0.00002 -0.00014

Cu6 moved by -0.00024 -0.00369 0.01454
B1 0.00013 0.00072 -0.00046
B2 -0.00069 0.00007 -0.00044
B3 -0.00223 0.00044 0.00184
B4 -0.00047 -0.00186 0.00105
B5 -0.00309 0.00032 -0.00057
B6 0.00094 0.00234 -0.00014
Cu1 0.00265 -0.00156 -0.00820
Cu2 0.00087 -0.00052 -0.00122
Cu3 0.00001 -0.00100 0.00005
Cu4 0.00020 0.00058 -0.00133
Cu5 0.00220 -0.00099 -0.00846
Cu6 0.03721 0.05923 -0.11680
Br1 -0.00093 -0.00166 -0.00343
Br2 -0.00037 0.00425 0.00211
Br3 0.00112 -0.00316 0.00284
Br4 -0.00025 -0.00083 0.00114
Br5 0.00055 -0.00045 -0.00224
Br6 0.00004 -0.00539 -0.00180
Br7 0.00055 -0.00009 0.00272
Br8 0.00412 0.00501 -0.00238
Br9 -0.00015 -0.00089 -0.00138
Br10 0.00009 -0.00152 -0.00070
Br11 -0.00086 0.00148 0.00252
Br12 0.00094 -0.00131 -0.00095
Br13 0.00008 -0.00132 0.00131
Br14 0.00033 0.00066 -0.00027
Br15 0.00150 -0.00101 -0.00522
Br16 0.00086 0.00601 0.00080
Br17 0.00295 -0.00221 0.00380
Br18 0.00063 0.00129 -0.00092
Br19 -0.00089 0.00237 0.00021
Br20 0.00015 -0.00230 -0.00106
Br21 -0.00032 -0.00162 0.00106
Br22 -0.00187 0.00107 -0.00251
Br23 0.00042 0.00006 -0.00106
Br24 -0.00044 -0.00078 -0.00023
Br25 -0.00073 0.00072 0.00216
Br26 0.00069 0.00118 -0.00202
Br27 -0.00057 -0.00021 0.00369
Br28 0.00001 0.00053 -0.00065
Br29 -0.00180 -0.00297 -0.00368
Br30 -0.00123 0.00170 0.00208
Br31 -0.00157 -0.00218 0.00224
Br32 0.00026 0.00125 -0.00112
Br33 -0.02000 0.00940 0.02485
Br34 -0.00055 -0.00345 -0.00057
Br35 -0.00139 0.00142 0.00577
Br36 0.00203 0.00188 -0.00206
Br37 0.00046 0.00235 -0.00238
Br38 -0.00016 0.00079 0.00099
Br39 -0.01710 0.00989 0.02659
Br40 -0.00211 -0.04080 0.03941
Br41 -0.00178 -0.03785 0.03859
Br42 0.00000 0.00036 0.00181
Pb1 -0.00006 0.00134 0.00123
Pb2 0.00009 -0.00030 0.00090
Pb3 -0.00007 0.00107 0.00057
Pb4 0.00001 -0.00102 0.00138
Pb5 -0.00031 -0.00087 -0.00012
Pb6 -0.00004 0.00036 0.00062

Cu6 moved by 0.00024 0.00369 -0.01454
B1 0.00078 -0.00157 -0.00080
B2 -0.00076 0.00007 -0.00072
B3 -0.00065 0.00162 -0.00127
B4 0.00121 0.00038 -0.00122
B5 -0.00253 0.00103 -0.00120
B6 0.00150 -0.00056 -0.00165
Cu1 -0.00152 0.00035 0.00797
Cu2 0.00008 0.00061 0.00127
Cu3 -0.00023 0.00001 0.00022
Cu4 -0.00080 0.00155 0.00113
Cu5 -0.00226 0.00132 0.00808
Cu6 -0.03652 -0.05932 0.11579
Br1 -0.00093 -0.00164 -0.00336
Br2 -0.00034 0.00415 0.00225
Br3 0.00081 -0.00278 0.00264
Br4 -0.00025 -0.00080 0.00171
Br5 0.00081 -0.00121 -0.00235
Br6 -0.00012 -0.00580 -0.00176
Br7 0.00057 0.00034 0.00318
Br8 0.00383 0.00470 -0.00206
Br9 -0.00014 -0.00079 -0.00103
Br10 0.00008 -0.00146 -0.00026
Br11 -0.00020 -0.00076 0.00058
Br12 0.00054 -0.00027 -0.00344
Br13 0.00012 -0.00173 0.00121
Br14 0.00032 0.00047 0.00040
Br15 0.00100 -0.00115 -0.00387
Br16 0.00060 0.00516 0.00085
Br17 0.00296 -0.00224 0.00388
Br18 0.00061 0.00149 -0.00011
Br19 0.00018 0.00045 -0.00161
Br20 -0.00021 -0.00114 -0.00100
Br21 -0.00089 -0.00157 0.00291
Br22 -0.00220 0.00173 -0.00281
Br23 0.00041 0.00033 -0.00039
Br24 -0.00045 -0.00085 0.00057
Br25 -0.00046 -0.00004 0.00189
Br26 0.00072 0.00089 -0.00224
Br27 -0.00086 0.00088 0.00106
Br28 0.00000 0.00025 0.00028
Br29 -0.00157 -0.00239 -0.00251
Br30 -0.00158 0.00352 0.00237
Br31 -0.00236 -0.00352 0.00276
Br32 0.00027 0.00144 -0.00074
Br33 0.01968 -0.00893 -0.02644
Br34 -0.00063 -0.00334 -0.00040
Br35 -0.00150 0.00136 0.00608
Br36 0.00147 0.00046 -0.00133
Br37 0.00046 0.00238 -0.00160
Br38 -0.00017 0.00042 0.00184
Br39 0.01853 -0.00991 -0.02531
Br40 0.00127 0.03626 -0.03961
Br41 0.00172 0.03850 -0.03837
Br42 -0.00001 0.00046 0.00229
Pb1 -0.00007 0.00134 0.00038
Pb2 0.00008 0.00009 -0.00067
Pb3 -0.00007 0.00087 -0.00075
Pb4 0.00002 -0.00090 -0.00042
Pb5 -0.00031 -0.00037 -0.00208
Pb6 -0.00003 0.00016 -0.00019

Br1 moved by 0.01500 -0.00002 0.00008
B1 0.00027 -0.00042 -0.00106
B2 0.03137 0.01543 0.03849
B3 -0.00133 0.00089 -0.00009
B4 0.00022 -0.00044 0.00034
B5 -0.00268 0.00065 -0.00120
B6 0.00134 0.00091 -0.00054
Cu1 0.00058 -0.00073 -0.00014
Cu2 0.00062 -0.00018 -0.00010
Cu3 -0.00006 -0.00060 -0.00022
Cu4 -0.00026 0.00148 -0.00024
Cu5 -0.00004 0.00031 -0.00022
Cu6 0.00034 -0.00011 -0.00047
Br1 -0.03508 -0.01157 -0.06129
Br2 -0.00751 0.00186 0.00060
Br3 0.00086 -0.00302 0.00264
Br4 0.00280 0.00046 0.00211
Br5 0.00055 -0.00077 -0.00214
Br6 -0.00003 -0.00553 -0.00175
Br7 0.00063 0.00016 0.00324
Br8 0.00390 0.00478 -0.00213
Br9 -0.00014 -0.00084 -0.00107
Br10 0.00011 -0.00168 -0.00033
Br11 -0.00059 0.00046 0.00162
Br12 0.00075 -0.00068 -0.00221
Br13 0.00012 -0.00149 0.00130
Br14 0.00031 0.00082 0.00088
Br15 0.00136 -0.00119 -0.00494
Br16 0.00077 0.00548 0.00090
Br17 0.00699 -0.00635 0.02353
Br18 0.00062 0.00137 -0.00061
Br19 -0.00030 0.00134 -0.00073
Br20 -0.00003 -0.00169 -0.00097
Br21 -0.00067 -0.00155 0.00222
Br22 -0.00193 0.00128 -0.00251
Br23 0.00047 0.00032 -0.00039
Br24 -0.00032 -0.00065 0.00039
Br25 -0.00059 0.00032 0.00211
Br26 0.00072 0.00077 -0.00163
Br27 -0.00073 0.00019 0.00243
Br28 -0.00001 0.00056 -0.00016
Br29 -0.00173 -0.00272 -0.00332
Br30 -0.00140 0.00255 0.00216
Br31 -0.00189 -0.00281 0.00240
Br32 0.00277 0.00094 -0.00097
Br33 0.00019 0.00003 -0.00099
Br34 -0.00057 -0.00327 -0.00041
Br35 -0.00151 0.00141 0.00615
Br36 0.00169 0.00112 -0.00161
Br37 0.00045 0.00241 -0.00188
Br38 -0.00016 0.00061 0.00140
Br39 0.00038 0.00021 0.00090
Br40 -0.00035 -0.00090 -0.00105
Br41 -0.00010 -0.00100 0.00097
Br42 0.00006 0.00011 0.00219
Pb1 -0.00007 0.00153 0.00048
Pb2 -0.00015 -0.00096 -0.00016
Pb3 -0.00016 0.00092 -0.00086
Pb4 0.00001 -0.00097 0.00069
Pb5 -0.00030 -0.00079 -0.00132
Pb6 -0.00053 0.00125 -0.00044

Br1 moved by -0.01500 0.00002 -0.00008
B1 0.00064 -0.00043 -0.00022
B2 -0.03212 -0.01521 -0.03942
B3 -0.00156 0.00114 0.00066
B4 0.00052 -0.00103 -0.00049
B5 -0.00295 0.00069 -0.00059
B6 0.00112 0.00085 -0.00123
Cu1 0.00052 -0.00046 -0.00009
Cu2 0.00033 0.00026 0.00015
Cu3 -0.00015 -0.00039 0.00049
Cu4 -0.00033 0.00065 0.00004
Cu5 0.00001 0.00000 -0.00016
Cu6 0.00034 -0.00012 -0.00047
Br1 0.03233 0.00791 0.05429
Br2 0.00681 0.00669 0.00392
Br3 0.00106 -0.00291 0.00282
Br4 -0.00328 -0.00198 0.00077
Br5 0.00080 -0.00090 -0.00245
Br6 -0.00004 -0.00566 -0.00182
Br7 0.00049 0.00009 0.00267
Br8 0.00405 0.00494 -0.00232
Br9 -0.00015 -0.00085 -0.00132
Br10 0.00006 -0.00130 -0.00062
Br11 -0.00047 0.00026 0.00149
Br12 0.00073 -0.00087 -0.00220
Br13 0.00009 -0.00155 0.00123
Br14 0.00032 0.00032 -0.00073
Br15 0.00114 -0.00097 -0.00416
Br16 0.00069 0.00568 0.00075
Br17 -0.00090 0.00197 -0.01608
Br18 0.00062 0.00141 -0.00042
Br19 -0.00041 0.00147 -0.00069
Br20 -0.00003 -0.00174 -0.00110
Br21 -0.00054 -0.00165 0.00175
Br22 -0.00215 0.00151 -0.00280
Br23 0.00035 0.00007 -0.00105
Br24 -0.00056 -0.00098 -0.00004
Br25 -0.00059 0.00036 0.00194
Br26 0.00069 0.00129 -0.00262
Br27 -0.00070 0.00046 0.00233
Br28 0.00002 0.00022 -0.00021
Br29 -0.00164 -0.00263 -0.00287
Br30 -0.00142 0.00269 0.00229
Br31 -0.00205 -0.00290 0.00260
Br32 -0.00225 0.00166 -0.00087
Br33 0.00017 -0.00005 -0.00096
Br34 -0.00061 -0.00351 -0.00057
Br35 -0.00138 0.00138 0.00571
Br36 0.00182 0.00124 -0.00179
Br37 0.00046 0.00232 -0.00210
Br38 -0.00016 0.00060 0.00142
Br39 0.00038 0.00033 0.00083
Br40 -0.00040 -0.00082 -0.00100
Br41 -0.00005 -0.00108 0.00094
Br42 -0.00007 0.00070 0.00192
Pb1 -0.00006 0.00115 0.00111
Pb2 0.00032 0.00073 0.00040
Pb3 0.00002 0.00102 0.00067
Pb4 0.00002 -0.00095 0.00029
Pb5 -0.00032 -0.00046 -0.00087
Pb6 0.00047 -0.00065 0.00083

Br1 moved by -0.00058 0.01499 -0.00008
B1 0.00039 -0.00044 -0.00080
B2 0.01276 0.04625 0.05643
B3 -0.00139 0.00094 0.00007
B4 0.00021 -0.00116 -0.00009
B5 -0.00275 0.00071 -0.00100
B6 0.00177 0.00023 -0.00025
Cu1 0.00067 -0.00074 -0.00030
Cu2 0.00041 0.00017 -0.00024
Cu3 -0.00015 -0.00007 0.00020
Cu4 -0.00034 0.00095 -0.00004
Cu5 0.00001 0.00003 -0.00019
Cu6 0.00040 -0.00030 -0.00053
Br1 -0.00871 -0.07520 -0.07133
Br2 -0.00058 0.01880 0.02565
Br3 0.00068 -0.00271 0.00221
Br4 0.00030 0.00486 0.00396
Br5 0.00079 -0.00101 -0.00218
Br6 -0.00004 -0.00559 -0.00177
Br7 0.00059 0.00015 0.00308
Br8 0.00393 0.00481 -0.00218
Br9 -0.00014 -0.00088 -0.00119
Br10 0.00006 -0.00161 -0.00045
Br11 -0.00050 0.00031 0.00158
Br12 0.00063 -0.00077 -0.00193
Br13 0.00009 -0.00161 0.00132
Br14 0.00014 0.00157 0.00163
Br15 0.00124 -0.00108 -0.00458
Br16 0.00073 0.00560 0.00103
Br17 -0.00282 -0.00707 -0.00767
Br18 0.00062 0.00142 -0.00064
Br19 -0.00036 0.00144 -0.00070
Br20 -0.00003 -0.00171 -0.00101
Br21 -0.00065 -0.00157 0.00211
Br22 -0.00199 0.00135 -0.00259
Br23 0.00041 0.00026 -0.00053
Br24 -0.00048 -0.00068 0.00031
Br25 -0.00059 0.00024 0.00201
Br26 0.00078 0.00114 -0.00231
Br27 -0.00072 0.00040 0.00237
Br28 0.00000 0.00059 -0.00021
Br29 -0.00177 -0.00267 -0.00336
Br30 -0.00156 0.00298 0.00225
Br31 -0.00184 -0.00267 0.00236
Br32 -0.00007 0.00579 -0.00326
Br33 0.00017 0.00006 -0.00095
Br34 -0.00058 -0.00331 -0.00044
Br35 -0.00147 0.00139 0.00601
Br36 0.00172 0.00115 -0.00165
Br37 0.00046 0.00239 -0.00194
Br38 -0.00016 0.00065 0.00133
Br39 0.00035 0.00035 0.00089
Br40 -0.00038 -0.00080 -0.00102
Br41 -0.00010 -0.00095 0.00100
Br42 -0.00001 0.00011 0.00196
Pb1 -0.00007 0.00152 0.00079
Pb2 0.00006 0.00045 0.00073
Pb3 -0.00005 0.00103 -0.00060
Pb4 0.00001 -0.00114 0.00087
Pb5 -0.00030 -0.00080 -0.00118
Pb6 0.00028 0.00646 -0.00303

Br1 moved by 0.00058 -0.01499 0.00008
B1 0.00052 -0.00041 -0.00048
B2 -0.01447 -0.04534 -0.05828
B3 -0.00151 0.00109 0.00049
B4 0.00053 -0.00032 -0.00007
B5 -0.00288 0.00063 -0.00078
B6 0.00068 0.00153 -0.00154
Cu1 0.00043 -0.00046 0.00007
Cu2 0.00055 -0.00009 0.00029
Cu3 -0.00007 -0.00092 0.00007
Cu4 -0.00025 0.00119 -0.00015
Cu5 -0.00004 0.00028 -0.00018
Cu6 0.00029 0.00006 -0.00041
Br1 0.00701 0.07151 0.06519
Br2 -0.00008 -0.01066 -0.02182
Br3 0.00124 -0.00322 0.00326
Br4 -0.00079 -0.00630 -0.00102
Br5 0.00057 -0.00065 -0.00240
Br6 -0.00003 -0.00559 -0.00179
Br7 0.00053 0.00010 0.00284
Br8 0.00401 0.00491 -0.00225
Br9 -0.00014 -0.00081 -0.00121
Br10 0.00011 -0.00138 -0.00054
Br11 -0.00057 0.00041 0.00153
Br12 0.00087 -0.00078 -0.00248
Br13 0.00011 -0.00144 0.00121
Br14 0.00050 -0.00043 -0.00141
Br15 0.00127 -0.00109 -0.00453
Br16 0.00073 0.00558 0.00061
Br17 0.00878 0.00252 0.01547
Br18 0.00062 0.00136 -0.00039
Br19 -0.00034 0.00137 -0.00072
Br20 -0.00003 -0.00173 -0.00105
Br21 -0.00057 -0.00162 0.00187
Br22 -0.00208 0.00144 -0.00271
Br23 0.00043 0.00013 -0.00090
Br24 -0.00041 -0.00094 0.00003
Br25 -0.00060 0.00044 0.00204
Br26 0.00063 0.00092 -0.00194
Br27 -0.00071 0.00025 0.00240
Br28 0.00001 0.00020 -0.00016
Br29 -0.00160 -0.00269 -0.00283
Br30 -0.00126 0.00226 0.00220
Br31 -0.00210 -0.00304 0.00263
Br32 0.00061 -0.00324 0.00144
Br33 0.00021 -0.00008 -0.00100
Br34 -0.00061 -0.00346 -0.00053
Br35 -0.00142 0.00140 0.00585
Br36 0.00179 0.00121 -0.00175
Br37 0.00046 0.00234 -0.00203
Br38 -0.00016 0.00058 0.00150
Br39 0.00040 0.00020 0.00083
Br40 -0.00036 -0.00093 -0.00103
Br41 -0.00006 -0.00113 0.00091
Br42 0.00000 0.00074 0.00213
Pb1 -0.00007 0.00115 0.00082
Pb2 0.00011 -0.00067 -0.00047
Pb3 -0.00009 0.00092 0.00037
Pb4 0.00002 -0.00080 0.00011
Pb5 -0.00031 -0.00046 -0.00102
Pb6 -0.00036 -0.00605 0.00370

Br1 moved by -0.00024 -0.00369 0.01454
B1 -0.00023 -0.00063 -0.00235
B2 0.03005 0.03890 0.15250
B3 -0.00099 0.00067 -0.00104
B4 -0.00028 0.00066 0.00208
B5 -0.00215 0.00066 -0.00229
B6 0.00288 0.00016 0.00242
Cu1 0.00077 -0.00116 -0.00038
Cu2 0.00091 -0.00055 -0.00063
Cu3 0.00005 -0.00034 -0.00087
Cu4 -0.00025 0.00229 -0.00055
Cu5 -0.00006 0.00054 -0.00030
Cu6 0.00040 -0.00027 -0.00054
Br1 -0.05124 -0.05034 -0.20583
Br2 0.00018 0.02021 0.01238
Br3 0.00024 -0.00187 0.00132
Br4 0.00032 0.00162 0.00267
Br5 0.00025 -0.00095 -0.00191
Br6 -0.00003 -0.00540 -0.00161
Br7 0.00088 0.00031 0.00402
Br8 0.00360 0.00446 -0.00177
Br9 -0.00014 -0.00076 -0.00041
Br10 0.00006 -0.00156 0.00145
Br11 -0.00071 0.00063 0.00182
Br12 0.00066 -0.00050 -0.00205
Br13 0.00012 -0.00154 0.00143
Br14 0.00041 0.00208 0.00460
Br15 0.00169 -0.00145 -0.00623
Br16 0.00080 0.00517 0.00064
Br17 0.02150 -0.00585 0.03890
Br18 0.00065 0.00124 -0.00114
Br19 -0.00020 0.00122 -0.00075
Br20 -0.00005 -0.00145 -0.00074
Br21 -0.00085 -0.00144 0.00285
Br22 -0.00166 0.00099 -0.00213
Br23 0.00047 0.00044 0.00007
Br24 -0.00039 -0.00055 0.00097
Br25 -0.00062 0.00019 0.00231
Br26 0.00058 0.00032 -0.00102
Br27 -0.00076 -0.00004 0.00254
Br28 -0.00001 0.00066 -0.00008
Br29 -0.00217 -0.00277 -0.00481
Br30 -0.00165 0.00275 0.00180
Br31 -0.00174 -0.00283 0.00207
Br32 -0.00010 -0.00365 -0.00054
Br33 0.00019 0.00019 -0.00099
Br34 -0.00053 -0.00301 -0.00024
Br35 -0.00174 0.00146 0.00697
Br36 0.00148 0.00092 -0.00136
Br37 0.00045 0.00246 -0.00157
Br38 -0.00016 0.00017 0.00135
Br39 0.00035 0.00015 0.00101
Br40 -0.00031 -0.00092 -0.00111
Br41 -0.00017 -0.00084 0.00106
Br42 0.00003 -0.00320 0.00341
Pb1 -0.00008 0.00235 -0.00130
Pb2 0.00003 -0.00149 -0.00155
Pb3 -0.00014 0.00051 -0.00184
Pb4 -0.00002 -0.00030 0.00182
Pb5 -0.00030 -0.00076 -0.00201
Pb6 -0.00023 0.00207 -0.00248

Br1 moved by 0.00024 0.00369 -0.01454
B1 0.00114 -0.00023 0.00106
B2 -0.03445 -0.04366 -0.16335
B3 -0.00190 0.00137 0.00161
B4 0.00103 -0.00208 -0.00221
B5 -0.00347 0.00069 0.00050
B6 -0.00042 0.00161 -0.00417
Cu1 0.00033 -0.00003 0.00015
Cu2 0.00004 0.00062 0.00067
Cu3 -0.00026 -0.00064 0.00115
Cu4 -0.00034 -0.00015 0.00035
Cu5 0.00003 -0.00023 -0.00007
Cu6 0.00029 0.00003 -0.00040
Br1 0.05295 0.05208 0.20934
Br2 -0.00093 -0.01189 -0.00795
Br3 0.00168 -0.00406 0.00413
Br4 -0.00082 -0.00329 0.00011
Br5 0.00111 -0.00070 -0.00266
Br6 -0.00005 -0.00579 -0.00195
Br7 0.00025 -0.00006 0.00191
Br8 0.00434 0.00525 -0.00266
Br9 -0.00015 -0.00092 -0.00198
Br10 0.00010 -0.00140 -0.00237
Br11 -0.00036 0.00009 0.00130
Br12 0.00084 -0.00106 -0.00235
Br13 0.00008 -0.00151 0.00110
Br14 0.00024 -0.00089 -0.00431
Br15 0.00081 -0.00072 -0.00288
Br16 0.00065 0.00597 0.00097
Br17 -0.01618 0.00148 -0.03212
Br18 0.00059 0.00153 0.00011
Br19 -0.00050 0.00159 -0.00066
Br20 -0.00001 -0.00198 -0.00132
Br21 -0.00036 -0.00175 0.00113
Br22 -0.00242 0.00180 -0.00317
Br23 0.00037 -0.00005 -0.00151
Br24 -0.00050 -0.00106 -0.00065
Br25 -0.00057 0.00049 0.00175
Br26 0.00084 0.00174 -0.00322
Br27 -0.00068 0.00070 0.00222
Br28 0.00003 0.00010 -0.00030
Br29 -0.00121 -0.00259 -0.00140
Br30 -0.00117 0.00249 0.00264
Br31 -0.00221 -0.00289 0.00293
Br32 0.00062 0.00629 -0.00136
Br33 0.00018 -0.00020 -0.00096
Br34 -0.00065 -0.00377 -0.00073
Br35 -0.00115 0.00133 0.00490
Br36 0.00203 0.00144 -0.00203
Br37 0.00047 0.00227 -0.00241
Br38 -0.00016 0.00103 0.00148
Br39 0.00040 0.00039 0.00072
Br40 -0.00043 -0.00081 -0.00094
Br41 0.00001 -0.00125 0.00086
Br42 -0.00004 0.00391 0.00072
Pb1 -0.00005 0.00034 0.00287
Pb2 0.00014 0.00126 0.00182
Pb3 -0.00001 0.00140 0.00165
Pb4 0.00005 -0.00159 -0.00084
Pb5 -0.00032 -0.00047 -0.00018
Pb6 0.00016 -0.00158 0.00297

Br2 moved by 0.01500 -0.00002 0.00008
B1 0.00045 -0.00042 -0.00063
B2 0.03772 -0.05021 -0.01969
B3 -0.00148 0.00108 0.00042
B4 0.00050 0.00051 0.00014
B5 -0.00285 0.00062 -0.00086
B6 0.00032 0.00205 -0.00164
Cu1 0.00039 -0.00044 0.00009
Cu2 0.00056 -0.00018 0.00034
Cu3 0.00001 -0.00094 0.00003
Cu4 -0.00027 0.00124 -0.00025
Cu5 -0.00004 0.00037 -0.00023
Cu6 0.00027 0.00015 -0.00042
Br1 -0.00808 -0.00216 -0.00310
Br2 -0.03966 0.07399 0.01545
Br3 0.00184 -0.00230 0.00345
Br4 -0.00049 -0.00113 0.00102
Br5 0.00083 -0.00113 -0.00166
Br6 -0.00003 -0.00558 -0.00178
Br7 0.00056 0.00012 0.00293
Br8 0.00399 0.00489 -0.00223
Br9 -0.00013 -0.00083 -0.00117
Br10 0.00015 -0.00142 -0.00037
Br11 -0.00057 0.00042 0.00153
Br12 0.00093 -0.00081 -0.00251
Br13 0.00010 -0.00136 0.00123
Br14 0.00035 0.00077 -0.00003
Br15 0.00131 -0.00128 -0.00478
Br16 0.00075 0.00491 0.00059
Br17 0.00870 -0.02152 0.00729
Br18 0.00062 0.00130 -0.00045
Br19 -0.00036 0.00135 -0.00068
Br20 -0.00003 -0.00171 -0.00103
Br21 -0.00058 -0.00162 0.00190
Br22 -0.00204 0.00140 -0.00266
Br23 0.00042 0.00019 -0.00080
Br24 -0.00046 -0.00080 -0.00009
Br25 -0.00061 0.00040 0.00209
Br26 0.00064 0.00106 -0.00181
Br27 -0.00071 0.00025 0.00240
Br28 0.00001 0.00015 -0.00020
Br29 -0.00156 -0.00273 -0.00273
Br30 -0.00121 0.00217 0.00213
Br31 -0.00215 -0.00330 0.00274
Br32 0.00221 0.00154 0.00012
Br33 0.00022 -0.00009 -0.00101
Br34 -0.00060 -0.00344 -0.00051
Br35 -0.00144 0.00140 0.00591
Br36 0.00177 0.00120 -0.00173
Br37 0.00046 0.00234 -0.00204
Br38 -0.00016 0.00053 0.00147
Br39 0.00041 0.00015 0.00085
Br40 -0.00035 -0.00097 -0.00102
Br41 -0.00007 -0.00116 0.00091
Br42 0.00003 0.00054 0.00213
Pb1 -0.00007 0.00133 0.00073
Pb2 0.00010 -0.00001 0.00077
Pb3 -0.00008 0.00081 0.00009
Pb4 0.00001 -0.00068 0.00019
Pb5 -0.00031 -0.00047 -0.00101
Pb6 -0.00024 -0.00052 0.00017

Br2 moved by -0.01500 0.00002 -0.00008
B1 0.00046 -0.00043 -0.00064
B2 -0.03845 0.05065 0.01862
B3 -0.00142 0.00096 0.00017
B4 0.00026 -0.00196 -0.00031
B5 -0.00279 0.00072 -0.00091
B6 0.00213 -0.00026 -0.00015
Cu1 0.00070 -0.00075 -0.00031
Cu2 0.00039 0.00025 -0.00029
Cu3 -0.00022 -0.00005 0.00025
Cu4 -0.00033 0.00089 0.00005
Cu5 0.00001 -0.00006 -0.00014
Cu6 0.00041 -0.00038 -0.00052
Br1 0.00626 -0.00131 -0.00385
Br2 0.03798 -0.06594 -0.01103
Br3 0.00008 -0.00367 0.00202
Br4 -0.00001 -0.00051 0.00182
Br5 0.00053 -0.00053 -0.00294
Br6 -0.00004 -0.00561 -0.00178
Br7 0.00055 0.00013 0.00297
Br8 0.00396 0.00483 -0.00222
Br9 -0.00015 -0.00086 -0.00123
Br10 0.00002 -0.00156 -0.00060
Br11 -0.00049 0.00030 0.00157
Br12 0.00056 -0.00074 -0.00190
Br13 0.00010 -0.00169 0.00130
Br14 0.00030 0.00036 0.00015
Br15 0.00119 -0.00088 -0.00430
Br16 0.00071 0.00624 0.00105
Br17 -0.00262 0.01734 0.00032
Br18 0.00062 0.00148 -0.00057
Br19 -0.00034 0.00145 -0.00073
Br20 -0.00003 -0.00172 -0.00103
Br21 -0.00063 -0.00158 0.00205
Br22 -0.00204 0.00140 -0.00265
Br23 0.00041 0.00020 -0.00066
Br24 -0.00043 -0.00083 0.00042
Br25 -0.00058 0.00029 0.00196
Br26 0.00076 0.00102 -0.00244
Br27 -0.00072 0.00040 0.00236
Br28 0.00000 0.00062 -0.00017
Br29 -0.00181 -0.00263 -0.00345
Br30 -0.00160 0.00307 0.00232
Br31 -0.00180 -0.00241 0.00227
Br32 -0.00168 0.00115 -0.00188
Br33 0.00015 0.00008 -0.00093
Br34 -0.00058 -0.00334 -0.00046
Br35 -0.00145 0.00139 0.00594
Br36 0.00174 0.00117 -0.00167
Br37 0.00046 0.00239 -0.00195
Br38 -0.00016 0.00068 0.00136
Br39 0.00035 0.00039 0.00087
Br40 -0.00039 -0.00076 -0.00104
Br41 -0.00009 -0.00093 0.00100
Br42 -0.00004 0.00028 0.00198
Pb1 -0.00006 0.00134 0.00088
Pb2 0.00007 -0.00019 -0.00052
Pb3 -0.00007 0.00112 -0.00026
Pb4 0.00002 -0.00124 0.00076
Pb5 -0.00030 -0.00077 -0.00118
Pb6 0.00017 0.00101 0.00026

Br2 moved by -0.00058 0.01499 -0.00008
B1 0.00034 -0.00038 -0.00088
B2 -0.05654 0.20229 0.06323
B3 -0.00129 0.00075 -0.00032
B4 -0.00026 -0.00349 -0.00025
B5 -0.00267 0.00075 -0.00111
B6 0.00309 -0.00080 0.00080
Cu1 0.00094 -0.00113 -0.00064
Cu2 0.00042 0.00024 -0.00087
Cu3 -0.00037 0.00121 0.00036
Cu4 -0.00038 0.00076 0.00024
Cu5 0.00003 -0.00028 -0.00009
Cu6 0.00051 -0.00077 -0.00057
Br1 -0.00318 0.01307 0.01692
Br2 0.07396 -0.25086 -0.07537
Br3 0.00162 0.00189 0.00188
Br4 -0.00022 0.00009 0.00262
Br5 0.00053 -0.00127 -0.00233
Br6 -0.00005 -0.00559 -0.00176
Br7 0.00059 0.00015 0.00319
Br8 0.00390 0.00475 -0.00218
Br9 -0.00015 -0.00088 -0.00128
Br10 0.00009 -0.00184 -0.00108
Br11 -0.00049 0.00032 0.00165
Br12 0.00037 -0.00049 -0.00139
Br13 0.00009 -0.00190 0.00145
Br14 0.00035 0.00013 0.00130
Br15 0.00121 -0.00069 -0.00430
Br16 0.00082 0.00682 0.00132
Br17 -0.01475 0.02995 -0.00025
Br18 0.00063 0.00162 -0.00067
Br19 -0.00031 0.00150 -0.00078
Br20 -0.00002 -0.00176 -0.00102
Br21 -0.00072 -0.00151 0.00234
Br22 -0.00196 0.00131 -0.00254
Br23 0.00042 0.00030 -0.00028
Br24 -0.00045 -0.00075 0.00106
Br25 -0.00055 0.00005 0.00190
Br26 0.00097 0.00092 -0.00277
Br27 -0.00073 0.00046 0.00234
Br28 -0.00002 0.00119 -0.00011
Br29 -0.00183 -0.00273 -0.00363
Br30 -0.00206 0.00385 0.00240
Br31 -0.00148 -0.00182 0.00188
Br32 0.00024 -0.00014 -0.00423
Br33 0.00010 0.00023 -0.00094
Br34 -0.00055 -0.00316 -0.00036
Br35 -0.00150 0.00139 0.00607
Br36 0.00167 0.00111 -0.00156
Br37 0.00045 0.00248 -0.00180
Br38 -0.00016 0.00092 0.00129
Br39 0.00030 0.00052 0.00092
Br40 -0.00040 -0.00063 -0.00108
Br41 -0.00013 -0.00072 0.00108
Br42 0.00000 0.00006 0.00179
Pb1 -0.00006 0.00135 0.00096
Pb2 0.00012 -0.00107 -0.00200
Pb3 -0.00010 0.00148 -0.00122
Pb4 0.00002 -0.00181 0.00120
Pb5 -0.00029 -0.00124 -0.00148
Pb6 -0.00009 0.00382 0.00095

Br2 moved by 0.00058 -0.01499 0.00008
B1 0.00057 -0.00048 -0.00040
B2 0.05007 -0.18843 -0.05841
B3 -0.00161 0.00128 0.00089
B4 0.00101 0.00203 0.00009
B5 -0.00296 0.00059 -0.00067
B6 -0.00067 0.00258 -0.00261
Cu1 0.00015 -0.00006 0.00042
Cu2 0.00054 -0.00018 0.00091
Cu3 0.00016 -0.00219 -0.00009
Cu4 -0.00021 0.00138 -0.00045
Cu5 -0.00007 0.00060 -0.00029
Cu6 0.00017 0.00053 -0.00036
Br1 0.00125 -0.01620 -0.02338
Br2 -0.06898 0.24484 0.07360
Br3 0.00025 -0.00801 0.00359
Br4 -0.00028 -0.00173 0.00022
Br5 0.00083 -0.00041 -0.00223
Br6 -0.00003 -0.00560 -0.00180
Br7 0.00053 0.00010 0.00273
Br8 0.00404 0.00497 -0.00226
Br9 -0.00014 -0.00080 -0.00111
Br10 0.00008 -0.00114 0.00011
Br11 -0.00058 0.00041 0.00147
Br12 0.00113 -0.00106 -0.00304
Br13 0.00011 -0.00115 0.00109
Br14 0.00030 0.00100 -0.00118
Br15 0.00129 -0.00148 -0.00480
Br16 0.00064 0.00434 0.00032
Br17 0.02012 -0.03364 0.00778
Br18 0.00061 0.00116 -0.00035
Br19 -0.00039 0.00131 -0.00064
Br20 -0.00004 -0.00167 -0.00104
Br21 -0.00049 -0.00168 0.00164
Br22 -0.00212 0.00149 -0.00277
Br23 0.00041 0.00008 -0.00116
Br24 -0.00044 -0.00088 -0.00073
Br25 -0.00064 0.00064 0.00215
Br26 0.00044 0.00115 -0.00148
Br27 -0.00070 0.00019 0.00242
Br28 0.00003 -0.00042 -0.00026
Br29 -0.00154 -0.00264 -0.00254
Br30 -0.00075 0.00137 0.00205
Br31 -0.00246 -0.00389 0.00312
Br32 0.00028 0.00286 0.00233
Br33 0.00027 -0.00025 -0.00101
Br34 -0.00063 -0.00362 -0.00061
Br35 -0.00139 0.00140 0.00580
Br36 0.00184 0.00125 -0.00184
Br37 0.00047 0.00225 -0.00218
Br38 -0.00016 0.00029 0.00154
Br39 0.00045 0.00002 0.00080
Br40 -0.00034 -0.00110 -0.00098
Br41 -0.00003 -0.00137 0.00084
Br42 -0.00001 0.00076 0.00231
Pb1 -0.00007 0.00133 0.00063
Pb2 0.00005 0.00086 0.00224
Pb3 -0.00005 0.00045 0.00103
Pb4 0.00001 -0.00010 -0.00026
Pb5 -0.00033 -0.00001 -0.00072
Pb6 0.00002 -0.00328 -0.00050

Br2 moved by -0.00024 -0.00369 0.01454
B1 0.00032 -0.00042 -0.00094
B2 -0.00620 0.00963 0.02836
B3 -0.00137 0.00093 0.00004
B4 0.00022 -0.00032 0.00049
B5 -0.00274 0.00065 -0.00106
B6 0.00130 0.00000 -0.00055
Cu1 0.00044 -0.00047 -0.00003
Cu2 0.00053 -0.00038 -0.00004
Cu3 0.00004 -0.00031 0.00006
Cu4 -0.00030 0.00125 -0.00019
Cu5 -0.00001 0.00024 -0.00024
Cu6 0.00035 -0.00004 -0.00053
Br1 -0.00186 0.01790 0.00762
Br2 -0.00405 -0.00804 -0.03970
Br3 0.00069 -0.00294 0.00216
Br4 -0.00009 -0.00024 0.00186
Br5 0.00154 -0.00184 -0.00042
Br6 -0.00003 -0.00556 -0.00177
Br7 0.00061 0.00015 0.00316
Br8 0.00393 0.00481 -0.00217
Br9 -0.00014 -0.00086 -0.00112
Br10 0.00009 -0.00168 -0.00026
Br11 -0.00059 0.00047 0.00159
Br12 0.00091 -0.00064 -0.00238
Br13 0.00014 -0.00146 0.00129
Br14 0.00031 0.00069 0.00051
Br15 0.00135 -0.00118 -0.00500
Br16 0.00076 0.00542 0.00075
Br17 0.01151 -0.01763 -0.00033
Br18 0.00063 0.00142 -0.00075
Br19 -0.00034 0.00137 -0.00070
Br20 -0.00003 -0.00170 -0.00099
Br21 -0.00065 -0.00157 0.00213
Br22 -0.00196 0.00131 -0.00255
Br23 0.00041 0.00027 -0.00050
Br24 -0.00044 -0.00069 0.00042
Br25 -0.00061 0.00027 0.00208
Br26 0.00068 0.00112 -0.00210
Br27 -0.00072 0.00027 0.00241
Br28 0.00000 0.00068 -0.00025
Br29 -0.00166 -0.00246 -0.00316
Br30 -0.00149 0.00299 0.00225
Br31 -0.00191 -0.00289 0.00238
Br32 0.00092 0.00022 0.00364
Br33 0.00015 -0.00006 -0.00092
Br34 -0.00058 -0.00331 -0.00043
Br35 -0.00148 0.00140 0.00607
Br36 0.00171 0.00114 -0.00165
Br37 0.00046 0.00240 -0.00194
Br38 -0.00016 0.00062 0.00126
Br39 0.00038 0.00022 0.00091
Br40 -0.00037 -0.00089 -0.00102
Br41 -0.00008 -0.00111 0.00094
Br42 0.00003 -0.00006 0.00216
Pb1 -0.00007 0.00159 0.00058
Pb2 0.00008 -0.00082 -0.00039
Pb3 -0.00007 0.00096 -0.00064
Pb4 0.00001 -0.00110 0.00114
Pb5 -0.00030 -0.00083 -0.00117
Pb6 -0.00013 0.00106 -0.00038

Br2 moved by 0.00024 0.00369 -0.01454
B1 0.00060 -0.00044 -0.00033
B2 0.00513 -0.01069 -0.03025
B3 -0.00153 0.00111 0.00054
B4 0.00053 -0.00113 -0.00066
B5 -0.00289 0.00069 -0.00071
B6 0.00110 0.00182 -0.00133
Cu1 0.00066 -0.00072 -0.00019
Cu2 0.00042 0.00046 0.00009
Cu3 -0.00025 -0.00070 0.00020
Cu4 -0.00029 0.00089 -0.00001
Cu5 -0.00002 0.00007 -0.00013
Cu6 0.00033 -0.00019 -0.00040
Br1 0.00000 -0.02094 -0.01437
Br2 0.00303 0.01744 0.04454
Br3 0.00125 -0.00304 0.00337
Br4 -0.00041 -0.00141 0.00098
Br5 -0.00023 0.00021 -0.00427
Br6 -0.00004 -0.00563 -0.00180
Br7 0.00051 0.00010 0.00275
Br8 0.00402 0.00490 -0.00227
Br9 -0.00015 -0.00083 -0.00128
Br10 0.00008 -0.00131 -0.00071
Br11 -0.00047 0.00025 0.00152
Br12 0.00058 -0.00092 -0.00203
Br13 0.00006 -0.00159 0.00124
Br14 0.00034 0.00043 -0.00039
Br15 0.00116 -0.00098 -0.00410
Br16 0.00070 0.00574 0.00089
Br17 -0.00563 0.01317 0.00811
Br18 0.00061 0.00135 -0.00027
Br19 -0.00037 0.00144 -0.00071
Br20 -0.00003 -0.00174 -0.00107
Br21 -0.00056 -0.00163 0.00184
Br22 -0.00212 0.00149 -0.00276
Br23 0.00042 0.00012 -0.00095
Br24 -0.00045 -0.00095 -0.00009
Br25 -0.00057 0.00042 0.00197
Br26 0.00072 0.00094 -0.00215
Br27 -0.00072 0.00038 0.00235
Br28 0.00002 0.00009 -0.00011
Br29 -0.00170 -0.00291 -0.00299
Br30 -0.00131 0.00222 0.00221
Br31 -0.00203 -0.00282 0.00262
Br32 -0.00037 0.00244 -0.00533
Br33 0.00022 0.00004 -0.00103
Br34 -0.00061 -0.00347 -0.00054
Br35 -0.00141 0.00138 0.00579
Br36 0.00180 0.00122 -0.00175
Br37 0.00046 0.00233 -0.00204
Br38 -0.00016 0.00059 0.00157
Br39 0.00038 0.00032 0.00081
Br40 -0.00038 -0.00083 -0.00104
Br41 -0.00007 -0.00097 0.00097
Br42 -0.00003 0.00089 0.00194
Pb1 -0.00006 0.00109 0.00101
Pb2 0.00009 0.00060 0.00064
Pb3 -0.00007 0.00099 0.00047
Pb4 0.00002 -0.00083 -0.00018
Pb5 -0.00032 -0.00041 -0.00102
Pb6 0.00006 -0.00055 0.00085

Br3 moved by 0.01500 -0.00002 0.00008
B1 0.00033 -0.00053 -0.00102
B2 -0.00078 0.00207 0.00048
B3 -0.00125 0.00097 -0.00022
B4 0.00052 0.00026 0.00003
B5 -0.00253 0.00065 -0.00148
B6 0.07487 -0.06130 0.05464
Cu1 0.00069 -0.00112 -0.00089
Cu2 0.00047 0.00051 -0.00038
Cu3 -0.00014 -0.00011 0.00002
Cu4 -0.00034 0.00124 -0.00006
Cu5 -0.00005 0.00005 -0.00006
Cu6 0.00068 -0.00065 -0.00044
Br1 -0.00103 -0.00194 -0.00422
Br2 0.00054 0.00493 0.00209
Br3 -0.08670 0.07806 -0.07458
Br4 -0.00026 -0.00097 0.00131
Br5 0.00068 -0.00095 -0.00222
Br6 -0.00004 -0.00550 -0.00169
Br7 0.00063 0.00017 0.00321
Br8 0.00383 0.00470 -0.00205
Br9 -0.00014 -0.00071 -0.00092
Br10 0.00009 -0.00129 -0.00055
Br11 -0.00051 0.00027 0.00168
Br12 0.00178 0.00012 -0.00341
Br13 0.00009 -0.00168 0.00133
Br14 0.00033 0.00043 0.00010
Br15 0.00137 -0.00122 -0.00479
Br16 0.00063 0.00499 0.00065
Br17 0.00299 -0.00262 0.00390
Br18 0.00059 0.00134 -0.00009
Br19 -0.00031 0.00140 -0.00075
Br20 -0.00004 -0.00162 -0.00097
Br21 -0.00069 -0.00155 0.00235
Br22 -0.00197 0.00132 -0.00256
Br23 0.00041 0.00021 -0.00060
Br24 -0.00045 -0.00103 0.00023
Br25 -0.00058 0.00020 0.00205
Br26 0.00073 0.00092 -0.00214
Br27 -0.00073 0.00030 0.00237
Br28 0.00002 -0.00036 0.00028
Br29 0.00626 -0.00850 0.01568
Br30 0.00282 -0.01468 0.00626
Br31 -0.00204 -0.00314 0.00284
Br32 0.00035 0.00150 -0.00110
Br33 -0.00028 0.00091 0.00026
Br34 -0.00058 -0.00331 -0.00042
Br35 -0.00158 0.00142 0.00630
Br36 0.00163 0.00105 -0.00154
Br37 0.00046 0.00239 -0.00168
Br38 -0.00018 0.00050 0.00214
Br39 0.00029 0.00049 0.00095
Br40 -0.00029 -0.00068 -0.00123
Br41 -0.00009 -0.00086 0.00103
Br42 -0.00004 0.00113 0.00258
Pb1 -0.00006 0.00098 0.00013
Pb2 0.00007 0.00037 0.00017
Pb3 -0.00007 0.00104 -0.00036
Pb4 0.00004 0.00003 -0.00155
Pb5 -0.00032 -0.00024 -0.00184
Pb6 -0.00005 -0.00038 0.00078

Br3 moved by -0.01500 0.00002 -0.00008
B1 0.00059 -0.00033 -0.00026
B2 -0.00068 -0.00193 -0.00164
B3 -0.00164 0.00107 0.00079
B4 0.00023 -0.00173 -0.00019
B5 -0.00310 0.00068 -0.00030
B6 -0.07108 0.05994 -0.05360
Cu1 0.00041 -0.00007 0.00066
Cu2 0.00048 -0.00043 0.00043
Cu3 -0.00007 -0.00088 0.00026
Cu4 -0.00025 0.00088 -0.00014
Cu5 0.00002 0.00027 -0.00031
Cu6 0.00000 0.00041 -0.00050
Br1 -0.00084 -0.00136 -0.00257
Br2 -0.00123 0.00351 0.00228
Br3 0.08779 -0.08063 0.07686
Br4 -0.00024 -0.00067 0.00153
Br5 0.00068 -0.00071 -0.00236
Br6 -0.00003 -0.00568 -0.00188
Br7 0.00049 0.00008 0.00271
Br8 0.00411 0.00502 -0.00239
Br9 -0.00014 -0.00097 -0.00147
Br10 0.00008 -0.00169 -0.00041
Br11 -0.00056 0.00044 0.00143
Br12 -0.00030 -0.00165 -0.00105
Br13 0.00011 -0.00137 0.00119
Br14 0.00033 0.00070 0.00003
Br15 0.00113 -0.00094 -0.00431
Br16 0.00083 0.00617 0.00100
Br17 0.00291 -0.00181 0.00378
Br18 0.00064 0.00143 -0.00094
Br19 -0.00039 0.00141 -0.00066
Br20 -0.00002 -0.00181 -0.00109
Br21 -0.00052 -0.00165 0.00162
Br22 -0.00211 0.00147 -0.00275
Br23 0.00042 0.00018 -0.00084
Br24 -0.00045 -0.00060 0.00011
Br25 -0.00061 0.00048 0.00200
Br26 0.00068 0.00115 -0.00212
Br27 -0.00071 0.00035 0.00239
Br28 0.00000 0.00113 -0.00065
Br29 -0.00986 0.00305 -0.02153
Br30 -0.00588 0.01971 -0.00176
Br31 -0.00190 -0.00256 0.00216
Br32 0.00017 0.00119 -0.00076
Br33 0.00067 -0.00092 -0.00219
Br34 -0.00061 -0.00347 -0.00055
Br35 -0.00131 0.00136 0.00556
Br36 0.00188 0.00131 -0.00185
Br37 0.00046 0.00234 -0.00230
Br38 -0.00014 0.00072 0.00069
Br39 0.00046 0.00005 0.00077
Br40 -0.00046 -0.00105 -0.00081
Br41 -0.00007 -0.00123 0.00088
Br42 0.00003 -0.00031 0.00153
Pb1 -0.00008 0.00170 0.00146
Pb2 0.00010 -0.00059 0.00008
Pb3 -0.00008 0.00089 0.00016
Pb4 -0.00001 -0.00195 0.00253
Pb5 -0.00030 -0.00100 -0.00035
Pb6 -0.00002 0.00090 -0.00033

Br3 moved by -0.00058 0.01499 -0.00008
B1 0.00061 -0.00035 -0.00023
B2 0.00077 -0.00139 -0.00216
B3 -0.00164 0.00115 0.00089
B4 -0.00028 -0.00251 0.00047
B5 -0.00317 0.00066 -0.00018
B6 -0.05776 0.09951 -0.06863
Cu1 0.00043 0.00046 0.00072
Cu2 0.00062 -0.00110 0.00035
Cu3 -0.00003 -0.00106 0.00017
Cu4 -0.00020 0.00069 -0.00020
Cu5 0.00009 0.00017 -0.00045
Cu6 0.00005 0.00080 -0.00045
Br1 -0.00099 -0.00138 -0.00214
Br2 0.00032 0.00927 0.00354
Br3 0.08109 -0.13522 0.08386
Br4 -0.00024 -0.00062 0.00146
Br5 0.00051 -0.00069 -0.00211
Br6 -0.00002 -0.00570 -0.00190
Br7 0.00049 0.00008 0.00269
Br8 0.00415 0.00506 -0.00242
Br9 -0.00014 -0.00096 -0.00148
Br10 0.00008 -0.00164 -0.00046
Br11 -0.00058 0.00030 0.00148
Br12 0.00157 0.00002 -0.00481
Br13 0.00008 -0.00104 0.00111
Br14 0.00033 0.00079 0.00000
Br15 0.00117 -0.00091 -0.00450
Br16 0.00098 0.00662 0.00101
Br17 0.00264 -0.00174 0.00375
Br18 0.00057 0.00108 -0.00138
Br19 -0.00043 0.00147 -0.00061
Br20 -0.00002 -0.00180 -0.00110
Br21 -0.00051 -0.00167 0.00155
Br22 -0.00212 0.00148 -0.00277
Br23 0.00042 0.00017 -0.00087
Br24 -0.00045 -0.00059 0.00003
Br25 -0.00062 0.00057 0.00203
Br26 0.00068 0.00123 -0.00210
Br27 -0.00070 0.00041 0.00241
Br28 0.00000 0.00089 -0.00073
Br29 -0.00663 -0.00693 -0.01010
Br30 -0.02062 0.03456 -0.00533
Br31 -0.00173 -0.00211 0.00160
Br32 0.00024 0.00100 -0.00098
Br33 0.00109 0.00078 0.00090
Br34 -0.00062 -0.00354 -0.00057
Br35 -0.00128 0.00137 0.00549
Br36 0.00188 0.00131 -0.00188
Br37 0.00046 0.00231 -0.00236
Br38 -0.00015 0.00071 0.00061
Br39 0.00045 0.00006 0.00082
Br40 -0.00051 -0.00111 -0.00069
Br41 0.00007 -0.00146 0.00083
Br42 0.00001 -0.00022 0.00168
Pb1 -0.00007 0.00167 0.00148
Pb2 0.00010 -0.00072 0.00035
Pb3 -0.00008 0.00085 0.00023
Pb4 0.00000 -0.00098 0.00258
Pb5 -0.00030 -0.00098 -0.00021
Pb6 -0.00002 0.00089 -0.00022

Br3 moved by 0.00058 -0.01499 0.00008
B1 0.00031 -0.00051 -0.00104
B2 -0.00218 0.00149 0.00097
B3 -0.00125 0.00089 -0.00031
B4 0.00103 0.00102 -0.00064
B5 -0.00246 0.00068 -0.00159
B6 0.06435 -0.10082 0.07141
Cu1 0.00066 -0.00161 -0.00095
Cu2 0.00032 0.00117 -0.00029
Cu3 -0.00019 0.00006 0.00011
Cu4 -0.00039 0.00143 0.00000
Cu5 -0.00012 0.00013 0.00007
Cu6 0.00064 -0.00104 -0.00050
Br1 -0.00088 -0.00192 -0.00462
Br2 -0.00097 -0.00066 0.00086
Br3 -0.08385 0.13291 -0.08289
Br4 -0.00026 -0.00101 0.00139
Br5 0.00085 -0.00097 -0.00248
Br6 -0.00005 -0.00549 -0.00166
Br7 0.00063 0.00017 0.00322
Br8 0.00379 0.00466 -0.00202
Br9 -0.00014 -0.00073 -0.00092
Br10 0.00008 -0.00135 -0.00050
Br11 -0.00049 0.00041 0.00163
Br12 -0.00008 -0.00160 0.00038
Br13 0.00011 -0.00201 0.00142
Br14 0.00033 0.00034 0.00014
Br15 0.00133 -0.00125 -0.00459
Br16 0.00048 0.00456 0.00063
Br17 0.00325 -0.00268 0.00392
Br18 0.00067 0.00170 0.00034
Br19 -0.00027 0.00135 -0.00080
Br20 -0.00004 -0.00164 -0.00096
Br21 -0.00070 -0.00153 0.00241
Br22 -0.00195 0.00131 -0.00254
Br23 0.00041 0.00021 -0.00057
Br24 -0.00045 -0.00104 0.00031
Br25 -0.00056 0.00012 0.00202
Br26 0.00074 0.00084 -0.00216
Br27 -0.00074 0.00025 0.00235
Br28 0.00001 -0.00011 0.00035
Br29 0.00316 0.00171 0.00365
Br30 0.01841 -0.03019 0.00998
Br31 -0.00221 -0.00359 0.00340
Br32 0.00028 0.00170 -0.00087
Br33 -0.00075 -0.00080 -0.00285
Br34 -0.00056 -0.00324 -0.00040
Br35 -0.00161 0.00142 0.00637
Br36 0.00162 0.00106 -0.00151
Br37 0.00046 0.00242 -0.00162
Br38 -0.00017 0.00050 0.00220
Br39 0.00029 0.00050 0.00090
Br40 -0.00023 -0.00061 -0.00136
Br41 -0.00023 -0.00064 0.00108
Br42 -0.00002 0.00102 0.00241
Pb1 -0.00006 0.00101 0.00012
Pb2 0.00007 0.00049 -0.00012
Pb3 -0.00007 0.00109 -0.00042
Pb4 0.00003 -0.00097 -0.00157
Pb5 -0.00031 -0.00027 -0.00197
Pb6 -0.00005 -0.00035 0.00065

Br3 moved by -0.00024 -0.00369 0.01454
B1 0.00025 -0.00058 -0.00125
B2 -0.00176 0.00337 0.00173
B3 -0.00117 0.00095 -0.00043
B4 0.00051 0.00050 0.00033
B5 -0.00238 0.00062 -0.00180
B6 0.06774 -0.09125 0.09784
Cu1 0.00068 -0.00098 -0.00027
Cu2 0.00019 0.00062 -0.00010
Cu3 -0.00016 0.00002 0.00004
Cu4 -0.00035 0.00135 -0.00008
Cu5 -0.00007 0.00005 -0.00004
Cu6 0.00074 -0.00080 -0.00049
Br1 -0.00100 -0.00223 -0.00520
Br2 0.00016 0.00214 0.00104
Br3 -0.09252 0.10806 -0.13021
Br4 -0.00026 -0.00106 0.00115
Br5 0.00081 -0.00092 -0.00246
Br6 -0.00005 -0.00545 -0.00163
Br7 0.00067 0.00020 0.00335
Br8 0.00376 0.00462 -0.00197
Br9 -0.00015 -0.00063 -0.00074
Br10 0.00008 -0.00116 -0.00046
Br11 -0.00055 0.00045 0.00155
Br12 -0.00116 -0.00260 0.00201
Br13 0.00012 -0.00196 0.00147
Br14 0.00032 0.00047 0.00004
Br15 0.00142 -0.00126 -0.00499
Br16 0.00061 0.00480 0.00055
Br17 0.00324 -0.00305 0.00394
Br18 0.00076 0.00097 0.00008
Br19 -0.00029 0.00138 -0.00076
Br20 -0.00005 -0.00157 -0.00093
Br21 -0.00073 -0.00153 0.00251
Br22 -0.00193 0.00128 -0.00250
Br23 0.00041 0.00022 -0.00057
Br24 -0.00044 -0.00110 0.00017
Br25 -0.00058 0.00017 0.00206
Br26 0.00072 0.00088 -0.00210
Br27 -0.00074 0.00028 0.00239
Br28 0.00003 -0.00081 0.00049
Br29 0.01875 -0.01209 0.02969
Br30 0.00636 -0.00793 -0.00159
Br31 -0.00207 -0.00315 0.00287
Br32 0.00032 0.00185 -0.00091
Br33 0.00068 0.00214 0.00169
Br34 -0.00057 -0.00328 -0.00039
Br35 -0.00165 0.00144 0.00650
Br36 0.00157 0.00100 -0.00148
Br37 0.00046 0.00240 -0.00156
Br38 -0.00018 0.00039 0.00245
Br39 0.00027 0.00056 0.00101
Br40 -0.00025 -0.00066 -0.00129
Br41 -0.00017 -0.00085 0.00106
Br42 -0.00008 0.00142 0.00278
Pb1 -0.00005 0.00084 -0.00035
Pb2 0.00006 0.00057 0.00043
Pb3 -0.00007 0.00098 -0.00041
Pb4 0.00013 0.00095 -0.00289
Pb5 -0.00032 -0.00002 -0.00215
Pb6 -0.00003 -0.00100 0.00080

Br3 moved by 0.00024 0.00369 -0.01454
B1 0.00067 -0.00027 -0.00001
B2 0.00029 -0.00323 -0.00288
B3 -0.00173 0.00109 0.00102
B4 0.00024 -0.00199 -0.00050
B5 -0.00325 0.00072 0.00004
B6 -0.06034 0.08760 -0.09632
Cu1 0.00042 -0.00020 0.00003
Cu2 0.00077 -0.00055 0.00014
Cu3 -0.00005 -0.00102 0.00023
Cu4 -0.00024 0.00078 -0.00012
Cu5 0.00004 0.00027 -0.00033
Cu6 -0.00007 0.00058 -0.00045
Br1 -0.00087 -0.00107 -0.00157
Br2 -0.00087 0.00624 0.00329
Br3 0.08885 -0.10856 0.13200
Br4 -0.00024 -0.00057 0.00169
Br5 0.00054 -0.00074 -0.00212
Br6 -0.00003 -0.00575 -0.00194
Br7 0.00045 0.00005 0.00255
Br8 0.00419 0.00510 -0.00249
Br9 -0.00014 -0.00106 -0.00167
Br10 0.00009 -0.00183 -0.00052
Br11 -0.00051 0.00027 0.00158
Br12 0.00272 0.00112 -0.00659
Br13 0.00008 -0.00107 0.00105
Br14 0.00033 0.00065 0.00009
Br15 0.00108 -0.00090 -0.00409
Br16 0.00086 0.00638 0.00110
Br17 0.00268 -0.00140 0.00375
Br18 0.00048 0.00181 -0.00113
Br19 -0.00042 0.00143 -0.00065
Br20 -0.00001 -0.00187 -0.00115
Br21 -0.00048 -0.00167 0.00145
Br22 -0.00216 0.00152 -0.00282
Br23 0.00042 0.00016 -0.00089
Br24 -0.00045 -0.00053 0.00017
Br25 -0.00060 0.00052 0.00199
Br26 0.00069 0.00119 -0.00215
Br27 -0.00070 0.00038 0.00238
Br28 -0.00002 0.00158 -0.00088
Br29 -0.02151 0.00656 -0.03509
Br30 -0.00920 0.01333 0.00592
Br31 -0.00187 -0.00255 0.00213
Br32 0.00021 0.00084 -0.00096
Br33 -0.00032 -0.00223 -0.00371
Br34 -0.00061 -0.00351 -0.00059
Br35 -0.00123 0.00134 0.00534
Br36 0.00194 0.00137 -0.00193
Br37 0.00046 0.00233 -0.00243
Br38 -0.00014 0.00084 0.00037
Br39 0.00049 -0.00003 0.00071
Br40 -0.00050 -0.00107 -0.00075
Br41 0.00002 -0.00124 0.00085
Br42 0.00007 -0.00060 0.00130
Pb1 -0.00008 0.00183 0.00197
Pb2 0.00011 -0.00079 -0.00021
Pb3 -0.00008 0.00096 0.00025
Pb4 -0.00009 -0.00286 0.00387
Pb5 -0.00030 -0.00124 -0.00001
Pb6 -0.00004 0.00155 -0.00035

Br4 moved by 0.01500 -0.00002 0.00008
B1 0.00045 -0.00042 -0.00065
B2 -0.00024 0.00054 -0.00099
B3 -0.00151 0.00100 0.00026
B4 0.00060 -0.00057 0.00043
B5 -0.00281 0.00068 -0.00089
B6 0.00124 0.00085 -0.00089
Cu1 0.00055 -0.00060 -0.00012
Cu2 0.00048 0.00004 0.00002
Cu3 -0.00011 -0.00049 0.00013
Cu4 -0.00030 0.00107 -0.00010
Cu5 -0.00002 0.00017 -0.00019
Cu6 0.00035 -0.00012 -0.00047
Br1 0.00210 -0.00104 -0.00259
Br2 -0.00059 0.00424 0.00235
Br3 0.00095 -0.00296 0.00273
Br4 -0.05016 -0.00368 -0.00201
Br5 0.00067 -0.00083 -0.00229
Br6 -0.00004 -0.00559 -0.00179
Br7 0.00057 0.00012 0.00297
Br8 0.00397 0.00485 -0.00222
Br9 -0.00014 -0.00084 -0.00120
Br10 0.00010 -0.00150 -0.00051
Br11 -0.00053 0.00037 0.00156
Br12 0.00074 -0.00077 -0.00220
Br13 0.00010 -0.00152 0.00127
Br14 0.00363 0.00047 0.00011
Br15 0.00366 0.00054 -0.00494
Br16 0.00304 0.00486 0.00168
Br17 0.00303 -0.00225 0.00392
Br18 0.00065 0.00143 -0.00047
Br19 -0.00036 0.00140 -0.00071
Br20 -0.00002 -0.00172 -0.00103
Br21 -0.00052 -0.00158 0.00194
Br22 -0.00203 0.00139 -0.00265
Br23 0.00121 0.00015 -0.00068
Br24 0.01027 -0.00099 0.00047
Br25 -0.00059 0.00034 0.00203
Br26 0.00070 0.00103 -0.00212
Br27 -0.00071 0.00032 0.00238
Br28 -0.00048 0.00006 -0.00025
Br29 -0.00169 -0.00268 -0.00309
Br30 -0.00141 0.00264 0.00224
Br31 -0.00198 -0.00282 0.00233
Br32 0.00029 0.00135 -0.00096
Br33 0.00018 -0.00001 -0.00097
Br34 -0.00058 -0.00339 -0.00049
Br35 -0.00145 0.00139 0.00593
Br36 0.00175 0.00118 -0.00169
Br37 0.00043 0.00238 -0.00199
Br38 -0.00020 0.00060 0.00142
Br39 0.00038 0.00026 0.00087
Br40 -0.00038 -0.00087 -0.00103
Br41 -0.00008 -0.00104 0.00096
Br42 0.00000 0.00040 0.00204
Pb1 -0.00006 0.00134 0.00080
Pb2 0.02753 0.00110 0.00191
Pb3 -0.00040 0.00108 -0.00009
Pb4 -0.00004 -0.00094 0.00040
Pb5 -0.00017 -0.00070 -0.00111
Pb6 -0.00001 0.00030 0.00028

Br4 moved by -0.01500 0.00002 -0.00008
B1 0.00046 -0.00044 -0.00063
B2 -0.00119 -0.00044 -0.00017
B3 -0.00139 0.00103 0.00030
B4 0.00014 -0.00085 -0.00059
B5 -0.00281 0.00067 -0.00089
B6 0.00121 0.00092 -0.00089
Cu1 0.00054 -0.00059 -0.00011
Cu2 0.00047 0.00005 0.00003
Cu3 -0.00011 -0.00050 0.00015
Cu4 -0.00030 0.00106 -0.00010
Cu5 -0.00001 0.00015 -0.00019
Cu6 0.00034 -0.00012 -0.00047
Br1 -0.00397 -0.00239 -0.00424
Br2 -0.00011 0.00418 0.00201
Br3 0.00097 -0.00297 0.00274
Br4 0.04965 0.00118 0.00297
Br5 0.00068 -0.00083 -0.00229
Br6 -0.00004 -0.00559 -0.00178
Br7 0.00055 0.00012 0.00295
Br8 0.00397 0.00486 -0.00222
Br9 -0.00015 -0.00084 -0.00119
Br10 0.00006 -0.00149 -0.00047
Br11 -0.00054 0.00035 0.00155
Br12 0.00075 -0.00078 -0.00221
Br13 0.00010 -0.00152 0.00126
Br14 -0.00298 0.00055 0.00010
Br15 -0.00117 -0.00261 -0.00420
Br16 -0.00157 0.00632 -0.00015
Br17 0.00287 -0.00219 0.00375
Br18 0.00059 0.00134 -0.00057
Br19 -0.00034 0.00141 -0.00070
Br20 -0.00004 -0.00171 -0.00103
Br21 -0.00069 -0.00161 0.00203
Br22 -0.00204 0.00140 -0.00266
Br23 -0.00037 0.00023 -0.00076
Br24 -0.01116 -0.00068 0.00000
Br25 -0.00059 0.00034 0.00202
Br26 0.00071 0.00103 -0.00213
Br27 -0.00072 0.00033 0.00238
Br28 0.00049 0.00077 -0.00012
Br29 -0.00169 -0.00268 -0.00310
Br30 -0.00140 0.00260 0.00221
Br31 -0.00196 -0.00290 0.00268
Br32 0.00023 0.00135 -0.00091
Br33 0.00019 -0.00001 -0.00097
Br34 -0.00060 -0.00339 -0.00048
Br35 -0.00144 0.00139 0.00593
Br36 0.00175 0.00118 -0.00171
Br37 0.00049 0.00235 -0.00198
Br38 -0.00012 0.00062 0.00140
Br39 0.00037 0.00028 0.00086
Br40 -0.00037 -0.00087 -0.00102
Br41 -0.00008 -0.00105 0.00096
Br42 -0.00001 0.00042 0.00206
Pb1 -0.00007 0.00133 0.00079
Pb2 -0.02734 -0.00034 0.00020
Pb3 0.00025 0.00090 -0.00009
Pb4 0.00007 -0.00100 0.00060
Pb5 -0.00044 -0.00056 -0.00109
Pb6 -0.00006 0.00021 0.00020

Br4 moved by -0.00058 0.01499 -0.00008
B1 0.00041 -0.00034 -0.00068
B2 -0.00074 0.00004 -0.00356
B3 -0.00119 0.00086 -0.00030
B4 -0.00031 0.00294 0.00301
B5 -0.00277 0.00053 -0.00110
B6 0.00147 0.00049 -0.00070
Cu1 0.00060 -0.00071 -0.00019
Cu2 0.00055 -0.00007 -0.00010
Cu3 -0.00008 -0.00046 -0.00001
Cu4 -0.00030 0.00123 -0.00017
Cu5 -0.00003 0.00027 -0.00019
Cu6 0.00036 -0.00014 -0.00049
Br1 0.00014 0.00386 0.00048
Br2 -0.00065 0.00508 0.00298
Br3 0.00081 -0.00278 0.00252
Br4 -0.00061 -0.02971 -0.02257
Br5 0.00063 -0.00085 -0.00222
Br6 -0.00002 -0.00547 -0.00171
Br7 0.00057 0.00010 0.00303
Br8 0.00396 0.00485 -0.00220
Br9 -0.00014 -0.00079 -0.00125
Br10 0.00010 -0.00137 -0.00087
Br11 -0.00057 0.00041 0.00160
Br12 0.00073 -0.00072 -0.00216
Br13 0.00010 -0.00153 0.00129
Br14 0.00019 -0.00019 -0.00581
Br15 0.00300 0.00326 -0.00875
Br16 0.00027 0.00392 -0.00075
Br17 0.00311 -0.00263 0.00423
Br18 0.00063 0.00152 -0.00048
Br19 -0.00034 0.00135 -0.00071
Br20 -0.00002 -0.00175 -0.00105
Br21 -0.00075 -0.00152 0.00226
Br22 -0.00200 0.00135 -0.00262
Br23 0.00038 -0.00056 -0.00119
Br24 -0.00091 -0.00192 0.00519
Br25 -0.00060 0.00031 0.00206
Br26 0.00068 0.00098 -0.00202
Br27 -0.00072 0.00026 0.00239
Br28 0.00007 0.00078 -0.00033
Br29 -0.00171 -0.00267 -0.00324
Br30 -0.00148 0.00283 0.00230
Br31 -0.00190 -0.00322 0.00189
Br32 0.00029 0.00150 -0.00128
Br33 0.00019 0.00003 -0.00097
Br34 -0.00059 -0.00325 -0.00036
Br35 -0.00150 0.00142 0.00603
Br36 0.00161 0.00106 -0.00148
Br37 0.00046 0.00252 -0.00170
Br38 -0.00016 0.00114 0.00140
Br39 0.00036 0.00023 0.00090
Br40 -0.00035 -0.00087 -0.00106
Br41 -0.00011 -0.00101 0.00098
Br42 -0.00001 0.00103 0.00187
Pb1 -0.00005 0.00084 0.00092
Pb2 -0.00059 0.01754 0.02512
Pb3 -0.00006 0.00415 0.00149
Pb4 0.00003 -0.00187 0.00062
Pb5 -0.00031 -0.00171 -0.00171
Pb6 -0.00008 -0.00060 0.00138

Br4 moved by 0.00058 -0.01499 0.00008
B1 0.00050 -0.00053 -0.00060
B2 -0.00072 0.00010 0.00245
B3 -0.00171 0.00118 0.00088
B4 0.00105 -0.00442 -0.00320
B5 -0.00286 0.00081 -0.00068
B6 0.00098 0.00128 -0.00109
Cu1 0.00050 -0.00048 -0.00004
Cu2 0.00040 0.00015 0.00015
Cu3 -0.00014 -0.00052 0.00029
Cu4 -0.00029 0.00090 -0.00003
Cu5 0.00000 0.00004 -0.00018
Cu6 0.00033 -0.00010 -0.00045
Br1 -0.00204 -0.00736 -0.00740
Br2 -0.00004 0.00331 0.00135
Br3 0.00111 -0.00315 0.00295
Br4 0.00018 0.02855 0.02540
Br5 0.00074 -0.00081 -0.00236
Br6 -0.00005 -0.00572 -0.00184
Br7 0.00055 0.00016 0.00289
Br8 0.00398 0.00486 -0.00223
Br9 -0.00014 -0.00089 -0.00115
Br10 0.00006 -0.00161 -0.00008
Br11 -0.00051 0.00031 0.00151
Br12 0.00077 -0.00083 -0.00225
Br13 0.00009 -0.00153 0.00124
Br14 0.00047 0.00128 0.00603
Br15 -0.00046 -0.00525 -0.00043
Br16 0.00119 0.00724 0.00241
Br17 0.00280 -0.00181 0.00342
Br18 0.00061 0.00125 -0.00054
Br19 -0.00035 0.00146 -0.00070
Br20 -0.00003 -0.00168 -0.00101
Br21 -0.00046 -0.00167 0.00172
Br22 -0.00207 0.00145 -0.00268
Br23 0.00045 0.00096 -0.00025
Br24 0.00001 0.00032 -0.00490
Br25 -0.00060 0.00037 0.00199
Br26 0.00074 0.00109 -0.00225
Br27 -0.00072 0.00038 0.00237
Br28 -0.00005 -0.00006 -0.00005
Br29 -0.00166 -0.00270 -0.00295
Br30 -0.00134 0.00240 0.00215
Br31 -0.00204 -0.00248 0.00310
Br32 0.00023 0.00119 -0.00057
Br33 0.00020 -0.00004 -0.00098
Br34 -0.00060 -0.00352 -0.00061
Br35 -0.00139 0.00137 0.00584
Br36 0.00190 0.00130 -0.00191
Br37 0.00045 0.00221 -0.00228
Br38 -0.00016 0.00006 0.00143
Br39 0.00037 0.00031 0.00083
Br40 -0.00038 -0.00085 -0.00099
Br41 -0.00006 -0.00109 0.00093
Br42 0.00001 -0.00022 0.00223
Pb1 -0.00008 0.00185 0.00067
Pb2 0.00069 -0.01815 -0.02470
Pb3 -0.00008 -0.00225 -0.00170
Pb4 0.00000 -0.00003 0.00033
Pb5 -0.00031 0.00049 -0.00047
Pb6 0.00001 0.00113 -0.00096

Br4 moved by -0.00024 -0.00369 0.01454
B1 0.00002 -0.00025 -0.00156
B2 -0.00046 -0.00094 -0.00227
B3 -0.00093 0.00053 -0.00116
B4 0.00136 0.00202 -0.00091
B5 -0.00262 0.00056 -0.00139
B6 0.00139 0.00138 -0.00002
Cu1 0.00060 -0.00061 -0.00029
Cu2 0.00058 -0.00010 -0.00016
Cu3 0.00000 -0.00061 -0.00016
Cu4 -0.00018 0.00108 -0.00045
Cu5 0.00003 0.00041 -0.00051
Cu6 0.00036 0.00012 -0.00069
Br1 -0.00064 -0.00060 -0.00247
Br2 -0.00066 0.00513 0.00270
Br3 0.00089 -0.00299 0.00252
Br4 -0.00093 -0.01767 -0.05960
Br5 0.00061 -0.00079 -0.00222
Br6 -0.00001 -0.00542 -0.00171
Br7 0.00070 0.00018 0.00368
Br8 0.00387 0.00474 -0.00211
Br9 -0.00015 -0.00089 -0.00120
Br10 0.00010 -0.00236 -0.00113
Br11 -0.00059 0.00038 0.00166
Br12 0.00074 -0.00073 -0.00215
Br13 0.00007 -0.00148 0.00133
Br14 0.00038 -0.00378 0.00483
Br15 0.00031 -0.00438 -0.00327
Br16 0.00170 0.00257 0.00573
Br17 0.00281 -0.00223 0.00364
Br18 0.00061 0.00102 -0.00154
Br19 -0.00046 0.00134 -0.00061
Br20 -0.00001 -0.00177 -0.00094
Br21 -0.00092 -0.00140 0.00274
Br22 -0.00176 0.00108 -0.00229
Br23 0.00042 -0.00005 0.00010
Br24 -0.00061 -0.00160 0.00586
Br25 -0.00065 0.00038 0.00219
Br26 0.00064 0.00105 -0.00194
Br27 -0.00073 0.00028 0.00249
Br28 -0.00018 0.00336 -0.00054
Br29 -0.00182 -0.00283 -0.00364
Br30 -0.00138 0.00242 0.00194
Br31 -0.00236 -0.00373 0.00311
Br32 0.00028 0.00137 -0.00184
Br33 0.00021 -0.00003 -0.00095
Br34 -0.00054 -0.00296 -0.00016
Br35 -0.00157 0.00143 0.00629
Br36 0.00148 0.00095 -0.00132
Br37 0.00044 0.00258 -0.00167
Br38 -0.00017 0.00143 0.00079
Br39 0.00036 0.00013 0.00103
Br40 -0.00036 -0.00095 -0.00090
Br41 -0.00012 -0.00110 0.00106
Br42 -0.00001 0.00064 0.00171
Pb1 -0.00006 0.00159 0.00083
Pb2 0.00039 0.02236 0.04524
Pb3 -0.00010 0.00361 -0.00154
Pb4 0.00000 -0.00192 0.00267
Pb5 -0.00025 -0.00250 -0.00165
Pb6 -0.00007 0.00059 0.00286

Br4 moved by 0.00024 0.00369 -0.01454
B1 0.00090 -0.00061 0.00030
B2 -0.00100 0.00109 0.00111
B3 -0.00197 0.00152 0.00175
B4 -0.00063 -0.00354 0.00072
B5 -0.00302 0.00078 -0.00039
B6 0.00106 0.00039 -0.00177
Cu1 0.00049 -0.00059 0.00006
Cu2 0.00037 0.00018 0.00022
Cu3 -0.00022 -0.00037 0.00043
Cu4 -0.00041 0.00106 0.00026
Cu5 -0.00006 -0.00010 0.00014
Cu6 0.00033 -0.00036 -0.00025
Br1 -0.00123 -0.00269 -0.00432
Br2 -0.00004 0.00327 0.00165
Br3 0.00103 -0.00295 0.00295
Br4 0.00050 0.01522 0.06195
Br5 0.00075 -0.00087 -0.00237
Br6 -0.00006 -0.00577 -0.00185
Br7 0.00042 0.00007 0.00223
Br8 0.00408 0.00498 -0.00233
Br9 -0.00014 -0.00079 -0.00119
Br10 0.00007 -0.00061 0.00017
Br11 -0.00048 0.00033 0.00146
Br12 0.00075 -0.00082 -0.00226
Br13 0.00012 -0.00157 0.00121
Br14 0.00028 0.00482 -0.00457
Br15 0.00220 0.00227 -0.00582
Br16 -0.00029 0.00868 -0.00429
Br17 0.00311 -0.00222 0.00403
Br18 0.00063 0.00176 0.00051
Br19 -0.00024 0.00148 -0.00080
Br20 -0.00004 -0.00167 -0.00111
Br21 -0.00029 -0.00180 0.00123
Br22 -0.00232 0.00172 -0.00301
Br23 0.00041 0.00044 -0.00155
Br24 -0.00028 -0.00002 -0.00552
Br25 -0.00054 0.00030 0.00186
Br26 0.00078 0.00101 -0.00233
Br27 -0.00070 0.00037 0.00227
Br28 0.00020 -0.00260 0.00018
Br29 -0.00155 -0.00253 -0.00255
Br30 -0.00143 0.00282 0.00251
Br31 -0.00158 -0.00197 0.00189
Br32 0.00025 0.00133 -0.00001
Br33 0.00016 0.00003 -0.00100
Br34 -0.00065 -0.00383 -0.00081
Br35 -0.00133 0.00135 0.00557
Br36 0.00203 0.00142 -0.00207
Br37 0.00048 0.00214 -0.00230
Br38 -0.00015 -0.00022 0.00204
Br39 0.00039 0.00041 0.00070
Br40 -0.00038 -0.00078 -0.00116
Br41 -0.00005 -0.00098 0.00085
Br42 0.00000 0.00019 0.00240
Pb1 -0.00007 0.00110 0.00077
Pb2 -0.00024 -0.02179 -0.04447
Pb3 -0.00005 -0.00169 0.00138
Pb4 0.00003 -0.00001 -0.00173
Pb5 -0.00037 0.00129 -0.00053
Pb6 0.00000 -0.00009 -0.00245

Br5 moved by 0.01500 -0.00002 0.00008
B1 0.00045 -0.00036 -0.00056
B2 -0.00027 -0.00048 0.00004
B3 -0.00143 0.00121 0.00042
B4 0.00044 -0.00048 -0.00007
B5 -0.00290 0.00064 -0.00080
B6 0.00113 0.00095 -0.00103
Cu1 0.00048 -0.00103 0.00005
Cu2 0.02566 -0.01836 -0.02529
Cu3 0.00463 0.00062 -0.00071
Cu4 0.00049 0.00047 -0.00046
Cu5 0.00000 0.00026 -0.00020
Cu6 0.00033 0.00011 -0.00054
Br1 -0.00105 -0.00155 -0.00382
Br2 -0.00021 0.00407 0.00307
Br3 0.00096 -0.00313 0.00282
Br4 -0.00025 -0.00087 0.00133
Br5 -0.04025 0.02233 0.02875
Br6 -0.00002 -0.00558 -0.00179
Br7 0.00055 0.00011 0.00292
Br8 0.00399 0.00494 -0.00227
Br9 -0.00014 -0.00084 -0.00124
Br10 0.00008 -0.00146 -0.00057
Br11 -0.00106 0.00251 0.00366
Br12 0.00462 -0.00713 0.00025
Br13 0.00638 0.00312 -0.00811
Br14 0.00033 0.00053 -0.00004
Br15 0.00125 -0.00112 -0.00456
Br16 0.00074 0.00549 0.00075
Br17 0.00217 -0.00254 0.00263
Br18 0.00062 0.00138 -0.00051
Br19 -0.00044 0.00157 -0.00074
Br20 -0.00002 -0.00175 -0.00104
Br21 -0.00058 -0.00165 0.00187
Br22 -0.00202 0.00138 -0.00266
Br23 0.00042 0.00016 -0.00079
Br24 -0.00044 -0.00084 0.00008
Br25 -0.00201 0.00054 0.00166
Br26 0.00340 -0.00391 -0.00160
Br27 -0.00083 0.00043 0.00244
Br28 0.00001 0.00035 -0.00023
Br29 -0.00164 -0.00268 -0.00298
Br30 -0.00142 0.00264 0.00224
Br31 -0.00202 -0.00297 0.00255
Br32 0.00026 0.00138 -0.00101
Br33 0.00014 0.00011 -0.00097
Br34 -0.00063 -0.00356 -0.00056
Br35 -0.00142 0.00139 0.00587
Br36 0.00176 0.00117 -0.00172
Br37 0.00046 0.00235 -0.00206
Br38 -0.00016 0.00064 0.00139
Br39 0.00039 0.00016 0.00088
Br40 -0.00039 -0.00089 -0.00102
Br41 -0.00008 -0.00115 0.00104
Br42 -0.00001 0.00051 0.00199
Pb1 -0.00006 0.00127 0.00092
Pb2 0.00008 -0.00001 0.00027
Pb3 -0.00008 0.00100 0.00007
Pb4 0.00002 -0.00097 0.00046
Pb5 -0.00031 -0.00061 -0.00094
Pb6 -0.00004 0.00013 0.00048

Br5 moved by -0.01500 0.00002 -0.00008
B1 0.00046 -0.00050 -0.00071
B2 -0.00117 0.00061 -0.00119
B3 -0.00146 0.00083 0.00015
B4 0.00031 -0.00099 -0.00009
B5 -0.00272 0.00071 -0.00098
B6 0.00132 0.00082 -0.00075
Cu1 0.00062 -0.00018 -0.00028
Cu2 -0.02345 0.01747 0.02402
Cu3 -0.00485 -0.00188 0.00119
Cu4 -0.00108 0.00166 0.00028
Cu5 -0.00003 0.00004 -0.00017
Cu6 0.00036 -0.00035 -0.00040
Br1 -0.00082 -0.00175 -0.00298
Br2 -0.00050 0.00434 0.00129
Br3 0.00096 -0.00280 0.00264
Br4 -0.00025 -0.00076 0.00150
Br5 0.04045 -0.02265 -0.03189
Br6 -0.00006 -0.00561 -0.00177
Br7 0.00057 0.00014 0.00300
Br8 0.00395 0.00478 -0.00216
Br9 -0.00014 -0.00084 -0.00115
Br10 0.00008 -0.00152 -0.00039
Br11 -0.00001 -0.00185 -0.00061
Br12 -0.00317 0.00541 -0.00464
Br13 -0.00632 -0.00611 0.01043
Br14 0.00032 0.00059 0.00016
Br15 0.00126 -0.00105 -0.00454
Br16 0.00073 0.00567 0.00088
Br17 0.00376 -0.00193 0.00499
Br18 0.00062 0.00139 -0.00052
Br19 -0.00025 0.00125 -0.00067
Br20 -0.00004 -0.00168 -0.00101
Br21 -0.00063 -0.00154 0.00211
Br22 -0.00205 0.00142 -0.00264
Br23 0.00042 0.00023 -0.00065
Br24 -0.00045 -0.00078 0.00026
Br25 0.00082 0.00017 0.00236
Br26 -0.00191 0.00605 -0.00270
Br27 -0.00061 0.00023 0.00232
Br28 0.00000 0.00041 -0.00014
Br29 -0.00174 -0.00268 -0.00322
Br30 -0.00140 0.00259 0.00221
Br31 -0.00191 -0.00273 0.00244
Br32 0.00026 0.00132 -0.00085
Br33 0.00023 -0.00012 -0.00097
Br34 -0.00055 -0.00323 -0.00041
Br35 -0.00147 0.00140 0.00600
Br36 0.00175 0.00119 -0.00167
Br37 0.00046 0.00238 -0.00192
Br38 -0.00016 0.00058 0.00144
Br39 0.00035 0.00039 0.00085
Br40 -0.00035 -0.00084 -0.00104
Br41 -0.00009 -0.00094 0.00087
Br42 0.00000 0.00030 0.00211
Pb1 -0.00007 0.00141 0.00067
Pb2 0.00009 -0.00021 -0.00003
Pb3 -0.00007 0.00094 -0.00026
Pb4 0.00001 -0.00095 0.00051
Pb5 -0.00031 -0.00063 -0.00125
Pb6 -0.00003 0.00039 -0.00004

Br5 moved by -0.00058 0.01499 -0.00008
B1 0.00089 -0.00079 -0.00013
B2 -0.00123 0.00135 -0.00046
B3 -0.00162 0.00045 0.00015
B4 0.00045 -0.00094 -0.00035
B5 -0.00258 0.00123 -0.00086
B6 0.00153 0.00042 -0.00064
Cu1 0.00086 -0.00156 -0.00102
Cu2 -0.01741 0.01807 0.01372
Cu3 0.00024 0.04428 -0.02900
Cu4 -0.00088 0.00147 0.00059
Cu5 0.00012 -0.00078 -0.00019
Cu6 0.00060 -0.00147 -0.00041
Br1 -0.00086 -0.00183 -0.00356
Br2 -0.00066 0.00377 0.00096
Br3 0.00084 -0.00282 0.00267
Br4 -0.00025 -0.00084 0.00145
Br5 0.02403 -0.09102 0.01376
Br6 -0.00013 -0.00590 -0.00180
Br7 0.00044 0.00014 0.00264
Br8 0.00384 0.00465 -0.00229
Br9 -0.00014 -0.00090 -0.00130
Br10 0.00008 -0.00151 -0.00062
Br11 0.00106 0.00228 0.00500
Br12 -0.00426 0.01578 -0.00297
Br13 0.00459 -0.00786 -0.00550
Br14 0.00033 0.00051 0.00001
Br15 0.00118 -0.00103 -0.00435
Br16 0.00077 0.00576 0.00084
Br17 0.00295 -0.00053 0.00725
Br18 0.00062 0.00142 -0.00052
Br19 -0.00026 0.00126 -0.00065
Br20 -0.00007 -0.00162 -0.00105
Br21 -0.00062 -0.00148 0.00216
Br22 -0.00228 0.00178 -0.00294
Br23 0.00042 0.00022 -0.00078
Br24 -0.00045 -0.00075 0.00018
Br25 -0.00053 -0.00108 0.00198
Br26 -0.00529 0.01557 -0.00068
Br27 -0.00067 0.00061 0.00237
Br28 0.00000 0.00044 -0.00014
Br29 -0.00175 -0.00263 -0.00324
Br30 -0.00148 0.00281 0.00224
Br31 -0.00200 -0.00289 0.00254
Br32 0.00025 0.00130 -0.00108
Br33 0.00014 0.00029 -0.00091
Br34 -0.00049 -0.00298 -0.00042
Br35 -0.00145 0.00132 0.00588
Br36 0.00182 0.00130 -0.00172
Br37 0.00046 0.00237 -0.00193
Br38 -0.00016 0.00059 0.00141
Br39 0.00020 0.00115 0.00072
Br40 -0.00056 -0.00030 -0.00087
Br41 -0.00020 -0.00032 0.00097
Br42 0.00000 0.00043 0.00194
Pb1 -0.00007 0.00139 0.00098
Pb2 0.00009 -0.00009 0.00003
Pb3 -0.00008 0.00090 0.00010
Pb4 0.00002 -0.00104 0.00056
Pb5 -0.00031 -0.00064 -0.00122
Pb6 -0.00003 0.00031 0.00052

Br5 moved by 0.00058 -0.01499 0.00008
B1 0.00004 -0.00007 -0.00112
B2 -0.00023 -0.00120 -0.00070
B3 -0.00129 0.00159 0.00044
B4 0.00031 -0.00054 0.00017
B5 -0.00306 0.00012 -0.00090
B6 0.00092 0.00134 -0.00116
Cu1 0.00025 0.00034 0.00079
Cu2 0.01908 -0.01830 -0.01434
Cu3 -0.00049 -0.04256 0.02697
Cu4 0.00029 0.00066 -0.00079
Cu5 -0.00015 0.00107 -0.00019
Cu6 0.00009 0.00122 -0.00053
Br1 -0.00100 -0.00147 -0.00323
Br2 -0.00004 0.00465 0.00340
Br3 0.00108 -0.00311 0.00280
Br4 -0.00025 -0.00080 0.00140
Br5 -0.02332 0.08701 -0.01545
Br6 0.00006 -0.00530 -0.00177
Br7 0.00068 0.00011 0.00326
Br8 0.00410 0.00507 -0.00217
Br9 -0.00014 -0.00079 -0.00111
Br10 0.00008 -0.00148 -0.00035
Br11 -0.00212 -0.00159 -0.00197
Br12 0.00589 -0.01769 -0.00144
Br13 -0.00443 0.00468 0.00815
Br14 0.00032 0.00061 0.00012
Br15 0.00132 -0.00113 -0.00474
Br16 0.00069 0.00541 0.00081
Br17 0.00297 -0.00390 0.00052
Br18 0.00062 0.00135 -0.00050
Br19 -0.00044 0.00155 -0.00075
Br20 0.00001 -0.00181 -0.00101
Br21 -0.00059 -0.00171 0.00180
Br22 -0.00180 0.00103 -0.00239
Br23 0.00042 0.00016 -0.00067
Br24 -0.00044 -0.00088 0.00015
Br25 -0.00065 0.00182 0.00199
Br26 0.00654 -0.01313 -0.00354
Br27 -0.00076 0.00004 0.00239
Br28 0.00001 0.00033 -0.00023
Br29 -0.00162 -0.00272 -0.00294
Br30 -0.00134 0.00243 0.00221
Br31 -0.00194 -0.00282 0.00247
Br32 0.00027 0.00140 -0.00077
Br33 0.00022 -0.00028 -0.00103
Br34 -0.00069 -0.00381 -0.00055
Br35 -0.00144 0.00147 0.00596
Br36 0.00169 0.00107 -0.00168
Br37 0.00046 0.00236 -0.00206
Br38 -0.00016 0.00063 0.00142
Br39 0.00055 -0.00059 0.00100
Br40 -0.00019 -0.00141 -0.00119
Br41 0.00004 -0.00177 0.00095
Br42 0.00000 0.00039 0.00216
Pb1 -0.00006 0.00129 0.00062
Pb2 0.00008 -0.00013 0.00021
Pb3 -0.00007 0.00104 -0.00028
Pb4 0.00001 -0.00089 0.00042
Pb5 -0.00031 -0.00060 -0.00097
Pb6 -0.00004 0.00021 -0.00008

Br5 moved by -0.00024 -0.00369 0.01454
B1 0.00026 -0.00030 -0.00092
B2 -0.00081 -0.00064 -0.00154
B3 -0.00144 0.00090 0.00018
B4 0.00029 -0.00091 -0.00002
B5 -0.00274 0.00051 -0.00121
B6 0.00111 0.00113 -0.00095
Cu1 0.00005 -0.00017 0.00126
Cu2 -0.01789 0.01145 0.02671
Cu3 -0.00157 -0.04006 0.03529
Cu4 -0.00046 0.00087 0.00049
Cu5 -0.00005 0.00034 -0.00014
Cu6 0.00024 0.00031 -0.00040
Br1 -0.00080 -0.00149 -0.00294
Br2 0.00034 0.00430 0.00443
Br3 0.00106 -0.00282 0.00262
Br4 -0.00025 -0.00074 0.00152
Br5 0.02517 0.03420 -0.08681
Br6 -0.00003 -0.00547 -0.00172
Br7 0.00062 0.00013 0.00314
Br8 0.00396 0.00481 -0.00221
Br9 -0.00014 -0.00082 -0.00107
Br10 0.00008 -0.00155 -0.00028
Br11 0.00066 0.00303 0.00317
Br12 0.00239 -0.00358 -0.00630
Br13 -0.01041 -0.00661 0.02467
Br14 0.00032 0.00061 0.00020
Br15 0.00128 -0.00106 -0.00461
Br16 0.00072 0.00558 0.00085
Br17 0.00275 0.00016 0.00737
Br18 0.00062 0.00138 -0.00048
Br19 -0.00037 0.00144 -0.00069
Br20 -0.00001 -0.00175 -0.00101
Br21 -0.00062 -0.00156 0.00207
Br22 -0.00193 0.00124 -0.00251
Br23 0.00042 0.00021 -0.00061
Br24 -0.00045 -0.00081 0.00028
Br25 -0.00082 0.00055 0.00086
Br26 0.00364 -0.00251 -0.00583
Br27 -0.00062 0.00020 0.00224
Br28 0.00000 0.00039 -0.00011
Br29 -0.00168 -0.00270 -0.00310
Br30 -0.00135 0.00247 0.00220
Br31 -0.00191 -0.00273 0.00244
Br32 0.00027 0.00136 -0.00073
Br33 0.00025 -0.00025 -0.00101
Br34 -0.00058 -0.00332 -0.00045
Br35 -0.00150 0.00143 0.00613
Br36 0.00174 0.00119 -0.00170
Br37 0.00046 0.00239 -0.00191
Br38 -0.00016 0.00058 0.00149
Br39 0.00045 -0.00008 0.00097
Br40 -0.00026 -0.00108 -0.00114
Br41 0.00010 -0.00141 0.00073
Br42 0.00000 0.00029 0.00221
Pb1 -0.00007 0.00142 0.00048
Pb2 0.00009 -0.00021 -0.00005
Pb3 -0.00007 0.00097 -0.00036
Pb4 0.00001 -0.00090 0.00037
Pb5 -0.00031 -0.00064 -0.00127
Pb6 -0.00003 0.00036 -0.00029

Br5 moved by 0.00024 0.00369 -0.01454
B1 0.00065 -0.00056 -0.00036
B2 -0.00064 0.00075 0.00037
B3 -0.00146 0.00114 0.00040
B4 0.00046 -0.00056 -0.00015
B5 -0.00289 0.00083 -0.00058
B6 0.00133 0.00065 -0.00084
Cu1 0.00104 -0.00102 -0.00147
Cu2 0.01946 -0.01192 -0.02696
Cu3 0.00145 0.04172 -0.03659
Cu4 -0.00013 0.00126 -0.00069
Cu5 0.00001 -0.00002 -0.00024
Cu6 0.00044 -0.00054 -0.00054
Br1 -0.00107 -0.00180 -0.00384
Br2 -0.00101 0.00411 0.00003
Br3 0.00087 -0.00312 0.00285
Br4 -0.00025 -0.00089 0.00133
Br5 -0.02484 -0.03819 0.08454
Br6 -0.00005 -0.00571 -0.00184
Br7 0.00050 0.00012 0.00278
Br8 0.00398 0.00491 -0.00223
Br9 -0.00014 -0.00087 -0.00133
Br10 0.00008 -0.00144 -0.00068
Br11 -0.00170 -0.00237 -0.00010
Br12 -0.00095 0.00216 0.00184
Br13 0.01092 0.00371 -0.02270
Br14 0.00033 0.00052 -0.00007
Br15 0.00123 -0.00110 -0.00449
Br16 0.00074 0.00559 0.00079
Br17 0.00316 -0.00453 0.00039
Br18 0.00062 0.00139 -0.00054
Br19 -0.00033 0.00135 -0.00072
Br20 -0.00005 -0.00169 -0.00105
Br21 -0.00059 -0.00163 0.00190
Br22 -0.00214 0.00156 -0.00280
Br23 0.00042 0.00017 -0.00083
Br24 -0.00044 -0.00082 0.00006
Br25 -0.00036 0.00020 0.00317
Br26 -0.00222 0.00448 0.00161
Br27 -0.00082 0.00045 0.00252
Br28 0.00001 0.00039 -0.00025
Br29 -0.00169 -0.00266 -0.00309
Br30 -0.00146 0.00277 0.00225
Br31 -0.00203 -0.00298 0.00256
Br32 0.00026 0.00134 -0.00112
Br33 0.00012 0.00023 -0.00094
Br34 -0.00060 -0.00346 -0.00052
Br35 -0.00139 0.00136 0.00574
Br36 0.00176 0.00118 -0.00170
Br37 0.00046 0.00234 -0.00207
Br38 -0.00016 0.00063 0.00134
Br39 0.00031 0.00062 0.00076
Br40 -0.00049 -0.00065 -0.00091
Br41 -0.00026 -0.00069 0.00118
Br42 -0.00001 0.00053 0.00190
Pb1 -0.00006 0.00126 0.00111
Pb2 0.00008 0.00000 0.00028
Pb3 -0.00008 0.00097 0.00018
Pb4 0.00002 -0.00102 0.00058
Pb5 -0.00031 -0.00061 -0.00092
Pb6 -0.00004 0.00017 0.00070

Br6 moved by 0.01500 -0.00002 0.00008
B1 0.00041 -0.00093 -0.00051
B2 -0.00075 0.00010 -0.00061
B3 -0.00177 0.00003 -0.00013
B4 0.00039 -0.00077 -0.00014
B5 0.02794 0.03384 0.01436
B6 0.00124 0.00087 -0.00087
Cu1 0.00052 -0.00072 -0.00001
Cu2 0.00045 0.00032 0.00012
Cu3 -0.00017 -0.00018 -0.00006
Cu4 -0.00015 0.00091 -0.00025
Cu5 0.00002 -0.00003 -0.00020
Cu6 0.00036 -0.00028 -0.00043
Br1 -0.00093 -0.00165 -0.00337
Br2 -0.00034 0.00419 0.00219
Br3 0.00095 -0.00295 0.00274
Br4 -0.00025 -0.00080 0.00146
Br5 0.00070 -0.00093 -0.00231
Br6 -0.02731 -0.05469 -0.01156
Br7 0.00058 0.00014 0.00293
Br8 0.00564 0.02339 -0.00448
Br9 0.00139 -0.00123 -0.00052
Br10 0.00011 -0.00152 -0.00048
Br11 -0.00046 0.00042 0.00137
Br12 0.00074 -0.00082 -0.00223
Br13 0.00022 -0.00161 0.00136
Br14 0.00033 0.00060 0.00007
Br15 0.00124 -0.00107 -0.00450
Br16 0.00073 0.00561 0.00084
Br17 0.00297 -0.00225 0.00385
Br18 0.00063 0.00137 -0.00051
Br19 -0.00038 0.00151 -0.00066
Br20 -0.00003 -0.00153 -0.00099
Br21 -0.00062 -0.00145 0.00228
Br22 -0.00152 0.00228 -0.00259
Br23 0.00042 0.00025 -0.00071
Br24 -0.00045 -0.00073 0.00022
Br25 -0.00077 0.00050 0.00273
Br26 0.00075 0.00094 -0.00211
Br27 -0.00072 0.00039 0.00239
Br28 -0.00001 0.00033 -0.00006
Br29 -0.00169 -0.00268 -0.00309
Br30 -0.00141 0.00262 0.00223
Br31 -0.00198 -0.00286 0.00252
Br32 0.00027 0.00135 -0.00094
Br33 0.00018 0.00005 -0.00099
Br34 -0.00047 -0.00273 -0.00023
Br35 -0.00845 -0.00192 0.00134
Br36 0.00190 0.00148 -0.00181
Br37 0.00027 0.00236 -0.00182
Br38 -0.00011 0.00042 0.00130
Br39 0.00036 0.00036 0.00085
Br40 -0.00039 -0.00078 -0.00103
Br41 -0.00007 -0.00100 0.00093
Br42 0.00005 0.00041 0.00197
Pb1 -0.00022 0.00153 0.00093
Pb2 0.00009 -0.00015 0.00003
Pb3 -0.00007 0.00082 -0.00004
Pb4 0.00000 -0.00085 0.00048
Pb5 -0.00029 -0.00051 -0.00145
Pb6 -0.00004 0.00022 0.00023

Br6 moved by -0.01500 0.00002 -0.00008
B1 0.00052 0.00005 -0.00075
B2 -0.00070 0.00004 -0.00056
B3 -0.00113 0.00199 0.00071
B4 0.00036 -0.00071 -0.00003
B5 -0.03286 -0.03180 -0.01583
B6 0.00121 0.00089 -0.00092
Cu1 0.00058 -0.00048 -0.00022
Cu2 0.00050 -0.00024 -0.00006
Cu3 -0.00005 -0.00080 0.00034
Cu4 -0.00043 0.00122 0.00005
Cu5 -0.00005 0.00034 -0.00017
Cu6 0.00032 0.00004 -0.00051
Br1 -0.00094 -0.00165 -0.00341
Br2 -0.00036 0.00421 0.00217
Br3 0.00097 -0.00298 0.00274
Br4 -0.00025 -0.00083 0.00139
Br5 0.00066 -0.00073 -0.00229
Br6 0.02636 0.04274 0.00757
Br7 0.00054 0.00010 0.00296
Br8 0.00248 -0.01380 0.00006
Br9 -0.00167 -0.00045 -0.00196
Br10 0.00006 -0.00147 -0.00048
Br11 -0.00060 0.00030 0.00174
Br12 0.00075 -0.00074 -0.00218
Br13 -0.00002 -0.00145 0.00118
Br14 0.00033 0.00053 0.00005
Br15 0.00126 -0.00109 -0.00457
Br16 0.00073 0.00556 0.00081
Br17 0.00294 -0.00220 0.00383
Br18 0.00061 0.00141 -0.00050
Br19 -0.00033 0.00131 -0.00075
Br20 -0.00003 -0.00190 -0.00107
Br21 -0.00059 -0.00174 0.00167
Br22 -0.00256 0.00055 -0.00273
Br23 0.00041 0.00013 -0.00075
Br24 -0.00044 -0.00089 0.00012
Br25 -0.00043 0.00018 0.00133
Br26 0.00066 0.00112 -0.00215
Br27 -0.00071 0.00026 0.00238
Br28 0.00002 0.00044 -0.00031
Br29 -0.00168 -0.00268 -0.00308
Br30 -0.00141 0.00262 0.00223
Br31 -0.00197 -0.00285 0.00249
Br32 0.00025 0.00135 -0.00091
Br33 0.00019 -0.00006 -0.00096
Br34 -0.00071 -0.00404 -0.00074
Br35 0.00552 0.00486 0.01065
Br36 0.00161 0.00090 -0.00160
Br37 0.00065 0.00238 -0.00215
Br38 -0.00021 0.00079 0.00155
Br39 0.00039 0.00019 0.00088
Br40 -0.00035 -0.00095 -0.00103
Br41 -0.00008 -0.00109 0.00098
Br42 -0.00006 0.00040 0.00213
Pb1 0.00009 0.00118 0.00067
Pb2 0.00008 -0.00007 0.00019
Pb3 -0.00008 0.00111 -0.00012
Pb4 0.00003 -0.00107 0.00046
Pb5 -0.00033 -0.00075 -0.00075
Pb6 -0.00003 0.00031 0.00019

Br6 moved by -0.00058 0.01499 -0.00008
B1 0.00159 -0.00202 0.00074
B2 -0.00088 0.00016 -0.00088
B3 -0.00239 -0.00167 -0.00018
B4 0.00060 -0.00100 -0.00071
B5 0.02670 0.19029 0.06528
B6 0.00109 0.00094 -0.00119
Cu1 0.00047 -0.00083 0.00020
Cu2 0.00026 0.00121 0.00017
Cu3 -0.00030 0.00047 -0.00060
Cu4 0.00028 0.00036 -0.00075
Cu5 0.00013 -0.00053 -0.00031
Cu6 0.00042 -0.00062 -0.00039
Br1 -0.00087 -0.00165 -0.00320
Br2 -0.00034 0.00422 0.00221
Br3 0.00105 -0.00306 0.00286
Br4 -0.00025 -0.00069 0.00163
Br5 0.00069 -0.00113 -0.00225
Br6 -0.04562 -0.24461 -0.08557
Br7 0.00045 0.00007 0.00259
Br8 0.02026 0.03669 -0.00378
Br9 -0.00084 -0.00228 -0.00444
Br10 0.00006 -0.00185 -0.00070
Br11 -0.00031 0.00041 0.00111
Br12 0.00076 -0.00101 -0.00222
Br13 0.00026 -0.00189 0.00156
Br14 0.00032 0.00087 -0.00003
Br15 0.00110 -0.00099 -0.00419
Br16 0.00074 0.00581 0.00096
Br17 0.00304 -0.00235 0.00389
Br18 0.00060 0.00151 -0.00004
Br19 -0.00046 0.00179 -0.00054
Br20 -0.00048 -0.00065 -0.00094
Br21 -0.00058 -0.00124 0.00224
Br22 -0.00179 0.00429 -0.00335
Br23 0.00042 0.00042 -0.00085
Br24 -0.00047 -0.00002 0.00028
Br25 -0.00097 0.00074 0.00373
Br26 0.00082 0.00072 -0.00197
Br27 -0.00073 0.00058 0.00239
Br28 -0.00001 0.00045 0.00072
Br29 -0.00164 -0.00265 -0.00283
Br30 -0.00141 0.00259 0.00224
Br31 -0.00205 -0.00294 0.00265
Br32 0.00025 0.00132 -0.00098
Br33 0.00016 0.00012 -0.00100
Br34 -0.00027 -0.00207 0.00028
Br35 -0.00208 0.01448 0.02618
Br36 0.00233 0.00221 -0.00225
Br37 0.00048 0.00321 -0.00083
Br38 -0.00021 0.00022 0.00276
Br39 0.00033 0.00056 0.00082
Br40 -0.00045 -0.00057 -0.00097
Br41 -0.00004 -0.00092 0.00087
Br42 -0.00003 0.00005 0.00149
Pb1 0.00004 0.00486 0.00146
Pb2 0.00010 -0.00072 -0.00032
Pb3 -0.00008 0.00013 0.00057
Pb4 0.00003 -0.00046 -0.00072
Pb5 -0.00027 -0.00160 -0.00320
Pb6 -0.00003 0.00028 0.00030

Br6 moved by 0.00058 -0.01499 0.00008
B1 -0.00066 0.00114 -0.00199
B2 -0.00057 -0.00002 -0.00027
B3 -0.00051 0.00370 0.00075
B4 0.00014 -0.00047 0.00055
B5 -0.03574 -0.20242 -0.07376
B6 0.00136 0.00083 -0.00059
Cu1 0.00063 -0.00037 -0.00042
Cu2 0.00069 -0.00115 -0.00011
Cu3 0.00008 -0.00143 0.00089
Cu4 -0.00087 0.00176 0.00056
Cu5 -0.00016 0.00083 -0.00006
Cu6 0.00027 0.00038 -0.00055
Br1 -0.00100 -0.00165 -0.00361
Br2 -0.00037 0.00419 0.00214
Br3 0.00087 -0.00287 0.00260
Br4 -0.00025 -0.00094 0.00120
Br5 0.00067 -0.00054 -0.00235
Br6 0.04943 0.24772 0.08891
Br7 0.00067 0.00019 0.00333
Br8 -0.01282 -0.02780 -0.00061
Br9 0.00055 0.00057 0.00207
Br10 0.00010 -0.00113 -0.00027
Br11 -0.00076 0.00031 0.00200
Br12 0.00074 -0.00055 -0.00219
Br13 -0.00006 -0.00115 0.00095
Br14 0.00033 0.00026 0.00016
Br15 0.00140 -0.00117 -0.00492
Br16 0.00072 0.00536 0.00068
Br17 0.00287 -0.00209 0.00377
Br18 0.00063 0.00126 -0.00099
Br19 -0.00024 0.00103 -0.00088
Br20 0.00041 -0.00277 -0.00111
Br21 -0.00064 -0.00195 0.00174
Br22 -0.00226 -0.00138 -0.00196
Br23 0.00041 -0.00003 -0.00059
Br24 -0.00042 -0.00161 0.00006
Br25 -0.00022 -0.00006 0.00034
Br26 0.00059 0.00133 -0.00229
Br27 -0.00071 0.00008 0.00238
Br28 0.00002 0.00032 -0.00108
Br29 -0.00173 -0.00271 -0.00337
Br30 -0.00141 0.00265 0.00221
Br31 -0.00189 -0.00277 0.00235
Br32 0.00027 0.00138 -0.00089
Br33 0.00021 -0.00013 -0.00095
Br34 -0.00092 -0.00471 -0.00125
Br35 -0.00083 -0.01182 -0.01461
Br36 0.00117 0.00016 -0.00114
Br37 0.00044 0.00153 -0.00313
Br38 -0.00011 0.00099 0.00007
Br39 0.00042 -0.00001 0.00090
Br40 -0.00029 -0.00115 -0.00109
Br41 -0.00012 -0.00116 0.00105
Br42 0.00002 0.00077 0.00260
Pb1 -0.00017 -0.00218 0.00013
Pb2 0.00007 0.00050 0.00055
Pb3 -0.00007 0.00181 -0.00075
Pb4 0.00000 -0.00146 0.00168
Pb5 -0.00035 0.00036 0.00100
Pb6 -0.00004 0.00024 0.00013

Br6 moved by -0.00024 -0.00369 0.01454
B1 0.00093 -0.00153 0.00016
B2 -0.00078 0.00006 -0.00073
B3 -0.00158 0.00141 0.00096
B4 0.00046 -0.00080 -0.00031
B5 0.00226 0.01879 0.03238
B6 0.00109 0.00088 -0.00118
Cu1 0.00054 -0.00050 -0.00019
Cu2 0.00046 0.00020 -0.00010
Cu3 -0.00008 -0.00097 -0.00001
Cu4 -0.00037 0.00134 -0.00001
Cu5 0.00001 0.00017 -0.00029
Cu6 0.00036 -0.00009 -0.00053
Br1 -0.00091 -0.00164 -0.00327
Br2 -0.00036 0.00423 0.00220
Br3 0.00103 -0.00305 0.00284
Br4 -0.00025 -0.00079 0.00145
Br5 0.00066 -0.00078 -0.00225
Br6 0.00318 -0.02936 -0.04603
Br7 0.00057 0.00036 0.00268
Br8 -0.00331 -0.00954 -0.00780
Br9 0.00059 -0.00194 0.00257
Br10 0.00009 -0.00202 -0.00038
Br11 -0.00053 0.00041 0.00152
Br12 0.00075 -0.00083 -0.00216
Br13 0.00012 -0.00178 0.00142
Br14 0.00033 0.00057 -0.00012
Br15 0.00120 -0.00105 -0.00441
Br16 0.00073 0.00565 0.00088
Br17 0.00299 -0.00226 0.00389
Br18 0.00061 0.00148 -0.00028
Br19 -0.00036 0.00134 -0.00071
Br20 -0.00022 -0.00126 -0.00104
Br21 -0.00054 -0.00167 0.00154
Br22 -0.00206 0.00242 -0.00317
Br23 0.00042 0.00023 -0.00099
Br24 -0.00045 -0.00050 0.00008
Br25 -0.00018 0.00098 0.00269
Br26 0.00069 0.00110 -0.00216
Br27 -0.00074 0.00026 0.00247
Br28 0.00000 0.00055 0.00004
Br29 -0.00163 -0.00265 -0.00289
Br30 -0.00141 0.00265 0.00227
Br31 -0.00201 -0.00290 0.00256
Br32 0.00026 0.00133 -0.00086
Br33 0.00018 -0.00004 -0.00095
Br34 -0.00058 -0.00357 -0.00069
Br35 -0.00378 0.02084 0.01809
Br36 0.00180 0.00114 -0.00184
Br37 0.00042 0.00287 -0.00164
Br38 -0.00017 0.00079 0.00197
Br39 0.00037 0.00026 0.00090
Br40 -0.00038 -0.00087 -0.00099
Br41 -0.00007 -0.00106 0.00097
Br42 0.00002 0.00022 0.00226
Pb1 -0.00008 0.00233 0.00009
Pb2 0.00009 -0.00033 0.00007
Pb3 -0.00008 0.00081 0.00067
Pb4 0.00002 -0.00101 -0.00011
Pb5 -0.00029 -0.00141 -0.00155
Pb6 -0.00004 0.00052 0.00003

Br6 moved by 0.00024 0.00369 -0.01454
B1 0.00003 0.00065 -0.00133
B2 -0.00067 0.00008 -0.00043
B3 -0.00133 0.00061 -0.00038
B4 0.00029 -0.00067 0.00014
B5 -0.00767 -0.01642 -0.03332
B6 0.00136 0.00088 -0.00061
Cu1 0.00055 -0.00069 -0.00004
Cu2 0.00049 -0.00011 0.00016
Cu3 -0.00014 -0.00002 0.00028
Cu4 -0.00023 0.00079 -0.00019
Cu5 -0.00004 0.00013 -0.00009
Cu6 0.00033 -0.00015 -0.00041
Br1 -0.00095 -0.00166 -0.00351
Br2 -0.00035 0.00418 0.00217
Br3 0.00089 -0.00288 0.00264
Br4 -0.00025 -0.00085 0.00140
Br5 0.00070 -0.00090 -0.00234
Br6 -0.00350 0.01731 0.04195
Br7 0.00054 -0.00011 0.00318
Br8 0.01124 0.01932 0.00323
Br9 -0.00091 0.00029 -0.00513
Br10 0.00008 -0.00098 -0.00058
Br11 -0.00052 0.00031 0.00159
Br12 0.00074 -0.00073 -0.00225
Br13 0.00008 -0.00129 0.00114
Br14 0.00033 0.00055 0.00024
Br15 0.00130 -0.00111 -0.00467
Br16 0.00073 0.00552 0.00078
Br17 0.00292 -0.00219 0.00379
Br18 0.00062 0.00130 -0.00074
Br19 -0.00035 0.00147 -0.00071
Br20 0.00015 -0.00216 -0.00103
Br21 -0.00067 -0.00152 0.00242
Br22 -0.00204 0.00040 -0.00222
Br23 0.00041 0.00016 -0.00046
Br24 -0.00044 -0.00112 0.00026
Br25 -0.00099 -0.00027 0.00138
Br26 0.00072 0.00097 -0.00211
Br27 -0.00069 0.00039 0.00231
Br28 0.00001 0.00023 -0.00040
Br29 -0.00174 -0.00271 -0.00328
Br30 -0.00141 0.00260 0.00219
Br31 -0.00194 -0.00281 0.00245
Br32 0.00026 0.00137 -0.00099
Br33 0.00019 0.00002 -0.00101
Br34 -0.00060 -0.00320 -0.00029
Br35 0.00094 -0.01835 -0.00632
Br36 0.00172 0.00123 -0.00157
Br37 0.00050 0.00186 -0.00234
Br38 -0.00016 0.00043 0.00087
Br39 0.00038 0.00029 0.00084
Br40 -0.00037 -0.00085 -0.00107
Br41 -0.00008 -0.00102 0.00095
Br42 -0.00003 0.00060 0.00185
Pb1 -0.00005 0.00037 0.00148
Pb2 0.00008 0.00011 0.00016
Pb3 -0.00007 0.00112 -0.00084
Pb4 0.00001 -0.00091 0.00106
Pb5 -0.00033 0.00015 -0.00065
Pb6 -0.00003 0.00001 0.00041

Br7 moved by 0.01500 -0.00002 0.00008
B1 0.03519 0.01777 0.04404
B2 -0.00091 0.00009 -0.00105
B3 -0.00169 0.00096 0.00080
B4 0.00053 -0.00075 -0.00043
B5 -0.00298 0.00094 -0.00034
B6 0.00109 0.00076 -0.00130
Cu1 0.00055 -0.00063 -0.00012
Cu2 0.00046 0.00015 0.00001
Cu3 -0.00018 -0.00007 -0.00002
Cu4 -0.00025 0.00116 -0.00039
Cu5 0.00009 -0.00015 -0.00042
Cu6 0.00039 -0.00031 -0.00052
Br1 -0.00086 -0.00162 -0.00306
Br2 -0.00035 0.00423 0.00224
Br3 0.00103 -0.00303 0.00284
Br4 -0.00024 -0.00081 0.00157
Br5 0.00067 -0.00096 -0.00226
Br6 -0.00002 -0.00570 -0.00180
Br7 -0.03744 -0.01424 -0.06191
Br8 0.00406 0.00490 -0.00236
Br9 0.00305 -0.00010 -0.00066
Br10 0.00011 -0.00119 0.00041
Br11 -0.00051 0.00036 0.00153
Br12 0.00074 -0.00080 -0.00217
Br13 0.00014 -0.00160 0.00127
Br14 0.00036 0.00037 0.00029
Br15 0.00117 -0.00105 -0.00430
Br16 0.00073 0.00563 0.00088
Br17 0.00307 -0.00236 0.00399
Br18 0.00062 0.00143 -0.00039
Br19 -0.00037 0.00143 -0.00065
Br20 -0.00730 -0.00292 -0.00113
Br21 -0.00051 -0.00160 0.00168
Br22 0.00314 -0.00243 0.01728
Br23 0.00306 0.00029 -0.00088
Br24 -0.00038 -0.00125 0.00035
Br25 -0.00063 0.00005 0.00235
Br26 0.00068 0.00093 -0.00201
Br27 -0.00074 0.00038 0.00271
Br28 0.00001 0.00038 -0.00020
Br29 -0.00160 -0.00263 -0.00284
Br30 -0.00143 0.00274 0.00231
Br31 -0.00205 -0.00296 0.00260
Br32 0.00032 0.00148 -0.00058
Br33 0.00016 0.00003 -0.00095
Br34 -0.00057 -0.00342 -0.00056
Br35 -0.00132 0.00131 0.00547
Br36 0.00188 0.00135 -0.00189
Br37 0.00046 0.00235 -0.00211
Br38 -0.00017 0.00079 0.00144
Br39 0.00035 0.00039 0.00086
Br40 -0.00042 -0.00074 -0.00094
Br41 -0.00007 -0.00099 0.00094
Br42 0.00012 0.00058 0.00230
Pb1 -0.00032 0.00038 0.00044
Pb2 0.00007 0.00012 -0.00025
Pb3 -0.00055 0.00210 -0.00088
Pb4 0.00002 -0.00114 0.00024
Pb5 -0.00031 -0.00062 -0.00083
Pb6 -0.00012 0.00020 -0.00061

Br7 moved by -0.01500 0.00002 -0.00008
B1 -0.03497 -0.01855 -0.04514
B2 -0.00053 0.00005 -0.00009
B3 -0.00119 0.00109 -0.00024
B4 0.00021 -0.00073 0.00027
B5 -0.00265 0.00039 -0.00145
B6 0.00136 0.00102 -0.00047
Cu1 0.00054 -0.00056 -0.00011
Cu2 0.00049 -0.00006 0.00004
Cu3 -0.00004 -0.00092 0.00029
Cu4 -0.00034 0.00096 0.00019
Cu5 -0.00012 0.00045 0.00005
Cu6 0.00029 0.00008 -0.00041
Br1 -0.00101 -0.00168 -0.00374
Br2 -0.00035 0.00418 0.00212
Br3 0.00089 -0.00290 0.00264
Br4 -0.00026 -0.00082 0.00127
Br5 0.00068 -0.00071 -0.00233
Br6 -0.00006 -0.00548 -0.00177
Br7 0.03950 0.01470 0.06761
Br8 0.00388 0.00481 -0.00209
Br9 -0.00336 -0.00170 -0.00180
Br10 0.00006 -0.00181 -0.00140
Br11 -0.00054 0.00035 0.00157
Br12 0.00075 -0.00076 -0.00224
Br13 0.00006 -0.00144 0.00126
Br14 0.00030 0.00077 -0.00016
Br15 0.00133 -0.00111 -0.00479
Br16 0.00073 0.00553 0.00077
Br17 0.00283 -0.00208 0.00369
Br18 0.00062 0.00134 -0.00063
Br19 -0.00035 0.00138 -0.00077
Br20 0.00721 -0.00067 -0.00110
Br21 -0.00070 -0.00160 0.00230
Br22 -0.00738 0.00516 -0.02234
Br23 -0.00223 0.00019 -0.00059
Br24 -0.00051 -0.00037 -0.00001
Br25 -0.00054 0.00064 0.00170
Br26 0.00073 0.00114 -0.00225
Br27 -0.00069 0.00027 0.00205
Br28 0.00001 0.00039 -0.00016
Br29 -0.00177 -0.00273 -0.00335
Br30 -0.00139 0.00249 0.00215
Br31 -0.00189 -0.00274 0.00240
Br32 0.00020 0.00121 -0.00128
Br33 0.00020 -0.00005 -0.00100
Br34 -0.00061 -0.00337 -0.00041
Br35 -0.00157 0.00148 0.00639
Br36 0.00163 0.00100 -0.00150
Br37 0.00045 0.00238 -0.00187
Br38 -0.00015 0.00042 0.00139
Br39 0.00041 0.00015 0.00086
Br40 -0.00033 -0.00099 -0.00111
Br41 -0.00009 -0.00109 0.00097
Br42 -0.00013 0.00023 0.00181
Pb1 0.00019 0.00232 0.00115
Pb2 0.00010 -0.00034 0.00049
Pb3 0.00040 -0.00023 0.00073
Pb4 0.00001 -0.00078 0.00073
Pb5 -0.00030 -0.00062 -0.00137
Pb6 0.00004 0.00032 0.00107

Br7 moved by -0.00058 0.01499 -0.00008
B1 0.01685 0.04625 0.05782
B2 -0.00081 0.00005 -0.00082
B3 -0.00202 0.00034 0.00111
B4 0.00046 -0.00069 -0.00024
B5 -0.00303 0.00030 -0.00084
B6 0.00115 0.00080 -0.00114
Cu1 0.00060 -0.00078 -0.00019
Cu2 0.00051 -0.00007 0.00002
Cu3 -0.00010 -0.00056 0.00019
Cu4 -0.00034 0.00128 -0.00003
Cu5 -0.00005 0.00053 -0.00031
Cu6 0.00045 -0.00029 -0.00072
Br1 -0.00090 -0.00163 -0.00322
Br2 -0.00035 0.00423 0.00221
Br3 0.00100 -0.00301 0.00280
Br4 -0.00025 -0.00085 0.00147
Br5 0.00066 -0.00081 -0.00229
Br6 -0.00002 -0.00565 -0.00155
Br7 -0.01195 -0.07444 -0.06721
Br8 0.00412 0.00504 -0.00237
Br9 -0.00014 0.00458 0.00136
Br10 -0.00004 -0.00058 0.00083
Br11 -0.00054 0.00042 0.00157
Br12 0.00073 -0.00071 -0.00218
Br13 0.00011 -0.00150 0.00126
Br14 0.00032 0.00045 0.00025
Br15 0.00122 -0.00108 -0.00443
Br16 0.00073 0.00558 0.00085
Br17 0.00301 -0.00228 0.00392
Br18 0.00062 0.00141 -0.00045
Br19 -0.00037 0.00134 -0.00070
Br20 0.00147 0.01428 0.02305
Br21 -0.00050 -0.00159 0.00165
Br22 -0.00751 -0.00334 -0.01389
Br23 0.00060 0.00486 -0.00326
Br24 -0.00044 -0.00132 0.00015
Br25 -0.00057 0.00033 0.00200
Br26 0.00070 0.00098 -0.00211
Br27 -0.00078 0.00015 0.00215
Br28 0.00001 0.00039 -0.00027
Br29 -0.00163 -0.00265 -0.00294
Br30 -0.00142 0.00270 0.00228
Br31 -0.00202 -0.00292 0.00256
Br32 0.00025 0.00143 -0.00071
Br33 0.00016 0.00009 -0.00092
Br34 -0.00043 -0.00302 -0.00049
Br35 -0.00144 0.00139 0.00584
Br36 0.00200 0.00146 -0.00233
Br37 0.00046 0.00239 -0.00214
Br38 -0.00016 0.00079 0.00139
Br39 0.00030 0.00024 0.00125
Br40 -0.00034 -0.00096 -0.00099
Br41 -0.00010 -0.00097 0.00099
Br42 -0.00005 0.00055 0.00219
Pb1 -0.00003 0.00183 0.00144
Pb2 0.00008 0.00013 0.00002
Pb3 0.00013 0.00669 -0.00319
Pb4 0.00002 -0.00112 0.00038
Pb5 -0.00032 -0.00074 -0.00068
Pb6 -0.00002 0.00027 -0.00033

Br7 moved by 0.00058 -0.01499 0.00008
B1 -0.01560 -0.04785 -0.05826
B2 -0.00064 0.00009 -0.00034
B3 -0.00087 0.00172 -0.00051
B4 0.00029 -0.00078 0.00007
B5 -0.00260 0.00105 -0.00094
B6 0.00130 0.00098 -0.00064
Cu1 0.00049 -0.00041 -0.00004
Cu2 0.00044 0.00016 0.00004
Cu3 -0.00012 -0.00044 0.00009
Cu4 -0.00025 0.00085 -0.00016
Cu5 0.00001 -0.00021 -0.00006
Cu6 0.00023 0.00005 -0.00021
Br1 -0.00097 -0.00167 -0.00357
Br2 -0.00035 0.00418 0.00215
Br3 0.00092 -0.00293 0.00268
Br4 -0.00025 -0.00078 0.00138
Br5 0.00069 -0.00085 -0.00230
Br6 -0.00005 -0.00555 -0.00202
Br7 0.01277 0.07503 0.07229
Br8 0.00382 0.00467 -0.00208
Br9 -0.00014 -0.00646 -0.00386
Br10 0.00021 -0.00242 -0.00187
Br11 -0.00052 0.00030 0.00155
Br12 0.00076 -0.00085 -0.00223
Br13 0.00009 -0.00154 0.00128
Br14 0.00033 0.00070 -0.00009
Br15 0.00128 -0.00109 -0.00465
Br16 0.00073 0.00559 0.00081
Br17 0.00290 -0.00216 0.00376
Br18 0.00062 0.00136 -0.00058
Br19 -0.00034 0.00147 -0.00071
Br20 -0.00153 -0.01741 -0.02458
Br21 -0.00070 -0.00161 0.00230
Br22 0.00337 0.00624 0.00843
Br23 0.00024 -0.00433 0.00176
Br24 -0.00045 -0.00034 0.00021
Br25 -0.00060 0.00036 0.00205
Br26 0.00071 0.00108 -0.00215
Br27 -0.00066 0.00050 0.00261
Br28 0.00001 0.00037 -0.00010
Br29 -0.00174 -0.00271 -0.00324
Br30 -0.00139 0.00253 0.00218
Br31 -0.00193 -0.00278 0.00245
Br32 0.00027 0.00126 -0.00116
Br33 0.00021 -0.00011 -0.00103
Br34 -0.00076 -0.00377 -0.00049
Br35 -0.00144 0.00139 0.00602
Br36 0.00151 0.00090 -0.00108
Br37 0.00046 0.00234 -0.00184
Br38 -0.00016 0.00040 0.00144
Br39 0.00045 0.00031 0.00048
Br40 -0.00041 -0.00077 -0.00106
Br41 -0.00006 -0.00113 0.00092
Br42 0.00005 0.00026 0.00190
Pb1 -0.00010 0.00086 0.00015
Pb2 0.00009 -0.00034 0.00021
Pb3 -0.00027 -0.00468 0.00278
Pb4 0.00001 -0.00078 0.00060
Pb5 -0.00030 -0.00048 -0.00152
Pb6 -0.00005 0.00025 0.00082

Br7 moved by -0.00024 -0.00369 0.01454
B1 0.03896 0.04404 0.15758
B2 -0.00131 -0.00003 -0.00217
B3 -0.00292 0.00030 0.00348
B4 0.00099 -0.00071 -0.00139
B5 -0.00336 0.00184 0.00140
B6 0.00079 0.00053 -0.00214
Cu1 0.00060 -0.00085 -0.00019
Cu2 0.00046 0.00025 -0.00004
Cu3 -0.00024 0.00051 -0.00024
Cu4 -0.00018 0.00162 -0.00093
Cu5 0.00032 -0.00043 -0.00102
Cu6 0.00058 -0.00079 -0.00080
Br1 -0.00068 -0.00153 -0.00237
Br2 -0.00037 0.00442 0.00242
Br3 0.00119 -0.00320 0.00305
Br4 -0.00024 -0.00074 0.00214
Br5 0.00064 -0.00114 -0.00220
Br6 -0.00004 -0.00592 -0.00216
Br7 -0.05906 -0.05477 -0.20241
Br8 0.00421 0.00489 -0.00269
Br9 0.00038 0.00180 0.00031
Br10 0.00024 -0.00035 0.00307
Br11 -0.00050 0.00042 0.00150
Br12 0.00072 -0.00078 -0.00210
Br13 0.00020 -0.00172 0.00129
Br14 0.00032 0.00037 0.00178
Br15 0.00098 -0.00097 -0.00363
Br16 0.00073 0.00571 0.00102
Br17 0.00331 -0.00261 0.00429
Br18 0.00061 0.00149 -0.00011
Br19 -0.00037 0.00139 -0.00053
Br20 0.00176 0.01442 0.00814
Br21 -0.00021 -0.00170 0.00037
Br22 0.01725 -0.00221 0.03249
Br23 -0.00012 -0.00504 0.00012
Br24 -0.00043 -0.00378 0.00132
Br25 -0.00063 -0.00009 0.00244
Br26 0.00067 0.00069 -0.00182
Br27 -0.00082 0.00043 0.00327
Br28 0.00001 0.00003 -0.00023
Br29 -0.00142 -0.00254 -0.00230
Br30 -0.00147 0.00297 0.00245
Br31 -0.00228 -0.00327 0.00290
Br32 0.00032 0.00156 -0.00019
Br33 0.00010 0.00020 -0.00087
Br34 -0.00038 -0.00324 -0.00090
Br35 -0.00105 0.00117 0.00426
Br36 0.00247 0.00206 -0.00310
Br37 0.00048 0.00225 -0.00254
Br38 -0.00018 0.00092 0.00153
Br39 0.00024 0.00055 0.00118
Br40 -0.00046 -0.00055 -0.00074
Br41 -0.00007 -0.00084 0.00095
Br42 0.00005 0.00060 0.00294
Pb1 -0.00015 -0.00001 -0.00107
Pb2 0.00006 0.00080 -0.00173
Pb3 -0.00026 0.00286 -0.00325
Pb4 0.00002 -0.00117 -0.00041
Pb5 -0.00035 -0.00012 0.00007
Pb6 -0.00009 -0.00001 -0.00148

Br7 moved by 0.00024 0.00369 -0.01454
B1 -0.03475 -0.04007 -0.14987
B2 -0.00014 0.00017 0.00104
B3 0.00004 0.00174 -0.00293
B4 -0.00024 -0.00076 0.00124
B5 -0.00227 -0.00054 -0.00321
B6 0.00166 0.00124 0.00036
Cu1 0.00049 -0.00034 -0.00004
Cu2 0.00049 -0.00017 0.00010
Cu3 0.00002 -0.00151 0.00052
Cu4 -0.00041 0.00051 0.00074
Cu5 -0.00035 0.00074 0.00066
Cu6 0.00010 0.00056 -0.00013
Br1 -0.00120 -0.00177 -0.00443
Br2 -0.00033 0.00399 0.00193
Br3 0.00073 -0.00274 0.00242
Br4 -0.00026 -0.00090 0.00069
Br5 0.00072 -0.00052 -0.00239
Br6 -0.00002 -0.00525 -0.00137
Br7 0.05626 0.05006 0.19873
Br8 0.00374 0.00483 -0.00176
Br9 -0.00067 -0.00345 -0.00265
Br10 -0.00008 -0.00269 -0.00417
Br11 -0.00056 0.00030 0.00161
Br12 0.00077 -0.00078 -0.00231
Br13 0.00000 -0.00132 0.00124
Br14 0.00034 0.00074 -0.00169
Br15 0.00153 -0.00119 -0.00547
Br16 0.00073 0.00545 0.00063
Br17 0.00260 -0.00183 0.00338
Br18 0.00063 0.00128 -0.00092
Br19 -0.00033 0.00141 -0.00089
Br20 -0.00177 -0.01779 -0.01031
Br21 -0.00100 -0.00149 0.00362
Br22 -0.02074 0.00493 -0.03696
Br23 0.00096 0.00550 -0.00153
Br24 -0.00046 0.00225 -0.00100
Br25 -0.00055 0.00077 0.00160
Br26 0.00075 0.00137 -0.00244
Br27 -0.00062 0.00023 0.00149
Br28 0.00000 0.00076 -0.00014
Br29 -0.00195 -0.00282 -0.00389
Br30 -0.00135 0.00226 0.00200
Br31 -0.00166 -0.00243 0.00209
Br32 0.00020 0.00113 -0.00167
Br33 0.00027 -0.00022 -0.00108
Br34 -0.00081 -0.00354 -0.00007
Br35 -0.00185 0.00161 0.00761
Br36 0.00103 0.00030 -0.00029
Br37 0.00044 0.00248 -0.00143
Br38 -0.00014 0.00031 0.00130
Br39 0.00050 0.00000 0.00054
Br40 -0.00028 -0.00118 -0.00132
Br41 -0.00009 -0.00125 0.00097
Br42 -0.00006 0.00021 0.00118
Pb1 0.00002 0.00270 0.00262
Pb2 0.00011 -0.00103 0.00200
Pb3 0.00011 -0.00090 0.00304
Pb4 0.00001 -0.00076 0.00138
Pb5 -0.00026 -0.00115 -0.00228
Pb6 0.00002 0.00056 0.00192

Br8 moved by 0.01500 -0.00002 0.00008
B1 0.00065 -0.00140 -0.00091
B2 -0.00055 0.00012 -0.00005
B3 -0.00124 -0.00096 -0.00077
B4 0.00023 -0.00068 0.00027
B5 0.06752 0.06542 -0.05082
B6 0.00151 0.00093 -0.00026
Cu1 0.00045 -0.00126 0.00016
Cu2 0.00031 0.00023 0.00043
Cu3 -0.00052 0.00015 0.00009
Cu4 -0.00023 0.00116 -0.00024
Cu5 0.00003 -0.00001 -0.00025
Cu6 0.00041 -0.00049 -0.00041
Br1 -0.00101 -0.00169 -0.00378
Br2 -0.00033 0.00413 0.00212
Br3 0.00082 -0.00280 0.00256
Br4 -0.00025 -0.00083 0.00131
Br5 0.00070 -0.00096 -0.00234
Br6 0.00142 0.01100 -0.00509
Br7 0.00065 0.00027 0.00323
Br8 -0.07722 -0.08008 0.07048
Br9 -0.00011 -0.00077 -0.00161
Br10 0.00007 -0.00063 -0.00098
Br11 -0.00040 0.00029 0.00178
Br12 0.00071 -0.00075 -0.00231
Br13 0.00034 -0.00235 -0.00037
Br14 0.00033 0.00080 0.00001
Br15 0.00133 -0.00112 -0.00478
Br16 0.00073 0.00551 0.00076
Br17 0.00284 -0.00211 0.00367
Br18 0.00063 0.00125 -0.00080
Br19 -0.00034 0.00143 -0.00069
Br20 -0.00019 -0.00115 -0.00083
Br21 -0.00076 -0.00131 0.00274
Br22 -0.00207 0.00170 -0.00288
Br23 0.00041 0.00035 -0.00060
Br24 -0.00044 -0.00064 0.00015
Br25 -0.00070 0.00018 0.00222
Br26 0.00079 0.00077 -0.00221
Br27 -0.00076 0.00034 0.00246
Br28 0.00001 0.00016 -0.00005
Br29 -0.00182 -0.00274 -0.00348
Br30 -0.00140 0.00251 0.00212
Br31 -0.00190 -0.00276 0.00241
Br32 0.00026 0.00132 -0.00124
Br33 0.00019 0.00023 -0.00104
Br34 0.00088 -0.00405 -0.00010
Br35 0.00640 0.00856 -0.01305
Br36 0.00179 0.00164 -0.00179
Br37 0.00051 0.00230 -0.00164
Br38 -0.00014 -0.00019 0.00086
Br39 0.00034 0.00037 0.00091
Br40 -0.00038 -0.00074 -0.00106
Br41 -0.00013 -0.00087 0.00095
Br42 -0.00001 0.00048 0.00128
Pb1 0.00002 0.00019 0.00292
Pb2 0.00008 -0.00022 0.00035
Pb3 -0.00006 0.00043 -0.00016
Pb4 0.00000 -0.00053 0.00116
Pb5 -0.00032 0.00001 -0.00179
Pb6 -0.00003 -0.00014 0.00101

Br8 moved by -0.01500 0.00002 -0.00008
B1 0.00026 0.00056 -0.00035
B2 -0.00090 0.00001 -0.00111
B3 -0.00168 0.00301 0.00137
B4 0.00053 -0.00078 -0.00045
B5 -0.07214 -0.06109 0.04670
B6 0.00094 0.00083 -0.00154
Cu1 0.00065 0.00007 -0.00039
Cu2 0.00064 -0.00016 -0.00039
Cu3 0.00030 -0.00114 0.00019
Cu4 -0.00036 0.00098 0.00005
Cu5 -0.00006 0.00032 -0.00012
Cu6 0.00028 0.00026 -0.00052
Br1 -0.00086 -0.00161 -0.00301
Br2 -0.00037 0.00428 0.00224
Br3 0.00110 -0.00313 0.00292
Br4 -0.00025 -0.00081 0.00154
Br5 0.00066 -0.00069 -0.00225
Br6 -0.00175 -0.02207 0.00150
Br7 0.00047 -0.00003 0.00267
Br8 0.08463 0.08667 -0.07218
Br9 -0.00018 -0.00091 -0.00079
Br10 0.00009 -0.00235 0.00001
Br11 -0.00067 0.00041 0.00133
Br12 0.00078 -0.00081 -0.00211
Br13 -0.00013 -0.00072 0.00289
Br14 0.00033 0.00033 0.00012
Br15 0.00117 -0.00105 -0.00430
Br16 0.00073 0.00565 0.00087
Br17 0.00307 -0.00233 0.00400
Br18 0.00061 0.00152 -0.00022
Br19 -0.00036 0.00139 -0.00073
Br20 0.00014 -0.00229 -0.00123
Br21 -0.00045 -0.00188 0.00122
Br22 -0.00200 0.00108 -0.00243
Br23 0.00042 0.00003 -0.00085
Br24 -0.00045 -0.00098 0.00019
Br25 -0.00049 0.00051 0.00183
Br26 0.00062 0.00131 -0.00206
Br27 -0.00069 0.00031 0.00231
Br28 0.00001 0.00062 -0.00032
Br29 -0.00155 -0.00262 -0.00270
Br30 -0.00141 0.00272 0.00233
Br31 -0.00204 -0.00295 0.00259
Br32 0.00026 0.00138 -0.00060
Br33 0.00019 -0.00024 -0.00091
Br34 -0.00205 -0.00281 -0.00089
Br35 -0.00953 -0.00566 0.02457
Br36 0.00171 0.00072 -0.00161
Br37 0.00040 0.00244 -0.00234
Br38 -0.00018 0.00140 0.00197
Br39 0.00040 0.00016 0.00082
Br40 -0.00036 -0.00099 -0.00100
Br41 -0.00003 -0.00122 0.00097
Br42 0.00000 0.00034 0.00283
Pb1 -0.00016 0.00248 -0.00133
Pb2 0.00008 0.00000 -0.00011
Pb3 -0.00009 0.00151 -0.00002
Pb4 0.00003 -0.00139 -0.00020
Pb5 -0.00030 -0.00124 -0.00041
Pb6 -0.00004 0.00066 -0.00058

Br8 moved by -0.00058 0.01499 -0.00008
B1 0.00117 -0.00211 -0.00026
B2 -0.00056 0.00019 -0.00001
B3 -0.00284 -0.00051 -0.00140
B4 0.00023 -0.00071 0.00026
B5 0.05923 0.11069 -0.07111
B6 0.00153 0.00092 -0.00022
Cu1 0.00050 -0.00164 0.00021
Cu2 0.00030 0.00040 0.00087
Cu3 -0.00040 0.00050 0.00046
Cu4 -0.00016 0.00111 -0.00037
Cu5 0.00007 -0.00017 -0.00032
Cu6 0.00045 -0.00068 -0.00045
Br1 -0.00101 -0.00170 -0.00380
Br2 -0.00032 0.00410 0.00211
Br3 0.00081 -0.00278 0.00255
Br4 -0.00025 -0.00082 0.00131
Br5 0.00076 -0.00104 -0.00240
Br6 0.01887 0.02714 -0.00792
Br7 0.00060 0.00031 0.00302
Br8 -0.07962 -0.14114 0.07977
Br9 -0.00009 -0.00113 -0.00210
Br10 0.00007 -0.00097 -0.00102
Br11 -0.00074 0.00193 -0.00073
Br12 0.00073 -0.00085 -0.00233
Br13 -0.00037 -0.00110 0.00334
Br14 0.00033 0.00081 -0.00006
Br15 0.00132 -0.00111 -0.00477
Br16 0.00073 0.00553 0.00077
Br17 0.00285 -0.00213 0.00366
Br18 0.00063 0.00127 -0.00078
Br19 -0.00035 0.00148 -0.00067
Br20 -0.00037 -0.00075 -0.00082
Br21 -0.00061 -0.00132 0.00315
Br22 -0.00230 0.00220 -0.00338
Br23 0.00041 0.00040 -0.00069
Br24 -0.00045 -0.00055 0.00013
Br25 -0.00077 0.00006 0.00231
Br26 0.00074 0.00071 -0.00220
Br27 -0.00078 0.00037 0.00251
Br28 0.00001 0.00020 -0.00005
Br29 -0.00183 -0.00274 -0.00350
Br30 -0.00141 0.00251 0.00211
Br31 -0.00190 -0.00276 0.00241
Br32 0.00026 0.00130 -0.00128
Br33 0.00017 0.00042 -0.00109
Br34 -0.00126 0.00238 0.00074
Br35 0.00388 -0.00228 -0.00162
Br36 0.00213 0.00173 -0.00185
Br37 0.00046 0.00223 -0.00162
Br38 -0.00014 -0.00007 0.00103
Br39 0.00032 0.00045 0.00092
Br40 -0.00040 -0.00065 -0.00103
Br41 -0.00019 -0.00081 0.00104
Br42 0.00001 0.00048 0.00126
Pb1 -0.00008 0.00130 0.00294
Pb2 0.00009 -0.00027 0.00038
Pb3 -0.00007 0.00031 0.00012
Pb4 0.00000 -0.00054 0.00113
Pb5 -0.00032 0.00000 -0.00171
Pb6 -0.00003 -0.00010 0.00108

Br8 moved by 0.00058 -0.01499 0.00008
B1 -0.00026 0.00127 -0.00101
B2 -0.00089 -0.00004 -0.00114
B3 -0.00001 0.00258 0.00201
B4 0.00052 -0.00076 -0.00042
B5 -0.06062 -0.10578 0.06491
B6 0.00091 0.00085 -0.00157
Cu1 0.00060 0.00046 -0.00044
Cu2 0.00066 -0.00035 -0.00082
Cu3 0.00017 -0.00148 -0.00017
Cu4 -0.00044 0.00103 0.00018
Cu5 -0.00011 0.00049 -0.00005
Cu6 0.00023 0.00045 -0.00048
Br1 -0.00086 -0.00160 -0.00299
Br2 -0.00038 0.00431 0.00225
Br3 0.00112 -0.00316 0.00292
Br4 -0.00025 -0.00081 0.00154
Br5 0.00060 -0.00062 -0.00219
Br6 -0.01836 -0.03747 0.00420
Br7 0.00052 -0.00006 0.00289
Br8 0.08276 0.14685 -0.07990
Br9 -0.00019 -0.00056 -0.00029
Br10 0.00009 -0.00203 0.00006
Br11 -0.00033 -0.00122 0.00389
Br12 0.00077 -0.00070 -0.00208
Br13 0.00058 -0.00197 -0.00081
Br14 0.00033 0.00031 0.00019
Br15 0.00118 -0.00105 -0.00432
Br16 0.00073 0.00563 0.00087
Br17 0.00307 -0.00231 0.00401
Br18 0.00061 0.00151 -0.00024
Br19 -0.00036 0.00132 -0.00075
Br20 0.00032 -0.00270 -0.00124
Br21 -0.00060 -0.00188 0.00078
Br22 -0.00178 0.00059 -0.00193
Br23 0.00042 -0.00001 -0.00076
Br24 -0.00044 -0.00108 0.00021
Br25 -0.00041 0.00062 0.00173
Br26 0.00068 0.00135 -0.00206
Br27 -0.00066 0.00028 0.00225
Br28 0.00001 0.00057 -0.00032
Br29 -0.00153 -0.00262 -0.00268
Br30 -0.00141 0.00273 0.00235
Br31 -0.00204 -0.00295 0.00259
Br32 0.00026 0.00140 -0.00057
Br33 0.00021 -0.00045 -0.00086
Br34 0.00013 -0.00940 -0.00175
Br35 -0.00686 0.00490 0.01373
Br36 0.00136 0.00062 -0.00154
Br37 0.00045 0.00249 -0.00238
Br38 -0.00018 0.00130 0.00181
Br39 0.00043 0.00009 0.00080
Br40 -0.00034 -0.00109 -0.00102
Br41 0.00003 -0.00127 0.00088
Br42 -0.00002 0.00033 0.00286
Pb1 -0.00005 0.00140 -0.00139
Pb2 0.00008 0.00006 -0.00013
Pb3 -0.00008 0.00163 -0.00030
Pb4 0.00003 -0.00139 -0.00017
Pb5 -0.00030 -0.00126 -0.00047
Pb6 -0.00004 0.00063 -0.00064

Br8 moved by -0.00024 -0.00369 0.01454
B1 0.00024 0.00086 0.00001
B2 -0.00101 0.00006 -0.00134
B3 -0.00062 0.00469 0.00291
B4 0.00062 -0.00085 -0.00069
B5 -0.06407 -0.09249 0.08978
B6 0.00081 0.00076 -0.00186
Cu1 0.00056 0.00000 -0.00030
Cu2 0.00056 0.00018 -0.00004
Cu3 0.00076 -0.00151 0.00021
Cu4 -0.00038 0.00094 0.00008
Cu5 -0.00006 0.00036 -0.00014
Cu6 0.00029 0.00031 -0.00056
Br1 -0.00083 -0.00160 -0.00283
Br2 -0.00036 0.00427 0.00226
Br3 0.00117 -0.00320 0.00301
Br4 -0.00025 -0.00080 0.00157
Br5 0.00060 -0.00084 -0.00228
Br6 -0.00684 -0.01571 -0.00611
Br7 0.00042 -0.00007 0.00242
Br8 0.09313 0.11899 -0.12730
Br9 -0.00033 -0.00142 -0.00059
Br10 0.00010 -0.00285 0.00025
Br11 0.00028 -0.00223 0.00472
Br12 0.00076 -0.00079 -0.00211
Br13 -0.00227 0.00142 0.00584
Br14 0.00033 0.00023 0.00004
Br15 0.00112 -0.00102 -0.00415
Br16 0.00073 0.00573 0.00093
Br17 0.00313 -0.00241 0.00407
Br18 0.00062 0.00162 -0.00001
Br19 -0.00039 0.00138 -0.00072
Br20 0.00020 -0.00253 -0.00136
Br21 -0.00043 -0.00223 0.00014
Br22 -0.00194 0.00107 -0.00240
Br23 0.00043 -0.00009 -0.00104
Br24 -0.00045 -0.00095 0.00011
Br25 -0.00044 0.00057 0.00172
Br26 0.00049 0.00146 -0.00197
Br27 -0.00066 0.00031 0.00229
Br28 0.00001 0.00080 -0.00025
Br29 -0.00148 -0.00258 -0.00249
Br30 -0.00142 0.00279 0.00240
Br31 -0.00208 -0.00300 0.00265
Br32 0.00026 0.00139 -0.00047
Br33 0.00019 -0.00034 -0.00085
Br34 -0.00089 -0.00609 -0.00216
Br35 -0.02176 -0.01029 0.03837
Br36 0.00137 0.00014 -0.00151
Br37 0.00046 0.00297 -0.00181
Br38 -0.00012 0.00178 0.00223
Br39 0.00041 0.00017 0.00083
Br40 -0.00039 -0.00099 -0.00096
Br41 0.00001 -0.00121 0.00092
Br42 0.00000 0.00022 0.00317
Pb1 -0.00024 0.00354 -0.00287
Pb2 0.00009 -0.00006 -0.00018
Pb3 -0.00009 0.00176 0.00032
Pb4 0.00002 -0.00159 -0.00074
Pb5 -0.00030 -0.00193 -0.00021
Pb6 -0.00004 0.00093 -0.00094

Br8 moved by 0.00024 0.00369 -0.01454
B1 0.00067 -0.00171 -0.00127
B2 -0.00045 0.00009 0.00017
B3 -0.00229 -0.00265 -0.00233
B4 0.00013 -0.00063 0.00051
B5 0.06312 0.09964 -0.09451
B6 0.00163 0.00101 0.00006
Cu1 0.00053 -0.00118 0.00008
Cu2 0.00039 -0.00009 0.00010
Cu3 -0.00095 0.00051 0.00008
Cu4 -0.00022 0.00118 -0.00027
Cu5 0.00002 -0.00005 -0.00023
Cu6 0.00040 -0.00053 -0.00037
Br1 -0.00104 -0.00170 -0.00395
Br2 -0.00034 0.00413 0.00210
Br3 0.00075 -0.00274 0.00247
Br4 -0.00025 -0.00083 0.00128
Br5 0.00075 -0.00082 -0.00231
Br6 0.00673 0.00434 0.00266
Br7 0.00070 0.00032 0.00349
Br8 -0.09046 -0.11515 0.12621
Br9 0.00004 -0.00027 -0.00179
Br10 0.00007 -0.00014 -0.00121
Br11 -0.00130 0.00285 -0.00149
Br12 0.00074 -0.00076 -0.00230
Br13 0.00239 -0.00437 -0.00318
Br14 0.00033 0.00090 0.00010
Br15 0.00138 -0.00114 -0.00493
Br16 0.00073 0.00544 0.00072
Br17 0.00278 -0.00204 0.00361
Br18 0.00062 0.00116 -0.00101
Br19 -0.00032 0.00143 -0.00069
Br20 -0.00025 -0.00091 -0.00070
Br21 -0.00078 -0.00097 0.00381
Br22 -0.00214 0.00171 -0.00291
Br23 0.00041 0.00047 -0.00040
Br24 -0.00045 -0.00069 0.00024
Br25 -0.00074 0.00012 0.00233
Br26 0.00091 0.00063 -0.00228
Br27 -0.00077 0.00033 0.00248
Br28 0.00000 -0.00002 -0.00010
Br29 -0.00189 -0.00277 -0.00369
Br30 -0.00139 0.00245 0.00206
Br31 -0.00186 -0.00270 0.00235
Br32 0.00026 0.00131 -0.00138
Br33 0.00018 0.00031 -0.00109
Br34 -0.00029 -0.00065 0.00122
Br35 0.01951 0.01333 -0.02732
Br36 0.00215 0.00223 -0.00189
Br37 0.00045 0.00176 -0.00216
Br38 -0.00020 -0.00057 0.00061
Br39 0.00034 0.00038 0.00088
Br40 -0.00036 -0.00073 -0.00110
Br41 -0.00016 -0.00089 0.00099
Br42 0.00000 0.00060 0.00095
Pb1 0.00012 -0.00086 0.00443
Pb2 0.00008 -0.00016 0.00041
Pb3 -0.00006 0.00019 -0.00052
Pb4 0.00001 -0.00034 0.00169
Pb5 -0.00031 0.00068 -0.00202
Pb6 -0.00003 -0.00041 0.00136

Br9 moved by 0.01500 -0.00002 0.00008
B1 0.00098 0.00008 -0.00101
B2 -0.00073 0.00008 -0.00058
B3 -0.00146 0.00099 0.00030
B4 0.00038 -0.00073 -0.00008
B5 -0.00260 0.00070 -0.00045
B6 0.00117 0.00087 -0.00092
Cu1 0.00055 -0.00060 -0.00012
Cu2 0.00048 0.00004 0.00003
Cu3 -0.00011 -0.00049 0.00013
Cu4 -0.00030 0.00107 -0.00010
Cu5 -0.00001 0.00015 -0.00019
Cu6 0.00035 -0.00012 -0.00047
Br1 -0.00093 -0.00165 -0.00339
Br2 -0.00034 0.00420 0.00218
Br3 0.00096 -0.00297 0.00273
Br4 -0.00025 -0.00082 0.00142
Br5 0.00067 -0.00084 -0.00229
Br6 0.00149 -0.00625 -0.00109
Br7 0.00377 0.00032 0.00361
Br8 0.00400 0.00491 -0.00240
Br9 -0.04895 -0.00156 -0.00192
Br10 0.00333 -0.00146 -0.00063
Br11 -0.00053 0.00036 0.00155
Br12 0.00075 -0.00078 -0.00221
Br13 0.00010 -0.00153 0.00127
Br14 0.00035 0.00057 0.00005
Br15 0.00125 -0.00108 -0.00454
Br16 0.00073 0.00558 0.00082
Br17 0.00296 -0.00223 0.00384
Br18 0.00059 0.00139 -0.00052
Br19 -0.00036 0.00141 -0.00071
Br20 -0.00027 -0.00170 -0.00085
Br21 -0.00060 -0.00159 0.00198
Br22 -0.00195 0.00137 -0.00258
Br23 0.00045 0.00019 -0.00074
Br24 -0.00044 -0.00083 0.00017
Br25 -0.00059 0.00034 0.00203
Br26 0.00071 0.00103 -0.00213
Br27 -0.00072 0.00032 0.00239
Br28 -0.00003 0.00038 -0.00018
Br29 -0.00162 -0.00268 -0.00302
Br30 -0.00140 0.00264 0.00224
Br31 -0.00197 -0.00285 0.00250
Br32 0.00106 0.00134 -0.00092
Br33 0.00018 0.00000 -0.00098
Br34 -0.00059 -0.00338 -0.00048
Br35 0.00132 0.00231 0.00586
Br36 0.00176 0.00119 -0.00171
Br37 0.00049 0.00240 -0.00195
Br38 -0.00060 0.00031 0.00135
Br39 0.00038 0.00027 0.00087
Br40 -0.00037 -0.00086 -0.00103
Br41 -0.00008 -0.00104 0.00096
Br42 0.01049 0.00024 0.00228
Pb1 0.02668 0.00130 0.00008
Pb2 0.00009 -0.00011 0.00012
Pb3 -0.00005 0.00101 -0.00009
Pb4 0.00016 -0.00101 0.00049
Pb5 -0.00036 -0.00059 -0.00119
Pb6 -0.00036 0.00036 0.00022

Br9 moved by -0.01500 0.00002 -0.00008
B1 -0.00008 -0.00090 -0.00026
B2 -0.00072 0.00006 -0.00056
B3 -0.00143 0.00104 0.00027
B4 0.00037 -0.00074 -0.00008
B5 -0.00303 0.00059 -0.00133
B6 0.00128 0.00090 -0.00085
Cu1 0.00055 -0.00059 -0.00011
Cu2 0.00047 0.00004 0.00003
Cu3 -0.00011 -0.00051 0.00015
Cu4 -0.00030 0.00106 -0.00009
Cu5 -0.00002 0.00016 -0.00018
Cu6 0.00034 -0.00011 -0.00046
Br1 -0.00094 -0.00165 -0.00341
Br2 -0.00036 0.00421 0.00218
Br3 0.00096 -0.00297 0.00274
Br4 -0.00025 -0.00081 0.00143
Br5 0.00068 -0.00083 -0.00230
Br6 -0.00157 -0.00495 -0.00240
Br7 -0.00264 0.00006 0.00235
Br8 0.00394 0.00482 -0.00205
Br9 0.04865 0.00074 0.00140
Br10 -0.00317 -0.00143 -0.00041
Br11 -0.00053 0.00036 0.00156
Br12 0.00075 -0.00078 -0.00221
Br13 0.00010 -0.00152 0.00126
Br14 0.00030 0.00056 0.00008
Br15 0.00125 -0.00108 -0.00455
Br16 0.00073 0.00558 0.00082
Br17 0.00295 -0.00221 0.00383
Br18 0.00065 0.00138 -0.00051
Br19 -0.00035 0.00140 -0.00071
Br20 0.00021 -0.00175 -0.00121
Br21 -0.00061 -0.00160 0.00199
Br22 -0.00212 0.00142 -0.00273
Br23 0.00039 0.00019 -0.00070
Br24 -0.00045 -0.00081 0.00018
Br25 -0.00059 0.00035 0.00202
Br26 0.00070 0.00104 -0.00213
Br27 -0.00071 0.00033 0.00238
Br28 0.00005 0.00038 -0.00019
Br29 -0.00176 -0.00268 -0.00317
Br30 -0.00141 0.00260 0.00222
Br31 -0.00197 -0.00285 0.00250
Br32 -0.00053 0.00136 -0.00095
Br33 0.00019 -0.00001 -0.00098
Br34 -0.00060 -0.00341 -0.00049
Br35 -0.00421 0.00037 0.00605
Br36 0.00175 0.00117 -0.00169
Br37 0.00042 0.00233 -0.00202
Br38 0.00028 0.00085 0.00148
Br39 0.00038 0.00027 0.00085
Br40 -0.00037 -0.00086 -0.00103
Br41 -0.00008 -0.00105 0.00096
Br42 -0.01050 0.00062 0.00170
Pb1 -0.02680 0.00043 -0.00032
Pb2 0.00008 -0.00011 0.00011
Pb3 -0.00010 0.00094 -0.00013
Pb4 -0.00013 -0.00089 0.00049
Pb5 -0.00026 -0.00064 -0.00103
Pb6 0.00029 0.00013 0.00021

Br9 moved by -0.00058 0.01499 -0.00008
B1 0.00027 -0.00055 -0.00361
B2 -0.00077 0.00017 -0.00059
B3 -0.00170 0.00058 0.00048
B4 0.00044 -0.00089 -0.00030
B5 -0.00349 0.00404 0.00253
B6 0.00096 0.00075 -0.00143
Cu1 0.00056 -0.00066 -0.00014
Cu2 0.00046 0.00011 0.00003
Cu3 -0.00014 -0.00031 0.00009
Cu4 -0.00027 0.00114 -0.00022
Cu5 0.00004 0.00007 -0.00033
Cu6 0.00040 -0.00026 -0.00055
Br1 -0.00093 -0.00168 -0.00333
Br2 -0.00034 0.00417 0.00215
Br3 0.00109 -0.00308 0.00293
Br4 -0.00025 -0.00077 0.00138
Br5 0.00069 -0.00088 -0.00229
Br6 -0.00049 -0.00701 -0.00335
Br7 0.00123 0.00577 0.00712
Br8 0.00404 0.00457 -0.00287
Br9 0.00066 -0.03113 -0.02523
Br10 0.00005 -0.00219 -0.00646
Br11 -0.00053 0.00038 0.00153
Br12 0.00075 -0.00078 -0.00218
Br13 0.00013 -0.00158 0.00127
Br14 0.00035 0.00073 -0.00033
Br15 0.00119 -0.00104 -0.00444
Br16 0.00074 0.00571 0.00088
Br17 0.00298 -0.00227 0.00385
Br18 0.00062 0.00154 -0.00023
Br19 -0.00035 0.00141 -0.00068
Br20 -0.00022 -0.00075 -0.00019
Br21 -0.00059 -0.00157 0.00186
Br22 -0.00188 0.00101 -0.00221
Br23 0.00042 0.00034 -0.00107
Br24 -0.00046 -0.00018 -0.00001
Br25 -0.00061 0.00027 0.00209
Br26 0.00071 0.00097 -0.00210
Br27 -0.00076 0.00032 0.00246
Br28 0.00000 0.00093 -0.00017
Br29 -0.00154 -0.00261 -0.00285
Br30 -0.00140 0.00273 0.00233
Br31 -0.00198 -0.00287 0.00251
Br32 0.00021 0.00057 -0.00140
Br33 0.00017 0.00004 -0.00095
Br34 -0.00051 -0.00316 -0.00040
Br35 -0.00030 0.00619 0.00193
Br36 0.00190 0.00137 -0.00192
Br37 0.00046 0.00253 -0.00192
Br38 -0.00012 0.00109 0.00134
Br39 0.00034 0.00032 0.00093
Br40 -0.00039 -0.00081 -0.00097
Br41 -0.00008 -0.00100 0.00096
Br42 -0.00040 -0.00067 0.00695
Pb1 -0.00101 0.01956 0.02520
Pb2 0.00010 -0.00064 0.00023
Pb3 -0.00012 0.00007 0.00104
Pb4 0.00001 -0.00200 -0.00015
Pb5 -0.00029 -0.00155 -0.00100
Pb6 -0.00004 0.00345 0.00181

Br9 moved by 0.00058 -0.01499 0.00008
B1 0.00065 -0.00031 0.00230
B2 -0.00069 -0.00002 -0.00057
B3 -0.00120 0.00146 0.00011
B4 0.00031 -0.00059 0.00013
B5 -0.00214 -0.00270 -0.00427
B6 0.00148 0.00102 -0.00037
Cu1 0.00054 -0.00053 -0.00009
Cu2 0.00049 -0.00003 0.00002
Cu3 -0.00007 -0.00068 0.00019
Cu4 -0.00032 0.00099 0.00002
Cu5 -0.00007 0.00024 -0.00005
Cu6 0.00029 0.00002 -0.00038
Br1 -0.00094 -0.00162 -0.00346
Br2 -0.00037 0.00424 0.00220
Br3 0.00084 -0.00286 0.00255
Br4 -0.00025 -0.00087 0.00146
Br5 0.00068 -0.00077 -0.00230
Br6 0.00041 -0.00419 -0.00023
Br7 -0.00009 -0.00534 -0.00109
Br8 0.00390 0.00514 -0.00156
Br9 -0.00102 0.02901 0.02285
Br10 0.00011 -0.00076 0.00541
Br11 -0.00055 0.00034 0.00158
Br12 0.00075 -0.00077 -0.00222
Br13 0.00006 -0.00147 0.00126
Br14 0.00031 0.00040 0.00045
Br15 0.00131 -0.00111 -0.00465
Br16 0.00072 0.00546 0.00076
Br17 0.00293 -0.00218 0.00382
Br18 0.00062 0.00124 -0.00080
Br19 -0.00034 0.00140 -0.00073
Br20 0.00016 -0.00266 -0.00185
Br21 -0.00062 -0.00163 0.00210
Br22 -0.00220 0.00179 -0.00309
Br23 0.00041 0.00005 -0.00037
Br24 -0.00043 -0.00144 0.00035
Br25 -0.00059 0.00041 0.00196
Br26 0.00071 0.00110 -0.00216
Br27 -0.00069 0.00033 0.00230
Br28 0.00001 -0.00015 -0.00020
Br29 -0.00183 -0.00275 -0.00333
Br30 -0.00141 0.00251 0.00212
Br31 -0.00196 -0.00284 0.00249
Br32 0.00031 0.00211 -0.00046
Br33 0.00021 -0.00005 -0.00100
Br34 -0.00067 -0.00363 -0.00057
Br35 -0.00260 -0.00360 0.01000
Br36 0.00161 0.00099 -0.00148
Br37 0.00045 0.00220 -0.00206
Br38 -0.00021 0.00017 0.00150
Br39 0.00040 0.00022 0.00079
Br40 -0.00035 -0.00092 -0.00107
Br41 -0.00008 -0.00109 0.00095
Br42 0.00040 0.00146 -0.00280
Pb1 0.00095 -0.01650 -0.02379
Pb2 0.00007 0.00043 0.00001
Pb3 -0.00003 0.00185 -0.00122
Pb4 0.00002 0.00008 0.00111
Pb5 -0.00033 0.00029 -0.00117
Pb6 -0.00003 -0.00288 -0.00136

Br9 moved by -0.00024 -0.00369 0.01454
B1 0.00058 -0.00154 -0.00251
B2 -0.00115 0.00028 -0.00152
B3 -0.00159 0.00151 0.00117
B4 0.00059 -0.00081 -0.00061
B5 -0.00185 0.00358 -0.00157
B6 0.00069 0.00041 -0.00231
Cu1 0.00057 -0.00043 -0.00032
Cu2 0.00050 0.00031 -0.00028
Cu3 -0.00001 -0.00040 -0.00026
Cu4 -0.00016 0.00100 -0.00041
Cu5 0.00008 -0.00001 -0.00042
Cu6 0.00041 -0.00019 -0.00065
Br1 -0.00082 -0.00163 -0.00261
Br2 -0.00032 0.00414 0.00225
Br3 0.00120 -0.00320 0.00310
Br4 -0.00025 -0.00087 0.00142
Br5 0.00063 -0.00092 -0.00219
Br6 0.00073 -0.00838 0.00173
Br7 0.00086 0.00131 0.00406
Br8 0.00355 0.00404 -0.00169
Br9 -0.00044 -0.01670 -0.05956
Br10 0.00001 -0.00572 0.00420
Br11 -0.00054 0.00027 0.00166
Br12 0.00075 -0.00086 -0.00207
Br13 0.00005 -0.00164 0.00140
Br14 0.00034 -0.00029 -0.00058
Br15 0.00113 -0.00103 -0.00418
Br16 0.00074 0.00573 0.00090
Br17 0.00324 -0.00254 0.00419
Br18 0.00060 0.00161 -0.00021
Br19 -0.00040 0.00147 -0.00063
Br20 -0.00027 -0.00069 -0.00046
Br21 -0.00052 -0.00174 0.00144
Br22 -0.00216 0.00137 -0.00279
Br23 0.00043 0.00021 -0.00169
Br24 -0.00045 -0.00064 -0.00018
Br25 -0.00068 0.00032 0.00223
Br26 0.00067 0.00100 -0.00194
Br27 -0.00074 0.00036 0.00249
Br28 0.00000 0.00120 -0.00082
Br29 -0.00135 -0.00250 -0.00235
Br30 -0.00145 0.00305 0.00254
Br31 -0.00207 -0.00301 0.00262
Br32 0.00025 0.00110 -0.00009
Br33 0.00015 -0.00005 -0.00088
Br34 -0.00064 -0.00360 -0.00077
Br35 -0.00200 -0.00227 0.00678
Br36 0.00182 0.00117 -0.00193
Br37 0.00045 0.00198 -0.00302
Br38 -0.00029 0.00339 0.00103
Br39 0.00035 0.00034 0.00094
Br40 -0.00042 -0.00080 -0.00090
Br41 -0.00006 -0.00106 0.00098
Br42 -0.00019 -0.00036 0.00771
Pb1 -0.00019 0.02261 0.04505
Pb2 0.00009 0.00014 0.00017
Pb3 -0.00011 0.00144 0.00261
Pb4 0.00005 -0.00287 -0.00004
Pb5 -0.00031 -0.00153 0.00110
Pb6 -0.00005 0.00296 -0.00131

Br9 moved by 0.00024 0.00369 -0.01454
B1 0.00035 0.00067 0.00124
B2 -0.00031 -0.00014 0.00035
B3 -0.00131 0.00053 -0.00058
B4 0.00016 -0.00066 0.00043
B5 -0.00377 -0.00219 -0.00018
B6 0.00175 0.00135 0.00051
Cu1 0.00052 -0.00075 0.00009
Cu2 0.00045 -0.00023 0.00033
Cu3 -0.00020 -0.00059 0.00053
Cu4 -0.00043 0.00113 0.00021
Cu5 -0.00011 0.00032 0.00004
Cu6 0.00028 -0.00005 -0.00029
Br1 -0.00105 -0.00168 -0.00417
Br2 -0.00038 0.00427 0.00211
Br3 0.00073 -0.00274 0.00238
Br4 -0.00025 -0.00076 0.00143
Br5 0.00072 -0.00075 -0.00240
Br6 -0.00076 -0.00289 -0.00514
Br7 0.00026 -0.00107 0.00183
Br8 0.00439 0.00567 -0.00276
Br9 0.00007 0.01582 0.05769
Br10 0.00016 0.00282 -0.00529
Br11 -0.00052 0.00045 0.00145
Br12 0.00074 -0.00070 -0.00234
Br13 0.00015 -0.00140 0.00113
Br14 0.00032 0.00141 0.00071
Br15 0.00137 -0.00113 -0.00490
Br16 0.00072 0.00544 0.00074
Br17 0.00268 -0.00191 0.00349
Br18 0.00063 0.00117 -0.00081
Br19 -0.00031 0.00134 -0.00078
Br20 0.00021 -0.00274 -0.00160
Br21 -0.00069 -0.00145 0.00252
Br22 -0.00192 0.00144 -0.00253
Br23 0.00040 0.00017 0.00023
Br24 -0.00044 -0.00099 0.00052
Br25 -0.00051 0.00036 0.00182
Br26 0.00074 0.00107 -0.00231
Br27 -0.00069 0.00029 0.00228
Br28 0.00001 -0.00042 0.00044
Br29 -0.00202 -0.00286 -0.00383
Br30 -0.00137 0.00219 0.00192
Br31 -0.00187 -0.00270 0.00239
Br32 0.00027 0.00160 -0.00176
Br33 0.00022 0.00003 -0.00107
Br34 -0.00055 -0.00319 -0.00021
Br35 -0.00089 0.00501 0.00506
Br36 0.00169 0.00120 -0.00147
Br37 0.00047 0.00274 -0.00097
Br38 -0.00003 -0.00216 0.00179
Br39 0.00041 0.00020 0.00078
Br40 -0.00033 -0.00093 -0.00115
Br41 -0.00010 -0.00103 0.00093
Br42 0.00018 0.00116 -0.00360
Pb1 0.00009 -0.02073 -0.04400
Pb2 0.00008 -0.00034 0.00007
Pb3 -0.00004 0.00051 -0.00277
Pb4 -0.00002 0.00094 0.00101
Pb5 -0.00030 0.00029 -0.00327
Pb6 -0.00002 -0.00240 0.00172

Br10 moved by 0.01500 -0.00002 0.00008
B1 0.00028 -0.00041 -0.00064
B2 -0.00074 0.00009 -0.00056
B3 -0.00146 0.00105 0.00034
B4 0.00038 -0.00073 -0.00009
B5 -0.00277 0.00067 -0.00093
B6 0.00125 0.00093 -0.00090
Cu1 0.00055 -0.00059 -0.00011
Cu2 0.00047 0.00004 0.00003
Cu3 -0.00011 -0.00050 0.00014
Cu4 -0.00030 0.00106 -0.00010
Cu5 -0.00002 0.00016 -0.00018
Cu6 0.00034 -0.00012 -0.00046
Br1 -0.00091 -0.00168 -0.00343
Br2 -0.00029 0.00421 0.00219
Br3 0.00097 -0.00297 0.00273
Br4 -0.00023 -0.00079 0.00145
Br5 0.00068 -0.00083 -0.00229
Br6 -0.00001 -0.00561 -0.00178
Br7 0.00058 0.00001 0.00310
Br8 0.00396 0.00485 -0.00221
Br9 0.00311 -0.00081 -0.00112
Br10 -0.02186 -0.00184 -0.00011
Br11 -0.00053 0.00036 0.00155
Br12 0.00075 -0.00078 -0.00221
Br13 0.00010 -0.00153 0.00127
Br14 0.00076 0.00119 -0.00020
Br15 0.00125 -0.00108 -0.00455
Br16 0.00073 0.00558 0.00083
Br17 0.00295 -0.00223 0.00382
Br18 0.00058 0.00139 -0.00052
Br19 -0.00035 0.00141 -0.00071
Br20 -0.00002 -0.00168 -0.00104
Br21 -0.00060 -0.00161 0.00196
Br22 -0.00207 0.00142 -0.00274
Br23 -0.00008 0.00021 -0.00088
Br24 -0.00033 -0.00115 0.00033
Br25 -0.00059 0.00035 0.00202
Br26 0.00070 0.00104 -0.00213
Br27 -0.00072 0.00033 0.00238
Br28 0.00005 0.00033 -0.00016
Br29 -0.00157 -0.00275 -0.00306
Br30 -0.00142 0.00261 0.00223
Br31 -0.00197 -0.00285 0.00250
Br32 0.01076 0.00141 -0.00093
Br33 0.00018 -0.00001 -0.00098
Br34 -0.00060 -0.00341 -0.00050
Br35 -0.00138 0.00141 0.00599
Br36 0.00176 0.00118 -0.00171
Br37 0.00046 0.00236 -0.00199
Br38 -0.00005 0.00055 0.00140
Br39 0.00038 0.00027 0.00086
Br40 -0.00037 -0.00086 -0.00103
Br41 -0.00008 -0.00105 0.00095
Br42 0.00310 0.00044 0.00207
Pb1 0.00113 0.00166 0.00060
Pb2 0.00008 -0.00018 -0.00002
Pb3 0.00030 0.00070 -0.00012
Pb4 0.00004 -0.00089 0.00050
Pb5 -0.00032 -0.00052 -0.00110
Pb6 0.00316 0.00022 0.00025

Br10 moved by -0.01500 0.00002 -0.00008
B1 0.00065 -0.00044 -0.00060
B2 -0.00070 0.00005 -0.00057
B3 -0.00145 0.00099 0.00025
B4 0.00038 -0.00074 -0.00009
B5 -0.00287 0.00067 -0.00082
B6 0.00120 0.00085 -0.00088
Cu1 0.00055 -0.00060 -0.00012
Cu2 0.00048 0.00004 0.00003
Cu3 -0.00011 -0.00049 0.00014
Cu4 -0.00030 0.00107 -0.00010
Cu5 -0.00002 0.00016 -0.00019
Cu6 0.00034 -0.00012 -0.00047
Br1 -0.00096 -0.00163 -0.00339
Br2 -0.00042 0.00420 0.00217
Br3 0.00096 -0.00297 0.00274
Br4 -0.00027 -0.00083 0.00141
Br5 0.00068 -0.00083 -0.00229
Br6 -0.00006 -0.00558 -0.00179
Br7 0.00052 0.00024 0.00279
Br8 0.00399 0.00488 -0.00225
Br9 -0.00339 -0.00095 -0.00119
Br10 0.02201 -0.00106 -0.00009
Br11 -0.00053 0.00036 0.00155
Br12 0.00075 -0.00078 -0.00220
Br13 0.00010 -0.00153 0.00126
Br14 -0.00011 -0.00002 0.00033
Br15 0.00125 -0.00108 -0.00454
Br16 0.00073 0.00559 0.00082
Br17 0.00295 -0.00221 0.00385
Br18 0.00066 0.00139 -0.00049
Br19 -0.00036 0.00140 -0.00070
Br20 -0.00004 -0.00177 -0.00103
Br21 -0.00061 -0.00159 0.00199
Br22 -0.00201 0.00138 -0.00258
Br23 0.00092 0.00018 -0.00057
Br24 -0.00057 -0.00050 0.00003
Br25 -0.00059 0.00034 0.00202
Br26 0.00070 0.00104 -0.00213
Br27 -0.00072 0.00032 0.00238
Br28 -0.00004 0.00044 -0.00020
Br29 -0.00180 -0.00261 -0.00313
Br30 -0.00139 0.00262 0.00222
Br31 -0.00197 -0.00285 0.00250
Br32 -0.01023 0.00121 -0.00099
Br33 0.00018 0.00000 -0.00097
Br34 -0.00059 -0.00337 -0.00047
Br35 -0.00150 0.00137 0.00583
Br36 0.00175 0.00119 -0.00170
Br37 0.00046 0.00237 -0.00198
Br38 -0.00027 0.00069 0.00144
Br39 0.00038 0.00027 0.00086
Br40 -0.00037 -0.00086 -0.00103
Br41 -0.00008 -0.00104 0.00096
Br42 -0.00310 0.00027 0.00203
Pb1 -0.00125 0.00108 0.00094
Pb2 0.00009 -0.00005 0.00023
Pb3 -0.00045 0.00122 -0.00009
Pb4 -0.00001 -0.00102 0.00043
Pb5 -0.00029 -0.00073 -0.00109
Pb6 -0.00324 0.00036 -0.00049

Br10 moved by -0.00058 0.01499 -0.00008
B1 -0.00063 -0.00005 -0.00158
B2 -0.00052 0.00044 0.00044
B3 -0.00152 -0.00031 -0.00093
B4 0.00012 -0.00122 0.00020
B5 -0.00428 0.00185 0.00255
B6 0.00084 0.00070 -0.00159
Cu1 0.00057 -0.00080 -0.00010
Cu2 0.00045 -0.00003 0.00021
Cu3 -0.00022 -0.00030 0.00036
Cu4 -0.00037 0.00124 -0.00002
Cu5 0.00000 0.00015 -0.00024
Cu6 0.00040 -0.00029 -0.00054
Br1 -0.00112 -0.00178 -0.00350
Br2 -0.00028 0.00385 0.00190
Br3 0.00116 -0.00310 0.00305
Br4 -0.00025 -0.00071 0.00054
Br5 0.00071 -0.00085 -0.00235
Br6 -0.00006 -0.00595 -0.00241
Br7 0.00085 0.00106 0.00438
Br8 0.00484 0.00542 -0.00346
Br9 -0.00025 -0.00153 -0.00580
Br10 0.00045 -0.04931 0.00404
Br11 -0.00051 0.00044 0.00146
Br12 0.00074 -0.00074 -0.00222
Br13 0.00018 -0.00152 0.00116
Br14 0.00093 0.00561 -0.00250
Br15 0.00125 -0.00106 -0.00494
Br16 0.00075 0.00593 0.00088
Br17 0.00288 -0.00214 0.00366
Br18 0.00060 0.00190 0.00044
Br19 -0.00032 0.00137 -0.00072
Br20 0.00015 -0.00225 -0.00102
Br21 -0.00084 -0.00138 0.00244
Br22 -0.00137 0.00083 -0.00175
Br23 0.00016 0.00052 0.00254
Br24 -0.00049 0.00544 -0.00175
Br25 -0.00054 0.00025 0.00193
Br26 0.00074 0.00096 -0.00222
Br27 -0.00074 0.00030 0.00241
Br28 -0.00007 0.00341 0.00007
Br29 -0.00148 -0.00255 -0.00282
Br30 -0.00138 0.00269 0.00238
Br31 -0.00177 -0.00260 0.00223
Br32 -0.00035 0.00030 -0.00197
Br33 0.00016 0.00008 -0.00096
Br34 -0.00039 -0.00252 0.00005
Br35 -0.00091 0.00113 0.00203
Br36 0.00186 0.00140 -0.00170
Br37 0.00043 0.00297 -0.00160
Br38 -0.00048 0.00644 0.00275
Br39 0.00034 0.00030 0.00094
Br40 -0.00037 -0.00083 -0.00102
Br41 -0.00010 -0.00097 0.00099
Br42 -0.00006 0.00320 0.00808
Pb1 0.00021 0.02854 -0.00502
Pb2 0.00025 -0.00386 0.00243
Pb3 -0.00018 -0.00011 -0.00253
Pb4 0.00011 -0.00379 -0.00184
Pb5 -0.00019 -0.00530 -0.00114
Pb6 -0.00004 0.00913 0.00375

Br10 moved by 0.00058 -0.01499 0.00008
B1 0.00154 -0.00079 0.00031
B2 -0.00095 -0.00028 -0.00162
B3 -0.00137 0.00234 0.00149
B4 0.00062 -0.00024 -0.00034
B5 -0.00133 -0.00054 -0.00436
B6 0.00160 0.00105 -0.00022
Cu1 0.00053 -0.00039 -0.00014
Cu2 0.00050 0.00011 -0.00016
Cu3 0.00001 -0.00069 -0.00009
Cu4 -0.00022 0.00089 -0.00018
Cu5 -0.00003 0.00017 -0.00014
Cu6 0.00029 0.00005 -0.00040
Br1 -0.00075 -0.00153 -0.00325
Br2 -0.00042 0.00454 0.00245
Br3 0.00077 -0.00283 0.00242
Br4 -0.00025 -0.00094 0.00228
Br5 0.00065 -0.00081 -0.00223
Br6 -0.00001 -0.00522 -0.00115
Br7 0.00026 -0.00082 0.00154
Br8 0.00310 0.00430 -0.00096
Br9 -0.00003 -0.00010 0.00341
Br10 -0.00029 0.04809 -0.00580
Br11 -0.00056 0.00027 0.00165
Br12 0.00076 -0.00082 -0.00218
Br13 0.00002 -0.00154 0.00137
Br14 -0.00026 -0.00438 0.00254
Br15 0.00125 -0.00111 -0.00416
Br16 0.00071 0.00523 0.00075
Br17 0.00304 -0.00232 0.00403
Br18 0.00064 0.00088 -0.00148
Br19 -0.00038 0.00145 -0.00069
Br20 -0.00021 -0.00120 -0.00105
Br21 -0.00038 -0.00182 0.00154
Br22 -0.00270 0.00196 -0.00355
Br23 0.00066 -0.00014 -0.00394
Br24 -0.00040 -0.00697 0.00204
Br25 -0.00065 0.00042 0.00212
Br26 0.00068 0.00111 -0.00203
Br27 -0.00070 0.00035 0.00235
Br28 0.00008 -0.00261 -0.00045
Br29 -0.00189 -0.00281 -0.00335
Br30 -0.00144 0.00256 0.00208
Br31 -0.00217 -0.00310 0.00276
Br32 0.00087 0.00248 0.00022
Br33 0.00021 -0.00009 -0.00099
Br34 -0.00079 -0.00425 -0.00101
Br35 -0.00199 0.00167 0.00988
Br36 0.00165 0.00096 -0.00168
Br37 0.00049 0.00177 -0.00238
Br38 0.00016 -0.00525 0.00005
Br39 0.00040 0.00024 0.00079
Br40 -0.00036 -0.00090 -0.00103
Br41 -0.00006 -0.00112 0.00093
Br42 0.00006 -0.00246 -0.00409
Pb1 -0.00036 -0.02800 0.00734
Pb2 -0.00008 0.00364 -0.00212
Pb3 0.00002 0.00232 0.00241
Pb4 -0.00009 0.00183 0.00287
Pb5 -0.00042 0.00405 -0.00107
Pb6 -0.00002 -0.00866 -0.00332

Br10 moved by -0.00024 -0.00369 0.01454
B1 -0.00062 -0.00192 -0.00243
B2 -0.00170 0.00077 -0.00264
B3 -0.00137 0.00136 0.00052
B4 0.00043 -0.00019 0.00014
B5 -0.00171 0.00087 -0.00305
B6 0.00123 -0.00009 -0.00229
Cu1 0.00064 -0.00059 -0.00043
Cu2 0.00058 0.00016 -0.00041
Cu3 0.00000 -0.00029 -0.00035
Cu4 -0.00019 0.00122 -0.00045
Cu5 0.00008 0.00008 -0.00046
Cu6 0.00044 -0.00024 -0.00071
Br1 -0.00076 -0.00156 -0.00144
Br2 -0.00026 0.00372 0.00232
Br3 0.00085 -0.00291 0.00269
Br4 -0.00026 -0.00123 0.00090
Br5 0.00058 -0.00096 -0.00212
Br6 -0.00004 -0.00571 -0.00158
Br7 0.00135 0.00128 0.00665
Br8 0.00328 0.00418 -0.00133
Br9 -0.00033 -0.00649 0.00328
Br10 0.00076 0.01540 -0.04308
Br11 -0.00059 0.00033 0.00173
Br12 0.00072 -0.00080 -0.00201
Br13 0.00005 -0.00164 0.00143
Br14 -0.00008 -0.00307 -0.00080
Br15 0.00129 -0.00118 -0.00456
Br16 0.00075 0.00538 0.00064
Br17 0.00365 -0.00297 0.00475
Br18 0.00063 0.00127 -0.00137
Br19 -0.00037 0.00142 -0.00064
Br20 -0.00009 -0.00043 -0.00036
Br21 -0.00059 -0.00167 0.00201
Br22 -0.00169 0.00122 -0.00217
Br23 0.00044 -0.00002 -0.00177
Br24 -0.00044 -0.00080 -0.00087
Br25 -0.00066 0.00027 0.00226
Br26 0.00065 0.00092 -0.00184
Br27 -0.00076 0.00031 0.00253
Br28 0.00005 -0.00006 -0.00115
Br29 -0.00151 -0.00257 -0.00229
Br30 -0.00159 0.00351 0.00269
Br31 -0.00205 -0.00307 0.00251
Br32 0.00035 0.00637 0.00613
Br33 0.00014 0.00001 -0.00086
Br34 -0.00062 -0.00351 -0.00065
Br35 -0.00181 0.00137 0.00827
Br36 0.00167 0.00104 -0.00174
Br37 0.00046 0.00204 -0.00247
Br38 0.00007 -0.00253 -0.00037
Br39 0.00033 0.00032 0.00101
Br40 -0.00040 -0.00081 -0.00091
Br41 -0.00010 -0.00100 0.00103
Br42 -0.00002 0.00565 -0.00333
Pb1 -0.00034 -0.00634 0.01207
Pb2 0.00001 0.00175 0.00111
Pb3 -0.00010 -0.00052 0.00355
Pb4 0.00001 -0.00152 0.00321
Pb5 -0.00032 0.00092 -0.00034
Pb6 -0.00007 -0.00645 0.01987

Br10 moved by 0.00024 0.00369 -0.01454
B1 0.00152 0.00106 0.00118
B2 0.00026 -0.00063 0.00149
B3 -0.00153 0.00067 0.00007
B4 0.00033 -0.00129 -0.00031
B5 -0.00392 0.00048 0.00128
B6 0.00122 0.00187 0.00051
Cu1 0.00046 -0.00060 0.00021
Cu2 0.00037 -0.00008 0.00046
Cu3 -0.00021 -0.00070 0.00064
Cu4 -0.00040 0.00091 0.00026
Cu5 -0.00011 0.00023 0.00009
Cu6 0.00024 0.00000 -0.00022
Br1 -0.00111 -0.00174 -0.00536
Br2 -0.00045 0.00469 0.00202
Br3 0.00108 -0.00302 0.00278
Br4 -0.00024 -0.00040 0.00195
Br5 0.00078 -0.00069 -0.00247
Br6 -0.00004 -0.00548 -0.00198
Br7 -0.00022 -0.00099 -0.00060
Br8 0.00467 0.00554 -0.00311
Br9 0.00004 0.00464 -0.00554
Br10 -0.00062 -0.01768 0.04266
Br11 -0.00049 0.00038 0.00139
Br12 0.00078 -0.00076 -0.00240
Br13 0.00014 -0.00141 0.00110
Br14 0.00075 0.00425 0.00093
Br15 0.00122 -0.00098 -0.00453
Br16 0.00071 0.00579 0.00099
Br17 0.00225 -0.00147 0.00291
Br18 0.00061 0.00150 0.00035
Br19 -0.00033 0.00139 -0.00077
Br20 0.00004 -0.00299 -0.00169
Br21 -0.00062 -0.00153 0.00196
Br22 -0.00239 0.00157 -0.00313
Br23 0.00039 0.00041 0.00031
Br24 -0.00045 -0.00087 0.00123
Br25 -0.00053 0.00041 0.00179
Br26 0.00077 0.00115 -0.00241
Br27 -0.00069 0.00034 0.00223
Br28 -0.00004 0.00083 0.00078
Br29 -0.00186 -0.00279 -0.00390
Br30 -0.00122 0.00172 0.00176
Br31 -0.00189 -0.00264 0.00249
Br32 0.00017 -0.00375 -0.00811
Br33 0.00024 -0.00002 -0.00109
Br34 -0.00057 -0.00327 -0.00032
Br35 -0.00108 0.00141 0.00359
Br36 0.00184 0.00132 -0.00166
Br37 0.00046 0.00269 -0.00151
Br38 -0.00039 0.00375 0.00320
Br39 0.00041 0.00023 0.00072
Br40 -0.00033 -0.00092 -0.00115
Br41 -0.00007 -0.00109 0.00088
Br42 0.00002 -0.00480 0.00747
Pb1 0.00021 0.00851 -0.01038
Pb2 0.00016 -0.00197 -0.00089
Pb3 -0.00005 0.00247 -0.00375
Pb4 0.00002 -0.00041 -0.00224
Pb5 -0.00030 -0.00215 -0.00186
Pb6 0.00002 0.00689 -0.02025

Br11 moved by 0.01500 -0.00002 0.00008
B1 0.00039 -0.00034 -0.00069
B2 -0.00056 -0.00012 -0.00032
B3 -0.00111 0.00184 0.00025
B4 0.00038 -0.00058 -0.00001
B5 -0.00308 0.00022 -0.00070
B6 0.00120 0.00091 -0.00089
Cu1 0.00601 0.00009 -0.00123
Cu2 0.02358 -0.01630 -0.02303
Cu3 -0.00009 -0.00122 0.00045
Cu4 -0.00032 0.00133 -0.00018
Cu5 -0.00003 0.00035 -0.00016
Cu6 0.00091 -0.00003 -0.00079
Br1 -0.00099 -0.00162 -0.00356
Br2 -0.00039 0.00425 0.00213
Br3 0.00098 -0.00301 0.00271
Br4 -0.00025 -0.00085 0.00135
Br5 0.00014 0.00079 -0.00065
Br6 0.00003 -0.00536 -0.00173
Br7 0.00057 0.00011 0.00299
Br8 0.00410 0.00465 -0.00144
Br9 -0.00014 -0.00083 -0.00120
Br10 0.00008 -0.00147 -0.00053
Br11 -0.03914 0.02392 0.03112
Br12 0.00542 0.00346 -0.01133
Br13 0.00331 -0.00807 0.00301
Br14 0.00033 0.00054 0.00001
Br15 0.00126 -0.00111 -0.00460
Br16 0.00072 0.00550 0.00079
Br17 0.00284 -0.00219 0.00361
Br18 0.00062 0.00138 -0.00055
Br19 -0.00032 0.00131 -0.00072
Br20 -0.00002 -0.00175 -0.00104
Br21 -0.00061 -0.00182 0.00176
Br22 -0.00200 0.00135 -0.00263
Br23 0.00042 0.00016 -0.00076
Br24 -0.00044 -0.00085 0.00010
Br25 -0.00069 0.00045 0.00206
Br26 0.00072 0.00101 -0.00211
Br27 -0.00073 0.00024 0.00241
Br28 0.00001 0.00038 -0.00026
Br29 -0.00168 -0.00269 -0.00308
Br30 -0.00141 0.00261 0.00223
Br31 -0.00199 -0.00290 0.00251
Br32 0.00026 0.00135 -0.00098
Br33 -0.00122 -0.00002 -0.00111
Br34 -0.00072 -0.00432 -0.00119
Br35 -0.00145 0.00143 0.00590
Br36 0.00165 0.00099 -0.00158
Br37 0.00046 0.00235 -0.00208
Br38 -0.00016 0.00066 0.00136
Br39 0.00046 0.00006 0.00089
Br40 -0.00037 -0.00110 -0.00101
Br41 0.00347 -0.00643 0.00140
Br42 0.00000 0.00046 0.00202
Pb1 -0.00006 0.00127 0.00085
Pb2 0.00008 -0.00005 0.00026
Pb3 -0.00007 0.00102 -0.00002
Pb4 0.00002 -0.00099 0.00056
Pb5 -0.00031 -0.00063 -0.00089
Pb6 -0.00004 0.00021 0.00036

Br11 moved by -0.01500 0.00002 -0.00008
B1 0.00052 -0.00051 -0.00059
B2 -0.00089 0.00026 -0.00083
B3 -0.00178 0.00021 0.00032
B4 0.00037 -0.00089 -0.00015
B5 -0.00255 0.00112 -0.00107
B6 0.00125 0.00085 -0.00089
Cu1 -0.00491 -0.00102 0.00079
Cu2 -0.02360 0.01730 0.02428
Cu3 -0.00012 0.00024 -0.00018
Cu4 -0.00028 0.00081 -0.00001
Cu5 0.00000 -0.00003 -0.00021
Cu6 -0.00022 -0.00020 -0.00016
Br1 -0.00088 -0.00168 -0.00323
Br2 -0.00032 0.00416 0.00223
Br3 0.00094 -0.00292 0.00276
Br4 -0.00025 -0.00079 0.00149
Br5 0.00120 -0.00240 -0.00388
Br6 -0.00010 -0.00582 -0.00184
Br7 0.00055 0.00013 0.00292
Br8 0.00385 0.00507 -0.00301
Br9 -0.00014 -0.00085 -0.00119
Br10 0.00008 -0.00151 -0.00043
Br11 0.03895 -0.02438 -0.02924
Br12 -0.00380 -0.00506 0.00707
Br13 -0.00306 0.00514 -0.00048
Br14 0.00033 0.00058 0.00012
Br15 0.00124 -0.00105 -0.00449
Br16 0.00074 0.00566 0.00085
Br17 0.00307 -0.00225 0.00407
Br18 0.00062 0.00140 -0.00048
Br19 -0.00038 0.00150 -0.00069
Br20 -0.00004 -0.00169 -0.00102
Br21 -0.00060 -0.00138 0.00220
Br22 -0.00208 0.00144 -0.00268
Br23 0.00042 0.00023 -0.00068
Br24 -0.00045 -0.00078 0.00024
Br25 -0.00050 0.00023 0.00201
Br26 0.00069 0.00106 -0.00216
Br27 -0.00071 0.00040 0.00236
Br28 0.00000 0.00039 -0.00011
Br29 -0.00170 -0.00267 -0.00311
Br30 -0.00140 0.00262 0.00223
Br31 -0.00196 -0.00281 0.00250
Br32 0.00026 0.00134 -0.00088
Br33 0.00159 -0.00001 -0.00082
Br34 -0.00048 -0.00248 0.00022
Br35 -0.00144 0.00136 0.00595
Br36 0.00185 0.00137 -0.00182
Br37 0.00045 0.00238 -0.00189
Br38 -0.00016 0.00056 0.00146
Br39 0.00029 0.00048 0.00084
Br40 -0.00036 -0.00063 -0.00105
Br41 -0.00370 0.00424 0.00056
Br42 0.00000 0.00036 0.00208
Pb1 -0.00007 0.00140 0.00074
Pb2 0.00009 -0.00015 -0.00001
Pb3 -0.00007 0.00092 -0.00017
Pb4 0.00001 -0.00093 0.00042
Pb5 -0.00031 -0.00062 -0.00131
Pb6 -0.00003 0.00031 0.00008

Br11 moved by -0.00058 0.01499 -0.00008
B1 0.00061 -0.00085 -0.00069
B2 -0.00103 0.00034 -0.00110
B3 -0.00114 0.00147 -0.00002
B4 0.00016 -0.00126 0.00007
B5 -0.00368 0.00022 -0.00070
B6 0.00122 0.00141 -0.00054
Cu1 0.00077 0.04019 -0.02685
Cu2 -0.01849 0.01866 0.01620
Cu3 -0.00028 -0.00024 -0.00077
Cu4 -0.00014 0.00009 0.00001
Cu5 0.00019 -0.00090 -0.00027
Cu6 0.00030 -0.00131 0.00040
Br1 -0.00084 -0.00169 -0.00312
Br2 -0.00029 0.00416 0.00228
Br3 0.00088 -0.00302 0.00282
Br4 -0.00025 -0.00077 0.00146
Br5 0.00286 0.00113 0.00100
Br6 0.00002 -0.00555 -0.00172
Br7 0.00057 0.00019 0.00305
Br8 0.00391 0.00645 -0.00452
Br9 -0.00014 -0.00082 -0.00128
Br10 0.00008 -0.00141 -0.00049
Br11 0.02508 -0.08674 0.01505
Br12 0.00493 -0.00730 -0.00818
Br13 -0.00509 0.01377 0.00132
Br14 0.00032 0.00062 0.00013
Br15 0.00129 -0.00101 -0.00463
Br16 0.00078 0.00581 0.00084
Br17 0.00311 -0.00231 0.00418
Br18 0.00063 0.00136 -0.00065
Br19 -0.00045 0.00183 -0.00067
Br20 -0.00010 -0.00148 -0.00099
Br21 -0.00071 -0.00160 0.00228
Br22 -0.00212 0.00150 -0.00273
Br23 0.00041 0.00024 -0.00064
Br24 -0.00044 -0.00079 0.00022
Br25 -0.00040 0.00023 0.00205
Br26 0.00079 0.00121 -0.00206
Br27 -0.00073 0.00071 0.00236
Br28 0.00001 0.00041 -0.00023
Br29 -0.00176 -0.00278 -0.00337
Br30 -0.00131 0.00229 0.00206
Br31 -0.00183 -0.00260 0.00237
Br32 0.00026 0.00131 -0.00092
Br33 0.00019 -0.00070 -0.00126
Br34 -0.00091 -0.00308 0.00033
Br35 -0.00113 0.00141 0.00550
Br36 0.00155 0.00077 -0.00156
Br37 0.00046 0.00230 -0.00202
Br38 -0.00016 0.00052 0.00130
Br39 0.00016 0.00113 0.00086
Br40 -0.00069 -0.00006 -0.00090
Br41 -0.00702 0.01534 0.00208
Br42 0.00000 0.00033 0.00197
Pb1 -0.00007 0.00128 0.00107
Pb2 0.00009 -0.00020 0.00007
Pb3 -0.00007 0.00087 -0.00023
Pb4 0.00001 -0.00092 0.00075
Pb5 -0.00031 -0.00050 -0.00110
Pb6 -0.00003 0.00032 0.00012

Br11 moved by 0.00058 -0.01499 0.00008
B1 0.00031 -0.00001 -0.00058
B2 -0.00042 -0.00021 -0.00006
B3 -0.00176 0.00057 0.00060
B4 0.00059 -0.00021 -0.00024
B5 -0.00196 0.00111 -0.00109
B6 0.00122 0.00036 -0.00126
Cu1 0.00036 -0.04384 0.02888
Cu2 0.01868 -0.01820 -0.01537
Cu3 0.00005 -0.00069 0.00105
Cu4 -0.00046 0.00204 -0.00020
Cu5 -0.00023 0.00122 -0.00010
Cu6 0.00038 0.00107 -0.00132
Br1 -0.00103 -0.00161 -0.00367
Br2 -0.00041 0.00425 0.00207
Br3 0.00105 -0.00291 0.00265
Br4 -0.00025 -0.00087 0.00138
Br5 -0.00149 -0.00277 -0.00552
Br6 -0.00010 -0.00564 -0.00184
Br7 0.00056 0.00006 0.00287
Br8 0.00402 0.00329 0.00002
Br9 -0.00015 -0.00086 -0.00111
Br10 0.00008 -0.00157 -0.00047
Br11 -0.02548 0.08954 -0.01492
Br12 -0.00341 0.00584 0.00366
Br13 0.00514 -0.01651 0.00124
Br14 0.00033 0.00051 -0.00001
Br15 0.00121 -0.00115 -0.00446
Br16 0.00068 0.00536 0.00080
Br17 0.00280 -0.00214 0.00349
Br18 0.00061 0.00142 -0.00038
Br19 -0.00024 0.00098 -0.00075
Br20 0.00004 -0.00196 -0.00108
Br21 -0.00050 -0.00160 0.00169
Br22 -0.00196 0.00129 -0.00258
Br23 0.00042 0.00015 -0.00080
Br24 -0.00045 -0.00084 0.00012
Br25 -0.00078 0.00043 0.00200
Br26 0.00062 0.00087 -0.00219
Br27 -0.00070 -0.00007 0.00240
Br28 0.00001 0.00036 -0.00014
Br29 -0.00161 -0.00258 -0.00282
Br30 -0.00150 0.00296 0.00240
Br31 -0.00211 -0.00311 0.00263
Br32 0.00026 0.00139 -0.00094
Br33 0.00019 0.00063 -0.00064
Br34 -0.00027 -0.00371 -0.00133
Br35 -0.00176 0.00137 0.00636
Br36 0.00196 0.00160 -0.00183
Br37 0.00045 0.00243 -0.00195
Br38 -0.00016 0.00069 0.00153
Br39 0.00058 -0.00060 0.00086
Br40 -0.00005 -0.00167 -0.00115
Br41 0.00705 -0.01784 -0.00021
Br42 -0.00001 0.00049 0.00213
Pb1 -0.00006 0.00140 0.00051
Pb2 0.00008 -0.00001 0.00017
Pb3 -0.00008 0.00106 0.00003
Pb4 0.00002 -0.00100 0.00022
Pb5 -0.00031 -0.00074 -0.00110
Pb6 -0.00004 0.00020 0.00032

Br11 moved by -0.00024 -0.00369 0.01454
B1 0.00047 -0.00037 -0.00057
B2 -0.00076 -0.00005 -0.00084
B3 -0.00189 -0.00034 0.00037
B4 0.00047 -0.00073 -0.00028
B5 -0.00148 0.00173 -0.00103
B6 0.00108 0.00079 -0.00125
Cu1 -0.00154 -0.04116 0.03793
Cu2 -0.01892 0.01286 0.02785
Cu3 -0.00028 -0.00088 0.00126
Cu4 -0.00033 0.00115 -0.00005
Cu5 -0.00006 0.00030 -0.00009
Cu6 0.00011 -0.00003 0.00025
Br1 -0.00090 -0.00162 -0.00320
Br2 -0.00039 0.00430 0.00221
Br3 0.00111 -0.00301 0.00268
Br4 -0.00025 -0.00078 0.00152
Br5 0.00220 0.00214 -0.00057
Br6 -0.00023 -0.00605 -0.00194
Br7 0.00054 0.00012 0.00288
Br8 0.00417 0.00231 0.00078
Br9 -0.00015 -0.00087 -0.00108
Br10 0.00008 -0.00160 -0.00034
Br11 0.02440 0.03771 -0.08519
Br12 -0.00975 -0.00500 0.02124
Br13 0.00162 -0.00300 -0.00281
Br14 0.00032 0.00056 0.00015
Br15 0.00122 -0.00107 -0.00444
Br16 0.00072 0.00559 0.00086
Br17 0.00299 -0.00223 0.00396
Br18 0.00062 0.00141 -0.00036
Br19 -0.00035 0.00134 -0.00069
Br20 0.00000 -0.00179 -0.00104
Br21 -0.00059 -0.00130 0.00221
Br22 -0.00205 0.00142 -0.00265
Br23 0.00042 0.00022 -0.00068
Br24 -0.00045 -0.00077 0.00028
Br25 -0.00067 0.00044 0.00201
Br26 0.00073 0.00108 -0.00234
Br27 -0.00072 0.00031 0.00236
Br28 0.00000 0.00036 0.00000
Br29 -0.00160 -0.00263 -0.00285
Br30 -0.00143 0.00272 0.00231
Br31 -0.00201 -0.00289 0.00256
Br32 0.00026 0.00138 -0.00080
Br33 0.00027 -0.00041 -0.00205
Br34 -0.00089 -0.00212 0.00045
Br35 -0.00187 0.00133 0.00646
Br36 0.00198 0.00150 -0.00197
Br37 0.00045 0.00244 -0.00182
Br38 -0.00016 0.00058 0.00161
Br39 0.00039 0.00012 0.00088
Br40 -0.00027 -0.00096 -0.00131
Br41 0.00379 -0.00594 -0.00368
Br42 0.00000 0.00035 0.00223
Pb1 -0.00007 0.00153 0.00038
Pb2 0.00009 -0.00015 -0.00010
Pb3 -0.00007 0.00094 -0.00021
Pb4 0.00002 -0.00092 0.00012
Pb5 -0.00030 -0.00069 -0.00149
Pb6 -0.00003 0.00031 -0.00008

Br11 moved by 0.00024 0.00369 -0.01454
B1 0.00044 -0.00049 -0.00071
B2 -0.00069 0.00020 -0.00030
B3 -0.00100 0.00241 0.00021
B4 0.00028 -0.00074 0.00012
B5 -0.00418 -0.00041 -0.00076
B6 0.00139 0.00096 -0.00051
Cu1 0.00256 0.03730 -0.03647
Cu2 0.01924 -0.01216 -0.02741
Cu3 0.00007 -0.00010 -0.00100
Cu4 -0.00026 0.00098 -0.00015
Cu5 0.00003 0.00001 -0.00028
Cu6 0.00058 -0.00020 -0.00118
Br1 -0.00098 -0.00169 -0.00360
Br2 -0.00031 0.00411 0.00215
Br3 0.00081 -0.00291 0.00278
Br4 -0.00025 -0.00085 0.00132
Br5 -0.00086 -0.00374 -0.00398
Br6 0.00016 -0.00513 -0.00162
Br7 0.00058 0.00013 0.00303
Br8 0.00375 0.00752 -0.00538
Br9 -0.00014 -0.00081 -0.00132
Br10 0.00008 -0.00138 -0.00064
Br11 -0.02447 -0.03491 0.08588
Br12 0.01095 0.00332 -0.02509
Br13 -0.00138 -0.00018 0.00537
Br14 0.00033 0.00056 -0.00002
Br15 0.00129 -0.00110 -0.00466
Br16 0.00074 0.00558 0.00078
Br17 0.00292 -0.00222 0.00371
Br18 0.00062 0.00136 -0.00068
Br19 -0.00035 0.00147 -0.00073
Br20 -0.00005 -0.00164 -0.00102
Br21 -0.00062 -0.00189 0.00176
Br22 -0.00202 0.00137 -0.00266
Br23 0.00042 0.00016 -0.00077
Br24 -0.00044 -0.00086 0.00006
Br25 -0.00052 0.00023 0.00205
Br26 0.00068 0.00100 -0.00192
Br27 -0.00072 0.00034 0.00241
Br28 0.00001 0.00041 -0.00037
Br29 -0.00177 -0.00273 -0.00335
Br30 -0.00139 0.00253 0.00214
Br31 -0.00193 -0.00282 0.00243
Br32 0.00026 0.00132 -0.00107
Br33 0.00011 0.00034 0.00012
Br34 -0.00028 -0.00471 -0.00147
Br35 -0.00101 0.00145 0.00539
Br36 0.00152 0.00086 -0.00143
Br37 0.00046 0.00229 -0.00216
Br38 -0.00016 0.00063 0.00121
Br39 0.00035 0.00043 0.00085
Br40 -0.00047 -0.00076 -0.00074
Br41 -0.00396 0.00396 0.00553
Br42 0.00000 0.00047 0.00187
Pb1 -0.00006 0.00115 0.00123
Pb2 0.00008 -0.00008 0.00035
Pb3 -0.00007 0.00100 0.00002
Pb4 0.00001 -0.00102 0.00086
Pb5 -0.00032 -0.00054 -0.00070
Pb6 -0.00004 0.00020 0.00054

Br12 moved by 0.01500 -0.00002 0.00008
B1 0.00043 -0.00033 -0.00060
B2 -0.00092 0.00057 -0.00061
B3 -0.00159 0.00072 0.00041
B4 0.00043 -0.00066 -0.00014
B5 -0.00278 0.00069 -0.00096
B6 0.00160 0.00056 -0.00087
Cu1 0.02354 -0.01714 -0.02239
Cu2 0.00505 0.00080 -0.00029
Cu3 0.00078 -0.00110 -0.00011
Cu4 -0.00034 0.00126 -0.00002
Cu5 -0.00002 0.00034 -0.00021
Cu6 0.00023 -0.00019 -0.00028
Br1 -0.00093 -0.00177 -0.00352
Br2 -0.00017 0.00384 0.00226
Br3 0.00201 -0.00214 0.00102
Br4 -0.00025 -0.00084 0.00141
Br5 0.00462 -0.00573 -0.00180
Br6 -0.00005 -0.00559 -0.00178
Br7 0.00056 0.00011 0.00292
Br8 0.00394 0.00484 -0.00222
Br9 -0.00014 -0.00085 -0.00120
Br10 0.00008 -0.00150 -0.00051
Br11 0.00402 0.00466 -0.00791
Br12 -0.03783 0.02231 0.02794
Br13 -0.00123 -0.00163 0.00092
Br14 0.00033 0.00054 0.00003
Br15 0.00124 -0.00109 -0.00451
Br16 0.00072 0.00556 0.00082
Br17 0.00302 -0.00232 0.00392
Br18 0.00062 0.00140 -0.00049
Br19 -0.00036 0.00134 -0.00071
Br20 -0.00001 -0.00178 -0.00105
Br21 -0.00057 -0.00154 0.00191
Br22 -0.00202 0.00137 -0.00265
Br23 0.00042 0.00018 -0.00075
Br24 -0.00045 -0.00082 0.00015
Br25 -0.00073 0.00031 0.00211
Br26 0.00059 0.00122 -0.00217
Br27 -0.00071 0.00024 0.00237
Br28 0.00001 0.00039 -0.00018
Br29 -0.00172 -0.00270 -0.00305
Br30 -0.00147 0.00278 0.00234
Br31 -0.00200 -0.00290 0.00253
Br32 0.00026 0.00135 -0.00097
Br33 0.00260 -0.00772 0.00091
Br34 -0.00057 -0.00325 -0.00047
Br35 -0.00146 0.00139 0.00598
Br36 0.00188 0.00130 -0.00182
Br37 0.00046 0.00238 -0.00199
Br38 -0.00016 0.00063 0.00143
Br39 0.00041 0.00007 0.00095
Br40 -0.00025 -0.00103 -0.00106
Br41 -0.00066 0.00016 0.00232
Br42 0.00000 0.00044 0.00204
Pb1 -0.00006 0.00134 0.00078
Pb2 0.00008 -0.00008 0.00014
Pb3 -0.00007 0.00100 -0.00004
Pb4 0.00002 -0.00099 0.00046
Pb5 -0.00031 -0.00064 -0.00108
Pb6 -0.00003 0.00025 0.00032

Br12 moved by -0.01500 0.00002 -0.00008
B1 0.00049 -0.00053 -0.00068
B2 -0.00053 -0.00042 -0.00054
B3 -0.00131 0.00131 0.00017
B4 0.00032 -0.00081 -0.00002
B5 -0.00285 0.00065 -0.00082
B6 0.00084 0.00121 -0.00092
Cu1 -0.02154 0.01506 0.02102
Cu2 -0.00412 -0.00102 0.00056
Cu3 -0.00099 0.00013 0.00040
Cu4 -0.00025 0.00087 -0.00018
Cu5 -0.00001 -0.00002 -0.00017
Cu6 0.00046 -0.00004 -0.00066
Br1 -0.00094 -0.00153 -0.00327
Br2 -0.00054 0.00457 0.00210
Br3 -0.00008 -0.00382 0.00451
Br4 -0.00025 -0.00080 0.00144
Br5 -0.00320 0.00416 -0.00283
Br6 -0.00003 -0.00560 -0.00179
Br7 0.00057 0.00014 0.00299
Br8 0.00401 0.00488 -0.00222
Br9 -0.00014 -0.00084 -0.00120
Br10 0.00008 -0.00148 -0.00045
Br11 -0.00521 -0.00389 0.01086
Br12 0.03853 -0.02266 -0.03122
Br13 0.00143 -0.00139 0.00160
Br14 0.00033 0.00059 0.00009
Br15 0.00127 -0.00108 -0.00458
Br16 0.00074 0.00561 0.00082
Br17 0.00289 -0.00213 0.00375
Br18 0.00062 0.00138 -0.00053
Br19 -0.00035 0.00146 -0.00070
Br20 -0.00005 -0.00166 -0.00101
Br21 -0.00064 -0.00164 0.00205
Br22 -0.00205 0.00142 -0.00266
Br23 0.00042 0.00021 -0.00070
Br24 -0.00044 -0.00081 0.00019
Br25 -0.00045 0.00037 0.00194
Br26 0.00083 0.00085 -0.00209
Br27 -0.00073 0.00041 0.00239
Br28 0.00001 0.00039 -0.00019
Br29 -0.00165 -0.00266 -0.00313
Br30 -0.00134 0.00245 0.00211
Br31 -0.00194 -0.00281 0.00247
Br32 0.00026 0.00135 -0.00089
Br33 -0.00230 0.00759 -0.00285
Br34 -0.00061 -0.00353 -0.00050
Br35 -0.00143 0.00140 0.00588
Br36 0.00163 0.00107 -0.00158
Br37 0.00046 0.00235 -0.00199
Br38 -0.00016 0.00058 0.00140
Br39 0.00035 0.00047 0.00077
Br40 -0.00049 -0.00069 -0.00099
Br41 0.00054 -0.00229 -0.00047
Br42 0.00000 0.00038 0.00206
Pb1 -0.00007 0.00135 0.00080
Pb2 0.00008 -0.00015 0.00011
Pb3 -0.00007 0.00095 -0.00016
Pb4 0.00001 -0.00094 0.00052
Pb5 -0.00031 -0.00059 -0.00113
Pb6 -0.00004 0.00027 0.00014

Br12 moved by -0.00058 0.01499 -0.00008
B1 0.00069 -0.00092 -0.00060
B2 -0.00096 0.00026 -0.00090
B3 -0.00101 0.00173 -0.00023
B4 0.00021 -0.00120 0.00000
B5 -0.00283 0.00093 -0.00050
B6 0.00133 0.00068 -0.00052
Cu1 -0.01717 0.01790 0.01444
Cu2 0.00074 0.04481 -0.03148
Cu3 -0.00101 -0.00062 0.00111
Cu4 -0.00005 0.00008 -0.00022
Cu5 0.00017 -0.00101 -0.00017
Cu6 0.00090 -0.00110 -0.00126
Br1 -0.00084 -0.00163 -0.00310
Br2 -0.00039 0.00450 0.00239
Br3 0.00182 -0.00214 0.00109
Br4 -0.00025 -0.00076 0.00148
Br5 -0.00581 0.01605 -0.00116
Br6 -0.00008 -0.00582 -0.00189
Br7 0.00054 0.00019 0.00298
Br8 0.00401 0.00479 -0.00226
Br9 -0.00014 -0.00085 -0.00128
Br10 0.00008 -0.00145 -0.00049
Br11 0.00359 -0.00622 -0.00398
Br12 0.02395 -0.09224 0.01747
Br13 0.00003 -0.00220 0.00104
Br14 0.00032 0.00061 0.00013
Br15 0.00127 -0.00102 -0.00458
Br16 0.00077 0.00580 0.00085
Br17 0.00311 -0.00239 0.00405
Br18 0.00062 0.00138 -0.00061
Br19 -0.00044 0.00179 -0.00064
Br20 -0.00010 -0.00146 -0.00099
Br21 -0.00072 -0.00170 0.00223
Br22 -0.00216 0.00157 -0.00277
Br23 0.00041 0.00024 -0.00066
Br24 -0.00044 -0.00078 0.00023
Br25 -0.00057 0.00059 0.00209
Br26 0.00101 0.00102 -0.00216
Br27 -0.00076 0.00083 0.00235
Br28 0.00001 0.00043 -0.00021
Br29 -0.00183 -0.00269 -0.00348
Br30 -0.00134 0.00243 0.00229
Br31 -0.00186 -0.00266 0.00241
Br32 0.00026 0.00130 -0.00092
Br33 -0.00571 0.01626 -0.00147
Br34 -0.00068 -0.00370 -0.00054
Br35 -0.00137 0.00136 0.00567
Br36 0.00153 0.00083 -0.00138
Br37 0.00046 0.00231 -0.00200
Br38 -0.00016 0.00054 0.00133
Br39 0.00009 0.00114 0.00090
Br40 -0.00064 0.00000 -0.00100
Br41 0.00184 0.00102 0.00442
Br42 0.00000 0.00033 0.00198
Pb1 -0.00007 0.00134 0.00100
Pb2 0.00009 -0.00020 0.00004
Pb3 -0.00007 0.00088 -0.00021
Pb4 0.00001 -0.00096 0.00073
Pb5 -0.00031 -0.00054 -0.00114
Pb6 -0.00003 0.00035 0.00013

Br12 moved by 0.00058 -0.01499 0.00008
B1 0.00022 0.00006 -0.00068
B2 -0.00048 -0.00011 -0.00023
B3 -0.00189 0.00030 0.00081
B4 0.00054 -0.00026 -0.00015
B5 -0.00279 0.00040 -0.00128
B6 0.00114 0.00109 -0.00125
Cu1 0.01901 -0.01951 -0.01545
Cu2 0.00016 -0.04223 0.02916
Cu3 0.00077 -0.00032 -0.00083
Cu4 -0.00054 0.00206 0.00002
Cu5 -0.00021 0.00133 -0.00021
Cu6 -0.00022 0.00087 0.00032
Br1 -0.00103 -0.00167 -0.00370
Br2 -0.00031 0.00392 0.00198
Br3 0.00010 -0.00377 0.00438
Br4 -0.00025 -0.00087 0.00136
Br5 0.00702 -0.01733 -0.00340
Br6 0.00001 -0.00536 -0.00167
Br7 0.00058 0.00006 0.00293
Br8 0.00394 0.00493 -0.00219
Br9 -0.00014 -0.00083 -0.00112
Br10 0.00008 -0.00154 -0.00048
Br11 -0.00470 0.00691 0.00721
Br12 -0.02320 0.08864 -0.01872
Br13 0.00017 -0.00084 0.00145
Br14 0.00033 0.00052 -0.00001
Br15 0.00123 -0.00114 -0.00451
Br16 0.00069 0.00537 0.00080
Br17 0.00280 -0.00205 0.00362
Br18 0.00062 0.00139 -0.00042
Br19 -0.00026 0.00101 -0.00077
Br20 0.00005 -0.00198 -0.00107
Br21 -0.00049 -0.00149 0.00174
Br22 -0.00191 0.00122 -0.00254
Br23 0.00042 0.00015 -0.00079
Br24 -0.00044 -0.00085 0.00011
Br25 -0.00060 0.00009 0.00195
Br26 0.00041 0.00102 -0.00210
Br27 -0.00067 -0.00019 0.00241
Br28 0.00001 0.00034 -0.00016
Br29 -0.00154 -0.00267 -0.00271
Br30 -0.00147 0.00281 0.00216
Br31 -0.00208 -0.00305 0.00260
Br32 0.00026 0.00139 -0.00094
Br33 0.00627 -0.01669 -0.00047
Br34 -0.00050 -0.00309 -0.00043
Br35 -0.00152 0.00143 0.00619
Br36 0.00198 0.00154 -0.00203
Br37 0.00046 0.00241 -0.00198
Br38 -0.00016 0.00067 0.00150
Br39 0.00067 -0.00061 0.00082
Br40 -0.00010 -0.00173 -0.00105
Br41 -0.00197 -0.00316 -0.00260
Br42 -0.00001 0.00050 0.00212
Pb1 -0.00006 0.00134 0.00058
Pb2 0.00008 -0.00001 0.00021
Pb3 -0.00007 0.00106 0.00001
Pb4 0.00002 -0.00096 0.00026
Pb5 -0.00031 -0.00070 -0.00106
Pb6 -0.00004 0.00017 0.00032

Br12 moved by -0.00024 -0.00369 0.01454
B1 0.00036 -0.00039 -0.00083
B2 -0.00030 -0.00114 -0.00038
B3 -0.00142 0.00083 0.00001
B4 0.00039 -0.00060 -0.00006
B5 -0.00260 0.00074 -0.00130
B6 0.00003 0.00240 -0.00136
Cu1 -0.01661 0.01065 0.02614
Cu2 -0.00088 -0.04039 0.03857
Cu3 -0.00006 -0.00061 0.00060
Cu4 -0.00038 0.00133 0.00002
Cu5 -0.00010 0.00043 -0.00013
Cu6 -0.00020 -0.00031 0.00085
Br1 -0.00096 -0.00139 -0.00325
Br2 -0.00064 0.00494 0.00215
Br3 -0.00048 -0.00577 0.00690
Br4 -0.00025 -0.00079 0.00148
Br5 0.00455 -0.00554 -0.00674
Br6 -0.00005 -0.00556 -0.00172
Br7 0.00059 0.00014 0.00306
Br8 0.00386 0.00475 -0.00215
Br9 -0.00014 -0.00082 -0.00104
Br10 0.00008 -0.00152 -0.00029
Br11 -0.01056 -0.00404 0.02437
Br12 0.02457 0.03798 -0.08697
Br13 -0.00015 -0.00168 0.00024
Br14 0.00032 0.00061 0.00017
Br15 0.00127 -0.00110 -0.00459
Br16 0.00071 0.00548 0.00081
Br17 0.00273 -0.00194 0.00354
Br18 0.00062 0.00136 -0.00037
Br19 -0.00030 0.00129 -0.00074
Br20 -0.00002 -0.00174 -0.00099
Br21 -0.00065 -0.00154 0.00219
Br22 -0.00199 0.00135 -0.00258
Br23 0.00041 0.00023 -0.00063
Br24 -0.00045 -0.00081 0.00026
Br25 -0.00052 0.00024 0.00181
Br26 0.00065 0.00100 -0.00215
Br27 -0.00072 0.00020 0.00241
Br28 0.00001 0.00026 -0.00001
Br29 -0.00127 -0.00276 -0.00235
Br30 -0.00120 0.00214 0.00195
Br31 -0.00198 -0.00287 0.00255
Br32 0.00026 0.00144 -0.00075
Br33 0.00224 -0.00144 -0.00523
Br34 -0.00054 -0.00324 -0.00048
Br35 -0.00155 0.00140 0.00621
Br36 0.00173 0.00116 -0.00160
Br37 0.00046 0.00240 -0.00184
Br38 -0.00016 0.00054 0.00162
Br39 0.00058 0.00006 0.00057
Br40 -0.00032 -0.00103 -0.00099
Br41 0.00143 0.00220 0.00232
Br42 -0.00001 0.00040 0.00227
Pb1 -0.00007 0.00141 0.00040
Pb2 0.00008 -0.00012 -0.00001
Pb3 -0.00007 0.00093 -0.00031
Pb4 0.00002 -0.00076 -0.00001
Pb5 -0.00031 -0.00057 -0.00143
Pb6 -0.00003 0.00017 -0.00018

Br12 moved by 0.00024 0.00369 -0.01454
B1 0.00056 -0.00047 -0.00044
B2 -0.00114 0.00125 -0.00077
B3 -0.00148 0.00119 0.00056
B4 0.00036 -0.00087 -0.00011
B5 -0.00302 0.00061 -0.00048
B6 0.00239 -0.00061 -0.00044
Cu1 0.01832 -0.01244 -0.02677
Cu2 0.00191 0.04330 -0.04033
Cu3 -0.00015 -0.00038 -0.00033
Cu4 -0.00021 0.00081 -0.00022
Cu5 0.00007 -0.00011 -0.00025
Cu6 0.00087 0.00007 -0.00178
Br1 -0.00090 -0.00191 -0.00353
Br2 -0.00007 0.00349 0.00221
Br3 0.00234 -0.00025 -0.00125
Br4 -0.00025 -0.00084 0.00137
Br5 -0.00319 0.00376 0.00223
Br6 -0.00003 -0.00563 -0.00185
Br7 0.00053 0.00011 0.00285
Br8 0.00408 0.00496 -0.00229
Br9 -0.00014 -0.00087 -0.00136
Br10 0.00008 -0.00147 -0.00067
Br11 0.00977 0.00489 -0.02181
Br12 -0.02395 -0.04184 0.08515
Br13 0.00035 -0.00132 0.00227
Br14 0.00033 0.00052 -0.00004
Br15 0.00123 -0.00106 -0.00449
Br16 0.00075 0.00569 0.00084
Br17 0.00318 -0.00250 0.00413
Br18 0.00062 0.00141 -0.00065
Br19 -0.00040 0.00151 -0.00067
Br20 -0.00004 -0.00169 -0.00107
Br21 -0.00056 -0.00164 0.00177
Br22 -0.00209 0.00144 -0.00273
Br23 0.00042 0.00016 -0.00082
Br24 -0.00044 -0.00081 0.00008
Br25 -0.00067 0.00044 0.00223
Br26 0.00076 0.00107 -0.00211
Br27 -0.00071 0.00044 0.00235
Br28 0.00001 0.00051 -0.00035
Br29 -0.00209 -0.00260 -0.00381
Br30 -0.00161 0.00309 0.00250
Br31 -0.00196 -0.00284 0.00246
Br32 0.00026 0.00126 -0.00110
Br33 -0.00191 0.00155 0.00325
Br34 -0.00064 -0.00352 -0.00049
Br35 -0.00134 0.00138 0.00565
Br36 0.00178 0.00121 -0.00181
Br37 0.00046 0.00233 -0.00214
Br38 -0.00016 0.00067 0.00122
Br39 0.00018 0.00047 0.00114
Br40 -0.00042 -0.00069 -0.00106
Br41 -0.00156 -0.00435 -0.00045
Br42 0.00000 0.00042 0.00184
Pb1 -0.00006 0.00128 0.00121
Pb2 0.00009 -0.00009 0.00024
Pb3 -0.00008 0.00100 0.00014
Pb4 0.00001 -0.00116 0.00095
Pb5 -0.00031 -0.00068 -0.00076
Pb6 -0.00004 0.00036 0.00059

Br13 moved by 0.01500 -0.00002 0.00008
B1 0.00039 -0.00047 -0.00078
B2 -0.00074 0.00010 -0.00061
B3 -0.00132 0.00122 0.00024
B4 0.00030 -0.00079 0.00005
B5 -0.00330 -0.00014 -0.00052
B6 0.00122 0.00098 -0.00081
Cu1 0.00093 -0.00050 -0.00047
Cu2 0.00535 0.00036 -0.00019
Cu3 0.02397 -0.01783 -0.02274
Cu4 -0.00017 0.00007 0.00004
Cu5 -0.00005 0.00017 -0.00018
Cu6 0.00031 0.00011 -0.00043
Br1 -0.00092 -0.00166 -0.00338
Br2 -0.00035 0.00419 0.00222
Br3 0.00095 -0.00299 0.00275
Br4 -0.00025 -0.00081 0.00140
Br5 0.00709 0.00381 -0.01176
Br6 0.00009 -0.00543 -0.00172
Br7 0.00059 0.00014 0.00306
Br8 0.00420 0.00438 -0.00473
Br9 -0.00014 -0.00081 -0.00125
Br10 0.00008 -0.00141 -0.00051
Br11 0.00263 -0.00468 0.00188
Br12 -0.00059 -0.00091 -0.00251
Br13 -0.04000 0.02259 0.03268
Br14 0.00033 0.00059 0.00007
Br15 0.00128 -0.00108 -0.00463
Br16 0.00073 0.00558 0.00081
Br17 0.00298 -0.00219 0.00390
Br18 0.00062 0.00137 -0.00057
Br19 -0.00031 0.00148 -0.00063
Br20 -0.00004 -0.00166 -0.00101
Br21 -0.00063 -0.00161 0.00204
Br22 -0.00201 0.00133 -0.00260
Br23 0.00042 0.00020 -0.00070
Br24 -0.00044 -0.00083 0.00016
Br25 0.00275 -0.00651 0.00359
Br26 -0.00026 0.00319 -0.00032
Br27 -0.00084 0.00060 0.00239
Br28 0.00001 0.00037 -0.00024
Br29 -0.00170 -0.00270 -0.00316
Br30 -0.00139 0.00256 0.00221
Br31 -0.00193 -0.00278 0.00246
Br32 0.00026 0.00134 -0.00094
Br33 0.00020 -0.00017 -0.00094
Br34 -0.00062 -0.00345 -0.00053
Br35 -0.00125 0.00153 0.00560
Br36 0.00168 0.00107 -0.00164
Br37 0.00046 0.00232 -0.00205
Br38 -0.00016 0.00057 0.00134
Br39 0.00037 0.00013 0.00095
Br40 -0.00022 -0.00108 -0.00115
Br41 -0.00014 -0.00109 0.00099
Br42 0.00000 0.00041 0.00199
Pb1 -0.00006 0.00123 0.00099
Pb2 0.00008 -0.00011 0.00018
Pb3 -0.00007 0.00095 -0.00015
Pb4 0.00001 -0.00094 0.00061
Pb5 -0.00031 -0.00053 -0.00100
Pb6 -0.00003 0.00023 0.00025

Br13 moved by -0.01500 0.00002 -0.00008
B1 0.00053 -0.00038 -0.00048
B2 -0.00071 0.00003 -0.00056
B3 -0.00158 0.00082 0.00035
B4 0.00046 -0.00069 -0.00023
B5 -0.00235 0.00148 -0.00123
B6 0.00123 0.00078 -0.00098
Cu1 0.00017 -0.00070 0.00023
Cu2 -0.00440 0.00001 0.00002
Cu3 -0.02531 0.01781 0.02429
Cu4 -0.00042 0.00205 -0.00024
Cu5 0.00001 0.00013 -0.00020
Cu6 0.00038 -0.00035 -0.00050
Br1 -0.00095 -0.00164 -0.00341
Br2 -0.00035 0.00422 0.00215
Br3 0.00098 -0.00295 0.00272
Br4 -0.00025 -0.00082 0.00144
Br5 -0.00561 -0.00555 0.00738
Br6 -0.00016 -0.00576 -0.00186
Br7 0.00052 0.00011 0.00285
Br8 0.00372 0.00533 0.00027
Br9 -0.00015 -0.00088 -0.00115
Br10 0.00008 -0.00157 -0.00045
Br11 -0.00376 0.00534 0.00126
Br12 0.00207 -0.00066 -0.00187
Br13 0.04125 -0.02691 -0.03152
Br14 0.00033 0.00054 0.00005
Br15 0.00122 -0.00108 -0.00446
Br16 0.00073 0.00559 0.00084
Br17 0.00293 -0.00225 0.00378
Br18 0.00062 0.00141 -0.00046
Br19 -0.00040 0.00133 -0.00077
Br20 -0.00002 -0.00178 -0.00105
Br21 -0.00058 -0.00158 0.00193
Br22 -0.00207 0.00147 -0.00272
Br23 0.00042 0.00019 -0.00075
Br24 -0.00045 -0.00079 0.00018
Br25 -0.00387 0.00734 0.00045
Br26 0.00165 -0.00107 -0.00387
Br27 -0.00059 0.00005 0.00237
Br28 0.00001 0.00040 -0.00013
Br29 -0.00167 -0.00266 -0.00303
Br30 -0.00142 0.00268 0.00225
Br31 -0.00201 -0.00292 0.00255
Br32 0.00026 0.00135 -0.00092
Br33 0.00017 0.00015 -0.00101
Br34 -0.00056 -0.00333 -0.00044
Br35 -0.00164 0.00126 0.00626
Br36 0.00184 0.00130 -0.00176
Br37 0.00046 0.00241 -0.00193
Br38 -0.00016 0.00063 0.00148
Br39 0.00038 0.00041 0.00077
Br40 -0.00053 -0.00064 -0.00090
Br41 -0.00001 -0.00099 0.00092
Br42 0.00000 0.00040 0.00211
Pb1 -0.00007 0.00144 0.00061
Pb2 0.00008 -0.00011 0.00006
Pb3 -0.00008 0.00098 -0.00003
Pb4 0.00002 -0.00098 0.00037
Pb5 -0.00031 -0.00070 -0.00118
Pb6 -0.00004 0.00029 0.00019

Br13 moved by -0.00058 0.01499 -0.00008
B1 0.00076 -0.00075 -0.00028
B2 -0.00103 0.00073 -0.00057
B3 -0.00154 0.00060 0.00013
B4 0.00038 -0.00109 -0.00031
B5 -0.00251 0.00190 -0.00044
B6 0.00171 0.00027 -0.00040
Cu1 0.00025 -0.00166 0.00065
Cu2 0.00016 0.04195 -0.02852
Cu3 -0.01881 0.01856 0.01494
Cu4 -0.00040 0.00161 -0.00086
Cu5 0.00020 -0.00086 -0.00020
Cu6 0.00065 -0.00139 -0.00057
Br1 -0.00091 -0.00173 -0.00342
Br2 -0.00019 0.00383 0.00215
Br3 0.00081 -0.00249 0.00240
Br4 -0.00025 -0.00081 0.00148
Br5 0.00515 -0.00708 -0.00890
Br6 -0.00012 -0.00598 -0.00214
Br7 0.00048 0.00014 0.00274
Br8 0.00314 0.00530 0.00090
Br9 -0.00015 -0.00090 -0.00134
Br10 0.00008 -0.00149 -0.00060
Br11 -0.00718 0.01527 0.00375
Br12 0.00068 -0.00147 -0.00252
Br13 0.02640 -0.08968 0.01348
Br14 0.00033 0.00053 0.00004
Br15 0.00119 -0.00101 -0.00435
Br16 0.00079 0.00586 0.00083
Br17 0.00304 -0.00255 0.00370
Br18 0.00062 0.00142 -0.00056
Br19 -0.00044 0.00164 -0.00059
Br20 -0.00007 -0.00160 -0.00105
Br21 -0.00063 -0.00150 0.00216
Br22 -0.00220 0.00158 -0.00279
Br23 0.00042 0.00022 -0.00076
Br24 -0.00045 -0.00075 0.00020
Br25 -0.00684 0.01723 0.00189
Br26 0.00262 0.00267 0.00141
Br27 -0.00049 0.00021 0.00228
Br28 0.00000 0.00046 -0.00017
Br29 -0.00182 -0.00262 -0.00341
Br30 -0.00148 0.00282 0.00223
Br31 -0.00196 -0.00283 0.00250
Br32 0.00026 0.00129 -0.00103
Br33 0.00001 0.00057 -0.00090
Br34 -0.00051 -0.00308 -0.00048
Br35 -0.00152 0.00123 0.00586
Br36 0.00178 0.00124 -0.00169
Br37 0.00046 0.00235 -0.00196
Br38 -0.00016 0.00057 0.00136
Br39 0.00028 0.00085 0.00083
Br40 -0.00064 -0.00012 -0.00088
Br41 0.00007 -0.00068 0.00087
Br42 0.00000 0.00039 0.00192
Pb1 -0.00007 0.00140 0.00106
Pb2 0.00009 -0.00012 0.00000
Pb3 -0.00008 0.00090 0.00003
Pb4 0.00001 -0.00105 0.00067
Pb5 -0.00031 -0.00063 -0.00118
Pb6 -0.00004 0.00033 0.00042

Br13 moved by 0.00058 -0.01499 0.00008
B1 0.00016 -0.00011 -0.00099
B2 -0.00043 -0.00058 -0.00059
B3 -0.00136 0.00143 0.00044
B4 0.00037 -0.00039 0.00013
B5 -0.00312 -0.00056 -0.00135
B6 0.00073 0.00149 -0.00138
Cu1 0.00086 0.00043 -0.00086
Cu2 0.00089 -0.04445 0.03093
Cu3 0.01781 -0.01913 -0.01393
Cu4 -0.00020 0.00053 0.00067
Cu5 -0.00023 0.00115 -0.00017
Cu6 0.00004 0.00114 -0.00036
Br1 -0.00096 -0.00157 -0.00336
Br2 -0.00052 0.00457 0.00220
Br3 0.00111 -0.00344 0.00307
Br4 -0.00025 -0.00082 0.00137
Br5 -0.00373 0.00547 0.00419
Br6 0.00004 -0.00521 -0.00143
Br7 0.00064 0.00011 0.00316
Br8 0.00481 0.00444 -0.00539
Br9 -0.00014 -0.00079 -0.00106
Br10 0.00008 -0.00149 -0.00037
Br11 0.00626 -0.01490 -0.00069
Br12 0.00081 -0.00011 -0.00184
Br13 -0.02549 0.08864 -0.01395
Br14 0.00033 0.00059 0.00009
Br15 0.00131 -0.00115 -0.00474
Br16 0.00067 0.00531 0.00081
Br17 0.00288 -0.00190 0.00397
Br18 0.00062 0.00135 -0.00046
Br19 -0.00027 0.00118 -0.00081
Br20 0.00001 -0.00184 -0.00101
Br21 -0.00058 -0.00169 0.00181
Br22 -0.00188 0.00122 -0.00252
Br23 0.00041 0.00016 -0.00070
Br24 -0.00044 -0.00087 0.00014
Br25 0.00546 -0.01615 0.00215
Br26 -0.00123 -0.00057 -0.00556
Br27 -0.00094 0.00043 0.00247
Br28 0.00001 0.00031 -0.00020
Br29 -0.00155 -0.00273 -0.00277
Br30 -0.00133 0.00242 0.00222
Br31 -0.00198 -0.00287 0.00250
Br32 0.00027 0.00141 -0.00081
Br33 0.00036 -0.00057 -0.00105
Br34 -0.00068 -0.00369 -0.00049
Br35 -0.00137 0.00155 0.00598
Br36 0.00173 0.00113 -0.00170
Br37 0.00046 0.00238 -0.00202
Br38 -0.00016 0.00064 0.00147
Br39 0.00046 -0.00029 0.00090
Br40 -0.00010 -0.00159 -0.00117
Br41 -0.00025 -0.00137 0.00104
Br42 0.00000 0.00042 0.00219
Pb1 -0.00006 0.00128 0.00054
Pb2 0.00008 -0.00009 0.00022
Pb3 -0.00007 0.00104 -0.00020
Pb4 0.00002 -0.00088 0.00029
Pb5 -0.00031 -0.00062 -0.00100
Pb6 -0.00003 0.00019 0.00000

Br13 moved by -0.00024 -0.00369 0.01454
B1 0.00030 -0.00018 -0.00080
B2 -0.00067 -0.00035 -0.00086
B3 -0.00148 0.00104 0.00033
B4 0.00039 -0.00073 -0.00010
B5 -0.00280 0.00037 -0.00157
B6 0.00091 0.00123 -0.00125
Cu1 0.00057 -0.00065 0.00049
Cu2 -0.00040 -0.04276 0.03887
Cu3 -0.01985 0.01285 0.02724
Cu4 -0.00050 0.00077 0.00132
Cu5 -0.00012 0.00059 -0.00014
Cu6 0.00024 0.00022 -0.00038
Br1 -0.00091 -0.00158 -0.00321
Br2 -0.00042 0.00446 0.00225
Br3 0.00107 -0.00323 0.00299
Br4 -0.00025 -0.00079 0.00147
Br5 -0.00983 -0.00635 0.02162
Br6 0.00006 -0.00521 -0.00150
Br7 0.00058 0.00011 0.00302
Br8 0.00259 0.00670 0.00199
Br9 -0.00014 -0.00083 -0.00103
Br10 0.00008 -0.00159 -0.00032
Br11 0.00275 -0.00308 -0.00305
Br12 0.00047 -0.00085 -0.00318
Br13 0.02673 0.03504 -0.08633
Br14 0.00032 0.00056 0.00014
Br15 0.00125 -0.00108 -0.00454
Br16 0.00071 0.00556 0.00084
Br17 0.00295 -0.00214 0.00384
Br18 0.00062 0.00139 -0.00041
Br19 -0.00024 0.00130 -0.00098
Br20 0.00002 -0.00186 -0.00103
Br21 -0.00058 -0.00162 0.00190
Br22 -0.00195 0.00137 -0.00260
Br23 0.00042 0.00018 -0.00069
Br24 -0.00045 -0.00083 0.00022
Br25 0.00142 -0.00255 -0.00194
Br26 0.00217 0.00376 -0.00069
Br27 -0.00085 0.00033 0.00244
Br28 0.00001 0.00037 -0.00010
Br29 -0.00159 -0.00270 -0.00287
Br30 -0.00136 0.00250 0.00224
Br31 -0.00198 -0.00285 0.00251
Br32 0.00026 0.00139 -0.00078
Br33 0.00024 -0.00001 -0.00116
Br34 -0.00060 -0.00353 -0.00050
Br35 -0.00166 0.00143 0.00645
Br36 0.00179 0.00123 -0.00174
Br37 0.00046 0.00242 -0.00193
Br38 -0.00016 0.00065 0.00154
Br39 0.00040 0.00018 0.00080
Br40 -0.00037 -0.00103 -0.00100
Br41 -0.00018 -0.00101 0.00093
Br42 0.00000 0.00037 0.00224
Pb1 -0.00007 0.00144 0.00034
Pb2 0.00008 -0.00013 0.00001
Pb3 -0.00007 0.00103 -0.00022
Pb4 0.00002 -0.00093 0.00021
Pb5 -0.00031 -0.00070 -0.00122
Pb6 -0.00004 0.00030 -0.00011

Br13 moved by 0.00024 0.00369 -0.01454
B1 0.00062 -0.00068 -0.00047
B2 -0.00078 0.00051 -0.00027
B3 -0.00141 0.00099 0.00024
B4 0.00036 -0.00074 -0.00006
B5 -0.00282 0.00100 -0.00020
B6 0.00155 0.00053 -0.00053
Cu1 0.00053 -0.00056 -0.00072
Cu2 0.00131 0.04013 -0.03712
Cu3 0.01901 -0.01325 -0.02661
Cu4 -0.00008 0.00136 -0.00153
Cu5 0.00009 -0.00029 -0.00023
Cu6 0.00044 -0.00047 -0.00056
Br1 -0.00096 -0.00173 -0.00360
Br2 -0.00028 0.00394 0.00209
Br3 0.00086 -0.00270 0.00248
Br4 -0.00025 -0.00085 0.00137
Br5 0.01089 0.00451 -0.02563
Br6 -0.00014 -0.00599 -0.00210
Br7 0.00053 0.00014 0.00289
Br8 0.00539 0.00294 -0.00655
Br9 -0.00015 -0.00086 -0.00137
Br10 0.00008 -0.00139 -0.00065
Br11 -0.00383 0.00392 0.00613
Br12 0.00102 -0.00075 -0.00122
Br13 -0.02563 -0.03571 0.08634
Br14 0.00033 0.00056 -0.00001
Br15 0.00125 -0.00108 -0.00456
Br16 0.00075 0.00561 0.00081
Br17 0.00296 -0.00231 0.00383
Br18 0.00062 0.00138 -0.00062
Br19 -0.00047 0.00152 -0.00042
Br20 -0.00008 -0.00157 -0.00103
Br21 -0.00063 -0.00157 0.00207
Br22 -0.00213 0.00142 -0.00271
Br23 0.00042 0.00021 -0.00076
Br24 -0.00044 -0.00080 0.00012
Br25 -0.00255 0.00309 0.00603
Br26 -0.00079 -0.00162 -0.00353
Br27 -0.00058 0.00032 0.00231
Br28 0.00001 0.00040 -0.00027
Br29 -0.00178 -0.00266 -0.00332
Br30 -0.00146 0.00274 0.00222
Br31 -0.00196 -0.00286 0.00249
Br32 0.00026 0.00131 -0.00108
Br33 0.00013 0.00000 -0.00079
Br34 -0.00058 -0.00325 -0.00047
Br35 -0.00123 0.00135 0.00541
Br36 0.00171 0.00114 -0.00166
Br37 0.00046 0.00231 -0.00205
Br38 -0.00016 0.00057 0.00128
Br39 0.00035 0.00037 0.00091
Br40 -0.00038 -0.00070 -0.00105
Br41 0.00002 -0.00107 0.00098
Br42 0.00000 0.00045 0.00185
Pb1 -0.00006 0.00124 0.00126
Pb2 0.00008 -0.00009 0.00023
Pb3 -0.00007 0.00091 0.00003
Pb4 0.00001 -0.00099 0.00076
Pb5 -0.00031 -0.00054 -0.00098
Pb6 -0.00004 0.00022 0.00056

Br14 moved by 0.01500 -0.00002 0.00008
B1 0.00044 -0.00044 -0.00067
B2 -0.00096 0.00010 -0.00060
B3 -0.00144 0.00100 0.00030
B4 0.00041 -0.00073 -0.00012
B5 -0.00281 0.00068 -0.00089
B6 0.00123 0.00091 -0.00086
Cu1 0.00055 -0.00059 -0.00011
Cu2 0.00047 0.00004 0.00003
Cu3 -0.00011 -0.00050 0.00014
Cu4 -0.00030 0.00106 -0.00010
Cu5 -0.00002 0.00016 -0.00019
Cu6 0.00034 -0.00011 -0.00047
Br1 -0.00093 -0.00182 -0.00332
Br2 -0.00033 0.00424 0.00217
Br3 0.00096 -0.00297 0.00273
Br4 0.00306 -0.00083 0.00150
Br5 0.00068 -0.00083 -0.00229
Br6 -0.00004 -0.00560 -0.00178
Br7 0.00059 0.00012 0.00297
Br8 0.00397 0.00486 -0.00222
Br9 -0.00012 -0.00083 -0.00119
Br10 0.00052 -0.00092 -0.00075
Br11 -0.00054 0.00036 0.00156
Br12 0.00075 -0.00078 -0.00220
Br13 0.00010 -0.00152 0.00126
Br14 -0.02219 0.00022 -0.00051
Br15 0.00131 -0.00104 -0.00450
Br16 0.00077 0.00556 0.00083
Br17 0.00291 -0.00220 0.00373
Br18 0.00062 0.00138 -0.00052
Br19 -0.00035 0.00140 -0.00070
Br20 0.00004 -0.00168 -0.00105
Br21 -0.00048 -0.00150 0.00196
Br22 -0.00204 0.00139 -0.00266
Br23 0.01118 0.00016 -0.00053
Br24 0.00280 -0.00085 0.00016
Br25 -0.00060 0.00034 0.00202
Br26 0.00071 0.00104 -0.00213
Br27 -0.00072 0.00033 0.00238
Br28 0.00012 0.00034 -0.00021
Br29 -0.00170 -0.00268 -0.00311
Br30 -0.00140 0.00260 0.00221
Br31 -0.00198 -0.00286 0.00251
Br32 -0.00020 0.00134 -0.00105
Br33 0.00019 -0.00001 -0.00097
Br34 -0.00061 -0.00339 -0.00048
Br35 -0.00144 0.00139 0.00593
Br36 0.00176 0.00119 -0.00170
Br37 0.00042 0.00237 -0.00201
Br38 -0.00011 0.00055 0.00144
Br39 0.00037 0.00027 0.00086
Br40 -0.00037 -0.00087 -0.00102
Br41 -0.00008 -0.00104 0.00096
Br42 0.00011 0.00014 0.00218
Pb1 -0.00007 0.00128 0.00070
Pb2 0.00128 0.00024 -0.00005
Pb3 0.00323 0.00092 0.00083
Pb4 0.00000 -0.00088 0.00048
Pb5 -0.00029 -0.00055 -0.00104
Pb6 0.00034 0.00005 0.00019

Br14 moved by -0.01500 0.00002 -0.00008
B1 0.00046 -0.00042 -0.00064
B2 -0.00050 0.00004 -0.00056
B3 -0.00146 0.00103 0.00025
B4 0.00034 -0.00075 -0.00006
B5 -0.00281 0.00066 -0.00090
B6 0.00122 0.00086 -0.00092
Cu1 0.00055 -0.00060 -0.00012
Cu2 0.00048 0.00004 0.00002
Cu3 -0.00011 -0.00049 0.00013
Cu4 -0.00030 0.00108 -0.00010
Cu5 -0.00002 0.00016 -0.00019
Cu6 0.00035 -0.00012 -0.00047
Br1 -0.00093 -0.00148 -0.00345
Br2 -0.00037 0.00418 0.00219
Br3 0.00096 -0.00297 0.00274
Br4 -0.00356 -0.00073 0.00125
Br5 0.00067 -0.00084 -0.00229
Br6 -0.00004 -0.00559 -0.00178
Br7 0.00053 0.00013 0.00298
Br8 0.00397 0.00486 -0.00222
Br9 -0.00017 -0.00086 -0.00122
Br10 -0.00035 -0.00211 -0.00021
Br11 -0.00053 0.00036 0.00156
Br12 0.00074 -0.00078 -0.00220
Br13 0.00010 -0.00153 0.00127
Br14 0.02286 0.00082 -0.00015
Br15 0.00119 -0.00112 -0.00458
Br16 0.00069 0.00561 0.00082
Br17 0.00300 -0.00224 0.00394
Br18 0.00062 0.00139 -0.00051
Br19 -0.00035 0.00141 -0.00071
Br20 -0.00010 -0.00175 -0.00101
Br21 -0.00073 -0.00169 0.00202
Br22 -0.00203 0.00140 -0.00264
Br23 -0.01036 0.00030 -0.00085
Br24 -0.00370 -0.00067 0.00018
Br25 -0.00059 0.00034 0.00203
Br26 0.00070 0.00103 -0.00212
Br27 -0.00072 0.00032 0.00238
Br28 -0.00011 0.00039 -0.00018
Br29 -0.00167 -0.00268 -0.00308
Br30 -0.00141 0.00264 0.00224
Br31 -0.00196 -0.00285 0.00249
Br32 0.00072 0.00135 -0.00081
Br33 0.00018 -0.00001 -0.00097
Br34 -0.00058 -0.00339 -0.00048
Br35 -0.00145 0.00140 0.00594
Br36 0.00174 0.00118 -0.00170
Br37 0.00050 0.00236 -0.00198
Br38 -0.00021 0.00067 0.00138
Br39 0.00038 0.00028 0.00086
Br40 -0.00037 -0.00086 -0.00102
Br41 -0.00008 -0.00104 0.00096
Br42 -0.00012 0.00069 0.00191
Pb1 -0.00006 0.00142 0.00090
Pb2 -0.00112 -0.00050 0.00035
Pb3 -0.00337 0.00094 -0.00032
Pb4 0.00003 -0.00103 0.00051
Pb5 -0.00033 -0.00070 -0.00112
Pb6 -0.00041 0.00048 0.00028

Br14 moved by -0.00058 0.01499 -0.00008
B1 0.00076 -0.00004 0.00042
B2 -0.00186 0.00033 -0.00163
B3 -0.00110 0.00086 -0.00040
B4 -0.00091 0.00032 0.00294
B5 -0.00312 0.00023 -0.00059
B6 0.00127 -0.00030 -0.00195
Cu1 0.00059 -0.00077 -0.00017
Cu2 0.00051 -0.00002 -0.00003
Cu3 -0.00015 -0.00036 0.00018
Cu4 -0.00039 0.00129 0.00009
Cu5 -0.00007 0.00017 0.00002
Cu6 0.00037 -0.00030 -0.00041
Br1 -0.00069 -0.00063 -0.00163
Br2 -0.00015 0.00377 0.00221
Br3 0.00082 -0.00275 0.00270
Br4 -0.00040 -0.00157 -0.00323
Br5 0.00065 -0.00088 -0.00226
Br6 0.00000 -0.00529 -0.00169
Br7 0.00036 -0.00001 0.00270
Br8 0.00421 0.00512 -0.00249
Br9 -0.00014 -0.00067 -0.00202
Br10 0.00068 0.00345 -0.00291
Br11 -0.00055 0.00042 0.00156
Br12 0.00073 -0.00073 -0.00215
Br13 0.00012 -0.00155 0.00126
Br14 0.00082 -0.04742 0.00497
Br15 0.00167 -0.00149 -0.00770
Br16 0.00072 0.00531 0.00025
Br17 0.00364 -0.00279 0.00479
Br18 0.00060 0.00195 -0.00021
Br19 -0.00026 0.00138 -0.00080
Br20 -0.00001 -0.00204 -0.00130
Br21 -0.00076 -0.00147 0.00222
Br22 -0.00215 0.00151 -0.00288
Br23 -0.00011 -0.00098 -0.00203
Br24 -0.00064 0.00223 0.00636
Br25 -0.00055 0.00028 0.00193
Br26 0.00073 0.00094 -0.00214
Br27 -0.00070 0.00027 0.00231
Br28 -0.00044 0.00665 0.00124
Br29 -0.00149 -0.00251 -0.00273
Br30 -0.00154 0.00341 0.00273
Br31 -0.00127 -0.00237 0.00141
Br32 0.00008 0.00178 0.00209
Br33 0.00016 0.00006 -0.00095
Br34 -0.00061 -0.00334 -0.00034
Br35 -0.00143 0.00142 0.00543
Br36 0.00155 0.00103 -0.00135
Br37 0.00043 0.00287 -0.00099
Br38 -0.00023 0.00353 0.00170
Br39 0.00038 0.00030 0.00082
Br40 -0.00036 -0.00082 -0.00116
Br41 -0.00010 -0.00096 0.00097
Br42 -0.00007 0.00622 0.00031
Pb1 0.00008 -0.00242 0.00297
Pb2 0.00067 0.02820 -0.00652
Pb3 -0.00015 0.00987 0.00346
Pb4 0.00008 -0.00561 0.00058
Pb5 -0.00019 -0.00337 -0.00358
Pb6 -0.00006 -0.00174 -0.00234

Br14 moved by 0.00058 -0.01499 0.00008
B1 0.00018 -0.00083 -0.00166
B2 0.00041 -0.00020 0.00047
B3 -0.00180 0.00120 0.00101
B4 0.00164 -0.00176 -0.00308
B5 -0.00251 0.00110 -0.00121
B6 0.00119 0.00207 0.00019
Cu1 0.00050 -0.00042 -0.00005
Cu2 0.00044 0.00011 0.00009
Cu3 -0.00006 -0.00063 0.00010
Cu4 -0.00020 0.00084 -0.00028
Cu5 0.00003 0.00014 -0.00039
Cu6 0.00032 0.00007 -0.00052
Br1 -0.00117 -0.00267 -0.00517
Br2 -0.00056 0.00464 0.00215
Br3 0.00110 -0.00318 0.00277
Br4 -0.00010 -0.00012 0.00605
Br5 0.00071 -0.00078 -0.00233
Br6 -0.00007 -0.00590 -0.00186
Br7 0.00076 0.00025 0.00318
Br8 0.00373 0.00460 -0.00194
Br9 -0.00015 -0.00100 -0.00035
Br10 -0.00053 -0.00654 0.00203
Br11 -0.00052 0.00030 0.00154
Br12 0.00077 -0.00082 -0.00225
Br13 0.00007 -0.00149 0.00127
Br14 -0.00016 0.04677 -0.00408
Br15 0.00083 -0.00068 -0.00144
Br16 0.00074 0.00584 0.00139
Br17 0.00227 -0.00166 0.00287
Br18 0.00064 0.00082 -0.00083
Br19 -0.00044 0.00143 -0.00061
Br20 -0.00005 -0.00137 -0.00076
Br21 -0.00044 -0.00173 0.00173
Br22 -0.00194 0.00130 -0.00245
Br23 0.00095 0.00129 0.00048
Br24 -0.00026 -0.00377 -0.00591
Br25 -0.00064 0.00040 0.00211
Br26 0.00069 0.00113 -0.00212
Br27 -0.00073 0.00038 0.00245
Br28 0.00045 -0.00584 -0.00158
Br29 -0.00189 -0.00285 -0.00347
Br30 -0.00127 0.00182 0.00172
Br31 -0.00266 -0.00334 0.00358
Br32 0.00045 0.00092 -0.00400
Br33 0.00022 -0.00008 -0.00099
Br34 -0.00058 -0.00346 -0.00064
Br35 -0.00146 0.00137 0.00645
Br36 0.00196 0.00133 -0.00204
Br37 0.00049 0.00186 -0.00298
Br38 -0.00009 -0.00233 0.00114
Br39 0.00037 0.00025 0.00090
Br40 -0.00039 -0.00091 -0.00090
Br41 -0.00006 -0.00113 0.00095
Br42 0.00006 -0.00551 0.00384
Pb1 -0.00022 0.00510 -0.00143
Pb2 -0.00047 -0.02632 0.00604
Pb3 -0.00001 -0.00787 -0.00364
Pb4 -0.00005 0.00369 0.00039
Pb5 -0.00043 0.00216 0.00134
Pb6 0.00000 0.00203 0.00272

Br14 moved by -0.00024 -0.00369 0.01454
B1 -0.00058 0.00022 -0.00270
B2 -0.00174 -0.00126 -0.00240
B3 -0.00147 -0.00002 -0.00112
B4 0.00134 -0.00039 -0.00205
B5 -0.00274 0.00113 -0.00062
B6 0.00119 0.00116 -0.00069
Cu1 0.00064 -0.00070 -0.00037
Cu2 0.00059 -0.00005 -0.00022
Cu3 -0.00003 -0.00038 -0.00022
Cu4 -0.00019 0.00127 -0.00054
Cu5 0.00008 0.00028 -0.00066
Cu6 0.00043 -0.00008 -0.00082
Br1 -0.00024 -0.00039 0.00093
Br2 -0.00049 0.00551 0.00292
Br3 0.00103 -0.00309 0.00271
Br4 -0.00032 -0.00628 0.00574
Br5 0.00059 -0.00088 -0.00218
Br6 -0.00003 -0.00577 -0.00201
Br7 0.00081 0.00034 0.00480
Br8 0.00386 0.00467 -0.00222
Br9 -0.00016 -0.00127 -0.00174
Br10 -0.00034 -0.00522 -0.00136
Br11 -0.00058 0.00041 0.00166
Br12 0.00072 -0.00072 -0.00210
Br13 0.00010 -0.00154 0.00133
Br14 0.00085 0.01598 -0.04471
Br15 0.00095 -0.00103 -0.00264
Br16 0.00074 0.00537 0.00105
Br17 0.00331 -0.00241 0.00432
Br18 0.00062 0.00108 -0.00096
Br19 -0.00043 0.00135 -0.00058
Br20 0.00006 -0.00221 -0.00082
Br21 -0.00084 -0.00144 0.00283
Br22 -0.00133 0.00063 -0.00172
Br23 0.00046 0.00527 0.00666
Br24 -0.00048 0.00446 -0.00513
Br25 -0.00064 0.00029 0.00223
Br26 0.00063 0.00094 -0.00185
Br27 -0.00077 0.00025 0.00258
Br28 0.00031 -0.00307 -0.00197
Br29 -0.00171 -0.00274 -0.00306
Br30 -0.00142 0.00253 0.00207
Br31 -0.00255 -0.00353 0.00332
Br32 0.00030 0.00115 -0.00196
Br33 0.00017 0.00002 -0.00090
Br34 -0.00038 -0.00248 -0.00002
Br35 -0.00141 0.00132 0.00595
Br36 0.00182 0.00125 -0.00177
Br37 0.00047 0.00224 -0.00286
Br38 -0.00011 0.00017 0.00044
Br39 0.00032 0.00022 0.00112
Br40 -0.00040 -0.00089 -0.00082
Br41 -0.00012 -0.00103 0.00109
Br42 0.00000 0.00041 0.00097
Pb1 -0.00013 0.00322 0.00179
Pb2 -0.00039 -0.00650 0.01122
Pb3 -0.00002 -0.00602 0.02122
Pb4 0.00002 0.00066 0.00118
Pb5 -0.00031 -0.00118 0.00169
Pb6 -0.00008 -0.00124 0.00393

Br14 moved by 0.00024 0.00369 -0.01454
B1 0.00149 -0.00107 0.00142
B2 0.00031 0.00140 0.00122
B3 -0.00143 0.00205 0.00169
B4 -0.00059 -0.00109 0.00188
B5 -0.00289 0.00021 -0.00115
B6 0.00126 0.00060 -0.00110
Cu1 0.00046 -0.00049 0.00014
Cu2 0.00037 0.00013 0.00027
Cu3 -0.00018 -0.00061 0.00050
Cu4 -0.00041 0.00086 0.00034
Cu5 -0.00011 0.00003 0.00029
Cu6 0.00025 -0.00015 -0.00012
Br1 -0.00163 -0.00296 -0.00789
Br2 -0.00021 0.00289 0.00142
Br3 0.00089 -0.00285 0.00277
Br4 -0.00018 0.00480 -0.00303
Br5 0.00077 -0.00078 -0.00241
Br6 -0.00004 -0.00542 -0.00156
Br7 0.00031 -0.00008 0.00112
Br8 0.00408 0.00504 -0.00223
Br9 -0.00013 -0.00042 -0.00067
Br10 0.00049 0.00219 0.00039
Br11 -0.00048 0.00031 0.00146
Br12 0.00077 -0.00083 -0.00231
Br13 0.00009 -0.00151 0.00120
Br14 -0.00019 -0.01550 0.04429
Br15 0.00155 -0.00113 -0.00645
Br16 0.00072 0.00580 0.00059
Br17 0.00260 -0.00204 0.00335
Br18 0.00062 0.00169 -0.00007
Br19 -0.00027 0.00147 -0.00084
Br20 -0.00011 -0.00123 -0.00124
Br21 -0.00038 -0.00175 0.00114
Br22 -0.00274 0.00216 -0.00359
Br23 0.00037 -0.00481 -0.00797
Br24 -0.00041 -0.00613 0.00543
Br25 -0.00055 0.00039 0.00182
Br26 0.00078 0.00113 -0.00241
Br27 -0.00067 0.00040 0.00218
Br28 -0.00030 0.00384 0.00159
Br29 -0.00166 -0.00262 -0.00312
Br30 -0.00140 0.00271 0.00239
Br31 -0.00140 -0.00218 0.00168
Br32 0.00022 0.00155 0.00012
Br33 0.00020 -0.00003 -0.00105
Br34 -0.00080 -0.00430 -0.00095
Br35 -0.00148 0.00146 0.00591
Br36 0.00169 0.00112 -0.00163
Br37 0.00045 0.00249 -0.00112
Br38 -0.00021 0.00104 0.00239
Br39 0.00042 0.00032 0.00061
Br40 -0.00035 -0.00083 -0.00124
Br41 -0.00004 -0.00106 0.00083
Br42 0.00000 0.00044 0.00311
Pb1 0.00000 -0.00054 -0.00019
Pb2 0.00056 0.00678 -0.01107
Pb3 -0.00014 0.00803 -0.02055
Pb4 0.00001 -0.00259 -0.00020
Pb5 -0.00031 -0.00005 -0.00388
Pb6 0.00001 0.00173 -0.00349

Br15 moved by 0.01500 -0.00002 0.00008
B1 0.00062 -0.00040 -0.00022
B2 -0.00109 0.00025 -0.00135
B3 -0.00169 0.00101 0.00081
B4 0.04257 -0.02347 -0.05292
B5 -0.00299 0.00081 -0.00043
B6 0.00107 0.00062 -0.00152
Cu1 0.00057 -0.00076 -0.00009
Cu2 0.00047 0.00007 0.00004
Cu3 -0.00016 -0.00032 0.00020
Cu4 -0.00042 0.00133 0.00009
Cu5 -0.00004 0.00016 0.00014
Cu6 0.00043 -0.00053 -0.00032
Br1 -0.00083 -0.00166 -0.00296
Br2 -0.00030 0.00417 0.00226
Br3 0.00108 -0.00304 0.00289
Br4 0.00217 0.00093 0.00096
Br5 0.00067 -0.00090 -0.00229
Br6 -0.00005 -0.00574 -0.00187
Br7 0.00049 0.00009 0.00267
Br8 0.00405 0.00493 -0.00233
Br9 -0.00014 -0.00090 -0.00133
Br10 0.00008 -0.00150 -0.00045
Br11 -0.00052 0.00040 0.00153
Br12 0.00073 -0.00076 -0.00218
Br13 0.00013 -0.00158 0.00125
Br14 0.00039 0.00096 -0.00013
Br15 -0.04441 0.01721 0.07128
Br16 -0.00645 0.00367 -0.00273
Br17 0.00315 -0.00251 0.00418
Br18 0.00359 0.00281 -0.00029
Br19 -0.00028 0.00135 -0.00094
Br20 -0.00002 -0.00178 -0.00108
Br21 -0.00051 -0.00164 0.00162
Br22 -0.00214 0.00151 -0.00278
Br23 0.00042 0.00018 -0.00088
Br24 -0.00042 -0.00058 -0.00002
Br25 -0.00055 0.00024 0.00194
Br26 0.00071 0.00093 -0.00215
Br27 -0.00071 0.00027 0.00231
Br28 0.00009 -0.00006 -0.00161
Br29 -0.00157 -0.00257 -0.00260
Br30 -0.00143 0.00276 0.00223
Br31 0.00343 0.00114 -0.01664
Br32 0.00026 0.00137 -0.00079
Br33 0.00012 0.00009 -0.00095
Br34 -0.00059 -0.00343 -0.00057
Br35 -0.00134 0.00136 0.00565
Br36 0.00190 0.00133 -0.00186
Br37 0.00054 0.00221 -0.00240
Br38 -0.00003 0.00042 0.00111
Br39 0.00037 0.00035 0.00078
Br40 -0.00028 -0.00069 -0.00145
Br41 -0.00008 -0.00088 0.00090
Br42 0.00000 0.00013 0.00202
Pb1 -0.00007 0.00155 0.00108
Pb2 -0.00020 -0.00161 0.00107
Pb3 -0.00008 0.00073 0.00031
Pb4 -0.00025 0.00022 0.00105
Pb5 -0.00043 -0.00057 -0.00011
Pb6 -0.00003 0.00032 -0.00012

Br15 moved by -0.01500 0.00002 -0.00008
B1 0.00029 -0.00046 -0.00106
B2 -0.00035 -0.00012 0.00022
B3 -0.00121 0.00103 -0.00024
B4 -0.04239 0.02165 0.05189
B5 -0.00264 0.00053 -0.00136
B6 0.00138 0.00116 -0.00025
Cu1 0.00053 -0.00043 -0.00014
Cu2 0.00049 0.00001 0.00001
Cu3 -0.00005 -0.00067 0.00007
Cu4 -0.00017 0.00080 -0.00029
Cu5 0.00001 0.00016 -0.00052
Cu6 0.00026 0.00030 -0.00062
Br1 -0.00104 -0.00164 -0.00385
Br2 -0.00041 0.00424 0.00209
Br3 0.00084 -0.00289 0.00257
Br4 -0.00267 -0.00266 0.00190
Br5 0.00068 -0.00076 -0.00230
Br6 -0.00003 -0.00544 -0.00169
Br7 0.00064 0.00016 0.00325
Br8 0.00389 0.00478 -0.00210
Br9 -0.00014 -0.00078 -0.00106
Br10 0.00008 -0.00149 -0.00052
Br11 -0.00055 0.00031 0.00159
Br12 0.00077 -0.00080 -0.00223
Br13 0.00006 -0.00147 0.00128
Br14 0.00026 0.00015 0.00026
Br15 0.04776 -0.01931 -0.07946
Br16 0.00781 0.00765 0.00451
Br17 0.00276 -0.00193 0.00348
Br18 -0.00238 0.00008 -0.00071
Br19 -0.00043 0.00146 -0.00047
Br20 -0.00004 -0.00165 -0.00097
Br21 -0.00070 -0.00155 0.00235
Br22 -0.00194 0.00128 -0.00252
Br23 0.00041 0.00020 -0.00055
Br24 -0.00047 -0.00105 0.00036
Br25 -0.00064 0.00044 0.00212
Br26 0.00070 0.00114 -0.00211
Br27 -0.00073 0.00038 0.00246
Br28 -0.00006 0.00085 0.00127
Br29 -0.00181 -0.00279 -0.00359
Br30 -0.00139 0.00247 0.00222
Br31 -0.00755 -0.00677 0.02136
Br32 0.00026 0.00133 -0.00108
Br33 0.00025 -0.00010 -0.00100
Br34 -0.00059 -0.00335 -0.00040
Br35 -0.00156 0.00143 0.00622
Br36 0.00160 0.00103 -0.00153
Br37 0.00038 0.00252 -0.00156
Br38 -0.00029 0.00081 0.00172
Br39 0.00038 0.00019 0.00095
Br40 -0.00047 -0.00105 -0.00060
Br41 -0.00009 -0.00120 0.00102
Br42 -0.00001 0.00069 0.00208
Pb1 -0.00006 0.00112 0.00051
Pb2 0.00035 0.00145 -0.00084
Pb3 -0.00007 0.00121 -0.00051
Pb4 0.00029 -0.00216 -0.00006
Pb5 -0.00019 -0.00067 -0.00212
Pb6 -0.00004 0.00020 0.00058

Br15 moved by -0.00058 0.01499 -0.00008
B1 0.00037 -0.00040 -0.00081
B2 -0.00005 -0.00066 0.00035
B3 -0.00134 0.00102 0.00006
B4 -0.02339 0.04728 0.05824
B5 -0.00273 0.00058 -0.00114
B6 0.00145 0.00057 -0.00076
Cu1 0.00058 -0.00072 -0.00012
Cu2 0.00054 -0.00013 -0.00003
Cu3 0.00002 -0.00069 -0.00007
Cu4 -0.00030 0.00124 -0.00029
Cu5 -0.00004 0.00057 -0.00016
Cu6 0.00036 -0.00014 -0.00041
Br1 -0.00105 -0.00165 -0.00379
Br2 -0.00055 0.00460 0.00217
Br3 0.00082 -0.00280 0.00258
Br4 0.00123 0.00337 -0.00085
Br5 0.00064 -0.00078 -0.00226
Br6 -0.00003 -0.00550 -0.00173
Br7 0.00059 0.00013 0.00308
Br8 0.00393 0.00482 -0.00216
Br9 -0.00014 -0.00080 -0.00114
Br10 0.00008 -0.00146 -0.00059
Br11 -0.00056 0.00042 0.00159
Br12 0.00074 -0.00072 -0.00220
Br13 0.00010 -0.00145 0.00128
Br14 0.00036 0.00018 0.00001
Br15 0.02094 -0.07830 -0.07671
Br16 -0.00367 0.02287 0.02492
Br17 0.00266 -0.00185 0.00313
Br18 0.00272 0.00739 0.00210
Br19 -0.00044 0.00120 -0.00071
Br20 -0.00003 -0.00171 -0.00101
Br21 -0.00064 -0.00157 0.00216
Br22 -0.00199 0.00134 -0.00260
Br23 0.00042 0.00016 -0.00069
Br24 -0.00042 -0.00097 0.00028
Br25 -0.00061 0.00034 0.00209
Br26 0.00057 0.00109 -0.00190
Br27 -0.00070 0.00025 0.00239
Br28 -0.00003 0.00146 0.00160
Br29 -0.00169 -0.00267 -0.00323
Br30 -0.00143 0.00254 0.00244
Br31 0.00360 -0.00764 -0.00753
Br32 0.00027 0.00138 -0.00108
Br33 0.00017 0.00003 -0.00097
Br34 -0.00059 -0.00338 -0.00045
Br35 -0.00151 0.00142 0.00608
Br36 0.00169 0.00111 -0.00162
Br37 0.00046 0.00245 -0.00174
Br38 -0.00006 0.00075 0.00162
Br39 0.00038 0.00011 0.00090
Br40 -0.00031 -0.00087 -0.00119
Br41 -0.00010 -0.00097 0.00094
Br42 -0.00002 0.00067 0.00202
Pb1 -0.00006 0.00113 0.00068
Pb2 -0.00060 0.00510 -0.00257
Pb3 -0.00008 0.00119 -0.00017
Pb4 -0.00017 -0.00042 0.00102
Pb5 -0.00031 -0.00053 -0.00173
Pb6 -0.00004 0.00005 0.00069

Br15 moved by 0.00058 -0.01499 0.00008
B1 0.00054 -0.00046 -0.00046
B2 -0.00140 0.00078 -0.00151
B3 -0.00155 0.00102 0.00051
B4 0.02453 -0.04804 -0.05943
B5 -0.00290 0.00076 -0.00064
B6 0.00101 0.00119 -0.00101
Cu1 0.00052 -0.00047 -0.00010
Cu2 0.00042 0.00021 0.00008
Cu3 -0.00023 -0.00030 0.00034
Cu4 -0.00029 0.00089 0.00009
Cu5 0.00000 -0.00027 -0.00021
Cu6 0.00033 -0.00008 -0.00053
Br1 -0.00082 -0.00165 -0.00301
Br2 -0.00015 0.00382 0.00219
Br3 0.00110 -0.00313 0.00288
Br4 -0.00177 -0.00515 0.00373
Br5 0.00071 -0.00089 -0.00232
Br6 -0.00005 -0.00569 -0.00183
Br7 0.00053 0.00012 0.00284
Br8 0.00401 0.00489 -0.00228
Br9 -0.00014 -0.00088 -0.00126
Br10 0.00008 -0.00151 -0.00038
Br11 -0.00050 0.00030 0.00152
Br12 0.00075 -0.00083 -0.00220
Br13 0.00010 -0.00160 0.00124
Br14 0.00029 0.00098 0.00011
Br15 -0.01887 0.07585 0.06864
Br16 0.00519 -0.01206 -0.02385
Br17 0.00325 -0.00259 0.00454
Br18 -0.00141 -0.00441 -0.00302
Br19 -0.00026 0.00161 -0.00070
Br20 -0.00003 -0.00172 -0.00105
Br21 -0.00057 -0.00162 0.00182
Br22 -0.00209 0.00146 -0.00271
Br23 0.00041 0.00022 -0.00077
Br24 -0.00047 -0.00068 0.00003
Br25 -0.00057 0.00035 0.00195
Br26 0.00084 0.00098 -0.00235
Br27 -0.00073 0.00040 0.00237
Br28 0.00004 -0.00067 -0.00188
Br29 -0.00168 -0.00269 -0.00297
Br30 -0.00139 0.00271 0.00201
Br31 -0.00761 0.00184 0.01269
Br32 0.00026 0.00132 -0.00077
Br33 0.00020 -0.00005 -0.00098
Br34 -0.00059 -0.00341 -0.00052
Br35 -0.00139 0.00137 0.00579
Br36 0.00182 0.00125 -0.00177
Br37 0.00045 0.00229 -0.00222
Br38 -0.00026 0.00046 0.00122
Br39 0.00037 0.00043 0.00082
Br40 -0.00043 -0.00085 -0.00085
Br41 -0.00006 -0.00112 0.00097
Br42 0.00001 0.00017 0.00208
Pb1 -0.00007 0.00153 0.00090
Pb2 0.00079 -0.00539 0.00304
Pb3 -0.00007 0.00076 0.00000
Pb4 0.00019 -0.00152 -0.00003
Pb5 -0.00031 -0.00069 -0.00053
Pb6 -0.00003 0.00044 -0.00024

Br15 moved by -0.00024 -0.00369 0.01454
B1 -0.00009 -0.00049 -0.00199
B2 0.00059 -0.00062 0.00258
B3 -0.00080 0.00085 -0.00127
B4 -0.04364 0.03752 0.14506
B5 -0.00234 0.00039 -0.00207
B6 0.00156 0.00231 0.00141
Cu1 0.00050 -0.00019 -0.00022
Cu2 0.00051 -0.00007 -0.00003
Cu3 0.00009 -0.00099 -0.00010
Cu4 0.00001 0.00045 -0.00073
Cu5 0.00009 0.00024 -0.00105
Cu6 0.00021 0.00095 -0.00090
Br1 -0.00128 -0.00170 -0.00502
Br2 -0.00054 0.00433 0.00178
Br3 0.00077 -0.00298 0.00232
Br4 -0.00106 -0.00598 0.00222
Br5 0.00069 -0.00065 -0.00231
Br6 -0.00001 -0.00526 -0.00157
Br7 0.00079 0.00025 0.00390
Br8 0.00374 0.00463 -0.00190
Br9 -0.00014 -0.00074 -0.00081
Br10 0.00008 -0.00189 -0.00057
Br11 -0.00058 0.00026 0.00164
Br12 0.00079 -0.00082 -0.00226
Br13 0.00001 -0.00137 0.00131
Br14 0.00035 -0.00242 0.00123
Br15 0.06928 -0.04892 -0.19458
Br16 -0.00300 0.02147 0.00920
Br17 0.00230 -0.00134 0.00249
Br18 0.00038 0.00363 0.00057
Br19 -0.00059 0.00149 -0.00037
Br20 -0.00005 -0.00156 -0.00085
Br21 -0.00090 -0.00144 0.00298
Br22 -0.00171 0.00103 -0.00222
Br23 0.00041 0.00027 0.00001
Br24 -0.00049 -0.00096 0.00188
Br25 -0.00071 0.00057 0.00229
Br26 0.00063 0.00130 -0.00199
Br27 -0.00074 0.00041 0.00260
Br28 -0.00055 0.00189 0.00441
Br29 -0.00202 -0.00299 -0.00477
Br30 -0.00127 0.00214 0.00176
Br31 -0.02111 -0.00698 0.03574
Br32 0.00027 0.00121 -0.00149
Br33 0.00034 -0.00024 -0.00103
Br34 -0.00057 -0.00314 -0.00020
Br35 -0.00172 0.00148 0.00670
Br36 0.00137 0.00080 -0.00125
Br37 0.00039 0.00259 -0.00123
Br38 -0.00023 0.00082 0.00221
Br39 0.00038 0.00007 0.00111
Br40 -0.00051 -0.00133 -0.00013
Br41 -0.00010 -0.00143 0.00112
Br42 -0.00002 0.00076 0.00215
Pb1 -0.00006 0.00119 -0.00005
Pb2 0.00053 0.00198 -0.00309
Pb3 -0.00009 0.00186 -0.00196
Pb4 0.00014 -0.00238 -0.00132
Pb5 -0.00019 -0.00098 -0.00277
Pb6 -0.00007 0.00072 0.00145

Br15 moved by 0.00024 0.00369 -0.01454
B1 0.00099 -0.00037 0.00070
B2 -0.00203 0.00077 -0.00369
B3 -0.00210 0.00118 0.00184
B4 0.04834 -0.04364 -0.15373
B5 -0.00329 0.00095 0.00028
B6 0.00088 -0.00050 -0.00317
Cu1 0.00059 -0.00100 -0.00001
Cu2 0.00044 0.00015 0.00008
Cu3 -0.00030 0.00000 0.00037
Cu4 -0.00060 0.00168 0.00053
Cu5 -0.00013 0.00007 0.00067
Cu6 0.00048 -0.00119 -0.00004
Br1 -0.00059 -0.00161 -0.00180
Br2 -0.00017 0.00407 0.00257
Br3 0.00116 -0.00296 0.00315
Br4 0.00054 0.00428 0.00059
Br5 0.00068 -0.00101 -0.00228
Br6 -0.00007 -0.00593 -0.00199
Br7 0.00033 0.00000 0.00202
Br8 0.00420 0.00508 -0.00253
Br9 -0.00014 -0.00094 -0.00157
Br10 0.00008 -0.00111 -0.00040
Br11 -0.00050 0.00046 0.00148
Br12 0.00071 -0.00073 -0.00216
Br13 0.00018 -0.00169 0.00122
Br14 0.00031 0.00346 -0.00108
Br15 -0.07133 0.05148 0.19453
Br16 0.00450 -0.01036 -0.00745
Br17 0.00360 -0.00309 0.00517
Br18 0.00084 -0.00091 -0.00168
Br19 -0.00011 0.00132 -0.00104
Br20 -0.00001 -0.00188 -0.00120
Br21 -0.00032 -0.00175 0.00100
Br22 -0.00236 0.00176 -0.00308
Br23 0.00042 0.00012 -0.00144
Br24 -0.00040 -0.00065 -0.00150
Br25 -0.00048 0.00011 0.00177
Br26 0.00079 0.00077 -0.00227
Br27 -0.00070 0.00024 0.00218
Br28 0.00054 -0.00104 -0.00462
Br29 -0.00136 -0.00237 -0.00143
Br30 -0.00154 0.00308 0.00267
Br31 0.01778 0.00139 -0.03157
Br32 0.00026 0.00148 -0.00039
Br33 0.00004 0.00023 -0.00092
Br34 -0.00062 -0.00364 -0.00076
Br35 -0.00117 0.00131 0.00517
Br36 0.00213 0.00156 -0.00214
Br37 0.00053 0.00215 -0.00274
Br38 -0.00010 0.00040 0.00060
Br39 0.00036 0.00047 0.00063
Br40 -0.00023 -0.00040 -0.00192
Br41 -0.00007 -0.00066 0.00080
Br42 0.00001 0.00004 0.00195
Pb1 -0.00007 0.00150 0.00163
Pb2 -0.00035 -0.00220 0.00336
Pb3 -0.00006 0.00009 0.00174
Pb4 -0.00011 0.00045 0.00234
Pb5 -0.00042 -0.00029 0.00057
Pb6 0.00000 -0.00017 -0.00099

Br16 moved by 0.01500 -0.00002 0.00008
B1 0.00045 -0.00041 -0.00064
B2 -0.00091 -0.00024 -0.00066
B3 -0.00147 0.00103 0.00034
B4 0.02821 0.02473 0.00914
B5 -0.00282 0.00066 -0.00089
B6 0.00133 0.00014 -0.00128
Cu1 0.00056 -0.00071 -0.00006
Cu2 0.00049 -0.00007 0.00003
Cu3 -0.00002 -0.00066 0.00006
Cu4 -0.00028 0.00116 -0.00011
Cu5 -0.00011 0.00053 -0.00004
Cu6 0.00033 -0.00017 -0.00035
Br1 -0.00089 -0.00165 -0.00331
Br2 -0.00033 0.00429 0.00223
Br3 0.00087 -0.00272 0.00267
Br4 0.00205 -0.00119 0.00248
Br5 0.00068 -0.00080 -0.00230
Br6 -0.00003 -0.00559 -0.00178
Br7 0.00056 0.00012 0.00295
Br8 0.00397 0.00486 -0.00222
Br9 -0.00014 -0.00084 -0.00118
Br10 0.00008 -0.00147 -0.00046
Br11 -0.00054 0.00040 0.00155
Br12 0.00074 -0.00074 -0.00222
Br13 0.00010 -0.00147 0.00126
Br14 0.00037 0.00056 0.00007
Br15 -0.00585 -0.00579 -0.00974
Br16 -0.02107 -0.03304 -0.00087
Br17 0.00376 -0.00046 0.00416
Br18 0.00039 0.00132 -0.00045
Br19 -0.00070 0.00124 -0.00051
Br20 -0.00003 -0.00173 -0.00103
Br21 -0.00060 -0.00160 0.00196
Br22 -0.00203 0.00139 -0.00266
Br23 0.00043 0.00020 -0.00073
Br24 -0.00036 -0.00078 0.00011
Br25 -0.00062 0.00036 0.00206
Br26 0.00060 0.00103 -0.00213
Br27 -0.00071 0.00026 0.00236
Br28 0.00004 0.00026 -0.00034
Br29 -0.00165 -0.00256 -0.00282
Br30 -0.00142 0.00301 0.00246
Br31 -0.00325 0.01399 -0.00137
Br32 0.00027 0.00139 -0.00089
Br33 0.00019 0.00002 -0.00100
Br34 -0.00059 -0.00340 -0.00050
Br35 -0.00145 0.00139 0.00594
Br36 0.00176 0.00119 -0.00171
Br37 0.00047 0.00234 -0.00202
Br38 -0.00018 0.00056 0.00148
Br39 0.00038 0.00017 0.00086
Br40 -0.00028 -0.00094 -0.00124
Br41 -0.00009 -0.00101 0.00094
Br42 0.00000 0.00043 0.00208
Pb1 -0.00007 0.00133 0.00076
Pb2 -0.00016 -0.00006 0.00021
Pb3 -0.00008 0.00091 -0.00007
Pb4 0.00003 -0.00080 0.00030
Pb5 -0.00032 -0.00055 -0.00103
Pb6 -0.00003 0.00018 0.00019

Br16 moved by -0.01500 0.00002 -0.00008
B1 0.00047 -0.00045 -0.00063
B2 -0.00056 0.00041 -0.00050
B3 -0.00143 0.00101 0.00024
B4 -0.02807 -0.02724 -0.00963
B5 -0.00281 0.00069 -0.00088
B6 0.00111 0.00165 -0.00050
Cu1 0.00054 -0.00048 -0.00016
Cu2 0.00046 0.00015 0.00002
Cu3 -0.00019 -0.00032 0.00022
Cu4 -0.00031 0.00097 -0.00009
Cu5 0.00008 -0.00022 -0.00034
Cu6 0.00036 -0.00006 -0.00059
Br1 -0.00097 -0.00165 -0.00348
Br2 -0.00037 0.00410 0.00212
Br3 0.00106 -0.00322 0.00280
Br4 -0.00256 -0.00045 0.00047
Br5 0.00068 -0.00087 -0.00229
Br6 -0.00004 -0.00560 -0.00178
Br7 0.00056 0.00013 0.00296
Br8 0.00397 0.00485 -0.00222
Br9 -0.00014 -0.00085 -0.00121
Br10 0.00008 -0.00151 -0.00050
Br11 -0.00053 0.00031 0.00156
Br12 0.00075 -0.00082 -0.00219
Br13 0.00010 -0.00158 0.00126
Br14 0.00029 0.00057 0.00006
Br15 0.00841 0.00348 0.00053
Br16 0.02326 0.04542 0.00285
Br17 0.00215 -0.00404 0.00352
Br18 0.00085 0.00145 -0.00060
Br19 0.00000 0.00157 -0.00088
Br20 -0.00003 -0.00171 -0.00103
Br21 -0.00061 -0.00159 0.00201
Br22 -0.00204 0.00140 -0.00265
Br23 0.00041 0.00019 -0.00071
Br24 -0.00053 -0.00084 0.00023
Br25 -0.00057 0.00034 0.00198
Br26 0.00082 0.00104 -0.00213
Br27 -0.00073 0.00040 0.00240
Br28 -0.00003 0.00052 -0.00004
Br29 -0.00172 -0.00280 -0.00337
Br30 -0.00139 0.00221 0.00199
Br31 -0.00085 -0.01964 0.00634
Br32 0.00026 0.00130 -0.00096
Br33 0.00019 -0.00004 -0.00094
Br34 -0.00059 -0.00338 -0.00047
Br35 -0.00144 0.00139 0.00593
Br36 0.00174 0.00118 -0.00168
Br37 0.00045 0.00239 -0.00196
Br38 -0.00014 0.00066 0.00135
Br39 0.00036 0.00038 0.00087
Br40 -0.00047 -0.00079 -0.00081
Br41 -0.00008 -0.00108 0.00098
Br42 0.00000 0.00037 0.00202
Pb1 -0.00006 0.00135 0.00084
Pb2 0.00033 -0.00019 0.00003
Pb3 -0.00007 0.00102 -0.00012
Pb4 0.00000 -0.00111 0.00069
Pb5 -0.00030 -0.00070 -0.00116
Pb6 -0.00004 0.00035 0.00024

Br16 moved by -0.00058 0.01499 -0.00008
B1 0.00032 -0.00036 -0.00087
B2 0.00078 -0.00149 0.00094
B3 -0.00133 0.00112 0.00009
B4 0.02626 0.21764 0.05671
B5 -0.00264 0.00043 -0.00144
B6 0.00222 -0.00176 -0.00136
Cu1 0.00062 -0.00106 0.00000
Cu2 0.00064 -0.00053 -0.00006
Cu3 0.00028 -0.00116 -0.00041
Cu4 -0.00030 0.00146 -0.00084
Cu5 -0.00023 0.00176 0.00002
Cu6 0.00027 -0.00027 -0.00008
Br1 -0.00104 -0.00166 -0.00380
Br2 -0.00101 0.00540 0.00231
Br3 0.00038 -0.00198 0.00217
Br4 -0.00106 -0.00249 -0.00226
Br5 0.00059 -0.00066 -0.00226
Br6 -0.00002 -0.00537 -0.00166
Br7 0.00061 0.00013 0.00309
Br8 0.00390 0.00480 -0.00209
Br9 -0.00014 -0.00072 -0.00102
Br10 0.00008 -0.00114 -0.00060
Br11 -0.00061 0.00058 0.00161
Br12 0.00073 -0.00057 -0.00226
Br13 0.00009 -0.00126 0.00131
Br14 0.00030 0.00030 -0.00023
Br15 -0.00054 0.01660 0.01659
Br16 -0.03932 -0.26972 -0.06851
Br17 0.00399 0.00313 0.00333
Br18 0.00065 0.00237 0.00081
Br19 -0.00060 0.00103 -0.00144
Br20 -0.00003 -0.00171 -0.00100
Br21 -0.00062 -0.00159 0.00220
Br22 -0.00196 0.00131 -0.00260
Br23 0.00041 0.00016 -0.00083
Br24 -0.00047 -0.00118 -0.00054
Br25 -0.00064 0.00036 0.00220
Br26 0.00026 0.00128 -0.00153
Br27 -0.00069 -0.00001 0.00243
Br28 -0.00001 -0.00020 0.00111
Br29 -0.00169 -0.00233 -0.00282
Br30 -0.00172 0.00392 0.00298
Br31 0.01314 0.02998 -0.00287
Br32 0.00028 0.00160 -0.00105
Br33 0.00019 0.00014 -0.00107
Br34 -0.00061 -0.00345 -0.00049
Br35 -0.00158 0.00145 0.00624
Br36 0.00166 0.00108 -0.00160
Br37 0.00045 0.00247 -0.00154
Br38 -0.00017 0.00062 0.00239
Br39 0.00042 -0.00015 0.00086
Br40 -0.00007 -0.00110 -0.00173
Br41 -0.00012 -0.00087 0.00090
Br42 -0.00002 0.00128 0.00214
Pb1 -0.00005 0.00070 0.00043
Pb2 0.00016 0.00345 0.00108
Pb3 -0.00007 0.00091 0.00013
Pb4 0.00005 -0.00196 -0.00187
Pb5 -0.00031 0.00000 -0.00226
Pb6 -0.00004 -0.00070 0.00093

Br16 moved by 0.00058 -0.01499 0.00008
B1 0.00060 -0.00049 -0.00038
B2 -0.00225 0.00163 -0.00214
B3 -0.00157 0.00092 0.00050
B4 -0.02256 -0.20338 -0.05135
B5 -0.00300 0.00092 -0.00031
B6 0.00022 0.00353 -0.00045
Cu1 0.00047 -0.00013 -0.00023
Cu2 0.00031 0.00061 0.00011
Cu3 -0.00050 0.00017 0.00069
Cu4 -0.00028 0.00064 0.00063
Cu5 0.00020 -0.00143 -0.00040
Cu6 0.00041 0.00004 -0.00086
Br1 -0.00083 -0.00166 -0.00297
Br2 0.00031 0.00300 0.00205
Br3 0.00155 -0.00396 0.00331
Br4 0.00056 0.00087 0.00506
Br5 0.00077 -0.00100 -0.00233
Br6 -0.00006 -0.00583 -0.00192
Br7 0.00051 0.00012 0.00281
Br8 0.00405 0.00492 -0.00237
Br9 -0.00014 -0.00097 -0.00138
Br10 0.00009 -0.00184 -0.00036
Br11 -0.00045 0.00013 0.00150
Br12 0.00077 -0.00099 -0.00215
Br13 0.00010 -0.00179 0.00122
Br14 0.00035 0.00083 0.00036
Br15 0.00302 -0.01849 -0.02527
Br16 0.03748 0.26429 0.06444
Br17 0.00186 -0.00779 0.00435
Br18 0.00058 0.00040 -0.00184
Br19 -0.00012 0.00176 0.00007
Br20 -0.00003 -0.00173 -0.00107
Br21 -0.00059 -0.00161 0.00176
Br22 -0.00212 0.00149 -0.00272
Br23 0.00043 0.00023 -0.00062
Br24 -0.00042 -0.00045 0.00088
Br25 -0.00055 0.00033 0.00184
Br26 0.00116 0.00079 -0.00273
Br27 -0.00075 0.00066 0.00234
Br28 0.00003 0.00097 -0.00148
Br29 -0.00168 -0.00303 -0.00335
Br30 -0.00110 0.00132 0.00148
Br31 -0.01663 -0.03485 0.00772
Br32 0.00025 0.00110 -0.00080
Br33 0.00018 -0.00015 -0.00087
Br34 -0.00058 -0.00334 -0.00049
Br35 -0.00131 0.00134 0.00560
Br36 0.00185 0.00129 -0.00181
Br37 0.00046 0.00226 -0.00245
Br38 -0.00015 0.00059 0.00044
Br39 0.00033 0.00069 0.00086
Br40 -0.00067 -0.00063 -0.00032
Br41 -0.00004 -0.00122 0.00101
Br42 0.00002 -0.00046 0.00197
Pb1 -0.00008 0.00198 0.00116
Pb2 0.00001 -0.00366 -0.00083
Pb3 -0.00008 0.00102 -0.00031
Pb4 -0.00002 0.00005 0.00284
Pb5 -0.00031 -0.00124 0.00007
Pb6 -0.00003 0.00123 -0.00051

Br16 moved by -0.00024 -0.00369 0.01454
B1 0.00037 -0.00045 -0.00087
B2 -0.00077 -0.00062 -0.00053
B3 -0.00128 0.00103 -0.00006
B4 0.00150 -0.00260 0.02489
B5 -0.00272 0.00060 -0.00113
B6 0.00121 0.00148 -0.00019
Cu1 0.00054 -0.00048 -0.00017
Cu2 0.00050 0.00009 -0.00002
Cu3 -0.00022 -0.00031 0.00026
Cu4 -0.00017 0.00062 0.00012
Cu5 0.00014 0.00034 -0.00007
Cu6 0.00033 0.00011 -0.00055
Br1 -0.00083 -0.00145 -0.00338
Br2 -0.00040 0.00436 0.00220
Br3 0.00094 -0.00305 0.00265
Br4 0.00077 -0.00188 0.00704
Br5 0.00064 -0.00086 -0.00227
Br6 -0.00003 -0.00552 -0.00174
Br7 0.00060 0.00015 0.00312
Br8 0.00393 0.00482 -0.00217
Br9 -0.00014 -0.00081 -0.00115
Br10 0.00008 -0.00152 -0.00061
Br11 -0.00054 0.00032 0.00159
Br12 0.00075 -0.00080 -0.00220
Br13 0.00009 -0.00158 0.00127
Br14 0.00034 0.00008 0.00023
Br15 -0.00170 0.01838 0.00466
Br16 0.00924 0.00819 -0.03938
Br17 0.00319 -0.00154 0.00388
Br18 0.00055 0.00187 -0.00016
Br19 -0.00046 -0.00026 0.00267
Br20 -0.00004 -0.00168 -0.00101
Br21 -0.00067 -0.00157 0.00221
Br22 -0.00198 0.00134 -0.00259
Br23 0.00042 0.00018 -0.00061
Br24 -0.00042 -0.00099 0.00050
Br25 -0.00068 0.00044 0.00203
Br26 0.00080 0.00109 -0.00243
Br27 -0.00070 0.00048 0.00234
Br28 0.00001 0.00057 0.00021
Br29 -0.00176 -0.00279 -0.00360
Br30 -0.00134 0.00227 0.00203
Br31 -0.00983 -0.02117 -0.00065
Br32 0.00026 0.00137 -0.00114
Br33 0.00020 -0.00008 -0.00096
Br34 -0.00059 -0.00337 -0.00043
Br35 -0.00150 0.00141 0.00607
Br36 0.00165 0.00108 -0.00160
Br37 0.00046 0.00244 -0.00176
Br38 -0.00017 0.00074 0.00164
Br39 0.00036 0.00009 0.00097
Br40 -0.00036 -0.00082 -0.00106
Br41 -0.00007 -0.00112 0.00098
Br42 -0.00001 0.00066 0.00200
Pb1 -0.00006 0.00118 0.00070
Pb2 0.00004 0.00046 -0.00061
Pb3 -0.00008 0.00124 -0.00039
Pb4 0.00004 -0.00165 0.00006
Pb5 -0.00031 -0.00068 -0.00165
Pb6 -0.00004 0.00017 0.00083

Br16 moved by 0.00024 0.00369 -0.01454
B1 0.00054 -0.00041 -0.00040
B2 -0.00074 0.00080 -0.00073
B3 -0.00162 0.00101 0.00063
B4 -0.00098 -0.00038 -0.02556
B5 -0.00291 0.00075 -0.00065
B6 0.00123 0.00032 -0.00159
Cu1 0.00056 -0.00071 -0.00006
Cu2 0.00045 -0.00001 0.00008
Cu3 0.00000 -0.00068 0.00002
Cu4 -0.00042 0.00151 -0.00032
Cu5 -0.00017 -0.00004 -0.00032
Cu6 0.00036 -0.00035 -0.00039
Br1 -0.00103 -0.00186 -0.00338
Br2 -0.00028 0.00402 0.00217
Br3 0.00099 -0.00289 0.00283
Br4 -0.00122 0.00021 -0.00400
Br5 0.00072 -0.00080 -0.00232
Br6 -0.00004 -0.00567 -0.00183
Br7 0.00052 0.00010 0.00279
Br8 0.00401 0.00490 -0.00227
Br9 -0.00014 -0.00087 -0.00125
Br10 0.00008 -0.00146 -0.00035
Br11 -0.00053 0.00039 0.00153
Br12 0.00074 -0.00076 -0.00221
Br13 0.00011 -0.00146 0.00126
Br14 0.00031 0.00105 -0.00010
Br15 0.00415 -0.02034 -0.01377
Br16 -0.00758 0.00423 0.04140
Br17 0.00274 -0.00296 0.00388
Br18 0.00069 0.00089 -0.00088
Br19 -0.00024 0.00314 -0.00426
Br20 -0.00002 -0.00175 -0.00105
Br21 -0.00054 -0.00162 0.00176
Br22 -0.00209 0.00146 -0.00272
Br23 0.00041 0.00020 -0.00084
Br24 -0.00047 -0.00063 -0.00016
Br25 -0.00051 0.00025 0.00202
Br26 0.00062 0.00097 -0.00183
Br27 -0.00074 0.00017 0.00243
Br28 0.00001 0.00020 -0.00059
Br29 -0.00161 -0.00257 -0.00259
Br30 -0.00148 0.00296 0.00242
Br31 0.00596 0.01552 0.00576
Br32 0.00026 0.00133 -0.00071
Br33 0.00018 0.00006 -0.00098
Br34 -0.00059 -0.00342 -0.00054
Br35 -0.00139 0.00137 0.00579
Br36 0.00185 0.00129 -0.00180
Br37 0.00046 0.00229 -0.00222
Br38 -0.00015 0.00048 0.00118
Br39 0.00038 0.00047 0.00075
Br40 -0.00039 -0.00091 -0.00098
Br41 -0.00009 -0.00097 0.00094
Br42 0.00000 0.00015 0.00211
Pb1 -0.00007 0.00151 0.00089
Pb2 0.00013 -0.00070 0.00088
Pb3 -0.00007 0.00069 0.00020
Pb4 -0.00001 -0.00026 0.00093
Pb5 -0.00031 -0.00056 -0.00053
Pb6 -0.00003 0.00036 -0.00040

Br17 moved by 0.01500 -0.00002 0.00008
B1 0.00020 -0.00048 -0.00127
B2 0.07154 -0.05874 0.05671
B3 -0.00131 0.00093 -0.00009
B4 0.00037 0.00144 0.00069
B5 -0.00261 0.00062 -0.00136
B6 0.00104 0.00181 -0.00063
Cu1 0.00053 -0.00070 -0.00001
Cu2 0.00080 -0.00042 0.00002
Cu3 -0.00009 -0.00092 -0.00054
Cu4 -0.00009 0.00161 -0.00040
Cu5 -0.00007 0.00056 -0.00028
Cu6 0.00029 0.00007 -0.00043
Br1 0.00289 -0.00729 0.01498
Br2 0.00519 -0.01319 0.00677
Br3 0.00100 -0.00327 0.00295
Br4 -0.00017 -0.00066 0.00130
Br5 -0.00012 -0.00085 -0.00250
Br6 -0.00003 -0.00550 -0.00172
Br7 0.00068 0.00019 0.00334
Br8 0.00385 0.00474 -0.00207
Br9 -0.00014 -0.00081 -0.00090
Br10 0.00008 -0.00157 0.00023
Br11 -0.00065 0.00051 0.00163
Br12 0.00081 -0.00062 -0.00240
Br13 0.00012 -0.00145 0.00128
Br14 0.00028 0.00126 0.00061
Br15 0.00145 -0.00138 -0.00530
Br16 0.00153 0.00670 0.00135
Br17 -0.08046 0.07735 -0.07821
Br18 0.00062 0.00124 -0.00063
Br19 -0.00031 0.00131 -0.00068
Br20 -0.00004 -0.00163 -0.00092
Br21 -0.00068 -0.00155 0.00224
Br22 -0.00189 0.00124 -0.00247
Br23 0.00041 0.00032 -0.00043
Br24 -0.00044 -0.00061 0.00012
Br25 -0.00056 0.00043 0.00213
Br26 0.00183 -0.00006 0.00036
Br27 -0.00075 0.00009 0.00248
Br28 0.00001 0.00026 -0.00015
Br29 -0.00178 -0.00282 -0.00335
Br30 -0.00124 0.00206 0.00202
Br31 -0.00198 -0.00310 0.00258
Br32 0.00028 0.00132 -0.00057
Br33 0.00023 -0.00001 -0.00104
Br34 -0.00058 -0.00329 -0.00042
Br35 -0.00155 0.00142 0.00629
Br36 0.00167 0.00110 -0.00161
Br37 0.00046 0.00238 -0.00187
Br38 -0.00016 0.00040 0.00147
Br39 0.00040 0.00010 0.00090
Br40 -0.00033 -0.00099 -0.00106
Br41 -0.00010 -0.00106 0.00095
Br42 0.00001 -0.00037 0.00250
Pb1 -0.00007 0.00171 0.00006
Pb2 0.00006 -0.00070 0.00063
Pb3 -0.00006 0.00060 -0.00077
Pb4 0.00000 -0.00049 0.00054
Pb5 -0.00031 -0.00055 -0.00135
Pb6 -0.00002 0.00132 -0.00172

Br17 moved by -0.01500 0.00002 -0.00008
B1 0.00072 -0.00037 0.00000
B2 -0.07190 0.05603 -0.05509
B3 -0.00159 0.00110 0.00067
B4 0.00038 -0.00291 -0.00087
B5 -0.00302 0.00073 -0.00041
B6 0.00141 -0.00005 -0.00116
Cu1 0.00057 -0.00050 -0.00022
Cu2 0.00015 0.00050 0.00003
Cu3 -0.00013 -0.00007 0.00081
Cu4 -0.00051 0.00051 0.00021
Cu5 0.00004 -0.00025 -0.00010
Cu6 0.00040 -0.00031 -0.00051
Br1 -0.00501 0.00393 -0.02156
Br2 -0.00612 0.02134 -0.00234
Br3 0.00092 -0.00266 0.00252
Br4 -0.00033 -0.00098 0.00154
Br5 0.00147 -0.00080 -0.00206
Br6 -0.00005 -0.00569 -0.00185
Br7 0.00044 0.00006 0.00256
Br8 0.00409 0.00497 -0.00237
Br9 -0.00015 -0.00087 -0.00151
Br10 0.00009 -0.00141 -0.00119
Br11 -0.00042 0.00021 0.00148
Br12 0.00068 -0.00093 -0.00201
Br13 0.00007 -0.00161 0.00125
Br14 0.00037 -0.00013 -0.00048
Br15 0.00105 -0.00079 -0.00379
Br16 -0.00008 0.00451 0.00031
Br17 0.08580 -0.07873 0.08286
Br18 0.00062 0.00154 -0.00039
Br19 -0.00040 0.00151 -0.00073
Br20 -0.00002 -0.00181 -0.00114
Br21 -0.00054 -0.00164 0.00172
Br22 -0.00218 0.00155 -0.00284
Br23 0.00042 0.00006 -0.00102
Br24 -0.00045 -0.00101 0.00022
Br25 -0.00063 0.00026 0.00193
Br26 -0.00041 0.00218 -0.00468
Br27 -0.00068 0.00057 0.00228
Br28 0.00001 0.00051 -0.00022
Br29 -0.00159 -0.00254 -0.00282
Br30 -0.00157 0.00318 0.00244
Br31 -0.00196 -0.00261 0.00243
Br32 0.00024 0.00138 -0.00129
Br33 0.00014 -0.00001 -0.00091
Br34 -0.00061 -0.00349 -0.00056
Br35 -0.00134 0.00136 0.00556
Br36 0.00184 0.00126 -0.00179
Br37 0.00046 0.00235 -0.00212
Br38 -0.00016 0.00081 0.00136
Br39 0.00035 0.00044 0.00083
Br40 -0.00042 -0.00074 -0.00099
Br41 -0.00005 -0.00103 0.00096
Br42 -0.00002 0.00119 0.00159
Pb1 -0.00006 0.00097 0.00155
Pb2 0.00011 0.00049 -0.00039
Pb3 -0.00009 0.00133 0.00059
Pb4 0.00003 -0.00144 0.00042
Pb5 -0.00031 -0.00070 -0.00084
Pb6 -0.00005 -0.00079 0.00216

Br17 moved by -0.00058 0.01499 -0.00008
B1 0.00076 -0.00038 0.00010
B2 -0.05701 0.09615 -0.07058
B3 -0.00161 0.00106 0.00068
B4 0.00121 -0.00194 -0.00143
B5 -0.00302 0.00080 -0.00036
B6 0.00187 -0.00080 -0.00066
Cu1 0.00063 -0.00063 -0.00033
Cu2 0.00046 0.00069 0.00016
Cu3 -0.00030 0.00060 0.00113
Cu4 -0.00047 -0.00027 0.00027
Cu5 0.00007 -0.00042 -0.00014
Cu6 0.00046 -0.00053 -0.00055
Br1 -0.00537 -0.00630 -0.00952
Br2 -0.01962 0.03549 -0.00620
Br3 0.00056 -0.00250 0.00199
Br4 -0.00028 -0.00124 0.00132
Br5 0.00039 0.00083 0.00051
Br6 -0.00006 -0.00573 -0.00186
Br7 0.00042 0.00006 0.00251
Br8 0.00409 0.00496 -0.00240
Br9 -0.00015 -0.00089 -0.00155
Br10 0.00008 -0.00140 -0.00127
Br11 -0.00050 0.00027 0.00153
Br12 0.00064 -0.00095 -0.00196
Br13 0.00013 -0.00186 0.00127
Br14 0.00035 -0.00004 -0.00030
Br15 0.00095 -0.00069 -0.00351
Br16 0.00253 0.01120 0.00301
Br17 0.08179 -0.13355 0.08610
Br18 0.00062 0.00159 -0.00046
Br19 -0.00052 0.00156 -0.00054
Br20 -0.00002 -0.00182 -0.00116
Br21 -0.00054 -0.00163 0.00172
Br22 -0.00221 0.00158 -0.00287
Br23 0.00042 0.00008 -0.00101
Br24 -0.00045 -0.00097 0.00019
Br25 -0.00057 0.00013 0.00178
Br26 0.00009 0.00270 -0.00533
Br27 -0.00070 0.00081 0.00225
Br28 0.00001 0.00059 -0.00023
Br29 -0.00164 -0.00249 -0.00297
Br30 -0.00173 0.00363 0.00249
Br31 -0.00173 -0.00182 0.00221
Br32 0.00021 0.00102 -0.00189
Br33 0.00011 0.00005 -0.00087
Br34 -0.00060 -0.00346 -0.00056
Br35 -0.00133 0.00135 0.00553
Br36 0.00185 0.00128 -0.00180
Br37 0.00046 0.00235 -0.00212
Br38 -0.00016 0.00083 0.00130
Br39 0.00032 0.00055 0.00085
Br40 -0.00044 -0.00064 -0.00099
Br41 -0.00005 -0.00095 0.00097
Br42 -0.00001 0.00091 0.00152
Pb1 -0.00006 0.00097 0.00164
Pb2 0.00009 0.00049 -0.00032
Pb3 -0.00008 0.00133 0.00058
Pb4 0.00003 -0.00157 0.00066
Pb5 -0.00031 -0.00074 -0.00082
Pb6 -0.00001 0.00030 0.00231

Br17 moved by 0.00058 -0.01499 0.00008
B1 0.00016 -0.00047 -0.00135
B2 0.05935 -0.09871 0.07395
B3 -0.00129 0.00098 -0.00009
B4 -0.00043 0.00045 0.00123
B5 -0.00262 0.00055 -0.00141
B6 0.00058 0.00255 -0.00114
Cu1 0.00047 -0.00057 0.00010
Cu2 0.00050 -0.00062 -0.00012
Cu3 0.00007 -0.00154 -0.00086
Cu4 -0.00013 0.00238 -0.00047
Cu5 -0.00010 0.00072 -0.00023
Cu6 0.00023 0.00029 -0.00038
Br1 0.00341 0.00312 0.00247
Br2 0.01952 -0.02790 0.01078
Br3 0.00136 -0.00343 0.00349
Br4 -0.00022 -0.00040 0.00153
Br5 0.00095 -0.00252 -0.00514
Br6 -0.00002 -0.00546 -0.00171
Br7 0.00069 0.00019 0.00339
Br8 0.00386 0.00476 -0.00205
Br9 -0.00014 -0.00080 -0.00085
Br10 0.00009 -0.00158 0.00030
Br11 -0.00056 0.00045 0.00158
Br12 0.00084 -0.00059 -0.00245
Br13 0.00007 -0.00120 0.00126
Br14 0.00030 0.00115 0.00042
Br15 0.00155 -0.00146 -0.00556
Br16 -0.00098 0.00020 -0.00129
Br17 -0.08026 0.13224 -0.08286
Br18 0.00062 0.00119 -0.00057
Br19 -0.00019 0.00125 -0.00087
Br20 -0.00004 -0.00162 -0.00090
Br21 -0.00068 -0.00156 0.00224
Br22 -0.00188 0.00122 -0.00245
Br23 0.00041 0.00030 -0.00044
Br24 -0.00044 -0.00066 0.00016
Br25 -0.00061 0.00054 0.00227
Br26 0.00131 -0.00062 0.00101
Br27 -0.00073 -0.00016 0.00252
Br28 0.00001 0.00018 -0.00013
Br29 -0.00172 -0.00286 -0.00321
Br30 -0.00108 0.00162 0.00197
Br31 -0.00221 -0.00386 0.00279
Br32 0.00032 0.00168 0.00002
Br33 0.00026 -0.00006 -0.00108
Br34 -0.00059 -0.00333 -0.00042
Br35 -0.00156 0.00143 0.00633
Br36 0.00166 0.00109 -0.00160
Br37 0.00046 0.00237 -0.00185
Br38 -0.00016 0.00038 0.00153
Br39 0.00043 -0.00001 0.00087
Br40 -0.00031 -0.00108 -0.00106
Br41 -0.00011 -0.00113 0.00094
Br42 0.00000 -0.00008 0.00257
Pb1 -0.00007 0.00171 -0.00004
Pb2 0.00008 -0.00069 0.00055
Pb3 -0.00007 0.00063 -0.00075
Pb4 0.00000 -0.00037 0.00031
Pb5 -0.00031 -0.00050 -0.00138
Pb6 -0.00006 0.00019 -0.00183

Br17 moved by -0.00024 -0.00369 0.01454
B1 0.00009 -0.00055 -0.00157
B2 0.06734 -0.09395 0.10620
B3 -0.00124 0.00083 -0.00033
B4 0.00033 0.00297 0.00161
B5 -0.00248 0.00067 -0.00158
B6 0.00106 0.00205 -0.00025
Cu1 0.00054 -0.00082 0.00000
Cu2 0.00122 -0.00047 0.00006
Cu3 -0.00003 -0.00065 -0.00031
Cu4 -0.00026 0.00154 -0.00029
Cu5 -0.00005 0.00054 -0.00033
Cu6 0.00030 0.00008 -0.00046
Br1 0.01935 -0.01073 0.03124
Br2 0.00771 -0.00687 -0.00103
Br3 0.00111 -0.00316 0.00299
Br4 -0.00016 -0.00032 0.00135
Br5 -0.00038 0.00196 0.00126
Br6 -0.00003 -0.00551 -0.00171
Br7 0.00073 0.00023 0.00353
Br8 0.00378 0.00466 -0.00200
Br9 -0.00014 -0.00081 -0.00077
Br10 0.00006 -0.00169 0.00056
Br11 -0.00075 0.00071 0.00177
Br12 0.00085 -0.00053 -0.00250
Br13 0.00015 -0.00158 0.00123
Br14 0.00022 0.00162 0.00085
Br15 0.00166 -0.00185 -0.00627
Br16 0.00058 0.00370 0.00014
Br17 -0.09500 0.10961 -0.14028
Br18 0.00063 0.00112 -0.00083
Br19 -0.00031 0.00140 -0.00078
Br20 -0.00004 -0.00157 -0.00087
Br21 -0.00072 -0.00152 0.00239
Br22 -0.00184 0.00118 -0.00238
Br23 0.00040 0.00042 -0.00023
Br24 -0.00045 -0.00043 0.00018
Br25 -0.00064 0.00041 0.00215
Br26 0.00229 -0.00087 0.00217
Br27 -0.00073 0.00005 0.00252
Br28 0.00000 0.00031 -0.00023
Br29 -0.00183 -0.00285 -0.00361
Br30 -0.00120 0.00185 0.00189
Br31 -0.00220 -0.00384 0.00277
Br32 0.00034 0.00089 -0.00043
Br33 0.00024 0.00002 -0.00104
Br34 -0.00056 -0.00320 -0.00037
Br35 -0.00159 0.00143 0.00646
Br36 0.00163 0.00106 -0.00156
Br37 0.00045 0.00238 -0.00183
Br38 -0.00016 0.00031 0.00139
Br39 0.00039 0.00011 0.00093
Br40 -0.00034 -0.00098 -0.00102
Br41 -0.00011 -0.00104 0.00096
Br42 0.00002 -0.00089 0.00273
Pb1 -0.00008 0.00200 -0.00029
Pb2 0.00008 -0.00141 0.00076
Pb3 -0.00005 0.00041 -0.00129
Pb4 0.00000 -0.00024 0.00091
Pb5 -0.00030 -0.00061 -0.00142
Pb6 0.00015 0.00243 -0.00314

Br17 moved by 0.00024 0.00369 -0.01454
B1 0.00083 -0.00031 0.00031
B2 -0.06353 0.08833 -0.10334
B3 -0.00166 0.00121 0.00092
B4 0.00042 -0.00444 -0.00176
B5 -0.00315 0.00067 -0.00019
B6 0.00139 -0.00029 -0.00154
Cu1 0.00056 -0.00036 -0.00023
Cu2 -0.00029 0.00056 -0.00001
Cu3 -0.00019 -0.00034 0.00058
Cu4 -0.00034 0.00057 0.00009
Cu5 0.00002 -0.00023 -0.00004
Cu6 0.00039 -0.00032 -0.00047
Br1 -0.02059 0.00725 -0.03713
Br2 -0.00841 0.01541 0.00526
Br3 0.00081 -0.00278 0.00248
Br4 -0.00034 -0.00132 0.00148
Br5 0.00176 -0.00370 -0.00594
Br6 -0.00004 -0.00568 -0.00186
Br7 0.00039 0.00002 0.00237
Br8 0.00416 0.00506 -0.00244
Br9 -0.00015 -0.00087 -0.00163
Br10 0.00010 -0.00129 -0.00153
Br11 -0.00031 0.00000 0.00134
Br12 0.00064 -0.00104 -0.00191
Br13 0.00004 -0.00146 0.00130
Br14 0.00043 -0.00049 -0.00073
Br15 0.00083 -0.00031 -0.00281
Br16 0.00087 0.00743 0.00145
Br17 0.09508 -0.10820 0.14346
Br18 0.00061 0.00165 -0.00020
Br19 -0.00040 0.00141 -0.00062
Br20 -0.00001 -0.00186 -0.00119
Br21 -0.00049 -0.00168 0.00156
Br22 -0.00224 0.00161 -0.00293
Br23 0.00044 -0.00003 -0.00122
Br24 -0.00044 -0.00119 0.00015
Br25 -0.00055 0.00027 0.00190
Br26 -0.00093 0.00300 -0.00659
Br27 -0.00070 0.00061 0.00224
Br28 0.00001 0.00046 -0.00014
Br29 -0.00154 -0.00251 -0.00257
Br30 -0.00162 0.00340 0.00257
Br31 -0.00175 -0.00188 0.00224
Br32 0.00019 0.00181 -0.00145
Br33 0.00014 -0.00004 -0.00090
Br34 -0.00063 -0.00359 -0.00060
Br35 -0.00130 0.00136 0.00540
Br36 0.00188 0.00130 -0.00184
Br37 0.00046 0.00235 -0.00215
Br38 -0.00016 0.00091 0.00144
Br39 0.00036 0.00044 0.00079
Br40 -0.00041 -0.00075 -0.00103
Br41 -0.00005 -0.00105 0.00096
Br42 -0.00003 0.00171 0.00136
Pb1 -0.00005 0.00068 0.00190
Pb2 0.00009 0.00119 -0.00050
Pb3 -0.00010 0.00153 0.00112
Pb4 0.00003 -0.00167 0.00006
Pb5 -0.00031 -0.00063 -0.00077
Pb6 -0.00021 -0.00190 0.00360

Br18 moved by 0.01500 -0.00002 0.00008
B1 0.00046 -0.00042 -0.00062
B2 -0.00073 0.00005 -0.00061
B3 -0.00145 0.00102 0.00029
B4 0.00094 -0.00094 0.00010
B5 -0.00289 0.00066 -0.00088
B6 0.00163 0.00107 -0.00117
Cu1 0.00055 -0.00060 -0.00012
Cu2 0.00048 0.00004 0.00003
Cu3 -0.00011 -0.00050 0.00014
Cu4 -0.00030 0.00106 -0.00010
Cu5 -0.00002 0.00016 -0.00019
Cu6 0.00034 -0.00011 -0.00046
Br1 -0.00093 -0.00165 -0.00337
Br2 -0.00035 0.00421 0.00219
Br3 0.00094 -0.00303 0.00288
Br4 -0.00022 -0.00081 0.00141
Br5 0.00067 -0.00083 -0.00229
Br6 -0.00002 -0.00560 -0.00179
Br7 0.00056 0.00012 0.00294
Br8 0.00398 0.00486 -0.00222
Br9 -0.00017 -0.00084 -0.00121
Br10 0.00004 -0.00151 -0.00048
Br11 -0.00053 0.00036 0.00155
Br12 0.00074 -0.00078 -0.00220
Br13 0.00010 -0.00152 0.00127
Br14 0.00033 0.00055 0.00006
Br15 0.00424 0.00104 -0.00419
Br16 0.00050 0.00562 0.00076
Br17 0.00296 -0.00222 0.00385
Br18 -0.04755 -0.00295 -0.00081
Br19 -0.00036 0.00141 -0.00071
Br20 -0.00003 -0.00172 -0.00104
Br21 -0.00060 -0.00159 0.00198
Br22 -0.00204 0.00140 -0.00266
Br23 0.00042 0.00019 -0.00073
Br24 -0.00043 -0.00081 0.00016
Br25 -0.00059 0.00034 0.00202
Br26 0.00070 0.00103 -0.00213
Br27 -0.00072 0.00032 0.00238
Br28 0.00303 0.00042 -0.00006
Br29 0.00077 -0.00170 -0.00380
Br30 -0.00013 0.00332 0.00109
Br31 -0.00190 -0.00286 0.00248
Br32 0.00029 0.00135 -0.00092
Br33 0.00019 -0.00001 -0.00097
Br34 -0.00058 -0.00340 -0.00049
Br35 -0.00135 0.00140 0.00585
Br36 0.00175 0.00118 -0.00170
Br37 0.00122 0.00235 -0.00196
Br38 0.01055 0.00052 0.00137
Br39 0.00038 0.00027 0.00086
Br40 -0.00038 -0.00086 -0.00103
Br41 -0.00008 -0.00104 0.00096
Br42 -0.00050 0.00022 0.00203
Pb1 0.00007 0.00132 0.00080
Pb2 0.00012 -0.00008 0.00016
Pb3 -0.00007 0.00098 -0.00009
Pb4 0.02678 -0.00017 0.00235
Pb5 -0.00059 -0.00063 -0.00111
Pb6 -0.00009 0.00030 0.00018

Br18 moved by -0.01500 0.00002 -0.00008
B1 0.00045 -0.00044 -0.00066
B2 -0.00072 0.00010 -0.00053
B3 -0.00144 0.00102 0.00028
B4 -0.00020 -0.00058 -0.00028
B5 -0.00273 0.00067 -0.00092
B6 0.00083 0.00076 -0.00060
Cu1 0.00055 -0.00059 -0.00012
Cu2 0.00047 0.00005 0.00002
Cu3 -0.00011 -0.00049 0.00013
Cu4 -0.00029 0.00106 -0.00010
Cu5 -0.00001 0.00015 -0.00020
Cu6 0.00035 -0.00012 -0.00048
Br1 -0.00094 -0.00165 -0.00343
Br2 -0.00035 0.00420 0.00216
Br3 0.00099 -0.00292 0.00260
Br4 -0.00028 -0.00083 0.00143
Br5 0.00068 -0.00084 -0.00229
Br6 -0.00005 -0.00558 -0.00177
Br7 0.00056 0.00013 0.00297
Br8 0.00396 0.00485 -0.00222
Br9 -0.00011 -0.00084 -0.00118
Br10 0.00012 -0.00147 -0.00048
Br11 -0.00053 0.00036 0.00155
Br12 0.00075 -0.00078 -0.00221
Br13 0.00010 -0.00153 0.00127
Br14 0.00033 0.00059 0.00006
Br15 -0.00172 -0.00334 -0.00494
Br16 0.00096 0.00556 0.00089
Br17 0.00295 -0.00222 0.00383
Br18 0.04877 0.00488 -0.00212
Br19 -0.00036 0.00141 -0.00070
Br20 -0.00003 -0.00171 -0.00103
Br21 -0.00061 -0.00160 0.00199
Br22 -0.00203 0.00139 -0.00265
Br23 0.00041 0.00020 -0.00071
Br24 -0.00046 -0.00083 0.00018
Br25 -0.00059 0.00034 0.00203
Br26 0.00070 0.00104 -0.00213
Br27 -0.00071 0.00033 0.00238
Br28 -0.00302 0.00026 -0.00024
Br29 -0.00415 -0.00356 -0.00243
Br30 -0.00269 0.00191 0.00330
Br31 -0.00204 -0.00284 0.00252
Br32 0.00023 0.00134 -0.00095
Br33 0.00018 -0.00001 -0.00097
Br34 -0.00060 -0.00339 -0.00048
Br35 -0.00154 0.00138 0.00601
Br36 0.00175 0.00118 -0.00170
Br37 -0.00030 0.00237 -0.00201
Br38 -0.01087 0.00065 0.00158
Br39 0.00037 0.00028 0.00086
Br40 -0.00038 -0.00086 -0.00102
Br41 -0.00008 -0.00104 0.00096
Br42 0.00049 0.00066 0.00208
Pb1 -0.00020 0.00134 0.00077
Pb2 0.00005 -0.00015 0.00011
Pb3 -0.00008 0.00096 -0.00010
Pb4 -0.02672 -0.00081 0.00047
Pb5 -0.00003 -0.00057 -0.00108
Pb6 0.00002 0.00020 0.00029

Br18 moved by -0.00058 0.01499 -0.00008
B1 0.00041 -0.00056 -0.00086
B2 -0.00047 -0.00034 -0.00040
B3 -0.00140 0.00112 0.00027
B4 0.00101 -0.00103 -0.00286
B5 -0.00251 0.00058 -0.00145
B6 0.00188 0.00432 0.00204
Cu1 0.00053 -0.00048 -0.00011
Cu2 0.00048 0.00001 0.00001
Cu3 -0.00006 -0.00061 0.00007
Cu4 -0.00024 0.00095 -0.00021
Cu5 0.00001 0.00019 -0.00032
Cu6 0.00032 0.00004 -0.00053
Br1 -0.00095 -0.00162 -0.00354
Br2 -0.00044 0.00443 0.00227
Br3 0.00092 -0.00327 0.00222
Br4 -0.00021 -0.00068 0.00109
Br5 0.00067 -0.00079 -0.00229
Br6 -0.00006 -0.00548 -0.00166
Br7 0.00060 0.00015 0.00307
Br8 0.00384 0.00473 -0.00202
Br9 -0.00014 -0.00069 -0.00094
Br10 0.00008 -0.00099 -0.00047
Br11 -0.00054 0.00033 0.00157
Br12 0.00076 -0.00078 -0.00223
Br13 0.00008 -0.00149 0.00128
Br14 0.00032 0.00113 -0.00010
Br15 0.00246 0.00469 -0.00075
Br16 0.00067 0.00655 0.00157
Br17 0.00281 -0.00203 0.00362
Br18 -0.00131 -0.02755 -0.02446
Br19 -0.00040 0.00142 -0.00065
Br20 -0.00005 -0.00160 -0.00097
Br21 -0.00061 -0.00163 0.00205
Br22 -0.00202 0.00138 -0.00263
Br23 0.00041 0.00024 -0.00076
Br24 -0.00042 -0.00071 -0.00020
Br25 -0.00062 0.00038 0.00208
Br26 0.00068 0.00109 -0.00209
Br27 -0.00072 0.00034 0.00241
Br28 -0.00017 -0.00048 -0.00566
Br29 -0.00114 0.00197 -0.00741
Br30 -0.00096 0.00123 0.00093
Br31 -0.00208 -0.00316 0.00289
Br32 0.00027 0.00149 -0.00088
Br33 0.00021 -0.00006 -0.00098
Br34 -0.00060 -0.00343 -0.00051
Br35 -0.00162 0.00142 0.00620
Br36 0.00172 0.00113 -0.00168
Br37 0.00042 0.00166 -0.00244
Br38 -0.00083 -0.00050 0.00627
Br39 0.00038 0.00023 0.00089
Br40 -0.00038 -0.00090 -0.00095
Br41 -0.00008 -0.00111 0.00097
Br42 0.00004 0.00071 0.00190
Pb1 -0.00007 0.00034 0.00023
Pb2 0.00005 -0.00090 0.00122
Pb3 -0.00006 0.00048 0.00001
Pb4 -0.00050 0.01630 0.02519
Pb5 -0.00033 0.00244 0.00040
Pb6 -0.00003 -0.00060 0.00032

Br18 moved by 0.00058 -0.01499 0.00008
B1 0.00050 -0.00030 -0.00041
B2 -0.00099 0.00049 -0.00077
B3 -0.00150 0.00092 0.00032
B4 -0.00026 -0.00045 0.00272
B5 -0.00312 0.00076 -0.00031
B6 0.00058 -0.00255 -0.00387
Cu1 0.00056 -0.00071 -0.00012
Cu2 0.00047 0.00007 0.00004
Cu3 -0.00016 -0.00038 0.00021
Cu4 -0.00036 0.00118 0.00002
Cu5 -0.00004 0.00012 -0.00006
Cu6 0.00037 -0.00028 -0.00041
Br1 -0.00092 -0.00168 -0.00325
Br2 -0.00026 0.00398 0.00209
Br3 0.00101 -0.00266 0.00326
Br4 -0.00029 -0.00095 0.00176
Br5 0.00069 -0.00087 -0.00230
Br6 -0.00002 -0.00572 -0.00190
Br7 0.00052 0.00009 0.00284
Br8 0.00411 0.00498 -0.00243
Br9 -0.00015 -0.00099 -0.00147
Br10 0.00008 -0.00200 -0.00049
Br11 -0.00053 0.00038 0.00153
Br12 0.00074 -0.00077 -0.00217
Br13 0.00012 -0.00156 0.00125
Br14 0.00033 -0.00001 0.00024
Br15 0.00000 -0.00705 -0.00845
Br16 0.00079 0.00460 0.00007
Br17 0.00310 -0.00242 0.00406
Br18 0.00262 0.03080 0.02345
Br19 -0.00030 0.00139 -0.00076
Br20 -0.00001 -0.00183 -0.00109
Br21 -0.00060 -0.00157 0.00192
Br22 -0.00206 0.00141 -0.00268
Br23 0.00042 0.00015 -0.00069
Br24 -0.00047 -0.00093 0.00055
Br25 -0.00057 0.00029 0.00196
Br26 0.00073 0.00098 -0.00217
Br27 -0.00072 0.00031 0.00235
Br28 0.00019 0.00121 0.00538
Br29 -0.00219 -0.00716 0.00114
Br30 -0.00186 0.00402 0.00354
Br31 -0.00186 -0.00254 0.00210
Br32 0.00025 0.00121 -0.00098
Br33 0.00016 0.00005 -0.00096
Br34 -0.00058 -0.00335 -0.00046
Br35 -0.00127 0.00137 0.00566
Br36 0.00179 0.00123 -0.00172
Br37 0.00050 0.00307 -0.00153
Br38 0.00050 0.00174 -0.00349
Br39 0.00037 0.00031 0.00083
Br40 -0.00036 -0.00082 -0.00110
Br41 -0.00009 -0.00098 0.00094
Br42 -0.00004 0.00006 0.00219
Pb1 -0.00006 0.00235 0.00138
Pb2 0.00012 0.00070 -0.00100
Pb3 -0.00009 0.00145 -0.00020
Pb4 0.00046 -0.01861 -0.02405
Pb5 -0.00029 -0.00371 -0.00261
Pb6 -0.00004 0.00113 0.00011

Br18 moved by -0.00024 -0.00369 0.01454
B1 0.00026 -0.00055 -0.00123
B2 -0.00063 0.00059 0.00038
B3 -0.00099 0.00121 -0.00064
B4 0.00031 -0.00201 -0.00164
B5 -0.00221 0.00028 -0.00231
B6 0.00012 0.00315 -0.00183
Cu1 0.00058 -0.00035 -0.00044
Cu2 0.00048 0.00027 -0.00018
Cu3 -0.00004 -0.00050 -0.00003
Cu4 -0.00020 0.00091 -0.00029
Cu5 0.00009 0.00003 -0.00048
Cu6 0.00043 -0.00011 -0.00085
Br1 -0.00102 -0.00179 -0.00402
Br2 -0.00027 0.00399 0.00188
Br3 0.00138 -0.00370 0.00326
Br4 -0.00021 -0.00083 0.00049
Br5 0.00069 -0.00084 -0.00226
Br6 -0.00004 -0.00516 -0.00146
Br7 0.00066 0.00018 0.00336
Br8 0.00372 0.00461 -0.00184
Br9 -0.00015 -0.00060 -0.00089
Br10 0.00008 -0.00069 -0.00110
Br11 -0.00056 0.00024 0.00168
Br12 0.00077 -0.00086 -0.00208
Br13 0.00005 -0.00158 0.00134
Br14 0.00033 0.00072 -0.00026
Br15 0.00107 -0.00008 -0.00374
Br16 0.00082 0.00662 0.00132
Br17 0.00288 -0.00222 0.00358
Br18 0.00324 -0.01527 -0.06018
Br19 -0.00040 0.00146 -0.00062
Br20 -0.00006 -0.00155 -0.00094
Br21 -0.00074 -0.00154 0.00272
Br22 -0.00192 0.00126 -0.00252
Br23 0.00041 0.00015 -0.00071
Br24 -0.00043 -0.00168 -0.00043
Br25 -0.00064 0.00036 0.00215
Br26 0.00070 0.00107 -0.00207
Br27 -0.00074 0.00040 0.00246
Br28 0.00001 -0.00377 0.00426
Br29 -0.00214 -0.00625 -0.00161
Br30 -0.00254 0.00020 0.00580
Br31 -0.00178 -0.00278 0.00234
Br32 0.00025 0.00098 -0.00198
Br33 0.00014 -0.00010 -0.00083
Br34 -0.00061 -0.00343 -0.00039
Br35 -0.00182 0.00150 0.00665
Br36 0.00145 0.00086 -0.00136
Br37 0.00048 0.00212 -0.00116
Br38 -0.00018 -0.00033 0.00720
Br39 0.00033 0.00031 0.00102
Br40 -0.00044 -0.00083 -0.00084
Br41 -0.00009 -0.00111 0.00107
Br42 -0.00015 0.00344 0.00180
Pb1 -0.00001 -0.00050 0.00022
Pb2 0.00004 0.00038 0.00271
Pb3 -0.00007 0.00120 -0.00009
Pb4 -0.00023 0.02115 0.04575
Pb5 -0.00036 0.00213 -0.00258
Pb6 -0.00005 -0.00075 0.00249

Br18 moved by 0.00024 0.00369 -0.01454
B1 0.00066 -0.00031 -0.00004
B2 -0.00082 -0.00046 -0.00154
B3 -0.00191 0.00083 0.00122
B4 0.00045 0.00056 0.00147
B5 -0.00342 0.00107 0.00055
B6 0.00234 -0.00142 0.00003
Cu1 0.00051 -0.00084 0.00022
Cu2 0.00047 -0.00020 0.00024
Cu3 -0.00018 -0.00049 0.00032
Cu4 -0.00039 0.00122 0.00010
Cu5 -0.00013 0.00029 0.00011
Cu6 0.00025 -0.00013 -0.00009
Br1 -0.00085 -0.00151 -0.00277
Br2 -0.00043 0.00442 0.00248
Br3 0.00054 -0.00222 0.00221
Br4 -0.00029 -0.00081 0.00235
Br5 0.00068 -0.00082 -0.00232
Br6 -0.00003 -0.00603 -0.00211
Br7 0.00045 0.00007 0.00256
Br8 0.00422 0.00510 -0.00260
Br9 -0.00014 -0.00109 -0.00150
Br10 0.00009 -0.00229 0.00015
Br11 -0.00051 0.00047 0.00144
Br12 0.00073 -0.00069 -0.00233
Br13 0.00015 -0.00147 0.00118
Br14 0.00033 0.00041 0.00039
Br15 0.00144 -0.00207 -0.00534
Br16 0.00064 0.00454 0.00032
Br17 0.00303 -0.00222 0.00409
Br18 -0.00208 0.01721 0.05861
Br19 -0.00030 0.00135 -0.00080
Br20 0.00000 -0.00189 -0.00112
Br21 -0.00047 -0.00165 0.00125
Br22 -0.00216 0.00154 -0.00279
Br23 0.00042 0.00024 -0.00073
Br24 -0.00046 0.00006 0.00078
Br25 -0.00055 0.00032 0.00190
Br26 0.00072 0.00100 -0.00219
Br27 -0.00070 0.00025 0.00230
Br28 0.00000 0.00446 -0.00451
Br29 -0.00121 0.00095 -0.00456
Br30 -0.00021 0.00511 -0.00151
Br31 -0.00216 -0.00294 0.00266
Br32 0.00028 0.00172 0.00012
Br33 0.00024 0.00009 -0.00112
Br34 -0.00058 -0.00335 -0.00058
Br35 -0.00107 0.00128 0.00520
Br36 0.00205 0.00151 -0.00204
Br37 0.00044 0.00261 -0.00282
Br38 -0.00014 0.00157 -0.00438
Br39 0.00041 0.00023 0.00070
Br40 -0.00030 -0.00090 -0.00121
Br41 -0.00007 -0.00098 0.00084
Br42 0.00014 -0.00264 0.00231
Pb1 -0.00012 0.00320 0.00138
Pb2 0.00013 -0.00061 -0.00249
Pb3 -0.00008 0.00073 -0.00009
Pb4 0.00025 -0.02228 -0.04421
Pb5 -0.00026 -0.00340 0.00040
Pb6 -0.00002 0.00127 -0.00207

Br19 moved by 0.01500 -0.00002 0.00008
B1 0.00053 -0.00040 -0.00059
B2 -0.00079 0.00011 -0.00072
B3 -0.00145 0.00107 0.00036
B4 0.00032 -0.00038 0.00051
B5 -0.00285 0.00079 -0.00074
B6 0.00115 0.00103 -0.00090
Cu1 0.00053 -0.00037 -0.00009
Cu2 0.00046 0.00032 -0.00004
Cu3 -0.00013 -0.00128 0.00037
Cu4 0.02660 -0.01934 -0.02749
Cu5 0.00562 0.00146 -0.00167
Cu6 0.00077 -0.00010 -0.00100
Br1 -0.00088 -0.00166 -0.00325
Br2 -0.00036 0.00425 0.00220
Br3 0.00101 -0.00304 0.00278
Br4 -0.00025 -0.00081 0.00131
Br5 0.00059 -0.00074 -0.00230
Br6 -0.00007 -0.00571 -0.00181
Br7 0.00055 0.00011 0.00293
Br8 0.00399 0.00487 -0.00225
Br9 -0.00014 -0.00085 -0.00125
Br10 0.00008 -0.00146 -0.00049
Br11 -0.00050 0.00026 0.00153
Br12 0.00074 -0.00087 -0.00218
Br13 0.00014 -0.00160 0.00137
Br14 0.00033 0.00065 0.00001
Br15 0.00133 -0.00117 -0.00481
Br16 0.00038 0.00533 0.00066
Br17 0.00301 -0.00239 0.00384
Br18 0.00062 0.00134 -0.00058
Br19 -0.04309 0.02797 0.03110
Br20 -0.00003 -0.00171 -0.00107
Br21 -0.00060 -0.00161 0.00194
Br22 -0.00205 0.00145 -0.00267
Br23 0.00042 0.00019 -0.00076
Br24 -0.00044 -0.00079 0.00008
Br25 -0.00112 0.00194 0.00370
Br26 0.00334 -0.00616 0.00003
Br27 0.00668 0.00421 -0.00599
Br28 0.00001 0.00035 -0.00027
Br29 -0.00168 -0.00269 -0.00308
Br30 -0.00140 0.00257 0.00218
Br31 -0.00185 -0.00206 0.00329
Br32 0.00026 0.00135 -0.00092
Br33 0.00030 -0.00017 -0.00099
Br34 -0.00060 -0.00342 -0.00050
Br35 -0.00141 0.00137 0.00582
Br36 0.00176 0.00118 -0.00171
Br37 0.00046 0.00234 -0.00205
Br38 -0.00016 0.00058 0.00135
Br39 -0.00106 0.00046 0.00071
Br40 0.00146 -0.00672 -0.00009
Br41 -0.00008 -0.00129 0.00104
Br42 0.00000 0.00039 0.00202
Pb1 -0.00007 0.00134 0.00091
Pb2 0.00008 -0.00018 0.00038
Pb3 -0.00007 0.00091 0.00000
Pb4 0.00001 -0.00087 0.00059
Pb5 -0.00031 -0.00059 -0.00096
Pb6 -0.00003 0.00024 0.00018

Br19 moved by -0.01500 0.00002 -0.00008
B1 0.00039 -0.00046 -0.00068
B2 -0.00066 0.00003 -0.00044
B3 -0.00144 0.00098 0.00022
B4 0.00041 -0.00112 -0.00067
B5 -0.00278 0.00056 -0.00103
B6 0.00130 0.00074 -0.00089
Cu1 0.00057 -0.00082 -0.00014
Cu2 0.00049 -0.00024 0.00010
Cu3 -0.00009 0.00029 -0.00009
Cu4 -0.02603 0.02040 0.02595
Cu5 -0.00568 -0.00141 0.00151
Cu6 -0.00008 -0.00014 0.00007
Br1 -0.00098 -0.00164 -0.00355
Br2 -0.00034 0.00416 0.00215
Br3 0.00092 -0.00290 0.00269
Br4 -0.00024 -0.00082 0.00154
Br5 0.00077 -0.00092 -0.00230
Br6 -0.00001 -0.00548 -0.00175
Br7 0.00057 0.00014 0.00299
Br8 0.00395 0.00485 -0.00218
Br9 -0.00014 -0.00084 -0.00115
Br10 0.00008 -0.00152 -0.00047
Br11 -0.00056 0.00046 0.00158
Br12 0.00075 -0.00068 -0.00223
Br13 0.00006 -0.00144 0.00116
Br14 0.00033 0.00047 0.00012
Br15 0.00118 -0.00099 -0.00428
Br16 0.00108 0.00585 0.00098
Br17 0.00291 -0.00206 0.00383
Br18 0.00062 0.00144 -0.00045
Br19 0.04135 -0.02381 -0.03102
Br20 -0.00002 -0.00173 -0.00099
Br21 -0.00062 -0.00158 0.00203
Br22 -0.00202 0.00134 -0.00264
Br23 0.00042 0.00019 -0.00068
Br24 -0.00045 -0.00084 0.00027
Br25 -0.00005 -0.00131 0.00027
Br26 -0.00199 0.00811 -0.00428
Br27 -0.00823 -0.00349 0.01051
Br28 0.00000 0.00042 -0.00010
Br29 -0.00169 -0.00267 -0.00311
Br30 -0.00142 0.00267 0.00227
Br31 -0.00210 -0.00364 0.00170
Br32 0.00026 0.00135 -0.00094
Br33 0.00008 0.00015 -0.00096
Br34 -0.00059 -0.00337 -0.00047
Br35 -0.00148 0.00142 0.00604
Br36 0.00175 0.00119 -0.00169
Br37 0.00046 0.00239 -0.00193
Br38 -0.00016 0.00063 0.00148
Br39 0.00181 0.00010 0.00099
Br40 -0.00212 0.00504 -0.00200
Br41 -0.00008 -0.00079 0.00088
Br42 0.00000 0.00044 0.00208
Pb1 -0.00006 0.00134 0.00070
Pb2 0.00008 -0.00003 -0.00016
Pb3 -0.00008 0.00103 -0.00018
Pb4 0.00002 -0.00105 0.00036
Pb5 -0.00031 -0.00065 -0.00122
Pb6 -0.00004 0.00027 0.00024

Br19 moved by -0.00058 0.01499 -0.00008
B1 0.00015 0.00003 -0.00066
B2 -0.00051 -0.00023 -0.00031
B3 -0.00188 0.00053 0.00063
B4 0.00082 0.00064 -0.00021
B5 -0.00287 0.00016 -0.00111
B6 0.00129 0.00050 -0.00108
Cu1 0.00077 -0.00157 -0.00016
Cu2 0.00065 -0.00097 0.00015
Cu3 -0.00016 -0.00025 -0.00066
Cu4 -0.02076 0.02127 0.01704
Cu5 0.00154 0.04190 -0.02906
Cu6 0.00017 -0.00108 0.00028
Br1 -0.00100 -0.00163 -0.00358
Br2 -0.00040 0.00430 0.00217
Br3 0.00095 -0.00291 0.00273
Br4 -0.00026 -0.00087 0.00134
Br5 0.00084 -0.00095 -0.00228
Br6 0.00007 -0.00521 -0.00175
Br7 0.00059 0.00006 0.00292
Br8 0.00400 0.00494 -0.00223
Br9 -0.00014 -0.00084 -0.00113
Br10 0.00008 -0.00153 -0.00048
Br11 -0.00063 0.00079 0.00160
Br12 0.00069 -0.00038 -0.00222
Br13 0.00017 -0.00129 0.00121
Br14 0.00033 0.00053 0.00000
Br15 0.00120 -0.00129 -0.00450
Br16 0.00058 0.00522 -0.00104
Br17 0.00285 -0.00207 0.00387
Br18 0.00062 0.00140 -0.00044
Br19 0.02636 -0.08917 0.01307
Br20 0.00005 -0.00204 -0.00097
Br21 -0.00048 -0.00154 0.00172
Br22 -0.00183 0.00125 -0.00264
Br23 0.00042 0.00015 -0.00079
Br24 -0.00045 -0.00085 0.00009
Br25 0.00090 0.00234 0.00502
Br26 -0.00477 0.01705 -0.00261
Br27 0.00294 -0.00646 -0.00357
Br28 0.00001 0.00036 -0.00019
Br29 -0.00165 -0.00261 -0.00291
Br30 -0.00149 0.00286 0.00226
Br31 -0.00158 -0.00239 0.00427
Br32 0.00026 0.00138 -0.00093
Br33 -0.00003 0.00078 -0.00108
Br34 -0.00052 -0.00321 -0.00049
Br35 -0.00151 0.00148 0.00616
Br36 0.00204 0.00158 -0.00187
Br37 0.00046 0.00241 -0.00201
Br38 -0.00016 0.00068 0.00147
Br39 0.00022 -0.00047 0.00044
Br40 -0.00817 0.01617 0.00089
Br41 -0.00035 -0.00031 0.00105
Br42 0.00000 0.00047 0.00210
Pb1 -0.00006 0.00134 0.00063
Pb2 0.00008 -0.00001 0.00025
Pb3 -0.00007 0.00105 0.00002
Pb4 0.00002 -0.00100 0.00033
Pb5 -0.00031 -0.00070 -0.00101
Pb6 -0.00004 0.00020 0.00028

Br19 moved by 0.00058 -0.01499 0.00008
B1 0.00077 -0.00089 -0.00061
B2 -0.00093 0.00036 -0.00084
B3 -0.00102 0.00150 -0.00004
B4 -0.00007 -0.00210 0.00006
B5 -0.00276 0.00118 -0.00067
B6 0.00115 0.00127 -0.00071
Cu1 0.00033 0.00037 -0.00007
Cu2 0.00030 0.00104 -0.00011
Cu3 -0.00004 -0.00080 0.00094
Cu4 0.02102 -0.01954 -0.01806
Cu5 -0.00150 -0.03921 0.02647
Cu6 0.00052 0.00085 -0.00123
Br1 -0.00087 -0.00168 -0.00321
Br2 -0.00030 0.00411 0.00219
Br3 0.00097 -0.00303 0.00275
Br4 -0.00024 -0.00076 0.00151
Br5 0.00051 -0.00068 -0.00230
Br6 -0.00014 -0.00598 -0.00182
Br7 0.00053 0.00019 0.00298
Br8 0.00395 0.00478 -0.00222
Br9 -0.00014 -0.00085 -0.00128
Br10 0.00008 -0.00145 -0.00049
Br11 -0.00043 -0.00007 0.00151
Br12 0.00080 -0.00117 -0.00219
Br13 0.00003 -0.00176 0.00131
Br14 0.00033 0.00059 0.00013
Br15 0.00130 -0.00088 -0.00458
Br16 0.00087 0.00595 0.00269
Br17 0.00306 -0.00237 0.00380
Br18 0.00062 0.00138 -0.00057
Br19 -0.02796 0.08999 -0.01146
Br20 -0.00011 -0.00140 -0.00110
Br21 -0.00073 -0.00165 0.00224
Br22 -0.00225 0.00154 -0.00268
Br23 0.00042 0.00024 -0.00067
Br24 -0.00045 -0.00079 0.00024
Br25 -0.00208 -0.00168 -0.00104
Br26 0.00636 -0.01533 -0.00167
Br27 -0.00441 0.00700 0.00845
Br28 0.00000 0.00041 -0.00018
Br29 -0.00172 -0.00275 -0.00326
Br30 -0.00133 0.00238 0.00220
Br31 -0.00234 -0.00331 0.00077
Br32 0.00026 0.00132 -0.00092
Br33 0.00041 -0.00079 -0.00087
Br34 -0.00066 -0.00357 -0.00048
Br35 -0.00138 0.00130 0.00569
Br36 0.00148 0.00079 -0.00154
Br37 0.00046 0.00232 -0.00198
Br38 -0.00016 0.00054 0.00136
Br39 0.00052 0.00107 0.00122
Br40 0.00721 -0.01745 -0.00290
Br41 0.00018 -0.00177 0.00087
Br42 0.00000 0.00035 0.00200
Pb1 -0.00007 0.00134 0.00097
Pb2 0.00009 -0.00020 0.00000
Pb3 -0.00007 0.00089 -0.00020
Pb4 0.00001 -0.00093 0.00064
Pb5 -0.00031 -0.00054 -0.00119
Pb6 -0.00003 0.00032 0.00016

Br19 moved by -0.00024 -0.00369 0.01454
B1 0.00037 -0.00043 -0.00093
B2 -0.00082 0.00018 -0.00065
B3 -0.00122 0.00125 0.00010
B4 0.00089 -0.00066 -0.00080
B5 -0.00282 0.00053 -0.00097
B6 0.00127 0.00078 -0.00091
Cu1 0.00050 -0.00049 -0.00008
Cu2 0.00042 0.00019 0.00006
Cu3 -0.00034 -0.00083 0.00129
Cu4 -0.01969 0.01499 0.02762
Cu5 -0.00331 -0.03750 0.03663
Cu6 0.00016 -0.00012 0.00020
Br1 -0.00093 -0.00165 -0.00340
Br2 -0.00031 0.00412 0.00217
Br3 0.00092 -0.00289 0.00270
Br4 -0.00025 -0.00081 0.00154
Br5 0.00060 -0.00075 -0.00228
Br6 -0.00002 -0.00552 -0.00175
Br7 0.00061 0.00015 0.00314
Br8 0.00398 0.00488 -0.00223
Br9 -0.00014 -0.00081 -0.00113
Br10 0.00008 -0.00150 -0.00042
Br11 -0.00052 0.00029 0.00157
Br12 0.00076 -0.00081 -0.00223
Br13 0.00015 -0.00148 0.00103
Br14 0.00033 0.00047 0.00019
Br15 0.00103 -0.00104 -0.00421
Br16 0.00094 0.00495 0.00466
Br17 0.00300 -0.00209 0.00379
Br18 0.00062 0.00144 -0.00042
Br19 0.02404 0.03431 -0.08532
Br20 -0.00004 -0.00164 -0.00104
Br21 -0.00067 -0.00162 0.00213
Br22 -0.00199 0.00131 -0.00254
Br23 0.00042 0.00021 -0.00062
Br24 -0.00045 -0.00086 0.00032
Br25 0.00042 0.00287 0.00324
Br26 0.00263 -0.00119 -0.00617
Br27 -0.00994 -0.00406 0.02445
Br28 0.00000 0.00041 -0.00007
Br29 -0.00169 -0.00268 -0.00311
Br30 -0.00141 0.00260 0.00229
Br31 -0.00143 -0.00210 0.00452
Br32 0.00026 0.00135 -0.00090
Br33 0.00021 -0.00017 -0.00091
Br34 -0.00063 -0.00347 -0.00049
Br35 -0.00146 0.00142 0.00598
Br36 0.00160 0.00097 -0.00159
Br37 0.00046 0.00238 -0.00191
Br38 -0.00016 0.00060 0.00151
Br39 0.00045 0.00015 -0.00034
Br40 0.00352 -0.00596 -0.00577
Br41 0.00003 -0.00105 0.00075
Br42 -0.00001 0.00042 0.00212
Pb1 -0.00006 0.00131 0.00065
Pb2 0.00008 -0.00001 -0.00025
Pb3 -0.00007 0.00103 -0.00035
Pb4 0.00002 -0.00105 0.00031
Pb5 -0.00031 -0.00060 -0.00132
Pb6 -0.00004 0.00029 0.00012

Br19 moved by 0.00024 0.00369 -0.01454
B1 0.00054 -0.00042 -0.00036
B2 -0.00063 -0.00003 -0.00051
B3 -0.00167 0.00079 0.00048
B4 -0.00012 -0.00078 0.00062
B5 -0.00281 0.00080 -0.00081
B6 0.00117 0.00099 -0.00089
Cu1 0.00059 -0.00071 -0.00015
Cu2 0.00054 -0.00011 -0.00001
Cu3 0.00012 -0.00016 -0.00101
Cu4 0.01970 -0.01344 -0.02811
Cu5 0.00345 0.04050 -0.03875
Cu6 0.00053 -0.00012 -0.00114
Br1 -0.00094 -0.00165 -0.00339
Br2 -0.00039 0.00429 0.00219
Br3 0.00101 -0.00304 0.00277
Br4 -0.00025 -0.00082 0.00131
Br5 0.00076 -0.00091 -0.00232
Br6 -0.00005 -0.00566 -0.00181
Br7 0.00051 0.00010 0.00277
Br8 0.00396 0.00484 -0.00222
Br9 -0.00014 -0.00087 -0.00127
Br10 0.00008 -0.00148 -0.00054
Br11 -0.00055 0.00042 0.00154
Br12 0.00074 -0.00075 -0.00219
Br13 0.00004 -0.00158 0.00151
Br14 0.00033 0.00065 -0.00006
Br15 0.00147 -0.00113 -0.00487
Br16 0.00052 0.00617 -0.00284
Br17 0.00291 -0.00235 0.00388
Br18 0.00062 0.00133 -0.00060
Br19 -0.02579 -0.03371 0.08625
Br20 -0.00002 -0.00180 -0.00101
Br21 -0.00054 -0.00157 0.00183
Br22 -0.00208 0.00148 -0.00277
Br23 0.00042 0.00018 -0.00083
Br24 -0.00044 -0.00077 0.00002
Br25 -0.00159 -0.00224 0.00078
Br26 -0.00126 0.00339 0.00186
Br27 0.00875 0.00482 -0.02018
Br28 0.00001 0.00036 -0.00030
Br29 -0.00168 -0.00268 -0.00306
Br30 -0.00141 0.00263 0.00217
Br31 -0.00251 -0.00358 0.00054
Br32 0.00026 0.00135 -0.00095
Br33 0.00018 0.00015 -0.00104
Br34 -0.00055 -0.00331 -0.00049
Br35 -0.00143 0.00137 0.00587
Br36 0.00191 0.00140 -0.00181
Br37 0.00046 0.00235 -0.00208
Br38 -0.00016 0.00061 0.00132
Br39 0.00029 0.00045 0.00205
Br40 -0.00425 0.00412 0.00378
Br41 -0.00020 -0.00104 0.00117
Br42 0.00000 0.00040 0.00199
Pb1 -0.00007 0.00137 0.00093
Pb2 0.00009 -0.00020 0.00050
Pb3 -0.00007 0.00091 0.00015
Pb4 0.00001 -0.00088 0.00066
Pb5 -0.00031 -0.00064 -0.00088
Pb6 -0.00004 0.00023 0.00032

Br20 moved by 0.01500 -0.00002 0.00008
B1 0.03488 -0.04409 -0.01675
B2 -0.00072 0.00005 -0.00057
B3 -0.00138 0.00172 -0.00006
B4 0.00035 -0.00076 -0.00005
B5 -0.00266 0.00160 -0.00053
B6 0.00124 0.00093 -0.00081
Cu1 0.00050 -0.00042 -0.00008
Cu2 0.00045 0.00018 -0.00001
Cu3 -0.00012 -0.00032 0.00000
Cu4 -0.00019 0.00059 -0.00024
Cu5 -0.00001 -0.00015 -0.00009
Cu6 0.00030 0.00007 -0.00023
Br1 -0.00093 -0.00165 -0.00341
Br2 -0.00035 0.00422 0.00218
Br3 0.00095 -0.00296 0.00272
Br4 -0.00024 -0.00081 0.00143
Br5 0.00068 -0.00087 -0.00228
Br6 -0.00004 -0.00604 -0.00209
Br7 -0.00670 0.00154 0.00510
Br8 0.00381 0.00451 -0.00208
Br9 -0.00038 -0.00103 -0.00149
Br10 0.00010 -0.00131 -0.00049
Br11 -0.00052 0.00030 0.00156
Br12 0.00076 -0.00085 -0.00221
Br13 0.00009 -0.00157 0.00130
Br14 0.00040 0.00059 0.00016
Br15 0.00126 -0.00108 -0.00457
Br16 0.00073 0.00559 0.00082
Br17 0.00295 -0.00221 0.00383
Br18 0.00062 0.00137 -0.00055
Br19 -0.00036 0.00148 -0.00069
Br20 -0.03335 0.05999 0.00976
Br21 -0.00060 -0.00163 0.00206
Br22 0.00146 -0.01787 0.00100
Br23 0.00232 0.00059 -0.00117
Br24 -0.00041 -0.00075 0.00020
Br25 -0.00072 0.00028 0.00232
Br26 0.00070 0.00112 -0.00210
Br27 -0.00066 0.00078 0.00209
Br28 0.00001 0.00033 -0.00017
Br29 -0.00170 -0.00269 -0.00314
Br30 -0.00140 0.00259 0.00221
Br31 -0.00196 -0.00283 0.00249
Br32 0.00027 0.00136 -0.00097
Br33 0.00020 -0.00010 -0.00100
Br34 -0.00065 -0.00370 -0.00053
Br35 -0.00141 0.00127 0.00570
Br36 0.00266 0.00021 -0.00152
Br37 0.00046 0.00230 -0.00198
Br38 -0.00016 0.00047 0.00138
Br39 0.00051 0.00057 0.00099
Br40 -0.00040 -0.00079 -0.00105
Br41 -0.00005 -0.00111 0.00093
Br42 -0.00002 0.00045 0.00187
Pb1 -0.00004 0.00131 0.00126
Pb2 0.00008 -0.00008 0.00009
Pb3 -0.00026 0.00053 -0.00020
Pb4 0.00001 -0.00087 0.00057
Pb5 -0.00031 -0.00043 -0.00122
Pb6 -0.00004 0.00013 0.00031

Br20 moved by -0.01500 0.00002 -0.00008
B1 -0.03475 0.04337 0.01554
B2 -0.00073 0.00008 -0.00059
B3 -0.00153 0.00030 0.00065
B4 0.00040 -0.00071 -0.00012
B5 -0.00298 -0.00028 -0.00125
B6 0.00120 0.00084 -0.00098
Cu1 0.00059 -0.00078 -0.00015
Cu2 0.00050 -0.00010 0.00006
Cu3 -0.00010 -0.00067 0.00028
Cu4 -0.00041 0.00154 0.00004
Cu5 -0.00002 0.00047 -0.00028
Cu6 0.00039 -0.00031 -0.00071
Br1 -0.00094 -0.00165 -0.00338
Br2 -0.00035 0.00419 0.00217
Br3 0.00098 -0.00297 0.00276
Br4 -0.00026 -0.00082 0.00141
Br5 0.00067 -0.00079 -0.00230
Br6 -0.00004 -0.00514 -0.00147
Br7 0.00781 -0.00113 0.00096
Br8 0.00414 0.00521 -0.00236
Br9 0.00010 -0.00064 -0.00090
Br10 0.00007 -0.00167 -0.00046
Br11 -0.00054 0.00043 0.00155
Br12 0.00073 -0.00070 -0.00220
Br13 0.00011 -0.00148 0.00123
Br14 0.00025 0.00054 -0.00004
Br15 0.00124 -0.00108 -0.00453
Br16 0.00073 0.00558 0.00082
Br17 0.00296 -0.00223 0.00385
Br18 0.00062 0.00141 -0.00047
Br19 -0.00035 0.00133 -0.00072
Br20 0.03423 -0.06360 -0.01200
Br21 -0.00061 -0.00157 0.00190
Br22 -0.00570 0.02046 -0.00626
Br23 -0.00150 -0.00020 -0.00037
Br24 -0.00048 -0.00089 0.00014
Br25 -0.00046 0.00041 0.00172
Br26 0.00071 0.00095 -0.00216
Br27 -0.00077 -0.00014 0.00266
Br28 0.00001 0.00044 -0.00020
Br29 -0.00167 -0.00267 -0.00304
Br30 -0.00142 0.00266 0.00225
Br31 -0.00198 -0.00287 0.00251
Br32 0.00026 0.00135 -0.00089
Br33 0.00017 0.00009 -0.00095
Br34 -0.00053 -0.00308 -0.00043
Br35 -0.00148 0.00152 0.00616
Br36 0.00084 0.00221 -0.00188
Br37 0.00046 0.00243 -0.00200
Br38 -0.00017 0.00076 0.00145
Br39 0.00024 -0.00002 0.00074
Br40 -0.00034 -0.00093 -0.00100
Br41 -0.00011 -0.00098 0.00099
Br42 0.00001 0.00038 0.00224
Pb1 -0.00009 0.00135 0.00031
Pb2 0.00009 -0.00013 0.00015
Pb3 0.00011 0.00144 0.00001
Pb4 0.00002 -0.00106 0.00040
Pb5 -0.00031 -0.00082 -0.00096
Pb6 -0.00003 0.00039 0.00011

Br20 moved by -0.00058 0.01499 -0.00008
B1 -0.04221 0.19264 0.05467
B2 -0.00084 0.00014 -0.00086
B3 -0.00282 -0.00063 0.00197
B4 0.00052 -0.00065 -0.00034
B5 -0.00366 -0.00189 -0.00127
B6 0.00104 0.00061 -0.00151
Cu1 0.00071 -0.00128 -0.00027
Cu2 0.00057 -0.00043 0.00010
Cu3 -0.00011 -0.00092 0.00049
Cu4 -0.00055 0.00220 0.00020
Cu5 -0.00011 0.00131 -0.00069
Cu6 0.00077 -0.00079 -0.00124
Br1 -0.00091 -0.00164 -0.00312
Br2 -0.00035 0.00416 0.00219
Br3 0.00106 -0.00304 0.00288
Br4 -0.00025 -0.00085 0.00136
Br5 0.00065 -0.00074 -0.00230
Br6 0.00015 -0.00451 -0.00103
Br7 -0.00037 0.01576 0.02323
Br8 0.00456 0.00587 -0.00280
Br9 -0.00011 0.00013 0.00011
Br10 0.00012 -0.00202 0.00070
Br11 -0.00056 0.00060 0.00154
Br12 0.00068 -0.00052 -0.00217
Br13 0.00016 -0.00140 0.00115
Br14 0.00036 0.00023 -0.00053
Br15 0.00118 -0.00108 -0.00438
Br16 0.00072 0.00560 0.00087
Br17 0.00304 -0.00231 0.00397
Br18 0.00061 0.00151 -0.00031
Br19 -0.00034 0.00108 -0.00070
Br20 0.06056 -0.24717 -0.06957
Br21 -0.00052 -0.00161 0.00156
Br22 -0.01880 0.03299 -0.00748
Br23 0.00088 -0.00135 -0.00382
Br24 -0.00043 -0.00115 -0.00006
Br25 -0.00037 0.00044 0.00146
Br26 0.00070 0.00088 -0.00220
Br27 -0.00064 0.00014 0.00188
Br28 0.00000 0.00071 -0.00030
Br29 -0.00155 -0.00260 -0.00273
Br30 -0.00145 0.00285 0.00237
Br31 -0.00204 -0.00298 0.00256
Br32 0.00027 0.00145 -0.00048
Br33 0.00009 0.00038 -0.00081
Br34 -0.00001 -0.00212 -0.00039
Br35 -0.00144 0.00171 0.00610
Br36 0.00150 0.00501 -0.00271
Br37 0.00046 0.00258 -0.00214
Br38 -0.00018 0.00140 0.00151
Br39 0.00021 0.00032 0.00223
Br40 -0.00024 -0.00114 -0.00093
Br41 -0.00013 -0.00075 0.00099
Br42 -0.00001 0.00046 0.00300
Pb1 -0.00004 0.00038 -0.00147
Pb2 0.00009 -0.00011 0.00025
Pb3 -0.00024 0.00440 0.00055
Pb4 0.00003 -0.00158 0.00007
Pb5 -0.00030 -0.00147 -0.00040
Pb6 -0.00005 0.00081 -0.00093

Br20 moved by 0.00058 -0.01499 0.00008
B1 0.04764 -0.20796 -0.06178
B2 -0.00060 0.00000 -0.00029
B3 -0.00009 0.00265 -0.00136
B4 0.00023 -0.00083 0.00018
B5 -0.00197 0.00323 -0.00051
B6 0.00140 0.00116 -0.00027
Cu1 0.00039 0.00009 0.00004
Cu2 0.00038 0.00051 -0.00005
Cu3 -0.00010 -0.00007 -0.00021
Cu4 -0.00004 -0.00010 -0.00039
Cu5 0.00007 -0.00097 0.00033
Cu6 -0.00008 0.00056 0.00030
Br1 -0.00096 -0.00166 -0.00367
Br2 -0.00036 0.00425 0.00217
Br3 0.00087 -0.00289 0.00259
Br4 -0.00025 -0.00078 0.00148
Br5 0.00071 -0.00092 -0.00229
Br6 -0.00022 -0.00668 -0.00253
Br7 0.00150 -0.01571 -0.01767
Br8 0.00339 0.00385 -0.00164
Br9 -0.00017 -0.00180 -0.00250
Br10 0.00005 -0.00097 -0.00167
Br11 -0.00051 0.00012 0.00158
Br12 0.00081 -0.00104 -0.00224
Br13 0.00004 -0.00165 0.00138
Br14 0.00029 0.00090 0.00066
Br15 0.00132 -0.00108 -0.00472
Br16 0.00074 0.00557 0.00078
Br17 0.00286 -0.00213 0.00370
Br18 0.00063 0.00127 -0.00072
Br19 -0.00036 0.00172 -0.00071
Br20 -0.06564 0.25905 0.07349
Br21 -0.00069 -0.00157 0.00240
Br22 0.01524 -0.03100 0.00233
Br23 -0.00006 0.00172 0.00242
Br24 -0.00046 -0.00048 0.00040
Br25 -0.00082 0.00024 0.00259
Br26 0.00071 0.00119 -0.00206
Br27 -0.00079 0.00052 0.00287
Br28 0.00001 0.00006 -0.00007
Br29 -0.00182 -0.00276 -0.00346
Br30 -0.00137 0.00239 0.00208
Br31 -0.00190 -0.00272 0.00243
Br32 0.00025 0.00124 -0.00138
Br33 0.00028 -0.00040 -0.00113
Br34 -0.00116 -0.00464 -0.00058
Br35 -0.00145 0.00108 0.00576
Br36 0.00198 -0.00249 -0.00070
Br37 0.00045 0.00215 -0.00184
Br38 -0.00014 -0.00018 0.00132
Br39 0.00054 0.00022 -0.00050
Br40 -0.00050 -0.00060 -0.00112
Br41 -0.00003 -0.00134 0.00093
Br42 0.00000 0.00036 0.00110
Pb1 -0.00009 0.00230 0.00307
Pb2 0.00008 -0.00010 -0.00001
Pb3 0.00010 -0.00246 -0.00074
Pb4 0.00000 -0.00035 0.00090
Pb5 -0.00031 0.00023 -0.00178
Pb6 -0.00002 -0.00029 0.00137

Br20 moved by -0.00024 -0.00369 0.01454
B1 -0.00394 0.00633 0.02748
B2 -0.00086 0.00009 -0.00091
B3 -0.00170 0.00009 0.00076
B4 0.00046 -0.00074 -0.00027
B5 -0.00295 0.00105 -0.00021
B6 0.00113 0.00082 -0.00115
Cu1 0.00055 -0.00056 -0.00018
Cu2 0.00049 0.00009 -0.00003
Cu3 -0.00013 -0.00029 0.00007
Cu4 -0.00027 0.00119 -0.00019
Cu5 0.00001 -0.00024 -0.00020
Cu6 0.00035 0.00006 -0.00031
Br1 -0.00088 -0.00163 -0.00317
Br2 -0.00035 0.00423 0.00222
Br3 0.00101 -0.00302 0.00280
Br4 -0.00025 -0.00083 0.00152
Br5 0.00067 -0.00087 -0.00228
Br6 -0.00004 -0.00577 -0.00194
Br7 0.00090 0.01925 0.01294
Br8 0.00403 0.00484 -0.00236
Br9 0.00002 -0.00026 -0.00074
Br10 0.00007 -0.00135 -0.00009
Br11 -0.00054 0.00034 0.00156
Br12 0.00075 -0.00080 -0.00217
Br13 0.00010 -0.00157 0.00129
Br14 0.00030 0.00038 0.00035
Br15 0.00121 -0.00107 -0.00440
Br16 0.00073 0.00561 0.00084
Br17 0.00304 -0.00232 0.00394
Br18 0.00062 0.00141 -0.00046
Br19 -0.00039 0.00155 -0.00070
Br20 -0.00375 -0.01072 -0.04108
Br21 -0.00069 -0.00139 0.00186
Br22 0.00661 -0.01511 -0.00663
Br23 -0.00024 -0.00075 0.00390
Br24 -0.00044 -0.00129 0.00029
Br25 -0.00058 0.00040 0.00197
Br26 0.00071 0.00089 -0.00204
Br27 -0.00109 -0.00053 0.00333
Br28 0.00001 0.00038 -0.00032
Br29 -0.00163 -0.00265 -0.00294
Br30 -0.00142 0.00269 0.00228
Br31 -0.00201 -0.00291 0.00256
Br32 0.00026 0.00142 -0.00071
Br33 0.00019 -0.00005 -0.00098
Br34 -0.00046 -0.00308 -0.00047
Br35 -0.00135 0.00133 0.00544
Br36 0.00161 0.00191 -0.00198
Br37 0.00047 0.00239 -0.00222
Br38 -0.00017 0.00087 0.00135
Br39 0.00072 0.00074 0.00117
Br40 -0.00042 -0.00080 -0.00103
Br41 -0.00008 -0.00110 0.00100
Br42 0.00001 0.00053 0.00232
Pb1 -0.00008 0.00065 0.00027
Pb2 0.00008 0.00016 -0.00011
Pb3 -0.00005 0.00165 -0.00084
Pb4 0.00002 -0.00115 0.00039
Pb5 -0.00032 -0.00073 -0.00047
Pb6 -0.00003 0.00024 -0.00033

Br20 moved by 0.00024 0.00369 -0.01454
B1 0.00448 -0.00588 -0.02811
B2 -0.00059 0.00005 -0.00025
B3 -0.00125 0.00191 -0.00008
B4 0.00029 -0.00073 0.00010
B5 -0.00269 0.00027 -0.00157
B6 0.00131 0.00095 -0.00065
Cu1 0.00055 -0.00064 -0.00006
Cu2 0.00047 -0.00001 0.00008
Cu3 -0.00008 -0.00070 0.00021
Cu4 -0.00033 0.00096 0.00000
Cu5 -0.00005 0.00056 -0.00017
Cu6 0.00033 -0.00029 -0.00063
Br1 -0.00099 -0.00167 -0.00362
Br2 -0.00035 0.00418 0.00214
Br3 0.00092 -0.00292 0.00268
Br4 -0.00025 -0.00080 0.00133
Br5 0.00069 -0.00079 -0.00231
Br6 -0.00003 -0.00542 -0.00163
Br7 0.00019 -0.01923 -0.00705
Br8 0.00392 0.00489 -0.00209
Br9 -0.00031 -0.00142 -0.00166
Br10 0.00009 -0.00164 -0.00086
Br11 -0.00053 0.00038 0.00155
Br12 0.00075 -0.00075 -0.00224
Br13 0.00009 -0.00148 0.00124
Br14 0.00036 0.00074 -0.00022
Br15 0.00129 -0.00110 -0.00468
Br16 0.00073 0.00556 0.00081
Br17 0.00287 -0.00213 0.00374
Br18 0.00062 0.00136 -0.00056
Br19 -0.00031 0.00127 -0.00071
Br20 0.00405 0.00617 0.03864
Br21 -0.00051 -0.00180 0.00206
Br22 -0.01064 0.01790 0.00118
Br23 0.00111 0.00116 -0.00552
Br24 -0.00045 -0.00034 0.00006
Br25 -0.00060 0.00029 0.00207
Br26 0.00070 0.00118 -0.00222
Br27 -0.00037 0.00113 0.00150
Br28 0.00000 0.00039 -0.00005
Br29 -0.00174 -0.00271 -0.00323
Br30 -0.00140 0.00255 0.00218
Br31 -0.00193 -0.00280 0.00245
Br32 0.00026 0.00128 -0.00114
Br33 0.00018 0.00004 -0.00097
Br34 -0.00071 -0.00368 -0.00051
Br35 -0.00154 0.00146 0.00641
Br36 0.00192 0.00050 -0.00151
Br37 0.00045 0.00234 -0.00176
Br38 -0.00015 0.00035 0.00148
Br39 0.00004 -0.00019 0.00056
Br40 -0.00032 -0.00093 -0.00103
Br41 -0.00008 -0.00099 0.00092
Br42 -0.00001 0.00029 0.00179
Pb1 -0.00005 0.00202 0.00132
Pb2 0.00009 -0.00037 0.00034
Pb3 -0.00010 0.00031 0.00062
Pb4 0.00001 -0.00078 0.00057
Pb5 -0.00030 -0.00052 -0.00171
Pb6 -0.00004 0.00029 0.00075

Br21 moved by 0.01500 -0.00002 0.00008
B1 0.00031 -0.00065 -0.00115
B2 -0.00061 0.00018 -0.00014
B3 0.03501 -0.01804 -0.04503
B4 0.00016 -0.00077 0.00037
B5 -0.00260 0.00074 -0.00139
B6 0.00137 0.00093 -0.00053
Cu1 0.00044 -0.00032 0.00011
Cu2 0.00043 0.00021 0.00008
Cu3 -0.00011 -0.00046 0.00015
Cu4 -0.00027 0.00094 -0.00009
Cu5 0.00005 -0.00024 -0.00004
Cu6 0.00031 -0.00021 -0.00020
Br1 -0.00100 -0.00169 -0.00367
Br2 -0.00033 0.00409 0.00210
Br3 0.00088 -0.00287 0.00263
Br4 -0.00017 -0.00096 0.00106
Br5 0.00071 -0.00085 -0.00231
Br6 -0.00005 -0.00556 -0.00170
Br7 0.00065 0.00023 0.00339
Br8 0.00382 0.00485 -0.00205
Br9 -0.00014 -0.00083 -0.00110
Br10 0.00008 -0.00172 -0.00053
Br11 -0.00055 0.00025 0.00155
Br12 0.00079 -0.00089 -0.00228
Br13 0.00007 -0.00155 0.00128
Br14 0.00045 0.00040 -0.00021
Br15 0.00134 -0.00112 -0.00486
Br16 0.00074 0.00557 0.00075
Br17 0.00288 -0.00215 0.00373
Br18 0.00063 0.00138 -0.00066
Br19 -0.00034 0.00153 -0.00074
Br20 -0.00002 -0.00163 -0.00109
Br21 -0.04042 0.01005 0.06737
Br22 -0.00193 0.00132 -0.00251
Br23 0.00340 0.00132 -0.00055
Br24 -0.00034 -0.00117 -0.00110
Br25 -0.00061 0.00033 0.00205
Br26 0.00073 0.00105 -0.00217
Br27 -0.00077 0.00040 0.00242
Br28 0.00004 0.00059 -0.00033
Br29 -0.00176 -0.00271 -0.00334
Br30 -0.00140 0.00255 0.00217
Br31 -0.00186 -0.00270 0.00235
Br32 0.00026 0.00130 -0.00106
Br33 0.00019 -0.00003 -0.00102
Br34 -0.00788 -0.00256 -0.00085
Br35 -0.00152 0.00143 0.00624
Br36 0.00733 0.00522 -0.02104
Br37 0.00285 0.00402 -0.00236
Br38 -0.00010 0.00088 0.00126
Br39 0.00041 0.00062 0.00048
Br40 -0.00036 -0.00081 -0.00110
Br41 -0.00006 -0.00108 0.00069
Br42 0.00000 0.00040 0.00206
Pb1 -0.00006 0.00139 0.00058
Pb2 -0.00005 -0.00007 0.00098
Pb3 -0.00033 0.00202 0.00044
Pb4 0.00001 -0.00115 0.00083
Pb5 -0.00067 -0.00180 -0.00036
Pb6 -0.00004 0.00044 0.00049

Br21 moved by -0.01500 0.00002 -0.00008
B1 0.00060 -0.00022 -0.00015
B2 -0.00084 -0.00004 -0.00099
B3 -0.03718 0.02016 0.04577
B4 0.00059 -0.00070 -0.00051
B5 -0.00301 0.00061 -0.00042
B6 0.00108 0.00085 -0.00123
Cu1 0.00065 -0.00087 -0.00033
Cu2 0.00052 -0.00013 -0.00002
Cu3 -0.00010 -0.00053 0.00013
Cu4 -0.00032 0.00119 -0.00010
Cu5 -0.00008 0.00055 -0.00032
Cu6 0.00038 -0.00003 -0.00073
Br1 -0.00087 -0.00161 -0.00314
Br2 -0.00037 0.00431 0.00225
Br3 0.00104 -0.00306 0.00283
Br4 -0.00034 -0.00068 0.00177
Br5 0.00066 -0.00081 -0.00227
Br6 -0.00002 -0.00563 -0.00185
Br7 0.00047 0.00002 0.00254
Br8 0.00412 0.00486 -0.00238
Br9 -0.00014 -0.00086 -0.00129
Br10 0.00008 -0.00126 -0.00044
Br11 -0.00053 0.00046 0.00156
Br12 0.00071 -0.00067 -0.00213
Br13 0.00012 -0.00150 0.00125
Br14 0.00020 0.00071 0.00034
Br15 0.00116 -0.00105 -0.00425
Br16 0.00072 0.00560 0.00089
Br17 0.00302 -0.00229 0.00394
Br18 0.00061 0.00139 -0.00038
Br19 -0.00036 0.00128 -0.00067
Br20 -0.00004 -0.00179 -0.00096
Br21 0.03819 -0.01304 -0.06360
Br22 -0.00214 0.00148 -0.00279
Br23 -0.00254 -0.00104 -0.00093
Br24 -0.00056 -0.00048 0.00140
Br25 -0.00058 0.00035 0.00199
Br26 0.00069 0.00101 -0.00209
Br27 -0.00068 0.00026 0.00234
Br28 -0.00002 0.00018 -0.00004
Br29 -0.00161 -0.00265 -0.00285
Br30 -0.00142 0.00269 0.00228
Br31 -0.00208 -0.00300 0.00264
Br32 0.00026 0.00140 -0.00081
Br33 0.00019 0.00001 -0.00092
Br34 0.00673 -0.00437 -0.00028
Br35 -0.00138 0.00135 0.00564
Br36 -0.00365 -0.00293 0.01790
Br37 -0.00194 0.00081 -0.00164
Br38 -0.00022 0.00035 0.00156
Br39 0.00033 -0.00007 0.00124
Br40 -0.00037 -0.00092 -0.00095
Br41 -0.00011 -0.00100 0.00122
Br42 0.00000 0.00042 0.00205
Pb1 -0.00007 0.00129 0.00101
Pb2 0.00022 -0.00014 -0.00072
Pb3 0.00018 -0.00005 -0.00064
Pb4 0.00002 -0.00078 0.00015
Pb5 0.00007 0.00050 -0.00181
Pb6 -0.00003 0.00008 -0.00004

Br21 moved by -0.00058 0.01499 -0.00008
B1 0.00069 -0.00077 -0.00054
B2 -0.00080 -0.00002 -0.00086
B3 -0.02193 0.04780 0.06080
B4 0.00049 -0.00073 -0.00032
B5 -0.00342 -0.00006 -0.00009
B6 0.00113 0.00092 -0.00108
Cu1 0.00049 -0.00026 -0.00027
Cu2 0.00064 -0.00015 -0.00020
Cu3 -0.00005 -0.00070 0.00007
Cu4 -0.00027 0.00094 -0.00011
Cu5 -0.00002 0.00011 -0.00012
Cu6 0.00031 0.00018 -0.00042
Br1 -0.00089 -0.00162 -0.00323
Br2 -0.00037 0.00429 0.00223
Br3 0.00101 -0.00304 0.00279
Br4 -0.00023 -0.00074 0.00164
Br5 0.00062 -0.00072 -0.00223
Br6 0.00010 -0.00524 -0.00177
Br7 0.00056 0.00013 0.00285
Br8 0.00426 0.00513 -0.00279
Br9 -0.00014 -0.00081 -0.00133
Br10 0.00007 -0.00128 -0.00050
Br11 -0.00075 0.00035 0.00185
Br12 0.00079 -0.00088 -0.00217
Br13 0.00008 -0.00143 0.00126
Br14 0.00042 0.00070 0.00027
Br15 0.00120 -0.00105 -0.00438
Br16 0.00073 0.00560 0.00085
Br17 0.00300 -0.00226 0.00391
Br18 0.00062 0.00136 -0.00047
Br19 -0.00037 0.00145 -0.00071
Br20 -0.00006 -0.00174 -0.00082
Br21 0.01251 -0.07622 -0.07307
Br22 -0.00219 0.00158 -0.00280
Br23 0.00212 0.00599 0.00183
Br24 -0.00044 0.00025 0.00187
Br25 -0.00060 0.00040 0.00204
Br26 0.00069 0.00111 -0.00210
Br27 -0.00072 0.00035 0.00238
Br28 0.00004 0.00026 -0.00001
Br29 -0.00165 -0.00267 -0.00297
Br30 -0.00141 0.00263 0.00225
Br31 -0.00203 -0.00293 0.00258
Br32 0.00026 0.00138 -0.00086
Br33 0.00017 -0.00007 -0.00095
Br34 -0.00122 0.01262 0.02426
Br35 -0.00132 0.00143 0.00556
Br36 0.00731 -0.00380 -0.01142
Br37 0.00189 0.00694 -0.00440
Br38 -0.00013 0.00015 0.00140
Br39 0.00039 0.00026 0.00079
Br40 -0.00037 -0.00097 -0.00099
Br41 -0.00007 -0.00124 0.00089
Br42 0.00000 0.00042 0.00197
Pb1 -0.00007 0.00117 0.00122
Pb2 0.00007 -0.00004 -0.00045
Pb3 -0.00023 0.00155 0.00042
Pb4 0.00001 -0.00074 0.00037
Pb5 -0.00091 0.00465 -0.00398
Pb6 -0.00003 0.00008 0.00008

Br21 moved by 0.00058 -0.01499 0.00008
B1 0.00022 -0.00008 -0.00073
B2 -0.00065 0.00016 -0.00028
B3 0.01874 -0.04650 -0.05927
B4 0.00026 -0.00075 0.00015
B5 -0.00220 0.00142 -0.00169
B6 0.00132 0.00085 -0.00071
Cu1 0.00060 -0.00093 0.00004
Cu2 0.00031 0.00023 0.00026
Cu3 -0.00017 -0.00028 0.00021
Cu4 -0.00032 0.00119 -0.00009
Cu5 -0.00001 0.00019 -0.00025
Cu6 0.00038 -0.00042 -0.00051
Br1 -0.00098 -0.00168 -0.00357
Br2 -0.00033 0.00412 0.00212
Br3 0.00091 -0.00290 0.00268
Br4 -0.00026 -0.00090 0.00118
Br5 0.00073 -0.00094 -0.00236
Br6 -0.00018 -0.00596 -0.00180
Br7 0.00056 0.00012 0.00308
Br8 0.00368 0.00458 -0.00165
Br9 -0.00015 -0.00087 -0.00106
Br10 0.00009 -0.00173 -0.00046
Br11 -0.00031 0.00037 0.00126
Br12 0.00070 -0.00068 -0.00223
Br13 0.00011 -0.00162 0.00127
Br14 0.00023 0.00042 -0.00015
Br15 0.00130 -0.00111 -0.00472
Br16 0.00074 0.00558 0.00079
Br17 0.00291 -0.00219 0.00376
Br18 0.00062 0.00142 -0.00056
Br19 -0.00034 0.00136 -0.00070
Br20 0.00000 -0.00171 -0.00124
Br21 -0.01350 0.07341 0.07612
Br22 -0.00188 0.00121 -0.00250
Br23 -0.00135 -0.00580 -0.00337
Br24 -0.00045 -0.00190 -0.00162
Br25 -0.00058 0.00028 0.00201
Br26 0.00073 0.00096 -0.00216
Br27 -0.00071 0.00030 0.00238
Br28 -0.00003 0.00053 -0.00033
Br29 -0.00172 -0.00269 -0.00322
Br30 -0.00141 0.00261 0.00221
Br31 -0.00191 -0.00278 0.00241
Br32 0.00026 0.00131 -0.00100
Br33 0.00020 0.00005 -0.00100
Br34 0.00005 -0.01911 -0.02469
Br35 -0.00157 0.00136 0.00631
Br36 -0.00374 0.00626 0.00786
Br37 -0.00093 -0.00207 0.00038
Br38 -0.00019 0.00104 0.00145
Br39 0.00036 0.00029 0.00093
Br40 -0.00038 -0.00076 -0.00106
Br41 -0.00009 -0.00084 0.00101
Br42 0.00000 0.00039 0.00213
Pb1 -0.00006 0.00153 0.00036
Pb2 0.00010 -0.00018 0.00074
Pb3 0.00009 0.00040 -0.00062
Pb4 0.00002 -0.00118 0.00059
Pb5 0.00027 -0.00581 0.00158
Pb6 -0.00004 0.00045 0.00036

Br21 moved by -0.00024 -0.00369 0.01454
B1 0.00085 0.00085 0.00160
B2 -0.00111 -0.00022 -0.00190
B3 -0.04339 0.04553 0.16367
B4 0.00109 -0.00083 -0.00162
B5 -0.00452 -0.00022 0.00232
B6 0.00064 0.00082 -0.00225
Cu1 0.00088 -0.00114 -0.00090
Cu2 0.00075 -0.00058 -0.00027
Cu3 -0.00005 -0.00075 0.00005
Cu4 -0.00033 0.00130 -0.00016
Cu5 -0.00011 0.00113 -0.00055
Cu6 0.00040 0.00040 -0.00125
Br1 -0.00073 -0.00153 -0.00255
Br2 -0.00042 0.00452 0.00239
Br3 0.00130 -0.00335 0.00316
Br4 -0.00030 -0.00057 0.00219
Br5 0.00057 -0.00069 -0.00219
Br6 0.00023 -0.00543 -0.00216
Br7 0.00027 -0.00020 0.00126
Br8 0.00465 0.00596 -0.00360
Br9 -0.00014 -0.00097 -0.00173
Br10 0.00007 -0.00109 -0.00034
Br11 -0.00069 0.00064 0.00177
Br12 0.00066 -0.00052 -0.00195
Br13 0.00015 -0.00137 0.00124
Br14 0.00027 0.00078 0.00094
Br15 0.00090 -0.00093 -0.00357
Br16 0.00071 0.00580 0.00110
Br17 0.00319 -0.00245 0.00418
Br18 0.00061 0.00146 0.00023
Br19 -0.00040 0.00114 -0.00062
Br20 0.00005 -0.00210 -0.00127
Br21 0.06376 -0.05700 -0.20877
Br22 -0.00228 0.00147 -0.00312
Br23 0.00016 0.00256 0.00054
Br24 -0.00095 0.00069 0.00484
Br25 -0.00057 0.00043 0.00197
Br26 0.00064 0.00105 -0.00199
Br27 -0.00062 0.00015 0.00231
Br28 -0.00005 0.00018 0.00151
Br29 -0.00141 -0.00256 -0.00213
Br30 -0.00144 0.00281 0.00242
Br31 -0.00231 -0.00330 0.00296
Br32 0.00026 0.00146 -0.00052
Br33 0.00018 -0.00005 -0.00080
Br34 -0.00212 0.01291 0.00933
Br35 -0.00095 0.00133 0.00425
Br36 -0.01778 -0.00252 0.03289
Br37 -0.00018 -0.00274 -0.00108
Br38 -0.00013 -0.00228 0.00260
Br39 0.00037 -0.00034 0.00143
Br40 -0.00036 -0.00111 -0.00081
Br41 -0.00039 -0.00098 0.00154
Br42 0.00000 0.00002 0.00199
Pb1 -0.00010 0.00176 0.00198
Pb2 0.00018 -0.00044 -0.00161
Pb3 0.00003 -0.00048 -0.00205
Pb4 0.00000 -0.00006 -0.00140
Pb5 0.00005 0.00160 -0.00478
Pb6 -0.00002 0.00009 -0.00072

Br21 moved by 0.00024 0.00369 -0.01454
B1 0.00007 -0.00175 -0.00291
B2 -0.00034 0.00037 0.00076
B3 0.03699 -0.03857 -0.15362
B4 -0.00035 -0.00064 0.00147
B5 -0.00110 0.00155 -0.00413
B6 0.00182 0.00095 0.00048
Cu1 0.00021 -0.00005 0.00068
Cu2 0.00020 0.00066 0.00033
Cu3 -0.00017 -0.00024 0.00024
Cu4 -0.00027 0.00083 -0.00003
Cu5 0.00008 -0.00082 0.00019
Cu6 0.00029 -0.00064 0.00033
Br1 -0.00114 -0.00177 -0.00426
Br2 -0.00028 0.00388 0.00196
Br3 0.00062 -0.00258 0.00231
Br4 -0.00020 -0.00106 0.00064
Br5 0.00079 -0.00097 -0.00240
Br6 -0.00031 -0.00576 -0.00140
Br7 0.00085 0.00046 0.00466
Br8 0.00329 0.00375 -0.00083
Br9 -0.00014 -0.00070 -0.00066
Br10 0.00010 -0.00187 -0.00062
Br11 -0.00037 0.00008 0.00134
Br12 0.00083 -0.00104 -0.00246
Br13 0.00004 -0.00168 0.00130
Br14 0.00039 0.00034 -0.00079
Br15 0.00160 -0.00123 -0.00553
Br16 0.00076 0.00537 0.00054
Br17 0.00271 -0.00199 0.00349
Br18 0.00063 0.00131 -0.00126
Br19 -0.00030 0.00167 -0.00079
Br20 -0.00012 -0.00131 -0.00076
Br21 -0.06088 0.04877 0.20266
Br22 -0.00181 0.00134 -0.00219
Br23 0.00070 -0.00212 -0.00193
Br24 0.00008 -0.00240 -0.00466
Br25 -0.00062 0.00025 0.00209
Br26 0.00078 0.00102 -0.00227
Br27 -0.00082 0.00051 0.00245
Br28 0.00007 0.00058 -0.00192
Br29 -0.00196 -0.00280 -0.00406
Br30 -0.00138 0.00243 0.00204
Br31 -0.00163 -0.00241 0.00203
Br32 0.00026 0.00124 -0.00134
Br33 0.00019 0.00003 -0.00115
Br34 0.00089 -0.01960 -0.01039
Br35 -0.00194 0.00146 0.00763
Br36 0.02069 0.00479 -0.03544
Br37 0.00111 0.00754 -0.00287
Br38 -0.00019 0.00358 0.00020
Br39 0.00038 0.00089 0.00028
Br40 -0.00038 -0.00062 -0.00125
Br41 0.00023 -0.00111 0.00037
Br42 0.00000 0.00081 0.00211
Pb1 -0.00003 0.00089 -0.00039
Pb2 -0.00002 0.00025 0.00185
Pb3 -0.00018 0.00244 0.00182
Pb4 0.00003 -0.00188 0.00239
Pb5 -0.00068 -0.00284 0.00257
Pb6 -0.00005 0.00043 0.00115

Br22 moved by 0.01500 -0.00002 0.00008
B1 0.06946 -0.05671 0.05393
B2 -0.00097 0.00004 -0.00122
B3 -0.00124 0.00199 0.00053
B4 0.00059 -0.00079 -0.00059
B5 -0.00272 0.00248 0.00008
B6 0.00108 0.00080 -0.00129
Cu1 0.00049 -0.00042 -0.00005
Cu2 0.00042 0.00038 -0.00002
Cu3 -0.00030 0.00034 -0.00021
Cu4 0.00003 0.00068 -0.00052
Cu5 0.00002 -0.00052 -0.00038
Cu6 0.00033 -0.00026 -0.00033
Br1 -0.00083 -0.00160 -0.00298
Br2 -0.00035 0.00429 0.00228
Br3 0.00103 -0.00305 0.00283
Br4 -0.00025 -0.00078 0.00174
Br5 0.00069 -0.00107 -0.00224
Br6 0.00048 -0.00537 -0.00173
Br7 0.00594 -0.00504 0.02138
Br8 0.00394 0.00459 -0.00218
Br9 -0.00006 -0.00067 -0.00129
Br10 0.00005 -0.00082 0.00005
Br11 -0.00050 0.00028 0.00152
Br12 0.00076 -0.00090 -0.00218
Br13 0.00013 -0.00168 0.00132
Br14 0.00032 0.00046 0.00078
Br15 0.00115 -0.00103 -0.00419
Br16 0.00074 0.00566 0.00090
Br17 0.00310 -0.00238 0.00401
Br18 0.00062 0.00141 -0.00038
Br19 -0.00036 0.00162 -0.00060
Br20 0.00367 -0.01856 0.00362
Br21 -0.00050 -0.00175 0.00170
Br22 -0.08254 0.07663 -0.08111
Br23 0.00040 0.00016 -0.00033
Br24 -0.00044 -0.00155 0.00062
Br25 -0.00092 0.00071 0.00165
Br26 0.00066 0.00095 -0.00196
Br27 0.00097 0.00083 0.00427
Br28 0.00001 0.00019 -0.00012
Br29 -0.00161 -0.00264 -0.00283
Br30 -0.00142 0.00271 0.00229
Br31 -0.00207 -0.00298 0.00265
Br32 0.00026 0.00148 -0.00063
Br33 0.00017 -0.00005 -0.00097
Br34 -0.00078 -0.00398 -0.00069
Br35 -0.00127 0.00117 0.00514
Br36 0.00175 0.00087 -0.00144
Br37 0.00047 0.00223 -0.00210
Br38 -0.00016 0.00048 0.00146
Br39 0.00043 0.00046 0.00065
Br40 -0.00042 -0.00062 -0.00093
Br41 -0.00003 -0.00106 0.00088
Br42 0.00000 0.00059 0.00203
Pb1 -0.00009 0.00072 0.00124
Pb2 0.00008 0.00026 -0.00062
Pb3 -0.00006 0.00196 -0.00207
Pb4 0.00001 -0.00090 0.00022
Pb5 -0.00032 -0.00016 -0.00106
Pb6 -0.00002 -0.00007 -0.00048

Br22 moved by -0.01500 0.00002 -0.00008
B1 -0.06954 0.05858 -0.05788
B2 -0.00048 0.00010 0.00007
B3 -0.00165 0.00005 0.00005
B4 0.00016 -0.00069 0.00042
B5 -0.00290 -0.00114 -0.00185
B6 0.00137 0.00097 -0.00050
Cu1 0.00060 -0.00077 -0.00018
Cu2 0.00053 -0.00030 0.00007
Cu3 0.00008 -0.00133 0.00049
Cu4 -0.00062 0.00144 0.00032
Cu5 -0.00006 0.00083 0.00001
Cu6 0.00036 0.00002 -0.00061
Br1 -0.00104 -0.00170 -0.00381
Br2 -0.00035 0.00412 0.00207
Br3 0.00089 -0.00289 0.00263
Br4 -0.00025 -0.00085 0.00112
Br5 0.00067 -0.00059 -0.00234
Br6 -0.00056 -0.00586 -0.00184
Br7 -0.00458 0.00535 -0.01572
Br8 0.00401 0.00512 -0.00225
Br9 -0.00023 -0.00101 -0.00111
Br10 0.00012 -0.00216 -0.00102
Br11 -0.00057 0.00044 0.00159
Br12 0.00073 -0.00065 -0.00223
Br13 0.00007 -0.00137 0.00121
Br14 0.00034 0.00066 -0.00064
Br15 0.00135 -0.00113 -0.00490
Br16 0.00072 0.00550 0.00074
Br17 0.00281 -0.00206 0.00366
Br18 0.00062 0.00137 -0.00064
Br19 -0.00033 0.00120 -0.00081
Br20 -0.00348 0.01531 -0.00572
Br21 -0.00072 -0.00145 0.00227
Br22 0.07896 -0.07681 0.07874
Br23 0.00044 0.00023 -0.00112
Br24 -0.00045 -0.00008 -0.00028
Br25 -0.00026 -0.00001 0.00239
Br26 0.00075 0.00112 -0.00230
Br27 -0.00242 -0.00014 0.00056
Br28 0.00001 0.00058 -0.00025
Br29 -0.00176 -0.00272 -0.00335
Br30 -0.00139 0.00252 0.00216
Br31 -0.00186 -0.00272 0.00234
Br32 0.00026 0.00122 -0.00122
Br33 0.00020 0.00004 -0.00097
Br34 -0.00041 -0.00281 -0.00028
Br35 -0.00162 0.00161 0.00671
Br36 0.00175 0.00149 -0.00195
Br37 0.00045 0.00250 -0.00188
Br38 -0.00016 0.00073 0.00137
Br39 0.00031 0.00008 0.00106
Br40 -0.00032 -0.00111 -0.00112
Br41 -0.00013 -0.00103 0.00103
Br42 -0.00001 0.00023 0.00208
Pb1 -0.00004 0.00196 0.00035
Pb2 0.00009 -0.00047 0.00086
Pb3 -0.00009 -0.00002 0.00187
Pb4 0.00001 -0.00103 0.00076
Pb5 -0.00029 -0.00108 -0.00114
Pb6 -0.00005 0.00059 0.00092

Br22 moved by -0.00058 0.01499 -0.00008
B1 -0.05973 0.09877 -0.07650
B2 -0.00045 0.00010 0.00014
B3 -0.00220 -0.00073 0.00068
B4 0.00012 -0.00067 0.00050
B5 -0.00249 -0.00055 -0.00253
B6 0.00138 0.00098 -0.00047
Cu1 0.00064 -0.00087 -0.00026
Cu2 0.00057 -0.00040 0.00003
Cu3 0.00010 -0.00161 0.00050
Cu4 -0.00039 0.00107 0.00064
Cu5 -0.00042 0.00138 0.00015
Cu6 0.00040 0.00008 -0.00076
Br1 -0.00106 -0.00170 -0.00384
Br2 -0.00035 0.00411 0.00206
Br3 0.00088 -0.00288 0.00263
Br4 -0.00026 -0.00087 0.00106
Br5 0.00065 -0.00046 -0.00237
Br6 0.00078 -0.00279 -0.00002
Br7 -0.00346 -0.00464 -0.00279
Br8 0.00428 0.00568 -0.00234
Br9 -0.00017 -0.00124 -0.00133
Br10 0.00010 -0.00208 -0.00082
Br11 -0.00058 0.00047 0.00161
Br12 0.00072 -0.00060 -0.00221
Br13 0.00003 -0.00134 0.00128
Br14 0.00033 0.00067 -0.00073
Br15 0.00137 -0.00114 -0.00495
Br16 0.00072 0.00549 0.00074
Br17 0.00280 -0.00204 0.00365
Br18 0.00062 0.00137 -0.00067
Br19 -0.00030 0.00126 -0.00084
Br20 -0.01955 0.03059 -0.01074
Br21 -0.00069 -0.00141 0.00210
Br22 0.07973 -0.12924 0.08937
Br23 0.00035 -0.00015 -0.00163
Br24 -0.00045 -0.00034 -0.00036
Br25 0.00003 0.00249 -0.00067
Br26 0.00072 0.00110 -0.00230
Br27 -0.00006 0.00006 0.00257
Br28 0.00001 0.00061 -0.00033
Br29 -0.00177 -0.00273 -0.00337
Br30 -0.00139 0.00252 0.00216
Br31 -0.00185 -0.00270 0.00232
Br32 0.00026 0.00124 -0.00121
Br33 0.00020 0.00005 -0.00094
Br34 -0.00020 -0.00235 -0.00024
Br35 -0.00166 0.00159 0.00685
Br36 0.00193 0.00200 -0.00249
Br37 0.00045 0.00254 -0.00197
Br38 -0.00016 0.00082 0.00133
Br39 0.00027 -0.00021 0.00118
Br40 -0.00026 -0.00130 -0.00116
Br41 -0.00015 -0.00103 0.00108
Br42 -0.00001 0.00028 0.00205
Pb1 -0.00005 0.00189 0.00040
Pb2 0.00009 -0.00046 0.00098
Pb3 -0.00007 0.00106 0.00194
Pb4 0.00002 -0.00108 0.00083
Pb5 -0.00030 -0.00120 -0.00086
Pb6 -0.00004 0.00058 0.00089

Br22 moved by 0.00058 -0.01499 0.00008
B1 0.05687 -0.09685 0.07059
B2 -0.00100 0.00005 -0.00129
B3 -0.00069 0.00278 -0.00010
B4 0.00063 -0.00080 -0.00066
B5 -0.00315 0.00191 0.00078
B6 0.00107 0.00080 -0.00131
Cu1 0.00045 -0.00032 0.00003
Cu2 0.00038 0.00050 0.00002
Cu3 -0.00032 0.00065 -0.00022
Cu4 -0.00020 0.00101 -0.00084
Cu5 0.00039 -0.00106 -0.00051
Cu6 0.00028 -0.00030 -0.00017
Br1 -0.00081 -0.00160 -0.00295
Br2 -0.00035 0.00430 0.00230
Br3 0.00104 -0.00305 0.00285
Br4 -0.00024 -0.00076 0.00179
Br5 0.00070 -0.00122 -0.00222
Br6 -0.00090 -0.00853 -0.00360
Br7 0.00469 0.00477 0.00899
Br8 0.00365 0.00401 -0.00210
Br9 -0.00011 -0.00044 -0.00107
Br10 0.00006 -0.00089 -0.00013
Br11 -0.00049 0.00025 0.00150
Br12 0.00078 -0.00096 -0.00220
Br13 0.00016 -0.00171 0.00125
Br14 0.00033 0.00046 0.00087
Br15 0.00113 -0.00102 -0.00414
Br16 0.00074 0.00567 0.00091
Br17 0.00312 -0.00241 0.00402
Br18 0.00062 0.00140 -0.00036
Br19 -0.00041 0.00156 -0.00058
Br20 0.01889 -0.03317 0.00842
Br21 -0.00052 -0.00178 0.00186
Br22 -0.07945 0.12871 -0.09005
Br23 0.00048 0.00054 0.00020
Br24 -0.00044 -0.00130 0.00070
Br25 -0.00124 -0.00183 0.00479
Br26 0.00069 0.00098 -0.00196
Br27 -0.00138 0.00059 0.00215
Br28 0.00001 0.00015 -0.00004
Br29 -0.00160 -0.00264 -0.00281
Br30 -0.00142 0.00271 0.00230
Br31 -0.00209 -0.00300 0.00268
Br32 0.00026 0.00146 -0.00065
Br33 0.00017 -0.00007 -0.00100
Br34 -0.00098 -0.00444 -0.00074
Br35 -0.00122 0.00119 0.00499
Br36 0.00158 0.00036 -0.00091
Br37 0.00046 0.00219 -0.00202
Br38 -0.00016 0.00039 0.00149
Br39 0.00048 0.00075 0.00053
Br40 -0.00048 -0.00043 -0.00090
Br41 0.00000 -0.00107 0.00083
Br42 0.00000 0.00055 0.00205
Pb1 -0.00008 0.00077 0.00119
Pb2 0.00008 0.00025 -0.00074
Pb3 -0.00008 0.00090 -0.00218
Pb4 0.00001 -0.00084 0.00015
Pb5 -0.00032 -0.00003 -0.00134
Pb6 -0.00003 -0.00007 -0.00045

Br22 moved by -0.00024 -0.00369 0.01454
B1 0.06335 -0.08977 0.10359
B2 -0.00109 0.00001 -0.00158
B3 -0.00119 0.00229 0.00084
B4 0.00072 -0.00075 -0.00084
B5 -0.00261 0.00390 0.00149
B6 0.00099 0.00072 -0.00155
Cu1 0.00049 -0.00038 -0.00005
Cu2 0.00041 0.00048 -0.00006
Cu3 -0.00021 0.00045 -0.00012
Cu4 -0.00007 0.00125 -0.00043
Cu5 0.00038 -0.00103 -0.00063
Cu6 0.00032 -0.00036 -0.00030
Br1 -0.00077 -0.00158 -0.00276
Br2 -0.00036 0.00434 0.00234
Br3 0.00108 -0.00309 0.00290
Br4 -0.00024 -0.00077 0.00188
Br5 0.00067 -0.00120 -0.00220
Br6 -0.00018 -0.00697 -0.00285
Br7 0.02011 -0.00841 0.03599
Br8 0.00368 0.00396 -0.00212
Br9 -0.00007 -0.00032 -0.00119
Br10 0.00000 -0.00049 0.00030
Br11 -0.00049 0.00027 0.00153
Br12 0.00076 -0.00093 -0.00216
Br13 0.00017 -0.00169 0.00129
Br14 0.00031 0.00034 0.00113
Br15 0.00109 -0.00101 -0.00401
Br16 0.00073 0.00567 0.00093
Br17 0.00317 -0.00246 0.00412
Br18 0.00061 0.00142 -0.00033
Br19 -0.00038 0.00146 -0.00056
Br20 0.00814 -0.01383 -0.00374
Br21 -0.00045 -0.00179 0.00146
Br22 -0.09325 0.11150 -0.14302
Br23 0.00057 -0.00024 -0.00013
Br24 -0.00042 -0.00204 0.00086
Br25 -0.00160 -0.00307 0.00588
Br26 0.00066 0.00093 -0.00195
Br27 0.00001 0.00217 0.00639
Br28 0.00001 0.00009 -0.00018
Br29 -0.00155 -0.00261 -0.00267
Br30 -0.00144 0.00280 0.00234
Br31 -0.00214 -0.00308 0.00273
Br32 0.00026 0.00157 -0.00043
Br33 0.00016 -0.00005 -0.00098
Br34 -0.00086 -0.00424 -0.00082
Br35 -0.00110 0.00090 0.00421
Br36 0.00170 0.00083 -0.00137
Br37 0.00047 0.00213 -0.00227
Br38 -0.00016 0.00053 0.00140
Br39 0.00046 0.00054 0.00047
Br40 -0.00053 -0.00044 -0.00085
Br41 -0.00001 -0.00104 0.00087
Br42 -0.00001 0.00074 0.00213
Pb1 -0.00007 0.00004 0.00130
Pb2 0.00007 0.00052 -0.00101
Pb3 0.00006 0.00294 -0.00350
Pb4 0.00002 -0.00095 0.00009
Pb5 -0.00033 0.00005 -0.00075
Pb6 -0.00001 -0.00022 -0.00103

Br22 moved by 0.00024 0.00369 -0.01454
B1 -0.06769 0.09486 -0.10908
B2 -0.00037 0.00014 0.00040
B3 -0.00171 -0.00024 -0.00025
B4 0.00004 -0.00072 0.00065
B5 -0.00302 -0.00256 -0.00326
B6 0.00145 0.00105 -0.00025
Cu1 0.00060 -0.00080 -0.00017
Cu2 0.00054 -0.00038 0.00011
Cu3 -0.00001 -0.00142 0.00040
Cu4 -0.00052 0.00088 0.00024
Cu5 -0.00041 0.00131 0.00025
Cu6 0.00036 0.00011 -0.00063
Br1 -0.00109 -0.00173 -0.00403
Br2 -0.00034 0.00407 0.00202
Br3 0.00085 -0.00284 0.00258
Br4 -0.00026 -0.00086 0.00097
Br5 0.00068 -0.00049 -0.00239
Br6 0.00011 -0.00420 -0.00068
Br7 -0.01962 0.00882 -0.03092
Br8 0.00427 0.00577 -0.00233
Br9 -0.00022 -0.00136 -0.00120
Br10 0.00017 -0.00250 -0.00125
Br11 -0.00057 0.00046 0.00157
Br12 0.00073 -0.00062 -0.00225
Br13 0.00003 -0.00136 0.00124
Br14 0.00034 0.00079 -0.00099
Br15 0.00140 -0.00114 -0.00507
Br16 0.00073 0.00550 0.00072
Br17 0.00274 -0.00199 0.00357
Br18 0.00062 0.00136 -0.00069
Br19 -0.00033 0.00135 -0.00085
Br20 -0.00821 0.01027 0.00182
Br21 -0.00076 -0.00141 0.00250
Br22 0.09507 -0.11463 0.14236
Br23 0.00027 0.00063 -0.00129
Br24 -0.00047 0.00041 -0.00051
Br25 0.00039 0.00362 -0.00169
Br26 0.00075 0.00113 -0.00231
Br27 -0.00141 -0.00146 -0.00152
Br28 0.00000 0.00068 -0.00019
Br29 -0.00181 -0.00275 -0.00351
Br30 -0.00138 0.00244 0.00212
Br31 -0.00180 -0.00263 0.00227
Br32 0.00027 0.00113 -0.00142
Br33 0.00021 0.00003 -0.00097
Br34 -0.00033 -0.00255 -0.00015
Br35 -0.00179 0.00189 0.00763
Br36 0.00181 0.00153 -0.00203
Br37 0.00045 0.00260 -0.00171
Br38 -0.00016 0.00069 0.00144
Br39 0.00030 0.00002 0.00124
Br40 -0.00022 -0.00128 -0.00120
Br41 -0.00014 -0.00104 0.00105
Br42 0.00000 0.00008 0.00199
Pb1 -0.00006 0.00264 0.00029
Pb2 0.00010 -0.00073 0.00121
Pb3 -0.00021 -0.00101 0.00331
Pb4 0.00001 -0.00097 0.00085
Pb5 -0.00028 -0.00129 -0.00143
Pb6 -0.00006 0.00075 0.00143

Br23 moved by 0.01500 -0.00002 0.00008
B1 0.00080 -0.00030 -0.00094
B2 -0.00076 0.00007 -0.00057
B3 -0.00085 0.00089 0.00049
B4 0.00037 -0.00073 -0.00007
B5 -0.00280 0.00066 -0.00093
B6 0.00123 0.00089 -0.00086
Cu1 0.00055 -0.00059 -0.00011
Cu2 0.00047 0.00004 0.00003
Cu3 -0.00011 -0.00050 0.00014
Cu4 -0.00030 0.00105 -0.00010
Cu5 -0.00002 0.00015 -0.00018
Cu6 0.00034 -0.00012 -0.00046
Br1 -0.00088 -0.00166 -0.00335
Br2 -0.00035 0.00421 0.00217
Br3 0.00096 -0.00296 0.00273
Br4 0.00054 -0.00082 0.00144
Br5 0.00068 -0.00083 -0.00229
Br6 -0.00003 -0.00559 -0.00177
Br7 0.00321 0.00033 0.00255
Br8 0.00396 0.00486 -0.00221
Br9 -0.00011 -0.00083 -0.00118
Br10 -0.00042 -0.00177 -0.00053
Br11 -0.00054 0.00035 0.00156
Br12 0.00075 -0.00078 -0.00221
Br13 0.00010 -0.00152 0.00126
Br14 0.01110 0.00046 0.00023
Br15 0.00126 -0.00108 -0.00455
Br16 0.00074 0.00557 0.00082
Br17 0.00295 -0.00221 0.00381
Br18 0.00062 0.00138 -0.00052
Br19 -0.00035 0.00140 -0.00070
Br20 0.00188 -0.00119 -0.00148
Br21 0.00236 0.00033 0.00225
Br22 -0.00205 0.00134 -0.00251
Br23 -0.04890 -0.00229 -0.00034
Br24 0.00263 -0.00078 0.00034
Br25 -0.00060 0.00034 0.00203
Br26 0.00071 0.00104 -0.00213
Br27 -0.00072 0.00034 0.00238
Br28 0.00002 0.00039 -0.00019
Br29 -0.00169 -0.00268 -0.00311
Br30 -0.00141 0.00261 0.00222
Br31 -0.00197 -0.00285 0.00250
Br32 0.00023 0.00135 -0.00095
Br33 0.00019 -0.00001 -0.00097
Br34 -0.00081 -0.00335 -0.00050
Br35 -0.00145 0.00139 0.00596
Br36 0.00181 0.00117 -0.00174
Br37 0.00049 0.00238 -0.00199
Br38 -0.00016 0.00058 0.00141
Br39 0.00037 0.00028 0.00086
Br40 -0.00037 -0.00087 -0.00103
Br41 -0.00008 -0.00104 0.00095
Br42 -0.00004 0.00039 0.00204
Pb1 -0.00012 0.00142 0.00073
Pb2 -0.00021 -0.00010 0.00013
Pb3 0.02693 0.00110 -0.00020
Pb4 0.00002 -0.00095 0.00050
Pb5 -0.00028 -0.00059 -0.00109
Pb6 0.00012 0.00024 0.00027

Br23 moved by -0.01500 0.00002 -0.00008
B1 0.00010 -0.00062 -0.00034
B2 -0.00068 0.00008 -0.00056
B3 -0.00204 0.00119 0.00009
B4 0.00037 -0.00074 -0.00008
B5 -0.00282 0.00067 -0.00087
B6 0.00122 0.00088 -0.00091
Cu1 0.00055 -0.00060 -0.00012
Cu2 0.00048 0.00004 0.00002
Cu3 -0.00011 -0.00049 0.00014
Cu4 -0.00030 0.00107 -0.00009
Cu5 -0.00002 0.00016 -0.00019
Cu6 0.00034 -0.00012 -0.00047
Br1 -0.00100 -0.00165 -0.00346
Br2 -0.00036 0.00420 0.00218
Br3 0.00097 -0.00297 0.00274
Br4 -0.00104 -0.00080 0.00140
Br5 0.00068 -0.00083 -0.00229
Br6 -0.00004 -0.00560 -0.00179
Br7 -0.00209 -0.00018 0.00342
Br8 0.00398 0.00486 -0.00223
Br9 -0.00017 -0.00085 -0.00120
Br10 0.00059 -0.00127 -0.00043
Br11 -0.00053 0.00036 0.00155
Br12 0.00074 -0.00078 -0.00220
Br13 0.00010 -0.00152 0.00126
Br14 -0.01044 0.00070 -0.00023
Br15 0.00125 -0.00109 -0.00455
Br16 0.00072 0.00560 0.00082
Br17 0.00296 -0.00223 0.00385
Br18 0.00062 0.00139 -0.00050
Br19 -0.00036 0.00140 -0.00070
Br20 -0.00194 -0.00225 -0.00048
Br21 -0.00359 -0.00339 0.00176
Br22 -0.00202 0.00147 -0.00280
Br23 0.04976 0.00353 0.00078
Br24 -0.00352 -0.00075 -0.00008
Br25 -0.00059 0.00034 0.00202
Br26 0.00070 0.00103 -0.00213
Br27 -0.00072 0.00032 0.00238
Br28 -0.00001 0.00039 -0.00016
Br29 -0.00168 -0.00268 -0.00309
Br30 -0.00141 0.00262 0.00223
Br31 -0.00197 -0.00285 0.00250
Br32 0.00030 0.00135 -0.00091
Br33 0.00018 -0.00001 -0.00097
Br34 -0.00038 -0.00345 -0.00046
Br35 -0.00144 0.00139 0.00591
Br36 0.00169 0.00119 -0.00166
Br37 0.00043 0.00235 -0.00198
Br38 -0.00016 0.00062 0.00142
Br39 0.00038 0.00027 0.00086
Br40 -0.00037 -0.00087 -0.00102
Br41 -0.00008 -0.00104 0.00096
Br42 0.00004 0.00042 0.00207
Pb1 -0.00001 0.00128 0.00082
Pb2 0.00038 -0.00015 0.00011
Pb3 -0.02711 -0.00009 -0.00185
Pb4 0.00001 -0.00098 0.00047
Pb5 -0.00034 -0.00064 -0.00114
Pb6 -0.00019 0.00030 0.00019

Br23 moved by -0.00058 0.01499 -0.00008
B1 0.00098 0.00312 0.00247
B2 -0.00096 -0.00007 -0.00115
B3 -0.00099 0.00077 -0.00261
B4 0.00041 -0.00063 -0.00012
B5 -0.00308 0.00023 -0.00067
B6 0.00117 0.00075 -0.00112
Cu1 0.00060 -0.00068 -0.00025
Cu2 0.00054 -0.00008 -0.00005
Cu3 -0.00009 -0.00055 0.00011
Cu4 -0.00031 0.00114 -0.00009
Cu5 -0.00004 0.00032 -0.00023
Cu6 0.00036 -0.00004 -0.00059
Br1 -0.00082 -0.00158 -0.00314
Br2 -0.00036 0.00432 0.00228
Br3 0.00098 -0.00299 0.00275
Br4 -0.00032 -0.00158 0.00096
Br5 0.00065 -0.00080 -0.00227
Br6 0.00002 -0.00537 -0.00168
Br7 0.00053 0.00462 -0.00126
Br8 0.00413 0.00507 -0.00245
Br9 -0.00014 -0.00069 -0.00113
Br10 0.00012 -0.00114 -0.00061
Br11 -0.00057 0.00040 0.00160
Br12 0.00074 -0.00073 -0.00216
Br13 0.00010 -0.00150 0.00126
Br14 -0.00019 -0.00055 0.00496
Br15 0.00124 -0.00111 -0.00448
Br16 0.00073 0.00555 0.00080
Br17 0.00308 -0.00233 0.00404
Br18 0.00062 0.00143 -0.00055
Br19 -0.00035 0.00136 -0.00070
Br20 0.00030 -0.00325 -0.00241
Br21 0.00046 0.00437 0.00597
Br22 -0.00207 0.00106 -0.00320
Br23 -0.00054 -0.02903 -0.02451
Br24 -0.00073 -0.00144 -0.00552
Br25 -0.00059 0.00036 0.00201
Br26 0.00070 0.00103 -0.00210
Br27 -0.00071 0.00027 0.00235
Br28 0.00004 0.00051 -0.00055
Br29 -0.00164 -0.00265 -0.00298
Br30 -0.00143 0.00274 0.00229
Br31 -0.00200 -0.00291 0.00252
Br32 0.00027 0.00150 -0.00066
Br33 0.00019 0.00000 -0.00095
Br34 -0.00046 -0.00244 0.00032
Br35 -0.00142 0.00142 0.00576
Br36 0.00159 0.00084 -0.00129
Br37 0.00048 0.00251 -0.00233
Br38 -0.00017 0.00117 0.00124
Br39 0.00037 0.00020 0.00094
Br40 -0.00036 -0.00092 -0.00100
Br41 -0.00012 -0.00105 0.00103
Br42 -0.00001 0.00091 0.00207
Pb1 -0.00005 0.00046 0.00088
Pb2 0.00010 0.00301 0.00170
Pb3 -0.00063 0.01829 0.02430
Pb4 0.00003 -0.00145 0.00060
Pb5 -0.00034 -0.00142 -0.00004
Pb6 -0.00004 -0.00075 -0.00038

Br23 moved by 0.00058 -0.01499 0.00008
B1 -0.00008 -0.00399 -0.00371
B2 -0.00050 0.00021 -0.00002
B3 -0.00191 0.00127 0.00315
B4 0.00034 -0.00084 -0.00005
B5 -0.00255 0.00111 -0.00110
B6 0.00127 0.00102 -0.00067
Cu1 0.00050 -0.00051 0.00002
Cu2 0.00041 0.00016 0.00010
Cu3 -0.00013 -0.00044 0.00016
Cu4 -0.00028 0.00099 -0.00011
Cu5 0.00001 -0.00001 -0.00015
Cu6 0.00033 -0.00020 -0.00035
Br1 -0.00105 -0.00172 -0.00365
Br2 -0.00035 0.00409 0.00207
Br3 0.00095 -0.00295 0.00271
Br4 -0.00018 -0.00006 0.00187
Br5 0.00070 -0.00086 -0.00232
Br6 -0.00010 -0.00582 -0.00188
Br7 0.00057 -0.00454 0.00725
Br8 0.00381 0.00465 -0.00199
Br9 -0.00014 -0.00099 -0.00127
Br10 0.00004 -0.00179 -0.00034
Br11 -0.00049 0.00032 0.00151
Br12 0.00076 -0.00082 -0.00225
Br13 0.00009 -0.00155 0.00127
Br14 0.00085 0.00165 -0.00478
Br15 0.00126 -0.00105 -0.00461
Br16 0.00073 0.00562 0.00084
Br17 0.00283 -0.00212 0.00363
Br18 0.00062 0.00134 -0.00048
Br19 -0.00036 0.00145 -0.00071
Br20 -0.00035 -0.00019 0.00033
Br21 -0.00163 -0.00737 -0.00188
Br22 -0.00200 0.00174 -0.00211
Br23 0.00128 0.02893 0.02306
Br24 -0.00017 -0.00015 0.00577
Br25 -0.00060 0.00033 0.00205
Br26 0.00072 0.00105 -0.00217
Br27 -0.00073 0.00038 0.00242
Br28 -0.00002 0.00026 0.00018
Br29 -0.00173 -0.00271 -0.00321
Br30 -0.00139 0.00250 0.00216
Br31 -0.00194 -0.00280 0.00248
Br32 0.00025 0.00120 -0.00120
Br33 0.00019 -0.00003 -0.00100
Br34 -0.00073 -0.00433 -0.00128
Br35 -0.00148 0.00136 0.00610
Br36 0.00192 0.00152 -0.00210
Br37 0.00044 0.00222 -0.00166
Br38 -0.00015 0.00005 0.00158
Br39 0.00039 0.00034 0.00079
Br40 -0.00038 -0.00081 -0.00105
Br41 -0.00004 -0.00105 0.00088
Br42 0.00000 -0.00009 0.00203
Pb1 -0.00008 0.00221 0.00072
Pb2 0.00007 -0.00320 -0.00144
Pb3 0.00055 -0.01595 -0.02465
Pb4 0.00000 -0.00048 0.00038
Pb5 -0.00028 0.00018 -0.00214
Pb6 -0.00003 0.00125 0.00081

Br23 moved by -0.00024 -0.00369 0.01454
B1 -0.00064 0.00216 -0.00152
B2 -0.00118 -0.00036 -0.00208
B3 -0.00165 -0.00021 -0.00137
B4 0.00085 -0.00046 -0.00099
B5 -0.00306 0.00115 0.00008
B6 0.00102 0.00076 -0.00146
Cu1 0.00063 -0.00076 -0.00034
Cu2 0.00055 -0.00002 -0.00014
Cu3 -0.00009 -0.00029 -0.00009
Cu4 -0.00024 0.00135 -0.00041
Cu5 0.00007 0.00022 -0.00058
Cu6 0.00046 -0.00023 -0.00079
Br1 -0.00065 -0.00148 -0.00262
Br2 -0.00042 0.00461 0.00248
Br3 0.00107 -0.00310 0.00286
Br4 -0.00022 -0.00108 0.00225
Br5 0.00062 -0.00090 -0.00221
Br6 -0.00003 -0.00578 -0.00211
Br7 0.00035 -0.00347 0.00421
Br8 0.00405 0.00485 -0.00247
Br9 -0.00016 -0.00123 -0.00227
Br10 -0.00006 0.00157 -0.00070
Br11 -0.00057 0.00042 0.00161
Br12 0.00072 -0.00073 -0.00210
Br13 0.00012 -0.00156 0.00130
Br14 0.00030 -0.00035 0.00587
Br15 0.00109 -0.00104 -0.00383
Br16 0.00072 0.00549 0.00092
Br17 0.00320 -0.00246 0.00422
Br18 0.00061 0.00134 -0.00050
Br19 -0.00039 0.00136 -0.00062
Br20 -0.00059 -0.00441 0.00335
Br21 -0.00077 -0.00056 0.00289
Br22 -0.00165 0.00060 -0.00216
Br23 0.00171 -0.01560 -0.06062
Br24 -0.00029 -0.00501 0.00448
Br25 -0.00061 0.00026 0.00214
Br26 0.00067 0.00091 -0.00194
Br27 -0.00078 0.00024 0.00252
Br28 0.00003 -0.00048 -0.00078
Br29 -0.00157 -0.00263 -0.00270
Br30 -0.00145 0.00280 0.00231
Br31 -0.00224 -0.00322 0.00285
Br32 0.00026 0.00159 -0.00060
Br33 0.00015 0.00006 -0.00089
Br34 -0.00033 -0.00239 0.00005
Br35 -0.00129 0.00128 0.00530
Br36 0.00189 0.00123 -0.00185
Br37 0.00049 0.00238 -0.00294
Br38 -0.00016 0.00074 0.00108
Br39 0.00030 0.00026 0.00109
Br40 -0.00039 -0.00085 -0.00087
Br41 -0.00012 -0.00099 0.00106
Br42 -0.00001 0.00121 0.00142
Pb1 -0.00007 0.00033 0.00311
Pb2 0.00003 0.00266 -0.00132
Pb3 0.00006 0.02224 0.04485
Pb4 0.00002 -0.00072 0.00048
Pb5 -0.00035 -0.00012 0.00148
Pb6 0.00001 -0.00161 -0.00042

Br23 moved by 0.00024 0.00369 -0.01454
B1 0.00155 -0.00298 0.00026
B2 -0.00027 0.00050 0.00091
B3 -0.00126 0.00223 0.00196
B4 -0.00009 -0.00100 0.00081
B5 -0.00257 0.00019 -0.00185
B6 0.00142 0.00101 -0.00033
Cu1 0.00046 -0.00043 0.00011
Cu2 0.00040 0.00010 0.00019
Cu3 -0.00012 -0.00070 0.00036
Cu4 -0.00035 0.00079 0.00021
Cu5 -0.00010 0.00009 0.00020
Cu6 0.00023 -0.00001 -0.00015
Br1 -0.00122 -0.00182 -0.00417
Br2 -0.00029 0.00381 0.00187
Br3 0.00085 -0.00284 0.00261
Br4 -0.00028 -0.00055 0.00060
Br5 0.00074 -0.00077 -0.00237
Br6 -0.00004 -0.00541 -0.00146
Br7 0.00076 0.00366 0.00168
Br8 0.00389 0.00487 -0.00197
Br9 -0.00013 -0.00046 -0.00013
Br10 0.00022 -0.00455 -0.00027
Br11 -0.00050 0.00029 0.00149
Br12 0.00077 -0.00083 -0.00231
Br13 0.00006 -0.00149 0.00124
Br14 0.00036 0.00146 -0.00574
Br15 0.00141 -0.00112 -0.00525
Br16 0.00074 0.00568 0.00072
Br17 0.00271 -0.00199 0.00346
Br18 0.00063 0.00143 -0.00053
Br19 -0.00031 0.00146 -0.00079
Br20 0.00049 0.00090 -0.00522
Br21 -0.00045 -0.00265 0.00106
Br22 -0.00243 0.00218 -0.00315
Br23 -0.00082 0.01681 0.05971
Br24 -0.00060 0.00346 -0.00426
Br25 -0.00058 0.00043 0.00191
Br26 0.00076 0.00116 -0.00232
Br27 -0.00066 0.00041 0.00225
Br28 -0.00002 0.00124 0.00040
Br29 -0.00180 -0.00273 -0.00348
Br30 -0.00137 0.00244 0.00214
Br31 -0.00170 -0.00249 0.00215
Br32 0.00026 0.00111 -0.00125
Br33 0.00022 -0.00008 -0.00106
Br34 -0.00085 -0.00439 -0.00102
Br35 -0.00160 0.00150 0.00655
Br36 0.00162 0.00115 -0.00155
Br37 0.00043 0.00235 -0.00105
Br38 -0.00016 0.00046 0.00174
Br39 0.00044 0.00028 0.00064
Br40 -0.00035 -0.00087 -0.00118
Br41 -0.00004 -0.00110 0.00085
Br42 0.00000 -0.00039 0.00267
Pb1 -0.00006 0.00235 -0.00150
Pb2 0.00014 -0.00285 0.00154
Pb3 -0.00020 -0.02110 -0.04561
Pb4 0.00001 -0.00120 0.00049
Pb5 -0.00027 -0.00111 -0.00365
Pb6 -0.00008 0.00211 0.00086

Br24 moved by 0.01500 -0.00002 0.00008
B1 0.00047 -0.00043 -0.00068
B2 -0.00071 0.00013 -0.00060
B3 -0.00184 0.00097 0.00029
B4 0.00036 -0.00075 -0.00004
B5 -0.00282 0.00070 -0.00085
B6 0.00122 0.00089 -0.00089
Cu1 0.00055 -0.00060 -0.00011
Cu2 0.00047 0.00004 0.00003
Cu3 -0.00011 -0.00049 0.00014
Cu4 -0.00030 0.00107 -0.00010
Cu5 -0.00002 0.00015 -0.00019
Cu6 0.00034 -0.00013 -0.00047
Br1 -0.00081 -0.00168 -0.00334
Br2 -0.00037 0.00420 0.00219
Br3 0.00096 -0.00297 0.00274
Br4 0.01047 -0.00087 0.00143
Br5 0.00068 -0.00083 -0.00230
Br6 -0.00004 -0.00562 -0.00180
Br7 0.00063 0.00013 0.00297
Br8 0.00397 0.00485 -0.00223
Br9 -0.00014 -0.00086 -0.00121
Br10 0.00020 -0.00153 -0.00048
Br11 -0.00053 0.00036 0.00155
Br12 0.00074 -0.00078 -0.00220
Br13 0.00010 -0.00152 0.00127
Br14 0.00358 0.00047 0.00003
Br15 0.00128 -0.00106 -0.00459
Br16 0.00081 0.00556 0.00085
Br17 0.00297 -0.00223 0.00384
Br18 0.00063 0.00142 -0.00048
Br19 -0.00035 0.00141 -0.00071
Br20 0.00000 -0.00171 -0.00102
Br21 -0.00050 -0.00158 0.00146
Br22 -0.00203 0.00139 -0.00264
Br23 0.00349 -0.00003 -0.00048
Br24 -0.02249 -0.00089 0.00109
Br25 -0.00059 0.00034 0.00202
Br26 0.00070 0.00103 -0.00213
Br27 -0.00072 0.00033 0.00238
Br28 0.00028 0.00110 -0.00051
Br29 -0.00169 -0.00268 -0.00309
Br30 -0.00141 0.00262 0.00223
Br31 -0.00197 -0.00284 0.00250
Br32 0.00022 0.00134 -0.00093
Br33 0.00018 -0.00001 -0.00098
Br34 -0.00055 -0.00343 -0.00050
Br35 -0.00144 0.00139 0.00591
Br36 0.00177 0.00120 -0.00165
Br37 -0.00002 0.00243 -0.00218
Br38 -0.00004 0.00020 0.00162
Br39 0.00038 0.00027 0.00086
Br40 -0.00037 -0.00086 -0.00103
Br41 -0.00008 -0.00104 0.00096
Br42 0.00004 0.00035 0.00208
Pb1 -0.00008 0.00144 0.00080
Pb2 0.00330 -0.00002 -0.00002
Pb3 0.00116 0.00142 -0.00024
Pb4 -0.00001 -0.00107 0.00032
Pb5 0.00008 -0.00104 -0.00110
Pb6 -0.00001 0.00035 0.00023

Br24 moved by -0.01500 0.00002 -0.00008
B1 0.00046 -0.00042 -0.00058
B2 -0.00074 0.00003 -0.00055
B3 -0.00107 0.00108 0.00030
B4 0.00037 -0.00073 -0.00010
B5 -0.00281 0.00064 -0.00092
B6 0.00123 0.00088 -0.00090
Cu1 0.00055 -0.00059 -0.00012
Cu2 0.00048 0.00004 0.00002
Cu3 -0.00011 -0.00050 0.00014
Cu4 -0.00030 0.00106 -0.00010
Cu5 -0.00002 0.00016 -0.00018
Cu6 0.00034 -0.00011 -0.00047
Br1 -0.00105 -0.00162 -0.00345
Br2 -0.00033 0.00420 0.00217
Br3 0.00096 -0.00297 0.00274
Br4 -0.01097 -0.00085 0.00135
Br5 0.00068 -0.00083 -0.00229
Br6 -0.00003 -0.00557 -0.00177
Br7 0.00049 0.00012 0.00292
Br8 0.00397 0.00486 -0.00222
Br9 -0.00014 -0.00082 -0.00118
Br10 -0.00004 -0.00141 -0.00046
Br11 -0.00053 0.00036 0.00156
Br12 0.00075 -0.00078 -0.00220
Br13 0.00010 -0.00152 0.00127
Br14 -0.00292 0.00054 0.00009
Br15 0.00123 -0.00111 -0.00453
Br16 0.00065 0.00561 0.00080
Br17 0.00295 -0.00222 0.00384
Br18 0.00060 0.00136 -0.00053
Br19 -0.00035 0.00140 -0.00071
Br20 -0.00006 -0.00173 -0.00105
Br21 -0.00070 -0.00162 0.00247
Br22 -0.00205 0.00141 -0.00269
Br23 -0.00266 0.00034 -0.00087
Br24 0.02157 -0.00065 0.00003
Br25 -0.00059 0.00035 0.00203
Br26 0.00070 0.00104 -0.00213
Br27 -0.00072 0.00032 0.00238
Br28 -0.00027 -0.00029 0.00014
Br29 -0.00168 -0.00268 -0.00309
Br30 -0.00141 0.00262 0.00223
Br31 -0.00196 -0.00287 0.00250
Br32 0.00030 0.00136 -0.00091
Br33 0.00018 -0.00001 -0.00098
Br34 -0.00063 -0.00337 -0.00048
Br35 -0.00145 0.00140 0.00594
Br36 0.00174 0.00117 -0.00176
Br37 0.00094 0.00230 -0.00180
Br38 -0.00028 0.00101 0.00123
Br39 0.00038 0.00027 0.00086
Br40 -0.00037 -0.00086 -0.00103
Br41 -0.00008 -0.00105 0.00096
Br42 -0.00005 0.00047 0.00203
Pb1 -0.00005 0.00122 0.00079
Pb2 -0.00312 -0.00011 -0.00043
Pb3 -0.00130 0.00056 0.00000
Pb4 0.00004 -0.00087 0.00063
Pb5 -0.00070 -0.00021 -0.00112
Pb6 -0.00006 0.00019 0.00018

Br24 moved by -0.00058 0.01499 -0.00008
B1 0.00147 0.00080 0.00249
B2 -0.00108 -0.00012 -0.00135
B3 -0.00037 0.00131 -0.00066
B4 0.00004 -0.00028 0.00089
B5 -0.00284 -0.00055 -0.00193
B6 0.00148 0.00049 -0.00064
Cu1 0.00057 -0.00061 -0.00017
Cu2 0.00053 -0.00011 -0.00004
Cu3 -0.00007 -0.00071 0.00016
Cu4 -0.00034 0.00102 0.00008
Cu5 -0.00011 0.00035 0.00004
Cu6 0.00028 0.00009 -0.00038
Br1 -0.00078 -0.00151 -0.00309
Br2 -0.00034 0.00427 0.00233
Br3 0.00075 -0.00275 0.00249
Br4 -0.00081 -0.00193 0.00033
Br5 0.00065 -0.00077 -0.00227
Br6 0.00004 -0.00479 -0.00125
Br7 0.00013 -0.00040 -0.00028
Br8 0.00414 0.00513 -0.00228
Br9 -0.00015 -0.00021 -0.00086
Br10 -0.00025 0.00470 0.00111
Br11 -0.00057 0.00038 0.00161
Br12 0.00074 -0.00074 -0.00219
Br13 0.00008 -0.00146 0.00127
Br14 0.00009 0.00352 0.00625
Br15 0.00149 -0.00122 -0.00473
Br16 0.00076 0.00522 0.00055
Br17 0.00315 -0.00237 0.00420
Br18 0.00064 0.00149 -0.00139
Br19 -0.00033 0.00137 -0.00076
Br20 0.00004 -0.00205 -0.00160
Br21 -0.00095 -0.00053 0.00384
Br22 -0.00277 0.00185 -0.00382
Br23 0.00030 -0.00042 -0.00528
Br24 0.00020 -0.04598 0.00358
Br25 -0.00058 0.00042 0.00194
Br26 0.00070 0.00109 -0.00215
Br27 -0.00066 0.00030 0.00224
Br28 0.00071 0.00471 -0.00278
Br29 -0.00171 -0.00269 -0.00347
Br30 -0.00145 0.00292 0.00231
Br31 -0.00188 -0.00277 0.00231
Br32 0.00026 0.00188 0.00004
Br33 0.00021 -0.00005 -0.00100
Br34 -0.00077 -0.00386 -0.00046
Br35 -0.00169 0.00157 0.00616
Br36 0.00104 0.00060 -0.00073
Br37 0.00009 0.00264 0.00125
Br38 -0.00018 0.00693 -0.00072
Br39 0.00043 0.00017 0.00078
Br40 -0.00034 -0.00095 -0.00112
Br41 -0.00011 -0.00109 0.00099
Br42 -0.00006 0.00343 0.00235
Pb1 0.00001 -0.00339 0.00092
Pb2 -0.00003 0.00893 0.00335
Pb3 0.00039 0.02581 -0.00565
Pb4 0.00017 -0.00453 0.00280
Pb5 -0.00035 -0.00202 -0.00335
Pb6 0.00005 -0.00253 -0.00223

Br24 moved by 0.00058 -0.01499 0.00008
B1 -0.00057 -0.00169 -0.00380
B2 -0.00036 0.00024 0.00017
B3 -0.00253 0.00074 0.00124
B4 0.00073 -0.00117 -0.00108
B5 -0.00278 0.00189 0.00013
B6 0.00097 0.00129 -0.00112
Cu1 0.00053 -0.00058 -0.00006
Cu2 0.00042 0.00019 0.00009
Cu3 -0.00015 -0.00028 0.00011
Cu4 -0.00025 0.00111 -0.00028
Cu5 0.00008 -0.00004 -0.00041
Cu6 0.00041 -0.00032 -0.00055
Br1 -0.00109 -0.00179 -0.00369
Br2 -0.00037 0.00415 0.00203
Br3 0.00117 -0.00319 0.00298
Br4 0.00031 0.00038 0.00262
Br5 0.00071 -0.00089 -0.00231
Br6 -0.00012 -0.00639 -0.00230
Br7 0.00099 0.00065 0.00624
Br8 0.00380 0.00458 -0.00215
Br9 -0.00013 -0.00147 -0.00154
Br10 0.00042 -0.00772 -0.00211
Br11 -0.00050 0.00034 0.00151
Br12 0.00076 -0.00082 -0.00221
Br13 0.00012 -0.00158 0.00126
Br14 0.00058 -0.00248 -0.00624
Br15 0.00101 -0.00094 -0.00433
Br16 0.00070 0.00593 0.00110
Br17 0.00275 -0.00207 0.00347
Br18 0.00060 0.00127 0.00034
Br19 -0.00038 0.00143 -0.00065
Br20 -0.00010 -0.00138 -0.00045
Br21 -0.00025 -0.00266 0.00014
Br22 -0.00130 0.00094 -0.00148
Br23 0.00054 0.00086 0.00385
Br24 -0.00109 0.04603 -0.00397
Br25 -0.00061 0.00026 0.00211
Br26 0.00071 0.00097 -0.00211
Br27 -0.00078 0.00036 0.00253
Br28 -0.00068 -0.00385 0.00233
Br29 -0.00166 -0.00267 -0.00273
Br30 -0.00136 0.00232 0.00214
Br31 -0.00207 -0.00295 0.00270
Br32 0.00026 0.00081 -0.00191
Br33 0.00017 0.00003 -0.00095
Br34 -0.00042 -0.00293 -0.00052
Br35 -0.00120 0.00122 0.00571
Br36 0.00247 0.00176 -0.00266
Br37 0.00082 0.00208 -0.00517
Br38 -0.00014 -0.00560 0.00350
Br39 0.00032 0.00037 0.00095
Br40 -0.00040 -0.00078 -0.00094
Br41 -0.00005 -0.00100 0.00093
Br42 0.00005 -0.00259 0.00174
Pb1 -0.00013 0.00606 0.00067
Pb2 0.00021 -0.00921 -0.00312
Pb3 -0.00057 -0.02592 0.00616
Pb4 -0.00013 0.00261 -0.00178
Pb5 -0.00028 0.00105 0.00122
Pb6 -0.00012 0.00302 0.00272

Br24 moved by -0.00024 -0.00369 0.01454
B1 -0.00041 -0.00027 -0.00264
B2 -0.00061 -0.00082 -0.00199
B3 -0.00042 -0.00046 -0.00140
B4 0.00146 0.00012 -0.00205
B5 -0.00283 0.00095 -0.00057
B6 0.00111 0.00134 -0.00071
Cu1 0.00064 -0.00067 -0.00039
Cu2 0.00059 -0.00007 -0.00020
Cu3 -0.00002 -0.00047 -0.00019
Cu4 -0.00018 0.00118 -0.00053
Cu5 0.00007 0.00034 -0.00066
Cu6 0.00041 0.00003 -0.00083
Br1 -0.00077 -0.00154 -0.00261
Br2 -0.00060 0.00505 0.00261
Br3 0.00107 -0.00316 0.00277
Br4 -0.00019 0.00436 0.00857
Br5 0.00060 -0.00084 -0.00219
Br6 -0.00001 -0.00568 -0.00197
Br7 0.00083 0.00023 0.00491
Br8 0.00391 0.00475 -0.00228
Br9 -0.00014 -0.00117 -0.00168
Br10 0.00031 -0.00486 -0.00239
Br11 -0.00059 0.00040 0.00166
Br12 0.00073 -0.00073 -0.00210
Br13 0.00010 -0.00151 0.00132
Br14 0.00032 0.00577 -0.00522
Br15 0.00099 -0.00093 -0.00278
Br16 0.00066 0.00498 0.00105
Br17 0.00286 -0.00217 0.00377
Br18 0.00061 0.00099 -0.00099
Br19 -0.00045 0.00134 -0.00056
Br20 -0.00002 -0.00186 -0.00083
Br21 -0.00177 -0.00016 0.00677
Br22 -0.00143 0.00079 -0.00181
Br23 0.00055 -0.00516 0.00345
Br24 0.00069 0.01426 -0.04371
Br25 -0.00064 0.00033 0.00222
Br26 0.00063 0.00100 -0.00188
Br27 -0.00075 0.00027 0.00256
Br28 -0.00047 -0.00311 -0.00099
Br29 -0.00170 -0.00275 -0.00306
Br30 -0.00139 0.00244 0.00203
Br31 -0.00263 -0.00369 0.00340
Br32 0.00027 0.00123 -0.00177
Br33 0.00018 -0.00001 -0.00090
Br34 -0.00048 -0.00199 0.00030
Br35 -0.00140 0.00133 0.00593
Br36 0.00131 0.00099 -0.00115
Br37 0.00049 0.00215 -0.00317
Br38 -0.00016 0.00046 0.00045
Br39 0.00034 0.00017 0.00112
Br40 -0.00040 -0.00092 -0.00080
Br41 -0.00013 -0.00106 0.00110
Br42 0.00003 -0.00007 0.00108
Pb1 -0.00006 0.00294 0.00152
Pb2 -0.00019 -0.00725 0.02059
Pb3 -0.00044 -0.00528 0.01088
Pb4 -0.00006 0.00094 0.00136
Pb5 -0.00033 -0.00214 0.00264
Pb6 -0.00004 -0.00032 0.00297

Br24 moved by 0.00024 0.00369 -0.01454
B1 0.00133 -0.00058 0.00139
B2 -0.00085 0.00097 0.00083
B3 -0.00247 0.00251 0.00203
B4 -0.00070 -0.00161 0.00187
B5 -0.00281 0.00039 -0.00118
B6 0.00133 0.00042 -0.00109
Cu1 0.00046 -0.00052 0.00016
Cu2 0.00036 0.00016 0.00025
Cu3 -0.00020 -0.00051 0.00047
Cu4 -0.00042 0.00095 0.00033
Cu5 -0.00010 -0.00004 0.00029
Cu6 0.00027 -0.00026 -0.00010
Br1 -0.00109 -0.00176 -0.00417
Br2 -0.00010 0.00335 0.00174
Br3 0.00085 -0.00278 0.00271
Br4 -0.00030 -0.00607 -0.00586
Br5 0.00076 -0.00083 -0.00239
Br6 -0.00006 -0.00551 -0.00159
Br7 0.00029 0.00001 0.00099
Br8 0.00404 0.00497 -0.00216
Br9 -0.00014 -0.00051 -0.00072
Br10 -0.00015 0.00187 0.00143
Br11 -0.00047 0.00032 0.00145
Br12 0.00076 -0.00083 -0.00230
Br13 0.00011 -0.00154 0.00120
Br14 0.00033 -0.00460 0.00539
Br15 0.00150 -0.00123 -0.00631
Br16 0.00080 0.00620 0.00060
Br17 0.00306 -0.00228 0.00391
Br18 0.00063 0.00178 -0.00003
Br19 -0.00025 0.00147 -0.00085
Br20 -0.00004 -0.00158 -0.00123
Br21 0.00054 -0.00299 -0.00264
Br22 -0.00265 0.00200 -0.00350
Br23 0.00029 0.00540 -0.00476
Br24 -0.00161 -0.01527 0.04459
Br25 -0.00054 0.00036 0.00183
Br26 0.00078 0.00107 -0.00237
Br27 -0.00068 0.00038 0.00220
Br28 0.00049 0.00393 0.00062
Br29 -0.00166 -0.00261 -0.00312
Br30 -0.00143 0.00280 0.00242
Br31 -0.00131 -0.00201 0.00159
Br32 0.00025 0.00146 -0.00008
Br33 0.00019 0.00000 -0.00105
Br34 -0.00070 -0.00479 -0.00126
Br35 -0.00149 0.00145 0.00591
Br36 0.00219 0.00138 -0.00224
Br37 0.00043 0.00258 -0.00083
Br38 -0.00016 0.00071 0.00240
Br39 0.00042 0.00038 0.00060
Br40 -0.00035 -0.00080 -0.00125
Br41 -0.00003 -0.00102 0.00081
Br42 -0.00004 0.00089 0.00302
Pb1 -0.00007 -0.00026 0.00007
Pb2 0.00037 0.00697 -0.02121
Pb3 0.00029 0.00675 -0.01097
Pb4 0.00009 -0.00286 -0.00041
Pb5 -0.00029 0.00092 -0.00483
Pb6 -0.00003 0.00084 -0.00254

Br25 moved by 0.01500 -0.00002 0.00008
B1 0.00077 -0.00062 -0.00064
B2 -0.00073 0.00000 -0.00052
B3 -0.00140 0.00110 0.00027
B4 0.00030 -0.00072 0.00011
B5 -0.00275 0.00150 -0.00074
B6 0.00120 0.00100 -0.00084
Cu1 0.00055 -0.00043 -0.00010
Cu2 0.00133 -0.00053 -0.00035
Cu3 0.00495 0.00149 -0.00104
Cu4 0.02385 -0.01732 -0.02403
Cu5 -0.00012 -0.00020 -0.00012
Cu6 0.00033 0.00013 -0.00055
Br1 -0.00093 -0.00164 -0.00342
Br2 -0.00037 0.00425 0.00217
Br3 0.00097 -0.00300 0.00273
Br4 -0.00025 -0.00082 0.00136
Br5 -0.00074 -0.00083 -0.00256
Br6 -0.00021 -0.00596 -0.00145
Br7 0.00051 0.00014 0.00292
Br8 0.00386 0.00468 -0.00212
Br9 -0.00015 -0.00085 -0.00129
Br10 0.00008 -0.00144 -0.00053
Br11 -0.00063 0.00054 0.00152
Br12 0.00061 -0.00078 -0.00212
Br13 0.00338 -0.00761 0.00183
Br14 0.00033 0.00060 0.00003
Br15 0.00130 -0.00109 -0.00467
Br16 0.00070 0.00554 0.00072
Br17 0.00299 -0.00220 0.00379
Br18 0.00062 0.00136 -0.00057
Br19 -0.00089 0.00293 0.00073
Br20 -0.00016 -0.00150 -0.00097
Br21 -0.00062 -0.00161 0.00201
Br22 -0.00238 0.00200 -0.00351
Br23 0.00042 0.00020 -0.00073
Br24 -0.00044 -0.00080 0.00013
Br25 -0.03982 0.02402 0.03294
Br26 0.00721 0.00530 -0.01131
Br27 0.00138 -0.00691 0.00470
Br28 0.00001 0.00037 -0.00024
Br29 -0.00169 -0.00270 -0.00313
Br30 -0.00139 0.00256 0.00220
Br31 -0.00194 -0.00280 0.00243
Br32 0.00026 0.00135 -0.00096
Br33 0.00020 -0.00013 -0.00096
Br34 -0.00060 -0.00342 -0.00050
Br35 -0.00138 0.00126 0.00576
Br36 0.00172 0.00114 -0.00168
Br37 0.00046 0.00233 -0.00203
Br38 -0.00016 0.00057 0.00135
Br39 0.00029 0.00036 0.00084
Br40 -0.00034 -0.00097 -0.00090
Br41 -0.00009 -0.00109 0.00096
Br42 0.00000 0.00042 0.00197
Pb1 -0.00007 0.00132 0.00101
Pb2 0.00008 -0.00013 0.00024
Pb3 -0.00007 0.00092 -0.00003
Pb4 0.00001 -0.00092 0.00059
Pb5 -0.00031 -0.00057 -0.00101
Pb6 -0.00003 0.00022 0.00029

Br25 moved by -0.01500 0.00002 -0.00008
B1 0.00015 -0.00024 -0.00062
B2 -0.00072 0.00015 -0.00063
B3 -0.00150 0.00094 0.00031
B4 0.00045 -0.00075 -0.00028
B5 -0.00288 -0.00016 -0.00103
B6 0.00125 0.00077 -0.00095
Cu1 0.00054 -0.00075 -0.00013
Cu2 -0.00037 0.00060 0.00039
Cu3 -0.00515 -0.00220 0.00113
Cu4 -0.02546 0.02043 0.02506
Cu5 0.00009 0.00051 -0.00026
Cu6 0.00035 -0.00036 -0.00039
Br1 -0.00094 -0.00166 -0.00338
Br2 -0.00034 0.00416 0.00219
Br3 0.00095 -0.00294 0.00274
Br4 -0.00025 -0.00082 0.00148
Br5 0.00210 -0.00085 -0.00202
Br6 0.00014 -0.00523 -0.00211
Br7 0.00060 0.00011 0.00298
Br8 0.00408 0.00504 -0.00232
Br9 -0.00014 -0.00083 -0.00112
Br10 0.00008 -0.00155 -0.00043
Br11 -0.00044 0.00017 0.00159
Br12 0.00089 -0.00079 -0.00228
Br13 -0.00325 0.00447 0.00073
Br14 0.00033 0.00052 0.00010
Br15 0.00120 -0.00107 -0.00442
Br16 0.00076 0.00563 0.00092
Br17 0.00292 -0.00225 0.00388
Br18 0.00062 0.00141 -0.00045
Br19 0.00017 -0.00005 -0.00207
Br20 0.00010 -0.00193 -0.00109
Br21 -0.00060 -0.00158 0.00196
Br22 -0.00172 0.00080 -0.00180
Br23 0.00042 0.00018 -0.00072
Br24 -0.00045 -0.00083 0.00022
Br25 0.03954 -0.02457 -0.03025
Br26 -0.00568 -0.00330 0.00726
Br27 -0.00276 0.00765 0.00006
Br28 0.00001 0.00041 -0.00013
Br29 -0.00168 -0.00266 -0.00305
Br30 -0.00143 0.00269 0.00225
Br31 -0.00200 -0.00291 0.00257
Br32 0.00026 0.00135 -0.00089
Br33 0.00017 0.00012 -0.00099
Br34 -0.00058 -0.00336 -0.00047
Br35 -0.00151 0.00152 0.00609
Br36 0.00179 0.00123 -0.00172
Br37 0.00046 0.00240 -0.00195
Br38 -0.00016 0.00064 0.00148
Br39 0.00046 0.00018 0.00089
Br40 -0.00039 -0.00075 -0.00116
Br41 -0.00007 -0.00100 0.00096
Br42 0.00000 0.00040 0.00213
Pb1 -0.00006 0.00136 0.00060
Pb2 0.00008 -0.00008 -0.00001
Pb3 -0.00008 0.00102 -0.00015
Pb4 0.00002 -0.00101 0.00037
Pb5 -0.00031 -0.00068 -0.00118
Pb6 -0.00004 0.00030 0.00014

Br25 moved by -0.00058 0.01499 -0.00008
B1 0.00142 -0.00091 -0.00035
B2 -0.00081 0.00063 -0.00026
B3 -0.00158 0.00063 0.00018
B4 0.00061 -0.00058 -0.00054
B5 -0.00250 0.00097 -0.00104
B6 0.00151 0.00045 -0.00069
Cu1 0.00067 -0.00139 -0.00010
Cu2 -0.00013 0.00036 0.00077
Cu3 0.00052 0.04031 -0.02613
Cu4 -0.02108 0.02189 0.01739
Cu5 0.00044 -0.00058 -0.00090
Cu6 0.00055 -0.00135 -0.00038
Br1 -0.00095 -0.00176 -0.00358
Br2 -0.00029 0.00391 0.00203
Br3 0.00082 -0.00275 0.00261
Br4 -0.00025 -0.00084 0.00146
Br5 0.00092 -0.00230 -0.00242
Br6 0.00012 -0.00518 -0.00106
Br7 0.00027 0.00010 0.00250
Br8 0.00381 0.00458 -0.00207
Br9 -0.00015 -0.00091 -0.00124
Br10 0.00009 -0.00158 -0.00057
Br11 -0.00043 0.00025 0.00164
Br12 0.00073 -0.00053 -0.00224
Br13 -0.00684 0.01493 0.00238
Br14 0.00033 0.00051 0.00000
Br15 0.00115 -0.00109 -0.00431
Br16 0.00074 0.00560 0.00093
Br17 0.00304 -0.00242 0.00386
Br18 0.00062 0.00143 -0.00048
Br19 0.00127 0.00344 0.00247
Br20 -0.00009 -0.00162 -0.00094
Br21 -0.00062 -0.00153 0.00209
Br22 -0.00163 0.00356 -0.00557
Br23 0.00042 0.00021 -0.00080
Br24 -0.00045 -0.00073 0.00018
Br25 0.02524 -0.09050 0.01548
Br26 0.00468 -0.00569 -0.00840
Br27 -0.00644 0.01736 0.00150
Br28 0.00000 0.00045 -0.00012
Br29 -0.00174 -0.00263 -0.00320
Br30 -0.00148 0.00280 0.00225
Br31 -0.00205 -0.00302 0.00270
Br32 0.00026 0.00131 -0.00103
Br33 0.00008 0.00075 -0.00111
Br34 -0.00052 -0.00314 -0.00043
Br35 -0.00158 0.00140 0.00617
Br36 0.00182 0.00128 -0.00173
Br37 0.00045 0.00241 -0.00191
Br38 -0.00016 0.00062 0.00146
Br39 0.00037 0.00048 0.00100
Br40 -0.00052 -0.00025 -0.00104
Br41 -0.00024 -0.00059 0.00102
Br42 0.00000 0.00042 0.00201
Pb1 -0.00007 0.00147 0.00077
Pb2 0.00008 -0.00009 0.00002
Pb3 -0.00008 0.00091 0.00014
Pb4 0.00002 -0.00105 0.00047
Pb5 -0.00030 -0.00071 -0.00126
Pb6 -0.00004 0.00032 0.00045

Br25 moved by 0.00058 -0.01499 0.00008
B1 -0.00050 0.00004 -0.00093
B2 -0.00065 -0.00049 -0.00091
B3 -0.00132 0.00142 0.00041
B4 0.00014 -0.00090 0.00037
B5 -0.00314 0.00037 -0.00073
B6 0.00094 0.00133 -0.00110
Cu1 0.00042 0.00021 -0.00012
Cu2 0.00108 -0.00028 -0.00070
Cu3 -0.00074 -0.04385 0.02867
Cu4 0.01961 -0.01930 -0.01672
Cu5 -0.00048 0.00093 0.00053
Cu6 0.00013 0.00113 -0.00055
Br1 -0.00092 -0.00154 -0.00321
Br2 -0.00041 0.00450 0.00233
Br3 0.00110 -0.00319 0.00286
Br4 -0.00025 -0.00079 0.00139
Br5 0.00043 0.00059 -0.00209
Br6 -0.00020 -0.00601 -0.00253
Br7 0.00085 0.00015 0.00341
Br8 0.00414 0.00514 -0.00237
Br9 -0.00014 -0.00077 -0.00117
Br10 0.00008 -0.00140 -0.00039
Br11 -0.00064 0.00047 0.00146
Br12 0.00077 -0.00103 -0.00217
Br13 0.00724 -0.01840 0.00010
Br14 0.00032 0.00062 0.00014
Br15 0.00135 -0.00107 -0.00477
Br16 0.00072 0.00557 0.00072
Br17 0.00287 -0.00203 0.00382
Br18 0.00062 0.00134 -0.00054
Br19 -0.00197 -0.00060 -0.00379
Br20 0.00003 -0.00181 -0.00111
Br21 -0.00059 -0.00166 0.00187
Br22 -0.00242 -0.00073 0.00019
Br23 0.00042 0.00017 -0.00064
Br24 -0.00044 -0.00090 0.00016
Br25 -0.02563 0.09320 -0.01447
Br26 -0.00323 0.00789 0.00401
Br27 0.00483 -0.01634 0.00326
Br28 0.00001 0.00032 -0.00025
Br29 -0.00163 -0.00273 -0.00298
Br30 -0.00134 0.00243 0.00221
Br31 -0.00189 -0.00269 0.00230
Br32 0.00026 0.00138 -0.00082
Br33 0.00030 -0.00078 -0.00083
Br34 -0.00067 -0.00365 -0.00054
Br35 -0.00131 0.00139 0.00569
Br36 0.00169 0.00109 -0.00166
Br37 0.00046 0.00232 -0.00207
Br38 -0.00016 0.00059 0.00136
Br39 0.00038 0.00003 0.00072
Br40 -0.00022 -0.00148 -0.00101
Br41 0.00008 -0.00151 0.00088
Br42 0.00000 0.00040 0.00210
Pb1 -0.00006 0.00121 0.00081
Pb2 0.00008 -0.00013 0.00022
Pb3 -0.00007 0.00102 -0.00035
Pb4 0.00001 -0.00087 0.00051
Pb5 -0.00031 -0.00053 -0.00095
Pb6 -0.00003 0.00020 -0.00001

Br25 moved by -0.00024 -0.00369 0.01454
B1 -0.00106 0.00059 -0.00094
B2 -0.00097 0.00023 -0.00106
B3 -0.00149 0.00102 0.00035
B4 0.00043 -0.00099 -0.00037
B5 -0.00324 -0.00095 -0.00078
B6 0.00112 0.00087 -0.00113
Cu1 0.00054 -0.00060 -0.00006
Cu2 0.00022 -0.00016 0.00079
Cu3 -0.00157 -0.04229 0.03752
Cu4 -0.01961 0.01528 0.02725
Cu5 -0.00064 0.00020 0.00103
Cu6 0.00028 0.00008 -0.00038
Br1 -0.00086 -0.00164 -0.00308
Br2 -0.00031 0.00416 0.00224
Br3 0.00102 -0.00301 0.00280
Br4 -0.00025 -0.00078 0.00159
Br5 0.00032 -0.00053 -0.00341
Br6 0.00060 -0.00403 -0.00090
Br7 0.00094 0.00012 0.00348
Br8 0.00420 0.00521 -0.00249
Br9 -0.00013 -0.00076 -0.00097
Br10 0.00008 -0.00156 -0.00025
Br11 -0.00054 0.00041 0.00153
Br12 0.00084 -0.00077 -0.00239
Br13 0.00327 -0.00549 -0.00303
Br14 0.00032 0.00049 0.00026
Br15 0.00119 -0.00102 -0.00433
Br16 0.00077 0.00575 0.00085
Br17 0.00303 -0.00241 0.00390
Br18 0.00062 0.00143 -0.00038
Br19 0.00091 0.00390 0.00052
Br20 0.00028 -0.00227 -0.00123
Br21 -0.00058 -0.00160 0.00190
Br22 -0.00248 -0.00172 0.00109
Br23 0.00042 0.00017 -0.00060
Br24 -0.00045 -0.00091 0.00034
Br25 0.02570 0.03866 -0.08460
Br26 -0.00992 -0.00343 0.02156
Br27 0.00175 -0.00235 -0.00148
Br28 0.00000 0.00040 -0.00007
Br29 -0.00164 -0.00266 -0.00295
Br30 -0.00140 0.00264 0.00228
Br31 -0.00198 -0.00284 0.00258
Br32 0.00026 0.00137 -0.00075
Br33 0.00020 -0.00025 -0.00088
Br34 -0.00061 -0.00344 -0.00048
Br35 -0.00154 0.00178 0.00632
Br36 0.00180 0.00123 -0.00170
Br37 0.00046 0.00242 -0.00191
Br38 -0.00017 0.00067 0.00157
Br39 0.00045 0.00017 0.00076
Br40 -0.00020 -0.00107 -0.00124
Br41 0.00003 -0.00115 0.00089
Br42 0.00000 0.00036 0.00229
Pb1 -0.00006 0.00132 0.00026
Pb2 0.00008 -0.00007 -0.00024
Pb3 -0.00007 0.00116 -0.00054
Pb4 0.00002 -0.00101 0.00020
Pb5 -0.00031 -0.00069 -0.00127
Pb6 -0.00003 0.00035 -0.00022

Br25 moved by 0.00024 0.00369 -0.01454
B1 0.00202 -0.00148 -0.00034
B2 -0.00047 -0.00009 -0.00007
B3 -0.00140 0.00102 0.00022
B4 0.00031 -0.00046 0.00022
B5 -0.00238 0.00233 -0.00101
B6 0.00133 0.00090 -0.00064
Cu1 0.00056 -0.00060 -0.00017
Cu2 0.00072 0.00024 -0.00073
Cu3 0.00122 0.03863 -0.03555
Cu4 0.01841 -0.01256 -0.02710
Cu5 0.00062 0.00013 -0.00142
Cu6 0.00041 -0.00032 -0.00056
Br1 -0.00102 -0.00167 -0.00373
Br2 -0.00040 0.00425 0.00212
Br3 0.00090 -0.00292 0.00266
Br4 -0.00025 -0.00086 0.00125
Br5 0.00104 -0.00119 -0.00117
Br6 -0.00069 -0.00721 -0.00270
Br7 0.00017 0.00013 0.00241
Br8 0.00374 0.00449 -0.00195
Br9 -0.00015 -0.00092 -0.00143
Br10 0.00008 -0.00142 -0.00073
Br11 -0.00054 0.00031 0.00159
Br12 0.00066 -0.00079 -0.00202
Br13 -0.00310 0.00257 0.00551
Br14 0.00033 0.00063 -0.00014
Br15 0.00132 -0.00115 -0.00477
Br16 0.00069 0.00541 0.00079
Br17 0.00287 -0.00203 0.00377
Br18 0.00062 0.00134 -0.00065
Br19 -0.00162 -0.00105 -0.00190
Br20 -0.00034 -0.00114 -0.00082
Br21 -0.00064 -0.00159 0.00207
Br22 -0.00155 0.00466 -0.00657
Br23 0.00041 0.00022 -0.00085
Br24 -0.00044 -0.00071 0.00000
Br25 -0.02588 -0.03586 0.08625
Br26 0.01103 0.00539 -0.02526
Br27 -0.00316 0.00286 0.00630
Br28 0.00001 0.00037 -0.00030
Br29 -0.00173 -0.00270 -0.00324
Br30 -0.00141 0.00260 0.00217
Br31 -0.00196 -0.00286 0.00241
Br32 0.00026 0.00132 -0.00111
Br33 0.00018 0.00024 -0.00107
Br34 -0.00058 -0.00334 -0.00049
Br35 -0.00135 0.00099 0.00553
Br36 0.00171 0.00113 -0.00170
Br37 0.00046 0.00231 -0.00207
Br38 -0.00016 0.00054 0.00125
Br39 0.00029 0.00037 0.00097
Br40 -0.00054 -0.00065 -0.00082
Br41 -0.00019 -0.00094 0.00103
Br42 0.00000 0.00045 0.00181
Pb1 -0.00007 0.00137 0.00133
Pb2 0.00008 -0.00015 0.00050
Pb3 -0.00007 0.00077 0.00034
Pb4 0.00001 -0.00091 0.00081
Pb5 -0.00031 -0.00054 -0.00094
Pb6 -0.00004 0.00016 0.00069

Br26 moved by 0.01500 -0.00002 0.00008
B1 0.00051 -0.00041 -0.00060
B2 -0.00049 -0.00070 0.00013
B3 -0.00146 0.00109 0.00041
B4 0.00058 -0.00011 -0.00013
B5 -0.00297 0.00043 -0.00076
B6 0.00118 0.00088 -0.00097
Cu1 0.00053 -0.00061 -0.00013
Cu2 0.00060 -0.00079 0.00004
Cu3 0.02328 -0.01789 -0.02145
Cu4 0.00487 0.00375 -0.00228
Cu5 0.00040 0.00020 -0.00059
Cu6 0.00031 0.00010 -0.00043
Br1 -0.00092 -0.00158 -0.00351
Br2 -0.00041 0.00447 0.00222
Br3 0.00099 -0.00300 0.00275
Br4 -0.00025 -0.00084 0.00133
Br5 0.00330 -0.00671 -0.00071
Br6 0.00001 -0.00548 -0.00177
Br7 0.00054 0.00011 0.00292
Br8 0.00406 0.00489 -0.00242
Br9 -0.00014 -0.00084 -0.00123
Br10 0.00008 -0.00146 -0.00053
Br11 -0.00051 0.00045 0.00160
Br12 0.00062 -0.00048 -0.00219
Br13 -0.00084 0.00037 0.00324
Br14 0.00033 0.00059 0.00000
Br15 0.00125 -0.00121 -0.00467
Br16 0.00062 0.00513 0.00080
Br17 0.00408 -0.00281 0.00543
Br18 0.00062 0.00137 -0.00054
Br19 0.00236 -0.00406 -0.00008
Br20 -0.00003 -0.00173 -0.00103
Br21 -0.00059 -0.00162 0.00192
Br22 -0.00208 0.00141 -0.00269
Br23 0.00042 0.00018 -0.00077
Br24 -0.00044 -0.00082 0.00009
Br25 0.00579 0.00451 -0.00760
Br26 -0.03914 0.02296 0.02560
Br27 -0.00200 0.00032 0.00205
Br28 0.00001 0.00036 -0.00024
Br29 -0.00167 -0.00267 -0.00304
Br30 -0.00141 0.00264 0.00223
Br31 -0.00205 -0.00303 0.00261
Br32 0.00026 0.00137 -0.00096
Br33 0.00016 -0.00011 -0.00092
Br34 -0.00061 -0.00345 -0.00051
Br35 -0.00140 0.00144 0.00585
Br36 0.00176 0.00118 -0.00173
Br37 0.00046 0.00235 -0.00204
Br38 -0.00016 0.00061 0.00138
Br39 0.00037 0.00007 0.00092
Br40 -0.00044 -0.00090 -0.00098
Br41 0.00007 -0.00121 0.00089
Br42 0.00000 0.00045 0.00201
Pb1 -0.00006 0.00130 0.00090
Pb2 0.00008 -0.00008 0.00029
Pb3 -0.00007 0.00096 0.00003
Pb4 0.00001 -0.00093 0.00051
Pb5 -0.00031 -0.00060 -0.00097
Pb6 -0.00003 0.00017 0.00033

Br26 moved by -0.01500 0.00002 -0.00008
B1 0.00041 -0.00044 -0.00067
B2 -0.00097 0.00084 -0.00129
B3 -0.00144 0.00095 0.00017
B4 0.00017 -0.00137 -0.00004
B5 -0.00267 0.00091 -0.00101
B6 0.00126 0.00089 -0.00082
Cu1 0.00057 -0.00057 -0.00010
Cu2 0.00035 0.00088 0.00001
Cu3 -0.02244 0.01597 0.02056
Cu4 -0.00552 -0.00190 0.00227
Cu5 -0.00043 0.00011 0.00023
Cu6 0.00037 -0.00034 -0.00051
Br1 -0.00095 -0.00172 -0.00328
Br2 -0.00029 0.00395 0.00213
Br3 0.00094 -0.00294 0.00272
Br4 -0.00025 -0.00079 0.00150
Br5 -0.00200 0.00493 -0.00387
Br6 -0.00009 -0.00571 -0.00179
Br7 0.00058 0.00014 0.00300
Br8 0.00388 0.00482 -0.00202
Br9 -0.00014 -0.00084 -0.00116
Br10 0.00008 -0.00152 -0.00043
Br11 -0.00055 0.00027 0.00151
Br12 0.00087 -0.00108 -0.00221
Br13 0.00107 -0.00347 -0.00078
Br14 0.00033 0.00055 0.00013
Br15 0.00125 -0.00094 -0.00443
Br16 0.00084 0.00603 0.00084
Br17 0.00183 -0.00166 0.00230
Br18 0.00062 0.00141 -0.00050
Br19 -0.00299 0.00693 -0.00137
Br20 -0.00002 -0.00171 -0.00103
Br21 -0.00062 -0.00158 0.00206
Br22 -0.00200 0.00138 -0.00262
Br23 0.00042 0.00021 -0.00067
Br24 -0.00045 -0.00081 0.00025
Br25 -0.00710 -0.00376 0.01144
Br26 0.03963 -0.01964 -0.02860
Br27 0.00057 0.00035 0.00269
Br28 0.00000 0.00042 -0.00013
Br29 -0.00171 -0.00269 -0.00315
Br30 -0.00140 0.00259 0.00222
Br31 -0.00189 -0.00268 0.00239
Br32 0.00026 0.00133 -0.00090
Br33 0.00021 0.00010 -0.00104
Br34 -0.00058 -0.00334 -0.00046
Br35 -0.00149 0.00135 0.00601
Br36 0.00174 0.00118 -0.00167
Br37 0.00046 0.00238 -0.00193
Br38 -0.00016 0.00060 0.00145
Br39 0.00038 0.00048 0.00080
Br40 -0.00031 -0.00083 -0.00107
Br41 -0.00023 -0.00088 0.00102
Br42 0.00000 0.00036 0.00209
Pb1 -0.00007 0.00138 0.00069
Pb2 0.00009 -0.00014 -0.00005
Pb3 -0.00008 0.00098 -0.00021
Pb4 0.00002 -0.00099 0.00045
Pb5 -0.00031 -0.00064 -0.00123
Pb6 -0.00004 0.00034 0.00010

Br26 moved by -0.00058 0.01499 -0.00008
B1 0.00060 -0.00026 -0.00007
B2 -0.00061 -0.00046 -0.00053
B3 -0.00168 0.00051 0.00028
B4 0.00053 -0.00077 -0.00044
B5 -0.00242 0.00147 -0.00125
B6 0.00147 0.00044 -0.00079
Cu1 0.00076 -0.00149 -0.00015
Cu2 0.00043 0.00032 -0.00070
Cu3 -0.01691 0.01733 0.01273
Cu4 0.00191 0.04484 -0.02866
Cu5 -0.00042 -0.00079 0.00057
Cu6 0.00063 -0.00137 -0.00063
Br1 -0.00119 -0.00156 -0.00411
Br2 -0.00033 0.00409 0.00223
Br3 0.00085 -0.00278 0.00262
Br4 -0.00025 -0.00087 0.00143
Br5 -0.00430 0.01337 -0.00244
Br6 -0.00013 -0.00591 -0.00179
Br7 0.00046 0.00007 0.00260
Br8 0.00370 0.00453 -0.00187
Br9 -0.00015 -0.00091 -0.00125
Br10 0.00009 -0.00156 -0.00061
Br11 -0.00056 0.00052 0.00164
Br12 0.00093 -0.00077 -0.00223
Br13 0.00226 0.00008 0.00436
Br14 0.00033 0.00047 -0.00006
Br15 0.00115 -0.00102 -0.00427
Br16 0.00072 0.00584 0.00094
Br17 0.00180 -0.00058 0.00216
Br18 0.00062 0.00144 -0.00047
Br19 -0.00766 0.01773 0.00088
Br20 0.00006 -0.00187 -0.00121
Br21 -0.00059 -0.00152 0.00203
Br22 -0.00212 0.00146 -0.00274
Br23 0.00042 0.00018 -0.00085
Br24 -0.00045 -0.00076 0.00015
Br25 0.00350 -0.00646 -0.00381
Br26 0.02272 -0.08565 0.01743
Br27 -0.00065 -0.00050 0.00205
Br28 0.00001 0.00044 -0.00012
Br29 -0.00172 -0.00263 -0.00314
Br30 -0.00148 0.00283 0.00226
Br31 -0.00205 -0.00305 0.00261
Br32 0.00026 0.00134 -0.00105
Br33 0.00015 0.00050 -0.00102
Br34 -0.00050 -0.00310 -0.00043
Br35 -0.00155 0.00126 0.00614
Br36 0.00187 0.00136 -0.00177
Br37 0.00046 0.00241 -0.00193
Br38 -0.00016 0.00064 0.00146
Br39 0.00024 0.00092 0.00099
Br40 -0.00025 -0.00061 -0.00106
Br41 -0.00034 -0.00040 0.00104
Br42 -0.00001 0.00049 0.00199
Pb1 -0.00007 0.00143 0.00083
Pb2 0.00008 -0.00002 0.00004
Pb3 -0.00008 0.00097 0.00022
Pb4 0.00002 -0.00107 0.00043
Pb5 -0.00031 -0.00070 -0.00119
Pb6 -0.00004 0.00021 0.00057

Br26 moved by 0.00058 -0.01499 0.00008
B1 0.00032 -0.00060 -0.00120
B2 -0.00083 0.00060 -0.00062
B3 -0.00121 0.00154 0.00030
B4 0.00021 -0.00071 0.00029
B5 -0.00321 -0.00013 -0.00051
B6 0.00098 0.00134 -0.00100
Cu1 0.00033 0.00031 -0.00008
Cu2 0.00052 -0.00024 0.00075
Cu3 0.01748 -0.01878 -0.01318
Cu4 -0.00240 -0.04017 0.02621
Cu5 0.00037 0.00115 -0.00095
Cu6 0.00005 0.00115 -0.00031
Br1 -0.00067 -0.00175 -0.00267
Br2 -0.00037 0.00433 0.00212
Br3 0.00108 -0.00316 0.00286
Br4 -0.00025 -0.00076 0.00141
Br5 0.00581 -0.01538 -0.00214
Br6 0.00006 -0.00528 -0.00177
Br7 0.00066 0.00018 0.00331
Br8 0.00425 0.00519 -0.00258
Br9 -0.00014 -0.00077 -0.00115
Br10 0.00008 -0.00142 -0.00035
Br11 -0.00051 0.00018 0.00147
Br12 0.00056 -0.00078 -0.00217
Br13 -0.00203 -0.00317 -0.00194
Br14 0.00032 0.00066 0.00019
Br15 0.00136 -0.00114 -0.00483
Br16 0.00073 0.00533 0.00071
Br17 0.00413 -0.00387 0.00554
Br18 0.00062 0.00133 -0.00056
Br19 0.00679 -0.01455 -0.00225
Br20 -0.00012 -0.00156 -0.00084
Br21 -0.00062 -0.00167 0.00194
Br22 -0.00196 0.00134 -0.00257
Br23 0.00041 0.00020 -0.00059
Br24 -0.00044 -0.00087 0.00019
Br25 -0.00475 0.00710 0.00800
Br26 -0.02219 0.08571 -0.01875
Br27 -0.00078 0.00115 0.00268
Br28 0.00001 0.00033 -0.00025
Br29 -0.00165 -0.00274 -0.00304
Br30 -0.00133 0.00240 0.00219
Br31 -0.00188 -0.00266 0.00239
Br32 0.00026 0.00135 -0.00080
Br33 0.00024 -0.00053 -0.00093
Br34 -0.00069 -0.00369 -0.00054
Br35 -0.00134 0.00152 0.00571
Br36 0.00163 0.00100 -0.00163
Br37 0.00046 0.00232 -0.00206
Br38 -0.00016 0.00057 0.00137
Br39 0.00052 -0.00039 0.00073
Br40 -0.00048 -0.00115 -0.00100
Br41 0.00018 -0.00171 0.00087
Br42 0.00000 0.00033 0.00211
Pb1 -0.00006 0.00125 0.00077
Pb2 0.00008 -0.00020 0.00020
Pb3 -0.00007 0.00097 -0.00040
Pb4 0.00001 -0.00085 0.00055
Pb5 -0.00031 -0.00053 -0.00099
Pb6 -0.00003 0.00031 -0.00013

Br26 moved by -0.00024 -0.00369 0.01454
B1 0.00008 -0.00031 -0.00126
B2 -0.00176 0.00153 -0.00087
B3 -0.00132 0.00106 0.00003
B4 0.00006 -0.00190 0.00000
B5 -0.00278 0.00031 -0.00121
B6 0.00117 0.00108 -0.00085
Cu1 0.00047 -0.00035 0.00000
Cu2 0.00031 -0.00038 0.00139
Cu3 -0.01626 0.01102 0.02461
Cu4 -0.00395 -0.03748 0.03566
Cu5 -0.00007 -0.00003 0.00050
Cu6 0.00027 0.00012 -0.00034
Br1 -0.00039 -0.00183 -0.00213
Br2 -0.00005 0.00361 0.00204
Br3 0.00098 -0.00299 0.00280
Br4 -0.00025 -0.00069 0.00165
Br5 0.00239 -0.00277 -0.00567
Br6 0.00001 -0.00536 -0.00177
Br7 0.00070 0.00016 0.00337
Br8 0.00396 0.00488 -0.00217
Br9 -0.00014 -0.00079 -0.00099
Br10 0.00008 -0.00157 -0.00019
Br11 -0.00049 0.00038 0.00133
Br12 0.00066 -0.00082 -0.00222
Br13 0.00132 0.00145 0.00274
Br14 0.00032 0.00057 0.00037
Br15 0.00125 -0.00087 -0.00441
Br16 0.00074 0.00613 0.00064
Br17 0.00569 -0.00563 0.00797
Br18 0.00062 0.00142 -0.00045
Br19 0.00347 -0.00288 -0.00516
Br20 -0.00002 -0.00175 -0.00091
Br21 -0.00065 -0.00158 0.00212
Br22 -0.00185 0.00122 -0.00248
Br23 0.00041 0.00023 -0.00049
Br24 -0.00045 -0.00085 0.00042
Br25 -0.01073 -0.00428 0.02508
Br26 0.02228 0.03864 -0.08443
Br27 -0.00098 0.00041 0.00139
Br28 0.00000 0.00043 -0.00005
Br29 -0.00171 -0.00270 -0.00317
Br30 -0.00135 0.00247 0.00220
Br31 -0.00180 -0.00248 0.00229
Br32 0.00026 0.00132 -0.00071
Br33 0.00020 -0.00002 -0.00103
Br34 -0.00061 -0.00341 -0.00044
Br35 -0.00152 0.00146 0.00620
Br36 0.00169 0.00112 -0.00161
Br37 0.00046 0.00241 -0.00186
Br38 -0.00016 0.00060 0.00154
Br39 0.00038 0.00025 0.00063
Br40 -0.00043 -0.00082 -0.00109
Br41 -0.00012 -0.00112 0.00099
Br42 0.00000 0.00022 0.00230
Pb1 -0.00006 0.00143 0.00032
Pb2 0.00009 -0.00025 -0.00037
Pb3 -0.00007 0.00103 -0.00066
Pb4 0.00001 -0.00095 0.00032
Pb5 -0.00031 -0.00066 -0.00139
Pb6 -0.00003 0.00056 -0.00051

Br26 moved by 0.00024 0.00369 -0.01454
B1 0.00082 -0.00054 -0.00002
B2 0.00030 -0.00137 -0.00029
B3 -0.00158 0.00098 0.00055
B4 0.00069 0.00039 -0.00018
B5 -0.00285 0.00102 -0.00057
B6 0.00127 0.00069 -0.00094
Cu1 0.00062 -0.00084 -0.00023
Cu2 0.00064 0.00045 -0.00133
Cu3 0.01658 -0.01251 -0.02463
Cu4 0.00356 0.04225 -0.03749
Cu5 0.00003 0.00035 -0.00087
Cu6 0.00042 -0.00036 -0.00060
Br1 -0.00146 -0.00147 -0.00463
Br2 -0.00065 0.00479 0.00231
Br3 0.00095 -0.00295 0.00267
Br4 -0.00025 -0.00094 0.00120
Br5 -0.00107 0.00123 0.00105
Br6 -0.00008 -0.00582 -0.00179
Br7 0.00042 0.00008 0.00255
Br8 0.00398 0.00484 -0.00227
Br9 -0.00015 -0.00089 -0.00140
Br10 0.00009 -0.00142 -0.00077
Br11 -0.00057 0.00033 0.00177
Br12 0.00082 -0.00074 -0.00218
Br13 -0.00110 -0.00456 -0.00025
Br14 0.00034 0.00055 -0.00024
Br15 0.00125 -0.00129 -0.00467
Br16 0.00072 0.00506 0.00100
Br17 0.00033 0.00107 -0.00011
Br18 0.00062 0.00136 -0.00057
Br19 -0.00416 0.00556 0.00379
Br20 -0.00003 -0.00169 -0.00115
Br21 -0.00056 -0.00161 0.00185
Br22 -0.00222 0.00157 -0.00282
Br23 0.00042 0.00016 -0.00095
Br24 -0.00044 -0.00078 -0.00007
Br25 0.00984 0.00510 -0.02159
Br26 -0.02203 -0.03873 0.08246
Br27 -0.00045 0.00030 0.00336
Br28 0.00001 0.00034 -0.00032
Br29 -0.00166 -0.00266 -0.00302
Br30 -0.00146 0.00277 0.00225
Br31 -0.00214 -0.00322 0.00271
Br32 0.00027 0.00138 -0.00114
Br33 0.00018 0.00001 -0.00092
Br34 -0.00058 -0.00337 -0.00052
Br35 -0.00137 0.00132 0.00567
Br36 0.00182 0.00125 -0.00179
Br37 0.00046 0.00232 -0.00212
Br38 -0.00016 0.00062 0.00130
Br39 0.00037 0.00029 0.00109
Br40 -0.00032 -0.00092 -0.00096
Br41 -0.00004 -0.00097 0.00092
Br42 -0.00001 0.00060 0.00181
Pb1 -0.00006 0.00126 0.00127
Pb2 0.00008 0.00003 0.00059
Pb3 -0.00008 0.00091 0.00048
Pb4 0.00002 -0.00097 0.00063
Pb5 -0.00031 -0.00058 -0.00080
Pb6 -0.00004 -0.00004 0.00093

Br27 moved by 0.01500 -0.00002 0.00008
B1 0.00060 -0.00040 0.00004
B2 -0.00071 0.00008 -0.00054
B3 -0.00137 0.00104 0.00020
B4 0.00033 -0.00083 -0.00011
B5 -0.00275 0.00077 -0.00092
B6 0.00124 0.00093 -0.00082
Cu1 0.00056 -0.00052 -0.00014
Cu2 0.00046 0.00011 0.00009
Cu3 0.00048 -0.00107 -0.00028
Cu4 0.00476 0.00478 -0.00277
Cu5 0.02473 -0.01812 -0.02377
Cu6 0.00027 -0.00032 -0.00037
Br1 -0.00095 -0.00165 -0.00344
Br2 -0.00034 0.00418 0.00217
Br3 0.00095 -0.00295 0.00272
Br4 -0.00025 -0.00082 0.00141
Br5 0.00057 -0.00079 -0.00218
Br6 -0.00004 -0.00560 -0.00180
Br7 0.00054 0.00006 0.00286
Br8 0.00393 0.00480 -0.00218
Br9 -0.00014 -0.00087 -0.00123
Br10 0.00008 -0.00151 -0.00052
Br11 -0.00055 0.00035 0.00155
Br12 0.00076 -0.00083 -0.00222
Br13 -0.00003 -0.00130 0.00117
Br14 0.00033 0.00057 0.00002
Br15 0.00126 -0.00107 -0.00457
Br16 0.00073 0.00561 0.00084
Br17 0.00292 -0.00220 0.00382
Br18 0.00062 0.00138 -0.00054
Br19 0.00717 0.00527 -0.00898
Br20 0.00003 -0.00165 -0.00137
Br21 -0.00065 -0.00160 0.00209
Br22 -0.00032 0.00210 -0.00173
Br23 0.00042 0.00020 -0.00078
Br24 -0.00045 -0.00076 0.00015
Br25 0.00144 -0.00525 0.00318
Br26 -0.00058 0.00104 -0.00241
Br27 -0.04383 0.02225 0.03057
Br28 0.00001 0.00040 -0.00018
Br29 -0.00170 -0.00269 -0.00315
Br30 -0.00140 0.00257 0.00221
Br31 -0.00192 -0.00275 0.00251
Br32 0.00026 0.00133 -0.00096
Br33 0.00019 -0.00019 -0.00083
Br34 -0.00059 -0.00337 -0.00047
Br35 -0.00146 0.00138 0.00596
Br36 0.00170 0.00109 -0.00171
Br37 0.00046 0.00237 -0.00197
Br38 -0.00016 0.00059 0.00141
Br39 0.00374 -0.00711 0.00329
Br40 -0.00092 0.00089 0.00102
Br41 0.00002 -0.00118 0.00092
Br42 0.00000 0.00039 0.00202
Pb1 -0.00007 0.00140 0.00085
Pb2 0.00009 -0.00014 0.00015
Pb3 -0.00007 0.00092 0.00004
Pb4 0.00001 -0.00096 0.00053
Pb5 -0.00031 -0.00063 -0.00114
Pb6 -0.00004 0.00028 0.00030

Br27 moved by -0.01500 0.00002 -0.00008
B1 0.00032 -0.00044 -0.00131
B2 -0.00074 0.00006 -0.00061
B3 -0.00153 0.00099 0.00038
B4 0.00042 -0.00064 -0.00006
B5 -0.00288 0.00057 -0.00086
B6 0.00121 0.00085 -0.00097
Cu1 0.00053 -0.00068 -0.00009
Cu2 0.00049 -0.00003 -0.00004
Cu3 -0.00071 0.00008 0.00055
Cu4 -0.00527 -0.00237 0.00236
Cu5 -0.02600 0.01949 0.02472
Cu6 0.00042 0.00008 -0.00057
Br1 -0.00092 -0.00165 -0.00335
Br2 -0.00036 0.00422 0.00218
Br3 0.00098 -0.00298 0.00275
Br4 -0.00025 -0.00082 0.00143
Br5 0.00079 -0.00087 -0.00240
Br6 -0.00003 -0.00558 -0.00176
Br7 0.00058 0.00018 0.00306
Br8 0.00401 0.00492 -0.00226
Br9 -0.00014 -0.00081 -0.00116
Br10 0.00008 -0.00147 -0.00044
Br11 -0.00051 0.00037 0.00155
Br12 0.00073 -0.00073 -0.00218
Br13 0.00023 -0.00174 0.00135
Br14 0.00033 0.00055 0.00011
Br15 0.00124 -0.00109 -0.00452
Br16 0.00072 0.00555 0.00080
Br17 0.00299 -0.00224 0.00385
Br18 0.00062 0.00139 -0.00050
Br19 -0.00775 -0.00254 0.00782
Br20 -0.00008 -0.00179 -0.00069
Br21 -0.00056 -0.00160 0.00188
Br22 -0.00373 0.00065 -0.00366
Br23 0.00041 0.00018 -0.00066
Br24 -0.00044 -0.00087 0.00019
Br25 -0.00270 0.00590 0.00090
Br26 0.00199 0.00100 -0.00182
Br27 0.04344 -0.02295 -0.02719
Br28 0.00001 0.00037 -0.00019
Br29 -0.00167 -0.00267 -0.00303
Br30 -0.00141 0.00267 0.00225
Br31 -0.00202 -0.00296 0.00249
Br32 0.00026 0.00136 -0.00090
Br33 0.00018 0.00017 -0.00111
Br34 -0.00059 -0.00341 -0.00050
Br35 -0.00143 0.00140 0.00590
Br36 0.00181 0.00128 -0.00169
Br37 0.00046 0.00236 -0.00200
Br38 -0.00016 0.00062 0.00142
Br39 -0.00292 0.00781 -0.00160
Br40 0.00017 -0.00256 -0.00300
Br41 -0.00018 -0.00090 0.00099
Br42 0.00000 0.00042 0.00209
Pb1 -0.00006 0.00129 0.00074
Pb2 0.00008 -0.00008 0.00009
Pb3 -0.00007 0.00102 -0.00024
Pb4 0.00001 -0.00097 0.00044
Pb5 -0.00031 -0.00061 -0.00106
Pb6 -0.00004 0.00024 0.00015

Br27 moved by -0.00058 0.01499 -0.00008
B1 0.00007 0.00076 -0.00036
B2 -0.00034 -0.00046 -0.00011
B3 -0.00172 0.00070 0.00056
B4 0.00067 -0.00008 -0.00018
B5 -0.00284 0.00031 -0.00107
B6 0.00134 0.00038 -0.00108
Cu1 0.00074 -0.00173 -0.00007
Cu2 0.00074 -0.00098 -0.00014
Cu3 -0.00115 -0.00038 0.00105
Cu4 0.00299 0.04282 -0.02859
Cu5 -0.01944 0.01959 0.01481
Cu6 0.00083 -0.00104 -0.00127
Br1 -0.00107 -0.00159 -0.00377
Br2 -0.00043 0.00434 0.00215
Br3 0.00094 -0.00288 0.00270
Br4 -0.00025 -0.00088 0.00136
Br5 0.00079 -0.00054 -0.00235
Br6 0.00003 -0.00534 -0.00178
Br7 0.00061 -0.00004 0.00302
Br8 0.00398 0.00491 -0.00222
Br9 -0.00014 -0.00084 -0.00116
Br10 0.00008 -0.00152 -0.00051
Br11 -0.00062 0.00075 0.00163
Br12 0.00066 -0.00027 -0.00220
Br13 0.00037 -0.00161 0.00125
Br14 0.00033 0.00051 -0.00002
Br15 0.00120 -0.00116 -0.00448
Br16 0.00066 0.00525 0.00089
Br17 0.00271 -0.00174 0.00367
Br18 0.00062 0.00140 -0.00044
Br19 0.00330 -0.00530 -0.00674
Br20 0.00044 -0.00189 -0.00192
Br21 -0.00053 -0.00157 0.00181
Br22 -0.00163 0.00114 -0.00089
Br23 0.00043 0.00014 -0.00081
Br24 -0.00044 -0.00084 0.00010
Br25 -0.00787 0.01694 0.00339
Br26 0.00074 0.00020 -0.00225
Br27 0.02367 -0.08975 0.01723
Br28 0.00001 0.00036 -0.00018
Br29 -0.00164 -0.00258 -0.00289
Br30 -0.00152 0.00296 0.00226
Br31 -0.00213 -0.00317 0.00251
Br32 0.00026 0.00139 -0.00097
Br33 -0.00008 0.00087 -0.00105
Br34 -0.00054 -0.00325 -0.00049
Br35 -0.00150 0.00145 0.00611
Br36 0.00188 0.00134 -0.00173
Br37 0.00046 0.00240 -0.00199
Br38 -0.00016 0.00067 0.00147
Br39 -0.00571 0.01753 -0.00046
Br40 0.00090 0.00121 0.00250
Br41 -0.00030 -0.00024 0.00100
Br42 -0.00001 0.00050 0.00208
Pb1 -0.00006 0.00132 0.00069
Pb2 0.00008 -0.00001 0.00021
Pb3 -0.00008 0.00107 0.00006
Pb4 0.00002 -0.00100 0.00033
Pb5 -0.00031 -0.00068 -0.00104
Pb6 -0.00004 0.00017 0.00039

Br27 moved by 0.00058 -0.01499 0.00008
B1 0.00083 -0.00161 -0.00092
B2 -0.00111 0.00059 -0.00105
B3 -0.00118 0.00134 0.00002
B4 0.00009 -0.00139 0.00000
B5 -0.00279 0.00102 -0.00071
B6 0.00111 0.00138 -0.00071
Cu1 0.00036 0.00053 -0.00015
Cu2 0.00021 0.00105 0.00020
Cu3 0.00096 -0.00067 -0.00078
Cu4 -0.00378 -0.04322 0.03072
Cu5 0.01861 -0.01889 -0.01446
Cu6 -0.00014 0.00080 0.00034
Br1 -0.00080 -0.00171 -0.00303
Br2 -0.00028 0.00407 0.00220
Br3 0.00099 -0.00305 0.00276
Br4 -0.00025 -0.00076 0.00148
Br5 0.00058 -0.00111 -0.00223
Br6 -0.00010 -0.00584 -0.00177
Br7 0.00050 0.00029 0.00290
Br8 0.00396 0.00481 -0.00222
Br9 -0.00014 -0.00084 -0.00124
Br10 0.00008 -0.00146 -0.00045
Br11 -0.00046 -0.00003 0.00147
Br12 0.00083 -0.00128 -0.00220
Br13 -0.00019 -0.00141 0.00126
Br14 0.00032 0.00061 0.00015
Br15 0.00130 -0.00100 -0.00461
Br16 0.00080 0.00591 0.00074
Br17 0.00320 -0.00270 0.00400
Br18 0.00062 0.00137 -0.00059
Br19 -0.00395 0.00816 0.00522
Br20 -0.00049 -0.00155 -0.00015
Br21 -0.00068 -0.00163 0.00216
Br22 -0.00243 0.00167 -0.00442
Br23 0.00041 0.00024 -0.00063
Br24 -0.00045 -0.00079 0.00024
Br25 0.00685 -0.01666 0.00064
Br26 0.00067 0.00186 -0.00197
Br27 -0.02414 0.09244 -0.01549
Br28 0.00001 0.00041 -0.00019
Br29 -0.00173 -0.00278 -0.00329
Br30 -0.00129 0.00228 0.00219
Br31 -0.00181 -0.00254 0.00249
Br32 0.00026 0.00131 -0.00089
Br33 0.00045 -0.00086 -0.00089
Br34 -0.00064 -0.00353 -0.00047
Br35 -0.00139 0.00133 0.00576
Br36 0.00162 0.00102 -0.00166
Br37 0.00046 0.00233 -0.00198
Br38 -0.00016 0.00055 0.00137
Br39 0.00626 -0.01658 0.00215
Br40 -0.00167 -0.00287 -0.00444
Br41 0.00014 -0.00185 0.00090
Br42 0.00000 0.00032 0.00203
Pb1 -0.00007 0.00136 0.00091
Pb2 0.00009 -0.00021 0.00002
Pb3 -0.00007 0.00087 -0.00024
Pb4 0.00001 -0.00092 0.00063
Pb5 -0.00031 -0.00056 -0.00115
Pb6 -0.00003 0.00035 0.00004

Br27 moved by -0.00024 -0.00369 0.01454
B1 -0.00008 0.00075 -0.00134
B2 -0.00096 0.00034 -0.00093
B3 -0.00141 0.00115 0.00025
B4 0.00049 -0.00081 -0.00039
B5 -0.00291 0.00052 -0.00087
B6 0.00121 0.00080 -0.00099
Cu1 0.00047 -0.00028 -0.00004
Cu2 0.00040 0.00035 0.00011
Cu3 -0.00008 -0.00056 0.00052
Cu4 -0.00508 -0.04167 0.03885
Cu5 -0.01719 0.01214 0.02551
Cu6 -0.00013 -0.00008 0.00098
Br1 -0.00086 -0.00167 -0.00315
Br2 -0.00031 0.00414 0.00221
Br3 0.00096 -0.00296 0.00276
Br4 -0.00025 -0.00079 0.00155
Br5 0.00071 -0.00091 -0.00242
Br6 -0.00005 -0.00565 -0.00170
Br7 0.00086 -0.00004 0.00377
Br8 0.00405 0.00497 -0.00229
Br9 -0.00014 -0.00076 -0.00109
Br10 0.00008 -0.00145 -0.00032
Br11 -0.00049 0.00024 0.00150
Br12 0.00076 -0.00093 -0.00218
Br13 0.00004 -0.00159 0.00130
Br14 0.00032 0.00051 0.00026
Br15 0.00119 -0.00105 -0.00435
Br16 0.00072 0.00570 0.00076
Br17 0.00311 -0.00247 0.00399
Br18 0.00062 0.00142 -0.00044
Br19 -0.00966 -0.00314 0.02186
Br20 -0.00041 -0.00216 -0.00005
Br21 -0.00059 -0.00161 0.00195
Br22 -0.00043 0.00173 0.00088
Br23 0.00042 0.00017 -0.00057
Br24 -0.00044 -0.00095 0.00033
Br25 0.00343 -0.00438 -0.00242
Br26 0.00042 0.00089 -0.00315
Br27 0.02344 0.03989 -0.08219
Br28 0.00001 0.00037 -0.00012
Br29 -0.00167 -0.00265 -0.00303
Br30 -0.00141 0.00266 0.00224
Br31 -0.00203 -0.00291 0.00259
Br32 0.00026 0.00137 -0.00081
Br33 0.00038 -0.00025 -0.00123
Br34 -0.00062 -0.00349 -0.00050
Br35 -0.00142 0.00140 0.00587
Br36 0.00177 0.00125 -0.00167
Br37 0.00046 0.00236 -0.00197
Br38 -0.00016 0.00062 0.00148
Br39 0.00232 -0.00281 -0.00330
Br40 0.00037 0.00212 0.00001
Br41 -0.00003 -0.00131 0.00096
Br42 0.00000 0.00040 0.00218
Pb1 -0.00006 0.00121 0.00059
Pb2 0.00008 -0.00003 -0.00019
Pb3 -0.00007 0.00115 -0.00060
Pb4 0.00002 -0.00099 0.00032
Pb5 -0.00031 -0.00058 -0.00117
Pb6 -0.00003 0.00029 -0.00011

Br27 moved by 0.00024 0.00369 -0.01454
B1 0.00102 -0.00163 0.00009
B2 -0.00048 -0.00021 -0.00023
B3 -0.00149 0.00089 0.00035
B4 0.00026 -0.00065 0.00023
B5 -0.00272 0.00083 -0.00089
B6 0.00124 0.00097 -0.00081
Cu1 0.00063 -0.00092 -0.00019
Cu2 0.00056 -0.00027 -0.00006
Cu3 -0.00014 -0.00043 -0.00024
Cu4 0.00421 0.04105 -0.03735
Cu5 0.01663 -0.01132 -0.02568
Cu6 0.00083 -0.00016 -0.00194
Br1 -0.00101 -0.00163 -0.00364
Br2 -0.00039 0.00428 0.00215
Br3 0.00097 -0.00297 0.00272
Br4 -0.00025 -0.00085 0.00130
Br5 0.00065 -0.00075 -0.00216
Br6 -0.00003 -0.00554 -0.00187
Br7 0.00026 0.00029 0.00211
Br8 0.00390 0.00474 -0.00216
Br9 -0.00015 -0.00092 -0.00132
Br10 0.00009 -0.00153 -0.00065
Br11 -0.00058 0.00048 0.00161
Br12 0.00074 -0.00062 -0.00223
Br13 0.00015 -0.00145 0.00122
Br14 0.00033 0.00062 -0.00014
Br15 0.00131 -0.00111 -0.00474
Br16 0.00073 0.00545 0.00087
Br17 0.00280 -0.00198 0.00369
Br18 0.00062 0.00136 -0.00058
Br19 0.00872 0.00582 -0.02277
Br20 0.00037 -0.00126 -0.00208
Br21 -0.00063 -0.00159 0.00201
Br22 -0.00369 0.00104 -0.00630
Br23 0.00042 0.00021 -0.00089
Br24 -0.00045 -0.00067 0.00001
Br25 -0.00462 0.00517 0.00641
Br26 0.00099 0.00114 -0.00109
Br27 -0.02382 -0.03685 0.08470
Br28 0.00001 0.00040 -0.00025
Br29 -0.00170 -0.00271 -0.00315
Br30 -0.00140 0.00258 0.00222
Br31 -0.00191 -0.00280 0.00241
Br32 0.00026 0.00133 -0.00104
Br33 -0.00001 0.00024 -0.00072
Br34 -0.00056 -0.00329 -0.00047
Br35 -0.00147 0.00138 0.00598
Br36 0.00174 0.00111 -0.00173
Br37 0.00046 0.00236 -0.00202
Br38 -0.00016 0.00059 0.00134
Br39 -0.00153 0.00323 0.00508
Br40 -0.00113 -0.00379 -0.00203
Br41 -0.00013 -0.00078 0.00095
Br42 0.00000 0.00042 0.00192
Pb1 -0.00007 0.00146 0.00101
Pb2 0.00008 -0.00017 0.00045
Pb3 -0.00008 0.00078 0.00043
Pb4 0.00001 -0.00093 0.00065
Pb5 -0.00031 -0.00066 -0.00101
Pb6 -0.00004 0.00022 0.00055

Br28 moved by 0.01500 -0.00002 0.00008
B1 0.00046 -0.00042 -0.00063
B2 -0.00073 0.00010 -0.00054
B3 -0.00147 0.00099 0.00029
B4 0.00003 -0.00080 -0.00009
B5 -0.00282 0.00066 -0.00086
B6 0.00123 0.00086 -0.00097
Cu1 0.00055 -0.00059 -0.00012
Cu2 0.00047 0.00005 0.00003
Cu3 -0.00011 -0.00049 0.00014
Cu4 -0.00030 0.00106 -0.00009
Cu5 -0.00001 0.00015 -0.00019
Cu6 0.00034 -0.00012 -0.00047
Br1 -0.00095 -0.00165 -0.00341
Br2 -0.00034 0.00418 0.00216
Br3 0.00098 -0.00298 0.00277
Br4 -0.00073 -0.00077 0.00122
Br5 0.00068 -0.00084 -0.00230
Br6 -0.00005 -0.00560 -0.00179
Br7 0.00056 0.00012 0.00296
Br8 0.00398 0.00486 -0.00222
Br9 -0.00018 -0.00085 -0.00122
Br10 0.00013 -0.00157 -0.00046
Br11 -0.00053 0.00036 0.00155
Br12 0.00074 -0.00078 -0.00220
Br13 0.00010 -0.00153 0.00127
Br14 0.00044 0.00013 0.00026
Br15 0.00131 -0.00110 -0.00508
Br16 0.00077 0.00558 0.00083
Br17 0.00296 -0.00222 0.00384
Br18 0.00365 0.00134 -0.00049
Br19 -0.00035 0.00141 -0.00071
Br20 -0.00003 -0.00172 -0.00103
Br21 -0.00058 -0.00156 0.00195
Br22 -0.00204 0.00139 -0.00265
Br23 0.00043 0.00022 -0.00070
Br24 -0.00017 -0.00015 -0.00015
Br25 -0.00059 0.00034 0.00203
Br26 0.00071 0.00103 -0.00213
Br27 -0.00072 0.00033 0.00238
Br28 -0.02182 0.00038 0.00057
Br29 -0.00162 -0.00265 -0.00304
Br30 -0.00139 0.00264 0.00224
Br31 -0.00195 -0.00283 0.00254
Br32 0.00026 0.00133 -0.00094
Br33 0.00018 -0.00001 -0.00098
Br34 -0.00053 -0.00337 -0.00050
Br35 -0.00132 0.00150 0.00589
Br36 0.00176 0.00120 -0.00170
Br37 0.01113 0.00218 -0.00184
Br38 0.00320 0.00062 0.00139
Br39 0.00038 0.00028 0.00086
Br40 -0.00038 -0.00086 -0.00103
Br41 -0.00008 -0.00104 0.00096
Br42 0.00012 0.00029 0.00202
Pb1 -0.00004 0.00143 0.00086
Pb2 0.00044 -0.00048 0.00016
Pb3 -0.00010 0.00089 -0.00025
Pb4 0.00124 -0.00072 0.00044
Pb5 0.00277 -0.00056 -0.00103
Pb6 -0.00005 0.00040 0.00021

Br28 moved by -0.01500 0.00002 -0.00008
B1 0.00046 -0.00043 -0.00063
B2 -0.00073 0.00004 -0.00063
B3 -0.00142 0.00104 0.00027
B4 0.00074 -0.00069 -0.00010
B5 -0.00281 0.00067 -0.00092
B6 0.00121 0.00091 -0.00084
Cu1 0.00055 -0.00060 -0.00012
Cu2 0.00048 0.00004 0.00002
Cu3 -0.00010 -0.00050 0.00013
Cu4 -0.00029 0.00107 -0.00011
Cu5 -0.00002 0.00016 -0.00019
Cu6 0.00034 -0.00011 -0.00047
Br1 -0.00092 -0.00165 -0.00337
Br2 -0.00036 0.00423 0.00220
Br3 0.00095 -0.00296 0.00272
Br4 0.00023 -0.00086 0.00162
Br5 0.00067 -0.00083 -0.00229
Br6 -0.00002 -0.00558 -0.00178
Br7 0.00056 0.00012 0.00295
Br8 0.00397 0.00486 -0.00223
Br9 -0.00010 -0.00084 -0.00119
Br10 0.00003 -0.00141 -0.00051
Br11 -0.00053 0.00036 0.00156
Br12 0.00075 -0.00077 -0.00220
Br13 0.00010 -0.00152 0.00127
Br14 0.00021 0.00101 -0.00014
Br15 0.00117 -0.00105 -0.00398
Br16 0.00069 0.00560 0.00083
Br17 0.00296 -0.00222 0.00385
Br18 -0.00241 0.00151 -0.00063
Br19 -0.00036 0.00140 -0.00070
Br20 -0.00003 -0.00172 -0.00104
Br21 -0.00063 -0.00163 0.00204
Br22 -0.00204 0.00140 -0.00267
Br23 0.00040 0.00016 -0.00076
Br24 -0.00072 -0.00152 0.00049
Br25 -0.00059 0.00034 0.00203
Br26 0.00070 0.00104 -0.00212
Br27 -0.00072 0.00032 0.00238
Br28 0.02187 0.00030 -0.00172
Br29 -0.00175 -0.00270 -0.00311
Br30 -0.00143 0.00260 0.00223
Br31 -0.00199 -0.00288 0.00247
Br32 0.00026 0.00136 -0.00092
Br33 0.00018 -0.00001 -0.00097
Br34 -0.00066 -0.00341 -0.00048
Br35 -0.00157 0.00129 0.00597
Br36 0.00174 0.00116 -0.00170
Br37 -0.01022 0.00263 -0.00207
Br38 -0.00353 0.00071 0.00144
Br39 0.00038 0.00027 0.00086
Br40 -0.00037 -0.00087 -0.00102
Br41 -0.00008 -0.00105 0.00096
Br42 -0.00012 0.00048 0.00206
Pb1 -0.00009 0.00125 0.00078
Pb2 -0.00028 0.00028 0.00009
Pb3 -0.00005 0.00106 0.00009
Pb4 -0.00122 -0.00124 0.00057
Pb5 -0.00340 -0.00075 -0.00047
Pb6 -0.00002 0.00013 0.00022

Br28 moved by -0.00058 0.01499 -0.00008
B1 0.00070 -0.00085 -0.00041
B2 -0.00057 -0.00111 -0.00171
B3 -0.00172 0.00146 0.00136
B4 0.00149 -0.00029 -0.00100
B5 -0.00234 0.00060 -0.00169
B6 0.00232 0.00208 0.00223
Cu1 0.00051 -0.00058 0.00010
Cu2 0.00050 -0.00013 0.00008
Cu3 -0.00006 -0.00067 0.00008
Cu4 -0.00027 0.00101 -0.00016
Cu5 -0.00006 0.00029 -0.00013
Cu6 0.00024 0.00010 -0.00026
Br1 -0.00077 -0.00145 -0.00305
Br2 -0.00059 0.00500 0.00268
Br3 0.00022 -0.00250 0.00161
Br4 -0.00060 -0.00039 0.00458
Br5 0.00065 -0.00078 -0.00228
Br6 -0.00009 -0.00554 -0.00161
Br7 0.00055 0.00013 0.00258
Br8 0.00374 0.00466 -0.00185
Br9 -0.00015 -0.00030 -0.00023
Br10 0.00003 0.00151 -0.00016
Br11 -0.00053 0.00038 0.00154
Br12 0.00075 -0.00073 -0.00232
Br13 0.00009 -0.00145 0.00126
Br14 0.00032 0.00675 -0.00189
Br15 0.00079 -0.00003 -0.00278
Br16 0.00060 0.00500 0.00086
Br17 0.00283 -0.00202 0.00381
Br18 0.00060 0.00053 -0.00499
Br19 -0.00039 0.00138 -0.00069
Br20 -0.00009 -0.00140 -0.00096
Br21 -0.00040 -0.00173 0.00172
Br22 -0.00224 0.00162 -0.00291
Br23 0.00042 0.00032 -0.00157
Br24 0.00025 0.00341 -0.00230
Br25 -0.00061 0.00041 0.00205
Br26 0.00067 0.00108 -0.00207
Br27 -0.00070 0.00030 0.00237
Br28 0.00080 -0.04757 0.00414
Br29 -0.00226 -0.00325 -0.00622
Br30 -0.00133 0.00226 0.00165
Br31 -0.00267 -0.00348 0.00349
Br32 0.00025 0.00196 -0.00060
Br33 0.00026 -0.00003 -0.00110
Br34 -0.00065 -0.00377 -0.00079
Br35 -0.00169 0.00145 0.00625
Br36 0.00188 0.00128 -0.00193
Br37 -0.00004 0.00128 -0.00328
Br38 -0.00038 0.00389 0.00784
Br39 0.00042 0.00019 0.00077
Br40 -0.00034 -0.00096 -0.00106
Br41 -0.00006 -0.00109 0.00089
Br42 -0.00034 0.00668 0.00362
Pb1 0.00002 -0.00145 -0.00167
Pb2 0.00001 -0.00163 -0.00224
Pb3 0.00007 -0.00262 0.00213
Pb4 0.00042 0.02680 -0.00630
Pb5 -0.00047 0.00842 0.00224
Pb6 0.00002 -0.00444 0.00032

Br28 moved by 0.00058 -0.01499 0.00008
B1 0.00021 -0.00002 -0.00088
B2 -0.00088 0.00126 0.00058
B3 -0.00120 0.00056 -0.00076
B4 -0.00074 -0.00120 0.00083
B5 -0.00329 0.00076 -0.00006
B6 0.00014 -0.00027 -0.00398
Cu1 0.00059 -0.00061 -0.00032
Cu2 0.00045 0.00021 -0.00002
Cu3 -0.00016 -0.00031 0.00020
Cu4 -0.00033 0.00113 -0.00004
Cu5 0.00003 0.00001 -0.00024
Cu6 0.00045 -0.00034 -0.00067
Br1 -0.00110 -0.00185 -0.00374
Br2 -0.00011 0.00340 0.00167
Br3 0.00170 -0.00343 0.00387
Br4 0.00011 -0.00123 -0.00178
Br5 0.00071 -0.00088 -0.00230
Br6 0.00001 -0.00567 -0.00196
Br7 0.00057 0.00012 0.00333
Br8 0.00420 0.00505 -0.00260
Br9 -0.00014 -0.00139 -0.00217
Br10 0.00014 -0.00451 -0.00078
Br11 -0.00053 0.00033 0.00157
Br12 0.00075 -0.00082 -0.00209
Br13 0.00011 -0.00160 0.00127
Br14 0.00034 -0.00573 0.00208
Br15 0.00171 -0.00213 -0.00632
Br16 0.00086 0.00618 0.00079
Br17 0.00308 -0.00242 0.00386
Br18 0.00063 0.00219 0.00396
Br19 -0.00032 0.00144 -0.00072
Br20 0.00003 -0.00203 -0.00110
Br21 -0.00081 -0.00146 0.00221
Br22 -0.00184 0.00117 -0.00241
Br23 0.00041 0.00007 0.00014
Br24 -0.00116 -0.00514 0.00272
Br25 -0.00057 0.00027 0.00199
Br26 0.00074 0.00099 -0.00219
Br27 -0.00074 0.00034 0.00240
Br28 -0.00078 0.04664 -0.00375
Br29 -0.00112 -0.00212 0.00001
Br30 -0.00148 0.00297 0.00280
Br31 -0.00127 -0.00222 0.00152
Br32 0.00027 0.00074 -0.00125
Br33 0.00011 0.00002 -0.00085
Br34 -0.00053 -0.00301 -0.00019
Br35 -0.00120 0.00133 0.00559
Br36 0.00164 0.00110 -0.00149
Br37 0.00096 0.00337 -0.00082
Br38 0.00004 -0.00258 -0.00489
Br39 0.00033 0.00035 0.00094
Br40 -0.00041 -0.00077 -0.00099
Br41 -0.00010 -0.00099 0.00102
Br42 0.00033 -0.00582 0.00051
Pb1 -0.00015 0.00416 0.00322
Pb2 0.00018 0.00114 0.00241
Pb3 -0.00022 0.00456 -0.00237
Pb4 -0.00038 -0.02666 0.00654
Pb5 -0.00016 -0.00961 -0.00441
Pb6 -0.00009 0.00498 0.00012

Br28 moved by -0.00024 -0.00369 0.01454
B1 0.00033 0.00005 -0.00046
B2 -0.00079 0.00040 -0.00031
B3 -0.00041 0.00167 -0.00176
B4 0.00165 -0.00224 -0.00175
B5 -0.00290 -0.00038 -0.00198
B6 0.00030 0.00102 -0.00292
Cu1 0.00063 -0.00046 -0.00058
Cu2 0.00057 0.00009 -0.00029
Cu3 0.00000 -0.00060 -0.00011
Cu4 -0.00019 0.00097 -0.00034
Cu5 0.00006 0.00024 -0.00053
Cu6 0.00042 0.00009 -0.00091
Br1 -0.00095 -0.00173 -0.00338
Br2 -0.00031 0.00408 0.00200
Br3 0.00159 -0.00359 0.00357
Br4 -0.00021 -0.00106 0.00025
Br5 0.00063 -0.00081 -0.00222
Br6 0.00010 -0.00473 -0.00138
Br7 0.00054 0.00004 0.00298
Br8 0.00416 0.00504 -0.00235
Br9 -0.00013 -0.00096 -0.00206
Br10 0.00012 -0.00198 -0.00146
Br11 -0.00060 0.00031 0.00173
Br12 0.00075 -0.00081 -0.00201
Br13 0.00005 -0.00153 0.00135
Br14 0.00032 0.00042 -0.00089
Br15 -0.00004 0.00029 -0.00015
Br16 0.00062 0.00698 0.00153
Br17 0.00302 -0.00232 0.00379
Br18 0.00061 -0.00366 0.00355
Br19 -0.00043 0.00141 -0.00059
Br20 0.00000 -0.00190 -0.00121
Br21 -0.00081 -0.00140 0.00381
Br22 -0.00193 0.00121 -0.00262
Br23 0.00040 -0.00020 -0.00119
Br24 -0.00095 -0.00440 -0.00064
Br25 -0.00064 0.00039 0.00215
Br26 0.00066 0.00108 -0.00199
Br27 -0.00072 0.00034 0.00246
Br28 0.00173 0.01529 -0.04402
Br29 -0.00133 -0.00253 -0.00114
Br30 -0.00142 0.00252 0.00243
Br31 -0.00235 -0.00306 0.00299
Br32 0.00026 0.00103 -0.00139
Br33 0.00014 -0.00010 -0.00081
Br34 -0.00065 -0.00381 -0.00027
Br35 -0.00163 0.00155 0.00648
Br36 0.00104 0.00043 -0.00083
Br37 0.00026 0.00730 0.00535
Br38 -0.00017 0.00585 -0.00405
Br39 0.00035 0.00020 0.00106
Br40 -0.00043 -0.00092 -0.00078
Br41 -0.00014 -0.00114 0.00114
Br42 0.00023 -0.00308 0.00016
Pb1 -0.00005 0.00079 0.00363
Pb2 0.00008 -0.00156 0.00387
Pb3 -0.00013 0.00289 0.00080
Pb4 -0.00039 -0.00731 0.01162
Pb5 -0.00090 -0.00758 0.01979
Pb6 -0.00003 0.00191 0.00092

Br28 moved by 0.00024 0.00369 -0.01454
B1 0.00058 -0.00090 -0.00082
B2 -0.00066 -0.00025 -0.00084
B3 -0.00248 0.00038 0.00232
B4 -0.00092 0.00077 0.00157
B5 -0.00272 0.00171 0.00018
B6 0.00215 0.00075 0.00114
Cu1 0.00046 -0.00072 0.00035
Cu2 0.00038 -0.00001 0.00034
Cu3 -0.00022 -0.00039 0.00039
Cu4 -0.00040 0.00116 0.00015
Cu5 -0.00009 0.00007 0.00016
Cu6 0.00026 -0.00033 -0.00003
Br1 -0.00092 -0.00157 -0.00342
Br2 -0.00039 0.00433 0.00235
Br3 0.00033 -0.00235 0.00189
Br4 -0.00029 -0.00057 0.00261
Br5 0.00072 -0.00085 -0.00237
Br6 -0.00017 -0.00645 -0.00218
Br7 0.00058 0.00021 0.00294
Br8 0.00378 0.00467 -0.00209
Br9 -0.00015 -0.00072 -0.00034
Br10 0.00005 -0.00100 0.00050
Br11 -0.00046 0.00041 0.00138
Br12 0.00075 -0.00074 -0.00240
Br13 0.00015 -0.00152 0.00118
Br14 0.00033 0.00075 0.00100
Br15 0.00257 -0.00251 -0.00912
Br16 0.00084 0.00417 0.00011
Br17 0.00289 -0.00212 0.00388
Br18 0.00063 0.00658 -0.00471
Br19 -0.00028 0.00141 -0.00082
Br20 -0.00006 -0.00153 -0.00084
Br21 -0.00041 -0.00178 0.00018
Br22 -0.00215 0.00159 -0.00268
Br23 0.00043 0.00058 -0.00026
Br24 0.00004 0.00272 0.00098
Br25 -0.00055 0.00029 0.00190
Br26 0.00076 0.00099 -0.00227
Br27 -0.00072 0.00031 0.00231
Br28 -0.00167 -0.01516 0.04313
Br29 -0.00204 -0.00283 -0.00506
Br30 -0.00140 0.00272 0.00202
Br31 -0.00158 -0.00264 0.00201
Br32 0.00026 0.00167 -0.00047
Br33 0.00023 0.00008 -0.00114
Br34 -0.00053 -0.00298 -0.00070
Br35 -0.00127 0.00123 0.00540
Br36 0.00246 0.00193 -0.00256
Br37 0.00064 -0.00250 -0.00920
Br38 -0.00015 -0.00468 0.00684
Br39 0.00039 0.00034 0.00067
Br40 -0.00032 -0.00080 -0.00127
Br41 -0.00002 -0.00095 0.00077
Br42 -0.00024 0.00390 0.00394
Pb1 -0.00008 0.00189 -0.00202
Pb2 0.00008 0.00133 -0.00363
Pb3 -0.00002 -0.00095 -0.00096
Pb4 0.00041 0.00589 -0.01075
Pb5 0.00024 0.00640 -0.02113
Pb6 -0.00004 -0.00140 -0.00048

Br29 moved by 0.01500 -0.00002 0.00008
B1 0.00031 -0.00058 -0.00111
B2 -0.00065 0.00042 0.00007
B3 -0.00128 0.00099 -0.00014
B4 0.00006 -0.00087 0.00055
B5 -0.00255 0.00069 -0.00142
B6 0.03981 0.01996 0.04838
Cu1 0.00057 -0.00063 -0.00050
Cu2 0.00041 0.00047 -0.00014
Cu3 -0.00012 -0.00032 0.00010
Cu4 -0.00029 0.00105 -0.00011
Cu5 0.00002 -0.00003 -0.00025
Cu6 0.00049 -0.00042 -0.00066
Br1 -0.00098 -0.00175 -0.00393
Br2 -0.00022 0.00405 0.00216
Br3 0.00910 -0.00744 0.02251
Br4 -0.00025 -0.00084 0.00127
Br5 0.00072 -0.00090 -0.00230
Br6 -0.00004 -0.00555 -0.00171
Br7 0.00065 0.00018 0.00325
Br8 0.00383 0.00470 -0.00205
Br9 -0.00007 -0.00068 -0.00081
Br10 0.00020 -0.00128 -0.00024
Br11 -0.00052 0.00029 0.00162
Br12 0.00071 -0.00092 -0.00181
Br13 0.00008 -0.00167 0.00133
Br14 0.00031 0.00076 0.00009
Br15 0.00138 -0.00108 -0.00490
Br16 0.00077 0.00558 0.00074
Br17 0.00286 -0.00218 0.00369
Br18 0.00308 0.00193 -0.00078
Br19 -0.00035 0.00144 -0.00071
Br20 -0.00005 -0.00158 -0.00094
Br21 -0.00068 -0.00156 0.00228
Br22 -0.00196 0.00132 -0.00254
Br23 0.00041 0.00024 -0.00059
Br24 -0.00045 -0.00084 0.00014
Br25 -0.00060 0.00029 0.00206
Br26 0.00072 0.00101 -0.00216
Br27 -0.00073 0.00036 0.00241
Br28 0.00007 -0.00020 0.00005
Br29 -0.04630 -0.01826 -0.07312
Br30 -0.00849 0.00251 0.00326
Br31 -0.00184 -0.00265 0.00224
Br32 0.00329 0.00130 -0.00073
Br33 0.00007 0.00006 -0.00072
Br34 -0.00058 -0.00332 -0.00043
Br35 -0.00156 0.00142 0.00630
Br36 0.00165 0.00107 -0.00158
Br37 0.00046 0.00237 -0.00181
Br38 -0.00013 0.00038 0.00171
Br39 0.00033 0.00040 0.00095
Br40 -0.00037 -0.00074 -0.00101
Br41 -0.00009 -0.00099 0.00103
Br42 0.00004 0.00085 0.00319
Pb1 -0.00016 0.00124 -0.00016
Pb2 0.00008 -0.00008 0.00045
Pb3 -0.00007 0.00079 -0.00037
Pb4 -0.00049 0.00043 -0.00050
Pb5 -0.00032 -0.00034 -0.00154
Pb6 -0.00028 -0.00086 -0.00011

Br29 moved by -0.01500 0.00002 -0.00008
B1 0.00061 -0.00028 -0.00016
B2 -0.00080 -0.00027 -0.00122
B3 -0.00162 0.00105 0.00071
B4 0.00068 -0.00061 -0.00069
B5 -0.00308 0.00065 -0.00036
B6 -0.03673 -0.01842 -0.05075
Cu1 0.00053 -0.00055 0.00026
Cu2 0.00054 -0.00038 0.00019
Cu3 -0.00009 -0.00067 0.00017
Cu4 -0.00030 0.00108 -0.00009
Cu5 -0.00005 0.00033 -0.00013
Cu6 0.00020 0.00018 -0.00028
Br1 -0.00089 -0.00156 -0.00287
Br2 -0.00048 0.00435 0.00220
Br3 -0.00701 0.00159 -0.01737
Br4 -0.00025 -0.00079 0.00157
Br5 0.00063 -0.00077 -0.00229
Br6 -0.00003 -0.00564 -0.00186
Br7 0.00047 0.00007 0.00266
Br8 0.00411 0.00502 -0.00240
Br9 -0.00021 -0.00100 -0.00159
Br10 -0.00004 -0.00170 -0.00072
Br11 -0.00054 0.00043 0.00149
Br12 0.00078 -0.00064 -0.00260
Br13 0.00012 -0.00138 0.00121
Br14 0.00034 0.00037 0.00003
Br15 0.00113 -0.00108 -0.00420
Br16 0.00069 0.00559 0.00091
Br17 0.00305 -0.00226 0.00399
Br18 -0.00183 0.00075 -0.00023
Br19 -0.00037 0.00136 -0.00070
Br20 -0.00001 -0.00185 -0.00113
Br21 -0.00053 -0.00163 0.00169
Br22 -0.00212 0.00148 -0.00278
Br23 0.00042 0.00014 -0.00086
Br24 -0.00044 -0.00079 0.00019
Br25 -0.00058 0.00040 0.00199
Br26 0.00068 0.00107 -0.00210
Br27 -0.00070 0.00029 0.00236
Br28 -0.00006 0.00096 -0.00041
Br29 0.04207 0.01281 0.06764
Br30 0.00573 0.00289 0.00136
Br31 -0.00210 -0.00305 0.00275
Br32 -0.00275 0.00150 -0.00108
Br33 0.00029 -0.00008 -0.00122
Br34 -0.00060 -0.00346 -0.00055
Br35 -0.00133 0.00137 0.00556
Br36 0.00186 0.00129 -0.00183
Br37 0.00045 0.00236 -0.00217
Br38 -0.00019 0.00083 0.00112
Br39 0.00043 0.00014 0.00077
Br40 -0.00038 -0.00098 -0.00104
Br41 -0.00007 -0.00110 0.00089
Br42 -0.00006 -0.00002 0.00094
Pb1 0.00003 0.00144 0.00175
Pb2 0.00009 -0.00013 -0.00021
Pb3 -0.00008 0.00115 0.00020
Pb4 0.00052 -0.00228 0.00142
Pb5 -0.00030 -0.00091 -0.00065
Pb6 0.00021 0.00136 0.00054

Br29 moved by -0.00058 0.01499 -0.00008
B1 0.00039 -0.00050 -0.00087
B2 -0.00052 -0.00027 -0.00055
B3 -0.00137 0.00105 0.00014
B4 -0.00011 -0.00138 0.00068
B5 -0.00272 0.00065 -0.00110
B6 0.01827 0.04530 0.05201
Cu1 0.00051 -0.00022 -0.00005
Cu2 0.00046 -0.00001 0.00008
Cu3 -0.00009 -0.00061 0.00014
Cu4 -0.00025 0.00089 -0.00015
Cu5 0.00011 -0.00002 -0.00038
Cu6 0.00029 0.00005 -0.00072
Br1 -0.00098 -0.00164 -0.00347
Br2 -0.00041 0.00416 0.00239
Br3 -0.00514 -0.00742 -0.00902
Br4 -0.00025 -0.00080 0.00128
Br5 0.00067 -0.00077 -0.00230
Br6 -0.00004 -0.00556 -0.00174
Br7 0.00060 0.00015 0.00309
Br8 0.00392 0.00480 -0.00214
Br9 -0.00015 -0.00077 -0.00101
Br10 0.00000 -0.00137 -0.00034
Br11 -0.00055 0.00026 0.00158
Br12 0.00073 -0.00078 -0.00230
Br13 0.00007 -0.00147 0.00125
Br14 0.00033 0.00073 0.00005
Br15 0.00136 -0.00107 -0.00484
Br16 0.00085 0.00593 0.00080
Br17 0.00282 -0.00204 0.00370
Br18 0.00146 0.00590 -0.00301
Br19 -0.00036 0.00148 -0.00068
Br20 -0.00004 -0.00164 -0.00098
Br21 -0.00064 -0.00159 0.00209
Br22 -0.00200 0.00135 -0.00259
Br23 0.00041 0.00022 -0.00067
Br24 -0.00044 -0.00082 0.00009
Br25 -0.00062 0.00039 0.00206
Br26 0.00071 0.00110 -0.00214
Br27 -0.00074 0.00041 0.00243
Br28 0.00003 -0.00013 -0.00019
Br29 -0.01474 -0.07329 -0.06692
Br30 0.00089 0.01730 0.02578
Br31 -0.00173 -0.00264 0.00190
Br32 -0.00068 0.00669 0.00151
Br33 0.00025 -0.00021 -0.00098
Br34 -0.00060 -0.00339 -0.00046
Br35 -0.00149 0.00141 0.00608
Br36 0.00170 0.00113 -0.00165
Br37 0.00046 0.00234 -0.00195
Br38 -0.00016 0.00051 0.00161
Br39 0.00038 0.00023 0.00091
Br40 -0.00049 -0.00082 -0.00070
Br41 -0.00007 -0.00116 0.00098
Br42 -0.00008 0.00129 0.00331
Pb1 -0.00005 0.00136 0.00031
Pb2 0.00008 -0.00022 0.00051
Pb3 -0.00007 0.00082 -0.00021
Pb4 0.00006 0.00429 -0.00225
Pb5 -0.00031 -0.00040 -0.00120
Pb6 0.00007 0.00081 0.00080

Br29 moved by 0.00058 -0.01499 0.00008
B1 0.00052 -0.00035 -0.00041
B2 -0.00092 0.00042 -0.00059
B3 -0.00153 0.00098 0.00045
B4 0.00086 -0.00009 -0.00085
B5 -0.00291 0.00069 -0.00069
B6 -0.01606 -0.04273 -0.05432
Cu1 0.00059 -0.00098 -0.00018
Cu2 0.00050 0.00010 -0.00004
Cu3 -0.00013 -0.00037 0.00014
Cu4 -0.00034 0.00124 -0.00005
Cu5 -0.00015 0.00033 0.00001
Cu6 0.00040 -0.00030 -0.00022
Br1 -0.00089 -0.00166 -0.00334
Br2 -0.00029 0.00425 0.00196
Br3 0.00711 0.00137 0.01462
Br4 -0.00025 -0.00083 0.00156
Br5 0.00068 -0.00088 -0.00229
Br6 -0.00004 -0.00563 -0.00182
Br7 0.00052 0.00010 0.00282
Br8 0.00402 0.00491 -0.00229
Br9 -0.00014 -0.00090 -0.00137
Br10 0.00016 -0.00161 -0.00061
Br11 -0.00052 0.00045 0.00153
Br12 0.00076 -0.00078 -0.00210
Br13 0.00012 -0.00158 0.00128
Br14 0.00032 0.00042 0.00008
Br15 0.00114 -0.00109 -0.00425
Br16 0.00062 0.00524 0.00084
Br17 0.00309 -0.00240 0.00396
Br18 -0.00026 -0.00328 0.00204
Br19 -0.00034 0.00134 -0.00073
Br20 -0.00002 -0.00179 -0.00108
Br21 -0.00058 -0.00160 0.00187
Br22 -0.00207 0.00143 -0.00271
Br23 0.00042 0.00017 -0.00078
Br24 -0.00045 -0.00080 0.00024
Br25 -0.00057 0.00029 0.00200
Br26 0.00070 0.00098 -0.00212
Br27 -0.00070 0.00023 0.00233
Br28 -0.00001 0.00093 -0.00019
Br29 0.01166 0.06750 0.06127
Br30 -0.00373 -0.01233 -0.02184
Br31 -0.00221 -0.00306 0.00309
Br32 0.00116 -0.00381 -0.00327
Br33 0.00013 0.00020 -0.00097
Br34 -0.00059 -0.00339 -0.00051
Br35 -0.00140 0.00138 0.00578
Br36 0.00181 0.00124 -0.00175
Br37 0.00046 0.00239 -0.00204
Br38 -0.00016 0.00069 0.00118
Br39 0.00036 0.00030 0.00082
Br40 -0.00024 -0.00091 -0.00135
Br41 -0.00009 -0.00093 0.00094
Br42 0.00007 -0.00046 0.00088
Pb1 -0.00008 0.00133 0.00124
Pb2 0.00009 -0.00002 -0.00027
Pb3 -0.00008 0.00110 0.00002
Pb4 -0.00003 -0.00628 0.00343
Pb5 -0.00031 -0.00085 -0.00098
Pb6 -0.00014 -0.00030 -0.00035

Br29 moved by -0.00024 -0.00369 0.01454
B1 0.00003 -0.00076 -0.00191
B2 -0.00063 0.00137 0.00174
B3 -0.00088 0.00096 -0.00106
B4 -0.00113 -0.00147 0.00313
B5 -0.00208 0.00059 -0.00242
B6 0.04109 0.03748 0.14760
Cu1 0.00063 -0.00041 -0.00104
Cu2 0.00038 0.00107 -0.00037
Cu3 -0.00013 -0.00011 0.00004
Cu4 -0.00025 0.00092 -0.00016
Cu5 0.00019 -0.00041 -0.00046
Cu6 0.00072 -0.00073 -0.00114
Br1 -0.00113 -0.00192 -0.00515
Br2 0.00001 0.00369 0.00190
Br3 0.01982 -0.00753 0.03592
Br4 -0.00025 -0.00096 0.00088
Br5 0.00080 -0.00098 -0.00232
Br6 -0.00005 -0.00534 -0.00153
Br7 0.00079 0.00027 0.00376
Br8 0.00360 0.00446 -0.00176
Br9 -0.00008 -0.00061 -0.00045
Br10 0.00013 -0.00127 0.00034
Br11 -0.00051 0.00012 0.00173
Br12 0.00078 -0.00114 -0.00154
Br13 0.00004 -0.00185 0.00141
Br14 0.00031 0.00087 0.00019
Br15 0.00171 -0.00120 -0.00615
Br16 0.00097 0.00576 0.00039
Br17 0.00274 -0.00217 0.00338
Br18 -0.00033 -0.00396 0.00050
Br19 -0.00033 0.00155 -0.00070
Br20 -0.00008 -0.00139 -0.00081
Br21 -0.00084 -0.00148 0.00294
Br22 -0.00180 0.00115 -0.00232
Br23 0.00040 0.00030 -0.00031
Br24 -0.00045 -0.00118 0.00013
Br25 -0.00062 0.00023 0.00213
Br26 0.00076 0.00099 -0.00221
Br27 -0.00076 0.00050 0.00248
Br28 0.00002 -0.00253 0.00101
Br29 -0.06226 -0.04851 -0.19768
Br30 0.00089 0.01885 0.01237
Br31 -0.00126 -0.00200 0.00105
Br32 0.00066 0.00374 0.00039
Br33 -0.00012 0.00002 -0.00046
Br34 -0.00057 -0.00321 -0.00029
Br35 -0.00180 0.00147 0.00692
Br36 0.00140 0.00082 -0.00129
Br37 0.00046 0.00244 -0.00125
Br38 -0.00020 0.00038 0.00313
Br39 0.00026 0.00059 0.00113
Br40 -0.00052 -0.00054 -0.00080
Br41 -0.00009 -0.00098 0.00116
Br42 0.00027 0.00173 0.00591
Pb1 -0.00013 0.00103 -0.00092
Pb2 0.00005 0.00043 0.00126
Pb3 -0.00006 0.00077 -0.00098
Pb4 -0.00009 0.00099 -0.00297
Pb5 -0.00033 0.00031 -0.00298
Pb6 -0.00011 -0.00119 -0.00150

Br29 moved by 0.00024 0.00369 -0.01454
B1 0.00088 -0.00010 0.00063
B2 -0.00083 -0.00118 -0.00286
B3 -0.00201 0.00108 0.00163
B4 0.00186 0.00000 -0.00326
B5 -0.00354 0.00075 0.00062
B6 -0.04238 -0.04027 -0.15833
Cu1 0.00046 -0.00077 0.00080
Cu2 0.00058 -0.00098 0.00042
Cu3 -0.00008 -0.00088 0.00023
Cu4 -0.00034 0.00121 -0.00004
Cu5 -0.00022 0.00072 0.00008
Cu6 -0.00003 0.00049 0.00019
Br1 -0.00074 -0.00138 -0.00167
Br2 -0.00071 0.00470 0.00242
Br3 -0.01847 0.00169 -0.03122
Br4 -0.00025 -0.00068 0.00195
Br5 0.00056 -0.00069 -0.00226
Br6 -0.00002 -0.00584 -0.00203
Br7 0.00033 -0.00003 0.00216
Br8 0.00434 0.00526 -0.00267
Br9 -0.00021 -0.00107 -0.00194
Br10 0.00004 -0.00171 -0.00132
Br11 -0.00056 0.00059 0.00138
Br12 0.00071 -0.00042 -0.00285
Br13 0.00015 -0.00120 0.00112
Br14 0.00034 0.00025 -0.00006
Br15 0.00080 -0.00097 -0.00296
Br16 0.00050 0.00540 0.00124
Br17 0.00317 -0.00229 0.00430
Br18 0.00156 0.00666 -0.00157
Br19 -0.00037 0.00126 -0.00071
Br20 0.00002 -0.00204 -0.00125
Br21 -0.00038 -0.00171 0.00104
Br22 -0.00227 0.00165 -0.00299
Br23 0.00043 0.00008 -0.00113
Br24 -0.00044 -0.00046 0.00021
Br25 -0.00057 0.00046 0.00192
Br26 0.00065 0.00109 -0.00205
Br27 -0.00067 0.00015 0.00228
Br28 -0.00001 0.00321 -0.00136
Br29 0.06324 0.04783 0.20100
Br30 -0.00375 -0.01371 -0.00784
Br31 -0.00268 -0.00370 0.00394
Br32 -0.00012 -0.00108 -0.00231
Br33 0.00050 -0.00003 -0.00147
Br34 -0.00062 -0.00357 -0.00067
Br35 -0.00110 0.00131 0.00496
Br36 0.00210 0.00155 -0.00210
Br37 0.00046 0.00229 -0.00272
Br38 -0.00013 0.00084 -0.00026
Br39 0.00049 -0.00004 0.00060
Br40 -0.00023 -0.00118 -0.00125
Br41 -0.00007 -0.00111 0.00075
Br42 -0.00027 -0.00085 -0.00167
Pb1 0.00000 0.00162 0.00249
Pb2 0.00012 -0.00062 -0.00100
Pb3 -0.00008 0.00119 0.00078
Pb4 0.00012 -0.00292 0.00397
Pb5 -0.00029 -0.00153 0.00074
Pb6 0.00004 0.00168 0.00199

Br30 moved by 0.01500 -0.00002 0.00008
B1 0.00048 -0.00038 -0.00053
B2 -0.00116 0.00112 -0.00021
B3 -0.00149 0.00099 0.00034
B4 0.00044 -0.00004 -0.00057
B5 -0.00282 0.00067 -0.00087
B6 0.03510 -0.04043 -0.01759
Cu1 0.00071 -0.00103 -0.00029
Cu2 0.00050 0.00012 -0.00011
Cu3 -0.00013 -0.00032 0.00008
Cu4 -0.00034 0.00128 -0.00009
Cu5 -0.00016 0.00038 -0.00003
Cu6 0.00036 -0.00034 -0.00034
Br1 -0.00092 -0.00181 -0.00369
Br2 -0.00015 0.00355 0.00192
Br3 0.00540 -0.02229 0.00588
Br4 -0.00025 -0.00089 0.00143
Br5 0.00067 -0.00091 -0.00225
Br6 -0.00004 -0.00559 -0.00178
Br7 0.00054 0.00011 0.00289
Br8 0.00398 0.00486 -0.00224
Br9 -0.00014 -0.00084 -0.00124
Br10 0.00007 -0.00146 -0.00067
Br11 -0.00054 0.00046 0.00156
Br12 0.00068 -0.00071 -0.00197
Br13 0.00012 -0.00160 0.00130
Br14 0.00033 0.00043 0.00002
Br15 0.00123 -0.00110 -0.00441
Br16 0.00072 0.00527 0.00082
Br17 0.00312 -0.00254 0.00398
Br18 0.00191 0.00187 -0.00152
Br19 -0.00034 0.00132 -0.00072
Br20 -0.00002 -0.00176 -0.00105
Br21 -0.00059 -0.00160 0.00195
Br22 -0.00205 0.00141 -0.00268
Br23 0.00042 0.00017 -0.00077
Br24 -0.00044 -0.00086 0.00018
Br25 -0.00057 0.00027 0.00201
Br26 0.00070 0.00096 -0.00209
Br27 -0.00071 0.00021 0.00235
Br28 0.00003 0.00046 -0.00018
Br29 -0.00881 -0.00061 -0.00031
Br30 -0.03495 0.06092 0.01457
Br31 -0.00116 -0.00311 0.00284
Br32 0.00004 0.00121 -0.00120
Br33 0.00060 0.00017 -0.00138
Br34 -0.00059 -0.00338 -0.00050
Br35 -0.00144 0.00139 0.00590
Br36 0.00178 0.00121 -0.00171
Br37 0.00046 0.00237 -0.00198
Br38 -0.00011 0.00063 0.00149
Br39 0.00039 0.00028 0.00081
Br40 -0.00022 -0.00084 -0.00124
Br41 -0.00010 -0.00088 0.00098
Br42 0.00002 0.00058 0.00205
Pb1 -0.00007 0.00122 0.00090
Pb2 0.00008 0.00007 0.00000
Pb3 -0.00008 0.00105 0.00001
Pb4 -0.00009 -0.00133 0.00039
Pb5 -0.00031 -0.00061 -0.00110
Pb6 -0.00001 0.00024 0.00069

Br30 moved by -0.01500 0.00002 -0.00008
B1 0.00043 -0.00047 -0.00074
B2 -0.00030 -0.00096 -0.00094
B3 -0.00141 0.00105 0.00023
B4 0.00032 -0.00140 0.00040
B5 -0.00281 0.00067 -0.00091
B6 -0.03189 0.04197 0.01571
Cu1 0.00039 -0.00017 0.00006
Cu2 0.00045 -0.00004 0.00016
Cu3 -0.00009 -0.00067 0.00020
Cu4 -0.00026 0.00086 -0.00011
Cu5 0.00012 -0.00006 -0.00034
Cu6 0.00032 0.00010 -0.00059
Br1 -0.00095 -0.00150 -0.00310
Br2 -0.00055 0.00485 0.00243
Br3 -0.00331 0.01657 -0.00045
Br4 -0.00025 -0.00075 0.00142
Br5 0.00069 -0.00076 -0.00234
Br6 -0.00004 -0.00560 -0.00178
Br7 0.00058 0.00014 0.00302
Br8 0.00397 0.00486 -0.00221
Br9 -0.00015 -0.00085 -0.00116
Br10 0.00010 -0.00152 -0.00030
Br11 -0.00053 0.00027 0.00155
Br12 0.00081 -0.00084 -0.00243
Br13 0.00008 -0.00145 0.00123
Br14 0.00032 0.00069 0.00011
Br15 0.00127 -0.00106 -0.00468
Br16 0.00074 0.00589 0.00083
Br17 0.00280 -0.00191 0.00371
Br18 -0.00066 0.00090 0.00055
Br19 -0.00036 0.00148 -0.00069
Br20 -0.00004 -0.00168 -0.00102
Br21 -0.00062 -0.00160 0.00201
Br22 -0.00202 0.00138 -0.00263
Br23 0.00042 0.00021 -0.00068
Br24 -0.00045 -0.00077 0.00017
Br25 -0.00061 0.00041 0.00204
Br26 0.00071 0.00111 -0.00216
Br27 -0.00072 0.00044 0.00242
Br28 -0.00001 0.00032 -0.00019
Br29 0.00543 -0.00491 -0.00602
Br30 0.03122 -0.05546 -0.00984
Br31 -0.00277 -0.00265 0.00216
Br32 0.00048 0.00148 -0.00067
Br33 -0.00023 -0.00017 -0.00059
Br34 -0.00060 -0.00341 -0.00048
Br35 -0.00145 0.00140 0.00595
Br36 0.00173 0.00116 -0.00169
Br37 0.00045 0.00236 -0.00199
Br38 -0.00021 0.00059 0.00134
Br39 0.00036 0.00026 0.00090
Br40 -0.00053 -0.00088 -0.00081
Br41 -0.00006 -0.00121 0.00093
Br42 -0.00002 0.00024 0.00204
Pb1 -0.00006 0.00145 0.00071
Pb2 0.00009 -0.00028 0.00023
Pb3 -0.00007 0.00089 -0.00019
Pb4 0.00012 -0.00062 0.00058
Pb5 -0.00030 -0.00065 -0.00109
Pb6 -0.00006 0.00030 -0.00024

Br30 moved by -0.00058 0.01499 -0.00008
B1 0.00028 -0.00070 -0.00130
B2 0.00040 -0.00260 -0.00094
B3 -0.00126 0.00110 -0.00003
B4 -0.00091 -0.00245 0.00191
B5 -0.00265 0.00073 -0.00121
B6 -0.04363 0.20396 0.06571
Cu1 0.00030 0.00107 0.00007
Cu2 0.00039 -0.00011 0.00037
Cu3 -0.00004 -0.00096 0.00027
Cu4 -0.00016 0.00041 -0.00018
Cu5 0.00043 -0.00048 -0.00072
Cu6 0.00029 0.00023 -0.00132
Br1 -0.00100 -0.00129 -0.00315
Br2 -0.00081 0.00544 0.00289
Br3 -0.01662 0.02992 -0.00062
Br4 -0.00023 -0.00060 0.00128
Br5 0.00070 -0.00064 -0.00241
Br6 -0.00004 -0.00563 -0.00177
Br7 0.00068 0.00022 0.00335
Br8 0.00387 0.00475 -0.00207
Br9 -0.00013 -0.00073 -0.00073
Br10 0.00008 -0.00143 0.00046
Br11 -0.00054 0.00002 0.00157
Br12 0.00092 -0.00097 -0.00274
Br13 0.00004 -0.00133 0.00119
Br14 0.00031 0.00135 0.00017
Br15 0.00140 -0.00117 -0.00505
Br16 0.00112 0.00689 0.00081
Br17 0.00240 -0.00123 0.00328
Br18 0.00130 0.00000 -0.00337
Br19 -0.00040 0.00165 -0.00066
Br20 -0.00007 -0.00149 -0.00090
Br21 -0.00068 -0.00159 0.00218
Br22 -0.00195 0.00130 -0.00250
Br23 0.00041 0.00031 -0.00051
Br24 -0.00045 -0.00051 0.00007
Br25 -0.00065 0.00053 0.00210
Br26 0.00073 0.00125 -0.00224
Br27 -0.00076 0.00067 0.00251
Br28 0.00003 0.00003 -0.00038
Br29 -0.00170 0.01210 0.01744
Br30 0.06047 -0.25217 -0.07952
Br31 -0.00132 0.00017 0.00113
Br32 0.00028 0.00226 0.00033
Br33 0.00021 -0.00063 -0.00091
Br34 -0.00060 -0.00339 -0.00044
Br35 -0.00149 0.00141 0.00623
Br36 0.00165 0.00107 -0.00162
Br37 0.00046 0.00233 -0.00203
Br38 -0.00011 0.00026 0.00091
Br39 0.00039 0.00027 0.00099
Br40 -0.00073 -0.00040 0.00004
Br41 0.00000 -0.00147 0.00101
Br42 0.00004 -0.00005 0.00328
Pb1 -0.00009 0.00185 -0.00041
Pb2 0.00009 -0.00093 0.00082
Pb3 -0.00006 0.00036 -0.00054
Pb4 -0.00023 0.00230 0.00099
Pb5 -0.00031 -0.00059 -0.00103
Pb6 -0.00002 -0.00073 -0.00200

Br30 moved by 0.00058 -0.01499 0.00008
B1 0.00064 -0.00016 0.00004
B2 -0.00186 0.00275 -0.00022
B3 -0.00164 0.00094 0.00061
B4 0.00168 0.00099 -0.00212
B5 -0.00299 0.00061 -0.00057
B6 0.04186 -0.18825 -0.06124
Cu1 0.00080 -0.00225 -0.00031
Cu2 0.00055 0.00020 -0.00032
Cu3 -0.00017 -0.00002 0.00001
Cu4 -0.00043 0.00173 -0.00001
Cu5 -0.00047 0.00079 0.00035
Cu6 0.00041 -0.00050 0.00038
Br1 -0.00086 -0.00202 -0.00363
Br2 0.00011 0.00295 0.00147
Br3 0.01801 -0.03504 0.00600
Br4 -0.00027 -0.00104 0.00157
Br5 0.00065 -0.00103 -0.00218
Br6 -0.00003 -0.00556 -0.00180
Br7 0.00043 0.00003 0.00256
Br8 0.00408 0.00497 -0.00237
Br9 -0.00016 -0.00096 -0.00167
Br10 0.00009 -0.00156 -0.00143
Br11 -0.00052 0.00070 0.00154
Br12 0.00057 -0.00059 -0.00166
Br13 0.00016 -0.00172 0.00134
Br14 0.00034 -0.00023 -0.00004
Br15 0.00110 -0.00100 -0.00403
Br16 0.00033 0.00425 0.00085
Br17 0.00351 -0.00322 0.00441
Br18 -0.00005 0.00280 0.00231
Br19 -0.00031 0.00116 -0.00075
Br20 0.00001 -0.00195 -0.00117
Br21 -0.00053 -0.00160 0.00179
Br22 -0.00213 0.00149 -0.00282
Br23 0.00042 0.00007 -0.00094
Br24 -0.00044 -0.00112 0.00028
Br25 -0.00053 0.00016 0.00195
Br26 0.00068 0.00082 -0.00202
Br27 -0.00067 -0.00002 0.00225
Br28 -0.00001 0.00075 0.00001
Br29 -0.00168 -0.01731 -0.02329
Br30 -0.05853 0.24264 0.07753
Br31 -0.00263 -0.00601 0.00389
Br32 0.00025 0.00042 -0.00219
Br33 0.00014 0.00060 -0.00100
Br34 -0.00058 -0.00339 -0.00054
Br35 -0.00139 0.00137 0.00562
Br36 0.00186 0.00130 -0.00178
Br37 0.00046 0.00240 -0.00195
Br38 -0.00021 0.00095 0.00192
Br39 0.00036 0.00029 0.00073
Br40 -0.00002 -0.00133 -0.00211
Br41 -0.00015 -0.00062 0.00090
Br42 -0.00005 0.00087 0.00082
Pb1 -0.00004 0.00082 0.00201
Pb2 0.00008 0.00072 -0.00059
Pb3 -0.00009 0.00159 0.00036
Pb4 0.00026 -0.00423 -0.00001
Pb5 -0.00031 -0.00065 -0.00117
Pb6 -0.00005 0.00125 0.00245

Br30 moved by -0.00024 -0.00369 0.01454
B1 0.00038 -0.00052 -0.00090
B2 -0.00065 0.00041 0.00006
B3 -0.00137 0.00101 0.00009
B4 0.00000 -0.00179 0.00068
B5 -0.00266 0.00069 -0.00119
B6 -0.00405 0.01236 0.02888
Cu1 0.00058 -0.00054 -0.00012
Cu2 0.00047 0.00018 -0.00004
Cu3 -0.00010 -0.00043 0.00009
Cu4 -0.00027 0.00109 -0.00017
Cu5 -0.00006 0.00029 -0.00009
Cu6 0.00038 -0.00055 -0.00050
Br1 -0.00098 -0.00172 -0.00386
Br2 -0.00033 0.00407 0.00207
Br3 0.00900 -0.01778 -0.00201
Br4 -0.00024 -0.00079 0.00119
Br5 0.00069 -0.00086 -0.00229
Br6 -0.00004 -0.00557 -0.00174
Br7 0.00061 0.00016 0.00310
Br8 0.00389 0.00477 -0.00212
Br9 -0.00014 -0.00077 -0.00098
Br10 0.00009 -0.00137 -0.00021
Br11 -0.00053 0.00028 0.00159
Br12 0.00081 -0.00067 -0.00233
Br13 0.00009 -0.00157 0.00129
Br14 0.00032 0.00085 0.00001
Br15 0.00122 -0.00085 -0.00481
Br16 0.00086 0.00599 0.00083
Br17 0.00289 -0.00222 0.00369
Br18 -0.00070 0.00042 0.00360
Br19 -0.00039 0.00137 -0.00065
Br20 -0.00004 -0.00164 -0.00098
Br21 -0.00064 -0.00158 0.00213
Br22 -0.00200 0.00136 -0.00260
Br23 0.00041 0.00023 -0.00067
Br24 -0.00044 -0.00081 0.00002
Br25 -0.00060 0.00032 0.00206
Br26 0.00070 0.00102 -0.00212
Br27 -0.00072 0.00027 0.00237
Br28 0.00001 -0.00008 -0.00007
Br29 -0.00061 0.01696 0.00783
Br30 -0.00331 -0.01339 -0.03870
Br31 -0.00207 -0.00216 0.00194
Br32 0.00038 0.00191 -0.00048
Br33 -0.00033 -0.00039 0.00020
Br34 -0.00059 -0.00336 -0.00047
Br35 -0.00151 0.00140 0.00614
Br36 0.00170 0.00113 -0.00164
Br37 0.00045 0.00235 -0.00191
Br38 -0.00021 0.00042 0.00166
Br39 0.00030 0.00037 0.00090
Br40 -0.00024 -0.00064 -0.00114
Br41 -0.00005 -0.00098 0.00093
Br42 -0.00001 0.00054 0.00248
Pb1 -0.00007 0.00133 0.00023
Pb2 0.00008 -0.00024 0.00077
Pb3 -0.00007 0.00076 -0.00019
Pb4 0.00009 -0.00020 -0.00022
Pb5 -0.00031 -0.00036 -0.00132
Pb6 -0.00004 -0.00046 -0.00032

Br30 moved by 0.00024 0.00369 -0.01454
B1 0.00054 -0.00033 -0.00037
B2 -0.00082 -0.00024 -0.00122
B3 -0.00153 0.00103 0.00049
B4 0.00080 0.00035 -0.00094
B5 -0.00297 0.00065 -0.00058
B6 0.00682 -0.01173 -0.03141
Cu1 0.00052 -0.00066 -0.00012
Cu2 0.00048 -0.00009 0.00009
Cu3 -0.00012 -0.00055 0.00019
Cu4 -0.00032 0.00105 -0.00003
Cu5 0.00003 0.00002 -0.00028
Cu6 0.00030 0.00031 -0.00044
Br1 -0.00089 -0.00159 -0.00292
Br2 -0.00037 0.00433 0.00229
Br3 -0.00709 0.01180 0.00761
Br4 -0.00025 -0.00084 0.00167
Br5 0.00067 -0.00080 -0.00230
Br6 -0.00003 -0.00562 -0.00183
Br7 0.00051 0.00009 0.00280
Br8 0.00406 0.00495 -0.00233
Br9 -0.00014 -0.00092 -0.00143
Br10 0.00008 -0.00162 -0.00076
Br11 -0.00053 0.00045 0.00152
Br12 0.00068 -0.00089 -0.00207
Br13 0.00011 -0.00147 0.00124
Br14 0.00033 0.00027 0.00012
Br15 0.00127 -0.00131 -0.00424
Br16 0.00059 0.00515 0.00083
Br17 0.00303 -0.00223 0.00400
Br18 0.00188 0.00233 -0.00446
Br19 -0.00032 0.00144 -0.00077
Br20 -0.00002 -0.00180 -0.00109
Br21 -0.00057 -0.00161 0.00183
Br22 -0.00208 0.00144 -0.00272
Br23 0.00042 0.00016 -0.00078
Br24 -0.00045 -0.00082 0.00032
Br25 -0.00058 0.00037 0.00198
Br26 0.00070 0.00105 -0.00214
Br27 -0.00071 0.00038 0.00239
Br28 0.00001 0.00086 -0.00030
Br29 -0.00272 -0.02206 -0.01397
Br30 0.00019 0.01959 0.04363
Br31 -0.00190 -0.00357 0.00314
Br32 0.00014 0.00078 -0.00138
Br33 0.00071 0.00040 -0.00222
Br34 -0.00060 -0.00343 -0.00051
Br35 -0.00138 0.00138 0.00570
Br36 0.00181 0.00124 -0.00176
Br37 0.00046 0.00238 -0.00209
Br38 -0.00011 0.00080 0.00117
Br39 0.00046 0.00017 0.00082
Br40 -0.00051 -0.00109 -0.00091
Br41 -0.00010 -0.00110 0.00098
Br42 0.00000 0.00027 0.00162
Pb1 -0.00006 0.00135 0.00137
Pb2 0.00009 0.00003 -0.00055
Pb3 -0.00008 0.00118 0.00001
Pb4 -0.00005 -0.00174 0.00122
Pb5 -0.00031 -0.00088 -0.00087
Pb6 -0.00003 0.00099 0.00077

Br31 moved by 0.01500 -0.00002 0.00008
B1 0.00063 -0.00037 -0.00017
B2 -0.00052 -0.00075 -0.00089
B3 -0.00169 0.00109 0.00088
B4 0.06326 0.05266 -0.04956
B5 -0.00296 0.00073 -0.00054
B6 0.00167 -0.00091 -0.00188
Cu1 0.00061 -0.00100 -0.00002
Cu2 0.00054 -0.00014 0.00000
Cu3 -0.00008 -0.00046 0.00004
Cu4 -0.00035 0.00159 0.00005
Cu5 -0.00002 0.00063 0.00029
Cu6 0.00051 -0.00051 -0.00016
Br1 -0.00086 -0.00152 -0.00312
Br2 -0.00053 0.00469 0.00236
Br3 0.00090 -0.00273 0.00269
Br4 -0.00025 -0.00075 0.00103
Br5 0.00062 -0.00086 -0.00224
Br6 -0.00004 -0.00568 -0.00184
Br7 0.00048 0.00007 0.00262
Br8 0.00404 0.00493 -0.00231
Br9 -0.00014 -0.00085 -0.00130
Br10 0.00008 -0.00130 -0.00052
Br11 -0.00054 0.00050 0.00155
Br12 0.00072 -0.00067 -0.00219
Br13 0.00014 -0.00151 0.00126
Br14 0.00032 0.00125 -0.00035
Br15 0.00685 0.00456 -0.02275
Br16 -0.00036 0.02032 -0.00359
Br17 0.00294 -0.00198 0.00367
Br18 0.00069 0.00128 -0.00035
Br19 -0.00023 0.00180 -0.00004
Br20 -0.00002 -0.00179 -0.00109
Br21 -0.00050 -0.00165 0.00162
Br22 -0.00214 0.00151 -0.00280
Br23 0.00042 0.00016 -0.00100
Br24 -0.00045 -0.00072 -0.00049
Br25 -0.00056 0.00026 0.00199
Br26 0.00063 0.00095 -0.00198
Br27 -0.00067 0.00017 0.00229
Br28 0.00003 -0.00031 -0.00075
Br29 -0.00156 -0.00244 -0.00229
Br30 -0.00060 0.00332 0.00233
Br31 -0.07198 -0.07695 0.07544
Br32 0.00027 0.00149 -0.00081
Br33 0.00011 0.00015 -0.00099
Br34 -0.00060 -0.00349 -0.00060
Br35 -0.00137 0.00137 0.00570
Br36 0.00189 0.00132 -0.00186
Br37 0.00046 0.00224 -0.00227
Br38 -0.00015 0.00040 0.00148
Br39 0.00035 0.00018 0.00084
Br40 0.00048 -0.00007 -0.00348
Br41 -0.00010 -0.00078 0.00085
Br42 0.00000 0.00052 0.00202
Pb1 -0.00007 0.00127 0.00102
Pb2 0.00017 -0.00106 0.00196
Pb3 -0.00007 0.00063 0.00059
Pb4 0.00000 -0.00035 -0.00003
Pb5 -0.00032 -0.00027 -0.00044
Pb6 -0.00003 -0.00017 0.00015

Br31 moved by -0.01500 0.00002 -0.00008
B1 0.00029 -0.00048 -0.00110
B2 -0.00093 0.00089 -0.00026
B3 -0.00120 0.00096 -0.00030
B4 -0.06294 -0.05635 0.05149
B5 -0.00267 0.00061 -0.00124
B6 0.00079 0.00268 0.00008
Cu1 0.00049 -0.00020 -0.00021
Cu2 0.00041 0.00022 0.00005
Cu3 -0.00013 -0.00053 0.00023
Cu4 -0.00024 0.00054 -0.00025
Cu5 -0.00002 -0.00031 -0.00067
Cu6 0.00019 0.00027 -0.00078
Br1 -0.00101 -0.00178 -0.00367
Br2 -0.00018 0.00373 0.00200
Br3 0.00103 -0.00320 0.00278
Br4 -0.00024 -0.00088 0.00180
Br5 0.00073 -0.00081 -0.00235
Br6 -0.00003 -0.00551 -0.00173
Br7 0.00064 0.00017 0.00328
Br8 0.00390 0.00478 -0.00213
Br9 -0.00014 -0.00083 -0.00110
Br10 0.00008 -0.00169 -0.00045
Br11 -0.00052 0.00022 0.00156
Br12 0.00077 -0.00088 -0.00222
Br13 0.00006 -0.00153 0.00127
Br14 0.00033 -0.00012 0.00048
Br15 -0.00412 -0.00680 0.01393
Br16 0.00204 -0.00918 0.00525
Br17 0.00297 -0.00245 0.00400
Br18 0.00055 0.00149 -0.00068
Br19 -0.00048 0.00100 -0.00138
Br20 -0.00004 -0.00165 -0.00097
Br21 -0.00072 -0.00154 0.00234
Br22 -0.00194 0.00128 -0.00251
Br23 0.00042 0.00022 -0.00045
Br24 -0.00044 -0.00090 0.00082
Br25 -0.00062 0.00042 0.00206
Br26 0.00078 0.00112 -0.00228
Br27 -0.00076 0.00048 0.00248
Br28 -0.00002 0.00108 0.00038
Br29 -0.00181 -0.00293 -0.00388
Br30 -0.00222 0.00198 0.00214
Br31 0.06801 0.07348 -0.07278
Br32 0.00025 0.00121 -0.00104
Br33 0.00025 -0.00017 -0.00096
Br34 -0.00058 -0.00330 -0.00038
Br35 -0.00152 0.00142 0.00616
Br36 0.00162 0.00104 -0.00154
Br37 0.00045 0.00249 -0.00171
Br38 -0.00017 0.00081 0.00135
Br39 0.00040 0.00036 0.00089
Br40 -0.00122 -0.00165 0.00139
Br41 -0.00006 -0.00130 0.00107
Br42 -0.00001 0.00030 0.00208
Pb1 -0.00006 0.00141 0.00057
Pb2 0.00000 0.00085 -0.00171
Pb3 -0.00008 0.00131 -0.00077
Pb4 0.00003 -0.00157 0.00100
Pb5 -0.00030 -0.00097 -0.00175
Pb6 -0.00004 0.00070 0.00029

Br31 moved by -0.00058 0.01499 -0.00008
B1 0.00067 -0.00030 -0.00001
B2 0.00016 -0.00163 -0.00014
B3 -0.00177 0.00108 0.00105
B4 0.05007 0.09858 -0.07058
B5 -0.00300 0.00072 -0.00047
B6 0.00104 -0.00047 -0.00253
Cu1 0.00068 -0.00124 -0.00009
Cu2 0.00061 -0.00030 -0.00008
Cu3 -0.00002 -0.00049 -0.00013
Cu4 -0.00055 0.00196 -0.00007
Cu5 0.00000 0.00110 0.00050
Cu6 0.00056 -0.00121 -0.00006
Br1 -0.00090 -0.00147 -0.00332
Br2 -0.00079 0.00521 0.00239
Br3 0.00067 -0.00223 0.00260
Br4 -0.00021 -0.00118 0.00043
Br5 0.00056 -0.00087 -0.00218
Br6 -0.00004 -0.00568 -0.00185
Br7 0.00046 0.00005 0.00251
Br8 0.00406 0.00495 -0.00234
Br9 -0.00014 -0.00086 -0.00136
Br10 0.00008 -0.00125 -0.00064
Br11 -0.00058 0.00061 0.00158
Br12 0.00071 -0.00058 -0.00217
Br13 0.00016 -0.00150 0.00128
Br14 0.00032 0.00103 -0.00050
Br15 0.00517 -0.00580 -0.00956
Br16 0.01744 0.03761 -0.00911
Br17 0.00271 -0.00123 0.00308
Br18 0.00060 0.00108 -0.00052
Br19 0.00041 0.00187 0.00016
Br20 -0.00001 -0.00185 -0.00112
Br21 -0.00046 -0.00166 0.00152
Br22 -0.00216 0.00154 -0.00285
Br23 0.00042 0.00014 -0.00111
Br24 -0.00043 -0.00073 -0.00066
Br25 -0.00053 0.00018 0.00199
Br26 0.00054 0.00084 -0.00181
Br27 -0.00062 0.00001 0.00225
Br28 0.00003 -0.00022 -0.00055
Br29 -0.00149 -0.00246 -0.00217
Br30 -0.00169 0.00576 0.00375
Br31 -0.07350 -0.13414 0.08854
Br32 0.00027 0.00154 -0.00092
Br33 -0.00004 0.00020 -0.00076
Br34 -0.00061 -0.00350 -0.00064
Br35 -0.00136 0.00137 0.00564
Br36 0.00194 0.00137 -0.00190
Br37 0.00046 0.00225 -0.00229
Br38 -0.00016 0.00046 0.00145
Br39 0.00036 0.00001 0.00084
Br40 0.00047 0.00035 -0.00419
Br41 -0.00012 -0.00047 0.00077
Br42 0.00000 0.00065 0.00194
Pb1 -0.00007 0.00118 0.00116
Pb2 0.00004 0.00006 0.00224
Pb3 -0.00007 0.00062 0.00082
Pb4 0.00001 -0.00043 0.00005
Pb5 -0.00032 -0.00025 -0.00040
Pb6 -0.00003 -0.00037 0.00053

Br31 moved by 0.00058 -0.01499 0.00008
B1 0.00025 -0.00055 -0.00126
B2 -0.00160 0.00176 -0.00102
B3 -0.00112 0.00096 -0.00047
B4 -0.05282 -0.10292 0.07488
B5 -0.00263 0.00062 -0.00131
B6 0.00141 0.00221 0.00071
Cu1 0.00042 0.00004 -0.00014
Cu2 0.00034 0.00037 0.00013
Cu3 -0.00019 -0.00050 0.00040
Cu4 -0.00004 0.00017 -0.00015
Cu5 -0.00004 -0.00075 -0.00088
Cu6 0.00013 0.00096 -0.00088
Br1 -0.00097 -0.00183 -0.00346
Br2 0.00008 0.00320 0.00198
Br3 0.00125 -0.00368 0.00287
Br4 -0.00029 -0.00044 0.00240
Br5 0.00079 -0.00079 -0.00241
Br6 -0.00003 -0.00551 -0.00172
Br7 0.00066 0.00020 0.00339
Br8 0.00388 0.00476 -0.00211
Br9 -0.00014 -0.00082 -0.00104
Br10 0.00008 -0.00173 -0.00032
Br11 -0.00049 0.00012 0.00152
Br12 0.00079 -0.00097 -0.00224
Br13 0.00003 -0.00155 0.00126
Br14 0.00033 0.00011 0.00062
Br15 -0.00255 0.00376 0.00018
Br16 -0.01651 -0.02733 0.01104
Br17 0.00320 -0.00321 0.00459
Br18 0.00064 0.00169 -0.00050
Br19 -0.00114 0.00093 -0.00157
Br20 -0.00005 -0.00159 -0.00095
Br21 -0.00075 -0.00153 0.00243
Br22 -0.00191 0.00126 -0.00247
Br23 0.00041 0.00025 -0.00034
Br24 -0.00046 -0.00090 0.00099
Br25 -0.00065 0.00051 0.00206
Br26 0.00088 0.00123 -0.00245
Br27 -0.00081 0.00062 0.00251
Br28 -0.00002 0.00098 0.00017
Br29 -0.00187 -0.00289 -0.00399
Br30 -0.00115 -0.00038 0.00075
Br31 0.07351 0.13193 -0.08797
Br32 0.00025 0.00116 -0.00093
Br33 0.00041 -0.00022 -0.00118
Br34 -0.00058 -0.00328 -0.00034
Br35 -0.00154 0.00142 0.00621
Br36 0.00157 0.00100 -0.00150
Br37 0.00045 0.00248 -0.00170
Br38 -0.00016 0.00075 0.00138
Br39 0.00039 0.00053 0.00089
Br40 -0.00120 -0.00210 0.00211
Br41 -0.00005 -0.00161 0.00114
Br42 0.00000 0.00016 0.00216
Pb1 -0.00006 0.00150 0.00043
Pb2 0.00013 -0.00030 -0.00195
Pb3 -0.00008 0.00131 -0.00100
Pb4 0.00002 -0.00148 0.00092
Pb5 -0.00030 -0.00098 -0.00179
Pb6 -0.00004 0.00088 -0.00009

Br31 moved by -0.00024 -0.00369 0.01454
B1 0.00016 -0.00048 -0.00139
B2 -0.00118 0.00139 -0.00011
B3 -0.00105 0.00091 -0.00068
B4 -0.06556 -0.10342 0.11178
B5 -0.00257 0.00053 -0.00148
B6 0.00055 0.00468 0.00169
Cu1 0.00049 -0.00010 -0.00027
Cu2 0.00039 0.00031 0.00004
Cu3 -0.00015 -0.00059 0.00029
Cu4 0.00009 0.00030 -0.00033
Cu5 -0.00005 0.00000 -0.00081
Cu6 0.00032 0.00039 -0.00077
Br1 -0.00104 -0.00183 -0.00388
Br2 -0.00002 0.00335 0.00185
Br3 0.00136 -0.00402 0.00293
Br4 -0.00044 -0.00131 0.00212
Br5 0.00077 -0.00079 -0.00237
Br6 -0.00002 -0.00543 -0.00168
Br7 0.00068 0.00020 0.00349
Br8 0.00386 0.00474 -0.00207
Br9 -0.00014 -0.00082 -0.00105
Br10 0.00008 -0.00181 -0.00050
Br11 -0.00052 0.00017 0.00158
Br12 0.00078 -0.00091 -0.00219
Br13 0.00004 -0.00154 0.00127
Br14 0.00033 -0.00062 0.00076
Br15 -0.01872 -0.01050 0.02822
Br16 -0.00715 -0.00804 -0.00127
Br17 0.00308 -0.00274 0.00422
Br18 0.00060 0.00184 -0.00058
Br19 0.00020 0.00299 0.00148
Br20 -0.00004 -0.00162 -0.00093
Br21 -0.00079 -0.00150 0.00258
Br22 -0.00186 0.00120 -0.00242
Br23 0.00041 0.00023 -0.00027
Br24 -0.00046 -0.00102 0.00124
Br25 -0.00067 0.00058 0.00217
Br26 0.00086 0.00120 -0.00239
Br27 -0.00073 0.00041 0.00251
Br28 0.00003 0.00151 0.00064
Br29 -0.00197 -0.00332 -0.00493
Br30 -0.00103 0.00051 0.00091
Br31 0.09337 0.12291 -0.14501
Br32 0.00025 0.00107 -0.00122
Br33 0.00027 -0.00011 -0.00105
Br34 -0.00057 -0.00323 -0.00030
Br35 -0.00158 0.00144 0.00632
Br36 0.00153 0.00096 -0.00143
Br37 0.00046 0.00259 -0.00149
Br38 -0.00016 0.00099 0.00139
Br39 0.00040 0.00043 0.00087
Br40 -0.00229 -0.00317 0.00392
Br41 -0.00007 -0.00141 0.00112
Br42 -0.00001 0.00031 0.00202
Pb1 -0.00006 0.00139 0.00047
Pb2 -0.00007 0.00170 -0.00332
Pb3 -0.00008 0.00160 -0.00120
Pb4 0.00004 -0.00226 0.00125
Pb5 -0.00030 -0.00119 -0.00231
Pb6 -0.00005 0.00099 0.00056

Br31 moved by 0.00024 0.00369 -0.01454
B1 0.00076 -0.00038 0.00013
B2 -0.00027 -0.00126 -0.00106
B3 -0.00185 0.00114 0.00127
B4 0.06108 0.09524 -0.10731
B5 -0.00306 0.00081 -0.00028
B6 0.00190 -0.00292 -0.00347
Cu1 0.00061 -0.00111 0.00004
Cu2 0.00056 -0.00023 0.00001
Cu3 -0.00007 -0.00039 -0.00001
Cu4 -0.00069 0.00184 0.00014
Cu5 0.00002 0.00031 0.00043
Cu6 0.00037 -0.00064 -0.00017
Br1 -0.00083 -0.00147 -0.00291
Br2 -0.00069 0.00507 0.00251
Br3 0.00057 -0.00192 0.00255
Br4 -0.00006 -0.00032 0.00070
Br5 0.00059 -0.00088 -0.00222
Br6 -0.00005 -0.00577 -0.00189
Br7 0.00043 0.00005 0.00241
Br8 0.00409 0.00498 -0.00238
Br9 -0.00014 -0.00086 -0.00136
Br10 0.00008 -0.00117 -0.00047
Br11 -0.00055 0.00055 0.00153
Br12 0.00071 -0.00064 -0.00222
Br13 0.00016 -0.00151 0.00127
Br14 0.00032 0.00175 -0.00064
Br15 0.02060 0.00815 -0.03647
Br16 0.00858 0.01928 0.00278
Br17 0.00283 -0.00169 0.00346
Br18 0.00064 0.00093 -0.00045
Br19 -0.00093 -0.00023 -0.00295
Br20 -0.00002 -0.00182 -0.00113
Br21 -0.00042 -0.00169 0.00137
Br22 -0.00222 0.00160 -0.00290
Br23 0.00042 0.00015 -0.00118
Br24 -0.00043 -0.00060 -0.00091
Br25 -0.00051 0.00010 0.00188
Br26 0.00055 0.00087 -0.00186
Br27 -0.00070 0.00023 0.00226
Br28 -0.00002 -0.00074 -0.00102
Br29 -0.00140 -0.00203 -0.00124
Br30 -0.00179 0.00471 0.00352
Br31 -0.09148 -0.12181 0.14492
Br32 0.00027 0.00163 -0.00063
Br33 0.00009 0.00009 -0.00090
Br34 -0.00061 -0.00355 -0.00068
Br35 -0.00131 0.00135 0.00553
Br36 0.00198 0.00141 -0.00198
Br37 0.00046 0.00214 -0.00250
Br38 -0.00016 0.00022 0.00143
Br39 0.00034 0.00011 0.00086
Br40 0.00162 0.00153 -0.00617
Br41 -0.00009 -0.00067 0.00079
Br42 0.00000 0.00051 0.00208
Pb1 -0.00007 0.00130 0.00114
Pb2 0.00023 -0.00190 0.00357
Pb3 -0.00006 0.00034 0.00103
Pb4 -0.00001 0.00035 -0.00026
Pb5 -0.00032 -0.00005 0.00014
Pb6 -0.00002 -0.00048 -0.00013

Br32 moved by 0.01500 -0.00002 0.00008
B1 0.00041 -0.00044 -0.00067
B2 -0.00049 0.00036 -0.00055
B3 -0.00145 0.00102 0.00029
B4 0.00036 -0.00077 -0.00008
B5 -0.00281 0.00068 -0.00089
B6 0.00172 0.00120 -0.00124
Cu1 0.00055 -0.00059 -0.00012
Cu2 0.00047 0.00005 0.00003
Cu3 -0.00011 -0.00048 0.00014
Cu4 -0.00029 0.00106 -0.00010
Cu5 -0.00001 0.00015 -0.00019
Cu6 0.00035 -0.00013 -0.00048
Br1 0.00158 -0.00187 -0.00380
Br2 0.00160 0.00426 0.00287
Br3 0.00105 -0.00298 0.00279
Br4 -0.00022 -0.00079 0.00144
Br5 0.00067 -0.00084 -0.00229
Br6 -0.00003 -0.00560 -0.00178
Br7 0.00062 0.00012 0.00302
Br8 0.00397 0.00485 -0.00222
Br9 0.00065 -0.00087 -0.00120
Br10 0.01058 -0.00172 -0.00017
Br11 -0.00053 0.00036 0.00156
Br12 0.00074 -0.00078 -0.00220
Br13 0.00010 -0.00153 0.00126
Br14 -0.00014 0.00041 0.00005
Br15 0.00125 -0.00108 -0.00454
Br16 0.00074 0.00560 0.00083
Br17 0.00297 -0.00229 0.00391
Br18 0.00065 0.00140 -0.00053
Br19 -0.00035 0.00141 -0.00070
Br20 -0.00003 -0.00170 -0.00103
Br21 -0.00061 -0.00160 0.00198
Br22 -0.00204 0.00139 -0.00266
Br23 0.00038 0.00020 -0.00072
Br24 -0.00049 -0.00081 0.00017
Br25 -0.00059 0.00034 0.00202
Br26 0.00071 0.00103 -0.00213
Br27 -0.00072 0.00033 0.00238
Br28 0.00001 0.00038 -0.00019
Br29 0.00133 -0.00354 -0.00285
Br30 -0.00163 0.00264 0.00235
Br31 -0.00196 -0.00284 0.00249
Br32 -0.04863 0.00104 -0.00271
Br33 0.00018 -0.00001 -0.00097
Br34 -0.00059 -0.00339 -0.00049
Br35 -0.00144 0.00140 0.00594
Br36 0.00175 0.00118 -0.00170
Br37 0.00046 0.00236 -0.00199
Br38 -0.00014 0.00061 0.00139
Br39 0.00037 0.00028 0.00086
Br40 -0.00038 -0.00086 -0.00102
Br41 -0.00008 -0.00104 0.00096
Br42 0.00319 0.00024 0.00197
Pb1 -0.00038 0.00149 0.00083
Pb2 0.00003 -0.00011 0.00009
Pb3 0.00008 0.00091 -0.00012
Pb4 0.00003 -0.00095 0.00052
Pb5 -0.00030 -0.00063 -0.00110
Pb6 0.02690 0.00149 0.00131

Br32 moved by -0.01500 0.00002 -0.00008
B1 0.00050 -0.00043 -0.00061
B2 -0.00095 -0.00017 -0.00060
B3 -0.00145 0.00102 0.00029
B4 0.00039 -0.00070 -0.00008
B5 -0.00282 0.00066 -0.00089
B6 0.00074 0.00053 -0.00056
Cu1 0.00055 -0.00060 -0.00011
Cu2 0.00048 0.00003 0.00002
Cu3 -0.00011 -0.00050 0.00013
Cu4 -0.00030 0.00107 -0.00010
Cu5 -0.00002 0.00016 -0.00018
Cu6 0.00034 -0.00011 -0.00046
Br1 -0.00345 -0.00134 -0.00304
Br2 -0.00229 0.00417 0.00139
Br3 0.00087 -0.00295 0.00268
Br4 -0.00028 -0.00084 0.00139
Br5 0.00068 -0.00083 -0.00229
Br6 -0.00004 -0.00559 -0.00178
Br7 0.00050 0.00013 0.00290
Br8 0.00398 0.00486 -0.00223
Br9 -0.00094 -0.00082 -0.00120
Br10 -0.01041 -0.00130 -0.00067
Br11 -0.00053 0.00036 0.00155
Br12 0.00075 -0.00077 -0.00220
Br13 0.00010 -0.00152 0.00126
Br14 0.00079 0.00078 0.00008
Br15 0.00125 -0.00109 -0.00455
Br16 0.00072 0.00557 0.00082
Br17 0.00294 -0.00217 0.00377
Br18 0.00059 0.00138 -0.00051
Br19 -0.00036 0.00140 -0.00070
Br20 -0.00003 -0.00173 -0.00104
Br21 -0.00060 -0.00160 0.00199
Br22 -0.00204 0.00140 -0.00265
Br23 0.00045 0.00018 -0.00072
Br24 -0.00040 -0.00081 0.00017
Br25 -0.00059 0.00035 0.00202
Br26 0.00070 0.00104 -0.00212
Br27 -0.00071 0.00032 0.00238
Br28 0.00001 0.00040 -0.00019
Br29 -0.00471 -0.00195 -0.00337
Br30 -0.00119 0.00261 0.00210
Br31 -0.00198 -0.00287 0.00251
Br32 0.04915 0.00079 -0.00102
Br33 0.00019 -0.00001 -0.00098
Br34 -0.00059 -0.00339 -0.00049
Br35 -0.00145 0.00139 0.00593
Br36 0.00176 0.00118 -0.00170
Br37 0.00045 0.00237 -0.00198
Br38 -0.00018 0.00059 0.00142
Br39 0.00038 0.00027 0.00086
Br40 -0.00038 -0.00086 -0.00103
Br41 -0.00008 -0.00104 0.00095
Br42 -0.00320 0.00048 0.00222
Pb1 0.00025 0.00123 0.00076
Pb2 0.00013 -0.00013 0.00019
Pb3 -0.00023 0.00101 -0.00009
Pb4 -0.00001 -0.00098 0.00050
Pb5 -0.00031 -0.00061 -0.00111
Pb6 -0.02697 -0.00001 0.00099

Br32 moved by -0.00058 0.01499 -0.00008
B1 0.00021 -0.00058 -0.00116
B2 -0.00038 0.00346 0.00278
B3 -0.00140 0.00088 0.00006
B4 0.00016 -0.00119 0.00011
B5 -0.00277 0.00076 -0.00091
B6 0.00085 0.00071 -0.00369
Cu1 0.00057 -0.00056 -0.00024
Cu2 0.00045 0.00019 -0.00004
Cu3 -0.00012 -0.00037 0.00014
Cu4 -0.00029 0.00103 -0.00011
Cu5 0.00003 0.00004 -0.00025
Cu6 0.00040 -0.00023 -0.00059
Br1 -0.00137 0.00294 -0.00742
Br2 -0.00023 0.00272 0.00061
Br3 0.00111 -0.00331 0.00316
Br4 -0.00025 -0.00066 0.00148
Br5 0.00071 -0.00087 -0.00229
Br6 -0.00004 -0.00562 -0.00180
Br7 0.00069 0.00021 0.00321
Br8 0.00394 0.00481 -0.00219
Br9 -0.00018 -0.00161 -0.00166
Br10 -0.00025 -0.00253 0.00439
Br11 -0.00053 0.00032 0.00157
Br12 0.00075 -0.00082 -0.00213
Br13 0.00009 -0.00159 0.00129
Br14 0.00034 0.00096 -0.00004
Br15 0.00127 -0.00105 -0.00468
Br16 0.00078 0.00583 0.00090
Br17 0.00292 -0.00255 0.00327
Br18 0.00063 0.00152 -0.00085
Br19 -0.00035 0.00144 -0.00070
Br20 -0.00002 -0.00161 -0.00093
Br21 -0.00066 -0.00156 0.00211
Br22 -0.00191 0.00129 -0.00245
Br23 0.00042 0.00034 -0.00044
Br24 -0.00045 -0.00029 0.00019
Br25 -0.00060 0.00030 0.00204
Br26 0.00073 0.00103 -0.00217
Br27 -0.00074 0.00036 0.00241
Br28 -0.00001 0.00099 -0.00036
Br29 -0.00191 0.00251 0.00064
Br30 -0.00153 0.00352 0.00302
Br31 -0.00183 -0.00266 0.00226
Br32 0.00239 -0.02756 -0.02511
Br33 0.00015 0.00000 -0.00090
Br34 -0.00057 -0.00327 -0.00042
Br35 -0.00145 0.00136 0.00602
Br36 0.00173 0.00117 -0.00167
Br37 0.00045 0.00241 -0.00202
Br38 -0.00014 0.00077 0.00104
Br39 0.00034 0.00033 0.00092
Br40 -0.00040 -0.00080 -0.00098
Br41 -0.00008 -0.00103 0.00099
Br42 -0.00001 -0.00033 -0.00374
Pb1 -0.00007 0.00449 0.00236
Pb2 0.00010 -0.00100 0.00019
Pb3 -0.00007 -0.00006 -0.00071
Pb4 -0.00003 -0.00181 0.00156
Pb5 -0.00029 -0.00113 -0.00098
Pb6 -0.00126 0.01799 0.02495

Br32 moved by 0.00058 -0.01499 0.00008
B1 0.00070 -0.00028 -0.00010
B2 -0.00106 -0.00331 -0.00396
B3 -0.00149 0.00116 0.00053
B4 0.00059 -0.00027 -0.00028
B5 -0.00285 0.00058 -0.00086
B6 0.00160 0.00106 0.00194
Cu1 0.00053 -0.00063 0.00002
Cu2 0.00051 -0.00011 0.00009
Cu3 -0.00009 -0.00062 0.00013
Cu4 -0.00030 0.00110 -0.00008
Cu5 -0.00006 0.00027 -0.00012
Cu6 0.00028 0.00000 -0.00034
Br1 -0.00050 -0.00607 0.00055
Br2 -0.00047 0.00569 0.00376
Br3 0.00082 -0.00262 0.00231
Br4 -0.00025 -0.00097 0.00137
Br5 0.00065 -0.00078 -0.00230
Br6 -0.00004 -0.00556 -0.00176
Br7 0.00043 0.00003 0.00270
Br8 0.00400 0.00491 -0.00225
Br9 -0.00010 -0.00007 -0.00074
Br10 0.00041 -0.00043 -0.00541
Br11 -0.00054 0.00040 0.00154
Br12 0.00075 -0.00073 -0.00228
Br13 0.00010 -0.00147 0.00124
Br14 0.00031 0.00012 0.00016
Br15 0.00123 -0.00111 -0.00441
Br16 0.00068 0.00533 0.00074
Br17 0.00299 -0.00189 0.00441
Br18 0.00061 0.00125 -0.00016
Br19 -0.00035 0.00138 -0.00072
Br20 -0.00003 -0.00182 -0.00114
Br21 -0.00055 -0.00163 0.00185
Br22 -0.00216 0.00150 -0.00286
Br23 0.00042 0.00004 -0.00102
Br24 -0.00044 -0.00135 0.00015
Br25 -0.00059 0.00038 0.00201
Br26 0.00069 0.00104 -0.00209
Br27 -0.00071 0.00029 0.00236
Br28 0.00002 -0.00022 -0.00001
Br29 -0.00144 -0.00805 -0.00694
Br30 -0.00128 0.00170 0.00143
Br31 -0.00211 -0.00305 0.00274
Br32 -0.00183 0.03071 0.02323
Br33 0.00023 -0.00001 -0.00105
Br34 -0.00062 -0.00352 -0.00056
Br35 -0.00144 0.00142 0.00584
Br36 0.00178 0.00120 -0.00173
Br37 0.00046 0.00232 -0.00196
Br38 -0.00018 0.00044 0.00179
Br39 0.00040 0.00021 0.00081
Br40 -0.00034 -0.00092 -0.00108
Br41 -0.00008 -0.00106 0.00093
Br42 0.00001 0.00111 0.00794
Pb1 -0.00006 -0.00184 -0.00078
Pb2 0.00006 0.00080 0.00004
Pb3 -0.00007 0.00202 0.00054
Pb4 0.00006 -0.00011 -0.00061
Pb5 -0.00033 -0.00010 -0.00121
Pb6 0.00112 -0.01787 -0.02433

Br32 moved by -0.00024 -0.00369 0.01454
B1 -0.00005 -0.00092 -0.00207
B2 -0.00174 0.00304 -0.00128
B3 -0.00124 0.00090 -0.00027
B4 0.00013 -0.00022 0.00077
B5 -0.00232 0.00088 -0.00180
B6 0.00137 -0.00023 -0.00259
Cu1 0.00065 -0.00071 -0.00041
Cu2 0.00058 0.00006 -0.00034
Cu3 -0.00006 -0.00022 -0.00021
Cu4 -0.00025 0.00129 -0.00032
Cu5 0.00004 0.00013 -0.00037
Cu6 0.00044 -0.00028 -0.00067
Br1 -0.00094 -0.00501 -0.00256
Br2 0.00050 0.00148 0.00616
Br3 0.00076 -0.00295 0.00263
Br4 -0.00027 -0.00120 0.00041
Br5 0.00059 -0.00097 -0.00214
Br6 -0.00005 -0.00563 -0.00172
Br7 0.00086 0.00033 0.00370
Br8 0.00367 0.00452 -0.00187
Br9 -0.00014 -0.00110 -0.00037
Br10 -0.00011 -0.00225 0.00515
Br11 -0.00058 0.00038 0.00168
Br12 0.00071 -0.00076 -0.00204
Br13 0.00009 -0.00162 0.00137
Br14 0.00023 0.00340 -0.00020
Br15 0.00139 -0.00123 -0.00510
Br16 0.00075 0.00540 0.00056
Br17 0.00332 -0.00305 0.00426
Br18 0.00063 0.00140 -0.00146
Br19 -0.00034 0.00139 -0.00068
Br20 -0.00007 -0.00131 -0.00073
Br21 -0.00072 -0.00154 0.00238
Br22 -0.00179 0.00117 -0.00227
Br23 0.00040 0.00042 -0.00040
Br24 -0.00045 -0.00001 -0.00044
Br25 -0.00062 0.00025 0.00217
Br26 0.00067 0.00092 -0.00194
Br27 -0.00075 0.00028 0.00248
Br28 0.00000 0.00055 -0.00052
Br29 -0.00154 -0.00162 -0.00208
Br30 -0.00163 0.00361 0.00279
Br31 -0.00189 -0.00289 0.00227
Br32 0.00051 -0.01566 -0.06041
Br33 0.00014 0.00004 -0.00088
Br34 -0.00056 -0.00322 -0.00040
Br35 -0.00162 0.00141 0.00670
Br36 0.00163 0.00104 -0.00158
Br37 0.00045 0.00231 -0.00198
Br38 -0.00014 -0.00021 0.00082
Br39 0.00033 0.00030 0.00099
Br40 -0.00039 -0.00081 -0.00096
Br41 -0.00011 -0.00097 0.00104
Br42 -0.00007 -0.00386 0.00676
Pb1 -0.00009 0.00400 -0.00070
Pb2 0.00008 -0.00106 0.00228
Pb3 -0.00004 -0.00092 -0.00070
Pb4 -0.00002 -0.00048 0.00307
Pb5 -0.00030 -0.00039 -0.00108
Pb6 0.00000 0.02237 0.04512

Br32 moved by 0.00024 0.00369 -0.01454
B1 0.00097 0.00006 0.00081
B2 0.00029 -0.00295 0.00011
B3 -0.00165 0.00114 0.00085
B4 0.00062 -0.00125 -0.00094
B5 -0.00331 0.00045 0.00002
B6 0.00107 0.00202 0.00080
Cu1 0.00044 -0.00048 0.00018
Cu2 0.00037 0.00002 0.00040
Cu3 -0.00016 -0.00077 0.00049
Cu4 -0.00034 0.00083 0.00012
Cu5 -0.00007 0.00018 -0.00001
Cu6 0.00025 0.00005 -0.00026
Br1 -0.00092 0.00175 -0.00421
Br2 -0.00122 0.00700 -0.00198
Br3 0.00117 -0.00300 0.00283
Br4 -0.00023 -0.00043 0.00244
Br5 0.00077 -0.00069 -0.00245
Br6 -0.00002 -0.00555 -0.00184
Br7 0.00026 -0.00009 0.00221
Br8 0.00427 0.00520 -0.00257
Br9 -0.00014 -0.00058 -0.00204
Br10 0.00027 -0.00071 -0.00612
Br11 -0.00049 0.00033 0.00142
Br12 0.00079 -0.00080 -0.00236
Br13 0.00011 -0.00143 0.00115
Br14 0.00042 -0.00229 0.00033
Br15 0.00111 -0.00093 -0.00400
Br16 0.00071 0.00576 0.00109
Br17 0.00259 -0.00139 0.00341
Br18 0.00060 0.00138 0.00044
Br19 -0.00036 0.00142 -0.00073
Br20 0.00001 -0.00213 -0.00133
Br21 -0.00049 -0.00165 0.00159
Br22 -0.00228 0.00163 -0.00304
Br23 0.00043 -0.00004 -0.00104
Br24 -0.00044 -0.00163 0.00078
Br25 -0.00056 0.00044 0.00188
Br26 0.00074 0.00115 -0.00232
Br27 -0.00069 0.00038 0.00227
Br28 0.00001 0.00022 0.00015
Br29 -0.00183 -0.00373 -0.00409
Br30 -0.00118 0.00162 0.00167
Br31 -0.00205 -0.00282 0.00273
Br32 0.00005 0.01756 0.05804
Br33 0.00024 -0.00006 -0.00106
Br34 -0.00062 -0.00356 -0.00057
Br35 -0.00127 0.00137 0.00515
Br36 0.00188 0.00132 -0.00182
Br37 0.00047 0.00242 -0.00199
Br38 -0.00018 0.00143 0.00202
Br39 0.00041 0.00024 0.00073
Br40 -0.00035 -0.00092 -0.00109
Br41 -0.00005 -0.00112 0.00087
Br42 0.00006 0.00460 -0.00253
Pb1 -0.00004 -0.00135 0.00232
Pb2 0.00009 0.00085 -0.00206
Pb3 -0.00011 0.00288 0.00051
Pb4 0.00005 -0.00145 -0.00212
Pb5 -0.00031 -0.00085 -0.00111
Pb6 -0.00010 -0.02106 -0.04413

Br33 moved by 0.01500 -0.00002 0.00008
B1 0.00048 -0.00032 -0.00050
B2 -0.00082 0.00025 -0.00057
B3 -0.00150 0.00104 0.00028
B4 0.00048 -0.00059 -0.00023
B5 -0.00281 0.00074 -0.00086
B6 0.00140 0.00064 -0.00051
Cu1 0.00544 0.00002 -0.00102
Cu2 0.00090 0.00018 -0.00043
Cu3 -0.00005 -0.00040 0.00017
Cu4 -0.00033 0.00136 -0.00013
Cu5 -0.00017 0.00021 -0.00003
Cu6 0.02549 -0.01891 -0.02571
Br1 -0.00092 -0.00167 -0.00340
Br2 -0.00031 0.00412 0.00213
Br3 0.00049 -0.00206 0.00348
Br4 -0.00025 -0.00082 0.00144
Br5 0.00064 -0.00088 -0.00224
Br6 -0.00004 -0.00562 -0.00179
Br7 0.00053 0.00010 0.00286
Br8 0.00398 0.00484 -0.00222
Br9 -0.00014 -0.00086 -0.00124
Br10 0.00008 -0.00151 -0.00054
Br11 -0.00194 0.00032 0.00158
Br12 0.00324 -0.00667 -0.00157
Br13 0.00011 -0.00170 0.00127
Br14 0.00033 0.00053 0.00004
Br15 0.00118 -0.00110 -0.00439
Br16 0.00073 0.00559 0.00084
Br17 0.00300 -0.00230 0.00388
Br18 0.00062 0.00142 -0.00056
Br19 -0.00024 0.00118 -0.00074
Br20 -0.00001 -0.00181 -0.00106
Br21 -0.00060 -0.00161 0.00198
Br22 -0.00206 0.00141 -0.00269
Br23 0.00042 0.00019 -0.00076
Br24 -0.00045 -0.00080 0.00017
Br25 -0.00057 0.00023 0.00201
Br26 0.00068 0.00098 -0.00213
Br27 -0.00072 0.00006 0.00252
Br28 0.00001 0.00046 -0.00021
Br29 -0.00179 -0.00262 -0.00340
Br30 -0.00100 0.00267 0.00173
Br31 -0.00204 -0.00309 0.00254
Br32 0.00026 0.00131 -0.00099
Br33 -0.04176 0.02525 0.02872
Br34 -0.00058 -0.00338 -0.00051
Br35 -0.00144 0.00138 0.00591
Br36 0.00180 0.00120 -0.00164
Br37 0.00046 0.00236 -0.00200
Br38 -0.00016 0.00063 0.00137
Br39 0.00011 0.00191 0.00265
Br40 0.00331 -0.00866 0.00154
Br41 0.00696 0.00355 -0.00788
Br42 0.00000 0.00040 0.00199
Pb1 -0.00006 0.00136 0.00089
Pb2 0.00008 -0.00010 0.00006
Pb3 -0.00008 0.00097 -0.00001
Pb4 0.00001 -0.00106 0.00064
Pb5 -0.00031 -0.00066 -0.00105
Pb6 -0.00004 0.00033 0.00032

Br33 moved by -0.01500 0.00002 -0.00008
B1 0.00044 -0.00053 -0.00076
B2 -0.00063 -0.00011 -0.00059
B3 -0.00140 0.00100 0.00031
B4 0.00027 -0.00088 0.00005
B5 -0.00282 0.00061 -0.00090
B6 0.00106 0.00109 -0.00128
Cu1 -0.00437 -0.00148 0.00100
Cu2 0.00005 -0.00010 0.00050
Cu3 -0.00017 -0.00059 0.00010
Cu4 -0.00026 0.00076 -0.00007
Cu5 0.00014 0.00010 -0.00035
Cu6 -0.02356 0.01767 0.02344
Br1 -0.00094 -0.00163 -0.00339
Br2 -0.00039 0.00429 0.00223
Br3 0.00142 -0.00389 0.00197
Br4 -0.00025 -0.00081 0.00140
Br5 0.00072 -0.00079 -0.00235
Br6 -0.00003 -0.00557 -0.00177
Br7 0.00058 0.00015 0.00305
Br8 0.00397 0.00488 -0.00222
Br9 -0.00014 -0.00082 -0.00116
Br10 0.00008 -0.00147 -0.00043
Br11 0.00088 0.00042 0.00150
Br12 -0.00167 0.00517 -0.00289
Br13 0.00008 -0.00134 0.00125
Br14 0.00033 0.00059 0.00008
Br15 0.00132 -0.00106 -0.00469
Br16 0.00073 0.00558 0.00081
Br17 0.00291 -0.00215 0.00380
Br18 0.00062 0.00136 -0.00047
Br19 -0.00047 0.00163 -0.00067
Br20 -0.00005 -0.00162 -0.00101
Br21 -0.00061 -0.00159 0.00198
Br22 -0.00202 0.00138 -0.00264
Br23 0.00042 0.00020 -0.00068
Br24 -0.00044 -0.00084 0.00017
Br25 -0.00061 0.00045 0.00204
Br26 0.00073 0.00108 -0.00213
Br27 -0.00071 0.00059 0.00225
Br28 0.00001 0.00031 -0.00017
Br29 -0.00158 -0.00273 -0.00279
Br30 -0.00182 0.00257 0.00275
Br31 -0.00190 -0.00262 0.00247
Br32 0.00026 0.00139 -0.00087
Br33 0.04101 -0.02388 -0.02921
Br34 -0.00060 -0.00340 -0.00047
Br35 -0.00145 0.00141 0.00594
Br36 0.00171 0.00116 -0.00177
Br37 0.00046 0.00236 -0.00197
Br38 -0.00016 0.00059 0.00147
Br39 0.00066 -0.00142 -0.00100
Br40 -0.00413 0.00676 -0.00357
Br41 -0.00723 -0.00558 0.00956
Br42 0.00000 0.00043 0.00211
Pb1 -0.00007 0.00132 0.00071
Pb2 0.00008 -0.00011 0.00018
Pb3 -0.00007 0.00096 -0.00018
Pb4 0.00002 -0.00087 0.00033
Pb5 -0.00031 -0.00057 -0.00113
Pb6 -0.00003 0.00019 0.00014

Br33 moved by -0.00058 0.01499 -0.00008
B1 0.00057 -0.00095 -0.00089
B2 -0.00069 -0.00029 -0.00083
B3 -0.00114 0.00150 0.00026
B4 0.00008 -0.00120 0.00028
B5 -0.00327 0.00018 -0.00047
B6 0.00072 0.00233 -0.00082
Cu1 0.00142 0.04289 -0.03012
Cu2 0.00041 -0.00089 0.00055
Cu3 -0.00009 -0.00139 0.00014
Cu4 -0.00009 -0.00032 -0.00007
Cu5 0.00052 -0.00116 -0.00106
Cu6 -0.01784 0.01838 0.01372
Br1 -0.00090 -0.00158 -0.00318
Br2 -0.00044 0.00445 0.00219
Br3 0.00189 -0.00217 0.00519
Br4 -0.00025 -0.00078 0.00140
Br5 0.00081 -0.00055 -0.00246
Br6 0.00002 -0.00547 -0.00178
Br7 0.00060 0.00023 0.00320
Br8 0.00420 0.00530 -0.00244
Br9 -0.00014 -0.00080 -0.00123
Br10 0.00008 -0.00140 -0.00044
Br11 -0.00048 -0.00028 0.00098
Br12 -0.00710 0.01586 0.00025
Br13 -0.00006 -0.00096 0.00141
Br14 0.00032 0.00063 0.00011
Br15 0.00135 -0.00104 -0.00478
Br16 0.00076 0.00573 0.00079
Br17 0.00295 -0.00217 0.00388
Br18 0.00062 0.00133 -0.00063
Br19 -0.00051 0.00219 -0.00067
Br20 -0.00012 -0.00133 -0.00098
Br21 -0.00063 -0.00166 0.00192
Br22 -0.00208 0.00146 -0.00268
Br23 0.00041 0.00020 -0.00065
Br24 -0.00044 -0.00085 0.00016
Br25 -0.00072 0.00111 0.00197
Br26 0.00061 0.00155 -0.00202
Br27 -0.00090 0.00119 0.00234
Br28 0.00001 0.00036 -0.00028
Br29 -0.00161 -0.00289 -0.00311
Br30 -0.00125 0.00201 0.00168
Br31 -0.00181 -0.00263 0.00245
Br32 0.00026 0.00135 -0.00087
Br33 0.02560 -0.09166 0.01514
Br34 -0.00069 -0.00376 -0.00038
Br35 -0.00131 0.00144 0.00563
Br36 0.00164 0.00110 -0.00174
Br37 0.00046 0.00231 -0.00208
Br38 -0.00016 0.00058 0.00130
Br39 0.00144 0.00256 0.00450
Br40 -0.00653 0.01675 -0.00220
Br41 0.00391 -0.00802 -0.00534
Br42 0.00000 0.00037 0.00203
Pb1 -0.00006 0.00124 0.00095
Pb2 0.00009 -0.00017 0.00023
Pb3 -0.00007 0.00094 -0.00026
Pb4 0.00001 -0.00086 0.00068
Pb5 -0.00031 -0.00055 -0.00093
Pb6 -0.00003 0.00025 0.00007

Br33 moved by 0.00058 -0.01499 0.00008
B1 0.00035 0.00009 -0.00037
B2 -0.00076 0.00043 -0.00032
B3 -0.00176 0.00054 0.00032
B4 0.00067 -0.00028 -0.00045
B5 -0.00236 0.00116 -0.00130
B6 0.00174 -0.00056 -0.00095
Cu1 -0.00030 -0.04162 0.02762
Cu2 0.00054 0.00101 -0.00051
Cu3 -0.00013 0.00041 0.00014
Cu4 -0.00050 0.00246 -0.00013
Cu5 -0.00056 0.00146 0.00068
Cu6 0.01927 -0.01895 -0.01534
Br1 -0.00097 -0.00172 -0.00361
Br2 -0.00026 0.00396 0.00217
Br3 0.00005 -0.00376 0.00033
Br4 -0.00025 -0.00085 0.00144
Br5 0.00057 -0.00114 -0.00212
Br6 -0.00009 -0.00572 -0.00179
Br7 0.00052 0.00002 0.00271
Br8 0.00374 0.00442 -0.00201
Br9 -0.00015 -0.00088 -0.00116
Br10 0.00008 -0.00157 -0.00051
Br11 -0.00059 0.00104 0.00208
Br12 0.00838 -0.01698 -0.00461
Br13 0.00027 -0.00210 0.00113
Br14 0.00033 0.00049 0.00001
Br15 0.00115 -0.00112 -0.00431
Br16 0.00070 0.00544 0.00086
Br17 0.00296 -0.00228 0.00380
Br18 0.00062 0.00145 -0.00041
Br19 -0.00019 0.00062 -0.00074
Br20 0.00006 -0.00211 -0.00109
Br21 -0.00058 -0.00153 0.00204
Br22 -0.00200 0.00134 -0.00264
Br23 0.00042 0.00018 -0.00080
Br24 -0.00045 -0.00077 0.00019
Br25 -0.00047 -0.00042 0.00208
Br26 0.00080 0.00053 -0.00224
Br27 -0.00053 -0.00055 0.00242
Br28 0.00001 0.00041 -0.00009
Br29 -0.00176 -0.00248 -0.00308
Br30 -0.00156 0.00323 0.00278
Br31 -0.00214 -0.00307 0.00255
Br32 0.00026 0.00135 -0.00099
Br33 -0.02600 0.08957 -0.01418
Br34 -0.00049 -0.00302 -0.00059
Br35 -0.00158 0.00134 0.00623
Br36 0.00187 0.00127 -0.00166
Br37 0.00045 0.00242 -0.00189
Br38 -0.00016 0.00064 0.00152
Br39 -0.00067 -0.00207 -0.00287
Br40 0.00599 -0.01889 0.00016
Br41 -0.00411 0.00586 0.00736
Br42 0.00000 0.00044 0.00207
Pb1 -0.00007 0.00143 0.00065
Pb2 0.00008 -0.00003 0.00002
Pb3 -0.00008 0.00099 0.00007
Pb4 0.00002 -0.00106 0.00030
Pb5 -0.00031 -0.00070 -0.00127
Pb6 -0.00004 0.00028 0.00036

Br33 moved by -0.00024 -0.00369 0.01454
B1 0.00045 -0.00056 -0.00072
B2 -0.00062 -0.00005 -0.00054
B3 -0.00138 0.00092 -0.00001
B4 0.00050 -0.00055 -0.00021
B5 -0.00256 0.00089 -0.00118
B6 0.00097 0.00051 -0.00171
Cu1 -0.00185 -0.03929 0.03666
Cu2 0.00026 0.00003 0.00082
Cu3 -0.00015 -0.00022 0.00018
Cu4 -0.00037 0.00146 -0.00004
Cu5 -0.00052 0.00037 0.00136
Cu6 -0.01706 0.01114 0.02568
Br1 -0.00096 -0.00164 -0.00346
Br2 -0.00037 0.00419 0.00225
Br3 0.00193 -0.00128 0.00534
Br4 -0.00025 -0.00082 0.00146
Br5 0.00065 -0.00085 -0.00228
Br6 -0.00007 -0.00566 -0.00177
Br7 0.00057 0.00015 0.00302
Br8 0.00385 0.00464 -0.00208
Br9 -0.00014 -0.00083 -0.00109
Br10 0.00008 -0.00150 -0.00037
Br11 -0.00063 0.00023 0.00052
Br12 0.00444 -0.00516 -0.00711
Br13 0.00018 -0.00158 0.00106
Br14 0.00033 0.00056 0.00013
Br15 0.00125 -0.00109 -0.00454
Br16 0.00069 0.00545 0.00082
Br17 0.00290 -0.00214 0.00379
Br18 0.00062 0.00139 -0.00034
Br19 -0.00033 0.00112 -0.00067
Br20 -0.00003 -0.00166 -0.00101
Br21 -0.00065 -0.00156 0.00218
Br22 -0.00203 0.00141 -0.00265
Br23 0.00042 0.00022 -0.00065
Br24 -0.00045 -0.00082 0.00025
Br25 -0.00055 0.00002 0.00210
Br26 0.00079 0.00086 -0.00223
Br27 -0.00053 0.00004 0.00212
Br28 0.00001 0.00027 -0.00003
Br29 -0.00146 -0.00262 -0.00256
Br30 -0.00185 0.00281 0.00363
Br31 -0.00203 -0.00270 0.00249
Br32 0.00027 0.00142 -0.00083
Br33 0.02288 0.03537 -0.08248
Br34 -0.00058 -0.00326 -0.00052
Br35 -0.00152 0.00137 0.00613
Br36 0.00173 0.00113 -0.00163
Br37 0.00046 0.00239 -0.00186
Br38 -0.00016 0.00055 0.00160
Br39 0.00133 0.00317 0.00199
Br40 0.00160 -0.00384 -0.00563
Br41 -0.00963 -0.00588 0.02353
Br42 -0.00001 0.00045 0.00220
Pb1 -0.00007 0.00136 0.00052
Pb2 0.00008 -0.00005 -0.00001
Pb3 -0.00007 0.00094 -0.00025
Pb4 0.00002 -0.00086 -0.00001
Pb5 -0.00031 -0.00055 -0.00141
Pb6 -0.00003 0.00015 0.00003

Br33 moved by 0.00024 0.00369 -0.01454
B1 0.00047 -0.00031 -0.00055
B2 -0.00083 0.00019 -0.00062
B3 -0.00151 0.00112 0.00058
B4 0.00026 -0.00092 0.00004
B5 -0.00307 0.00046 -0.00060
B6 0.00147 0.00124 -0.00010
Cu1 0.00307 0.04080 -0.03860
Cu2 0.00069 0.00006 -0.00077
Cu3 -0.00007 -0.00076 0.00010
Cu4 -0.00023 0.00068 -0.00016
Cu5 0.00047 -0.00005 -0.00172
Cu6 0.01833 -0.01192 -0.02687
Br1 -0.00091 -0.00165 -0.00333
Br2 -0.00033 0.00422 0.00211
Br3 0.00002 -0.00460 0.00019
Br4 -0.00025 -0.00081 0.00139
Br5 0.00071 -0.00083 -0.00231
Br6 -0.00001 -0.00554 -0.00180
Br7 0.00055 0.00009 0.00290
Br8 0.00409 0.00508 -0.00236
Br9 -0.00014 -0.00086 -0.00130
Br10 0.00008 -0.00149 -0.00059
Br11 -0.00042 0.00054 0.00258
Br12 -0.00294 0.00348 0.00275
Br13 0.00002 -0.00147 0.00147
Br14 0.00033 0.00057 0.00000
Br15 0.00125 -0.00107 -0.00455
Br16 0.00077 0.00572 0.00082
Br17 0.00302 -0.00231 0.00389
Br18 0.00062 0.00138 -0.00068
Br19 -0.00038 0.00169 -0.00074
Br20 -0.00003 -0.00177 -0.00105
Br21 -0.00056 -0.00163 0.00179
Br22 -0.00205 0.00139 -0.00267
Br23 0.00042 0.00017 -0.00079
Br24 -0.00044 -0.00080 0.00010
Br25 -0.00063 0.00066 0.00195
Br26 0.00062 0.00120 -0.00203
Br27 -0.00089 0.00060 0.00265
Br28 0.00001 0.00050 -0.00033
Br29 -0.00191 -0.00274 -0.00361
Br30 -0.00098 0.00244 0.00090
Br31 -0.00192 -0.00301 0.00251
Br32 0.00026 0.00128 -0.00103
Br33 -0.02347 -0.03775 0.08291
Br34 -0.00061 -0.00352 -0.00044
Br35 -0.00137 0.00141 0.00573
Br36 0.00177 0.00123 -0.00176
Br37 0.00046 0.00234 -0.00211
Br38 -0.00016 0.00065 0.00122
Br39 -0.00055 -0.00268 -0.00031
Br40 -0.00240 0.00224 0.00351
Br41 0.00974 0.00395 -0.02212
Br42 0.00000 0.00036 0.00191
Pb1 -0.00006 0.00132 0.00108
Pb2 0.00009 -0.00016 0.00022
Pb3 -0.00008 0.00099 0.00006
Pb4 0.00001 -0.00107 0.00095
Pb5 -0.00031 -0.00068 -0.00080
Pb6 -0.00004 0.00037 0.00039

Br34 moved by 0.01500 -0.00002 0.00008
B1 0.00072 -0.00153 -0.00097
B2 -0.00075 0.00002 -0.00069
B3 0.03240 0.04458 0.01707
B4 0.00039 -0.00072 -0.00010
B5 -0.00354 -0.00040 -0.00032
B6 0.00119 0.00092 -0.00094
Cu1 0.00050 -0.00024 -0.00016
Cu2 0.00058 -0.00016 -0.00019
Cu3 -0.00005 -0.00072 0.00009
Cu4 -0.00027 0.00088 -0.00006
Cu5 -0.00002 0.00000 -0.00003
Cu6 0.00025 0.00039 -0.00030
Br1 -0.00091 -0.00164 -0.00333
Br2 -0.00036 0.00425 0.00220
Br3 0.00098 -0.00300 0.00275
Br4 -0.00024 -0.00081 0.00148
Br5 0.00064 -0.00073 -0.00225
Br6 0.00008 -0.00526 -0.00168
Br7 0.00058 0.00029 0.00322
Br8 0.00543 0.00425 -0.00267
Br9 -0.00014 -0.00076 -0.00123
Br10 0.00008 -0.00129 -0.00046
Br11 -0.00065 0.00003 0.00116
Br12 0.00077 -0.00087 -0.00217
Br13 0.00007 -0.00144 0.00128
Br14 0.00031 0.00054 0.00028
Br15 0.00125 -0.00108 -0.00452
Br16 0.00073 0.00557 0.00081
Br17 0.00297 -0.00223 0.00387
Br18 0.00063 0.00138 -0.00053
Br19 -0.00035 0.00147 -0.00073
Br20 -0.00009 -0.00114 -0.00075
Br21 -0.00790 -0.00233 0.00022
Br22 -0.00222 0.00178 -0.00283
Br23 0.00020 0.00033 -0.00042
Br24 -0.00041 -0.00098 0.00025
Br25 -0.00060 0.00042 0.00203
Br26 0.00069 0.00112 -0.00212
Br27 -0.00072 0.00038 0.00236
Br28 0.00007 0.00032 -0.00026
Br29 -0.00167 -0.00268 -0.00307
Br30 -0.00140 0.00261 0.00223
Br31 -0.00198 -0.00287 0.00251
Br32 0.00026 0.00137 -0.00089
Br33 0.00020 -0.00011 -0.00098
Br34 -0.03359 -0.06395 -0.01057
Br35 -0.00134 0.00146 0.00559
Br36 0.00589 0.02045 -0.00513
Br37 0.00215 0.00223 -0.00301
Br38 -0.00013 0.00049 0.00137
Br39 0.00052 0.00032 0.00051
Br40 -0.00036 -0.00099 -0.00103
Br41 -0.00018 -0.00158 0.00134
Br42 0.00000 0.00047 0.00202
Pb1 -0.00006 0.00109 0.00102
Pb2 0.00007 0.00002 -0.00004
Pb3 -0.00005 0.00089 -0.00066
Pb4 0.00001 -0.00095 0.00052
Pb5 -0.00051 -0.00001 -0.00116
Pb6 -0.00003 0.00014 0.00013

Br34 moved by -0.01500 0.00002 -0.00008
B1 0.00020 0.00066 -0.00031
B2 -0.00070 0.00012 -0.00046
B3 -0.03456 -0.04241 -0.01641
B4 0.00036 -0.00076 -0.00007
B5 -0.00209 0.00171 -0.00146
B6 0.00126 0.00085 -0.00085
Cu1 0.00060 -0.00094 -0.00007
Cu2 0.00037 0.00024 0.00024
Cu3 -0.00017 -0.00028 0.00019
Cu4 -0.00032 0.00124 -0.00013
Cu5 -0.00001 0.00031 -0.00034
Cu6 0.00043 -0.00062 -0.00063
Br1 -0.00095 -0.00166 -0.00347
Br2 -0.00034 0.00416 0.00216
Br3 0.00095 -0.00294 0.00273
Br4 -0.00026 -0.00082 0.00136
Br5 0.00071 -0.00094 -0.00233
Br6 -0.00016 -0.00592 -0.00188
Br7 0.00054 -0.00004 0.00269
Br8 0.00250 0.00553 -0.00177
Br9 -0.00015 -0.00092 -0.00117
Br10 0.00009 -0.00169 -0.00051
Br11 -0.00040 0.00069 0.00195
Br12 0.00073 -0.00069 -0.00223
Br13 0.00013 -0.00161 0.00125
Br14 0.00034 0.00058 -0.00015
Br15 0.00125 -0.00108 -0.00457
Br16 0.00073 0.00560 0.00083
Br17 0.00294 -0.00222 0.00381
Br18 0.00061 0.00140 -0.00050
Br19 -0.00035 0.00134 -0.00068
Br20 0.00003 -0.00229 -0.00130
Br21 0.00670 -0.00069 0.00392
Br22 -0.00186 0.00102 -0.00248
Br23 0.00064 0.00007 -0.00101
Br24 -0.00048 -0.00064 0.00010
Br25 -0.00058 0.00027 0.00202
Br26 0.00072 0.00094 -0.00213
Br27 -0.00072 0.00028 0.00240
Br28 -0.00006 0.00045 -0.00011
Br29 -0.00170 -0.00268 -0.00312
Br30 -0.00141 0.00263 0.00223
Br31 -0.00196 -0.00284 0.00249
Br32 0.00026 0.00132 -0.00097
Br33 0.00018 0.00009 -0.00097
Br34 0.03152 0.05700 0.00939
Br35 -0.00155 0.00133 0.00627
Br36 -0.00221 -0.01830 0.00179
Br37 -0.00124 0.00251 -0.00104
Br38 -0.00019 0.00072 0.00146
Br39 0.00023 0.00022 0.00121
Br40 -0.00038 -0.00074 -0.00102
Br41 0.00001 -0.00051 0.00056
Br42 0.00000 0.00035 0.00208
Pb1 -0.00007 0.00158 0.00058
Pb2 0.00010 -0.00024 0.00027
Pb3 -0.00010 0.00103 0.00045
Pb4 0.00002 -0.00097 0.00045
Pb5 -0.00011 -0.00120 -0.00104
Pb6 -0.00004 0.00038 0.00031

Br34 moved by -0.00058 0.01499 -0.00008
B1 0.00146 -0.00307 -0.00090
B2 -0.00089 -0.00019 -0.00128
B3 0.03972 0.18948 0.05646
B4 0.00052 -0.00065 -0.00037
B5 -0.00489 -0.00109 0.00131
B6 0.00104 0.00100 -0.00120
Cu1 0.00042 0.00045 -0.00061
Cu2 0.00103 -0.00060 -0.00064
Cu3 0.00008 -0.00124 -0.00002
Cu4 -0.00022 0.00055 -0.00004
Cu5 -0.00004 -0.00019 0.00018
Cu6 0.00009 0.00109 -0.00021
Br1 -0.00082 -0.00157 -0.00298
Br2 -0.00040 0.00443 0.00232
Br3 0.00105 -0.00311 0.00283
Br4 -0.00025 -0.00068 0.00191
Br5 0.00051 -0.00042 -0.00212
Br6 0.00062 -0.00426 -0.00163
Br7 0.00053 0.00049 0.00318
Br8 0.00328 0.01085 -0.00354
Br9 -0.00013 -0.00061 -0.00136
Br10 0.00006 -0.00063 -0.00039
Br11 -0.00145 0.00064 0.00295
Br12 0.00089 -0.00108 -0.00213
Br13 0.00004 -0.00123 0.00120
Br14 0.00032 0.00063 0.00101
Br15 0.00121 -0.00106 -0.00428
Br16 0.00072 0.00553 0.00084
Br17 0.00305 -0.00229 0.00403
Br18 0.00062 0.00135 -0.00056
Br19 -0.00038 0.00158 -0.00074
Br20 -0.00034 -0.00048 -0.00042
Br21 0.00047 0.01422 0.02262
Br22 -0.00261 0.00240 -0.00327
Br23 0.00047 0.00114 0.00054
Br24 -0.00048 -0.00127 0.00149
Br25 -0.00062 0.00059 0.00203
Br26 0.00065 0.00132 -0.00208
Br27 -0.00070 0.00046 0.00231
Br28 0.00003 0.00001 -0.00070
Br29 -0.00161 -0.00268 -0.00289
Br30 -0.00139 0.00262 0.00227
Br31 -0.00206 -0.00297 0.00264
Br32 0.00026 0.00147 -0.00072
Br33 0.00020 -0.00037 -0.00093
Br34 -0.05721 -0.24569 -0.07118
Br35 -0.00124 0.00125 0.00519
Br36 0.01859 0.03181 -0.00585
Br37 0.00040 0.00091 -0.00478
Br38 -0.00016 0.00021 0.00120
Br39 0.00062 0.00029 0.00021
Br40 -0.00036 -0.00111 -0.00105
Br41 -0.00022 -0.00115 0.00023
Br42 -0.00001 0.00070 0.00192
Pb1 -0.00006 0.00044 0.00160
Pb2 0.00008 0.00040 -0.00111
Pb3 -0.00005 -0.00009 -0.00233
Pb4 0.00001 -0.00091 0.00057
Pb5 -0.00036 0.00270 -0.00049
Pb6 -0.00002 -0.00035 -0.00022

Br34 moved by 0.00058 -0.01499 0.00008
B1 -0.00054 0.00220 -0.00036
B2 -0.00056 0.00032 0.00011
B3 -0.04703 -0.20113 -0.06161
B4 0.00023 -0.00083 0.00020
B5 -0.00078 0.00242 -0.00303
B6 0.00141 0.00078 -0.00060
Cu1 0.00066 -0.00162 0.00040
Cu2 -0.00008 0.00068 0.00069
Cu3 -0.00029 0.00024 0.00029
Cu4 -0.00037 0.00158 -0.00016
Cu5 0.00001 0.00050 -0.00055
Cu6 0.00059 -0.00135 -0.00071
Br1 -0.00105 -0.00173 -0.00380
Br2 -0.00030 0.00398 0.00205
Br3 0.00088 -0.00283 0.00265
Br4 -0.00025 -0.00095 0.00094
Br5 0.00084 -0.00124 -0.00247
Br6 -0.00068 -0.00691 -0.00194
Br7 0.00058 -0.00024 0.00272
Br8 0.00461 -0.00090 -0.00093
Br9 -0.00016 -0.00107 -0.00105
Br10 0.00010 -0.00234 -0.00057
Br11 0.00038 0.00007 0.00016
Br12 0.00061 -0.00049 -0.00227
Br13 0.00016 -0.00183 0.00133
Br14 0.00033 0.00050 -0.00088
Br15 0.00129 -0.00110 -0.00480
Br16 0.00074 0.00564 0.00081
Br17 0.00286 -0.00216 0.00365
Br18 0.00062 0.00143 -0.00046
Br19 -0.00033 0.00123 -0.00067
Br20 0.00028 -0.00295 -0.00165
Br21 -0.00173 -0.01760 -0.01903
Br22 -0.00147 0.00040 -0.00205
Br23 0.00037 -0.00075 -0.00198
Br24 -0.00041 -0.00037 -0.00115
Br25 -0.00056 0.00010 0.00202
Br26 0.00076 0.00075 -0.00218
Br27 -0.00073 0.00019 0.00245
Br28 -0.00001 0.00076 0.00033
Br29 -0.00175 -0.00268 -0.00328
Br30 -0.00142 0.00262 0.00220
Br31 -0.00188 -0.00274 0.00237
Br32 0.00026 0.00123 -0.00113
Br33 0.00017 0.00035 -0.00102
Br34 0.06107 0.25326 0.07613
Br35 -0.00165 0.00154 0.00664
Br36 -0.01558 -0.03014 0.00256
Br37 0.00051 0.00380 0.00083
Br38 -0.00016 0.00099 0.00163
Br39 0.00014 0.00026 0.00150
Br40 -0.00039 -0.00061 -0.00101
Br41 0.00008 -0.00092 0.00167
Br42 0.00000 0.00012 0.00218
Pb1 -0.00007 0.00223 0.00002
Pb2 0.00009 -0.00062 0.00134
Pb3 -0.00009 0.00202 0.00215
Pb4 0.00002 -0.00101 0.00039
Pb5 -0.00026 -0.00394 -0.00170
Pb6 -0.00005 0.00087 0.00064

Br34 moved by -0.00024 -0.00369 0.01454
B1 0.00051 -0.00001 0.00001
B2 -0.00080 0.00001 -0.00084
B3 0.00228 0.00850 0.02810
B4 0.00054 -0.00069 -0.00041
B5 -0.00302 -0.00022 0.00002
B6 0.00116 0.00085 -0.00109
Cu1 0.00062 -0.00102 -0.00016
Cu2 0.00054 0.00029 0.00023
Cu3 -0.00008 -0.00047 0.00009
Cu4 -0.00029 0.00114 -0.00014
Cu5 -0.00003 0.00037 -0.00024
Cu6 0.00049 0.00013 -0.00047
Br1 -0.00089 -0.00163 -0.00324
Br2 -0.00036 0.00427 0.00223
Br3 0.00101 -0.00301 0.00279
Br4 -0.00025 -0.00073 0.00166
Br5 0.00065 -0.00087 -0.00229
Br6 0.00006 -0.00516 -0.00182
Br7 0.00050 0.00003 0.00247
Br8 0.00449 0.00466 -0.00329
Br9 -0.00014 -0.00082 -0.00142
Br10 0.00007 -0.00119 -0.00054
Br11 -0.00100 0.00108 0.00238
Br12 0.00073 -0.00076 -0.00223
Br13 0.00007 -0.00160 0.00127
Br14 0.00032 0.00069 0.00033
Br15 0.00118 -0.00106 -0.00432
Br16 0.00072 0.00559 0.00087
Br17 0.00300 -0.00227 0.00389
Br18 0.00062 0.00137 -0.00042
Br19 -0.00035 0.00136 -0.00070
Br20 0.00000 -0.00193 -0.00114
Br21 -0.00100 0.01817 0.01278
Br22 -0.00209 0.00138 -0.00278
Br23 0.00039 0.00074 -0.00030
Br24 -0.00045 -0.00066 0.00064
Br25 -0.00060 0.00033 0.00204
Br26 0.00070 0.00100 -0.00209
Br27 -0.00071 0.00029 0.00238
Br28 -0.00001 0.00019 0.00009
Br29 -0.00165 -0.00266 -0.00294
Br30 -0.00142 0.00266 0.00225
Br31 -0.00206 -0.00298 0.00261
Br32 0.00026 0.00138 -0.00088
Br33 0.00017 0.00018 -0.00100
Br34 0.00515 -0.01296 -0.04131
Br35 -0.00144 0.00162 0.00564
Br36 -0.00678 -0.01499 -0.00583
Br37 -0.00044 0.00145 0.00216
Br38 -0.00018 0.00014 0.00153
Br39 0.00041 0.00028 0.00082
Br40 -0.00037 -0.00105 -0.00092
Br41 0.00009 -0.00258 0.00276
Br42 0.00000 0.00040 0.00191
Pb1 -0.00007 0.00120 0.00144
Pb2 0.00009 -0.00015 -0.00047
Pb3 -0.00006 0.00022 -0.00062
Pb4 0.00001 -0.00069 0.00025
Pb5 -0.00019 0.00012 -0.00181
Pb6 -0.00003 0.00007 0.00013

Br34 moved by 0.00024 0.00369 -0.01454
B1 0.00041 -0.00088 -0.00129
B2 -0.00065 0.00013 -0.00030
B3 -0.00484 -0.00517 -0.02687
B4 0.00021 -0.00078 0.00025
B5 -0.00266 0.00150 -0.00171
B6 0.00129 0.00093 -0.00069
Cu1 0.00047 -0.00017 -0.00006
Cu2 0.00041 -0.00020 -0.00018
Cu3 -0.00013 -0.00052 0.00018
Cu4 -0.00030 0.00098 -0.00006
Cu5 -0.00001 -0.00006 -0.00013
Cu6 0.00020 -0.00036 -0.00046
Br1 -0.00098 -0.00167 -0.00356
Br2 -0.00034 0.00414 0.00212
Br3 0.00091 -0.00292 0.00267
Br4 -0.00025 -0.00090 0.00118
Br5 0.00071 -0.00078 -0.00230
Br6 -0.00012 -0.00599 -0.00174
Br7 0.00062 0.00022 0.00345
Br8 0.00346 0.00508 -0.00121
Br9 -0.00014 -0.00086 -0.00098
Br10 0.00009 -0.00178 -0.00043
Br11 -0.00008 -0.00035 0.00076
Br12 0.00077 -0.00080 -0.00217
Br13 0.00012 -0.00145 0.00126
Br14 0.00033 0.00043 -0.00019
Br15 0.00132 -0.00110 -0.00477
Br16 0.00074 0.00557 0.00077
Br17 0.00291 -0.00217 0.00377
Br18 0.00062 0.00140 -0.00061
Br19 -0.00034 0.00145 -0.00071
Br20 -0.00006 -0.00149 -0.00091
Br21 -0.00018 -0.02161 -0.00883
Br22 -0.00198 0.00142 -0.00253
Br23 0.00045 -0.00034 -0.00113
Br24 -0.00044 -0.00096 -0.00029
Br25 -0.00059 0.00036 0.00201
Br26 0.00072 0.00106 -0.00217
Br27 -0.00073 0.00037 0.00238
Br28 0.00003 0.00058 -0.00046
Br29 -0.00172 -0.00270 -0.00325
Br30 -0.00140 0.00257 0.00220
Br31 -0.00188 -0.00273 0.00239
Br32 0.00026 0.00132 -0.00098
Br33 0.00021 -0.00020 -0.00095
Br34 -0.00669 0.00515 0.03988
Br35 -0.00144 0.00117 0.00619
Br36 0.01025 0.01734 0.00232
Br37 0.00139 0.00331 -0.00630
Br38 -0.00014 0.00107 0.00130
Br39 0.00034 0.00027 0.00089
Br40 -0.00037 -0.00069 -0.00113
Br41 -0.00024 0.00042 -0.00075
Br42 0.00000 0.00042 0.00219
Pb1 -0.00006 0.00148 0.00016
Pb2 0.00008 -0.00007 0.00070
Pb3 -0.00009 0.00170 0.00041
Pb4 0.00002 -0.00123 0.00072
Pb5 -0.00043 -0.00133 -0.00042
Pb6 -0.00004 0.00045 0.00032

Br35 moved by 0.01500 -0.00002 0.00008
B1 0.00013 -0.00031 -0.00137
B2 -0.00057 0.00008 -0.00014
B3 -0.00133 0.00060 -0.00041
B4 0.00019 -0.00060 0.00040
B5 0.03930 -0.01841 -0.05324
B6 0.00148 0.00088 -0.00034
Cu1 0.00055 -0.00101 0.00002
Cu2 0.00045 -0.00008 0.00033
Cu3 -0.00029 -0.00027 0.00038
Cu4 -0.00039 0.00126 -0.00002
Cu5 -0.00004 0.00023 -0.00017
Cu6 0.00036 -0.00023 -0.00044
Br1 -0.00100 -0.00168 -0.00371
Br2 -0.00034 0.00415 0.00213
Br3 0.00083 -0.00281 0.00256
Br4 -0.00025 -0.00087 0.00129
Br5 0.00070 -0.00084 -0.00236
Br6 -0.00699 -0.00649 -0.00459
Br7 0.00068 0.00013 0.00337
Br8 0.01203 0.01035 -0.02161
Br9 0.00262 0.00044 -0.00141
Br10 0.00015 -0.00096 -0.00071
Br11 -0.00054 0.00067 0.00119
Br12 0.00073 -0.00070 -0.00229
Br13 0.00030 -0.00160 0.00103
Br14 0.00033 0.00057 0.00010
Br15 0.00136 -0.00114 -0.00484
Br16 0.00073 0.00545 0.00073
Br17 0.00286 -0.00211 0.00371
Br18 0.00071 0.00121 -0.00094
Br19 -0.00032 0.00134 -0.00074
Br20 0.00001 -0.00172 -0.00093
Br21 -0.00068 -0.00147 0.00252
Br22 -0.00187 0.00119 -0.00236
Br23 0.00041 0.00022 -0.00056
Br24 -0.00044 -0.00106 0.00015
Br25 -0.00053 0.00021 0.00190
Br26 0.00075 0.00094 -0.00223
Br27 -0.00073 0.00027 0.00239
Br28 0.00013 0.00014 -0.00043
Br29 -0.00180 -0.00273 -0.00347
Br30 -0.00141 0.00257 0.00215
Br31 -0.00189 -0.00276 0.00239
Br32 0.00027 0.00134 -0.00110
Br33 0.00019 0.00013 -0.00102
Br34 -0.00049 -0.00319 -0.00043
Br35 -0.04974 0.01424 0.08076
Br36 0.00166 0.00116 -0.00157
Br37 0.00322 0.00383 -0.00172
Br38 -0.00006 -0.00001 -0.00024
Br39 0.00037 0.00026 0.00089
Br40 -0.00035 -0.00086 -0.00107
Br41 -0.00013 -0.00095 0.00098
Br42 0.00002 0.00064 0.00182
Pb1 -0.00059 -0.00047 0.00191
Pb2 0.00008 0.00011 0.00039
Pb3 -0.00007 0.00096 -0.00046
Pb4 -0.00013 -0.00084 0.00151
Pb5 -0.00055 0.00060 -0.00074
Pb6 -0.00004 -0.00001 0.00066

Br35 moved by -0.01500 0.00002 -0.00008
B1 0.00078 -0.00054 0.00008
B2 -0.00088 0.00005 -0.00101
B3 -0.00156 0.00143 0.00097
B4 0.00056 -0.00087 -0.00055
B5 -0.04437 0.02003 0.05236
B6 0.00098 0.00089 -0.00142
Cu1 0.00055 -0.00018 -0.00025
Cu2 0.00050 0.00015 -0.00027
Cu3 0.00007 -0.00072 -0.00010
Cu4 -0.00021 0.00087 -0.00017
Cu5 0.00000 0.00009 -0.00020
Cu6 0.00032 0.00000 -0.00049
Br1 -0.00087 -0.00162 -0.00309
Br2 -0.00036 0.00426 0.00223
Br3 0.00110 -0.00312 0.00291
Br4 -0.00025 -0.00076 0.00156
Br5 0.00065 -0.00083 -0.00223
Br6 0.00700 -0.00484 0.00086
Br7 0.00044 0.00012 0.00255
Br8 -0.00391 -0.00074 0.01749
Br9 -0.00291 -0.00201 -0.00100
Br10 0.00002 -0.00201 -0.00026
Br11 -0.00053 0.00005 0.00191
Br12 0.00076 -0.00085 -0.00212
Br13 -0.00010 -0.00146 0.00149
Br14 0.00033 0.00055 0.00003
Br15 0.00114 -0.00102 -0.00426
Br16 0.00073 0.00572 0.00092
Br17 0.00305 -0.00233 0.00396
Br18 0.00052 0.00155 -0.00009
Br19 -0.00039 0.00147 -0.00067
Br20 -0.00006 -0.00172 -0.00113
Br21 -0.00054 -0.00171 0.00146
Br22 -0.00221 0.00160 -0.00295
Br23 0.00042 0.00016 -0.00088
Br24 -0.00045 -0.00057 0.00019
Br25 -0.00065 0.00047 0.00215
Br26 0.00066 0.00114 -0.00203
Br27 -0.00070 0.00037 0.00237
Br28 -0.00011 0.00062 0.00006
Br29 -0.00158 -0.00263 -0.00272
Br30 -0.00141 0.00266 0.00231
Br31 -0.00205 -0.00294 0.00261
Br32 0.00026 0.00136 -0.00075
Br33 0.00018 -0.00015 -0.00093
Br34 -0.00069 -0.00359 -0.00054
Br35 0.04600 -0.01142 -0.06992
Br36 0.00185 0.00121 -0.00183
Br37 -0.00228 0.00080 -0.00229
Br38 -0.00028 0.00120 0.00303
Br39 0.00039 0.00028 0.00083
Br40 -0.00039 -0.00087 -0.00098
Br41 -0.00002 -0.00113 0.00093
Br42 -0.00003 0.00018 0.00229
Pb1 0.00049 0.00307 -0.00028
Pb2 0.00009 -0.00031 -0.00014
Pb3 -0.00008 0.00098 0.00026
Pb4 0.00016 -0.00107 -0.00052
Pb5 -0.00007 -0.00182 -0.00147
Pb6 -0.00003 0.00052 -0.00022

Br35 moved by -0.00058 0.01499 -0.00008
B1 0.00089 -0.00099 -0.00005
B2 -0.00078 0.00010 -0.00067
B3 -0.00163 0.00067 0.00035
B4 0.00044 -0.00079 -0.00025
B5 -0.02355 0.04135 0.04950
B6 0.00117 0.00086 -0.00102
Cu1 0.00054 -0.00069 -0.00006
Cu2 0.00044 0.00026 0.00009
Cu3 -0.00022 -0.00013 -0.00006
Cu4 -0.00014 0.00091 -0.00031
Cu5 0.00003 -0.00001 -0.00025
Cu6 0.00037 -0.00025 -0.00047
Br1 -0.00092 -0.00165 -0.00333
Br2 -0.00034 0.00420 0.00219
Br3 0.00099 -0.00299 0.00278
Br4 -0.00025 -0.00079 0.00147
Br5 0.00067 -0.00090 -0.00228
Br6 -0.00324 0.00759 0.02196
Br7 0.00048 0.00012 0.00272
Br8 0.01094 0.00137 -0.01459
Br9 0.00075 0.00413 -0.00370
Br10 0.00010 -0.00178 -0.00056
Br11 -0.00050 0.00037 0.00151
Br12 0.00074 -0.00082 -0.00220
Br13 0.00023 -0.00168 0.00127
Br14 0.00033 0.00058 0.00000
Br15 0.00121 -0.00106 -0.00445
Br16 0.00073 0.00564 0.00085
Br17 0.00299 -0.00226 0.00386
Br18 0.00062 0.00141 -0.00039
Br19 -0.00037 0.00150 -0.00066
Br20 -0.00016 -0.00141 -0.00102
Br21 -0.00057 -0.00156 0.00193
Br22 -0.00225 0.00159 -0.00312
Br23 0.00042 0.00022 -0.00083
Br24 -0.00045 -0.00064 0.00015
Br25 -0.00073 0.00035 0.00243
Br26 0.00075 0.00091 -0.00209
Br27 -0.00073 0.00039 0.00241
Br28 0.00010 0.00045 0.00000
Br29 -0.00166 -0.00266 -0.00300
Br30 -0.00141 0.00263 0.00224
Br31 -0.00199 -0.00288 0.00254
Br32 0.00026 0.00132 -0.00091
Br33 0.00018 0.00004 -0.00097
Br34 -0.00053 -0.00353 -0.00028
Br35 0.01315 -0.06737 -0.05367
Br36 0.00187 0.00134 -0.00182
Br37 0.00257 0.00803 0.00029
Br38 -0.00021 0.00157 0.00288
Br39 0.00036 0.00034 0.00087
Br40 -0.00039 -0.00079 -0.00100
Br41 -0.00008 -0.00100 0.00095
Br42 0.00003 0.00033 0.00215
Pb1 -0.00073 0.00784 -0.00321
Pb2 0.00009 -0.00026 0.00003
Pb3 -0.00008 0.00081 0.00023
Pb4 0.00001 -0.00085 0.00016
Pb5 -0.00047 0.00013 -0.00076
Pb6 -0.00004 0.00043 0.00019

Br35 moved by 0.00058 -0.01499 0.00008
B1 0.00002 0.00015 -0.00122
B2 -0.00067 0.00003 -0.00048
B3 -0.00127 0.00136 0.00021
B4 0.00031 -0.00067 0.00009
B5 0.01779 -0.04085 -0.05093
B6 0.00128 0.00090 -0.00076
Cu1 0.00056 -0.00051 -0.00017
Cu2 0.00051 -0.00017 -0.00004
Cu3 0.00000 -0.00085 0.00034
Cu4 -0.00045 0.00122 0.00011
Cu5 -0.00006 0.00032 -0.00013
Cu6 0.00032 0.00001 -0.00046
Br1 -0.00095 -0.00165 -0.00347
Br2 -0.00036 0.00421 0.00217
Br3 0.00093 -0.00294 0.00269
Br4 -0.00025 -0.00084 0.00137
Br5 0.00068 -0.00076 -0.00231
Br6 0.00314 -0.01856 -0.02504
Br7 0.00064 0.00013 0.00319
Br8 -0.00296 0.00848 0.01003
Br9 -0.00102 -0.00566 0.00126
Br10 0.00006 -0.00124 -0.00039
Br11 -0.00057 0.00035 0.00160
Br12 0.00075 -0.00074 -0.00221
Br13 -0.00003 -0.00137 0.00126
Br14 0.00033 0.00053 0.00013
Br15 0.00129 -0.00110 -0.00465
Br16 0.00073 0.00552 0.00078
Br17 0.00292 -0.00218 0.00381
Br18 0.00061 0.00136 -0.00065
Br19 -0.00033 0.00131 -0.00076
Br20 0.00010 -0.00204 -0.00104
Br21 -0.00065 -0.00163 0.00205
Br22 -0.00182 0.00120 -0.00219
Br23 0.00041 0.00016 -0.00062
Br24 -0.00044 -0.00100 0.00019
Br25 -0.00046 0.00033 0.00162
Br26 0.00066 0.00116 -0.00217
Br27 -0.00071 0.00027 0.00236
Br28 -0.00009 0.00031 -0.00038
Br29 -0.00171 -0.00270 -0.00319
Br30 -0.00140 0.00261 0.00221
Br31 -0.00194 -0.00282 0.00246
Br32 0.00026 0.00138 -0.00094
Br33 0.00019 -0.00006 -0.00097
Br34 -0.00065 -0.00325 -0.00069
Br35 -0.01584 0.07065 0.06525
Br36 0.00163 0.00102 -0.00158
Br37 -0.00173 -0.00351 -0.00436
Br38 -0.00011 -0.00038 -0.00014
Br39 0.00039 0.00020 0.00085
Br40 -0.00036 -0.00094 -0.00105
Br41 -0.00008 -0.00108 0.00096
Br42 -0.00003 0.00050 0.00198
Pb1 0.00058 -0.00505 0.00458
Pb2 0.00008 0.00007 0.00020
Pb3 -0.00007 0.00114 -0.00041
Pb4 0.00002 -0.00108 0.00084
Pb5 -0.00014 -0.00137 -0.00144
Pb6 -0.00003 0.00011 0.00022

Br35 moved by -0.00024 -0.00369 0.01454
B1 0.00184 -0.00101 0.00263
B2 -0.00126 0.00007 -0.00200
B3 -0.00158 0.00278 0.00268
B4 0.00087 -0.00099 -0.00129
B5 -0.05204 0.03624 0.15755
B6 0.00053 0.00069 -0.00252
Cu1 0.00051 0.00031 -0.00046
Cu2 0.00051 0.00056 -0.00077
Cu3 0.00033 -0.00098 -0.00062
Cu4 -0.00005 0.00049 -0.00043
Cu5 0.00006 -0.00008 -0.00027
Cu6 0.00031 0.00013 -0.00056
Br1 -0.00073 -0.00156 -0.00236
Br2 -0.00037 0.00434 0.00235
Br3 0.00131 -0.00337 0.00321
Br4 -0.00025 -0.00072 0.00180
Br5 0.00062 -0.00086 -0.00212
Br6 -0.00366 0.01095 0.00959
Br7 0.00014 0.00002 0.00130
Br8 -0.01663 -0.00248 0.03219
Br9 -0.00052 -0.00597 -0.00070
Br10 0.00014 -0.00517 0.00090
Br11 -0.00057 -0.00007 0.00200
Br12 0.00079 -0.00101 -0.00198
Br13 -0.00026 -0.00155 0.00176
Br14 0.00032 0.00008 -0.00002
Br15 0.00098 -0.00095 -0.00378
Br16 0.00074 0.00588 0.00104
Br17 0.00330 -0.00259 0.00427
Br18 0.00054 0.00165 0.00025
Br19 -0.00046 0.00160 -0.00061
Br20 -0.00022 -0.00163 -0.00148
Br21 -0.00032 -0.00197 0.00022
Br22 -0.00273 0.00221 -0.00404
Br23 0.00044 0.00001 -0.00136
Br24 -0.00046 -0.00062 0.00024
Br25 -0.00073 0.00057 0.00237
Br26 0.00061 0.00126 -0.00182
Br27 -0.00069 0.00047 0.00236
Br28 -0.00006 0.00069 0.00041
Br29 -0.00134 -0.00252 -0.00208
Br30 -0.00143 0.00291 0.00251
Br31 -0.00219 -0.00313 0.00281
Br32 0.00027 0.00144 -0.00014
Br33 0.00017 -0.00032 -0.00085
Br34 -0.00093 -0.00406 -0.00098
Br35 0.07271 -0.04008 -0.20263
Br36 0.00191 0.00110 -0.00207
Br37 0.00015 0.00424 -0.00125
Br38 -0.00082 0.00244 0.00650
Br39 0.00040 0.00032 0.00079
Br40 -0.00044 -0.00085 -0.00089
Br41 0.00003 -0.00125 0.00092
Br42 -0.00004 0.00037 0.00402
Pb1 0.00037 0.00285 -0.00165
Pb2 0.00009 -0.00019 -0.00071
Pb3 -0.00011 0.00172 0.00127
Pb4 0.00014 -0.00156 -0.00121
Pb5 -0.00019 -0.00210 -0.00239
Pb6 -0.00005 0.00127 -0.00189

Br35 moved by 0.00024 0.00369 -0.01454
B1 -0.00094 0.00015 -0.00394
B2 -0.00018 0.00007 0.00087
B3 -0.00132 -0.00078 -0.00213
B4 -0.00012 -0.00048 0.00112
B5 0.04213 -0.03064 -0.14981
B6 0.00192 0.00108 0.00075
Cu1 0.00058 -0.00150 0.00024
Cu2 0.00044 -0.00049 0.00083
Cu3 -0.00055 -0.00001 0.00090
Cu4 -0.00055 0.00165 0.00023
Cu5 -0.00009 0.00039 -0.00010
Cu6 0.00038 -0.00037 -0.00037
Br1 -0.00114 -0.00174 -0.00445
Br2 -0.00034 0.00407 0.00201
Br3 0.00061 -0.00257 0.00225
Br4 -0.00025 -0.00090 0.00104
Br5 0.00074 -0.00080 -0.00247
Br6 0.00354 -0.02201 -0.01320
Br7 0.00098 0.00023 0.00463
Br8 0.02396 0.01202 -0.03583
Br9 0.00025 0.00434 -0.00165
Br10 0.00002 0.00230 -0.00190
Br11 -0.00049 0.00079 0.00110
Br12 0.00070 -0.00054 -0.00242
Br13 0.00046 -0.00151 0.00075
Br14 0.00033 0.00107 0.00015
Br15 0.00152 -0.00121 -0.00532
Br16 0.00072 0.00529 0.00061
Br17 0.00261 -0.00185 0.00339
Br18 0.00070 0.00113 -0.00128
Br19 -0.00025 0.00121 -0.00081
Br20 0.00016 -0.00180 -0.00057
Br21 -0.00090 -0.00122 0.00376
Br22 -0.00134 0.00058 -0.00126
Br23 0.00039 0.00038 -0.00007
Br24 -0.00044 -0.00099 0.00010
Br25 -0.00046 0.00011 0.00167
Br26 0.00080 0.00081 -0.00244
Br27 -0.00075 0.00017 0.00240
Br28 0.00007 0.00007 -0.00075
Br29 -0.00204 -0.00284 -0.00412
Br30 -0.00138 0.00233 0.00194
Br31 -0.00175 -0.00257 0.00218
Br32 0.00026 0.00126 -0.00173
Br33 0.00020 0.00030 -0.00110
Br34 -0.00025 -0.00270 0.00004
Br35 -0.07070 0.03848 0.20448
Br36 0.00160 0.00128 -0.00133
Br37 0.00079 0.00055 -0.00267
Br38 0.00053 -0.00131 -0.00385
Br39 0.00035 0.00022 0.00093
Br40 -0.00031 -0.00088 -0.00116
Br41 -0.00019 -0.00084 0.00099
Br42 0.00003 0.00043 0.00004
Pb1 -0.00051 -0.00011 0.00318
Pb2 0.00008 -0.00005 0.00093
Pb3 -0.00004 0.00018 -0.00146
Pb4 -0.00011 -0.00033 0.00217
Pb5 -0.00042 0.00087 0.00015
Pb6 -0.00002 -0.00076 0.00235

Br36 moved by 0.01500 -0.00002 0.00008
B1 0.00073 -0.00227 -0.00158
B2 -0.00059 0.00014 -0.00013
B3 0.07031 0.05902 -0.05570
B4 0.00007 -0.00070 0.00056
B5 -0.00303 -0.00032 -0.00100
B6 0.00143 0.00097 -0.00037
Cu1 0.00029 0.00013 0.00005
Cu2 0.00049 0.00018 -0.00010
Cu3 -0.00005 -0.00066 0.00008
Cu4 -0.00023 0.00069 -0.00007
Cu5 0.00017 -0.00047 0.00009
Cu6 0.00027 0.00022 -0.00009
Br1 -0.00100 -0.00169 -0.00369
Br2 -0.00033 0.00411 0.00211
Br3 0.00084 -0.00284 0.00257
Br4 -0.00025 -0.00096 0.00110
Br5 0.00069 -0.00076 -0.00229
Br6 0.00011 -0.00501 -0.00158
Br7 0.00068 0.00037 0.00376
Br8 0.00401 0.00524 -0.00252
Br9 -0.00014 -0.00070 -0.00109
Br10 0.00008 -0.00139 -0.00054
Br11 -0.00063 0.00015 0.00173
Br12 0.00087 -0.00100 -0.00228
Br13 0.00002 -0.00150 0.00130
Br14 0.00033 0.00036 0.00008
Br15 0.00140 -0.00114 -0.00495
Br16 0.00074 0.00549 0.00069
Br17 0.00287 -0.00213 0.00372
Br18 0.00062 0.00135 -0.00083
Br19 -0.00035 0.00168 -0.00080
Br20 0.00088 -0.00196 -0.00123
Br21 0.00476 0.00404 -0.01628
Br22 -0.00204 0.00157 -0.00266
Br23 0.00048 0.00004 -0.00062
Br24 -0.00043 -0.00153 -0.00046
Br25 -0.00063 0.00040 0.00208
Br26 0.00072 0.00115 -0.00217
Br27 -0.00078 0.00046 0.00242
Br28 0.00002 0.00049 -0.00088
Br29 -0.00179 -0.00274 -0.00347
Br30 -0.00139 0.00252 0.00215
Br31 -0.00183 -0.00267 0.00231
Br32 0.00026 0.00132 -0.00107
Br33 0.00023 -0.00012 -0.00102
Br34 0.00334 0.01387 -0.00487
Br35 -0.00154 0.00151 0.00612
Br36 -0.08218 -0.07869 0.07743
Br37 0.00053 0.00246 -0.00241
Br38 -0.00016 0.00132 0.00095
Br39 0.00033 0.00127 -0.00068
Br40 -0.00038 -0.00089 -0.00109
Br41 0.00155 -0.00103 0.00146
Br42 0.00000 0.00061 0.00199
Pb1 -0.00005 0.00090 0.00077
Pb2 0.00007 0.00024 0.00088
Pb3 -0.00009 0.00162 -0.00054
Pb4 0.00002 -0.00132 0.00124
Pb5 -0.00026 -0.00161 0.00088
Pb6 -0.00004 0.00020 0.00053

Br36 moved by -0.01500 0.00002 -0.00008
B1 0.00018 0.00140 0.00031
B2 -0.00086 0.00000 -0.00101
B3 -0.07208 -0.05419 0.05355
B4 0.00068 -0.00078 -0.00073
B5 -0.00260 0.00166 -0.00079
B6 0.00102 0.00080 -0.00142
Cu1 0.00081 -0.00132 -0.00027
Cu2 0.00046 -0.00010 0.00015
Cu3 -0.00017 -0.00032 0.00019
Cu4 -0.00036 0.00144 -0.00012
Cu5 -0.00020 0.00080 -0.00046
Cu6 0.00043 -0.00047 -0.00084
Br1 -0.00087 -0.00161 -0.00311
Br2 -0.00037 0.00429 0.00224
Br3 0.00109 -0.00309 0.00289
Br4 -0.00025 -0.00067 0.00174
Br5 0.00067 -0.00089 -0.00230
Br6 -0.00018 -0.00618 -0.00197
Br7 0.00044 -0.00012 0.00216
Br8 0.00393 0.00447 -0.00191
Br9 -0.00015 -0.00099 -0.00130
Br10 0.00008 -0.00159 -0.00042
Br11 -0.00044 0.00056 0.00137
Br12 0.00062 -0.00056 -0.00213
Br13 0.00018 -0.00155 0.00122
Br14 0.00032 0.00076 0.00005
Br15 0.00110 -0.00102 -0.00414
Br16 0.00072 0.00567 0.00095
Br17 0.00304 -0.00231 0.00394
Br18 0.00062 0.00142 -0.00020
Br19 -0.00035 0.00112 -0.00061
Br20 -0.00094 -0.00153 -0.00083
Br21 -0.00621 -0.00716 0.02001
Br22 -0.00204 0.00123 -0.00264
Br23 0.00035 0.00036 -0.00081
Br24 -0.00046 -0.00010 0.00080
Br25 -0.00056 0.00028 0.00196
Br26 0.00070 0.00091 -0.00209
Br27 -0.00066 0.00020 0.00233
Br28 -0.00001 0.00027 0.00052
Br29 -0.00158 -0.00262 -0.00272
Br30 -0.00143 0.00272 0.00230
Br31 -0.00211 -0.00304 0.00268
Br32 0.00026 0.00137 -0.00079
Br33 0.00015 0.00011 -0.00093
Br34 -0.00477 -0.02046 0.00385
Br35 -0.00135 0.00128 0.00575
Br36 0.08505 0.07803 -0.07785
Br37 0.00038 0.00227 -0.00156
Br38 -0.00016 -0.00010 0.00188
Br39 0.00042 -0.00073 0.00241
Br40 -0.00036 -0.00084 -0.00096
Br41 -0.00172 -0.00102 0.00050
Br42 0.00000 0.00020 0.00212
Pb1 -0.00008 0.00179 0.00082
Pb2 0.00009 -0.00046 -0.00064
Pb3 -0.00006 0.00031 0.00034
Pb4 0.00001 -0.00060 -0.00028
Pb5 -0.00036 0.00037 -0.00309
Pb6 -0.00003 0.00033 -0.00009

Br36 moved by -0.00058 0.01499 -0.00008
B1 0.00014 -0.00160 -0.00211
B2 -0.00060 0.00012 -0.00018
B3 0.05363 0.09496 -0.06903
B4 0.00008 -0.00069 0.00055
B5 -0.00350 -0.00102 -0.00030
B6 0.00142 0.00099 -0.00036
Cu1 0.00008 0.00047 0.00018
Cu2 0.00055 0.00017 -0.00024
Cu3 0.00000 -0.00078 0.00003
Cu4 -0.00021 0.00060 -0.00010
Cu5 0.00016 -0.00056 0.00018
Cu6 0.00037 -0.00011 0.00026
Br1 -0.00099 -0.00168 -0.00367
Br2 -0.00034 0.00413 0.00212
Br3 0.00084 -0.00285 0.00257
Br4 -0.00025 -0.00093 0.00116
Br5 0.00067 -0.00072 -0.00226
Br6 0.00025 -0.00458 -0.00157
Br7 0.00072 0.00041 0.00391
Br8 0.00443 0.00541 -0.00313
Br9 -0.00013 -0.00066 -0.00117
Br10 0.00008 -0.00128 -0.00057
Br11 -0.00072 -0.00006 0.00176
Br12 0.00086 -0.00113 -0.00231
Br13 -0.00001 -0.00148 0.00132
Br14 0.00033 0.00042 0.00009
Br15 0.00140 -0.00114 -0.00494
Br16 0.00074 0.00548 0.00069
Br17 0.00287 -0.00213 0.00373
Br18 0.00062 0.00134 -0.00085
Br19 -0.00035 0.00178 -0.00082
Br20 -0.00104 0.00194 0.00061
Br21 0.00331 -0.00672 -0.00228
Br22 -0.00234 0.00219 -0.00281
Br23 0.00040 -0.00014 -0.00077
Br24 -0.00043 -0.00136 -0.00015
Br25 -0.00064 0.00043 0.00210
Br26 0.00071 0.00120 -0.00215
Br27 -0.00081 0.00048 0.00248
Br28 0.00003 0.00047 -0.00091
Br29 -0.00179 -0.00274 -0.00348
Br30 -0.00138 0.00250 0.00214
Br31 -0.00183 -0.00267 0.00232
Br32 0.00026 0.00133 -0.00107
Br33 0.00021 -0.00008 -0.00105
Br34 0.01901 0.02805 -0.00870
Br35 -0.00147 0.00154 0.00588
Br36 -0.07629 -0.12412 0.08066
Br37 0.00050 0.00205 -0.00290
Br38 -0.00016 0.00102 0.00092
Br39 0.00094 0.00224 -0.00203
Br40 -0.00038 -0.00100 -0.00103
Br41 0.00051 -0.00097 0.00149
Br42 0.00000 0.00062 0.00192
Pb1 -0.00006 0.00077 0.00104
Pb2 0.00008 0.00023 0.00074
Pb3 -0.00007 0.00149 -0.00051
Pb4 0.00002 -0.00128 0.00128
Pb5 -0.00037 -0.00047 0.00077
Pb6 -0.00004 0.00013 0.00054

Br36 moved by 0.00058 -0.01499 0.00008
B1 0.00078 0.00076 0.00088
B2 -0.00085 0.00002 -0.00098
B3 -0.05311 -0.09071 0.06574
B4 0.00068 -0.00078 -0.00073
B5 -0.00213 0.00238 -0.00147
B6 0.00102 0.00077 -0.00144
Cu1 0.00101 -0.00166 -0.00039
Cu2 0.00039 -0.00008 0.00029
Cu3 -0.00022 -0.00019 0.00025
Cu4 -0.00039 0.00154 -0.00010
Cu5 -0.00020 0.00089 -0.00056
Cu6 0.00032 -0.00017 -0.00120
Br1 -0.00087 -0.00162 -0.00311
Br2 -0.00036 0.00427 0.00224
Br3 0.00109 -0.00308 0.00290
Br4 -0.00025 -0.00070 0.00170
Br5 0.00069 -0.00095 -0.00233
Br6 -0.00032 -0.00662 -0.00200
Br7 0.00039 -0.00017 0.00197
Br8 0.00351 0.00430 -0.00131
Br9 -0.00015 -0.00103 -0.00124
Br10 0.00008 -0.00171 -0.00040
Br11 -0.00034 0.00077 0.00134
Br12 0.00063 -0.00043 -0.00210
Br13 0.00021 -0.00158 0.00121
Br14 0.00032 0.00071 0.00003
Br15 0.00110 -0.00102 -0.00414
Br16 0.00072 0.00569 0.00096
Br17 0.00304 -0.00232 0.00394
Br18 0.00061 0.00144 -0.00017
Br19 -0.00035 0.00102 -0.00058
Br20 0.00104 -0.00554 -0.00272
Br21 -0.00463 0.00341 0.00651
Br22 -0.00173 0.00058 -0.00249
Br23 0.00043 0.00053 -0.00068
Br24 -0.00046 -0.00025 0.00051
Br25 -0.00055 0.00025 0.00195
Br26 0.00070 0.00086 -0.00211
Br27 -0.00063 0.00017 0.00228
Br28 -0.00002 0.00030 0.00055
Br29 -0.00158 -0.00262 -0.00270
Br30 -0.00143 0.00274 0.00232
Br31 -0.00211 -0.00304 0.00269
Br32 0.00026 0.00136 -0.00079
Br33 0.00017 0.00008 -0.00090
Br34 -0.01962 -0.03404 0.00751
Br35 -0.00142 0.00124 0.00598
Br36 0.07586 0.12386 -0.08025
Br37 0.00041 0.00268 -0.00107
Br38 -0.00016 0.00018 0.00192
Br39 -0.00022 -0.00173 0.00382
Br40 -0.00036 -0.00071 -0.00103
Br41 -0.00066 -0.00113 0.00039
Br42 0.00000 0.00019 0.00218
Pb1 -0.00007 0.00192 0.00056
Pb2 0.00009 -0.00045 -0.00051
Pb3 -0.00008 0.00043 0.00034
Pb4 0.00001 -0.00064 -0.00032
Pb5 -0.00024 -0.00076 -0.00301
Pb6 -0.00003 0.00040 -0.00010

Br36 moved by -0.00024 -0.00369 0.01454
B1 -0.00013 0.00320 0.00155
B2 -0.00091 -0.00008 -0.00124
B3 -0.06650 -0.08762 0.10295
B4 0.00080 -0.00080 -0.00100
B5 -0.00260 0.00194 -0.00047
B6 0.00091 0.00083 -0.00164
Cu1 0.00088 -0.00164 -0.00055
Cu2 0.00046 -0.00022 0.00018
Cu3 -0.00017 -0.00030 0.00016
Cu4 -0.00033 0.00144 -0.00020
Cu5 -0.00016 0.00051 -0.00035
Cu6 0.00032 0.00018 -0.00094
Br1 -0.00083 -0.00159 -0.00296
Br2 -0.00039 0.00437 0.00228
Br3 0.00115 -0.00317 0.00297
Br4 -0.00024 -0.00057 0.00193
Br5 0.00066 -0.00088 -0.00231
Br6 -0.00021 -0.00641 -0.00212
Br7 0.00033 -0.00058 0.00112
Br8 0.00377 0.00456 -0.00184
Br9 -0.00016 -0.00111 -0.00149
Br10 0.00008 -0.00155 -0.00049
Br11 -0.00037 0.00060 0.00126
Br12 0.00060 -0.00037 -0.00199
Br13 0.00019 -0.00153 0.00122
Br14 0.00032 0.00094 0.00007
Br15 0.00104 -0.00099 -0.00397
Br16 0.00072 0.00571 0.00100
Br17 0.00307 -0.00234 0.00399
Br18 0.00061 0.00142 -0.00007
Br19 -0.00036 0.00114 -0.00060
Br20 0.00038 -0.00358 -0.00189
Br21 -0.02044 -0.01032 0.03440
Br22 -0.00173 0.00045 -0.00248
Br23 0.00038 0.00067 -0.00076
Br24 -0.00040 0.00029 0.00106
Br25 -0.00057 0.00028 0.00200
Br26 0.00068 0.00092 -0.00205
Br27 -0.00070 0.00025 0.00237
Br28 -0.00001 0.00015 0.00083
Br29 -0.00154 -0.00261 -0.00255
Br30 -0.00143 0.00272 0.00233
Br31 -0.00217 -0.00311 0.00277
Br32 0.00026 0.00138 -0.00076
Br33 0.00025 -0.00002 -0.00090
Br34 -0.00878 -0.01576 -0.00352
Br35 -0.00130 0.00123 0.00553
Br36 0.09553 0.11097 -0.13955
Br37 0.00033 0.00186 -0.00134
Br38 -0.00015 -0.00054 0.00209
Br39 -0.00073 -0.00257 0.00489
Br40 -0.00034 -0.00088 -0.00103
Br41 0.00047 0.00087 0.00460
Br42 0.00000 0.00011 0.00203
Pb1 -0.00008 0.00201 0.00116
Pb2 0.00008 -0.00065 -0.00113
Pb3 -0.00006 -0.00037 0.00059
Pb4 0.00001 -0.00034 -0.00061
Pb5 -0.00045 0.00123 -0.00438
Pb6 -0.00003 0.00028 -0.00015

Br36 moved by 0.00024 0.00369 -0.01454
B1 0.00105 -0.00407 -0.00283
B2 -0.00055 0.00022 0.00007
B3 0.06900 0.09567 -0.10651
B4 -0.00004 -0.00067 0.00081
B5 -0.00303 -0.00059 -0.00130
B6 0.00154 0.00094 -0.00016
Cu1 0.00021 0.00043 0.00032
Cu2 0.00049 0.00029 -0.00012
Cu3 -0.00004 -0.00068 0.00012
Cu4 -0.00026 0.00070 0.00001
Cu5 0.00012 -0.00019 -0.00001
Cu6 0.00037 -0.00041 0.00001
Br1 -0.00103 -0.00171 -0.00382
Br2 -0.00032 0.00404 0.00208
Br3 0.00078 -0.00277 0.00251
Br4 -0.00026 -0.00106 0.00092
Br5 0.00070 -0.00078 -0.00228
Br6 0.00014 -0.00479 -0.00145
Br7 0.00078 0.00082 0.00477
Br8 0.00417 0.00515 -0.00260
Br9 -0.00013 -0.00057 -0.00091
Br10 0.00009 -0.00143 -0.00046
Br11 -0.00070 0.00012 0.00184
Br12 0.00089 -0.00117 -0.00241
Br13 0.00001 -0.00152 0.00131
Br14 0.00033 0.00018 0.00006
Br15 0.00145 -0.00117 -0.00511
Br16 0.00074 0.00546 0.00065
Br17 0.00285 -0.00211 0.00369
Br18 0.00062 0.00135 -0.00094
Br19 -0.00034 0.00166 -0.00081
Br20 -0.00044 0.00017 -0.00013
Br21 0.01986 0.00730 -0.03129
Br22 -0.00236 0.00236 -0.00284
Br23 0.00046 -0.00028 -0.00067
Br24 -0.00049 -0.00192 -0.00071
Br25 -0.00062 0.00040 0.00205
Br26 0.00074 0.00115 -0.00221
Br27 -0.00073 0.00040 0.00239
Br28 0.00002 0.00061 -0.00119
Br29 -0.00183 -0.00275 -0.00362
Br30 -0.00139 0.00252 0.00213
Br31 -0.00178 -0.00260 0.00224
Br32 0.00026 0.00132 -0.00109
Br33 0.00013 0.00001 -0.00105
Br34 0.00760 0.00886 0.00267
Br35 -0.00159 0.00155 0.00632
Br36 -0.09805 -0.11462 0.14073
Br37 0.00058 0.00287 -0.00262
Br38 -0.00017 0.00175 0.00075
Br39 0.00144 0.00300 -0.00301
Br40 -0.00040 -0.00085 -0.00103
Br41 -0.00060 -0.00290 -0.00259
Br42 -0.00001 0.00070 0.00207
Pb1 -0.00005 0.00067 0.00044
Pb2 0.00009 0.00044 0.00135
Pb3 -0.00009 0.00229 -0.00079
Pb4 0.00002 -0.00157 0.00155
Pb5 -0.00016 -0.00248 0.00217
Pb6 -0.00004 0.00024 0.00057

Br37 moved by 0.01500 -0.00002 0.00008
B1 0.00045 -0.00043 -0.00066
B2 -0.00072 0.00008 -0.00056
B3 -0.00130 0.00096 0.00041
B4 0.00031 -0.00074 -0.00007
B5 -0.00236 0.00054 -0.00070
B6 0.00123 0.00089 -0.00089
Cu1 0.00055 -0.00060 -0.00011
Cu2 0.00047 0.00004 0.00003
Cu3 -0.00011 -0.00049 0.00015
Cu4 -0.00030 0.00107 -0.00010
Cu5 -0.00002 0.00016 -0.00018
Cu6 0.00034 -0.00012 -0.00047
Br1 -0.00094 -0.00165 -0.00342
Br2 -0.00035 0.00420 0.00217
Br3 0.00096 -0.00297 0.00273
Br4 -0.00028 -0.00081 0.00140
Br5 0.00069 -0.00083 -0.00230
Br6 -0.00023 -0.00558 -0.00181
Br7 0.00057 0.00013 0.00298
Br8 0.00402 0.00486 -0.00221
Br9 -0.00011 -0.00084 -0.00121
Br10 0.00008 -0.00152 -0.00049
Br11 -0.00053 0.00036 0.00155
Br12 0.00075 -0.00077 -0.00221
Br13 0.00009 -0.00154 0.00127
Br14 0.00029 0.00053 0.00006
Br15 0.00133 -0.00107 -0.00462
Br16 0.00074 0.00558 0.00081
Br17 0.00295 -0.00222 0.00383
Br18 0.00138 0.00138 -0.00048
Br19 -0.00034 0.00141 -0.00071
Br20 -0.00002 -0.00172 -0.00102
Br21 0.00180 -0.00016 0.00178
Br22 -0.00203 0.00139 -0.00264
Br23 0.00045 0.00022 -0.00069
Br24 -0.00093 -0.00121 0.00010
Br25 -0.00060 0.00033 0.00203
Br26 0.00071 0.00104 -0.00214
Br27 -0.00073 0.00032 0.00239
Br28 0.01069 0.00031 -0.00026
Br29 -0.00168 -0.00268 -0.00310
Br30 -0.00140 0.00262 0.00222
Br31 -0.00196 -0.00285 0.00250
Br32 0.00027 0.00134 -0.00094
Br33 0.00020 0.00000 -0.00098
Br34 0.00111 -0.00340 -0.00133
Br35 0.00129 0.00372 0.00624
Br36 0.00183 0.00123 -0.00181
Br37 -0.04731 -0.00087 -0.00141
Br38 0.00268 0.00076 0.00150
Br39 0.00036 0.00027 0.00087
Br40 -0.00036 -0.00086 -0.00103
Br41 -0.00008 -0.00105 0.00096
Br42 0.00001 0.00041 0.00204
Pb1 -0.00003 0.00139 0.00081
Pb2 0.00022 -0.00014 0.00017
Pb3 -0.00013 0.00106 -0.00021
Pb4 -0.00026 -0.00099 0.00046
Pb5 0.02638 -0.00076 -0.00095
Pb6 -0.00003 0.00028 0.00025

Br37 moved by -0.01500 0.00002 -0.00008
B1 0.00047 -0.00043 -0.00062
B2 -0.00073 0.00007 -0.00059
B3 -0.00159 0.00103 0.00018
B4 0.00044 -0.00073 -0.00009
B5 -0.00325 0.00085 -0.00107
B6 0.00123 0.00088 -0.00089
Cu1 0.00055 -0.00059 -0.00012
Cu2 0.00048 0.00005 0.00002
Cu3 -0.00011 -0.00050 0.00013
Cu4 -0.00030 0.00106 -0.00010
Cu5 -0.00002 0.00016 -0.00019
Cu6 0.00034 -0.00012 -0.00047
Br1 -0.00093 -0.00165 -0.00339
Br2 -0.00035 0.00421 0.00218
Br3 0.00096 -0.00296 0.00273
Br4 -0.00022 -0.00082 0.00144
Br5 0.00067 -0.00083 -0.00229
Br6 0.00015 -0.00562 -0.00175
Br7 0.00056 0.00012 0.00294
Br8 0.00391 0.00484 -0.00223
Br9 -0.00018 -0.00085 -0.00119
Br10 0.00008 -0.00147 -0.00047
Br11 -0.00054 0.00036 0.00156
Br12 0.00075 -0.00078 -0.00221
Br13 0.00010 -0.00152 0.00126
Br14 0.00037 0.00059 0.00007
Br15 0.00117 -0.00109 -0.00448
Br16 0.00072 0.00559 0.00082
Br17 0.00296 -0.00222 0.00384
Br18 -0.00014 0.00140 -0.00055
Br19 -0.00036 0.00140 -0.00070
Br20 -0.00003 -0.00172 -0.00104
Br21 -0.00300 -0.00313 0.00224
Br22 -0.00204 0.00140 -0.00266
Br23 0.00038 0.00018 -0.00075
Br24 0.00004 -0.00047 0.00025
Br25 -0.00059 0.00035 0.00203
Br26 0.00070 0.00104 -0.00213
Br27 -0.00072 0.00032 0.00238
Br28 -0.01067 0.00049 -0.00024
Br29 -0.00169 -0.00268 -0.00309
Br30 -0.00141 0.00262 0.00223
Br31 -0.00197 -0.00286 0.00250
Br32 0.00026 0.00135 -0.00092
Br33 0.00018 -0.00002 -0.00098
Br34 -0.00228 -0.00339 0.00045
Br35 -0.00421 -0.00081 0.00565
Br36 0.00168 0.00115 -0.00159
Br37 0.04824 0.00643 -0.00068
Br38 -0.00300 0.00054 0.00125
Br39 0.00038 0.00027 0.00085
Br40 -0.00037 -0.00086 -0.00103
Br41 -0.00008 -0.00105 0.00096
Br42 -0.00002 0.00042 0.00207
Pb1 -0.00010 0.00131 0.00075
Pb2 -0.00005 -0.00007 0.00009
Pb3 -0.00002 0.00090 -0.00002
Pb4 0.00029 -0.00098 0.00051
Pb5 -0.02703 -0.00140 -0.00310
Pb6 -0.00004 0.00024 0.00021

Br37 moved by -0.00058 0.01499 -0.00008
B1 0.00068 -0.00082 -0.00048
B2 -0.00075 -0.00005 -0.00079
B3 -0.00184 0.00433 0.00345
B4 0.00066 -0.00086 -0.00061
B5 -0.00224 0.00047 -0.00359
B6 0.00118 0.00098 -0.00092
Cu1 0.00053 -0.00044 -0.00016
Cu2 0.00049 0.00012 -0.00009
Cu3 -0.00004 -0.00058 0.00001
Cu4 -0.00024 0.00095 -0.00017
Cu5 0.00000 0.00011 -0.00021
Cu6 0.00033 -0.00003 -0.00046
Br1 -0.00089 -0.00162 -0.00329
Br2 -0.00038 0.00432 0.00224
Br3 0.00099 -0.00302 0.00276
Br4 -0.00024 -0.00066 0.00169
Br5 0.00066 -0.00083 -0.00227
Br6 -0.00004 -0.00475 -0.00105
Br7 0.00054 0.00014 0.00284
Br8 0.00389 0.00473 -0.00163
Br9 -0.00011 -0.00068 -0.00155
Br10 0.00007 -0.00089 -0.00066
Br11 -0.00055 0.00030 0.00162
Br12 0.00076 -0.00083 -0.00218
Br13 0.00005 -0.00154 0.00131
Br14 0.00033 0.00107 0.00006
Br15 0.00109 -0.00101 -0.00430
Br16 0.00071 0.00569 0.00093
Br17 0.00297 -0.00223 0.00386
Br18 0.00058 0.00068 -0.00095
Br19 -0.00038 0.00144 -0.00068
Br20 -0.00010 -0.00150 -0.00095
Br21 0.00092 0.00282 -0.00209
Br22 -0.00217 0.00157 -0.00286
Br23 0.00043 0.00033 -0.00067
Br24 -0.00036 -0.00051 0.00003
Br25 -0.00062 0.00039 0.00209
Br26 0.00069 0.00108 -0.00208
Br27 -0.00071 0.00036 0.00239
Br28 -0.00066 -0.00065 0.00459
Br29 -0.00168 -0.00271 -0.00303
Br30 -0.00141 0.00259 0.00221
Br31 -0.00209 -0.00297 0.00270
Br32 0.00026 0.00139 -0.00097
Br33 0.00019 -0.00006 -0.00096
Br34 -0.00079 -0.00484 -0.00181
Br35 -0.00002 0.00724 0.00937
Br36 0.00185 0.00087 -0.00229
Br37 -0.00130 -0.02613 -0.02589
Br38 -0.00036 -0.00038 -0.00388
Br39 0.00039 0.00028 0.00083
Br40 -0.00038 -0.00088 -0.00099
Br41 -0.00007 -0.00111 0.00094
Br42 0.00001 0.00051 0.00167
Pb1 -0.00009 0.00052 0.00198
Pb2 0.00008 -0.00115 -0.00045
Pb3 -0.00006 0.00011 -0.00001
Pb4 0.00001 0.00205 0.00196
Pb5 -0.00070 0.01653 0.02311
Pb6 -0.00002 -0.00022 0.00034

Br37 moved by 0.00058 -0.01499 0.00008
B1 0.00024 -0.00004 -0.00079
B2 -0.00070 0.00020 -0.00036
B3 -0.00105 -0.00229 -0.00285
B4 0.00009 -0.00061 0.00044
B5 -0.00338 0.00087 0.00178
B6 0.00127 0.00080 -0.00086
Cu1 0.00057 -0.00075 -0.00007
Cu2 0.00046 -0.00004 0.00014
Cu3 -0.00017 -0.00041 0.00026
Cu4 -0.00035 0.00118 -0.00002
Cu5 -0.00003 0.00020 -0.00017
Cu6 0.00036 -0.00020 -0.00047
Br1 -0.00097 -0.00168 -0.00351
Br2 -0.00032 0.00409 0.00212
Br3 0.00093 -0.00292 0.00271
Br4 -0.00026 -0.00097 0.00116
Br5 0.00069 -0.00084 -0.00232
Br6 -0.00003 -0.00642 -0.00251
Br7 0.00058 0.00010 0.00307
Br8 0.00405 0.00499 -0.00280
Br9 -0.00018 -0.00101 -0.00085
Br10 0.00009 -0.00209 -0.00031
Br11 -0.00051 0.00042 0.00150
Br12 0.00073 -0.00073 -0.00223
Br13 0.00015 -0.00151 0.00122
Br14 0.00032 0.00007 0.00006
Br15 0.00141 -0.00116 -0.00479
Br16 0.00075 0.00548 0.00072
Br17 0.00294 -0.00221 0.00382
Br18 0.00066 0.00208 -0.00008
Br19 -0.00033 0.00136 -0.00073
Br20 0.00004 -0.00193 -0.00111
Br21 -0.00217 -0.00618 0.00614
Br22 -0.00190 0.00123 -0.00246
Br23 0.00041 0.00005 -0.00078
Br24 -0.00053 -0.00107 0.00032
Br25 -0.00056 0.00030 0.00196
Br26 0.00072 0.00099 -0.00218
Br27 -0.00072 0.00029 0.00238
Br28 0.00067 0.00139 -0.00491
Br29 -0.00169 -0.00265 -0.00316
Br30 -0.00141 0.00265 0.00225
Br31 -0.00185 -0.00274 0.00230
Br32 0.00026 0.00130 -0.00089
Br33 0.00018 0.00004 -0.00099
Br34 -0.00039 -0.00195 0.00082
Br35 -0.00282 -0.00425 0.00259
Br36 0.00166 0.00149 -0.00110
Br37 0.00212 0.03037 0.02188
Br38 0.00003 0.00163 0.00662
Br39 0.00037 0.00026 0.00089
Br40 -0.00036 -0.00085 -0.00106
Br41 -0.00009 -0.00098 0.00098
Br42 -0.00002 0.00031 0.00243
Pb1 -0.00004 0.00215 -0.00037
Pb2 0.00009 0.00093 0.00067
Pb3 -0.00008 0.00181 -0.00016
Pb4 0.00003 -0.00393 -0.00098
Pb5 0.00015 -0.01737 -0.02544
Pb6 -0.00005 0.00073 0.00010

Br37 moved by -0.00024 -0.00369 0.01454
B1 0.00059 0.00010 0.00024
B2 -0.00090 -0.00003 -0.00116
B3 -0.00049 0.00369 -0.00080
B4 0.00099 -0.00120 -0.00151
B5 -0.00312 -0.00064 -0.00211
B6 0.00076 0.00106 -0.00182
Cu1 0.00063 -0.00052 -0.00050
Cu2 0.00060 -0.00005 -0.00027
Cu3 0.00000 -0.00067 -0.00009
Cu4 -0.00023 0.00101 -0.00026
Cu5 0.00000 0.00034 -0.00040
Cu6 0.00038 0.00018 -0.00078
Br1 -0.00084 -0.00161 -0.00299
Br2 -0.00038 0.00436 0.00225
Br3 0.00125 -0.00330 0.00309
Br4 -0.00025 -0.00057 0.00174
Br5 0.00062 -0.00078 -0.00221
Br6 0.00013 -0.00467 -0.00133
Br7 0.00045 -0.00003 0.00239
Br8 0.00433 0.00528 -0.00208
Br9 -0.00011 -0.00082 -0.00213
Br10 0.00008 -0.00126 -0.00082
Br11 -0.00063 0.00034 0.00170
Br12 0.00074 -0.00077 -0.00206
Br13 0.00005 -0.00149 0.00132
Br14 0.00031 0.00140 -0.00056
Br15 0.00088 -0.00088 -0.00381
Br16 0.00071 0.00600 0.00114
Br17 0.00307 -0.00234 0.00396
Br18 0.00063 0.00112 0.00032
Br19 -0.00040 0.00138 -0.00063
Br20 0.00000 -0.00191 -0.00132
Br21 -0.00141 -0.00509 0.00330
Br22 -0.00210 0.00137 -0.00287
Br23 0.00041 -0.00018 -0.00177
Br24 -0.00063 0.00224 -0.00018
Br25 -0.00063 0.00041 0.00211
Br26 0.00066 0.00109 -0.00200
Br27 -0.00070 0.00031 0.00240
Br28 -0.00003 -0.00052 0.00563
Br29 -0.00152 -0.00262 -0.00236
Br30 -0.00140 0.00259 0.00231
Br31 -0.00221 -0.00312 0.00288
Br32 0.00026 0.00131 -0.00092
Br33 0.00018 -0.00008 -0.00087
Br34 -0.00158 -0.00580 0.00345
Br35 -0.00159 0.00218 0.00637
Br36 0.00131 0.00035 -0.00115
Br37 0.00207 -0.01368 -0.06147
Br38 -0.00015 -0.00330 0.00551
Br39 0.00038 0.00016 0.00098
Br40 -0.00039 -0.00096 -0.00086
Br41 -0.00015 -0.00116 0.00110
Br42 0.00001 -0.00048 0.00141
Pb1 -0.00010 0.00168 0.00349
Pb2 0.00014 -0.00207 -0.00047
Pb3 -0.00009 -0.00004 0.00215
Pb4 -0.00003 0.00183 -0.00099
Pb5 -0.00051 0.02038 0.04410
Pb6 -0.00003 0.00050 0.00021

Br37 moved by 0.00024 0.00369 -0.01454
B1 0.00032 -0.00095 -0.00152
B2 -0.00055 0.00017 0.00001
B3 -0.00239 -0.00161 0.00138
B4 -0.00024 -0.00027 0.00135
B5 -0.00252 0.00195 0.00034
B6 0.00169 0.00071 0.00004
Cu1 0.00047 -0.00067 0.00027
Cu2 0.00035 0.00013 0.00032
Cu3 -0.00022 -0.00032 0.00036
Cu4 -0.00037 0.00112 0.00007
Cu5 -0.00004 -0.00002 0.00002
Cu6 0.00031 -0.00041 -0.00016
Br1 -0.00103 -0.00169 -0.00381
Br2 -0.00032 0.00405 0.00210
Br3 0.00067 -0.00264 0.00238
Br4 -0.00024 -0.00106 0.00110
Br5 0.00074 -0.00088 -0.00238
Br6 -0.00020 -0.00651 -0.00224
Br7 0.00067 0.00028 0.00353
Br8 0.00362 0.00446 -0.00234
Br9 -0.00017 -0.00086 -0.00027
Br10 0.00009 -0.00172 -0.00015
Br11 -0.00045 0.00038 0.00141
Br12 0.00075 -0.00078 -0.00234
Br13 0.00014 -0.00156 0.00121
Br14 0.00034 -0.00028 0.00068
Br15 0.00162 -0.00128 -0.00529
Br16 0.00075 0.00517 0.00051
Br17 0.00284 -0.00210 0.00371
Br18 0.00061 0.00165 -0.00134
Br19 -0.00030 0.00143 -0.00078
Br20 -0.00006 -0.00152 -0.00074
Br21 0.00019 0.00185 0.00066
Br22 -0.00197 0.00142 -0.00243
Br23 0.00042 0.00056 0.00032
Br24 -0.00026 -0.00385 0.00051
Br25 -0.00056 0.00027 0.00194
Br26 0.00076 0.00098 -0.00226
Br27 -0.00074 0.00034 0.00236
Br28 0.00004 0.00127 -0.00599
Br29 -0.00185 -0.00274 -0.00383
Br30 -0.00141 0.00265 0.00214
Br31 -0.00173 -0.00258 0.00212
Br32 0.00026 0.00139 -0.00094
Br33 0.00020 0.00006 -0.00107
Br34 0.00036 -0.00104 -0.00426
Br35 -0.00131 0.00059 0.00548
Br36 0.00219 0.00201 -0.00225
Br37 -0.00114 0.01922 0.05805
Br38 -0.00017 0.00459 -0.00280
Br39 0.00036 0.00038 0.00075
Br40 -0.00035 -0.00077 -0.00119
Br41 -0.00002 -0.00093 0.00082
Br42 -0.00002 0.00128 0.00269
Pb1 -0.00003 0.00100 -0.00186
Pb2 0.00003 0.00184 0.00070
Pb3 -0.00006 0.00197 -0.00231
Pb4 0.00006 -0.00372 0.00193
Pb5 -0.00010 -0.02242 -0.04689
Pb6 -0.00004 0.00003 0.00022

Br38 moved by 0.01500 -0.00002 0.00008
B1 0.00046 -0.00040 -0.00061
B2 -0.00072 0.00007 -0.00058
B3 -0.00143 0.00101 0.00025
B4 0.00038 -0.00074 -0.00005
B5 -0.00325 0.00063 -0.00088
B6 0.00123 0.00087 -0.00088
Cu1 0.00055 -0.00060 -0.00011
Cu2 0.00048 0.00003 0.00003
Cu3 -0.00011 -0.00050 0.00014
Cu4 -0.00030 0.00107 -0.00009
Cu5 -0.00002 0.00016 -0.00018
Cu6 0.00034 -0.00012 -0.00046
Br1 -0.00094 -0.00165 -0.00340
Br2 -0.00035 0.00420 0.00218
Br3 0.00094 -0.00296 0.00271
Br4 -0.00029 -0.00082 0.00141
Br5 0.00068 -0.00083 -0.00229
Br6 0.00002 -0.00564 -0.00179
Br7 0.00055 0.00012 0.00294
Br8 0.00398 0.00488 -0.00217
Br9 -0.00058 -0.00082 -0.00134
Br10 0.00019 -0.00181 -0.00032
Br11 -0.00054 0.00036 0.00155
Br12 0.00075 -0.00078 -0.00221
Br13 0.00010 -0.00152 0.00126
Br14 0.00038 0.00049 0.00010
Br15 0.00138 -0.00098 -0.00459
Br16 0.00071 0.00557 0.00081
Br17 0.00295 -0.00222 0.00383
Br18 0.01133 0.00112 -0.00041
Br19 -0.00035 0.00140 -0.00071
Br20 -0.00002 -0.00174 -0.00104
Br21 -0.00055 -0.00157 0.00203
Br22 -0.00204 0.00139 -0.00265
Br23 0.00042 0.00019 -0.00073
Br24 -0.00033 -0.00083 0.00016
Br25 -0.00059 0.00034 0.00202
Br26 0.00071 0.00103 -0.00213
Br27 -0.00072 0.00033 0.00238
Br28 0.00337 0.00027 -0.00019
Br29 -0.00165 -0.00268 -0.00314
Br30 -0.00136 0.00266 0.00219
Br31 -0.00196 -0.00285 0.00250
Br32 0.00028 0.00137 -0.00090
Br33 0.00019 -0.00001 -0.00097
Br34 -0.00056 -0.00339 -0.00050
Br35 -0.00133 0.00135 0.00524
Br36 0.00175 0.00118 -0.00169
Br37 0.00330 0.00222 -0.00189
Br38 -0.02212 0.00067 0.00317
Br39 0.00037 0.00027 0.00086
Br40 -0.00037 -0.00087 -0.00103
Br41 -0.00008 -0.00104 0.00096
Br42 0.00036 0.00099 0.00179
Pb1 0.00030 0.00112 0.00083
Pb2 0.00011 -0.00003 0.00014
Pb3 -0.00009 0.00105 -0.00011
Pb4 0.00318 -0.00083 -0.00033
Pb5 0.00099 -0.00042 -0.00116
Pb6 -0.00005 0.00019 0.00008

Br38 moved by -0.01500 0.00002 -0.00008
B1 0.00046 -0.00046 -0.00067
B2 -0.00072 0.00007 -0.00057
B3 -0.00147 0.00103 0.00034
B4 0.00036 -0.00072 -0.00010
B5 -0.00239 0.00071 -0.00089
B6 0.00123 0.00090 -0.00087
Cu1 0.00055 -0.00059 -0.00011
Cu2 0.00047 0.00005 0.00002
Cu3 -0.00011 -0.00049 0.00013
Cu4 -0.00029 0.00106 -0.00010
Cu5 -0.00001 0.00015 -0.00019
Cu6 0.00034 -0.00012 -0.00047
Br1 -0.00093 -0.00165 -0.00340
Br2 -0.00035 0.00421 0.00218
Br3 0.00097 -0.00297 0.00275
Br4 -0.00021 -0.00082 0.00144
Br5 0.00068 -0.00084 -0.00230
Br6 -0.00009 -0.00555 -0.00177
Br7 0.00057 0.00013 0.00298
Br8 0.00396 0.00484 -0.00227
Br9 0.00030 -0.00087 -0.00105
Br10 -0.00003 -0.00118 -0.00063
Br11 -0.00053 0.00036 0.00155
Br12 0.00074 -0.00078 -0.00220
Br13 0.00010 -0.00153 0.00127
Br14 0.00028 0.00063 0.00004
Br15 0.00113 -0.00119 -0.00452
Br16 0.00075 0.00559 0.00083
Br17 0.00295 -0.00222 0.00383
Br18 -0.01009 0.00157 -0.00069
Br19 -0.00036 0.00140 -0.00071
Br20 -0.00003 -0.00170 -0.00102
Br21 -0.00066 -0.00163 0.00193
Br22 -0.00204 0.00140 -0.00265
Br23 0.00041 0.00020 -0.00071
Br24 -0.00057 -0.00076 0.00020
Br25 -0.00059 0.00035 0.00203
Br26 0.00070 0.00104 -0.00213
Br27 -0.00071 0.00032 0.00238
Br28 -0.00336 0.00038 -0.00019
Br29 -0.00172 -0.00269 -0.00309
Br30 -0.00146 0.00257 0.00226
Br31 -0.00198 -0.00286 0.00250
Br32 0.00024 0.00133 -0.00095
Br33 0.00018 -0.00001 -0.00097
Br34 -0.00063 -0.00339 -0.00047
Br35 -0.00154 0.00143 0.00660
Br36 0.00176 0.00119 -0.00171
Br37 -0.00238 0.00244 -0.00200
Br38 0.02176 0.00064 0.00046
Br39 0.00038 0.00028 0.00086
Br40 -0.00038 -0.00086 -0.00102
Br41 -0.00007 -0.00105 0.00095
Br42 -0.00036 -0.00013 0.00232
Pb1 -0.00043 0.00155 0.00074
Pb2 0.00006 -0.00018 0.00007
Pb3 -0.00006 0.00088 -0.00008
Pb4 -0.00313 -0.00102 0.00061
Pb5 -0.00160 -0.00077 -0.00108
Pb6 -0.00002 0.00032 0.00034

Br38 moved by -0.00058 0.01499 -0.00008
B1 0.00051 -0.00163 -0.00172
B2 -0.00045 -0.00034 -0.00032
B3 -0.00250 0.00217 0.00340
B4 0.00079 -0.00088 -0.00077
B5 -0.00146 0.00113 -0.00209
B6 0.00154 0.00128 0.00014
Cu1 0.00046 -0.00041 0.00010
Cu2 0.00040 0.00022 0.00010
Cu3 -0.00009 -0.00051 0.00009
Cu4 -0.00024 0.00091 -0.00017
Cu5 0.00001 -0.00003 -0.00016
Cu6 0.00030 -0.00017 -0.00029
Br1 -0.00093 -0.00162 -0.00384
Br2 -0.00043 0.00452 0.00227
Br3 0.00086 -0.00287 0.00253
Br4 -0.00026 -0.00027 0.00241
Br5 0.00071 -0.00086 -0.00232
Br6 -0.00022 -0.00600 -0.00171
Br7 0.00074 0.00032 0.00333
Br8 0.00317 0.00414 -0.00121
Br9 -0.00042 -0.00039 0.00180
Br10 0.00002 0.00439 -0.00227
Br11 -0.00048 0.00028 0.00151
Br12 0.00077 -0.00085 -0.00228
Br13 0.00007 -0.00156 0.00130
Br14 0.00027 0.00351 0.00036
Br15 0.00105 -0.00095 -0.00429
Br16 0.00068 0.00560 0.00097
Br17 0.00275 -0.00200 0.00358
Br18 0.00014 0.00028 -0.00177
Br19 -0.00038 0.00147 -0.00069
Br20 -0.00018 -0.00093 -0.00056
Br21 -0.00033 -0.00204 -0.00113
Br22 -0.00216 0.00161 -0.00269
Br23 0.00039 0.00076 -0.00043
Br24 -0.00085 0.00544 0.00162
Br25 -0.00063 0.00035 0.00209
Br26 0.00071 0.00106 -0.00213
Br27 -0.00073 0.00039 0.00241
Br28 -0.00019 0.00358 0.00603
Br29 -0.00191 -0.00278 -0.00335
Br30 -0.00139 0.00227 0.00195
Br31 -0.00218 -0.00301 0.00285
Br32 0.00027 0.00150 -0.00174
Br33 0.00021 -0.00004 -0.00103
Br34 -0.00071 -0.00378 -0.00107
Br35 -0.00206 0.00235 0.00810
Br36 0.00247 0.00162 -0.00276
Br37 0.00048 0.00140 -0.00632
Br38 0.00061 -0.04534 0.00474
Br39 0.00038 0.00035 0.00077
Br40 -0.00038 -0.00081 -0.00104
Br41 -0.00001 -0.00106 0.00083
Br42 0.00060 0.00512 -0.00037
Pb1 -0.00006 -0.00060 -0.00162
Pb2 0.00019 -0.00293 -0.00234
Pb3 -0.00004 -0.00369 -0.00001
Pb4 -0.00016 0.00798 0.00413
Pb5 0.00018 0.02572 -0.00726
Pb6 0.00010 -0.00341 0.00238

Br38 moved by 0.00058 -0.01499 0.00008
B1 0.00039 0.00077 0.00042
B2 -0.00099 0.00049 -0.00080
B3 -0.00038 -0.00016 -0.00286
B4 -0.00005 -0.00062 0.00058
B5 -0.00416 0.00022 0.00031
B6 0.00090 0.00051 -0.00194
Cu1 0.00063 -0.00077 -0.00034
Cu2 0.00055 -0.00013 -0.00004
Cu3 -0.00013 -0.00048 0.00018
Cu4 -0.00035 0.00122 -0.00003
Cu5 -0.00004 0.00034 -0.00022
Cu6 0.00038 -0.00007 -0.00065
Br1 -0.00094 -0.00168 -0.00297
Br2 -0.00027 0.00389 0.00209
Br3 0.00108 -0.00308 0.00296
Br4 -0.00024 -0.00136 0.00042
Br5 0.00065 -0.00081 -0.00227
Br6 0.00015 -0.00520 -0.00187
Br7 0.00038 -0.00007 0.00260
Br8 0.00477 0.00557 -0.00324
Br9 0.00012 -0.00131 -0.00415
Br10 0.00014 -0.00728 0.00125
Br11 -0.00058 0.00044 0.00160
Br12 0.00072 -0.00071 -0.00212
Br13 0.00013 -0.00149 0.00123
Br14 0.00039 -0.00236 -0.00024
Br15 0.00145 -0.00121 -0.00478
Br16 0.00078 0.00559 0.00070
Br17 0.00316 -0.00244 0.00409
Br18 0.00109 0.00257 0.00085
Br19 -0.00033 0.00134 -0.00072
Br20 0.00012 -0.00251 -0.00150
Br21 -0.00089 -0.00114 0.00514
Br22 -0.00191 0.00118 -0.00262
Br23 0.00044 -0.00037 -0.00101
Br24 -0.00003 -0.00710 -0.00130
Br25 -0.00056 0.00033 0.00196
Br26 0.00070 0.00100 -0.00213
Br27 -0.00070 0.00027 0.00235
Br28 0.00021 -0.00290 -0.00653
Br29 -0.00146 -0.00258 -0.00280
Br30 -0.00143 0.00296 0.00251
Br31 -0.00176 -0.00270 0.00215
Br32 0.00025 0.00119 -0.00014
Br33 0.00016 0.00002 -0.00092
Br34 -0.00048 -0.00299 0.00010
Br35 -0.00083 0.00044 0.00378
Br36 0.00103 0.00074 -0.00063
Br37 0.00044 0.00338 0.00236
Br38 -0.00094 0.04833 -0.00269
Br39 0.00037 0.00019 0.00096
Br40 -0.00037 -0.00091 -0.00100
Br41 -0.00015 -0.00103 0.00109
Br42 -0.00059 -0.00420 0.00439
Pb1 -0.00009 0.00351 0.00326
Pb2 -0.00002 0.00268 0.00263
Pb3 -0.00011 0.00561 -0.00019
Pb4 0.00020 -0.00996 -0.00315
Pb5 -0.00082 -0.02905 0.00580
Pb6 -0.00016 0.00394 -0.00189

Br38 moved by -0.00024 -0.00369 0.01454
B1 0.00041 -0.00012 -0.00041
B2 -0.00088 0.00055 -0.00036
B3 -0.00052 0.00121 -0.00172
B4 0.00047 -0.00182 -0.00142
B5 -0.00155 -0.00037 -0.00249
B6 0.00015 0.00146 -0.00297
Cu1 0.00063 -0.00041 -0.00058
Cu2 0.00054 0.00019 -0.00032
Cu3 0.00000 -0.00055 -0.00014
Cu4 -0.00019 0.00095 -0.00034
Cu5 0.00007 0.00016 -0.00051
Cu6 0.00044 0.00000 -0.00091
Br1 -0.00094 -0.00174 -0.00336
Br2 -0.00028 0.00400 0.00198
Br3 0.00168 -0.00373 0.00366
Br4 -0.00024 -0.00096 0.00056
Br5 0.00065 -0.00083 -0.00222
Br6 -0.00012 -0.00419 -0.00092
Br7 0.00054 0.00005 0.00297
Br8 0.00362 0.00464 -0.00178
Br9 -0.00012 -0.00104 -0.00234
Br10 0.00009 -0.00164 -0.00149
Br11 -0.00059 0.00027 0.00174
Br12 0.00075 -0.00084 -0.00200
Br13 0.00004 -0.00157 0.00137
Br14 0.00037 0.00011 -0.00092
Br15 0.00099 -0.00093 -0.00375
Br16 0.00080 0.00653 0.00126
Br17 0.00306 -0.00239 0.00385
Br18 0.00034 0.00640 0.00673
Br19 -0.00041 0.00144 -0.00060
Br20 -0.00003 -0.00182 -0.00119
Br21 -0.00083 -0.00151 0.00394
Br22 -0.00197 0.00127 -0.00269
Br23 0.00042 -0.00011 -0.00117
Br24 -0.00016 -0.00440 -0.00167
Br25 -0.00065 0.00038 0.00218
Br26 0.00067 0.00107 -0.00200
Br27 -0.00072 0.00036 0.00245
Br28 -0.00003 0.00576 -0.00558
Br29 -0.00135 -0.00243 -0.00126
Br30 -0.00135 0.00222 0.00242
Br31 -0.00186 -0.00278 0.00241
Br32 0.00025 0.00094 -0.00142
Br33 0.00013 -0.00011 -0.00079
Br34 -0.00061 -0.00351 -0.00028
Br35 -0.00292 0.00262 0.01100
Br36 0.00113 0.00057 -0.00091
Br37 0.00048 -0.00253 0.00201
Br38 0.00174 0.01586 -0.04277
Br39 0.00034 0.00025 0.00105
Br40 -0.00043 -0.00087 -0.00080
Br41 -0.00012 -0.00113 0.00113
Br42 -0.00040 -0.00319 0.00119
Pb1 -0.00005 -0.00001 0.00466
Pb2 0.00010 -0.00066 0.00295
Pb3 -0.00005 0.00265 0.00061
Pb4 -0.00062 -0.00817 0.02070
Pb5 -0.00077 -0.00774 0.01017
Pb6 -0.00009 0.00218 0.00115

Br38 moved by 0.00024 0.00369 -0.01454
B1 0.00051 -0.00073 -0.00085
B2 -0.00057 -0.00042 -0.00080
B3 -0.00238 0.00084 0.00230
B4 0.00029 0.00035 0.00126
B5 -0.00406 0.00173 0.00074
B6 0.00230 0.00030 0.00119
Cu1 0.00047 -0.00078 0.00036
Cu2 0.00041 -0.00011 0.00037
Cu3 -0.00022 -0.00043 0.00042
Cu4 -0.00041 0.00118 0.00014
Cu5 -0.00011 0.00016 0.00014
Cu6 0.00025 -0.00024 -0.00002
Br1 -0.00092 -0.00156 -0.00342
Br2 -0.00042 0.00440 0.00238
Br3 0.00024 -0.00220 0.00181
Br4 -0.00026 -0.00067 0.00229
Br5 0.00071 -0.00083 -0.00237
Br6 0.00004 -0.00699 -0.00263
Br7 0.00058 0.00020 0.00294
Br8 0.00432 0.00508 -0.00266
Br9 -0.00016 -0.00065 -0.00007
Br10 0.00008 -0.00138 0.00055
Br11 -0.00047 0.00045 0.00137
Br12 0.00074 -0.00072 -0.00241
Br13 0.00016 -0.00148 0.00115
Br14 0.00028 0.00101 0.00105
Br15 0.00151 -0.00123 -0.00534
Br16 0.00066 0.00463 0.00038
Br17 0.00285 -0.00206 0.00382
Br18 0.00091 -0.00370 -0.00789
Br19 -0.00029 0.00137 -0.00081
Br20 -0.00003 -0.00161 -0.00087
Br21 -0.00038 -0.00168 0.00002
Br22 -0.00211 0.00153 -0.00262
Br23 0.00041 0.00050 -0.00028
Br24 -0.00074 0.00277 0.00202
Br25 -0.00054 0.00030 0.00188
Br26 0.00075 0.00099 -0.00226
Br27 -0.00072 0.00029 0.00231
Br28 0.00004 -0.00495 0.00525
Br29 -0.00202 -0.00294 -0.00493
Br30 -0.00147 0.00302 0.00203
Br31 -0.00208 -0.00293 0.00259
Br32 0.00028 0.00176 -0.00043
Br33 0.00024 0.00009 -0.00115
Br34 -0.00057 -0.00328 -0.00069
Br35 0.00001 0.00022 0.00104
Br36 0.00238 0.00179 -0.00249
Br37 0.00044 0.00712 -0.00586
Br38 -0.00210 -0.01401 0.04611
Br39 0.00040 0.00030 0.00067
Br40 -0.00031 -0.00086 -0.00125
Br41 -0.00004 -0.00096 0.00079
Br42 0.00041 0.00405 0.00292
Pb1 -0.00008 0.00271 -0.00306
Pb2 0.00007 0.00044 -0.00272
Pb3 -0.00010 -0.00071 -0.00079
Pb4 0.00069 0.00619 -0.02059
Pb5 0.00016 0.00599 -0.01226
Pb6 0.00003 -0.00165 -0.00073

Br39 moved by 0.01500 -0.00002 0.00008
B1 0.00041 0.00013 -0.00039
B2 -0.00077 0.00021 -0.00054
B3 -0.00176 0.00078 0.00028
B4 0.00042 -0.00076 -0.00013
B5 -0.00275 0.00078 -0.00091
B6 0.00134 0.00080 -0.00068
Cu1 0.00039 -0.00044 0.00004
Cu2 0.00043 0.00040 -0.00002
Cu3 -0.00005 -0.00038 0.00015
Cu4 0.00027 0.00121 -0.00036
Cu5 0.00518 0.00172 -0.00188
Cu6 0.02218 -0.01667 -0.02211
Br1 -0.00093 -0.00167 -0.00342
Br2 -0.00032 0.00413 0.00216
Br3 0.00087 -0.00289 0.00264
Br4 -0.00025 -0.00082 0.00141
Br5 0.00070 -0.00101 -0.00227
Br6 -0.00005 -0.00564 -0.00180
Br7 0.00053 0.00006 0.00281
Br8 0.00394 0.00480 -0.00220
Br9 -0.00014 -0.00087 -0.00124
Br10 0.00008 -0.00152 -0.00053
Br11 -0.00044 0.00015 0.00152
Br12 0.00078 -0.00107 -0.00207
Br13 0.00010 -0.00161 0.00126
Br14 0.00033 0.00057 0.00001
Br15 0.00124 -0.00107 -0.00454
Br16 0.00074 0.00563 0.00082
Br17 0.00298 -0.00227 0.00384
Br18 0.00062 0.00139 -0.00055
Br19 -0.00180 0.00120 -0.00070
Br20 0.00010 -0.00187 -0.00071
Br21 -0.00057 -0.00158 0.00198
Br22 -0.00198 0.00129 -0.00261
Br23 0.00042 0.00019 -0.00079
Br24 -0.00045 -0.00077 0.00014
Br25 -0.00067 0.00034 0.00210
Br26 0.00069 0.00089 -0.00216
Br27 0.00259 -0.00560 0.00294
Br28 0.00001 0.00043 -0.00020
Br29 -0.00174 -0.00267 -0.00322
Br30 -0.00139 0.00264 0.00215
Br31 -0.00199 -0.00287 0.00253
Br32 0.00026 0.00132 -0.00098
Br33 -0.00011 0.00109 0.00030
Br34 -0.00045 -0.00314 -0.00038
Br35 -0.00146 0.00138 0.00595
Br36 0.00171 0.00174 -0.00265
Br37 0.00046 0.00237 -0.00198
Br38 -0.00016 0.00061 0.00138
Br39 -0.03540 0.02276 0.03049
Br40 0.00431 0.00343 -0.01069
Br41 0.00199 -0.00846 0.00294
Br42 0.00000 0.00039 0.00201
Pb1 -0.00007 0.00139 0.00086
Pb2 0.00009 -0.00014 0.00015
Pb3 -0.00007 0.00096 0.00007
Pb4 0.00001 -0.00099 0.00058
Pb5 -0.00031 -0.00067 -0.00109
Pb6 -0.00004 0.00030 0.00031

Br39 moved by -0.01500 0.00002 -0.00008
B1 0.00051 -0.00098 -0.00088
B2 -0.00068 -0.00007 -0.00062
B3 -0.00116 0.00124 0.00031
B4 0.00033 -0.00071 -0.00004
B5 -0.00288 0.00056 -0.00086
B6 0.00111 0.00097 -0.00111
Cu1 0.00070 -0.00075 -0.00027
Cu2 0.00052 -0.00032 0.00007
Cu3 -0.00016 -0.00061 0.00013
Cu4 -0.00086 0.00093 0.00015
Cu5 -0.00516 -0.00114 0.00129
Cu6 -0.02237 0.01734 0.02229
Br1 -0.00093 -0.00163 -0.00336
Br2 -0.00038 0.00427 0.00220
Br3 0.00105 -0.00304 0.00283
Br4 -0.00025 -0.00081 0.00144
Br5 0.00066 -0.00065 -0.00232
Br6 -0.00003 -0.00555 -0.00176
Br7 0.00058 0.00019 0.00310
Br8 0.00401 0.00492 -0.00224
Br9 -0.00014 -0.00081 -0.00117
Br10 0.00008 -0.00146 -0.00043
Br11 -0.00062 0.00056 0.00159
Br12 0.00072 -0.00049 -0.00234
Br13 0.00010 -0.00144 0.00127
Br14 0.00033 0.00056 0.00012
Br15 0.00126 -0.00109 -0.00455
Br16 0.00072 0.00554 0.00082
Br17 0.00293 -0.00217 0.00384
Br18 0.00062 0.00138 -0.00047
Br19 0.00108 0.00160 -0.00069
Br20 -0.00016 -0.00157 -0.00135
Br21 -0.00064 -0.00161 0.00197
Br22 -0.00209 0.00150 -0.00271
Br23 0.00042 0.00020 -0.00066
Br24 -0.00044 -0.00086 0.00020
Br25 -0.00051 0.00035 0.00194
Br26 0.00072 0.00118 -0.00210
Br27 -0.00411 0.00616 0.00187
Br28 0.00001 0.00035 -0.00017
Br29 -0.00163 -0.00269 -0.00296
Br30 -0.00142 0.00260 0.00230
Br31 -0.00195 -0.00284 0.00247
Br32 0.00026 0.00137 -0.00088
Br33 0.00045 -0.00106 -0.00218
Br34 -0.00073 -0.00363 -0.00059
Br35 -0.00143 0.00141 0.00591
Br36 0.00180 0.00063 -0.00074
Br37 0.00046 0.00236 -0.00200
Br38 -0.00016 0.00060 0.00144
Br39 0.03690 -0.02338 -0.02994
Br40 -0.00493 -0.00519 0.00880
Br41 -0.00208 0.00647 -0.00103
Br42 0.00000 0.00043 0.00210
Pb1 -0.00006 0.00130 0.00075
Pb2 0.00008 -0.00008 0.00008
Pb3 -0.00007 0.00099 -0.00024
Pb4 0.00002 -0.00094 0.00037
Pb5 -0.00031 -0.00057 -0.00109
Pb6 -0.00003 0.00022 0.00011

Br39 moved by -0.00058 0.01499 -0.00008
B1 0.00006 0.00002 -0.00108
B2 -0.00040 -0.00049 -0.00038
B3 -0.00192 0.00084 0.00035
B4 0.00039 0.00010 0.00029
B5 -0.00301 0.00014 -0.00093
B6 0.00089 0.00112 -0.00144
Cu1 0.00124 -0.00202 -0.00095
Cu2 0.00076 -0.00145 0.00003
Cu3 -0.00004 -0.00146 0.00013
Cu4 -0.00039 0.00009 0.00057
Cu5 0.00110 0.04101 -0.02772
Cu6 -0.01900 0.01995 0.01544
Br1 -0.00099 -0.00158 -0.00349
Br2 -0.00047 0.00446 0.00220
Br3 0.00119 -0.00318 0.00300
Br4 -0.00026 -0.00086 0.00128
Br5 0.00057 0.00004 -0.00244
Br6 0.00005 -0.00530 -0.00173
Br7 0.00068 0.00010 0.00323
Br8 0.00408 0.00504 -0.00229
Br9 -0.00014 -0.00079 -0.00113
Br10 0.00008 -0.00146 -0.00043
Br11 -0.00075 0.00122 0.00161
Br12 0.00055 0.00010 -0.00220
Br13 -0.00004 -0.00096 0.00131
Br14 0.00033 0.00059 0.00002
Br15 0.00133 -0.00124 -0.00478
Br16 0.00063 0.00516 0.00052
Br17 0.00279 -0.00195 0.00373
Br18 0.00062 0.00134 -0.00048
Br19 -0.00012 0.00063 -0.00102
Br20 0.00025 -0.00165 -0.00055
Br21 -0.00025 -0.00160 0.00134
Br22 -0.00185 0.00093 -0.00251
Br23 0.00042 0.00013 -0.00076
Br24 -0.00044 -0.00092 0.00004
Br25 -0.00050 0.00058 0.00198
Br26 0.00051 0.00169 -0.00199
Br27 -0.00820 0.01712 0.00339
Br28 0.00001 0.00030 -0.00028
Br29 -0.00155 -0.00271 -0.00276
Br30 -0.00140 0.00261 0.00233
Br31 -0.00206 -0.00311 0.00260
Br32 0.00027 0.00141 -0.00087
Br33 0.00182 0.00235 0.00267
Br34 -0.00055 -0.00338 -0.00048
Br35 -0.00145 0.00146 0.00599
Br36 0.00279 0.00321 -0.00406
Br37 0.00046 0.00237 -0.00211
Br38 -0.00016 0.00068 0.00141
Br39 0.02485 -0.08912 0.01669
Br40 0.00370 -0.00828 -0.00640
Br41 -0.00600 0.01538 0.00026
Br42 -0.00001 0.00048 0.00212
Pb1 -0.00006 0.00123 0.00065
Pb2 0.00008 -0.00004 0.00043
Pb3 -0.00007 0.00110 -0.00012
Pb4 0.00002 -0.00090 0.00037
Pb5 -0.00031 -0.00066 -0.00079
Pb6 -0.00004 0.00014 0.00018

Br39 moved by 0.00058 -0.01499 0.00008
B1 0.00086 -0.00088 -0.00019
B2 -0.00105 0.00063 -0.00078
B3 -0.00097 0.00119 0.00022
B4 0.00037 -0.00157 -0.00046
B5 -0.00263 0.00120 -0.00084
B6 0.00155 0.00065 -0.00035
Cu1 -0.00014 0.00084 0.00073
Cu2 0.00019 0.00154 0.00003
Cu3 -0.00018 0.00046 0.00014
Cu4 -0.00021 0.00202 -0.00075
Cu5 -0.00116 -0.04307 0.02961
Cu6 0.01887 -0.01971 -0.01555
Br1 -0.00088 -0.00172 -0.00328
Br2 -0.00023 0.00395 0.00217
Br3 0.00074 -0.00276 0.00248
Br4 -0.00024 -0.00077 0.00158
Br5 0.00079 -0.00170 -0.00215
Br6 -0.00012 -0.00589 -0.00184
Br7 0.00044 0.00015 0.00267
Br8 0.00387 0.00468 -0.00216
Br9 -0.00014 -0.00089 -0.00128
Br10 0.00008 -0.00152 -0.00053
Br11 -0.00032 -0.00050 0.00150
Br12 0.00095 -0.00165 -0.00221
Br13 0.00024 -0.00210 0.00123
Br14 0.00033 0.00054 0.00011
Br15 0.00117 -0.00092 -0.00430
Br16 0.00083 0.00601 0.00113
Br17 0.00313 -0.00250 0.00395
Br18 0.00062 0.00143 -0.00054
Br19 -0.00058 0.00214 -0.00034
Br20 -0.00032 -0.00178 -0.00152
Br21 -0.00095 -0.00159 0.00261
Br22 -0.00223 0.00187 -0.00281
Br23 0.00041 0.00026 -0.00070
Br24 -0.00045 -0.00071 0.00031
Br25 -0.00069 0.00012 0.00207
Br26 0.00091 0.00039 -0.00227
Br27 0.00696 -0.01690 0.00136
Br28 0.00000 0.00047 -0.00009
Br29 -0.00182 -0.00265 -0.00341
Br30 -0.00141 0.00263 0.00213
Br31 -0.00189 -0.00259 0.00241
Br32 0.00026 0.00129 -0.00098
Br33 -0.00147 -0.00232 -0.00453
Br34 -0.00064 -0.00340 -0.00049
Br35 -0.00143 0.00132 0.00585
Br36 0.00074 -0.00081 0.00060
Br37 0.00046 0.00236 -0.00188
Br38 -0.00016 0.00053 0.00142
Br39 -0.02330 0.09149 -0.01800
Br40 -0.00439 0.00661 0.00422
Br41 0.00564 -0.01707 0.00166
Br42 0.00000 0.00034 0.00198
Pb1 -0.00007 0.00144 0.00092
Pb2 0.00009 -0.00018 -0.00018
Pb3 -0.00008 0.00084 -0.00008
Pb4 0.00001 -0.00102 0.00061
Pb5 -0.00031 -0.00058 -0.00141
Pb6 -0.00004 0.00038 0.00027

Br39 moved by -0.00024 -0.00369 0.01454
B1 0.00115 -0.00225 -0.00059
B2 -0.00086 0.00011 -0.00088
B3 -0.00031 0.00195 0.00031
B4 0.00053 -0.00097 -0.00052
B5 -0.00282 0.00075 -0.00083
B6 0.00120 0.00068 -0.00117
Cu1 -0.00002 -0.00065 0.00121
Cu2 0.00039 0.00037 0.00012
Cu3 -0.00017 -0.00031 0.00021
Cu4 -0.00059 0.00092 0.00077
Cu5 -0.00289 -0.04113 0.03929
Cu6 -0.01737 0.01222 0.02620
Br1 -0.00089 -0.00164 -0.00322
Br2 -0.00033 0.00420 0.00223
Br3 0.00100 -0.00295 0.00281
Br4 -0.00024 -0.00077 0.00163
Br5 0.00072 -0.00118 -0.00219
Br6 -0.00007 -0.00570 -0.00177
Br7 0.00053 0.00050 0.00330
Br8 0.00399 0.00488 -0.00221
Br9 -0.00014 -0.00079 -0.00112
Br10 0.00008 -0.00143 -0.00033
Br11 -0.00046 0.00015 0.00156
Br12 0.00088 -0.00094 -0.00248
Br13 0.00022 -0.00170 0.00120
Br14 0.00032 0.00052 0.00032
Br15 0.00116 -0.00100 -0.00425
Br16 0.00075 0.00569 0.00100
Br17 0.00303 -0.00230 0.00393
Br18 0.00062 0.00143 -0.00036
Br19 -0.00050 0.00117 -0.00191
Br20 0.00002 -0.00041 -0.00052
Br21 -0.00106 -0.00167 0.00267
Br22 -0.00228 0.00182 -0.00300
Br23 0.00042 0.00028 -0.00048
Br24 -0.00044 -0.00087 0.00044
Br25 -0.00064 0.00042 0.00196
Br26 0.00082 0.00101 -0.00236
Br27 0.00344 -0.00485 -0.00236
Br28 0.00000 0.00033 0.00002
Br29 -0.00163 -0.00263 -0.00289
Br30 -0.00145 0.00274 0.00227
Br31 -0.00197 -0.00281 0.00246
Br32 0.00026 0.00139 -0.00080
Br33 0.00154 0.00306 0.00023
Br34 -0.00094 -0.00403 -0.00069
Br35 -0.00141 0.00138 0.00584
Br36 0.00002 -0.00213 0.00200
Br37 0.00046 0.00234 -0.00186
Br38 -0.00016 0.00050 0.00158
Br39 0.02556 0.04050 -0.08677
Br40 -0.01108 -0.00476 0.02293
Br41 0.00207 -0.00287 -0.00319
Br42 0.00000 0.00041 0.00217
Pb1 -0.00007 0.00128 0.00064
Pb2 0.00008 -0.00004 -0.00037
Pb3 -0.00007 0.00091 -0.00065
Pb4 0.00002 -0.00092 0.00014
Pb5 -0.00031 -0.00041 -0.00155
Pb6 -0.00003 0.00023 -0.00009

Br39 moved by 0.00024 0.00369 -0.01454
B1 -0.00025 0.00143 -0.00069
B2 -0.00059 0.00003 -0.00026
B3 -0.00260 0.00008 0.00025
B4 0.00021 -0.00052 0.00038
B5 -0.00281 0.00059 -0.00094
B6 0.00125 0.00111 -0.00060
Cu1 0.00112 -0.00053 -0.00146
Cu2 0.00056 -0.00029 -0.00007
Cu3 -0.00005 -0.00068 0.00007
Cu4 0.00000 0.00122 -0.00096
Cu5 0.00271 0.03869 -0.03786
Cu6 0.01747 -0.01185 -0.02679
Br1 -0.00098 -0.00167 -0.00358
Br2 -0.00037 0.00421 0.00212
Br3 0.00093 -0.00299 0.00265
Br4 -0.00026 -0.00086 0.00120
Br5 0.00064 -0.00048 -0.00240
Br6 0.00000 -0.00548 -0.00179
Br7 0.00059 -0.00026 0.00261
Br8 0.00395 0.00484 -0.00223
Br9 -0.00015 -0.00090 -0.00128
Br10 0.00009 -0.00156 -0.00064
Br11 -0.00060 0.00056 0.00155
Br12 0.00061 -0.00061 -0.00193
Br13 -0.00003 -0.00135 0.00133
Br14 0.00033 0.00061 -0.00020
Br15 0.00135 -0.00116 -0.00486
Br16 0.00071 0.00548 0.00064
Br17 0.00288 -0.00215 0.00374
Br18 0.00062 0.00135 -0.00068
Br19 -0.00021 0.00158 0.00052
Br20 -0.00008 -0.00306 -0.00156
Br21 -0.00014 -0.00152 0.00128
Br22 -0.00179 0.00097 -0.00230
Br23 0.00042 0.00011 -0.00098
Br24 -0.00045 -0.00076 -0.00010
Br25 -0.00055 0.00027 0.00209
Br26 0.00059 0.00106 -0.00190
Br27 -0.00489 0.00561 0.00705
Br28 0.00001 0.00045 -0.00039
Br29 -0.00174 -0.00273 -0.00330
Br30 -0.00136 0.00249 0.00218
Br31 -0.00196 -0.00288 0.00252
Br32 0.00026 0.00131 -0.00107
Br33 -0.00119 -0.00303 -0.00214
Br34 -0.00023 -0.00273 -0.00027
Br35 -0.00148 0.00140 0.00602
Br36 0.00355 0.00464 -0.00558
Br37 0.00045 0.00239 -0.00212
Br38 -0.00016 0.00072 0.00124
Br39 -0.02385 -0.03782 0.08603
Br40 0.01004 0.00292 -0.02442
Br41 -0.00219 0.00066 0.00514
Br42 0.00000 0.00041 0.00193
Pb1 -0.00006 0.00140 0.00096
Pb2 0.00009 -0.00018 0.00063
Pb3 -0.00007 0.00103 0.00048
Pb4 0.00001 -0.00100 0.00085
Pb5 -0.00030 -0.00083 -0.00063
Pb6 -0.00004 0.00029 0.00054

Br40 moved by 0.01500 -0.00002 0.00008
B1 0.00062 -0.00069 -0.00043
B2 -0.00081 0.00017 -0.00067
B3 -0.00142 0.00104 0.00020
B4 0.00026 -0.00111 -0.00021
B5 -0.00281 0.00079 -0.00079
B6 0.00096 0.00150 -0.00079
Cu1 0.00109 -0.00027 -0.00041
Cu2 0.00042 0.00042 0.00007
Cu3 -0.00013 -0.00036 0.00014
Cu4 -0.00028 0.00089 -0.00011
Cu5 0.02383 -0.01849 -0.02410
Cu6 0.00528 0.00077 -0.00149
Br1 -0.00091 -0.00166 -0.00333
Br2 -0.00033 0.00418 0.00218
Br3 0.00105 -0.00310 0.00284
Br4 -0.00025 -0.00080 0.00143
Br5 0.00065 -0.00102 -0.00222
Br6 -0.00005 -0.00568 -0.00182
Br7 0.00052 0.00016 0.00286
Br8 0.00397 0.00483 -0.00225
Br9 -0.00014 -0.00086 -0.00125
Br10 0.00008 -0.00149 -0.00052
Br11 -0.00053 0.00004 0.00157
Br12 0.00086 -0.00105 -0.00222
Br13 0.00026 -0.00179 0.00121
Br14 0.00033 0.00058 0.00004
Br15 0.00134 -0.00102 -0.00465
Br16 0.00082 0.00588 0.00092
Br17 0.00300 -0.00228 0.00387
Br18 0.00062 0.00138 -0.00059
Br19 0.00139 -0.00627 0.00138
Br20 -0.00006 -0.00159 -0.00106
Br21 -0.00060 -0.00160 0.00199
Br22 -0.00209 0.00151 -0.00279
Br23 0.00042 0.00020 -0.00074
Br24 -0.00045 -0.00078 0.00016
Br25 -0.00056 0.00020 0.00216
Br26 0.00064 0.00115 -0.00216
Br27 -0.00124 0.00159 0.00345
Br28 0.00001 0.00042 -0.00023
Br29 -0.00168 -0.00281 -0.00327
Br30 -0.00125 0.00227 0.00229
Br31 -0.00112 -0.00202 0.00077
Br32 0.00026 0.00132 -0.00095
Br33 0.00396 -0.00611 -0.00045
Br34 -0.00059 -0.00338 -0.00049
Br35 -0.00142 0.00137 0.00585
Br36 0.00175 0.00117 -0.00167
Br37 0.00046 0.00236 -0.00201
Br38 -0.00016 0.00060 0.00135
Br39 0.00494 0.00445 -0.00885
Br40 -0.03900 0.02511 0.03197
Br41 -0.00146 -0.00132 0.00095
Br42 0.00000 0.00037 0.00200
Pb1 -0.00007 0.00136 0.00092
Pb2 0.00009 -0.00016 0.00013
Pb3 -0.00008 0.00093 -0.00001
Pb4 0.00001 -0.00096 0.00064
Pb5 -0.00031 -0.00065 -0.00104
Pb6 -0.00003 0.00031 0.00024

Br40 moved by -0.01500 0.00002 -0.00008
B1 0.00029 -0.00017 -0.00085
B2 -0.00064 -0.00002 -0.00048
B3 -0.00147 0.00099 0.00036
B4 0.00049 -0.00034 0.00005
B5 -0.00282 0.00054 -0.00099
B6 0.00149 0.00027 -0.00100
Cu1 0.00001 -0.00092 0.00019
Cu2 0.00054 -0.00035 -0.00002
Cu3 -0.00008 -0.00063 0.00014
Cu4 -0.00030 0.00125 -0.00008
Cu5 -0.02300 0.01787 0.02258
Cu6 -0.00463 -0.00128 0.00077
Br1 -0.00096 -0.00165 -0.00347
Br2 -0.00037 0.00423 0.00217
Br3 0.00088 -0.00283 0.00264
Br4 -0.00025 -0.00083 0.00141
Br5 0.00070 -0.00064 -0.00237
Br6 -0.00002 -0.00551 -0.00175
Br7 0.00060 0.00009 0.00305
Br8 0.00397 0.00488 -0.00219
Br9 -0.00014 -0.00082 -0.00115
Br10 0.00008 -0.00149 -0.00045
Br11 -0.00053 0.00068 0.00153
Br12 0.00063 -0.00051 -0.00218
Br13 -0.00006 -0.00126 0.00132
Br14 0.00033 0.00055 0.00008
Br15 0.00116 -0.00115 -0.00444
Br16 0.00064 0.00527 0.00072
Br17 0.00291 -0.00216 0.00381
Br18 0.00062 0.00140 -0.00044
Br19 -0.00217 0.00899 -0.00278
Br20 0.00000 -0.00185 -0.00101
Br21 -0.00061 -0.00159 0.00198
Br22 -0.00198 0.00128 -0.00252
Br23 0.00042 0.00018 -0.00070
Br24 -0.00045 -0.00085 0.00018
Br25 -0.00062 0.00049 0.00188
Br26 0.00077 0.00093 -0.00210
Br27 -0.00017 -0.00099 0.00126
Br28 0.00001 0.00035 -0.00014
Br29 -0.00169 -0.00255 -0.00292
Br30 -0.00156 0.00296 0.00217
Br31 -0.00281 -0.00371 0.00427
Br32 0.00026 0.00138 -0.00090
Br33 -0.00351 0.00619 -0.00154
Br34 -0.00060 -0.00340 -0.00048
Br35 -0.00147 0.00142 0.00601
Br36 0.00176 0.00119 -0.00173
Br37 0.00046 0.00238 -0.00197
Br38 -0.00016 0.00061 0.00148
Br39 -0.00431 -0.00387 0.01041
Br40 0.03751 -0.02563 -0.03286
Br41 0.00130 -0.00075 0.00095
Br42 0.00000 0.00044 0.00210
Pb1 -0.00006 0.00132 0.00069
Pb2 0.00008 -0.00005 0.00009
Pb3 -0.00007 0.00101 -0.00015
Pb4 0.00002 -0.00097 0.00031
Pb5 -0.00031 -0.00060 -0.00114
Pb6 -0.00004 0.00021 0.00018

Br40 moved by -0.00058 0.01499 -0.00008
B1 0.00001 0.00033 -0.00121
B2 -0.00047 -0.00041 -0.00048
B3 -0.00144 0.00149 0.00083
B4 0.00047 -0.00087 0.00005
B5 -0.00304 0.00010 -0.00090
B6 0.00102 0.00099 -0.00125
Cu1 0.00050 -0.00211 0.00074
Cu2 0.00079 -0.00138 -0.00005
Cu3 0.00000 -0.00140 0.00013
Cu4 0.00014 0.00015 -0.00069
Cu5 -0.01998 0.02089 0.01664
Cu6 0.00111 0.04350 -0.03071
Br1 -0.00097 -0.00159 -0.00344
Br2 -0.00046 0.00444 0.00220
Br3 0.00114 -0.00321 0.00288
Br4 -0.00025 -0.00083 0.00132
Br5 0.00066 -0.00028 -0.00238
Br6 0.00005 -0.00529 -0.00172
Br7 0.00069 0.00004 0.00327
Br8 0.00410 0.00508 -0.00229
Br9 -0.00014 -0.00079 -0.00112
Br10 0.00008 -0.00145 -0.00041
Br11 -0.00077 0.00117 0.00165
Br12 0.00058 0.00009 -0.00216
Br13 -0.00013 -0.00080 0.00127
Br14 0.00033 0.00061 0.00005
Br15 0.00143 -0.00108 -0.00503
Br16 0.00065 0.00534 0.00080
Br17 0.00283 -0.00201 0.00376
Br18 0.00062 0.00135 -0.00048
Br19 -0.00617 0.01805 -0.00184
Br20 0.00004 -0.00199 -0.00102
Br21 -0.00055 -0.00170 0.00171
Br22 -0.00179 0.00097 -0.00232
Br23 0.00042 0.00014 -0.00073
Br24 -0.00044 -0.00090 0.00008
Br25 -0.00070 0.00096 0.00195
Br26 0.00067 0.00131 -0.00201
Br27 0.00101 0.00236 0.00590
Br28 0.00001 0.00029 -0.00027
Br29 -0.00157 -0.00263 -0.00275
Br30 -0.00139 0.00309 0.00258
Br31 -0.00119 -0.00162 0.00046
Br32 0.00027 0.00141 -0.00086
Br33 -0.00776 0.01798 0.00022
Br34 -0.00072 -0.00365 -0.00073
Br35 -0.00144 0.00147 0.00597
Br36 0.00173 0.00104 -0.00175
Br37 0.00046 0.00235 -0.00210
Br38 -0.00016 0.00065 0.00142
Br39 0.00455 -0.00720 -0.00457
Br40 0.02567 -0.09448 0.01631
Br41 -0.00005 -0.00129 0.00045
Br42 0.00000 0.00046 0.00213
Pb1 -0.00006 0.00124 0.00066
Pb2 0.00008 -0.00010 0.00037
Pb3 -0.00007 0.00107 -0.00016
Pb4 0.00002 -0.00088 0.00035
Pb5 -0.00031 -0.00060 -0.00085
Pb6 -0.00003 0.00014 0.00011

Br40 moved by 0.00058 -0.01499 0.00008
B1 0.00091 -0.00120 -0.00006
B2 -0.00098 0.00056 -0.00067
B3 -0.00145 0.00054 -0.00026
B4 0.00026 -0.00060 -0.00021
B5 -0.00258 0.00124 -0.00088
B6 0.00144 0.00079 -0.00052
Cu1 0.00059 0.00093 -0.00098
Cu2 0.00016 0.00147 0.00010
Cu3 -0.00021 0.00041 0.00015
Cu4 -0.00073 0.00197 0.00048
Cu5 0.02081 -0.02106 -0.01791
Cu6 -0.00042 -0.04134 0.02748
Br1 -0.00090 -0.00172 -0.00336
Br2 -0.00024 0.00397 0.00216
Br3 0.00078 -0.00272 0.00259
Br4 -0.00025 -0.00080 0.00152
Br5 0.00070 -0.00139 -0.00220
Br6 -0.00012 -0.00589 -0.00185
Br7 0.00043 0.00022 0.00264
Br8 0.00384 0.00464 -0.00215
Br9 -0.00014 -0.00090 -0.00129
Br10 0.00008 -0.00153 -0.00055
Br11 -0.00030 -0.00045 0.00145
Br12 0.00092 -0.00164 -0.00224
Br13 0.00033 -0.00226 0.00126
Br14 0.00033 0.00052 0.00008
Br15 0.00107 -0.00108 -0.00408
Br16 0.00081 0.00583 0.00084
Br17 0.00308 -0.00244 0.00390
Br18 0.00062 0.00143 -0.00054
Br19 0.00566 -0.01567 0.00045
Br20 -0.00010 -0.00144 -0.00103
Br21 -0.00066 -0.00149 0.00226
Br22 -0.00228 0.00182 -0.00299
Br23 0.00042 0.00025 -0.00072
Br24 -0.00045 -0.00072 0.00026
Br25 -0.00049 -0.00027 0.00209
Br26 0.00074 0.00078 -0.00226
Br27 -0.00243 -0.00176 -0.00122
Br28 0.00000 0.00048 -0.00011
Br29 -0.00181 -0.00273 -0.00345
Br30 -0.00142 0.00215 0.00189
Br31 -0.00276 -0.00407 0.00456
Br32 0.00026 0.00129 -0.00100
Br33 0.00792 -0.01756 -0.00215
Br34 -0.00047 -0.00313 -0.00024
Br35 -0.00145 0.00132 0.00589
Br36 0.00178 0.00133 -0.00164
Br37 0.00046 0.00238 -0.00188
Br38 -0.00016 0.00056 0.00141
Br39 -0.00385 0.00768 0.00640
Br40 -0.02724 0.09087 -0.01521
Br41 -0.00011 -0.00076 0.00142
Br42 0.00000 0.00035 0.00197
Pb1 -0.00007 0.00144 0.00094
Pb2 0.00009 -0.00012 -0.00013
Pb3 -0.00008 0.00087 -0.00001
Pb4 0.00001 -0.00105 0.00062
Pb5 -0.00030 -0.00064 -0.00133
Pb6 -0.00004 0.00037 0.00032

Br40 moved by -0.00024 -0.00369 0.01454
B1 0.00043 -0.00066 -0.00092
B2 -0.00075 0.00019 -0.00053
B3 -0.00128 0.00090 -0.00020
B4 0.00115 0.00090 -0.00025
B5 -0.00269 0.00073 -0.00112
B6 0.00177 -0.00040 -0.00070
Cu1 0.00028 -0.00046 0.00067
Cu2 0.00040 0.00025 0.00009
Cu3 -0.00012 -0.00039 0.00021
Cu4 -0.00090 0.00102 0.00127
Cu5 -0.01808 0.01297 0.02680
Cu6 -0.00196 -0.03916 0.03763
Br1 -0.00095 -0.00166 -0.00346
Br2 -0.00032 0.00410 0.00217
Br3 0.00071 -0.00259 0.00251
Br4 -0.00025 -0.00084 0.00157
Br5 0.00070 -0.00081 -0.00235
Br6 -0.00006 -0.00561 -0.00175
Br7 0.00061 0.00018 0.00318
Br8 0.00391 0.00480 -0.00214
Br9 -0.00014 -0.00080 -0.00108
Br10 0.00008 -0.00150 -0.00038
Br11 -0.00046 0.00029 0.00127
Br12 0.00076 -0.00096 -0.00217
Br13 0.00003 -0.00156 0.00132
Br14 0.00033 0.00042 0.00025
Br15 0.00077 -0.00126 -0.00357
Br16 0.00053 0.00494 0.00061
Br17 0.00296 -0.00224 0.00387
Br18 0.00062 0.00148 -0.00032
Br19 0.00199 -0.00063 -0.00477
Br20 -0.00007 -0.00156 -0.00101
Br21 -0.00069 -0.00154 0.00228
Br22 -0.00201 0.00138 -0.00260
Br23 0.00041 0.00023 -0.00055
Br24 -0.00045 -0.00088 0.00040
Br25 -0.00044 0.00017 0.00182
Br26 0.00076 0.00094 -0.00223
Br27 0.00082 0.00321 0.00339
Br28 0.00000 0.00037 0.00007
Br29 -0.00170 -0.00237 -0.00285
Br30 -0.00162 0.00357 0.00230
Br31 -0.00462 -0.00635 0.00737
Br32 0.00026 0.00138 -0.00087
Br33 0.00452 -0.00535 -0.00604
Br34 -0.00057 -0.00335 -0.00033
Br35 -0.00149 0.00139 0.00606
Br36 0.00169 0.00121 -0.00169
Br37 0.00046 0.00240 -0.00179
Br38 -0.00016 0.00057 0.00164
Br39 -0.01019 -0.00335 0.02429
Br40 0.02548 0.03626 -0.08762
Br41 -0.00006 -0.00151 -0.00012
Br42 -0.00001 0.00046 0.00218
Pb1 -0.00006 0.00130 0.00052
Pb2 0.00008 0.00013 -0.00042
Pb3 -0.00007 0.00103 -0.00048
Pb4 0.00002 -0.00106 0.00003
Pb5 -0.00031 -0.00057 -0.00157
Pb6 -0.00004 0.00025 0.00008

Br40 moved by 0.00024 0.00369 -0.01454
B1 0.00049 -0.00021 -0.00034
B2 -0.00071 -0.00005 -0.00064
B3 -0.00160 0.00116 0.00077
B4 -0.00039 -0.00236 0.00007
B5 -0.00294 0.00062 -0.00064
B6 0.00068 0.00213 -0.00110
Cu1 0.00081 -0.00073 -0.00090
Cu2 0.00055 -0.00017 -0.00005
Cu3 -0.00010 -0.00060 0.00006
Cu4 0.00030 0.00111 -0.00145
Cu5 0.01866 -0.01329 -0.02755
Cu6 0.00277 0.04171 -0.04040
Br1 -0.00091 -0.00163 -0.00332
Br2 -0.00039 0.00431 0.00218
Br3 0.00121 -0.00334 0.00296
Br4 -0.00025 -0.00079 0.00128
Br5 0.00067 -0.00085 -0.00224
Br6 -0.00002 -0.00558 -0.00182
Br7 0.00051 0.00007 0.00273
Br8 0.00403 0.00492 -0.00230
Br9 -0.00014 -0.00088 -0.00132
Br10 0.00008 -0.00149 -0.00058
Br11 -0.00061 0.00043 0.00183
Br12 0.00074 -0.00060 -0.00223
Br13 0.00017 -0.00149 0.00120
Br14 0.00033 0.00070 -0.00012
Br15 0.00171 -0.00090 -0.00549
Br16 0.00092 0.00622 0.00103
Br17 0.00296 -0.00220 0.00380
Br18 0.00062 0.00130 -0.00070
Br19 -0.00273 0.00357 0.00333
Br20 0.00001 -0.00187 -0.00105
Br21 -0.00052 -0.00166 0.00169
Br22 -0.00207 0.00142 -0.00272
Br23 0.00042 0.00015 -0.00089
Br24 -0.00044 -0.00075 -0.00005
Br25 -0.00074 0.00050 0.00223
Br26 0.00065 0.00113 -0.00202
Br27 -0.00224 -0.00261 0.00134
Br28 0.00001 0.00040 -0.00044
Br29 -0.00167 -0.00298 -0.00332
Br30 -0.00120 0.00170 0.00217
Br31 0.00057 0.00054 -0.00215
Br32 0.00026 0.00132 -0.00098
Br33 -0.00413 0.00522 0.00417
Br34 -0.00062 -0.00344 -0.00065
Br35 -0.00140 0.00139 0.00580
Br36 0.00180 0.00114 -0.00171
Br37 0.00046 0.00233 -0.00219
Br38 -0.00016 0.00064 0.00120
Br39 0.01123 0.00401 -0.02314
Br40 -0.02713 -0.04017 0.08808
Br41 -0.00010 -0.00052 0.00201
Br42 0.00000 0.00036 0.00193
Pb1 -0.00007 0.00137 0.00107
Pb2 0.00009 -0.00034 0.00063
Pb3 -0.00007 0.00091 0.00029
Pb4 0.00001 -0.00087 0.00091
Pb5 -0.00031 -0.00067 -0.00062
Pb6 -0.00003 0.00028 0.00034

Br41 moved by 0.01500 -0.00002 0.00008
B1 0.00037 -0.00028 -0.00066
B2 -0.00069 0.00011 -0.00044
B3 -0.00131 0.00092 0.00078
B4 0.00039 -0.00065 -0.00005
B5 -0.00271 0.00069 -0.00101
B6 0.00133 0.00073 -0.00089
Cu1 0.02459 -0.01807 -0.02368
Cu2 0.00044 -0.00023 0.00006
Cu3 -0.00010 -0.00042 0.00015
Cu4 -0.00033 0.00139 -0.00006
Cu5 0.00038 0.00039 -0.00069
Cu6 0.00549 0.00096 -0.00179
Br1 -0.00096 -0.00167 -0.00350
Br2 -0.00034 0.00415 0.00216
Br3 0.00095 -0.00282 0.00267
Br4 -0.00025 -0.00084 0.00138
Br5 0.00068 -0.00095 -0.00214
Br6 -0.00003 -0.00555 -0.00176
Br7 0.00057 0.00010 0.00297
Br8 0.00392 0.00475 -0.00216
Br9 -0.00014 -0.00084 -0.00118
Br10 0.00008 -0.00151 -0.00050
Br11 0.00306 -0.00646 0.00384
Br12 0.00014 0.00116 -0.00015
Br13 0.00003 -0.00137 0.00119
Br14 0.00033 0.00054 0.00002
Br15 0.00125 -0.00110 -0.00457
Br16 0.00073 0.00554 0.00082
Br17 0.00293 -0.00219 0.00380
Br18 0.00062 0.00139 -0.00052
Br19 -0.00035 0.00114 -0.00065
Br20 0.00000 -0.00176 -0.00103
Br21 -0.00058 -0.00159 0.00167
Br22 -0.00199 0.00132 -0.00261
Br23 0.00042 0.00016 -0.00076
Br24 -0.00044 -0.00084 0.00011
Br25 -0.00061 0.00018 0.00210
Br26 0.00086 0.00078 -0.00223
Br27 -0.00062 0.00012 0.00238
Br28 0.00001 0.00040 -0.00024
Br29 -0.00170 -0.00267 -0.00311
Br30 -0.00143 0.00269 0.00227
Br31 -0.00199 -0.00289 0.00250
Br32 0.00026 0.00135 -0.00096
Br33 0.00735 0.00418 -0.00953
Br34 -0.00068 -0.00355 -0.00035
Br35 -0.00150 0.00139 0.00605
Br36 0.00340 0.00183 -0.00097
Br37 0.00046 0.00238 -0.00205
Br38 -0.00016 0.00068 0.00139
Br39 0.00237 -0.00551 0.00163
Br40 -0.00175 -0.00090 -0.00103
Br41 -0.04234 0.02197 0.02851
Br42 0.00000 0.00043 0.00205
Pb1 -0.00006 0.00133 0.00076
Pb2 0.00008 -0.00007 0.00020
Pb3 -0.00008 0.00104 -0.00002
Pb4 0.00002 -0.00101 0.00052
Pb5 -0.00031 -0.00069 -0.00092
Pb6 -0.00004 0.00026 0.00030

Br41 moved by -0.01500 0.00002 -0.00008
B1 0.00054 -0.00058 -0.00062
B2 -0.00076 0.00003 -0.00071
B3 -0.00157 0.00113 -0.00021
B4 0.00036 -0.00083 -0.00011
B5 -0.00292 0.00065 -0.00077
B6 0.00112 0.00104 -0.00089
Cu1 -0.02473 0.01789 0.02477
Cu2 0.00050 0.00030 -0.00001
Cu3 -0.00012 -0.00057 0.00013
Cu4 -0.00027 0.00074 -0.00013
Cu5 -0.00041 -0.00009 0.00031
Cu6 -0.00478 -0.00093 0.00064
Br1 -0.00091 -0.00163 -0.00331
Br2 -0.00036 0.00426 0.00219
Br3 0.00097 -0.00311 0.00279
Br4 -0.00025 -0.00080 0.00146
Br5 0.00068 -0.00071 -0.00245
Br6 -0.00004 -0.00563 -0.00179
Br7 0.00055 0.00014 0.00295
Br8 0.00402 0.00497 -0.00228
Br9 -0.00014 -0.00084 -0.00121
Br10 0.00008 -0.00147 -0.00046
Br11 -0.00407 0.00734 -0.00074
Br12 0.00133 -0.00266 -0.00419
Br13 0.00017 -0.00168 0.00133
Br14 0.00033 0.00059 0.00011
Br15 0.00125 -0.00106 -0.00453
Br16 0.00074 0.00563 0.00082
Br17 0.00298 -0.00225 0.00386
Br18 0.00062 0.00138 -0.00051
Br19 -0.00034 0.00167 -0.00076
Br20 -0.00006 -0.00167 -0.00102
Br21 -0.00063 -0.00161 0.00230
Br22 -0.00209 0.00147 -0.00270
Br23 0.00041 0.00023 -0.00067
Br24 -0.00045 -0.00078 0.00023
Br25 -0.00058 0.00050 0.00196
Br26 0.00055 0.00128 -0.00203
Br27 -0.00082 0.00054 0.00238
Br28 0.00001 0.00037 -0.00013
Br29 -0.00168 -0.00269 -0.00309
Br30 -0.00139 0.00255 0.00218
Br31 -0.00195 -0.00281 0.00250
Br32 0.00026 0.00135 -0.00090
Br33 -0.00685 -0.00426 0.00781
Br34 -0.00051 -0.00324 -0.00062
Br35 -0.00139 0.00139 0.00582
Br36 0.00013 0.00051 -0.00249
Br37 0.00046 0.00236 -0.00192
Br38 -0.00016 0.00054 0.00144
Br39 -0.00171 0.00602 0.00014
Br40 0.00100 -0.00085 -0.00100
Br41 0.04327 -0.02538 -0.02796
Br42 0.00000 0.00038 0.00205
Pb1 -0.00007 0.00135 0.00084
Pb2 0.00009 -0.00014 0.00004
Pb3 -0.00007 0.00090 -0.00017
Pb4 0.00001 -0.00091 0.00045
Pb5 -0.00031 -0.00055 -0.00127
Pb6 -0.00003 0.00026 0.00015

Br41 moved by -0.00058 0.01499 -0.00008
B1 0.00051 -0.00084 -0.00091
B2 -0.00065 -0.00041 -0.00083
B3 -0.00090 0.00252 0.00047
B4 -0.00003 -0.00141 0.00040
B5 -0.00312 0.00027 -0.00060
B6 0.00074 0.00175 -0.00099
Cu1 -0.01796 0.01815 0.01437
Cu2 0.00090 -0.00098 -0.00066
Cu3 -0.00001 -0.00143 0.00013
Cu4 -0.00003 -0.00020 -0.00018
Cu5 -0.00010 -0.00130 0.00055
Cu6 0.00134 0.04088 -0.02810
Br1 -0.00090 -0.00156 -0.00316
Br2 -0.00047 0.00453 0.00218
Br3 0.00115 -0.00338 0.00284
Br4 -0.00024 -0.00077 0.00137
Br5 0.00058 -0.00011 -0.00249
Br6 0.00001 -0.00547 -0.00177
Br7 0.00061 0.00021 0.00319
Br8 0.00414 0.00510 -0.00232
Br9 -0.00014 -0.00080 -0.00120
Br10 0.00008 -0.00141 -0.00042
Br11 -0.00607 0.01719 0.00045
Br12 0.00196 0.00131 0.00170
Br13 0.00005 -0.00119 0.00138
Br14 0.00032 0.00065 0.00011
Br15 0.00141 -0.00101 -0.00492
Br16 0.00077 0.00576 0.00079
Br17 0.00294 -0.00213 0.00386
Br18 0.00062 0.00132 -0.00060
Br19 -0.00060 0.00213 -0.00053
Br20 -0.00010 -0.00142 -0.00101
Br21 -0.00065 -0.00180 0.00201
Br22 -0.00205 0.00142 -0.00265
Br23 0.00042 0.00019 -0.00066
Br24 -0.00044 -0.00085 0.00014
Br25 -0.00064 0.00081 0.00202
Br26 0.00054 0.00169 -0.00204
Br27 -0.00086 0.00114 0.00231
Br28 0.00001 0.00033 -0.00030
Br29 -0.00163 -0.00279 -0.00305
Br30 -0.00124 0.00220 0.00218
Br31 -0.00171 -0.00227 0.00226
Br32 0.00026 0.00137 -0.00085
Br33 0.00456 -0.00690 -0.00751
Br34 -0.00112 -0.00353 -0.00210
Br35 -0.00135 0.00143 0.00573
Br36 0.00167 0.00125 0.00022
Br37 0.00046 0.00230 -0.00211
Br38 -0.00016 0.00059 0.00133
Br39 -0.00707 0.01624 0.00294
Br40 -0.00059 -0.00116 -0.00158
Br41 0.02524 -0.08886 0.01592
Br42 0.00000 0.00037 0.00206
Pb1 -0.00006 0.00126 0.00087
Pb2 0.00009 -0.00019 0.00029
Pb3 -0.00007 0.00095 -0.00025
Pb4 0.00001 -0.00085 0.00061
Pb5 -0.00031 -0.00051 -0.00088
Pb6 -0.00003 0.00023 0.00003

Br41 moved by 0.00058 -0.01499 0.00008
B1 0.00041 -0.00002 -0.00037
B2 -0.00080 0.00055 -0.00032
B3 -0.00200 -0.00048 0.00009
B4 0.00077 -0.00006 -0.00056
B5 -0.00250 0.00107 -0.00119
B6 0.00170 0.00003 -0.00079
Cu1 0.01833 -0.01901 -0.01393
Cu2 0.00005 0.00108 0.00072
Cu3 -0.00021 0.00045 0.00015
Cu4 -0.00056 0.00233 -0.00001
Cu5 0.00007 0.00159 -0.00092
Cu6 -0.00068 -0.04360 0.02944
Br1 -0.00097 -0.00174 -0.00363
Br2 -0.00024 0.00388 0.00217
Br3 0.00077 -0.00256 0.00263
Br4 -0.00026 -0.00086 0.00147
Br5 0.00078 -0.00156 -0.00210
Br6 -0.00008 -0.00572 -0.00179
Br7 0.00051 0.00004 0.00272
Br8 0.00380 0.00462 -0.00212
Br9 -0.00015 -0.00089 -0.00120
Br10 0.00008 -0.00157 -0.00054
Br11 0.00483 -0.01608 0.00265
Br12 -0.00049 -0.00282 -0.00601
Br13 0.00015 -0.00187 0.00114
Br14 0.00033 0.00048 0.00002
Br15 0.00109 -0.00116 -0.00417
Br16 0.00069 0.00541 0.00085
Br17 0.00297 -0.00231 0.00381
Br18 0.00062 0.00146 -0.00043
Br19 -0.00010 0.00068 -0.00087
Br20 0.00004 -0.00201 -0.00104
Br21 -0.00056 -0.00139 0.00196
Br22 -0.00202 0.00137 -0.00266
Br23 0.00042 0.00019 -0.00079
Br24 -0.00045 -0.00077 0.00020
Br25 -0.00055 -0.00012 0.00202
Br26 0.00087 0.00039 -0.00221
Br27 -0.00058 -0.00048 0.00245
Br28 0.00000 0.00044 -0.00007
Br29 -0.00174 -0.00257 -0.00314
Br30 -0.00157 0.00303 0.00227
Br31 -0.00223 -0.00343 0.00273
Br32 0.00026 0.00133 -0.00101
Br33 -0.00415 0.00696 0.00547
Br34 -0.00007 -0.00325 0.00110
Br35 -0.00154 0.00135 0.00613
Br36 0.00184 0.00113 -0.00362
Br37 0.00046 0.00242 -0.00187
Br38 -0.00016 0.00062 0.00150
Br39 0.00802 -0.01610 -0.00126
Br40 -0.00014 -0.00061 -0.00042
Br41 -0.02468 0.08884 -0.01691
Br42 -0.00001 0.00044 0.00204
Pb1 -0.00007 0.00142 0.00073
Pb2 0.00008 -0.00002 -0.00006
Pb3 -0.00008 0.00099 0.00007
Pb4 0.00002 -0.00107 0.00035
Pb5 -0.00030 -0.00072 -0.00130
Pb6 -0.00004 0.00029 0.00040

Br41 moved by -0.00024 -0.00369 0.01454
B1 0.00057 -0.00058 -0.00057
B2 -0.00073 0.00000 -0.00067
B3 -0.00081 0.00155 -0.00060
B4 0.00062 -0.00038 -0.00041
B5 -0.00274 0.00086 -0.00095
B6 0.00117 0.00070 -0.00119
Cu1 -0.01713 0.01107 0.02613
Cu2 0.00000 0.00023 0.00149
Cu3 -0.00013 -0.00032 0.00022
Cu4 -0.00038 0.00134 -0.00003
Cu5 -0.00024 0.00032 0.00049
Cu6 -0.00254 -0.04168 0.03832
Br1 -0.00093 -0.00163 -0.00334
Br2 -0.00036 0.00423 0.00219
Br3 0.00099 -0.00299 0.00278
Br4 -0.00025 -0.00080 0.00155
Br5 0.00078 -0.00100 -0.00247
Br6 -0.00007 -0.00571 -0.00180
Br7 0.00053 0.00014 0.00290
Br8 0.00392 0.00488 -0.00222
Br9 -0.00014 -0.00084 -0.00117
Br10 0.00008 -0.00148 -0.00042
Br11 0.00118 -0.00251 -0.00253
Br12 0.00179 0.00216 -0.00089
Br13 0.00015 -0.00169 0.00119
Br14 0.00033 0.00055 0.00019
Br15 0.00115 -0.00111 -0.00430
Br16 0.00070 0.00549 0.00084
Br17 0.00296 -0.00224 0.00384
Br18 0.00062 0.00142 -0.00038
Br19 -0.00022 0.00131 -0.00093
Br20 -0.00004 -0.00176 -0.00099
Br21 -0.00085 -0.00161 0.00254
Br22 -0.00211 0.00152 -0.00272
Br23 0.00041 0.00026 -0.00062
Br24 -0.00045 -0.00078 0.00033
Br25 -0.00057 0.00030 0.00197
Br26 0.00067 0.00096 -0.00210
Br27 -0.00072 0.00018 0.00241
Br28 0.00000 0.00034 0.00002
Br29 -0.00163 -0.00264 -0.00290
Br30 -0.00142 0.00277 0.00223
Br31 -0.00214 -0.00317 0.00268
Br32 0.00026 0.00138 -0.00085
Br33 -0.00976 -0.00486 0.02215
Br34 -0.00010 -0.00401 0.00143
Br35 -0.00144 0.00138 0.00594
Br36 0.00218 0.00171 0.00151
Br37 0.00046 0.00236 -0.00183
Br38 -0.00016 0.00049 0.00157
Br39 0.00412 -0.00413 -0.00399
Br40 -0.00028 -0.00130 -0.00207
Br41 0.02314 0.03792 -0.08493
Br42 0.00000 0.00040 0.00212
Pb1 -0.00007 0.00138 0.00070
Pb2 0.00008 -0.00008 -0.00020
Pb3 -0.00007 0.00086 -0.00029
Pb4 0.00001 -0.00091 0.00016
Pb5 -0.00031 -0.00048 -0.00157
Pb6 -0.00003 0.00023 0.00006

Br41 moved by 0.00024 0.00369 -0.01454
B1 0.00035 -0.00027 -0.00069
B2 -0.00072 0.00015 -0.00050
B3 -0.00211 0.00047 0.00120
B4 0.00012 -0.00110 0.00024
B5 -0.00290 0.00047 -0.00081
B6 0.00128 0.00108 -0.00059
Cu1 0.01765 -0.01172 -0.02611
Cu2 0.00096 -0.00015 -0.00145
Cu3 -0.00009 -0.00067 0.00005
Cu4 -0.00021 0.00079 -0.00016
Cu5 0.00020 -0.00001 -0.00087
Cu6 0.00310 0.03874 -0.03757
Br1 -0.00094 -0.00167 -0.00345
Br2 -0.00034 0.00417 0.00217
Br3 0.00093 -0.00294 0.00269
Br4 -0.00025 -0.00084 0.00130
Br5 0.00056 -0.00066 -0.00211
Br6 0.00000 -0.00547 -0.00177
Br7 0.00058 0.00011 0.00300
Br8 0.00403 0.00484 -0.00224
Br9 -0.00014 -0.00084 -0.00123
Br10 0.00008 -0.00150 -0.00055
Br11 -0.00219 0.00311 0.00568
Br12 -0.00032 -0.00365 -0.00346
Br13 0.00006 -0.00136 0.00133
Br14 0.00033 0.00057 -0.00006
Br15 0.00135 -0.00105 -0.00479
Br16 0.00076 0.00569 0.00081
Br17 0.00296 -0.00221 0.00385
Br18 0.00062 0.00136 -0.00065
Br19 -0.00050 0.00149 -0.00048
Br20 -0.00002 -0.00168 -0.00108
Br21 -0.00036 -0.00158 0.00140
Br22 -0.00197 0.00128 -0.00260
Br23 0.00042 0.00012 -0.00083
Br24 -0.00044 -0.00086 0.00000
Br25 -0.00061 0.00038 0.00207
Br26 0.00073 0.00111 -0.00215
Br27 -0.00071 0.00048 0.00234
Br28 0.00001 0.00044 -0.00039
Br29 -0.00174 -0.00273 -0.00329
Br30 -0.00139 0.00246 0.00223
Br31 -0.00180 -0.00253 0.00233
Br32 0.00026 0.00132 -0.00100
Br33 0.00986 0.00469 -0.02358
Br34 -0.00110 -0.00273 -0.00252
Br35 -0.00144 0.00141 0.00591
Br36 0.00133 0.00063 -0.00501
Br37 0.00045 0.00237 -0.00216
Br38 -0.00016 0.00073 0.00125
Br39 -0.00337 0.00478 0.00565
Br40 -0.00047 -0.00048 0.00004
Br41 -0.02231 -0.03770 0.08456
Br42 0.00000 0.00042 0.00198
Pb1 -0.00006 0.00129 0.00089
Pb2 0.00008 -0.00013 0.00045
Pb3 -0.00007 0.00108 0.00010
Pb4 0.00001 -0.00102 0.00082
Pb5 -0.00031 -0.00076 -0.00061
Pb6 -0.00004 0.00029 0.00039

Br42 moved by 0.01500 -0.00002 0.00008
B1 0.00048 -0.00039 -0.00068
B2 -0.00073 0.00005 -0.00063
B3 -0.00144 0.00103 0.00029
B4 0.00036 -0.00070 -0.00003
B5 -0.00282 0.00065 -0.00089
B6 0.00100 0.00088 -0.00092
Cu1 0.00055 -0.00060 -0.00012
Cu2 0.00048 0.00004 0.00002
Cu3 -0.00011 -0.00049 0.00013
Cu4 -0.00030 0.00107 -0.00010
Cu5 -0.00002 0.00016 -0.00019
Cu6 0.00034 -0.00012 -0.00047
Br1 -0.00087 -0.00165 -0.00334
Br2 -0.00031 0.00421 0.00221
Br3 0.00093 -0.00295 0.00267
Br4 -0.00025 -0.00083 0.00140
Br5 0.00067 -0.00083 -0.00229
Br6 0.00002 -0.00562 -0.00176
Br7 0.00069 0.00008 0.00301
Br8 0.00396 0.00486 -0.00220
Br9 0.01036 -0.00077 -0.00114
Br10 0.00318 -0.00134 -0.00046
Br11 -0.00053 0.00037 0.00156
Br12 0.00075 -0.00077 -0.00220
Br13 0.00010 -0.00153 0.00127
Br14 0.00045 0.00047 0.00003
Br15 0.00126 -0.00109 -0.00457
Br16 0.00073 0.00556 0.00081
Br17 0.00297 -0.00224 0.00387
Br18 0.00013 0.00140 -0.00068
Br19 -0.00035 0.00140 -0.00070
Br20 -0.00005 -0.00171 -0.00102
Br21 -0.00061 -0.00160 0.00199
Br22 -0.00203 0.00139 -0.00266
Br23 0.00038 0.00019 -0.00074
Br24 -0.00040 -0.00087 0.00018
Br25 -0.00059 0.00034 0.00202
Br26 0.00070 0.00103 -0.00213
Br27 -0.00072 0.00032 0.00238
Br28 0.00013 0.00007 -0.00004
Br29 -0.00162 -0.00274 -0.00280
Br30 -0.00139 0.00267 0.00224
Br31 -0.00197 -0.00285 0.00249
Br32 0.00345 0.00147 -0.00094
Br33 0.00019 0.00000 -0.00097
Br34 -0.00059 -0.00340 -0.00049
Br35 -0.00142 0.00142 0.00593
Br36 0.00175 0.00118 -0.00170
Br37 0.00047 0.00238 -0.00197
Br38 0.00020 0.00117 0.00115
Br39 0.00037 0.00027 0.00086
Br40 -0.00037 -0.00086 -0.00103
Br41 -0.00008 -0.00104 0.00096
Br42 -0.02184 -0.00007 0.00131
Pb1 0.00312 0.00128 0.00164
Pb2 0.00007 0.00001 0.00013
Pb3 -0.00005 0.00103 -0.00005
Pb4 0.00039 -0.00120 0.00049
Pb5 -0.00032 -0.00068 -0.00122
Pb6 0.00118 0.00051 0.00008

Br42 moved by -0.01500 0.00002 -0.00008
B1 0.00044 -0.00048 -0.00060
B2 -0.00073 0.00009 -0.00055
B3 -0.00145 0.00101 0.00029
B4 0.00039 -0.00077 -0.00013
B5 -0.00279 0.00069 -0.00091
B6 0.00144 0.00089 -0.00089
Cu1 0.00055 -0.00059 -0.00012
Cu2 0.00047 0.00005 0.00003
Cu3 -0.00011 -0.00050 0.00014
Cu4 -0.00030 0.00106 -0.00010
Cu5 -0.00001 0.00015 -0.00019
Cu6 0.00035 -0.00012 -0.00047
Br1 -0.00100 -0.00165 -0.00343
Br2 -0.00039 0.00420 0.00214
Br3 0.00100 -0.00298 0.00281
Br4 -0.00025 -0.00081 0.00143
Br5 0.00068 -0.00083 -0.00230
Br6 -0.00010 -0.00558 -0.00181
Br7 0.00043 0.00017 0.00290
Br8 0.00397 0.00484 -0.00222
Br9 -0.01065 -0.00084 -0.00119
Br10 -0.00302 -0.00153 -0.00050
Br11 -0.00053 0.00036 0.00155
Br12 0.00075 -0.00077 -0.00220
Br13 0.00010 -0.00153 0.00127
Br14 0.00021 0.00062 0.00008
Br15 0.00125 -0.00107 -0.00452
Br16 0.00073 0.00560 0.00084
Br17 0.00294 -0.00222 0.00381
Br18 0.00111 0.00137 -0.00035
Br19 -0.00036 0.00140 -0.00070
Br20 -0.00001 -0.00171 -0.00104
Br21 -0.00061 -0.00159 0.00198
Br22 -0.00205 0.00140 -0.00266
Br23 0.00046 0.00020 -0.00071
Br24 -0.00049 -0.00076 0.00015
Br25 -0.00059 0.00034 0.00202
Br26 0.00070 0.00104 -0.00213
Br27 -0.00072 0.00032 0.00238
Br28 -0.00011 0.00072 -0.00034
Br29 -0.00173 -0.00261 -0.00336
Br30 -0.00143 0.00257 0.00222
Br31 -0.00197 -0.00286 0.00251
Br32 -0.00293 0.00130 -0.00102
Br33 0.00018 -0.00001 -0.00097
Br34 -0.00059 -0.00338 -0.00049
Br35 -0.00147 0.00136 0.00596
Br36 0.00176 0.00119 -0.00170
Br37 0.00044 0.00235 -0.00201
Br38 -0.00052 0.00000 0.00168
Br39 0.00037 0.00027 0.00086
Br40 -0.00037 -0.00086 -0.00103
Br41 -0.00008 -0.00105 0.00096
Br42 0.02184 0.00080 0.00202
Pb1 -0.00324 0.00134 0.00064
Pb2 0.00010 -0.00021 0.00012
Pb3 -0.00010 0.00090 -0.00011
Pb4 -0.00037 -0.00072 0.00052
Pb5 -0.00030 -0.00055 -0.00097
Pb6 -0.00126 -0.00004 0.00041

Br42 moved by -0.00058 0.01499 -0.00008
B1 0.00011 -0.00060 -0.00127
B2 0.00023 0.00139 0.00283
B3 -0.00171 0.00060 0.00054
B4 0.00047 -0.00212 -0.00120
B5 -0.00313 0.00099 0.00010
B6 0.00005 0.00124 -0.00191
Cu1 0.00049 -0.00045 -0.00006
Cu2 0.00036 0.00025 0.00023
Cu3 -0.00017 -0.00049 0.00037
Cu4 -0.00029 0.00085 -0.00004
Cu5 0.00003 -0.00002 -0.00025
Cu6 0.00037 -0.00018 -0.00053
Br1 -0.00122 -0.00200 -0.00719
Br2 -0.00022 0.00384 0.00160
Br3 0.00167 -0.00355 0.00364
Br4 -0.00026 -0.00019 0.00181
Br5 0.00078 -0.00080 -0.00241
Br6 -0.00003 -0.00594 -0.00207
Br7 0.00072 0.00028 0.00319
Br8 0.00405 0.00494 -0.00241
Br9 -0.00074 -0.00198 -0.00234
Br10 0.00001 0.00138 0.00571
Br11 -0.00048 0.00028 0.00148
Br12 0.00078 -0.00086 -0.00224
Br13 0.00011 -0.00154 0.00121
Br14 0.00005 0.00645 0.00155
Br15 0.00097 -0.00084 -0.00413
Br16 0.00076 0.00645 0.00131
Br17 0.00217 -0.00176 0.00258
Br18 0.00041 0.00172 0.00268
Br19 -0.00037 0.00146 -0.00068
Br20 0.00001 -0.00168 -0.00090
Br21 -0.00061 -0.00158 0.00159
Br22 -0.00186 0.00127 -0.00234
Br23 0.00040 0.00070 0.00025
Br24 -0.00050 0.00219 0.00045
Br25 -0.00059 0.00035 0.00198
Br26 0.00075 0.00111 -0.00231
Br27 -0.00073 0.00042 0.00239
Br28 -0.00007 0.00657 -0.00217
Br29 -0.00126 -0.00179 -0.00157
Br30 -0.00124 0.00216 0.00225
Br31 -0.00186 -0.00260 0.00246
Br32 0.00004 0.00060 -0.00552
Br33 0.00017 -0.00005 -0.00094
Br34 -0.00053 -0.00309 -0.00041
Br35 -0.00121 0.00131 0.00585
Br36 0.00195 0.00141 -0.00194
Br37 0.00045 0.00246 -0.00285
Br38 0.00040 0.00521 -0.00107
Br39 0.00035 0.00035 0.00088
Br40 -0.00041 -0.00081 -0.00096
Br41 -0.00006 -0.00107 0.00094
Br42 0.00033 -0.04770 0.00698
Pb1 -0.00007 0.01036 0.00428
Pb2 0.00019 -0.00480 0.00008
Pb3 -0.00001 -0.00181 -0.00251
Pb4 -0.00005 -0.00266 -0.00195
Pb5 -0.00014 -0.00429 0.00121
Pb6 0.00020 0.02867 -0.00624

Br42 moved by 0.00058 -0.01499 0.00008
B1 0.00080 -0.00023 0.00003
B2 -0.00167 -0.00121 -0.00394
B3 -0.00118 0.00143 0.00001
B4 0.00026 0.00066 0.00105
B5 -0.00251 0.00033 -0.00185
B6 0.00240 0.00052 0.00013
Cu1 0.00061 -0.00074 -0.00016
Cu2 0.00059 -0.00018 -0.00017
Cu3 -0.00005 -0.00050 -0.00009
Cu4 -0.00030 0.00128 -0.00015
Cu5 -0.00007 0.00033 -0.00012
Cu6 0.00032 -0.00006 -0.00041
Br1 -0.00066 -0.00131 0.00034
Br2 -0.00048 0.00454 0.00275
Br3 0.00025 -0.00238 0.00182
Br4 -0.00024 -0.00144 0.00103
Br5 0.00058 -0.00086 -0.00217
Br6 -0.00004 -0.00523 -0.00149
Br7 0.00039 -0.00003 0.00271
Br8 0.00390 0.00478 -0.00205
Br9 0.00045 0.00022 -0.00016
Br10 0.00014 -0.00428 -0.00656
Br11 -0.00058 0.00043 0.00163
Br12 0.00071 -0.00070 -0.00217
Br13 0.00009 -0.00151 0.00131
Br14 0.00060 -0.00529 -0.00139
Br15 0.00154 -0.00132 -0.00498
Br16 0.00070 0.00471 0.00033
Br17 0.00373 -0.00268 0.00507
Br18 0.00084 0.00106 -0.00376
Br19 -0.00033 0.00135 -0.00073
Br20 -0.00006 -0.00177 -0.00116
Br21 -0.00060 -0.00161 0.00239
Br22 -0.00222 0.00153 -0.00297
Br23 0.00044 -0.00031 -0.00168
Br24 -0.00039 -0.00383 -0.00010
Br25 -0.00060 0.00033 0.00207
Br26 0.00066 0.00096 -0.00195
Br27 -0.00070 0.00024 0.00236
Br28 0.00009 -0.00590 0.00186
Br29 -0.00210 -0.00357 -0.00463
Br30 -0.00158 0.00308 0.00220
Br31 -0.00208 -0.00310 0.00253
Br32 0.00048 0.00204 0.00364
Br33 0.00021 0.00003 -0.00101
Br34 -0.00065 -0.00369 -0.00055
Br35 -0.00168 0.00147 0.00597
Br36 0.00155 0.00095 -0.00145
Br37 0.00046 0.00227 -0.00110
Br38 -0.00074 -0.00410 0.00398
Br39 0.00039 0.00020 0.00085
Br40 -0.00034 -0.00091 -0.00109
Br41 -0.00010 -0.00101 0.00097
Br42 -0.00033 0.04678 -0.00210
Pb1 -0.00007 -0.00762 -0.00267
Pb2 -0.00002 0.00459 0.00016
Pb3 -0.00014 0.00379 0.00228
Pb4 0.00009 0.00047 0.00286
Pb5 -0.00048 0.00305 -0.00347
Pb6 -0.00026 -0.02605 0.00596

Br42 moved by -0.00024 -0.00369 0.01454
B1 0.00044 -0.00141 -0.00216
B2 -0.00158 0.00023 -0.00270
B3 -0.00131 0.00151 0.00051
B4 0.00038 -0.00033 0.00017
B5 -0.00162 0.00140 -0.00298
B6 0.00012 -0.00048 -0.00264
Cu1 0.00063 -0.00051 -0.00045
Cu2 0.00056 0.00023 -0.00041
Cu3 0.00001 -0.00034 -0.00035
Cu4 -0.00018 0.00114 -0.00044
Cu5 0.00008 0.00005 -0.00045
Cu6 0.00044 -0.00022 -0.00072
Br1 -0.00074 -0.00164 -0.00115
Br2 -0.00031 0.00405 0.00237
Br3 0.00129 -0.00316 0.00318
Br4 -0.00025 -0.00115 0.00093
Br5 0.00059 -0.00095 -0.00214
Br6 -0.00012 -0.00605 -0.00165
Br7 0.00075 0.00024 0.00382
Br8 0.00320 0.00404 -0.00128
Br9 -0.00001 0.00423 0.00600
Br10 0.00007 0.00367 -0.00591
Br11 -0.00058 0.00030 0.00173
Br12 0.00073 -0.00083 -0.00200
Br13 0.00004 -0.00165 0.00144
Br14 0.00053 -0.00259 -0.00180
Br15 0.00129 -0.00117 -0.00456
Br16 0.00076 0.00545 0.00067
Br17 0.00358 -0.00282 0.00471
Br18 0.00066 0.00116 -0.00159
Br19 -0.00038 0.00144 -0.00064
Br20 -0.00022 -0.00081 -0.00057
Br21 -0.00060 -0.00168 0.00200
Br22 -0.00211 0.00143 -0.00266
Br23 0.00041 0.00009 -0.00158
Br24 -0.00040 -0.00126 -0.00079
Br25 -0.00067 0.00030 0.00227
Br26 0.00065 0.00095 -0.00186
Br27 -0.00075 0.00033 0.00251
Br28 0.00001 0.00037 -0.00121
Br29 -0.00073 -0.00168 0.00058
Br30 -0.00145 0.00392 0.00295
Br31 -0.00202 -0.00302 0.00246
Br32 0.00009 -0.00405 0.00333
Br33 0.00013 -0.00002 -0.00085
Br34 -0.00064 -0.00359 -0.00068
Br35 -0.00174 0.00150 0.00795
Br36 0.00164 0.00100 -0.00169
Br37 0.00045 0.00197 -0.00251
Br38 -0.00057 -0.00290 0.00058
Br39 0.00034 0.00032 0.00099
Br40 -0.00042 -0.00080 -0.00090
Br41 -0.00009 -0.00103 0.00104
Br42 0.00037 0.01586 -0.04100
Pb1 -0.00002 -0.00526 0.02130
Pb2 0.00008 0.00144 0.00090
Pb3 -0.00006 0.00039 0.00265
Pb4 -0.00003 -0.00244 0.00413
Pb5 -0.00039 0.00122 -0.00013
Pb6 -0.00028 -0.00636 0.01132

Br42 moved by 0.00024 0.00369 -0.01454
B1 0.00048 0.00055 0.00088
B2 0.00014 -0.00010 0.00155
B3 -0.00158 0.00053 0.00007
B4 0.00037 -0.00114 -0.00034
B5 -0.00400 -0.00005 0.00119
B6 0.00235 0.00226 0.00084
Cu1 0.00047 -0.00068 0.00023
Cu2 0.00039 -0.00016 0.00047
Cu3 -0.00022 -0.00064 0.00063
Cu4 -0.00042 0.00099 0.00024
Cu5 -0.00011 0.00026 0.00007
Cu6 0.00025 -0.00002 -0.00021
Br1 -0.00113 -0.00167 -0.00564
Br2 -0.00039 0.00436 0.00199
Br3 0.00063 -0.00278 0.00229
Br4 -0.00025 -0.00048 0.00191
Br5 0.00076 -0.00072 -0.00245
Br6 0.00005 -0.00515 -0.00192
Br7 0.00037 0.00000 0.00209
Br8 0.00474 0.00568 -0.00316
Br9 -0.00027 -0.00585 -0.00827
Br10 0.00010 -0.00669 0.00491
Br11 -0.00048 0.00042 0.00138
Br12 0.00076 -0.00073 -0.00241
Br13 0.00016 -0.00140 0.00109
Br14 0.00013 0.00372 0.00192
Br15 0.00121 -0.00099 -0.00453
Br16 0.00070 0.00572 0.00098
Br17 0.00233 -0.00162 0.00297
Br18 0.00058 0.00161 0.00058
Br19 -0.00033 0.00137 -0.00078
Br20 0.00016 -0.00262 -0.00149
Br21 -0.00062 -0.00151 0.00196
Br22 -0.00197 0.00136 -0.00265
Br23 0.00042 0.00030 0.00013
Br24 -0.00049 -0.00037 0.00113
Br25 -0.00052 0.00039 0.00179
Br26 0.00076 0.00112 -0.00240
Br27 -0.00069 0.00033 0.00226
Br28 0.00000 0.00044 0.00082
Br29 -0.00265 -0.00372 -0.00689
Br30 -0.00136 0.00131 0.00150
Br31 -0.00192 -0.00268 0.00255
Br32 0.00044 0.00690 -0.00532
Br33 0.00024 0.00001 -0.00110
Br34 -0.00054 -0.00319 -0.00030
Br35 -0.00115 0.00129 0.00391
Br36 0.00187 0.00137 -0.00171
Br37 0.00046 0.00276 -0.00148
Br38 0.00023 0.00408 0.00225
Br39 0.00041 0.00022 0.00073
Br40 -0.00033 -0.00093 -0.00116
Br41 -0.00007 -0.00106 0.00088
Br42 -0.00036 -0.01573 0.04457
Pb1 -0.00011 0.00802 -0.01887
Pb2 0.00009 -0.00166 -0.00065
Pb3 -0.00009 0.00155 -0.00283
Pb4 0.00007 0.00050 -0.00316
Pb5 -0.00023 -0.00247 -0.00205
Pb6 0.00021 0.00739 -0.01097

Pb1 moved by 0.01500 -0.00002 0.00008
B1 0.00041 -0.00051 -0.00061
B2 -0.00071 0.00007 -0.00054
B3 -0.00146 0.00101 0.00031
B4 0.00038 -0.00076 -0.00011
B5 -0.00254 0.00096 -0.00099
B6 0.00130 0.00090 -0.00087
Cu1 0.00055 -0.00060 -0.00011
Cu2 0.00047 0.00004 0.00003
Cu3 -0.00011 -0.00049 0.00014
Cu4 -0.00030 0.00106 -0.00010
Cu5 -0.00001 0.00015 -0.00019
Cu6 0.00034 -0.00012 -0.00047
Br1 -0.00095 -0.00165 -0.00343
Br2 -0.00036 0.00421 0.00217
Br3 0.00097 -0.00297 0.00275
Br4 -0.00024 -0.00080 0.00143
Br5 0.00068 -0.00083 -0.00230
Br6 -0.00019 -0.00548 -0.00178
Br7 0.00030 0.00015 0.00287
Br8 0.00407 0.00486 -0.00242
Br9 0.02660 -0.00026 0.00018
Br10 0.00127 -0.00124 -0.00062
Br11 -0.00053 0.00037 0.00155
Br12 0.00075 -0.00077 -0.00221
Br13 0.00010 -0.00153 0.00126
Br14 0.00032 0.00073 0.00004
Br15 0.00125 -0.00108 -0.00454
Br16 0.00073 0.00560 0.00083
Br17 0.00294 -0.00221 0.00382
Br18 0.00076 0.00139 -0.00046
Br19 -0.00035 0.00140 -0.00071
Br20 0.00000 -0.00171 -0.00104
Br21 -0.00060 -0.00160 0.00196
Br22 -0.00206 0.00140 -0.00266
Br23 0.00036 0.00021 -0.00071
Br24 -0.00046 -0.00074 0.00019
Br25 -0.00059 0.00034 0.00203
Br26 0.00070 0.00103 -0.00213
Br27 -0.00072 0.00032 0.00238
Br28 0.00003 0.00047 -0.00015
Br29 -0.00178 -0.00267 -0.00317
Br30 -0.00141 0.00259 0.00222
Br31 -0.00197 -0.00285 0.00250
Br32 -0.00005 0.00132 -0.00098
Br33 0.00019 -0.00001 -0.00098
Br34 -0.00059 -0.00339 -0.00049
Br35 -0.00199 0.00070 0.00621
Br36 0.00176 0.00119 -0.00171
Br37 0.00049 0.00235 -0.00202
Br38 0.00021 0.00059 0.00145
Br39 0.00038 0.00027 0.00086
Br40 -0.00037 -0.00086 -0.00103
Br41 -0.00008 -0.00104 0.00096
Br42 0.00318 0.00052 0.00214
Pb1 -0.03111 0.00078 -0.00055
Pb2 0.00010 -0.00024 0.00009
Pb3 0.00010 0.00084 -0.00013
Pb4 -0.00011 -0.00084 0.00037
Pb5 -0.00015 -0.00082 -0.00098
Pb6 0.00017 0.00023 0.00040

Pb1 moved by -0.01500 0.00002 -0.00008
B1 0.00049 -0.00033 -0.00066
B2 -0.00074 0.00008 -0.00061
B3 -0.00143 0.00103 0.00025
B4 0.00036 -0.00072 -0.00005
B5 -0.00306 0.00031 -0.00084
B6 0.00115 0.00086 -0.00093
Cu1 0.00055 -0.00059 -0.00012
Cu2 0.00048 0.00004 0.00002
Cu3 -0.00010 -0.00050 0.00013
Cu4 -0.00030 0.00107 -0.00010
Cu5 -0.00002 0.00016 -0.00019
Cu6 0.00034 -0.00011 -0.00047
Br1 -0.00092 -0.00165 -0.00337
Br2 -0.00034 0.00420 0.00218
Br3 0.00096 -0.00296 0.00272
Br4 -0.00025 -0.00083 0.00140
Br5 0.00068 -0.00083 -0.00229
Br6 0.00012 -0.00567 -0.00177
Br7 0.00082 0.00010 0.00305
Br8 0.00386 0.00486 -0.00201
Br9 -0.02688 -0.00058 -0.00091
Br10 -0.00111 -0.00176 -0.00036
Br11 -0.00053 0.00036 0.00156
Br12 0.00075 -0.00077 -0.00220
Br13 0.00009 -0.00153 0.00127
Br14 0.00033 0.00040 0.00008
Br15 0.00126 -0.00109 -0.00457
Br16 0.00073 0.00557 0.00081
Br17 0.00297 -0.00223 0.00385
Br18 0.00048 0.00138 -0.00058
Br19 -0.00035 0.00140 -0.00070
Br20 -0.00005 -0.00174 -0.00102
Br21 -0.00061 -0.00160 0.00203
Br22 -0.00202 0.00139 -0.00265
Br23 0.00047 0.00018 -0.00072
Br24 -0.00043 -0.00089 0.00014
Br25 -0.00059 0.00034 0.00202
Br26 0.00070 0.00104 -0.00212
Br27 -0.00072 0.00032 0.00238
Br28 -0.00002 0.00031 -0.00024
Br29 -0.00158 -0.00269 -0.00302
Br30 -0.00140 0.00266 0.00224
Br31 -0.00197 -0.00285 0.00249
Br32 0.00058 0.00136 -0.00090
Br33 0.00018 -0.00001 -0.00097
Br34 -0.00060 -0.00340 -0.00048
Br35 -0.00092 0.00211 0.00572
Br36 0.00174 0.00117 -0.00168
Br37 0.00043 0.00238 -0.00196
Br38 -0.00052 0.00054 0.00136
Br39 0.00038 0.00027 0.00086
Br40 -0.00037 -0.00086 -0.00103
Br41 -0.00008 -0.00105 0.00096
Br42 -0.00320 0.00026 0.00164
Pb1 0.03098 0.00113 0.00080
Pb2 0.00007 0.00002 0.00016
Pb3 -0.00025 0.00107 -0.00008
Pb4 0.00014 -0.00115 0.00063
Pb5 -0.00047 -0.00039 -0.00123
Pb6 -0.00024 0.00043 0.00008

Pb1 moved by -0.00058 0.01499 -0.00008
B1 0.00198 0.00067 0.00335
B2 -0.00130 0.00000 -0.00221
B3 -0.00079 0.00254 0.00023
B4 0.00027 0.00021 0.00068
B5 -0.00009 -0.00673 -0.00925
B6 0.00169 0.00029 -0.00065
Cu1 0.00058 -0.00043 -0.00026
Cu2 0.00058 -0.00006 -0.00028
Cu3 0.00005 -0.00081 -0.00008
Cu4 -0.00028 0.00097 -0.00004
Cu5 -0.00010 0.00034 -0.00001
Cu6 0.00027 0.00015 -0.00041
Br1 -0.00075 -0.00146 -0.00230
Br2 -0.00036 0.00422 0.00244
Br3 0.00061 -0.00266 0.00231
Br4 -0.00024 -0.00133 0.00153
Br5 0.00061 -0.00078 -0.00220
Br6 0.00013 -0.00208 0.00011
Br7 -0.00039 0.00056 0.00167
Br8 0.00280 0.00476 0.00003
Br9 -0.00091 0.01706 0.02555
Br10 0.00037 0.02800 -0.00137
Br11 -0.00060 0.00029 0.00174
Br12 0.00075 -0.00077 -0.00214
Br13 -0.00001 -0.00148 0.00138
Br14 0.00024 -0.00320 0.00104
Br15 0.00146 -0.00128 -0.00475
Br16 0.00072 0.00495 0.00049
Br17 0.00333 -0.00258 0.00443
Br18 0.00062 0.00038 -0.00267
Br19 -0.00035 0.00141 -0.00073
Br20 -0.00005 -0.00267 -0.00198
Br21 -0.00056 -0.00178 0.00238
Br22 -0.00266 0.00193 -0.00388
Br23 0.00049 -0.00068 -0.00199
Br24 -0.00034 -0.00551 0.00062
Br25 -0.00062 0.00047 0.00204
Br26 0.00066 0.00112 -0.00202
Br27 -0.00067 0.00031 0.00225
Br28 0.00010 -0.00241 -0.00148
Br29 -0.00178 -0.00267 -0.00338
Br30 -0.00152 0.00314 0.00235
Br31 -0.00205 -0.00302 0.00251
Br32 0.00039 0.00453 0.00265
Br33 0.00021 -0.00010 -0.00098
Br34 -0.00084 -0.00430 -0.00087
Br35 -0.00319 0.00776 0.00910
Br36 0.00131 0.00059 -0.00117
Br37 0.00050 0.00155 -0.00185
Br38 -0.00037 -0.00157 -0.00055
Br39 0.00042 0.00017 0.00078
Br40 -0.00034 -0.00096 -0.00108
Br41 -0.00009 -0.00113 0.00098
Br42 -0.00012 0.00934 -0.00258
Pb1 0.00099 -0.05692 -0.01302
Pb2 -0.00006 0.00448 -0.00047
Pb3 -0.00026 0.00896 0.00184
Pb4 0.00007 0.00005 0.00772
Pb5 -0.00046 0.00708 -0.00214
Pb6 -0.00005 -0.00889 -0.01343

Pb1 moved by 0.00058 -0.01499 0.00008
B1 -0.00105 -0.00154 -0.00462
B2 -0.00016 0.00015 0.00105
B3 -0.00212 -0.00050 0.00036
B4 0.00048 -0.00169 -0.00087
B5 -0.00556 0.00816 0.00753
B6 0.00075 0.00148 -0.00114
Cu1 0.00052 -0.00076 0.00003
Cu2 0.00038 0.00014 0.00033
Cu3 -0.00027 -0.00017 0.00036
Cu4 -0.00031 0.00116 -0.00016
Cu5 0.00006 -0.00003 -0.00036
Cu6 0.00041 -0.00039 -0.00053
Br1 -0.00112 -0.00184 -0.00448
Br2 -0.00034 0.00419 0.00192
Br3 0.00132 -0.00328 0.00317
Br4 -0.00025 -0.00030 0.00131
Br5 0.00075 -0.00088 -0.00239
Br6 -0.00021 -0.00915 -0.00370
Br7 0.00150 -0.00031 0.00424
Br8 0.00514 0.00495 -0.00448
Br9 0.00054 -0.01905 -0.02780
Br10 -0.00020 -0.02862 -0.00032
Br11 -0.00047 0.00042 0.00137
Br12 0.00075 -0.00078 -0.00228
Br13 0.00020 -0.00158 0.00115
Br14 0.00041 0.00435 -0.00092
Br15 0.00104 -0.00088 -0.00433
Br16 0.00074 0.00622 0.00115
Br17 0.00258 -0.00187 0.00324
Br18 0.00062 0.00241 0.00167
Br19 -0.00035 0.00141 -0.00068
Br20 -0.00001 -0.00076 -0.00009
Br21 -0.00065 -0.00142 0.00157
Br22 -0.00142 0.00087 -0.00144
Br23 0.00034 0.00107 0.00055
Br24 -0.00055 0.00392 -0.00028
Br25 -0.00057 0.00021 0.00201
Br26 0.00075 0.00095 -0.00224
Br27 -0.00078 0.00034 0.00252
Br28 -0.00008 0.00319 0.00111
Br29 -0.00159 -0.00269 -0.00279
Br30 -0.00129 0.00210 0.00211
Br31 -0.00190 -0.00269 0.00250
Br32 0.00013 -0.00182 -0.00450
Br33 0.00016 0.00009 -0.00098
Br34 -0.00034 -0.00248 -0.00010
Br35 0.00033 -0.00511 0.00284
Br36 0.00221 0.00178 -0.00224
Br37 0.00042 0.00319 -0.00214
Br38 0.00007 0.00255 0.00335
Br39 0.00032 0.00037 0.00095
Br40 -0.00040 -0.00076 -0.00097
Br41 -0.00007 -0.00096 0.00093
Br42 0.00011 -0.00855 0.00681
Pb1 -0.00107 0.05796 0.01507
Pb2 0.00023 -0.00472 0.00070
Pb3 0.00011 -0.00705 -0.00202
Pb4 -0.00004 -0.00195 -0.00685
Pb5 -0.00015 -0.00840 -0.00002
Pb6 -0.00002 0.00935 0.01382

Pb1 moved by -0.00024 -0.00369 0.01454
B1 -0.00028 0.00152 0.00122
B2 0.00048 -0.00038 0.00221
B3 -0.00150 -0.00109 -0.00187
B4 -0.00009 -0.00079 0.00094
B5 -0.00694 0.00151 0.00946
B6 0.00257 0.00235 0.00290
Cu1 0.00047 -0.00113 0.00050
Cu2 0.00037 -0.00056 0.00093
Cu3 -0.00043 -0.00052 0.00117
Cu4 -0.00062 0.00130 0.00059
Cu5 -0.00021 0.00047 0.00029
Cu6 0.00021 -0.00010 -0.00003
Br1 -0.00127 -0.00174 -0.00576
Br2 -0.00042 0.00435 0.00194
Br3 0.00041 -0.00242 0.00182
Br4 -0.00024 -0.00056 0.00146
Br5 0.00081 -0.00066 -0.00258
Br6 0.00005 -0.00583 -0.00279
Br7 0.00047 0.00062 0.00158
Br8 0.00634 0.00704 -0.00584
Br9 -0.00070 0.01909 0.04310
Br10 -0.00025 -0.01410 0.00930
Br11 -0.00046 0.00064 0.00115
Br12 0.00074 -0.00058 -0.00258
Br13 0.00030 -0.00128 0.00084
Br14 0.00024 0.00363 0.00135
Br15 0.00148 -0.00114 -0.00536
Br16 0.00069 0.00537 0.00071
Br17 0.00215 -0.00135 0.00279
Br18 0.00064 0.00109 -0.00070
Br19 -0.00024 0.00124 -0.00088
Br20 0.00044 -0.00367 -0.00186
Br21 -0.00084 -0.00114 0.00317
Br22 -0.00145 0.00090 -0.00194
Br23 0.00034 0.00050 0.00192
Br24 -0.00047 0.00048 0.00081
Br25 -0.00039 0.00030 0.00148
Br26 0.00082 0.00105 -0.00262
Br27 -0.00068 0.00023 0.00217
Br28 0.00000 -0.00129 0.00237
Br29 -0.00257 -0.00318 -0.00487
Br30 -0.00128 0.00132 0.00134
Br31 -0.00173 -0.00245 0.00226
Br32 0.00027 0.00208 -0.00294
Br33 0.00027 0.00016 -0.00122
Br34 -0.00032 -0.00238 0.00045
Br35 0.00008 -0.00400 0.00186
Br36 0.00184 0.00156 -0.00142
Br37 0.00047 0.00373 0.00094
Br38 -0.00009 -0.00124 0.00515
Br39 0.00043 0.00016 0.00069
Br40 -0.00027 -0.00097 -0.00131
Br41 -0.00012 -0.00096 0.00086
Br42 0.00033 0.00163 0.02373
Pb1 0.00027 0.00083 -0.08200
Pb2 0.00010 -0.00184 0.00015
Pb3 0.00012 -0.00232 -0.00637
Pb4 -0.00007 0.00612 -0.00056
Pb5 -0.00028 -0.00100 -0.00657
Pb6 0.00007 -0.01059 0.00649

Pb1 moved by 0.00024 0.00369 -0.01454
B1 0.00118 -0.00238 -0.00253
B2 -0.00193 0.00053 -0.00336
B3 -0.00139 0.00311 0.00243
B4 0.00084 -0.00068 -0.00109
B5 0.00128 -0.00014 -0.01112
B6 -0.00012 -0.00058 -0.00468
Cu1 0.00062 -0.00006 -0.00073
Cu2 0.00058 0.00063 -0.00087
Cu3 0.00021 -0.00046 -0.00089
Cu4 0.00002 0.00084 -0.00079
Cu5 0.00018 -0.00015 -0.00067
Cu6 0.00047 -0.00014 -0.00091
Br1 -0.00060 -0.00157 -0.00104
Br2 -0.00028 0.00405 0.00241
Br3 0.00151 -0.00351 0.00365
Br4 -0.00026 -0.00108 0.00138
Br5 0.00055 -0.00100 -0.00201
Br6 -0.00012 -0.00538 -0.00079
Br7 0.00066 -0.00038 0.00434
Br8 0.00161 0.00267 0.00139
Br9 0.00039 -0.01999 -0.04487
Br10 0.00041 0.01173 -0.01036
Br11 -0.00061 0.00008 0.00195
Br12 0.00075 -0.00098 -0.00183
Br13 -0.00010 -0.00177 0.00168
Br14 0.00042 -0.00250 -0.00123
Br15 0.00103 -0.00103 -0.00374
Br16 0.00077 0.00579 0.00092
Br17 0.00376 -0.00309 0.00488
Br18 0.00060 0.00168 -0.00033
Br19 -0.00046 0.00157 -0.00053
Br20 -0.00050 0.00024 -0.00019
Br21 -0.00038 -0.00205 0.00081
Br22 -0.00262 0.00189 -0.00336
Br23 0.00049 -0.00011 -0.00336
Br24 -0.00042 -0.00209 -0.00047
Br25 -0.00080 0.00038 0.00256
Br26 0.00060 0.00102 -0.00163
Br27 -0.00076 0.00043 0.00259
Br28 0.00001 0.00206 -0.00273
Br29 -0.00080 -0.00218 -0.00132
Br30 -0.00153 0.00391 0.00311
Br31 -0.00221 -0.00326 0.00273
Br32 0.00025 0.00061 0.00108
Br33 0.00011 -0.00018 -0.00073
Br34 -0.00086 -0.00438 -0.00141
Br35 -0.00295 0.00661 0.01012
Br36 0.00167 0.00080 -0.00197
Br37 0.00045 0.00102 -0.00490
Br38 -0.00023 0.00245 -0.00232
Br39 0.00032 0.00038 0.00103
Br40 -0.00047 -0.00075 -0.00074
Br41 -0.00004 -0.00113 0.00105
Br42 -0.00033 -0.00096 -0.02048
Pb1 -0.00037 0.00070 0.08374
Pb2 0.00007 0.00162 0.00010
Pb3 -0.00026 0.00423 0.00618
Pb4 0.00010 -0.00805 0.00155
Pb5 -0.00034 -0.00023 0.00433
Pb6 -0.00014 0.01122 -0.00605

Pb2 moved by 0.01500 -0.00002 0.00008
B1 0.00047 -0.00043 -0.00059
B2 -0.00076 -0.00003 -0.00059
B3 -0.00134 0.00106 0.00032
B4 0.00049 -0.00034 -0.00011
B5 -0.00281 0.00065 -0.00092
B6 0.00125 0.00087 -0.00085
Cu1 0.00055 -0.00060 -0.00011
Cu2 0.00048 0.00003 0.00002
Cu3 -0.00011 -0.00050 0.00013
Cu4 -0.00030 0.00107 -0.00010
Cu5 -0.00002 0.00016 -0.00018
Cu6 0.00034 -0.00012 -0.00046
Br1 -0.00117 -0.00168 -0.00346
Br2 -0.00033 0.00424 0.00218
Br3 0.00095 -0.00295 0.00272
Br4 0.02717 -0.00071 0.00171
Br5 0.00067 -0.00083 -0.00229
Br6 -0.00004 -0.00558 -0.00177
Br7 0.00055 0.00012 0.00292
Br8 0.00397 0.00486 -0.00222
Br9 -0.00014 -0.00082 -0.00118
Br10 0.00007 -0.00130 -0.00050
Br11 -0.00053 0.00036 0.00156
Br12 0.00075 -0.00078 -0.00221
Br13 0.00010 -0.00152 0.00127
Br14 0.00153 0.00111 -0.00019
Br15 0.00099 -0.00181 -0.00433
Br16 0.00049 0.00564 0.00078
Br17 0.00294 -0.00222 0.00384
Br18 0.00065 0.00136 -0.00055
Br19 -0.00035 0.00140 -0.00071
Br20 -0.00004 -0.00172 -0.00104
Br21 -0.00073 -0.00162 0.00207
Br22 -0.00205 0.00141 -0.00268
Br23 0.00012 0.00021 -0.00079
Br24 0.00277 -0.00079 0.00023
Br25 -0.00059 0.00034 0.00202
Br26 0.00070 0.00103 -0.00213
Br27 -0.00072 0.00032 0.00238
Br28 0.00036 0.00035 -0.00017
Br29 -0.00169 -0.00268 -0.00313
Br30 -0.00141 0.00263 0.00223
Br31 -0.00187 -0.00288 0.00232
Br32 0.00021 0.00137 -0.00092
Br33 0.00018 -0.00001 -0.00098
Br34 -0.00061 -0.00341 -0.00050
Br35 -0.00145 0.00140 0.00594
Br36 0.00175 0.00118 -0.00172
Br37 0.00059 0.00236 -0.00192
Br38 -0.00014 0.00070 0.00148
Br39 0.00038 0.00027 0.00086
Br40 -0.00037 -0.00086 -0.00104
Br41 -0.00008 -0.00104 0.00096
Br42 -0.00002 0.00052 0.00208
Pb1 -0.00005 0.00118 0.00077
Pb2 -0.03174 -0.00031 -0.00013
Pb3 0.00010 0.00086 0.00012
Pb4 0.00018 -0.00125 0.00065
Pb5 -0.00041 -0.00040 -0.00124
Pb6 0.00013 0.00012 0.00019

Pb2 moved by -0.01500 0.00002 -0.00008
B1 0.00044 -0.00043 -0.00069
B2 -0.00068 0.00015 -0.00057
B3 -0.00156 0.00099 0.00028
B4 0.00023 -0.00105 0.00000
B5 -0.00281 0.00069 -0.00087
B6 0.00121 0.00090 -0.00091
Cu1 0.00055 -0.00059 -0.00012
Cu2 0.00047 0.00005 0.00003
Cu3 -0.00011 -0.00049 0.00014
Cu4 -0.00029 0.00106 -0.00010
Cu5 -0.00001 0.00015 -0.00020
Cu6 0.00034 -0.00012 -0.00048
Br1 -0.00070 -0.00162 -0.00333
Br2 -0.00037 0.00418 0.00218
Br3 0.00097 -0.00298 0.00275
Br4 -0.02771 -0.00178 -0.00056
Br5 0.00068 -0.00083 -0.00230
Br6 -0.00004 -0.00561 -0.00179
Br7 0.00057 0.00013 0.00300
Br8 0.00397 0.00485 -0.00222
Br9 -0.00015 -0.00086 -0.00120
Br10 0.00009 -0.00167 -0.00045
Br11 -0.00053 0.00035 0.00155
Br12 0.00075 -0.00078 -0.00220
Br13 0.00010 -0.00153 0.00126
Br14 -0.00087 0.00002 0.00034
Br15 0.00153 -0.00036 -0.00482
Br16 0.00097 0.00549 0.00085
Br17 0.00297 -0.00222 0.00383
Br18 0.00059 0.00141 -0.00048
Br19 -0.00035 0.00141 -0.00070
Br20 -0.00002 -0.00171 -0.00102
Br21 -0.00048 -0.00158 0.00190
Br22 -0.00202 0.00138 -0.00263
Br23 0.00071 0.00020 -0.00064
Br24 -0.00367 -0.00080 0.00045
Br25 -0.00060 0.00034 0.00203
Br26 0.00071 0.00103 -0.00213
Br27 -0.00072 0.00033 0.00238
Br28 -0.00036 0.00051 -0.00018
Br29 -0.00168 -0.00268 -0.00307
Br30 -0.00141 0.00260 0.00222
Br31 -0.00206 -0.00283 0.00267
Br32 0.00031 0.00133 -0.00095
Br33 0.00019 -0.00001 -0.00097
Br34 -0.00058 -0.00338 -0.00048
Br35 -0.00144 0.00139 0.00593
Br36 0.00176 0.00119 -0.00169
Br37 0.00033 0.00237 -0.00204
Br38 -0.00019 0.00050 0.00137
Br39 0.00037 0.00028 0.00086
Br40 -0.00037 -0.00087 -0.00102
Br41 -0.00008 -0.00104 0.00096
Br42 0.00001 0.00030 0.00203
Pb1 -0.00008 0.00149 0.00081
Pb2 0.03198 0.00089 0.00174
Pb3 -0.00025 0.00093 -0.00036
Pb4 -0.00016 -0.00071 0.00034
Pb5 -0.00021 -0.00077 -0.00100
Pb6 -0.00020 0.00042 0.00027

Pb2 moved by -0.00058 0.01499 -0.00008
B1 -0.00014 -0.00053 -0.00216
B2 0.00060 0.00108 0.00348
B3 -0.00196 0.00035 0.00062
B4 0.00286 -0.00833 -0.00728
B5 -0.00286 0.00153 -0.00009
B6 0.00057 0.00220 -0.00112
Cu1 0.00049 -0.00038 -0.00009
Cu2 0.00036 0.00027 0.00018
Cu3 -0.00013 -0.00049 0.00026
Cu4 -0.00021 0.00077 -0.00024
Cu5 0.00009 -0.00006 -0.00050
Cu6 0.00037 -0.00004 -0.00065
Br1 -0.00176 -0.00113 -0.00468
Br2 -0.00026 0.00324 0.00121
Br3 0.00145 -0.00355 0.00330
Br4 -0.00068 0.01721 0.02837
Br5 0.00077 -0.00081 -0.00240
Br6 -0.00008 -0.00622 -0.00217
Br7 0.00078 0.00037 0.00397
Br8 0.00386 0.00469 -0.00222
Br9 -0.00014 -0.00138 -0.00109
Br10 0.00001 -0.00527 0.00047
Br11 -0.00048 0.00027 0.00149
Br12 0.00078 -0.00087 -0.00224
Br13 0.00010 -0.00154 0.00124
Br14 0.00068 0.02669 0.00045
Br15 -0.00030 0.00422 -0.00110
Br16 0.00080 0.00916 0.00234
Br17 0.00237 -0.00167 0.00263
Br18 0.00065 0.00058 -0.00021
Br19 -0.00043 0.00149 -0.00058
Br20 0.00000 -0.00173 -0.00076
Br21 -0.00057 -0.00152 0.00164
Br22 -0.00167 0.00106 -0.00209
Br23 0.00044 0.00331 0.00291
Br24 -0.00048 0.00823 -0.00505
Br25 -0.00062 0.00037 0.00207
Br26 0.00073 0.00113 -0.00224
Br27 -0.00075 0.00042 0.00248
Br28 -0.00039 -0.00086 -0.00203
Br29 -0.00166 -0.00278 -0.00257
Br30 -0.00123 0.00180 0.00188
Br31 -0.00295 -0.00271 0.00441
Br32 0.00028 0.00044 -0.00215
Br33 0.00019 -0.00008 -0.00094
Br34 -0.00046 -0.00286 -0.00039
Br35 -0.00124 0.00124 0.00582
Br36 0.00210 0.00153 -0.00217
Br37 0.00043 0.00131 -0.00429
Br38 -0.00008 -0.00219 0.00012
Br39 0.00034 0.00034 0.00095
Br40 -0.00044 -0.00085 -0.00078
Br41 -0.00005 -0.00113 0.00097
Br42 0.00010 -0.00430 0.00246
Pb1 -0.00018 0.00595 0.00018
Pb2 0.00071 -0.05558 -0.01568
Pb3 -0.00013 -0.00796 -0.01379
Pb4 -0.00011 0.00710 -0.00084
Pb5 -0.00020 0.00040 0.00665
Pb6 -0.00023 0.00808 0.00202

Pb2 moved by 0.00058 -0.01499 0.00008
B1 0.00106 -0.00032 0.00090
B2 -0.00206 -0.00092 -0.00463
B3 -0.00095 0.00168 -0.00003
B4 -0.00209 0.00677 0.00706
B5 -0.00277 -0.00018 -0.00167
B6 0.00187 -0.00043 -0.00069
Cu1 0.00061 -0.00081 -0.00014
Cu2 0.00059 -0.00018 -0.00013
Cu3 -0.00008 -0.00049 0.00002
Cu4 -0.00038 0.00135 0.00004
Cu5 -0.00012 0.00037 0.00013
Cu6 0.00032 -0.00020 -0.00029
Br1 -0.00010 -0.00218 -0.00211
Br2 -0.00044 0.00516 0.00315
Br3 0.00049 -0.00238 0.00218
Br4 0.00026 -0.01853 -0.02568
Br5 0.00059 -0.00086 -0.00219
Br6 0.00000 -0.00498 -0.00140
Br7 0.00033 -0.00012 0.00193
Br8 0.00408 0.00503 -0.00223
Br9 -0.00014 -0.00031 -0.00131
Br10 0.00016 0.00227 -0.00143
Br11 -0.00058 0.00045 0.00162
Br12 0.00072 -0.00068 -0.00217
Br13 0.00010 -0.00151 0.00129
Br14 -0.00004 -0.02789 0.00038
Br15 0.00277 -0.00629 -0.00803
Br16 0.00066 0.00204 -0.00068
Br17 0.00355 -0.00278 0.00505
Br18 0.00059 0.00219 -0.00080
Br19 -0.00027 0.00131 -0.00083
Br20 -0.00005 -0.00172 -0.00131
Br21 -0.00064 -0.00167 0.00231
Br22 -0.00241 0.00174 -0.00323
Br23 0.00039 -0.00293 -0.00437
Br24 -0.00040 -0.00983 0.00525
Br25 -0.00057 0.00032 0.00198
Br26 0.00068 0.00095 -0.00202
Br27 -0.00068 0.00022 0.00228
Br28 0.00037 0.00192 0.00170
Br29 -0.00171 -0.00258 -0.00360
Br30 -0.00159 0.00344 0.00258
Br31 -0.00100 -0.00299 0.00061
Br32 0.00024 0.00225 0.00029
Br33 0.00018 0.00006 -0.00101
Br34 -0.00072 -0.00391 -0.00059
Br35 -0.00165 0.00154 0.00603
Br36 0.00141 0.00084 -0.00124
Br37 0.00049 0.00341 0.00028
Br38 -0.00024 0.00339 0.00270
Br39 0.00041 0.00020 0.00077
Br40 -0.00031 -0.00087 -0.00127
Br41 -0.00012 -0.00096 0.00095
Br42 -0.00010 0.00508 0.00165
Pb1 0.00005 -0.00324 0.00141
Pb2 -0.00058 0.05693 0.01546
Pb3 -0.00001 0.00997 0.01364
Pb4 0.00013 -0.00894 0.00179
Pb5 -0.00042 -0.00167 -0.00875
Pb6 0.00015 -0.00752 -0.00158

Pb2 moved by -0.00024 -0.00369 0.01454
B1 0.00169 -0.00082 0.00205
B2 -0.00173 0.00186 0.00107
B3 -0.00273 0.00259 0.00416
B4 -0.00328 0.00004 0.00910
B5 -0.00323 0.00074 0.00003
B6 0.00118 -0.00103 -0.00291
Cu1 0.00044 -0.00069 0.00034
Cu2 0.00027 0.00028 0.00043
Cu3 -0.00036 -0.00021 0.00079
Cu4 -0.00061 0.00118 0.00080
Cu5 -0.00017 -0.00029 0.00078
Cu6 0.00030 -0.00078 0.00019
Br1 -0.00099 -0.00121 -0.00464
Br2 0.00025 0.00240 0.00138
Br3 0.00089 -0.00260 0.00298
Br4 -0.00023 0.01879 0.04542
Br5 0.00081 -0.00092 -0.00246
Br6 -0.00010 -0.00587 -0.00183
Br7 0.00016 -0.00005 0.00082
Br8 0.00423 0.00516 -0.00244
Br9 -0.00014 -0.00059 -0.00114
Br10 -0.00003 0.00164 0.00085
Br11 -0.00042 0.00034 0.00133
Br12 0.00075 -0.00084 -0.00234
Br13 0.00016 -0.00163 0.00113
Br14 -0.00004 -0.01249 0.00971
Br15 0.00257 -0.00500 -0.00933
Br16 0.00081 0.00565 -0.00006
Br17 0.00359 -0.00277 0.00466
Br18 0.00062 0.00266 0.00227
Br19 -0.00007 0.00151 -0.00107
Br20 -0.00006 -0.00160 -0.00129
Br21 0.00022 -0.00217 0.00022
Br22 -0.00284 0.00229 -0.00370
Br23 0.00044 0.00094 -0.00266
Br24 -0.00044 0.00028 0.02358
Br25 -0.00046 0.00024 0.00162
Br26 0.00087 0.00094 -0.00259
Br27 -0.00068 0.00038 0.00207
Br28 0.00011 -0.00149 0.00346
Br29 -0.00138 -0.00226 -0.00199
Br30 -0.00156 0.00350 0.00313
Br31 0.00006 -0.00081 -0.00084
Br32 0.00020 0.00165 0.00155
Br33 0.00014 0.00012 -0.00107
Br34 -0.00077 -0.00472 -0.00140
Br35 -0.00123 0.00134 0.00514
Br36 0.00241 0.00173 -0.00263
Br37 0.00050 0.00208 -0.00214
Br38 -0.00017 -0.00110 0.00395
Br39 0.00041 0.00055 0.00042
Br40 -0.00033 -0.00063 -0.00155
Br41 -0.00001 -0.00085 0.00068
Br42 -0.00003 0.00152 0.00272
Pb1 -0.00006 -0.00035 0.00083
Pb2 0.00027 -0.00123 -0.08241
Pb3 0.00006 -0.00996 0.00579
Pb4 0.00003 -0.00140 -0.00471
Pb5 -0.00045 0.00657 -0.00233
Pb6 0.00017 -0.00263 -0.00590

Pb2 moved by 0.00024 0.00369 -0.01454
B1 -0.00078 -0.00004 -0.00332
B2 0.00029 -0.00172 -0.00220
B3 -0.00017 -0.00054 -0.00357
B4 0.00406 -0.00156 -0.00938
B5 -0.00239 0.00060 -0.00181
B6 0.00126 0.00282 0.00113
Cu1 0.00066 -0.00050 -0.00057
Cu2 0.00068 -0.00020 -0.00038
Cu3 0.00015 -0.00078 -0.00051
Cu4 0.00002 0.00095 -0.00100
Cu5 0.00013 0.00060 -0.00116
Cu6 0.00038 0.00054 -0.00113
Br1 -0.00088 -0.00208 -0.00217
Br2 -0.00096 0.00600 0.00296
Br3 0.00104 -0.00334 0.00248
Br4 -0.00025 -0.02122 -0.04322
Br5 0.00055 -0.00074 -0.00213
Br6 0.00002 -0.00532 -0.00173
Br7 0.00096 0.00030 0.00510
Br8 0.00372 0.00456 -0.00199
Br9 -0.00015 -0.00109 -0.00125
Br10 0.00019 -0.00462 -0.00181
Br11 -0.00065 0.00038 0.00178
Br12 0.00074 -0.00072 -0.00207
Br13 0.00003 -0.00142 0.00140
Br14 0.00070 0.01304 -0.00949
Br15 -0.00009 0.00295 0.00017
Br16 0.00065 0.00555 0.00171
Br17 0.00232 -0.00167 0.00300
Br18 0.00062 0.00010 -0.00332
Br19 -0.00063 0.00130 -0.00033
Br20 0.00000 -0.00184 -0.00076
Br21 -0.00143 -0.00103 0.00376
Br22 -0.00124 0.00051 -0.00161
Br23 0.00040 -0.00054 0.00122
Br24 -0.00047 -0.00177 -0.02237
Br25 -0.00073 0.00045 0.00243
Br26 0.00054 0.00113 -0.00167
Br27 -0.00076 0.00026 0.00270
Br28 -0.00010 0.00227 -0.00382
Br29 -0.00199 -0.00310 -0.00421
Br30 -0.00125 0.00173 0.00132
Br31 -0.00400 -0.00490 0.00586
Br32 0.00032 0.00104 -0.00342
Br33 0.00024 -0.00013 -0.00088
Br34 -0.00042 -0.00207 0.00043
Br35 -0.00166 0.00144 0.00674
Br36 0.00110 0.00064 -0.00076
Br37 0.00042 0.00265 -0.00183
Br38 -0.00016 0.00232 -0.00113
Br39 0.00034 -0.00001 0.00131
Br40 -0.00041 -0.00110 -0.00049
Br41 -0.00015 -0.00124 0.00123
Br42 0.00002 -0.00071 0.00139
Pb1 -0.00007 0.00304 0.00076
Pb2 -0.00010 0.00222 0.08241
Pb3 -0.00021 0.01179 -0.00595
Pb4 0.00000 -0.00054 0.00571
Pb5 -0.00017 -0.00779 0.00011
Pb6 -0.00024 0.00317 0.00633

Pb3 moved by 0.01500 -0.00002 0.00008
B1 0.00075 -0.00048 -0.00043
B2 -0.00066 0.00008 -0.00056
B3 -0.00147 0.00105 0.00024
B4 0.00036 -0.00074 -0.00005
B5 -0.00283 0.00067 -0.00086
B6 0.00122 0.00087 -0.00091
Cu1 0.00055 -0.00060 -0.00011
Cu2 0.00048 0.00004 0.00003
Cu3 -0.00011 -0.00049 0.00014
Cu4 -0.00030 0.00107 -0.00010
Cu5 -0.00002 0.00016 -0.00018
Cu6 0.00034 -0.00012 -0.00047
Br1 -0.00102 -0.00164 -0.00346
Br2 -0.00035 0.00418 0.00217
Br3 0.00096 -0.00297 0.00274
Br4 -0.00058 -0.00083 0.00138
Br5 0.00068 -0.00083 -0.00229
Br6 -0.00003 -0.00559 -0.00179
Br7 0.00008 0.00029 0.00280
Br8 0.00398 0.00487 -0.00224
Br9 -0.00012 -0.00088 -0.00123
Br10 0.00046 -0.00163 -0.00052
Br11 -0.00053 0.00035 0.00155
Br12 0.00075 -0.00078 -0.00221
Br13 0.00010 -0.00153 0.00126
Br14 0.00363 0.00061 0.00015
Br15 0.00125 -0.00109 -0.00457
Br16 0.00072 0.00559 0.00082
Br17 0.00297 -0.00223 0.00387
Br18 0.00062 0.00140 -0.00050
Br19 -0.00035 0.00141 -0.00071
Br20 -0.00021 -0.00188 -0.00106
Br21 -0.00086 -0.00176 0.00202
Br22 -0.00203 0.00142 -0.00253
Br23 0.02745 0.00117 0.00106
Br24 0.00078 -0.00036 -0.00001
Br25 -0.00059 0.00034 0.00202
Br26 0.00071 0.00103 -0.00213
Br27 -0.00072 0.00033 0.00239
Br28 -0.00002 0.00054 -0.00020
Br29 -0.00168 -0.00268 -0.00308
Br30 -0.00141 0.00263 0.00224
Br31 -0.00196 -0.00284 0.00249
Br32 0.00041 0.00135 -0.00089
Br33 0.00019 -0.00001 -0.00098
Br34 -0.00057 -0.00339 -0.00047
Br35 -0.00144 0.00139 0.00589
Br36 0.00174 0.00118 -0.00168
Br37 0.00040 0.00237 -0.00199
Br38 -0.00018 0.00065 0.00144
Br39 0.00037 0.00027 0.00086
Br40 -0.00037 -0.00086 -0.00103
Br41 -0.00008 -0.00105 0.00096
Br42 0.00002 0.00047 0.00209
Pb1 0.00011 0.00118 0.00092
Pb2 0.00026 -0.00015 0.00030
Pb3 -0.03153 -0.00020 -0.00203
Pb4 0.00003 -0.00107 0.00046
Pb5 -0.00014 -0.00070 -0.00115
Pb6 -0.00018 0.00039 0.00014

Pb3 moved by -0.01500 0.00002 -0.00008
B1 0.00015 -0.00046 -0.00089
B2 -0.00080 0.00005 -0.00061
B3 -0.00142 0.00101 0.00035
B4 0.00039 -0.00072 -0.00011
B5 -0.00279 0.00068 -0.00093
B6 0.00123 0.00090 -0.00086
Cu1 0.00055 -0.00059 -0.00012
Cu2 0.00048 0.00004 0.00002
Cu3 -0.00011 -0.00050 0.00013
Cu4 -0.00029 0.00106 -0.00011
Cu5 -0.00002 0.00016 -0.00019
Cu6 0.00034 -0.00012 -0.00047
Br1 -0.00084 -0.00166 -0.00332
Br2 -0.00035 0.00423 0.00219
Br3 0.00096 -0.00296 0.00273
Br4 0.00008 -0.00083 0.00145
Br5 0.00068 -0.00083 -0.00229
Br6 -0.00004 -0.00560 -0.00178
Br7 0.00104 -0.00002 0.00316
Br8 0.00395 0.00484 -0.00220
Br9 -0.00016 -0.00081 -0.00117
Br10 -0.00029 -0.00144 -0.00047
Br11 -0.00054 0.00036 0.00156
Br12 0.00075 -0.00078 -0.00220
Br13 0.00010 -0.00152 0.00126
Br14 -0.00298 0.00048 -0.00036
Br15 0.00125 -0.00108 -0.00452
Br16 0.00074 0.00557 0.00083
Br17 0.00295 -0.00222 0.00381
Br18 0.00062 0.00137 -0.00053
Br19 -0.00035 0.00141 -0.00070
Br20 0.00015 -0.00152 -0.00099
Br21 -0.00036 -0.00143 0.00193
Br22 -0.00204 0.00138 -0.00277
Br23 -0.02659 0.00004 -0.00082
Br24 -0.00168 -0.00127 0.00033
Br25 -0.00060 0.00034 0.00203
Br26 0.00071 0.00103 -0.00213
Br27 -0.00072 0.00033 0.00238
Br28 0.00003 0.00022 -0.00017
Br29 -0.00169 -0.00268 -0.00311
Br30 -0.00141 0.00261 0.00222
Br31 -0.00198 -0.00286 0.00251
Br32 0.00011 0.00134 -0.00098
Br33 0.00019 -0.00001 -0.00097
Br34 -0.00062 -0.00340 -0.00050
Br35 -0.00145 0.00139 0.00597
Br36 0.00177 0.00118 -0.00171
Br37 0.00051 0.00236 -0.00198
Br38 -0.00015 0.00057 0.00137
Br39 0.00037 0.00027 0.00086
Br40 -0.00037 -0.00087 -0.00102
Br41 -0.00008 -0.00104 0.00096
Br42 -0.00003 0.00035 0.00200
Pb1 -0.00024 0.00154 0.00066
Pb2 -0.00009 0.00007 -0.00002
Pb3 0.03135 0.00137 0.00049
Pb4 0.00000 -0.00085 0.00053
Pb5 -0.00048 -0.00056 -0.00106
Pb6 0.00011 0.00007 0.00035

Pb3 moved by -0.00058 0.01499 -0.00008
B1 -0.00125 -0.00803 -0.00805
B2 -0.00021 -0.00052 -0.00023
B3 -0.00290 0.00212 0.00439
B4 0.00106 -0.00076 -0.00156
B5 -0.00209 0.00210 -0.00121
B6 0.00127 0.00173 -0.00004
Cu1 0.00047 -0.00040 0.00007
Cu2 0.00039 0.00029 0.00008
Cu3 -0.00010 -0.00034 0.00000
Cu4 -0.00018 0.00094 -0.00039
Cu5 0.00010 -0.00016 -0.00040
Cu6 0.00035 -0.00023 -0.00040
Br1 -0.00097 -0.00159 -0.00382
Br2 -0.00051 0.00472 0.00230
Br3 0.00104 -0.00309 0.00273
Br4 -0.00016 0.00240 0.00498
Br5 0.00071 -0.00090 -0.00231
Br6 -0.00018 -0.00644 -0.00217
Br7 0.00173 0.00583 0.00642
Br8 0.00343 0.00418 -0.00161
Br9 -0.00012 -0.00173 -0.00097
Br10 -0.00017 -0.00285 -0.00237
Br11 -0.00048 0.00027 0.00151
Br12 0.00077 -0.00086 -0.00226
Br13 0.00008 -0.00160 0.00131
Br14 0.00022 0.00937 -0.00499
Br15 0.00101 -0.00086 -0.00357
Br16 0.00067 0.00553 0.00110
Br17 0.00260 -0.00189 0.00335
Br18 0.00063 0.00091 -0.00040
Br19 -0.00041 0.00148 -0.00062
Br20 -0.00048 0.00169 0.00051
Br21 0.00045 -0.00098 0.00065
Br22 -0.00105 0.00151 -0.00056
Br23 -0.00020 0.01717 0.02576
Br24 -0.00002 0.02621 0.00015
Br25 -0.00065 0.00029 0.00221
Br26 0.00069 0.00104 -0.00206
Br27 -0.00077 0.00042 0.00260
Br28 -0.00009 -0.00321 0.00087
Br29 -0.00187 -0.00282 -0.00334
Br30 -0.00132 0.00201 0.00187
Br31 -0.00232 -0.00321 0.00306
Br32 0.00022 0.00030 -0.00314
Br33 0.00019 -0.00003 -0.00100
Br34 -0.00066 -0.00444 -0.00152
Br35 -0.00145 0.00123 0.00666
Br36 0.00242 0.00173 -0.00293
Br37 0.00054 0.00151 -0.00325
Br38 -0.00008 -0.00402 0.00197
Br39 0.00036 0.00040 0.00084
Br40 -0.00041 -0.00076 -0.00094
Br41 -0.00001 -0.00106 0.00084
Br42 0.00006 -0.00238 0.00073
Pb1 -0.00017 0.00929 -0.00051
Pb2 0.00010 -0.00910 -0.01343
Pb3 0.00039 -0.05441 -0.01506
Pb4 -0.00011 0.00351 -0.00011
Pb5 -0.00060 0.00736 0.00056
Pb6 0.00005 0.00118 0.00773

Pb3 moved by 0.00058 -0.01499 0.00008
B1 0.00217 0.00726 0.00681
B2 -0.00124 0.00067 -0.00092
B3 0.00000 -0.00009 -0.00382
B4 -0.00031 -0.00071 0.00139
B5 -0.00354 -0.00076 -0.00055
B6 0.00117 0.00004 -0.00175
Cu1 0.00063 -0.00079 -0.00029
Cu2 0.00056 -0.00021 -0.00003
Cu3 -0.00012 -0.00065 0.00028
Cu4 -0.00041 0.00120 0.00020
Cu5 -0.00013 0.00047 0.00002
Cu6 0.00034 0.00000 -0.00053
Br1 -0.00089 -0.00171 -0.00296
Br2 -0.00019 0.00368 0.00206
Br3 0.00089 -0.00285 0.00276
Br4 -0.00034 -0.00402 -0.00213
Br5 0.00065 -0.00077 -0.00228
Br6 0.00010 -0.00474 -0.00140
Br7 -0.00063 -0.00568 -0.00046
Br8 0.00451 0.00554 -0.00285
Br9 -0.00017 0.00005 -0.00144
Br10 0.00036 -0.00043 0.00136
Br11 -0.00058 0.00045 0.00160
Br12 0.00072 -0.00069 -0.00214
Br13 0.00012 -0.00145 0.00122
Br14 0.00043 -0.00828 0.00526
Br15 0.00149 -0.00130 -0.00552
Br16 0.00079 0.00564 0.00055
Br17 0.00331 -0.00256 0.00433
Br18 0.00061 0.00187 -0.00063
Br19 -0.00029 0.00133 -0.00079
Br20 0.00042 -0.00516 -0.00259
Br21 -0.00165 -0.00221 0.00332
Br22 -0.00303 0.00127 -0.00477
Br23 0.00095 -0.01710 -0.02708
Br24 -0.00085 -0.02559 -0.00048
Br25 -0.00053 0.00040 0.00184
Br26 0.00071 0.00103 -0.00219
Br27 -0.00066 0.00023 0.00217
Br28 0.00010 0.00400 -0.00125
Br29 -0.00150 -0.00253 -0.00284
Br30 -0.00149 0.00323 0.00260
Br31 -0.00162 -0.00249 0.00194
Br32 0.00030 0.00241 0.00131
Br33 0.00017 0.00001 -0.00095
Br34 -0.00053 -0.00234 0.00054
Br35 -0.00144 0.00156 0.00518
Br36 0.00110 0.00063 -0.00048
Br37 0.00037 0.00322 -0.00073
Br38 -0.00024 0.00528 0.00086
Br39 0.00040 0.00015 0.00089
Br40 -0.00034 -0.00096 -0.00111
Br41 -0.00015 -0.00102 0.00108
Br42 -0.00007 0.00321 0.00338
Pb1 0.00004 -0.00670 0.00214
Pb2 0.00007 0.00884 0.01362
Pb3 -0.00051 0.05485 0.01534
Pb4 0.00014 -0.00544 0.00107
Pb5 -0.00002 -0.00864 -0.00274
Pb6 -0.00012 -0.00064 -0.00739

Pb3 moved by -0.00024 -0.00369 0.01454
B1 0.00375 0.00103 0.00909
B2 0.00036 0.00143 0.00334
B3 -0.00067 0.00308 0.00198
B4 -0.00096 -0.00136 0.00252
B5 -0.00258 -0.00128 -0.00314
B6 0.00166 0.00099 0.00020
Cu1 0.00037 -0.00028 0.00035
Cu2 0.00032 0.00005 0.00043
Cu3 -0.00015 -0.00111 0.00079
Cu4 -0.00048 0.00048 0.00082
Cu5 -0.00029 0.00018 0.00083
Cu6 0.00007 0.00020 0.00025
Br1 -0.00165 -0.00217 -0.00517
Br2 -0.00015 0.00299 0.00132
Br3 0.00070 -0.00264 0.00247
Br4 -0.00025 -0.00006 -0.00051
Br5 0.00082 -0.00062 -0.00251
Br6 0.00003 -0.00474 -0.00077
Br7 -0.00048 -0.00431 -0.00176
Br8 0.00403 0.00523 -0.00191
Br9 -0.00014 0.00049 0.00172
Br10 0.00010 -0.00357 0.00301
Br11 -0.00047 0.00025 0.00142
Br12 0.00080 -0.00086 -0.00244
Br13 0.00005 -0.00140 0.00115
Br14 0.00071 0.00189 0.02264
Br15 0.00172 -0.00121 -0.00664
Br16 0.00076 0.00581 0.00052
Br17 0.00239 -0.00168 0.00290
Br18 0.00063 0.00162 -0.00052
Br19 -0.00025 0.00149 -0.00095
Br20 -0.00001 -0.00195 -0.00199
Br21 -0.00033 -0.00123 0.00052
Br22 -0.00418 0.00327 -0.00614
Br23 0.00041 0.02037 0.04436
Br24 -0.00075 -0.01259 0.00952
Br25 -0.00053 0.00061 0.00160
Br26 0.00082 0.00134 -0.00264
Br27 -0.00056 0.00046 0.00185
Br28 -0.00014 0.00344 0.00098
Br29 -0.00191 -0.00277 -0.00396
Br30 -0.00133 0.00234 0.00212
Br31 -0.00122 -0.00186 0.00149
Br32 0.00025 0.00100 -0.00115
Br33 0.00026 -0.00016 -0.00117
Br34 -0.00111 -0.00533 -0.00131
Br35 -0.00180 0.00175 0.00718
Br36 0.00116 0.00062 -0.00084
Br37 0.00034 0.00265 0.00056
Br38 -0.00019 0.00185 0.00200
Br39 0.00054 0.00022 0.00030
Br40 -0.00030 -0.00096 -0.00144
Br41 -0.00002 -0.00119 0.00075
Br42 0.00000 -0.00121 0.00453
Pb1 -0.00004 0.00123 -0.00469
Pb2 0.00027 -0.01111 0.00592
Pb3 -0.00016 -0.00139 -0.08283
Pb4 0.00003 -0.00262 0.00059
Pb5 -0.00005 -0.00383 -0.00695
Pb6 -0.00014 0.00713 -0.00060

Pb3 moved by 0.00024 0.00369 -0.01454
B1 -0.00281 -0.00184 -0.01025
B2 -0.00181 -0.00130 -0.00450
B3 -0.00222 -0.00104 -0.00143
B4 0.00171 -0.00011 -0.00268
B5 -0.00305 0.00260 0.00135
B6 0.00079 0.00078 -0.00197
Cu1 0.00073 -0.00091 -0.00058
Cu2 0.00063 0.00002 -0.00038
Cu3 -0.00006 0.00012 -0.00051
Cu4 -0.00011 0.00165 -0.00101
Cu5 0.00025 0.00013 -0.00120
Cu6 0.00062 -0.00043 -0.00118
Br1 -0.00022 -0.00113 -0.00163
Br2 -0.00056 0.00542 0.00303
Br3 0.00123 -0.00329 0.00300
Br4 -0.00025 -0.00158 0.00335
Br5 0.00054 -0.00104 -0.00207
Br6 -0.00010 -0.00644 -0.00278
Br7 0.00159 0.00443 0.00773
Br8 0.00391 0.00449 -0.00253
Br9 -0.00014 -0.00215 -0.00410
Br10 0.00006 0.00059 -0.00398
Br11 -0.00060 0.00047 0.00169
Br12 0.00070 -0.00070 -0.00196
Br13 0.00015 -0.00165 0.00138
Br14 -0.00005 -0.00091 -0.02340
Br15 0.00079 -0.00096 -0.00245
Br16 0.00070 0.00536 0.00112
Br17 0.00352 -0.00276 0.00477
Br18 0.00061 0.00116 -0.00051
Br19 -0.00046 0.00131 -0.00046
Br20 -0.00005 -0.00151 -0.00008
Br21 -0.00089 -0.00198 0.00346
Br22 0.00010 -0.00048 0.00081
Br23 0.00040 -0.01920 -0.04515
Br24 -0.00014 0.01153 -0.00926
Br25 -0.00066 0.00008 0.00244
Br26 0.00060 0.00073 -0.00161
Br27 -0.00087 0.00020 0.00290
Br28 0.00016 -0.00267 -0.00136
Br29 -0.00147 -0.00259 -0.00223
Br30 -0.00148 0.00290 0.00233
Br31 -0.00272 -0.00385 0.00351
Br32 0.00027 0.00170 -0.00072
Br33 0.00011 0.00014 -0.00078
Br34 -0.00007 -0.00145 0.00035
Br35 -0.00109 0.00104 0.00469
Br36 0.00234 0.00174 -0.00255
Br37 0.00058 0.00208 -0.00453
Br38 -0.00013 -0.00062 0.00083
Br39 0.00021 0.00032 0.00142
Br40 -0.00044 -0.00077 -0.00061
Br41 -0.00014 -0.00090 0.00117
Br42 -0.00001 0.00202 -0.00043
Pb1 -0.00009 0.00146 0.00626
Pb2 -0.00011 0.01101 -0.00570
Pb3 0.00002 0.00214 0.08286
Pb4 0.00000 0.00069 0.00037
Pb5 -0.00056 0.00256 0.00476
Pb6 0.00007 -0.00662 0.00106

Pb4 moved by 0.01500 -0.00002 0.00008
B1 0.00046 -0.00045 -0.00066
B2 -0.00071 0.00006 -0.00056
B3 -0.00146 0.00103 0.00034
B4 0.00037 -0.00074 -0.00020
B5 -0.00270 0.00070 -0.00088
B6 0.00154 0.00104 -0.00059
Cu1 0.00054 -0.00059 -0.00011
Cu2 0.00047 0.00004 0.00003
Cu3 -0.00011 -0.00050 0.00014
Cu4 -0.00029 0.00106 -0.00010
Cu5 -0.00001 0.00015 -0.00019
Cu6 0.00034 -0.00012 -0.00047
Br1 -0.00094 -0.00165 -0.00343
Br2 -0.00035 0.00421 0.00218
Br3 0.00097 -0.00298 0.00282
Br4 -0.00030 -0.00080 0.00142
Br5 0.00068 -0.00083 -0.00230
Br6 -0.00005 -0.00560 -0.00178
Br7 0.00057 0.00013 0.00297
Br8 0.00396 0.00485 -0.00223
Br9 0.00000 -0.00084 -0.00115
Br10 0.00011 -0.00141 -0.00044
Br11 -0.00053 0.00036 0.00155
Br12 0.00075 -0.00078 -0.00220
Br13 0.00010 -0.00152 0.00127
Br14 0.00031 0.00064 0.00009
Br15 0.00098 -0.00127 -0.00447
Br16 0.00075 0.00562 0.00086
Br17 0.00294 -0.00221 0.00382
Br18 0.02736 0.00163 -0.00078
Br19 -0.00036 0.00141 -0.00071
Br20 -0.00003 -0.00170 -0.00102
Br21 -0.00061 -0.00160 0.00195
Br22 -0.00204 0.00140 -0.00266
Br23 0.00042 0.00021 -0.00071
Br24 -0.00047 -0.00065 0.00014
Br25 -0.00059 0.00034 0.00203
Br26 0.00070 0.00104 -0.00213
Br27 -0.00072 0.00033 0.00238
Br28 0.00125 0.00076 -0.00040
Br29 -0.00220 -0.00269 -0.00326
Br30 -0.00151 0.00236 0.00223
Br31 -0.00199 -0.00286 0.00253
Br32 0.00028 0.00131 -0.00096
Br33 0.00018 -0.00001 -0.00097
Br34 -0.00060 -0.00340 -0.00049
Br35 -0.00158 0.00138 0.00604
Br36 0.00176 0.00119 -0.00172
Br37 0.00018 0.00236 -0.00205
Br38 0.00298 0.00057 0.00107
Br39 0.00038 0.00027 0.00086
Br40 -0.00038 -0.00086 -0.00102
Br41 -0.00008 -0.00105 0.00096
Br42 0.00037 0.00038 0.00202
Pb1 -0.00019 0.00146 0.00070
Pb2 0.00025 -0.00023 0.00008
Pb3 -0.00006 0.00082 -0.00012
Pb4 -0.03105 -0.00127 0.00084
Pb5 -0.00017 -0.00057 -0.00089
Pb6 0.00014 0.00006 0.00035

Pb4 moved by -0.01500 0.00002 -0.00008
B1 0.00046 -0.00041 -0.00061
B2 -0.00074 0.00008 -0.00060
B3 -0.00144 0.00102 0.00026
B4 0.00038 -0.00076 0.00001
B5 -0.00295 0.00066 -0.00086
B6 0.00092 0.00081 -0.00116
Cu1 0.00055 -0.00060 -0.00012
Cu2 0.00048 0.00004 0.00002
Cu3 -0.00011 -0.00049 0.00014
Cu4 -0.00030 0.00107 -0.00010
Cu5 -0.00002 0.00016 -0.00019
Cu6 0.00034 -0.00012 -0.00047
Br1 -0.00093 -0.00165 -0.00337
Br2 -0.00035 0.00420 0.00218
Br3 0.00095 -0.00297 0.00264
Br4 -0.00019 -0.00083 0.00141
Br5 0.00067 -0.00083 -0.00229
Br6 -0.00002 -0.00561 -0.00179
Br7 0.00055 0.00012 0.00295
Br8 0.00399 0.00487 -0.00223
Br9 -0.00029 -0.00084 -0.00124
Br10 0.00006 -0.00159 -0.00050
Br11 -0.00053 0.00036 0.00156
Br12 0.00075 -0.00078 -0.00220
Br13 0.00010 -0.00152 0.00127
Br14 0.00034 0.00049 0.00005
Br15 0.00152 -0.00089 -0.00460
Br16 0.00071 0.00557 0.00080
Br17 0.00297 -0.00223 0.00385
Br18 -0.02617 0.00031 -0.00193
Br19 -0.00035 0.00140 -0.00071
Br20 -0.00003 -0.00173 -0.00104
Br21 -0.00060 -0.00159 0.00200
Br22 -0.00204 0.00139 -0.00266
Br23 0.00041 0.00018 -0.00073
Br24 -0.00042 -0.00098 0.00021
Br25 -0.00059 0.00034 0.00202
Br26 0.00070 0.00104 -0.00213
Br27 -0.00072 0.00032 0.00238
Br28 -0.00122 0.00001 0.00005
Br29 -0.00117 -0.00270 -0.00297
Br30 -0.00131 0.00286 0.00222
Br31 -0.00195 -0.00284 0.00248
Br32 0.00024 0.00138 -0.00090
Br33 0.00018 -0.00001 -0.00098
Br34 -0.00058 -0.00339 -0.00048
Br35 -0.00130 0.00140 0.00580
Br36 0.00175 0.00118 -0.00169
Br37 0.00073 0.00239 -0.00192
Br38 -0.00334 0.00068 0.00210
Br39 0.00038 0.00027 0.00086
Br40 -0.00037 -0.00086 -0.00103
Br41 -0.00008 -0.00105 0.00096
Br42 -0.00039 0.00052 0.00210
Pb1 0.00006 0.00129 0.00087
Pb2 -0.00009 0.00003 0.00017
Pb3 -0.00009 0.00110 -0.00008
Pb4 0.03117 0.00012 0.00147
Pb5 -0.00044 -0.00081 -0.00133
Pb6 -0.00021 0.00043 0.00010

Pb4 moved by -0.00058 0.01499 -0.00008
B1 0.00049 0.00044 0.00024
B2 -0.00145 0.00142 -0.00082
B3 -0.00086 0.00090 -0.00125
B4 -0.00135 0.00034 0.00388
B5 -0.00344 -0.00005 -0.00036
B6 -0.00069 -0.00630 -0.00810
Cu1 0.00064 -0.00081 -0.00042
Cu2 0.00051 0.00013 -0.00014
Cu3 -0.00016 -0.00027 0.00016
Cu4 -0.00039 0.00131 0.00006
Cu5 -0.00003 0.00014 -0.00007
Cu6 0.00046 -0.00041 -0.00060
Br1 -0.00094 -0.00182 -0.00277
Br2 -0.00007 0.00335 0.00183
Br3 0.00195 -0.00293 0.00474
Br4 -0.00021 -0.00174 0.00019
Br5 0.00066 -0.00091 -0.00225
Br6 0.00007 -0.00508 -0.00169
Br7 0.00038 -0.00005 0.00270
Br8 0.00440 0.00529 -0.00274
Br9 -0.00019 -0.00190 -0.00344
Br10 0.00015 -0.00431 -0.00179
Br11 -0.00056 0.00040 0.00161
Br12 0.00072 -0.00078 -0.00200
Br13 0.00012 -0.00161 0.00128
Br14 0.00039 -0.00410 0.00056
Br15 0.00246 -0.00049 -0.00584
Br16 0.00089 0.00459 -0.00014
Br17 0.00343 -0.00281 0.00443
Br18 -0.00018 0.01899 0.02598
Br19 -0.00027 0.00138 -0.00080
Br20 0.00007 -0.00233 -0.00138
Br21 -0.00080 -0.00137 0.00299
Br22 -0.00197 0.00128 -0.00268
Br23 0.00043 -0.00029 -0.00060
Br24 -0.00056 -0.00441 0.00122
Br25 -0.00055 0.00025 0.00195
Br26 0.00073 0.00093 -0.00215
Br27 -0.00071 0.00029 0.00234
Br28 0.00026 0.02600 0.00011
Br29 -0.00030 0.00273 0.00030
Br30 -0.00176 0.00590 0.00386
Br31 -0.00135 -0.00231 0.00130
Br32 0.00027 0.00049 -0.00065
Br33 0.00009 0.00008 -0.00084
Br34 -0.00058 -0.00334 -0.00020
Br35 -0.00133 0.00151 0.00533
Br36 0.00139 0.00085 -0.00115
Br37 0.00045 0.00536 0.00164
Br38 -0.00015 0.00955 -0.00389
Br39 0.00035 0.00033 0.00091
Br40 -0.00038 -0.00078 -0.00110
Br41 -0.00013 -0.00093 0.00105
Br42 -0.00026 -0.00102 0.00014
Pb1 0.00006 0.00233 0.00842
Pb2 -0.00019 0.00795 0.00174
Pb3 -0.00018 0.00546 -0.00066
Pb4 0.00050 -0.05550 -0.01479
Pb5 -0.00017 -0.00958 -0.01449
Pb6 -0.00012 0.00826 -0.00113

Pb4 moved by 0.00058 -0.01499 0.00008
B1 0.00043 -0.00129 -0.00151
B2 0.00000 -0.00128 -0.00034
B3 -0.00203 0.00113 0.00181
B4 0.00210 -0.00179 -0.00404
B5 -0.00219 0.00138 -0.00142
B6 0.00312 0.00799 0.00628
Cu1 0.00045 -0.00039 0.00020
Cu2 0.00044 -0.00005 0.00019
Cu3 -0.00006 -0.00072 0.00012
Cu4 -0.00020 0.00082 -0.00025
Cu5 0.00000 0.00018 -0.00030
Cu6 0.00022 0.00017 -0.00033
Br1 -0.00092 -0.00148 -0.00401
Br2 -0.00063 0.00505 0.00253
Br3 -0.00003 -0.00300 0.00074
Br4 -0.00028 0.00010 0.00265
Br5 0.00069 -0.00075 -0.00234
Br6 -0.00015 -0.00610 -0.00186
Br7 0.00073 0.00030 0.00321
Br8 0.00354 0.00443 -0.00170
Br9 -0.00009 0.00021 0.00102
Br10 0.00001 0.00131 0.00081
Br11 -0.00051 0.00032 0.00150
Br12 0.00078 -0.00078 -0.00241
Br13 0.00008 -0.00144 0.00125
Br14 0.00026 0.00519 -0.00043
Br15 0.00004 -0.00168 -0.00327
Br16 0.00057 0.00657 0.00178
Br17 0.00249 -0.00164 0.00324
Br18 0.00150 -0.01591 -0.02714
Br19 -0.00044 0.00143 -0.00061
Br20 -0.00012 -0.00110 -0.00068
Br21 -0.00041 -0.00182 0.00099
Br22 -0.00210 0.00152 -0.00263
Br23 0.00040 0.00068 -0.00084
Br24 -0.00033 0.00276 -0.00087
Br25 -0.00064 0.00043 0.00210
Br26 0.00069 0.00114 -0.00211
Br27 -0.00072 0.00037 0.00242
Br28 -0.00024 -0.02752 0.00024
Br29 -0.00305 -0.00801 -0.00654
Br30 -0.00106 -0.00063 0.00061
Br31 -0.00259 -0.00340 0.00370
Br32 0.00025 0.00220 -0.00120
Br33 0.00028 -0.00010 -0.00111
Br34 -0.00060 -0.00344 -0.00077
Br35 -0.00156 0.00127 0.00652
Br36 0.00212 0.00151 -0.00224
Br37 0.00047 -0.00064 -0.00562
Br38 -0.00016 -0.00830 0.00657
Br39 0.00040 0.00021 0.00081
Br40 -0.00037 -0.00095 -0.00095
Br41 -0.00003 -0.00115 0.00087
Br42 0.00023 0.00212 0.00401
Pb1 -0.00019 0.00033 -0.00673
Pb2 0.00036 -0.00812 -0.00150
Pb3 0.00003 -0.00349 0.00048
Pb4 -0.00052 0.05511 0.01527
Pb5 -0.00045 0.00840 0.01233
Pb6 0.00005 -0.00765 0.00155

Pb4 moved by -0.00024 -0.00369 0.01454
B1 0.00089 -0.00036 0.00048
B2 -0.00058 -0.00190 -0.00278
B3 -0.00273 0.00062 0.00295
B4 0.00095 0.00146 0.00152
B5 -0.00430 0.00194 0.00284
B6 0.00468 0.00229 0.00855
Cu1 0.00042 -0.00104 0.00085
Cu2 0.00044 -0.00061 0.00065
Cu3 -0.00026 -0.00061 0.00059
Cu4 -0.00050 0.00132 0.00033
Cu5 -0.00026 0.00047 0.00046
Cu6 0.00006 -0.00001 0.00047
Br1 -0.00075 -0.00123 -0.00213
Br2 -0.00069 0.00511 0.00310
Br3 -0.00124 -0.00106 -0.00066
Br4 -0.00037 -0.00045 0.00395
Br5 0.00067 -0.00075 -0.00239
Br6 -0.00004 -0.00689 -0.00268
Br7 0.00037 0.00005 0.00209
Br8 0.00453 0.00540 -0.00313
Br9 -0.00013 -0.00119 -0.00134
Br10 0.00008 -0.00306 0.00199
Br11 -0.00046 0.00061 0.00123
Br12 0.00073 -0.00055 -0.00267
Br13 0.00021 -0.00132 0.00103
Br14 0.00030 0.00180 0.00066
Br15 0.00151 -0.00069 -0.00592
Br16 0.00050 0.00353 0.00004
Br17 0.00290 -0.00192 0.00416
Br18 0.00082 0.02082 0.04367
Br19 -0.00027 0.00127 -0.00088
Br20 0.00003 -0.00197 -0.00113
Br21 -0.00022 -0.00175 -0.00017
Br22 -0.00231 0.00175 -0.00294
Br23 0.00043 0.00041 -0.00073
Br24 -0.00057 0.00229 0.00137
Br25 -0.00049 0.00034 0.00173
Br26 0.00073 0.00100 -0.00229
Br27 -0.00067 0.00018 0.00219
Br28 -0.00020 -0.01267 0.00949
Br29 -0.00292 -0.00676 -0.00815
Br30 -0.00141 0.00231 0.00123
Br31 -0.00263 -0.00343 0.00342
Br32 0.00026 0.00262 0.00186
Br33 0.00037 0.00016 -0.00142
Br34 -0.00056 -0.00332 -0.00077
Br35 -0.00047 0.00105 0.00433
Br36 0.00259 0.00206 -0.00268
Br37 0.00044 0.00305 -0.00397
Br38 -0.00083 0.00209 0.02468
Br39 0.00048 0.00015 0.00046
Br40 -0.00021 -0.00101 -0.00147
Br41 -0.00003 -0.00095 0.00064
Br42 0.00001 -0.00151 0.00558
Pb1 -0.00020 0.00814 -0.00034
Pb2 0.00033 -0.00335 -0.00581
Pb3 -0.00008 -0.00071 0.00002
Pb4 0.00083 -0.00175 -0.08205
Pb5 -0.00014 -0.01153 0.00497
Pb6 -0.00001 0.00001 -0.00507

Pb4 moved by 0.00024 0.00369 -0.01454
B1 0.00002 -0.00050 -0.00175
B2 -0.00088 0.00206 0.00163
B3 -0.00017 0.00142 -0.00237
B4 -0.00021 -0.00293 -0.00166
B5 -0.00133 -0.00059 -0.00461
B6 -0.00226 -0.00057 -0.01045
Cu1 0.00068 -0.00016 -0.00108
Cu2 0.00051 0.00069 -0.00060
Cu3 0.00004 -0.00038 -0.00032
Cu4 -0.00010 0.00081 -0.00052
Cu5 0.00023 -0.00016 -0.00084
Cu6 0.00063 -0.00023 -0.00140
Br1 -0.00112 -0.00207 -0.00467
Br2 -0.00001 0.00328 0.00125
Br3 0.00317 -0.00488 0.00616
Br4 -0.00013 -0.00118 -0.00111
Br5 0.00069 -0.00091 -0.00219
Br6 -0.00003 -0.00430 -0.00089
Br7 0.00075 0.00020 0.00382
Br8 0.00341 0.00431 -0.00131
Br9 -0.00015 -0.00049 -0.00106
Br10 0.00009 0.00008 -0.00295
Br11 -0.00060 0.00011 0.00188
Br12 0.00077 -0.00100 -0.00172
Br13 -0.00002 -0.00173 0.00149
Br14 0.00036 -0.00068 -0.00053
Br15 0.00099 -0.00145 -0.00318
Br16 0.00096 0.00763 0.00160
Br17 0.00301 -0.00254 0.00352
Br18 0.00045 -0.01884 -0.04535
Br19 -0.00044 0.00154 -0.00052
Br20 -0.00009 -0.00147 -0.00092
Br21 -0.00099 -0.00144 0.00414
Br22 -0.00176 0.00105 -0.00237
Br23 0.00040 -0.00003 -0.00071
Br24 -0.00032 -0.00392 -0.00102
Br25 -0.00069 0.00034 0.00231
Br26 0.00068 0.00106 -0.00197
Br27 -0.00076 0.00047 0.00257
Br28 0.00022 0.01284 -0.00976
Br29 -0.00044 0.00151 0.00192
Br30 -0.00141 0.00296 0.00325
Br31 -0.00131 -0.00227 0.00158
Br32 0.00026 0.00006 -0.00374
Br33 0.00000 -0.00018 -0.00051
Br34 -0.00063 -0.00347 -0.00020
Br35 -0.00242 0.00173 0.00752
Br36 0.00092 0.00030 -0.00072
Br37 0.00047 0.00168 0.00000
Br38 0.00047 -0.00074 -0.02097
Br39 0.00027 0.00039 0.00126
Br40 -0.00054 -0.00072 -0.00057
Br41 -0.00013 -0.00114 0.00127
Br42 -0.00002 0.00234 -0.00147
Pb1 0.00007 -0.00545 0.00191
Pb2 -0.00016 0.00317 0.00604
Pb3 -0.00007 0.00265 -0.00020
Pb4 -0.00077 0.00105 0.08277
Pb5 -0.00048 0.01019 -0.00714
Pb6 -0.00006 0.00049 0.00553

Pb5 moved by 0.01500 -0.00002 0.00008
B1 0.00047 -0.00043 -0.00060
B2 -0.00073 0.00004 -0.00061
B3 -0.00123 0.00137 0.00030
B4 0.00049 -0.00072 -0.00009
B5 -0.00281 0.00068 -0.00098
B6 0.00124 0.00089 -0.00085
Cu1 0.00055 -0.00059 -0.00012
Cu2 0.00048 0.00004 0.00002
Cu3 -0.00010 -0.00050 0.00013
Cu4 -0.00029 0.00106 -0.00010
Cu5 -0.00002 0.00015 -0.00019
Cu6 0.00034 -0.00011 -0.00046
Br1 -0.00093 -0.00164 -0.00339
Br2 -0.00036 0.00422 0.00219
Br3 0.00095 -0.00296 0.00272
Br4 -0.00012 -0.00081 0.00148
Br5 0.00068 -0.00083 -0.00229
Br6 -0.00002 -0.00557 -0.00175
Br7 0.00056 0.00012 0.00292
Br8 0.00395 0.00484 -0.00221
Br9 -0.00019 -0.00082 -0.00118
Br10 0.00007 -0.00137 -0.00046
Br11 -0.00053 0.00036 0.00156
Br12 0.00074 -0.00078 -0.00221
Br13 0.00010 -0.00152 0.00126
Br14 0.00035 0.00068 0.00011
Br15 0.00113 -0.00108 -0.00444
Br16 0.00072 0.00558 0.00082
Br17 0.00295 -0.00222 0.00384
Br18 0.00034 0.00135 -0.00060
Br19 -0.00035 0.00140 -0.00071
Br20 -0.00003 -0.00171 -0.00103
Br21 -0.00098 -0.00221 0.00220
Br22 -0.00205 0.00141 -0.00268
Br23 0.00045 0.00017 -0.00076
Br24 -0.00005 -0.00089 0.00016
Br25 -0.00059 0.00035 0.00203
Br26 0.00070 0.00104 -0.00213
Br27 -0.00071 0.00032 0.00238
Br28 0.00311 0.00034 -0.00077
Br29 -0.00170 -0.00269 -0.00312
Br30 -0.00141 0.00262 0.00222
Br31 -0.00198 -0.00286 0.00250
Br32 0.00027 0.00137 -0.00093
Br33 0.00018 -0.00001 -0.00098
Br34 -0.00079 -0.00343 -0.00038
Br35 -0.00169 0.00121 0.00600
Br36 0.00181 0.00113 -0.00187
Br37 0.02719 0.00349 -0.00051
Br38 0.00113 0.00108 0.00113
Br39 0.00038 0.00028 0.00085
Br40 -0.00037 -0.00086 -0.00103
Br41 -0.00008 -0.00105 0.00095
Br42 -0.00001 0.00059 0.00201
Pb1 0.00010 0.00115 0.00075
Pb2 -0.00001 0.00001 0.00001
Pb3 0.00010 0.00071 0.00007
Pb4 0.00015 -0.00082 0.00076
Pb5 -0.03148 -0.00168 -0.00215
Pb6 -0.00002 0.00011 0.00020

Pb5 moved by -0.01500 0.00002 -0.00008
B1 0.00043 -0.00042 -0.00068
B2 -0.00072 0.00010 -0.00054
B3 -0.00165 0.00059 0.00023
B4 0.00028 -0.00077 -0.00009
B5 -0.00282 0.00068 -0.00079
B6 0.00121 0.00088 -0.00094
Cu1 0.00055 -0.00061 -0.00012
Cu2 0.00047 0.00004 0.00003
Cu3 -0.00011 -0.00048 0.00014
Cu4 -0.00030 0.00107 -0.00010
Cu5 -0.00001 0.00016 -0.00019
Cu6 0.00035 -0.00013 -0.00048
Br1 -0.00094 -0.00166 -0.00341
Br2 -0.00035 0.00419 0.00217
Br3 0.00098 -0.00298 0.00275
Br4 -0.00038 -0.00082 0.00136
Br5 0.00068 -0.00083 -0.00230
Br6 -0.00005 -0.00564 -0.00182
Br7 0.00056 0.00013 0.00300
Br8 0.00398 0.00488 -0.00223
Br9 -0.00009 -0.00087 -0.00121
Br10 0.00010 -0.00161 -0.00051
Br11 -0.00053 0.00036 0.00155
Br12 0.00074 -0.00078 -0.00220
Br13 0.00010 -0.00153 0.00126
Br14 0.00030 0.00045 0.00001
Br15 0.00136 -0.00107 -0.00465
Br16 0.00074 0.00560 0.00083
Br17 0.00296 -0.00223 0.00383
Br18 0.00090 0.00140 -0.00044
Br19 -0.00036 0.00141 -0.00071
Br20 -0.00003 -0.00173 -0.00103
Br21 -0.00024 -0.00096 0.00182
Br22 -0.00202 0.00138 -0.00263
Br23 0.00038 0.00022 -0.00069
Br24 -0.00083 -0.00083 0.00015
Br25 -0.00059 0.00034 0.00202
Br26 0.00071 0.00103 -0.00213
Br27 -0.00072 0.00033 0.00238
Br28 -0.00307 0.00040 0.00008
Br29 -0.00167 -0.00268 -0.00306
Br30 -0.00140 0.00262 0.00223
Br31 -0.00196 -0.00285 0.00251
Br32 0.00026 0.00133 -0.00094
Br33 0.00018 -0.00001 -0.00097
Br34 -0.00039 -0.00332 -0.00058
Br35 -0.00121 0.00157 0.00586
Br36 0.00169 0.00124 -0.00151
Br37 -0.02623 0.00206 -0.00178
Br38 -0.00146 0.00013 0.00167
Br39 0.00037 0.00027 0.00087
Br40 -0.00038 -0.00086 -0.00102
Br41 -0.00008 -0.00104 0.00096
Br42 0.00001 0.00022 0.00208
Pb1 -0.00022 0.00149 0.00082
Pb2 0.00019 -0.00028 0.00027
Pb3 -0.00024 0.00127 -0.00026
Pb4 -0.00012 -0.00098 0.00026
Pb5 0.03077 -0.00032 -0.00140
Pb6 -0.00005 0.00042 0.00025

Pb5 moved by -0.00058 0.01499 -0.00008
B1 -0.00016 0.00092 -0.00082
B2 -0.00077 0.00090 0.00028
B3 0.00032 -0.00620 -0.00703
B4 -0.00010 -0.00151 0.00021
B5 -0.00459 0.00138 0.00322
B6 0.00058 0.00078 -0.00243
Cu1 0.00065 -0.00090 -0.00032
Cu2 0.00050 -0.00007 0.00009
Cu3 -0.00021 -0.00030 0.00030
Cu4 -0.00037 0.00130 -0.00004
Cu5 0.00000 0.00028 -0.00034
Cu6 0.00044 -0.00025 -0.00076
Br1 -0.00109 -0.00183 -0.00358
Br2 -0.00020 0.00360 0.00182
Br3 0.00134 -0.00331 0.00330
Br4 -0.00031 -0.00192 -0.00080
Br5 0.00069 -0.00085 -0.00232
Br6 0.00009 -0.00656 -0.00283
Br7 0.00055 -0.00001 0.00344
Br8 0.00461 0.00551 -0.00340
Br9 -0.00012 -0.00177 -0.00238
Br10 0.00018 -0.00614 -0.00008
Br11 -0.00054 0.00048 0.00151
Br12 0.00072 -0.00070 -0.00212
Br13 0.00018 -0.00152 0.00118
Br14 0.00040 -0.00220 -0.00123
Br15 0.00130 -0.00100 -0.00487
Br16 0.00081 0.00621 0.00092
Br17 0.00303 -0.00234 0.00383
Br18 0.00059 0.00448 0.00313
Br19 -0.00032 0.00133 -0.00070
Br20 0.00017 -0.00257 -0.00136
Br21 -0.00175 0.00359 0.00561
Br22 -0.00159 0.00083 -0.00210
Br23 0.00044 -0.00061 -0.00043
Br24 -0.00085 -0.00251 -0.00185
Br25 -0.00054 0.00026 0.00193
Br26 0.00073 0.00095 -0.00219
Br27 -0.00072 0.00027 0.00241
Br28 0.00002 0.00934 -0.00514
Br29 -0.00141 -0.00244 -0.00207
Br30 -0.00139 0.00265 0.00250
Br31 -0.00162 -0.00248 0.00202
Br32 0.00026 0.00084 -0.00082
Br33 0.00014 0.00007 -0.00088
Br34 0.00000 -0.00006 0.00111
Br35 -0.00021 0.00219 0.00462
Br36 0.00074 0.00128 0.00024
Br37 -0.00042 0.01915 0.02417
Br38 0.00000 0.02917 0.00088
Br39 0.00033 0.00023 0.00107
Br40 -0.00039 -0.00084 -0.00096
Br41 -0.00015 -0.00094 0.00112
Br42 -0.00008 -0.00326 0.00301
Pb1 -0.00028 0.00908 0.00239
Pb2 0.00023 0.00094 0.00774
Pb3 -0.00013 0.00891 -0.00132
Pb4 0.00019 -0.00998 -0.01305
Pb5 0.00024 -0.05657 -0.01546
Pb6 -0.00013 0.00475 -0.00035

Pb5 moved by 0.00058 -0.01499 0.00008
B1 0.00109 -0.00178 -0.00043
B2 -0.00068 -0.00077 -0.00146
B3 -0.00323 0.00834 0.00767
B4 0.00085 0.00004 -0.00039
B5 -0.00105 -0.00005 -0.00498
B6 0.00186 0.00100 0.00064
Cu1 0.00045 -0.00029 0.00009
Cu2 0.00046 0.00015 -0.00004
Cu3 0.00000 -0.00069 -0.00003
Cu4 -0.00022 0.00084 -0.00015
Cu5 -0.00003 0.00003 -0.00004
Cu6 0.00024 0.00002 -0.00017
Br1 -0.00077 -0.00147 -0.00318
Br2 -0.00051 0.00481 0.00254
Br3 0.00059 -0.00263 0.00218
Br4 -0.00019 0.00030 0.00368
Br5 0.00067 -0.00081 -0.00227
Br6 -0.00017 -0.00462 -0.00074
Br7 0.00056 0.00025 0.00245
Br8 0.00334 0.00421 -0.00105
Br9 -0.00017 0.00009 -0.00001
Br10 -0.00001 0.00319 -0.00088
Br11 -0.00053 0.00024 0.00160
Br12 0.00078 -0.00085 -0.00228
Br13 0.00002 -0.00153 0.00135
Br14 0.00025 0.00333 0.00137
Br15 0.00120 -0.00116 -0.00420
Br16 0.00066 0.00496 0.00072
Br17 0.00288 -0.00211 0.00386
Br18 0.00065 -0.00169 -0.00415
Br19 -0.00039 0.00148 -0.00070
Br20 -0.00023 -0.00087 -0.00071
Br21 0.00056 -0.00688 -0.00161
Br22 -0.00250 0.00197 -0.00322
Br23 0.00040 0.00100 -0.00102
Br24 -0.00001 0.00059 0.00216
Br25 -0.00065 0.00043 0.00212
Br26 0.00068 0.00113 -0.00207
Br27 -0.00071 0.00038 0.00235
Br28 -0.00001 -0.00861 0.00491
Br29 -0.00196 -0.00292 -0.00411
Br30 -0.00142 0.00259 0.00195
Br31 -0.00232 -0.00323 0.00298
Br32 0.00027 0.00187 -0.00103
Br33 0.00023 -0.00009 -0.00106
Br34 -0.00119 -0.00677 -0.00211
Br35 -0.00267 0.00061 0.00723
Br36 0.00277 0.00108 -0.00365
Br37 0.00125 -0.01474 -0.02803
Br38 -0.00032 -0.02565 0.00122
Br39 0.00042 0.00031 0.00065
Br40 -0.00036 -0.00089 -0.00109
Br41 -0.00001 -0.00115 0.00079
Br42 0.00007 0.00411 0.00109
Pb1 0.00016 -0.00643 -0.00080
Pb2 -0.00007 -0.00114 -0.00761
Pb3 -0.00001 -0.00707 0.00116
Pb4 -0.00016 0.00801 0.01398
Pb5 -0.00082 0.05378 0.01380
Pb6 0.00007 -0.00425 0.00079

Pb5 moved by -0.00024 -0.00369 0.01454
B1 0.00047 -0.00241 -0.00266
B2 -0.00034 0.00009 0.00052
B3 -0.00479 0.00224 0.00978
B4 -0.00115 0.00075 0.00366
B5 -0.00180 0.00283 0.00015
B6 0.00252 0.00052 0.00178
Cu1 0.00030 -0.00059 0.00087
Cu2 0.00018 0.00031 0.00067
Cu3 -0.00032 -0.00019 0.00061
Cu4 -0.00044 0.00108 0.00031
Cu5 -0.00007 -0.00038 0.00043
Cu6 0.00023 -0.00073 0.00043
Br1 -0.00111 -0.00170 -0.00430
Br2 -0.00031 0.00398 0.00210
Br3 0.00015 -0.00207 0.00171
Br4 -0.00024 -0.00114 0.00125
Br5 0.00082 -0.00094 -0.00249
Br6 -0.00041 -0.00740 -0.00250
Br7 0.00082 0.00058 0.00413
Br8 0.00314 0.00407 -0.00119
Br9 -0.00024 -0.00053 0.00131
Br10 0.00005 -0.00038 0.00017
Br11 -0.00033 0.00033 0.00118
Br12 0.00077 -0.00084 -0.00257
Br13 0.00017 -0.00161 0.00114
Br14 0.00033 -0.00113 0.00256
Br15 0.00222 -0.00165 -0.00626
Br16 0.00078 0.00430 -0.00004
Br17 0.00269 -0.00193 0.00358
Br18 0.00063 0.00208 -0.00253
Br19 -0.00023 0.00151 -0.00090
Br20 -0.00020 -0.00084 -0.00016
Br21 0.00041 -0.00562 -0.00323
Br22 -0.00211 0.00177 -0.00240
Br23 0.00042 0.00144 0.00205
Br24 -0.00036 -0.00263 0.00383
Br25 -0.00053 0.00022 0.00185
Br26 0.00081 0.00096 -0.00244
Br27 -0.00075 0.00040 0.00231
Br28 -0.00044 0.00143 0.02191
Br29 -0.00217 -0.00287 -0.00525
Br30 -0.00142 0.00268 0.00196
Br31 -0.00141 -0.00225 0.00158
Br32 0.00027 0.00159 -0.00092
Br33 0.00023 0.00013 -0.00126
Br34 -0.00079 -0.00364 -0.00144
Br35 -0.00139 0.00154 0.00507
Br36 0.00394 0.00305 -0.00496
Br37 0.00077 0.02239 0.04341
Br38 -0.00033 -0.01212 0.01102
Br39 0.00040 0.00058 0.00042
Br40 -0.00032 -0.00064 -0.00146
Br41 0.00010 -0.00086 0.00048
Br42 -0.00010 0.00358 0.00334
Pb1 0.00013 -0.00163 -0.00531
Pb2 -0.00006 0.00708 -0.00108
Pb3 -0.00008 0.00059 -0.00527
Pb4 0.00015 -0.01167 0.00656
Pb5 0.00042 -0.00229 -0.08382
Pb6 -0.00003 -0.00144 0.00031

Pb5 moved by 0.00024 0.00369 -0.01454
B1 0.00045 0.00154 0.00138
B2 -0.00111 0.00004 -0.00167
B3 0.00187 -0.00016 -0.00909
B4 0.00190 -0.00224 -0.00383
B5 -0.00382 -0.00149 -0.00196
B6 -0.00007 0.00124 -0.00356
Cu1 0.00079 -0.00060 -0.00109
Cu2 0.00077 -0.00022 -0.00062
Cu3 0.00011 -0.00080 -0.00033
Cu4 -0.00015 0.00105 -0.00051
Cu5 0.00004 0.00069 -0.00080
Cu6 0.00046 0.00050 -0.00136
Br1 -0.00076 -0.00160 -0.00250
Br2 -0.00040 0.00443 0.00225
Br3 0.00177 -0.00386 0.00376
Br4 -0.00026 -0.00050 0.00157
Br5 0.00054 -0.00072 -0.00210
Br6 0.00033 -0.00378 -0.00105
Br7 0.00030 -0.00033 0.00179
Br8 0.00480 0.00564 -0.00324
Br9 -0.00005 -0.00115 -0.00369
Br10 0.00012 -0.00260 -0.00114
Br11 -0.00074 0.00039 0.00193
Br12 0.00072 -0.00072 -0.00183
Br13 0.00003 -0.00144 0.00138
Br14 0.00032 0.00226 -0.00243
Br15 0.00028 -0.00050 -0.00283
Br16 0.00069 0.00687 0.00169
Br17 0.00322 -0.00252 0.00409
Br18 0.00061 0.00069 0.00149
Br19 -0.00047 0.00130 -0.00051
Br20 0.00014 -0.00259 -0.00190
Br21 -0.00161 0.00231 0.00724
Br22 -0.00196 0.00103 -0.00291
Br23 0.00041 -0.00104 -0.00346
Br24 -0.00053 0.00099 -0.00350
Br25 -0.00066 0.00046 0.00221
Br26 0.00059 0.00111 -0.00182
Br27 -0.00068 0.00025 0.00245
Br28 0.00049 -0.00079 -0.02314
Br29 -0.00120 -0.00249 -0.00094
Br30 -0.00140 0.00256 0.00249
Br31 -0.00253 -0.00345 0.00342
Br32 0.00026 0.00111 -0.00095
Br33 0.00014 -0.00015 -0.00069
Br34 -0.00040 -0.00316 0.00045
Br35 -0.00151 0.00123 0.00679
Br36 -0.00043 -0.00068 0.00154
Br37 0.00012 -0.01687 -0.04670
Br38 0.00000 0.01393 -0.00829
Br39 0.00035 -0.00003 0.00130
Br40 -0.00043 -0.00109 -0.00060
Br41 -0.00026 -0.00123 0.00143
Br42 0.00010 -0.00277 0.00075
Pb1 -0.00026 0.00427 0.00690
Pb2 0.00023 -0.00730 0.00136
Pb3 -0.00007 0.00136 0.00504
Pb4 -0.00012 0.00986 -0.00561
Pb5 -0.00105 -0.00020 0.08182
Pb6 -0.00004 0.00197 0.00014

Pb6 moved by 0.01500 -0.00002 0.00008
B1 0.00052 -0.00041 -0.00061
B2 -0.00039 -0.00003 -0.00044
B3 -0.00144 0.00100 0.00026
B4 0.00035 -0.00073 -0.00005
B5 -0.00283 0.00066 -0.00086
B6 0.00119 0.00081 -0.00088
Cu1 0.00055 -0.00060 -0.00012
Cu2 0.00048 0.00004 0.00003
Cu3 -0.00011 -0.00049 0.00014
Cu4 -0.00030 0.00107 -0.00009
Cu5 -0.00002 0.00015 -0.00019
Cu6 0.00034 -0.00012 -0.00047
Br1 -0.00144 -0.00139 -0.00358
Br2 -0.00055 0.00413 0.00205
Br3 0.00095 -0.00296 0.00275
Br4 -0.00022 -0.00085 0.00139
Br5 0.00067 -0.00083 -0.00230
Br6 -0.00004 -0.00558 -0.00179
Br7 0.00047 0.00014 0.00289
Br8 0.00398 0.00487 -0.00224
Br9 -0.00047 -0.00084 -0.00123
Br10 0.00329 -0.00135 -0.00016
Br11 -0.00053 0.00037 0.00155
Br12 0.00074 -0.00078 -0.00220
Br13 0.00010 -0.00152 0.00126
Br14 0.00070 0.00058 0.00006
Br15 0.00126 -0.00108 -0.00458
Br16 0.00073 0.00559 0.00082
Br17 0.00295 -0.00219 0.00401
Br18 0.00056 0.00139 -0.00051
Br19 -0.00035 0.00140 -0.00071
Br20 -0.00003 -0.00175 -0.00104
Br21 -0.00061 -0.00159 0.00199
Br22 -0.00203 0.00139 -0.00264
Br23 0.00057 0.00020 -0.00067
Br24 -0.00042 -0.00074 0.00021
Br25 -0.00059 0.00034 0.00202
Br26 0.00070 0.00103 -0.00213
Br27 -0.00071 0.00032 0.00238
Br28 -0.00001 0.00045 -0.00015
Br29 -0.00193 -0.00259 -0.00316
Br30 -0.00138 0.00263 0.00223
Br31 -0.00196 -0.00284 0.00249
Br32 0.02719 0.00089 -0.00106
Br33 0.00018 -0.00001 -0.00098
Br34 -0.00059 -0.00338 -0.00048
Br35 -0.00145 0.00139 0.00590
Br36 0.00175 0.00118 -0.00170
Br37 0.00046 0.00238 -0.00198
Br38 -0.00017 0.00075 0.00139
Br39 0.00038 0.00027 0.00086
Br40 -0.00038 -0.00086 -0.00103
Br41 -0.00007 -0.00104 0.00096
Br42 0.00122 0.00062 0.00195
Pb1 0.00014 0.00120 0.00092
Pb2 0.00025 -0.00030 0.00026
Pb3 -0.00022 0.00112 -0.00021
Pb4 0.00019 -0.00105 0.00047
Pb5 -0.00029 -0.00073 -0.00112
Pb6 -0.03130 0.00030 0.00014

Pb6 moved by -0.01500 0.00002 -0.00008
B1 0.00040 -0.00043 -0.00064
B2 -0.00105 0.00025 -0.00066
B3 -0.00145 0.00104 0.00031
B4 0.00039 -0.00074 -0.00011
B5 -0.00280 0.00068 -0.00091
B6 0.00127 0.00094 -0.00092
Cu1 0.00055 -0.00059 -0.00012
Cu2 0.00047 0.00004 0.00002
Cu3 -0.00011 -0.00049 0.00014
Cu4 -0.00030 0.00106 -0.00010
Cu5 -0.00002 0.00015 -0.00019
Cu6 0.00034 -0.00012 -0.00047
Br1 -0.00043 -0.00194 -0.00326
Br2 -0.00015 0.00425 0.00230
Br3 0.00098 -0.00297 0.00273
Br4 -0.00028 -0.00078 0.00146
Br5 0.00068 -0.00084 -0.00229
Br6 -0.00003 -0.00560 -0.00178
Br7 0.00064 0.00011 0.00301
Br8 0.00396 0.00485 -0.00221
Br9 0.00019 -0.00082 -0.00116
Br10 -0.00312 -0.00159 -0.00047
Br11 -0.00053 0.00036 0.00156
Br12 0.00074 -0.00078 -0.00220
Br13 0.00010 -0.00152 0.00127
Br14 -0.00005 0.00063 0.00010
Br15 0.00125 -0.00108 -0.00452
Br16 0.00073 0.00558 0.00083
Br17 0.00294 -0.00226 0.00366
Br18 0.00068 0.00138 -0.00052
Br19 -0.00035 0.00141 -0.00071
Br20 -0.00003 -0.00170 -0.00103
Br21 -0.00060 -0.00160 0.00197
Br22 -0.00205 0.00140 -0.00268
Br23 0.00027 0.00019 -0.00077
Br24 -0.00047 -0.00090 0.00015
Br25 -0.00059 0.00034 0.00203
Br26 0.00070 0.00104 -0.00213
Br27 -0.00072 0.00033 0.00238
Br28 0.00002 0.00032 -0.00020
Br29 -0.00144 -0.00278 -0.00302
Br30 -0.00143 0.00262 0.00224
Br31 -0.00198 -0.00286 0.00251
Br32 -0.02668 0.00096 -0.00246
Br33 0.00018 -0.00001 -0.00098
Br34 -0.00059 -0.00340 -0.00050
Br35 -0.00144 0.00139 0.00595
Br36 0.00176 0.00118 -0.00170
Br37 0.00045 0.00235 -0.00200
Br38 -0.00015 0.00046 0.00144
Br39 0.00038 0.00027 0.00086
Br40 -0.00037 -0.00086 -0.00102
Br41 -0.00008 -0.00104 0.00096
Br42 -0.00122 0.00021 0.00217
Pb1 -0.00027 0.00133 0.00063
Pb2 -0.00008 0.00006 -0.00001
Pb3 0.00007 0.00088 -0.00002
Pb4 -0.00016 -0.00085 0.00052
Pb5 -0.00032 -0.00051 -0.00108
Pb6 0.03124 0.00100 0.00165

Pb6 moved by -0.00058 0.01499 -0.00008
B1 0.00090 -0.00103 -0.00044
B2 -0.00212 -0.00785 -0.00892
B3 -0.00144 0.00192 0.00113
B4 0.00091 0.00091 -0.00023
B5 -0.00207 0.00065 -0.00250
B6 0.00286 0.00190 0.00311
Cu1 0.00055 -0.00063 -0.00001
Cu2 0.00061 -0.00023 -0.00012
Cu3 0.00001 -0.00071 -0.00021
Cu4 -0.00024 0.00121 -0.00028
Cu5 -0.00007 0.00039 -0.00017
Cu6 0.00025 0.00012 -0.00031
Br1 0.00003 0.00473 0.00010
Br2 -0.00111 0.00775 0.00391
Br3 0.00034 -0.00238 0.00156
Br4 -0.00021 -0.00168 0.00155
Br5 0.00054 -0.00079 -0.00218
Br6 -0.00009 -0.00558 -0.00152
Br7 0.00050 0.00013 0.00267
Br8 0.00357 0.00448 -0.00164
Br9 -0.00002 0.00233 0.00238
Br10 -0.00007 0.00736 -0.00529
Br11 -0.00058 0.00042 0.00163
Br12 0.00074 -0.00069 -0.00228
Br13 0.00007 -0.00146 0.00133
Br14 0.00009 -0.00121 -0.00195
Br15 0.00131 -0.00127 -0.00412
Br16 0.00064 0.00461 0.00048
Br17 0.00400 -0.00212 0.00614
Br18 0.00068 0.00052 -0.00179
Br19 -0.00037 0.00135 -0.00069
Br20 -0.00016 -0.00116 -0.00092
Br21 -0.00043 -0.00178 0.00175
Br22 -0.00237 0.00171 -0.00309
Br23 0.00039 -0.00082 -0.00291
Br24 -0.00036 -0.00359 -0.00115
Br25 -0.00063 0.00040 0.00214
Br26 0.00062 0.00098 -0.00183
Br27 -0.00070 0.00023 0.00239
Br28 0.00013 -0.00434 0.00033
Br29 -0.00277 -0.00218 -0.00445
Br30 -0.00144 0.00163 0.00124
Br31 -0.00241 -0.00350 0.00309
Br32 -0.00012 0.01947 0.02569
Br33 0.00025 -0.00003 -0.00108
Br34 -0.00071 -0.00401 -0.00085
Br35 -0.00172 0.00155 0.00701
Br36 0.00169 0.00104 -0.00173
Br37 0.00048 0.00189 -0.00187
Br38 -0.00023 -0.00309 0.00245
Br39 0.00042 0.00015 0.00080
Br40 -0.00033 -0.00097 -0.00108
Br41 -0.00008 -0.00108 0.00092
Br42 0.00026 0.02664 0.00221
Pb1 -0.00012 -0.00776 -0.01280
Pb2 -0.00006 0.00772 -0.00087
Pb3 0.00005 0.00187 0.00727
Pb4 -0.00018 0.00703 0.00230
Pb5 -0.00046 0.00389 -0.00173
Pb6 0.00080 -0.05506 -0.01461

Pb6 moved by 0.00058 -0.01499 0.00008
B1 0.00001 0.00017 -0.00083
B2 0.00067 0.00790 0.00771
B3 -0.00146 0.00013 -0.00054
B4 -0.00015 -0.00237 0.00005
B5 -0.00356 0.00068 0.00072
B6 -0.00042 -0.00011 -0.00489
Cu1 0.00054 -0.00056 -0.00021
Cu2 0.00034 0.00031 0.00018
Cu3 -0.00023 -0.00028 0.00049
Cu4 -0.00036 0.00092 0.00009
Cu5 0.00004 -0.00008 -0.00020
Cu6 0.00044 -0.00036 -0.00062
Br1 -0.00189 -0.00791 -0.00696
Br2 0.00041 0.00070 0.00047
Br3 0.00159 -0.00356 0.00391
Br4 -0.00029 0.00004 0.00130
Br5 0.00081 -0.00087 -0.00240
Br6 0.00001 -0.00561 -0.00205
Br7 0.00061 0.00011 0.00323
Br8 0.00438 0.00524 -0.00281
Br9 -0.00026 -0.00403 -0.00479
Br10 0.00024 -0.01032 0.00420
Br11 -0.00048 0.00030 0.00148
Br12 0.00076 -0.00087 -0.00213
Br13 0.00013 -0.00159 0.00120
Br14 0.00054 0.00258 0.00211
Br15 0.00119 -0.00089 -0.00495
Br16 0.00082 0.00655 0.00117
Br17 0.00191 -0.00231 0.00155
Br18 0.00056 0.00225 0.00075
Br19 -0.00033 0.00146 -0.00072
Br20 0.00010 -0.00227 -0.00114
Br21 -0.00078 -0.00141 0.00220
Br22 -0.00171 0.00109 -0.00223
Br23 0.00044 0.00120 0.00144
Br24 -0.00053 0.00195 0.00148
Br25 -0.00055 0.00029 0.00191
Br26 0.00079 0.00108 -0.00243
Br27 -0.00074 0.00042 0.00237
Br28 -0.00012 0.00507 -0.00070
Br29 -0.00060 -0.00319 -0.00174
Br30 -0.00137 0.00360 0.00321
Br31 -0.00153 -0.00221 0.00192
Br32 0.00072 -0.01647 -0.02770
Br33 0.00012 0.00000 -0.00086
Br34 -0.00047 -0.00277 -0.00013
Br35 -0.00117 0.00123 0.00484
Br36 0.00182 0.00132 -0.00168
Br37 0.00044 0.00284 -0.00211
Br38 -0.00009 0.00428 0.00038
Br39 0.00033 0.00040 0.00092
Br40 -0.00042 -0.00076 -0.00098
Br41 -0.00008 -0.00101 0.00099
Br42 -0.00027 -0.02814 0.00261
Pb1 -0.00001 0.01049 0.01441
Pb2 0.00023 -0.00785 0.00110
Pb3 -0.00020 0.00005 -0.00737
Pb4 0.00021 -0.00892 -0.00131
Pb5 -0.00016 -0.00511 -0.00048
Pb6 -0.00093 0.05717 0.01462

Pb6 moved by -0.00024 -0.00369 0.01454
B1 0.00173 0.00110 0.00324
B2 0.00233 0.00113 0.00944
B3 -0.00192 0.00109 0.00140
B4 0.00068 -0.00293 -0.00216
B5 -0.00427 0.00019 0.00185
B6 0.00040 0.00286 0.00078
Cu1 0.00029 -0.00028 0.00053
Cu2 0.00015 0.00014 0.00095
Cu3 -0.00029 -0.00099 0.00119
Cu4 -0.00043 0.00036 0.00057
Cu5 -0.00013 0.00008 0.00029
Cu6 0.00015 0.00016 -0.00002
Br1 -0.00176 -0.00644 -0.00788
Br2 -0.00020 0.00405 0.00132
Br3 0.00165 -0.00350 0.00351
Br4 -0.00024 0.00053 0.00433
Br5 0.00098 -0.00054 -0.00274
Br6 0.00000 -0.00552 -0.00201
Br7 -0.00023 -0.00047 0.00116
Br8 0.00485 0.00581 -0.00328
Br9 -0.00015 -0.00009 -0.00322
Br10 0.00029 -0.00005 0.02206
Br11 -0.00039 0.00026 0.00120
Br12 0.00084 -0.00089 -0.00260
Br13 0.00013 -0.00134 0.00097
Br14 0.00031 -0.00141 0.00366
Br15 0.00089 -0.00059 -0.00332
Br16 0.00073 0.00652 0.00169
Br17 0.00084 -0.00034 0.00036
Br18 0.00053 0.00170 0.00211
Br19 -0.00037 0.00149 -0.00079
Br20 0.00010 -0.00297 -0.00188
Br21 -0.00039 -0.00168 0.00108
Br22 -0.00262 0.00194 -0.00362
Br23 0.00046 -0.00014 -0.00098
Br24 -0.00046 -0.00252 0.00265
Br25 -0.00051 0.00054 0.00160
Br26 0.00085 0.00139 -0.00283
Br27 -0.00066 0.00051 0.00211
Br28 -0.00003 0.00164 0.00041
Br29 -0.00172 -0.00226 -0.00437
Br30 -0.00095 0.00071 0.00137
Br31 -0.00194 -0.00241 0.00277
Br32 -0.00039 0.02068 0.04287
Br33 0.00027 -0.00014 -0.00116
Br34 -0.00065 -0.00366 -0.00060
Br35 -0.00094 0.00134 0.00355
Br36 0.00207 0.00154 -0.00195
Br37 0.00047 0.00260 -0.00199
Br38 -0.00028 0.00358 0.00262
Br39 0.00046 0.00025 0.00055
Br40 -0.00034 -0.00094 -0.00118
Br41 -0.00001 -0.00121 0.00076
Br42 -0.00032 -0.01249 0.01179
Pb1 0.00007 -0.00965 0.00707
Pb2 0.00011 -0.00031 -0.00530
Pb3 -0.00020 0.00807 -0.00087
Pb4 0.00021 -0.00422 -0.00559
Pb5 -0.00029 -0.00227 -0.00100
Pb6 0.00024 0.00002 -0.08249

Pb6 moved by 0.00024 0.00369 -0.01454
B1 -0.00082 -0.00195 -0.00451
B2 -0.00379 -0.00104 -0.01072
B3 -0.00098 0.00095 -0.00083
B4 0.00007 0.00148 0.00200
B5 -0.00136 0.00115 -0.00363
B6 0.00206 -0.00109 -0.00253
Cu1 0.00081 -0.00091 -0.00076
Cu2 0.00080 -0.00006 -0.00090
Cu3 0.00008 0.00000 -0.00091
Cu4 -0.00016 0.00178 -0.00077
Cu5 0.00010 0.00024 -0.00066
Cu6 0.00054 -0.00040 -0.00091
Br1 -0.00010 0.00330 0.00098
Br2 -0.00051 0.00438 0.00304
Br3 0.00027 -0.00242 0.00194
Br4 -0.00026 -0.00219 -0.00150
Br5 0.00039 -0.00111 -0.00185
Br6 -0.00007 -0.00567 -0.00155
Br7 0.00135 0.00072 0.00476
Br8 0.00310 0.00391 -0.00115
Br9 -0.00013 -0.00159 0.00081
Br10 -0.00013 -0.00279 -0.02216
Br11 -0.00068 0.00045 0.00191
Br12 0.00066 -0.00066 -0.00182
Br13 0.00006 -0.00171 0.00156
Br14 0.00035 0.00254 -0.00353
Br15 0.00161 -0.00158 -0.00579
Br16 0.00073 0.00464 -0.00006
Br17 0.00507 -0.00411 0.00733
Br18 0.00071 0.00107 -0.00313
Br19 -0.00033 0.00133 -0.00062
Br20 -0.00016 -0.00046 -0.00017
Br21 -0.00083 -0.00151 0.00290
Br22 -0.00145 0.00086 -0.00168
Br23 0.00037 0.00053 -0.00047
Br24 -0.00043 0.00089 -0.00231
Br25 -0.00069 0.00014 0.00246
Br26 0.00057 0.00068 -0.00143
Br27 -0.00079 0.00014 0.00267
Br28 0.00004 -0.00088 -0.00077
Br29 -0.00165 -0.00309 -0.00183
Br30 -0.00187 0.00452 0.00306
Br31 -0.00200 -0.00330 0.00222
Br32 0.00094 -0.01876 -0.04535
Br33 0.00011 0.00013 -0.00079
Br34 -0.00054 -0.00312 -0.00036
Br35 -0.00196 0.00145 0.00831
Br36 0.00144 0.00083 -0.00144
Br37 0.00045 0.00213 -0.00199
Br38 -0.00005 -0.00236 0.00022
Br39 0.00029 0.00028 0.00118
Br40 -0.00039 -0.00079 -0.00088
Br41 -0.00016 -0.00088 0.00115
Br42 0.00032 0.01271 -0.00759
Pb1 -0.00020 0.01222 -0.00546
Pb2 0.00006 0.00008 0.00557
Pb3 0.00005 -0.00613 0.00065
Pb4 -0.00018 0.00233 0.00656
Pb5 -0.00032 0.00104 -0.00120
Pb6 -0.00033 0.00167 0.08275
```

### The stretched cell

Its vectors, as rows in Å, are:

```
 4.2320   0.0000   0.0058
-0.7027  18.6196  -0.0045
-0.4904  -5.8008  23.5571
```

It returned this stress in GPa, positive in tension:

```
 0.1243   0.0009  -0.0009
 0.0009   0.1237   0.0009
-0.0009   0.0009   0.1238
```

So its pressure is -0.1228 GPa from the relaxed cell's -0.0011, at a volume +1.20% from it. The largest force left on an atom is 6.5 meV/Å. Its displaced cells returned these forces in eV/Å, with the shifts in Å:

```
at rest
B1 0.00061 -0.00030 -0.00032
B2 -0.00080 -0.00013 -0.00094
B3 -0.00152 0.00122 0.00051
B4 0.00052 -0.00096 -0.00035
B5 -0.00290 0.00092 -0.00064
B6 0.00107 0.00078 -0.00117
Cu1 0.00054 -0.00059 -0.00010
Cu2 0.00050 0.00001 0.00008
Cu3 -0.00007 -0.00047 0.00018
Cu4 -0.00026 0.00108 -0.00003
Cu5 -0.00002 0.00013 -0.00020
Cu6 0.00035 -0.00012 -0.00047
Br1 -0.00083 -0.00166 -0.00318
Br2 -0.00034 0.00425 0.00203
Br3 0.00098 -0.00288 0.00292
Br4 -0.00012 -0.00089 0.00137
Br5 0.00062 -0.00071 -0.00227
Br6 -0.00018 -0.00575 -0.00151
Br7 0.00044 0.00015 0.00270
Br8 0.00381 0.00446 -0.00271
Br9 -0.00025 -0.00082 -0.00122
Br10 0.00005 -0.00142 -0.00054
Br11 -0.00044 0.00012 0.00148
Br12 0.00069 -0.00059 -0.00210
Br13 0.00017 -0.00150 0.00128
Br14 0.00039 0.00061 0.00003
Br15 0.00100 -0.00114 -0.00436
Br16 0.00091 0.00551 0.00085
Br17 0.00286 -0.00213 0.00400
Br18 0.00066 0.00129 -0.00060
Br19 -0.00047 0.00159 -0.00081
Br20 -0.00008 -0.00176 -0.00091
Br21 -0.00048 -0.00160 0.00176
Br22 -0.00203 0.00136 -0.00278
Br23 0.00034 0.00023 -0.00073
Br24 -0.00049 -0.00081 0.00017
Br25 -0.00057 0.00020 0.00206
Br26 0.00060 0.00128 -0.00197
Br27 -0.00066 0.00021 0.00231
Br28 0.00008 0.00038 -0.00017
Br29 -0.00153 -0.00276 -0.00290
Br30 -0.00137 0.00262 0.00202
Br31 -0.00200 -0.00266 0.00272
Br32 0.00035 0.00128 -0.00102
Br33 0.00009 0.00007 -0.00095
Br34 -0.00053 -0.00330 -0.00039
Br35 -0.00121 0.00147 0.00576
Br36 0.00167 0.00112 -0.00171
Br37 0.00038 0.00245 -0.00189
Br38 -0.00020 0.00053 0.00137
Br39 0.00041 0.00012 0.00082
Br40 -0.00038 -0.00059 -0.00095
Br41 0.00003 -0.00121 0.00090
Br42 0.00003 0.00043 0.00193
Pb1 -0.00003 0.00130 0.00094
Pb2 0.00002 -0.00006 0.00004
Pb3 -0.00005 0.00088 -0.00003
Pb4 -0.00002 -0.00085 0.00043
Pb5 -0.00027 -0.00064 -0.00096
Pb6 -0.00007 0.00023 0.00020

B1 moved by 0.01500 0.00000 0.00002
B1 -0.14196 0.08202 -0.08531
B2 -0.00036 -0.00013 0.00017
B3 -0.00169 -0.00043 0.00022
B4 0.00017 -0.00088 0.00048
B5 -0.00288 -0.00178 -0.00256
B6 0.00135 0.00093 -0.00043
Cu1 0.00064 -0.00091 -0.00020
Cu2 0.00061 -0.00060 0.00017
Cu3 0.00014 -0.00195 0.00079
Cu4 -0.00064 0.00169 0.00088
Cu5 -0.00034 0.00149 0.00017
Cu6 0.00039 0.00008 -0.00074
Br1 -0.00101 -0.00176 -0.00390
Br2 -0.00034 0.00415 0.00186
Br3 0.00084 -0.00273 0.00272
Br4 -0.00013 -0.00093 0.00090
Br5 0.00061 -0.00030 -0.00236
Br6 -0.00020 -0.00467 -0.00100
Br7 0.03567 0.01839 0.04482
Br8 0.00397 0.00511 -0.00275
Br9 0.00028 -0.00099 -0.00117
Br10 -0.00010 -0.00245 -0.00181
Br11 -0.00050 0.00027 0.00154
Br12 0.00066 -0.00036 -0.00215
Br13 0.00010 -0.00120 0.00119
Br14 0.00039 0.00091 -0.00093
Br15 0.00116 -0.00123 -0.00493
Br16 0.00090 0.00538 0.00073
Br17 0.00259 -0.00183 0.00367
Br18 0.00066 0.00125 -0.00082
Br19 -0.00039 0.00128 -0.00097
Br20 0.03594 -0.04628 -0.01503
Br21 -0.00064 -0.00134 0.00224
Br22 0.06807 -0.05391 0.05473
Br23 0.00069 0.00073 -0.00172
Br24 -0.00048 0.00016 -0.00046
Br25 -0.00028 0.00111 0.00079
Br26 0.00065 0.00144 -0.00231
Br27 -0.00051 -0.00014 0.00168
Br28 0.00008 0.00063 -0.00025
Br29 -0.00168 -0.00285 -0.00337
Br30 -0.00135 0.00246 0.00189
Br31 -0.00182 -0.00244 0.00246
Br32 0.00031 0.00105 -0.00159
Br33 0.00011 0.00016 -0.00094
Br34 -0.00026 -0.00229 -0.00008
Br35 -0.00152 0.00197 0.00731
Br36 0.00194 0.00083 -0.00239
Br37 0.00037 0.00266 -0.00172
Br38 -0.00020 0.00059 0.00132
Br39 0.00034 -0.00030 0.00136
Br40 -0.00022 -0.00103 -0.00110
Br41 -0.00006 -0.00117 0.00104
Br42 0.00006 0.00010 0.00179
Pb1 -0.00008 0.00279 0.00066
Pb2 0.00003 -0.00065 0.00116
Pb3 0.00021 -0.00067 0.00284
Pb4 -0.00002 -0.00082 0.00092
Pb5 -0.00025 -0.00125 -0.00108
Pb6 -0.00002 0.00065 0.00160

B1 moved by -0.01500 0.00000 -0.00002
B1 0.14058 -0.07983 0.08210
B2 -0.00125 -0.00014 -0.00208
B3 -0.00138 0.00286 0.00084
B4 0.00088 -0.00103 -0.00120
B5 -0.00294 0.00361 0.00130
B6 0.00078 0.00063 -0.00193
Cu1 0.00043 -0.00027 0.00000
Cu2 0.00039 0.00062 -0.00001
Cu3 -0.00028 0.00101 -0.00042
Cu4 0.00011 0.00046 -0.00093
Cu5 0.00030 -0.00122 -0.00057
Cu6 0.00031 -0.00032 -0.00020
Br1 -0.00065 -0.00157 -0.00245
Br2 -0.00033 0.00435 0.00219
Br3 0.00113 -0.00304 0.00312
Br4 -0.00011 -0.00084 0.00184
Br5 0.00063 -0.00113 -0.00217
Br6 -0.00015 -0.00681 -0.00200
Br7 -0.03408 -0.01808 -0.03959
Br8 0.00366 0.00382 -0.00268
Br9 -0.00078 -0.00064 -0.00127
Br10 0.00020 -0.00042 0.00072
Br11 -0.00038 -0.00002 0.00141
Br12 0.00072 -0.00082 -0.00205
Br13 0.00023 -0.00180 0.00136
Br14 0.00040 0.00033 0.00100
Br15 0.00083 -0.00104 -0.00378
Br16 0.00092 0.00562 0.00098
Br17 0.00312 -0.00242 0.00433
Br18 0.00065 0.00134 -0.00036
Br19 -0.00055 0.00189 -0.00064
Br20 -0.03528 0.04268 0.01318
Br21 -0.00032 -0.00187 0.00126
Br22 -0.07103 0.05393 -0.05750
Br23 -0.00002 -0.00027 0.00029
Br24 -0.00050 -0.00178 0.00080
Br25 -0.00086 -0.00070 0.00331
Br26 0.00055 0.00112 -0.00164
Br27 -0.00080 0.00056 0.00292
Br28 0.00008 0.00013 -0.00009
Br29 -0.00138 -0.00267 -0.00242
Br30 -0.00139 0.00279 0.00215
Br31 -0.00218 -0.00289 0.00299
Br32 0.00039 0.00152 -0.00044
Br33 0.00006 -0.00003 -0.00095
Br34 -0.00079 -0.00430 -0.00069
Br35 -0.00090 0.00098 0.00422
Br36 0.00140 0.00142 -0.00103
Br37 0.00039 0.00224 -0.00207
Br38 -0.00020 0.00047 0.00143
Br39 0.00048 0.00054 0.00027
Br40 -0.00054 -0.00015 -0.00081
Br41 0.00012 -0.00124 0.00076
Br42 0.00001 0.00075 0.00208
Pb1 0.00003 -0.00016 0.00120
Pb2 0.00000 0.00053 -0.00106
Pb3 -0.00031 0.00239 -0.00291
Pb4 -0.00002 -0.00089 -0.00006
Pb5 -0.00028 -0.00002 -0.00084
Pb6 -0.00012 -0.00019 -0.00119

B1 moved by -0.00057 0.01499 0.00000
B1 0.08774 -0.35156 -0.04514
B2 -0.00079 -0.00018 -0.00090
B3 0.00156 0.00615 -0.00301
B4 0.00047 -0.00116 -0.00035
B5 -0.00143 0.00568 0.00074
B6 0.00123 0.00106 -0.00061
Cu1 0.00021 0.00047 0.00032
Cu2 0.00026 0.00100 0.00002
Cu3 -0.00015 0.00078 -0.00054
Cu4 0.00015 -0.00025 -0.00108
Cu5 0.00050 -0.00235 0.00009
Cu6 -0.00019 0.00035 0.00078
Br1 -0.00081 -0.00166 -0.00332
Br2 -0.00034 0.00433 0.00206
Br3 0.00090 -0.00282 0.00279
Br4 -0.00011 -0.00079 0.00162
Br5 0.00069 -0.00108 -0.00222
Br6 -0.00073 -0.00746 -0.00294
Br7 0.01736 0.05018 0.05899
Br8 0.00284 0.00275 -0.00181
Br9 0.00019 -0.00096 -0.00232
Br10 0.00007 -0.00101 -0.00196
Br11 -0.00034 -0.00029 0.00142
Br12 0.00079 -0.00107 -0.00217
Br13 0.00014 -0.00184 0.00145
Br14 0.00038 0.00103 0.00092
Br15 0.00101 -0.00110 -0.00435
Br16 0.00093 0.00557 0.00086
Br17 0.00282 -0.00211 0.00392
Br18 0.00066 0.00117 -0.00071
Br19 -0.00045 0.00207 -0.00072
Br20 -0.04863 0.20769 0.05512
Br21 -0.00065 -0.00204 0.00286
Br22 -0.05840 0.09374 -0.07430
Br23 0.00046 0.00369 0.00274
Br24 -0.00050 0.00031 0.00070
Br25 -0.00077 -0.00029 0.00301
Br26 0.00060 0.00139 -0.00180
Br27 -0.00068 0.00133 0.00376
Br28 0.00008 -0.00008 0.00025
Br29 -0.00166 -0.00284 -0.00321
Br30 -0.00133 0.00239 0.00188
Br31 -0.00196 -0.00257 0.00272
Br32 0.00035 0.00115 -0.00151
Br33 0.00018 -0.00040 -0.00118
Br34 -0.00167 -0.00608 -0.00063
Br35 -0.00108 0.00082 0.00490
Br36 -0.00018 -0.00020 0.00172
Br37 0.00038 0.00204 -0.00140
Br38 -0.00017 -0.00070 0.00142
Br39 0.00093 0.00067 -0.00083
Br40 -0.00062 0.00015 -0.00097
Br41 0.00022 -0.00157 0.00059
Br42 0.00008 0.00024 0.00092
Pb1 -0.00012 0.00239 0.00320
Pb2 0.00002 -0.00012 -0.00050
Pb3 -0.00005 -0.00640 -0.00067
Pb4 -0.00004 0.00004 0.00063
Pb5 -0.00027 0.00076 -0.00272
Pb6 -0.00006 -0.00039 0.00151

B1 moved by 0.00057 -0.01499 0.00000
B1 -0.08496 0.33771 0.03551
B2 -0.00082 -0.00009 -0.00100
B3 -0.00462 -0.00371 0.00405
B4 0.00058 -0.00076 -0.00036
B5 -0.00438 -0.00385 -0.00202
B6 0.00090 0.00050 -0.00175
Cu1 0.00086 -0.00165 -0.00052
Cu2 0.00073 -0.00097 0.00014
Cu3 0.00001 -0.00170 0.00091
Cu4 -0.00067 0.00238 0.00102
Cu5 -0.00053 0.00260 -0.00047
Cu6 0.00088 -0.00058 -0.00171
Br1 -0.00085 -0.00166 -0.00305
Br2 -0.00034 0.00418 0.00199
Br3 0.00107 -0.00294 0.00305
Br4 -0.00013 -0.00098 0.00112
Br5 0.00055 -0.00035 -0.00231
Br6 0.00037 -0.00402 -0.00006
Br7 -0.01674 -0.04916 -0.05437
Br8 0.00479 0.00617 -0.00361
Br9 -0.00068 -0.00067 -0.00011
Br10 0.00003 -0.00184 0.00086
Br11 -0.00054 0.00053 0.00154
Br12 0.00059 -0.00012 -0.00202
Br13 0.00020 -0.00116 0.00109
Br14 0.00040 0.00020 -0.00083
Br15 0.00099 -0.00118 -0.00437
Br16 0.00089 0.00543 0.00084
Br17 0.00289 -0.00215 0.00408
Br18 0.00065 0.00142 -0.00048
Br19 -0.00049 0.00112 -0.00090
Br20 0.04376 -0.19632 -0.05138
Br21 -0.00031 -0.00118 0.00064
Br22 0.05779 -0.09333 0.07297
Br23 0.00021 -0.00322 -0.00411
Br24 -0.00048 -0.00192 -0.00035
Br25 -0.00037 0.00069 0.00110
Br26 0.00058 0.00117 -0.00214
Br27 -0.00064 -0.00091 0.00080
Br28 0.00008 0.00083 -0.00060
Br29 -0.00140 -0.00267 -0.00258
Br30 -0.00141 0.00285 0.00216
Br31 -0.00203 -0.00275 0.00272
Br32 0.00035 0.00142 -0.00052
Br33 -0.00001 0.00053 -0.00071
Br34 0.00061 -0.00051 -0.00014
Br35 -0.00133 0.00212 0.00663
Br36 0.00351 0.00245 -0.00513
Br37 0.00038 0.00286 -0.00237
Br38 -0.00023 0.00176 0.00133
Br39 -0.00010 -0.00044 0.00243
Br40 -0.00014 -0.00133 -0.00093
Br41 -0.00015 -0.00085 0.00119
Br42 -0.00001 0.00061 0.00295
Pb1 0.00007 0.00024 -0.00132
Pb2 0.00002 0.00000 0.00057
Pb3 -0.00005 0.00810 0.00060
Pb4 0.00000 -0.00174 0.00021
Pb5 -0.00026 -0.00202 0.00080
Pb6 -0.00008 0.00085 -0.00110

B1 moved by -0.00030 -0.00359 0.01456
B1 -0.09807 0.04371 -0.29245
B2 0.00017 -0.00014 0.00153
B3 -0.00044 0.00133 -0.00265
B4 -0.00034 -0.00095 0.00158
B5 -0.00252 -0.00314 -0.00513
B6 0.00179 0.00130 0.00080
Cu1 0.00054 -0.00058 -0.00004
Cu2 0.00057 -0.00065 0.00027
Cu3 0.00006 -0.00232 0.00098
Cu4 -0.00062 0.00058 0.00151
Cu5 -0.00076 0.00194 0.00096
Cu6 0.00014 0.00063 -0.00039
Br1 -0.00121 -0.00187 -0.00481
Br2 -0.00035 0.00405 0.00168
Br3 0.00062 -0.00252 0.00240
Br4 -0.00014 -0.00094 0.00041
Br5 0.00066 -0.00016 -0.00244
Br6 0.00003 -0.00422 -0.00057
Br7 0.03514 0.04619 0.15182
Br8 0.00371 0.00509 -0.00222
Br9 -0.00071 -0.00349 -0.00349
Br10 0.00004 -0.00234 -0.00217
Br11 -0.00050 0.00017 0.00155
Br12 0.00070 -0.00043 -0.00226
Br13 0.00004 -0.00108 0.00116
Br14 0.00039 0.00151 -0.00184
Br15 0.00138 -0.00133 -0.00568
Br16 0.00091 0.00529 0.00057
Br17 0.00226 -0.00148 0.00323
Br18 0.00067 0.00112 -0.00119
Br19 -0.00042 0.00144 -0.00112
Br20 -0.00502 0.00318 0.02642
Br21 -0.00087 -0.00149 0.00359
Br22 0.06751 -0.09076 0.10882
Br23 0.00007 0.00219 -0.00180
Br24 -0.00052 0.00179 -0.00113
Br25 -0.00052 0.00065 0.00154
Br26 0.00062 0.00179 -0.00248
Br27 0.00003 0.00023 0.00125
Br28 0.00007 0.00069 -0.00003
Br29 -0.00194 -0.00301 -0.00412
Br30 -0.00130 0.00210 0.00167
Br31 -0.00155 -0.00208 0.00212
Br32 0.00033 0.00084 -0.00239
Br33 0.00019 -0.00006 -0.00104
Br34 -0.00056 -0.00292 0.00018
Br35 -0.00188 0.00228 0.00922
Br36 0.00120 0.00015 -0.00091
Br37 0.00036 0.00267 -0.00110
Br38 -0.00018 -0.00021 0.00131
Br39 0.00050 -0.00044 0.00110
Br40 -0.00013 -0.00130 -0.00136
Br41 -0.00002 -0.00137 0.00096
Br42 -0.00001 -0.00013 0.00051
Pb1 0.00002 0.00472 0.00327
Pb2 0.00005 -0.00146 0.00234
Pb3 0.00012 -0.00397 0.00738
Pb4 -0.00004 -0.00021 0.00165
Pb5 -0.00023 -0.00112 -0.00255
Pb6 -0.00006 0.00052 0.00360

B1 moved by 0.00030 0.00359 -0.01456
B1 0.09678 -0.03185 0.29681
B2 -0.00178 -0.00013 -0.00346
B3 -0.00264 0.00108 0.00374
B4 0.00139 -0.00097 -0.00230
B5 -0.00330 0.00497 0.00388
B6 0.00034 0.00025 -0.00317
Cu1 0.00054 -0.00061 -0.00017
Cu2 0.00042 0.00067 -0.00011
Cu3 -0.00020 0.00139 -0.00061
Cu4 0.00009 0.00157 -0.00156
Cu5 0.00072 -0.00167 -0.00136
Cu6 0.00055 -0.00086 -0.00056
Br1 -0.00044 -0.00145 -0.00153
Br2 -0.00033 0.00446 0.00237
Br3 0.00135 -0.00325 0.00345
Br4 -0.00010 -0.00082 0.00233
Br5 0.00057 -0.00128 -0.00209
Br6 -0.00039 -0.00725 -0.00244
Br7 -0.03761 -0.05077 -0.15512
Br8 0.00393 0.00383 -0.00322
Br9 0.00021 0.00188 0.00108
Br10 0.00006 -0.00051 0.00109
Br11 -0.00037 0.00008 0.00140
Br12 0.00067 -0.00076 -0.00193
Br13 0.00030 -0.00191 0.00138
Br14 0.00040 -0.00029 0.00192
Br15 0.00061 -0.00095 -0.00303
Br16 0.00091 0.00572 0.00114
Br17 0.00345 -0.00278 0.00478
Br18 0.00064 0.00148 0.00000
Br19 -0.00052 0.00173 -0.00049
Br20 0.00532 -0.00845 -0.02896
Br21 -0.00008 -0.00172 -0.00010
Br22 -0.06616 0.08765 -0.10992
Br23 0.00061 -0.00175 0.00037
Br24 -0.00045 -0.00342 0.00148
Br25 -0.00061 -0.00023 0.00255
Br26 0.00056 0.00077 -0.00147
Br27 -0.00134 0.00018 0.00334
Br28 0.00008 0.00007 -0.00032
Br29 -0.00111 -0.00251 -0.00165
Br30 -0.00144 0.00315 0.00237
Br31 -0.00245 -0.00325 0.00334
Br32 0.00037 0.00173 0.00037
Br33 -0.00002 0.00019 -0.00085
Br34 -0.00049 -0.00366 -0.00096
Br35 -0.00053 0.00067 0.00229
Br36 0.00216 0.00211 -0.00254
Br37 0.00040 0.00223 -0.00268
Br38 -0.00022 0.00127 0.00143
Br39 0.00032 0.00069 0.00052
Br40 -0.00063 0.00011 -0.00054
Br41 0.00009 -0.00103 0.00083
Br42 0.00007 0.00097 0.00336
Pb1 -0.00007 -0.00212 -0.00139
Pb2 -0.00002 0.00135 -0.00228
Pb3 -0.00023 0.00572 -0.00745
Pb4 -0.00001 -0.00149 -0.00083
Pb5 -0.00030 -0.00016 0.00066
Pb6 -0.00008 -0.00005 -0.00322

B2 moved by 0.01500 0.00000 0.00002
B1 0.00106 -0.00026 0.00072
B2 -0.14156 0.08847 -0.07499
B3 -0.00177 0.00136 0.00119
B4 0.00059 -0.00410 -0.00185
B5 -0.00323 0.00100 0.00014
B6 0.00198 -0.00115 -0.00108
Cu1 0.00063 -0.00050 -0.00035
Cu2 0.00005 0.00084 0.00000
Cu3 -0.00032 0.00065 0.00128
Cu4 -0.00033 0.00001 0.00060
Cu5 0.00008 -0.00058 -0.00003
Cu6 0.00047 -0.00054 -0.00054
Br1 0.03032 0.01363 0.03286
Br2 0.03781 -0.04807 -0.01500
Br3 0.00098 -0.00149 0.00231
Br4 0.00035 -0.00089 0.00162
Br5 0.00104 -0.00116 -0.00247
Br6 -0.00020 -0.00589 -0.00161
Br7 0.00025 0.00004 0.00206
Br8 0.00401 0.00465 -0.00297
Br9 -0.00025 -0.00086 -0.00167
Br10 0.00003 -0.00121 -0.00147
Br11 -0.00028 -0.00016 0.00137
Br12 0.00054 -0.00085 -0.00176
Br13 0.00016 -0.00180 0.00124
Br14 0.00020 -0.00044 -0.00118
Br15 0.00066 -0.00043 -0.00286
Br16 0.00086 0.00686 0.00103
Br17 0.07309 -0.05393 0.05899
Br18 0.00065 0.00154 -0.00045
Br19 -0.00054 0.00180 -0.00086
Br20 -0.00008 -0.00187 -0.00107
Br21 -0.00036 -0.00168 0.00132
Br22 -0.00228 0.00162 -0.00311
Br23 0.00030 0.00002 -0.00125
Br24 -0.00047 -0.00114 0.00016
Br25 -0.00057 0.00012 0.00179
Br26 0.00083 0.00141 -0.00297
Br27 -0.00065 0.00059 0.00215
Br28 0.00008 0.00052 -0.00023
Br29 -0.00143 -0.00252 -0.00267
Br30 -0.00178 0.00372 0.00235
Br31 -0.00181 -0.00188 0.00252
Br32 0.00059 0.00159 -0.00199
Br33 -0.00001 0.00009 -0.00082
Br34 -0.00055 -0.00345 -0.00051
Br35 -0.00105 0.00142 0.00519
Br36 0.00182 0.00126 -0.00187
Br37 0.00038 0.00242 -0.00209
Br38 -0.00020 0.00079 0.00127
Br39 0.00036 0.00044 0.00075
Br40 -0.00046 -0.00034 -0.00091
Br41 0.00007 -0.00114 0.00091
Br42 0.00003 0.00133 0.00130
Pb1 -0.00001 0.00075 0.00202
Pb2 -0.00003 0.00122 -0.00053
Pb3 0.00002 0.00136 0.00119
Pb4 -0.00001 -0.00154 0.00043
Pb5 -0.00027 -0.00067 -0.00054
Pb6 0.00022 -0.00098 0.00293

B2 moved by -0.01500 0.00000 -0.00002
B1 0.00017 -0.00033 -0.00134
B2 0.14259 -0.09099 0.07626
B3 -0.00129 0.00108 -0.00014
B4 0.00046 0.00221 0.00114
B5 -0.00259 0.00085 -0.00140
B6 0.00015 0.00272 -0.00130
Cu1 0.00045 -0.00068 0.00015
Cu2 0.00094 -0.00082 0.00015
Cu3 0.00018 -0.00157 -0.00092
Cu4 -0.00019 0.00215 -0.00066
Cu5 -0.00011 0.00084 -0.00038
Cu6 0.00023 0.00030 -0.00039
Br1 -0.03270 -0.01711 -0.03948
Br2 -0.03926 0.05623 0.01896
Br3 0.00098 -0.00428 0.00353
Br4 -0.00058 -0.00089 0.00111
Br5 0.00020 -0.00025 -0.00205
Br6 -0.00016 -0.00561 -0.00141
Br7 0.00062 0.00026 0.00333
Br8 0.00363 0.00427 -0.00246
Br9 -0.00024 -0.00077 -0.00077
Br10 0.00006 -0.00165 0.00039
Br11 -0.00060 0.00040 0.00160
Br12 0.00084 -0.00033 -0.00245
Br13 0.00018 -0.00120 0.00131
Br14 0.00058 0.00168 0.00127
Br15 0.00134 -0.00185 -0.00586
Br16 0.00095 0.00412 0.00067
Br17 -0.06851 0.05239 -0.05379
Br18 0.00066 0.00105 -0.00074
Br19 -0.00040 0.00137 -0.00075
Br20 -0.00007 -0.00166 -0.00075
Br21 -0.00060 -0.00153 0.00219
Br22 -0.00178 0.00110 -0.00245
Br23 0.00037 0.00045 -0.00020
Br24 -0.00051 -0.00047 0.00018
Br25 -0.00057 0.00027 0.00233
Br26 0.00036 0.00117 -0.00098
Br27 -0.00068 -0.00017 0.00247
Br28 0.00008 0.00023 -0.00012
Br29 -0.00163 -0.00300 -0.00311
Br30 -0.00095 0.00152 0.00169
Br31 -0.00219 -0.00345 0.00293
Br32 0.00012 0.00097 -0.00007
Br33 0.00019 0.00004 -0.00107
Br34 -0.00051 -0.00314 -0.00027
Br35 -0.00136 0.00153 0.00633
Br36 0.00153 0.00098 -0.00154
Br37 0.00038 0.00248 -0.00168
Br38 -0.00020 0.00027 0.00147
Br39 0.00046 -0.00020 0.00088
Br40 -0.00029 -0.00084 -0.00100
Br41 -0.00001 -0.00128 0.00089
Br42 0.00003 -0.00048 0.00257
Pb1 -0.00004 0.00186 -0.00014
Pb2 0.00005 -0.00135 0.00062
Pb3 -0.00011 0.00039 -0.00125
Pb4 -0.00004 -0.00016 0.00042
Pb5 -0.00026 -0.00060 -0.00138
Pb6 -0.00037 0.00148 -0.00253

B2 moved by -0.00057 0.01499 0.00000
B1 0.00060 -0.00034 -0.00037
B2 0.09336 -0.33288 -0.03795
B3 -0.00164 0.00151 0.00104
B4 0.00175 0.00395 0.00077
B5 -0.00298 0.00072 -0.00066
B6 -0.00201 0.00559 -0.00437
Cu1 0.00005 -0.00002 0.00083
Cu2 0.00092 -0.00092 0.00119
Cu3 0.00041 -0.00331 -0.00078
Cu4 -0.00007 0.00232 -0.00073
Cu5 -0.00018 0.00116 -0.00033
Cu6 0.00001 0.00100 -0.00018
Br1 0.01346 0.04697 0.05338
Br2 -0.05022 0.19559 0.05421
Br3 0.00289 -0.00431 0.00599
Br4 0.00031 -0.00097 0.00033
Br5 0.00014 0.00047 -0.00259
Br6 -0.00015 -0.00566 -0.00148
Br7 0.00047 0.00015 0.00264
Br8 0.00385 0.00454 -0.00269
Br9 -0.00024 -0.00072 -0.00095
Br10 0.00006 -0.00103 0.00037
Br11 -0.00062 0.00037 0.00142
Br12 0.00113 -0.00037 -0.00317
Br13 0.00019 -0.00085 0.00103
Br14 0.00044 0.00091 -0.00128
Br15 0.00117 -0.00192 -0.00533
Br16 0.00046 0.00377 -0.00023
Br17 -0.05613 0.09201 -0.07129
Br18 0.00063 0.00087 -0.00012
Br19 -0.00043 0.00129 -0.00075
Br20 -0.00009 -0.00168 -0.00087
Br21 -0.00038 -0.00169 0.00147
Br22 -0.00204 0.00137 -0.00282
Br23 0.00034 0.00011 -0.00118
Br24 -0.00044 -0.00099 -0.00077
Br25 -0.00064 0.00071 0.00235
Br26 -0.00014 0.00074 -0.00066
Br27 -0.00064 -0.00031 0.00245
Br28 0.00011 -0.00084 -0.00011
Br29 -0.00127 -0.00316 -0.00183
Br30 -0.00032 -0.00010 0.00173
Br31 -0.00283 -0.00434 0.00365
Br32 0.00059 0.00465 0.00278
Br33 0.00029 -0.00025 -0.00118
Br34 -0.00057 -0.00353 -0.00050
Br35 -0.00120 0.00151 0.00581
Br36 0.00173 0.00116 -0.00182
Br37 0.00039 0.00234 -0.00199
Br38 -0.00020 0.00008 0.00180
Br39 0.00055 -0.00043 0.00073
Br40 -0.00028 -0.00108 -0.00094
Br41 0.00007 -0.00164 0.00071
Br42 0.00002 0.00161 0.00247
Pb1 -0.00003 0.00126 0.00037
Pb2 -0.00007 0.00096 0.00212
Pb3 -0.00004 0.00027 0.00118
Pb4 -0.00003 0.00051 -0.00134
Pb5 -0.00029 0.00023 -0.00079
Pb6 -0.00020 -0.00737 -0.00076

B2 moved by 0.00057 -0.01499 0.00000
B1 0.00063 -0.00025 -0.00025
B2 -0.09702 0.34535 0.04512
B3 -0.00142 0.00093 -0.00001
B4 -0.00071 -0.00585 -0.00146
B5 -0.00284 0.00113 -0.00060
B6 0.00415 -0.00405 0.00201
Cu1 0.00103 -0.00117 -0.00104
Cu2 0.00007 0.00094 -0.00104
Cu3 -0.00055 0.00241 0.00114
Cu4 -0.00046 -0.00017 0.00067
Cu5 0.00015 -0.00090 -0.00007
Cu6 0.00069 -0.00124 -0.00076
Br1 -0.01493 -0.05101 -0.05903
Br2 0.05484 -0.20141 -0.05577
Br3 -0.00094 -0.00143 -0.00016
Br4 -0.00055 -0.00080 0.00240
Br5 0.00110 -0.00189 -0.00187
Br6 -0.00021 -0.00584 -0.00153
Br7 0.00040 0.00015 0.00275
Br8 0.00378 0.00438 -0.00274
Br9 -0.00025 -0.00092 -0.00149
Br10 0.00004 -0.00182 -0.00146
Br11 -0.00026 -0.00014 0.00154
Br12 0.00025 -0.00082 -0.00101
Br13 0.00015 -0.00215 0.00152
Br14 0.00035 0.00032 0.00137
Br15 0.00082 -0.00036 -0.00340
Br16 0.00136 0.00722 0.00192
Br17 0.05841 -0.09404 0.07512
Br18 0.00068 0.00172 -0.00107
Br19 -0.00052 0.00189 -0.00086
Br20 -0.00006 -0.00185 -0.00094
Br21 -0.00058 -0.00152 0.00204
Br22 -0.00202 0.00135 -0.00274
Br23 0.00034 0.00036 -0.00027
Br24 -0.00053 -0.00062 0.00111
Br25 -0.00049 -0.00033 0.00178
Br26 0.00133 0.00182 -0.00327
Br27 -0.00067 0.00073 0.00216
Br28 0.00005 0.00160 -0.00024
Br29 -0.00179 -0.00236 -0.00396
Br30 -0.00242 0.00535 0.00231
Br31 -0.00117 -0.00099 0.00179
Br32 0.00010 -0.00210 -0.00490
Br33 -0.00012 0.00039 -0.00071
Br34 -0.00048 -0.00306 -0.00027
Br35 -0.00121 0.00144 0.00571
Br36 0.00162 0.00108 -0.00158
Br37 0.00037 0.00257 -0.00179
Br38 -0.00020 0.00099 0.00094
Br39 0.00027 0.00067 0.00090
Br40 -0.00048 -0.00010 -0.00095
Br41 -0.00001 -0.00077 0.00108
Br42 0.00005 -0.00077 0.00139
Pb1 -0.00002 0.00135 0.00152
Pb2 0.00010 -0.00110 -0.00204
Pb3 -0.00006 0.00151 -0.00123
Pb4 -0.00001 -0.00223 0.00219
Pb5 -0.00024 -0.00151 -0.00112
Pb6 0.00006 0.00790 0.00119

B2 moved by -0.00030 -0.00359 0.01456
B1 0.00170 -0.00019 0.00222
B2 -0.09097 0.02897 -0.30339
B3 -0.00223 0.00178 0.00259
B4 0.00111 -0.00536 -0.00432
B5 -0.00379 0.00095 0.00130
B6 -0.00020 0.00094 -0.00448
Cu1 0.00044 -0.00004 -0.00001
Cu2 -0.00032 0.00143 0.00077
Cu3 -0.00049 -0.00010 0.00185
Cu4 -0.00018 -0.00076 0.00094
Cu5 0.00007 -0.00073 0.00010
Cu6 0.00034 -0.00026 -0.00037
Br1 0.03180 0.04930 0.15825
Br2 -0.00669 0.01335 0.03075
Br3 0.00153 -0.00386 0.00395
Br4 -0.00060 -0.00362 -0.00076
Br5 0.00130 -0.00089 -0.00307
Br6 -0.00020 -0.00602 -0.00173
Br7 -0.00002 -0.00013 0.00110
Br8 0.00433 0.00501 -0.00334
Br9 -0.00025 -0.00086 -0.00218
Br10 0.00006 -0.00052 -0.00245
Br11 -0.00016 -0.00041 0.00112
Br12 0.00057 -0.00100 -0.00178
Br13 0.00015 -0.00167 0.00104
Br14 0.00038 -0.00037 -0.00165
Br15 0.00027 0.00000 -0.00094
Br16 0.00098 0.00710 0.00122
Br17 0.06698 -0.08784 0.11152
Br18 0.00063 0.00155 0.00027
Br19 -0.00062 0.00192 -0.00084
Br20 -0.00008 -0.00200 -0.00128
Br21 -0.00010 -0.00188 0.00046
Br22 -0.00265 0.00201 -0.00361
Br23 0.00034 -0.00024 -0.00218
Br24 -0.00052 -0.00146 -0.00119
Br25 -0.00050 0.00036 0.00158
Br26 0.00148 0.00149 -0.00256
Br27 -0.00063 0.00079 0.00202
Br28 0.00011 -0.00044 -0.00022
Br29 -0.00105 -0.00266 -0.00100
Br30 -0.00129 0.00294 0.00258
Br31 -0.00214 -0.00199 0.00310
Br32 0.00034 0.00357 -0.00193
Br33 0.00005 -0.00009 -0.00090
Br34 -0.00061 -0.00386 -0.00077
Br35 -0.00081 0.00135 0.00435
Br36 0.00209 0.00151 -0.00222
Br37 0.00040 0.00228 -0.00248
Br38 -0.00020 0.00084 0.00155
Br39 0.00041 0.00046 0.00058
Br40 -0.00050 -0.00038 -0.00086
Br41 0.00016 -0.00133 0.00078
Br42 0.00000 0.00323 0.00056
Pb1 0.00000 -0.00019 0.00336
Pb2 0.00004 0.00343 0.00221
Pb3 -0.00003 0.00131 0.00351
Pb4 0.00000 -0.00137 -0.00137
Pb5 -0.00029 0.00002 0.00028
Pb6 0.00003 -0.00536 0.00796

B2 moved by 0.00030 0.00359 -0.01456
B1 -0.00046 -0.00040 -0.00284
B2 0.09234 -0.04168 0.29585
B3 -0.00083 0.00066 -0.00154
B4 -0.00006 0.00348 0.00361
B5 -0.00203 0.00090 -0.00256
B6 0.00230 0.00064 0.00208
Cu1 0.00063 -0.00114 -0.00020
Cu2 0.00132 -0.00142 -0.00061
Cu3 0.00035 -0.00082 -0.00149
Cu4 -0.00035 0.00291 -0.00100
Cu5 -0.00010 0.00099 -0.00050
Cu6 0.00035 0.00002 -0.00056
Br1 -0.03051 -0.04763 -0.15531
Br2 0.00551 -0.00314 -0.02592
Br3 0.00044 -0.00193 0.00191
Br4 0.00036 0.00182 0.00346
Br5 -0.00007 -0.00051 -0.00143
Br6 -0.00016 -0.00548 -0.00128
Br7 0.00088 0.00043 0.00430
Br8 0.00331 0.00391 -0.00208
Br9 -0.00024 -0.00077 -0.00025
Br10 0.00004 -0.00232 0.00136
Br11 -0.00071 0.00065 0.00184
Br12 0.00081 -0.00018 -0.00242
Br13 0.00019 -0.00133 0.00150
Br14 0.00041 0.00160 0.00174
Br15 0.00172 -0.00228 -0.00778
Br16 0.00083 0.00386 0.00046
Br17 -0.06668 0.08934 -0.10798
Br18 0.00069 0.00104 -0.00146
Br19 -0.00032 0.00126 -0.00077
Br20 -0.00007 -0.00152 -0.00053
Br21 -0.00086 -0.00134 0.00305
Br22 -0.00141 0.00071 -0.00194
Br23 0.00034 0.00071 0.00073
Br24 -0.00045 -0.00016 0.00152
Br25 -0.00064 0.00002 0.00255
Br26 -0.00030 0.00108 -0.00138
Br27 -0.00069 -0.00037 0.00259
Br28 0.00005 0.00119 -0.00013
Br29 -0.00201 -0.00285 -0.00477
Br30 -0.00145 0.00229 0.00146
Br31 -0.00186 -0.00335 0.00234
Br32 0.00035 -0.00099 -0.00013
Br33 0.00013 0.00023 -0.00100
Br34 -0.00044 -0.00274 0.00000
Br35 -0.00160 0.00159 0.00717
Br36 0.00126 0.00073 -0.00119
Br37 0.00037 0.00262 -0.00129
Br38 -0.00020 0.00023 0.00119
Br39 0.00041 -0.00022 0.00105
Br40 -0.00026 -0.00080 -0.00104
Br41 -0.00009 -0.00108 0.00100
Br42 0.00007 -0.00237 0.00330
Pb1 -0.00005 0.00280 -0.00147
Pb2 -0.00001 -0.00356 -0.00211
Pb3 -0.00006 0.00046 -0.00355
Pb4 -0.00004 -0.00034 0.00220
Pb5 -0.00024 -0.00128 -0.00218
Pb6 -0.00017 0.00583 -0.00752

B3 moved by 0.01500 0.00000 0.00002
B1 0.00046 0.00277 0.00157
B2 -0.00104 -0.00025 -0.00171
B3 -0.14281 -0.07846 0.08280
B4 0.00102 -0.00095 -0.00142
B5 -0.00208 0.00271 -0.00068
B6 0.00074 0.00064 -0.00201
Cu1 0.00086 -0.00187 -0.00047
Cu2 0.00040 -0.00016 0.00031
Cu3 -0.00019 -0.00011 0.00026
Cu4 -0.00037 0.00173 -0.00011
Cu5 -0.00019 0.00125 -0.00077
Cu6 0.00056 -0.00068 -0.00143
Br1 -0.00072 -0.00159 -0.00270
Br2 -0.00036 0.00439 0.00214
Br3 0.00118 -0.00307 0.00318
Br4 -0.00017 -0.00065 0.00194
Br5 0.00063 -0.00085 -0.00228
Br6 -0.00052 -0.00671 -0.00183
Br7 0.00019 -0.00050 0.00106
Br8 0.00396 0.00309 -0.00215
Br9 -0.00026 -0.00106 -0.00140
Br10 0.00004 -0.00149 -0.00046
Br11 -0.00018 0.00044 0.00115
Br12 0.00057 -0.00018 -0.00197
Br13 0.00029 -0.00157 0.00120
Br14 0.00041 0.00094 0.00014
Br15 0.00077 -0.00103 -0.00369
Br16 0.00089 0.00561 0.00104
Br17 0.00300 -0.00228 0.00419
Br18 0.00065 0.00134 -0.00012
Br19 -0.00047 0.00119 -0.00068
Br20 0.00001 -0.00311 -0.00127
Br21 0.03481 -0.02055 -0.04208
Br22 -0.00186 0.00067 -0.00270
Br23 0.00095 0.00071 -0.00075
Br24 -0.00080 0.00016 0.00135
Br25 -0.00051 0.00007 0.00199
Br26 0.00058 0.00106 -0.00190
Br27 -0.00059 -0.00006 0.00229
Br28 0.00006 0.00012 0.00078
Br29 -0.00136 -0.00266 -0.00231
Br30 -0.00140 0.00278 0.00214
Br31 -0.00224 -0.00298 0.00305
Br32 0.00035 0.00133 -0.00079
Br33 0.00003 0.00038 -0.00080
Br34 0.03345 0.04227 0.01473
Br35 -0.00109 0.00128 0.00557
Br36 0.07222 0.05387 -0.05539
Br37 0.00056 0.00210 -0.00099
Br38 -0.00018 -0.00045 0.00203
Br39 0.00014 -0.00031 0.00181
Br40 -0.00035 -0.00062 -0.00078
Br41 0.00010 -0.00067 0.00169
Br42 0.00003 0.00016 0.00201
Pb1 -0.00004 0.00194 0.00102
Pb2 0.00011 -0.00052 -0.00132
Pb3 -0.00008 -0.00048 0.00029
Pb4 -0.00003 -0.00030 -0.00070
Pb5 -0.00006 0.00094 -0.00378
Pb6 -0.00007 0.00023 -0.00029

B3 moved by -0.01500 0.00000 -0.00002
B1 0.00078 -0.00340 -0.00221
B2 -0.00057 -0.00002 -0.00020
B3 0.14254 0.08384 -0.08438
B4 0.00003 -0.00096 0.00071
B5 -0.00374 -0.00088 -0.00057
B6 0.00139 0.00091 -0.00035
Cu1 0.00021 0.00069 0.00027
Cu2 0.00060 0.00018 -0.00015
Cu3 0.00005 -0.00082 0.00010
Cu4 -0.00016 0.00043 0.00006
Cu5 0.00016 -0.00099 0.00037
Cu6 0.00014 0.00043 0.00050
Br1 -0.00094 -0.00173 -0.00367
Br2 -0.00031 0.00411 0.00191
Br3 0.00078 -0.00269 0.00266
Br4 -0.00007 -0.00112 0.00079
Br5 0.00061 -0.00056 -0.00225
Br6 0.00016 -0.00478 -0.00118
Br7 0.00067 0.00081 0.00435
Br8 0.00367 0.00584 -0.00328
Br9 -0.00023 -0.00057 -0.00103
Br10 0.00005 -0.00136 -0.00062
Br11 -0.00070 -0.00020 0.00181
Br12 0.00081 -0.00101 -0.00223
Br13 0.00005 -0.00143 0.00135
Br14 0.00038 0.00028 -0.00007
Br15 0.00122 -0.00125 -0.00503
Br16 0.00093 0.00540 0.00066
Br17 0.00271 -0.00198 0.00380
Br18 0.00066 0.00125 -0.00107
Br19 -0.00047 0.00199 -0.00093
Br20 -0.00016 -0.00040 -0.00053
Br21 -0.03652 0.01732 0.04541
Br22 -0.00221 0.00206 -0.00286
Br23 -0.00027 -0.00023 -0.00069
Br24 -0.00018 -0.00179 -0.00103
Br25 -0.00063 0.00032 0.00214
Br26 0.00060 0.00151 -0.00204
Br27 -0.00073 0.00047 0.00232
Br28 0.00010 0.00064 -0.00112
Br29 -0.00170 -0.00286 -0.00348
Br30 -0.00134 0.00247 0.00190
Br31 -0.00175 -0.00234 0.00238
Br32 0.00035 0.00123 -0.00124
Br33 0.00015 -0.00024 -0.00110
Br34 -0.03530 -0.04894 -0.01554
Br35 -0.00132 0.00166 0.00595
Br36 -0.07013 -0.05445 0.05482
Br37 0.00021 0.00280 -0.00276
Br38 -0.00022 0.00152 0.00072
Br39 0.00069 0.00054 -0.00018
Br40 -0.00041 -0.00056 -0.00113
Br41 -0.00004 -0.00175 0.00007
Br42 0.00003 0.00068 0.00186
Pb1 -0.00001 0.00067 0.00086
Pb2 -0.00008 0.00040 0.00140
Pb3 -0.00001 0.00226 -0.00035
Pb4 -0.00001 -0.00141 0.00154
Pb5 -0.00047 -0.00223 0.00187
Pb6 -0.00008 0.00023 0.00069

B3 moved by -0.00057 0.01499 0.00000
B1 -0.00102 0.00445 0.00090
B2 -0.00066 0.00017 -0.00027
B3 -0.07812 -0.33993 -0.05233
B4 0.00046 -0.00108 -0.00024
B5 0.00040 0.00590 -0.00470
B6 0.00120 0.00056 -0.00107
Cu1 0.00106 -0.00283 0.00032
Cu2 -0.00012 0.00058 0.00123
Cu3 -0.00043 0.00067 0.00055
Cu4 -0.00045 0.00206 -0.00008
Cu5 -0.00005 0.00107 -0.00094
Cu6 0.00065 -0.00179 -0.00145
Br1 -0.00094 -0.00176 -0.00355
Br2 -0.00028 0.00400 0.00188
Br3 0.00093 -0.00276 0.00287
Br4 -0.00013 -0.00105 0.00081
Br5 0.00079 -0.00123 -0.00251
Br6 -0.00115 -0.00841 -0.00171
Br7 0.00038 -0.00059 0.00178
Br8 0.00188 0.00290 0.00062
Br9 -0.00027 -0.00124 -0.00081
Br10 0.00008 -0.00274 -0.00050
Br11 0.00025 0.00056 0.00024
Br12 0.00045 0.00003 -0.00214
Br13 0.00036 -0.00188 0.00115
Br14 0.00039 0.00043 -0.00103
Br15 0.00099 -0.00114 -0.00452
Br16 0.00092 0.00562 0.00088
Br17 0.00277 -0.00208 0.00382
Br18 0.00066 0.00139 -0.00038
Br19 -0.00042 0.00115 -0.00070
Br20 0.00066 -0.00343 -0.00213
Br21 -0.02099 0.04776 0.05964
Br22 -0.00108 -0.00031 -0.00189
Br23 0.00020 -0.00005 -0.00196
Br24 -0.00052 -0.00052 -0.00137
Br25 -0.00048 -0.00019 0.00198
Br26 0.00067 0.00080 -0.00205
Br27 -0.00064 -0.00011 0.00238
Br28 0.00006 0.00086 0.00063
Br29 -0.00156 -0.00273 -0.00295
Br30 -0.00140 0.00269 0.00203
Br31 -0.00193 -0.00260 0.00262
Br32 0.00035 0.00114 -0.00116
Br33 0.00009 0.00057 -0.00094
Br34 0.04491 0.19991 0.05684
Br35 -0.00156 0.00111 0.00735
Br36 0.05286 0.09017 -0.06721
Br37 0.00033 0.00568 0.00148
Br38 -0.00021 0.00164 0.00184
Br39 0.00021 -0.00009 0.00171
Br40 -0.00036 -0.00017 -0.00095
Br41 -0.00008 0.00015 0.00174
Br42 0.00004 0.00000 0.00234
Pb1 -0.00003 0.00279 -0.00083
Pb2 0.00004 -0.00071 0.00148
Pb3 -0.00004 0.00205 0.00230
Pb4 -0.00002 -0.00097 -0.00001
Pb5 0.00003 -0.00760 -0.00147
Pb6 -0.00009 0.00112 0.00046

B3 moved by 0.00057 -0.01499 0.00000
B1 0.00226 -0.00506 -0.00154
B2 -0.00095 -0.00043 -0.00163
B3 0.07335 0.32955 0.04510
B4 0.00059 -0.00084 -0.00048
B5 -0.00621 -0.00403 0.00344
B6 0.00092 0.00099 -0.00130
Cu1 0.00001 0.00164 -0.00051
Cu2 0.00111 -0.00056 -0.00107
Cu3 0.00029 -0.00160 -0.00018
Cu4 -0.00008 0.00010 0.00003
Cu5 0.00002 -0.00080 0.00055
Cu6 0.00005 0.00153 0.00052
Br1 -0.00072 -0.00156 -0.00281
Br2 -0.00040 0.00450 0.00217
Br3 0.00104 -0.00300 0.00296
Br4 -0.00011 -0.00073 0.00192
Br5 0.00045 -0.00019 -0.00202
Br6 0.00079 -0.00310 -0.00131
Br7 0.00049 0.00089 0.00362
Br8 0.00574 0.00599 -0.00604
Br9 -0.00022 -0.00039 -0.00163
Br10 0.00001 -0.00011 -0.00057
Br11 -0.00112 -0.00032 0.00269
Br12 0.00093 -0.00122 -0.00206
Br13 -0.00001 -0.00112 0.00139
Br14 0.00040 0.00079 0.00111
Br15 0.00100 -0.00113 -0.00420
Br16 0.00090 0.00539 0.00082
Br17 0.00294 -0.00217 0.00418
Br18 0.00066 0.00120 -0.00080
Br19 -0.00052 0.00203 -0.00091
Br20 -0.00081 -0.00008 0.00034
Br21 0.02022 -0.05025 -0.05696
Br22 -0.00298 0.00304 -0.00367
Br23 0.00048 0.00052 0.00052
Br24 -0.00046 -0.00110 0.00169
Br25 -0.00065 0.00058 0.00214
Br26 0.00052 0.00177 -0.00189
Br27 -0.00067 0.00052 0.00223
Br28 0.00010 -0.00011 -0.00096
Br29 -0.00150 -0.00279 -0.00283
Br30 -0.00134 0.00255 0.00201
Br31 -0.00206 -0.00273 0.00282
Br32 0.00035 0.00142 -0.00087
Br33 0.00009 -0.00042 -0.00096
Br34 -0.04129 -0.19246 -0.05205
Br35 -0.00085 0.00183 0.00417
Br36 -0.05267 -0.08981 0.06737
Br37 0.00042 -0.00077 -0.00517
Br38 -0.00019 -0.00058 0.00092
Br39 0.00062 0.00033 -0.00009
Br40 -0.00040 -0.00101 -0.00095
Br41 0.00015 -0.00255 -0.00001
Br42 0.00003 0.00084 0.00153
Pb1 -0.00002 -0.00016 0.00270
Pb2 -0.00001 0.00059 -0.00139
Pb3 -0.00006 -0.00026 -0.00235
Pb4 -0.00003 -0.00074 0.00084
Pb5 -0.00056 0.00627 -0.00048
Pb6 -0.00005 -0.00066 -0.00007

B3 moved by -0.00030 -0.00359 0.01456
B1 0.00073 -0.00498 -0.00470
B2 -0.00020 0.00033 0.00111
B3 0.10362 0.04569 -0.29533
B4 -0.00059 -0.00100 0.00204
B5 -0.00155 0.00113 -0.00415
B6 0.00191 0.00090 0.00077
Cu1 -0.00016 0.00113 0.00106
Cu2 0.00035 0.00063 0.00016
Cu3 -0.00008 -0.00047 0.00029
Cu4 -0.00020 0.00043 0.00017
Cu5 0.00007 -0.00147 0.00055
Cu6 0.00011 -0.00063 0.00110
Br1 -0.00115 -0.00189 -0.00447
Br2 -0.00024 0.00378 0.00169
Br3 0.00049 -0.00236 0.00230
Br4 -0.00013 -0.00138 -0.00006
Br5 0.00071 -0.00071 -0.00236
Br6 -0.00031 -0.00548 -0.00092
Br7 0.00093 0.00128 0.00627
Br8 0.00328 0.00333 -0.00153
Br9 -0.00023 -0.00054 -0.00041
Br10 0.00008 -0.00228 -0.00063
Br11 -0.00059 -0.00033 0.00171
Br12 0.00087 -0.00123 -0.00248
Br13 0.00007 -0.00157 0.00132
Br14 0.00042 0.00000 -0.00130
Br15 0.00148 -0.00138 -0.00590
Br16 0.00096 0.00532 0.00047
Br17 0.00249 -0.00177 0.00346
Br18 0.00066 0.00125 -0.00156
Br19 -0.00042 0.00204 -0.00095
Br20 -0.00056 0.00016 -0.00019
Br21 -0.03813 0.04357 0.15613
Br22 -0.00197 0.00208 -0.00236
Br23 0.00054 -0.00231 -0.00275
Br24 -0.00047 -0.00176 -0.00147
Br25 -0.00062 0.00019 0.00214
Br26 0.00069 0.00141 -0.00220
Br27 -0.00075 0.00056 0.00231
Br28 0.00008 0.00130 -0.00206
Br29 -0.00192 -0.00297 -0.00425
Br30 -0.00133 0.00234 0.00176
Br31 -0.00143 -0.00194 0.00193
Br32 0.00035 0.00109 -0.00160
Br33 0.00010 -0.00010 -0.00127
Br34 0.00358 0.00288 0.02693
Br35 -0.00173 0.00163 0.00767
Br36 -0.07012 -0.09183 0.10814
Br37 0.00046 0.00455 -0.00316
Br38 -0.00024 0.00318 0.00005
Br39 0.00047 0.00035 0.00047
Br40 -0.00045 -0.00018 -0.00131
Br41 0.00058 -0.00138 -0.00028
Br42 0.00003 0.00077 0.00212
Pb1 0.00000 0.00090 -0.00075
Pb2 0.00002 0.00035 0.00352
Pb3 -0.00012 0.00444 0.00217
Pb4 0.00001 -0.00227 0.00274
Pb5 -0.00035 -0.00559 0.00639
Pb6 -0.00009 0.00083 0.00145

B3 moved by 0.00030 0.00359 -0.01456
B1 0.00052 0.00436 0.00408
B2 -0.00141 -0.00060 -0.00303
B3 -0.10421 -0.03058 0.30208
B4 0.00164 -0.00091 -0.00276
B5 -0.00430 0.00069 0.00293
B6 0.00022 0.00066 -0.00313
Cu1 0.00123 -0.00230 -0.00126
Cu2 0.00064 -0.00060 0.00000
Cu3 -0.00006 -0.00046 0.00007
Cu4 -0.00033 0.00172 -0.00022
Cu5 -0.00010 0.00174 -0.00095
Cu6 0.00059 0.00038 -0.00203
Br1 -0.00051 -0.00143 -0.00189
Br2 -0.00043 0.00473 0.00236
Br3 0.00148 -0.00341 0.00353
Br4 -0.00011 -0.00040 0.00280
Br5 0.00053 -0.00070 -0.00217
Br6 -0.00004 -0.00600 -0.00209
Br7 -0.00006 -0.00097 -0.00088
Br8 0.00437 0.00561 -0.00392
Br9 -0.00026 -0.00109 -0.00203
Br10 0.00001 -0.00056 -0.00044
Br11 -0.00029 0.00057 0.00124
Br12 0.00051 0.00005 -0.00172
Br13 0.00027 -0.00143 0.00123
Br14 0.00037 0.00122 0.00138
Br15 0.00051 -0.00089 -0.00282
Br16 0.00086 0.00569 0.00124
Br17 0.00323 -0.00249 0.00454
Br18 0.00065 0.00134 0.00037
Br19 -0.00052 0.00114 -0.00066
Br20 0.00040 -0.00364 -0.00161
Br21 0.04069 -0.05175 -0.16197
Br22 -0.00209 0.00065 -0.00320
Br23 0.00015 0.00281 0.00133
Br24 -0.00051 0.00014 0.00179
Br25 -0.00052 0.00020 0.00199
Br26 0.00050 0.00115 -0.00174
Br27 -0.00056 -0.00015 0.00230
Br28 0.00007 -0.00055 0.00173
Br29 -0.00114 -0.00255 -0.00154
Br30 -0.00141 0.00290 0.00227
Br31 -0.00256 -0.00339 0.00350
Br32 0.00035 0.00147 -0.00043
Br33 0.00007 0.00024 -0.00063
Br34 -0.00507 -0.01121 -0.02846
Br35 -0.00067 0.00131 0.00384
Br36 0.06791 0.08808 -0.10712
Br37 0.00029 0.00033 -0.00058
Br38 -0.00016 -0.00212 0.00270
Br39 0.00036 -0.00012 0.00116
Br40 -0.00031 -0.00100 -0.00059
Br41 -0.00051 -0.00104 0.00204
Br42 0.00003 0.00008 0.00174
Pb1 -0.00005 0.00172 0.00265
Pb2 0.00002 -0.00047 -0.00345
Pb3 0.00002 -0.00268 -0.00223
Pb4 -0.00005 0.00057 -0.00191
Pb5 -0.00018 0.00432 -0.00835
Pb6 -0.00005 -0.00037 -0.00106

B4 moved by 0.01500 0.00000 0.00002
B1 0.00026 -0.00037 -0.00123
B2 -0.00075 0.00110 -0.00005
B3 -0.00103 0.00117 -0.00063
B4 -0.13593 -0.06569 0.09211
B5 -0.00258 0.00076 -0.00144
B6 0.00103 0.00366 0.00088
Cu1 0.00044 0.00007 -0.00029
Cu2 0.00041 0.00027 0.00009
Cu3 -0.00012 -0.00054 0.00032
Cu4 0.00003 0.00022 -0.00021
Cu5 0.00016 -0.00072 -0.00132
Cu6 0.00032 0.00083 -0.00111
Br1 -0.00098 -0.00188 -0.00385
Br2 -0.00018 0.00357 0.00172
Br3 0.00111 -0.00350 0.00291
Br4 0.00012 -0.00144 0.00222
Br5 0.00069 -0.00064 -0.00235
Br6 -0.00017 -0.00555 -0.00137
Br7 0.00059 0.00025 0.00333
Br8 0.00365 0.00430 -0.00249
Br9 -0.00024 -0.00076 -0.00098
Br10 0.00005 -0.00167 -0.00053
Br11 -0.00042 -0.00011 0.00153
Br12 0.00074 -0.00076 -0.00212
Br13 0.00010 -0.00150 0.00129
Br14 0.00043 -0.00054 0.00067
Br15 0.04166 -0.02290 -0.05277
Br16 0.03129 0.03643 0.01015
Br17 0.00281 -0.00157 0.00423
Br18 0.00125 0.00189 -0.00050
Br19 -0.00054 0.00202 -0.00027
Br20 -0.00009 -0.00164 -0.00079
Br21 -0.00069 -0.00149 0.00248
Br22 -0.00182 0.00112 -0.00248
Br23 0.00034 0.00027 -0.00025
Br24 -0.00049 -0.00114 0.00113
Br25 -0.00064 0.00040 0.00217
Br26 0.00076 0.00146 -0.00223
Br27 -0.00071 0.00051 0.00249
Br28 -0.00023 0.00137 0.00124
Br29 -0.00183 -0.00334 -0.00452
Br30 -0.00131 0.00133 0.00147
Br31 0.06255 0.05053 -0.05053
Br32 0.00034 0.00107 -0.00128
Br33 0.00019 -0.00023 -0.00087
Br34 -0.00052 -0.00317 -0.00019
Br35 -0.00138 0.00154 0.00628
Br36 0.00138 0.00083 -0.00136
Br37 0.00032 0.00270 -0.00123
Br38 -0.00018 0.00091 0.00158
Br39 0.00045 0.00015 0.00099
Br40 -0.00047 -0.00055 -0.00005
Br41 0.00005 -0.00159 0.00105
Br42 0.00002 0.00050 0.00199
Pb1 -0.00002 0.00122 0.00044
Pb2 0.00016 0.00206 -0.00289
Pb3 -0.00006 0.00152 -0.00116
Pb4 -0.00005 -0.00244 0.00052
Pb5 -0.00017 -0.00107 -0.00251
Pb6 -0.00009 0.00075 0.00055

B4 moved by -0.01500 0.00000 -0.00002
B1 0.00097 -0.00023 0.00060
B2 -0.00087 -0.00136 -0.00186
B3 -0.00202 0.00127 0.00166
B4 0.13503 0.06035 -0.09144
B5 -0.00323 0.00109 0.00018
B6 0.00110 -0.00208 -0.00323
Cu1 0.00063 -0.00126 0.00009
Cu2 0.00058 -0.00025 0.00006
Cu3 -0.00002 -0.00039 0.00005
Cu4 -0.00055 0.00193 0.00015
Cu5 -0.00019 0.00098 0.00091
Cu6 0.00038 -0.00107 0.00016
Br1 -0.00068 -0.00144 -0.00251
Br2 -0.00050 0.00493 0.00232
Br3 0.00086 -0.00227 0.00292
Br4 -0.00036 -0.00032 0.00048
Br5 0.00055 -0.00077 -0.00218
Br6 -0.00019 -0.00595 -0.00164
Br7 0.00028 0.00005 0.00207
Br8 0.00398 0.00462 -0.00293
Br9 -0.00025 -0.00088 -0.00145
Br10 0.00005 -0.00118 -0.00055
Br11 -0.00046 0.00035 0.00143
Br12 0.00063 -0.00042 -0.00208
Br13 0.00025 -0.00150 0.00125
Br14 0.00036 0.00176 -0.00061
Br15 -0.03905 0.02085 0.04476
Br16 -0.02877 -0.02456 -0.00821
Br17 0.00290 -0.00270 0.00376
Br18 0.00005 0.00068 -0.00071
Br19 -0.00040 0.00117 -0.00133
Br20 -0.00006 -0.00189 -0.00102
Br21 -0.00028 -0.00173 0.00103
Br22 -0.00225 0.00160 -0.00307
Br23 0.00034 0.00020 -0.00120
Br24 -0.00048 -0.00048 -0.00079
Br25 -0.00049 -0.00001 0.00196
Br26 0.00043 0.00111 -0.00171
Br27 -0.00061 -0.00010 0.00212
Br28 0.00038 -0.00060 -0.00157
Br29 -0.00123 -0.00218 -0.00127
Br30 -0.00143 0.00390 0.00255
Br31 -0.06590 -0.05355 0.05363
Br32 0.00036 0.00150 -0.00075
Br33 -0.00002 0.00037 -0.00102
Br34 -0.00053 -0.00342 -0.00057
Br35 -0.00103 0.00140 0.00525
Br36 0.00196 0.00141 -0.00205
Br37 0.00044 0.00220 -0.00254
Br38 -0.00022 0.00016 0.00116
Br39 0.00037 0.00009 0.00065
Br40 -0.00028 -0.00063 -0.00185
Br41 0.00002 -0.00081 0.00073
Br42 0.00004 0.00034 0.00188
Pb1 -0.00003 0.00139 0.00145
Pb2 -0.00014 -0.00215 0.00298
Pb3 -0.00003 0.00025 0.00112
Pb4 0.00000 0.00072 0.00033
Pb5 -0.00036 -0.00020 0.00059
Pb6 -0.00006 -0.00029 -0.00016

B4 moved by -0.00057 0.01499 0.00000
B1 0.00071 -0.00049 -0.00031
B2 -0.00396 0.00459 -0.00444
B3 -0.00154 0.00110 0.00049
B4 -0.05708 -0.34837 -0.03541
B5 -0.00304 0.00122 -0.00011
B6 -0.00048 0.00555 0.00022
Cu1 0.00033 0.00050 -0.00026
Cu2 0.00013 0.00102 0.00034
Cu3 -0.00057 0.00028 0.00113
Cu4 -0.00007 -0.00010 0.00073
Cu5 0.00031 -0.00260 -0.00121
Cu6 0.00035 0.00082 -0.00130
Br1 -0.00059 -0.00211 -0.00203
Br2 0.00086 0.00158 0.00183
Br3 0.00195 -0.00454 0.00378
Br4 -0.00002 0.00267 0.00492
Br5 0.00086 -0.00089 -0.00250
Br6 -0.00021 -0.00600 -0.00164
Br7 0.00042 0.00019 0.00272
Br8 0.00387 0.00449 -0.00282
Br9 -0.00025 -0.00096 -0.00132
Br10 0.00005 -0.00191 -0.00009
Br11 -0.00029 -0.00036 0.00136
Br12 0.00076 -0.00103 -0.00206
Br13 0.00013 -0.00183 0.00119
Br14 0.00040 0.00164 0.00062
Br15 -0.02293 0.04882 0.05430
Br16 0.02892 0.20714 0.04796
Br17 0.00486 -0.00327 0.00744
Br18 0.00049 0.00096 -0.00192
Br19 -0.00014 0.00279 -0.00051
Br20 -0.00010 -0.00168 -0.00089
Br21 -0.00051 -0.00160 0.00167
Br22 -0.00208 0.00142 -0.00278
Br23 0.00034 0.00033 -0.00044
Br24 -0.00050 -0.00032 0.00117
Br25 -0.00054 0.00029 0.00183
Br26 0.00111 0.00129 -0.00297
Br27 -0.00076 0.00085 0.00237
Br28 0.00005 0.00079 -0.00170
Br29 -0.00165 -0.00347 -0.00381
Br30 -0.00068 0.00086 0.00063
Br31 0.05070 0.09388 -0.07177
Br32 0.00031 0.00084 -0.00057
Br33 0.00020 -0.00036 -0.00084
Br34 -0.00051 -0.00320 -0.00033
Br35 -0.00108 0.00140 0.00549
Br36 0.00171 0.00117 -0.00175
Br37 0.00037 0.00232 -0.00241
Br38 -0.00021 0.00038 0.00027
Br39 0.00038 0.00087 0.00081
Br40 -0.00083 -0.00074 0.00068
Br41 0.00012 -0.00180 0.00108
Br42 0.00006 -0.00096 0.00201
Pb1 -0.00004 0.00226 0.00110
Pb2 0.00029 -0.00734 -0.00092
Pb3 -0.00005 0.00085 -0.00064
Pb4 -0.00002 0.00030 0.00286
Pb5 -0.00025 -0.00138 0.00040
Pb6 -0.00007 0.00181 -0.00167

B4 moved by 0.00057 -0.01499 0.00000
B1 0.00053 -0.00010 -0.00031
B2 0.00234 -0.00488 0.00251
B3 -0.00152 0.00134 0.00056
B4 0.05872 0.36063 0.04302
B5 -0.00277 0.00062 -0.00115
B6 0.00261 -0.00399 -0.00258
Cu1 0.00075 -0.00169 0.00005
Cu2 0.00087 -0.00101 -0.00018
Cu3 0.00043 -0.00122 -0.00077
Cu4 -0.00045 0.00225 -0.00080
Cu5 -0.00035 0.00289 0.00080
Cu6 0.00035 -0.00107 0.00035
Br1 -0.00107 -0.00120 -0.00432
Br2 -0.00154 0.00693 0.00222
Br3 0.00002 -0.00123 0.00205
Br4 -0.00021 -0.00445 -0.00228
Br5 0.00038 -0.00053 -0.00202
Br6 -0.00015 -0.00549 -0.00138
Br7 0.00044 0.00011 0.00267
Br8 0.00376 0.00443 -0.00260
Br9 -0.00024 -0.00068 -0.00112
Br10 0.00004 -0.00093 -0.00099
Br11 -0.00059 0.00060 0.00160
Br12 0.00062 -0.00016 -0.00213
Br13 0.00021 -0.00117 0.00135
Br14 0.00039 -0.00041 -0.00056
Br15 0.02464 -0.05177 -0.06208
Br16 -0.03054 -0.21194 -0.05152
Br17 0.00084 -0.00101 0.00056
Br18 0.00082 0.00163 0.00072
Br19 -0.00080 0.00037 -0.00102
Br20 -0.00005 -0.00184 -0.00092
Br21 -0.00045 -0.00161 0.00184
Br22 -0.00198 0.00130 -0.00278
Br23 0.00033 0.00013 -0.00102
Br24 -0.00048 -0.00129 -0.00085
Br25 -0.00060 0.00010 0.00229
Br26 0.00007 0.00128 -0.00095
Br27 -0.00055 -0.00045 0.00224
Br28 0.00011 -0.00004 0.00138
Br29 -0.00141 -0.00205 -0.00198
Br30 -0.00206 0.00437 0.00340
Br31 -0.05155 -0.09689 0.07320
Br32 0.00038 0.00173 -0.00146
Br33 -0.00003 0.00050 -0.00106
Br34 -0.00054 -0.00340 -0.00044
Br35 -0.00133 0.00154 0.00604
Br36 0.00163 0.00107 -0.00166
Br37 0.00039 0.00259 -0.00136
Br38 -0.00019 0.00069 0.00247
Br39 0.00044 -0.00063 0.00082
Br40 0.00006 -0.00045 -0.00256
Br41 -0.00005 -0.00060 0.00071
Br42 0.00000 0.00181 0.00185
Pb1 -0.00001 0.00035 0.00079
Pb2 -0.00026 0.00728 0.00104
Pb3 -0.00004 0.00092 0.00060
Pb4 -0.00003 -0.00203 -0.00202
Pb5 -0.00029 0.00012 -0.00232
Pb6 -0.00007 -0.00136 0.00208

B4 moved by -0.00030 -0.00359 0.01456
B1 0.00142 -0.00021 0.00168
B2 -0.00151 -0.00027 -0.00391
B3 -0.00258 0.00132 0.00296
B4 0.10695 0.04425 -0.29616
B5 -0.00367 0.00137 0.00129
B6 0.00127 -0.00424 -0.00590
Cu1 0.00065 -0.00155 0.00021
Cu2 0.00054 -0.00017 0.00015
Cu3 -0.00016 -0.00003 0.00021
Cu4 -0.00096 0.00258 0.00074
Cu5 -0.00039 0.00059 0.00153
Cu6 0.00035 -0.00191 0.00054
Br1 -0.00053 -0.00156 -0.00139
Br2 -0.00043 0.00477 0.00257
Br3 0.00094 -0.00201 0.00327
Br4 0.00025 0.00116 0.00026
Br5 0.00057 -0.00091 -0.00219
Br6 -0.00022 -0.00626 -0.00185
Br7 0.00009 -0.00006 0.00134
Br8 0.00419 0.00483 -0.00324
Br9 -0.00025 -0.00100 -0.00177
Br10 0.00005 -0.00105 -0.00035
Br11 -0.00042 0.00042 0.00134
Br12 0.00061 -0.00040 -0.00206
Br13 0.00032 -0.00161 0.00120
Br14 0.00036 0.00322 -0.00131
Br15 -0.04471 0.04838 0.15096
Br16 0.00299 0.00558 0.02672
Br17 0.00313 -0.00299 0.00445
Br18 0.00084 -0.00124 -0.00255
Br19 0.00000 0.00114 -0.00165
Br20 -0.00005 -0.00200 -0.00115
Br21 -0.00005 -0.00186 0.00019
Br22 -0.00252 0.00190 -0.00343
Br23 0.00034 0.00018 -0.00170
Br24 -0.00046 0.00007 -0.00173
Br25 -0.00038 -0.00025 0.00173
Br26 0.00045 0.00090 -0.00173
Br27 -0.00063 -0.00008 0.00194
Br28 0.00011 -0.00056 -0.00174
Br29 -0.00091 -0.00166 0.00070
Br30 -0.00196 0.00484 0.00323
Br31 -0.06469 -0.09480 0.11311
Br32 0.00036 0.00157 -0.00021
Br33 -0.00010 0.00056 -0.00102
Br34 -0.00054 -0.00356 -0.00078
Br35 -0.00078 0.00129 0.00456
Br36 0.00230 0.00175 -0.00245
Br37 0.00039 0.00200 -0.00331
Br38 -0.00017 -0.00006 0.00008
Br39 0.00038 0.00027 0.00045
Br40 -0.00028 -0.00031 -0.00173
Br41 0.00004 -0.00056 0.00062
Br42 0.00007 -0.00037 0.00187
Pb1 -0.00005 0.00185 0.00213
Pb2 -0.00013 -0.00488 0.00743
Pb3 -0.00001 -0.00052 0.00233
Pb4 -0.00011 0.00263 0.00252
Pb5 -0.00028 -0.00022 0.00246
Pb6 -0.00004 -0.00026 -0.00146

B4 moved by 0.00030 0.00359 -0.01456
B1 -0.00019 -0.00038 -0.00230
B2 -0.00012 0.00002 0.00196
B3 -0.00048 0.00111 -0.00192
B4 -0.10784 -0.05948 0.29134
B5 -0.00215 0.00047 -0.00256
B6 0.00086 0.00582 0.00354
Cu1 0.00043 0.00036 -0.00042
Cu2 0.00046 0.00019 0.00001
Cu3 0.00002 -0.00090 0.00016
Cu4 0.00044 -0.00044 -0.00080
Cu5 0.00035 -0.00032 -0.00194
Cu6 0.00035 0.00168 -0.00148
Br1 -0.00113 -0.00176 -0.00495
Br2 -0.00024 0.00372 0.00148
Br3 0.00103 -0.00376 0.00257
Br4 -0.00048 -0.00291 0.00245
Br5 0.00068 -0.00051 -0.00234
Br6 -0.00014 -0.00523 -0.00116
Br7 0.00077 0.00036 0.00406
Br8 0.00344 0.00409 -0.00219
Br9 -0.00024 -0.00064 -0.00066
Br10 0.00005 -0.00179 -0.00072
Br11 -0.00046 -0.00018 0.00162
Br12 0.00077 -0.00079 -0.00214
Br13 0.00003 -0.00139 0.00134
Br14 0.00043 -0.00199 0.00138
Br15 0.04287 -0.04588 -0.15120
Br16 -0.00086 0.00735 -0.02442
Br17 0.00259 -0.00129 0.00357
Br18 0.00047 0.00380 0.00132
Br19 -0.00095 0.00205 0.00006
Br20 -0.00010 -0.00153 -0.00066
Br21 -0.00091 -0.00135 0.00332
Br22 -0.00154 0.00082 -0.00213
Br23 0.00033 0.00029 0.00025
Br24 -0.00051 -0.00168 0.00205
Br25 -0.00076 0.00064 0.00240
Br26 0.00074 0.00166 -0.00221
Br27 -0.00068 0.00049 0.00266
Br28 0.00005 0.00132 0.00141
Br29 -0.00215 -0.00386 -0.00648
Br30 -0.00078 0.00036 0.00079
Br31 0.06614 0.09611 -0.11266
Br32 0.00034 0.00100 -0.00182
Br33 0.00027 -0.00042 -0.00087
Br34 -0.00052 -0.00303 0.00002
Br35 -0.00163 0.00165 0.00697
Br36 0.00105 0.00049 -0.00096
Br37 0.00037 0.00290 -0.00046
Br38 -0.00023 0.00113 0.00265
Br39 0.00044 -0.00003 0.00118
Br40 -0.00047 -0.00088 -0.00016
Br41 0.00003 -0.00185 0.00117
Br42 0.00000 0.00122 0.00200
Pb1 -0.00001 0.00077 -0.00025
Pb2 0.00015 0.00476 -0.00730
Pb3 -0.00008 0.00228 -0.00237
Pb4 0.00007 -0.00433 -0.00165
Pb5 -0.00025 -0.00105 -0.00438
Pb6 -0.00010 0.00072 0.00185

B5 moved by 0.01500 0.00000 0.00002
B1 0.00064 0.00117 0.00045
B2 -0.00112 -0.00022 -0.00188
B3 -0.00071 0.00454 0.00276
B4 0.00085 -0.00108 -0.00115
B5 -0.14378 -0.07427 0.08470
B6 0.00051 0.00074 -0.00237
Cu1 0.00056 0.00061 -0.00062
Cu2 0.00075 -0.00041 -0.00067
Cu3 0.00041 -0.00168 0.00000
Cu4 -0.00034 0.00096 0.00019
Cu5 -0.00009 0.00042 -0.00013
Cu6 0.00023 0.00055 -0.00058
Br1 -0.00070 -0.00157 -0.00251
Br2 -0.00036 0.00438 0.00213
Br3 0.00127 -0.00321 0.00329
Br4 -0.00012 -0.00084 0.00159
Br5 0.00052 -0.00047 -0.00212
Br6 0.03115 0.02925 0.01221
Br7 0.00026 -0.00011 0.00207
Br8 0.07292 0.06270 -0.05199
Br9 -0.00002 -0.00139 -0.00038
Br10 0.00009 -0.00275 0.00018
Br11 -0.00071 -0.00069 0.00256
Br12 0.00071 -0.00063 -0.00189
Br13 -0.00022 -0.00120 0.00135
Br14 0.00039 0.00033 0.00005
Br15 0.00083 -0.00105 -0.00386
Br16 0.00091 0.00566 0.00099
Br17 0.00306 -0.00232 0.00430
Br18 0.00058 0.00157 0.00007
Br19 -0.00051 0.00154 -0.00082
Br20 0.00009 -0.00260 -0.00123
Br21 -0.00028 -0.00226 -0.00008
Br22 -0.00197 0.00166 -0.00246
Br23 0.00034 -0.00002 -0.00101
Br24 -0.00049 -0.00083 0.00018
Br25 -0.00047 0.00052 0.00170
Br26 0.00045 0.00167 -0.00184
Br27 -0.00059 0.00018 0.00219
Br28 0.00008 0.00082 -0.00011
Br29 -0.00128 -0.00263 -0.00214
Br30 -0.00137 0.00277 0.00220
Br31 -0.00215 -0.00285 0.00294
Br32 0.00036 0.00132 -0.00051
Br33 0.00010 -0.00039 -0.00080
Br34 -0.00131 -0.00525 -0.00096
Br35 0.03860 -0.01798 -0.04383
Br36 0.00148 0.00049 -0.00167
Br37 0.00085 0.00301 -0.00200
Br38 -0.00060 0.00175 0.00286
Br39 0.00048 -0.00006 0.00076
Br40 -0.00037 -0.00082 -0.00088
Br41 0.00014 -0.00151 0.00089
Br42 0.00002 0.00012 0.00301
Pb1 0.00022 0.00370 -0.00235
Pb2 0.00002 -0.00011 -0.00041
Pb3 -0.00007 0.00157 0.00033
Pb4 0.00010 -0.00142 -0.00116
Pb5 -0.00028 -0.00228 -0.00048
Pb6 -0.00009 0.00092 -0.00104

B5 moved by -0.01500 0.00000 -0.00002
B1 0.00060 -0.00178 -0.00106
B2 -0.00049 -0.00005 -0.00002
B3 -0.00236 -0.00213 -0.00174
B4 0.00020 -0.00084 0.00045
B5 0.14042 0.07986 -0.08749
B6 0.00162 0.00081 0.00001
Cu1 0.00052 -0.00179 0.00042
Cu2 0.00025 0.00043 0.00083
Cu3 -0.00055 0.00076 0.00037
Cu4 -0.00018 0.00119 -0.00025
Cu5 0.00006 -0.00016 -0.00027
Cu6 0.00046 -0.00079 -0.00036
Br1 -0.00096 -0.00175 -0.00385
Br2 -0.00031 0.00413 0.00192
Br3 0.00069 -0.00255 0.00254
Br4 -0.00012 -0.00093 0.00114
Br5 0.00072 -0.00095 -0.00241
Br6 -0.03228 -0.04136 -0.01547
Br7 0.00060 0.00041 0.00332
Br8 -0.06638 -0.05671 0.04911
Br9 -0.00047 -0.00025 -0.00203
Br10 0.00000 -0.00009 -0.00126
Br11 -0.00017 0.00093 0.00039
Br12 0.00067 -0.00056 -0.00231
Br13 0.00057 -0.00180 0.00117
Br14 0.00040 0.00089 0.00002
Br15 0.00116 -0.00123 -0.00486
Br16 0.00091 0.00535 0.00071
Br17 0.00265 -0.00193 0.00369
Br18 0.00074 0.00102 -0.00126
Br19 -0.00044 0.00164 -0.00079
Br20 -0.00024 -0.00092 -0.00058
Br21 -0.00068 -0.00095 0.00360
Br22 -0.00209 0.00107 -0.00310
Br23 0.00033 0.00049 -0.00044
Br24 -0.00048 -0.00079 0.00016
Br25 -0.00067 -0.00013 0.00243
Br26 0.00073 0.00090 -0.00209
Br27 -0.00073 0.00023 0.00242
Br28 0.00008 -0.00007 -0.00023
Br29 -0.00178 -0.00288 -0.00365
Br30 -0.00137 0.00248 0.00183
Br31 -0.00184 -0.00247 0.00250
Br32 0.00034 0.00124 -0.00152
Br33 0.00008 0.00052 -0.00110
Br34 0.00026 -0.00131 0.00021
Br35 -0.04162 0.02073 0.05460
Br36 0.00187 0.00176 -0.00174
Br37 -0.00008 0.00191 -0.00176
Br38 0.00019 -0.00069 -0.00015
Br39 0.00035 0.00030 0.00087
Br40 -0.00039 -0.00036 -0.00102
Br41 -0.00008 -0.00090 0.00089
Br42 0.00005 0.00073 0.00086
Pb1 -0.00027 -0.00112 0.00423
Pb2 0.00001 -0.00002 0.00049
Pb3 -0.00003 0.00020 -0.00037
Pb4 -0.00014 -0.00029 0.00201
Pb5 -0.00026 0.00103 -0.00145
Pb6 -0.00006 -0.00046 0.00144

B5 moved by -0.00057 0.01499 0.00000
B1 -0.00207 0.00431 -0.00342
B2 -0.00072 -0.00034 -0.00094
B3 0.00023 0.00612 0.00193
B4 0.00035 -0.00066 0.00021
B5 -0.07461 -0.35011 -0.05332
B6 0.00106 0.00074 -0.00117
Cu1 0.00057 0.00045 -0.00075
Cu2 0.00084 -0.00151 -0.00064
Cu3 0.00070 -0.00280 0.00100
Cu4 -0.00102 0.00172 0.00114
Cu5 -0.00032 0.00120 0.00018
Cu6 0.00013 0.00096 -0.00053
Br1 -0.00085 -0.00162 -0.00318
Br2 -0.00038 0.00433 0.00203
Br3 0.00096 -0.00288 0.00286
Br4 -0.00012 -0.00102 0.00124
Br5 0.00058 -0.00019 -0.00228
Br6 0.03605 0.20047 0.06504
Br7 0.00065 -0.00028 0.00371
Br8 0.06033 0.10576 -0.06993
Br9 -0.00022 0.00256 0.00255
Br10 0.00004 -0.00022 -0.00004
Br11 -0.00081 -0.00026 0.00232
Br12 0.00071 -0.00039 -0.00198
Br13 -0.00057 -0.00036 0.00135
Br14 0.00040 0.00016 0.00044
Br15 0.00112 -0.00124 -0.00466
Br16 0.00089 0.00527 0.00071
Br17 0.00281 -0.00203 0.00401
Br18 0.00066 0.00118 -0.00106
Br19 -0.00036 0.00115 -0.00105
Br20 0.00087 -0.00431 -0.00109
Br21 -0.00041 -0.00235 0.00075
Br22 -0.00027 0.00018 0.00025
Br23 0.00032 -0.00019 -0.00027
Br24 -0.00046 -0.00205 0.00020
Br25 0.00021 0.00058 0.00062
Br26 0.00037 0.00205 -0.00211
Br27 -0.00054 -0.00011 0.00203
Br28 0.00007 0.00024 -0.00122
Br29 -0.00151 -0.00277 -0.00298
Br30 -0.00137 0.00269 0.00205
Br31 -0.00194 -0.00261 0.00259
Br32 0.00036 0.00137 -0.00077
Br33 0.00016 -0.00039 -0.00086
Br34 -0.00156 -0.00508 -0.00161
Br35 -0.02229 0.04616 0.05584
Br36 0.00073 -0.00052 -0.00086
Br37 0.00024 0.00219 -0.00319
Br38 -0.00022 0.00086 0.00019
Br39 0.00053 -0.00037 0.00076
Br40 -0.00027 -0.00112 -0.00104
Br41 0.00006 -0.00159 0.00099
Br42 0.00002 0.00081 0.00280
Pb1 0.00025 -0.00623 0.00001
Pb2 -0.00001 0.00082 0.00027
Pb3 -0.00005 0.00229 -0.00175
Pb4 -0.00001 -0.00154 0.00162
Pb5 -0.00027 0.00026 0.00132
Pb6 -0.00008 0.00019 -0.00031

B5 moved by 0.00057 -0.01499 0.00000
B1 0.00332 -0.00490 0.00281
B2 -0.00089 0.00007 -0.00097
B3 -0.00329 -0.00370 -0.00090
B4 0.00070 -0.00126 -0.00091
B5 0.06875 0.34010 0.04191
B6 0.00107 0.00081 -0.00119
Cu1 0.00051 -0.00163 0.00055
Cu2 0.00015 0.00151 0.00080
Cu3 -0.00084 0.00187 -0.00062
Cu4 0.00050 0.00044 -0.00118
Cu5 0.00029 -0.00094 -0.00058
Cu6 0.00056 -0.00120 -0.00041
Br1 -0.00081 -0.00170 -0.00318
Br2 -0.00030 0.00418 0.00202
Br3 0.00100 -0.00288 0.00297
Br4 -0.00012 -0.00076 0.00150
Br5 0.00066 -0.00122 -0.00226
Br6 -0.03263 -0.19790 -0.06173
Br7 0.00021 0.00057 0.00168
Br8 -0.05653 -0.09983 0.06867
Br9 -0.00028 -0.00419 -0.00490
Br10 0.00005 -0.00263 -0.00103
Br11 -0.00007 0.00050 0.00063
Br12 0.00067 -0.00080 -0.00222
Br13 0.00092 -0.00265 0.00114
Br14 0.00039 0.00106 -0.00036
Br15 0.00087 -0.00104 -0.00406
Br16 0.00093 0.00574 0.00099
Br17 0.00290 -0.00223 0.00398
Br18 0.00066 0.00140 -0.00014
Br19 -0.00059 0.00204 -0.00056
Br20 -0.00102 0.00078 -0.00072
Br21 -0.00055 -0.00086 0.00277
Br22 -0.00378 0.00255 -0.00581
Br23 0.00035 0.00065 -0.00117
Br24 -0.00052 0.00043 0.00015
Br25 -0.00135 -0.00020 0.00348
Br26 0.00081 0.00052 -0.00183
Br27 -0.00078 0.00052 0.00257
Br28 0.00008 0.00051 0.00087
Br29 -0.00155 -0.00274 -0.00281
Br30 -0.00137 0.00256 0.00199
Br31 -0.00206 -0.00272 0.00284
Br32 0.00034 0.00119 -0.00126
Br33 0.00002 0.00052 -0.00103
Br34 0.00051 -0.00149 0.00085
Br35 0.01995 -0.04242 -0.04463
Br36 0.00262 0.00276 -0.00255
Br37 0.00053 0.00272 -0.00057
Br38 -0.00018 0.00019 0.00252
Br39 0.00030 0.00061 0.00087
Br40 -0.00050 -0.00006 -0.00086
Br41 0.00001 -0.00082 0.00080
Br42 0.00005 0.00004 0.00108
Pb1 -0.00030 0.00877 0.00184
Pb2 0.00004 -0.00094 -0.00020
Pb3 -0.00004 -0.00051 0.00169
Pb4 -0.00003 -0.00017 -0.00077
Pb5 -0.00026 -0.00151 -0.00323
Pb6 -0.00007 0.00027 0.00070

B5 moved by -0.00030 -0.00359 0.01456
B1 -0.00060 -0.00019 -0.00380
B2 -0.00008 -0.00009 0.00101
B3 -0.00203 -0.00402 -0.00440
B4 -0.00023 -0.00055 0.00156
B5 0.10303 0.04856 -0.28725
B6 0.00218 0.00086 0.00125
Cu1 0.00064 -0.00203 0.00063
Cu2 0.00037 -0.00056 0.00138
Cu3 -0.00082 0.00124 0.00118
Cu4 -0.00032 0.00154 0.00011
Cu5 -0.00005 0.00010 -0.00009
Cu6 0.00044 -0.00082 -0.00023
Br1 -0.00111 -0.00182 -0.00458
Br2 -0.00031 0.00405 0.00180
Br3 0.00039 -0.00222 0.00213
Br4 -0.00012 -0.00105 0.00084
Br5 0.00072 -0.00085 -0.00258
Br6 0.00498 0.00825 0.02933
Br7 0.00085 0.00029 0.00464
Br8 -0.06447 -0.09343 0.09749
Br9 0.00010 0.00157 -0.00206
Br10 -0.00001 0.00154 -0.00194
Br11 -0.00018 0.00044 0.00110
Br12 0.00062 -0.00026 -0.00246
Br13 0.00065 -0.00138 0.00064
Br14 0.00040 0.00099 0.00028
Br15 0.00140 -0.00138 -0.00554
Br16 0.00091 0.00506 0.00051
Br17 0.00240 -0.00165 0.00337
Br18 0.00068 0.00079 -0.00204
Br19 -0.00036 0.00150 -0.00088
Br20 0.00001 -0.00144 -0.00031
Br21 -0.00096 -0.00052 0.00541
Br22 -0.00156 0.00025 -0.00176
Br23 0.00031 0.00053 0.00019
Br24 -0.00047 -0.00154 0.00019
Br25 -0.00066 -0.00011 0.00240
Br26 0.00077 0.00073 -0.00233
Br27 -0.00071 0.00011 0.00235
Br28 0.00010 -0.00038 -0.00123
Br29 -0.00203 -0.00302 -0.00445
Br30 -0.00137 0.00235 0.00165
Br31 -0.00165 -0.00225 0.00221
Br32 0.00034 0.00123 -0.00199
Br33 0.00009 0.00061 -0.00118
Br34 0.00037 -0.00078 0.00103
Br35 -0.04417 0.04046 0.15558
Br36 0.00177 0.00203 -0.00135
Br37 0.00058 0.00000 -0.00343
Br38 -0.00018 -0.00068 -0.00033
Br39 0.00036 0.00021 0.00088
Br40 -0.00031 -0.00044 -0.00117
Br41 -0.00010 -0.00081 0.00087
Br42 0.00005 0.00130 -0.00003
Pb1 -0.00018 -0.00468 0.00901
Pb2 0.00000 0.00052 0.00111
Pb3 -0.00002 0.00025 -0.00192
Pb4 -0.00004 -0.00022 0.00394
Pb5 -0.00035 0.00309 0.00063
Pb6 -0.00004 -0.00129 0.00261

B5 moved by 0.00030 0.00359 -0.01456
B1 0.00186 -0.00043 0.00322
B2 -0.00153 -0.00018 -0.00292
B3 -0.00104 0.00644 0.00544
B4 0.00128 -0.00137 -0.00227
B5 -0.10767 -0.03476 0.29285
B6 -0.00005 0.00069 -0.00362
Cu1 0.00043 0.00084 -0.00084
Cu2 0.00062 0.00057 -0.00122
Cu3 0.00068 -0.00216 -0.00081
Cu4 -0.00020 0.00061 -0.00017
Cu5 0.00002 0.00015 -0.00031
Cu6 0.00026 0.00057 -0.00071
Br1 -0.00055 -0.00150 -0.00177
Br2 -0.00036 0.00445 0.00225
Br3 0.00157 -0.00354 0.00370
Br4 -0.00011 -0.00072 0.00189
Br5 0.00052 -0.00057 -0.00195
Br6 -0.00566 -0.02129 -0.03326
Br7 0.00001 0.00001 0.00074
Br8 0.06710 0.09641 -0.09941
Br9 -0.00060 -0.00322 -0.00035
Br10 0.00010 -0.00440 0.00088
Br11 -0.00070 -0.00019 0.00184
Br12 0.00076 -0.00092 -0.00174
Br13 -0.00030 -0.00164 0.00186
Br14 0.00039 0.00023 -0.00021
Br15 0.00059 -0.00090 -0.00318
Br16 0.00091 0.00595 0.00119
Br17 0.00332 -0.00261 0.00462
Br18 0.00063 0.00180 0.00085
Br19 -0.00058 0.00168 -0.00073
Br20 -0.00016 -0.00207 -0.00151
Br21 0.00000 -0.00269 -0.00190
Br22 -0.00251 0.00249 -0.00382
Br23 0.00036 -0.00007 -0.00165
Br24 -0.00051 -0.00007 0.00015
Br25 -0.00048 0.00050 0.00172
Br26 0.00041 0.00184 -0.00161
Br27 -0.00060 0.00030 0.00226
Br28 0.00005 0.00113 0.00089
Br29 -0.00102 -0.00250 -0.00133
Br30 -0.00137 0.00290 0.00239
Br31 -0.00235 -0.00308 0.00323
Br32 0.00036 0.00133 -0.00004
Br33 0.00008 -0.00047 -0.00072
Br34 -0.00142 -0.00577 -0.00178
Br35 0.04591 -0.04199 -0.15346
Br36 0.00158 0.00022 -0.00206
Br37 0.00019 0.00494 -0.00031
Br38 -0.00023 0.00173 0.00304
Br39 0.00047 0.00003 0.00075
Br40 -0.00045 -0.00074 -0.00073
Br41 0.00017 -0.00160 0.00092
Br42 0.00002 -0.00046 0.00391
Pb1 0.00014 0.00729 -0.00718
Pb2 0.00003 -0.00064 -0.00103
Pb3 -0.00008 0.00152 0.00188
Pb4 0.00000 -0.00149 -0.00310
Pb5 -0.00019 -0.00435 -0.00256
Pb6 -0.00010 0.00175 -0.00222

B6 moved by 0.01500 0.00000 0.00002
B1 0.00090 -0.00012 0.00049
B2 0.00011 -0.00318 -0.00297
B3 -0.00186 0.00134 0.00142
B4 0.00049 -0.00249 -0.00054
B5 -0.00346 0.00089 0.00050
B6 -0.14451 0.07887 -0.08724
Cu1 0.00026 0.00053 0.00090
Cu2 0.00067 -0.00106 0.00069
Cu3 0.00003 -0.00127 0.00037
Cu4 -0.00017 0.00067 -0.00007
Cu5 0.00011 0.00018 -0.00042
Cu6 -0.00001 0.00093 -0.00048
Br1 -0.00073 -0.00104 -0.00138
Br2 -0.00121 0.00602 0.00235
Br3 0.07344 -0.05781 0.05575
Br4 -0.00011 -0.00065 0.00158
Br5 0.00052 -0.00040 -0.00232
Br6 -0.00016 -0.00587 -0.00167
Br7 0.00029 0.00005 0.00220
Br8 0.00411 0.00478 -0.00307
Br9 -0.00029 -0.00106 -0.00182
Br10 0.00008 -0.00177 -0.00069
Br11 -0.00047 0.00013 0.00132
Br12 0.00105 -0.00051 -0.00324
Br13 0.00016 -0.00102 0.00106
Br14 0.00040 0.00064 -0.00002
Br15 0.00083 -0.00089 -0.00390
Br16 0.00104 0.00648 0.00108
Br17 0.00272 -0.00157 0.00400
Br18 0.00105 0.00190 -0.00160
Br19 -0.00055 0.00165 -0.00074
Br20 -0.00006 -0.00193 -0.00104
Br21 -0.00033 -0.00171 0.00113
Br22 -0.00219 0.00152 -0.00300
Br23 0.00034 0.00018 -0.00096
Br24 -0.00049 -0.00056 0.00011
Br25 -0.00060 0.00048 0.00202
Br26 0.00055 0.00152 -0.00195
Br27 -0.00064 0.00031 0.00231
Br28 0.00009 0.00142 -0.00084
Br29 0.03631 0.01715 0.04511
Br30 0.03237 -0.03943 -0.01258
Br31 -0.00159 -0.00287 0.00204
Br32 0.00087 0.00088 -0.00102
Br33 0.00028 -0.00044 -0.00128
Br34 -0.00056 -0.00347 -0.00050
Br35 -0.00097 0.00140 0.00503
Br36 0.00188 0.00134 -0.00198
Br37 0.00038 0.00241 -0.00238
Br38 -0.00020 0.00086 0.00037
Br39 0.00053 -0.00019 0.00071
Br40 -0.00060 -0.00084 -0.00052
Br41 0.00015 -0.00168 0.00071
Br42 -0.00015 -0.00064 0.00062
Pb1 0.00004 0.00174 0.00241
Pb2 0.00003 -0.00068 -0.00013
Pb3 -0.00005 0.00094 0.00047
Pb4 0.00024 -0.00257 0.00345
Pb5 -0.00026 -0.00126 0.00020
Pb6 -0.00013 0.00180 -0.00007

B6 moved by -0.01500 0.00000 -0.00002
B1 0.00033 -0.00047 -0.00111
B2 -0.00173 0.00293 0.00108
B3 -0.00120 0.00109 -0.00038
B4 0.00056 0.00059 -0.00018
B5 -0.00235 0.00095 -0.00177
B6 0.14959 -0.08076 0.08717
Cu1 0.00082 -0.00171 -0.00111
Cu2 0.00033 0.00109 -0.00054
Cu3 -0.00017 0.00034 -0.00001
Cu4 -0.00035 0.00148 0.00001
Cu5 -0.00015 0.00008 0.00002
Cu6 0.00071 -0.00118 -0.00046
Br1 -0.00093 -0.00228 -0.00499
Br2 0.00054 0.00247 0.00168
Br3 -0.07293 0.05513 -0.05289
Br4 -0.00013 -0.00112 0.00116
Br5 0.00072 -0.00102 -0.00221
Br6 -0.00020 -0.00562 -0.00134
Br7 0.00057 0.00025 0.00320
Br8 0.00352 0.00413 -0.00235
Br9 -0.00020 -0.00057 -0.00061
Br10 0.00002 -0.00107 -0.00039
Br11 -0.00041 0.00011 0.00165
Br12 0.00031 -0.00068 -0.00094
Br13 0.00018 -0.00198 0.00148
Br14 0.00039 0.00058 0.00009
Br15 0.00117 -0.00139 -0.00482
Br16 0.00078 0.00452 0.00062
Br17 0.00300 -0.00269 0.00399
Br18 0.00026 0.00070 0.00038
Br19 -0.00039 0.00154 -0.00088
Br20 -0.00009 -0.00159 -0.00077
Br21 -0.00063 -0.00150 0.00239
Br22 -0.00187 0.00120 -0.00255
Br23 0.00033 0.00029 -0.00049
Br24 -0.00049 -0.00106 0.00023
Br25 -0.00054 -0.00009 0.00211
Br26 0.00063 0.00105 -0.00199
Br27 -0.00068 0.00010 0.00230
Br28 0.00007 -0.00067 0.00049
Br29 -0.04005 -0.02252 -0.05031
Br30 -0.03593 0.04487 0.01670
Br31 -0.00240 -0.00246 0.00341
Br32 -0.00016 0.00167 -0.00102
Br33 -0.00010 0.00058 -0.00061
Br34 -0.00050 -0.00312 -0.00026
Br35 -0.00145 0.00154 0.00650
Br36 0.00146 0.00090 -0.00143
Br37 0.00038 0.00249 -0.00140
Br38 -0.00021 0.00021 0.00237
Br39 0.00030 0.00043 0.00092
Br40 -0.00015 -0.00034 -0.00139
Br41 -0.00009 -0.00073 0.00107
Br42 0.00022 0.00150 0.00326
Pb1 -0.00009 0.00088 -0.00054
Pb2 0.00000 0.00056 0.00021
Pb3 -0.00004 0.00083 -0.00052
Pb4 -0.00028 0.00090 -0.00260
Pb5 -0.00028 -0.00001 -0.00212
Pb6 -0.00001 -0.00136 0.00048

B6 moved by -0.00057 0.01499 0.00000
B1 0.00076 -0.00002 0.00028
B2 -0.00278 0.00474 0.00042
B3 -0.00165 0.00099 0.00055
B4 0.00340 0.00397 -0.00426
B5 -0.00293 0.00089 -0.00059
B6 0.08610 -0.33371 -0.04039
Cu1 0.00098 -0.00341 -0.00107
Cu2 0.00054 0.00106 -0.00070
Cu3 -0.00024 0.00063 0.00000
Cu4 -0.00056 0.00221 0.00023
Cu5 -0.00058 0.00086 0.00079
Cu6 0.00073 -0.00133 0.00066
Br1 -0.00081 -0.00241 -0.00420
Br2 0.00087 0.00241 0.00081
Br3 -0.06200 0.09403 -0.06953
Br4 -0.00015 -0.00129 0.00181
Br5 0.00069 -0.00117 -0.00212
Br6 -0.00018 -0.00567 -0.00148
Br7 0.00032 0.00006 0.00237
Br8 0.00385 0.00448 -0.00279
Br9 -0.00025 -0.00094 -0.00170
Br10 0.00008 -0.00160 -0.00155
Br11 -0.00041 0.00060 0.00154
Br12 0.00032 -0.00082 -0.00059
Br13 0.00027 -0.00209 0.00148
Br14 0.00042 -0.00060 0.00007
Br15 0.00078 -0.00153 -0.00313
Br16 0.00008 0.00276 0.00078
Br17 0.00377 -0.00375 0.00482
Br18 0.00076 0.00463 0.00248
Br19 -0.00030 0.00124 -0.00102
Br20 -0.00003 -0.00200 -0.00102
Br21 -0.00046 -0.00157 0.00176
Br22 -0.00210 0.00143 -0.00291
Br23 0.00034 0.00011 -0.00085
Br24 -0.00049 -0.00124 0.00058
Br25 -0.00045 -0.00024 0.00195
Br26 0.00059 0.00084 -0.00188
Br27 -0.00062 -0.00026 0.00211
Br28 0.00005 0.00142 0.00031
Br29 0.01709 0.04385 0.05040
Br30 -0.04265 0.19397 0.05671
Br31 -0.00383 -0.00409 0.00625
Br32 0.00062 0.00108 -0.00216
Br33 -0.00014 0.00145 -0.00100
Br34 -0.00049 -0.00318 -0.00038
Br35 -0.00123 0.00146 0.00563
Br36 0.00173 0.00120 -0.00170
Br37 0.00038 0.00254 -0.00165
Br38 -0.00022 0.00094 0.00218
Br39 0.00033 0.00034 0.00066
Br40 0.00020 -0.00043 -0.00213
Br41 -0.00014 -0.00035 0.00091
Br42 0.00004 0.00084 0.00062
Pb1 -0.00001 0.00069 0.00220
Pb2 0.00001 0.00130 -0.00167
Pb3 -0.00006 0.00175 0.00020
Pb4 0.00007 -0.00759 -0.00006
Pb5 -0.00026 -0.00070 -0.00146
Pb6 -0.00013 0.00122 0.00246

B6 moved by 0.00057 -0.01499 0.00000
B1 0.00048 -0.00058 -0.00090
B2 0.00116 -0.00500 -0.00231
B3 -0.00140 0.00144 0.00049
B4 -0.00235 -0.00590 0.00355
B5 -0.00289 0.00096 -0.00067
B6 -0.08483 0.34792 0.04768
Cu1 0.00010 0.00225 0.00086
Cu2 0.00045 -0.00104 0.00085
Cu3 0.00011 -0.00156 0.00036
Cu4 0.00003 -0.00006 -0.00029
Cu5 0.00055 -0.00060 -0.00119
Cu6 -0.00004 0.00109 -0.00161
Br1 -0.00085 -0.00091 -0.00216
Br2 -0.00154 0.00607 0.00323
Br3 0.06020 -0.09721 0.07116
Br4 -0.00009 -0.00048 0.00092
Br5 0.00055 -0.00025 -0.00241
Br6 -0.00018 -0.00582 -0.00153
Br7 0.00055 0.00025 0.00303
Br8 0.00379 0.00444 -0.00263
Br9 -0.00024 -0.00069 -0.00074
Br10 0.00001 -0.00125 0.00048
Br11 -0.00047 -0.00036 0.00142
Br12 0.00105 -0.00037 -0.00358
Br13 0.00008 -0.00090 0.00106
Br14 0.00037 0.00183 0.00000
Br15 0.00121 -0.00075 -0.00559
Br16 0.00174 0.00826 0.00093
Br17 0.00195 -0.00051 0.00317
Br18 0.00056 -0.00205 -0.00375
Br19 -0.00064 0.00194 -0.00059
Br20 -0.00012 -0.00152 -0.00078
Br21 -0.00050 -0.00165 0.00176
Br22 -0.00196 0.00129 -0.00265
Br23 0.00033 0.00036 -0.00061
Br24 -0.00049 -0.00037 -0.00024
Br25 -0.00069 0.00063 0.00218
Br26 0.00059 0.00172 -0.00205
Br27 -0.00070 0.00067 0.00250
Br28 0.00010 -0.00067 -0.00066
Br29 -0.01996 -0.05014 -0.05570
Br30 0.04435 -0.20323 -0.05864
Br31 -0.00015 -0.00123 -0.00082
Br32 0.00008 0.00149 0.00013
Br33 0.00031 -0.00132 -0.00083
Br34 -0.00056 -0.00341 -0.00039
Br35 -0.00118 0.00148 0.00590
Br36 0.00161 0.00104 -0.00171
Br37 0.00038 0.00236 -0.00213
Br38 -0.00018 0.00013 0.00055
Br39 0.00050 -0.00010 0.00097
Br40 -0.00097 -0.00074 0.00025
Br41 0.00020 -0.00206 0.00088
Br42 0.00003 0.00001 0.00327
Pb1 -0.00004 0.00193 -0.00033
Pb2 0.00002 -0.00143 0.00176
Pb3 -0.00003 0.00001 -0.00025
Pb4 -0.00011 0.00595 0.00093
Pb5 -0.00027 -0.00057 -0.00044
Pb6 -0.00001 -0.00077 -0.00206

B6 moved by -0.00030 -0.00359 0.01456
B1 0.00130 0.00021 0.00167
B2 -0.00025 -0.00430 -0.00526
B3 -0.00230 0.00135 0.00244
B4 0.00185 -0.00065 -0.00376
B5 -0.00405 0.00090 0.00173
B6 -0.09850 0.02816 -0.28997
Cu1 0.00016 -0.00021 0.00138
Cu2 0.00064 -0.00173 0.00097
Cu3 0.00001 -0.00140 0.00046
Cu4 -0.00027 0.00092 0.00007
Cu5 -0.00009 0.00063 -0.00011
Cu6 -0.00033 0.00135 0.00024
Br1 -0.00054 -0.00074 0.00033
Br2 -0.00131 0.00612 0.00261
Br3 0.06447 -0.08680 0.10172
Br4 -0.00011 -0.00063 0.00216
Br5 0.00045 -0.00034 -0.00230
Br6 -0.00015 -0.00600 -0.00185
Br7 0.00008 -0.00011 0.00149
Br8 0.00443 0.00512 -0.00348
Br9 -0.00027 -0.00126 -0.00257
Br10 0.00004 -0.00199 -0.00187
Br11 -0.00045 0.00033 0.00118
Br12 0.00084 -0.00018 -0.00287
Br13 0.00022 -0.00087 0.00097
Br14 0.00042 -0.00014 -0.00004
Br15 0.00051 -0.00098 -0.00249
Br16 0.00075 0.00571 0.00140
Br17 0.00298 -0.00162 0.00452
Br18 0.00038 0.00316 -0.00172
Br19 -0.00052 0.00150 -0.00080
Br20 -0.00002 -0.00224 -0.00125
Br21 -0.00015 -0.00181 0.00042
Br22 -0.00240 0.00173 -0.00332
Br23 0.00035 0.00005 -0.00130
Br24 -0.00049 -0.00049 0.00033
Br25 -0.00055 0.00051 0.00190
Br26 0.00052 0.00149 -0.00191
Br27 -0.00059 0.00015 0.00221
Br28 0.00004 0.00295 -0.00149
Br29 0.04132 0.04465 0.15322
Br30 -0.00771 0.01439 0.03198
Br31 -0.00250 -0.00378 0.00384
Br32 -0.00001 -0.00126 -0.00310
Br33 0.00054 -0.00022 -0.00170
Br34 -0.00057 -0.00358 -0.00064
Br35 -0.00071 0.00133 0.00420
Br36 0.00215 0.00162 -0.00229
Br37 0.00038 0.00240 -0.00284
Br38 -0.00020 0.00143 -0.00051
Br39 0.00064 -0.00043 0.00046
Br40 -0.00044 -0.00102 -0.00062
Br41 0.00009 -0.00154 0.00056
Br42 0.00002 -0.00054 0.00034
Pb1 -0.00001 0.00162 0.00429
Pb2 0.00005 -0.00054 -0.00159
Pb3 -0.00007 0.00151 0.00118
Pb4 0.00017 -0.00552 0.00770
Pb5 -0.00024 -0.00202 0.00132
Pb6 -0.00005 0.00364 0.00236

B6 moved by 0.00030 0.00359 -0.01456
B1 -0.00006 -0.00080 -0.00229
B2 -0.00137 0.00405 0.00336
B3 -0.00076 0.00108 -0.00140
B4 -0.00078 -0.00124 0.00301
B5 -0.00177 0.00095 -0.00299
B6 0.10239 -0.03818 0.28180
Cu1 0.00091 -0.00097 -0.00159
Cu2 0.00035 0.00176 -0.00081
Cu3 -0.00015 0.00047 -0.00009
Cu4 -0.00026 0.00124 -0.00012
Cu5 0.00005 -0.00037 -0.00029
Cu6 0.00102 -0.00160 -0.00118
Br1 -0.00112 -0.00258 -0.00668
Br2 0.00063 0.00235 0.00142
Br3 -0.06762 0.08638 -0.09948
Br4 -0.00013 -0.00114 0.00058
Br5 0.00078 -0.00108 -0.00223
Br6 -0.00021 -0.00549 -0.00117
Br7 0.00079 0.00041 0.00391
Br8 0.00320 0.00380 -0.00194
Br9 -0.00022 -0.00037 0.00013
Br10 0.00006 -0.00086 0.00079
Br11 -0.00043 -0.00009 0.00178
Br12 0.00052 -0.00101 -0.00130
Br13 0.00013 -0.00213 0.00157
Br14 0.00037 0.00136 0.00011
Br15 0.00148 -0.00130 -0.00621
Br16 0.00106 0.00529 0.00031
Br17 0.00274 -0.00264 0.00348
Br18 0.00093 -0.00056 0.00050
Br19 -0.00042 0.00168 -0.00081
Br20 -0.00013 -0.00129 -0.00056
Br21 -0.00081 -0.00140 0.00309
Br22 -0.00166 0.00099 -0.00223
Br23 0.00032 0.00041 -0.00015
Br24 -0.00049 -0.00112 0.00001
Br25 -0.00059 -0.00012 0.00223
Br26 0.00067 0.00107 -0.00203
Br27 -0.00072 0.00026 0.00240
Br28 0.00012 -0.00218 0.00113
Br29 -0.04061 -0.04552 -0.15045
Br30 0.00456 -0.00754 -0.02714
Br31 -0.00151 -0.00156 0.00163
Br32 0.00072 0.00379 0.00104
Br33 -0.00036 0.00037 -0.00017
Br34 -0.00049 -0.00301 -0.00013
Br35 -0.00170 0.00162 0.00732
Br36 0.00119 0.00062 -0.00112
Br37 0.00038 0.00250 -0.00094
Br38 -0.00020 -0.00036 0.00324
Br39 0.00019 0.00067 0.00117
Br40 -0.00032 -0.00016 -0.00129
Br41 -0.00003 -0.00087 0.00122
Br42 0.00004 0.00139 0.00354
Pb1 -0.00004 0.00100 -0.00241
Pb2 -0.00001 0.00041 0.00165
Pb3 -0.00003 0.00026 -0.00122
Pb4 -0.00021 0.00382 -0.00682
Pb5 -0.00030 0.00075 -0.00323
Pb6 -0.00009 -0.00318 -0.00194

Cu1 moved by 0.01500 0.00000 0.00002
B1 0.00072 -0.00062 -0.00039
B2 -0.00072 -0.00062 -0.00116
B3 -0.00120 0.00176 -0.00006
B4 0.00043 -0.00117 -0.00030
B5 -0.00289 0.00095 -0.00051
B6 0.00078 0.00120 -0.00147
Cu1 -0.06003 0.03914 0.04493
Cu2 0.00160 -0.00313 0.00155
Cu3 -0.00015 -0.00102 0.00033
Cu4 -0.00020 0.00064 -0.00003
Cu5 -0.00018 -0.00055 0.00014
Cu6 0.00157 -0.00350 0.00088
Br1 -0.00080 -0.00154 -0.00294
Br2 -0.00047 0.00458 0.00200
Br3 0.00112 -0.00300 0.00304
Br4 -0.00012 -0.00084 0.00143
Br5 0.00054 -0.00036 -0.00271
Br6 -0.00020 -0.00581 -0.00153
Br7 0.00044 0.00021 0.00278
Br8 0.00375 0.00446 -0.00275
Br9 -0.00024 -0.00080 -0.00119
Br10 0.00005 -0.00140 -0.00045
Br11 0.00517 0.00019 -0.00001
Br12 0.02277 -0.01709 -0.02324
Br13 0.00054 -0.00178 0.00121
Br14 0.00039 0.00066 0.00014
Br15 0.00102 -0.00111 -0.00440
Br16 0.00092 0.00557 0.00086
Br17 0.00284 -0.00206 0.00401
Br18 0.00066 0.00128 -0.00056
Br19 -0.00050 0.00183 -0.00080
Br20 -0.00012 -0.00160 -0.00087
Br21 -0.00059 -0.00165 0.00208
Br22 -0.00208 0.00145 -0.00282
Br23 0.00033 0.00028 -0.00063
Br24 -0.00049 -0.00079 0.00026
Br25 -0.00057 0.00034 0.00209
Br26 0.00057 0.00151 -0.00199
Br27 -0.00065 0.00041 0.00227
Br28 0.00008 0.00033 -0.00009
Br29 -0.00150 -0.00279 -0.00281
Br30 -0.00123 0.00238 0.00201
Br31 -0.00194 -0.00254 0.00269
Br32 0.00035 0.00130 -0.00090
Br33 0.00523 0.00086 -0.00286
Br34 -0.00058 -0.00343 -0.00034
Br35 -0.00119 0.00147 0.00571
Br36 0.00146 0.00067 -0.00147
Br37 0.00038 0.00243 -0.00181
Br38 -0.00020 0.00045 0.00143
Br39 0.00026 0.00082 0.00040
Br40 0.00013 -0.00060 -0.00121
Br41 0.02511 -0.01869 -0.02156
Br42 0.00003 0.00037 0.00199
Pb1 -0.00003 0.00133 0.00088
Pb2 0.00002 -0.00012 -0.00008
Pb3 -0.00005 0.00080 -0.00022
Pb4 -0.00002 -0.00076 0.00030
Pb5 -0.00027 -0.00053 -0.00118
Pb6 -0.00007 0.00023 -0.00005

Cu1 moved by -0.01500 0.00000 -0.00002
B1 0.00052 0.00002 -0.00024
B2 -0.00089 0.00035 -0.00074
B3 -0.00185 0.00069 0.00109
B4 0.00062 -0.00074 -0.00041
B5 -0.00293 0.00089 -0.00075
B6 0.00135 0.00034 -0.00089
Cu1 0.06072 -0.04021 -0.04498
Cu2 -0.00058 0.00316 -0.00140
Cu3 0.00001 0.00009 0.00003
Cu4 -0.00033 0.00152 -0.00002
Cu5 0.00015 0.00082 -0.00053
Cu6 -0.00089 0.00324 -0.00181
Br1 -0.00086 -0.00178 -0.00342
Br2 -0.00021 0.00392 0.00205
Br3 0.00085 -0.00276 0.00279
Br4 -0.00012 -0.00093 0.00130
Br5 0.00070 -0.00105 -0.00182
Br6 -0.00015 -0.00568 -0.00149
Br7 0.00043 0.00009 0.00262
Br8 0.00388 0.00446 -0.00267
Br9 -0.00025 -0.00083 -0.00124
Br10 0.00005 -0.00145 -0.00063
Br11 -0.00605 -0.00012 0.00309
Br12 -0.02231 0.01689 0.02029
Br13 -0.00020 -0.00121 0.00133
Br14 0.00040 0.00056 -0.00006
Br15 0.00097 -0.00117 -0.00431
Br16 0.00089 0.00543 0.00084
Br17 0.00287 -0.00219 0.00398
Br18 0.00066 0.00131 -0.00063
Br19 -0.00044 0.00135 -0.00081
Br20 -0.00003 -0.00192 -0.00094
Br21 -0.00037 -0.00156 0.00144
Br22 -0.00198 0.00127 -0.00274
Br23 0.00034 0.00019 -0.00083
Br24 -0.00049 -0.00083 0.00008
Br25 -0.00057 0.00005 0.00204
Br26 0.00062 0.00105 -0.00195
Br27 -0.00067 -0.00001 0.00234
Br28 0.00008 0.00042 -0.00025
Br29 -0.00155 -0.00272 -0.00298
Br30 -0.00152 0.00287 0.00203
Br31 -0.00206 -0.00279 0.00275
Br32 0.00035 0.00126 -0.00113
Br33 -0.00506 -0.00054 0.00085
Br34 -0.00048 -0.00317 -0.00043
Br35 -0.00122 0.00148 0.00581
Br36 0.00189 0.00157 -0.00193
Br37 0.00038 0.00247 -0.00197
Br38 -0.00020 0.00062 0.00131
Br39 0.00057 -0.00059 0.00123
Br40 -0.00089 -0.00059 -0.00069
Br41 -0.02376 0.01517 0.02192
Br42 0.00003 0.00048 0.00187
Pb1 -0.00002 0.00129 0.00100
Pb2 0.00001 -0.00001 0.00016
Pb3 -0.00005 0.00097 0.00017
Pb4 -0.00002 -0.00095 0.00054
Pb5 -0.00027 -0.00073 -0.00073
Pb6 -0.00007 0.00023 0.00045

Cu1 moved by -0.00057 0.01499 0.00000
B1 0.00029 0.00077 -0.00004
B2 -0.00072 0.00046 -0.00023
B3 -0.00282 -0.00109 0.00171
B4 0.00119 0.00017 -0.00105
B5 -0.00171 0.00201 -0.00182
B6 0.00220 -0.00202 -0.00144
Cu1 0.04244 -0.14063 0.02340
Cu2 -0.00282 0.01025 0.00172
Cu3 -0.00057 0.00207 0.00029
Cu4 -0.00065 0.00320 0.00001
Cu5 -0.00070 0.00300 0.00002
Cu6 -0.00303 0.01034 0.00124
Br1 -0.00096 -0.00182 -0.00377
Br2 -0.00019 0.00376 0.00202
Br3 0.00046 -0.00190 0.00271
Br4 -0.00013 -0.00099 0.00134
Br5 0.00022 -0.00171 -0.00208
Br6 -0.00031 -0.00600 -0.00146
Br7 0.00040 -0.00004 0.00240
Br8 0.00313 0.00348 -0.00237
Br9 -0.00025 -0.00087 -0.00107
Br10 0.00005 -0.00163 -0.00058
Br11 -0.00012 0.04297 -0.02907
Br12 -0.01646 0.01831 0.01514
Br13 0.00029 -0.00256 0.00094
Br14 0.00040 0.00044 -0.00010
Br15 0.00083 -0.00125 -0.00397
Br16 0.00078 0.00505 0.00086
Br17 0.00276 -0.00215 0.00377
Br18 0.00065 0.00140 -0.00034
Br19 -0.00023 0.00060 -0.00093
Br20 0.00010 -0.00240 -0.00102
Br21 -0.00021 -0.00129 0.00128
Br22 -0.00187 0.00111 -0.00263
Br23 0.00034 0.00015 -0.00091
Br24 -0.00049 -0.00082 0.00011
Br25 -0.00039 -0.00063 0.00187
Br26 0.00058 0.00035 -0.00194
Br27 -0.00056 -0.00095 0.00235
Br28 0.00008 0.00041 -0.00005
Br29 -0.00158 -0.00238 -0.00266
Br30 -0.00180 0.00422 0.00242
Br31 -0.00240 -0.00326 0.00309
Br32 0.00035 0.00130 -0.00113
Br33 0.00065 0.04095 -0.03004
Br34 -0.00019 -0.00228 -0.00054
Br35 -0.00161 0.00139 0.00665
Br36 0.00239 0.00219 -0.00247
Br37 0.00038 0.00260 -0.00179
Br38 -0.00021 0.00071 0.00159
Br39 0.00059 -0.00133 0.00042
Br40 -0.00005 -0.00216 -0.00117
Br41 -0.01816 0.01703 0.01706
Br42 0.00003 0.00056 0.00204
Pb1 -0.00003 0.00145 0.00045
Pb2 0.00001 0.00014 -0.00002
Pb3 -0.00005 0.00108 0.00032
Pb4 -0.00002 -0.00107 -0.00003
Pb5 -0.00026 -0.00092 -0.00101
Pb6 -0.00007 0.00022 0.00050

Cu1 moved by 0.00057 -0.01499 0.00000
B1 0.00094 -0.00135 -0.00058
B2 -0.00089 -0.00073 -0.00167
B3 -0.00024 0.00352 -0.00067
B4 -0.00014 -0.00209 0.00034
B5 -0.00411 -0.00016 0.00056
B6 -0.00006 0.00358 -0.00092
Cu1 -0.04130 0.13934 -0.02376
Cu2 0.00377 -0.01012 -0.00157
Cu3 0.00043 -0.00300 0.00007
Cu4 0.00012 -0.00104 -0.00006
Cu5 0.00066 -0.00272 -0.00042
Cu6 0.00377 -0.01069 -0.00217
Br1 -0.00070 -0.00150 -0.00260
Br2 -0.00049 0.00475 0.00203
Br3 0.00151 -0.00387 0.00311
Br4 -0.00011 -0.00078 0.00139
Br5 0.00100 0.00031 -0.00244
Br6 -0.00005 -0.00549 -0.00155
Br7 0.00047 0.00034 0.00300
Br8 0.00450 0.00544 -0.00304
Br9 -0.00024 -0.00076 -0.00136
Br10 0.00004 -0.00122 -0.00050
Br11 -0.00085 -0.04028 0.02980
Br12 0.01701 -0.01910 -0.01851
Br13 0.00005 -0.00042 0.00159
Br14 0.00039 0.00079 0.00017
Br15 0.00116 -0.00102 -0.00475
Br16 0.00104 0.00596 0.00084
Br17 0.00295 -0.00211 0.00423
Br18 0.00066 0.00118 -0.00085
Br19 -0.00071 0.00258 -0.00068
Br20 -0.00025 -0.00113 -0.00078
Br21 -0.00075 -0.00192 0.00223
Br22 -0.00219 0.00161 -0.00293
Br23 0.00033 0.00032 -0.00055
Br24 -0.00049 -0.00079 0.00023
Br25 -0.00075 0.00101 0.00226
Br26 0.00061 0.00221 -0.00200
Br27 -0.00075 0.00135 0.00226
Br28 0.00008 0.00035 -0.00030
Br29 -0.00147 -0.00314 -0.00313
Br30 -0.00095 0.00103 0.00161
Br31 -0.00160 -0.00206 0.00235
Br32 0.00035 0.00126 -0.00090
Br33 -0.00044 -0.04329 0.03041
Br34 -0.00087 -0.00431 -0.00022
Br35 -0.00081 0.00155 0.00488
Br36 0.00095 0.00006 -0.00094
Br37 0.00039 0.00230 -0.00199
Br38 -0.00020 0.00035 0.00115
Br39 0.00026 0.00155 0.00120
Br40 -0.00070 0.00096 -0.00072
Br41 0.01903 -0.01971 -0.01599
Br42 0.00004 0.00029 0.00182
Pb1 -0.00002 0.00117 0.00142
Pb2 0.00002 -0.00027 0.00010
Pb3 -0.00004 0.00069 -0.00036
Pb4 -0.00003 -0.00064 0.00087
Pb5 -0.00027 -0.00034 -0.00090
Pb6 -0.00007 0.00024 -0.00010

Cu1 moved by -0.00030 -0.00359 0.01456
B1 0.00059 -0.00014 -0.00021
B2 -0.00107 0.00064 -0.00081
B3 -0.00159 0.00213 0.00150
B4 0.00018 -0.00138 0.00008
B5 -0.00370 0.00001 0.00021
B6 0.00178 0.00053 0.00018
Cu1 0.03609 0.05624 -0.11388
Cu2 0.00270 -0.00073 -0.00825
Cu3 0.00026 -0.00090 -0.00097
Cu4 -0.00018 0.00060 -0.00006
Cu5 0.00040 -0.00039 -0.00151
Cu6 0.00246 -0.00072 -0.00850
Br1 -0.00082 -0.00181 -0.00334
Br2 -0.00019 0.00388 0.00198
Br3 0.00036 -0.00233 0.00291
Br4 -0.00012 -0.00092 0.00118
Br5 0.00088 -0.00135 -0.00117
Br6 -0.00005 -0.00539 -0.00153
Br7 0.00043 0.00012 0.00266
Br8 0.00424 0.00500 -0.00292
Br9 -0.00024 -0.00083 -0.00146
Br10 0.00005 -0.00135 -0.00084
Br11 -0.00162 -0.03518 0.03808
Br12 -0.01732 0.00930 0.02447
Br13 -0.00022 -0.00052 0.00214
Br14 0.00040 0.00060 -0.00019
Br15 0.00106 -0.00112 -0.00456
Br16 0.00099 0.00574 0.00083
Br17 0.00297 -0.00231 0.00412
Br18 0.00066 0.00127 -0.00099
Br19 -0.00050 0.00177 -0.00075
Br20 -0.00008 -0.00177 -0.00097
Br21 -0.00033 -0.00183 0.00106
Br22 -0.00201 0.00128 -0.00279
Br23 0.00034 0.00013 -0.00093
Br24 -0.00048 -0.00084 -0.00009
Br25 -0.00060 0.00039 0.00217
Br26 0.00059 0.00147 -0.00188
Br27 -0.00071 0.00051 0.00238
Br28 0.00008 0.00057 -0.00060
Br29 -0.00188 -0.00283 -0.00385
Br30 -0.00142 0.00244 0.00192
Br31 -0.00180 -0.00249 0.00248
Br32 0.00034 0.00115 -0.00130
Br33 -0.00122 -0.03902 0.03763
Br34 -0.00066 -0.00399 -0.00052
Br35 -0.00098 0.00154 0.00523
Br36 0.00171 0.00117 -0.00189
Br37 0.00039 0.00238 -0.00230
Br38 -0.00020 0.00070 0.00091
Br39 0.00054 -0.00038 0.00206
Br40 -0.00081 0.00057 0.00012
Br41 -0.01933 0.00743 0.02652
Br42 0.00003 0.00044 0.00159
Pb1 -0.00002 0.00114 0.00162
Pb2 0.00002 -0.00010 0.00051
Pb3 -0.00005 0.00100 0.00040
Pb4 -0.00002 -0.00108 0.00141
Pb5 -0.00027 -0.00075 -0.00004
Pb6 -0.00007 0.00033 0.00078

Cu1 moved by 0.00030 0.00359 -0.01456
B1 0.00064 -0.00045 -0.00041
B2 -0.00054 -0.00091 -0.00110
B3 -0.00147 0.00029 -0.00046
B4 0.00087 -0.00053 -0.00079
B5 -0.00212 0.00183 -0.00148
B6 0.00035 0.00101 -0.00253
Cu1 -0.03496 -0.05748 0.11356
Cu2 -0.00168 0.00072 0.00841
Cu3 -0.00040 -0.00003 0.00134
Cu4 -0.00034 0.00156 0.00001
Cu5 -0.00044 0.00066 0.00111
Cu6 -0.00180 0.00052 0.00755
Br1 -0.00085 -0.00151 -0.00302
Br2 -0.00049 0.00462 0.00207
Br3 0.00160 -0.00343 0.00291
Br4 -0.00012 -0.00085 0.00155
Br5 0.00036 -0.00008 -0.00336
Br6 -0.00031 -0.00610 -0.00149
Br7 0.00043 0.00018 0.00273
Br8 0.00339 0.00392 -0.00251
Br9 -0.00025 -0.00081 -0.00098
Br10 0.00005 -0.00149 -0.00024
Br11 0.00076 0.03810 -0.03679
Br12 0.01794 -0.00989 -0.02815
Br13 0.00057 -0.00250 0.00040
Br14 0.00039 0.00062 0.00026
Br15 0.00093 -0.00116 -0.00416
Br16 0.00083 0.00527 0.00087
Br17 0.00274 -0.00194 0.00388
Br18 0.00065 0.00132 -0.00020
Br19 -0.00044 0.00141 -0.00087
Br20 -0.00007 -0.00176 -0.00084
Br21 -0.00063 -0.00137 0.00246
Br22 -0.00206 0.00144 -0.00277
Br23 0.00033 0.00033 -0.00052
Br24 -0.00049 -0.00077 0.00043
Br25 -0.00054 -0.00001 0.00196
Br26 0.00060 0.00109 -0.00206
Br27 -0.00061 -0.00010 0.00223
Br28 0.00008 0.00018 0.00026
Br29 -0.00118 -0.00268 -0.00194
Br30 -0.00132 0.00281 0.00212
Br31 -0.00219 -0.00284 0.00296
Br32 0.00036 0.00141 -0.00073
Br33 0.00132 0.03646 -0.03786
Br34 -0.00040 -0.00259 -0.00024
Br35 -0.00143 0.00140 0.00630
Br36 0.00164 0.00108 -0.00152
Br37 0.00038 0.00252 -0.00148
Br38 -0.00021 0.00037 0.00183
Br39 0.00030 0.00062 -0.00043
Br40 0.00004 -0.00175 -0.00201
Br41 0.02013 -0.01035 -0.02511
Br42 0.00003 0.00041 0.00228
Pb1 -0.00003 0.00148 0.00026
Pb2 0.00001 -0.00003 -0.00043
Pb3 -0.00005 0.00077 -0.00045
Pb4 -0.00002 -0.00063 -0.00056
Pb5 -0.00026 -0.00051 -0.00187
Pb6 -0.00007 0.00013 -0.00038

Cu2 moved by 0.01500 0.00000 0.00002
B1 0.00073 -0.00053 -0.00028
B2 -0.00125 0.00027 -0.00170
B3 -0.00163 0.00059 0.00021
B4 0.00044 -0.00133 -0.00040
B5 -0.00266 0.00128 -0.00067
B6 0.00123 0.00083 -0.00101
Cu1 0.00162 -0.00385 0.00136
Cu2 -0.06002 0.04092 0.04589
Cu3 0.00027 -0.00246 0.00137
Cu4 -0.00027 0.00020 0.00024
Cu5 0.00005 -0.00033 -0.00022
Cu6 0.00022 -0.00088 -0.00025
Br1 -0.00069 -0.00170 -0.00276
Br2 -0.00026 0.00419 0.00208
Br3 0.00099 -0.00276 0.00267
Br4 -0.00012 -0.00082 0.00148
Br5 0.02434 -0.01741 -0.02474
Br6 -0.00022 -0.00597 -0.00154
Br7 0.00042 0.00018 0.00269
Br8 0.00365 0.00429 -0.00271
Br9 -0.00024 -0.00083 -0.00120
Br10 0.00005 -0.00145 -0.00044
Br11 0.02372 -0.01785 -0.02264
Br12 0.00550 -0.00030 -0.00309
Br13 0.00531 -0.00203 0.00082
Br14 0.00039 0.00065 0.00015
Br15 0.00099 -0.00108 -0.00431
Br16 0.00093 0.00567 0.00091
Br17 0.00314 -0.00217 0.00471
Br18 0.00066 0.00130 -0.00059
Br19 -0.00049 0.00178 -0.00082
Br20 -0.00010 -0.00166 -0.00087
Br21 -0.00053 -0.00145 0.00207
Br22 -0.00209 0.00145 -0.00283
Br23 0.00034 0.00029 -0.00064
Br24 -0.00049 -0.00075 0.00029
Br25 0.00024 -0.00037 0.00170
Br26 0.00073 0.00124 -0.00214
Br27 -0.00067 0.00049 0.00229
Br28 0.00007 0.00040 -0.00008
Br29 -0.00159 -0.00279 -0.00300
Br30 -0.00135 0.00254 0.00200
Br31 -0.00193 -0.00253 0.00266
Br32 0.00035 0.00126 -0.00092
Br33 0.00050 0.00004 -0.00117
Br34 -0.00043 -0.00280 -0.00022
Br35 -0.00123 0.00144 0.00578
Br36 0.00168 0.00118 -0.00169
Br37 0.00038 0.00246 -0.00176
Br38 -0.00020 0.00046 0.00142
Br39 0.00036 0.00042 0.00080
Br40 -0.00045 -0.00025 -0.00095
Br41 0.00000 -0.00076 0.00050
Br42 0.00003 0.00031 0.00199
Pb1 -0.00003 0.00141 0.00085
Pb2 0.00002 -0.00017 -0.00018
Pb3 -0.00005 0.00080 -0.00020
Pb4 -0.00002 -0.00081 0.00040
Pb5 -0.00026 -0.00061 -0.00124
Pb6 -0.00007 0.00035 -0.00009

Cu2 moved by -0.01500 0.00000 -0.00002
B1 0.00051 -0.00007 -0.00034
B2 -0.00036 -0.00055 -0.00020
B3 -0.00143 0.00184 0.00082
B4 0.00061 -0.00058 -0.00030
B5 -0.00316 0.00057 -0.00059
B6 0.00089 0.00073 -0.00135
Cu1 -0.00056 0.00265 -0.00156
Cu2 0.06126 -0.04092 -0.04587
Cu3 -0.00040 0.00155 -0.00102
Cu4 -0.00025 0.00196 -0.00030
Cu5 -0.00008 0.00060 -0.00018
Cu6 0.00047 0.00064 -0.00068
Br1 -0.00097 -0.00162 -0.00361
Br2 -0.00042 0.00431 0.00197
Br3 0.00098 -0.00301 0.00316
Br4 -0.00012 -0.00095 0.00125
Br5 -0.02434 0.01709 0.02165
Br6 -0.00014 -0.00553 -0.00148
Br7 0.00045 0.00012 0.00270
Br8 0.00398 0.00463 -0.00271
Br9 -0.00025 -0.00081 -0.00124
Br10 0.00005 -0.00139 -0.00063
Br11 -0.02361 0.01705 0.02428
Br12 -0.00413 -0.00071 -0.00123
Br13 -0.00495 -0.00117 0.00187
Br14 0.00040 0.00057 -0.00008
Br15 0.00100 -0.00120 -0.00441
Br16 0.00088 0.00534 0.00079
Br17 0.00257 -0.00209 0.00327
Br18 0.00066 0.00129 -0.00060
Br19 -0.00045 0.00140 -0.00079
Br20 -0.00005 -0.00186 -0.00093
Br21 -0.00043 -0.00176 0.00145
Br22 -0.00197 0.00127 -0.00273
Br23 0.00034 0.00018 -0.00082
Br24 -0.00049 -0.00086 0.00005
Br25 -0.00138 0.00074 0.00244
Br26 0.00046 0.00132 -0.00180
Br27 -0.00064 -0.00008 0.00232
Br28 0.00008 0.00035 -0.00027
Br29 -0.00147 -0.00273 -0.00278
Br30 -0.00139 0.00271 0.00204
Br31 -0.00206 -0.00280 0.00278
Br32 0.00035 0.00131 -0.00111
Br33 -0.00032 0.00010 -0.00072
Br34 -0.00062 -0.00378 -0.00055
Br35 -0.00118 0.00150 0.00574
Br36 0.00166 0.00106 -0.00172
Br37 0.00038 0.00244 -0.00201
Br38 -0.00020 0.00061 0.00132
Br39 0.00047 -0.00019 0.00083
Br40 -0.00031 -0.00094 -0.00095
Br41 0.00006 -0.00165 0.00128
Br42 0.00003 0.00054 0.00188
Pb1 -0.00002 0.00121 0.00102
Pb2 0.00001 0.00005 0.00026
Pb3 -0.00005 0.00097 0.00015
Pb4 -0.00002 -0.00090 0.00044
Pb5 -0.00027 -0.00065 -0.00068
Pb6 -0.00007 0.00010 0.00049

Cu2 moved by -0.00057 0.01499 0.00000
B1 0.00000 0.00068 -0.00076
B2 0.00004 -0.00105 0.00034
B3 -0.00170 0.00180 0.00130
B4 0.00079 0.00008 -0.00028
B5 -0.00333 -0.00061 -0.00160
B6 -0.00001 0.00178 -0.00276
Cu1 -0.00262 0.00954 0.00151
Cu2 0.04356 -0.14148 0.02531
Cu3 -0.00193 0.00736 0.00215
Cu4 -0.00104 0.00372 0.00003
Cu5 -0.00043 0.00238 -0.00016
Cu6 -0.00038 0.00280 -0.00033
Br1 -0.00105 -0.00156 -0.00377
Br2 -0.00055 0.00446 0.00170
Br3 0.00146 -0.00398 0.00328
Br4 -0.00012 -0.00099 0.00121
Br5 -0.01839 0.01784 0.01530
Br6 0.00011 -0.00466 -0.00113
Br7 0.00054 0.00004 0.00289
Br8 0.00398 0.00470 -0.00246
Br9 -0.00024 -0.00075 -0.00093
Br10 0.00005 -0.00149 -0.00044
Br11 -0.01763 0.01840 0.01902
Br12 0.00143 0.04117 -0.03271
Br13 0.00013 0.04246 -0.03139
Br14 0.00040 0.00054 -0.00006
Br15 0.00103 -0.00131 -0.00450
Br16 0.00079 0.00495 0.00076
Br17 0.00239 -0.00152 0.00354
Br18 0.00065 0.00127 -0.00036
Br19 -0.00019 0.00058 -0.00090
Br20 0.00008 -0.00223 -0.00095
Br21 -0.00031 -0.00180 0.00110
Br22 -0.00169 0.00094 -0.00242
Br23 0.00034 0.00012 -0.00081
Br24 -0.00049 -0.00096 0.00003
Br25 -0.00113 0.00047 0.00194
Br26 -0.00024 0.00154 -0.00233
Br27 -0.00057 -0.00083 0.00237
Br28 0.00008 0.00021 -0.00016
Br29 -0.00111 -0.00276 -0.00184
Br30 -0.00128 0.00248 0.00213
Br31 -0.00218 -0.00298 0.00291
Br32 0.00036 0.00143 -0.00097
Br33 0.00023 -0.00091 -0.00119
Br34 -0.00070 -0.00391 -0.00034
Br35 -0.00133 0.00167 0.00636
Br36 0.00182 0.00126 -0.00193
Br37 0.00038 0.00252 -0.00196
Br38 -0.00021 0.00070 0.00157
Br39 0.00078 -0.00140 0.00079
Br40 0.00002 -0.00204 -0.00108
Br41 -0.00020 -0.00227 0.00083
Br42 0.00003 0.00064 0.00218
Pb1 -0.00002 0.00121 0.00033
Pb2 0.00001 0.00016 0.00031
Pb3 -0.00005 0.00113 0.00005
Pb4 -0.00002 -0.00079 -0.00022
Pb5 -0.00027 -0.00073 -0.00073
Pb6 -0.00007 -0.00003 0.00025

Cu2 moved by 0.00057 -0.01499 0.00000
B1 0.00123 -0.00127 0.00014
B2 -0.00165 0.00078 -0.00224
B3 -0.00136 0.00063 -0.00026
B4 0.00026 -0.00199 -0.00043
B5 -0.00248 0.00246 0.00033
B6 0.00214 -0.00024 0.00040
Cu1 0.00375 -0.01084 -0.00172
Cu2 -0.04269 0.14171 -0.02505
Cu3 0.00177 -0.00823 -0.00179
Cu4 0.00051 -0.00156 -0.00009
Cu5 0.00040 -0.00210 -0.00025
Cu6 0.00107 -0.00302 -0.00060
Br1 -0.00062 -0.00176 -0.00260
Br2 -0.00013 0.00405 0.00235
Br3 0.00051 -0.00179 0.00254
Br4 -0.00011 -0.00078 0.00153
Br5 0.01886 -0.01900 -0.01914
Br6 -0.00047 -0.00684 -0.00188
Br7 0.00033 0.00026 0.00252
Br8 0.00365 0.00423 -0.00295
Br9 -0.00025 -0.00089 -0.00150
Br10 0.00004 -0.00136 -0.00064
Br11 0.01760 -0.01855 -0.01687
Br12 0.00006 -0.04485 0.03083
Br13 0.00008 -0.04296 0.03162
Br14 0.00039 0.00068 0.00013
Br15 0.00097 -0.00097 -0.00422
Br16 0.00103 0.00606 0.00094
Br17 0.00332 -0.00274 0.00445
Br18 0.00066 0.00132 -0.00083
Br19 -0.00076 0.00260 -0.00072
Br20 -0.00022 -0.00130 -0.00085
Br21 -0.00065 -0.00141 0.00242
Br22 -0.00237 0.00178 -0.00313
Br23 0.00033 0.00035 -0.00064
Br24 -0.00049 -0.00066 0.00031
Br25 -0.00001 -0.00009 0.00220
Br26 0.00143 0.00102 -0.00162
Br27 -0.00074 0.00124 0.00224
Br28 0.00007 0.00054 -0.00019
Br29 -0.00195 -0.00275 -0.00395
Br30 -0.00146 0.00278 0.00191
Br31 -0.00182 -0.00235 0.00253
Br32 0.00034 0.00114 -0.00106
Br33 -0.00005 0.00103 -0.00070
Br34 -0.00036 -0.00269 -0.00042
Br35 -0.00109 0.00127 0.00517
Br36 0.00153 0.00098 -0.00148
Br37 0.00038 0.00238 -0.00182
Br38 -0.00019 0.00037 0.00117
Br39 0.00005 0.00163 0.00084
Br40 -0.00078 0.00085 -0.00082
Br41 0.00029 -0.00016 0.00095
Br42 0.00004 0.00021 0.00169
Pb1 -0.00003 0.00141 0.00155
Pb2 0.00002 -0.00029 -0.00023
Pb3 -0.00005 0.00065 -0.00009
Pb4 -0.00003 -0.00092 0.00106
Pb5 -0.00026 -0.00054 -0.00118
Pb6 -0.00007 0.00049 0.00015

Cu2 moved by -0.00030 -0.00359 0.01456
B1 0.00085 -0.00058 -0.00002
B2 -0.00107 0.00116 -0.00029
B3 -0.00126 0.00222 0.00070
B4 0.00048 -0.00094 -0.00024
B5 -0.00354 0.00056 0.00070
B6 0.00192 -0.00020 -0.00008
Cu1 0.00269 -0.00126 -0.00843
Cu2 0.03666 0.05884 -0.11909
Cu3 0.00170 -0.00034 -0.00814
Cu4 0.00019 0.00061 -0.00120
Cu5 0.00009 -0.00038 -0.00022
Cu6 0.00084 -0.00061 -0.00169
Br1 -0.00089 -0.00194 -0.00373
Br2 -0.00002 0.00343 0.00187
Br3 0.00047 -0.00232 0.00275
Br4 -0.00013 -0.00097 0.00119
Br5 -0.01977 0.00872 0.02464
Br6 -0.00016 -0.00586 -0.00170
Br7 0.00039 0.00016 0.00258
Br8 0.00412 0.00518 -0.00269
Br9 -0.00025 -0.00083 -0.00158
Br10 0.00005 -0.00124 -0.00094
Br11 -0.01951 0.01049 0.02871
Br12 -0.00001 -0.04132 0.03852
Br13 -0.00007 -0.03879 0.03892
Br14 0.00040 0.00058 -0.00019
Br15 0.00100 -0.00116 -0.00440
Br16 0.00094 0.00556 0.00082
Br17 0.00293 -0.00215 0.00410
Br18 0.00066 0.00129 -0.00087
Br19 -0.00060 0.00196 -0.00072
Br20 -0.00014 -0.00159 -0.00092
Br21 -0.00047 -0.00179 0.00156
Br22 -0.00215 0.00146 -0.00295
Br23 0.00034 0.00019 -0.00089
Br24 -0.00048 -0.00083 -0.00003
Br25 -0.00082 0.00083 0.00303
Br26 0.00081 0.00050 -0.00069
Br27 -0.00062 0.00028 0.00233
Br28 0.00008 0.00047 -0.00048
Br29 -0.00178 -0.00272 -0.00353
Br30 -0.00152 0.00299 0.00199
Br31 -0.00198 -0.00268 0.00266
Br32 0.00035 0.00119 -0.00140
Br33 -0.00042 0.00080 0.00005
Br34 -0.00069 -0.00380 -0.00039
Br35 -0.00091 0.00147 0.00487
Br36 0.00153 0.00084 -0.00158
Br37 0.00038 0.00233 -0.00218
Br38 -0.00020 0.00056 0.00100
Br39 0.00029 0.00048 0.00091
Br40 -0.00044 -0.00033 -0.00086
Br41 0.00013 -0.00162 0.00222
Br42 0.00003 0.00056 0.00150
Pb1 -0.00002 0.00105 0.00189
Pb2 0.00001 0.00002 0.00041
Pb3 -0.00004 0.00088 0.00038
Pb4 -0.00002 -0.00102 0.00115
Pb5 -0.00027 -0.00055 -0.00036
Pb6 -0.00007 0.00016 0.00105

Cu2 moved by 0.00030 0.00359 -0.01456
B1 0.00039 -0.00001 -0.00060
B2 -0.00054 -0.00142 -0.00162
B3 -0.00180 0.00021 0.00033
B4 0.00057 -0.00097 -0.00047
B5 -0.00227 0.00131 -0.00196
B6 0.00022 0.00175 -0.00227
Cu1 -0.00165 0.00012 0.00822
Cu2 -0.03561 -0.05874 0.11923
Cu3 -0.00187 -0.00054 0.00850
Cu4 -0.00071 0.00152 0.00115
Cu5 -0.00012 0.00064 -0.00018
Cu6 -0.00014 0.00036 0.00076
Br1 -0.00077 -0.00138 -0.00263
Br2 -0.00066 0.00507 0.00218
Br3 0.00149 -0.00344 0.00308
Br4 -0.00011 -0.00080 0.00154
Br5 0.02025 -0.00960 -0.02873
Br6 -0.00020 -0.00564 -0.00132
Br7 0.00047 0.00014 0.00281
Br8 0.00350 0.00373 -0.00273
Br9 -0.00024 -0.00080 -0.00086
Br10 0.00005 -0.00161 -0.00013
Br11 0.01941 -0.01084 -0.02626
Br12 0.00136 0.03733 -0.04092
Br13 0.00041 0.03854 -0.03807
Br14 0.00039 0.00065 0.00026
Br15 0.00099 -0.00112 -0.00432
Br16 0.00088 0.00545 0.00089
Br17 0.00278 -0.00211 0.00390
Br18 0.00065 0.00130 -0.00032
Br19 -0.00034 0.00123 -0.00089
Br20 -0.00001 -0.00194 -0.00088
Br21 -0.00049 -0.00142 0.00196
Br22 -0.00191 0.00126 -0.00261
Br23 0.00034 0.00027 -0.00057
Br24 -0.00049 -0.00079 0.00037
Br25 -0.00029 -0.00046 0.00107
Br26 0.00038 0.00203 -0.00324
Br27 -0.00070 0.00013 0.00227
Br28 0.00008 0.00029 0.00013
Br29 -0.00128 -0.00280 -0.00226
Br30 -0.00122 0.00226 0.00205
Br31 -0.00201 -0.00264 0.00278
Br32 0.00035 0.00138 -0.00063
Br33 0.00058 -0.00066 -0.00193
Br34 -0.00036 -0.00279 -0.00038
Br35 -0.00151 0.00147 0.00666
Br36 0.00182 0.00140 -0.00183
Br37 0.00038 0.00257 -0.00159
Br38 -0.00021 0.00050 0.00174
Br39 0.00054 -0.00024 0.00072
Br40 -0.00032 -0.00085 -0.00104
Br41 -0.00005 -0.00077 -0.00044
Br42 0.00003 0.00029 0.00237
Pb1 -0.00003 0.00156 -0.00001
Pb2 0.00002 -0.00015 -0.00033
Pb3 -0.00005 0.00089 -0.00042
Pb4 -0.00002 -0.00069 -0.00031
Pb5 -0.00026 -0.00071 -0.00155
Pb6 -0.00007 0.00030 -0.00065

Cu3 moved by 0.01500 0.00000 0.00002
B1 0.00084 -0.00038 -0.00019
B2 -0.00105 0.00033 -0.00127
B3 -0.00164 0.00085 0.00041
B4 0.00047 -0.00146 -0.00056
B5 -0.00243 0.00172 -0.00120
B6 0.00117 0.00061 -0.00113
Cu1 0.00045 -0.00109 0.00012
Cu2 0.00082 -0.00182 0.00147
Cu3 -0.05938 0.03869 0.04380
Cu4 -0.00031 -0.00081 0.00136
Cu5 -0.00011 -0.00040 0.00005
Cu6 0.00041 -0.00050 -0.00043
Br1 -0.00078 -0.00170 -0.00302
Br2 -0.00023 0.00398 0.00210
Br3 0.00094 -0.00281 0.00288
Br4 -0.00012 -0.00086 0.00148
Br5 0.00561 -0.00048 -0.00324
Br6 -0.00024 -0.00595 -0.00152
Br7 0.00036 0.00015 0.00256
Br8 0.00338 0.00407 -0.00202
Br9 -0.00025 -0.00085 -0.00114
Br10 0.00005 -0.00154 -0.00046
Br11 -0.00043 -0.00002 0.00126
Br12 0.00152 -0.00143 -0.00226
Br13 0.02527 -0.01929 -0.02322
Br14 0.00039 0.00057 0.00010
Br15 0.00095 -0.00102 -0.00415
Br16 0.00099 0.00584 0.00084
Br17 0.00289 -0.00232 0.00404
Br18 0.00066 0.00134 -0.00052
Br19 -0.00051 0.00160 -0.00107
Br20 -0.00009 -0.00176 -0.00093
Br21 -0.00049 -0.00154 0.00184
Br22 -0.00223 0.00156 -0.00285
Br23 0.00034 0.00025 -0.00071
Br24 -0.00049 -0.00077 0.00027
Br25 0.00477 0.00062 0.00131
Br26 0.02320 -0.01437 -0.02197
Br27 -0.00010 -0.00078 0.00207
Br28 0.00007 0.00043 -0.00006
Br29 -0.00155 -0.00274 -0.00292
Br30 -0.00139 0.00269 0.00204
Br31 -0.00198 -0.00259 0.00271
Br32 0.00035 0.00127 -0.00097
Br33 0.00014 0.00013 -0.00099
Br34 -0.00046 -0.00311 -0.00032
Br35 -0.00139 0.00136 0.00619
Br36 0.00173 0.00123 -0.00174
Br37 0.00038 0.00251 -0.00177
Br38 -0.00020 0.00055 0.00148
Br39 0.00046 0.00022 0.00077
Br40 -0.00041 -0.00046 -0.00093
Br41 0.00003 -0.00108 0.00090
Br42 0.00003 0.00036 0.00203
Pb1 -0.00003 0.00147 0.00066
Pb2 0.00002 -0.00009 -0.00021
Pb3 -0.00005 0.00089 -0.00006
Pb4 -0.00002 -0.00090 0.00027
Pb5 -0.00026 -0.00073 -0.00119
Pb6 -0.00007 0.00035 0.00004

Cu3 moved by -0.01500 0.00000 -0.00002
B1 0.00041 -0.00023 -0.00043
B2 -0.00055 -0.00061 -0.00064
B3 -0.00141 0.00158 0.00062
B4 0.00057 -0.00046 -0.00014
B5 -0.00339 0.00014 -0.00007
B6 0.00096 0.00095 -0.00122
Cu1 0.00062 -0.00008 -0.00032
Cu2 0.00015 0.00185 -0.00129
Cu3 0.05925 -0.03962 -0.04334
Cu4 -0.00019 0.00294 -0.00144
Cu5 0.00008 0.00065 -0.00045
Cu6 0.00029 0.00026 -0.00051
Br1 -0.00088 -0.00162 -0.00334
Br2 -0.00045 0.00453 0.00196
Br3 0.00102 -0.00296 0.00296
Br4 -0.00012 -0.00091 0.00125
Br5 -0.00438 -0.00077 -0.00143
Br6 -0.00012 -0.00555 -0.00149
Br7 0.00050 0.00015 0.00284
Br8 0.00425 0.00484 -0.00341
Br9 -0.00024 -0.00078 -0.00130
Br10 0.00005 -0.00131 -0.00061
Br11 -0.00045 0.00025 0.00170
Br12 -0.00014 0.00024 -0.00194
Br13 -0.02381 0.01522 0.02438
Br14 0.00039 0.00065 -0.00003
Br15 0.00105 -0.00125 -0.00458
Br16 0.00083 0.00517 0.00086
Br17 0.00282 -0.00194 0.00395
Br18 0.00066 0.00125 -0.00067
Br19 -0.00043 0.00160 -0.00054
Br20 -0.00006 -0.00176 -0.00088
Br21 -0.00048 -0.00167 0.00168
Br22 -0.00184 0.00117 -0.00271
Br23 0.00034 0.00022 -0.00075
Br24 -0.00049 -0.00085 0.00008
Br25 -0.00590 -0.00039 0.00295
Br26 -0.02313 0.01800 0.01935
Br27 -0.00123 0.00119 0.00254
Br28 0.00008 0.00033 -0.00029
Br29 -0.00151 -0.00278 -0.00287
Br30 -0.00135 0.00256 0.00200
Br31 -0.00201 -0.00273 0.00273
Br32 0.00035 0.00130 -0.00106
Br33 0.00004 0.00002 -0.00091
Br34 -0.00059 -0.00349 -0.00045
Br35 -0.00103 0.00158 0.00534
Br36 0.00161 0.00101 -0.00167
Br37 0.00038 0.00239 -0.00201
Br38 -0.00020 0.00051 0.00126
Br39 0.00037 0.00001 0.00086
Br40 -0.00035 -0.00072 -0.00097
Br41 0.00003 -0.00133 0.00089
Br42 0.00003 0.00048 0.00183
Pb1 -0.00002 0.00115 0.00122
Pb2 0.00001 -0.00003 0.00029
Pb3 -0.00004 0.00088 0.00002
Pb4 -0.00002 -0.00081 0.00057
Pb5 -0.00027 -0.00053 -0.00072
Pb6 -0.00007 0.00011 0.00036

Cu3 moved by -0.00057 0.01499 0.00000
B1 -0.00086 0.00089 -0.00196
B2 0.00031 -0.00297 -0.00124
B3 -0.00117 0.00238 0.00080
B4 0.00044 -0.00020 0.00029
B5 -0.00415 -0.00149 0.00053
B6 0.00025 0.00185 -0.00189
Cu1 -0.00001 0.00194 0.00005
Cu2 -0.00153 0.00780 0.00199
Cu3 0.04122 -0.14079 0.02236
Cu4 -0.00216 0.00895 0.00166
Cu5 -0.00056 0.00267 -0.00009
Cu6 -0.00012 0.00218 -0.00042
Br1 -0.00094 -0.00125 -0.00298
Br2 -0.00079 0.00586 0.00252
Br3 0.00138 -0.00340 0.00333
Br4 -0.00011 -0.00086 0.00126
Br5 0.00167 0.04054 -0.03181
Br6 0.00014 -0.00476 -0.00167
Br7 0.00084 0.00014 0.00372
Br8 0.00452 0.00549 -0.00359
Br9 -0.00023 -0.00064 -0.00109
Br10 0.00004 -0.00123 -0.00030
Br11 -0.00115 0.00028 0.00112
Br12 0.00009 -0.00078 -0.00224
Br13 -0.01795 0.01730 0.01955
Br14 0.00039 0.00073 0.00018
Br15 0.00116 -0.00133 -0.00489
Br16 0.00075 0.00490 0.00084
Br17 0.00244 -0.00113 0.00405
Br18 0.00066 0.00119 -0.00061
Br19 -0.00120 0.00186 -0.00108
Br20 0.00011 -0.00218 -0.00080
Br21 -0.00044 -0.00182 0.00145
Br22 -0.00120 0.00034 -0.00204
Br23 0.00033 0.00018 -0.00053
Br24 -0.00048 -0.00102 0.00014
Br25 0.00101 0.04293 -0.02941
Br26 -0.01764 0.01943 0.01533
Br27 -0.00122 0.00030 0.00229
Br28 0.00008 0.00020 -0.00031
Br29 -0.00135 -0.00286 -0.00252
Br30 -0.00119 0.00216 0.00199
Br31 -0.00196 -0.00264 0.00262
Br32 0.00036 0.00140 -0.00073
Br33 0.00020 -0.00086 -0.00090
Br34 -0.00074 -0.00401 -0.00053
Br35 -0.00096 0.00184 0.00532
Br36 0.00150 0.00083 -0.00158
Br37 0.00039 0.00237 -0.00208
Br38 -0.00020 0.00052 0.00131
Br39 0.00054 -0.00088 0.00078
Br40 -0.00023 -0.00153 -0.00107
Br41 0.00013 -0.00217 0.00084
Br42 0.00003 0.00044 0.00207
Pb1 -0.00002 0.00099 0.00085
Pb2 0.00001 -0.00004 0.00031
Pb3 -0.00004 0.00102 -0.00059
Pb4 -0.00002 -0.00065 0.00034
Pb5 -0.00027 -0.00043 -0.00062
Pb6 -0.00007 0.00001 -0.00031

Cu3 moved by 0.00057 -0.01499 0.00000
B1 0.00210 -0.00149 0.00134
B2 -0.00193 0.00270 -0.00066
B3 -0.00188 0.00005 0.00023
B4 0.00060 -0.00173 -0.00099
B5 -0.00167 0.00333 -0.00179
B6 0.00187 -0.00029 -0.00046
Cu1 0.00109 -0.00313 -0.00025
Cu2 0.00252 -0.00778 -0.00183
Cu3 -0.04140 0.13993 -0.02201
Cu4 0.00164 -0.00679 -0.00172
Cu5 0.00052 -0.00240 -0.00031
Cu6 0.00081 -0.00242 -0.00052
Br1 -0.00072 -0.00207 -0.00338
Br2 0.00012 0.00264 0.00152
Br3 0.00058 -0.00237 0.00250
Br4 -0.00012 -0.00091 0.00148
Br5 -0.00032 -0.04456 0.02954
Br6 -0.00050 -0.00674 -0.00134
Br7 0.00002 0.00016 0.00168
Br8 0.00312 0.00344 -0.00182
Br9 -0.00026 -0.00099 -0.00135
Br10 0.00005 -0.00162 -0.00077
Br11 0.00028 -0.00007 0.00185
Br12 0.00130 -0.00043 -0.00197
Br13 0.01911 -0.02065 -0.01775
Br14 0.00040 0.00049 -0.00011
Br15 0.00083 -0.00095 -0.00383
Br16 0.00107 0.00612 0.00086
Br17 0.00328 -0.00313 0.00393
Br18 0.00066 0.00140 -0.00058
Br19 0.00026 0.00135 -0.00054
Br20 -0.00026 -0.00134 -0.00101
Br21 -0.00052 -0.00140 0.00206
Br22 -0.00286 0.00239 -0.00351
Br23 0.00034 0.00029 -0.00092
Br24 -0.00049 -0.00059 0.00020
Br25 -0.00220 -0.04005 0.03130
Br26 0.01797 -0.01647 -0.01852
Br27 -0.00011 0.00013 0.00233
Br28 0.00007 0.00056 -0.00004
Br29 -0.00171 -0.00266 -0.00328
Br30 -0.00155 0.00308 0.00205
Br31 -0.00203 -0.00268 0.00282
Br32 0.00034 0.00116 -0.00131
Br33 -0.00002 0.00100 -0.00100
Br34 -0.00031 -0.00258 -0.00023
Br35 -0.00146 0.00110 0.00621
Br36 0.00184 0.00141 -0.00182
Br37 0.00038 0.00254 -0.00170
Br38 -0.00020 0.00055 0.00143
Br39 0.00029 0.00111 0.00085
Br40 -0.00052 0.00035 -0.00083
Br41 -0.00007 -0.00024 0.00095
Br42 0.00003 0.00040 0.00179
Pb1 -0.00003 0.00163 0.00103
Pb2 0.00002 -0.00009 -0.00023
Pb3 -0.00005 0.00075 0.00054
Pb4 -0.00002 -0.00106 0.00050
Pb5 -0.00026 -0.00084 -0.00129
Pb6 -0.00007 0.00045 0.00071

Cu3 moved by -0.00030 -0.00359 0.01456
B1 0.00156 -0.00127 0.00072
B2 0.00000 -0.00037 0.00060
B3 -0.00153 0.00131 0.00065
B4 0.00067 -0.00021 -0.00024
B5 -0.00281 0.00226 0.00030
B6 0.00144 0.00036 -0.00077
Cu1 0.00082 -0.00106 -0.00127
Cu2 0.00214 0.00016 -0.00823
Cu3 0.03413 0.05513 -0.10897
Cu4 0.00162 0.00097 -0.00836
Cu5 0.00035 -0.00036 -0.00128
Cu6 0.00045 -0.00064 -0.00056
Br1 -0.00113 -0.00174 -0.00421
Br2 -0.00034 0.00408 0.00186
Br3 0.00076 -0.00273 0.00272
Br4 -0.00013 -0.00102 0.00108
Br5 -0.00060 -0.03885 0.03516
Br6 -0.00041 -0.00661 -0.00178
Br7 0.00020 0.00018 0.00210
Br8 0.00363 0.00455 -0.00247
Br9 -0.00025 -0.00091 -0.00165
Br10 0.00005 -0.00125 -0.00103
Br11 0.00004 -0.00077 0.00249
Br12 0.00051 0.00040 -0.00136
Br13 -0.01830 0.00743 0.02740
Br14 0.00040 0.00062 -0.00034
Br15 0.00101 -0.00128 -0.00451
Br16 0.00086 0.00517 0.00083
Br17 0.00233 -0.00147 0.00367
Br18 0.00066 0.00126 -0.00078
Br19 -0.00006 0.00073 0.00018
Br20 -0.00025 -0.00133 -0.00093
Br21 -0.00048 -0.00163 0.00172
Br22 -0.00256 0.00192 -0.00316
Br23 0.00034 0.00022 -0.00100
Br24 -0.00049 -0.00073 -0.00013
Br25 -0.00210 -0.03434 0.03804
Br26 -0.01683 0.00966 0.02232
Br27 -0.00096 0.00106 0.00292
Br28 0.00008 0.00037 -0.00040
Br29 -0.00160 -0.00274 -0.00308
Br30 -0.00147 0.00286 0.00201
Br31 -0.00209 -0.00290 0.00281
Br32 0.00035 0.00125 -0.00144
Br33 0.00008 0.00029 -0.00091
Br34 -0.00053 -0.00328 -0.00043
Br35 -0.00104 0.00120 0.00508
Br36 0.00166 0.00108 -0.00174
Br37 0.00038 0.00235 -0.00209
Br38 -0.00020 0.00050 0.00110
Br39 0.00039 0.00034 0.00090
Br40 -0.00041 -0.00038 -0.00085
Br41 0.00001 -0.00098 0.00099
Br42 0.00003 0.00064 0.00147
Pb1 -0.00002 0.00118 0.00191
Pb2 0.00001 0.00005 0.00062
Pb3 -0.00004 0.00073 0.00071
Pb4 -0.00002 -0.00089 0.00090
Pb5 -0.00027 -0.00053 -0.00054
Pb6 -0.00007 -0.00003 0.00127

Cu3 moved by 0.00030 0.00359 -0.01456
B1 -0.00031 0.00066 -0.00134
B2 -0.00161 0.00009 -0.00251
B3 -0.00152 0.00113 0.00038
B4 0.00037 -0.00172 -0.00046
B5 -0.00301 -0.00042 -0.00155
B6 0.00069 0.00120 -0.00158
Cu1 0.00026 -0.00011 0.00107
Cu2 -0.00114 -0.00013 0.00839
Cu3 -0.03443 -0.05599 0.10950
Cu4 -0.00216 0.00117 0.00831
Cu5 -0.00038 0.00061 0.00089
Cu6 0.00025 0.00040 -0.00038
Br1 -0.00053 -0.00157 -0.00214
Br2 -0.00034 0.00442 0.00219
Br3 0.00120 -0.00303 0.00312
Br4 -0.00011 -0.00075 0.00166
Br5 0.00181 0.03475 -0.03810
Br6 0.00006 -0.00488 -0.00123
Br7 0.00067 0.00012 0.00329
Br8 0.00400 0.00437 -0.00296
Br9 -0.00024 -0.00073 -0.00079
Br10 0.00005 -0.00159 -0.00005
Br11 -0.00093 0.00105 0.00047
Br12 0.00084 -0.00156 -0.00283
Br13 0.01942 -0.01102 -0.02534
Br14 0.00039 0.00061 0.00041
Br15 0.00098 -0.00099 -0.00422
Br16 0.00096 0.00585 0.00087
Br17 0.00338 -0.00278 0.00432
Br18 0.00066 0.00133 -0.00041
Br19 -0.00086 0.00241 -0.00179
Br20 0.00010 -0.00219 -0.00088
Br21 -0.00048 -0.00158 0.00180
Br22 -0.00151 0.00081 -0.00241
Br23 0.00034 0.00024 -0.00045
Br24 -0.00049 -0.00088 0.00047
Br25 0.00105 0.03741 -0.03557
Br26 0.01733 -0.00656 -0.02586
Br27 -0.00033 -0.00069 0.00167
Br28 0.00007 0.00038 0.00005
Br29 -0.00146 -0.00278 -0.00271
Br30 -0.00127 0.00238 0.00203
Br31 -0.00190 -0.00242 0.00262
Br32 0.00035 0.00131 -0.00060
Br33 0.00009 -0.00015 -0.00098
Br34 -0.00052 -0.00331 -0.00034
Br35 -0.00137 0.00174 0.00644
Br36 0.00168 0.00115 -0.00167
Br37 0.00038 0.00255 -0.00168
Br38 -0.00021 0.00056 0.00164
Br39 0.00044 -0.00011 0.00074
Br40 -0.00034 -0.00081 -0.00106
Br41 0.00004 -0.00143 0.00080
Br42 0.00003 0.00021 0.00239
Pb1 -0.00003 0.00144 -0.00003
Pb2 0.00002 -0.00017 -0.00054
Pb3 -0.00005 0.00104 -0.00076
Pb4 -0.00002 -0.00082 -0.00005
Pb5 -0.00026 -0.00074 -0.00138
Pb6 -0.00007 0.00049 -0.00087

Cu4 moved by 0.01500 0.00000 0.00002
B1 0.00024 0.00010 -0.00059
B2 -0.00087 0.00006 -0.00082
B3 -0.00163 0.00103 0.00054
B4 0.00081 -0.00076 -0.00101
B5 -0.00298 0.00016 -0.00089
B6 0.00115 0.00048 -0.00126
Cu1 0.00060 -0.00097 -0.00011
Cu2 0.00048 -0.00077 0.00035
Cu3 -0.00013 -0.00237 0.00166
Cu4 -0.06350 0.03953 0.05278
Cu5 0.00072 -0.00306 0.00137
Cu6 0.00018 -0.00074 -0.00012
Br1 -0.00080 -0.00170 -0.00315
Br2 -0.00031 0.00416 0.00200
Br3 0.00094 -0.00279 0.00288
Br4 -0.00012 -0.00089 0.00149
Br5 0.00142 -0.00124 -0.00258
Br6 -0.00003 -0.00520 -0.00143
Br7 0.00048 0.00011 0.00281
Br8 0.00387 0.00458 -0.00275
Br9 -0.00024 -0.00079 -0.00108
Br10 0.00005 -0.00150 -0.00045
Br11 -0.00047 0.00029 0.00149
Br12 0.00064 -0.00034 -0.00212
Br13 0.00029 -0.00157 0.00103
Br14 0.00040 0.00052 0.00013
Br15 0.00087 -0.00113 -0.00404
Br16 0.00092 0.00551 0.00099
Br17 0.00304 -0.00228 0.00402
Br18 0.00066 0.00135 -0.00048
Br19 0.02486 -0.01719 -0.02504
Br20 0.00004 -0.00201 -0.00093
Br21 -0.00046 -0.00158 0.00173
Br22 -0.00172 0.00129 -0.00254
Br23 0.00034 0.00022 -0.00067
Br24 -0.00049 -0.00085 0.00028
Br25 0.02438 -0.01926 -0.02254
Br26 0.00601 0.00373 -0.00504
Br27 0.00456 0.00358 -0.00119
Br28 0.00008 0.00041 -0.00006
Br29 -0.00152 -0.00271 -0.00284
Br30 -0.00141 0.00276 0.00207
Br31 -0.00206 -0.00288 0.00308
Br32 0.00035 0.00129 -0.00097
Br33 0.00005 0.00029 -0.00097
Br34 -0.00050 -0.00322 -0.00036
Br35 -0.00129 0.00163 0.00605
Br36 0.00174 0.00121 -0.00172
Br37 0.00038 0.00250 -0.00180
Br38 -0.00020 0.00059 0.00149
Br39 0.00097 0.00008 0.00051
Br40 -0.00037 -0.00014 -0.00144
Br41 -0.00001 -0.00092 0.00088
Br42 0.00003 0.00043 0.00206
Pb1 -0.00002 0.00133 0.00062
Pb2 0.00001 0.00002 -0.00026
Pb3 -0.00005 0.00100 -0.00019
Pb4 -0.00002 -0.00095 0.00020
Pb5 -0.00027 -0.00070 -0.00112
Pb6 -0.00007 0.00029 0.00007

Cu4 moved by -0.01500 0.00000 -0.00002
B1 0.00099 -0.00069 -0.00003
B2 -0.00074 -0.00032 -0.00109
B3 -0.00142 0.00140 0.00050
B4 0.00023 -0.00116 0.00031
B5 -0.00283 0.00168 -0.00038
B6 0.00098 0.00107 -0.00110
Cu1 0.00047 -0.00021 -0.00009
Cu2 0.00051 0.00079 -0.00019
Cu3 -0.00002 0.00143 -0.00127
Cu4 0.06309 -0.03747 -0.05289
Cu5 -0.00073 0.00333 -0.00178
Cu6 0.00052 0.00050 -0.00083
Br1 -0.00086 -0.00162 -0.00321
Br2 -0.00037 0.00434 0.00205
Br3 0.00103 -0.00298 0.00295
Br4 -0.00012 -0.00088 0.00125
Br5 -0.00018 -0.00016 -0.00196
Br6 -0.00032 -0.00629 -0.00158
Br7 0.00039 0.00019 0.00259
Br8 0.00376 0.00434 -0.00267
Br9 -0.00025 -0.00084 -0.00136
Br10 0.00005 -0.00135 -0.00063
Br11 -0.00041 -0.00005 0.00147
Br12 0.00073 -0.00084 -0.00207
Br13 0.00005 -0.00142 0.00151
Br14 0.00039 0.00071 -0.00006
Br15 0.00112 -0.00115 -0.00468
Br16 0.00090 0.00550 0.00071
Br17 0.00268 -0.00198 0.00397
Br18 0.00066 0.00124 -0.00071
Br19 -0.02694 0.02150 0.02488
Br20 -0.00018 -0.00152 -0.00088
Br21 -0.00050 -0.00163 0.00178
Br22 -0.00234 0.00142 -0.00301
Br23 0.00034 0.00024 -0.00078
Br24 -0.00049 -0.00076 0.00006
Br25 -0.02449 0.01858 0.02530
Br26 -0.00478 -0.00096 0.00097
Br27 -0.00592 -0.00335 0.00590
Br28 0.00008 0.00034 -0.00028
Br29 -0.00154 -0.00281 -0.00295
Br30 -0.00133 0.00248 0.00197
Br31 -0.00194 -0.00245 0.00235
Br32 0.00035 0.00128 -0.00106
Br33 0.00012 -0.00015 -0.00092
Br34 -0.00055 -0.00337 -0.00040
Br35 -0.00113 0.00132 0.00548
Br36 0.00161 0.00103 -0.00169
Br37 0.00038 0.00240 -0.00197
Br38 -0.00020 0.00048 0.00125
Br39 -0.00015 0.00016 0.00112
Br40 -0.00038 -0.00104 -0.00047
Br41 0.00007 -0.00148 0.00091
Br42 0.00003 0.00042 0.00181
Pb1 -0.00003 0.00129 0.00126
Pb2 0.00002 -0.00015 0.00034
Pb3 -0.00004 0.00077 0.00014
Pb4 -0.00002 -0.00076 0.00065
Pb5 -0.00027 -0.00056 -0.00079
Pb6 -0.00007 0.00017 0.00032

Cu4 moved by -0.00057 0.01499 0.00000
B1 0.00125 -0.00160 -0.00111
B2 -0.00187 0.00106 -0.00256
B3 -0.00088 0.00223 0.00012
B4 -0.00034 -0.00216 0.00090
B5 -0.00302 0.00159 0.00001
B6 0.00066 0.00190 -0.00108
Cu1 0.00010 0.00152 -0.00009
Cu2 -0.00038 0.00264 0.00023
Cu3 -0.00193 0.00738 0.00191
Cu4 0.04058 -0.14634 0.01883
Cu5 -0.00336 0.01078 0.00156
Cu6 -0.00035 0.00267 -0.00028
Br1 -0.00043 -0.00172 -0.00197
Br2 -0.00018 0.00396 0.00215
Br3 0.00116 -0.00323 0.00311
Br4 -0.00011 -0.00073 0.00140
Br5 0.00002 -0.00035 -0.00240
Br6 -0.00033 -0.00640 -0.00143
Br7 0.00053 0.00037 0.00331
Br8 0.00392 0.00454 -0.00283
Br9 -0.00024 -0.00075 -0.00127
Br10 0.00004 -0.00125 -0.00034
Br11 -0.00017 -0.00087 0.00132
Br12 0.00089 -0.00159 -0.00207
Br13 -0.00077 -0.00105 0.00110
Br14 0.00039 0.00084 0.00028
Br15 0.00126 -0.00101 -0.00496
Br16 0.00099 0.00581 0.00052
Br17 0.00340 -0.00337 0.00422
Br18 0.00066 0.00119 -0.00077
Br19 -0.02113 0.02197 0.01975
Br20 -0.00052 -0.00068 -0.00057
Br21 -0.00060 -0.00173 0.00196
Br22 -0.00238 0.00131 -0.00264
Br23 0.00033 0.00031 -0.00044
Br24 -0.00049 -0.00084 0.00026
Br25 -0.01948 0.02047 0.02142
Br26 0.00339 0.04314 -0.03099
Br27 0.00302 0.04534 -0.03017
Br28 0.00008 0.00031 -0.00028
Br29 -0.00155 -0.00294 -0.00307
Br30 -0.00117 0.00200 0.00189
Br31 -0.00150 -0.00182 0.00218
Br32 0.00034 0.00125 -0.00079
Br33 0.00041 -0.00134 -0.00090
Br34 -0.00071 -0.00380 -0.00043
Br35 -0.00102 0.00132 0.00516
Br36 0.00131 0.00067 -0.00144
Br37 0.00038 0.00234 -0.00196
Br38 -0.00020 0.00038 0.00122
Br39 0.00054 -0.00086 0.00042
Br40 -0.00057 -0.00154 -0.00120
Br41 0.00039 -0.00250 0.00086
Br42 0.00004 0.00022 0.00196
Pb1 -0.00003 0.00123 0.00114
Pb2 0.00002 -0.00034 0.00011
Pb3 -0.00004 0.00075 -0.00061
Pb4 -0.00003 -0.00061 0.00072
Pb5 -0.00027 -0.00041 -0.00089
Pb6 -0.00006 0.00035 -0.00046

Cu4 moved by 0.00057 -0.01499 0.00000
B1 -0.00002 0.00101 0.00049
B2 0.00026 -0.00133 0.00067
B3 -0.00218 0.00020 0.00092
B4 0.00139 0.00026 -0.00162
B5 -0.00279 0.00026 -0.00128
B6 0.00148 -0.00035 -0.00128
Cu1 0.00098 -0.00272 -0.00011
Cu2 0.00138 -0.00263 -0.00007
Cu3 0.00181 -0.00836 -0.00154
Cu4 -0.04105 0.14832 -0.01883
Cu5 0.00328 -0.01040 -0.00197
Cu6 0.00105 -0.00293 -0.00066
Br1 -0.00123 -0.00160 -0.00440
Br2 -0.00050 0.00454 0.00190
Br3 0.00080 -0.00253 0.00272
Br4 -0.00013 -0.00104 0.00133
Br5 0.00123 -0.00106 -0.00214
Br6 -0.00003 -0.00509 -0.00158
Br7 0.00034 -0.00007 0.00209
Br8 0.00371 0.00438 -0.00259
Br9 -0.00025 -0.00089 -0.00117
Br10 0.00005 -0.00159 -0.00073
Br11 -0.00071 0.00111 0.00164
Br12 0.00048 0.00041 -0.00212
Br13 0.00111 -0.00195 0.00145
Br14 0.00040 0.00039 -0.00021
Br15 0.00073 -0.00127 -0.00375
Br16 0.00082 0.00519 0.00118
Br17 0.00231 -0.00088 0.00377
Br18 0.00065 0.00140 -0.00042
Br19 0.01927 -0.01839 -0.02050
Br20 0.00037 -0.00285 -0.00123
Br21 -0.00036 -0.00148 0.00155
Br22 -0.00167 0.00140 -0.00290
Br23 0.00034 0.00016 -0.00101
Br24 -0.00049 -0.00077 0.00008
Br25 0.01922 -0.02048 -0.01816
Br26 -0.00230 -0.04314 0.02930
Br27 -0.00420 -0.04228 0.03247
Br28 0.00008 0.00044 -0.00007
Br29 -0.00151 -0.00258 -0.00271
Br30 -0.00158 0.00325 0.00214
Br31 -0.00250 -0.00351 0.00326
Br32 0.00035 0.00131 -0.00124
Br33 -0.00024 0.00149 -0.00100
Br34 -0.00034 -0.00279 -0.00034
Br35 -0.00139 0.00162 0.00637
Br36 0.00204 0.00157 -0.00197
Br37 0.00038 0.00256 -0.00181
Br38 -0.00020 0.00069 0.00152
Br39 0.00028 0.00112 0.00121
Br40 -0.00021 0.00038 -0.00069
Br41 -0.00033 0.00010 0.00093
Br42 0.00003 0.00063 0.00191
Pb1 -0.00002 0.00139 0.00073
Pb2 0.00001 0.00021 -0.00003
Pb3 -0.00005 0.00102 0.00057
Pb4 -0.00002 -0.00110 0.00012
Pb5 -0.00026 -0.00086 -0.00102
Pb6 -0.00008 0.00011 0.00087

Cu4 moved by -0.00030 -0.00359 0.01456
B1 0.00135 -0.00098 0.00119
B2 0.00006 -0.00109 0.00025
B3 -0.00176 0.00092 0.00079
B4 0.00055 0.00007 0.00031
B5 -0.00267 0.00192 -0.00036
B6 0.00112 0.00077 -0.00105
Cu1 0.00064 -0.00105 -0.00013
Cu2 0.00097 -0.00052 -0.00111
Cu3 0.00176 -0.00062 -0.00816
Cu4 0.04325 0.05541 -0.11689
Cu5 0.00227 -0.00062 -0.00832
Cu6 0.00076 -0.00062 -0.00171
Br1 -0.00106 -0.00161 -0.00390
Br2 -0.00052 0.00464 0.00197
Br3 0.00097 -0.00289 0.00286
Br4 -0.00012 -0.00098 0.00100
Br5 0.00037 -0.00010 -0.00145
Br6 -0.00028 -0.00622 -0.00160
Br7 0.00014 0.00013 0.00175
Br8 0.00366 0.00418 -0.00259
Br9 -0.00025 -0.00095 -0.00153
Br10 0.00005 -0.00139 -0.00091
Br11 -0.00058 0.00045 0.00159
Br12 0.00072 -0.00048 -0.00202
Br13 0.00053 -0.00231 0.00253
Br14 0.00040 0.00073 -0.00040
Br15 0.00111 -0.00136 -0.00487
Br16 0.00084 0.00477 0.00096
Br17 0.00243 -0.00152 0.00380
Br18 0.00066 0.00122 -0.00077
Br19 -0.02261 0.01378 0.02766
Br20 -0.00011 -0.00171 -0.00103
Br21 -0.00045 -0.00159 0.00165
Br22 -0.00237 0.00204 -0.00301
Br23 0.00034 0.00022 -0.00110
Br24 -0.00049 -0.00063 -0.00022
Br25 -0.02004 0.01112 0.02906
Br26 -0.00263 -0.03708 0.03562
Br27 -0.00415 -0.03760 0.03927
Br28 0.00008 0.00034 -0.00039
Br29 -0.00154 -0.00277 -0.00293
Br30 -0.00141 0.00268 0.00197
Br31 -0.00197 -0.00280 0.00264
Br32 0.00035 0.00127 -0.00129
Br33 -0.00002 0.00042 -0.00089
Br34 -0.00046 -0.00311 -0.00040
Br35 -0.00118 0.00130 0.00554
Br36 0.00179 0.00123 -0.00187
Br37 0.00038 0.00241 -0.00205
Br38 -0.00020 0.00051 0.00116
Br39 0.00009 0.00095 0.00194
Br40 -0.00035 -0.00098 0.00034
Br41 -0.00002 -0.00099 0.00095
Br42 0.00003 0.00053 0.00161
Pb1 -0.00003 0.00138 0.00157
Pb2 0.00002 -0.00012 0.00085
Pb3 -0.00004 0.00065 0.00092
Pb4 -0.00002 -0.00078 0.00080
Pb5 -0.00027 -0.00064 -0.00057
Pb6 -0.00007 0.00003 0.00097

Cu4 moved by 0.00030 0.00359 -0.01456
B1 -0.00012 0.00040 -0.00182
B2 -0.00167 0.00082 -0.00216
B3 -0.00129 0.00151 0.00024
B4 0.00050 -0.00197 -0.00102
B5 -0.00315 -0.00007 -0.00090
B6 0.00101 0.00079 -0.00131
Cu1 0.00044 -0.00013 -0.00007
Cu2 0.00002 0.00056 0.00127
Cu3 -0.00187 -0.00035 0.00853
Cu4 -0.04380 -0.05324 0.11681
Cu5 -0.00227 0.00084 0.00792
Cu6 -0.00006 0.00038 0.00078
Br1 -0.00060 -0.00171 -0.00246
Br2 -0.00016 0.00386 0.00208
Br3 0.00099 -0.00288 0.00297
Br4 -0.00012 -0.00079 0.00174
Br5 0.00085 -0.00130 -0.00307
Br6 -0.00007 -0.00528 -0.00141
Br7 0.00073 0.00017 0.00365
Br8 0.00397 0.00474 -0.00284
Br9 -0.00024 -0.00069 -0.00091
Br10 0.00004 -0.00146 -0.00016
Br11 -0.00029 -0.00021 0.00137
Br12 0.00066 -0.00071 -0.00218
Br13 -0.00019 -0.00065 0.00000
Br14 0.00039 0.00049 0.00047
Br15 0.00089 -0.00092 -0.00386
Br16 0.00098 0.00623 0.00074
Br17 0.00328 -0.00274 0.00419
Br18 0.00066 0.00137 -0.00042
Br19 0.02087 -0.01000 -0.02880
Br20 -0.00004 -0.00181 -0.00078
Br21 -0.00051 -0.00163 0.00186
Br22 -0.00169 0.00067 -0.00253
Br23 0.00033 0.00025 -0.00036
Br24 -0.00049 -0.00099 0.00056
Br25 0.01967 -0.01134 -0.02538
Br26 0.00362 0.03699 -0.03795
Br27 0.00309 0.04071 -0.03626
Br28 0.00007 0.00041 0.00005
Br29 -0.00152 -0.00275 -0.00286
Br30 -0.00133 0.00256 0.00207
Br31 -0.00202 -0.00252 0.00280
Br32 0.00035 0.00129 -0.00074
Br33 0.00019 -0.00028 -0.00100
Br34 -0.00060 -0.00348 -0.00037
Br35 -0.00123 0.00164 0.00598
Br36 0.00156 0.00101 -0.00154
Br37 0.00038 0.00249 -0.00173
Br38 -0.00021 0.00055 0.00158
Br39 0.00074 -0.00072 -0.00031
Br40 -0.00042 -0.00022 -0.00224
Br41 0.00009 -0.00142 0.00084
Br42 0.00003 0.00032 0.00225
Pb1 -0.00002 0.00124 0.00031
Pb2 0.00002 0.00000 -0.00077
Pb3 -0.00005 0.00112 -0.00097
Pb4 -0.00002 -0.00094 0.00004
Pb5 -0.00027 -0.00063 -0.00135
Pb6 -0.00007 0.00042 -0.00057

Cu5 moved by 0.01500 0.00000 0.00002
B1 0.00030 0.00021 -0.00096
B2 -0.00071 -0.00030 -0.00090
B3 -0.00171 0.00117 0.00059
B4 0.00069 -0.00063 -0.00065
B5 -0.00298 0.00061 -0.00075
B6 0.00119 0.00022 -0.00139
Cu1 0.00037 -0.00128 0.00015
Cu2 0.00057 -0.00041 0.00009
Cu3 -0.00017 -0.00101 0.00042
Cu4 0.00045 -0.00222 0.00150
Cu5 -0.06131 0.04042 0.04684
Cu6 0.00137 -0.00334 0.00103
Br1 -0.00086 -0.00164 -0.00323
Br2 -0.00037 0.00431 0.00204
Br3 0.00095 -0.00280 0.00290
Br4 -0.00012 -0.00090 0.00141
Br5 0.00063 -0.00055 -0.00226
Br6 -0.00014 -0.00559 -0.00145
Br7 0.00054 0.00013 0.00304
Br8 0.00386 0.00455 -0.00273
Br9 -0.00024 -0.00076 -0.00111
Br10 0.00005 -0.00141 -0.00044
Br11 -0.00046 0.00035 0.00149
Br12 0.00068 -0.00038 -0.00213
Br13 0.00014 -0.00127 0.00122
Br14 0.00039 0.00056 0.00012
Br15 0.00097 -0.00116 -0.00425
Br16 0.00080 0.00527 0.00091
Br17 0.00279 -0.00204 0.00398
Br18 0.00066 0.00132 -0.00048
Br19 0.00535 0.00306 -0.00334
Br20 -0.00006 -0.00188 -0.00089
Br21 -0.00041 -0.00161 0.00164
Br22 -0.00195 0.00094 -0.00248
Br23 0.00033 0.00021 -0.00065
Br24 -0.00049 -0.00090 0.00023
Br25 -0.00067 0.00068 0.00154
Br26 0.00098 0.00090 -0.00211
Br27 0.02476 -0.01771 -0.01977
Br28 0.00008 0.00033 -0.00011
Br29 -0.00149 -0.00263 -0.00266
Br30 -0.00150 0.00301 0.00206
Br31 -0.00201 -0.00268 0.00273
Br32 0.00035 0.00132 -0.00095
Br33 -0.00007 0.00064 -0.00132
Br34 -0.00053 -0.00332 -0.00040
Br35 -0.00123 0.00152 0.00585
Br36 0.00186 0.00130 -0.00177
Br37 0.00038 0.00247 -0.00187
Br38 -0.00020 0.00056 0.00147
Br39 0.00570 0.00092 -0.00111
Br40 0.02241 -0.01874 -0.02339
Br41 0.00042 -0.00125 0.00065
Br42 0.00003 0.00047 0.00204
Pb1 -0.00002 0.00123 0.00072
Pb2 0.00001 0.00004 -0.00009
Pb3 -0.00005 0.00100 -0.00027
Pb4 -0.00002 -0.00087 0.00017
Pb5 -0.00027 -0.00062 -0.00100
Pb6 -0.00007 0.00018 0.00007

Cu5 moved by -0.01500 0.00000 -0.00002
B1 0.00093 -0.00079 0.00033
B2 -0.00090 0.00003 -0.00101
B3 -0.00135 0.00125 0.00045
B4 0.00035 -0.00130 -0.00006
B5 -0.00284 0.00123 -0.00052
B6 0.00093 0.00134 -0.00097
Cu1 0.00070 0.00009 -0.00036
Cu2 0.00043 0.00042 0.00007
Cu3 0.00003 0.00008 -0.00005
Cu4 -0.00100 0.00436 -0.00155
Cu5 0.06091 -0.04004 -0.04713
Cu6 -0.00065 0.00311 -0.00197
Br1 -0.00081 -0.00168 -0.00314
Br2 -0.00031 0.00420 0.00201
Br3 0.00101 -0.00297 0.00294
Br4 -0.00012 -0.00087 0.00133
Br5 0.00061 -0.00086 -0.00227
Br6 -0.00022 -0.00590 -0.00156
Br7 0.00033 0.00017 0.00236
Br8 0.00377 0.00437 -0.00269
Br9 -0.00025 -0.00087 -0.00133
Br10 0.00005 -0.00144 -0.00063
Br11 -0.00042 -0.00010 0.00147
Br12 0.00070 -0.00080 -0.00206
Br13 0.00020 -0.00172 0.00133
Br14 0.00040 0.00066 -0.00005
Br15 0.00102 -0.00111 -0.00447
Br16 0.00102 0.00574 0.00079
Br17 0.00292 -0.00221 0.00402
Br18 0.00066 0.00127 -0.00071
Br19 -0.00629 0.00030 0.00163
Br20 -0.00009 -0.00165 -0.00092
Br21 -0.00055 -0.00160 0.00187
Br22 -0.00211 0.00177 -0.00308
Br23 0.00034 0.00026 -0.00081
Br24 -0.00049 -0.00071 0.00011
Br25 -0.00046 -0.00030 0.00259
Br26 0.00021 0.00165 -0.00183
Br27 -0.02481 0.01700 0.02296
Br28 0.00008 0.00042 -0.00023
Br29 -0.00157 -0.00289 -0.00313
Br30 -0.00124 0.00223 0.00198
Br31 -0.00199 -0.00264 0.00271
Br32 0.00035 0.00124 -0.00108
Br33 0.00024 -0.00050 -0.00057
Br34 -0.00052 -0.00327 -0.00037
Br35 -0.00119 0.00142 0.00567
Br36 0.00149 0.00094 -0.00164
Br37 0.00038 0.00244 -0.00191
Br38 -0.00020 0.00051 0.00128
Br39 -0.00489 -0.00087 0.00286
Br40 -0.02406 0.01858 0.02277
Br41 -0.00036 -0.00115 0.00114
Br42 0.00003 0.00037 0.00183
Pb1 -0.00003 0.00139 0.00115
Pb2 0.00002 -0.00016 0.00017
Pb3 -0.00005 0.00077 0.00022
Pb4 -0.00002 -0.00084 0.00067
Pb5 -0.00027 -0.00065 -0.00091
Pb6 -0.00007 0.00028 0.00033

Cu5 moved by -0.00057 0.01499 0.00000
B1 0.00198 -0.00274 0.00100
B2 -0.00151 0.00087 -0.00161
B3 -0.00040 0.00220 -0.00087
B4 -0.00033 -0.00374 -0.00057
B5 -0.00261 0.00202 -0.00038
B6 0.00111 0.00152 -0.00048
Cu1 -0.00014 0.00226 0.00003
Cu2 0.00003 0.00224 0.00009
Cu3 -0.00059 0.00207 0.00028
Cu4 -0.00346 0.01162 0.00168
Cu5 0.04247 -0.14210 0.02159
Cu6 -0.00303 0.01033 0.00105
Br1 -0.00067 -0.00177 -0.00280
Br2 -0.00013 0.00383 0.00202
Br3 0.00088 -0.00286 0.00280
Br4 -0.00011 -0.00077 0.00163
Br5 0.00075 -0.00165 -0.00233
Br6 -0.00036 -0.00640 -0.00165
Br7 0.00014 0.00048 0.00217
Br8 0.00366 0.00417 -0.00259
Br9 -0.00025 -0.00091 -0.00140
Br10 0.00005 -0.00143 -0.00061
Br11 -0.00022 -0.00095 0.00136
Br12 0.00088 -0.00177 -0.00211
Br13 0.00021 -0.00253 0.00146
Br14 0.00039 0.00064 0.00015
Br15 0.00102 -0.00072 -0.00421
Br16 0.00128 0.00707 0.00134
Br17 0.00326 -0.00266 0.00429
Br18 0.00066 0.00132 -0.00072
Br19 0.00078 0.04144 -0.02927
Br20 -0.00038 -0.00070 -0.00103
Br21 -0.00086 -0.00163 0.00272
Br22 -0.00269 0.00252 -0.00368
Br23 0.00034 0.00039 -0.00063
Br24 -0.00049 -0.00061 0.00039
Br25 -0.00088 -0.00064 0.00193
Br26 0.00068 0.00031 -0.00241
Br27 -0.01917 0.01877 0.01869
Br28 0.00007 0.00050 -0.00006
Br29 -0.00170 -0.00295 -0.00348
Br30 -0.00117 0.00204 0.00198
Br31 -0.00151 -0.00171 0.00272
Br32 0.00034 0.00118 -0.00106
Br33 0.00017 -0.00126 -0.00107
Br34 -0.00069 -0.00364 -0.00025
Br35 -0.00114 0.00130 0.00548
Br36 0.00105 0.00039 -0.00149
Br37 0.00038 0.00240 -0.00172
Br38 -0.00020 0.00035 0.00132
Br39 0.00140 0.04354 -0.03048
Br40 -0.01919 0.01991 0.01802
Br41 0.00030 -0.00265 0.00071
Br42 0.00004 0.00025 0.00179
Pb1 -0.00003 0.00150 0.00129
Pb2 0.00002 -0.00028 -0.00041
Pb3 -0.00005 0.00058 -0.00006
Pb4 -0.00003 -0.00085 0.00072
Pb5 -0.00027 -0.00052 -0.00145
Pb6 -0.00007 0.00044 0.00016

Cu5 moved by 0.00057 -0.01499 0.00000
B1 -0.00074 0.00214 -0.00163
B2 -0.00010 -0.00114 -0.00030
B3 -0.00265 0.00024 0.00191
B4 0.00138 0.00183 -0.00013
B5 -0.00320 -0.00017 -0.00089
B6 0.00102 0.00003 -0.00188
Cu1 0.00122 -0.00346 -0.00023
Cu2 0.00096 -0.00224 0.00006
Cu3 0.00045 -0.00300 0.00009
Cu4 0.00298 -0.00957 -0.00173
Cu5 -0.04244 0.14228 -0.02212
Cu6 0.00367 -0.01045 -0.00199
Br1 -0.00099 -0.00155 -0.00356
Br2 -0.00055 0.00468 0.00203
Br3 0.00109 -0.00291 0.00304
Br4 -0.00013 -0.00100 0.00111
Br5 0.00048 0.00024 -0.00221
Br6 0.00000 -0.00509 -0.00136
Br7 0.00073 -0.00018 0.00322
Br8 0.00397 0.00475 -0.00283
Br9 -0.00024 -0.00073 -0.00103
Br10 0.00005 -0.00141 -0.00047
Br11 -0.00066 0.00119 0.00160
Br12 0.00049 0.00059 -0.00208
Br13 0.00013 -0.00047 0.00108
Br14 0.00040 0.00058 -0.00008
Br15 0.00097 -0.00156 -0.00451
Br16 0.00053 0.00393 0.00036
Br17 0.00245 -0.00160 0.00370
Br18 0.00065 0.00127 -0.00047
Br19 -0.00173 -0.04071 0.02990
Br20 0.00023 -0.00282 -0.00078
Br21 -0.00010 -0.00158 0.00079
Br22 -0.00137 0.00021 -0.00188
Br23 0.00034 0.00008 -0.00082
Br24 -0.00048 -0.00100 -0.00005
Br25 -0.00024 0.00101 0.00219
Br26 0.00052 0.00224 -0.00152
Br27 0.01872 -0.01869 -0.01482
Br28 0.00008 0.00025 -0.00029
Br29 -0.00136 -0.00257 -0.00230
Br30 -0.00157 0.00321 0.00205
Br31 -0.00248 -0.00361 0.00271
Br32 0.00036 0.00139 -0.00098
Br33 -0.00002 0.00142 -0.00082
Br34 -0.00036 -0.00295 -0.00051
Br35 -0.00127 0.00164 0.00604
Br36 0.00229 0.00184 -0.00191
Br37 0.00038 0.00250 -0.00206
Br38 -0.00021 0.00072 0.00142
Br39 -0.00059 -0.04089 0.02985
Br40 0.01755 -0.02066 -0.01902
Br41 -0.00024 0.00027 0.00107
Br42 0.00003 0.00060 0.00208
Pb1 -0.00002 0.00112 0.00059
Pb2 0.00001 0.00016 0.00049
Pb3 -0.00005 0.00119 0.00001
Pb4 -0.00002 -0.00086 0.00012
Pb5 -0.00027 -0.00074 -0.00046
Pb6 -0.00007 0.00001 0.00024

Cu5 moved by -0.00030 -0.00359 0.01456
B1 0.00066 0.00055 0.00063
B2 -0.00047 -0.00049 -0.00052
B3 -0.00235 0.00024 0.00141
B4 -0.00036 -0.00132 0.00118
B5 -0.00291 0.00104 -0.00048
B6 0.00083 0.00157 -0.00102
Cu1 0.00103 -0.00104 -0.00139
Cu2 0.00059 -0.00048 0.00006
Cu3 0.00030 -0.00094 -0.00090
Cu4 0.00201 0.00043 -0.00814
Cu5 0.03741 0.05581 -0.11515
Cu6 0.00260 -0.00107 -0.00876
Br1 -0.00089 -0.00164 -0.00338
Br2 -0.00043 0.00445 0.00199
Br3 0.00112 -0.00312 0.00303
Br4 -0.00012 -0.00092 0.00097
Br5 0.00058 -0.00049 -0.00221
Br6 -0.00015 -0.00573 -0.00159
Br7 0.00027 -0.00007 0.00197
Br8 0.00379 0.00440 -0.00273
Br9 -0.00025 -0.00092 -0.00143
Br10 0.00005 -0.00146 -0.00080
Br11 -0.00046 0.00029 0.00158
Br12 0.00062 -0.00030 -0.00202
Br13 0.00017 -0.00128 0.00128
Br14 0.00040 0.00081 -0.00040
Br15 0.00131 -0.00123 -0.00525
Br16 0.00095 0.00537 0.00088
Br17 0.00267 -0.00197 0.00379
Br18 0.00066 0.00117 -0.00089
Br19 -0.00247 -0.03639 0.03757
Br20 0.00008 -0.00244 -0.00103
Br21 -0.00026 -0.00155 0.00119
Br22 -0.00206 0.00142 -0.00294
Br23 0.00034 0.00016 -0.00114
Br24 -0.00049 -0.00064 -0.00029
Br25 -0.00041 -0.00033 0.00313
Br26 0.00013 0.00222 -0.00101
Br27 -0.01974 0.00894 0.02758
Br28 0.00008 0.00039 -0.00052
Br29 -0.00154 -0.00291 -0.00305
Br30 -0.00127 0.00226 0.00198
Br31 -0.00160 -0.00218 0.00225
Br32 0.00035 0.00125 -0.00120
Br33 0.00022 -0.00049 0.00040
Br34 -0.00034 -0.00287 -0.00039
Br35 -0.00120 0.00145 0.00572
Br36 0.00208 0.00165 -0.00185
Br37 0.00038 0.00244 -0.00214
Br38 -0.00020 0.00060 0.00107
Br39 -0.00128 -0.03610 0.03835
Br40 -0.01953 0.01067 0.02643
Br41 -0.00055 -0.00018 0.00182
Br42 0.00003 0.00041 0.00170
Pb1 -0.00003 0.00142 0.00137
Pb2 0.00002 -0.00030 0.00103
Pb3 -0.00004 0.00077 0.00092
Pb4 -0.00002 -0.00075 0.00100
Pb5 -0.00026 -0.00079 -0.00027
Pb6 -0.00007 0.00019 0.00067

Cu5 moved by 0.00030 0.00359 -0.01456
B1 0.00058 -0.00116 -0.00126
B2 -0.00114 0.00022 -0.00138
B3 -0.00071 0.00219 -0.00037
B4 0.00140 -0.00060 -0.00187
B5 -0.00290 0.00080 -0.00078
B6 0.00129 -0.00002 -0.00134
Cu1 0.00004 -0.00016 0.00119
Cu2 0.00040 0.00049 0.00010
Cu3 -0.00044 0.00001 0.00126
Cu4 -0.00256 0.00176 0.00807
Cu5 -0.03735 -0.05574 0.11470
Cu6 -0.00187 0.00079 0.00783
Br1 -0.00077 -0.00168 -0.00298
Br2 -0.00025 0.00405 0.00205
Br3 0.00084 -0.00264 0.00281
Br4 -0.00012 -0.00086 0.00176
Br5 0.00066 -0.00092 -0.00233
Br6 -0.00020 -0.00577 -0.00143
Br7 0.00059 0.00037 0.00343
Br8 0.00384 0.00452 -0.00269
Br9 -0.00024 -0.00071 -0.00101
Br10 0.00004 -0.00139 -0.00028
Br11 -0.00042 -0.00005 0.00138
Br12 0.00075 -0.00088 -0.00217
Br13 0.00017 -0.00172 0.00127
Br14 0.00039 0.00042 0.00047
Br15 0.00068 -0.00105 -0.00348
Br16 0.00087 0.00564 0.00082
Br17 0.00304 -0.00229 0.00421
Br18 0.00065 0.00142 -0.00030
Br19 0.00140 0.03689 -0.03751
Br20 -0.00023 -0.00108 -0.00077
Br21 -0.00070 -0.00167 0.00232
Br22 -0.00200 0.00130 -0.00262
Br23 0.00033 0.00031 -0.00031
Br24 -0.00049 -0.00098 0.00063
Br25 -0.00073 0.00074 0.00100
Br26 0.00105 0.00036 -0.00293
Br27 0.01914 -0.00904 -0.02333
Br28 0.00007 0.00036 0.00018
Br29 -0.00152 -0.00261 -0.00273
Br30 -0.00147 0.00299 0.00206
Br31 -0.00239 -0.00313 0.00318
Br32 0.00035 0.00132 -0.00083
Br33 -0.00006 0.00062 -0.00229
Br34 -0.00071 -0.00373 -0.00037
Br35 -0.00121 0.00150 0.00580
Br36 0.00126 0.00059 -0.00156
Br37 0.00038 0.00246 -0.00163
Br38 -0.00020 0.00046 0.00167
Br39 0.00218 0.03907 -0.03846
Br40 0.01802 -0.01122 -0.02782
Br41 0.00062 -0.00223 -0.00004
Br42 0.00003 0.00044 0.00216
Pb1 -0.00002 0.00120 0.00051
Pb2 0.00001 0.00017 -0.00094
Pb3 -0.00005 0.00101 -0.00097
Pb4 -0.00002 -0.00096 -0.00016
Pb5 -0.00027 -0.00047 -0.00164
Pb6 -0.00007 0.00027 -0.00028

Cu6 moved by 0.01500 0.00000 0.00002
B1 0.00066 -0.00083 -0.00066
B2 -0.00069 -0.00047 -0.00103
B3 -0.00132 0.00153 0.00035
B4 0.00049 -0.00096 -0.00035
B5 -0.00302 0.00070 -0.00060
B6 0.00071 0.00115 -0.00178
Cu1 0.00177 -0.00393 0.00127
Cu2 0.00037 -0.00072 0.00040
Cu3 -0.00001 -0.00093 0.00017
Cu4 -0.00043 0.00037 0.00022
Cu5 0.00098 -0.00319 0.00130
Cu6 -0.05948 0.03923 0.04576
Br1 -0.00083 -0.00160 -0.00311
Br2 -0.00041 0.00442 0.00207
Br3 0.00131 -0.00315 0.00328
Br4 -0.00012 -0.00087 0.00138
Br5 0.00060 -0.00044 -0.00231
Br6 -0.00016 -0.00567 -0.00148
Br7 0.00048 0.00027 0.00298
Br8 0.00389 0.00457 -0.00274
Br9 -0.00024 -0.00076 -0.00114
Br10 0.00005 -0.00137 -0.00042
Br11 0.00012 0.00011 0.00123
Br12 0.00057 -0.00003 -0.00249
Br13 0.00013 -0.00117 0.00125
Br14 0.00039 0.00063 0.00013
Br15 0.00107 -0.00113 -0.00450
Br16 0.00089 0.00542 0.00081
Br17 0.00280 -0.00202 0.00397
Br18 0.00066 0.00127 -0.00050
Br19 -0.00005 0.00147 -0.00103
Br20 -0.00012 -0.00138 -0.00080
Br21 -0.00051 -0.00164 0.00181
Br22 -0.00204 0.00140 -0.00277
Br23 0.00033 0.00025 -0.00060
Br24 -0.00049 -0.00087 0.00023
Br25 -0.00059 0.00042 0.00205
Br26 0.00056 0.00159 -0.00197
Br27 -0.00073 0.00071 0.00194
Br28 0.00008 0.00027 -0.00011
Br29 -0.00138 -0.00279 -0.00252
Br30 -0.00135 0.00258 0.00205
Br31 -0.00186 -0.00249 0.00279
Br32 0.00035 0.00134 -0.00090
Br33 0.02366 -0.01668 -0.02249
Br34 -0.00062 -0.00355 -0.00033
Br35 -0.00119 0.00150 0.00574
Br36 0.00160 0.00115 -0.00169
Br37 0.00038 0.00244 -0.00186
Br38 -0.00020 0.00049 0.00146
Br39 0.02318 -0.01799 -0.02191
Br40 0.00479 0.00021 -0.00284
Br41 0.00535 -0.00025 -0.00130
Br42 0.00003 0.00045 0.00204
Pb1 -0.00003 0.00124 0.00079
Pb2 0.00001 -0.00003 0.00000
Pb3 -0.00005 0.00089 -0.00030
Pb4 -0.00002 -0.00075 0.00016
Pb5 -0.00027 -0.00053 -0.00106
Pb6 -0.00007 0.00014 -0.00002

Cu6 moved by -0.01500 0.00000 -0.00002
B1 0.00058 0.00023 0.00003
B2 -0.00093 0.00021 -0.00087
B3 -0.00173 0.00092 0.00068
B4 0.00055 -0.00095 -0.00036
B5 -0.00279 0.00114 -0.00067
B6 0.00143 0.00040 -0.00056
Cu1 -0.00069 0.00278 -0.00149
Cu2 0.00062 0.00074 -0.00025
Cu3 -0.00013 0.00000 0.00019
Cu4 -0.00009 0.00179 -0.00027
Cu5 -0.00104 0.00343 -0.00170
Cu6 0.06054 -0.03959 -0.04686
Br1 -0.00083 -0.00172 -0.00325
Br2 -0.00027 0.00408 0.00197
Br3 0.00065 -0.00262 0.00254
Br4 -0.00012 -0.00090 0.00135
Br5 0.00064 -0.00098 -0.00222
Br6 -0.00020 -0.00583 -0.00153
Br7 0.00038 0.00004 0.00243
Br8 0.00375 0.00435 -0.00268
Br9 -0.00025 -0.00087 -0.00130
Br10 0.00005 -0.00148 -0.00065
Br11 -0.00100 0.00013 0.00173
Br12 0.00080 -0.00115 -0.00170
Br13 0.00021 -0.00183 0.00130
Br14 0.00040 0.00059 -0.00006
Br15 0.00092 -0.00114 -0.00422
Br16 0.00093 0.00559 0.00088
Br17 0.00291 -0.00224 0.00402
Br18 0.00066 0.00132 -0.00069
Br19 -0.00089 0.00172 -0.00058
Br20 -0.00003 -0.00214 -0.00100
Br21 -0.00045 -0.00157 0.00171
Br22 -0.00203 0.00132 -0.00278
Br23 0.00034 0.00022 -0.00085
Br24 -0.00049 -0.00074 0.00012
Br25 -0.00055 -0.00004 0.00208
Br26 0.00063 0.00097 -0.00196
Br27 -0.00058 -0.00030 0.00266
Br28 0.00008 0.00048 -0.00023
Br29 -0.00168 -0.00273 -0.00328
Br30 -0.00140 0.00267 0.00198
Br31 -0.00214 -0.00284 0.00264
Br32 0.00035 0.00122 -0.00113
Br33 -0.02473 0.01791 0.02203
Br34 -0.00044 -0.00305 -0.00043
Br35 -0.00123 0.00144 0.00579
Br36 0.00175 0.00109 -0.00171
Br37 0.00038 0.00247 -0.00192
Br38 -0.00020 0.00058 0.00128
Br39 -0.02146 0.01724 0.02229
Br40 -0.00554 -0.00118 0.00081
Br41 -0.00529 -0.00235 0.00320
Br42 0.00003 0.00040 0.00183
Pb1 -0.00003 0.00138 0.00109
Pb2 0.00002 -0.00009 0.00008
Pb3 -0.00005 0.00088 0.00025
Pb4 -0.00002 -0.00097 0.00069
Pb5 -0.00026 -0.00073 -0.00085
Pb6 -0.00007 0.00032 0.00042

Cu6 moved by -0.00057 0.01499 0.00000
B1 0.00081 0.00019 0.00059
B2 -0.00123 0.00098 -0.00083
B3 -0.00209 -0.00047 -0.00042
B4 0.00147 0.00002 -0.00194
B5 -0.00224 0.00204 -0.00106
B6 0.00213 -0.00040 0.00009
Cu1 -0.00291 0.00998 0.00169
Cu2 -0.00025 0.00292 0.00026
Cu3 -0.00045 0.00184 0.00021
Cu4 -0.00087 0.00388 0.00012
Cu5 -0.00325 0.01046 0.00125
Cu6 0.04191 -0.14220 0.02335
Br1 -0.00082 -0.00184 -0.00336
Br2 -0.00009 0.00363 0.00195
Br3 0.00045 -0.00202 0.00240
Br4 -0.00012 -0.00090 0.00161
Br5 0.00088 -0.00209 -0.00217
Br6 -0.00034 -0.00624 -0.00159
Br7 0.00025 -0.00002 0.00199
Br8 0.00344 0.00392 -0.00241
Br9 -0.00025 -0.00094 -0.00131
Br10 0.00005 -0.00159 -0.00069
Br11 -0.00035 -0.00106 0.00127
Br12 0.00062 -0.00161 -0.00251
Br13 0.00043 -0.00281 0.00131
Br14 0.00040 0.00043 0.00003
Br15 0.00059 -0.00114 -0.00328
Br16 0.00085 0.00537 0.00104
Br17 0.00305 -0.00250 0.00412
Br18 0.00066 0.00145 -0.00056
Br19 -0.00044 0.00059 -0.00103
Br20 0.00008 -0.00234 -0.00091
Br21 -0.00057 -0.00131 0.00235
Br22 -0.00219 0.00157 -0.00299
Br23 0.00034 0.00030 -0.00081
Br24 -0.00049 -0.00062 0.00037
Br25 -0.00030 -0.00108 0.00197
Br26 0.00083 0.00000 -0.00204
Br27 -0.00082 -0.00076 0.00210
Br28 0.00007 0.00060 0.00008
Br29 -0.00182 -0.00263 -0.00351
Br30 -0.00157 0.00295 0.00171
Br31 -0.00239 -0.00374 0.00304
Br32 0.00034 0.00117 -0.00120
Br33 -0.01902 0.01882 0.01622
Br34 -0.00006 -0.00210 0.00011
Br35 -0.00132 0.00134 0.00598
Br36 0.00200 0.00115 -0.00139
Br37 0.00038 0.00253 -0.00158
Br38 -0.00020 0.00049 0.00147
Br39 -0.01660 0.01943 0.01792
Br40 0.00041 0.04063 -0.03027
Br41 0.00099 0.04247 -0.03060
Br42 0.00003 0.00036 0.00182
Pb1 -0.00003 0.00156 0.00101
Pb2 0.00002 0.00000 -0.00060
Pb3 -0.00005 0.00079 0.00024
Pb4 -0.00002 -0.00113 0.00048
Pb5 -0.00026 -0.00078 -0.00158
Pb6 -0.00007 0.00047 0.00052

Cu6 moved by 0.00057 -0.01499 0.00000
B1 0.00042 -0.00079 -0.00121
B2 -0.00038 -0.00125 -0.00107
B3 -0.00096 0.00291 0.00145
B4 -0.00043 -0.00194 0.00124
B5 -0.00358 -0.00019 -0.00020
B6 0.00000 0.00196 -0.00245
Cu1 0.00393 -0.01105 -0.00191
Cu2 0.00125 -0.00290 -0.00011
Cu3 0.00031 -0.00277 0.00016
Cu4 0.00035 -0.00172 -0.00017
Cu5 0.00327 -0.01032 -0.00164
Cu6 -0.04128 0.14201 -0.02417
Br1 -0.00084 -0.00148 -0.00300
Br2 -0.00059 0.00487 0.00210
Br3 0.00151 -0.00375 0.00344
Br4 -0.00012 -0.00087 0.00113
Br5 0.00036 0.00067 -0.00236
Br6 -0.00002 -0.00525 -0.00142
Br7 0.00061 0.00032 0.00340
Br8 0.00419 0.00500 -0.00301
Br9 -0.00024 -0.00069 -0.00112
Br10 0.00004 -0.00126 -0.00038
Br11 -0.00054 0.00132 0.00168
Br12 0.00073 0.00044 -0.00168
Br13 -0.00008 -0.00020 0.00124
Br14 0.00039 0.00079 0.00004
Br15 0.00140 -0.00114 -0.00545
Br16 0.00097 0.00564 0.00066
Br17 0.00266 -0.00175 0.00387
Br18 0.00065 0.00114 -0.00064
Br19 -0.00050 0.00258 -0.00058
Br20 -0.00023 -0.00119 -0.00089
Br21 -0.00039 -0.00191 0.00117
Br22 -0.00187 0.00115 -0.00257
Br23 0.00033 0.00017 -0.00064
Br24 -0.00048 -0.00099 -0.00002
Br25 -0.00084 0.00147 0.00216
Br26 0.00035 0.00257 -0.00190
Br27 -0.00047 0.00115 0.00249
Br28 0.00008 0.00015 -0.00043
Br29 -0.00124 -0.00289 -0.00228
Br30 -0.00117 0.00230 0.00232
Br31 -0.00160 -0.00157 0.00239
Br32 0.00036 0.00140 -0.00083
Br33 0.01839 -0.01840 -0.01739
Br34 -0.00099 -0.00449 -0.00088
Br35 -0.00109 0.00160 0.00554
Br36 0.00134 0.00109 -0.00200
Br37 0.00038 0.00237 -0.00219
Br38 -0.00020 0.00057 0.00127
Br39 0.01827 -0.01961 -0.01714
Br40 -0.00113 -0.04423 0.03065
Br41 -0.00094 -0.04236 0.03012
Br42 0.00003 0.00048 0.00204
Pb1 -0.00002 0.00106 0.00087
Pb2 0.00001 -0.00013 0.00068
Pb3 -0.00004 0.00097 -0.00029
Pb4 -0.00002 -0.00058 0.00036
Pb5 -0.00028 -0.00049 -0.00033
Pb6 -0.00007 -0.00001 -0.00012

Cu6 moved by -0.00030 -0.00359 0.01456
B1 0.00031 0.00080 -0.00014
B2 -0.00078 -0.00012 -0.00082
B3 -0.00233 0.00063 0.00205
B4 -0.00032 -0.00202 0.00082
B5 -0.00317 0.00060 -0.00031
B6 0.00080 0.00216 -0.00049
Cu1 0.00265 -0.00132 -0.00815
Cu2 0.00089 -0.00052 -0.00116
Cu3 0.00006 -0.00095 0.00010
Cu4 0.00024 0.00062 -0.00126
Cu5 0.00219 -0.00071 -0.00848
Cu6 0.03724 0.05755 -0.11652
Br1 -0.00083 -0.00167 -0.00322
Br2 -0.00035 0.00429 0.00196
Br3 0.00111 -0.00305 0.00300
Br4 -0.00012 -0.00090 0.00108
Br5 0.00049 -0.00034 -0.00220
Br6 -0.00010 -0.00556 -0.00153
Br7 0.00042 -0.00006 0.00248
Br8 0.00395 0.00460 -0.00288
Br9 -0.00025 -0.00086 -0.00139
Br10 0.00005 -0.00145 -0.00075
Br11 -0.00080 0.00121 0.00246
Br12 0.00089 -0.00114 -0.00086
Br13 0.00015 -0.00131 0.00133
Br14 0.00040 0.00071 -0.00029
Br15 0.00124 -0.00109 -0.00503
Br16 0.00105 0.00591 0.00081
Br17 0.00285 -0.00212 0.00396
Br18 0.00066 0.00120 -0.00099
Br19 -0.00101 0.00254 0.00013
Br20 0.00010 -0.00232 -0.00095
Br21 -0.00020 -0.00165 0.00086
Br22 -0.00187 0.00105 -0.00264
Br23 0.00034 0.00011 -0.00105
Br24 -0.00049 -0.00077 -0.00021
Br25 -0.00071 0.00056 0.00219
Br26 0.00057 0.00142 -0.00186
Br27 -0.00051 -0.00037 0.00360
Br28 0.00008 0.00051 -0.00062
Br29 -0.00164 -0.00305 -0.00345
Br30 -0.00118 0.00176 0.00184
Br31 -0.00158 -0.00201 0.00241
Br32 0.00035 0.00119 -0.00120
Br33 -0.02023 0.00955 0.02558
Br34 -0.00048 -0.00331 -0.00048
Br35 -0.00116 0.00149 0.00562
Br36 0.00201 0.00181 -0.00212
Br37 0.00038 0.00244 -0.00227
Br38 -0.00020 0.00071 0.00096
Br39 -0.01736 0.00976 0.02723
Br40 -0.00182 -0.03979 0.03859
Br41 -0.00161 -0.03767 0.03790
Br42 0.00003 0.00038 0.00170
Pb1 -0.00002 0.00130 0.00136
Pb2 0.00002 -0.00025 0.00080
Pb3 -0.00005 0.00097 0.00062
Pb4 -0.00002 -0.00091 0.00128
Pb5 -0.00027 -0.00087 -0.00001
Pb6 -0.00007 0.00031 0.00060

Cu6 moved by 0.00030 0.00359 -0.01456
B1 0.00093 -0.00140 -0.00048
B2 -0.00083 -0.00015 -0.00109
B3 -0.00071 0.00182 -0.00102
B4 0.00136 0.00010 -0.00153
B5 -0.00265 0.00125 -0.00095
B6 0.00132 -0.00059 -0.00187
Cu1 -0.00155 0.00011 0.00795
Cu2 0.00010 0.00055 0.00132
Cu3 -0.00020 0.00003 0.00026
Cu4 -0.00076 0.00153 0.00120
Cu5 -0.00225 0.00100 0.00808
Cu6 -0.03656 -0.05766 0.11553
Br1 -0.00083 -0.00165 -0.00314
Br2 -0.00033 0.00421 0.00208
Br3 0.00085 -0.00272 0.00283
Br4 -0.00012 -0.00087 0.00165
Br5 0.00075 -0.00108 -0.00233
Br6 -0.00025 -0.00594 -0.00148
Br7 0.00044 0.00036 0.00292
Br8 0.00368 0.00432 -0.00254
Br9 -0.00024 -0.00077 -0.00105
Br10 0.00004 -0.00140 -0.00032
Br11 -0.00007 -0.00097 0.00050
Br12 0.00047 -0.00007 -0.00333
Br13 0.00020 -0.00169 0.00121
Br14 0.00039 0.00051 0.00036
Br15 0.00076 -0.00119 -0.00370
Br16 0.00077 0.00510 0.00089
Br17 0.00287 -0.00214 0.00404
Br18 0.00065 0.00139 -0.00020
Br19 0.00005 0.00065 -0.00174
Br20 -0.00025 -0.00121 -0.00086
Br21 -0.00076 -0.00157 0.00266
Br22 -0.00219 0.00167 -0.00292
Br23 0.00033 0.00036 -0.00041
Br24 -0.00049 -0.00085 0.00055
Br25 -0.00043 -0.00017 0.00193
Br26 0.00061 0.00115 -0.00207
Br27 -0.00080 0.00080 0.00100
Br28 0.00007 0.00024 0.00027
Br29 -0.00142 -0.00247 -0.00234
Br30 -0.00156 0.00348 0.00219
Br31 -0.00241 -0.00331 0.00302
Br32 0.00035 0.00137 -0.00083
Br33 0.01966 -0.00890 -0.02708
Br34 -0.00058 -0.00329 -0.00029
Br35 -0.00125 0.00145 0.00590
Br36 0.00133 0.00042 -0.00127
Br37 0.00038 0.00247 -0.00151
Br38 -0.00020 0.00035 0.00178
Br39 0.01891 -0.01011 -0.02608
Br40 0.00100 0.03587 -0.03873
Br41 0.00177 0.03794 -0.03774
Br42 0.00003 0.00046 0.00217
Pb1 -0.00003 0.00132 0.00052
Pb2 0.00001 0.00012 -0.00072
Pb3 -0.00005 0.00080 -0.00067
Pb4 -0.00002 -0.00080 -0.00044
Pb5 -0.00027 -0.00040 -0.00191
Pb6 -0.00007 0.00015 -0.00020

Br1 moved by 0.01500 0.00000 0.00002
B1 0.00044 -0.00028 -0.00072
B2 0.03105 0.01540 0.03594
B3 -0.00141 0.00111 0.00015
B4 0.00037 -0.00072 0.00002
B5 -0.00277 0.00091 -0.00093
B6 0.00118 0.00080 -0.00086
Cu1 0.00057 -0.00072 -0.00012
Cu2 0.00064 -0.00020 -0.00004
Cu3 -0.00002 -0.00057 -0.00016
Cu4 -0.00023 0.00148 -0.00016
Cu5 -0.00004 0.00029 -0.00022
Cu6 0.00035 -0.00012 -0.00047
Br1 -0.03310 -0.01202 -0.05854
Br2 -0.00758 0.00165 0.00036
Br3 0.00087 -0.00295 0.00282
Br4 0.00234 0.00031 0.00203
Br5 0.00051 -0.00065 -0.00211
Br6 -0.00017 -0.00569 -0.00147
Br7 0.00050 0.00019 0.00297
Br8 0.00374 0.00438 -0.00262
Br9 -0.00024 -0.00081 -0.00110
Br10 0.00007 -0.00161 -0.00040
Br11 -0.00049 0.00021 0.00154
Br12 0.00069 -0.00050 -0.00211
Br13 0.00018 -0.00147 0.00130
Br14 0.00043 0.00082 0.00075
Br15 0.00109 -0.00125 -0.00472
Br16 0.00095 0.00543 0.00096
Br17 0.00597 -0.00560 0.02349
Br18 0.00066 0.00128 -0.00068
Br19 -0.00042 0.00153 -0.00082
Br20 -0.00007 -0.00175 -0.00085
Br21 -0.00055 -0.00156 0.00198
Br22 -0.00192 0.00125 -0.00264
Br23 0.00039 0.00034 -0.00042
Br24 -0.00039 -0.00066 0.00038
Br25 -0.00057 0.00018 0.00214
Br26 0.00060 0.00104 -0.00150
Br27 -0.00067 0.00007 0.00235
Br28 0.00007 0.00054 -0.00014
Br29 -0.00158 -0.00280 -0.00311
Br30 -0.00136 0.00256 0.00196
Br31 -0.00191 -0.00261 0.00262
Br32 0.00268 0.00094 -0.00107
Br33 0.00010 0.00011 -0.00097
Br34 -0.00051 -0.00319 -0.00031
Br35 -0.00127 0.00149 0.00598
Br36 0.00160 0.00106 -0.00162
Br37 0.00038 0.00249 -0.00178
Br38 -0.00020 0.00054 0.00136
Br39 0.00041 0.00006 0.00085
Br40 -0.00036 -0.00063 -0.00098
Br41 0.00001 -0.00117 0.00091
Br42 0.00010 0.00015 0.00206
Pb1 -0.00004 0.00149 0.00064
Pb2 -0.00019 -0.00086 -0.00027
Pb3 -0.00013 0.00085 -0.00073
Pb4 -0.00002 -0.00087 0.00061
Pb5 -0.00026 -0.00079 -0.00117
Pb6 -0.00047 0.00109 -0.00037

Br1 moved by -0.01500 0.00000 -0.00002
B1 0.00079 -0.00031 0.00008
B2 -0.03197 -0.01555 -0.03754
B3 -0.00164 0.00132 0.00087
B4 0.00067 -0.00119 -0.00071
B5 -0.00304 0.00094 -0.00034
B6 0.00097 0.00075 -0.00147
Cu1 0.00051 -0.00047 -0.00009
Cu2 0.00036 0.00022 0.00019
Cu3 -0.00012 -0.00035 0.00052
Cu4 -0.00029 0.00068 0.00010
Cu5 0.00001 -0.00002 -0.00018
Cu6 0.00035 -0.00013 -0.00047
Br1 0.03058 0.00834 0.05186
Br2 0.00690 0.00700 0.00384
Br3 0.00109 -0.00281 0.00300
Br4 -0.00256 -0.00199 0.00075
Br5 0.00073 -0.00077 -0.00242
Br6 -0.00018 -0.00580 -0.00154
Br7 0.00037 0.00011 0.00244
Br8 0.00389 0.00454 -0.00280
Br9 -0.00025 -0.00082 -0.00133
Br10 0.00002 -0.00124 -0.00067
Br11 -0.00039 0.00003 0.00142
Br12 0.00068 -0.00068 -0.00209
Br13 0.00016 -0.00153 0.00124
Br14 0.00035 0.00042 -0.00065
Br15 0.00090 -0.00103 -0.00401
Br16 0.00087 0.00558 0.00074
Br17 -0.00009 0.00140 -0.01569
Br18 0.00065 0.00131 -0.00051
Br19 -0.00052 0.00166 -0.00080
Br20 -0.00008 -0.00178 -0.00095
Br21 -0.00042 -0.00165 0.00154
Br22 -0.00213 0.00147 -0.00291
Br23 0.00028 0.00013 -0.00102
Br24 -0.00059 -0.00095 -0.00004
Br25 -0.00057 0.00021 0.00199
Br26 0.00058 0.00152 -0.00243
Br27 -0.00065 0.00033 0.00225
Br28 0.00009 0.00021 -0.00020
Br29 -0.00148 -0.00272 -0.00269
Br30 -0.00138 0.00269 0.00207
Br31 -0.00208 -0.00272 0.00282
Br32 -0.00198 0.00152 -0.00095
Br33 0.00008 0.00003 -0.00093
Br34 -0.00054 -0.00340 -0.00045
Br35 -0.00114 0.00145 0.00555
Br36 0.00174 0.00118 -0.00179
Br37 0.00038 0.00242 -0.00199
Br38 -0.00020 0.00052 0.00138
Br39 0.00041 0.00018 0.00079
Br40 -0.00040 -0.00055 -0.00092
Br41 0.00006 -0.00124 0.00087
Br42 -0.00003 0.00068 0.00181
Pb1 -0.00002 0.00113 0.00123
Pb2 0.00022 0.00071 0.00036
Pb3 0.00004 0.00092 0.00066
Pb4 -0.00002 -0.00084 0.00025
Pb5 -0.00027 -0.00048 -0.00074
Pb6 0.00033 -0.00057 0.00075

Br1 moved by -0.00057 0.01499 0.00000
B1 0.00053 -0.00030 -0.00051
B2 0.01310 0.04919 0.05945
B3 -0.00146 0.00113 0.00027
B4 0.00031 -0.00144 -0.00038
B5 -0.00283 0.00096 -0.00077
B6 0.00168 0.00004 -0.00041
Cu1 0.00065 -0.00074 -0.00029
Cu2 0.00045 0.00012 -0.00018
Cu3 -0.00011 -0.00005 0.00021
Cu4 -0.00031 0.00101 0.00001
Cu5 0.00001 0.00002 -0.00021
Cu6 0.00041 -0.00030 -0.00053
Br1 -0.00958 -0.07658 -0.07632
Br2 -0.00074 0.02007 0.02575
Br3 0.00068 -0.00255 0.00232
Br4 0.00042 0.00375 0.00354
Br5 0.00070 -0.00088 -0.00214
Br6 -0.00018 -0.00574 -0.00150
Br7 0.00047 0.00018 0.00284
Br8 0.00377 0.00440 -0.00267
Br9 -0.00025 -0.00085 -0.00120
Br10 0.00003 -0.00157 -0.00048
Br11 -0.00041 0.00009 0.00151
Br12 0.00058 -0.00059 -0.00186
Br13 0.00016 -0.00159 0.00133
Br14 0.00023 0.00159 0.00150
Br15 0.00099 -0.00114 -0.00440
Br16 0.00093 0.00565 0.00108
Br17 -0.00221 -0.00747 -0.00616
Br18 0.00066 0.00133 -0.00074
Br19 -0.00047 0.00162 -0.00080
Br20 -0.00007 -0.00176 -0.00088
Br21 -0.00053 -0.00157 0.00190
Br22 -0.00198 0.00130 -0.00270
Br23 0.00033 0.00032 -0.00050
Br24 -0.00052 -0.00064 0.00030
Br25 -0.00056 0.00009 0.00206
Br26 0.00066 0.00136 -0.00210
Br27 -0.00066 0.00026 0.00230
Br28 0.00007 0.00060 -0.00020
Br29 -0.00162 -0.00276 -0.00320
Br30 -0.00154 0.00302 0.00203
Br31 -0.00184 -0.00245 0.00257
Br32 0.00006 0.00512 -0.00322
Br33 0.00006 0.00014 -0.00092
Br34 -0.00051 -0.00321 -0.00033
Br35 -0.00124 0.00147 0.00586
Br36 0.00163 0.00108 -0.00165
Br37 0.00038 0.00248 -0.00184
Br38 -0.00020 0.00057 0.00128
Br39 0.00039 0.00019 0.00085
Br40 -0.00039 -0.00052 -0.00095
Br41 0.00002 -0.00111 0.00094
Br42 0.00003 0.00004 0.00187
Pb1 -0.00003 0.00151 0.00089
Pb2 0.00000 0.00027 0.00064
Pb3 -0.00003 0.00092 -0.00062
Pb4 -0.00002 -0.00103 0.00085
Pb5 -0.00026 -0.00083 -0.00105
Pb6 0.00016 0.00578 -0.00242

Br1 moved by 0.00057 -0.01499 0.00000
B1 0.00070 -0.00029 -0.00011
B2 -0.01506 -0.04879 -0.06241
B3 -0.00160 0.00130 0.00076
B4 0.00073 -0.00049 -0.00032
B5 -0.00299 0.00088 -0.00049
B6 0.00045 0.00150 -0.00195
Cu1 0.00042 -0.00045 0.00008
Cu2 0.00055 -0.00010 0.00034
Cu3 -0.00003 -0.00088 0.00016
Cu4 -0.00022 0.00115 -0.00007
Cu5 -0.00004 0.00025 -0.00019
Cu6 0.00029 0.00006 -0.00041
Br1 0.00815 0.07299 0.07102
Br2 0.00010 -0.01187 -0.02225
Br3 0.00128 -0.00321 0.00351
Br4 -0.00065 -0.00536 -0.00071
Br5 0.00054 -0.00053 -0.00238
Br6 -0.00018 -0.00575 -0.00152
Br7 0.00040 0.00012 0.00256
Br8 0.00386 0.00452 -0.00275
Br9 -0.00024 -0.00078 -0.00124
Br10 0.00007 -0.00129 -0.00062
Br11 -0.00047 0.00015 0.00145
Br12 0.00079 -0.00059 -0.00233
Br13 0.00018 -0.00142 0.00122
Br14 0.00055 -0.00036 -0.00135
Br15 0.00100 -0.00114 -0.00433
Br16 0.00090 0.00538 0.00062
Br17 0.00799 0.00312 0.01432
Br18 0.00065 0.00126 -0.00045
Br19 -0.00047 0.00157 -0.00081
Br20 -0.00008 -0.00177 -0.00093
Br21 -0.00044 -0.00164 0.00162
Br22 -0.00208 0.00141 -0.00285
Br23 0.00035 0.00015 -0.00094
Br24 -0.00046 -0.00097 0.00005
Br25 -0.00058 0.00030 0.00207
Br26 0.00052 0.00120 -0.00183
Br27 -0.00065 0.00015 0.00231
Br28 0.00008 0.00018 -0.00014
Br29 -0.00143 -0.00276 -0.00258
Br30 -0.00120 0.00223 0.00201
Br31 -0.00215 -0.00287 0.00287
Br32 0.00065 -0.00269 0.00123
Br33 0.00012 0.00000 -0.00098
Br34 -0.00054 -0.00338 -0.00043
Br35 -0.00118 0.00147 0.00566
Br36 0.00171 0.00116 -0.00176
Br37 0.00038 0.00243 -0.00194
Br38 -0.00020 0.00051 0.00146
Br39 0.00044 0.00005 0.00078
Br40 -0.00037 -0.00066 -0.00095
Br41 0.00005 -0.00129 0.00085
Br42 0.00004 0.00085 0.00198
Pb1 -0.00002 0.00110 0.00100
Pb2 0.00004 -0.00041 -0.00056
Pb3 -0.00006 0.00087 0.00054
Pb4 -0.00002 -0.00070 0.00000
Pb5 -0.00027 -0.00045 -0.00086
Pb6 -0.00032 -0.00542 0.00302

Br1 moved by -0.00030 -0.00359 0.01456
B1 -0.00006 -0.00046 -0.00196
B2 0.02842 0.04120 0.15002
B3 -0.00107 0.00090 -0.00078
B4 -0.00007 0.00026 0.00169
B5 -0.00228 0.00094 -0.00198
B6 0.00267 0.00003 0.00196
Cu1 0.00074 -0.00111 -0.00035
Cu2 0.00092 -0.00057 -0.00054
Cu3 0.00010 -0.00036 -0.00080
Cu4 -0.00022 0.00227 -0.00047
Cu5 -0.00006 0.00052 -0.00031
Cu6 0.00040 -0.00025 -0.00054
Br1 -0.04939 -0.05459 -0.20113
Br2 0.00021 0.02016 0.01134
Br3 0.00027 -0.00182 0.00155
Br4 0.00042 0.00149 0.00278
Br5 0.00023 -0.00081 -0.00187
Br6 -0.00017 -0.00559 -0.00135
Br7 0.00073 0.00034 0.00371
Br8 0.00345 0.00407 -0.00227
Br9 -0.00024 -0.00075 -0.00048
Br10 0.00003 -0.00157 0.00119
Br11 -0.00060 0.00038 0.00173
Br12 0.00061 -0.00033 -0.00198
Br13 0.00019 -0.00150 0.00144
Br14 0.00047 0.00182 0.00377
Br15 0.00139 -0.00153 -0.00597
Br16 0.00097 0.00514 0.00080
Br17 0.02123 -0.00457 0.03864
Br18 0.00068 0.00117 -0.00121
Br19 -0.00033 0.00141 -0.00085
Br20 -0.00008 -0.00154 -0.00065
Br21 -0.00072 -0.00144 0.00259
Br22 -0.00165 0.00097 -0.00226
Br23 0.00038 0.00045 0.00003
Br24 -0.00044 -0.00057 0.00099
Br25 -0.00059 0.00005 0.00234
Br26 0.00045 0.00062 -0.00091
Br27 -0.00070 -0.00016 0.00247
Br28 0.00006 0.00069 -0.00007
Br29 -0.00198 -0.00285 -0.00450
Br30 -0.00162 0.00280 0.00163
Br31 -0.00175 -0.00259 0.00227
Br32 -0.00004 -0.00344 -0.00051
Br33 0.00009 0.00025 -0.00097
Br34 -0.00048 -0.00296 -0.00016
Br35 -0.00148 0.00155 0.00674
Br36 0.00140 0.00086 -0.00136
Br37 0.00037 0.00255 -0.00148
Br38 -0.00020 0.00015 0.00130
Br39 0.00039 -0.00001 0.00095
Br40 -0.00032 -0.00064 -0.00104
Br41 -0.00006 -0.00102 0.00100
Br42 0.00007 -0.00285 0.00317
Pb1 -0.00005 0.00227 -0.00100
Pb2 -0.00005 -0.00138 -0.00166
Pb3 -0.00011 0.00052 -0.00171
Pb4 -0.00005 -0.00029 0.00172
Pb5 -0.00026 -0.00082 -0.00183
Pb6 -0.00024 0.00254 -0.00290

Br1 moved by 0.00030 0.00359 -0.01456
B1 0.00129 -0.00014 0.00132
B2 -0.03283 -0.04650 -0.16126
B3 -0.00198 0.00154 0.00181
B4 0.00113 -0.00213 -0.00237
B5 -0.00353 0.00091 0.00070
B6 -0.00053 0.00153 -0.00428
Cu1 0.00033 -0.00007 0.00014
Cu2 0.00008 0.00058 0.00069
Cu3 -0.00024 -0.00057 0.00116
Cu4 -0.00030 -0.00011 0.00040
Cu5 0.00003 -0.00026 -0.00009
Cu6 0.00029 0.00001 -0.00040
Br1 0.05115 0.05642 0.20473
Br2 -0.00094 -0.01172 -0.00719
Br3 0.00169 -0.00394 0.00427
Br4 -0.00066 -0.00329 -0.00010
Br5 0.00101 -0.00061 -0.00265
Br6 -0.00018 -0.00591 -0.00166
Br7 0.00014 -0.00004 0.00170
Br8 0.00418 0.00485 -0.00315
Br9 -0.00025 -0.00088 -0.00194
Br10 0.00006 -0.00126 -0.00223
Br11 -0.00028 -0.00014 0.00123
Br12 0.00076 -0.00085 -0.00221
Br13 0.00016 -0.00150 0.00110
Br14 0.00032 -0.00053 -0.00357
Br15 0.00061 -0.00075 -0.00277
Br16 0.00085 0.00584 0.00087
Br17 -0.01609 0.00036 -0.03153
Br18 0.00063 0.00141 0.00001
Br19 -0.00061 0.00177 -0.00076
Br20 -0.00007 -0.00198 -0.00116
Br21 -0.00025 -0.00177 0.00093
Br22 -0.00241 0.00175 -0.00329
Br23 0.00029 0.00002 -0.00148
Br24 -0.00054 -0.00104 -0.00067
Br25 -0.00055 0.00034 0.00179
Br26 0.00074 0.00195 -0.00301
Br27 -0.00062 0.00057 0.00214
Br28 0.00009 0.00005 -0.00028
Br29 -0.00108 -0.00267 -0.00130
Br30 -0.00112 0.00244 0.00240
Br31 -0.00225 -0.00275 0.00317
Br32 0.00073 0.00595 -0.00157
Br33 0.00009 -0.00011 -0.00093
Br34 -0.00058 -0.00363 -0.00061
Br35 -0.00094 0.00139 0.00479
Br36 0.00194 0.00138 -0.00204
Br37 0.00039 0.00236 -0.00230
Br38 -0.00020 0.00090 0.00144
Br39 0.00043 0.00024 0.00068
Br40 -0.00044 -0.00054 -0.00086
Br41 0.00012 -0.00139 0.00079
Br42 0.00000 0.00360 0.00072
Pb1 0.00000 0.00036 0.00284
Pb2 0.00008 0.00124 0.00178
Pb3 0.00002 0.00123 0.00166
Pb4 0.00000 -0.00139 -0.00086
Pb5 -0.00028 -0.00043 -0.00008
Pb6 0.00009 -0.00209 0.00334

Br2 moved by 0.01500 0.00000 0.00002
B1 0.00061 -0.00030 -0.00032
B2 0.03809 -0.05095 -0.01890
B3 -0.00155 0.00127 0.00063
B4 0.00069 0.00026 -0.00015
B5 -0.00293 0.00088 -0.00062
B6 0.00019 0.00196 -0.00191
Cu1 0.00040 -0.00045 0.00009
Cu2 0.00058 -0.00020 0.00036
Cu3 0.00004 -0.00092 0.00007
Cu4 -0.00023 0.00124 -0.00018
Cu5 -0.00004 0.00034 -0.00025
Cu6 0.00028 0.00013 -0.00042
Br1 -0.00805 -0.00241 -0.00297
Br2 -0.03922 0.07492 0.01381
Br3 0.00169 -0.00236 0.00363
Br4 -0.00034 -0.00118 0.00097
Br5 0.00066 -0.00086 -0.00186
Br6 -0.00017 -0.00573 -0.00151
Br7 0.00044 0.00015 0.00269
Br8 0.00383 0.00448 -0.00271
Br9 -0.00023 -0.00080 -0.00118
Br10 0.00011 -0.00135 -0.00041
Br11 -0.00047 0.00017 0.00146
Br12 0.00084 -0.00059 -0.00234
Br13 0.00016 -0.00135 0.00124
Br14 0.00041 0.00081 -0.00006
Br15 0.00105 -0.00135 -0.00461
Br16 0.00090 0.00488 0.00068
Br17 0.00807 -0.02158 0.00802
Br18 0.00066 0.00121 -0.00053
Br19 -0.00048 0.00154 -0.00077
Br20 -0.00008 -0.00175 -0.00090
Br21 -0.00046 -0.00162 0.00169
Br22 -0.00203 0.00136 -0.00278
Br23 0.00034 0.00023 -0.00079
Br24 -0.00050 -0.00079 -0.00007
Br25 -0.00058 0.00026 0.00212
Br26 0.00052 0.00130 -0.00166
Br27 -0.00065 0.00013 0.00232
Br28 0.00008 0.00014 -0.00018
Br29 -0.00141 -0.00282 -0.00257
Br30 -0.00117 0.00216 0.00193
Br31 -0.00217 -0.00308 0.00295
Br32 0.00229 0.00146 0.00007
Br33 0.00013 -0.00001 -0.00099
Br34 -0.00054 -0.00334 -0.00041
Br35 -0.00120 0.00148 0.00576
Br36 0.00169 0.00113 -0.00173
Br37 0.00038 0.00243 -0.00192
Br38 -0.00020 0.00045 0.00143
Br39 0.00044 0.00000 0.00080
Br40 -0.00036 -0.00069 -0.00094
Br41 0.00005 -0.00131 0.00085
Br42 0.00007 0.00054 0.00202
Pb1 -0.00003 0.00131 0.00085
Pb2 0.00003 0.00002 0.00066
Pb3 -0.00005 0.00073 0.00013
Pb4 -0.00002 -0.00058 0.00013
Pb5 -0.00027 -0.00047 -0.00089
Pb6 -0.00029 -0.00053 0.00014

Br2 moved by -0.01500 0.00000 -0.00002
B1 0.00062 -0.00030 -0.00030
B2 -0.03898 0.05100 0.01708
B3 -0.00150 0.00116 0.00041
B4 0.00036 -0.00216 -0.00055
B5 -0.00288 0.00096 -0.00065
B6 0.00194 -0.00038 -0.00045
Cu1 0.00067 -0.00073 -0.00029
Cu2 0.00042 0.00021 -0.00020
Cu3 -0.00017 -0.00002 0.00029
Cu4 -0.00029 0.00091 0.00012
Cu5 0.00001 -0.00007 -0.00015
Cu6 0.00042 -0.00037 -0.00052
Br1 0.00643 -0.00109 -0.00355
Br2 0.03757 -0.06678 -0.00969
Br3 0.00027 -0.00342 0.00220
Br4 0.00010 -0.00060 0.00175
Br5 0.00058 -0.00056 -0.00268
Br6 -0.00019 -0.00576 -0.00151
Br7 0.00043 0.00015 0.00271
Br8 0.00380 0.00444 -0.00271
Br9 -0.00026 -0.00083 -0.00126
Br10 -0.00002 -0.00149 -0.00067
Br11 -0.00041 0.00007 0.00150
Br12 0.00054 -0.00059 -0.00187
Br13 0.00018 -0.00166 0.00130
Br14 0.00038 0.00041 0.00012
Br15 0.00094 -0.00093 -0.00411
Br16 0.00091 0.00612 0.00102
Br17 -0.00218 0.01757 -0.00009
Br18 0.00066 0.00138 -0.00066
Br19 -0.00046 0.00164 -0.00084
Br20 -0.00007 -0.00177 -0.00091
Br21 -0.00050 -0.00159 0.00182
Br22 -0.00203 0.00136 -0.00277
Br23 0.00033 0.00024 -0.00067
Br24 -0.00047 -0.00082 0.00040
Br25 -0.00055 0.00013 0.00201
Br26 0.00066 0.00126 -0.00227
Br27 -0.00066 0.00028 0.00228
Br28 0.00007 0.00061 -0.00016
Br29 -0.00165 -0.00271 -0.00322
Br30 -0.00157 0.00308 0.00210
Br31 -0.00182 -0.00225 0.00249
Br32 -0.00159 0.00109 -0.00201
Br33 0.00005 0.00014 -0.00090
Br34 -0.00052 -0.00325 -0.00036
Br35 -0.00121 0.00147 0.00576
Br36 0.00166 0.00111 -0.00168
Br37 0.00038 0.00248 -0.00186
Br38 -0.00020 0.00062 0.00131
Br39 0.00038 0.00023 0.00083
Br40 -0.00040 -0.00049 -0.00096
Br41 0.00002 -0.00110 0.00093
Br42 -0.00001 0.00031 0.00185
Pb1 -0.00002 0.00131 0.00103
Pb2 0.00000 -0.00014 -0.00056
Pb3 -0.00005 0.00104 -0.00017
Pb4 -0.00002 -0.00113 0.00070
Pb5 -0.00026 -0.00078 -0.00102
Pb6 0.00014 0.00096 0.00026

Br2 moved by -0.00057 0.01499 0.00000
B1 0.00052 -0.00023 -0.00050
B2 -0.05709 0.20542 0.05836
B3 -0.00138 0.00097 -0.00003
B4 -0.00016 -0.00370 -0.00050
B5 -0.00278 0.00100 -0.00082
B6 0.00286 -0.00102 0.00038
Cu1 0.00087 -0.00108 -0.00060
Cu2 0.00044 0.00022 -0.00073
Cu3 -0.00034 0.00116 0.00040
Cu4 -0.00035 0.00078 0.00031
Cu5 0.00004 -0.00030 -0.00010
Cu6 0.00052 -0.00074 -0.00057
Br1 -0.00329 0.01434 0.01725
Br2 0.07498 -0.25430 -0.07004
Br3 0.00148 0.00145 0.00210
Br4 -0.00007 -0.00001 0.00257
Br5 0.00055 -0.00116 -0.00216
Br6 -0.00019 -0.00574 -0.00149
Br7 0.00045 0.00017 0.00289
Br8 0.00375 0.00437 -0.00267
Br9 -0.00025 -0.00086 -0.00132
Br10 0.00005 -0.00178 -0.00118
Br11 -0.00040 0.00009 0.00157
Br12 0.00040 -0.00048 -0.00153
Br13 0.00017 -0.00186 0.00143
Br14 0.00042 0.00013 0.00119
Br15 0.00095 -0.00072 -0.00407
Br16 0.00105 0.00673 0.00128
Br17 -0.01507 0.02967 -0.00128
Br18 0.00067 0.00152 -0.00077
Br19 -0.00043 0.00169 -0.00088
Br20 -0.00006 -0.00182 -0.00090
Br21 -0.00058 -0.00152 0.00207
Br22 -0.00196 0.00128 -0.00267
Br23 0.00034 0.00033 -0.00032
Br24 -0.00049 -0.00076 0.00104
Br25 -0.00052 -0.00009 0.00195
Br26 0.00086 0.00117 -0.00259
Br27 -0.00068 0.00034 0.00226
Br28 0.00006 0.00119 -0.00012
Br29 -0.00164 -0.00265 -0.00340
Br30 -0.00201 0.00389 0.00218
Br31 -0.00151 -0.00167 0.00210
Br32 0.00032 -0.00022 -0.00413
Br33 -0.00001 0.00029 -0.00089
Br34 -0.00049 -0.00309 -0.00027
Br35 -0.00125 0.00147 0.00587
Br36 0.00159 0.00105 -0.00157
Br37 0.00038 0.00256 -0.00172
Br38 -0.00020 0.00087 0.00122
Br39 0.00034 0.00037 0.00087
Br40 -0.00041 -0.00036 -0.00100
Br41 -0.00002 -0.00091 0.00100
Br42 0.00004 0.00011 0.00166
Pb1 -0.00002 0.00130 0.00115
Pb2 0.00004 -0.00099 -0.00206
Pb3 -0.00007 0.00143 -0.00107
Pb4 -0.00001 -0.00172 0.00118
Pb5 -0.00025 -0.00125 -0.00129
Pb6 -0.00012 0.00366 0.00102

Br2 moved by 0.00057 -0.01499 0.00000
B1 0.00072 -0.00037 -0.00012
B2 0.05034 -0.19150 -0.05467
B3 -0.00167 0.00146 0.00107
B4 0.00121 0.00180 -0.00020
B5 -0.00303 0.00084 -0.00045
B6 -0.00075 0.00259 -0.00276
Cu1 0.00020 -0.00011 0.00040
Cu2 0.00056 -0.00022 0.00088
Cu3 0.00021 -0.00207 -0.00004
Cu4 -0.00017 0.00138 -0.00036
Cu5 -0.00007 0.00057 -0.00030
Cu6 0.00018 0.00050 -0.00036
Br1 0.00157 -0.01745 -0.02325
Br2 -0.06985 0.24786 0.06834
Br3 0.00044 -0.00738 0.00373
Br4 -0.00017 -0.00177 0.00016
Br5 0.00069 -0.00026 -0.00235
Br6 -0.00017 -0.00575 -0.00152
Br7 0.00042 0.00013 0.00251
Br8 0.00388 0.00455 -0.00275
Br9 -0.00024 -0.00078 -0.00112
Br10 0.00005 -0.00107 0.00010
Br11 -0.00048 0.00016 0.00139
Br12 0.00098 -0.00071 -0.00267
Br13 0.00017 -0.00114 0.00111
Br14 0.00037 0.00109 -0.00112
Br15 0.00104 -0.00156 -0.00465
Br16 0.00076 0.00427 0.00042
Br17 0.02024 -0.03319 0.00911
Br18 0.00065 0.00107 -0.00041
Br19 -0.00051 0.00149 -0.00073
Br20 -0.00009 -0.00170 -0.00091
Br21 -0.00038 -0.00169 0.00144
Br22 -0.00210 0.00144 -0.00288
Br23 0.00033 0.00014 -0.00114
Br24 -0.00048 -0.00086 -0.00071
Br25 -0.00061 0.00048 0.00218
Br26 0.00033 0.00139 -0.00134
Br27 -0.00064 0.00007 0.00234
Br28 0.00010 -0.00044 -0.00022
Br29 -0.00142 -0.00289 -0.00237
Br30 -0.00072 0.00134 0.00186
Br31 -0.00249 -0.00366 0.00335
Br32 0.00038 0.00281 0.00206
Br33 0.00018 -0.00015 -0.00101
Br34 -0.00056 -0.00350 -0.00050
Br35 -0.00116 0.00147 0.00565
Br36 0.00175 0.00118 -0.00184
Br37 0.00039 0.00235 -0.00206
Br38 -0.00020 0.00020 0.00152
Br39 0.00049 -0.00013 0.00076
Br40 -0.00035 -0.00083 -0.00090
Br41 0.00008 -0.00150 0.00079
Br42 0.00003 0.00074 0.00221
Pb1 -0.00003 0.00132 0.00073
Pb2 -0.00001 0.00086 0.00215
Pb3 -0.00002 0.00034 0.00102
Pb4 -0.00003 0.00002 -0.00035
Pb5 -0.00028 -0.00001 -0.00062
Pb6 -0.00002 -0.00321 -0.00061

Br2 moved by -0.00030 -0.00359 0.01456
B1 0.00048 -0.00029 -0.00061
B2 -0.00544 0.00600 0.02672
B3 -0.00145 0.00114 0.00028
B4 0.00039 -0.00052 0.00017
B5 -0.00283 0.00091 -0.00081
B6 0.00096 0.00004 -0.00127
Cu1 0.00044 -0.00049 -0.00003
Cu2 0.00056 -0.00035 0.00003
Cu3 0.00006 -0.00036 0.00008
Cu4 -0.00027 0.00127 -0.00013
Cu5 -0.00002 0.00023 -0.00025
Cu6 0.00035 -0.00005 -0.00052
Br1 -0.00175 0.01793 0.00693
Br2 -0.00521 -0.00397 -0.03745
Br3 0.00080 -0.00287 0.00268
Br4 0.00003 -0.00035 0.00178
Br5 0.00122 -0.00141 -0.00099
Br6 -0.00017 -0.00572 -0.00149
Br7 0.00049 0.00018 0.00289
Br8 0.00377 0.00441 -0.00266
Br9 -0.00024 -0.00083 -0.00114
Br10 0.00005 -0.00160 -0.00032
Br11 -0.00049 0.00021 0.00151
Br12 0.00084 -0.00057 -0.00236
Br13 0.00019 -0.00144 0.00129
Br14 0.00038 0.00073 0.00042
Br15 0.00108 -0.00126 -0.00479
Br16 0.00094 0.00535 0.00081
Br17 0.01194 -0.01839 0.00035
Br18 0.00067 0.00133 -0.00083
Br19 -0.00046 0.00156 -0.00080
Br20 -0.00007 -0.00175 -0.00086
Br21 -0.00053 -0.00157 0.00190
Br22 -0.00195 0.00128 -0.00267
Br23 0.00033 0.00030 -0.00052
Br24 -0.00048 -0.00069 0.00041
Br25 -0.00059 0.00014 0.00212
Br26 0.00055 0.00136 -0.00192
Br27 -0.00066 0.00015 0.00234
Br28 0.00007 0.00065 -0.00023
Br29 -0.00144 -0.00255 -0.00277
Br30 -0.00141 0.00291 0.00207
Br31 -0.00194 -0.00271 0.00262
Br32 0.00108 0.00029 0.00340
Br33 0.00007 0.00003 -0.00090
Br34 -0.00052 -0.00323 -0.00033
Br35 -0.00124 0.00148 0.00590
Br36 0.00163 0.00108 -0.00165
Br37 0.00038 0.00248 -0.00184
Br38 -0.00020 0.00054 0.00123
Br39 0.00041 0.00007 0.00086
Br40 -0.00037 -0.00063 -0.00095
Br41 0.00003 -0.00127 0.00088
Br42 0.00006 -0.00001 0.00204
Pb1 -0.00003 0.00155 0.00074
Pb2 0.00000 -0.00071 -0.00045
Pb3 -0.00005 0.00087 -0.00052
Pb4 -0.00002 -0.00097 0.00103
Pb5 -0.00026 -0.00082 -0.00103
Pb6 -0.00017 0.00092 -0.00037

Br2 moved by 0.00030 0.00359 -0.01456
B1 0.00075 -0.00031 -0.00001
B2 0.00423 -0.00756 -0.02928
B3 -0.00161 0.00129 0.00076
B4 0.00066 -0.00137 -0.00087
B5 -0.00298 0.00093 -0.00046
B6 0.00112 0.00156 -0.00119
Cu1 0.00064 -0.00070 -0.00017
Cu2 0.00043 0.00037 0.00013
Cu3 -0.00020 -0.00058 0.00028
Cu4 -0.00026 0.00089 0.00007
Cu5 -0.00001 0.00004 -0.00015
Cu6 0.00034 -0.00019 -0.00041
Br1 0.00010 -0.02101 -0.01327
Br2 0.00419 0.01355 0.04191
Br3 0.00118 -0.00293 0.00321
Br4 -0.00027 -0.00143 0.00094
Br5 -0.00001 0.00003 -0.00362
Br6 -0.00018 -0.00578 -0.00152
Br7 0.00038 0.00012 0.00251
Br8 0.00386 0.00451 -0.00276
Br9 -0.00025 -0.00080 -0.00130
Br10 0.00004 -0.00124 -0.00076
Br11 -0.00039 0.00003 0.00145
Br12 0.00054 -0.00062 -0.00184
Br13 0.00015 -0.00156 0.00125
Br14 0.00041 0.00050 -0.00036
Br15 0.00091 -0.00102 -0.00393
Br16 0.00088 0.00564 0.00088
Br17 -0.00627 0.01415 0.00776
Br18 0.00065 0.00126 -0.00036
Br19 -0.00048 0.00162 -0.00081
Br20 -0.00008 -0.00178 -0.00094
Br21 -0.00044 -0.00164 0.00162
Br22 -0.00211 0.00145 -0.00288
Br23 0.00034 0.00017 -0.00093
Br24 -0.00050 -0.00093 -0.00008
Br25 -0.00055 0.00026 0.00201
Br26 0.00063 0.00120 -0.00201
Br27 -0.00066 0.00026 0.00227
Br28 0.00008 0.00010 -0.00011
Br29 -0.00160 -0.00296 -0.00298
Br30 -0.00132 0.00232 0.00197
Br31 -0.00205 -0.00263 0.00282
Br32 -0.00035 0.00225 -0.00527
Br33 0.00011 0.00011 -0.00100
Br34 -0.00054 -0.00337 -0.00043
Br35 -0.00117 0.00146 0.00563
Br36 0.00172 0.00116 -0.00176
Br37 0.00038 0.00243 -0.00193
Br38 -0.00020 0.00052 0.00151
Br39 0.00041 0.00017 0.00077
Br40 -0.00039 -0.00056 -0.00096
Br41 0.00004 -0.00114 0.00090
Br42 0.00000 0.00087 0.00183
Pb1 -0.00002 0.00106 0.00115
Pb2 0.00003 0.00059 0.00054
Pb3 -0.00005 0.00090 0.00049
Pb4 -0.00002 -0.00074 -0.00021
Pb5 -0.00027 -0.00044 -0.00088
Pb6 0.00003 -0.00049 0.00079

Br3 moved by 0.01500 0.00000 0.00002
B1 0.00047 -0.00038 -0.00072
B2 -0.00081 0.00179 0.00008
B3 -0.00133 0.00117 0.00000
B4 0.00065 0.00002 -0.00016
B5 -0.00262 0.00091 -0.00124
B6 0.07490 -0.05918 0.05554
Cu1 0.00067 -0.00111 -0.00087
Cu2 0.00050 0.00049 -0.00033
Cu3 -0.00011 -0.00007 0.00005
Cu4 -0.00031 0.00125 0.00000
Cu5 -0.00005 0.00002 -0.00008
Cu6 0.00068 -0.00064 -0.00046
Br1 -0.00094 -0.00197 -0.00399
Br2 0.00038 0.00481 0.00198
Br3 -0.08585 0.07613 -0.07640
Br4 -0.00013 -0.00103 0.00127
Br5 0.00063 -0.00084 -0.00219
Br6 -0.00019 -0.00566 -0.00141
Br7 0.00050 0.00020 0.00296
Br8 0.00366 0.00430 -0.00252
Br9 -0.00024 -0.00069 -0.00094
Br10 0.00005 -0.00124 -0.00058
Br11 -0.00042 0.00005 0.00161
Br12 0.00169 0.00010 -0.00301
Br13 0.00016 -0.00166 0.00135
Br14 0.00039 0.00049 0.00008
Br15 0.00112 -0.00131 -0.00464
Br16 0.00080 0.00493 0.00068
Br17 0.00288 -0.00250 0.00404
Br18 0.00063 0.00124 -0.00015
Br19 -0.00042 0.00159 -0.00086
Br20 -0.00008 -0.00168 -0.00084
Br21 -0.00057 -0.00155 0.00212
Br22 -0.00195 0.00128 -0.00266
Br23 0.00033 0.00025 -0.00060
Br24 -0.00049 -0.00101 0.00023
Br25 -0.00056 0.00005 0.00209
Br26 0.00062 0.00117 -0.00198
Br27 -0.00067 0.00018 0.00230
Br28 0.00009 -0.00033 0.00027
Br29 0.00572 -0.00803 0.01607
Br30 0.00271 -0.01479 0.00660
Br31 -0.00205 -0.00293 0.00300
Br32 0.00042 0.00144 -0.00113
Br33 -0.00036 0.00083 0.00001
Br34 -0.00051 -0.00321 -0.00031
Br35 -0.00134 0.00151 0.00614
Br36 0.00155 0.00099 -0.00154
Br37 0.00038 0.00248 -0.00158
Br38 -0.00022 0.00041 0.00206
Br39 0.00032 0.00033 0.00090
Br40 -0.00030 -0.00041 -0.00115
Br41 0.00001 -0.00102 0.00097
Br42 0.00001 0.00110 0.00244
Pb1 -0.00002 0.00098 0.00027
Pb2 0.00000 0.00040 0.00008
Pb3 -0.00005 0.00095 -0.00030
Pb4 -0.00001 0.00008 -0.00156
Pb5 -0.00027 -0.00027 -0.00168
Pb6 -0.00008 -0.00039 0.00068

Br3 moved by -0.01500 0.00000 -0.00002
B1 0.00076 -0.00021 0.00009
B2 -0.00081 -0.00206 -0.00199
B3 -0.00173 0.00127 0.00103
B4 0.00040 -0.00193 -0.00055
B5 -0.00320 0.00093 -0.00003
B6 -0.07147 0.05773 -0.05502
Cu1 0.00040 -0.00007 0.00067
Cu2 0.00049 -0.00046 0.00049
Cu3 -0.00003 -0.00087 0.00031
Cu4 -0.00022 0.00090 -0.00006
Cu5 0.00001 0.00024 -0.00032
Cu6 0.00001 0.00040 -0.00048
Br1 -0.00072 -0.00135 -0.00237
Br2 -0.00105 0.00372 0.00208
Br3 0.08701 -0.07868 0.07902
Br4 -0.00011 -0.00074 0.00147
Br5 0.00061 -0.00058 -0.00235
Br6 -0.00017 -0.00583 -0.00160
Br7 0.00036 0.00010 0.00244
Br8 0.00397 0.00462 -0.00290
Br9 -0.00025 -0.00094 -0.00149
Br10 0.00005 -0.00161 -0.00050
Br11 -0.00046 0.00019 0.00135
Br12 -0.00033 -0.00126 -0.00124
Br13 0.00018 -0.00134 0.00119
Br14 0.00039 0.00074 -0.00001
Br15 0.00087 -0.00097 -0.00409
Br16 0.00102 0.00608 0.00102
Br17 0.00283 -0.00175 0.00396
Br18 0.00068 0.00135 -0.00104
Br19 -0.00052 0.00160 -0.00076
Br20 -0.00006 -0.00185 -0.00097
Br21 -0.00040 -0.00166 0.00140
Br22 -0.00211 0.00144 -0.00289
Br23 0.00034 0.00021 -0.00085
Br24 -0.00049 -0.00060 0.00011
Br25 -0.00058 0.00034 0.00203
Br26 0.00057 0.00140 -0.00196
Br27 -0.00064 0.00023 0.00231
Br28 0.00007 0.00108 -0.00062
Br29 -0.00900 0.00243 -0.02154
Br30 -0.00569 0.01984 -0.00250
Br31 -0.00194 -0.00239 0.00244
Br32 0.00028 0.00112 -0.00090
Br33 0.00055 -0.00068 -0.00189
Br34 -0.00054 -0.00338 -0.00045
Br35 -0.00107 0.00143 0.00538
Br36 0.00180 0.00125 -0.00187
Br37 0.00038 0.00242 -0.00219
Br38 -0.00019 0.00065 0.00068
Br39 0.00050 -0.00009 0.00073
Br40 -0.00046 -0.00077 -0.00075
Br41 0.00005 -0.00139 0.00081
Br42 0.00006 -0.00025 0.00143
Pb1 -0.00003 0.00164 0.00161
Pb2 0.00003 -0.00052 0.00001
Pb3 -0.00005 0.00082 0.00025
Pb4 -0.00004 -0.00178 0.00240
Pb5 -0.00026 -0.00100 -0.00023
Pb6 -0.00006 0.00085 -0.00028

Br3 moved by -0.00057 0.01499 0.00000
B1 0.00078 -0.00023 0.00010
B2 0.00061 -0.00162 -0.00231
B3 -0.00173 0.00133 0.00111
B4 -0.00010 -0.00268 0.00011
B5 -0.00325 0.00091 0.00006
B6 -0.05614 0.09515 -0.06838
Cu1 0.00041 0.00043 0.00073
Cu2 0.00062 -0.00110 0.00040
Cu3 0.00001 -0.00100 0.00022
Cu4 -0.00017 0.00072 -0.00012
Cu5 0.00007 0.00016 -0.00044
Cu6 0.00008 0.00075 -0.00044
Br1 -0.00090 -0.00132 -0.00196
Br2 0.00018 0.00876 0.00318
Br3 0.07934 -0.12902 0.08337
Br4 -0.00011 -0.00070 0.00138
Br5 0.00046 -0.00057 -0.00207
Br6 -0.00017 -0.00584 -0.00161
Br7 0.00036 0.00010 0.00244
Br8 0.00400 0.00466 -0.00292
Br9 -0.00025 -0.00092 -0.00148
Br10 0.00005 -0.00155 -0.00054
Br11 -0.00049 0.00008 0.00140
Br12 0.00134 0.00012 -0.00438
Br13 0.00015 -0.00104 0.00112
Br14 0.00039 0.00083 -0.00004
Br15 0.00090 -0.00093 -0.00428
Br16 0.00117 0.00650 0.00102
Br17 0.00259 -0.00169 0.00390
Br18 0.00061 0.00099 -0.00145
Br19 -0.00055 0.00164 -0.00072
Br20 -0.00007 -0.00183 -0.00097
Br21 -0.00038 -0.00168 0.00135
Br22 -0.00212 0.00145 -0.00290
Br23 0.00034 0.00022 -0.00088
Br24 -0.00049 -0.00058 0.00003
Br25 -0.00060 0.00042 0.00206
Br26 0.00056 0.00146 -0.00194
Br27 -0.00064 0.00028 0.00232
Br28 0.00007 0.00084 -0.00069
Br29 -0.00580 -0.00760 -0.00860
Br30 -0.02072 0.03403 -0.00664
Br31 -0.00177 -0.00194 0.00190
Br32 0.00034 0.00091 -0.00115
Br33 0.00081 0.00073 0.00063
Br34 -0.00055 -0.00342 -0.00046
Br35 -0.00105 0.00143 0.00533
Br36 0.00180 0.00125 -0.00189
Br37 0.00038 0.00240 -0.00225
Br38 -0.00020 0.00064 0.00061
Br39 0.00049 -0.00009 0.00078
Br40 -0.00051 -0.00084 -0.00064
Br41 0.00018 -0.00161 0.00076
Br42 0.00005 -0.00015 0.00161
Pb1 -0.00003 0.00161 0.00158
Pb2 0.00003 -0.00065 0.00029
Pb3 -0.00005 0.00076 0.00030
Pb4 -0.00003 -0.00079 0.00237
Pb5 -0.00026 -0.00097 -0.00012
Pb6 -0.00006 0.00080 -0.00019

Br3 moved by 0.00057 -0.01499 0.00000
B1 0.00046 -0.00037 -0.00072
B2 -0.00218 0.00131 0.00038
B3 -0.00133 0.00110 -0.00007
B4 0.00114 0.00075 -0.00082
B5 -0.00257 0.00094 -0.00132
B6 0.06210 -0.09624 0.07037
Cu1 0.00066 -0.00157 -0.00093
Cu2 0.00037 0.00112 -0.00024
Cu3 -0.00015 0.00006 0.00015
Cu4 -0.00036 0.00142 0.00006
Cu5 -0.00010 0.00009 0.00004
Cu6 0.00062 -0.00099 -0.00051
Br1 -0.00077 -0.00199 -0.00437
Br2 -0.00082 -0.00007 0.00091
Br3 -0.08173 0.12646 -0.08185
Br4 -0.00013 -0.00106 0.00136
Br5 0.00078 -0.00084 -0.00246
Br6 -0.00019 -0.00566 -0.00140
Br7 0.00050 0.00020 0.00296
Br8 0.00364 0.00427 -0.00251
Br9 -0.00024 -0.00071 -0.00096
Br10 0.00005 -0.00130 -0.00054
Br11 -0.00039 0.00016 0.00156
Br12 0.00003 -0.00132 0.00016
Br13 0.00019 -0.00196 0.00142
Br14 0.00039 0.00039 0.00012
Br15 0.00109 -0.00134 -0.00444
Br16 0.00065 0.00452 0.00069
Br17 0.00311 -0.00255 0.00409
Br18 0.00070 0.00161 0.00025
Br19 -0.00039 0.00155 -0.00090
Br20 -0.00008 -0.00169 -0.00084
Br21 -0.00058 -0.00153 0.00216
Br22 -0.00194 0.00127 -0.00266
Br23 0.00033 0.00025 -0.00058
Br24 -0.00049 -0.00103 0.00031
Br25 -0.00054 -0.00002 0.00206
Br26 0.00062 0.00111 -0.00200
Br27 -0.00067 0.00013 0.00228
Br28 0.00008 -0.00008 0.00034
Br29 0.00263 0.00220 0.00254
Br30 0.01858 -0.02963 0.01091
Br31 -0.00222 -0.00338 0.00353
Br32 0.00036 0.00165 -0.00087
Br33 -0.00066 -0.00061 -0.00253
Br34 -0.00050 -0.00317 -0.00030
Br35 -0.00136 0.00151 0.00618
Br36 0.00154 0.00099 -0.00152
Br37 0.00038 0.00250 -0.00154
Br38 -0.00021 0.00043 0.00213
Br39 0.00034 0.00033 0.00086
Br40 -0.00026 -0.00034 -0.00126
Br41 -0.00011 -0.00081 0.00102
Br42 0.00002 0.00098 0.00225
Pb1 -0.00002 0.00101 0.00031
Pb2 0.00000 0.00051 -0.00022
Pb3 -0.00005 0.00101 -0.00035
Pb4 -0.00002 -0.00094 -0.00150
Pb5 -0.00027 -0.00030 -0.00178
Pb6 -0.00008 -0.00032 0.00057

Br3 moved by -0.00030 -0.00359 0.01456
B1 0.00039 -0.00044 -0.00096
B2 -0.00174 0.00313 0.00108
B3 -0.00124 0.00116 -0.00022
B4 0.00066 0.00026 0.00009
B5 -0.00248 0.00089 -0.00156
B6 0.06825 -0.08945 0.10096
Cu1 0.00068 -0.00100 -0.00033
Cu2 0.00023 0.00061 -0.00007
Cu3 -0.00013 0.00004 0.00008
Cu4 -0.00032 0.00135 -0.00002
Cu5 -0.00006 0.00001 -0.00007
Cu6 0.00076 -0.00080 -0.00051
Br1 -0.00089 -0.00232 -0.00495
Br2 0.00021 0.00240 0.00130
Br3 -0.09392 0.10550 -0.13239
Br4 -0.00013 -0.00112 0.00111
Br5 0.00075 -0.00080 -0.00243
Br6 -0.00019 -0.00561 -0.00136
Br7 0.00055 0.00023 0.00310
Br8 0.00359 0.00422 -0.00243
Br9 -0.00025 -0.00061 -0.00075
Br10 0.00004 -0.00111 -0.00048
Br11 -0.00045 0.00018 0.00149
Br12 -0.00092 -0.00207 0.00161
Br13 0.00019 -0.00192 0.00147
Br14 0.00039 0.00054 0.00003
Br15 0.00116 -0.00133 -0.00484
Br16 0.00077 0.00474 0.00060
Br17 0.00309 -0.00287 0.00409
Br18 0.00080 0.00090 0.00003
Br19 -0.00041 0.00157 -0.00087
Br20 -0.00009 -0.00162 -0.00080
Br21 -0.00060 -0.00152 0.00228
Br22 -0.00191 0.00123 -0.00260
Br23 0.00033 0.00026 -0.00055
Br24 -0.00049 -0.00109 0.00018
Br25 -0.00056 0.00002 0.00210
Br26 0.00061 0.00114 -0.00195
Br27 -0.00068 0.00016 0.00231
Br28 0.00010 -0.00076 0.00048
Br29 0.01904 -0.01096 0.02933
Br30 0.00679 -0.00843 -0.00142
Br31 -0.00208 -0.00297 0.00305
Br32 0.00042 0.00174 -0.00105
Br33 0.00038 0.00190 0.00127
Br34 -0.00051 -0.00319 -0.00029
Br35 -0.00141 0.00153 0.00635
Br36 0.00149 0.00093 -0.00147
Br37 0.00038 0.00249 -0.00145
Br38 -0.00022 0.00030 0.00237
Br39 0.00030 0.00040 0.00096
Br40 -0.00027 -0.00038 -0.00120
Br41 -0.00007 -0.00100 0.00100
Br42 -0.00003 0.00137 0.00265
Pb1 -0.00001 0.00085 -0.00020
Pb2 0.00000 0.00058 0.00035
Pb3 -0.00004 0.00089 -0.00038
Pb4 0.00007 0.00089 -0.00279
Pb5 -0.00028 -0.00004 -0.00200
Pb6 -0.00006 -0.00101 0.00067

Br3 moved by 0.00030 0.00359 -0.01456
B1 0.00085 -0.00015 0.00035
B2 0.00012 -0.00339 -0.00298
B3 -0.00182 0.00128 0.00127
B4 0.00038 -0.00219 -0.00080
B5 -0.00335 0.00096 0.00031
B6 -0.06104 0.08561 -0.09973
Cu1 0.00039 -0.00017 0.00012
Cu2 0.00077 -0.00060 0.00022
Cu3 -0.00001 -0.00099 0.00029
Cu4 -0.00021 0.00080 -0.00004
Cu5 0.00003 0.00026 -0.00034
Cu6 -0.00007 0.00057 -0.00043
Br1 -0.00076 -0.00100 -0.00140
Br2 -0.00089 0.00607 0.00271
Br3 0.09017 -0.10587 0.13425
Br4 -0.00011 -0.00065 0.00163
Br5 0.00049 -0.00062 -0.00210
Br6 -0.00017 -0.00588 -0.00166
Br7 0.00032 0.00007 0.00229
Br8 0.00405 0.00470 -0.00300
Br9 -0.00024 -0.00102 -0.00169
Br10 0.00005 -0.00174 -0.00061
Br11 -0.00043 0.00005 0.00148
Br12 0.00235 0.00095 -0.00596
Br13 0.00015 -0.00107 0.00106
Br14 0.00040 0.00069 0.00004
Br15 0.00082 -0.00094 -0.00388
Br16 0.00106 0.00628 0.00111
Br17 0.00264 -0.00139 0.00391
Br18 0.00051 0.00169 -0.00124
Br19 -0.00053 0.00161 -0.00075
Br20 -0.00006 -0.00191 -0.00101
Br21 -0.00036 -0.00169 0.00123
Br22 -0.00216 0.00149 -0.00296
Br23 0.00034 0.00020 -0.00091
Br24 -0.00049 -0.00052 0.00016
Br25 -0.00058 0.00037 0.00203
Br26 0.00057 0.00143 -0.00199
Br27 -0.00064 0.00025 0.00229
Br28 0.00005 0.00152 -0.00084
Br29 -0.02149 0.00531 -0.03436
Br30 -0.00954 0.01381 0.00532
Br31 -0.00191 -0.00235 0.00238
Br32 0.00028 0.00082 -0.00099
Br33 -0.00022 -0.00182 -0.00322
Br34 -0.00054 -0.00341 -0.00048
Br35 -0.00100 0.00141 0.00517
Br36 0.00186 0.00131 -0.00194
Br37 0.00038 0.00242 -0.00233
Br38 -0.00019 0.00077 0.00036
Br39 0.00053 -0.00017 0.00067
Br40 -0.00050 -0.00081 -0.00069
Br41 0.00014 -0.00142 0.00078
Br42 0.00009 -0.00053 0.00120
Pb1 -0.00004 0.00176 0.00210
Pb2 0.00003 -0.00071 -0.00027
Pb3 -0.00005 0.00088 0.00035
Pb4 -0.00011 -0.00260 0.00366
Pb5 -0.00025 -0.00123 0.00011
Pb6 -0.00008 0.00148 -0.00026

Br4 moved by 0.01500 0.00000 0.00002
B1 0.00061 -0.00029 -0.00033
B2 -0.00033 0.00029 -0.00134
B3 -0.00157 0.00120 0.00049
B4 0.00076 -0.00082 0.00005
B5 -0.00290 0.00092 -0.00064
B6 0.00108 0.00075 -0.00117
Cu1 0.00054 -0.00060 -0.00011
Cu2 0.00050 0.00000 0.00007
Cu3 -0.00007 -0.00046 0.00017
Cu4 -0.00026 0.00109 -0.00003
Cu5 -0.00002 0.00014 -0.00020
Cu6 0.00035 -0.00012 -0.00047
Br1 0.00162 -0.00108 -0.00243
Br2 -0.00056 0.00430 0.00218
Br3 0.00097 -0.00287 0.00290
Br4 -0.04812 -0.00343 -0.00138
Br5 0.00062 -0.00071 -0.00226
Br6 -0.00018 -0.00574 -0.00151
Br7 0.00044 0.00015 0.00271
Br8 0.00381 0.00446 -0.00271
Br9 -0.00024 -0.00082 -0.00122
Br10 0.00007 -0.00143 -0.00056
Br11 -0.00044 0.00012 0.00148
Br12 0.00069 -0.00059 -0.00209
Br13 0.00017 -0.00150 0.00127
Br14 0.00362 0.00051 0.00004
Br15 0.00327 0.00011 -0.00465
Br16 0.00304 0.00495 0.00134
Br17 0.00291 -0.00215 0.00409
Br18 0.00068 0.00132 -0.00057
Br19 -0.00047 0.00159 -0.00081
Br20 -0.00006 -0.00176 -0.00090
Br21 -0.00041 -0.00159 0.00173
Br22 -0.00202 0.00135 -0.00277
Br23 0.00113 0.00020 -0.00069
Br24 0.01028 -0.00095 0.00040
Br25 -0.00057 0.00019 0.00207
Br26 0.00059 0.00128 -0.00196
Br27 -0.00066 0.00020 0.00230
Br28 -0.00041 0.00012 -0.00023
Br29 -0.00153 -0.00276 -0.00290
Br30 -0.00137 0.00264 0.00202
Br31 -0.00200 -0.00262 0.00255
Br32 0.00038 0.00128 -0.00105
Br33 0.00009 0.00007 -0.00095
Br34 -0.00052 -0.00329 -0.00038
Br35 -0.00121 0.00147 0.00577
Br36 0.00167 0.00111 -0.00169
Br37 0.00035 0.00247 -0.00189
Br38 -0.00025 0.00054 0.00137
Br39 0.00041 0.00011 0.00082
Br40 -0.00038 -0.00059 -0.00095
Br41 0.00003 -0.00120 0.00089
Br42 0.00003 0.00042 0.00192
Pb1 -0.00002 0.00131 0.00095
Pb2 0.02652 0.00100 0.00160
Pb3 -0.00039 0.00099 -0.00002
Pb4 -0.00008 -0.00085 0.00035
Pb5 -0.00013 -0.00070 -0.00097
Pb6 -0.00005 0.00027 0.00026

Br4 moved by -0.01500 0.00000 -0.00002
B1 0.00062 -0.00030 -0.00030
B2 -0.00126 -0.00060 -0.00058
B3 -0.00148 0.00123 0.00053
B4 0.00028 -0.00104 -0.00076
B5 -0.00291 0.00092 -0.00063
B6 0.00105 0.00081 -0.00118
Cu1 0.00053 -0.00058 -0.00010
Cu2 0.00049 0.00002 0.00009
Cu3 -0.00007 -0.00047 0.00019
Cu4 -0.00026 0.00107 -0.00003
Cu5 -0.00001 0.00013 -0.00020
Cu6 0.00035 -0.00012 -0.00047
Br1 -0.00328 -0.00234 -0.00396
Br2 -0.00012 0.00422 0.00186
Br3 0.00099 -0.00289 0.00293
Br4 0.04787 0.00083 0.00224
Br5 0.00062 -0.00071 -0.00227
Br6 -0.00018 -0.00575 -0.00151
Br7 0.00043 0.00015 0.00269
Br8 0.00382 0.00446 -0.00271
Br9 -0.00025 -0.00081 -0.00121
Br10 0.00003 -0.00143 -0.00052
Br11 -0.00044 0.00012 0.00148
Br12 0.00069 -0.00060 -0.00210
Br13 0.00017 -0.00150 0.00127
Br14 -0.00283 0.00060 0.00011
Br15 -0.00128 -0.00230 -0.00412
Br16 -0.00122 0.00607 0.00025
Br17 0.00280 -0.00210 0.00390
Br18 0.00063 0.00126 -0.00063
Br19 -0.00047 0.00159 -0.00080
Br20 -0.00008 -0.00176 -0.00090
Br21 -0.00056 -0.00162 0.00179
Br22 -0.00203 0.00137 -0.00278
Br23 -0.00046 0.00026 -0.00076
Br24 -0.01126 -0.00070 0.00007
Br25 -0.00057 0.00020 0.00206
Br26 0.00059 0.00129 -0.00197
Br27 -0.00066 0.00021 0.00230
Br28 0.00056 0.00069 -0.00012
Br29 -0.00153 -0.00276 -0.00290
Br30 -0.00137 0.00261 0.00201
Br31 -0.00199 -0.00271 0.00289
Br32 0.00032 0.00128 -0.00099
Br33 0.00009 0.00007 -0.00095
Br34 -0.00053 -0.00330 -0.00038
Br35 -0.00121 0.00147 0.00576
Br36 0.00167 0.00112 -0.00172
Br37 0.00041 0.00244 -0.00189
Br38 -0.00016 0.00054 0.00136
Br39 0.00041 0.00012 0.00081
Br40 -0.00038 -0.00059 -0.00095
Br41 0.00003 -0.00121 0.00089
Br42 0.00003 0.00044 0.00194
Pb1 -0.00003 0.00130 0.00093
Pb2 -0.02647 -0.00021 0.00033
Pb3 0.00030 0.00082 -0.00002
Pb4 0.00003 -0.00088 0.00051
Pb5 -0.00041 -0.00058 -0.00095
Pb6 -0.00009 0.00019 0.00017

Br4 moved by -0.00057 0.01499 0.00000
B1 0.00057 -0.00020 -0.00035
B2 -0.00083 -0.00024 -0.00374
B3 -0.00129 0.00107 -0.00001
B4 -0.00005 0.00257 0.00257
B5 -0.00286 0.00079 -0.00083
B6 0.00130 0.00038 -0.00102
Cu1 0.00058 -0.00069 -0.00017
Cu2 0.00056 -0.00009 -0.00003
Cu3 -0.00004 -0.00044 0.00005
Cu4 -0.00027 0.00123 -0.00009
Cu5 -0.00003 0.00025 -0.00020
Cu6 0.00036 -0.00014 -0.00049
Br1 0.00020 0.00283 0.00035
Br2 -0.00062 0.00511 0.00277
Br3 0.00084 -0.00271 0.00272
Br4 -0.00037 -0.02694 -0.02159
Br5 0.00057 -0.00073 -0.00220
Br6 -0.00017 -0.00563 -0.00145
Br7 0.00044 0.00012 0.00276
Br8 0.00380 0.00445 -0.00269
Br9 -0.00025 -0.00077 -0.00126
Br10 0.00007 -0.00131 -0.00091
Br11 -0.00047 0.00017 0.00153
Br12 0.00067 -0.00055 -0.00206
Br13 0.00017 -0.00150 0.00130
Br14 0.00029 -0.00032 -0.00566
Br15 0.00232 0.00263 -0.00838
Br16 0.00052 0.00391 -0.00046
Br17 0.00302 -0.00252 0.00438
Br18 0.00066 0.00142 -0.00057
Br19 -0.00046 0.00154 -0.00081
Br20 -0.00007 -0.00180 -0.00093
Br21 -0.00060 -0.00152 0.00200
Br22 -0.00200 0.00131 -0.00275
Br23 0.00030 -0.00049 -0.00119
Br24 -0.00091 -0.00191 0.00496
Br25 -0.00057 0.00017 0.00210
Br26 0.00056 0.00123 -0.00186
Br27 -0.00066 0.00015 0.00232
Br28 0.00014 0.00067 -0.00033
Br29 -0.00155 -0.00274 -0.00301
Br30 -0.00144 0.00284 0.00210
Br31 -0.00193 -0.00303 0.00216
Br32 0.00037 0.00142 -0.00135
Br33 0.00008 0.00010 -0.00094
Br34 -0.00053 -0.00319 -0.00028
Br35 -0.00126 0.00150 0.00586
Br36 0.00154 0.00101 -0.00151
Br37 0.00039 0.00259 -0.00162
Br38 -0.00020 0.00105 0.00136
Br39 0.00041 0.00008 0.00084
Br40 -0.00036 -0.00060 -0.00098
Br41 0.00001 -0.00117 0.00092
Br42 0.00002 0.00101 0.00176
Pb1 -0.00001 0.00082 0.00106
Pb2 -0.00057 0.01680 0.02403
Pb3 -0.00005 0.00395 0.00154
Pb4 -0.00001 -0.00172 0.00053
Pb5 -0.00027 -0.00169 -0.00153
Pb6 -0.00011 -0.00059 0.00128

Br4 moved by 0.00057 -0.01499 0.00000
B1 0.00066 -0.00039 -0.00027
B2 -0.00079 -0.00003 0.00187
B3 -0.00177 0.00137 0.00106
B4 0.00109 -0.00449 -0.00331
B5 -0.00296 0.00105 -0.00043
B6 0.00083 0.00117 -0.00135
Cu1 0.00049 -0.00049 -0.00004
Cu2 0.00043 0.00012 0.00019
Cu3 -0.00010 -0.00049 0.00032
Cu4 -0.00026 0.00092 0.00004
Cu5 0.00000 0.00002 -0.00020
Cu6 0.00034 -0.00010 -0.00045
Br1 -0.00190 -0.00631 -0.00682
Br2 -0.00006 0.00338 0.00126
Br3 0.00113 -0.00306 0.00312
Br4 0.00020 0.02564 0.02434
Br5 0.00067 -0.00069 -0.00233
Br6 -0.00019 -0.00586 -0.00156
Br7 0.00043 0.00018 0.00264
Br8 0.00383 0.00447 -0.00273
Br9 -0.00024 -0.00086 -0.00118
Br10 0.00003 -0.00154 -0.00016
Br11 -0.00041 0.00007 0.00143
Br12 0.00071 -0.00064 -0.00213
Br13 0.00017 -0.00151 0.00124
Br14 0.00051 0.00151 0.00583
Br15 -0.00031 -0.00476 -0.00041
Br16 0.00130 0.00710 0.00218
Br17 0.00270 -0.00172 0.00361
Br18 0.00065 0.00117 -0.00061
Br19 -0.00048 0.00164 -0.00080
Br20 -0.00008 -0.00173 -0.00088
Br21 -0.00036 -0.00170 0.00151
Br22 -0.00206 0.00141 -0.00281
Br23 0.00037 0.00097 -0.00027
Br24 -0.00007 0.00032 -0.00467
Br25 -0.00057 0.00022 0.00203
Br26 0.00062 0.00133 -0.00208
Br27 -0.00066 0.00026 0.00229
Br28 0.00001 0.00003 -0.00002
Br29 -0.00151 -0.00278 -0.00278
Br30 -0.00130 0.00240 0.00194
Br31 -0.00206 -0.00230 0.00327
Br32 0.00032 0.00115 -0.00068
Br33 0.00009 0.00004 -0.00095
Br34 -0.00053 -0.00341 -0.00049
Br35 -0.00116 0.00144 0.00566
Br36 0.00180 0.00123 -0.00190
Br37 0.00038 0.00231 -0.00216
Br38 -0.00020 0.00000 0.00138
Br39 0.00042 0.00016 0.00078
Br40 -0.00040 -0.00058 -0.00092
Br41 0.00005 -0.00124 0.00087
Br42 0.00004 -0.00018 0.00210
Pb1 -0.00004 0.00180 0.00081
Pb2 0.00054 -0.01731 -0.02381
Pb3 -0.00005 -0.00222 -0.00160
Pb4 -0.00004 0.00002 0.00030
Pb5 -0.00026 0.00044 -0.00037
Pb6 -0.00003 0.00106 -0.00090

Br4 moved by -0.00030 -0.00359 0.01456
B1 0.00018 -0.00009 -0.00122
B2 -0.00057 -0.00111 -0.00262
B3 -0.00103 0.00074 -0.00090
B4 0.00149 0.00170 -0.00128
B5 -0.00270 0.00084 -0.00113
B6 0.00121 0.00131 -0.00032
Cu1 0.00059 -0.00059 -0.00028
Cu2 0.00059 -0.00012 -0.00010
Cu3 0.00004 -0.00057 -0.00010
Cu4 -0.00015 0.00108 -0.00037
Cu5 0.00003 0.00036 -0.00053
Cu6 0.00036 0.00012 -0.00069
Br1 -0.00053 -0.00068 -0.00208
Br2 -0.00064 0.00519 0.00253
Br3 0.00092 -0.00292 0.00271
Br4 -0.00027 -0.01732 -0.05895
Br5 0.00056 -0.00068 -0.00218
Br6 -0.00016 -0.00559 -0.00144
Br7 0.00057 0.00021 0.00338
Br8 0.00370 0.00434 -0.00259
Br9 -0.00025 -0.00086 -0.00122
Br10 0.00007 -0.00228 -0.00117
Br11 -0.00049 0.00014 0.00158
Br12 0.00068 -0.00056 -0.00205
Br13 0.00015 -0.00146 0.00133
Br14 0.00041 -0.00357 0.00442
Br15 0.00026 -0.00415 -0.00304
Br16 0.00147 0.00279 0.00517
Br17 0.00274 -0.00217 0.00377
Br18 0.00065 0.00094 -0.00160
Br19 -0.00058 0.00153 -0.00070
Br20 -0.00005 -0.00183 -0.00083
Br21 -0.00077 -0.00139 0.00250
Br22 -0.00175 0.00104 -0.00242
Br23 0.00034 -0.00003 0.00005
Br24 -0.00071 -0.00155 0.00588
Br25 -0.00062 0.00023 0.00222
Br26 0.00053 0.00130 -0.00179
Br27 -0.00067 0.00016 0.00242
Br28 -0.00008 0.00328 -0.00052
Br29 -0.00166 -0.00292 -0.00343
Br30 -0.00134 0.00241 0.00173
Br31 -0.00240 -0.00351 0.00334
Br32 0.00036 0.00129 -0.00191
Br33 0.00011 0.00003 -0.00092
Br34 -0.00048 -0.00289 -0.00008
Br35 -0.00132 0.00151 0.00612
Br36 0.00140 0.00089 -0.00133
Br37 0.00036 0.00266 -0.00159
Br38 -0.00021 0.00136 0.00075
Br39 0.00040 -0.00001 0.00098
Br40 -0.00038 -0.00068 -0.00080
Br41 0.00000 -0.00126 0.00100
Br42 0.00003 0.00064 0.00160
Pb1 -0.00002 0.00154 0.00097
Pb2 0.00009 0.02136 0.04528
Pb3 -0.00008 0.00353 -0.00137
Pb4 -0.00002 -0.00180 0.00257
Pb5 -0.00022 -0.00252 -0.00148
Pb6 -0.00010 0.00058 0.00275

Br4 moved by 0.00030 0.00359 -0.01456
B1 0.00106 -0.00050 0.00060
B2 -0.00104 0.00085 0.00071
B3 -0.00203 0.00170 0.00194
B4 -0.00046 -0.00366 0.00056
B5 -0.00311 0.00101 -0.00013
B6 0.00092 0.00024 -0.00205
Cu1 0.00048 -0.00059 0.00007
Cu2 0.00040 0.00014 0.00026
Cu3 -0.00018 -0.00035 0.00047
Cu4 -0.00038 0.00108 0.00032
Cu5 -0.00006 -0.00010 0.00013
Cu6 0.00033 -0.00036 -0.00025
Br1 -0.00112 -0.00263 -0.00426
Br2 -0.00003 0.00330 0.00151
Br3 0.00105 -0.00285 0.00313
Br4 0.00012 0.01476 0.06117
Br5 0.00068 -0.00074 -0.00235
Br6 -0.00020 -0.00590 -0.00157
Br7 0.00030 0.00009 0.00201
Br8 0.00393 0.00459 -0.00283
Br9 -0.00024 -0.00077 -0.00121
Br10 0.00003 -0.00056 0.00010
Br11 -0.00039 0.00010 0.00138
Br12 0.00069 -0.00063 -0.00215
Br13 0.00020 -0.00155 0.00121
Br14 0.00038 0.00472 -0.00423
Br15 0.00174 0.00193 -0.00567
Br16 0.00032 0.00829 -0.00364
Br17 0.00298 -0.00209 0.00422
Br18 0.00067 0.00165 0.00042
Br19 -0.00036 0.00165 -0.00091
Br20 -0.00010 -0.00169 -0.00098
Br21 -0.00019 -0.00182 0.00101
Br22 -0.00231 0.00168 -0.00314
Br23 0.00034 0.00050 -0.00151
Br24 -0.00026 -0.00004 -0.00553
Br25 -0.00051 0.00016 0.00191
Br26 0.00066 0.00126 -0.00215
Br27 -0.00064 0.00025 0.00219
Br28 0.00023 -0.00254 0.00018
Br29 -0.00140 -0.00259 -0.00235
Br30 -0.00140 0.00284 0.00231
Br31 -0.00159 -0.00180 0.00210
Br32 0.00034 0.00128 -0.00011
Br33 0.00007 0.00010 -0.00098
Br34 -0.00058 -0.00370 -0.00069
Br35 -0.00109 0.00143 0.00540
Br36 0.00194 0.00135 -0.00208
Br37 0.00040 0.00224 -0.00219
Br38 -0.00019 -0.00030 0.00199
Br39 0.00042 0.00025 0.00065
Br40 -0.00038 -0.00050 -0.00110
Br41 0.00007 -0.00115 0.00079
Br42 0.00004 0.00021 0.00227
Pb1 -0.00003 0.00107 0.00091
Pb2 -0.00010 -0.02071 -0.04464
Pb3 -0.00001 -0.00179 0.00134
Pb4 -0.00002 0.00009 -0.00174
Pb5 -0.00032 0.00127 -0.00043
Pb6 -0.00004 -0.00013 -0.00237

Br5 moved by 0.01500 0.00000 0.00002
B1 0.00060 -0.00023 -0.00025
B2 -0.00039 -0.00061 -0.00036
B3 -0.00152 0.00139 0.00065
B4 0.00059 -0.00071 -0.00035
B5 -0.00300 0.00088 -0.00054
B6 0.00096 0.00084 -0.00133
Cu1 0.00046 -0.00099 0.00007
Cu2 0.02545 -0.01818 -0.02501
Cu3 0.00493 0.00054 -0.00052
Cu4 0.00053 0.00050 -0.00039
Cu5 -0.00001 0.00026 -0.00021
Cu6 0.00032 0.00014 -0.00054
Br1 -0.00094 -0.00159 -0.00357
Br2 -0.00030 0.00419 0.00265
Br3 0.00099 -0.00304 0.00301
Br4 -0.00012 -0.00094 0.00129
Br5 -0.03973 0.02262 0.02933
Br6 -0.00016 -0.00573 -0.00152
Br7 0.00043 0.00013 0.00267
Br8 0.00385 0.00454 -0.00277
Br9 -0.00025 -0.00082 -0.00126
Br10 0.00005 -0.00139 -0.00062
Br11 -0.00096 0.00208 0.00334
Br12 0.00435 -0.00710 0.00032
Br13 0.00590 0.00322 -0.00857
Br14 0.00040 0.00059 -0.00005
Br15 0.00099 -0.00117 -0.00437
Br16 0.00091 0.00542 0.00080
Br17 0.00226 -0.00242 0.00289
Br18 0.00066 0.00129 -0.00059
Br19 -0.00056 0.00176 -0.00084
Br20 -0.00007 -0.00179 -0.00092
Br21 -0.00046 -0.00166 0.00164
Br22 -0.00202 0.00133 -0.00278
Br23 0.00034 0.00021 -0.00079
Br24 -0.00049 -0.00084 0.00009
Br25 -0.00200 0.00037 0.00170
Br26 0.00337 -0.00381 -0.00147
Br27 -0.00077 0.00030 0.00236
Br28 0.00008 0.00035 -0.00022
Br29 -0.00148 -0.00276 -0.00277
Br30 -0.00138 0.00264 0.00203
Br31 -0.00205 -0.00277 0.00278
Br32 0.00035 0.00131 -0.00109
Br33 0.00004 0.00016 -0.00095
Br34 -0.00056 -0.00344 -0.00045
Br35 -0.00118 0.00147 0.00570
Br36 0.00168 0.00111 -0.00173
Br37 0.00038 0.00244 -0.00195
Br38 -0.00020 0.00056 0.00135
Br39 0.00044 -0.00001 0.00083
Br40 -0.00040 -0.00063 -0.00094
Br41 0.00004 -0.00132 0.00098
Br42 0.00003 0.00052 0.00188
Pb1 -0.00002 0.00124 0.00105
Pb2 0.00001 0.00002 0.00018
Pb3 -0.00005 0.00091 0.00011
Pb4 -0.00002 -0.00087 0.00041
Pb5 -0.00027 -0.00062 -0.00082
Pb6 -0.00007 0.00011 0.00045

Br5 moved by -0.01500 0.00000 -0.00002
B1 0.00063 -0.00037 -0.00037
B2 -0.00122 0.00033 -0.00155
B3 -0.00153 0.00104 0.00038
B4 0.00045 -0.00120 -0.00036
B5 -0.00281 0.00097 -0.00073
B6 0.00117 0.00071 -0.00102
Cu1 0.00062 -0.00020 -0.00027
Cu2 -0.02324 0.01724 0.02386
Cu3 -0.00507 -0.00174 0.00109
Cu4 -0.00106 0.00165 0.00035
Cu5 -0.00003 -0.00001 -0.00019
Cu6 0.00037 -0.00038 -0.00040
Br1 -0.00072 -0.00173 -0.00279
Br2 -0.00038 0.00432 0.00141
Br3 0.00097 -0.00272 0.00282
Br4 -0.00012 -0.00083 0.00145
Br5 0.03985 -0.02274 -0.03245
Br6 -0.00020 -0.00576 -0.00150
Br7 0.00044 0.00017 0.00273
Br8 0.00378 0.00438 -0.00265
Br9 -0.00024 -0.00082 -0.00118
Br10 0.00005 -0.00146 -0.00045
Br11 0.00009 -0.00189 -0.00045
Br12 -0.00302 0.00576 -0.00450
Br13 -0.00568 -0.00616 0.01092
Br14 0.00039 0.00064 0.00012
Br15 0.00100 -0.00110 -0.00435
Br16 0.00091 0.00559 0.00090
Br17 0.00347 -0.00185 0.00508
Br18 0.00066 0.00130 -0.00060
Br19 -0.00038 0.00143 -0.00077
Br20 -0.00008 -0.00173 -0.00089
Br21 -0.00051 -0.00155 0.00188
Br22 -0.00205 0.00139 -0.00277
Br23 0.00034 0.00026 -0.00066
Br24 -0.00049 -0.00078 0.00025
Br25 0.00086 0.00005 0.00240
Br26 -0.00212 0.00644 -0.00250
Br27 -0.00055 0.00012 0.00225
Br28 0.00008 0.00040 -0.00013
Br29 -0.00158 -0.00276 -0.00302
Br30 -0.00136 0.00260 0.00200
Br31 -0.00194 -0.00255 0.00266
Br32 0.00035 0.00126 -0.00094
Br33 0.00013 -0.00002 -0.00094
Br34 -0.00050 -0.00315 -0.00032
Br35 -0.00123 0.00148 0.00583
Br36 0.00166 0.00112 -0.00168
Br37 0.00038 0.00246 -0.00183
Br38 -0.00020 0.00051 0.00139
Br39 0.00038 0.00025 0.00080
Br40 -0.00037 -0.00055 -0.00096
Br41 0.00002 -0.00108 0.00081
Br42 0.00003 0.00033 0.00199
Pb1 -0.00003 0.00138 0.00083
Pb2 0.00002 -0.00015 -0.00010
Pb3 -0.00005 0.00086 -0.00016
Pb4 -0.00002 -0.00084 0.00043
Pb5 -0.00027 -0.00064 -0.00109
Pb6 -0.00007 0.00035 -0.00005

Br5 moved by -0.00057 0.01499 0.00000
B1 0.00104 -0.00065 0.00019
B2 -0.00127 0.00105 -0.00089
B3 -0.00167 0.00069 0.00037
B4 0.00059 -0.00114 -0.00060
B5 -0.00266 0.00145 -0.00064
B6 0.00138 0.00032 -0.00089
Cu1 0.00089 -0.00159 -0.00100
Cu2 -0.01730 0.01828 0.01409
Cu3 -0.00010 0.04337 -0.02833
Cu4 -0.00083 0.00143 0.00068
Cu5 0.00014 -0.00082 -0.00021
Cu6 0.00062 -0.00150 -0.00042
Br1 -0.00076 -0.00184 -0.00331
Br2 -0.00049 0.00380 0.00114
Br3 0.00085 -0.00274 0.00285
Br4 -0.00012 -0.00090 0.00140
Br5 0.02444 -0.08889 0.01341
Br6 -0.00027 -0.00604 -0.00153
Br7 0.00031 0.00016 0.00239
Br8 0.00369 0.00428 -0.00274
Br9 -0.00025 -0.00087 -0.00131
Br10 0.00005 -0.00144 -0.00066
Br11 0.00111 0.00191 0.00468
Br12 -0.00448 0.01548 -0.00285
Br13 0.00466 -0.00796 -0.00523
Br14 0.00040 0.00057 -0.00002
Br15 0.00093 -0.00109 -0.00417
Br16 0.00095 0.00566 0.00087
Br17 0.00282 -0.00080 0.00668
Br18 0.00066 0.00133 -0.00061
Br19 -0.00039 0.00145 -0.00075
Br20 -0.00012 -0.00166 -0.00093
Br21 -0.00050 -0.00150 0.00192
Br22 -0.00226 0.00171 -0.00306
Br23 0.00034 0.00026 -0.00079
Br24 -0.00049 -0.00074 0.00018
Br25 -0.00053 -0.00122 0.00195
Br26 -0.00555 0.01578 -0.00064
Br27 -0.00061 0.00050 0.00229
Br28 0.00008 0.00043 -0.00014
Br29 -0.00160 -0.00272 -0.00305
Br30 -0.00144 0.00281 0.00203
Br31 -0.00202 -0.00270 0.00275
Br32 0.00034 0.00123 -0.00115
Br33 0.00003 0.00039 -0.00088
Br34 -0.00044 -0.00292 -0.00033
Br35 -0.00122 0.00140 0.00572
Br36 0.00173 0.00122 -0.00172
Br37 0.00038 0.00246 -0.00184
Br38 -0.00020 0.00051 0.00136
Br39 0.00023 0.00101 0.00067
Br40 -0.00058 -0.00001 -0.00079
Br41 -0.00010 -0.00046 0.00090
Br42 0.00003 0.00044 0.00183
Pb1 -0.00003 0.00136 0.00111
Pb2 0.00002 -0.00005 -0.00005
Pb3 -0.00005 0.00083 0.00016
Pb4 -0.00002 -0.00093 0.00050
Pb5 -0.00026 -0.00065 -0.00106
Pb6 -0.00007 0.00028 0.00047

Br5 moved by 0.00057 -0.01499 0.00000
B1 0.00020 0.00005 -0.00081
B2 -0.00034 -0.00131 -0.00101
B3 -0.00138 0.00175 0.00066
B4 0.00046 -0.00077 -0.00011
B5 -0.00316 0.00040 -0.00061
B6 0.00076 0.00122 -0.00146
Cu1 0.00020 0.00037 0.00079
Cu2 0.01903 -0.01860 -0.01463
Cu3 -0.00010 -0.04167 0.02643
Cu4 0.00030 0.00072 -0.00074
Cu5 -0.00017 0.00107 -0.00020
Cu6 0.00008 0.00125 -0.00053
Br1 -0.00090 -0.00148 -0.00305
Br2 -0.00019 0.00471 0.00290
Br3 0.00111 -0.00301 0.00298
Br4 -0.00012 -0.00087 0.00134
Br5 -0.02383 0.08522 -0.01504
Br6 -0.00009 -0.00546 -0.00149
Br7 0.00055 0.00014 0.00300
Br8 0.00394 0.00464 -0.00268
Br9 -0.00024 -0.00077 -0.00113
Br10 0.00005 -0.00140 -0.00041
Br11 -0.00199 -0.00169 -0.00180
Br12 0.00600 -0.01701 -0.00135
Br13 -0.00436 0.00483 0.00790
Br14 0.00039 0.00066 0.00009
Br15 0.00106 -0.00119 -0.00455
Br16 0.00087 0.00535 0.00083
Br17 0.00289 -0.00343 0.00139
Br18 0.00066 0.00126 -0.00059
Br19 -0.00055 0.00173 -0.00086
Br20 -0.00003 -0.00186 -0.00088
Br21 -0.00046 -0.00171 0.00159
Br22 -0.00180 0.00102 -0.00250
Br23 0.00034 0.00021 -0.00067
Br24 -0.00049 -0.00087 0.00016
Br25 -0.00060 0.00166 0.00210
Br26 0.00656 -0.01285 -0.00326
Br27 -0.00070 -0.00008 0.00232
Br28 0.00008 0.00032 -0.00021
Br29 -0.00146 -0.00280 -0.00275
Br30 -0.00130 0.00244 0.00201
Br31 -0.00197 -0.00262 0.00268
Br32 0.00036 0.00133 -0.00088
Br33 0.00014 -0.00023 -0.00101
Br34 -0.00062 -0.00367 -0.00044
Br35 -0.00120 0.00155 0.00580
Br36 0.00161 0.00102 -0.00169
Br37 0.00038 0.00244 -0.00194
Br38 -0.00020 0.00055 0.00138
Br39 0.00060 -0.00076 0.00096
Br40 -0.00019 -0.00116 -0.00111
Br41 0.00017 -0.00195 0.00088
Br42 0.00003 0.00041 0.00203
Pb1 -0.00002 0.00126 0.00077
Pb2 0.00001 -0.00007 0.00013
Pb3 -0.00005 0.00094 -0.00021
Pb4 -0.00002 -0.00079 0.00035
Pb5 -0.00027 -0.00061 -0.00085
Pb6 -0.00007 0.00018 -0.00006

Br5 moved by -0.00030 -0.00359 0.01456
B1 0.00042 -0.00018 -0.00060
B2 -0.00090 -0.00078 -0.00190
B3 -0.00151 0.00110 0.00039
B4 0.00043 -0.00116 -0.00028
B5 -0.00282 0.00079 -0.00096
B6 0.00093 0.00103 -0.00125
Cu1 0.00002 -0.00018 0.00124
Cu2 -0.01810 0.01171 0.02731
Cu3 -0.00110 -0.03919 0.03524
Cu4 -0.00045 0.00087 0.00058
Cu5 -0.00005 0.00030 -0.00015
Cu6 0.00024 0.00029 -0.00040
Br1 -0.00069 -0.00150 -0.00271
Br2 0.00010 0.00447 0.00361
Br3 0.00109 -0.00272 0.00282
Br4 -0.00011 -0.00081 0.00146
Br5 0.02559 0.03327 -0.08563
Br6 -0.00017 -0.00564 -0.00146
Br7 0.00049 0.00016 0.00288
Br8 0.00379 0.00439 -0.00268
Br9 -0.00024 -0.00079 -0.00109
Br10 0.00005 -0.00148 -0.00034
Br11 0.00069 0.00258 0.00288
Br12 0.00233 -0.00305 -0.00623
Br13 -0.01068 -0.00652 0.02472
Br14 0.00039 0.00066 0.00018
Br15 0.00102 -0.00112 -0.00441
Br16 0.00090 0.00552 0.00088
Br17 0.00265 -0.00031 0.00681
Br18 0.00066 0.00129 -0.00056
Br19 -0.00049 0.00163 -0.00079
Br20 -0.00005 -0.00179 -0.00088
Br21 -0.00050 -0.00157 0.00185
Br22 -0.00192 0.00121 -0.00263
Br23 0.00034 0.00026 -0.00061
Br24 -0.00049 -0.00080 0.00028
Br25 -0.00079 0.00039 0.00091
Br26 0.00355 -0.00219 -0.00571
Br27 -0.00056 0.00010 0.00216
Br28 0.00008 0.00037 -0.00010
Br29 -0.00152 -0.00278 -0.00290
Br30 -0.00131 0.00246 0.00200
Br31 -0.00193 -0.00253 0.00266
Br32 0.00035 0.00130 -0.00082
Br33 0.00016 -0.00016 -0.00099
Br34 -0.00052 -0.00323 -0.00035
Br35 -0.00127 0.00151 0.00596
Br36 0.00166 0.00112 -0.00170
Br37 0.00038 0.00248 -0.00180
Br38 -0.00020 0.00051 0.00145
Br39 0.00048 -0.00023 0.00093
Br40 -0.00026 -0.00081 -0.00107
Br41 0.00022 -0.00156 0.00066
Br42 0.00003 0.00030 0.00209
Pb1 -0.00003 0.00140 0.00062
Pb2 0.00002 -0.00017 -0.00013
Pb3 -0.00005 0.00088 -0.00030
Pb4 -0.00002 -0.00079 0.00031
Pb5 -0.00027 -0.00065 -0.00114
Pb6 -0.00007 0.00033 -0.00030

Br5 moved by 0.00030 0.00359 -0.01456
B1 0.00081 -0.00041 -0.00003
B2 -0.00070 0.00048 -0.00002
B3 -0.00155 0.00133 0.00064
B4 0.00062 -0.00076 -0.00042
B5 -0.00299 0.00106 -0.00032
B6 0.00119 0.00053 -0.00112
Cu1 0.00104 -0.00100 -0.00143
Cu2 0.01974 -0.01227 -0.02750
Cu3 0.00103 0.04086 -0.03644
Cu4 -0.00007 0.00128 -0.00064
Cu5 0.00001 -0.00003 -0.00025
Cu6 0.00045 -0.00053 -0.00054
Br1 -0.00097 -0.00182 -0.00364
Br2 -0.00076 0.00404 0.00052
Br3 0.00088 -0.00304 0.00302
Br4 -0.00012 -0.00095 0.00128
Br5 -0.02539 -0.03693 0.08351
Br6 -0.00019 -0.00585 -0.00156
Br7 0.00037 0.00014 0.00252
Br8 0.00384 0.00452 -0.00273
Br9 -0.00025 -0.00084 -0.00135
Br10 0.00005 -0.00137 -0.00073
Br11 -0.00155 -0.00240 0.00004
Br12 -0.00101 0.00199 0.00198
Br13 0.01136 0.00367 -0.02276
Br14 0.00040 0.00057 -0.00010
Br15 0.00097 -0.00116 -0.00431
Br16 0.00092 0.00549 0.00082
Br17 0.00306 -0.00389 0.00125
Br18 0.00066 0.00130 -0.00063
Br19 -0.00045 0.00155 -0.00082
Br20 -0.00010 -0.00174 -0.00093
Br21 -0.00046 -0.00164 0.00167
Br22 -0.00213 0.00151 -0.00293
Br23 0.00034 0.00021 -0.00084
Br24 -0.00049 -0.00081 0.00007
Br25 -0.00035 0.00005 0.00320
Br26 -0.00235 0.00465 0.00182
Br27 -0.00075 0.00031 0.00245
Br28 0.00008 0.00038 -0.00025
Br29 -0.00154 -0.00274 -0.00289
Br30 -0.00143 0.00278 0.00204
Br31 -0.00206 -0.00279 0.00278
Br32 0.00035 0.00127 -0.00120
Br33 0.00001 0.00030 -0.00090
Br34 -0.00054 -0.00336 -0.00042
Br35 -0.00115 0.00143 0.00557
Br36 0.00169 0.00112 -0.00171
Br37 0.00038 0.00243 -0.00197
Br38 -0.00020 0.00056 0.00130
Br39 0.00035 0.00046 0.00070
Br40 -0.00050 -0.00037 -0.00083
Br41 -0.00015 -0.00086 0.00112
Br42 0.00003 0.00055 0.00178
Pb1 -0.00002 0.00123 0.00125
Pb2 0.00001 0.00004 0.00021
Pb3 -0.00005 0.00089 0.00025
Pb4 -0.00002 -0.00092 0.00053
Pb5 -0.00027 -0.00062 -0.00078
Pb6 -0.00007 0.00013 0.00069

Br6 moved by 0.01500 0.00000 0.00002
B1 0.00060 -0.00087 -0.00022
B2 -0.00082 -0.00011 -0.00097
B3 -0.00187 0.00023 0.00013
B4 0.00054 -0.00099 -0.00040
B5 0.02917 0.03681 0.01444
B6 0.00108 0.00078 -0.00115
Cu1 0.00051 -0.00072 0.00000
Cu2 0.00046 0.00030 0.00017
Cu3 -0.00013 -0.00014 0.00001
Cu4 -0.00011 0.00093 -0.00017
Cu5 0.00003 -0.00005 -0.00022
Cu6 0.00037 -0.00028 -0.00043
Br1 -0.00083 -0.00166 -0.00318
Br2 -0.00033 0.00424 0.00202
Br3 0.00098 -0.00287 0.00291
Br4 -0.00012 -0.00087 0.00139
Br5 0.00064 -0.00080 -0.00228
Br6 -0.02870 -0.05821 -0.01072
Br7 0.00047 0.00018 0.00272
Br8 0.00567 0.02323 -0.00555
Br9 0.00138 -0.00116 -0.00080
Br10 0.00008 -0.00146 -0.00056
Br11 -0.00037 0.00019 0.00128
Br12 0.00068 -0.00064 -0.00212
Br13 0.00023 -0.00165 0.00141
Br14 0.00039 0.00065 0.00004
Br15 0.00099 -0.00113 -0.00433
Br16 0.00091 0.00553 0.00086
Br17 0.00287 -0.00215 0.00400
Br18 0.00067 0.00128 -0.00060
Br19 -0.00050 0.00169 -0.00077
Br20 -0.00008 -0.00156 -0.00084
Br21 -0.00049 -0.00145 0.00207
Br22 -0.00160 0.00228 -0.00273
Br23 0.00034 0.00030 -0.00072
Br24 -0.00049 -0.00071 0.00021
Br25 -0.00078 0.00024 0.00254
Br26 0.00063 0.00119 -0.00195
Br27 -0.00067 0.00027 0.00231
Br28 0.00006 0.00033 -0.00004
Br29 -0.00154 -0.00276 -0.00291
Br30 -0.00137 0.00262 0.00201
Br31 -0.00200 -0.00267 0.00273
Br32 0.00036 0.00128 -0.00104
Br33 0.00008 0.00013 -0.00097
Br34 -0.00038 -0.00265 -0.00015
Br35 -0.00841 -0.00138 0.00182
Br36 0.00182 0.00141 -0.00182
Br37 0.00020 0.00246 -0.00171
Br38 -0.00016 0.00036 0.00129
Br39 0.00040 0.00020 0.00080
Br40 -0.00040 -0.00050 -0.00095
Br41 0.00004 -0.00116 0.00086
Br42 0.00009 0.00042 0.00184
Pb1 -0.00020 0.00157 0.00106
Pb2 0.00002 -0.00012 -0.00003
Pb3 -0.00004 0.00073 0.00004
Pb4 -0.00004 -0.00074 0.00041
Pb5 -0.00025 -0.00054 -0.00132
Pb6 -0.00008 0.00019 0.00023

Br6 moved by -0.01500 0.00000 -0.00002
B1 0.00065 0.00024 -0.00039
B2 -0.00079 -0.00016 -0.00094
B3 -0.00119 0.00219 0.00091
B4 0.00051 -0.00093 -0.00031
B5 -0.03425 -0.03438 -0.01546
B6 0.00105 0.00078 -0.00121
Cu1 0.00056 -0.00046 -0.00021
Cu2 0.00054 -0.00027 -0.00001
Cu3 -0.00001 -0.00078 0.00035
Cu4 -0.00040 0.00122 0.00011
Cu5 -0.00006 0.00031 -0.00018
Cu6 0.00033 0.00004 -0.00051
Br1 -0.00084 -0.00166 -0.00318
Br2 -0.00035 0.00426 0.00202
Br3 0.00099 -0.00290 0.00292
Br4 -0.00012 -0.00090 0.00134
Br5 0.00060 -0.00062 -0.00226
Br6 0.02742 0.04607 0.00736
Br7 0.00040 0.00012 0.00268
Br8 0.00214 -0.01445 0.00017
Br9 -0.00187 -0.00047 -0.00172
Br10 0.00002 -0.00140 -0.00052
Br11 -0.00051 0.00005 0.00168
Br12 0.00069 -0.00054 -0.00208
Br13 0.00012 -0.00136 0.00114
Br14 0.00040 0.00057 0.00003
Br15 0.00101 -0.00115 -0.00439
Br16 0.00091 0.00548 0.00084
Br17 0.00285 -0.00211 0.00400
Br18 0.00065 0.00131 -0.00059
Br19 -0.00044 0.00150 -0.00085
Br20 -0.00007 -0.00196 -0.00096
Br21 -0.00047 -0.00176 0.00144
Br22 -0.00246 0.00048 -0.00283
Br23 0.00033 0.00017 -0.00074
Br24 -0.00049 -0.00090 0.00013
Br25 -0.00037 0.00015 0.00159
Br26 0.00055 0.00137 -0.00199
Br27 -0.00065 0.00014 0.00230
Br28 0.00009 0.00042 -0.00030
Br29 -0.00152 -0.00276 -0.00288
Br30 -0.00137 0.00263 0.00203
Br31 -0.00199 -0.00266 0.00271
Br32 0.00034 0.00128 -0.00100
Br33 0.00009 0.00001 -0.00093
Br34 -0.00068 -0.00393 -0.00061
Br35 0.00597 0.00449 0.00985
Br36 0.00153 0.00084 -0.00160
Br37 0.00057 0.00245 -0.00206
Br38 -0.00025 0.00071 0.00146
Br39 0.00042 0.00004 0.00083
Br40 -0.00036 -0.00067 -0.00095
Br41 0.00003 -0.00125 0.00092
Br42 -0.00003 0.00042 0.00202
Pb1 0.00015 0.00108 0.00081
Pb2 0.00001 -0.00001 0.00010
Pb3 -0.00005 0.00104 -0.00007
Pb4 -0.00001 -0.00097 0.00041
Pb5 -0.00028 -0.00074 -0.00061
Pb6 -0.00007 0.00028 0.00016

Br6 moved by -0.00057 0.01499 0.00000
B1 0.00170 -0.00196 0.00086
B2 -0.00094 -0.00005 -0.00121
B3 -0.00248 -0.00144 0.00011
B4 0.00072 -0.00121 -0.00094
B5 0.02928 0.19314 0.06102
B6 0.00094 0.00084 -0.00143
Cu1 0.00047 -0.00085 0.00019
Cu2 0.00028 0.00107 0.00023
Cu3 -0.00026 0.00052 -0.00045
Cu4 0.00028 0.00045 -0.00065
Cu5 0.00014 -0.00051 -0.00034
Cu6 0.00043 -0.00061 -0.00040
Br1 -0.00078 -0.00166 -0.00302
Br2 -0.00032 0.00426 0.00206
Br3 0.00107 -0.00297 0.00304
Br4 -0.00012 -0.00077 0.00156
Br5 0.00063 -0.00100 -0.00223
Br6 -0.04906 -0.24782 -0.07948
Br7 0.00036 0.00025 0.00239
Br8 0.02027 0.03581 -0.00555
Br9 -0.00083 -0.00227 -0.00430
Br10 0.00003 -0.00175 -0.00077
Br11 -0.00023 0.00018 0.00104
Br12 0.00070 -0.00079 -0.00212
Br13 0.00029 -0.00190 0.00158
Br14 0.00039 0.00094 -0.00008
Br15 0.00087 -0.00104 -0.00402
Br16 0.00092 0.00571 0.00098
Br17 0.00293 -0.00224 0.00405
Br18 0.00065 0.00140 -0.00015
Br19 -0.00058 0.00193 -0.00066
Br20 -0.00053 -0.00066 -0.00081
Br21 -0.00046 -0.00123 0.00204
Br22 -0.00179 0.00417 -0.00340
Br23 0.00034 0.00046 -0.00088
Br24 -0.00051 0.00000 0.00026
Br25 -0.00099 0.00040 0.00339
Br26 0.00069 0.00098 -0.00183
Br27 -0.00068 0.00044 0.00233
Br28 0.00007 0.00043 0.00070
Br29 -0.00149 -0.00273 -0.00267
Br30 -0.00137 0.00258 0.00203
Br31 -0.00208 -0.00274 0.00287
Br32 0.00034 0.00125 -0.00108
Br33 0.00006 0.00020 -0.00097
Br34 -0.00017 -0.00200 0.00028
Br35 -0.00130 0.01581 0.02615
Br36 0.00223 0.00209 -0.00226
Br37 0.00042 0.00328 -0.00073
Br38 -0.00024 0.00011 0.00265
Br39 0.00037 0.00039 0.00078
Br40 -0.00046 -0.00031 -0.00090
Br41 0.00007 -0.00108 0.00080
Br42 0.00002 0.00006 0.00132
Pb1 0.00006 0.00476 0.00171
Pb2 0.00003 -0.00068 -0.00034
Pb3 -0.00004 0.00003 0.00067
Pb4 -0.00001 -0.00033 -0.00070
Pb5 -0.00024 -0.00158 -0.00304
Pb6 -0.00006 0.00022 0.00034

Br6 moved by 0.00057 -0.01499 0.00000
B1 -0.00045 0.00136 -0.00147
B2 -0.00067 -0.00022 -0.00069
B3 -0.00058 0.00387 0.00092
B4 0.00032 -0.00071 0.00024
B5 -0.03882 -0.20522 -0.06858
B6 0.00119 0.00071 -0.00093
Cu1 0.00060 -0.00034 -0.00040
Cu2 0.00071 -0.00107 -0.00006
Cu3 0.00012 -0.00142 0.00083
Cu4 -0.00080 0.00171 0.00059
Cu5 -0.00017 0.00077 -0.00007
Cu6 0.00027 0.00036 -0.00054
Br1 -0.00088 -0.00166 -0.00335
Br2 -0.00035 0.00424 0.00199
Br3 0.00090 -0.00280 0.00280
Br4 -0.00012 -0.00100 0.00118
Br5 0.00061 -0.00042 -0.00231
Br6 0.05292 0.25108 0.08297
Br7 0.00051 0.00006 0.00300
Br8 -0.01314 -0.02769 0.00022
Br9 0.00034 0.00062 0.00189
Br10 0.00006 -0.00110 -0.00030
Br11 -0.00065 0.00006 0.00192
Br12 0.00068 -0.00039 -0.00208
Br13 0.00006 -0.00110 0.00095
Br14 0.00040 0.00029 0.00015
Br15 0.00112 -0.00123 -0.00470
Br16 0.00090 0.00530 0.00072
Br17 0.00278 -0.00202 0.00394
Br18 0.00067 0.00119 -0.00104
Br19 -0.00036 0.00125 -0.00096
Br20 0.00037 -0.00285 -0.00100
Br21 -0.00050 -0.00198 0.00147
Br22 -0.00225 -0.00134 -0.00216
Br23 0.00033 0.00001 -0.00058
Br24 -0.00047 -0.00161 0.00008
Br25 -0.00015 -0.00002 0.00075
Br26 0.00049 0.00158 -0.00210
Br27 -0.00063 -0.00002 0.00228
Br28 0.00009 0.00032 -0.00105
Br29 -0.00156 -0.00279 -0.00312
Br30 -0.00138 0.00267 0.00201
Br31 -0.00192 -0.00258 0.00257
Br32 0.00036 0.00131 -0.00095
Br33 0.00012 -0.00006 -0.00092
Br34 -0.00088 -0.00458 -0.00104
Br35 -0.00113 -0.01303 -0.01496
Br36 0.00112 0.00015 -0.00115
Br37 0.00035 0.00163 -0.00303
Br38 -0.00016 0.00096 0.00010
Br39 0.00046 -0.00016 0.00085
Br40 -0.00030 -0.00087 -0.00100
Br41 0.00000 -0.00133 0.00098
Br42 0.00005 0.00079 0.00254
Pb1 -0.00011 -0.00214 0.00017
Pb2 0.00000 0.00055 0.00042
Pb3 -0.00005 0.00174 -0.00070
Pb4 -0.00003 -0.00139 0.00154
Pb5 -0.00030 0.00032 0.00112
Pb6 -0.00008 0.00024 0.00006

Br6 moved by -0.00030 -0.00359 0.01456
B1 0.00087 -0.00128 0.00007
B2 -0.00086 -0.00013 -0.00111
B3 -0.00161 0.00167 0.00115
B4 0.00061 -0.00102 -0.00058
B5 0.00153 0.01486 0.03068
B6 0.00093 0.00078 -0.00146
Cu1 0.00053 -0.00048 -0.00018
Cu2 0.00052 0.00012 -0.00006
Cu3 -0.00004 -0.00087 0.00003
Cu4 -0.00032 0.00131 0.00005
Cu5 0.00000 0.00015 -0.00028
Cu6 0.00036 -0.00008 -0.00053
Br1 -0.00081 -0.00165 -0.00306
Br2 -0.00034 0.00427 0.00204
Br3 0.00106 -0.00296 0.00301
Br4 -0.00012 -0.00086 0.00140
Br5 0.00061 -0.00066 -0.00223
Br6 0.00399 -0.02424 -0.04327
Br7 0.00049 0.00036 0.00261
Br8 -0.00407 -0.01115 -0.00774
Br9 0.00026 -0.00181 0.00250
Br10 0.00005 -0.00191 -0.00044
Br11 -0.00045 0.00015 0.00148
Br12 0.00069 -0.00063 -0.00206
Br13 0.00024 -0.00162 0.00121
Br14 0.00040 0.00062 -0.00014
Br15 0.00094 -0.00111 -0.00423
Br16 0.00091 0.00557 0.00090
Br17 0.00290 -0.00217 0.00405
Br18 0.00065 0.00137 -0.00037
Br19 -0.00047 0.00154 -0.00081
Br20 -0.00021 -0.00139 -0.00089
Br21 -0.00042 -0.00170 0.00132
Br22 -0.00195 0.00229 -0.00290
Br23 0.00034 0.00027 -0.00099
Br24 -0.00049 -0.00051 0.00009
Br25 -0.00028 0.00065 0.00254
Br26 0.00058 0.00135 -0.00199
Br27 -0.00067 0.00015 0.00237
Br28 0.00007 0.00053 0.00004
Br29 -0.00147 -0.00273 -0.00271
Br30 -0.00137 0.00264 0.00206
Br31 -0.00203 -0.00271 0.00277
Br32 0.00035 0.00127 -0.00095
Br33 0.00008 0.00004 -0.00092
Br34 -0.00054 -0.00350 -0.00054
Br35 -0.00300 0.02113 0.01716
Br36 0.00171 0.00107 -0.00182
Br37 0.00035 0.00293 -0.00154
Br38 -0.00020 0.00069 0.00186
Br39 0.00041 0.00010 0.00085
Br40 -0.00039 -0.00061 -0.00091
Br41 0.00004 -0.00123 0.00091
Br42 0.00005 0.00024 0.00214
Pb1 -0.00003 0.00219 0.00027
Pb2 0.00002 -0.00027 -0.00001
Pb3 -0.00005 0.00075 0.00069
Pb4 -0.00002 -0.00090 -0.00012
Pb5 -0.00025 -0.00137 -0.00141
Pb6 -0.00008 0.00048 0.00002

Br6 moved by 0.00030 0.00359 -0.01456
B1 0.00042 0.00065 -0.00059
B2 -0.00075 -0.00014 -0.00079
B3 -0.00145 0.00075 -0.00012
B4 0.00044 -0.00090 -0.00013
B5 -0.00709 -0.01185 -0.03117
B6 0.00119 0.00077 -0.00090
Cu1 0.00054 -0.00070 -0.00002
Cu2 0.00047 -0.00009 0.00022
Cu3 -0.00010 -0.00006 0.00033
Cu4 -0.00020 0.00085 -0.00011
Cu5 -0.00003 0.00011 -0.00012
Cu6 0.00034 -0.00016 -0.00041
Br1 -0.00085 -0.00167 -0.00330
Br2 -0.00034 0.00424 0.00201
Br3 0.00091 -0.00280 0.00282
Br4 -0.00012 -0.00091 0.00133
Br5 0.00063 -0.00076 -0.00230
Br6 -0.00463 0.01176 0.03981
Br7 0.00037 -0.00006 0.00275
Br8 0.01168 0.02009 0.00220
Br9 -0.00078 0.00020 -0.00508
Br10 0.00004 -0.00094 -0.00064
Br11 -0.00043 0.00009 0.00148
Br12 0.00069 -0.00056 -0.00214
Br13 0.00010 -0.00140 0.00135
Br14 0.00039 0.00060 0.00020
Br15 0.00105 -0.00117 -0.00449
Br16 0.00091 0.00544 0.00080
Br17 0.00282 -0.00209 0.00394
Br18 0.00066 0.00122 -0.00082
Br19 -0.00047 0.00164 -0.00081
Br20 0.00005 -0.00211 -0.00092
Br21 -0.00054 -0.00151 0.00220
Br22 -0.00212 0.00047 -0.00273
Br23 0.00033 0.00020 -0.00047
Br24 -0.00048 -0.00110 0.00025
Br25 -0.00085 -0.00025 0.00161
Br26 0.00060 0.00122 -0.00195
Br27 -0.00065 0.00026 0.00224
Br28 0.00008 0.00023 -0.00039
Br29 -0.00159 -0.00279 -0.00308
Br30 -0.00137 0.00260 0.00198
Br31 -0.00196 -0.00262 0.00266
Br32 0.00035 0.00130 -0.00109
Br33 0.00009 0.00010 -0.00097
Br34 -0.00052 -0.00308 -0.00022
Br35 0.00063 -0.01847 -0.00569
Br36 0.00164 0.00118 -0.00159
Br37 0.00042 0.00197 -0.00222
Br38 -0.00020 0.00037 0.00089
Br39 0.00042 0.00014 0.00079
Br40 -0.00038 -0.00057 -0.00099
Br41 0.00003 -0.00118 0.00088
Br42 0.00001 0.00061 0.00173
Pb1 -0.00002 0.00045 0.00158
Pb2 0.00001 0.00014 0.00008
Pb3 -0.00004 0.00102 -0.00072
Pb4 -0.00003 -0.00081 0.00095
Pb5 -0.00028 0.00010 -0.00051
Pb6 -0.00006 -0.00002 0.00038

Br7 moved by 0.01500 0.00000 0.00002
B1 0.03514 0.01819 0.04265
B2 -0.00099 -0.00011 -0.00141
B3 -0.00177 0.00115 0.00100
B4 0.00068 -0.00096 -0.00070
B5 -0.00308 0.00114 -0.00015
B6 0.00093 0.00066 -0.00157
Cu1 0.00054 -0.00063 -0.00011
Cu2 0.00048 0.00011 0.00006
Cu3 -0.00014 -0.00006 0.00004
Cu4 -0.00022 0.00117 -0.00031
Cu5 0.00009 -0.00016 -0.00043
Cu6 0.00040 -0.00030 -0.00052
Br1 -0.00076 -0.00163 -0.00287
Br2 -0.00033 0.00427 0.00208
Br3 0.00105 -0.00295 0.00302
Br4 -0.00011 -0.00088 0.00151
Br5 0.00062 -0.00083 -0.00223
Br6 -0.00014 -0.00582 -0.00146
Br7 -0.03608 -0.01469 -0.06020
Br8 0.00392 0.00453 -0.00284
Br9 0.00247 -0.00007 -0.00068
Br10 0.00011 -0.00117 0.00025
Br11 -0.00043 0.00013 0.00146
Br12 0.00068 -0.00061 -0.00207
Br13 0.00021 -0.00158 0.00128
Br14 0.00042 0.00042 0.00024
Br15 0.00093 -0.00110 -0.00413
Br16 0.00091 0.00555 0.00090
Br17 0.00297 -0.00225 0.00414
Br18 0.00065 0.00134 -0.00048
Br19 -0.00048 0.00162 -0.00075
Br20 -0.00744 -0.00325 -0.00116
Br21 -0.00040 -0.00161 0.00147
Br22 0.00250 -0.00199 0.01715
Br23 0.00278 0.00039 -0.00090
Br24 -0.00042 -0.00121 0.00033
Br25 -0.00060 -0.00007 0.00236
Br26 0.00057 0.00118 -0.00186
Br27 -0.00069 0.00026 0.00263
Br28 0.00008 0.00037 -0.00019
Br29 -0.00145 -0.00271 -0.00265
Br30 -0.00139 0.00273 0.00209
Br31 -0.00208 -0.00277 0.00282
Br32 0.00041 0.00140 -0.00069
Br33 0.00006 0.00011 -0.00092
Br34 -0.00050 -0.00331 -0.00045
Br35 -0.00110 0.00138 0.00534
Br36 0.00179 0.00129 -0.00188
Br37 0.00038 0.00244 -0.00200
Br38 -0.00021 0.00071 0.00140
Br39 0.00039 0.00024 0.00081
Br40 -0.00042 -0.00047 -0.00087
Br41 0.00004 -0.00116 0.00088
Br42 0.00014 0.00058 0.00218
Pb1 -0.00026 0.00040 0.00054
Pb2 0.00000 0.00015 -0.00030
Pb3 -0.00044 0.00192 -0.00074
Pb4 -0.00002 -0.00102 0.00018
Pb5 -0.00027 -0.00064 -0.00071
Pb6 -0.00015 0.00018 -0.00057

Br7 moved by -0.01500 0.00000 -0.00002
B1 -0.03460 -0.01874 -0.04318
B2 -0.00062 -0.00016 -0.00049
B3 -0.00128 0.00129 0.00001
B4 0.00036 -0.00095 0.00000
B5 -0.00273 0.00070 -0.00113
B6 0.00121 0.00090 -0.00077
Cu1 0.00053 -0.00055 -0.00009
Cu2 0.00051 -0.00009 0.00009
Cu3 0.00000 -0.00087 0.00033
Cu4 -0.00031 0.00097 0.00026
Cu5 -0.00013 0.00042 0.00004
Cu6 0.00030 0.00006 -0.00041
Br1 -0.00090 -0.00170 -0.00350
Br2 -0.00034 0.00423 0.00197
Br3 0.00091 -0.00281 0.00281
Br4 -0.00013 -0.00089 0.00122
Br5 0.00062 -0.00059 -0.00230
Br6 -0.00022 -0.00567 -0.00155
Br7 0.03788 0.01521 0.06548
Br8 0.00371 0.00439 -0.00257
Br9 -0.00299 -0.00166 -0.00180
Br10 -0.00001 -0.00169 -0.00135
Br11 -0.00045 0.00011 0.00150
Br12 0.00069 -0.00057 -0.00213
Br13 0.00014 -0.00142 0.00127
Br14 0.00037 0.00081 -0.00017
Br15 0.00107 -0.00117 -0.00460
Br16 0.00091 0.00546 0.00080
Br17 0.00274 -0.00200 0.00385
Br18 0.00066 0.00125 -0.00071
Br19 -0.00046 0.00157 -0.00086
Br20 0.00726 -0.00042 -0.00081
Br21 -0.00056 -0.00160 0.00206
Br22 -0.00673 0.00465 -0.02246
Br23 -0.00212 0.00017 -0.00058
Br24 -0.00056 -0.00039 0.00001
Br25 -0.00053 0.00046 0.00177
Br26 0.00061 0.00139 -0.00208
Br27 -0.00063 0.00015 0.00197
Br28 0.00008 0.00038 -0.00015
Br29 -0.00161 -0.00281 -0.00314
Br30 -0.00135 0.00251 0.00194
Br31 -0.00192 -0.00256 0.00261
Br32 0.00029 0.00116 -0.00134
Br33 0.00011 0.00003 -0.00097
Br34 -0.00055 -0.00328 -0.00032
Br35 -0.00131 0.00156 0.00619
Br36 0.00155 0.00094 -0.00151
Br37 0.00038 0.00247 -0.00177
Br38 -0.00019 0.00035 0.00134
Br39 0.00043 0.00000 0.00081
Br40 -0.00034 -0.00071 -0.00103
Br41 0.00002 -0.00125 0.00091
Br42 -0.00008 0.00027 0.00169
Pb1 0.00021 0.00223 0.00133
Pb2 0.00003 -0.00028 0.00039
Pb3 0.00035 -0.00021 0.00072
Pb4 -0.00003 -0.00068 0.00066
Pb5 -0.00026 -0.00063 -0.00122
Pb6 0.00000 0.00028 0.00099

Br7 moved by -0.00057 0.01499 0.00000
B1 0.01764 0.04904 0.06121
B2 -0.00091 -0.00015 -0.00122
B3 -0.00217 0.00046 0.00146
B4 0.00062 -0.00091 -0.00054
B5 -0.00316 0.00048 -0.00062
B6 0.00097 0.00068 -0.00145
Cu1 0.00059 -0.00078 -0.00018
Cu2 0.00053 -0.00010 0.00007
Cu3 -0.00006 -0.00050 0.00022
Cu4 -0.00031 0.00129 0.00002
Cu5 -0.00004 0.00047 -0.00034
Cu6 0.00046 -0.00028 -0.00072
Br1 -0.00079 -0.00163 -0.00299
Br2 -0.00034 0.00427 0.00206
Br3 0.00103 -0.00293 0.00298
Br4 -0.00012 -0.00092 0.00142
Br5 0.00060 -0.00070 -0.00225
Br6 -0.00015 -0.00566 -0.00127
Br7 -0.01317 -0.07541 -0.07224
Br8 0.00399 0.00468 -0.00287
Br9 -0.00020 0.00376 0.00105
Br10 -0.00006 -0.00055 0.00066
Br11 -0.00045 0.00019 0.00149
Br12 0.00067 -0.00053 -0.00207
Br13 0.00019 -0.00148 0.00126
Br14 0.00039 0.00048 0.00024
Br15 0.00096 -0.00113 -0.00423
Br16 0.00091 0.00550 0.00088
Br17 0.00292 -0.00219 0.00409
Br18 0.00066 0.00132 -0.00053
Br19 -0.00049 0.00152 -0.00080
Br20 0.00131 0.01522 0.02348
Br21 -0.00038 -0.00160 0.00139
Br22 -0.00695 -0.00377 -0.01286
Br23 0.00056 0.00430 -0.00312
Br24 -0.00048 -0.00139 0.00017
Br25 -0.00055 0.00017 0.00204
Br26 0.00058 0.00123 -0.00194
Br27 -0.00071 0.00004 0.00211
Br28 0.00008 0.00038 -0.00027
Br29 -0.00147 -0.00272 -0.00273
Br30 -0.00138 0.00271 0.00207
Br31 -0.00205 -0.00274 0.00278
Br32 0.00034 0.00138 -0.00078
Br33 0.00006 0.00016 -0.00089
Br34 -0.00034 -0.00289 -0.00040
Br35 -0.00120 0.00147 0.00568
Br36 0.00194 0.00148 -0.00240
Br37 0.00038 0.00247 -0.00206
Br38 -0.00020 0.00072 0.00135
Br39 0.00034 0.00007 0.00116
Br40 -0.00035 -0.00067 -0.00091
Br41 0.00001 -0.00113 0.00093
Br42 -0.00002 0.00059 0.00206
Pb1 0.00001 0.00162 0.00158
Pb2 0.00001 0.00019 -0.00009
Pb3 0.00009 0.00597 -0.00251
Pb4 -0.00002 -0.00103 0.00030
Pb5 -0.00027 -0.00075 -0.00050
Pb6 -0.00005 0.00021 -0.00041

Br7 moved by 0.00057 -0.01499 0.00000
B1 -0.01599 -0.05029 -0.06073
B2 -0.00070 -0.00013 -0.00068
B3 -0.00088 0.00199 -0.00041
B4 0.00043 -0.00100 -0.00017
B5 -0.00265 0.00137 -0.00065
B6 0.00116 0.00087 -0.00089
Cu1 0.00048 -0.00040 -0.00002
Cu2 0.00046 0.00012 0.00009
Cu3 -0.00007 -0.00044 0.00015
Cu4 -0.00022 0.00086 -0.00007
Cu5 0.00001 -0.00020 -0.00006
Cu6 0.00024 0.00004 -0.00022
Br1 -0.00087 -0.00169 -0.00338
Br2 -0.00034 0.00424 0.00199
Br3 0.00094 -0.00284 0.00285
Br4 -0.00012 -0.00086 0.00132
Br5 0.00064 -0.00072 -0.00228
Br6 -0.00021 -0.00585 -0.00175
Br7 0.01368 0.07594 0.07648
Br8 0.00363 0.00424 -0.00254
Br9 -0.00029 -0.00555 -0.00359
Br10 0.00016 -0.00230 -0.00181
Br11 -0.00043 0.00005 0.00148
Br12 0.00071 -0.00066 -0.00213
Br13 0.00015 -0.00152 0.00129
Br14 0.00040 0.00076 -0.00013
Br15 0.00103 -0.00115 -0.00449
Br16 0.00091 0.00550 0.00083
Br17 0.00279 -0.00206 0.00390
Br18 0.00066 0.00126 -0.00066
Br19 -0.00045 0.00166 -0.00082
Br20 -0.00146 -0.01840 -0.02472
Br21 -0.00058 -0.00161 0.00212
Br22 0.00281 0.00658 0.00714
Br23 0.00012 -0.00371 0.00163
Br24 -0.00049 -0.00026 0.00019
Br25 -0.00058 0.00022 0.00208
Br26 0.00060 0.00134 -0.00200
Br27 -0.00060 0.00037 0.00249
Br28 0.00008 0.00036 -0.00008
Br29 -0.00159 -0.00280 -0.00307
Br30 -0.00136 0.00253 0.00196
Br31 -0.00195 -0.00259 0.00266
Br32 0.00036 0.00118 -0.00127
Br33 0.00012 -0.00003 -0.00101
Br34 -0.00072 -0.00371 -0.00037
Br35 -0.00121 0.00147 0.00585
Br36 0.00140 0.00075 -0.00100
Br37 0.00038 0.00243 -0.00172
Br38 -0.00020 0.00032 0.00140
Br39 0.00049 0.00017 0.00047
Br40 -0.00041 -0.00051 -0.00099
Br41 0.00006 -0.00128 0.00085
Br42 0.00008 0.00025 0.00179
Pb1 -0.00007 0.00101 0.00030
Pb2 0.00002 -0.00031 0.00016
Pb3 -0.00018 -0.00412 0.00228
Pb4 -0.00003 -0.00067 0.00054
Pb5 -0.00026 -0.00050 -0.00142
Pb6 -0.00009 0.00024 0.00085

Br7 moved by -0.00030 -0.00359 0.01456
B1 0.03796 0.04645 0.15648
B2 -0.00138 -0.00021 -0.00249
B3 -0.00296 0.00045 0.00357
B4 0.00110 -0.00092 -0.00163
B5 -0.00345 0.00196 0.00151
B6 0.00061 0.00046 -0.00240
Cu1 0.00060 -0.00083 -0.00019
Cu2 0.00048 0.00021 0.00001
Cu3 -0.00020 0.00051 -0.00018
Cu4 -0.00015 0.00162 -0.00083
Cu5 0.00032 -0.00044 -0.00100
Cu6 0.00059 -0.00075 -0.00079
Br1 -0.00059 -0.00152 -0.00220
Br2 -0.00035 0.00443 0.00225
Br3 0.00122 -0.00312 0.00325
Br4 -0.00011 -0.00082 0.00204
Br5 0.00059 -0.00100 -0.00217
Br6 -0.00017 -0.00606 -0.00170
Br7 -0.05793 -0.05846 -0.19920
Br8 0.00408 0.00455 -0.00319
Br9 0.00024 0.00180 0.00047
Br10 0.00018 -0.00056 0.00235
Br11 -0.00041 0.00018 0.00143
Br12 0.00066 -0.00060 -0.00200
Br13 0.00027 -0.00170 0.00129
Br14 0.00038 0.00036 0.00155
Br15 0.00075 -0.00102 -0.00349
Br16 0.00090 0.00561 0.00104
Br17 0.00321 -0.00250 0.00446
Br18 0.00065 0.00140 -0.00020
Br19 -0.00049 0.00158 -0.00063
Br20 0.00171 0.01425 0.00760
Br21 -0.00012 -0.00169 0.00021
Br22 0.01726 -0.00130 0.03181
Br23 -0.00024 -0.00471 0.00024
Br24 -0.00047 -0.00348 0.00121
Br25 -0.00059 -0.00021 0.00246
Br26 0.00056 0.00095 -0.00168
Br27 -0.00078 0.00028 0.00319
Br28 0.00008 0.00007 -0.00024
Br29 -0.00127 -0.00260 -0.00212
Br30 -0.00142 0.00294 0.00223
Br31 -0.00230 -0.00306 0.00313
Br32 0.00040 0.00148 -0.00030
Br33 0.00000 0.00026 -0.00084
Br34 -0.00030 -0.00310 -0.00077
Br35 -0.00085 0.00122 0.00416
Br36 0.00238 0.00200 -0.00308
Br37 0.00039 0.00236 -0.00243
Br38 -0.00022 0.00088 0.00148
Br39 0.00029 0.00038 0.00109
Br40 -0.00047 -0.00028 -0.00067
Br41 0.00004 -0.00101 0.00089
Br42 0.00008 0.00059 0.00285
Pb1 -0.00011 0.00002 -0.00095
Pb2 -0.00001 0.00080 -0.00166
Pb3 -0.00021 0.00317 -0.00352
Pb4 -0.00002 -0.00111 -0.00043
Pb5 -0.00030 -0.00022 0.00020
Pb6 -0.00013 0.00005 -0.00145

Br7 moved by 0.00030 0.00359 -0.01456
B1 -0.03353 -0.04212 -0.14838
B2 -0.00022 -0.00006 0.00061
B3 -0.00008 0.00199 -0.00257
B4 -0.00007 -0.00100 0.00094
B5 -0.00237 -0.00016 -0.00281
B6 0.00152 0.00109 0.00005
Cu1 0.00048 -0.00035 -0.00002
Cu2 0.00051 -0.00019 0.00015
Cu3 0.00006 -0.00144 0.00055
Cu4 -0.00038 0.00053 0.00078
Cu5 -0.00035 0.00070 0.00061
Cu6 0.00011 0.00051 -0.00014
Br1 -0.00108 -0.00180 -0.00418
Br2 -0.00033 0.00407 0.00179
Br3 0.00074 -0.00265 0.00258
Br4 -0.00013 -0.00095 0.00068
Br5 0.00065 -0.00041 -0.00236
Br6 -0.00019 -0.00542 -0.00129
Br7 0.05499 0.05373 0.19526
Br8 0.00356 0.00439 -0.00223
Br9 -0.00074 -0.00342 -0.00286
Br10 -0.00009 -0.00234 -0.00353
Br11 -0.00047 0.00006 0.00153
Br12 0.00071 -0.00059 -0.00220
Br13 0.00007 -0.00131 0.00126
Br14 0.00041 0.00086 -0.00151
Br15 0.00125 -0.00126 -0.00524
Br16 0.00092 0.00540 0.00066
Br17 0.00250 -0.00175 0.00353
Br18 0.00067 0.00119 -0.00099
Br19 -0.00045 0.00160 -0.00098
Br20 -0.00182 -0.01772 -0.00952
Br21 -0.00085 -0.00152 0.00332
Br22 -0.02075 0.00397 -0.03654
Br23 0.00092 0.00525 -0.00167
Br24 -0.00050 0.00195 -0.00089
Br25 -0.00054 0.00060 0.00166
Br26 0.00063 0.00162 -0.00226
Br27 -0.00054 0.00013 0.00141
Br28 0.00007 0.00070 -0.00010
Br29 -0.00179 -0.00291 -0.00367
Br30 -0.00132 0.00231 0.00181
Br31 -0.00169 -0.00226 0.00230
Br32 0.00029 0.00108 -0.00174
Br33 0.00018 -0.00012 -0.00106
Br34 -0.00076 -0.00349 0.00001
Br35 -0.00157 0.00173 0.00739
Br36 0.00096 0.00024 -0.00031
Br37 0.00037 0.00255 -0.00134
Br38 -0.00019 0.00019 0.00127
Br39 0.00054 -0.00014 0.00053
Br40 -0.00029 -0.00090 -0.00123
Br41 0.00003 -0.00140 0.00090
Br42 -0.00002 0.00025 0.00103
Pb1 0.00006 0.00262 0.00280
Pb2 0.00004 -0.00094 0.00177
Pb3 0.00012 -0.00141 0.00347
Pb4 -0.00003 -0.00061 0.00128
Pb5 -0.00023 -0.00107 -0.00212
Pb6 -0.00001 0.00043 0.00186

Br8 moved by 0.01500 0.00000 0.00002
B1 0.00077 -0.00126 -0.00066
B2 -0.00062 -0.00009 -0.00041
B3 -0.00139 -0.00071 -0.00051
B4 0.00036 -0.00091 0.00004
B5 0.06722 0.06333 -0.05298
B6 0.00136 0.00082 -0.00053
Cu1 0.00047 -0.00128 0.00016
Cu2 0.00033 0.00017 0.00043
Cu3 -0.00050 0.00022 0.00015
Cu4 -0.00021 0.00118 -0.00016
Cu5 0.00003 -0.00002 -0.00026
Cu6 0.00042 -0.00049 -0.00042
Br1 -0.00091 -0.00171 -0.00356
Br2 -0.00033 0.00419 0.00196
Br3 0.00083 -0.00271 0.00272
Br4 -0.00012 -0.00090 0.00125
Br5 0.00066 -0.00083 -0.00232
Br6 0.00146 0.01108 -0.00548
Br7 0.00054 0.00033 0.00301
Br8 -0.07579 -0.07798 0.07363
Br9 -0.00023 -0.00075 -0.00163
Br10 0.00003 -0.00060 -0.00102
Br11 -0.00035 0.00025 0.00148
Br12 0.00066 -0.00055 -0.00220
Br13 0.00062 -0.00231 -0.00032
Br14 0.00040 0.00084 -0.00002
Br15 0.00108 -0.00118 -0.00462
Br16 0.00091 0.00543 0.00079
Br17 0.00274 -0.00201 0.00382
Br18 0.00066 0.00116 -0.00089
Br19 -0.00045 0.00161 -0.00079
Br20 -0.00023 -0.00120 -0.00071
Br21 -0.00063 -0.00130 0.00252
Br22 -0.00205 0.00165 -0.00295
Br23 0.00033 0.00038 -0.00061
Br24 -0.00049 -0.00066 0.00013
Br25 -0.00067 0.00001 0.00224
Br26 0.00069 0.00102 -0.00204
Br27 -0.00070 0.00021 0.00239
Br28 0.00008 0.00015 -0.00008
Br29 -0.00167 -0.00283 -0.00329
Br30 -0.00137 0.00253 0.00191
Br31 -0.00192 -0.00256 0.00261
Br32 0.00035 0.00125 -0.00133
Br33 0.00009 0.00031 -0.00102
Br34 0.00058 -0.00397 -0.00013
Br35 0.00533 0.00801 -0.01340
Br36 0.00170 0.00151 -0.00177
Br37 0.00044 0.00235 -0.00162
Br38 -0.00018 -0.00022 0.00081
Br39 0.00037 0.00021 0.00086
Br40 -0.00038 -0.00047 -0.00098
Br41 -0.00003 -0.00103 0.00089
Br42 0.00003 0.00051 0.00120
Pb1 0.00005 0.00020 0.00300
Pb2 0.00002 -0.00016 0.00030
Pb3 -0.00003 0.00038 -0.00009
Pb4 -0.00003 -0.00046 0.00112
Pb5 -0.00028 0.00000 -0.00156
Pb6 -0.00006 -0.00016 0.00098

Br8 moved by -0.01500 0.00000 -0.00002
B1 0.00046 0.00067 0.00004
B2 -0.00099 -0.00018 -0.00149
B3 -0.00168 0.00314 0.00155
B4 0.00069 -0.00100 -0.00075
B5 -0.07208 -0.05863 0.04927
B6 0.00077 0.00073 -0.00183
Cu1 0.00060 0.00010 -0.00037
Cu2 0.00066 -0.00015 -0.00028
Cu3 0.00037 -0.00115 0.00021
Cu4 -0.00032 0.00097 0.00011
Cu5 -0.00006 0.00029 -0.00014
Cu6 0.00028 0.00026 -0.00052
Br1 -0.00075 -0.00161 -0.00279
Br2 -0.00035 0.00432 0.00209
Br3 0.00113 -0.00306 0.00311
Br4 -0.00012 -0.00087 0.00149
Br5 0.00058 -0.00058 -0.00221
Br6 -0.00207 -0.02246 0.00243
Br7 0.00033 -0.00003 0.00238
Br8 0.08294 0.08389 -0.07626
Br9 -0.00027 -0.00089 -0.00080
Br10 0.00006 -0.00225 -0.00005
Br11 -0.00053 -0.00001 0.00148
Br12 0.00071 -0.00064 -0.00199
Br13 -0.00026 -0.00070 0.00286
Br14 0.00039 0.00038 0.00009
Br15 0.00092 -0.00109 -0.00410
Br16 0.00091 0.00557 0.00091
Br17 0.00298 -0.00224 0.00417
Br18 0.00065 0.00142 -0.00030
Br19 -0.00049 0.00157 -0.00082
Br20 0.00008 -0.00233 -0.00110
Br21 -0.00033 -0.00191 0.00099
Br22 -0.00201 0.00107 -0.00260
Br23 0.00034 0.00008 -0.00084
Br24 -0.00049 -0.00096 0.00021
Br25 -0.00047 0.00038 0.00188
Br26 0.00050 0.00155 -0.00189
Br27 -0.00062 0.00020 0.00222
Br28 0.00007 0.00060 -0.00027
Br29 -0.00139 -0.00269 -0.00249
Br30 -0.00137 0.00272 0.00213
Br31 -0.00208 -0.00276 0.00283
Br32 0.00035 0.00131 -0.00070
Br33 0.00009 -0.00018 -0.00087
Br34 -0.00163 -0.00268 -0.00066
Br35 -0.00798 -0.00498 0.02464
Br36 0.00165 0.00072 -0.00164
Br37 0.00032 0.00256 -0.00215
Br38 -0.00022 0.00129 0.00194
Br39 0.00045 0.00002 0.00077
Br40 -0.00038 -0.00072 -0.00091
Br41 0.00010 -0.00138 0.00089
Br42 0.00004 0.00034 0.00267
Pb1 -0.00010 0.00241 -0.00113
Pb2 0.00002 0.00003 -0.00022
Pb3 -0.00006 0.00139 0.00004
Pb4 -0.00001 -0.00126 -0.00028
Pb5 -0.00025 -0.00126 -0.00035
Pb6 -0.00008 0.00062 -0.00059

Br8 moved by -0.00057 0.01499 0.00000
B1 0.00126 -0.00194 -0.00005
B2 -0.00062 -0.00005 -0.00039
B3 -0.00288 -0.00028 -0.00102
B4 0.00037 -0.00093 0.00001
B5 0.05618 0.10519 -0.07145
B6 0.00138 0.00081 -0.00051
Cu1 0.00054 -0.00154 0.00020
Cu2 0.00033 0.00021 0.00086
Cu3 -0.00044 0.00053 0.00052
Cu4 -0.00014 0.00116 -0.00028
Cu5 0.00007 -0.00015 -0.00033
Cu6 0.00046 -0.00063 -0.00046
Br1 -0.00091 -0.00172 -0.00358
Br2 -0.00032 0.00416 0.00196
Br3 0.00083 -0.00270 0.00272
Br4 -0.00012 -0.00089 0.00124
Br5 0.00070 -0.00088 -0.00237
Br6 0.01889 0.02651 -0.00915
Br7 0.00050 0.00037 0.00282
Br8 -0.07643 -0.13337 0.08051
Br9 -0.00020 -0.00113 -0.00210
Br10 0.00004 -0.00094 -0.00105
Br11 -0.00057 0.00151 -0.00045
Br12 0.00068 -0.00063 -0.00221
Br13 -0.00018 -0.00131 0.00273
Br14 0.00039 0.00085 -0.00009
Br15 0.00107 -0.00118 -0.00460
Br16 0.00091 0.00545 0.00080
Br17 0.00274 -0.00202 0.00381
Br18 0.00066 0.00119 -0.00086
Br19 -0.00046 0.00165 -0.00077
Br20 -0.00040 -0.00082 -0.00071
Br21 -0.00048 -0.00128 0.00291
Br22 -0.00227 0.00213 -0.00340
Br23 0.00034 0.00043 -0.00071
Br24 -0.00049 -0.00056 0.00011
Br25 -0.00073 -0.00010 0.00232
Br26 0.00063 0.00095 -0.00205
Br27 -0.00072 0.00023 0.00244
Br28 0.00008 0.00021 -0.00008
Br29 -0.00167 -0.00283 -0.00330
Br30 -0.00137 0.00253 0.00191
Br31 -0.00192 -0.00257 0.00261
Br32 0.00035 0.00124 -0.00136
Br33 0.00006 0.00047 -0.00105
Br34 -0.00118 0.00173 0.00073
Br35 0.00338 -0.00293 -0.00034
Br36 0.00202 0.00161 -0.00185
Br37 0.00037 0.00222 -0.00175
Br38 -0.00019 -0.00008 0.00103
Br39 0.00036 0.00027 0.00088
Br40 -0.00040 -0.00040 -0.00096
Br41 -0.00008 -0.00098 0.00097
Br42 0.00004 0.00050 0.00117
Pb1 -0.00005 0.00136 0.00294
Pb2 0.00002 -0.00021 0.00032
Pb3 -0.00004 0.00027 0.00020
Pb4 -0.00003 -0.00047 0.00104
Pb5 -0.00028 -0.00007 -0.00149
Pb6 -0.00006 -0.00012 0.00102

Br8 moved by 0.00057 -0.01499 0.00000
B1 -0.00003 0.00136 -0.00057
B2 -0.00099 -0.00022 -0.00152
B3 -0.00013 0.00276 0.00209
B4 0.00068 -0.00098 -0.00072
B5 -0.05813 -0.10031 0.06589
B6 0.00075 0.00074 -0.00185
Cu1 0.00054 0.00037 -0.00041
Cu2 0.00067 -0.00023 -0.00071
Cu3 0.00029 -0.00145 -0.00014
Cu4 -0.00038 0.00100 0.00023
Cu5 -0.00010 0.00042 -0.00007
Cu6 0.00024 0.00040 -0.00048
Br1 -0.00075 -0.00160 -0.00278
Br2 -0.00036 0.00434 0.00209
Br3 0.00114 -0.00307 0.00312
Br4 -0.00012 -0.00088 0.00149
Br5 0.00054 -0.00053 -0.00216
Br6 -0.01867 -0.03715 0.00594
Br7 0.00037 -0.00007 0.00257
Br8 0.07964 0.13878 -0.08172
Br9 -0.00030 -0.00051 -0.00032
Br10 0.00006 -0.00192 -0.00002
Br11 -0.00031 -0.00128 0.00345
Br12 0.00069 -0.00055 -0.00199
Br13 0.00053 -0.00171 -0.00020
Br14 0.00039 0.00037 0.00016
Br15 0.00092 -0.00110 -0.00412
Br16 0.00090 0.00556 0.00091
Br17 0.00297 -0.00223 0.00418
Br18 0.00065 0.00141 -0.00033
Br19 -0.00048 0.00153 -0.00084
Br20 0.00026 -0.00271 -0.00110
Br21 -0.00048 -0.00194 0.00058
Br22 -0.00179 0.00059 -0.00215
Br23 0.00034 0.00004 -0.00076
Br24 -0.00048 -0.00106 0.00023
Br25 -0.00041 0.00049 0.00181
Br26 0.00055 0.00161 -0.00189
Br27 -0.00059 0.00018 0.00217
Br28 0.00008 0.00055 -0.00027
Br29 -0.00138 -0.00269 -0.00248
Br30 -0.00137 0.00272 0.00213
Br31 -0.00208 -0.00276 0.00283
Br32 0.00035 0.00133 -0.00067
Br33 0.00011 -0.00034 -0.00084
Br34 0.00018 -0.00853 -0.00153
Br35 -0.00589 0.00573 0.01213
Br36 0.00131 0.00061 -0.00156
Br37 0.00039 0.00269 -0.00204
Br38 -0.00022 0.00116 0.00172
Br39 0.00047 -0.00004 0.00075
Br40 -0.00036 -0.00079 -0.00094
Br41 0.00014 -0.00143 0.00081
Br42 0.00002 0.00034 0.00270
Pb1 0.00000 0.00127 -0.00110
Pb2 0.00001 0.00009 -0.00023
Pb3 -0.00006 0.00151 -0.00024
Pb4 -0.00001 -0.00125 -0.00021
Pb5 -0.00026 -0.00121 -0.00041
Pb6 -0.00008 0.00058 -0.00063

Br8 moved by -0.00030 -0.00359 0.01456
B1 0.00042 0.00101 0.00036
B2 -0.00110 -0.00014 -0.00174
B3 -0.00066 0.00489 0.00292
B4 0.00078 -0.00106 -0.00100
B5 -0.06535 -0.09160 0.09593
B6 0.00063 0.00068 -0.00216
Cu1 0.00050 -0.00001 -0.00031
Cu2 0.00054 0.00020 -0.00004
Cu3 0.00072 -0.00157 0.00016
Cu4 -0.00033 0.00093 0.00014
Cu5 -0.00006 0.00032 -0.00016
Cu6 0.00029 0.00031 -0.00057
Br1 -0.00072 -0.00160 -0.00261
Br2 -0.00035 0.00431 0.00210
Br3 0.00121 -0.00313 0.00321
Br4 -0.00012 -0.00086 0.00153
Br5 0.00055 -0.00070 -0.00222
Br6 -0.00750 -0.01684 -0.00526
Br7 0.00028 -0.00007 0.00213
Br8 0.09497 0.11787 -0.13319
Br9 -0.00042 -0.00135 -0.00060
Br10 0.00007 -0.00275 0.00019
Br11 0.00013 -0.00212 0.00419
Br12 0.00070 -0.00065 -0.00200
Br13 -0.00204 0.00089 0.00517
Br14 0.00039 0.00029 0.00001
Br15 0.00086 -0.00106 -0.00394
Br16 0.00091 0.00564 0.00096
Br17 0.00304 -0.00232 0.00425
Br18 0.00066 0.00152 -0.00008
Br19 -0.00051 0.00158 -0.00081
Br20 0.00015 -0.00258 -0.00121
Br21 -0.00031 -0.00231 -0.00009
Br22 -0.00195 0.00102 -0.00255
Br23 0.00034 -0.00003 -0.00104
Br24 -0.00049 -0.00091 0.00013
Br25 -0.00044 0.00044 0.00178
Br26 0.00039 0.00169 -0.00182
Br27 -0.00060 0.00020 0.00220
Br28 0.00008 0.00078 -0.00021
Br29 -0.00132 -0.00265 -0.00228
Br30 -0.00138 0.00278 0.00218
Br31 -0.00212 -0.00282 0.00289
Br32 0.00035 0.00132 -0.00056
Br33 0.00010 -0.00026 -0.00082
Br34 -0.00094 -0.00568 -0.00165
Br35 -0.02149 -0.00903 0.03841
Br36 0.00133 0.00017 -0.00153
Br37 0.00036 0.00292 -0.00194
Br38 -0.00016 0.00167 0.00221
Br39 0.00045 0.00002 0.00079
Br40 -0.00040 -0.00072 -0.00087
Br41 0.00011 -0.00137 0.00087
Br42 0.00004 0.00021 0.00302
Pb1 -0.00020 0.00343 -0.00260
Pb2 0.00002 -0.00003 -0.00029
Pb3 -0.00006 0.00164 0.00038
Pb4 -0.00002 -0.00145 -0.00081
Pb5 -0.00026 -0.00195 -0.00018
Pb6 -0.00008 0.00090 -0.00095

Br8 moved by 0.00030 0.00359 -0.01456
B1 0.00081 -0.00159 -0.00097
B2 -0.00051 -0.00013 -0.00018
B3 -0.00241 -0.00245 -0.00189
B4 0.00027 -0.00086 0.00028
B5 0.06449 0.09948 -0.10071
B6 0.00149 0.00087 -0.00021
Cu1 0.00057 -0.00116 0.00011
Cu2 0.00045 -0.00017 0.00020
Cu3 -0.00083 0.00062 0.00021
Cu4 -0.00020 0.00121 -0.00019
Cu5 0.00003 -0.00006 -0.00024
Cu6 0.00041 -0.00054 -0.00037
Br1 -0.00094 -0.00172 -0.00374
Br2 -0.00033 0.00419 0.00194
Br3 0.00076 -0.00264 0.00262
Br4 -0.00012 -0.00091 0.00121
Br5 0.00070 -0.00072 -0.00231
Br6 0.00713 0.00518 0.00238
Br7 0.00058 0.00037 0.00326
Br8 -0.09289 -0.11505 0.13174
Br9 -0.00007 -0.00029 -0.00182
Br10 0.00003 -0.00010 -0.00125
Br11 -0.00099 0.00226 -0.00111
Br12 0.00068 -0.00054 -0.00220
Br13 0.00231 -0.00382 -0.00252
Br14 0.00039 0.00094 0.00006
Br15 0.00113 -0.00121 -0.00477
Br16 0.00091 0.00537 0.00075
Br17 0.00267 -0.00194 0.00375
Br18 0.00066 0.00107 -0.00110
Br19 -0.00043 0.00160 -0.00080
Br20 -0.00030 -0.00096 -0.00060
Br21 -0.00064 -0.00090 0.00359
Br22 -0.00211 0.00170 -0.00300
Br23 0.00033 0.00050 -0.00042
Br24 -0.00049 -0.00070 0.00021
Br25 -0.00069 -0.00004 0.00234
Br26 0.00079 0.00089 -0.00211
Br27 -0.00072 0.00021 0.00241
Br28 0.00008 -0.00003 -0.00012
Br29 -0.00173 -0.00287 -0.00350
Br30 -0.00137 0.00247 0.00186
Br31 -0.00188 -0.00251 0.00255
Br32 0.00035 0.00125 -0.00147
Br33 0.00008 0.00038 -0.00107
Br34 -0.00011 -0.00088 0.00091
Br35 0.01972 0.01219 -0.02771
Br36 0.00202 0.00208 -0.00189
Br37 0.00040 0.00198 -0.00183
Br38 -0.00024 -0.00061 0.00055
Br39 0.00038 0.00022 0.00084
Br40 -0.00036 -0.00046 -0.00102
Br41 -0.00004 -0.00104 0.00091
Br42 0.00003 0.00063 0.00086
Pb1 0.00015 -0.00082 0.00446
Pb2 0.00001 -0.00010 0.00035
Pb3 -0.00003 0.00014 -0.00043
Pb4 -0.00002 -0.00026 0.00163
Pb5 -0.00028 0.00067 -0.00176
Pb6 -0.00006 -0.00043 0.00133

Br9 moved by 0.01500 0.00000 0.00002
B1 0.00114 0.00018 -0.00065
B2 -0.00081 -0.00013 -0.00096
B3 -0.00154 0.00119 0.00052
B4 0.00052 -0.00096 -0.00035
B5 -0.00268 0.00094 -0.00026
B6 0.00102 0.00077 -0.00120
Cu1 0.00054 -0.00060 -0.00010
Cu2 0.00050 0.00001 0.00008
Cu3 -0.00007 -0.00046 0.00018
Cu4 -0.00026 0.00108 -0.00003
Cu5 -0.00001 0.00013 -0.00021
Cu6 0.00035 -0.00013 -0.00047
Br1 -0.00082 -0.00166 -0.00318
Br2 -0.00033 0.00425 0.00203
Br3 0.00098 -0.00288 0.00291
Br4 -0.00012 -0.00089 0.00136
Br5 0.00062 -0.00071 -0.00226
Br6 0.00144 -0.00628 -0.00102
Br7 0.00317 0.00036 0.00332
Br8 0.00384 0.00452 -0.00288
Br9 -0.04793 -0.00157 -0.00146
Br10 0.00335 -0.00137 -0.00072
Br11 -0.00044 0.00012 0.00148
Br12 0.00069 -0.00059 -0.00210
Br13 0.00017 -0.00151 0.00127
Br14 0.00042 0.00062 0.00002
Br15 0.00100 -0.00114 -0.00436
Br16 0.00091 0.00551 0.00085
Br17 0.00286 -0.00213 0.00400
Br18 0.00063 0.00130 -0.00060
Br19 -0.00047 0.00159 -0.00081
Br20 -0.00030 -0.00174 -0.00074
Br21 -0.00048 -0.00160 0.00176
Br22 -0.00196 0.00134 -0.00269
Br23 0.00036 0.00024 -0.00074
Br24 -0.00049 -0.00082 0.00017
Br25 -0.00057 0.00019 0.00207
Br26 0.00059 0.00128 -0.00197
Br27 -0.00066 0.00020 0.00231
Br28 0.00004 0.00037 -0.00017
Br29 -0.00147 -0.00276 -0.00284
Br30 -0.00137 0.00264 0.00202
Br31 -0.00200 -0.00266 0.00272
Br32 0.00116 0.00128 -0.00101
Br33 0.00009 0.00007 -0.00095
Br34 -0.00052 -0.00328 -0.00038
Br35 0.00136 0.00229 0.00571
Br36 0.00168 0.00113 -0.00171
Br37 0.00041 0.00248 -0.00185
Br38 -0.00064 0.00027 0.00132
Br39 0.00041 0.00012 0.00082
Br40 -0.00038 -0.00059 -0.00095
Br41 0.00003 -0.00120 0.00089
Br42 0.01065 0.00028 0.00207
Pb1 0.02602 0.00123 0.00010
Pb2 0.00002 -0.00006 0.00005
Pb3 -0.00003 0.00092 -0.00001
Pb4 0.00012 -0.00090 0.00042
Pb5 -0.00032 -0.00061 -0.00103
Pb6 -0.00042 0.00032 0.00020

Br9 moved by -0.01500 0.00000 -0.00002
B1 0.00008 -0.00073 0.00005
B2 -0.00080 -0.00014 -0.00094
B3 -0.00151 0.00124 0.00050
B4 0.00052 -0.00096 -0.00035
B5 -0.00313 0.00085 -0.00101
B6 0.00112 0.00079 -0.00114
Cu1 0.00054 -0.00059 -0.00010
Cu2 0.00050 0.00001 0.00008
Cu3 -0.00007 -0.00048 0.00019
Cu4 -0.00027 0.00107 -0.00002
Cu5 -0.00002 0.00014 -0.00019
Cu6 0.00034 -0.00011 -0.00046
Br1 -0.00084 -0.00166 -0.00319
Br2 -0.00035 0.00426 0.00202
Br3 0.00098 -0.00288 0.00292
Br4 -0.00012 -0.00088 0.00137
Br5 0.00062 -0.00071 -0.00227
Br6 -0.00181 -0.00522 -0.00191
Br7 -0.00229 0.00006 0.00212
Br8 0.00380 0.00442 -0.00255
Br9 0.04743 0.00079 0.00088
Br10 -0.00325 -0.00137 -0.00044
Br11 -0.00044 0.00012 0.00148
Br12 0.00069 -0.00059 -0.00210
Br13 0.00017 -0.00149 0.00127
Br14 0.00037 0.00061 0.00006
Br15 0.00100 -0.00114 -0.00437
Br16 0.00091 0.00550 0.00085
Br17 0.00285 -0.00212 0.00399
Br18 0.00069 0.00129 -0.00059
Br19 -0.00047 0.00159 -0.00081
Br20 0.00016 -0.00180 -0.00107
Br21 -0.00048 -0.00161 0.00177
Br22 -0.00209 0.00138 -0.00287
Br23 0.00031 0.00023 -0.00070
Br24 -0.00049 -0.00080 0.00018
Br25 -0.00056 0.00020 0.00206
Br26 0.00059 0.00129 -0.00197
Br27 -0.00066 0.00021 0.00230
Br28 0.00012 0.00037 -0.00017
Br29 -0.00160 -0.00276 -0.00296
Br30 -0.00137 0.00261 0.00201
Br31 -0.00200 -0.00266 0.00272
Br32 -0.00046 0.00129 -0.00103
Br33 0.00009 0.00007 -0.00095
Br34 -0.00053 -0.00331 -0.00039
Br35 -0.00377 0.00055 0.00586
Br36 0.00166 0.00111 -0.00169
Br37 0.00035 0.00242 -0.00191
Br38 0.00024 0.00074 0.00142
Br39 0.00041 0.00012 0.00081
Br40 -0.00038 -0.00059 -0.00095
Br41 0.00003 -0.00121 0.00089
Br42 -0.01059 0.00060 0.00167
Pb1 -0.02607 0.00045 -0.00005
Pb2 0.00001 -0.00006 0.00003
Pb3 -0.00006 0.00086 -0.00007
Pb4 -0.00017 -0.00080 0.00043
Pb5 -0.00022 -0.00063 -0.00090
Pb6 0.00028 0.00010 0.00019

Br9 moved by -0.00057 0.01499 0.00000
B1 0.00043 -0.00046 -0.00312
B2 -0.00085 -0.00004 -0.00097
B3 -0.00177 0.00078 0.00069
B4 0.00058 -0.00110 -0.00057
B5 -0.00349 0.00427 0.00265
B6 0.00082 0.00064 -0.00168
Cu1 0.00055 -0.00065 -0.00013
Cu2 0.00048 0.00008 0.00008
Cu3 -0.00010 -0.00029 0.00013
Cu4 -0.00024 0.00115 -0.00015
Cu5 0.00004 0.00004 -0.00033
Cu6 0.00040 -0.00025 -0.00055
Br1 -0.00083 -0.00169 -0.00312
Br2 -0.00032 0.00421 0.00200
Br3 0.00111 -0.00298 0.00310
Br4 -0.00012 -0.00084 0.00133
Br5 0.00062 -0.00076 -0.00225
Br6 -0.00059 -0.00719 -0.00293
Br7 0.00113 0.00491 0.00659
Br8 0.00388 0.00415 -0.00333
Br9 0.00037 -0.02901 -0.02469
Br10 0.00002 -0.00222 -0.00646
Br11 -0.00043 0.00014 0.00146
Br12 0.00068 -0.00060 -0.00207
Br13 0.00020 -0.00155 0.00127
Br14 0.00041 0.00078 -0.00034
Br15 0.00094 -0.00110 -0.00424
Br16 0.00092 0.00562 0.00091
Br17 0.00288 -0.00217 0.00402
Br18 0.00066 0.00144 -0.00031
Br19 -0.00048 0.00160 -0.00078
Br20 -0.00025 -0.00083 -0.00012
Br21 -0.00047 -0.00158 0.00165
Br22 -0.00185 0.00097 -0.00235
Br23 0.00035 0.00036 -0.00107
Br24 -0.00050 -0.00019 0.00000
Br25 -0.00058 0.00013 0.00213
Br26 0.00059 0.00122 -0.00193
Br27 -0.00069 0.00020 0.00239
Br28 0.00007 0.00092 -0.00016
Br29 -0.00139 -0.00267 -0.00266
Br30 -0.00137 0.00272 0.00211
Br31 -0.00201 -0.00268 0.00274
Br32 0.00030 0.00052 -0.00148
Br33 0.00007 0.00011 -0.00092
Br34 -0.00045 -0.00306 -0.00030
Br35 -0.00022 0.00570 0.00187
Br36 0.00181 0.00131 -0.00192
Br37 0.00038 0.00260 -0.00184
Br38 -0.00016 0.00097 0.00128
Br39 0.00038 0.00017 0.00088
Br40 -0.00040 -0.00054 -0.00090
Br41 0.00003 -0.00117 0.00090
Br42 -0.00035 -0.00068 0.00674
Pb1 -0.00083 0.01922 0.02485
Pb2 0.00003 -0.00059 0.00015
Pb3 -0.00009 0.00001 0.00105
Pb4 -0.00003 -0.00189 -0.00018
Pb5 -0.00025 -0.00153 -0.00087
Pb6 -0.00008 0.00337 0.00179

Br9 moved by 0.00057 -0.01499 0.00000
B1 0.00081 -0.00013 0.00246
B2 -0.00076 -0.00023 -0.00093
B3 -0.00129 0.00165 0.00035
B4 0.00046 -0.00082 -0.00014
B5 -0.00232 -0.00243 -0.00388
B6 0.00131 0.00091 -0.00069
Cu1 0.00052 -0.00054 -0.00008
Cu2 0.00051 -0.00006 0.00008
Cu3 -0.00003 -0.00064 0.00023
Cu4 -0.00029 0.00101 0.00009
Cu5 -0.00007 0.00022 -0.00007
Cu6 0.00030 0.00000 -0.00039
Br1 -0.00083 -0.00163 -0.00324
Br2 -0.00035 0.00429 0.00204
Br3 0.00086 -0.00278 0.00273
Br4 -0.00012 -0.00093 0.00140
Br5 0.00062 -0.00066 -0.00228
Br6 0.00023 -0.00431 -0.00010
Br7 -0.00024 -0.00445 -0.00108
Br8 0.00375 0.00477 -0.00209
Br9 -0.00094 0.02694 0.02227
Br10 0.00006 -0.00059 0.00529
Br11 -0.00045 0.00010 0.00150
Br12 0.00069 -0.00059 -0.00212
Br13 0.00014 -0.00145 0.00127
Br14 0.00038 0.00044 0.00041
Br15 0.00105 -0.00117 -0.00448
Br16 0.00090 0.00539 0.00079
Br17 0.00283 -0.00209 0.00398
Br18 0.00065 0.00115 -0.00087
Br19 -0.00046 0.00159 -0.00084
Br20 0.00010 -0.00268 -0.00167
Br21 -0.00049 -0.00164 0.00187
Br22 -0.00221 0.00175 -0.00320
Br23 0.00033 0.00011 -0.00039
Br24 -0.00048 -0.00141 0.00034
Br25 -0.00056 0.00026 0.00200
Br26 0.00059 0.00134 -0.00200
Br27 -0.00062 0.00021 0.00222
Br28 0.00008 -0.00015 -0.00018
Br29 -0.00166 -0.00285 -0.00313
Br30 -0.00138 0.00253 0.00192
Br31 -0.00198 -0.00265 0.00269
Br32 0.00040 0.00204 -0.00056
Br33 0.00011 0.00003 -0.00098
Br34 -0.00061 -0.00353 -0.00046
Br35 -0.00221 -0.00292 0.00973
Br36 0.00153 0.00093 -0.00149
Br37 0.00038 0.00230 -0.00194
Br38 -0.00025 0.00014 0.00147
Br39 0.00044 0.00007 0.00075
Br40 -0.00036 -0.00064 -0.00100
Br41 0.00003 -0.00124 0.00089
Br42 0.00042 0.00150 -0.00283
Pb1 0.00084 -0.01621 -0.02314
Pb2 0.00000 0.00046 -0.00007
Pb3 -0.00001 0.00175 -0.00108
Pb4 -0.00002 0.00017 0.00101
Pb5 -0.00029 0.00025 -0.00103
Pb6 -0.00006 -0.00287 -0.00137

Br9 moved by -0.00030 -0.00359 0.01456
B1 0.00070 -0.00135 -0.00218
B2 -0.00122 0.00009 -0.00187
B3 -0.00165 0.00172 0.00139
B4 0.00074 -0.00101 -0.00088
B5 -0.00197 0.00379 -0.00135
B6 0.00054 0.00032 -0.00255
Cu1 0.00056 -0.00043 -0.00031
Cu2 0.00052 0.00027 -0.00022
Cu3 0.00002 -0.00038 -0.00020
Cu4 -0.00013 0.00101 -0.00032
Cu5 0.00008 -0.00002 -0.00042
Cu6 0.00041 -0.00018 -0.00064
Br1 -0.00072 -0.00162 -0.00245
Br2 -0.00030 0.00417 0.00209
Br3 0.00122 -0.00311 0.00329
Br4 -0.00012 -0.00094 0.00136
Br5 0.00058 -0.00079 -0.00216
Br6 0.00033 -0.00841 0.00195
Br7 0.00073 0.00130 0.00400
Br8 0.00339 0.00365 -0.00217
Br9 -0.00011 -0.01657 -0.05911
Br10 -0.00005 -0.00557 0.00393
Br11 -0.00045 0.00004 0.00159
Br12 0.00069 -0.00067 -0.00197
Br13 0.00012 -0.00161 0.00141
Br14 0.00041 -0.00022 -0.00059
Br15 0.00088 -0.00109 -0.00400
Br16 0.00092 0.00563 0.00093
Br17 0.00313 -0.00244 0.00435
Br18 0.00065 0.00150 -0.00031
Br19 -0.00052 0.00166 -0.00073
Br20 -0.00031 -0.00073 -0.00034
Br21 -0.00039 -0.00176 0.00123
Br22 -0.00212 0.00129 -0.00293
Br23 0.00035 0.00024 -0.00168
Br24 -0.00049 -0.00064 -0.00017
Br25 -0.00065 0.00017 0.00226
Br26 0.00056 0.00125 -0.00179
Br27 -0.00069 0.00024 0.00241
Br28 0.00007 0.00118 -0.00080
Br29 -0.00121 -0.00256 -0.00217
Br30 -0.00140 0.00302 0.00231
Br31 -0.00210 -0.00282 0.00284
Br32 0.00034 0.00102 -0.00022
Br33 0.00005 0.00002 -0.00085
Br34 -0.00058 -0.00351 -0.00066
Br35 -0.00169 -0.00189 0.00665
Br36 0.00173 0.00111 -0.00193
Br37 0.00037 0.00209 -0.00290
Br38 -0.00032 0.00323 0.00098
Br39 0.00038 0.00018 0.00089
Br40 -0.00043 -0.00053 -0.00083
Br41 0.00005 -0.00122 0.00092
Br42 -0.00021 -0.00027 0.00757
Pb1 -0.00029 0.02200 0.04484
Pb2 0.00002 0.00017 0.00009
Pb3 -0.00007 0.00136 0.00256
Pb4 0.00001 -0.00274 -0.00007
Pb5 -0.00026 -0.00152 0.00118
Pb6 -0.00009 0.00288 -0.00124

Br9 moved by 0.00030 0.00359 -0.01456
B1 0.00054 0.00074 0.00155
B2 -0.00039 -0.00036 -0.00005
B3 -0.00141 0.00072 -0.00034
B4 0.00031 -0.00090 0.00017
B5 -0.00384 -0.00190 0.00011
B6 0.00159 0.00123 0.00018
Cu1 0.00051 -0.00075 0.00010
Cu2 0.00047 -0.00025 0.00037
Cu3 -0.00016 -0.00055 0.00057
Cu4 -0.00039 0.00114 0.00026
Cu5 -0.00011 0.00028 0.00002
Cu6 0.00028 -0.00006 -0.00030
Br1 -0.00094 -0.00170 -0.00390
Br2 -0.00037 0.00434 0.00196
Br3 0.00075 -0.00266 0.00255
Br4 -0.00012 -0.00084 0.00137
Br5 0.00066 -0.00063 -0.00237
Br6 -0.00066 -0.00315 -0.00482
Br7 0.00014 -0.00100 0.00139
Br8 0.00424 0.00526 -0.00325
Br9 -0.00048 0.01571 0.05720
Br10 0.00015 0.00280 -0.00513
Br11 -0.00043 0.00020 0.00138
Br12 0.00069 -0.00051 -0.00223
Br13 0.00022 -0.00139 0.00113
Br14 0.00038 0.00143 0.00066
Br15 0.00111 -0.00119 -0.00471
Br16 0.00090 0.00538 0.00077
Br17 0.00258 -0.00182 0.00365
Br18 0.00067 0.00109 -0.00088
Br19 -0.00042 0.00153 -0.00088
Br20 0.00016 -0.00278 -0.00146
Br21 -0.00057 -0.00145 0.00228
Br22 -0.00195 0.00143 -0.00263
Br23 0.00033 0.00022 0.00021
Br24 -0.00048 -0.00097 0.00051
Br25 -0.00049 0.00022 0.00187
Br26 0.00063 0.00131 -0.00214
Br27 -0.00063 0.00017 0.00220
Br28 0.00009 -0.00042 0.00045
Br29 -0.00185 -0.00296 -0.00361
Br30 -0.00134 0.00223 0.00173
Br31 -0.00189 -0.00251 0.00260
Br32 0.00036 0.00154 -0.00180
Br33 0.00012 0.00011 -0.00104
Br34 -0.00047 -0.00309 -0.00012
Br35 -0.00072 0.00478 0.00485
Br36 0.00161 0.00113 -0.00148
Br37 0.00039 0.00281 -0.00089
Br38 -0.00009 -0.00215 0.00176
Br39 0.00044 0.00006 0.00074
Br40 -0.00034 -0.00065 -0.00107
Br41 0.00002 -0.00119 0.00086
Br42 0.00028 0.00110 -0.00370
Pb1 0.00030 -0.02014 -0.04349
Pb2 0.00001 -0.00029 -0.00001
Pb3 -0.00002 0.00042 -0.00259
Pb4 -0.00006 0.00102 0.00091
Pb5 -0.00027 0.00025 -0.00307
Pb6 -0.00005 -0.00239 0.00162

Br10 moved by 0.01500 0.00000 0.00002
B1 0.00047 -0.00028 -0.00032
B2 -0.00081 -0.00012 -0.00093
B3 -0.00154 0.00125 0.00056
B4 0.00052 -0.00095 -0.00035
B5 -0.00287 0.00092 -0.00068
B6 0.00109 0.00082 -0.00118
Cu1 0.00053 -0.00059 -0.00010
Cu2 0.00050 0.00001 0.00008
Cu3 -0.00007 -0.00047 0.00018
Cu4 -0.00026 0.00107 -0.00002
Cu5 -0.00002 0.00013 -0.00019
Cu6 0.00035 -0.00012 -0.00046
Br1 -0.00081 -0.00168 -0.00322
Br2 -0.00027 0.00426 0.00203
Br3 0.00099 -0.00288 0.00291
Br4 -0.00010 -0.00086 0.00140
Br5 0.00062 -0.00071 -0.00227
Br6 -0.00015 -0.00576 -0.00150
Br7 0.00049 0.00004 0.00281
Br8 0.00380 0.00445 -0.00270
Br9 0.00306 -0.00076 -0.00117
Br10 -0.02156 -0.00183 0.00001
Br11 -0.00044 0.00012 0.00148
Br12 0.00069 -0.00059 -0.00210
Br13 0.00017 -0.00150 0.00127
Br14 0.00080 0.00127 -0.00024
Br15 0.00100 -0.00114 -0.00436
Br16 0.00091 0.00550 0.00085
Br17 0.00285 -0.00213 0.00398
Br18 0.00062 0.00129 -0.00060
Br19 -0.00047 0.00159 -0.00081
Br20 -0.00006 -0.00173 -0.00090
Br21 -0.00048 -0.00162 0.00174
Br22 -0.00206 0.00138 -0.00285
Br23 -0.00015 0.00026 -0.00089
Br24 -0.00037 -0.00118 0.00034
Br25 -0.00057 0.00020 0.00206
Br26 0.00059 0.00129 -0.00197
Br27 -0.00066 0.00021 0.00230
Br28 0.00013 0.00031 -0.00015
Br29 -0.00143 -0.00284 -0.00287
Br30 -0.00139 0.00261 0.00202
Br31 -0.00200 -0.00266 0.00272
Br32 0.01099 0.00136 -0.00105
Br33 0.00009 0.00007 -0.00095
Br34 -0.00053 -0.00332 -0.00040
Br35 -0.00114 0.00150 0.00583
Br36 0.00167 0.00112 -0.00171
Br37 0.00038 0.00244 -0.00190
Br38 -0.00009 0.00046 0.00136
Br39 0.00041 0.00012 0.00081
Br40 -0.00038 -0.00059 -0.00095
Br41 0.00003 -0.00121 0.00089
Br42 0.00313 0.00047 0.00194
Pb1 0.00126 0.00161 0.00075
Pb2 0.00001 -0.00013 -0.00011
Pb3 0.00035 0.00064 -0.00005
Pb4 0.00000 -0.00078 0.00044
Pb5 -0.00028 -0.00052 -0.00096
Pb6 0.00244 0.00019 0.00016

Br10 moved by -0.01500 0.00000 -0.00002
B1 0.00078 -0.00030 -0.00029
B2 -0.00078 -0.00015 -0.00095
B3 -0.00152 0.00118 0.00047
B4 0.00052 -0.00097 -0.00036
B5 -0.00296 0.00093 -0.00056
B6 0.00104 0.00075 -0.00117
Cu1 0.00054 -0.00060 -0.00010
Cu2 0.00050 0.00001 0.00008
Cu3 -0.00007 -0.00046 0.00019
Cu4 -0.00026 0.00108 -0.00003
Cu5 -0.00002 0.00013 -0.00020
Cu6 0.00035 -0.00012 -0.00047
Br1 -0.00086 -0.00164 -0.00318
Br2 -0.00041 0.00425 0.00201
Br3 0.00098 -0.00288 0.00292
Br4 -0.00014 -0.00090 0.00135
Br5 0.00062 -0.00071 -0.00227
Br6 -0.00021 -0.00573 -0.00151
Br7 0.00037 0.00025 0.00257
Br8 0.00383 0.00447 -0.00273
Br9 -0.00354 -0.00095 -0.00117
Br10 0.02164 -0.00093 -0.00035
Br11 -0.00044 0.00012 0.00148
Br12 0.00069 -0.00059 -0.00210
Br13 0.00017 -0.00150 0.00127
Br14 -0.00001 0.00000 0.00031
Br15 0.00100 -0.00114 -0.00436
Br16 0.00091 0.00551 0.00085
Br17 0.00285 -0.00211 0.00401
Br18 0.00070 0.00130 -0.00058
Br19 -0.00047 0.00159 -0.00081
Br20 -0.00008 -0.00181 -0.00091
Br21 -0.00049 -0.00160 0.00178
Br22 -0.00200 0.00135 -0.00271
Br23 0.00082 0.00021 -0.00057
Br24 -0.00061 -0.00045 0.00002
Br25 -0.00057 0.00019 0.00206
Br26 0.00059 0.00128 -0.00197
Br27 -0.00066 0.00020 0.00231
Br28 0.00003 0.00044 -0.00019
Br29 -0.00163 -0.00268 -0.00292
Br30 -0.00135 0.00262 0.00201
Br31 -0.00199 -0.00266 0.00272
Br32 -0.01029 0.00112 -0.00104
Br33 0.00009 0.00007 -0.00095
Br34 -0.00052 -0.00327 -0.00037
Br35 -0.00127 0.00145 0.00567
Br36 0.00167 0.00112 -0.00170
Br37 0.00038 0.00246 -0.00188
Br38 -0.00032 0.00065 0.00140
Br39 0.00041 0.00012 0.00082
Br40 -0.00038 -0.00059 -0.00095
Br41 0.00003 -0.00120 0.00089
Br42 -0.00306 0.00026 0.00193
Pb1 -0.00130 0.00106 0.00108
Pb2 0.00002 -0.00001 0.00017
Pb3 -0.00045 0.00112 -0.00003
Pb4 -0.00005 -0.00092 0.00037
Pb5 -0.00025 -0.00076 -0.00095
Pb6 -0.00259 0.00034 -0.00043

Br10 moved by -0.00057 0.01499 0.00000
B1 -0.00039 0.00009 -0.00118
B2 -0.00060 0.00028 0.00007
B3 -0.00159 -0.00010 -0.00070
B4 0.00028 -0.00146 -0.00009
B5 -0.00424 0.00206 0.00266
B6 0.00071 0.00058 -0.00183
Cu1 0.00056 -0.00079 -0.00008
Cu2 0.00047 -0.00006 0.00025
Cu3 -0.00018 -0.00027 0.00040
Cu4 -0.00034 0.00125 0.00005
Cu5 0.00000 0.00012 -0.00024
Cu6 0.00040 -0.00028 -0.00053
Br1 -0.00101 -0.00181 -0.00336
Br2 -0.00027 0.00389 0.00176
Br3 0.00117 -0.00300 0.00322
Br4 -0.00012 -0.00077 0.00050
Br5 0.00065 -0.00073 -0.00232
Br6 -0.00021 -0.00606 -0.00208
Br7 0.00069 0.00104 0.00384
Br8 0.00464 0.00498 -0.00393
Br9 -0.00036 -0.00161 -0.00572
Br10 0.00040 -0.04880 0.00406
Br11 -0.00042 0.00020 0.00139
Br12 0.00068 -0.00055 -0.00211
Br13 0.00024 -0.00150 0.00117
Br14 0.00101 0.00554 -0.00242
Br15 0.00099 -0.00112 -0.00471
Br16 0.00094 0.00586 0.00091
Br17 0.00277 -0.00205 0.00380
Br18 0.00064 0.00178 0.00034
Br19 -0.00044 0.00155 -0.00083
Br20 0.00010 -0.00233 -0.00092
Br21 -0.00071 -0.00138 0.00227
Br22 -0.00140 0.00083 -0.00192
Br23 0.00008 0.00048 0.00241
Br24 -0.00054 0.00555 -0.00171
Br25 -0.00051 0.00011 0.00198
Br26 0.00062 0.00121 -0.00206
Br27 -0.00068 0.00017 0.00234
Br28 0.00001 0.00341 0.00009
Br29 -0.00135 -0.00260 -0.00265
Br30 -0.00134 0.00268 0.00215
Br31 -0.00180 -0.00242 0.00246
Br32 -0.00026 0.00023 -0.00196
Br33 0.00006 0.00015 -0.00093
Br34 -0.00033 -0.00243 0.00013
Br35 -0.00075 0.00116 0.00214
Br36 0.00176 0.00133 -0.00169
Br37 0.00036 0.00302 -0.00151
Br38 -0.00049 0.00642 0.00269
Br39 0.00038 0.00015 0.00088
Br40 -0.00038 -0.00055 -0.00095
Br41 0.00001 -0.00113 0.00092
Br42 0.00001 0.00294 0.00792
Pb1 0.00013 0.02892 -0.00506
Pb2 0.00019 -0.00380 0.00225
Pb3 -0.00013 -0.00064 -0.00240
Pb4 0.00006 -0.00367 -0.00186
Pb5 -0.00017 -0.00532 -0.00103
Pb6 -0.00003 0.00924 0.00377

Br10 moved by 0.00057 -0.01499 0.00000
B1 0.00162 -0.00067 0.00056
B2 -0.00103 -0.00053 -0.00200
B3 -0.00146 0.00253 0.00172
B4 0.00076 -0.00045 -0.00059
B5 -0.00156 -0.00025 -0.00396
B6 0.00141 0.00096 -0.00056
Cu1 0.00051 -0.00039 -0.00013
Cu2 0.00053 0.00008 -0.00010
Cu3 0.00005 -0.00066 -0.00004
Cu4 -0.00019 0.00091 -0.00010
Cu5 -0.00003 0.00014 -0.00016
Cu6 0.00030 0.00004 -0.00041
Br1 -0.00065 -0.00151 -0.00296
Br2 -0.00040 0.00459 0.00229
Br3 0.00080 -0.00276 0.00262
Br4 -0.00012 -0.00101 0.00221
Br5 0.00059 -0.00069 -0.00220
Br6 -0.00015 -0.00542 -0.00092
Br7 0.00017 -0.00074 0.00157
Br8 0.00299 0.00394 -0.00149
Br9 -0.00013 0.00003 0.00330
Br10 -0.00032 0.04775 -0.00593
Br11 -0.00046 0.00004 0.00157
Br12 0.00070 -0.00063 -0.00208
Br13 0.00010 -0.00150 0.00138
Br14 -0.00021 -0.00421 0.00242
Br15 0.00100 -0.00116 -0.00402
Br16 0.00088 0.00514 0.00079
Br17 0.00295 -0.00222 0.00421
Br18 0.00068 0.00081 -0.00154
Br19 -0.00050 0.00163 -0.00078
Br20 -0.00025 -0.00121 -0.00090
Br21 -0.00026 -0.00183 0.00126
Br22 -0.00266 0.00189 -0.00364
Br23 0.00059 -0.00003 -0.00381
Br24 -0.00044 -0.00706 0.00200
Br25 -0.00062 0.00028 0.00215
Br26 0.00056 0.00135 -0.00187
Br27 -0.00064 0.00024 0.00227
Br28 0.00015 -0.00263 -0.00046
Br29 -0.00171 -0.00292 -0.00312
Br30 -0.00140 0.00258 0.00189
Br31 -0.00219 -0.00290 0.00297
Br32 0.00096 0.00242 0.00003
Br33 0.00011 -0.00001 -0.00096
Br34 -0.00073 -0.00415 -0.00089
Br35 -0.00167 0.00179 0.00943
Br36 0.00158 0.00091 -0.00171
Br37 0.00041 0.00188 -0.00226
Br38 0.00009 -0.00539 0.00003
Br39 0.00044 0.00009 0.00075
Br40 -0.00038 -0.00063 -0.00095
Br41 0.00006 -0.00128 0.00087
Br42 0.00006 -0.00217 -0.00416
Pb1 -0.00019 -0.02846 0.00768
Pb2 -0.00016 0.00367 -0.00212
Pb3 0.00002 0.00266 0.00241
Pb4 -0.00011 0.00193 0.00274
Pb5 -0.00036 0.00404 -0.00089
Pb6 -0.00010 -0.00884 -0.00339

Br10 moved by -0.00030 -0.00359 0.01456
B1 -0.00037 -0.00181 -0.00210
B2 -0.00176 0.00062 -0.00291
B3 -0.00144 0.00157 0.00073
B4 0.00059 -0.00040 -0.00012
B5 -0.00189 0.00116 -0.00269
B6 0.00101 -0.00017 -0.00261
Cu1 0.00062 -0.00058 -0.00041
Cu2 0.00060 0.00013 -0.00034
Cu3 0.00003 -0.00028 -0.00030
Cu4 -0.00016 0.00123 -0.00037
Cu5 0.00007 0.00007 -0.00046
Cu6 0.00045 -0.00023 -0.00070
Br1 -0.00066 -0.00155 -0.00140
Br2 -0.00023 0.00372 0.00216
Br3 0.00090 -0.00286 0.00291
Br4 -0.00014 -0.00128 0.00085
Br5 0.00053 -0.00083 -0.00209
Br6 -0.00019 -0.00590 -0.00133
Br7 0.00115 0.00119 0.00574
Br8 0.00315 0.00381 -0.00184
Br9 -0.00045 -0.00642 0.00305
Br10 0.00081 0.01532 -0.04147
Br11 -0.00049 0.00009 0.00165
Br12 0.00066 -0.00061 -0.00191
Br13 0.00013 -0.00161 0.00144
Br14 -0.00003 -0.00287 -0.00085
Br15 0.00103 -0.00125 -0.00440
Br16 0.00091 0.00529 0.00068
Br17 0.00353 -0.00286 0.00490
Br18 0.00066 0.00118 -0.00144
Br19 -0.00049 0.00160 -0.00074
Br20 -0.00014 -0.00057 -0.00031
Br21 -0.00047 -0.00168 0.00176
Br22 -0.00168 0.00121 -0.00228
Br23 0.00036 0.00003 -0.00173
Br24 -0.00049 -0.00075 -0.00086
Br25 -0.00064 0.00013 0.00229
Br26 0.00053 0.00118 -0.00170
Br27 -0.00070 0.00018 0.00246
Br28 0.00011 -0.00003 -0.00112
Br29 -0.00133 -0.00266 -0.00204
Br30 -0.00154 0.00350 0.00247
Br31 -0.00208 -0.00287 0.00273
Br32 0.00036 0.00619 0.00594
Br33 0.00004 0.00008 -0.00084
Br34 -0.00056 -0.00343 -0.00054
Br35 -0.00151 0.00147 0.00790
Br36 0.00159 0.00099 -0.00173
Br37 0.00038 0.00215 -0.00235
Br38 0.00000 -0.00257 -0.00037
Br39 0.00037 0.00015 0.00095
Br40 -0.00041 -0.00054 -0.00084
Br41 0.00002 -0.00117 0.00097
Br42 -0.00003 0.00576 -0.00341
Pb1 -0.00023 -0.00637 0.01227
Pb2 -0.00005 0.00173 0.00105
Pb3 -0.00006 -0.00055 0.00352
Pb4 -0.00002 -0.00143 0.00305
Pb5 -0.00027 0.00086 -0.00021
Pb6 -0.00009 -0.00650 0.01936

Br10 moved by 0.00030 0.00359 -0.01456
B1 0.00159 0.00121 0.00149
B2 0.00015 -0.00090 0.00101
B3 -0.00162 0.00087 0.00032
B4 0.00046 -0.00152 -0.00059
B5 -0.00393 0.00069 0.00143
B6 0.00112 0.00173 0.00025
Cu1 0.00045 -0.00060 0.00021
Cu2 0.00040 -0.00010 0.00050
Cu3 -0.00017 -0.00065 0.00066
Cu4 -0.00037 0.00092 0.00032
Cu5 -0.00010 0.00019 0.00007
Cu6 0.00025 -0.00001 -0.00023
Br1 -0.00100 -0.00177 -0.00496
Br2 -0.00045 0.00479 0.00189
Br3 0.00106 -0.00291 0.00292
Br4 -0.00010 -0.00049 0.00189
Br5 0.00071 -0.00059 -0.00244
Br6 -0.00017 -0.00560 -0.00169
Br7 -0.00027 -0.00085 -0.00023
Br8 0.00448 0.00510 -0.00358
Br9 -0.00004 0.00463 -0.00535
Br10 -0.00075 -0.01748 0.04096
Br11 -0.00039 0.00015 0.00132
Br12 0.00071 -0.00057 -0.00228
Br13 0.00021 -0.00140 0.00111
Br14 0.00083 0.00414 0.00093
Br15 0.00096 -0.00103 -0.00432
Br16 0.00091 0.00572 0.00102
Br17 0.00218 -0.00139 0.00309
Br18 0.00065 0.00141 0.00025
Br19 -0.00045 0.00158 -0.00088
Br20 0.00000 -0.00295 -0.00150
Br21 -0.00049 -0.00154 0.00174
Br22 -0.00238 0.00151 -0.00327
Br23 0.00031 0.00044 0.00026
Br24 -0.00048 -0.00090 0.00122
Br25 -0.00050 0.00026 0.00184
Br26 0.00065 0.00138 -0.00224
Br27 -0.00062 0.00023 0.00215
Br28 0.00004 0.00079 0.00078
Br29 -0.00173 -0.00285 -0.00375
Br30 -0.00120 0.00174 0.00157
Br31 -0.00191 -0.00246 0.00271
Br32 0.00034 -0.00370 -0.00810
Br33 0.00014 0.00006 -0.00106
Br34 -0.00050 -0.00317 -0.00023
Br35 -0.00090 0.00147 0.00362
Br36 0.00176 0.00126 -0.00168
Br37 0.00038 0.00275 -0.00143
Br38 -0.00040 0.00363 0.00311
Br39 0.00045 0.00008 0.00068
Br40 -0.00035 -0.00064 -0.00106
Br41 0.00005 -0.00124 0.00081
Br42 0.00010 -0.00488 0.00732
Pb1 0.00018 0.00849 -0.01030
Pb2 0.00008 -0.00185 -0.00099
Pb3 -0.00003 0.00233 -0.00357
Pb4 -0.00002 -0.00028 -0.00222
Pb5 -0.00026 -0.00212 -0.00170
Pb6 -0.00004 0.00689 -0.01977

Br11 moved by 0.01500 0.00000 0.00002
B1 0.00055 -0.00020 -0.00036
B2 -0.00065 -0.00031 -0.00071
B3 -0.00126 0.00192 0.00053
B4 0.00054 -0.00081 -0.00030
B5 -0.00318 0.00054 -0.00046
B6 0.00104 0.00080 -0.00118
Cu1 0.00615 0.00007 -0.00113
Cu2 0.02367 -0.01624 -0.02295
Cu3 -0.00006 -0.00118 0.00051
Cu4 -0.00029 0.00135 -0.00011
Cu5 -0.00004 0.00035 -0.00017
Cu6 0.00091 0.00000 -0.00081
Br1 -0.00088 -0.00164 -0.00334
Br2 -0.00037 0.00429 0.00198
Br3 0.00100 -0.00293 0.00289
Br4 -0.00012 -0.00091 0.00131
Br5 0.00009 0.00085 -0.00071
Br6 -0.00011 -0.00553 -0.00147
Br7 0.00045 0.00014 0.00273
Br8 0.00391 0.00434 -0.00216
Br9 -0.00024 -0.00081 -0.00123
Br10 0.00005 -0.00141 -0.00058
Br11 -0.03901 0.02349 0.03130
Br12 0.00517 0.00374 -0.01158
Br13 0.00339 -0.00812 0.00304
Br14 0.00040 0.00060 -0.00002
Br15 0.00101 -0.00117 -0.00440
Br16 0.00090 0.00543 0.00082
Br17 0.00276 -0.00210 0.00379
Br18 0.00066 0.00129 -0.00062
Br19 -0.00044 0.00149 -0.00082
Br20 -0.00006 -0.00180 -0.00091
Br21 -0.00049 -0.00179 0.00156
Br22 -0.00199 0.00131 -0.00275
Br23 0.00034 0.00020 -0.00077
Br24 -0.00049 -0.00084 0.00011
Br25 -0.00066 0.00029 0.00208
Br26 0.00061 0.00126 -0.00194
Br27 -0.00067 0.00011 0.00233
Br28 0.00008 0.00037 -0.00024
Br29 -0.00152 -0.00277 -0.00287
Br30 -0.00138 0.00262 0.00202
Br31 -0.00201 -0.00271 0.00273
Br32 0.00035 0.00129 -0.00106
Br33 -0.00133 0.00004 -0.00107
Br34 -0.00061 -0.00399 -0.00086
Br35 -0.00120 0.00150 0.00574
Br36 0.00160 0.00096 -0.00161
Br37 0.00039 0.00244 -0.00197
Br38 -0.00020 0.00058 0.00133
Br39 0.00050 -0.00011 0.00083
Br40 -0.00038 -0.00085 -0.00093
Br41 0.00354 -0.00675 0.00132
Br42 0.00003 0.00047 0.00190
Pb1 -0.00002 0.00125 0.00099
Pb2 0.00001 -0.00002 0.00016
Pb3 -0.00005 0.00093 0.00005
Pb4 -0.00002 -0.00088 0.00048
Pb5 -0.00027 -0.00064 -0.00077
Pb6 -0.00007 0.00018 0.00032

Br11 moved by -0.01500 0.00000 -0.00002
B1 0.00068 -0.00039 -0.00027
B2 -0.00096 0.00004 -0.00119
B3 -0.00179 0.00053 0.00050
B4 0.00051 -0.00111 -0.00041
B5 -0.00264 0.00130 -0.00080
B6 0.00110 0.00075 -0.00117
Cu1 -0.00507 -0.00100 0.00072
Cu2 -0.02366 0.01719 0.02432
Cu3 -0.00008 0.00025 -0.00015
Cu4 -0.00024 0.00081 0.00005
Cu5 0.00001 -0.00008 -0.00023
Cu6 -0.00021 -0.00024 -0.00014
Br1 -0.00078 -0.00168 -0.00303
Br2 -0.00031 0.00421 0.00207
Br3 0.00096 -0.00283 0.00294
Br4 -0.00012 -0.00086 0.00142
Br5 0.00113 -0.00222 -0.00376
Br6 -0.00025 -0.00595 -0.00155
Br7 0.00042 0.00016 0.00267
Br8 0.00373 0.00459 -0.00327
Br9 -0.00025 -0.00083 -0.00121
Br10 0.00005 -0.00144 -0.00050
Br11 0.03902 -0.02443 -0.02958
Br12 -0.00366 -0.00497 0.00753
Br13 -0.00300 0.00524 -0.00050
Br14 0.00039 0.00063 0.00009
Br15 0.00099 -0.00111 -0.00432
Br16 0.00092 0.00558 0.00088
Br17 0.00296 -0.00216 0.00421
Br18 0.00066 0.00130 -0.00057
Br19 -0.00050 0.00169 -0.00079
Br20 -0.00009 -0.00173 -0.00090
Br21 -0.00048 -0.00143 0.00195
Br22 -0.00207 0.00141 -0.00281
Br23 0.00034 0.00026 -0.00069
Br24 -0.00049 -0.00077 0.00023
Br25 -0.00047 0.00010 0.00205
Br26 0.00058 0.00131 -0.00200
Br27 -0.00064 0.00030 0.00228
Br28 0.00008 0.00038 -0.00011
Br29 -0.00154 -0.00275 -0.00292
Br30 -0.00137 0.00262 0.00202
Br31 -0.00198 -0.00262 0.00271
Br32 0.00035 0.00127 -0.00097
Br33 0.00150 0.00008 -0.00081
Br34 -0.00046 -0.00261 0.00009
Br35 -0.00121 0.00144 0.00578
Br36 0.00174 0.00127 -0.00180
Br37 0.00038 0.00246 -0.00180
Br38 -0.00020 0.00049 0.00141
Br39 0.00032 0.00035 0.00080
Br40 -0.00038 -0.00034 -0.00096
Br41 -0.00354 0.00425 0.00050
Br42 0.00003 0.00038 0.00196
Pb1 -0.00003 0.00137 0.00089
Pb2 0.00002 -0.00011 -0.00008
Pb3 -0.00005 0.00084 -0.00009
Pb4 -0.00002 -0.00083 0.00037
Pb5 -0.00026 -0.00063 -0.00114
Pb6 -0.00007 0.00027 0.00008

Br11 moved by -0.00057 0.01499 0.00000
B1 0.00076 -0.00070 -0.00036
B2 -0.00109 0.00012 -0.00145
B3 -0.00122 0.00164 0.00017
B4 0.00030 -0.00145 -0.00017
B5 -0.00371 0.00052 -0.00044
B6 0.00108 0.00126 -0.00084
Cu1 0.00055 0.03980 -0.02642
Cu2 -0.01823 0.01865 0.01636
Cu3 -0.00021 -0.00024 -0.00073
Cu4 -0.00009 0.00008 0.00008
Cu5 0.00021 -0.00093 -0.00028
Cu6 0.00031 -0.00132 0.00037
Br1 -0.00074 -0.00169 -0.00291
Br2 -0.00029 0.00422 0.00211
Br3 0.00091 -0.00292 0.00297
Br4 -0.00012 -0.00084 0.00140
Br5 0.00262 0.00112 0.00078
Br6 -0.00012 -0.00570 -0.00146
Br7 0.00044 0.00022 0.00278
Br8 0.00394 0.00588 -0.00466
Br9 -0.00024 -0.00080 -0.00130
Br10 0.00005 -0.00135 -0.00054
Br11 0.02527 -0.08571 0.01483
Br12 0.00489 -0.00712 -0.00800
Br13 -0.00519 0.01365 0.00125
Br14 0.00039 0.00067 0.00010
Br15 0.00104 -0.00108 -0.00445
Br16 0.00096 0.00572 0.00086
Br17 0.00300 -0.00222 0.00431
Br18 0.00066 0.00127 -0.00071
Br19 -0.00058 0.00203 -0.00077
Br20 -0.00014 -0.00154 -0.00086
Br21 -0.00058 -0.00161 0.00203
Br22 -0.00211 0.00146 -0.00285
Br23 0.00033 0.00028 -0.00066
Br24 -0.00049 -0.00079 0.00022
Br25 -0.00039 0.00009 0.00209
Br26 0.00068 0.00147 -0.00190
Br27 -0.00068 0.00060 0.00228
Br28 0.00008 0.00039 -0.00021
Br29 -0.00160 -0.00286 -0.00315
Br30 -0.00129 0.00231 0.00187
Br31 -0.00186 -0.00243 0.00258
Br32 0.00035 0.00125 -0.00100
Br33 0.00006 -0.00061 -0.00127
Br34 -0.00075 -0.00314 0.00009
Br35 -0.00091 0.00149 0.00533
Br36 0.00148 0.00073 -0.00157
Br37 0.00038 0.00240 -0.00191
Br38 -0.00020 0.00045 0.00127
Br39 0.00019 0.00099 0.00082
Br40 -0.00070 0.00023 -0.00083
Br41 -0.00704 0.01488 0.00206
Br42 0.00003 0.00035 0.00186
Pb1 -0.00002 0.00126 0.00119
Pb2 0.00002 -0.00015 0.00000
Pb3 -0.00005 0.00080 -0.00015
Pb4 -0.00002 -0.00081 0.00067
Pb5 -0.00027 -0.00052 -0.00097
Pb6 -0.00007 0.00028 0.00011

Br11 moved by 0.00057 -0.01499 0.00000
B1 0.00047 0.00011 -0.00026
B2 -0.00052 -0.00039 -0.00045
B3 -0.00184 0.00079 0.00086
B4 0.00075 -0.00046 -0.00054
B5 -0.00211 0.00132 -0.00084
B6 0.00105 0.00029 -0.00152
Cu1 0.00058 -0.04342 0.02845
Cu2 0.01846 -0.01824 -0.01542
Cu3 0.00006 -0.00063 0.00109
Cu4 -0.00043 0.00207 -0.00013
Cu5 -0.00025 0.00121 -0.00011
Cu6 0.00038 0.00108 -0.00130
Br1 -0.00093 -0.00163 -0.00345
Br2 -0.00039 0.00429 0.00193
Br3 0.00106 -0.00285 0.00286
Br4 -0.00012 -0.00093 0.00133
Br5 -0.00138 -0.00252 -0.00524
Br6 -0.00024 -0.00580 -0.00155
Br7 0.00043 0.00008 0.00262
Br8 0.00368 0.00306 -0.00080
Br9 -0.00025 -0.00083 -0.00113
Br10 0.00005 -0.00150 -0.00053
Br11 -0.02550 0.08800 -0.01483
Br12 -0.00348 0.00604 0.00369
Br13 0.00538 -0.01634 0.00132
Br14 0.00040 0.00055 -0.00003
Br15 0.00095 -0.00120 -0.00428
Br16 0.00086 0.00529 0.00083
Br17 0.00271 -0.00204 0.00368
Br18 0.00065 0.00132 -0.00048
Br19 -0.00036 0.00115 -0.00084
Br20 -0.00001 -0.00199 -0.00094
Br21 -0.00038 -0.00160 0.00149
Br22 -0.00195 0.00126 -0.00270
Br23 0.00034 0.00019 -0.00080
Br24 -0.00049 -0.00083 0.00013
Br25 -0.00073 0.00028 0.00203
Br26 0.00051 0.00110 -0.00203
Br27 -0.00064 -0.00020 0.00233
Br28 0.00008 0.00036 -0.00013
Br29 -0.00146 -0.00266 -0.00264
Br30 -0.00145 0.00294 0.00216
Br31 -0.00214 -0.00290 0.00286
Br32 0.00035 0.00132 -0.00103
Br33 0.00011 0.00069 -0.00056
Br34 -0.00030 -0.00345 -0.00086
Br35 -0.00150 0.00146 0.00620
Br36 0.00186 0.00151 -0.00184
Br37 0.00038 0.00251 -0.00186
Br38 -0.00020 0.00061 0.00148
Br39 0.00063 -0.00075 0.00081
Br40 -0.00006 -0.00142 -0.00107
Br41 0.00730 -0.01768 -0.00031
Br42 0.00003 0.00050 0.00201
Pb1 -0.00003 0.00136 0.00068
Pb2 0.00001 0.00003 0.00007
Pb3 -0.00005 0.00097 0.00011
Pb4 -0.00002 -0.00090 0.00017
Pb5 -0.00026 -0.00074 -0.00094
Pb6 -0.00007 0.00018 0.00028

Br11 moved by -0.00030 -0.00359 0.01456
B1 0.00064 -0.00026 -0.00023
B2 -0.00085 -0.00025 -0.00122
B3 -0.00192 -0.00009 0.00053
B4 0.00062 -0.00096 -0.00056
B5 -0.00168 0.00188 -0.00082
B6 0.00091 0.00070 -0.00154
Cu1 -0.00119 -0.04051 0.03766
Cu2 -0.01896 0.01298 0.02826
Cu3 -0.00025 -0.00085 0.00130
Cu4 -0.00030 0.00115 0.00002
Cu5 -0.00006 0.00026 -0.00011
Cu6 0.00010 -0.00004 0.00027
Br1 -0.00079 -0.00162 -0.00299
Br2 -0.00037 0.00434 0.00205
Br3 0.00112 -0.00294 0.00289
Br4 -0.00012 -0.00085 0.00147
Br5 0.00198 0.00206 -0.00076
Br6 -0.00039 -0.00620 -0.00163
Br7 0.00041 0.00014 0.00263
Br8 0.00377 0.00228 -0.00015
Br9 -0.00025 -0.00084 -0.00110
Br10 0.00005 -0.00153 -0.00039
Br11 0.02479 0.03672 -0.08419
Br12 -0.01007 -0.00498 0.02147
Br13 0.00168 -0.00283 -0.00285
Br14 0.00039 0.00061 0.00012
Br15 0.00096 -0.00112 -0.00425
Br16 0.00090 0.00551 0.00089
Br17 0.00290 -0.00214 0.00412
Br18 0.00065 0.00132 -0.00044
Br19 -0.00047 0.00153 -0.00079
Br20 -0.00006 -0.00183 -0.00091
Br21 -0.00047 -0.00134 0.00197
Br22 -0.00205 0.00139 -0.00278
Br23 0.00034 0.00026 -0.00068
Br24 -0.00049 -0.00076 0.00028
Br25 -0.00064 0.00030 0.00204
Br26 0.00062 0.00133 -0.00218
Br27 -0.00065 0.00019 0.00227
Br28 0.00008 0.00035 0.00001
Br29 -0.00145 -0.00270 -0.00266
Br30 -0.00138 0.00271 0.00209
Br31 -0.00204 -0.00270 0.00279
Br32 0.00035 0.00131 -0.00089
Br33 0.00017 -0.00037 -0.00202
Br34 -0.00067 -0.00234 0.00009
Br35 -0.00159 0.00142 0.00627
Br36 0.00188 0.00142 -0.00195
Br37 0.00038 0.00252 -0.00172
Br38 -0.00020 0.00051 0.00157
Br39 0.00043 -0.00003 0.00083
Br40 -0.00028 -0.00067 -0.00124
Br41 0.00389 -0.00583 -0.00381
Br42 0.00003 0.00037 0.00210
Pb1 -0.00003 0.00149 0.00054
Pb2 0.00002 -0.00010 -0.00019
Pb3 -0.00005 0.00086 -0.00014
Pb4 -0.00002 -0.00081 0.00006
Pb5 -0.00026 -0.00069 -0.00134
Pb6 -0.00007 0.00028 -0.00010

Br11 moved by 0.00030 0.00359 -0.01456
B1 0.00059 -0.00034 -0.00039
B2 -0.00076 -0.00001 -0.00068
B3 -0.00112 0.00256 0.00050
B4 0.00042 -0.00096 -0.00014
B5 -0.00418 -0.00005 -0.00044
B6 0.00124 0.00083 -0.00080
Cu1 0.00222 0.03671 -0.03622
Cu2 0.01928 -0.01232 -0.02769
Cu3 0.00011 -0.00007 -0.00095
Cu4 -0.00023 0.00100 -0.00008
Cu5 0.00003 0.00000 -0.00029
Cu6 0.00060 -0.00019 -0.00120
Br1 -0.00087 -0.00170 -0.00338
Br2 -0.00030 0.00416 0.00199
Br3 0.00084 -0.00281 0.00293
Br4 -0.00012 -0.00092 0.00126
Br5 -0.00077 -0.00342 -0.00373
Br6 0.00003 -0.00529 -0.00138
Br7 0.00046 0.00016 0.00277
Br8 0.00384 0.00674 -0.00541
Br9 -0.00024 -0.00079 -0.00134
Br10 0.00005 -0.00132 -0.00069
Br11 -0.02466 -0.03445 0.08469
Br12 0.01113 0.00367 -0.02510
Br13 -0.00129 -0.00030 0.00542
Br14 0.00040 0.00061 -0.00005
Br15 0.00103 -0.00116 -0.00448
Br16 0.00092 0.00550 0.00081
Br17 0.00282 -0.00212 0.00387
Br18 0.00066 0.00127 -0.00075
Br19 -0.00047 0.00165 -0.00083
Br20 -0.00009 -0.00170 -0.00090
Br21 -0.00049 -0.00188 0.00154
Br22 -0.00201 0.00133 -0.00278
Br23 0.00034 0.00020 -0.00078
Br24 -0.00049 -0.00085 0.00006
Br25 -0.00050 0.00008 0.00208
Br26 0.00056 0.00124 -0.00175
Br27 -0.00066 0.00022 0.00233
Br28 0.00008 0.00040 -0.00036
Br29 -0.00161 -0.00281 -0.00314
Br30 -0.00136 0.00255 0.00195
Br31 -0.00195 -0.00263 0.00265
Br32 0.00035 0.00125 -0.00115
Br33 0.00001 0.00045 0.00014
Br34 -0.00037 -0.00428 -0.00089
Br35 -0.00081 0.00152 0.00524
Br36 0.00146 0.00081 -0.00146
Br37 0.00039 0.00238 -0.00206
Br38 -0.00020 0.00056 0.00117
Br39 0.00040 0.00028 0.00080
Br40 -0.00048 -0.00051 -0.00066
Br41 -0.00384 0.00354 0.00553
Br42 0.00003 0.00048 0.00176
Pb1 -0.00002 0.00113 0.00135
Pb2 0.00001 -0.00003 0.00028
Pb3 -0.00005 0.00091 0.00010
Pb4 -0.00002 -0.00091 0.00079
Pb5 -0.00027 -0.00057 -0.00056
Pb6 -0.00007 0.00017 0.00051

Br12 moved by 0.01500 0.00000 0.00002
B1 0.00059 -0.00020 -0.00027
B2 -0.00095 0.00030 -0.00097
B3 -0.00165 0.00097 0.00064
B4 0.00058 -0.00088 -0.00042
B5 -0.00288 0.00094 -0.00070
B6 0.00143 0.00043 -0.00109
Cu1 0.02353 -0.01691 -0.02224
Cu2 0.00530 0.00068 -0.00016
Cu3 0.00076 -0.00104 -0.00010
Cu4 -0.00031 0.00128 0.00005
Cu5 -0.00003 0.00032 -0.00022
Cu6 0.00023 -0.00018 -0.00027
Br1 -0.00083 -0.00176 -0.00329
Br2 -0.00019 0.00396 0.00211
Br3 0.00200 -0.00221 0.00146
Br4 -0.00012 -0.00090 0.00136
Br5 0.00434 -0.00577 -0.00176
Br6 -0.00018 -0.00574 -0.00150
Br7 0.00043 0.00013 0.00267
Br8 0.00379 0.00445 -0.00270
Br9 -0.00025 -0.00082 -0.00122
Br10 0.00005 -0.00143 -0.00057
Br11 0.00391 0.00449 -0.00832
Br12 -0.03760 0.02250 0.02792
Br13 -0.00116 -0.00163 0.00092
Br14 0.00040 0.00059 0.00001
Br15 0.00098 -0.00114 -0.00432
Br16 0.00090 0.00548 0.00085
Br17 0.00291 -0.00222 0.00406
Br18 0.00066 0.00130 -0.00058
Br19 -0.00048 0.00153 -0.00081
Br20 -0.00006 -0.00182 -0.00092
Br21 -0.00045 -0.00157 0.00169
Br22 -0.00202 0.00134 -0.00277
Br23 0.00034 0.00022 -0.00075
Br24 -0.00049 -0.00081 0.00015
Br25 -0.00070 0.00016 0.00215
Br26 0.00047 0.00145 -0.00201
Br27 -0.00064 0.00012 0.00229
Br28 0.00008 0.00038 -0.00017
Br29 -0.00155 -0.00277 -0.00286
Br30 -0.00144 0.00280 0.00211
Br31 -0.00203 -0.00271 0.00275
Br32 0.00035 0.00128 -0.00105
Br33 0.00245 -0.00758 0.00091
Br34 -0.00051 -0.00318 -0.00038
Br35 -0.00122 0.00147 0.00580
Br36 0.00177 0.00123 -0.00180
Br37 0.00038 0.00246 -0.00189
Br38 -0.00020 0.00055 0.00138
Br39 0.00045 -0.00010 0.00091
Br40 -0.00026 -0.00077 -0.00098
Br41 -0.00051 -0.00001 0.00222
Br42 0.00003 0.00045 0.00192
Pb1 -0.00003 0.00130 0.00094
Pb2 0.00002 -0.00003 0.00005
Pb3 -0.00005 0.00091 0.00003
Pb4 -0.00002 -0.00089 0.00040
Pb5 -0.00027 -0.00066 -0.00093
Pb6 -0.00007 0.00022 0.00029

Br12 moved by -0.01500 0.00000 -0.00002
B1 0.00065 -0.00039 -0.00035
B2 -0.00065 -0.00057 -0.00093
B3 -0.00141 0.00146 0.00039
B4 0.00047 -0.00103 -0.00029
B5 -0.00293 0.00091 -0.00057
B6 0.00069 0.00113 -0.00127
Cu1 -0.02155 0.01484 0.02089
Cu2 -0.00433 -0.00096 0.00054
Cu3 -0.00090 0.00012 0.00048
Cu4 -0.00022 0.00088 -0.00011
Cu5 -0.00001 -0.00006 -0.00018
Cu6 0.00047 -0.00006 -0.00067
Br1 -0.00084 -0.00156 -0.00308
Br2 -0.00049 0.00454 0.00194
Br3 -0.00002 -0.00359 0.00443
Br4 -0.00012 -0.00087 0.00138
Br5 -0.00304 0.00444 -0.00282
Br6 -0.00018 -0.00576 -0.00151
Br7 0.00044 0.00017 0.00273
Br8 0.00384 0.00447 -0.00272
Br9 -0.00024 -0.00081 -0.00122
Br10 0.00005 -0.00141 -0.00051
Br11 -0.00492 -0.00420 0.01113
Br12 0.03818 -0.02248 -0.03100
Br13 0.00151 -0.00135 0.00161
Br14 0.00039 0.00064 0.00006
Br15 0.00101 -0.00113 -0.00440
Br16 0.00092 0.00553 0.00085
Br17 0.00280 -0.00204 0.00393
Br18 0.00066 0.00128 -0.00061
Br19 -0.00046 0.00165 -0.00080
Br20 -0.00009 -0.00170 -0.00089
Br21 -0.00051 -0.00164 0.00183
Br22 -0.00204 0.00138 -0.00279
Br23 0.00034 0.00024 -0.00070
Br24 -0.00049 -0.00080 0.00019
Br25 -0.00044 0.00023 0.00198
Br26 0.00072 0.00111 -0.00193
Br27 -0.00067 0.00029 0.00232
Br28 0.00008 0.00037 -0.00017
Br29 -0.00150 -0.00275 -0.00292
Br30 -0.00130 0.00245 0.00192
Br31 -0.00197 -0.00262 0.00269
Br32 0.00035 0.00129 -0.00098
Br33 -0.00234 0.00760 -0.00280
Br34 -0.00054 -0.00341 -0.00039
Br35 -0.00120 0.00148 0.00573
Br36 0.00157 0.00101 -0.00161
Br37 0.00038 0.00244 -0.00188
Br38 -0.00020 0.00051 0.00137
Br39 0.00038 0.00033 0.00072
Br40 -0.00050 -0.00041 -0.00091
Br41 0.00061 -0.00245 -0.00049
Br42 0.00003 0.00040 0.00194
Pb1 -0.00003 0.00131 0.00094
Pb2 0.00002 -0.00009 0.00003
Pb3 -0.00005 0.00086 -0.00008
Pb4 -0.00002 -0.00083 0.00044
Pb5 -0.00027 -0.00061 -0.00098
Pb6 -0.00007 0.00023 0.00011

Br12 moved by -0.00057 0.01499 0.00000
B1 0.00085 -0.00076 -0.00025
B2 -0.00105 0.00006 -0.00132
B3 -0.00111 0.00186 0.00002
B4 0.00035 -0.00140 -0.00026
B5 -0.00294 0.00113 -0.00024
B6 0.00114 0.00056 -0.00081
Cu1 -0.01692 0.01786 0.01429
Cu2 0.00053 0.04423 -0.03097
Cu3 -0.00095 -0.00062 0.00114
Cu4 -0.00001 0.00008 -0.00016
Cu5 0.00019 -0.00104 -0.00018
Cu6 0.00091 -0.00112 -0.00126
Br1 -0.00074 -0.00165 -0.00291
Br2 -0.00035 0.00438 0.00208
Br3 0.00163 -0.00216 0.00161
Br4 -0.00012 -0.00084 0.00142
Br5 -0.00602 0.01567 -0.00107
Br6 -0.00023 -0.00595 -0.00160
Br7 0.00041 0.00022 0.00271
Br8 0.00386 0.00442 -0.00278
Br9 -0.00024 -0.00082 -0.00130
Br10 0.00005 -0.00138 -0.00055
Br11 0.00373 -0.00647 -0.00404
Br12 0.02421 -0.09012 0.01717
Br13 0.00005 -0.00214 0.00102
Br14 0.00039 0.00066 0.00009
Br15 0.00102 -0.00108 -0.00439
Br16 0.00096 0.00571 0.00088
Br17 0.00300 -0.00230 0.00421
Br18 0.00066 0.00129 -0.00068
Br19 -0.00057 0.00198 -0.00074
Br20 -0.00015 -0.00152 -0.00087
Br21 -0.00059 -0.00169 0.00199
Br22 -0.00215 0.00152 -0.00290
Br23 0.00033 0.00027 -0.00067
Br24 -0.00049 -0.00077 0.00022
Br25 -0.00055 0.00046 0.00213
Br26 0.00089 0.00128 -0.00200
Br27 -0.00071 0.00072 0.00227
Br28 0.00008 0.00042 -0.00020
Br29 -0.00167 -0.00277 -0.00327
Br30 -0.00131 0.00245 0.00208
Br31 -0.00189 -0.00248 0.00262
Br32 0.00035 0.00124 -0.00101
Br33 -0.00576 0.01582 -0.00140
Br34 -0.00061 -0.00356 -0.00042
Br35 -0.00113 0.00144 0.00550
Br36 0.00147 0.00079 -0.00140
Br37 0.00038 0.00241 -0.00190
Br38 -0.00020 0.00047 0.00129
Br39 0.00013 0.00100 0.00084
Br40 -0.00066 0.00028 -0.00091
Br41 0.00195 0.00077 0.00426
Br42 0.00003 0.00034 0.00186
Pb1 -0.00003 0.00131 0.00115
Pb2 0.00002 -0.00015 -0.00003
Pb3 -0.00005 0.00080 -0.00011
Pb4 -0.00002 -0.00086 0.00065
Pb5 -0.00027 -0.00056 -0.00099
Pb6 -0.00007 0.00031 0.00012

Br12 moved by 0.00057 -0.01499 0.00000
B1 0.00039 0.00017 -0.00037
B2 -0.00055 -0.00033 -0.00057
B3 -0.00195 0.00057 0.00102
B4 0.00069 -0.00051 -0.00045
B5 -0.00287 0.00072 -0.00102
B6 0.00100 0.00098 -0.00155
Cu1 0.01875 -0.01946 -0.01527
Cu2 0.00039 -0.04174 0.02878
Cu3 0.00078 -0.00025 -0.00077
Cu4 -0.00052 0.00208 0.00010
Cu5 -0.00022 0.00132 -0.00022
Cu6 -0.00022 0.00088 0.00032
Br1 -0.00092 -0.00167 -0.00346
Br2 -0.00033 0.00413 0.00198
Br3 0.00034 -0.00359 0.00421
Br4 -0.00012 -0.00093 0.00132
Br5 0.00712 -0.01672 -0.00344
Br6 -0.00013 -0.00554 -0.00142
Br7 0.00045 0.00008 0.00269
Br8 0.00377 0.00450 -0.00264
Br9 -0.00025 -0.00081 -0.00113
Br10 0.00005 -0.00147 -0.00053
Br11 -0.00466 0.00668 0.00711
Br12 -0.02354 0.08694 -0.01824
Br13 0.00029 -0.00086 0.00149
Br14 0.00040 0.00057 -0.00002
Br15 0.00097 -0.00120 -0.00433
Br16 0.00086 0.00530 0.00083
Br17 0.00271 -0.00196 0.00378
Br18 0.00066 0.00130 -0.00051
Br19 -0.00037 0.00119 -0.00087
Br20 0.00000 -0.00201 -0.00094
Br21 -0.00037 -0.00152 0.00152
Br22 -0.00191 0.00120 -0.00266
Br23 0.00034 0.00019 -0.00078
Br24 -0.00049 -0.00084 0.00012
Br25 -0.00058 -0.00007 0.00199
Br26 0.00031 0.00126 -0.00194
Br27 -0.00061 -0.00031 0.00234
Br28 0.00008 0.00034 -0.00015
Br29 -0.00139 -0.00274 -0.00252
Br30 -0.00143 0.00280 0.00196
Br31 -0.00210 -0.00284 0.00282
Br32 0.00035 0.00132 -0.00103
Br33 0.00613 -0.01608 -0.00049
Br34 -0.00045 -0.00303 -0.00035
Br35 -0.00128 0.00151 0.00602
Br36 0.00188 0.00146 -0.00201
Br37 0.00038 0.00250 -0.00188
Br38 -0.00020 0.00060 0.00145
Br39 0.00070 -0.00077 0.00079
Br40 -0.00010 -0.00147 -0.00099
Br41 -0.00185 -0.00323 -0.00257
Br42 0.00003 0.00050 0.00200
Pb1 -0.00002 0.00130 0.00074
Pb2 0.00001 0.00003 0.00011
Pb3 -0.00005 0.00097 0.00007
Pb4 -0.00002 -0.00086 0.00019
Pb5 -0.00027 -0.00070 -0.00091
Pb6 -0.00007 0.00015 0.00029

Br12 moved by -0.00030 -0.00359 0.01456
B1 0.00052 -0.00026 -0.00051
B2 -0.00040 -0.00125 -0.00079
B3 -0.00150 0.00103 0.00024
B4 0.00054 -0.00082 -0.00032
B5 -0.00269 0.00100 -0.00105
B6 -0.00008 0.00226 -0.00174
Cu1 -0.01670 0.01065 0.02648
Cu2 -0.00058 -0.03980 0.03844
Cu3 -0.00004 -0.00054 0.00066
Cu4 -0.00035 0.00134 0.00008
Cu5 -0.00010 0.00040 -0.00014
Cu6 -0.00017 -0.00030 0.00084
Br1 -0.00086 -0.00143 -0.00307
Br2 -0.00057 0.00478 0.00188
Br3 -0.00009 -0.00535 0.00656
Br4 -0.00012 -0.00086 0.00142
Br5 0.00443 -0.00513 -0.00674
Br6 -0.00019 -0.00572 -0.00145
Br7 0.00047 0.00016 0.00281
Br8 0.00370 0.00435 -0.00262
Br9 -0.00024 -0.00079 -0.00106
Br10 0.00005 -0.00145 -0.00035
Br11 -0.01073 -0.00439 0.02443
Br12 0.02434 0.03707 -0.08633
Br13 -0.00006 -0.00171 0.00028
Br14 0.00039 0.00065 0.00014
Br15 0.00102 -0.00116 -0.00441
Br16 0.00088 0.00540 0.00083
Br17 0.00264 -0.00186 0.00372
Br18 0.00066 0.00127 -0.00044
Br19 -0.00042 0.00148 -0.00085
Br20 -0.00006 -0.00178 -0.00087
Br21 -0.00053 -0.00155 0.00196
Br22 -0.00198 0.00131 -0.00270
Br23 0.00033 0.00026 -0.00063
Br24 -0.00049 -0.00081 0.00026
Br25 -0.00049 0.00010 0.00185
Br26 0.00054 0.00123 -0.00199
Br27 -0.00066 0.00008 0.00234
Br28 0.00008 0.00025 -0.00001
Br29 -0.00112 -0.00282 -0.00214
Br30 -0.00116 0.00215 0.00178
Br31 -0.00201 -0.00268 0.00277
Br32 0.00035 0.00137 -0.00084
Br33 0.00200 -0.00108 -0.00520
Br34 -0.00048 -0.00315 -0.00037
Br35 -0.00131 0.00148 0.00605
Br36 0.00165 0.00110 -0.00161
Br37 0.00038 0.00248 -0.00174
Br38 -0.00020 0.00047 0.00158
Br39 0.00061 -0.00008 0.00053
Br40 -0.00033 -0.00076 -0.00092
Br41 0.00150 0.00195 0.00217
Br42 0.00003 0.00042 0.00214
Pb1 -0.00003 0.00137 0.00053
Pb2 0.00001 -0.00006 -0.00008
Pb3 -0.00005 0.00085 -0.00025
Pb4 -0.00002 -0.00066 -0.00007
Pb5 -0.00027 -0.00057 -0.00129
Pb6 -0.00007 0.00013 -0.00017

Br12 moved by 0.00030 0.00359 -0.01456
B1 0.00072 -0.00033 -0.00011
B2 -0.00120 0.00095 -0.00111
B3 -0.00156 0.00139 0.00079
B4 0.00050 -0.00110 -0.00038
B5 -0.00311 0.00086 -0.00022
B6 0.00219 -0.00068 -0.00063
Cu1 0.01841 -0.01245 -0.02711
Cu2 0.00162 0.04260 -0.04006
Cu3 -0.00009 -0.00039 -0.00029
Cu4 -0.00018 0.00082 -0.00014
Cu5 0.00007 -0.00013 -0.00027
Cu6 0.00086 0.00006 -0.00177
Br1 -0.00080 -0.00188 -0.00328
Br2 -0.00011 0.00374 0.00217
Br3 0.00200 -0.00049 -0.00058
Br4 -0.00012 -0.00091 0.00132
Br5 -0.00319 0.00360 0.00228
Br6 -0.00017 -0.00578 -0.00157
Br7 0.00040 0.00014 0.00259
Br8 0.00392 0.00456 -0.00279
Br9 -0.00025 -0.00084 -0.00137
Br10 0.00005 -0.00140 -0.00072
Br11 0.01015 0.00477 -0.02202
Br12 -0.02386 -0.04050 0.08473
Br13 0.00040 -0.00125 0.00225
Br14 0.00040 0.00058 -0.00006
Br15 0.00098 -0.00112 -0.00431
Br16 0.00093 0.00561 0.00087
Br17 0.00307 -0.00239 0.00427
Br18 0.00065 0.00132 -0.00074
Br19 -0.00052 0.00170 -0.00076
Br20 -0.00009 -0.00174 -0.00094
Br21 -0.00044 -0.00166 0.00156
Br22 -0.00208 0.00141 -0.00285
Br23 0.00034 0.00020 -0.00083
Br24 -0.00049 -0.00080 0.00009
Br25 -0.00064 0.00029 0.00227
Br26 0.00065 0.00133 -0.00195
Br27 -0.00066 0.00033 0.00227
Br28 0.00008 0.00050 -0.00033
Br29 -0.00193 -0.00270 -0.00363
Br30 -0.00158 0.00309 0.00225
Br31 -0.00199 -0.00265 0.00267
Br32 0.00035 0.00120 -0.00119
Br33 -0.00187 0.00135 0.00328
Br34 -0.00057 -0.00342 -0.00039
Br35 -0.00111 0.00146 0.00549
Br36 0.00169 0.00115 -0.00180
Br37 0.00038 0.00242 -0.00203
Br38 -0.00020 0.00059 0.00117
Br39 0.00022 0.00031 0.00109
Br40 -0.00043 -0.00042 -0.00098
Br41 -0.00141 -0.00441 -0.00042
Br42 0.00003 0.00043 0.00173
Pb1 -0.00002 0.00125 0.00133
Pb2 0.00002 -0.00006 0.00015
Pb3 -0.00005 0.00092 0.00020
Pb4 -0.00002 -0.00104 0.00090
Pb5 -0.00027 -0.00069 -0.00063
Pb6 -0.00007 0.00032 0.00056

Br13 moved by 0.01500 0.00000 0.00002
B1 0.00055 -0.00033 -0.00046
B2 -0.00081 -0.00011 -0.00097
B3 -0.00141 0.00141 0.00046
B4 0.00045 -0.00100 -0.00022
B5 -0.00331 0.00017 -0.00033
B6 0.00106 0.00087 -0.00111
Cu1 0.00090 -0.00046 -0.00047
Cu2 0.00563 0.00033 -0.00007
Cu3 0.02392 -0.01759 -0.02241
Cu4 -0.00014 0.00013 0.00011
Cu5 -0.00005 0.00017 -0.00019
Cu6 0.00031 0.00013 -0.00043
Br1 -0.00082 -0.00167 -0.00317
Br2 -0.00035 0.00425 0.00204
Br3 0.00097 -0.00290 0.00293
Br4 -0.00012 -0.00088 0.00134
Br5 0.00648 0.00398 -0.01220
Br6 -0.00012 -0.00563 -0.00141
Br7 0.00047 0.00017 0.00281
Br8 0.00425 0.00412 -0.00503
Br9 -0.00024 -0.00079 -0.00126
Br10 0.00005 -0.00135 -0.00056
Br11 0.00273 -0.00508 0.00182
Br12 -0.00065 -0.00077 -0.00240
Br13 -0.03950 0.02241 0.03286
Br14 0.00039 0.00064 0.00004
Br15 0.00103 -0.00114 -0.00445
Br16 0.00091 0.00550 0.00083
Br17 0.00287 -0.00210 0.00405
Br18 0.00066 0.00127 -0.00065
Br19 -0.00043 0.00164 -0.00073
Br20 -0.00008 -0.00171 -0.00088
Br21 -0.00050 -0.00162 0.00180
Br22 -0.00200 0.00130 -0.00272
Br23 0.00034 0.00024 -0.00070
Br24 -0.00049 -0.00083 0.00016
Br25 0.00253 -0.00658 0.00356
Br26 -0.00035 0.00335 -0.00027
Br27 -0.00079 0.00046 0.00232
Br28 0.00008 0.00036 -0.00022
Br29 -0.00154 -0.00278 -0.00295
Br30 -0.00136 0.00257 0.00200
Br31 -0.00196 -0.00260 0.00267
Br32 0.00035 0.00128 -0.00103
Br33 0.00011 -0.00011 -0.00091
Br34 -0.00056 -0.00336 -0.00042
Br35 -0.00102 0.00159 0.00542
Br36 0.00160 0.00102 -0.00165
Br37 0.00038 0.00241 -0.00194
Br38 -0.00020 0.00050 0.00130
Br39 0.00041 -0.00003 0.00091
Br40 -0.00022 -0.00082 -0.00108
Br41 -0.00003 -0.00126 0.00093
Br42 0.00003 0.00043 0.00188
Pb1 -0.00002 0.00121 0.00111
Pb2 0.00002 -0.00007 0.00010
Pb3 -0.00005 0.00087 -0.00007
Pb4 -0.00002 -0.00083 0.00053
Pb5 -0.00027 -0.00056 -0.00088
Pb6 -0.00007 0.00020 0.00023

Br13 moved by -0.01500 0.00000 -0.00002
B1 0.00068 -0.00026 -0.00017
B2 -0.00080 -0.00015 -0.00093
B3 -0.00165 0.00103 0.00057
B4 0.00060 -0.00091 -0.00049
B5 -0.00252 0.00168 -0.00092
B6 0.00108 0.00068 -0.00125
Cu1 0.00017 -0.00073 0.00026
Cu2 -0.00463 -0.00003 0.00001
Cu3 -0.02516 0.01762 0.02403
Cu4 -0.00038 0.00201 -0.00017
Cu5 0.00002 0.00009 -0.00021
Cu6 0.00039 -0.00038 -0.00051
Br1 -0.00084 -0.00165 -0.00320
Br2 -0.00033 0.00425 0.00200
Br3 0.00099 -0.00286 0.00290
Br4 -0.00012 -0.00089 0.00139
Br5 -0.00510 -0.00546 0.00786
Br6 -0.00024 -0.00587 -0.00161
Br7 0.00040 0.00013 0.00260
Br8 0.00337 0.00479 -0.00041
Br9 -0.00025 -0.00085 -0.00117
Br10 0.00005 -0.00149 -0.00051
Br11 -0.00367 0.00526 0.00118
Br12 0.00202 -0.00043 -0.00178
Br13 0.04086 -0.02667 -0.03165
Br14 0.00040 0.00059 0.00003
Br15 0.00097 -0.00113 -0.00428
Br16 0.00091 0.00551 0.00087
Br17 0.00284 -0.00216 0.00394
Br18 0.00066 0.00131 -0.00054
Br19 -0.00051 0.00154 -0.00088
Br20 -0.00006 -0.00181 -0.00092
Br21 -0.00046 -0.00159 0.00172
Br22 -0.00206 0.00142 -0.00283
Br23 0.00034 0.00023 -0.00075
Br24 -0.00049 -0.00079 0.00018
Br25 -0.00361 0.00710 0.00056
Br26 0.00152 -0.00073 -0.00360
Br27 -0.00053 -0.00005 0.00229
Br28 0.00008 0.00039 -0.00012
Br29 -0.00152 -0.00274 -0.00284
Br30 -0.00139 0.00268 0.00204
Br31 -0.00204 -0.00273 0.00276
Br32 0.00035 0.00128 -0.00100
Br33 0.00007 0.00025 -0.00099
Br34 -0.00049 -0.00323 -0.00035
Br35 -0.00139 0.00135 0.00611
Br36 0.00174 0.00122 -0.00176
Br37 0.00038 0.00249 -0.00184
Br38 -0.00020 0.00056 0.00144
Br39 0.00041 0.00027 0.00073
Br40 -0.00054 -0.00035 -0.00082
Br41 0.00009 -0.00114 0.00086
Br42 0.00003 0.00042 0.00199
Pb1 -0.00003 0.00140 0.00077
Pb2 0.00002 -0.00006 -0.00002
Pb3 -0.00005 0.00090 0.00003
Pb4 -0.00002 -0.00088 0.00031
Pb5 -0.00027 -0.00070 -0.00103
Pb6 -0.00007 0.00026 0.00017

Br13 moved by -0.00057 0.01499 0.00000
B1 0.00092 -0.00062 0.00005
B2 -0.00111 0.00051 -0.00098
B3 -0.00160 0.00083 0.00035
B4 0.00052 -0.00129 -0.00056
B5 -0.00259 0.00211 -0.00023
B6 0.00155 0.00019 -0.00066
Cu1 0.00025 -0.00169 0.00066
Cu2 -0.00003 0.04143 -0.02807
Cu3 -0.01865 0.01874 0.01508
Cu4 -0.00034 0.00157 -0.00077
Cu5 0.00021 -0.00090 -0.00022
Cu6 0.00068 -0.00143 -0.00058
Br1 -0.00080 -0.00174 -0.00320
Br2 -0.00018 0.00389 0.00200
Br3 0.00082 -0.00243 0.00259
Br4 -0.00012 -0.00088 0.00142
Br5 0.00513 -0.00708 -0.00863
Br6 -0.00033 -0.00615 -0.00172
Br7 0.00035 0.00017 0.00250
Br8 0.00299 0.00465 -0.00019
Br9 -0.00025 -0.00087 -0.00134
Br10 0.00005 -0.00142 -0.00064
Br11 -0.00717 0.01489 0.00363
Br12 0.00060 -0.00124 -0.00247
Br13 0.02653 -0.08795 0.01337
Br14 0.00040 0.00059 0.00001
Br15 0.00094 -0.00107 -0.00418
Br16 0.00097 0.00575 0.00086
Br17 0.00295 -0.00244 0.00389
Br18 0.00066 0.00133 -0.00065
Br19 -0.00055 0.00183 -0.00071
Br20 -0.00012 -0.00164 -0.00092
Br21 -0.00051 -0.00151 0.00193
Br22 -0.00219 0.00154 -0.00292
Br23 0.00034 0.00026 -0.00076
Br24 -0.00049 -0.00075 0.00020
Br25 -0.00672 0.01638 0.00201
Br26 0.00254 0.00283 0.00142
Br27 -0.00045 0.00013 0.00220
Br28 0.00008 0.00045 -0.00016
Br29 -0.00167 -0.00272 -0.00322
Br30 -0.00144 0.00281 0.00201
Br31 -0.00199 -0.00265 0.00272
Br32 0.00035 0.00123 -0.00112
Br33 -0.00009 0.00067 -0.00087
Br34 -0.00045 -0.00302 -0.00038
Br35 -0.00128 0.00131 0.00573
Br36 0.00169 0.00117 -0.00169
Br37 0.00038 0.00244 -0.00186
Br38 -0.00020 0.00050 0.00132
Br39 0.00031 0.00072 0.00078
Br40 -0.00067 0.00017 -0.00080
Br41 0.00017 -0.00082 0.00081
Br42 0.00003 0.00040 0.00181
Pb1 -0.00003 0.00137 0.00118
Pb2 0.00002 -0.00009 -0.00006
Pb3 -0.00005 0.00082 0.00009
Pb4 -0.00002 -0.00093 0.00061
Pb5 -0.00026 -0.00064 -0.00104
Pb6 -0.00007 0.00030 0.00038

Br13 moved by 0.00057 -0.01499 0.00000
B1 0.00032 0.00003 -0.00067
B2 -0.00051 -0.00077 -0.00093
B3 -0.00146 0.00160 0.00068
B4 0.00052 -0.00064 -0.00015
B5 -0.00322 -0.00026 -0.00105
B6 0.00059 0.00136 -0.00170
Cu1 0.00084 0.00047 -0.00086
Cu2 0.00113 -0.04394 0.03054
Cu3 0.01771 -0.01924 -0.01397
Cu4 -0.00019 0.00060 0.00072
Cu5 -0.00024 0.00114 -0.00018
Cu6 0.00002 0.00117 -0.00035
Br1 -0.00086 -0.00158 -0.00316
Br2 -0.00049 0.00461 0.00204
Br3 0.00114 -0.00334 0.00325
Br4 -0.00012 -0.00089 0.00132
Br5 -0.00383 0.00571 0.00397
Br6 -0.00003 -0.00534 -0.00129
Br7 0.00051 0.00014 0.00290
Br8 0.00464 0.00429 -0.00526
Br9 -0.00024 -0.00076 -0.00109
Br10 0.00005 -0.00142 -0.00043
Br11 0.00644 -0.01498 -0.00072
Br12 0.00077 0.00004 -0.00169
Br13 -0.02549 0.08690 -0.01382
Br14 0.00039 0.00064 0.00006
Br15 0.00105 -0.00121 -0.00454
Br16 0.00085 0.00526 0.00084
Br17 0.00277 -0.00182 0.00410
Br18 0.00066 0.00126 -0.00054
Br19 -0.00040 0.00136 -0.00090
Br20 -0.00003 -0.00188 -0.00089
Br21 -0.00045 -0.00169 0.00159
Br22 -0.00187 0.00119 -0.00264
Br23 0.00033 0.00021 -0.00070
Br24 -0.00049 -0.00087 0.00015
Br25 0.00540 -0.01560 0.00211
Br26 -0.00139 -0.00023 -0.00525
Br27 -0.00086 0.00027 0.00240
Br28 0.00008 0.00030 -0.00018
Br29 -0.00139 -0.00280 -0.00257
Br30 -0.00130 0.00244 0.00203
Br31 -0.00200 -0.00268 0.00272
Br32 0.00035 0.00134 -0.00091
Br33 0.00026 -0.00052 -0.00102
Br34 -0.00060 -0.00357 -0.00039
Br35 -0.00113 0.00164 0.00579
Br36 0.00165 0.00107 -0.00171
Br37 0.00038 0.00246 -0.00192
Br38 -0.00020 0.00056 0.00142
Br39 0.00051 -0.00047 0.00085
Br40 -0.00010 -0.00134 -0.00110
Br41 -0.00012 -0.00156 0.00098
Br42 0.00003 0.00044 0.00206
Pb1 -0.00002 0.00125 0.00070
Pb2 0.00001 -0.00004 0.00014
Pb3 -0.00005 0.00095 -0.00014
Pb4 -0.00002 -0.00078 0.00023
Pb5 -0.00027 -0.00062 -0.00088
Pb6 -0.00007 0.00016 0.00001

Br13 moved by -0.00030 -0.00359 0.01456
B1 0.00046 -0.00005 -0.00046
B2 -0.00076 -0.00052 -0.00123
B3 -0.00159 0.00118 0.00057
B4 0.00054 -0.00095 -0.00039
B5 -0.00288 0.00078 -0.00131
B6 0.00075 0.00110 -0.00156
Cu1 0.00054 -0.00066 0.00052
Cu2 -0.00007 -0.04216 0.03888
Cu3 -0.01990 0.01306 0.02772
Cu4 -0.00048 0.00081 0.00136
Cu5 -0.00012 0.00055 -0.00015
Cu6 0.00025 0.00021 -0.00038
Br1 -0.00081 -0.00158 -0.00299
Br2 -0.00040 0.00449 0.00208
Br3 0.00109 -0.00313 0.00316
Br4 -0.00012 -0.00086 0.00142
Br5 -0.01027 -0.00614 0.02171
Br6 -0.00001 -0.00535 -0.00146
Br7 0.00045 0.00013 0.00275
Br8 0.00247 0.00577 0.00084
Br9 -0.00024 -0.00080 -0.00105
Br10 0.00005 -0.00153 -0.00037
Br11 0.00281 -0.00321 -0.00316
Br12 0.00041 -0.00070 -0.00304
Br13 0.02701 0.03422 -0.08582
Br14 0.00039 0.00061 0.00011
Br15 0.00099 -0.00113 -0.00434
Br16 0.00089 0.00548 0.00086
Br17 0.00286 -0.00206 0.00400
Br18 0.00066 0.00130 -0.00049
Br19 -0.00036 0.00150 -0.00107
Br20 -0.00003 -0.00190 -0.00091
Br21 -0.00046 -0.00162 0.00169
Br22 -0.00195 0.00134 -0.00272
Br23 0.00034 0.00022 -0.00069
Br24 -0.00049 -0.00082 0.00023
Br25 0.00133 -0.00236 -0.00187
Br26 0.00205 0.00390 -0.00066
Br27 -0.00077 0.00019 0.00235
Br28 0.00008 0.00036 -0.00008
Br29 -0.00144 -0.00277 -0.00267
Br30 -0.00132 0.00251 0.00203
Br31 -0.00201 -0.00267 0.00273
Br32 0.00035 0.00132 -0.00087
Br33 0.00013 0.00008 -0.00113
Br34 -0.00052 -0.00339 -0.00039
Br35 -0.00141 0.00150 0.00631
Br36 0.00172 0.00118 -0.00175
Br37 0.00038 0.00250 -0.00182
Br38 -0.00020 0.00057 0.00151
Br39 0.00043 0.00003 0.00076
Br40 -0.00038 -0.00074 -0.00092
Br41 -0.00007 -0.00118 0.00086
Br42 0.00003 0.00038 0.00213
Pb1 -0.00003 0.00141 0.00048
Pb2 0.00002 -0.00008 -0.00008
Pb3 -0.00005 0.00094 -0.00015
Pb4 -0.00002 -0.00083 0.00014
Pb5 -0.00027 -0.00071 -0.00109
Pb6 -0.00007 0.00027 -0.00012

Br13 moved by 0.00030 0.00359 -0.01456
B1 0.00078 -0.00055 -0.00015
B2 -0.00085 0.00026 -0.00066
B3 -0.00147 0.00125 0.00046
B4 0.00050 -0.00096 -0.00031
B5 -0.00293 0.00109 0.00006
B6 0.00139 0.00044 -0.00080
Cu1 0.00054 -0.00054 -0.00072
Cu2 0.00105 0.03950 -0.03703
Cu3 0.01912 -0.01339 -0.02697
Cu4 -0.00003 0.00134 -0.00143
Cu5 0.00009 -0.00030 -0.00025
Cu6 0.00045 -0.00046 -0.00056
Br1 -0.00085 -0.00174 -0.00337
Br2 -0.00027 0.00401 0.00196
Br3 0.00087 -0.00263 0.00267
Br4 -0.00012 -0.00091 0.00131
Br5 0.01120 0.00454 -0.02566
Br6 -0.00035 -0.00616 -0.00157
Br7 0.00041 0.00017 0.00264
Br8 0.00520 0.00310 -0.00637
Br9 -0.00025 -0.00083 -0.00139
Br10 0.00005 -0.00132 -0.00071
Br11 -0.00371 0.00357 0.00608
Br12 0.00096 -0.00052 -0.00114
Br13 -0.02574 -0.03492 0.08580
Br14 0.00040 0.00062 -0.00004
Br15 0.00100 -0.00114 -0.00438
Br16 0.00093 0.00553 0.00084
Br17 0.00286 -0.00220 0.00398
Br18 0.00066 0.00129 -0.00070
Br19 -0.00059 0.00169 -0.00054
Br20 -0.00013 -0.00162 -0.00090
Br21 -0.00050 -0.00159 0.00183
Br22 -0.00211 0.00138 -0.00284
Br23 0.00034 0.00024 -0.00077
Br24 -0.00049 -0.00080 0.00011
Br25 -0.00242 0.00261 0.00603
Br26 -0.00089 -0.00127 -0.00323
Br27 -0.00054 0.00022 0.00225
Br28 0.00008 0.00039 -0.00026
Br29 -0.00162 -0.00274 -0.00313
Br30 -0.00142 0.00274 0.00200
Br31 -0.00199 -0.00266 0.00270
Br32 0.00035 0.00125 -0.00116
Br33 0.00004 0.00007 -0.00076
Br34 -0.00053 -0.00320 -0.00038
Br35 -0.00100 0.00143 0.00520
Br36 0.00163 0.00106 -0.00166
Br37 0.00038 0.00240 -0.00196
Br38 -0.00020 0.00049 0.00123
Br39 0.00039 0.00021 0.00087
Br40 -0.00038 -0.00043 -0.00098
Br41 0.00013 -0.00122 0.00092
Br42 0.00003 0.00047 0.00174
Pb1 -0.00002 0.00120 0.00141
Pb2 0.00002 -0.00005 0.00016
Pb3 -0.00005 0.00083 0.00011
Pb4 -0.00002 -0.00089 0.00071
Pb5 -0.00027 -0.00055 -0.00082
Pb6 -0.00007 0.00018 0.00053

Br14 moved by 0.01500 0.00000 0.00002
B1 0.00061 -0.00031 -0.00033
B2 -0.00100 -0.00011 -0.00097
B3 -0.00151 0.00120 0.00054
B4 0.00056 -0.00096 -0.00040
B5 -0.00291 0.00093 -0.00063
B6 0.00107 0.00080 -0.00114
Cu1 0.00053 -0.00059 -0.00010
Cu2 0.00050 0.00001 0.00008
Cu3 -0.00007 -0.00047 0.00019
Cu4 -0.00026 0.00107 -0.00003
Cu5 -0.00002 0.00013 -0.00020
Cu6 0.00035 -0.00011 -0.00047
Br1 -0.00079 -0.00182 -0.00312
Br2 -0.00032 0.00429 0.00202
Br3 0.00098 -0.00288 0.00291
Br4 0.00310 -0.00085 0.00141
Br5 0.00062 -0.00071 -0.00227
Br6 -0.00018 -0.00575 -0.00151
Br7 0.00046 0.00015 0.00270
Br8 0.00382 0.00446 -0.00271
Br9 -0.00022 -0.00080 -0.00120
Br10 0.00045 -0.00082 -0.00082
Br11 -0.00044 0.00012 0.00148
Br12 0.00069 -0.00059 -0.00210
Br13 0.00017 -0.00150 0.00127
Br14 -0.02145 0.00019 -0.00030
Br15 0.00105 -0.00110 -0.00431
Br16 0.00095 0.00549 0.00085
Br17 0.00282 -0.00211 0.00390
Br18 0.00066 0.00128 -0.00060
Br19 -0.00047 0.00159 -0.00081
Br20 0.00000 -0.00173 -0.00092
Br21 -0.00038 -0.00152 0.00174
Br22 -0.00203 0.00135 -0.00278
Br23 0.01118 0.00022 -0.00059
Br24 0.00270 -0.00079 0.00015
Br25 -0.00057 0.00020 0.00206
Br26 0.00059 0.00129 -0.00197
Br27 -0.00066 0.00021 0.00230
Br28 0.00020 0.00030 -0.00020
Br29 -0.00154 -0.00276 -0.00291
Br30 -0.00137 0.00260 0.00200
Br31 -0.00201 -0.00267 0.00273
Br32 -0.00010 0.00128 -0.00114
Br33 0.00009 0.00007 -0.00095
Br34 -0.00054 -0.00329 -0.00038
Br35 -0.00121 0.00147 0.00576
Br36 0.00168 0.00112 -0.00171
Br37 0.00034 0.00245 -0.00191
Br38 -0.00015 0.00047 0.00139
Br39 0.00041 0.00012 0.00082
Br40 -0.00038 -0.00059 -0.00095
Br41 0.00003 -0.00121 0.00089
Br42 0.00015 0.00012 0.00207
Pb1 -0.00003 0.00125 0.00083
Pb2 0.00133 0.00026 -0.00012
Pb3 0.00247 0.00082 0.00077
Pb4 -0.00004 -0.00075 0.00041
Pb5 -0.00024 -0.00056 -0.00090
Pb6 0.00032 0.00004 0.00018

Br14 moved by -0.01500 0.00000 -0.00002
B1 0.00062 -0.00029 -0.00032
B2 -0.00062 -0.00017 -0.00095
B3 -0.00155 0.00122 0.00048
B4 0.00049 -0.00096 -0.00032
B5 -0.00291 0.00092 -0.00063
B6 0.00106 0.00075 -0.00122
Cu1 0.00054 -0.00060 -0.00011
Cu2 0.00050 0.00001 0.00007
Cu3 -0.00007 -0.00046 0.00018
Cu4 -0.00026 0.00109 -0.00003
Cu5 -0.00002 0.00013 -0.00020
Cu6 0.00035 -0.00013 -0.00047
Br1 -0.00087 -0.00150 -0.00322
Br2 -0.00036 0.00423 0.00203
Br3 0.00098 -0.00288 0.00292
Br4 -0.00334 -0.00085 0.00124
Br5 0.00062 -0.00071 -0.00226
Br6 -0.00018 -0.00574 -0.00151
Br7 0.00041 0.00015 0.00272
Br8 0.00382 0.00446 -0.00271
Br9 -0.00027 -0.00084 -0.00124
Br10 -0.00036 -0.00207 -0.00026
Br11 -0.00044 0.00012 0.00148
Br12 0.00069 -0.00059 -0.00210
Br13 0.00017 -0.00150 0.00127
Br14 0.02225 0.00096 -0.00039
Br15 0.00094 -0.00117 -0.00440
Br16 0.00087 0.00553 0.00085
Br17 0.00290 -0.00215 0.00410
Br18 0.00066 0.00130 -0.00059
Br19 -0.00047 0.00159 -0.00081
Br20 -0.00014 -0.00179 -0.00089
Br21 -0.00059 -0.00169 0.00179
Br22 -0.00202 0.00136 -0.00276
Br23 -0.01052 0.00033 -0.00080
Br24 -0.00367 -0.00071 0.00019
Br25 -0.00057 0.00019 0.00206
Br26 0.00059 0.00128 -0.00196
Br27 -0.00066 0.00020 0.00231
Br28 -0.00004 0.00041 -0.00017
Br29 -0.00152 -0.00276 -0.00288
Br30 -0.00137 0.00264 0.00203
Br31 -0.00199 -0.00266 0.00271
Br32 0.00080 0.00128 -0.00089
Br33 0.00009 0.00007 -0.00095
Br34 -0.00051 -0.00329 -0.00038
Br35 -0.00121 0.00147 0.00577
Br36 0.00167 0.00112 -0.00170
Br37 0.00042 0.00245 -0.00188
Br38 -0.00025 0.00059 0.00134
Br39 0.00041 0.00012 0.00082
Br40 -0.00038 -0.00059 -0.00095
Br41 0.00003 -0.00120 0.00089
Br42 -0.00008 0.00074 0.00178
Pb1 -0.00002 0.00139 0.00107
Pb2 -0.00131 -0.00043 0.00025
Pb3 -0.00256 0.00086 -0.00013
Pb4 -0.00001 -0.00094 0.00043
Pb5 -0.00029 -0.00071 -0.00098
Pb6 -0.00047 0.00042 0.00025

Br14 moved by -0.00057 0.01499 0.00000
B1 0.00092 0.00012 0.00074
B2 -0.00185 0.00011 -0.00193
B3 -0.00120 0.00106 -0.00013
B4 -0.00064 0.00004 0.00256
B5 -0.00319 0.00046 -0.00037
B6 0.00110 -0.00043 -0.00224
Cu1 0.00058 -0.00076 -0.00015
Cu2 0.00053 -0.00006 0.00003
Cu3 -0.00011 -0.00035 0.00022
Cu4 -0.00036 0.00130 0.00015
Cu5 -0.00007 0.00016 0.00001
Cu6 0.00037 -0.00030 -0.00041
Br1 -0.00063 -0.00067 -0.00174
Br2 -0.00014 0.00378 0.00203
Br3 0.00085 -0.00266 0.00289
Br4 -0.00028 -0.00183 -0.00314
Br5 0.00059 -0.00075 -0.00223
Br6 -0.00014 -0.00542 -0.00141
Br7 0.00024 0.00000 0.00238
Br8 0.00404 0.00471 -0.00298
Br9 -0.00024 -0.00064 -0.00201
Br10 0.00066 0.00340 -0.00287
Br11 -0.00045 0.00018 0.00149
Br12 0.00066 -0.00055 -0.00205
Br13 0.00019 -0.00152 0.00126
Br14 0.00083 -0.04764 0.00506
Br15 0.00138 -0.00162 -0.00724
Br16 0.00090 0.00527 0.00033
Br17 0.00350 -0.00265 0.00491
Br18 0.00064 0.00183 -0.00031
Br19 -0.00038 0.00157 -0.00090
Br20 -0.00005 -0.00209 -0.00116
Br21 -0.00062 -0.00145 0.00198
Br22 -0.00215 0.00146 -0.00301
Br23 -0.00020 -0.00094 -0.00196
Br24 -0.00062 0.00180 0.00634
Br25 -0.00053 0.00014 0.00198
Br26 0.00061 0.00120 -0.00197
Br27 -0.00064 0.00015 0.00223
Br28 -0.00030 0.00676 0.00130
Br29 -0.00133 -0.00257 -0.00249
Br30 -0.00151 0.00342 0.00249
Br31 -0.00133 -0.00220 0.00164
Br32 0.00016 0.00167 0.00187
Br33 0.00006 0.00014 -0.00094
Br34 -0.00055 -0.00326 -0.00026
Br35 -0.00121 0.00151 0.00532
Br36 0.00148 0.00098 -0.00137
Br37 0.00036 0.00294 -0.00089
Br38 -0.00026 0.00346 0.00167
Br39 0.00041 0.00014 0.00077
Br40 -0.00036 -0.00055 -0.00109
Br41 0.00001 -0.00112 0.00090
Br42 -0.00003 0.00631 0.00022
Pb1 0.00014 -0.00243 0.00303
Pb2 0.00041 0.02944 -0.00699
Pb3 -0.00007 0.00998 0.00361
Pb4 0.00004 -0.00553 0.00051
Pb5 -0.00017 -0.00334 -0.00342
Pb6 -0.00007 -0.00213 -0.00229

Br14 moved by 0.00057 -0.01499 0.00000
B1 0.00034 -0.00073 -0.00134
B2 0.00024 -0.00040 0.00002
B3 -0.00185 0.00140 0.00119
B4 0.00167 -0.00193 -0.00324
B5 -0.00262 0.00138 -0.00091
B6 0.00104 0.00199 -0.00010
Cu1 0.00049 -0.00042 -0.00005
Cu2 0.00046 0.00008 0.00013
Cu3 -0.00003 -0.00058 0.00015
Cu4 -0.00016 0.00085 -0.00020
Cu5 0.00004 0.00011 -0.00040
Cu6 0.00032 0.00006 -0.00053
Br1 -0.00103 -0.00265 -0.00464
Br2 -0.00054 0.00473 0.00202
Br3 0.00111 -0.00310 0.00294
Br4 0.00004 0.00000 0.00585
Br5 0.00065 -0.00066 -0.00230
Br6 -0.00022 -0.00608 -0.00159
Br7 0.00063 0.00030 0.00299
Br8 0.00359 0.00421 -0.00244
Br9 -0.00025 -0.00098 -0.00040
Br10 -0.00058 -0.00635 0.00188
Br11 -0.00043 0.00006 0.00147
Br12 0.00071 -0.00064 -0.00215
Br13 0.00015 -0.00148 0.00128
Br14 -0.00003 0.04703 -0.00423
Br15 0.00062 -0.00067 -0.00152
Br16 0.00092 0.00573 0.00137
Br17 0.00221 -0.00160 0.00308
Br18 0.00067 0.00076 -0.00088
Br19 -0.00056 0.00162 -0.00071
Br20 -0.00010 -0.00143 -0.00064
Br21 -0.00034 -0.00176 0.00152
Br22 -0.00192 0.00127 -0.00256
Br23 0.00087 0.00132 0.00040
Br24 -0.00036 -0.00334 -0.00589
Br25 -0.00061 0.00025 0.00214
Br26 0.00058 0.00137 -0.00197
Br27 -0.00067 0.00026 0.00237
Br28 0.00046 -0.00597 -0.00162
Br29 -0.00173 -0.00295 -0.00332
Br30 -0.00124 0.00182 0.00154
Br31 -0.00266 -0.00312 0.00378
Br32 0.00055 0.00091 -0.00396
Br33 0.00012 0.00000 -0.00096
Br34 -0.00051 -0.00335 -0.00052
Br35 -0.00121 0.00144 0.00622
Br36 0.00187 0.00126 -0.00204
Br37 0.00040 0.00196 -0.00287
Br38 -0.00014 -0.00241 0.00109
Br39 0.00041 0.00009 0.00085
Br40 -0.00040 -0.00063 -0.00082
Br41 0.00006 -0.00129 0.00088
Br42 0.00010 -0.00556 0.00370
Pb1 -0.00019 0.00505 -0.00121
Pb2 -0.00036 -0.02741 0.00635
Pb3 -0.00003 -0.00816 -0.00365
Pb4 -0.00009 0.00383 0.00034
Pb5 -0.00037 0.00211 0.00146
Pb6 -0.00006 0.00237 0.00264

Br14 moved by -0.00030 -0.00359 0.01456
B1 -0.00039 0.00042 -0.00226
B2 -0.00173 -0.00153 -0.00278
B3 -0.00150 0.00022 -0.00092
B4 0.00142 -0.00060 -0.00223
B5 -0.00283 0.00142 -0.00035
B6 0.00100 0.00110 -0.00099
Cu1 0.00062 -0.00068 -0.00035
Cu2 0.00060 -0.00006 -0.00015
Cu3 0.00000 -0.00035 -0.00016
Cu4 -0.00015 0.00127 -0.00045
Cu5 0.00008 0.00024 -0.00066
Cu6 0.00044 -0.00008 -0.00081
Br1 -0.00020 -0.00050 0.00044
Br2 -0.00048 0.00547 0.00268
Br3 0.00106 -0.00301 0.00290
Br4 -0.00021 -0.00617 0.00533
Br5 0.00054 -0.00075 -0.00215
Br6 -0.00019 -0.00594 -0.00172
Br7 0.00068 0.00037 0.00435
Br8 0.00371 0.00428 -0.00270
Br9 -0.00026 -0.00122 -0.00174
Br10 -0.00038 -0.00499 -0.00144
Br11 -0.00049 0.00016 0.00158
Br12 0.00067 -0.00055 -0.00200
Br13 0.00017 -0.00152 0.00134
Br14 0.00104 0.01612 -0.04255
Br15 0.00073 -0.00105 -0.00263
Br16 0.00089 0.00527 0.00105
Br17 0.00321 -0.00229 0.00450
Br18 0.00066 0.00101 -0.00102
Br19 -0.00054 0.00154 -0.00067
Br20 0.00003 -0.00230 -0.00072
Br21 -0.00071 -0.00148 0.00265
Br22 -0.00134 0.00061 -0.00186
Br23 0.00030 0.00512 0.00655
Br24 -0.00057 0.00459 -0.00509
Br25 -0.00061 0.00014 0.00226
Br26 0.00053 0.00119 -0.00171
Br27 -0.00071 0.00013 0.00250
Br28 0.00033 -0.00306 -0.00195
Br29 -0.00154 -0.00282 -0.00288
Br30 -0.00137 0.00251 0.00187
Br31 -0.00255 -0.00330 0.00352
Br32 0.00039 0.00108 -0.00200
Br33 0.00007 0.00009 -0.00087
Br34 -0.00033 -0.00240 0.00007
Br35 -0.00117 0.00138 0.00575
Br36 0.00172 0.00117 -0.00174
Br37 0.00038 0.00233 -0.00275
Br38 -0.00016 0.00013 0.00041
Br39 0.00036 0.00006 0.00106
Br40 -0.00041 -0.00062 -0.00074
Br41 -0.00001 -0.00119 0.00102
Br42 0.00002 0.00044 0.00087
Pb1 -0.00009 0.00313 0.00194
Pb2 -0.00034 -0.00678 0.01131
Pb3 0.00001 -0.00609 0.02046
Pb4 -0.00002 0.00073 0.00110
Pb5 -0.00026 -0.00123 0.00174
Pb6 -0.00010 -0.00119 0.00381

Br14 moved by 0.00030 0.00359 -0.01456
B1 0.00162 -0.00100 0.00163
B2 0.00014 0.00126 0.00085
B3 -0.00155 0.00221 0.00195
B4 -0.00037 -0.00132 0.00152
B5 -0.00299 0.00042 -0.00091
B6 0.00112 0.00046 -0.00137
Cu1 0.00045 -0.00050 0.00014
Cu2 0.00039 0.00009 0.00031
Cu3 -0.00014 -0.00058 0.00053
Cu4 -0.00037 0.00089 0.00039
Cu5 -0.00011 0.00002 0.00026
Cu6 0.00026 -0.00017 -0.00013
Br1 -0.00146 -0.00286 -0.00693
Br2 -0.00020 0.00302 0.00136
Br3 0.00091 -0.00276 0.00293
Br4 -0.00003 0.00456 -0.00272
Br5 0.00070 -0.00067 -0.00238
Br6 -0.00017 -0.00556 -0.00129
Br7 0.00019 -0.00007 0.00105
Br8 0.00392 0.00464 -0.00272
Br9 -0.00023 -0.00041 -0.00070
Br10 0.00046 0.00210 0.00036
Br11 -0.00039 0.00008 0.00138
Br12 0.00071 -0.00064 -0.00220
Br13 0.00017 -0.00149 0.00120
Br14 -0.00023 -0.01553 0.04205
Br15 0.00126 -0.00122 -0.00608
Br16 0.00093 0.00574 0.00065
Br17 0.00250 -0.00197 0.00349
Br18 0.00066 0.00158 -0.00017
Br19 -0.00040 0.00165 -0.00094
Br20 -0.00018 -0.00124 -0.00109
Br21 -0.00025 -0.00173 0.00087
Br22 -0.00271 0.00210 -0.00369
Br23 0.00037 -0.00458 -0.00787
Br24 -0.00041 -0.00624 0.00539
Br25 -0.00052 0.00025 0.00187
Br26 0.00066 0.00137 -0.00222
Br27 -0.00060 0.00028 0.00210
Br28 -0.00017 0.00381 0.00160
Br29 -0.00151 -0.00270 -0.00291
Br30 -0.00137 0.00274 0.00217
Br31 -0.00145 -0.00203 0.00192
Br32 0.00031 0.00149 -0.00001
Br33 0.00010 0.00005 -0.00103
Br34 -0.00073 -0.00419 -0.00083
Br35 -0.00124 0.00156 0.00578
Br36 0.00163 0.00108 -0.00167
Br37 0.00038 0.00257 -0.00103
Br38 -0.00024 0.00093 0.00233
Br39 0.00047 0.00017 0.00057
Br40 -0.00035 -0.00056 -0.00116
Br41 0.00007 -0.00122 0.00076
Br42 0.00004 0.00044 0.00298
Pb1 0.00004 -0.00051 -0.00004
Pb2 0.00037 0.00714 -0.01132
Pb3 -0.00011 0.00791 -0.01967
Pb4 -0.00002 -0.00245 -0.00026
Pb5 -0.00028 -0.00003 -0.00364
Pb6 -0.00004 0.00163 -0.00341

Br15 moved by 0.01500 0.00000 0.00002
B1 0.00078 -0.00028 0.00009
B2 -0.00114 0.00002 -0.00165
B3 -0.00175 0.00120 0.00100
B4 0.04056 -0.02330 -0.05015
B5 -0.00307 0.00104 -0.00019
B6 0.00090 0.00056 -0.00173
Cu1 0.00056 -0.00075 -0.00008
Cu2 0.00049 0.00004 0.00009
Cu3 -0.00012 -0.00031 0.00024
Cu4 -0.00039 0.00133 0.00014
Cu5 -0.00004 0.00016 0.00013
Cu6 0.00042 -0.00052 -0.00032
Br1 -0.00074 -0.00166 -0.00279
Br2 -0.00029 0.00421 0.00210
Br3 0.00111 -0.00297 0.00307
Br4 0.00215 0.00047 0.00101
Br5 0.00062 -0.00077 -0.00225
Br6 -0.00019 -0.00587 -0.00159
Br7 0.00036 0.00011 0.00243
Br8 0.00389 0.00453 -0.00283
Br9 -0.00025 -0.00087 -0.00135
Br10 0.00005 -0.00143 -0.00051
Br11 -0.00043 0.00016 0.00145
Br12 0.00067 -0.00057 -0.00207
Br13 0.00020 -0.00155 0.00126
Br14 0.00045 0.00098 -0.00014
Br15 -0.04102 0.01679 0.06756
Br16 -0.00654 0.00444 -0.00177
Br17 0.00304 -0.00238 0.00431
Br18 0.00318 0.00245 -0.00039
Br19 -0.00039 0.00153 -0.00103
Br20 -0.00007 -0.00182 -0.00095
Br21 -0.00040 -0.00165 0.00143
Br22 -0.00213 0.00147 -0.00290
Br23 0.00034 0.00023 -0.00088
Br24 -0.00046 -0.00058 0.00000
Br25 -0.00052 0.00010 0.00198
Br26 0.00059 0.00119 -0.00198
Br27 -0.00065 0.00015 0.00223
Br28 0.00018 0.00004 -0.00135
Br29 -0.00142 -0.00265 -0.00244
Br30 -0.00137 0.00272 0.00197
Br31 0.00271 0.00090 -0.01666
Br32 0.00035 0.00129 -0.00089
Br33 0.00003 0.00016 -0.00093
Br34 -0.00052 -0.00332 -0.00046
Br35 -0.00111 0.00143 0.00549
Br36 0.00181 0.00126 -0.00186
Br37 0.00045 0.00232 -0.00226
Br38 -0.00009 0.00037 0.00107
Br39 0.00040 0.00019 0.00074
Br40 -0.00030 -0.00045 -0.00135
Br41 0.00003 -0.00106 0.00084
Br42 0.00004 0.00016 0.00190
Pb1 -0.00003 0.00151 0.00121
Pb2 -0.00024 -0.00135 0.00083
Pb3 -0.00005 0.00067 0.00035
Pb4 -0.00027 0.00023 0.00103
Pb5 -0.00037 -0.00061 -0.00007
Pb6 -0.00007 0.00029 -0.00012

Br15 moved by -0.01500 0.00000 -0.00002
B1 0.00045 -0.00031 -0.00072
B2 -0.00046 -0.00030 -0.00024
B3 -0.00130 0.00123 0.00002
B4 -0.04015 0.02112 0.04881
B5 -0.00274 0.00080 -0.00108
B6 0.00123 0.00100 -0.00062
Cu1 0.00051 -0.00043 -0.00013
Cu2 0.00050 -0.00002 0.00007
Cu3 -0.00002 -0.00063 0.00013
Cu4 -0.00014 0.00082 -0.00020
Cu5 0.00001 0.00011 -0.00053
Cu6 0.00027 0.00029 -0.00062
Br1 -0.00092 -0.00166 -0.00358
Br2 -0.00039 0.00430 0.00194
Br3 0.00085 -0.00279 0.00276
Br4 -0.00239 -0.00233 0.00175
Br5 0.00062 -0.00065 -0.00227
Br6 -0.00017 -0.00562 -0.00142
Br7 0.00050 0.00019 0.00297
Br8 0.00374 0.00438 -0.00259
Br9 -0.00024 -0.00076 -0.00109
Br10 0.00005 -0.00142 -0.00057
Br11 -0.00045 0.00008 0.00151
Br12 0.00070 -0.00061 -0.00212
Br13 0.00014 -0.00145 0.00129
Br14 0.00034 0.00023 0.00021
Br15 0.04391 -0.01906 -0.07562
Br16 0.00828 0.00672 0.00363
Br17 0.00267 -0.00186 0.00367
Br18 -0.00189 0.00023 -0.00076
Br19 -0.00055 0.00165 -0.00058
Br20 -0.00008 -0.00171 -0.00085
Br21 -0.00057 -0.00156 0.00209
Br22 -0.00193 0.00125 -0.00265
Br23 0.00033 0.00024 -0.00057
Br24 -0.00051 -0.00104 0.00035
Br25 -0.00061 0.00029 0.00214
Br26 0.00059 0.00138 -0.00195
Br27 -0.00067 0.00026 0.00238
Br28 -0.00002 0.00073 0.00103
Br29 -0.00164 -0.00287 -0.00335
Br30 -0.00137 0.00252 0.00207
Br31 -0.00688 -0.00616 0.02185
Br32 0.00035 0.00127 -0.00115
Br33 0.00015 -0.00003 -0.00097
Br34 -0.00053 -0.00327 -0.00031
Br35 -0.00131 0.00151 0.00604
Br36 0.00153 0.00098 -0.00154
Br37 0.00031 0.00259 -0.00150
Br38 -0.00031 0.00071 0.00167
Br39 0.00042 0.00004 0.00089
Br40 -0.00047 -0.00074 -0.00054
Br41 0.00003 -0.00135 0.00095
Br42 0.00003 0.00069 0.00197
Pb1 -0.00002 0.00111 0.00067
Pb2 0.00026 0.00127 -0.00076
Pb3 -0.00004 0.00111 -0.00040
Pb4 0.00022 -0.00196 -0.00018
Pb5 -0.00016 -0.00066 -0.00187
Pb6 -0.00007 0.00017 0.00052

Br15 moved by -0.00057 0.01499 0.00000
B1 0.00052 -0.00026 -0.00052
B2 -0.00008 -0.00090 0.00007
B3 -0.00141 0.00122 0.00025
B4 -0.02271 0.04966 0.06101
B5 -0.00281 0.00082 -0.00092
B6 0.00132 0.00040 -0.00108
Cu1 0.00057 -0.00070 -0.00011
Cu2 0.00056 -0.00016 0.00002
Cu3 0.00005 -0.00066 -0.00001
Cu4 -0.00025 0.00119 -0.00023
Cu5 -0.00004 0.00055 -0.00020
Cu6 0.00035 -0.00010 -0.00042
Br1 -0.00095 -0.00166 -0.00360
Br2 -0.00055 0.00467 0.00200
Br3 0.00081 -0.00268 0.00275
Br4 0.00099 0.00274 -0.00078
Br5 0.00058 -0.00066 -0.00223
Br6 -0.00017 -0.00565 -0.00145
Br7 0.00047 0.00016 0.00284
Br8 0.00377 0.00442 -0.00264
Br9 -0.00025 -0.00078 -0.00115
Br10 0.00005 -0.00140 -0.00065
Br11 -0.00047 0.00018 0.00152
Br12 0.00068 -0.00054 -0.00210
Br13 0.00016 -0.00143 0.00130
Br14 0.00043 0.00014 0.00000
Br15 0.02037 -0.07893 -0.08117
Br16 -0.00260 0.02343 0.02519
Br17 0.00254 -0.00168 0.00324
Br18 0.00246 0.00636 0.00178
Br19 -0.00056 0.00140 -0.00078
Br20 -0.00007 -0.00176 -0.00088
Br21 -0.00052 -0.00157 0.00195
Br22 -0.00197 0.00129 -0.00271
Br23 0.00034 0.00020 -0.00068
Br24 -0.00047 -0.00099 0.00029
Br25 -0.00059 0.00020 0.00214
Br26 0.00049 0.00133 -0.00178
Br27 -0.00065 0.00013 0.00232
Br28 0.00007 0.00136 0.00143
Br29 -0.00154 -0.00276 -0.00302
Br30 -0.00140 0.00266 0.00225
Br31 0.00295 -0.00790 -0.00619
Br32 0.00035 0.00131 -0.00119
Br33 0.00008 0.00010 -0.00095
Br34 -0.00053 -0.00328 -0.00035
Br35 -0.00127 0.00150 0.00593
Br36 0.00159 0.00104 -0.00161
Br37 0.00039 0.00255 -0.00161
Br38 -0.00011 0.00071 0.00157
Br39 0.00042 -0.00004 0.00086
Br40 -0.00031 -0.00062 -0.00108
Br41 0.00002 -0.00116 0.00089
Br42 0.00002 0.00070 0.00190
Pb1 -0.00002 0.00109 0.00081
Pb2 -0.00052 0.00465 -0.00209
Pb3 -0.00005 0.00112 -0.00013
Pb4 -0.00020 -0.00050 0.00096
Pb5 -0.00027 -0.00058 -0.00165
Pb6 -0.00007 0.00003 0.00071

Br15 moved by 0.00057 -0.01499 0.00000
B1 0.00072 -0.00033 -0.00011
B2 -0.00152 0.00062 -0.00198
B3 -0.00164 0.00122 0.00078
B4 0.02421 -0.05095 -0.06302
B5 -0.00300 0.00102 -0.00035
B6 0.00082 0.00115 -0.00127
Cu1 0.00051 -0.00048 -0.00009
Cu2 0.00043 0.00018 0.00014
Cu3 -0.00018 -0.00027 0.00038
Cu4 -0.00028 0.00096 0.00017
Cu5 0.00001 -0.00029 -0.00020
Cu6 0.00034 -0.00013 -0.00051
Br1 -0.00071 -0.00166 -0.00276
Br2 -0.00013 0.00384 0.00205
Br3 0.00115 -0.00308 0.00308
Br4 -0.00126 -0.00464 0.00355
Br5 0.00066 -0.00076 -0.00230
Br6 -0.00019 -0.00584 -0.00156
Br7 0.00040 0.00014 0.00256
Br8 0.00386 0.00450 -0.00278
Br9 -0.00025 -0.00085 -0.00128
Br10 0.00005 -0.00144 -0.00043
Br11 -0.00041 0.00006 0.00144
Br12 0.00069 -0.00065 -0.00209
Br13 0.00018 -0.00157 0.00125
Br14 0.00036 0.00111 0.00005
Br15 -0.01884 0.07647 0.07380
Br16 0.00447 -0.01280 -0.02407
Br17 0.00317 -0.00257 0.00476
Br18 -0.00109 -0.00360 -0.00287
Br19 -0.00038 0.00178 -0.00082
Br20 -0.00008 -0.00177 -0.00093
Br21 -0.00044 -0.00164 0.00157
Br22 -0.00209 0.00143 -0.00285
Br23 0.00033 0.00026 -0.00078
Br24 -0.00051 -0.00064 0.00002
Br25 -0.00055 0.00019 0.00199
Br26 0.00070 0.00124 -0.00216
Br27 -0.00067 0.00028 0.00228
Br28 0.00009 -0.00060 -0.00170
Br29 -0.00152 -0.00276 -0.00278
Br30 -0.00134 0.00260 0.00179
Br31 -0.00703 0.00248 0.01180
Br32 0.00034 0.00126 -0.00084
Br33 0.00009 0.00004 -0.00095
Br34 -0.00053 -0.00331 -0.00042
Br35 -0.00114 0.00144 0.00560
Br36 0.00175 0.00120 -0.00180
Br37 0.00037 0.00236 -0.00215
Br38 -0.00029 0.00037 0.00119
Br39 0.00040 0.00027 0.00077
Br40 -0.00045 -0.00056 -0.00081
Br41 0.00005 -0.00125 0.00090
Br42 0.00004 0.00017 0.00197
Pb1 -0.00003 0.00151 0.00106
Pb2 0.00057 -0.00484 0.00236
Pb3 -0.00004 0.00064 0.00010
Pb4 0.00015 -0.00123 -0.00012
Pb5 -0.00026 -0.00067 -0.00030
Pb6 -0.00007 0.00041 -0.00030

Br15 moved by -0.00030 -0.00359 0.01456
B1 0.00007 -0.00032 -0.00163
B2 0.00049 -0.00084 0.00207
B3 -0.00089 0.00108 -0.00100
B4 -0.04080 0.04006 0.14556
B5 -0.00244 0.00067 -0.00181
B6 0.00145 0.00210 0.00099
Cu1 0.00049 -0.00018 -0.00021
Cu2 0.00053 -0.00009 0.00002
Cu3 0.00011 -0.00093 -0.00004
Cu4 0.00005 0.00046 -0.00063
Cu5 0.00010 0.00018 -0.00106
Cu6 0.00021 0.00094 -0.00090
Br1 -0.00115 -0.00171 -0.00472
Br2 -0.00054 0.00442 0.00166
Br3 0.00076 -0.00286 0.00249
Br4 -0.00071 -0.00572 0.00224
Br5 0.00062 -0.00054 -0.00228
Br6 -0.00015 -0.00544 -0.00131
Br7 0.00066 0.00028 0.00359
Br8 0.00357 0.00422 -0.00238
Br9 -0.00024 -0.00071 -0.00085
Br10 0.00005 -0.00177 -0.00064
Br11 -0.00047 0.00002 0.00157
Br12 0.00073 -0.00064 -0.00216
Br13 0.00009 -0.00135 0.00133
Br14 0.00043 -0.00210 0.00110
Br15 0.06524 -0.05336 -0.19388
Br16 -0.00222 0.02135 0.00887
Br17 0.00222 -0.00125 0.00267
Br18 0.00049 0.00363 0.00075
Br19 -0.00070 0.00167 -0.00045
Br20 -0.00008 -0.00163 -0.00074
Br21 -0.00076 -0.00144 0.00271
Br22 -0.00170 0.00100 -0.00235
Br23 0.00033 0.00030 -0.00005
Br24 -0.00052 -0.00103 0.00168
Br25 -0.00069 0.00042 0.00231
Br26 0.00053 0.00153 -0.00186
Br27 -0.00069 0.00030 0.00252
Br28 -0.00035 0.00152 0.00357
Br29 -0.00186 -0.00312 -0.00451
Br30 -0.00126 0.00216 0.00172
Br31 -0.02095 -0.00584 0.03610
Br32 0.00035 0.00117 -0.00156
Br33 0.00023 -0.00017 -0.00099
Br34 -0.00051 -0.00308 -0.00013
Br35 -0.00147 0.00158 0.00652
Br36 0.00130 0.00075 -0.00126
Br37 0.00033 0.00265 -0.00115
Br38 -0.00026 0.00072 0.00222
Br39 0.00042 -0.00009 0.00105
Br40 -0.00055 -0.00101 -0.00006
Br41 0.00002 -0.00157 0.00105
Br42 0.00002 0.00084 0.00203
Pb1 -0.00002 0.00111 0.00011
Pb2 0.00035 0.00245 -0.00351
Pb3 -0.00007 0.00174 -0.00174
Pb4 0.00008 -0.00223 -0.00148
Pb5 -0.00017 -0.00089 -0.00260
Pb6 -0.00010 0.00060 0.00142

Br15 moved by 0.00030 0.00359 -0.01456
B1 0.00116 -0.00027 0.00099
B2 -0.00208 0.00057 -0.00394
B3 -0.00216 0.00134 0.00201
B4 0.04555 -0.04683 -0.15481
B5 -0.00338 0.00118 0.00054
B6 0.00067 -0.00051 -0.00332
Cu1 0.00059 -0.00100 0.00000
Cu2 0.00046 0.00011 0.00013
Cu3 -0.00025 0.00000 0.00040
Cu4 -0.00057 0.00169 0.00056
Cu5 -0.00013 0.00009 0.00065
Cu6 0.00048 -0.00117 -0.00005
Br1 -0.00051 -0.00162 -0.00166
Br2 -0.00014 0.00408 0.00238
Br3 0.00122 -0.00292 0.00335
Br4 0.00046 0.00388 0.00047
Br5 0.00062 -0.00088 -0.00225
Br6 -0.00020 -0.00606 -0.00171
Br7 0.00021 0.00002 0.00182
Br8 0.00406 0.00470 -0.00304
Br9 -0.00025 -0.00092 -0.00159
Br10 0.00005 -0.00109 -0.00044
Br11 -0.00041 0.00022 0.00139
Br12 0.00065 -0.00055 -0.00204
Br13 0.00025 -0.00165 0.00122
Br14 0.00036 0.00324 -0.00101
Br15 -0.06754 0.05599 0.19430
Br16 0.00408 -0.01037 -0.00704
Br17 0.00349 -0.00300 0.00531
Br18 0.00080 -0.00107 -0.00199
Br19 -0.00025 0.00152 -0.00115
Br20 -0.00006 -0.00190 -0.00106
Br21 -0.00021 -0.00177 0.00082
Br22 -0.00236 0.00172 -0.00321
Br23 0.00034 0.00017 -0.00140
Br24 -0.00046 -0.00057 -0.00130
Br25 -0.00045 -0.00003 0.00182
Br26 0.00065 0.00103 -0.00208
Br27 -0.00063 0.00011 0.00209
Br28 0.00048 -0.00070 -0.00378
Br29 -0.00120 -0.00240 -0.00129
Br30 -0.00147 0.00308 0.00229
Br31 0.01755 0.00060 -0.03151
Br32 0.00035 0.00139 -0.00048
Br33 -0.00006 0.00031 -0.00090
Br34 -0.00054 -0.00351 -0.00064
Br35 -0.00095 0.00137 0.00501
Br36 0.00205 0.00149 -0.00215
Br37 0.00044 0.00226 -0.00262
Br38 -0.00015 0.00035 0.00050
Br39 0.00040 0.00032 0.00058
Br40 -0.00022 -0.00018 -0.00182
Br41 0.00004 -0.00083 0.00073
Br42 0.00005 0.00000 0.00183
Pb1 -0.00003 0.00152 0.00176
Pb2 -0.00031 -0.00256 0.00359
Pb3 -0.00002 0.00005 0.00167
Pb4 -0.00012 0.00049 0.00236
Pb5 -0.00036 -0.00040 0.00068
Pb6 -0.00004 -0.00011 -0.00100

Br16 moved by 0.01500 0.00000 0.00002
B1 0.00061 -0.00028 -0.00031
B2 -0.00086 -0.00057 -0.00100
B3 -0.00155 0.00123 0.00057
B4 0.03021 0.02952 0.00977
B5 -0.00291 0.00090 -0.00064
B6 0.00119 -0.00004 -0.00154
Cu1 0.00055 -0.00072 -0.00005
Cu2 0.00052 -0.00011 0.00008
Cu3 0.00001 -0.00062 0.00010
Cu4 -0.00025 0.00116 -0.00008
Cu5 -0.00012 0.00050 -0.00007
Cu6 0.00033 -0.00018 -0.00034
Br1 -0.00079 -0.00164 -0.00311
Br2 -0.00034 0.00439 0.00209
Br3 0.00087 -0.00263 0.00283
Br4 0.00201 -0.00120 0.00199
Br5 0.00062 -0.00067 -0.00226
Br6 -0.00018 -0.00573 -0.00151
Br7 0.00043 0.00015 0.00269
Br8 0.00382 0.00446 -0.00271
Br9 -0.00024 -0.00081 -0.00121
Br10 0.00005 -0.00139 -0.00053
Br11 -0.00045 0.00017 0.00148
Br12 0.00068 -0.00055 -0.00211
Br13 0.00017 -0.00144 0.00127
Br14 0.00043 0.00060 0.00002
Br15 -0.00639 -0.00500 -0.00874
Br16 -0.02304 -0.03966 -0.00143
Br17 0.00340 -0.00059 0.00419
Br18 0.00044 0.00125 -0.00050
Br19 -0.00074 0.00153 -0.00082
Br20 -0.00007 -0.00177 -0.00090
Br21 -0.00047 -0.00161 0.00173
Br22 -0.00203 0.00136 -0.00278
Br23 0.00035 0.00023 -0.00075
Br24 -0.00041 -0.00079 0.00009
Br25 -0.00059 0.00021 0.00210
Br26 0.00050 0.00130 -0.00192
Br27 -0.00065 0.00012 0.00229
Br28 0.00011 0.00025 -0.00026
Br29 -0.00149 -0.00262 -0.00262
Br30 -0.00139 0.00305 0.00222
Br31 -0.00244 0.01487 -0.00158
Br32 0.00036 0.00134 -0.00099
Br33 0.00009 0.00011 -0.00098
Br34 -0.00053 -0.00331 -0.00039
Br35 -0.00121 0.00148 0.00577
Br36 0.00168 0.00113 -0.00172
Br37 0.00039 0.00243 -0.00191
Br38 -0.00022 0.00049 0.00145
Br39 0.00042 0.00003 0.00080
Br40 -0.00029 -0.00066 -0.00117
Br41 0.00003 -0.00116 0.00087
Br42 0.00003 0.00048 0.00196
Pb1 -0.00003 0.00128 0.00091
Pb2 -0.00023 0.00009 0.00015
Pb3 -0.00005 0.00084 0.00002
Pb4 0.00000 -0.00073 0.00019
Pb5 -0.00028 -0.00055 -0.00092
Pb6 -0.00007 0.00011 0.00022

Br16 moved by -0.01500 0.00000 -0.00002
B1 0.00063 -0.00032 -0.00031
B2 -0.00077 0.00033 -0.00092
B3 -0.00151 0.00121 0.00047
B4 -0.02984 -0.03228 -0.01074
B5 -0.00291 0.00095 -0.00062
B6 0.00093 0.00161 -0.00082
Cu1 0.00052 -0.00047 -0.00016
Cu2 0.00047 0.00014 0.00008
Cu3 -0.00015 -0.00030 0.00027
Cu4 -0.00028 0.00099 0.00003
Cu5 0.00009 -0.00025 -0.00033
Cu6 0.00037 -0.00006 -0.00060
Br1 -0.00087 -0.00168 -0.00324
Br2 -0.00033 0.00410 0.00195
Br3 0.00110 -0.00315 0.00301
Br4 -0.00225 -0.00058 0.00085
Br5 0.00062 -0.00075 -0.00227
Br6 -0.00018 -0.00576 -0.00151
Br7 0.00043 0.00015 0.00271
Br8 0.00381 0.00446 -0.00271
Br9 -0.00025 -0.00083 -0.00123
Br10 0.00005 -0.00146 -0.00054
Br11 -0.00043 0.00007 0.00148
Br12 0.00070 -0.00064 -0.00209
Br13 0.00017 -0.00156 0.00127
Br14 0.00036 0.00063 0.00006
Br15 0.00842 0.00256 -0.00010
Br16 0.02567 0.05167 0.00343
Br17 0.00231 -0.00371 0.00381
Br18 0.00088 0.00133 -0.00070
Br19 -0.00020 0.00165 -0.00078
Br20 -0.00008 -0.00175 -0.00090
Br21 -0.00049 -0.00160 0.00178
Br22 -0.00204 0.00137 -0.00278
Br23 0.00033 0.00023 -0.00071
Br24 -0.00057 -0.00082 0.00025
Br25 -0.00054 0.00018 0.00203
Br26 0.00069 0.00127 -0.00203
Br27 -0.00067 0.00029 0.00232
Br28 0.00005 0.00051 -0.00009
Br29 -0.00157 -0.00290 -0.00317
Br30 -0.00135 0.00218 0.00181
Br31 -0.00172 -0.02012 0.00698
Br32 0.00034 0.00123 -0.00104
Br33 0.00009 0.00003 -0.00091
Br34 -0.00053 -0.00329 -0.00037
Br35 -0.00120 0.00147 0.00575
Br36 0.00166 0.00111 -0.00169
Br37 0.00037 0.00247 -0.00187
Br38 -0.00018 0.00057 0.00129
Br39 0.00040 0.00021 0.00083
Br40 -0.00047 -0.00052 -0.00073
Br41 0.00004 -0.00125 0.00092
Br42 0.00003 0.00036 0.00191
Pb1 -0.00003 0.00134 0.00097
Pb2 0.00026 -0.00024 -0.00006
Pb3 -0.00004 0.00093 -0.00007
Pb4 -0.00004 -0.00097 0.00067
Pb5 -0.00026 -0.00072 -0.00098
Pb6 -0.00007 0.00036 0.00017

Br16 moved by -0.00057 0.01499 0.00000
B1 0.00050 -0.00023 -0.00052
B2 0.00056 -0.00179 0.00033
B3 -0.00142 0.00133 0.00036
B4 0.03156 0.21639 0.05352
B5 -0.00275 0.00069 -0.00115
B6 0.00204 -0.00190 -0.00160
Cu1 0.00061 -0.00104 0.00002
Cu2 0.00066 -0.00053 0.00000
Cu3 0.00026 -0.00106 -0.00030
Cu4 -0.00026 0.00137 -0.00070
Cu5 -0.00024 0.00169 0.00003
Cu6 0.00026 -0.00025 -0.00009
Br1 -0.00091 -0.00154 -0.00351
Br2 -0.00096 0.00545 0.00216
Br3 0.00041 -0.00192 0.00235
Br4 -0.00076 -0.00248 -0.00192
Br5 0.00053 -0.00056 -0.00221
Br6 -0.00016 -0.00554 -0.00139
Br7 0.00048 0.00015 0.00281
Br8 0.00375 0.00441 -0.00259
Br9 -0.00024 -0.00070 -0.00106
Br10 0.00004 -0.00106 -0.00067
Br11 -0.00051 0.00033 0.00153
Br12 0.00066 -0.00039 -0.00216
Br13 0.00017 -0.00126 0.00131
Br14 0.00037 0.00039 -0.00026
Br15 0.00011 0.01722 0.01676
Br16 -0.04568 -0.26747 -0.06538
Br17 0.00361 0.00243 0.00349
Br18 0.00071 0.00223 0.00071
Br19 -0.00065 0.00114 -0.00121
Br20 -0.00007 -0.00175 -0.00088
Br21 -0.00049 -0.00160 0.00194
Br22 -0.00196 0.00128 -0.00272
Br23 0.00033 0.00020 -0.00084
Br24 -0.00051 -0.00116 -0.00057
Br25 -0.00061 0.00024 0.00223
Br26 0.00029 0.00140 -0.00157
Br27 -0.00062 -0.00011 0.00234
Br28 0.00006 -0.00025 0.00101
Br29 -0.00152 -0.00238 -0.00258
Br30 -0.00169 0.00393 0.00268
Br31 0.01362 0.02930 -0.00330
Br32 0.00036 0.00153 -0.00114
Br33 0.00010 0.00021 -0.00106
Br34 -0.00054 -0.00337 -0.00039
Br35 -0.00133 0.00153 0.00605
Br36 0.00159 0.00103 -0.00162
Br37 0.00038 0.00254 -0.00147
Br38 -0.00021 0.00053 0.00232
Br39 0.00045 -0.00028 0.00081
Br40 -0.00008 -0.00081 -0.00163
Br41 0.00000 -0.00105 0.00083
Br42 0.00001 0.00129 0.00200
Pb1 -0.00001 0.00067 0.00061
Pb2 0.00009 0.00330 0.00109
Pb3 -0.00004 0.00081 0.00023
Pb4 0.00000 -0.00179 -0.00189
Pb5 -0.00027 0.00001 -0.00202
Pb6 -0.00007 -0.00073 0.00092

Br16 moved by 0.00057 -0.01499 0.00000
B1 0.00074 -0.00036 -0.00011
B2 -0.00218 0.00152 -0.00224
B3 -0.00163 0.00110 0.00068
B4 -0.02709 -0.20267 -0.04898
B5 -0.00307 0.00115 -0.00012
B6 0.00009 0.00346 -0.00076
Cu1 0.00047 -0.00015 -0.00023
Cu2 0.00033 0.00056 0.00016
Cu3 -0.00040 0.00013 0.00067
Cu4 -0.00026 0.00076 0.00064
Cu5 0.00021 -0.00141 -0.00043
Cu6 0.00043 0.00002 -0.00085
Br1 -0.00076 -0.00180 -0.00284
Br2 0.00029 0.00304 0.00189
Br3 0.00155 -0.00384 0.00348
Br4 0.00051 0.00073 0.00461
Br5 0.00071 -0.00086 -0.00232
Br6 -0.00020 -0.00595 -0.00162
Br7 0.00039 0.00015 0.00259
Br8 0.00389 0.00451 -0.00284
Br9 -0.00025 -0.00093 -0.00138
Br10 0.00005 -0.00178 -0.00040
Br11 -0.00036 -0.00009 0.00143
Br12 0.00071 -0.00079 -0.00204
Br13 0.00018 -0.00174 0.00123
Br14 0.00042 0.00084 0.00033
Br15 0.00188 -0.01920 -0.02507
Br16 0.04369 0.26196 0.06165
Br17 0.00205 -0.00687 0.00449
Br18 0.00061 0.00035 -0.00190
Br19 -0.00030 0.00203 -0.00038
Br20 -0.00008 -0.00177 -0.00093
Br21 -0.00047 -0.00161 0.00158
Br22 -0.00210 0.00144 -0.00283
Br23 0.00034 0.00027 -0.00061
Br24 -0.00047 -0.00045 0.00091
Br25 -0.00052 0.00016 0.00190
Br26 0.00090 0.00116 -0.00237
Br27 -0.00069 0.00052 0.00227
Br28 0.00009 0.00100 -0.00136
Br29 -0.00154 -0.00314 -0.00321
Br30 -0.00105 0.00131 0.00136
Br31 -0.01714 -0.03383 0.00855
Br32 0.00034 0.00104 -0.00088
Br33 0.00007 -0.00007 -0.00083
Br34 -0.00051 -0.00322 -0.00037
Br35 -0.00109 0.00141 0.00547
Br36 0.00175 0.00121 -0.00179
Br37 0.00038 0.00236 -0.00231
Br38 -0.00019 0.00054 0.00043
Br39 0.00037 0.00052 0.00082
Br40 -0.00068 -0.00038 -0.00027
Br41 0.00007 -0.00136 0.00095
Br42 0.00005 -0.00044 0.00187
Pb1 -0.00004 0.00194 0.00127
Pb2 -0.00006 -0.00341 -0.00099
Pb3 -0.00006 0.00096 -0.00027
Pb4 -0.00004 0.00008 0.00274
Pb5 -0.00026 -0.00127 0.00011
Pb6 -0.00008 0.00119 -0.00053

Br16 moved by -0.00030 -0.00359 0.01456
B1 0.00053 -0.00031 -0.00054
B2 -0.00099 -0.00074 -0.00118
B3 -0.00137 0.00122 0.00018
B4 0.00137 -0.00410 0.02459
B5 -0.00281 0.00085 -0.00088
B6 0.00105 0.00139 -0.00054
Cu1 0.00053 -0.00047 -0.00015
Cu2 0.00051 0.00006 0.00004
Cu3 -0.00016 -0.00033 0.00028
Cu4 -0.00013 0.00069 0.00017
Cu5 0.00010 0.00022 -0.00012
Cu6 0.00033 0.00010 -0.00056
Br1 -0.00071 -0.00147 -0.00306
Br2 -0.00035 0.00436 0.00206
Br3 0.00096 -0.00297 0.00284
Br4 0.00051 -0.00176 0.00633
Br5 0.00059 -0.00073 -0.00224
Br6 -0.00017 -0.00567 -0.00146
Br7 0.00047 0.00017 0.00286
Br8 0.00377 0.00442 -0.00265
Br9 -0.00025 -0.00079 -0.00117
Br10 0.00005 -0.00145 -0.00066
Br11 -0.00045 0.00008 0.00151
Br12 0.00069 -0.00062 -0.00209
Br13 0.00016 -0.00155 0.00128
Br14 0.00040 0.00017 0.00018
Br15 -0.00124 0.01855 0.00452
Br16 0.01012 0.00902 -0.03787
Br17 0.00311 -0.00152 0.00435
Br18 0.00060 0.00175 -0.00024
Br19 -0.00076 0.00050 0.00171
Br20 -0.00008 -0.00173 -0.00088
Br21 -0.00054 -0.00157 0.00197
Br22 -0.00197 0.00130 -0.00271
Br23 0.00034 0.00022 -0.00061
Br24 -0.00047 -0.00098 0.00049
Br25 -0.00065 0.00028 0.00208
Br26 0.00069 0.00126 -0.00232
Br27 -0.00065 0.00033 0.00227
Br28 0.00008 0.00053 0.00017
Br29 -0.00161 -0.00289 -0.00339
Br30 -0.00131 0.00228 0.00187
Br31 -0.01040 -0.02138 -0.00008
Br32 0.00035 0.00130 -0.00122
Br33 0.00010 0.00000 -0.00093
Br34 -0.00053 -0.00327 -0.00033
Br35 -0.00126 0.00150 0.00591
Br36 0.00158 0.00102 -0.00160
Br37 0.00038 0.00252 -0.00168
Br38 -0.00021 0.00065 0.00160
Br39 0.00040 -0.00003 0.00091
Br40 -0.00039 -0.00054 -0.00095
Br41 0.00004 -0.00128 0.00092
Br42 0.00003 0.00067 0.00189
Pb1 -0.00002 0.00116 0.00084
Pb2 -0.00001 0.00046 -0.00065
Pb3 -0.00005 0.00115 -0.00030
Pb4 0.00000 -0.00150 -0.00002
Pb5 -0.00027 -0.00068 -0.00147
Pb6 -0.00008 0.00015 0.00076

Br16 moved by 0.00030 0.00359 -0.01456
B1 0.00071 -0.00029 -0.00008
B2 -0.00068 0.00051 -0.00083
B3 -0.00168 0.00121 0.00086
B4 -0.00059 0.00069 -0.02577
B5 -0.00300 0.00100 -0.00038
B6 0.00107 0.00019 -0.00183
Cu1 0.00055 -0.00071 -0.00005
Cu2 0.00048 -0.00003 0.00012
Cu3 0.00002 -0.00060 0.00009
Cu4 -0.00040 0.00146 -0.00023
Cu5 -0.00013 0.00003 -0.00029
Cu6 0.00036 -0.00034 -0.00038
Br1 -0.00095 -0.00185 -0.00326
Br2 -0.00031 0.00412 0.00200
Br3 0.00101 -0.00281 0.00300
Br4 -0.00072 -0.00003 -0.00341
Br5 0.00065 -0.00069 -0.00229
Br6 -0.00018 -0.00582 -0.00156
Br7 0.00039 0.00013 0.00253
Br8 0.00386 0.00450 -0.00277
Br9 -0.00025 -0.00085 -0.00127
Br10 0.00005 -0.00140 -0.00041
Br11 -0.00043 0.00016 0.00145
Br12 0.00068 -0.00057 -0.00210
Br13 0.00019 -0.00146 0.00127
Br14 0.00039 0.00107 -0.00011
Br15 0.00319 -0.02062 -0.01326
Br16 -0.00807 0.00325 0.03990
Br17 0.00261 -0.00279 0.00372
Br18 0.00071 0.00083 -0.00096
Br19 -0.00018 0.00273 -0.00347
Br20 -0.00007 -0.00179 -0.00093
Br21 -0.00042 -0.00164 0.00154
Br22 -0.00209 0.00142 -0.00285
Br23 0.00033 0.00024 -0.00084
Br24 -0.00051 -0.00063 -0.00015
Br25 -0.00049 0.00011 0.00204
Br26 0.00049 0.00130 -0.00162
Br27 -0.00067 0.00008 0.00234
Br28 0.00008 0.00022 -0.00053
Br29 -0.00145 -0.00263 -0.00240
Br30 -0.00143 0.00295 0.00216
Br31 0.00647 0.01613 0.00563
Br32 0.00035 0.00126 -0.00081
Br33 0.00007 0.00013 -0.00096
Br34 -0.00053 -0.00332 -0.00044
Br35 -0.00115 0.00145 0.00561
Br36 0.00177 0.00122 -0.00181
Br37 0.00038 0.00238 -0.00211
Br38 -0.00019 0.00041 0.00114
Br39 0.00042 0.00027 0.00072
Br40 -0.00038 -0.00064 -0.00093
Br41 0.00003 -0.00113 0.00087
Br42 0.00004 0.00017 0.00198
Pb1 -0.00003 0.00147 0.00104
Pb2 0.00004 -0.00061 0.00076
Pb3 -0.00004 0.00061 0.00025
Pb4 -0.00004 -0.00020 0.00087
Pb5 -0.00027 -0.00058 -0.00043
Pb6 -0.00006 0.00032 -0.00038

Br17 moved by 0.01500 0.00000 0.00002
B1 0.00035 -0.00034 -0.00094
B2 0.07048 -0.05617 0.05738
B3 -0.00138 0.00114 0.00012
B4 0.00047 0.00106 0.00042
B5 -0.00270 0.00088 -0.00111
B6 0.00093 0.00168 -0.00084
Cu1 0.00052 -0.00069 -0.00001
Cu2 0.00078 -0.00044 0.00005
Cu3 -0.00003 -0.00088 -0.00046
Cu4 -0.00008 0.00163 -0.00032
Cu5 -0.00008 0.00053 -0.00029
Cu6 0.00029 0.00007 -0.00043
Br1 0.00208 -0.00669 0.01500
Br2 0.00467 -0.01334 0.00724
Br3 0.00101 -0.00314 0.00308
Br4 -0.00006 -0.00072 0.00128
Br5 0.00001 -0.00075 -0.00249
Br6 -0.00017 -0.00567 -0.00145
Br7 0.00055 0.00022 0.00308
Br8 0.00369 0.00434 -0.00255
Br9 -0.00024 -0.00079 -0.00093
Br10 0.00005 -0.00151 0.00013
Br11 -0.00054 0.00026 0.00155
Br12 0.00074 -0.00044 -0.00228
Br13 0.00019 -0.00141 0.00129
Br14 0.00036 0.00126 0.00056
Br15 0.00119 -0.00144 -0.00509
Br16 0.00145 0.00632 0.00132
Br17 -0.07776 0.07472 -0.07943
Br18 0.00066 0.00116 -0.00070
Br19 -0.00042 0.00148 -0.00077
Br20 -0.00008 -0.00168 -0.00080
Br21 -0.00055 -0.00156 0.00202
Br22 -0.00188 0.00121 -0.00258
Br23 0.00033 0.00035 -0.00044
Br24 -0.00048 -0.00062 0.00014
Br25 -0.00054 0.00027 0.00217
Br26 0.00153 0.00026 0.00045
Br27 -0.00069 -0.00003 0.00241
Br28 0.00008 0.00026 -0.00013
Br29 -0.00164 -0.00293 -0.00319
Br30 -0.00122 0.00208 0.00182
Br31 -0.00200 -0.00291 0.00278
Br32 0.00035 0.00125 -0.00064
Br33 0.00013 0.00007 -0.00101
Br34 -0.00052 -0.00321 -0.00032
Br35 -0.00130 0.00151 0.00612
Br36 0.00158 0.00103 -0.00160
Br37 0.00038 0.00247 -0.00176
Br38 -0.00020 0.00034 0.00143
Br39 0.00044 -0.00005 0.00085
Br40 -0.00033 -0.00072 -0.00098
Br41 0.00001 -0.00122 0.00089
Br42 0.00005 -0.00031 0.00237
Pb1 -0.00003 0.00167 0.00022
Pb2 0.00000 -0.00064 0.00048
Pb3 -0.00004 0.00055 -0.00069
Pb4 -0.00003 -0.00041 0.00047
Pb5 -0.00027 -0.00057 -0.00122
Pb6 -0.00007 0.00121 -0.00167

Br17 moved by -0.01500 0.00000 -0.00002
B1 0.00088 -0.00025 0.00032
B2 -0.07112 0.05326 -0.05653
B3 -0.00167 0.00130 0.00092
B4 0.00057 -0.00297 -0.00113
B5 -0.00312 0.00096 -0.00015
B6 0.00120 -0.00013 -0.00152
Cu1 0.00055 -0.00050 -0.00020
Cu2 0.00021 0.00047 0.00011
Cu3 -0.00011 -0.00004 0.00083
Cu4 -0.00045 0.00052 0.00027
Cu5 0.00005 -0.00028 -0.00011
Cu6 0.00040 -0.00031 -0.00051
Br1 -0.00398 0.00332 -0.02119
Br2 -0.00558 0.02161 -0.00312
Br3 0.00095 -0.00262 0.00275
Br4 -0.00018 -0.00105 0.00145
Br5 0.00122 -0.00065 -0.00202
Br6 -0.00019 -0.00583 -0.00157
Br7 0.00032 0.00008 0.00232
Br8 0.00394 0.00458 -0.00287
Br9 -0.00025 -0.00085 -0.00151
Br10 0.00005 -0.00133 -0.00121
Br11 -0.00034 -0.00002 0.00141
Br12 0.00063 -0.00074 -0.00192
Br13 0.00015 -0.00160 0.00125
Br14 0.00043 -0.00003 -0.00049
Br15 0.00081 -0.00083 -0.00363
Br16 0.00036 0.00471 0.00039
Br17 0.08301 -0.07613 0.08446
Br18 0.00065 0.00143 -0.00049
Br19 -0.00052 0.00170 -0.00084
Br20 -0.00007 -0.00184 -0.00101
Br21 -0.00041 -0.00165 0.00149
Br22 -0.00218 0.00152 -0.00297
Br23 0.00034 0.00011 -0.00101
Br24 -0.00049 -0.00100 0.00020
Br25 -0.00060 0.00011 0.00196
Br26 -0.00034 0.00233 -0.00444
Br27 -0.00063 0.00045 0.00220
Br28 0.00008 0.00049 -0.00022
Br29 -0.00141 -0.00259 -0.00260
Br30 -0.00152 0.00316 0.00222
Br31 -0.00199 -0.00242 0.00266
Br32 0.00034 0.00132 -0.00140
Br33 0.00004 0.00007 -0.00088
Br34 -0.00054 -0.00339 -0.00045
Br35 -0.00111 0.00144 0.00540
Br36 0.00176 0.00121 -0.00181
Br37 0.00038 0.00244 -0.00201
Br38 -0.00020 0.00073 0.00131
Br39 0.00039 0.00029 0.00078
Br40 -0.00043 -0.00046 -0.00092
Br41 0.00006 -0.00119 0.00089
Br42 0.00002 0.00116 0.00149
Pb1 -0.00002 0.00094 0.00166
Pb2 0.00003 0.00052 -0.00040
Pb3 -0.00006 0.00122 0.00065
Pb4 -0.00001 -0.00130 0.00037
Pb5 -0.00027 -0.00070 -0.00069
Pb6 -0.00007 -0.00075 0.00207

Br17 moved by -0.00057 0.01499 0.00000
B1 0.00092 -0.00026 0.00040
B2 -0.05479 0.09181 -0.07082
B3 -0.00169 0.00126 0.00091
B4 0.00110 -0.00215 -0.00153
B5 -0.00311 0.00102 -0.00010
B6 0.00163 -0.00087 -0.00105
Cu1 0.00060 -0.00061 -0.00030
Cu2 0.00045 0.00063 0.00020
Cu3 -0.00027 0.00056 0.00112
Cu4 -0.00043 -0.00020 0.00030
Cu5 0.00007 -0.00041 -0.00016
Cu6 0.00046 -0.00051 -0.00055
Br1 -0.00449 -0.00684 -0.00795
Br2 -0.01979 0.03520 -0.00765
Br3 0.00061 -0.00246 0.00224
Br4 -0.00014 -0.00129 0.00123
Br5 0.00035 0.00058 -0.00012
Br6 -0.00020 -0.00586 -0.00158
Br7 0.00030 0.00008 0.00227
Br8 0.00394 0.00457 -0.00289
Br9 -0.00025 -0.00086 -0.00156
Br10 0.00004 -0.00133 -0.00130
Br11 -0.00041 0.00003 0.00145
Br12 0.00060 -0.00077 -0.00186
Br13 0.00020 -0.00182 0.00127
Br14 0.00042 0.00006 -0.00028
Br15 0.00073 -0.00068 -0.00332
Br16 0.00249 0.01029 0.00271
Br17 0.07916 -0.12706 0.08666
Br18 0.00066 0.00149 -0.00056
Br19 -0.00064 0.00172 -0.00063
Br20 -0.00007 -0.00185 -0.00102
Br21 -0.00041 -0.00165 0.00150
Br22 -0.00220 0.00154 -0.00299
Br23 0.00034 0.00013 -0.00099
Br24 -0.00049 -0.00095 0.00018
Br25 -0.00055 0.00001 0.00183
Br26 0.00005 0.00278 -0.00482
Br27 -0.00064 0.00067 0.00217
Br28 0.00008 0.00058 -0.00023
Br29 -0.00146 -0.00253 -0.00272
Br30 -0.00168 0.00360 0.00225
Br31 -0.00175 -0.00176 0.00245
Br32 0.00029 0.00094 -0.00198
Br33 0.00001 0.00011 -0.00084
Br34 -0.00053 -0.00336 -0.00045
Br35 -0.00110 0.00142 0.00537
Br36 0.00177 0.00122 -0.00181
Br37 0.00038 0.00244 -0.00202
Br38 -0.00020 0.00075 0.00125
Br39 0.00036 0.00039 0.00080
Br40 -0.00044 -0.00038 -0.00092
Br41 0.00006 -0.00112 0.00090
Br42 0.00002 0.00089 0.00142
Pb1 -0.00002 0.00095 0.00176
Pb2 0.00002 0.00048 -0.00037
Pb3 -0.00005 0.00122 0.00061
Pb4 -0.00001 -0.00144 0.00060
Pb5 -0.00027 -0.00075 -0.00066
Pb6 -0.00004 0.00037 0.00216

Br17 moved by 0.00057 -0.01499 0.00000
B1 0.00032 -0.00033 -0.00102
B2 0.05664 -0.09436 0.07325
B3 -0.00137 0.00118 0.00013
B4 -0.00003 0.00022 0.00080
B5 -0.00270 0.00083 -0.00116
B6 0.00051 0.00240 -0.00131
Cu1 0.00047 -0.00058 0.00010
Cu2 0.00055 -0.00062 -0.00006
Cu3 0.00012 -0.00145 -0.00075
Cu4 -0.00010 0.00234 -0.00036
Cu5 -0.00011 0.00067 -0.00024
Cu6 0.00024 0.00026 -0.00039
Br1 0.00273 0.00363 0.00131
Br2 0.01971 -0.02750 0.01195
Br3 0.00135 -0.00330 0.00359
Br4 -0.00009 -0.00048 0.00150
Br5 0.00088 -0.00202 -0.00445
Br6 -0.00016 -0.00563 -0.00144
Br7 0.00057 0.00022 0.00312
Br8 0.00370 0.00435 -0.00253
Br9 -0.00024 -0.00077 -0.00088
Br10 0.00006 -0.00151 0.00021
Br11 -0.00047 0.00022 0.00152
Br12 0.00078 -0.00041 -0.00233
Br13 0.00014 -0.00120 0.00128
Br14 0.00037 0.00115 0.00034
Br15 0.00126 -0.00158 -0.00538
Br16 -0.00059 0.00093 -0.00094
Br17 -0.07748 0.12557 -0.08295
Br18 0.00066 0.00110 -0.00063
Br19 -0.00031 0.00146 -0.00098
Br20 -0.00008 -0.00168 -0.00079
Br21 -0.00055 -0.00156 0.00202
Br22 -0.00187 0.00118 -0.00256
Br23 0.00033 0.00033 -0.00046
Br24 -0.00048 -0.00067 0.00017
Br25 -0.00059 0.00037 0.00229
Br26 0.00113 -0.00020 0.00082
Br27 -0.00068 -0.00026 0.00243
Br28 0.00008 0.00017 -0.00011
Br29 -0.00160 -0.00298 -0.00307
Br30 -0.00107 0.00165 0.00178
Br31 -0.00224 -0.00354 0.00298
Br32 0.00041 0.00163 -0.00007
Br33 0.00017 0.00003 -0.00106
Br34 -0.00052 -0.00323 -0.00032
Br35 -0.00131 0.00152 0.00615
Br36 0.00158 0.00103 -0.00160
Br37 0.00038 0.00246 -0.00175
Br38 -0.00020 0.00031 0.00149
Br39 0.00046 -0.00015 0.00083
Br40 -0.00032 -0.00080 -0.00099
Br41 0.00000 -0.00128 0.00089
Br42 0.00004 -0.00003 0.00243
Pb1 -0.00004 0.00166 0.00013
Pb2 0.00001 -0.00059 0.00044
Pb3 -0.00004 0.00056 -0.00065
Pb4 -0.00003 -0.00028 0.00023
Pb5 -0.00027 -0.00051 -0.00125
Pb6 -0.00011 0.00007 -0.00173

Br17 moved by -0.00030 -0.00359 0.01456
B1 0.00023 -0.00039 -0.00126
B2 0.06780 -0.09276 0.11073
B3 -0.00130 0.00104 -0.00014
B4 0.00062 0.00262 0.00118
B5 -0.00257 0.00093 -0.00135
B6 0.00094 0.00194 -0.00051
Cu1 0.00053 -0.00080 0.00001
Cu2 0.00119 -0.00054 0.00006
Cu3 0.00002 -0.00063 -0.00033
Cu4 -0.00021 0.00158 -0.00024
Cu5 -0.00005 0.00053 -0.00035
Cu6 0.00030 0.00008 -0.00046
Br1 0.01923 -0.00956 0.03105
Br2 0.00818 -0.00758 -0.00068
Br3 0.00111 -0.00307 0.00314
Br4 -0.00002 -0.00042 0.00127
Br5 -0.00036 0.00148 0.00057
Br6 -0.00017 -0.00567 -0.00143
Br7 0.00061 0.00026 0.00328
Br8 0.00362 0.00425 -0.00248
Br9 -0.00024 -0.00079 -0.00079
Br10 0.00003 -0.00164 0.00047
Br11 -0.00064 0.00044 0.00168
Br12 0.00077 -0.00035 -0.00237
Br13 0.00021 -0.00153 0.00126
Br14 0.00030 0.00161 0.00081
Br15 0.00137 -0.00196 -0.00608
Br16 0.00071 0.00387 0.00058
Br17 -0.09593 0.10820 -0.14422
Br18 0.00066 0.00105 -0.00089
Br19 -0.00042 0.00159 -0.00088
Br20 -0.00008 -0.00163 -0.00075
Br21 -0.00060 -0.00152 0.00218
Br22 -0.00182 0.00114 -0.00248
Br23 0.00032 0.00044 -0.00024
Br24 -0.00049 -0.00044 0.00021
Br25 -0.00061 0.00025 0.00219
Br26 0.00212 -0.00037 0.00203
Br27 -0.00068 -0.00007 0.00244
Br28 0.00007 0.00032 -0.00020
Br29 -0.00169 -0.00295 -0.00344
Br30 -0.00117 0.00186 0.00170
Br31 -0.00219 -0.00352 0.00294
Br32 0.00043 0.00085 -0.00048
Br33 0.00014 0.00010 -0.00102
Br34 -0.00050 -0.00312 -0.00027
Br35 -0.00135 0.00151 0.00630
Br36 0.00154 0.00099 -0.00155
Br37 0.00038 0.00247 -0.00172
Br38 -0.00020 0.00025 0.00135
Br39 0.00043 -0.00006 0.00089
Br40 -0.00034 -0.00071 -0.00095
Br41 -0.00001 -0.00120 0.00090
Br42 0.00006 -0.00083 0.00260
Pb1 -0.00004 0.00195 -0.00013
Pb2 0.00001 -0.00133 0.00058
Pb3 -0.00002 0.00036 -0.00121
Pb4 -0.00004 -0.00018 0.00083
Pb5 -0.00026 -0.00063 -0.00130
Pb6 0.00008 0.00227 -0.00304

Br17 moved by 0.00030 0.00359 -0.01456
B1 0.00101 -0.00020 0.00065
B2 -0.06401 0.08668 -0.10819
B3 -0.00175 0.00139 0.00118
B4 0.00043 -0.00453 -0.00187
B5 -0.00325 0.00092 0.00010
B6 0.00119 -0.00040 -0.00186
Cu1 0.00054 -0.00037 -0.00022
Cu2 -0.00021 0.00057 0.00009
Cu3 -0.00016 -0.00029 0.00069
Cu4 -0.00032 0.00056 0.00018
Cu5 0.00002 -0.00028 -0.00006
Cu6 0.00040 -0.00032 -0.00048
Br1 -0.02027 0.00609 -0.03652
Br2 -0.00885 0.01619 0.00459
Br3 0.00086 -0.00270 0.00269
Br4 -0.00021 -0.00136 0.00146
Br5 0.00162 -0.00296 -0.00517
Br6 -0.00018 -0.00583 -0.00159
Br7 0.00026 0.00004 0.00211
Br8 0.00402 0.00467 -0.00295
Br9 -0.00025 -0.00084 -0.00165
Br10 0.00006 -0.00121 -0.00155
Br11 -0.00023 -0.00021 0.00128
Br12 0.00060 -0.00084 -0.00182
Br13 0.00013 -0.00147 0.00129
Br14 0.00049 -0.00039 -0.00075
Br15 0.00062 -0.00031 -0.00264
Br16 0.00111 0.00711 0.00108
Br17 0.09567 -0.10658 0.14728
Br18 0.00065 0.00154 -0.00030
Br19 -0.00053 0.00160 -0.00073
Br20 -0.00007 -0.00189 -0.00106
Br21 -0.00036 -0.00169 0.00133
Br22 -0.00225 0.00159 -0.00308
Br23 0.00035 0.00002 -0.00122
Br24 -0.00049 -0.00117 0.00012
Br25 -0.00053 0.00014 0.00193
Br26 -0.00099 0.00300 -0.00612
Br27 -0.00064 0.00049 0.00216
Br28 0.00008 0.00043 -0.00015
Br29 -0.00136 -0.00256 -0.00234
Br30 -0.00157 0.00340 0.00234
Br31 -0.00181 -0.00182 0.00250
Br32 0.00027 0.00171 -0.00157
Br33 0.00003 0.00004 -0.00088
Br34 -0.00056 -0.00348 -0.00050
Br35 -0.00106 0.00143 0.00522
Br36 0.00181 0.00125 -0.00187
Br37 0.00039 0.00243 -0.00206
Br38 -0.00020 0.00082 0.00139
Br39 0.00040 0.00030 0.00074
Br40 -0.00042 -0.00047 -0.00095
Br41 0.00007 -0.00121 0.00088
Br42 0.00001 0.00168 0.00126
Pb1 -0.00001 0.00066 0.00203
Pb2 0.00002 0.00121 -0.00048
Pb3 -0.00007 0.00141 0.00117
Pb4 -0.00001 -0.00153 0.00001
Pb5 -0.00027 -0.00063 -0.00060
Pb6 -0.00022 -0.00180 0.00346

Br18 moved by 0.01500 0.00000 0.00002
B1 0.00062 -0.00029 -0.00030
B2 -0.00081 -0.00016 -0.00098
B3 -0.00153 0.00122 0.00052
B4 0.00112 -0.00113 -0.00019
B5 -0.00298 0.00092 -0.00062
B6 0.00146 0.00092 -0.00142
Cu1 0.00054 -0.00060 -0.00010
Cu2 0.00050 0.00001 0.00008
Cu3 -0.00007 -0.00047 0.00018
Cu4 -0.00026 0.00108 -0.00003
Cu5 -0.00002 0.00014 -0.00020
Cu6 0.00035 -0.00012 -0.00047
Br1 -0.00083 -0.00166 -0.00316
Br2 -0.00034 0.00426 0.00203
Br3 0.00096 -0.00294 0.00305
Br4 -0.00010 -0.00088 0.00135
Br5 0.00062 -0.00071 -0.00226
Br6 -0.00017 -0.00576 -0.00151
Br7 0.00043 0.00015 0.00269
Br8 0.00382 0.00446 -0.00271
Br9 -0.00028 -0.00081 -0.00123
Br10 0.00001 -0.00144 -0.00054
Br11 -0.00044 0.00012 0.00148
Br12 0.00069 -0.00059 -0.00209
Br13 0.00017 -0.00150 0.00127
Br14 0.00040 0.00060 0.00003
Br15 0.00354 0.00068 -0.00402
Br16 0.00069 0.00555 0.00080
Br17 0.00286 -0.00213 0.00400
Br18 -0.04621 -0.00254 -0.00096
Br19 -0.00047 0.00159 -0.00081
Br20 -0.00007 -0.00177 -0.00091
Br21 -0.00047 -0.00160 0.00176
Br22 -0.00203 0.00136 -0.00278
Br23 0.00034 0.00023 -0.00073
Br24 -0.00047 -0.00080 0.00016
Br25 -0.00057 0.00020 0.00206
Br26 0.00059 0.00128 -0.00197
Br27 -0.00066 0.00020 0.00230
Br28 0.00308 0.00040 -0.00007
Br29 0.00077 -0.00193 -0.00358
Br30 -0.00013 0.00323 0.00103
Br31 -0.00194 -0.00268 0.00268
Br32 0.00037 0.00129 -0.00101
Br33 0.00009 0.00007 -0.00095
Br34 -0.00052 -0.00330 -0.00039
Br35 -0.00112 0.00148 0.00570
Br36 0.00167 0.00112 -0.00170
Br37 0.00115 0.00244 -0.00187
Br38 0.01063 0.00047 0.00131
Br39 0.00041 0.00012 0.00081
Br40 -0.00038 -0.00059 -0.00095
Br41 0.00003 -0.00120 0.00089
Br42 -0.00046 0.00026 0.00191
Pb1 0.00011 0.00129 0.00095
Pb2 0.00004 -0.00004 0.00007
Pb3 -0.00004 0.00089 -0.00001
Pb4 0.02600 -0.00004 0.00219
Pb5 -0.00056 -0.00063 -0.00096
Pb6 -0.00013 0.00027 0.00016

Br18 moved by -0.01500 0.00000 -0.00002
B1 0.00061 -0.00030 -0.00033
B2 -0.00080 -0.00011 -0.00091
B3 -0.00152 0.00122 0.00051
B4 -0.00008 -0.00084 -0.00052
B5 -0.00283 0.00093 -0.00066
B6 0.00067 0.00068 -0.00093
Cu1 0.00054 -0.00058 -0.00011
Cu2 0.00050 0.00002 0.00008
Cu3 -0.00007 -0.00046 0.00018
Cu4 -0.00026 0.00107 -0.00003
Cu5 -0.00001 0.00013 -0.00021
Cu6 0.00035 -0.00012 -0.00048
Br1 -0.00083 -0.00166 -0.00321
Br2 -0.00034 0.00424 0.00201
Br3 0.00101 -0.00284 0.00278
Br4 -0.00014 -0.00089 0.00137
Br5 0.00062 -0.00071 -0.00227
Br6 -0.00019 -0.00573 -0.00150
Br7 0.00044 0.00015 0.00271
Br8 0.00381 0.00445 -0.00271
Br9 -0.00021 -0.00082 -0.00120
Br10 0.00009 -0.00140 -0.00054
Br11 -0.00044 0.00012 0.00148
Br12 0.00069 -0.00059 -0.00210
Br13 0.00017 -0.00150 0.00127
Br14 0.00039 0.00063 0.00004
Br15 -0.00153 -0.00307 -0.00474
Br16 0.00113 0.00547 0.00090
Br17 0.00285 -0.00213 0.00399
Br18 0.04750 0.00432 -0.00212
Br19 -0.00047 0.00159 -0.00080
Br20 -0.00008 -0.00176 -0.00090
Br21 -0.00049 -0.00161 0.00176
Br22 -0.00203 0.00136 -0.00277
Br23 0.00033 0.00024 -0.00072
Br24 -0.00050 -0.00082 0.00017
Br25 -0.00057 0.00019 0.00207
Br26 0.00059 0.00128 -0.00197
Br27 -0.00066 0.00021 0.00231
Br28 -0.00293 0.00026 -0.00020
Br29 -0.00384 -0.00350 -0.00226
Br30 -0.00262 0.00201 0.00294
Br31 -0.00205 -0.00264 0.00276
Br32 0.00033 0.00127 -0.00103
Br33 0.00008 0.00007 -0.00095
Br34 -0.00054 -0.00329 -0.00038
Br35 -0.00130 0.00146 0.00584
Br36 0.00167 0.00112 -0.00170
Br37 -0.00038 0.00246 -0.00191
Br38 -0.01104 0.00056 0.00156
Br39 0.00041 0.00012 0.00082
Br40 -0.00038 -0.00059 -0.00095
Br41 0.00003 -0.00121 0.00089
Br42 0.00052 0.00065 0.00196
Pb1 -0.00017 0.00130 0.00091
Pb2 -0.00001 -0.00009 0.00004
Pb3 -0.00005 0.00087 -0.00004
Pb4 -0.02600 -0.00076 0.00049
Pb5 0.00003 -0.00059 -0.00094
Pb6 -0.00001 0.00017 0.00027

Br18 moved by -0.00057 0.01499 0.00000
B1 0.00057 -0.00042 -0.00053
B2 -0.00056 -0.00054 -0.00079
B3 -0.00148 0.00131 0.00049
B4 0.00110 -0.00126 -0.00300
B5 -0.00263 0.00082 -0.00117
B6 0.00165 0.00413 0.00157
Cu1 0.00052 -0.00048 -0.00010
Cu2 0.00050 -0.00001 0.00006
Cu3 -0.00003 -0.00057 0.00012
Cu4 -0.00020 0.00097 -0.00013
Cu5 0.00001 0.00015 -0.00033
Cu6 0.00033 0.00003 -0.00053
Br1 -0.00085 -0.00163 -0.00330
Br2 -0.00043 0.00448 0.00211
Br3 0.00093 -0.00320 0.00243
Br4 -0.00009 -0.00076 0.00104
Br5 0.00061 -0.00067 -0.00226
Br6 -0.00020 -0.00564 -0.00140
Br7 0.00048 0.00018 0.00282
Br8 0.00369 0.00435 -0.00251
Br9 -0.00024 -0.00068 -0.00098
Br10 0.00004 -0.00094 -0.00053
Br11 -0.00045 0.00009 0.00150
Br12 0.00070 -0.00060 -0.00213
Br13 0.00015 -0.00147 0.00129
Br14 0.00039 0.00114 -0.00012
Br15 0.00199 0.00373 -0.00075
Br16 0.00088 0.00644 0.00155
Br17 0.00272 -0.00194 0.00379
Br18 -0.00094 -0.02505 -0.02366
Br19 -0.00052 0.00160 -0.00075
Br20 -0.00009 -0.00166 -0.00085
Br21 -0.00049 -0.00163 0.00182
Br22 -0.00201 0.00135 -0.00275
Br23 0.00033 0.00028 -0.00076
Br24 -0.00047 -0.00070 -0.00018
Br25 -0.00059 0.00024 0.00211
Br26 0.00058 0.00133 -0.00194
Br27 -0.00066 0.00022 0.00233
Br28 -0.00009 -0.00064 -0.00554
Br29 -0.00114 0.00127 -0.00707
Br30 -0.00099 0.00124 0.00092
Br31 -0.00213 -0.00301 0.00307
Br32 0.00035 0.00140 -0.00098
Br33 0.00011 0.00001 -0.00095
Br34 -0.00054 -0.00333 -0.00040
Br35 -0.00136 0.00152 0.00601
Br36 0.00164 0.00108 -0.00169
Br37 0.00035 0.00179 -0.00234
Br38 -0.00079 -0.00059 0.00606
Br39 0.00042 0.00008 0.00084
Br40 -0.00040 -0.00063 -0.00087
Br41 0.00004 -0.00127 0.00090
Br42 0.00008 0.00065 0.00177
Pb1 -0.00003 0.00034 0.00041
Pb2 -0.00001 -0.00083 0.00107
Pb3 -0.00003 0.00042 0.00008
Pb4 -0.00040 0.01574 0.02431
Pb5 -0.00028 0.00233 0.00052
Pb6 -0.00006 -0.00058 0.00029

Br18 moved by 0.00057 -0.01499 0.00000
B1 0.00066 -0.00017 -0.00009
B2 -0.00105 0.00028 -0.00112
B3 -0.00158 0.00112 0.00054
B4 -0.00006 -0.00065 0.00233
B5 -0.00319 0.00102 -0.00009
B6 0.00049 -0.00258 -0.00396
Cu1 0.00055 -0.00070 -0.00010
Cu2 0.00049 0.00003 0.00009
Cu3 -0.00011 -0.00036 0.00024
Cu4 -0.00032 0.00119 0.00008
Cu5 -0.00004 0.00011 -0.00007
Cu6 0.00037 -0.00027 -0.00041
Br1 -0.00081 -0.00169 -0.00306
Br2 -0.00025 0.00403 0.00193
Br3 0.00104 -0.00257 0.00341
Br4 -0.00015 -0.00101 0.00170
Br5 0.00063 -0.00074 -0.00227
Br6 -0.00016 -0.00586 -0.00161
Br7 0.00039 0.00012 0.00258
Br8 0.00395 0.00458 -0.00291
Br9 -0.00025 -0.00096 -0.00147
Br10 0.00005 -0.00192 -0.00054
Br11 -0.00043 0.00015 0.00146
Br12 0.00068 -0.00059 -0.00207
Br13 0.00019 -0.00153 0.00126
Br14 0.00040 0.00007 0.00020
Br15 -0.00004 -0.00617 -0.00808
Br16 0.00094 0.00456 0.00014
Br17 0.00300 -0.00232 0.00421
Br18 0.00232 0.02811 0.02251
Br19 -0.00042 0.00158 -0.00086
Br20 -0.00006 -0.00187 -0.00096
Br21 -0.00047 -0.00158 0.00170
Br22 -0.00205 0.00138 -0.00281
Br23 0.00034 0.00019 -0.00069
Br24 -0.00051 -0.00092 0.00053
Br25 -0.00054 0.00015 0.00201
Br26 0.00061 0.00124 -0.00200
Br27 -0.00066 0.00019 0.00227
Br28 0.00025 0.00135 0.00529
Br29 -0.00189 -0.00664 0.00120
Br30 -0.00175 0.00402 0.00313
Br31 -0.00187 -0.00232 0.00236
Br32 0.00034 0.00116 -0.00105
Br33 0.00006 0.00013 -0.00094
Br34 -0.00052 -0.00326 -0.00036
Br35 -0.00105 0.00142 0.00551
Br36 0.00170 0.00117 -0.00172
Br37 0.00042 0.00313 -0.00144
Br38 0.00039 0.00168 -0.00337
Br39 0.00041 0.00016 0.00079
Br40 -0.00037 -0.00055 -0.00103
Br41 0.00003 -0.00114 0.00088
Br42 -0.00001 0.00015 0.00209
Pb1 -0.00002 0.00229 0.00148
Pb2 0.00004 0.00071 -0.00100
Pb3 -0.00006 0.00135 -0.00013
Pb4 0.00029 -0.01785 -0.02334
Pb5 -0.00026 -0.00363 -0.00245
Pb6 -0.00008 0.00106 0.00010

Br18 moved by -0.00030 -0.00359 0.01456
B1 0.00041 -0.00039 -0.00089
B2 -0.00073 0.00043 -0.00001
B3 -0.00108 0.00141 -0.00038
B4 0.00048 -0.00215 -0.00197
B5 -0.00233 0.00053 -0.00204
B6 -0.00004 0.00294 -0.00224
Cu1 0.00057 -0.00037 -0.00044
Cu2 0.00050 0.00025 -0.00014
Cu3 -0.00001 -0.00046 0.00001
Cu4 -0.00017 0.00094 -0.00022
Cu5 0.00009 0.00001 -0.00049
Cu6 0.00044 -0.00011 -0.00084
Br1 -0.00091 -0.00182 -0.00380
Br2 -0.00026 0.00403 0.00173
Br3 0.00143 -0.00361 0.00348
Br4 -0.00009 -0.00089 0.00045
Br5 0.00063 -0.00073 -0.00223
Br6 -0.00018 -0.00534 -0.00121
Br7 0.00054 0.00021 0.00308
Br8 0.00356 0.00422 -0.00233
Br9 -0.00025 -0.00058 -0.00093
Br10 0.00004 -0.00063 -0.00116
Br11 -0.00046 0.00001 0.00160
Br12 0.00070 -0.00068 -0.00196
Br13 0.00013 -0.00157 0.00136
Br14 0.00039 0.00076 -0.00029
Br15 0.00086 -0.00011 -0.00331
Br16 0.00102 0.00655 0.00136
Br17 0.00279 -0.00214 0.00375
Br18 0.00305 -0.01507 -0.05988
Br19 -0.00052 0.00164 -0.00072
Br20 -0.00010 -0.00162 -0.00083
Br21 -0.00061 -0.00154 0.00244
Br22 -0.00191 0.00122 -0.00263
Br23 0.00033 0.00019 -0.00072
Br24 -0.00047 -0.00166 -0.00043
Br25 -0.00062 0.00021 0.00218
Br26 0.00058 0.00131 -0.00191
Br27 -0.00068 0.00027 0.00239
Br28 0.00007 -0.00366 0.00398
Br29 -0.00192 -0.00604 -0.00129
Br30 -0.00231 0.00041 0.00527
Br31 -0.00185 -0.00268 0.00250
Br32 0.00033 0.00093 -0.00204
Br33 0.00003 -0.00002 -0.00079
Br34 -0.00055 -0.00335 -0.00030
Br35 -0.00156 0.00162 0.00648
Br36 0.00138 0.00081 -0.00137
Br37 0.00040 0.00220 -0.00110
Br38 -0.00030 -0.00037 0.00719
Br39 0.00037 0.00015 0.00097
Br40 -0.00045 -0.00055 -0.00077
Br41 0.00002 -0.00126 0.00101
Br42 -0.00009 0.00339 0.00167
Pb1 0.00002 -0.00052 0.00040
Pb2 -0.00001 0.00043 0.00254
Pb3 -0.00004 0.00111 -0.00002
Pb4 -0.00028 0.02041 0.04571
Pb5 -0.00031 0.00211 -0.00234
Pb6 -0.00007 -0.00076 0.00242

Br18 moved by 0.00030 0.00359 -0.01456
B1 0.00083 -0.00020 0.00027
B2 -0.00088 -0.00070 -0.00190
B3 -0.00198 0.00102 0.00142
B4 0.00058 0.00025 0.00126
B5 -0.00349 0.00132 0.00078
B6 0.00218 -0.00142 -0.00014
Cu1 0.00050 -0.00082 0.00023
Cu2 0.00049 -0.00023 0.00030
Cu3 -0.00013 -0.00047 0.00036
Cu4 -0.00036 0.00122 0.00016
Cu5 -0.00012 0.00025 0.00009
Cu6 0.00025 -0.00012 -0.00010
Br1 -0.00075 -0.00150 -0.00256
Br2 -0.00042 0.00448 0.00232
Br3 0.00054 -0.00215 0.00235
Br4 -0.00014 -0.00088 0.00230
Br5 0.00061 -0.00069 -0.00230
Br6 -0.00018 -0.00616 -0.00181
Br7 0.00033 0.00009 0.00231
Br8 0.00408 0.00470 -0.00310
Br9 -0.00024 -0.00105 -0.00151
Br10 0.00006 -0.00222 0.00009
Br11 -0.00042 0.00023 0.00136
Br12 0.00067 -0.00051 -0.00224
Br13 0.00022 -0.00144 0.00118
Br14 0.00040 0.00046 0.00036
Br15 0.00114 -0.00216 -0.00540
Br16 0.00080 0.00445 0.00034
Br17 0.00292 -0.00212 0.00424
Br18 -0.00177 0.01686 0.05814
Br19 -0.00042 0.00154 -0.00089
Br20 -0.00005 -0.00191 -0.00098
Br21 -0.00035 -0.00167 0.00106
Br22 -0.00215 0.00150 -0.00293
Br23 0.00034 0.00027 -0.00074
Br24 -0.00050 0.00006 0.00077
Br25 -0.00052 0.00018 0.00194
Br26 0.00060 0.00125 -0.00203
Br27 -0.00064 0.00014 0.00222
Br28 0.00008 0.00435 -0.00422
Br29 -0.00112 0.00058 -0.00449
Br30 -0.00037 0.00489 -0.00139
Br31 -0.00214 -0.00266 0.00294
Br32 0.00037 0.00163 0.00001
Br33 0.00015 0.00016 -0.00110
Br34 -0.00051 -0.00324 -0.00047
Br35 -0.00085 0.00132 0.00504
Br36 0.00196 0.00144 -0.00204
Br37 0.00037 0.00271 -0.00268
Br38 -0.00011 0.00146 -0.00445
Br39 0.00045 0.00008 0.00066
Br40 -0.00031 -0.00063 -0.00113
Br41 0.00005 -0.00114 0.00078
Br42 0.00016 -0.00255 0.00220
Pb1 -0.00007 0.00315 0.00148
Pb2 0.00004 -0.00057 -0.00249
Pb3 -0.00005 0.00066 -0.00003
Pb4 0.00020 -0.02135 -0.04430
Pb5 -0.00022 -0.00340 0.00045
Pb6 -0.00007 0.00122 -0.00204

Br19 moved by 0.01500 0.00000 0.00002
B1 0.00069 -0.00028 -0.00026
B2 -0.00087 -0.00009 -0.00110
B3 -0.00153 0.00127 0.00058
B4 0.00045 -0.00065 0.00021
B5 -0.00294 0.00104 -0.00049
B6 0.00099 0.00094 -0.00119
Cu1 0.00051 -0.00036 -0.00008
Cu2 0.00048 0.00029 0.00001
Cu3 -0.00011 -0.00120 0.00042
Cu4 0.02620 -0.01865 -0.02724
Cu5 0.00579 0.00144 -0.00156
Cu6 0.00077 -0.00007 -0.00099
Br1 -0.00078 -0.00166 -0.00303
Br2 -0.00035 0.00429 0.00205
Br3 0.00103 -0.00296 0.00296
Br4 -0.00012 -0.00088 0.00126
Br5 0.00053 -0.00063 -0.00227
Br6 -0.00021 -0.00586 -0.00154
Br7 0.00042 0.00013 0.00267
Br8 0.00384 0.00447 -0.00275
Br9 -0.00025 -0.00082 -0.00127
Br10 0.00005 -0.00139 -0.00055
Br11 -0.00041 0.00001 0.00145
Br12 0.00068 -0.00069 -0.00207
Br13 0.00021 -0.00158 0.00137
Br14 0.00039 0.00070 -0.00002
Br15 0.00108 -0.00123 -0.00461
Br16 0.00065 0.00532 0.00050
Br17 0.00291 -0.00229 0.00401
Br18 0.00066 0.00125 -0.00066
Br19 -0.04239 0.02773 0.03217
Br20 -0.00008 -0.00175 -0.00093
Br21 -0.00047 -0.00162 0.00171
Br22 -0.00205 0.00141 -0.00280
Br23 0.00034 0.00023 -0.00076
Br24 -0.00049 -0.00078 0.00008
Br25 -0.00106 0.00163 0.00354
Br26 0.00306 -0.00610 0.00011
Br27 0.00636 0.00434 -0.00664
Br28 0.00008 0.00034 -0.00025
Br29 -0.00152 -0.00278 -0.00288
Br30 -0.00135 0.00256 0.00198
Br31 -0.00200 -0.00205 0.00321
Br32 0.00035 0.00128 -0.00101
Br33 0.00020 -0.00011 -0.00095
Br34 -0.00053 -0.00333 -0.00040
Br35 -0.00117 0.00144 0.00565
Br36 0.00167 0.00111 -0.00171
Br37 0.00038 0.00243 -0.00195
Br38 -0.00020 0.00051 0.00131
Br39 -0.00103 0.00024 0.00068
Br40 0.00152 -0.00641 -0.00014
Br41 0.00003 -0.00146 0.00096
Br42 0.00003 0.00040 0.00190
Pb1 -0.00003 0.00131 0.00105
Pb2 0.00002 -0.00013 0.00029
Pb3 -0.00005 0.00083 0.00007
Pb4 -0.00002 -0.00077 0.00053
Pb5 -0.00027 -0.00060 -0.00083
Pb6 -0.00007 0.00021 0.00017

Br19 moved by -0.01500 0.00000 -0.00002
B1 0.00054 -0.00031 -0.00037
B2 -0.00074 -0.00018 -0.00081
B3 -0.00153 0.00117 0.00045
B4 0.00059 -0.00129 -0.00092
B5 -0.00287 0.00081 -0.00078
B6 0.00114 0.00061 -0.00117
Cu1 0.00056 -0.00083 -0.00013
Cu2 0.00052 -0.00027 0.00015
Cu3 -0.00003 0.00027 -0.00004
Cu4 -0.02561 0.01978 0.02586
Cu5 -0.00585 -0.00143 0.00137
Cu6 -0.00007 -0.00016 0.00006
Br1 -0.00088 -0.00166 -0.00333
Br2 -0.00033 0.00421 0.00200
Br3 0.00094 -0.00281 0.00287
Br4 -0.00012 -0.00089 0.00148
Br5 0.00071 -0.00078 -0.00226
Br6 -0.00015 -0.00564 -0.00148
Br7 0.00044 0.00017 0.00273
Br8 0.00380 0.00445 -0.00267
Br9 -0.00024 -0.00081 -0.00117
Br10 0.00005 -0.00146 -0.00052
Br11 -0.00047 0.00023 0.00151
Br12 0.00069 -0.00049 -0.00213
Br13 0.00013 -0.00142 0.00118
Br14 0.00040 0.00052 0.00009
Br15 0.00091 -0.00105 -0.00411
Br16 0.00118 0.00570 0.00119
Br17 0.00280 -0.00197 0.00398
Br18 0.00066 0.00134 -0.00053
Br19 0.04047 -0.02324 -0.03232
Br20 -0.00007 -0.00178 -0.00087
Br21 -0.00049 -0.00159 0.00180
Br22 -0.00201 0.00131 -0.00275
Br23 0.00034 0.00023 -0.00069
Br24 -0.00049 -0.00084 0.00026
Br25 -0.00006 -0.00129 0.00051
Br26 -0.00193 0.00856 -0.00404
Br27 -0.00780 -0.00386 0.01102
Br28 0.00008 0.00041 -0.00010
Br29 -0.00154 -0.00274 -0.00291
Br30 -0.00139 0.00268 0.00206
Br31 -0.00201 -0.00327 0.00222
Br32 0.00035 0.00128 -0.00103
Br33 -0.00002 0.00024 -0.00094
Br34 -0.00052 -0.00327 -0.00037
Br35 -0.00124 0.00150 0.00588
Br36 0.00168 0.00113 -0.00169
Br37 0.00038 0.00248 -0.00183
Br38 -0.00020 0.00056 0.00144
Br39 0.00186 0.00001 0.00093
Br40 -0.00220 0.00528 -0.00180
Br41 0.00003 -0.00095 0.00082
Br42 0.00003 0.00045 0.00197
Pb1 -0.00003 0.00131 0.00083
Pb2 0.00001 0.00001 -0.00021
Pb3 -0.00005 0.00095 -0.00011
Pb4 -0.00002 -0.00094 0.00031
Pb5 -0.00027 -0.00066 -0.00108
Pb6 -0.00007 0.00025 0.00022

Br19 moved by -0.00057 0.01499 0.00000
B1 0.00031 0.00017 -0.00035
B2 -0.00059 -0.00043 -0.00067
B3 -0.00193 0.00076 0.00086
B4 0.00095 0.00026 -0.00053
B5 -0.00296 0.00047 -0.00084
B6 0.00112 0.00042 -0.00135
Cu1 0.00078 -0.00159 -0.00015
Cu2 0.00069 -0.00100 0.00021
Cu3 -0.00006 -0.00021 -0.00063
Cu4 -0.02016 0.02105 0.01718
Cu5 0.00121 0.04243 -0.02882
Cu6 0.00020 -0.00112 0.00027
Br1 -0.00090 -0.00164 -0.00337
Br2 -0.00039 0.00435 0.00201
Br3 0.00098 -0.00283 0.00291
Br4 -0.00012 -0.00094 0.00130
Br5 0.00078 -0.00083 -0.00225
Br6 -0.00008 -0.00540 -0.00147
Br7 0.00046 0.00008 0.00267
Br8 0.00383 0.00452 -0.00271
Br9 -0.00025 -0.00081 -0.00115
Br10 0.00005 -0.00146 -0.00054
Br11 -0.00054 0.00056 0.00152
Br12 0.00063 -0.00019 -0.00212
Br13 0.00022 -0.00126 0.00123
Br14 0.00040 0.00058 -0.00003
Br15 0.00093 -0.00133 -0.00432
Br16 0.00086 0.00507 -0.00040
Br17 0.00274 -0.00199 0.00402
Br18 0.00066 0.00131 -0.00053
Br19 0.02611 -0.08822 0.01245
Br20 0.00001 -0.00207 -0.00087
Br21 -0.00036 -0.00156 0.00150
Br22 -0.00183 0.00123 -0.00273
Br23 0.00034 0.00019 -0.00079
Br24 -0.00049 -0.00084 0.00010
Br25 0.00084 0.00193 0.00471
Br26 -0.00511 0.01715 -0.00219
Br27 0.00319 -0.00649 -0.00382
Br28 0.00008 0.00036 -0.00018
Br29 -0.00149 -0.00269 -0.00273
Br30 -0.00144 0.00285 0.00204
Br31 -0.00174 -0.00227 0.00419
Br32 0.00035 0.00131 -0.00102
Br33 -0.00015 0.00087 -0.00104
Br34 -0.00046 -0.00313 -0.00039
Br35 -0.00127 0.00156 0.00598
Br36 0.00193 0.00147 -0.00186
Br37 0.00038 0.00249 -0.00191
Br38 -0.00020 0.00060 0.00142
Br39 0.00029 -0.00060 0.00038
Br40 -0.00817 0.01597 0.00115
Br41 -0.00025 -0.00046 0.00098
Br42 0.00003 0.00048 0.00198
Pb1 -0.00002 0.00130 0.00078
Pb2 0.00001 0.00002 0.00015
Pb3 -0.00005 0.00096 0.00008
Pb4 -0.00002 -0.00089 0.00029
Pb5 -0.00027 -0.00070 -0.00087
Pb6 -0.00007 0.00018 0.00027

Br19 moved by 0.00057 -0.01499 0.00000
B1 0.00093 -0.00076 -0.00027
B2 -0.00102 0.00015 -0.00123
B3 -0.00113 0.00167 0.00018
B4 0.00009 -0.00217 -0.00017
B5 -0.00286 0.00137 -0.00042
B6 0.00101 0.00113 -0.00101
Cu1 0.00030 0.00039 -0.00006
Cu2 0.00031 0.00102 -0.00006
Cu3 -0.00006 -0.00078 0.00099
Cu4 0.02048 -0.01930 -0.01806
Cu5 -0.00119 -0.03972 0.02620
Cu6 0.00049 0.00088 -0.00122
Br1 -0.00076 -0.00168 -0.00300
Br2 -0.00029 0.00416 0.00204
Br3 0.00099 -0.00293 0.00293
Br4 -0.00012 -0.00084 0.00144
Br5 0.00045 -0.00056 -0.00228
Br6 -0.00027 -0.00609 -0.00155
Br7 0.00041 0.00022 0.00273
Br8 0.00380 0.00440 -0.00271
Br9 -0.00025 -0.00082 -0.00129
Br10 0.00005 -0.00138 -0.00054
Br11 -0.00034 -0.00031 0.00144
Br12 0.00075 -0.00099 -0.00208
Br13 0.00013 -0.00174 0.00131
Br14 0.00039 0.00064 0.00009
Br15 0.00106 -0.00095 -0.00440
Br16 0.00095 0.00595 0.00209
Br17 0.00297 -0.00226 0.00397
Br18 0.00066 0.00128 -0.00065
Br19 -0.02790 0.08935 -0.01103
Br20 -0.00016 -0.00145 -0.00094
Br21 -0.00060 -0.00165 0.00201
Br22 -0.00223 0.00149 -0.00283
Br23 0.00034 0.00027 -0.00067
Br24 -0.00049 -0.00078 0.00024
Br25 -0.00197 -0.00156 -0.00064
Br26 0.00647 -0.01493 -0.00177
Br27 -0.00453 0.00679 0.00853
Br28 0.00008 0.00040 -0.00017
Br29 -0.00157 -0.00283 -0.00306
Br30 -0.00130 0.00240 0.00200
Br31 -0.00224 -0.00304 0.00129
Br32 0.00035 0.00126 -0.00101
Br33 0.00032 -0.00073 -0.00085
Br34 -0.00060 -0.00346 -0.00037
Br35 -0.00115 0.00138 0.00554
Br36 0.00141 0.00077 -0.00155
Br37 0.00038 0.00241 -0.00187
Br38 -0.00020 0.00047 0.00132
Br39 0.00053 0.00089 0.00118
Br40 0.00719 -0.01673 -0.00299
Br41 0.00031 -0.00194 0.00080
Br42 0.00003 0.00037 0.00188
Pb1 -0.00003 0.00132 0.00110
Pb2 0.00002 -0.00015 -0.00007
Pb3 -0.00005 0.00081 -0.00012
Pb4 -0.00002 -0.00082 0.00056
Pb5 -0.00027 -0.00056 -0.00104
Pb6 -0.00007 0.00028 0.00014

Br19 moved by -0.00030 -0.00359 0.01456
B1 0.00053 -0.00032 -0.00061
B2 -0.00091 -0.00001 -0.00104
B3 -0.00131 0.00143 0.00031
B4 0.00094 -0.00098 -0.00111
B5 -0.00291 0.00079 -0.00072
B6 0.00112 0.00065 -0.00118
Cu1 0.00049 -0.00048 -0.00006
Cu2 0.00044 0.00016 0.00011
Cu3 -0.00033 -0.00079 0.00128
Cu4 -0.02009 0.01513 0.02866
Cu5 -0.00285 -0.03724 0.03598
Cu6 0.00015 -0.00011 0.00024
Br1 -0.00083 -0.00166 -0.00318
Br2 -0.00029 0.00416 0.00202
Br3 0.00094 -0.00281 0.00288
Br4 -0.00012 -0.00088 0.00149
Br5 0.00054 -0.00062 -0.00224
Br6 -0.00017 -0.00568 -0.00147
Br7 0.00048 0.00018 0.00289
Br8 0.00383 0.00448 -0.00271
Br9 -0.00024 -0.00079 -0.00115
Br10 0.00005 -0.00143 -0.00047
Br11 -0.00043 0.00005 0.00150
Br12 0.00070 -0.00062 -0.00212
Br13 0.00024 -0.00146 0.00103
Br14 0.00040 0.00052 0.00016
Br15 0.00079 -0.00108 -0.00402
Br16 0.00090 0.00520 0.00371
Br17 0.00292 -0.00199 0.00396
Br18 0.00066 0.00135 -0.00051
Br19 0.02515 0.03359 -0.08408
Br20 -0.00009 -0.00169 -0.00090
Br21 -0.00055 -0.00162 0.00191
Br22 -0.00199 0.00128 -0.00267
Br23 0.00034 0.00025 -0.00062
Br24 -0.00049 -0.00086 0.00032
Br25 0.00038 0.00247 0.00306
Br26 0.00247 -0.00042 -0.00608
Br27 -0.01037 -0.00456 0.02437
Br28 0.00008 0.00040 -0.00006
Br29 -0.00154 -0.00275 -0.00292
Br30 -0.00137 0.00263 0.00208
Br31 -0.00162 -0.00201 0.00441
Br32 0.00035 0.00128 -0.00098
Br33 0.00010 -0.00009 -0.00089
Br34 -0.00057 -0.00338 -0.00038
Br35 -0.00122 0.00150 0.00583
Br36 0.00153 0.00093 -0.00160
Br37 0.00038 0.00246 -0.00180
Br38 -0.00020 0.00053 0.00147
Br39 0.00048 -0.00011 -0.00038
Br40 0.00338 -0.00518 -0.00573
Br41 0.00015 -0.00121 0.00067
Br42 0.00003 0.00043 0.00200
Pb1 -0.00003 0.00129 0.00079
Pb2 0.00001 0.00003 -0.00034
Pb3 -0.00005 0.00095 -0.00029
Pb4 -0.00002 -0.00093 0.00025
Pb5 -0.00027 -0.00062 -0.00118
Pb6 -0.00007 0.00027 0.00009

Br19 moved by 0.00030 0.00359 -0.01456
B1 0.00070 -0.00027 -0.00003
B2 -0.00070 -0.00026 -0.00087
B3 -0.00174 0.00100 0.00072
B4 0.00012 -0.00092 0.00040
B5 -0.00291 0.00105 -0.00054
B6 0.00101 0.00090 -0.00118
Cu1 0.00059 -0.00070 -0.00015
Cu2 0.00055 -0.00013 0.00004
Cu3 0.00019 -0.00014 -0.00091
Cu4 0.02024 -0.01361 -0.02909
Cu5 0.00297 0.04013 -0.03804
Cu6 0.00055 -0.00013 -0.00118
Br1 -0.00083 -0.00166 -0.00318
Br2 -0.00038 0.00435 0.00203
Br3 0.00103 -0.00296 0.00296
Br4 -0.00012 -0.00089 0.00125
Br5 0.00069 -0.00079 -0.00229
Br6 -0.00019 -0.00581 -0.00154
Br7 0.00039 0.00012 0.00252
Br8 0.00381 0.00444 -0.00271
Br9 -0.00025 -0.00084 -0.00129
Br10 0.00005 -0.00141 -0.00060
Br11 -0.00045 0.00019 0.00146
Br12 0.00068 -0.00057 -0.00207
Br13 0.00011 -0.00154 0.00151
Br14 0.00039 0.00070 -0.00009
Br15 0.00120 -0.00120 -0.00470
Br16 0.00091 0.00579 -0.00188
Br17 0.00280 -0.00227 0.00403
Br18 0.00066 0.00124 -0.00068
Br19 -0.02718 -0.03254 0.08484
Br20 -0.00006 -0.00184 -0.00090
Br21 -0.00042 -0.00159 0.00161
Br22 -0.00207 0.00144 -0.00288
Br23 0.00034 0.00022 -0.00083
Br24 -0.00049 -0.00076 0.00002
Br25 -0.00149 -0.00214 0.00104
Br26 -0.00134 0.00311 0.00211
Br27 0.00933 0.00510 -0.02027
Br28 0.00008 0.00035 -0.00028
Br29 -0.00152 -0.00277 -0.00287
Br30 -0.00137 0.00262 0.00196
Br31 -0.00237 -0.00330 0.00108
Br32 0.00035 0.00128 -0.00105
Br33 0.00007 0.00022 -0.00101
Br34 -0.00049 -0.00322 -0.00039
Br35 -0.00119 0.00144 0.00570
Br36 0.00182 0.00131 -0.00181
Br37 0.00038 0.00244 -0.00198
Br38 -0.00020 0.00053 0.00128
Br39 0.00035 0.00040 0.00199
Br40 -0.00413 0.00388 0.00389
Br41 -0.00009 -0.00119 0.00111
Br42 0.00003 0.00042 0.00187
Pb1 -0.00003 0.00133 0.00109
Pb2 0.00002 -0.00015 0.00041
Pb3 -0.00005 0.00083 0.00023
Pb4 -0.00002 -0.00078 0.00058
Pb5 -0.00027 -0.00065 -0.00074
Pb6 -0.00007 0.00019 0.00030

Br20 moved by 0.01500 0.00000 0.00002
B1 0.03584 -0.04500 -0.01585
B2 -0.00081 -0.00015 -0.00096
B3 -0.00145 0.00194 0.00021
B4 0.00051 -0.00098 -0.00034
B5 -0.00274 0.00187 -0.00031
B6 0.00108 0.00082 -0.00111
Cu1 0.00049 -0.00042 -0.00006
Cu2 0.00047 0.00016 0.00004
Cu3 -0.00008 -0.00028 0.00005
Cu4 -0.00015 0.00064 -0.00017
Cu5 0.00000 -0.00017 -0.00011
Cu6 0.00030 0.00004 -0.00026
Br1 -0.00083 -0.00166 -0.00319
Br2 -0.00034 0.00426 0.00203
Br3 0.00097 -0.00288 0.00290
Br4 -0.00011 -0.00088 0.00139
Br5 0.00063 -0.00075 -0.00225
Br6 -0.00019 -0.00619 -0.00175
Br7 -0.00692 0.00138 0.00473
Br8 0.00366 0.00413 -0.00257
Br9 -0.00047 -0.00099 -0.00150
Br10 0.00006 -0.00125 -0.00056
Br11 -0.00043 0.00005 0.00148
Br12 0.00070 -0.00067 -0.00210
Br13 0.00016 -0.00155 0.00131
Br14 0.00047 0.00064 0.00015
Br15 0.00100 -0.00114 -0.00437
Br16 0.00091 0.00551 0.00085
Br17 0.00285 -0.00212 0.00399
Br18 0.00066 0.00128 -0.00062
Br19 -0.00048 0.00168 -0.00080
Br20 -0.03369 0.06151 0.00887
Br21 -0.00046 -0.00165 0.00181
Br22 0.00140 -0.01804 0.00134
Br23 0.00212 0.00059 -0.00105
Br24 -0.00046 -0.00076 0.00022
Br25 -0.00069 0.00013 0.00235
Br26 0.00059 0.00135 -0.00194
Br27 -0.00061 0.00056 0.00214
Br28 0.00008 0.00031 -0.00015
Br29 -0.00154 -0.00277 -0.00293
Br30 -0.00136 0.00259 0.00200
Br31 -0.00199 -0.00265 0.00272
Br32 0.00035 0.00129 -0.00105
Br33 0.00010 -0.00002 -0.00097
Br34 -0.00059 -0.00362 -0.00044
Br35 -0.00117 0.00133 0.00552
Br36 0.00243 0.00015 -0.00151
Br37 0.00039 0.00238 -0.00187
Br38 -0.00020 0.00039 0.00134
Br39 0.00048 0.00035 0.00084
Br40 -0.00041 -0.00052 -0.00097
Br41 0.00006 -0.00127 0.00086
Br42 0.00001 0.00045 0.00176
Pb1 0.00000 0.00128 0.00139
Pb2 0.00001 -0.00003 -0.00001
Pb3 -0.00023 0.00045 -0.00017
Pb4 -0.00002 -0.00076 0.00048
Pb5 -0.00027 -0.00043 -0.00109
Pb6 -0.00007 0.00010 0.00028

Br20 moved by -0.01500 0.00000 -0.00002
B1 -0.03538 0.04449 0.01527
B2 -0.00080 -0.00012 -0.00095
B3 -0.00162 0.00046 0.00083
B4 0.00054 -0.00093 -0.00037
B5 -0.00308 -0.00004 -0.00096
B6 0.00105 0.00073 -0.00125
Cu1 0.00059 -0.00077 -0.00014
Cu2 0.00053 -0.00014 0.00011
Cu3 -0.00006 -0.00065 0.00032
Cu4 -0.00037 0.00152 0.00012
Cu5 -0.00003 0.00044 -0.00029
Cu6 0.00040 -0.00028 -0.00069
Br1 -0.00083 -0.00166 -0.00317
Br2 -0.00034 0.00424 0.00202
Br3 0.00099 -0.00289 0.00293
Br4 -0.00013 -0.00089 0.00134
Br5 0.00061 -0.00066 -0.00228
Br6 -0.00017 -0.00529 -0.00126
Br7 0.00778 -0.00091 0.00081
Br8 0.00398 0.00480 -0.00286
Br9 -0.00002 -0.00063 -0.00093
Br10 0.00004 -0.00160 -0.00051
Br11 -0.00045 0.00019 0.00148
Br12 0.00067 -0.00052 -0.00209
Br13 0.00018 -0.00145 0.00123
Br14 0.00032 0.00058 -0.00008
Br15 0.00099 -0.00114 -0.00435
Br16 0.00091 0.00550 0.00085
Br17 0.00286 -0.00213 0.00400
Br18 0.00066 0.00131 -0.00056
Br19 -0.00046 0.00150 -0.00082
Br20 0.03458 -0.06515 -0.01084
Br21 -0.00050 -0.00156 0.00171
Br22 -0.00563 0.02056 -0.00683
Br23 -0.00145 -0.00012 -0.00049
Br24 -0.00052 -0.00086 0.00012
Br25 -0.00045 0.00027 0.00178
Br26 0.00060 0.00122 -0.00200
Br27 -0.00070 -0.00015 0.00246
Br28 0.00008 0.00044 -0.00020
Br29 -0.00151 -0.00275 -0.00285
Br30 -0.00138 0.00265 0.00204
Br31 -0.00200 -0.00268 0.00272
Br32 0.00035 0.00128 -0.00098
Br33 0.00007 0.00016 -0.00092
Br34 -0.00046 -0.00297 -0.00033
Br35 -0.00124 0.00162 0.00601
Br36 0.00090 0.00215 -0.00190
Br37 0.00038 0.00252 -0.00191
Br38 -0.00021 0.00069 0.00140
Br39 0.00034 -0.00011 0.00080
Br40 -0.00035 -0.00066 -0.00093
Br41 0.00000 -0.00114 0.00093
Br42 0.00005 0.00039 0.00211
Pb1 -0.00005 0.00133 0.00047
Pb2 0.00002 -0.00009 0.00009
Pb3 0.00014 0.00135 0.00011
Pb4 -0.00002 -0.00096 0.00035
Pb5 -0.00027 -0.00084 -0.00081
Pb6 -0.00007 0.00036 0.00011

Br20 moved by -0.00057 0.01499 0.00000
B1 -0.04298 0.19436 0.05193
B2 -0.00091 -0.00005 -0.00118
B3 -0.00289 -0.00054 0.00204
B4 0.00065 -0.00087 -0.00057
B5 -0.00375 -0.00170 -0.00097
B6 0.00090 0.00053 -0.00174
Cu1 0.00070 -0.00123 -0.00027
Cu2 0.00060 -0.00045 0.00015
Cu3 -0.00007 -0.00090 0.00053
Cu4 -0.00051 0.00216 0.00029
Cu5 -0.00013 0.00121 -0.00064
Cu6 0.00073 -0.00068 -0.00118
Br1 -0.00082 -0.00165 -0.00296
Br2 -0.00033 0.00419 0.00202
Br3 0.00107 -0.00295 0.00305
Br4 -0.00012 -0.00092 0.00128
Br5 0.00059 -0.00061 -0.00227
Br6 0.00002 -0.00463 -0.00085
Br7 -0.00072 0.01674 0.02299
Br8 0.00439 0.00544 -0.00330
Br9 -0.00021 0.00012 0.00008
Br10 0.00009 -0.00199 0.00055
Br11 -0.00048 0.00035 0.00147
Br12 0.00063 -0.00035 -0.00206
Br13 0.00022 -0.00137 0.00115
Br14 0.00042 0.00028 -0.00059
Br15 0.00094 -0.00113 -0.00423
Br16 0.00090 0.00551 0.00088
Br17 0.00294 -0.00221 0.00411
Br18 0.00065 0.00140 -0.00042
Br19 -0.00045 0.00128 -0.00080
Br20 0.06207 -0.24880 -0.06581
Br21 -0.00044 -0.00145 0.00136
Br22 -0.01900 0.03250 -0.00837
Br23 0.00073 -0.00127 -0.00356
Br24 -0.00048 -0.00110 -0.00008
Br25 -0.00036 0.00031 0.00151
Br26 0.00059 0.00114 -0.00204
Br27 -0.00062 -0.00007 0.00198
Br28 0.00007 0.00072 -0.00031
Br29 -0.00141 -0.00267 -0.00257
Br30 -0.00140 0.00282 0.00214
Br31 -0.00206 -0.00277 0.00277
Br32 0.00036 0.00137 -0.00060
Br33 0.00000 0.00042 -0.00081
Br34 0.00007 -0.00198 -0.00027
Br35 -0.00122 0.00182 0.00599
Br36 0.00147 0.00469 -0.00268
Br37 0.00038 0.00268 -0.00206
Br38 -0.00022 0.00134 0.00144
Br39 0.00021 0.00005 0.00189
Br40 -0.00027 -0.00085 -0.00087
Br41 -0.00004 -0.00094 0.00095
Br42 0.00003 0.00046 0.00286
Pb1 -0.00001 0.00040 -0.00131
Pb2 0.00002 -0.00009 0.00022
Pb3 -0.00021 0.00414 0.00072
Pb4 -0.00001 -0.00148 0.00006
Pb5 -0.00026 -0.00150 -0.00022
Pb6 -0.00009 0.00080 -0.00086

Br20 moved by 0.00057 -0.01499 0.00000
B1 0.04888 -0.20968 -0.05809
B2 -0.00070 -0.00022 -0.00072
B3 -0.00018 0.00296 -0.00099
B4 0.00040 -0.00104 -0.00013
B5 -0.00207 0.00354 -0.00029
B6 0.00123 0.00102 -0.00062
Cu1 0.00037 0.00005 0.00006
Cu2 0.00040 0.00047 0.00001
Cu3 -0.00007 -0.00004 -0.00016
Cu4 -0.00001 -0.00002 -0.00034
Cu5 0.00009 -0.00093 0.00025
Cu6 -0.00004 0.00045 0.00024
Br1 -0.00084 -0.00167 -0.00341
Br2 -0.00035 0.00431 0.00202
Br3 0.00090 -0.00282 0.00278
Br4 -0.00012 -0.00085 0.00145
Br5 0.00065 -0.00081 -0.00226
Br6 -0.00038 -0.00686 -0.00215
Br7 0.00161 -0.01668 -0.01796
Br8 0.00325 0.00348 -0.00212
Br9 -0.00028 -0.00175 -0.00251
Br10 0.00001 -0.00086 -0.00163
Br11 -0.00040 -0.00011 0.00149
Br12 0.00075 -0.00084 -0.00213
Br13 0.00012 -0.00163 0.00139
Br14 0.00037 0.00094 0.00067
Br15 0.00105 -0.00114 -0.00450
Br16 0.00092 0.00550 0.00082
Br17 0.00278 -0.00205 0.00388
Br18 0.00066 0.00119 -0.00077
Br19 -0.00049 0.00191 -0.00081
Br20 -0.06739 0.26087 0.06969
Br21 -0.00053 -0.00174 0.00215
Br22 0.01546 -0.03056 0.00300
Br23 -0.00006 0.00172 0.00215
Br24 -0.00050 -0.00052 0.00042
Br25 -0.00078 0.00009 0.00261
Br26 0.00060 0.00143 -0.00190
Br27 -0.00069 0.00049 0.00261
Br28 0.00008 0.00004 -0.00004
Br29 -0.00165 -0.00284 -0.00322
Br30 -0.00134 0.00242 0.00189
Br31 -0.00193 -0.00255 0.00266
Br32 0.00034 0.00119 -0.00143
Br33 0.00018 -0.00028 -0.00109
Br34 -0.00112 -0.00460 -0.00049
Br35 -0.00120 0.00112 0.00553
Br36 0.00184 -0.00231 -0.00073
Br37 0.00038 0.00223 -0.00172
Br38 -0.00018 -0.00027 0.00130
Br39 0.00061 0.00018 -0.00026
Br40 -0.00049 -0.00033 -0.00103
Br41 0.00010 -0.00147 0.00083
Br42 0.00003 0.00039 0.00101
Pb1 -0.00004 0.00221 0.00318
Pb2 0.00001 -0.00003 -0.00015
Pb3 0.00011 -0.00237 -0.00077
Pb4 -0.00004 -0.00023 0.00078
Pb5 -0.00027 0.00024 -0.00168
Pb6 -0.00005 -0.00034 0.00125

Br20 moved by -0.00030 -0.00359 0.01456
B1 -0.00339 0.00454 0.02730
B2 -0.00093 -0.00012 -0.00127
B3 -0.00159 0.00038 0.00062
B4 0.00060 -0.00096 -0.00054
B5 -0.00303 0.00132 -0.00001
B6 0.00097 0.00071 -0.00143
Cu1 0.00053 -0.00056 -0.00016
Cu2 0.00050 0.00007 0.00003
Cu3 -0.00009 -0.00027 0.00010
Cu4 -0.00023 0.00115 -0.00014
Cu5 0.00002 -0.00023 -0.00025
Cu6 0.00035 0.00001 -0.00035
Br1 -0.00078 -0.00164 -0.00297
Br2 -0.00034 0.00427 0.00206
Br3 0.00103 -0.00293 0.00298
Br4 -0.00012 -0.00090 0.00146
Br5 0.00061 -0.00075 -0.00225
Br6 -0.00017 -0.00590 -0.00161
Br7 0.00072 0.01942 0.01207
Br8 0.00387 0.00443 -0.00283
Br9 -0.00008 -0.00027 -0.00077
Br10 0.00004 -0.00130 -0.00020
Br11 -0.00044 0.00011 0.00149
Br12 0.00068 -0.00062 -0.00206
Br13 0.00018 -0.00154 0.00129
Br14 0.00037 0.00043 0.00031
Br15 0.00096 -0.00112 -0.00423
Br16 0.00091 0.00553 0.00087
Br17 0.00294 -0.00222 0.00410
Br18 0.00066 0.00132 -0.00055
Br19 -0.00050 0.00170 -0.00080
Br20 -0.00472 -0.00865 -0.03916
Br21 -0.00060 -0.00143 0.00180
Br22 0.00702 -0.01566 -0.00639
Br23 -0.00020 -0.00057 0.00346
Br24 -0.00048 -0.00125 0.00028
Br25 -0.00057 0.00024 0.00204
Br26 0.00059 0.00117 -0.00189
Br27 -0.00091 -0.00029 0.00278
Br28 0.00008 0.00037 -0.00030
Br29 -0.00148 -0.00273 -0.00275
Br30 -0.00138 0.00269 0.00206
Br31 -0.00204 -0.00272 0.00278
Br32 0.00035 0.00135 -0.00081
Br33 0.00009 0.00003 -0.00095
Br34 -0.00044 -0.00304 -0.00035
Br35 -0.00112 0.00139 0.00529
Br36 0.00146 0.00177 -0.00165
Br37 0.00039 0.00248 -0.00211
Br38 -0.00021 0.00079 0.00131
Br39 0.00065 0.00042 0.00090
Br40 -0.00042 -0.00052 -0.00094
Br41 0.00004 -0.00125 0.00093
Br42 0.00004 0.00053 0.00219
Pb1 -0.00004 0.00067 0.00042
Pb2 0.00001 0.00020 -0.00018
Pb3 -0.00003 0.00151 -0.00071
Pb4 -0.00002 -0.00104 0.00033
Pb5 -0.00027 -0.00073 -0.00036
Pb6 -0.00007 0.00022 -0.00030

Br20 moved by 0.00030 0.00359 -0.01456
B1 0.00425 -0.00379 -0.02732
B2 -0.00068 -0.00015 -0.00064
B3 -0.00152 0.00201 0.00052
B4 0.00044 -0.00096 -0.00017
B5 -0.00279 0.00050 -0.00125
B6 0.00116 0.00084 -0.00094
Cu1 0.00054 -0.00063 -0.00005
Cu2 0.00049 -0.00005 0.00013
Cu3 -0.00005 -0.00067 0.00026
Cu4 -0.00030 0.00101 0.00009
Cu5 -0.00006 0.00050 -0.00014
Cu6 0.00034 -0.00024 -0.00059
Br1 -0.00088 -0.00168 -0.00339
Br2 -0.00034 0.00424 0.00198
Br3 0.00094 -0.00284 0.00286
Br4 -0.00012 -0.00087 0.00128
Br5 0.00063 -0.00066 -0.00228
Br6 -0.00019 -0.00558 -0.00140
Br7 0.00012 -0.01934 -0.00667
Br8 0.00376 0.00450 -0.00260
Br9 -0.00041 -0.00135 -0.00166
Br10 0.00006 -0.00154 -0.00087
Br11 -0.00044 0.00014 0.00147
Br12 0.00069 -0.00057 -0.00213
Br13 0.00016 -0.00146 0.00125
Br14 0.00042 0.00079 -0.00023
Br15 0.00103 -0.00116 -0.00449
Br16 0.00091 0.00548 0.00083
Br17 0.00278 -0.00204 0.00390
Br18 0.00066 0.00127 -0.00064
Br19 -0.00044 0.00149 -0.00082
Br20 0.00493 0.00398 0.03701
Br21 -0.00035 -0.00178 0.00168
Br22 -0.01103 0.01835 0.00071
Br23 0.00090 0.00105 -0.00507
Br24 -0.00050 -0.00038 0.00006
Br25 -0.00057 0.00016 0.00208
Br26 0.00059 0.00139 -0.00205
Br27 -0.00042 0.00067 0.00186
Br28 0.00008 0.00038 -0.00004
Br29 -0.00158 -0.00279 -0.00304
Br30 -0.00136 0.00256 0.00197
Br31 -0.00195 -0.00261 0.00266
Br32 0.00035 0.00122 -0.00121
Br33 0.00009 0.00011 -0.00095
Br34 -0.00060 -0.00352 -0.00043
Br35 -0.00129 0.00156 0.00623
Br36 0.00190 0.00052 -0.00183
Br37 0.00038 0.00242 -0.00167
Br38 -0.00020 0.00029 0.00143
Br39 0.00017 -0.00017 0.00074
Br40 -0.00034 -0.00066 -0.00096
Br41 0.00003 -0.00116 0.00086
Br42 0.00002 0.00032 0.00168
Pb1 -0.00001 0.00194 0.00144
Pb2 0.00002 -0.00032 0.00026
Pb3 -0.00007 0.00029 0.00063
Pb4 -0.00003 -0.00068 0.00051
Pb5 -0.00026 -0.00053 -0.00154
Pb6 -0.00007 0.00024 0.00069

Br21 moved by 0.01500 0.00000 0.00002
B1 0.00046 -0.00048 -0.00077
B2 -0.00069 -0.00003 -0.00053
B3 0.03450 -0.01795 -0.04373
B4 0.00031 -0.00100 0.00008
B5 -0.00270 0.00100 -0.00111
B6 0.00122 0.00080 -0.00083
Cu1 0.00043 -0.00032 0.00012
Cu2 0.00045 0.00018 0.00013
Cu3 -0.00007 -0.00043 0.00019
Cu4 -0.00024 0.00096 -0.00002
Cu5 0.00005 -0.00025 -0.00006
Cu6 0.00032 -0.00022 -0.00020
Br1 -0.00089 -0.00171 -0.00344
Br2 -0.00032 0.00415 0.00195
Br3 0.00090 -0.00279 0.00281
Br4 -0.00005 -0.00101 0.00103
Br5 0.00065 -0.00073 -0.00229
Br6 -0.00019 -0.00573 -0.00144
Br7 0.00052 0.00026 0.00311
Br8 0.00366 0.00445 -0.00254
Br9 -0.00024 -0.00080 -0.00112
Br10 0.00005 -0.00165 -0.00058
Br11 -0.00045 0.00002 0.00146
Br12 0.00072 -0.00070 -0.00217
Br13 0.00015 -0.00153 0.00129
Br14 0.00050 0.00047 -0.00024
Br15 0.00108 -0.00118 -0.00465
Br16 0.00092 0.00549 0.00078
Br17 0.00278 -0.00206 0.00389
Br18 0.00067 0.00129 -0.00073
Br19 -0.00046 0.00171 -0.00084
Br20 -0.00005 -0.00171 -0.00101
Br21 -0.03874 0.01077 0.06589
Br22 -0.00191 0.00127 -0.00264
Br23 0.00282 0.00115 -0.00058
Br24 -0.00036 -0.00109 -0.00089
Br25 -0.00058 0.00018 0.00209
Br26 0.00061 0.00130 -0.00201
Br27 -0.00070 0.00028 0.00234
Br28 0.00010 0.00058 -0.00032
Br29 -0.00160 -0.00280 -0.00313
Br30 -0.00136 0.00256 0.00197
Br31 -0.00189 -0.00252 0.00257
Br32 0.00035 0.00123 -0.00114
Br33 0.00009 0.00005 -0.00100
Br34 -0.00788 -0.00231 -0.00056
Br35 -0.00128 0.00150 0.00605
Br36 0.00677 0.00482 -0.02119
Br37 0.00264 0.00376 -0.00221
Br38 -0.00015 0.00082 0.00122
Br39 0.00045 0.00042 0.00047
Br40 -0.00038 -0.00053 -0.00102
Br41 0.00006 -0.00125 0.00061
Br42 0.00003 0.00042 0.00194
Pb1 -0.00002 0.00136 0.00072
Pb2 -0.00010 -0.00004 0.00084
Pb3 -0.00028 0.00187 0.00054
Pb4 -0.00003 -0.00104 0.00075
Pb5 -0.00058 -0.00169 -0.00031
Pb6 -0.00007 0.00040 0.00046

Br21 moved by -0.01500 0.00000 -0.00002
B1 0.00077 -0.00012 0.00013
B2 -0.00092 -0.00024 -0.00137
B3 -0.03683 0.02045 0.04489
B4 0.00073 -0.00092 -0.00078
B5 -0.00310 0.00086 -0.00018
B6 0.00092 0.00075 -0.00152
Cu1 0.00064 -0.00086 -0.00032
Cu2 0.00054 -0.00015 0.00003
Cu3 -0.00006 -0.00050 0.00017
Cu4 -0.00028 0.00119 -0.00003
Cu5 -0.00009 0.00051 -0.00033
Cu6 0.00038 -0.00003 -0.00073
Br1 -0.00077 -0.00161 -0.00293
Br2 -0.00036 0.00435 0.00209
Br3 0.00107 -0.00297 0.00302
Br4 -0.00019 -0.00077 0.00169
Br5 0.00060 -0.00069 -0.00224
Br6 -0.00017 -0.00577 -0.00157
Br7 0.00035 0.00004 0.00230
Br8 0.00396 0.00446 -0.00287
Br9 -0.00025 -0.00083 -0.00131
Br10 0.00004 -0.00120 -0.00049
Br11 -0.00043 0.00022 0.00149
Br12 0.00065 -0.00049 -0.00203
Br13 0.00019 -0.00147 0.00126
Br14 0.00029 0.00075 0.00031
Br15 0.00091 -0.00110 -0.00408
Br16 0.00090 0.00551 0.00091
Br17 0.00293 -0.00219 0.00410
Br18 0.00065 0.00130 -0.00046
Br19 -0.00048 0.00147 -0.00077
Br20 -0.00010 -0.00181 -0.00079
Br21 0.03684 -0.01378 -0.06252
Br22 -0.00215 0.00145 -0.00292
Br23 -0.00212 -0.00078 -0.00092
Br24 -0.00062 -0.00055 0.00120
Br25 -0.00056 0.00021 0.00203
Br26 0.00058 0.00127 -0.00194
Br27 -0.00062 0.00013 0.00227
Br28 0.00005 0.00018 -0.00003
Br29 -0.00146 -0.00272 -0.00266
Br30 -0.00138 0.00268 0.00206
Br31 -0.00210 -0.00280 0.00286
Br32 0.00035 0.00133 -0.00089
Br33 0.00008 0.00009 -0.00090
Br34 0.00686 -0.00443 -0.00037
Br35 -0.00114 0.00144 0.00548
Br36 -0.00326 -0.00265 0.01803
Br37 -0.00188 0.00123 -0.00159
Br38 -0.00026 0.00026 0.00152
Br39 0.00038 -0.00018 0.00116
Br40 -0.00038 -0.00065 -0.00088
Br41 0.00001 -0.00115 0.00117
Br42 0.00003 0.00043 0.00193
Pb1 -0.00003 0.00126 0.00115
Pb2 0.00013 -0.00008 -0.00074
Pb3 0.00018 -0.00007 -0.00060
Pb4 -0.00002 -0.00068 0.00010
Pb5 0.00006 0.00037 -0.00158
Pb6 -0.00007 0.00006 -0.00006

Br21 moved by -0.00057 0.01499 0.00000
B1 0.00088 -0.00071 -0.00027
B2 -0.00089 -0.00023 -0.00126
B3 -0.02205 0.04989 0.06323
B4 0.00065 -0.00095 -0.00063
B5 -0.00357 0.00016 0.00030
B6 0.00095 0.00081 -0.00139
Cu1 0.00049 -0.00028 -0.00027
Cu2 0.00066 -0.00018 -0.00015
Cu3 -0.00001 -0.00067 0.00011
Cu4 -0.00024 0.00096 -0.00004
Cu5 -0.00002 0.00012 -0.00015
Cu6 0.00031 0.00018 -0.00045
Br1 -0.00078 -0.00162 -0.00299
Br2 -0.00036 0.00434 0.00208
Br3 0.00104 -0.00296 0.00299
Br4 -0.00010 -0.00079 0.00162
Br5 0.00057 -0.00060 -0.00220
Br6 -0.00002 -0.00537 -0.00152
Br7 0.00043 0.00015 0.00260
Br8 0.00413 0.00479 -0.00335
Br9 -0.00024 -0.00079 -0.00137
Br10 0.00004 -0.00120 -0.00055
Br11 -0.00062 0.00011 0.00175
Br12 0.00072 -0.00067 -0.00206
Br13 0.00015 -0.00141 0.00128
Br14 0.00048 0.00077 0.00021
Br15 0.00094 -0.00111 -0.00418
Br16 0.00090 0.00551 0.00089
Br17 0.00291 -0.00217 0.00408
Br18 0.00066 0.00127 -0.00053
Br19 -0.00048 0.00163 -0.00081
Br20 -0.00012 -0.00163 -0.00068
Br21 0.01344 -0.07602 -0.07669
Br22 -0.00221 0.00157 -0.00294
Br23 0.00182 0.00499 0.00153
Br24 -0.00047 0.00016 0.00162
Br25 -0.00058 0.00026 0.00207
Br26 0.00057 0.00136 -0.00193
Br27 -0.00065 0.00023 0.00230
Br28 0.00010 0.00023 0.00003
Br29 -0.00148 -0.00274 -0.00275
Br30 -0.00137 0.00263 0.00204
Br31 -0.00207 -0.00274 0.00282
Br32 0.00035 0.00132 -0.00094
Br33 0.00008 0.00000 -0.00092
Br34 -0.00098 0.01343 0.02461
Br35 -0.00109 0.00149 0.00535
Br36 0.00675 -0.00418 -0.01056
Br37 0.00147 0.00639 -0.00418
Br38 -0.00018 -0.00001 0.00138
Br39 0.00043 0.00010 0.00075
Br40 -0.00038 -0.00070 -0.00091
Br41 0.00003 -0.00139 0.00086
Br42 0.00003 0.00042 0.00185
Pb1 -0.00003 0.00115 0.00139
Pb2 0.00000 -0.00004 -0.00059
Pb3 -0.00020 0.00128 0.00052
Pb4 -0.00003 -0.00061 0.00027
Pb5 -0.00075 0.00404 -0.00328
Pb6 -0.00006 0.00005 0.00005

Br21 moved by 0.00057 -0.01499 0.00000
B1 0.00034 0.00012 -0.00035
B2 -0.00072 -0.00004 -0.00063
B3 0.01865 -0.04814 -0.06102
B4 0.00039 -0.00097 -0.00008
B5 -0.00224 0.00170 -0.00156
B6 0.00118 0.00074 -0.00096
Cu1 0.00058 -0.00090 0.00007
Cu2 0.00034 0.00021 0.00031
Cu3 -0.00013 -0.00025 0.00026
Cu4 -0.00029 0.00119 -0.00002
Cu5 -0.00001 0.00014 -0.00025
Cu6 0.00038 -0.00042 -0.00049
Br1 -0.00088 -0.00170 -0.00338
Br2 -0.00032 0.00416 0.00196
Br3 0.00092 -0.00281 0.00284
Br4 -0.00013 -0.00098 0.00110
Br5 0.00067 -0.00082 -0.00233
Br6 -0.00034 -0.00613 -0.00150
Br7 0.00044 0.00015 0.00281
Br8 0.00350 0.00412 -0.00206
Br9 -0.00025 -0.00085 -0.00106
Br10 0.00006 -0.00166 -0.00052
Br11 -0.00026 0.00013 0.00121
Br12 0.00065 -0.00052 -0.00214
Br13 0.00019 -0.00159 0.00127
Br14 0.00031 0.00045 -0.00015
Br15 0.00105 -0.00117 -0.00455
Br16 0.00092 0.00550 0.00081
Br17 0.00281 -0.00209 0.00391
Br18 0.00065 0.00132 -0.00066
Br19 -0.00046 0.00156 -0.00080
Br20 -0.00003 -0.00192 -0.00112
Br21 -0.01413 0.07311 0.07901
Br22 -0.00184 0.00114 -0.00261
Br23 -0.00120 -0.00470 -0.00308
Br24 -0.00050 -0.00179 -0.00136
Br25 -0.00056 0.00013 0.00206
Br26 0.00061 0.00121 -0.00201
Br27 -0.00066 0.00018 0.00231
Br28 0.00005 0.00054 -0.00034
Br29 -0.00157 -0.00277 -0.00304
Br30 -0.00137 0.00261 0.00199
Br31 -0.00193 -0.00258 0.00262
Br32 0.00035 0.00124 -0.00109
Br33 0.00009 0.00014 -0.00098
Br34 -0.00005 -0.01970 -0.02481
Br35 -0.00133 0.00145 0.00618
Br36 -0.00333 0.00651 0.00698
Br37 -0.00067 -0.00136 0.00037
Br38 -0.00023 0.00105 0.00137
Br39 0.00039 0.00014 0.00087
Br40 -0.00038 -0.00048 -0.00099
Br41 0.00004 -0.00102 0.00093
Br42 0.00003 0.00041 0.00202
Pb1 -0.00002 0.00148 0.00048
Pb2 0.00003 -0.00010 0.00071
Pb3 0.00011 0.00050 -0.00057
Pb4 -0.00002 -0.00109 0.00056
Pb5 0.00020 -0.00524 0.00118
Pb6 -0.00008 0.00043 0.00035

Br21 moved by -0.00030 -0.00359 0.01456
B1 0.00104 0.00088 0.00180
B2 -0.00120 -0.00041 -0.00226
B3 -0.04214 0.04770 0.16337
B4 0.00120 -0.00101 -0.00186
B5 -0.00454 0.00006 0.00250
B6 0.00048 0.00074 -0.00248
Cu1 0.00086 -0.00112 -0.00087
Cu2 0.00076 -0.00057 -0.00021
Cu3 0.00000 -0.00071 0.00009
Cu4 -0.00029 0.00130 -0.00008
Cu5 -0.00013 0.00108 -0.00056
Cu6 0.00041 0.00038 -0.00124
Br1 -0.00063 -0.00152 -0.00235
Br2 -0.00040 0.00454 0.00222
Br3 0.00132 -0.00325 0.00334
Br4 -0.00016 -0.00067 0.00211
Br5 0.00052 -0.00058 -0.00215
Br6 0.00009 -0.00555 -0.00187
Br7 0.00015 -0.00022 0.00107
Br8 0.00449 0.00553 -0.00409
Br9 -0.00025 -0.00093 -0.00173
Br10 0.00003 -0.00098 -0.00040
Br11 -0.00059 0.00038 0.00169
Br12 0.00061 -0.00035 -0.00185
Br13 0.00022 -0.00135 0.00124
Br14 0.00035 0.00080 0.00095
Br15 0.00068 -0.00097 -0.00342
Br16 0.00089 0.00567 0.00110
Br17 0.00310 -0.00236 0.00435
Br18 0.00065 0.00136 0.00009
Br19 -0.00051 0.00133 -0.00072
Br20 -0.00002 -0.00217 -0.00097
Br21 0.06199 -0.06006 -0.20686
Br22 -0.00229 0.00146 -0.00325
Br23 0.00017 0.00265 0.00078
Br24 -0.00086 0.00029 0.00381
Br25 -0.00054 0.00028 0.00200
Br26 0.00053 0.00129 -0.00183
Br27 -0.00056 0.00003 0.00223
Br28 0.00004 0.00010 0.00133
Br29 -0.00127 -0.00263 -0.00200
Br30 -0.00139 0.00278 0.00219
Br31 -0.00233 -0.00309 0.00319
Br32 0.00035 0.00140 -0.00062
Br33 0.00008 0.00004 -0.00077
Br34 -0.00192 0.01294 0.00897
Br35 -0.00076 0.00140 0.00415
Br36 -0.01777 -0.00194 0.03281
Br37 -0.00008 -0.00233 -0.00085
Br38 -0.00017 -0.00205 0.00244
Br39 0.00041 -0.00046 0.00137
Br40 -0.00037 -0.00084 -0.00073
Br41 -0.00025 -0.00116 0.00147
Br42 0.00003 0.00009 0.00186
Pb1 -0.00005 0.00163 0.00209
Pb2 0.00009 -0.00029 -0.00165
Pb3 0.00004 -0.00051 -0.00203
Pb4 -0.00004 0.00001 -0.00130
Pb5 0.00000 0.00193 -0.00490
Pb6 -0.00006 0.00000 -0.00070

Br21 moved by 0.00030 0.00359 -0.01456
B1 0.00021 -0.00152 -0.00246
B2 -0.00041 0.00014 0.00036
B3 0.03570 -0.04023 -0.15295
B4 -0.00016 -0.00089 0.00116
B5 -0.00126 0.00179 -0.00380
B6 0.00166 0.00081 0.00014
Cu1 0.00021 -0.00006 0.00067
Cu2 0.00023 0.00060 0.00037
Cu3 -0.00013 -0.00022 0.00028
Cu4 -0.00023 0.00085 0.00003
Cu5 0.00009 -0.00082 0.00016
Cu6 0.00029 -0.00062 0.00030
Br1 -0.00103 -0.00180 -0.00401
Br2 -0.00028 0.00396 0.00182
Br3 0.00064 -0.00251 0.00249
Br4 -0.00008 -0.00110 0.00061
Br5 0.00073 -0.00084 -0.00238
Br6 -0.00045 -0.00594 -0.00114
Br7 0.00072 0.00053 0.00434
Br8 0.00314 0.00338 -0.00132
Br9 -0.00024 -0.00070 -0.00070
Br10 0.00006 -0.00186 -0.00067
Br11 -0.00029 -0.00014 0.00127
Br12 0.00076 -0.00084 -0.00235
Br13 0.00013 -0.00165 0.00130
Br14 0.00045 0.00041 -0.00086
Br15 0.00131 -0.00130 -0.00531
Br16 0.00093 0.00533 0.00060
Br17 0.00261 -0.00189 0.00364
Br18 0.00066 0.00123 -0.00129
Br19 -0.00043 0.00185 -0.00090
Br20 -0.00014 -0.00134 -0.00081
Br21 -0.05898 0.05173 0.20034
Br22 -0.00178 0.00127 -0.00231
Br23 0.00052 -0.00215 -0.00218
Br24 -0.00010 -0.00197 -0.00360
Br25 -0.00059 0.00011 0.00213
Br26 0.00066 0.00127 -0.00211
Br27 -0.00076 0.00038 0.00238
Br28 0.00012 0.00065 -0.00171
Br29 -0.00179 -0.00289 -0.00380
Br30 -0.00135 0.00247 0.00185
Br31 -0.00166 -0.00224 0.00224
Br32 0.00035 0.00117 -0.00142
Br33 0.00010 0.00010 -0.00113
Br34 0.00083 -0.01945 -0.00983
Br35 -0.00166 0.00154 0.00740
Br36 0.02053 0.00411 -0.03536
Br37 0.00086 0.00730 -0.00289
Br38 -0.00023 0.00320 0.00028
Br39 0.00042 0.00070 0.00025
Br40 -0.00039 -0.00034 -0.00118
Br41 0.00032 -0.00125 0.00030
Br42 0.00003 0.00077 0.00201
Pb1 0.00000 0.00096 -0.00023
Pb2 -0.00007 0.00019 0.00175
Pb3 -0.00014 0.00230 0.00195
Pb4 0.00000 -0.00173 0.00217
Pb5 -0.00054 -0.00322 0.00299
Pb6 -0.00008 0.00045 0.00110

Br22 moved by 0.01500 0.00000 0.00002
B1 0.06970 -0.05458 0.05506
B2 -0.00105 -0.00016 -0.00160
B3 -0.00135 0.00218 0.00082
B4 0.00074 -0.00100 -0.00086
B5 -0.00285 0.00269 0.00030
B6 0.00091 0.00070 -0.00159
Cu1 0.00048 -0.00043 -0.00004
Cu2 0.00044 0.00035 0.00004
Cu3 -0.00027 0.00035 -0.00016
Cu4 0.00005 0.00073 -0.00046
Cu5 0.00007 -0.00053 -0.00040
Cu6 0.00034 -0.00028 -0.00034
Br1 -0.00073 -0.00160 -0.00277
Br2 -0.00034 0.00433 0.00212
Br3 0.00106 -0.00297 0.00303
Br4 -0.00011 -0.00085 0.00167
Br5 0.00064 -0.00094 -0.00221
Br6 0.00025 -0.00552 -0.00136
Br7 0.00516 -0.00454 0.02114
Br8 0.00380 0.00422 -0.00269
Br9 -0.00018 -0.00064 -0.00126
Br10 0.00001 -0.00079 -0.00002
Br11 -0.00040 0.00004 0.00144
Br12 0.00070 -0.00071 -0.00207
Br13 0.00020 -0.00166 0.00132
Br14 0.00039 0.00050 0.00072
Br15 0.00090 -0.00108 -0.00401
Br16 0.00091 0.00557 0.00093
Br17 0.00300 -0.00229 0.00418
Br18 0.00065 0.00131 -0.00046
Br19 -0.00049 0.00179 -0.00071
Br20 0.00356 -0.01878 0.00422
Br21 -0.00036 -0.00179 0.00145
Br22 -0.08150 0.07444 -0.08264
Br23 0.00031 0.00018 -0.00030
Br24 -0.00048 -0.00151 0.00060
Br25 -0.00081 0.00051 0.00176
Br26 0.00055 0.00118 -0.00180
Br27 0.00071 0.00070 0.00413
Br28 0.00008 0.00018 -0.00011
Br29 -0.00145 -0.00271 -0.00263
Br30 -0.00138 0.00271 0.00208
Br31 -0.00211 -0.00280 0.00288
Br32 0.00035 0.00140 -0.00073
Br33 0.00007 0.00003 -0.00094
Br34 -0.00071 -0.00387 -0.00058
Br35 -0.00104 0.00123 0.00499
Br36 0.00167 0.00084 -0.00149
Br37 0.00039 0.00232 -0.00198
Br38 -0.00020 0.00042 0.00142
Br39 0.00047 0.00032 0.00062
Br40 -0.00044 -0.00035 -0.00085
Br41 0.00009 -0.00121 0.00081
Br42 0.00004 0.00060 0.00193
Pb1 -0.00004 0.00069 0.00132
Pb2 0.00001 0.00030 -0.00068
Pb3 -0.00004 0.00181 -0.00194
Pb4 -0.00002 -0.00080 0.00014
Pb5 -0.00028 -0.00019 -0.00093
Pb6 -0.00006 -0.00008 -0.00049

Br22 moved by -0.01500 0.00000 -0.00002
B1 -0.06941 0.05660 -0.05839
B2 -0.00056 -0.00011 -0.00031
B3 -0.00170 0.00026 0.00021
B4 0.00031 -0.00092 0.00016
B5 -0.00296 -0.00084 -0.00155
B6 0.00122 0.00085 -0.00077
Cu1 0.00059 -0.00075 -0.00017
Cu2 0.00056 -0.00032 0.00012
Cu3 0.00013 -0.00128 0.00052
Cu4 -0.00057 0.00142 0.00040
Cu5 -0.00010 0.00079 0.00000
Cu6 0.00035 0.00004 -0.00059
Br1 -0.00094 -0.00172 -0.00359
Br2 -0.00034 0.00418 0.00192
Br3 0.00090 -0.00280 0.00280
Br4 -0.00012 -0.00092 0.00107
Br5 0.00061 -0.00048 -0.00232
Br6 -0.00061 -0.00601 -0.00167
Br7 -0.00406 0.00490 -0.01596
Br8 0.00383 0.00470 -0.00274
Br9 -0.00031 -0.00099 -0.00118
Br10 0.00008 -0.00205 -0.00105
Br11 -0.00048 0.00020 0.00152
Br12 0.00067 -0.00047 -0.00212
Br13 0.00014 -0.00134 0.00123
Br14 0.00040 0.00073 -0.00064
Br15 0.00109 -0.00120 -0.00471
Br16 0.00091 0.00544 0.00077
Br17 0.00271 -0.00197 0.00381
Br18 0.00066 0.00128 -0.00073
Br19 -0.00045 0.00139 -0.00090
Br20 -0.00346 0.01544 -0.00608
Br21 -0.00060 -0.00143 0.00207
Br22 0.07790 -0.07457 0.08002
Br23 0.00036 0.00028 -0.00114
Br24 -0.00050 -0.00011 -0.00026
Br25 -0.00031 -0.00011 0.00236
Br26 0.00063 0.00138 -0.00214
Br27 -0.00203 -0.00027 0.00054
Br28 0.00008 0.00057 -0.00024
Br29 -0.00161 -0.00281 -0.00316
Br30 -0.00136 0.00254 0.00195
Br31 -0.00189 -0.00253 0.00256
Br32 0.00035 0.00116 -0.00130
Br33 0.00010 0.00010 -0.00095
Br34 -0.00035 -0.00273 -0.00018
Br35 -0.00137 0.00171 0.00653
Br36 0.00167 0.00139 -0.00192
Br37 0.00037 0.00258 -0.00180
Br38 -0.00020 0.00065 0.00132
Br39 0.00036 -0.00008 0.00101
Br40 -0.00032 -0.00083 -0.00104
Br41 -0.00002 -0.00120 0.00098
Br42 0.00003 0.00025 0.00193
Pb1 -0.00001 0.00192 0.00056
Pb2 0.00002 -0.00042 0.00076
Pb3 -0.00005 -0.00005 0.00189
Pb4 -0.00002 -0.00091 0.00070
Pb5 -0.00025 -0.00107 -0.00098
Pb6 -0.00008 0.00054 0.00089

Br22 moved by -0.00057 0.01499 0.00000
B1 -0.05757 0.09450 -0.07507
B2 -0.00053 -0.00011 -0.00025
B3 -0.00223 -0.00051 0.00081
B4 0.00028 -0.00090 0.00023
B5 -0.00262 -0.00031 -0.00209
B6 0.00122 0.00086 -0.00076
Cu1 0.00063 -0.00083 -0.00024
Cu2 0.00059 -0.00041 0.00008
Cu3 0.00013 -0.00150 0.00051
Cu4 -0.00034 0.00102 0.00068
Cu5 -0.00043 0.00130 0.00015
Cu6 0.00039 0.00011 -0.00073
Br1 -0.00095 -0.00172 -0.00362
Br2 -0.00034 0.00417 0.00191
Br3 0.00090 -0.00280 0.00280
Br4 -0.00013 -0.00094 0.00102
Br5 0.00059 -0.00036 -0.00234
Br6 0.00068 -0.00304 0.00010
Br7 -0.00300 -0.00503 -0.00194
Br8 0.00410 0.00523 -0.00286
Br9 -0.00027 -0.00121 -0.00139
Br10 0.00006 -0.00197 -0.00084
Br11 -0.00049 0.00022 0.00154
Br12 0.00067 -0.00043 -0.00211
Br13 0.00011 -0.00132 0.00129
Br14 0.00039 0.00071 -0.00073
Br15 0.00111 -0.00120 -0.00476
Br16 0.00091 0.00542 0.00076
Br17 0.00270 -0.00195 0.00380
Br18 0.00066 0.00128 -0.00075
Br19 -0.00043 0.00146 -0.00093
Br20 -0.01978 0.03010 -0.01156
Br21 -0.00058 -0.00139 0.00192
Br22 0.07738 -0.12369 0.08771
Br23 0.00027 -0.00011 -0.00163
Br24 -0.00050 -0.00036 -0.00033
Br25 -0.00002 0.00204 -0.00015
Br26 0.00062 0.00137 -0.00213
Br27 0.00001 -0.00008 0.00234
Br28 0.00008 0.00060 -0.00032
Br29 -0.00161 -0.00281 -0.00317
Br30 -0.00136 0.00254 0.00195
Br31 -0.00187 -0.00251 0.00253
Br32 0.00035 0.00118 -0.00128
Br33 0.00011 0.00011 -0.00093
Br34 -0.00015 -0.00228 -0.00015
Br35 -0.00142 0.00174 0.00671
Br36 0.00185 0.00190 -0.00242
Br37 0.00038 0.00262 -0.00188
Br38 -0.00020 0.00075 0.00129
Br39 0.00032 -0.00036 0.00111
Br40 -0.00027 -0.00101 -0.00109
Br41 -0.00005 -0.00120 0.00103
Br42 0.00003 0.00030 0.00192
Pb1 -0.00002 0.00183 0.00058
Pb2 0.00002 -0.00041 0.00086
Pb3 -0.00003 0.00103 0.00191
Pb4 -0.00002 -0.00098 0.00076
Pb5 -0.00026 -0.00120 -0.00070
Pb6 -0.00008 0.00053 0.00083

Br22 moved by 0.00057 -0.01499 0.00000
B1 0.05530 -0.09270 0.07003
B2 -0.00108 -0.00016 -0.00166
B3 -0.00082 0.00296 0.00023
B4 0.00077 -0.00101 -0.00094
B5 -0.00321 0.00218 0.00085
B6 0.00090 0.00070 -0.00160
Cu1 0.00044 -0.00034 0.00004
Cu2 0.00040 0.00044 0.00007
Cu3 -0.00027 0.00059 -0.00015
Cu4 -0.00018 0.00109 -0.00074
Cu5 0.00040 -0.00103 -0.00053
Cu6 0.00030 -0.00034 -0.00020
Br1 -0.00071 -0.00160 -0.00274
Br2 -0.00034 0.00434 0.00214
Br3 0.00107 -0.00297 0.00303
Br4 -0.00011 -0.00084 0.00172
Br5 0.00065 -0.00107 -0.00219
Br6 -0.00109 -0.00860 -0.00317
Br7 0.00398 0.00522 0.00764
Br8 0.00352 0.00366 -0.00256
Br9 -0.00022 -0.00042 -0.00105
Br10 0.00003 -0.00086 -0.00023
Br11 -0.00039 0.00002 0.00142
Br12 0.00071 -0.00076 -0.00209
Br13 0.00024 -0.00168 0.00125
Br14 0.00040 0.00051 0.00081
Br15 0.00088 -0.00107 -0.00396
Br16 0.00091 0.00559 0.00094
Br17 0.00302 -0.00231 0.00420
Br18 0.00066 0.00131 -0.00044
Br19 -0.00052 0.00173 -0.00069
Br20 0.01904 -0.03279 0.00947
Br21 -0.00038 -0.00183 0.00160
Br22 -0.07736 0.12347 -0.08884
Br23 0.00040 0.00057 0.00019
Br24 -0.00048 -0.00127 0.00068
Br25 -0.00113 -0.00167 0.00434
Br26 0.00057 0.00120 -0.00181
Br27 -0.00133 0.00049 0.00223
Br28 0.00008 0.00015 -0.00003
Br29 -0.00145 -0.00271 -0.00262
Br30 -0.00138 0.00271 0.00208
Br31 -0.00212 -0.00281 0.00290
Br32 0.00035 0.00139 -0.00075
Br33 0.00007 0.00002 -0.00097
Br34 -0.00091 -0.00432 -0.00062
Br35 -0.00099 0.00119 0.00479
Br36 0.00150 0.00034 -0.00099
Br37 0.00039 0.00228 -0.00190
Br38 -0.00020 0.00031 0.00145
Br39 0.00051 0.00059 0.00051
Br40 -0.00049 -0.00017 -0.00082
Br41 0.00011 -0.00121 0.00075
Br42 0.00004 0.00055 0.00194
Pb1 -0.00003 0.00077 0.00131
Pb2 0.00001 0.00029 -0.00079
Pb3 -0.00007 0.00075 -0.00199
Pb4 -0.00002 -0.00073 0.00008
Pb5 -0.00028 -0.00005 -0.00120
Pb6 -0.00006 -0.00008 -0.00044

Br22 moved by -0.00030 -0.00359 0.01456
B1 0.06379 -0.08761 0.10655
B2 -0.00118 -0.00019 -0.00196
B3 -0.00128 0.00248 0.00108
B4 0.00087 -0.00096 -0.00113
B5 -0.00267 0.00412 0.00145
B6 0.00081 0.00062 -0.00186
Cu1 0.00048 -0.00039 -0.00004
Cu2 0.00043 0.00045 -0.00001
Cu3 -0.00019 0.00049 -0.00008
Cu4 -0.00002 0.00123 -0.00039
Cu5 0.00038 -0.00100 -0.00065
Cu6 0.00034 -0.00038 -0.00032
Br1 -0.00067 -0.00157 -0.00254
Br2 -0.00034 0.00437 0.00218
Br3 0.00111 -0.00302 0.00310
Br4 -0.00011 -0.00085 0.00182
Br5 0.00062 -0.00106 -0.00217
Br6 -0.00035 -0.00701 -0.00212
Br7 0.02001 -0.00740 0.03525
Br8 0.00358 0.00367 -0.00261
Br9 -0.00016 -0.00031 -0.00121
Br10 -0.00003 -0.00048 0.00022
Br11 -0.00040 0.00003 0.00145
Br12 0.00070 -0.00075 -0.00205
Br13 0.00024 -0.00168 0.00130
Br14 0.00039 0.00037 0.00106
Br15 0.00085 -0.00106 -0.00383
Br16 0.00091 0.00558 0.00096
Br17 0.00308 -0.00237 0.00429
Br18 0.00065 0.00133 -0.00041
Br19 -0.00050 0.00167 -0.00066
Br20 0.00843 -0.01421 -0.00326
Br21 -0.00032 -0.00181 0.00122
Br22 -0.09404 0.10859 -0.14478
Br23 0.00048 -0.00018 -0.00010
Br24 -0.00046 -0.00199 0.00084
Br25 -0.00148 -0.00270 0.00528
Br26 0.00055 0.00116 -0.00179
Br27 0.00010 0.00175 0.00587
Br28 0.00008 0.00009 -0.00016
Br29 -0.00139 -0.00268 -0.00246
Br30 -0.00139 0.00279 0.00213
Br31 -0.00218 -0.00289 0.00297
Br32 0.00035 0.00149 -0.00052
Br33 0.00006 0.00004 -0.00094
Br34 -0.00079 -0.00412 -0.00070
Br35 -0.00089 0.00089 0.00405
Br36 0.00163 0.00076 -0.00140
Br37 0.00039 0.00223 -0.00215
Br38 -0.00020 0.00046 0.00137
Br39 0.00048 0.00039 0.00046
Br40 -0.00053 -0.00018 -0.00077
Br41 0.00010 -0.00120 0.00079
Br42 0.00003 0.00074 0.00204
Pb1 -0.00003 0.00003 0.00132
Pb2 0.00000 0.00056 -0.00105
Pb3 0.00005 0.00273 -0.00330
Pb4 -0.00002 -0.00086 0.00003
Pb5 -0.00029 0.00002 -0.00064
Pb6 -0.00005 -0.00023 -0.00101

Br22 moved by 0.00030 0.00359 -0.01456
B1 -0.06790 0.09289 -0.11164
B2 -0.00043 -0.00008 0.00004
B3 -0.00177 -0.00003 -0.00004
B4 0.00018 -0.00095 0.00041
B5 -0.00315 -0.00228 -0.00272
B6 0.00131 0.00093 -0.00052
Cu1 0.00060 -0.00079 -0.00016
Cu2 0.00056 -0.00042 0.00016
Cu3 0.00004 -0.00139 0.00045
Cu4 -0.00050 0.00092 0.00033
Cu5 -0.00040 0.00124 0.00024
Cu6 0.00035 0.00013 -0.00062
Br1 -0.00099 -0.00175 -0.00381
Br2 -0.00034 0.00413 0.00187
Br3 0.00086 -0.00275 0.00274
Br4 -0.00013 -0.00092 0.00092
Br5 0.00062 -0.00037 -0.00236
Br6 0.00000 -0.00447 -0.00085
Br7 -0.01976 0.00784 -0.03068
Br8 0.00406 0.00526 -0.00282
Br9 -0.00033 -0.00132 -0.00121
Br10 0.00012 -0.00237 -0.00129
Br11 -0.00048 0.00021 0.00151
Br12 0.00067 -0.00044 -0.00215
Br13 0.00010 -0.00133 0.00124
Br14 0.00040 0.00085 -0.00098
Br15 0.00114 -0.00121 -0.00489
Br16 0.00091 0.00543 0.00074
Br17 0.00264 -0.00189 0.00370
Br18 0.00066 0.00126 -0.00078
Br19 -0.00044 0.00152 -0.00095
Br20 -0.00859 0.01057 0.00160
Br21 -0.00064 -0.00140 0.00229
Br22 0.09596 -0.11172 0.14412
Br23 0.00019 0.00064 -0.00133
Br24 -0.00051 0.00037 -0.00049
Br25 0.00030 0.00298 -0.00103
Br26 0.00064 0.00140 -0.00215
Br27 -0.00139 -0.00128 -0.00117
Br28 0.00007 0.00066 -0.00018
Br29 -0.00166 -0.00284 -0.00332
Br30 -0.00135 0.00246 0.00191
Br31 -0.00182 -0.00244 0.00247
Br32 0.00035 0.00107 -0.00150
Br33 0.00012 0.00010 -0.00095
Br34 -0.00027 -0.00248 -0.00007
Br35 -0.00152 0.00205 0.00747
Br36 0.00172 0.00148 -0.00200
Br37 0.00037 0.00267 -0.00163
Br38 -0.00020 0.00061 0.00138
Br39 0.00035 -0.00015 0.00117
Br40 -0.00024 -0.00099 -0.00112
Br41 -0.00003 -0.00121 0.00099
Br42 0.00003 0.00011 0.00184
Pb1 -0.00002 0.00258 0.00053
Pb2 0.00003 -0.00068 0.00111
Pb3 -0.00015 -0.00097 0.00324
Pb4 -0.00002 -0.00085 0.00080
Pb5 -0.00025 -0.00129 -0.00127
Pb6 -0.00009 0.00069 0.00139

Br23 moved by 0.01500 0.00000 0.00002
B1 0.00096 -0.00018 -0.00055
B2 -0.00084 -0.00013 -0.00095
B3 -0.00092 0.00112 0.00070
B4 0.00052 -0.00095 -0.00034
B5 -0.00290 0.00091 -0.00067
B6 0.00107 0.00078 -0.00116
Cu1 0.00053 -0.00059 -0.00010
Cu2 0.00050 0.00001 0.00008
Cu3 -0.00007 -0.00047 0.00018
Cu4 -0.00026 0.00107 -0.00003
Cu5 -0.00002 0.00013 -0.00020
Cu6 0.00035 -0.00012 -0.00046
Br1 -0.00078 -0.00167 -0.00314
Br2 -0.00033 0.00426 0.00202
Br3 0.00098 -0.00288 0.00291
Br4 0.00068 -0.00089 0.00138
Br5 0.00062 -0.00071 -0.00227
Br6 -0.00018 -0.00574 -0.00150
Br7 0.00289 0.00041 0.00225
Br8 0.00381 0.00446 -0.00270
Br9 -0.00022 -0.00080 -0.00120
Br10 -0.00044 -0.00172 -0.00059
Br11 -0.00044 0.00012 0.00148
Br12 0.00069 -0.00059 -0.00210
Br13 0.00017 -0.00150 0.00127
Br14 0.01125 0.00050 0.00014
Br15 0.00100 -0.00113 -0.00437
Br16 0.00092 0.00550 0.00085
Br17 0.00285 -0.00212 0.00398
Br18 0.00066 0.00129 -0.00060
Br19 -0.00047 0.00159 -0.00081
Br20 0.00171 -0.00130 -0.00127
Br21 0.00198 0.00006 0.00204
Br22 -0.00206 0.00130 -0.00265
Br23 -0.04741 -0.00210 -0.00027
Br24 0.00261 -0.00075 0.00028
Br25 -0.00057 0.00019 0.00207
Br26 0.00059 0.00129 -0.00197
Br27 -0.00065 0.00021 0.00231
Br28 0.00009 0.00038 -0.00018
Br29 -0.00153 -0.00276 -0.00291
Br30 -0.00137 0.00262 0.00201
Br31 -0.00200 -0.00266 0.00272
Br32 0.00032 0.00128 -0.00104
Br33 0.00009 0.00007 -0.00095
Br34 -0.00074 -0.00325 -0.00039
Br35 -0.00121 0.00147 0.00579
Br36 0.00172 0.00110 -0.00176
Br37 0.00041 0.00246 -0.00188
Br38 -0.00020 0.00051 0.00137
Br39 0.00041 0.00012 0.00081
Br40 -0.00038 -0.00059 -0.00095
Br41 0.00003 -0.00121 0.00089
Br42 -0.00001 0.00040 0.00193
Pb1 -0.00008 0.00138 0.00087
Pb2 -0.00030 -0.00005 0.00005
Pb3 0.02613 0.00111 -0.00016
Pb4 -0.00002 -0.00084 0.00044
Pb5 -0.00024 -0.00061 -0.00096
Pb6 0.00008 0.00021 0.00024

Br23 moved by -0.01500 0.00000 -0.00002
B1 0.00027 -0.00047 -0.00007
B2 -0.00076 -0.00013 -0.00094
B3 -0.00213 0.00136 0.00034
B4 0.00052 -0.00097 -0.00035
B5 -0.00291 0.00093 -0.00061
B6 0.00106 0.00077 -0.00119
Cu1 0.00054 -0.00060 -0.00010
Cu2 0.00050 0.00001 0.00008
Cu3 -0.00007 -0.00046 0.00018
Cu4 -0.00026 0.00108 -0.00003
Cu5 -0.00002 0.00013 -0.00020
Cu6 0.00035 -0.00012 -0.00047
Br1 -0.00089 -0.00165 -0.00323
Br2 -0.00034 0.00424 0.00202
Br3 0.00099 -0.00288 0.00292
Br4 -0.00091 -0.00087 0.00135
Br5 0.00062 -0.00071 -0.00227
Br6 -0.00018 -0.00575 -0.00151
Br7 -0.00201 -0.00020 0.00320
Br8 0.00382 0.00446 -0.00272
Br9 -0.00027 -0.00083 -0.00122
Br10 0.00053 -0.00118 -0.00048
Br11 -0.00044 0.00012 0.00148
Br12 0.00069 -0.00059 -0.00210
Br13 0.00017 -0.00150 0.00127
Br14 -0.01045 0.00075 -0.00020
Br15 0.00099 -0.00114 -0.00436
Br16 0.00090 0.00551 0.00085
Br17 0.00286 -0.00213 0.00401
Br18 0.00065 0.00130 -0.00059
Br19 -0.00047 0.00159 -0.00081
Br20 -0.00186 -0.00222 -0.00045
Br21 -0.00296 -0.00316 0.00151
Br22 -0.00200 0.00143 -0.00291
Br23 0.04812 0.00339 0.00069
Br24 -0.00359 -0.00076 -0.00001
Br25 -0.00057 0.00020 0.00206
Br26 0.00059 0.00128 -0.00197
Br27 -0.00066 0.00020 0.00230
Br28 0.00006 0.00038 -0.00016
Br29 -0.00153 -0.00276 -0.00289
Br30 -0.00137 0.00263 0.00202
Br31 -0.00199 -0.00266 0.00272
Br32 0.00038 0.00128 -0.00100
Br33 0.00009 0.00007 -0.00095
Br34 -0.00032 -0.00335 -0.00037
Br35 -0.00120 0.00147 0.00574
Br36 0.00162 0.00113 -0.00165
Br37 0.00035 0.00245 -0.00188
Br38 -0.00020 0.00055 0.00138
Br39 0.00041 0.00012 0.00081
Br40 -0.00038 -0.00059 -0.00095
Br41 0.00003 -0.00120 0.00090
Br42 0.00007 0.00044 0.00195
Pb1 0.00003 0.00126 0.00098
Pb2 0.00033 -0.00012 0.00002
Pb3 -0.02626 -0.00025 -0.00173
Pb4 -0.00003 -0.00087 0.00040
Pb5 -0.00029 -0.00065 -0.00099
Pb6 -0.00022 0.00027 0.00017

Br23 moved by -0.00057 0.01499 0.00000
B1 0.00109 0.00317 0.00261
B2 -0.00102 -0.00027 -0.00148
B3 -0.00108 0.00095 -0.00220
B4 0.00056 -0.00086 -0.00039
B5 -0.00316 0.00049 -0.00043
B6 0.00101 0.00065 -0.00140
Cu1 0.00059 -0.00067 -0.00023
Cu2 0.00055 -0.00010 0.00001
Cu3 -0.00005 -0.00052 0.00016
Cu4 -0.00027 0.00115 -0.00002
Cu5 -0.00004 0.00029 -0.00024
Cu6 0.00036 -0.00005 -0.00058
Br1 -0.00073 -0.00157 -0.00294
Br2 -0.00034 0.00435 0.00212
Br3 0.00100 -0.00290 0.00294
Br4 -0.00018 -0.00162 0.00092
Br5 0.00059 -0.00068 -0.00224
Br6 -0.00011 -0.00552 -0.00142
Br7 0.00045 0.00407 -0.00138
Br8 0.00397 0.00466 -0.00294
Br9 -0.00024 -0.00069 -0.00118
Br10 0.00009 -0.00113 -0.00068
Br11 -0.00047 0.00016 0.00152
Br12 0.00068 -0.00055 -0.00206
Br13 0.00018 -0.00147 0.00127
Br14 -0.00007 -0.00053 0.00476
Br15 0.00099 -0.00117 -0.00430
Br16 0.00091 0.00547 0.00083
Br17 0.00298 -0.00223 0.00420
Br18 0.00065 0.00134 -0.00062
Br19 -0.00047 0.00155 -0.00080
Br20 0.00022 -0.00326 -0.00209
Br21 0.00040 0.00330 0.00549
Br22 -0.00208 0.00102 -0.00329
Br23 -0.00061 -0.02648 -0.02368
Br24 -0.00074 -0.00157 -0.00547
Br25 -0.00056 0.00021 0.00204
Br26 0.00058 0.00127 -0.00193
Br27 -0.00065 0.00016 0.00227
Br28 0.00010 0.00051 -0.00052
Br29 -0.00148 -0.00273 -0.00277
Br30 -0.00139 0.00273 0.00208
Br31 -0.00202 -0.00272 0.00274
Br32 0.00036 0.00142 -0.00076
Br33 0.00008 0.00008 -0.00092
Br34 -0.00040 -0.00237 0.00037
Br35 -0.00118 0.00150 0.00561
Br36 0.00150 0.00076 -0.00134
Br37 0.00040 0.00258 -0.00222
Br38 -0.00021 0.00107 0.00121
Br39 0.00041 0.00006 0.00089
Br40 -0.00037 -0.00064 -0.00092
Br41 0.00000 -0.00120 0.00097
Br42 0.00003 0.00092 0.00195
Pb1 -0.00001 0.00046 0.00103
Pb2 0.00003 0.00299 0.00160
Pb3 -0.00042 0.01767 0.02367
Pb4 -0.00001 -0.00133 0.00051
Pb5 -0.00029 -0.00142 0.00004
Pb6 -0.00007 -0.00074 -0.00038

Br23 moved by 0.00057 -0.01499 0.00000
B1 0.00013 -0.00376 -0.00320
B2 -0.00059 0.00000 -0.00043
B3 -0.00197 0.00148 0.00320
B4 0.00049 -0.00106 -0.00032
B5 -0.00266 0.00135 -0.00083
B6 0.00112 0.00090 -0.00096
Cu1 0.00049 -0.00051 0.00002
Cu2 0.00044 0.00012 0.00014
Cu3 -0.00009 -0.00041 0.00020
Cu4 -0.00025 0.00100 -0.00003
Cu5 0.00001 -0.00002 -0.00016
Cu6 0.00033 -0.00019 -0.00036
Br1 -0.00093 -0.00175 -0.00342
Br2 -0.00034 0.00416 0.00193
Br3 0.00097 -0.00287 0.00289
Br4 -0.00006 -0.00016 0.00182
Br5 0.00065 -0.00073 -0.00229
Br6 -0.00024 -0.00598 -0.00160
Br7 0.00041 -0.00392 0.00686
Br8 0.00367 0.00426 -0.00249
Br9 -0.00025 -0.00094 -0.00126
Br10 0.00000 -0.00167 -0.00039
Br11 -0.00041 0.00008 0.00144
Br12 0.00070 -0.00063 -0.00214
Br13 0.00017 -0.00153 0.00127
Br14 0.00087 0.00172 -0.00464
Br15 0.00100 -0.00111 -0.00442
Br16 0.00091 0.00554 0.00087
Br17 0.00274 -0.00203 0.00380
Br18 0.00066 0.00125 -0.00056
Br19 -0.00047 0.00164 -0.00081
Br20 -0.00036 -0.00027 0.00027
Br21 -0.00133 -0.00635 -0.00187
Br22 -0.00199 0.00170 -0.00227
Br23 0.00121 0.02648 0.02219
Br24 -0.00024 0.00000 0.00572
Br25 -0.00058 0.00018 0.00208
Br26 0.00060 0.00129 -0.00200
Br27 -0.00067 0.00025 0.00233
Br28 0.00006 0.00025 0.00017
Br29 -0.00158 -0.00279 -0.00301
Br30 -0.00135 0.00252 0.00196
Br31 -0.00197 -0.00261 0.00270
Br32 0.00034 0.00114 -0.00127
Br33 0.00009 0.00006 -0.00098
Br34 -0.00065 -0.00421 -0.00112
Br35 -0.00123 0.00144 0.00591
Br36 0.00185 0.00148 -0.00206
Br37 0.00037 0.00233 -0.00157
Br38 -0.00019 0.00001 0.00153
Br39 0.00042 0.00018 0.00074
Br40 -0.00039 -0.00054 -0.00098
Br41 0.00007 -0.00120 0.00082
Br42 0.00003 -0.00006 0.00192
Pb1 -0.00004 0.00214 0.00086
Pb2 0.00000 -0.00307 -0.00150
Pb3 0.00039 -0.01550 -0.02384
Pb4 -0.00004 -0.00039 0.00033
Pb5 -0.00024 0.00014 -0.00194
Pb6 -0.00007 0.00119 0.00076

Br23 moved by -0.00030 -0.00359 0.01456
B1 -0.00049 0.00218 -0.00129
B2 -0.00125 -0.00057 -0.00241
B3 -0.00169 0.00007 -0.00117
B4 0.00098 -0.00068 -0.00124
B5 -0.00313 0.00145 0.00035
B6 0.00085 0.00068 -0.00174
Cu1 0.00062 -0.00074 -0.00032
Cu2 0.00057 -0.00004 -0.00009
Cu3 -0.00005 -0.00026 -0.00004
Cu4 -0.00021 0.00134 -0.00033
Cu5 0.00007 0.00019 -0.00059
Cu6 0.00046 -0.00022 -0.00078
Br1 -0.00057 -0.00145 -0.00242
Br2 -0.00040 0.00463 0.00231
Br3 0.00110 -0.00302 0.00305
Br4 -0.00010 -0.00116 0.00214
Br5 0.00057 -0.00077 -0.00218
Br6 -0.00018 -0.00595 -0.00182
Br7 0.00019 -0.00315 0.00407
Br8 0.00389 0.00444 -0.00296
Br9 -0.00027 -0.00118 -0.00226
Br10 -0.00010 0.00154 -0.00076
Br11 -0.00047 0.00018 0.00154
Br12 0.00066 -0.00055 -0.00200
Br13 0.00019 -0.00154 0.00131
Br14 0.00029 -0.00027 0.00583
Br15 0.00085 -0.00109 -0.00369
Br16 0.00089 0.00540 0.00094
Br17 0.00310 -0.00235 0.00439
Br18 0.00065 0.00125 -0.00058
Br19 -0.00051 0.00154 -0.00072
Br20 -0.00049 -0.00423 0.00305
Br21 -0.00060 -0.00056 0.00290
Br22 -0.00161 0.00057 -0.00225
Br23 0.00159 -0.01527 -0.06011
Br24 -0.00039 -0.00493 0.00425
Br25 -0.00058 0.00011 0.00218
Br26 0.00055 0.00116 -0.00179
Br27 -0.00072 0.00013 0.00245
Br28 0.00010 -0.00047 -0.00076
Br29 -0.00141 -0.00270 -0.00251
Br30 -0.00140 0.00278 0.00210
Br31 -0.00226 -0.00302 0.00307
Br32 0.00035 0.00151 -0.00071
Br33 0.00005 0.00013 -0.00086
Br34 -0.00027 -0.00228 0.00016
Br35 -0.00107 0.00134 0.00514
Br36 0.00178 0.00110 -0.00190
Br37 0.00040 0.00246 -0.00283
Br38 -0.00020 0.00066 0.00105
Br39 0.00035 0.00011 0.00103
Br40 -0.00041 -0.00058 -0.00079
Br41 -0.00001 -0.00115 0.00100
Br42 0.00002 0.00122 0.00131
Pb1 -0.00002 0.00031 0.00319
Pb2 -0.00004 0.00269 -0.00131
Pb3 0.00010 0.02137 0.04484
Pb4 -0.00002 -0.00062 0.00043
Pb5 -0.00030 -0.00012 0.00153
Pb6 -0.00002 -0.00161 -0.00040

Br23 moved by 0.00030 0.00359 -0.01456
B1 0.00171 -0.00273 0.00068
B2 -0.00036 0.00030 0.00050
B3 -0.00138 0.00235 0.00221
B4 0.00007 -0.00123 0.00053
B5 -0.00269 0.00040 -0.00160
B6 0.00128 0.00087 -0.00062
Cu1 0.00045 -0.00044 0.00011
Cu2 0.00042 0.00006 0.00024
Cu3 -0.00008 -0.00066 0.00040
Cu4 -0.00032 0.00082 0.00027
Cu5 -0.00010 0.00007 0.00018
Cu6 0.00023 -0.00002 -0.00016
Br1 -0.00109 -0.00186 -0.00394
Br2 -0.00028 0.00388 0.00174
Br3 0.00086 -0.00275 0.00278
Br4 -0.00014 -0.00062 0.00060
Br5 0.00068 -0.00064 -0.00235
Br6 -0.00018 -0.00555 -0.00119
Br7 0.00066 0.00340 0.00131
Br8 0.00374 0.00448 -0.00247
Br9 -0.00022 -0.00046 -0.00019
Br10 0.00020 -0.00437 -0.00032
Br11 -0.00041 0.00006 0.00142
Br12 0.00071 -0.00064 -0.00220
Br13 0.00015 -0.00147 0.00124
Br14 0.00051 0.00147 -0.00577
Br15 0.00115 -0.00119 -0.00503
Br16 0.00093 0.00561 0.00076
Br17 0.00261 -0.00190 0.00361
Br18 0.00066 0.00134 -0.00061
Br19 -0.00043 0.00164 -0.00090
Br20 0.00031 0.00064 -0.00469
Br21 -0.00037 -0.00266 0.00060
Br22 -0.00245 0.00214 -0.00331
Br23 -0.00089 0.01653 0.05920
Br24 -0.00059 0.00339 -0.00401
Br25 -0.00056 0.00028 0.00194
Br26 0.00063 0.00140 -0.00215
Br27 -0.00060 0.00028 0.00216
Br28 0.00006 0.00122 0.00041
Br29 -0.00165 -0.00282 -0.00328
Br30 -0.00134 0.00247 0.00194
Br31 -0.00173 -0.00231 0.00237
Br32 0.00035 0.00105 -0.00132
Br33 0.00012 0.00001 -0.00103
Br34 -0.00078 -0.00431 -0.00093
Br35 -0.00135 0.00160 0.00638
Br36 0.00157 0.00115 -0.00151
Br37 0.00036 0.00244 -0.00095
Br38 -0.00020 0.00041 0.00169
Br39 0.00048 0.00013 0.00060
Br40 -0.00036 -0.00060 -0.00111
Br41 0.00007 -0.00126 0.00079
Br42 0.00004 -0.00037 0.00255
Pb1 -0.00003 0.00230 -0.00130
Pb2 0.00007 -0.00279 0.00138
Pb3 -0.00017 -0.02037 -0.04546
Pb4 -0.00002 -0.00109 0.00042
Pb5 -0.00024 -0.00113 -0.00343
Pb6 -0.00012 0.00205 0.00079

Br24 moved by 0.01500 0.00000 0.00002
B1 0.00063 -0.00030 -0.00034
B2 -0.00079 -0.00009 -0.00097
B3 -0.00184 0.00118 0.00053
B4 0.00051 -0.00097 -0.00032
B5 -0.00291 0.00095 -0.00060
B6 0.00106 0.00078 -0.00118
Cu1 0.00054 -0.00059 -0.00010
Cu2 0.00049 0.00001 0.00008
Cu3 -0.00007 -0.00046 0.00019
Cu4 -0.00026 0.00108 -0.00003
Cu5 -0.00002 0.00013 -0.00020
Cu6 0.00035 -0.00013 -0.00047
Br1 -0.00073 -0.00169 -0.00314
Br2 -0.00035 0.00425 0.00203
Br3 0.00098 -0.00288 0.00292
Br4 0.01065 -0.00093 0.00133
Br5 0.00062 -0.00071 -0.00227
Br6 -0.00018 -0.00577 -0.00152
Br7 0.00050 0.00016 0.00271
Br8 0.00382 0.00446 -0.00271
Br9 -0.00024 -0.00083 -0.00123
Br10 0.00017 -0.00145 -0.00054
Br11 -0.00044 0.00012 0.00148
Br12 0.00069 -0.00059 -0.00210
Br13 0.00017 -0.00150 0.00127
Br14 0.00358 0.00055 0.00001
Br15 0.00102 -0.00112 -0.00440
Br16 0.00099 0.00549 0.00087
Br17 0.00286 -0.00213 0.00400
Br18 0.00067 0.00132 -0.00057
Br19 -0.00047 0.00159 -0.00081
Br20 -0.00004 -0.00175 -0.00089
Br21 -0.00034 -0.00159 0.00137
Br22 -0.00202 0.00135 -0.00276
Br23 0.00343 0.00005 -0.00054
Br24 -0.02197 -0.00095 0.00101
Br25 -0.00057 0.00019 0.00206
Br26 0.00059 0.00128 -0.00197
Br27 -0.00066 0.00021 0.00230
Br28 0.00037 0.00098 -0.00044
Br29 -0.00153 -0.00276 -0.00289
Br30 -0.00137 0.00262 0.00202
Br31 -0.00199 -0.00264 0.00271
Br32 0.00031 0.00128 -0.00102
Br33 0.00009 0.00007 -0.00095
Br34 -0.00050 -0.00332 -0.00039
Br35 -0.00120 0.00146 0.00575
Br36 0.00169 0.00113 -0.00166
Br37 -0.00010 0.00251 -0.00204
Br38 -0.00008 0.00018 0.00154
Br39 0.00041 0.00012 0.00082
Br40 -0.00038 -0.00059 -0.00095
Br41 0.00003 -0.00120 0.00089
Br42 0.00008 0.00037 0.00196
Pb1 -0.00004 0.00140 0.00094
Pb2 0.00246 0.00001 -0.00016
Pb3 0.00128 0.00125 -0.00014
Pb4 -0.00004 -0.00094 0.00028
Pb5 0.00015 -0.00094 -0.00096
Pb6 -0.00005 0.00031 0.00021

Br24 moved by -0.01500 0.00000 -0.00002
B1 0.00061 -0.00028 -0.00026
B2 -0.00082 -0.00018 -0.00092
B3 -0.00122 0.00127 0.00052
B4 0.00052 -0.00095 -0.00036
B5 -0.00290 0.00089 -0.00066
B6 0.00107 0.00077 -0.00118
Cu1 0.00054 -0.00059 -0.00010
Cu2 0.00050 0.00001 0.00008
Cu3 -0.00007 -0.00047 0.00018
Cu4 -0.00026 0.00107 -0.00003
Cu5 -0.00002 0.00013 -0.00020
Cu6 0.00035 -0.00012 -0.00047
Br1 -0.00093 -0.00164 -0.00323
Br2 -0.00032 0.00425 0.00201
Br3 0.00098 -0.00288 0.00292
Br4 -0.01089 -0.00091 0.00134
Br5 0.00062 -0.00071 -0.00226
Br6 -0.00018 -0.00573 -0.00149
Br7 0.00036 0.00014 0.00267
Br8 0.00382 0.00447 -0.00271
Br9 -0.00025 -0.00080 -0.00121
Br10 -0.00007 -0.00136 -0.00051
Br11 -0.00044 0.00012 0.00148
Br12 0.00069 -0.00059 -0.00210
Br13 0.00017 -0.00150 0.00127
Br14 -0.00279 0.00056 0.00006
Br15 0.00097 -0.00116 -0.00435
Br16 0.00083 0.00552 0.00083
Br17 0.00285 -0.00212 0.00400
Br18 0.00064 0.00128 -0.00061
Br19 -0.00047 0.00159 -0.00081
Br20 -0.00011 -0.00177 -0.00092
Br21 -0.00061 -0.00163 0.00212
Br22 -0.00204 0.00137 -0.00280
Br23 -0.00276 0.00034 -0.00082
Br24 0.02097 -0.00058 0.00009
Br25 -0.00057 0.00020 0.00206
Br26 0.00059 0.00128 -0.00197
Br27 -0.00066 0.00021 0.00230
Br28 -0.00021 -0.00019 0.00009
Br29 -0.00153 -0.00276 -0.00289
Br30 -0.00137 0.00263 0.00202
Br31 -0.00199 -0.00267 0.00272
Br32 0.00039 0.00129 -0.00100
Br33 0.00009 0.00007 -0.00095
Br34 -0.00056 -0.00328 -0.00038
Br35 -0.00121 0.00148 0.00577
Br36 0.00166 0.00111 -0.00175
Br37 0.00087 0.00239 -0.00173
Br38 -0.00032 0.00088 0.00122
Br39 0.00041 0.00012 0.00081
Br40 -0.00038 -0.00059 -0.00095
Br41 0.00003 -0.00121 0.00089
Br42 -0.00002 0.00048 0.00192
Pb1 -0.00001 0.00121 0.00094
Pb2 -0.00242 -0.00005 -0.00044
Pb3 -0.00136 0.00057 0.00005
Pb4 0.00000 -0.00078 0.00054
Pb5 -0.00068 -0.00034 -0.00098
Pb6 -0.00009 0.00016 0.00016

Br24 moved by -0.00057 0.01499 0.00000
B1 0.00158 0.00084 0.00266
B2 -0.00114 -0.00035 -0.00169
B3 -0.00054 0.00155 -0.00036
B4 0.00020 -0.00047 0.00065
B5 -0.00292 -0.00032 -0.00171
B6 0.00132 0.00035 -0.00095
Cu1 0.00056 -0.00060 -0.00014
Cu2 0.00055 -0.00014 0.00002
Cu3 -0.00003 -0.00068 0.00020
Cu4 -0.00031 0.00104 0.00015
Cu5 -0.00011 0.00032 0.00002
Cu6 0.00028 0.00006 -0.00039
Br1 -0.00069 -0.00148 -0.00289
Br2 -0.00033 0.00432 0.00216
Br3 0.00078 -0.00267 0.00267
Br4 -0.00065 -0.00196 0.00036
Br5 0.00059 -0.00064 -0.00224
Br6 -0.00009 -0.00494 -0.00100
Br7 0.00003 -0.00042 -0.00022
Br8 0.00396 0.00471 -0.00275
Br9 -0.00025 -0.00021 -0.00090
Br10 -0.00032 0.00485 0.00106
Br11 -0.00047 0.00014 0.00153
Br12 0.00068 -0.00056 -0.00210
Br13 0.00015 -0.00144 0.00128
Br14 0.00023 0.00314 0.00619
Br15 0.00122 -0.00130 -0.00462
Br16 0.00092 0.00514 0.00058
Br17 0.00305 -0.00226 0.00434
Br18 0.00067 0.00140 -0.00147
Br19 -0.00044 0.00156 -0.00086
Br20 -0.00002 -0.00204 -0.00142
Br21 -0.00075 -0.00065 0.00317
Br22 -0.00273 0.00179 -0.00390
Br23 0.00023 -0.00052 -0.00520
Br24 0.00013 -0.04618 0.00384
Br25 -0.00056 0.00027 0.00198
Br26 0.00059 0.00134 -0.00198
Br27 -0.00060 0.00018 0.00216
Br28 0.00064 0.00458 -0.00265
Br29 -0.00155 -0.00277 -0.00323
Br30 -0.00142 0.00294 0.00209
Br31 -0.00190 -0.00258 0.00251
Br32 0.00035 0.00181 -0.00007
Br33 0.00011 0.00004 -0.00098
Br34 -0.00070 -0.00382 -0.00039
Br35 -0.00145 0.00167 0.00606
Br36 0.00101 0.00057 -0.00079
Br37 0.00009 0.00263 0.00127
Br38 -0.00024 0.00700 -0.00077
Br39 0.00046 0.00002 0.00074
Br40 -0.00035 -0.00067 -0.00104
Br41 0.00000 -0.00124 0.00092
Br42 -0.00002 0.00346 0.00223
Pb1 0.00004 -0.00345 0.00106
Pb2 -0.00005 0.00920 0.00335
Pb3 0.00035 0.02677 -0.00591
Pb4 0.00012 -0.00443 0.00268
Pb5 -0.00029 -0.00234 -0.00313
Pb6 0.00002 -0.00255 -0.00221

Br24 moved by 0.00057 -0.01499 0.00000
B1 -0.00036 -0.00146 -0.00332
B2 -0.00047 0.00006 -0.00024
B3 -0.00251 0.00090 0.00140
B4 0.00086 -0.00142 -0.00138
B5 -0.00288 0.00216 0.00042
B6 0.00081 0.00121 -0.00139
Cu1 0.00052 -0.00058 -0.00006
Cu2 0.00044 0.00016 0.00014
Cu3 -0.00011 -0.00025 0.00016
Cu4 -0.00022 0.00111 -0.00021
Cu5 0.00008 -0.00006 -0.00042
Cu6 0.00041 -0.00030 -0.00055
Br1 -0.00097 -0.00183 -0.00346
Br2 -0.00036 0.00421 0.00189
Br3 0.00119 -0.00310 0.00316
Br4 0.00040 0.00027 0.00248
Br5 0.00065 -0.00077 -0.00228
Br6 -0.00027 -0.00655 -0.00201
Br7 0.00084 0.00074 0.00566
Br8 0.00366 0.00421 -0.00266
Br9 -0.00024 -0.00143 -0.00154
Br10 0.00042 -0.00773 -0.00217
Br11 -0.00041 0.00010 0.00143
Br12 0.00069 -0.00063 -0.00210
Br13 0.00019 -0.00156 0.00127
Br14 0.00057 -0.00199 -0.00623
Br15 0.00077 -0.00097 -0.00407
Br16 0.00090 0.00585 0.00112
Br17 0.00267 -0.00199 0.00365
Br18 0.00065 0.00118 0.00025
Br19 -0.00050 0.00162 -0.00075
Br20 -0.00013 -0.00147 -0.00038
Br21 -0.00020 -0.00257 0.00036
Br22 -0.00133 0.00093 -0.00165
Br23 0.00045 0.00104 0.00376
Br24 -0.00111 0.04630 -0.00423
Br25 -0.00058 0.00012 0.00215
Br26 0.00060 0.00123 -0.00195
Br27 -0.00072 0.00023 0.00245
Br28 -0.00047 -0.00374 0.00222
Br29 -0.00151 -0.00275 -0.00258
Br30 -0.00132 0.00230 0.00194
Br31 -0.00210 -0.00276 0.00294
Br32 0.00035 0.00076 -0.00198
Br33 0.00006 0.00010 -0.00092
Br34 -0.00036 -0.00279 -0.00038
Br35 -0.00097 0.00127 0.00547
Br36 0.00233 0.00166 -0.00261
Br37 0.00066 0.00226 -0.00499
Br38 -0.00016 -0.00582 0.00345
Br39 0.00037 0.00021 0.00089
Br40 -0.00041 -0.00051 -0.00086
Br41 0.00006 -0.00117 0.00087
Br42 0.00009 -0.00259 0.00162
Pb1 -0.00009 0.00606 0.00082
Pb2 0.00009 -0.00938 -0.00328
Pb3 -0.00047 -0.02709 0.00656
Pb4 -0.00016 0.00272 -0.00178
Pb5 -0.00025 0.00133 0.00129
Pb6 -0.00016 0.00297 0.00265

Br24 moved by -0.00030 -0.00359 0.01456
B1 -0.00022 -0.00008 -0.00222
B2 -0.00073 -0.00100 -0.00235
B3 -0.00059 -0.00030 -0.00122
B4 0.00153 -0.00006 -0.00221
B5 -0.00289 0.00125 -0.00034
B6 0.00094 0.00127 -0.00098
Cu1 0.00062 -0.00065 -0.00037
Cu2 0.00060 -0.00008 -0.00014
Cu3 0.00001 -0.00044 -0.00013
Cu4 -0.00014 0.00117 -0.00043
Cu5 0.00007 0.00030 -0.00066
Cu6 0.00042 0.00003 -0.00082
Br1 -0.00066 -0.00157 -0.00238
Br2 -0.00057 0.00508 0.00244
Br3 0.00109 -0.00307 0.00295
Br4 -0.00016 0.00403 0.00842
Br5 0.00055 -0.00072 -0.00216
Br6 -0.00016 -0.00586 -0.00169
Br7 0.00069 0.00029 0.00445
Br8 0.00374 0.00434 -0.00276
Br9 -0.00025 -0.00112 -0.00167
Br10 0.00029 -0.00473 -0.00240
Br11 -0.00049 0.00016 0.00159
Br12 0.00067 -0.00055 -0.00200
Br13 0.00017 -0.00149 0.00133
Br14 0.00033 0.00596 -0.00521
Br15 0.00077 -0.00097 -0.00278
Br16 0.00082 0.00487 0.00105
Br17 0.00279 -0.00209 0.00396
Br18 0.00065 0.00092 -0.00107
Br19 -0.00056 0.00153 -0.00066
Br20 -0.00004 -0.00194 -0.00073
Br21 -0.00145 -0.00041 0.00553
Br22 -0.00144 0.00078 -0.00196
Br23 0.00041 -0.00508 0.00320
Br24 0.00047 0.01449 -0.04120
Br25 -0.00062 0.00018 0.00225
Br26 0.00053 0.00125 -0.00175
Br27 -0.00070 0.00015 0.00248
Br28 -0.00030 -0.00293 -0.00104
Br29 -0.00155 -0.00284 -0.00290
Br30 -0.00134 0.00242 0.00183
Br31 -0.00263 -0.00346 0.00360
Br32 0.00035 0.00116 -0.00184
Br33 0.00008 0.00006 -0.00087
Br34 -0.00041 -0.00201 0.00031
Br35 -0.00117 0.00140 0.00576
Br36 0.00126 0.00095 -0.00117
Br37 0.00040 0.00225 -0.00301
Br38 -0.00021 0.00047 0.00040
Br39 0.00037 0.00002 0.00106
Br40 -0.00041 -0.00065 -0.00072
Br41 -0.00002 -0.00123 0.00104
Br42 0.00006 -0.00002 0.00099
Pb1 -0.00002 0.00286 0.00163
Pb2 -0.00015 -0.00711 0.01962
Pb3 -0.00037 -0.00566 0.01111
Pb4 -0.00009 0.00098 0.00133
Pb5 -0.00027 -0.00211 0.00267
Pb6 -0.00006 -0.00037 0.00286

Br24 moved by 0.00030 0.00359 -0.01456
B1 0.00146 -0.00050 0.00160
B2 -0.00088 0.00074 0.00045
B3 -0.00246 0.00274 0.00228
B4 -0.00049 -0.00186 0.00151
B5 -0.00293 0.00060 -0.00091
B6 0.00118 0.00028 -0.00139
Cu1 0.00045 -0.00054 0.00016
Cu2 0.00039 0.00011 0.00030
Cu3 -0.00015 -0.00049 0.00050
Cu4 -0.00038 0.00098 0.00038
Cu5 -0.00010 -0.00004 0.00026
Cu6 0.00028 -0.00027 -0.00012
Br1 -0.00100 -0.00175 -0.00398
Br2 -0.00011 0.00342 0.00161
Br3 0.00088 -0.00270 0.00288
Br4 -0.00007 -0.00587 -0.00581
Br5 0.00069 -0.00070 -0.00237
Br6 -0.00019 -0.00564 -0.00133
Br7 0.00018 0.00001 0.00094
Br8 0.00389 0.00458 -0.00267
Br9 -0.00024 -0.00051 -0.00077
Br10 -0.00020 0.00188 0.00133
Br11 -0.00039 0.00008 0.00138
Br12 0.00070 -0.00063 -0.00220
Br13 0.00018 -0.00151 0.00121
Br14 0.00046 -0.00470 0.00531
Br15 0.00122 -0.00131 -0.00595
Br16 0.00100 0.00615 0.00065
Br17 0.00293 -0.00217 0.00403
Br18 0.00067 0.00167 -0.00011
Br19 -0.00038 0.00165 -0.00095
Br20 -0.00011 -0.00159 -0.00107
Br21 0.00047 -0.00277 -0.00188
Br22 -0.00262 0.00194 -0.00360
Br23 0.00027 0.00540 -0.00453
Br24 -0.00149 -0.01549 0.04210
Br25 -0.00052 0.00021 0.00188
Br26 0.00066 0.00132 -0.00219
Br27 -0.00062 0.00026 0.00213
Br28 0.00047 0.00372 0.00070
Br29 -0.00151 -0.00268 -0.00288
Br30 -0.00140 0.00283 0.00221
Br31 -0.00136 -0.00186 0.00183
Br32 0.00034 0.00140 -0.00019
Br33 0.00009 0.00008 -0.00103
Br34 -0.00064 -0.00457 -0.00107
Br35 -0.00124 0.00154 0.00576
Br36 0.00208 0.00129 -0.00224
Br37 0.00036 0.00266 -0.00078
Br38 -0.00020 0.00056 0.00236
Br39 0.00045 0.00022 0.00057
Br40 -0.00035 -0.00053 -0.00118
Br41 0.00008 -0.00118 0.00075
Br42 0.00000 0.00087 0.00288
Pb1 -0.00003 -0.00023 0.00025
Pb2 0.00021 0.00693 -0.02037
Pb3 0.00028 0.00698 -0.01107
Pb4 0.00004 -0.00269 -0.00051
Pb5 -0.00026 0.00086 -0.00458
Pb6 -0.00008 0.00082 -0.00248

Br25 moved by 0.01500 0.00000 0.00002
B1 0.00092 -0.00049 -0.00030
B2 -0.00080 -0.00021 -0.00090
B3 -0.00147 0.00130 0.00049
B4 0.00045 -0.00093 -0.00016
B5 -0.00281 0.00170 -0.00052
B6 0.00104 0.00089 -0.00113
Cu1 0.00053 -0.00041 -0.00009
Cu2 0.00131 -0.00052 -0.00031
Cu3 0.00527 0.00144 -0.00093
Cu4 0.02367 -0.01687 -0.02386
Cu5 -0.00012 -0.00019 -0.00012
Cu6 0.00033 0.00015 -0.00054
Br1 -0.00083 -0.00165 -0.00320
Br2 -0.00035 0.00430 0.00202
Br3 0.00099 -0.00291 0.00292
Br4 -0.00012 -0.00089 0.00131
Br5 -0.00081 -0.00073 -0.00252
Br6 -0.00038 -0.00617 -0.00132
Br7 0.00040 0.00016 0.00267
Br8 0.00372 0.00429 -0.00262
Br9 -0.00025 -0.00083 -0.00131
Br10 0.00005 -0.00137 -0.00059
Br11 -0.00053 0.00029 0.00144
Br12 0.00056 -0.00059 -0.00202
Br13 0.00321 -0.00748 0.00181
Br14 0.00039 0.00065 0.00000
Br15 0.00104 -0.00116 -0.00449
Br16 0.00089 0.00546 0.00076
Br17 0.00288 -0.00210 0.00396
Br18 0.00066 0.00127 -0.00065
Br19 -0.00098 0.00301 0.00052
Br20 -0.00020 -0.00155 -0.00086
Br21 -0.00049 -0.00162 0.00178
Br22 -0.00229 0.00190 -0.00357
Br23 0.00034 0.00024 -0.00074
Br24 -0.00049 -0.00080 0.00012
Br25 -0.03943 0.02349 0.03364
Br26 0.00701 0.00570 -0.01161
Br27 0.00127 -0.00699 0.00453
Br28 0.00008 0.00036 -0.00022
Br29 -0.00154 -0.00278 -0.00293
Br30 -0.00135 0.00256 0.00200
Br31 -0.00197 -0.00261 0.00265
Br32 0.00035 0.00128 -0.00105
Br33 0.00011 -0.00007 -0.00093
Br34 -0.00054 -0.00333 -0.00040
Br35 -0.00115 0.00133 0.00559
Br36 0.00164 0.00108 -0.00169
Br37 0.00038 0.00242 -0.00193
Br38 -0.00020 0.00050 0.00131
Br39 0.00034 0.00018 0.00079
Br40 -0.00035 -0.00070 -0.00083
Br41 0.00002 -0.00127 0.00090
Br42 0.00003 0.00043 0.00186
Pb1 -0.00003 0.00129 0.00114
Pb2 0.00002 -0.00009 0.00017
Pb3 -0.00005 0.00083 0.00003
Pb4 -0.00002 -0.00081 0.00053
Pb5 -0.00027 -0.00058 -0.00088
Pb6 -0.00007 0.00019 0.00028

Br25 moved by -0.01500 0.00000 -0.00002
B1 0.00033 -0.00012 -0.00032
B2 -0.00080 -0.00006 -0.00100
B3 -0.00159 0.00113 0.00054
B4 0.00060 -0.00099 -0.00055
B5 -0.00301 0.00015 -0.00074
B6 0.00109 0.00066 -0.00123
Cu1 0.00054 -0.00077 -0.00011
Cu2 -0.00031 0.00054 0.00046
Cu3 -0.00540 -0.00210 0.00112
Cu4 -0.02520 0.01998 0.02502
Cu5 0.00009 0.00046 -0.00028
Cu6 0.00037 -0.00039 -0.00039
Br1 -0.00083 -0.00167 -0.00316
Br2 -0.00032 0.00421 0.00203
Br3 0.00097 -0.00285 0.00291
Br4 -0.00012 -0.00088 0.00142
Br5 0.00205 -0.00070 -0.00199
Br6 0.00002 -0.00532 -0.00168
Br7 0.00047 0.00014 0.00272
Br8 0.00391 0.00462 -0.00279
Br9 -0.00024 -0.00081 -0.00113
Br10 0.00005 -0.00148 -0.00048
Br11 -0.00035 -0.00004 0.00151
Br12 0.00081 -0.00061 -0.00217
Br13 -0.00293 0.00441 0.00076
Br14 0.00040 0.00057 0.00007
Br15 0.00095 -0.00112 -0.00424
Br16 0.00094 0.00555 0.00095
Br17 0.00283 -0.00215 0.00403
Br18 0.00066 0.00132 -0.00054
Br19 0.00002 0.00023 -0.00207
Br20 0.00004 -0.00197 -0.00095
Br21 -0.00047 -0.00160 0.00173
Br22 -0.00179 0.00082 -0.00200
Br23 0.00034 0.00023 -0.00072
Br24 -0.00049 -0.00082 0.00022
Br25 0.03919 -0.02430 -0.03087
Br26 -0.00570 -0.00319 0.00788
Br27 -0.00253 0.00748 0.00007
Br28 0.00008 0.00039 -0.00012
Br29 -0.00152 -0.00274 -0.00286
Br30 -0.00139 0.00268 0.00204
Br31 -0.00202 -0.00272 0.00279
Br32 0.00035 0.00128 -0.00098
Br33 0.00007 0.00020 -0.00096
Br34 -0.00052 -0.00326 -0.00037
Br35 -0.00126 0.00161 0.00594
Br36 0.00171 0.00116 -0.00172
Br37 0.00038 0.00248 -0.00185
Br38 -0.00020 0.00057 0.00143
Br39 0.00049 0.00005 0.00084
Br40 -0.00041 -0.00048 -0.00107
Br41 0.00004 -0.00114 0.00088
Br42 0.00003 0.00041 0.00201
Pb1 -0.00003 0.00134 0.00074
Pb2 0.00002 -0.00004 -0.00009
Pb3 -0.00005 0.00094 -0.00008
Pb4 -0.00002 -0.00090 0.00031
Pb5 -0.00027 -0.00068 -0.00103
Pb6 -0.00007 0.00027 0.00012

Br25 moved by -0.00057 0.01499 0.00000
B1 0.00151 -0.00075 0.00004
B2 -0.00088 0.00038 -0.00066
B3 -0.00165 0.00083 0.00041
B4 0.00073 -0.00086 -0.00079
B5 -0.00259 0.00129 -0.00085
B6 0.00135 0.00035 -0.00096
Cu1 0.00068 -0.00141 -0.00009
Cu2 -0.00009 0.00029 0.00082
Cu3 0.00029 0.03972 -0.02537
Cu4 -0.02054 0.02177 0.01735
Cu5 0.00047 -0.00065 -0.00094
Cu6 0.00058 -0.00139 -0.00039
Br1 -0.00085 -0.00177 -0.00336
Br2 -0.00028 0.00397 0.00190
Br3 0.00084 -0.00267 0.00279
Br4 -0.00012 -0.00091 0.00140
Br5 0.00083 -0.00217 -0.00239
Br6 -0.00013 -0.00552 -0.00100
Br7 0.00017 0.00011 0.00227
Br8 0.00364 0.00417 -0.00255
Br9 -0.00025 -0.00088 -0.00125
Br10 0.00005 -0.00151 -0.00062
Br11 -0.00034 0.00003 0.00157
Br12 0.00066 -0.00033 -0.00213
Br13 -0.00668 0.01426 0.00240
Br14 0.00040 0.00056 -0.00003
Br15 0.00090 -0.00113 -0.00413
Br16 0.00092 0.00555 0.00096
Br17 0.00293 -0.00230 0.00402
Br18 0.00066 0.00134 -0.00057
Br19 0.00100 0.00335 0.00203
Br20 -0.00014 -0.00166 -0.00084
Br21 -0.00050 -0.00154 0.00186
Br22 -0.00169 0.00322 -0.00523
Br23 0.00034 0.00025 -0.00081
Br24 -0.00049 -0.00073 0.00018
Br25 0.02514 -0.08801 0.01489
Br26 0.00468 -0.00541 -0.00835
Br27 -0.00632 0.01673 0.00167
Br28 0.00008 0.00044 -0.00011
Br29 -0.00159 -0.00271 -0.00301
Br30 -0.00144 0.00280 0.00203
Br31 -0.00208 -0.00281 0.00291
Br32 0.00035 0.00125 -0.00112
Br33 -0.00003 0.00085 -0.00109
Br34 -0.00045 -0.00305 -0.00034
Br35 -0.00132 0.00146 0.00599
Br36 0.00173 0.00121 -0.00174
Br37 0.00038 0.00249 -0.00181
Br38 -0.00020 0.00055 0.00141
Br39 0.00040 0.00036 0.00095
Br40 -0.00053 0.00005 -0.00097
Br41 -0.00014 -0.00073 0.00097
Br42 0.00003 0.00043 0.00189
Pb1 -0.00003 0.00143 0.00093
Pb2 0.00002 -0.00004 -0.00006
Pb3 -0.00005 0.00084 0.00021
Pb4 -0.00002 -0.00094 0.00041
Pb5 -0.00026 -0.00072 -0.00109
Pb6 -0.00007 0.00029 0.00041

Br25 moved by 0.00057 -0.01499 0.00000
B1 -0.00027 0.00015 -0.00068
B2 -0.00073 -0.00066 -0.00126
B3 -0.00140 0.00161 0.00062
B4 0.00031 -0.00106 0.00008
B5 -0.00323 0.00055 -0.00042
B6 0.00078 0.00121 -0.00140
Cu1 0.00039 0.00024 -0.00011
Cu2 0.00108 -0.00026 -0.00065
Cu3 -0.00040 -0.04318 0.02796
Cu4 0.01914 -0.01915 -0.01654
Cu5 -0.00051 0.00095 0.00055
Cu6 0.00012 0.00116 -0.00054
Br1 -0.00081 -0.00155 -0.00300
Br2 -0.00040 0.00453 0.00215
Br3 0.00113 -0.00310 0.00305
Br4 -0.00012 -0.00086 0.00134
Br5 0.00040 0.00070 -0.00206
Br6 -0.00023 -0.00598 -0.00203
Br7 0.00070 0.00019 0.00313
Br8 0.00400 0.00475 -0.00287
Br9 -0.00024 -0.00075 -0.00118
Br10 0.00004 -0.00134 -0.00045
Br11 -0.00054 0.00022 0.00138
Br12 0.00071 -0.00086 -0.00206
Br13 0.00723 -0.01766 0.00009
Br14 0.00039 0.00067 0.00010
Br15 0.00109 -0.00114 -0.00459
Br16 0.00090 0.00546 0.00075
Br17 0.00278 -0.00195 0.00398
Br18 0.00066 0.00125 -0.00062
Br19 -0.00194 -0.00015 -0.00357
Br20 -0.00001 -0.00186 -0.00097
Br21 -0.00047 -0.00167 0.00165
Br22 -0.00234 -0.00048 -0.00038
Br23 0.00034 0.00022 -0.00065
Br24 -0.00049 -0.00089 0.00017
Br25 -0.02551 0.09040 -0.01377
Br26 -0.00347 0.00811 0.00429
Br27 0.00484 -0.01597 0.00294
Br28 0.00008 0.00031 -0.00023
Br29 -0.00147 -0.00280 -0.00278
Br30 -0.00130 0.00244 0.00200
Br31 -0.00191 -0.00251 0.00253
Br32 0.00035 0.00132 -0.00091
Br33 0.00021 -0.00072 -0.00081
Br34 -0.00060 -0.00354 -0.00043
Br35 -0.00109 0.00149 0.00554
Br36 0.00161 0.00103 -0.00167
Br37 0.00038 0.00241 -0.00196
Br38 -0.00020 0.00052 0.00133
Br39 0.00044 -0.00015 0.00068
Br40 -0.00023 -0.00124 -0.00093
Br41 0.00021 -0.00170 0.00081
Br42 0.00003 0.00042 0.00198
Pb1 -0.00002 0.00119 0.00094
Pb2 0.00001 -0.00008 0.00014
Pb3 -0.00005 0.00093 -0.00026
Pb4 -0.00002 -0.00077 0.00043
Pb5 -0.00027 -0.00055 -0.00082
Pb6 -0.00007 0.00017 -0.00001

Br25 moved by -0.00030 -0.00359 0.01456
B1 -0.00081 0.00069 -0.00071
B2 -0.00104 0.00001 -0.00144
B3 -0.00157 0.00122 0.00060
B4 0.00058 -0.00120 -0.00064
B5 -0.00333 -0.00057 -0.00060
B6 0.00096 0.00076 -0.00142
Cu1 0.00053 -0.00059 -0.00005
Cu2 0.00025 -0.00017 0.00086
Cu3 -0.00120 -0.04124 0.03693
Cu4 -0.01981 0.01538 0.02808
Cu5 -0.00064 0.00019 0.00099
Cu6 0.00028 0.00008 -0.00038
Br1 -0.00075 -0.00163 -0.00287
Br2 -0.00030 0.00421 0.00208
Br3 0.00104 -0.00293 0.00299
Br4 -0.00012 -0.00085 0.00152
Br5 0.00027 -0.00048 -0.00338
Br6 0.00027 -0.00451 -0.00086
Br7 0.00078 0.00015 0.00320
Br8 0.00403 0.00478 -0.00296
Br9 -0.00024 -0.00074 -0.00100
Br10 0.00005 -0.00149 -0.00031
Br11 -0.00045 0.00017 0.00145
Br12 0.00078 -0.00059 -0.00229
Br13 0.00320 -0.00508 -0.00297
Br14 0.00039 0.00055 0.00023
Br15 0.00094 -0.00107 -0.00416
Br16 0.00094 0.00565 0.00089
Br17 0.00293 -0.00230 0.00407
Br18 0.00066 0.00133 -0.00047
Br19 0.00065 0.00381 0.00020
Br20 0.00022 -0.00231 -0.00106
Br21 -0.00045 -0.00161 0.00167
Br22 -0.00237 -0.00123 0.00036
Br23 0.00034 0.00021 -0.00060
Br24 -0.00049 -0.00091 0.00033
Br25 0.02646 0.03694 -0.08355
Br26 -0.01044 -0.00350 0.02182
Br27 0.00167 -0.00198 -0.00160
Br28 0.00008 0.00038 -0.00006
Br29 -0.00148 -0.00273 -0.00275
Br30 -0.00136 0.00264 0.00206
Br31 -0.00202 -0.00266 0.00280
Br32 0.00035 0.00131 -0.00084
Br33 0.00010 -0.00017 -0.00086
Br34 -0.00054 -0.00335 -0.00038
Br35 -0.00127 0.00182 0.00610
Br36 0.00171 0.00117 -0.00170
Br37 0.00038 0.00250 -0.00181
Br38 -0.00021 0.00059 0.00151
Br39 0.00050 0.00002 0.00071
Br40 -0.00021 -0.00080 -0.00116
Br41 0.00015 -0.00131 0.00082
Br42 0.00003 0.00038 0.00216
Pb1 -0.00002 0.00128 0.00043
Pb2 0.00001 -0.00002 -0.00030
Pb3 -0.00005 0.00106 -0.00045
Pb4 -0.00002 -0.00090 0.00013
Pb5 -0.00027 -0.00069 -0.00111
Pb6 -0.00007 0.00032 -0.00023

Br25 moved by 0.00030 0.00359 -0.01456
B1 0.00209 -0.00130 0.00009
B2 -0.00056 -0.00029 -0.00045
B3 -0.00148 0.00121 0.00044
B4 0.00047 -0.00071 -0.00006
B5 -0.00247 0.00245 -0.00067
B6 0.00118 0.00079 -0.00093
Cu1 0.00055 -0.00059 -0.00016
Cu2 0.00074 0.00020 -0.00069
Cu3 0.00095 0.03771 -0.03493
Cu4 0.01864 -0.01261 -0.02775
Cu5 0.00061 0.00008 -0.00140
Cu6 0.00042 -0.00032 -0.00056
Br1 -0.00091 -0.00168 -0.00350
Br2 -0.00038 0.00430 0.00196
Br3 0.00092 -0.00283 0.00284
Br4 -0.00012 -0.00092 0.00121
Br5 0.00097 -0.00099 -0.00114
Br6 -0.00064 -0.00703 -0.00219
Br7 0.00008 0.00015 0.00219
Br8 0.00359 0.00413 -0.00245
Br9 -0.00025 -0.00090 -0.00144
Br10 0.00005 -0.00136 -0.00077
Br11 -0.00043 0.00007 0.00151
Br12 0.00060 -0.00060 -0.00191
Br13 -0.00288 0.00220 0.00546
Br14 0.00040 0.00068 -0.00016
Br15 0.00105 -0.00121 -0.00457
Br16 0.00088 0.00535 0.00081
Br17 0.00277 -0.00195 0.00392
Br18 0.00066 0.00125 -0.00073
Br19 -0.00161 -0.00058 -0.00178
Br20 -0.00037 -0.00120 -0.00074
Br21 -0.00051 -0.00160 0.00185
Br22 -0.00165 0.00407 -0.00606
Br23 0.00033 0.00026 -0.00086
Br24 -0.00049 -0.00071 0.00001
Br25 -0.02656 -0.03451 0.08525
Br26 0.01130 0.00594 -0.02519
Br27 -0.00295 0.00225 0.00625
Br28 0.00008 0.00037 -0.00029
Br29 -0.00158 -0.00278 -0.00304
Br30 -0.00138 0.00260 0.00197
Br31 -0.00198 -0.00267 0.00263
Br32 0.00035 0.00126 -0.00119
Br33 0.00007 0.00031 -0.00104
Br34 -0.00051 -0.00324 -0.00038
Br35 -0.00115 0.00111 0.00542
Br36 0.00163 0.00107 -0.00170
Br37 0.00038 0.00240 -0.00196
Br38 -0.00020 0.00048 0.00123
Br39 0.00033 0.00022 0.00092
Br40 -0.00055 -0.00038 -0.00073
Br41 -0.00008 -0.00109 0.00097
Br42 0.00003 0.00047 0.00170
Pb1 -0.00003 0.00134 0.00146
Pb2 0.00002 -0.00010 0.00039
Pb3 -0.00005 0.00070 0.00041
Pb4 -0.00002 -0.00081 0.00071
Pb5 -0.00027 -0.00057 -0.00080
Pb6 -0.00007 0.00014 0.00064

Br26 moved by 0.01500 0.00000 0.00002
B1 0.00067 -0.00028 -0.00028
B2 -0.00058 -0.00086 -0.00021
B3 -0.00154 0.00129 0.00063
B4 0.00069 -0.00043 -0.00037
B5 -0.00305 0.00069 -0.00051
B6 0.00102 0.00078 -0.00126
Cu1 0.00051 -0.00061 -0.00011
Cu2 0.00063 -0.00081 0.00010
Cu3 0.02364 -0.01787 -0.02166
Cu4 0.00510 0.00394 -0.00224
Cu5 0.00037 0.00023 -0.00064
Cu6 0.00031 0.00012 -0.00043
Br1 -0.00082 -0.00159 -0.00331
Br2 -0.00041 0.00452 0.00205
Br3 0.00101 -0.00291 0.00293
Br4 -0.00012 -0.00091 0.00129
Br5 0.00334 -0.00672 -0.00064
Br6 -0.00014 -0.00564 -0.00149
Br7 0.00041 0.00014 0.00266
Br8 0.00391 0.00450 -0.00290
Br9 -0.00024 -0.00081 -0.00125
Br10 0.00005 -0.00139 -0.00059
Br11 -0.00043 0.00021 0.00153
Br12 0.00056 -0.00031 -0.00209
Br13 -0.00075 0.00041 0.00321
Br14 0.00039 0.00063 -0.00003
Br15 0.00100 -0.00124 -0.00445
Br16 0.00082 0.00519 0.00087
Br17 0.00379 -0.00265 0.00552
Br18 0.00066 0.00128 -0.00061
Br19 0.00206 -0.00408 -0.00022
Br20 -0.00008 -0.00177 -0.00090
Br21 -0.00047 -0.00163 0.00169
Br22 -0.00207 0.00138 -0.00282
Br23 0.00034 0.00022 -0.00077
Br24 -0.00049 -0.00081 0.00010
Br25 0.00572 0.00454 -0.00801
Br26 -0.03936 0.02299 0.02653
Br27 -0.00195 0.00018 0.00197
Br28 0.00008 0.00035 -0.00022
Br29 -0.00151 -0.00275 -0.00284
Br30 -0.00138 0.00265 0.00203
Br31 -0.00206 -0.00281 0.00281
Br32 0.00035 0.00130 -0.00105
Br33 0.00007 -0.00004 -0.00088
Br34 -0.00054 -0.00335 -0.00041
Br35 -0.00117 0.00151 0.00568
Br36 0.00168 0.00112 -0.00173
Br37 0.00038 0.00244 -0.00194
Br38 -0.00020 0.00054 0.00134
Br39 0.00041 -0.00010 0.00088
Br40 -0.00044 -0.00064 -0.00091
Br41 0.00019 -0.00138 0.00081
Br42 0.00003 0.00047 0.00189
Pb1 -0.00002 0.00126 0.00104
Pb2 0.00001 -0.00003 0.00020
Pb3 -0.00005 0.00088 0.00008
Pb4 -0.00002 -0.00084 0.00045
Pb5 -0.00027 -0.00061 -0.00085
Pb6 -0.00007 0.00015 0.00033

Br26 moved by -0.01500 0.00000 -0.00002
B1 0.00057 -0.00031 -0.00035
B2 -0.00104 0.00059 -0.00170
B3 -0.00152 0.00114 0.00040
B4 0.00036 -0.00148 -0.00034
B5 -0.00277 0.00115 -0.00076
B6 0.00111 0.00078 -0.00110
Cu1 0.00056 -0.00057 -0.00009
Cu2 0.00037 0.00084 0.00006
Cu3 -0.02270 0.01600 0.02084
Cu4 -0.00568 -0.00207 0.00238
Cu5 -0.00040 0.00004 0.00025
Cu6 0.00038 -0.00036 -0.00051
Br1 -0.00084 -0.00173 -0.00305
Br2 -0.00027 0.00399 0.00200
Br3 0.00096 -0.00285 0.00290
Br4 -0.00012 -0.00086 0.00144
Br5 -0.00216 0.00518 -0.00388
Br6 -0.00022 -0.00585 -0.00152
Br7 0.00045 0.00016 0.00274
Br8 0.00372 0.00442 -0.00252
Br9 -0.00025 -0.00082 -0.00118
Br10 0.00005 -0.00145 -0.00048
Br11 -0.00045 0.00003 0.00143
Br12 0.00081 -0.00088 -0.00211
Br13 0.00112 -0.00346 -0.00074
Br14 0.00039 0.00060 0.00010
Br15 0.00100 -0.00103 -0.00427
Br16 0.00101 0.00582 0.00082
Br17 0.00191 -0.00163 0.00252
Br18 0.00066 0.00131 -0.00058
Br19 -0.00293 0.00732 -0.00143
Br20 -0.00007 -0.00176 -0.00090
Br21 -0.00050 -0.00159 0.00183
Br22 -0.00199 0.00134 -0.00274
Br23 0.00034 0.00025 -0.00068
Br24 -0.00049 -0.00080 0.00024
Br25 -0.00699 -0.00408 0.01193
Br26 0.03961 -0.01916 -0.02919
Br27 0.00063 0.00025 0.00262
Br28 0.00008 0.00040 -0.00013
Br29 -0.00155 -0.00277 -0.00295
Br30 -0.00137 0.00260 0.00201
Br31 -0.00193 -0.00251 0.00262
Br32 0.00035 0.00126 -0.00098
Br33 0.00011 0.00018 -0.00101
Br34 -0.00051 -0.00324 -0.00036
Br35 -0.00125 0.00143 0.00585
Br36 0.00166 0.00112 -0.00168
Br37 0.00038 0.00247 -0.00184
Br38 -0.00020 0.00053 0.00140
Br39 0.00041 0.00034 0.00074
Br40 -0.00032 -0.00054 -0.00099
Br41 -0.00013 -0.00103 0.00097
Br42 0.00003 0.00038 0.00198
Pb1 -0.00003 0.00135 0.00084
Pb2 0.00002 -0.00009 -0.00011
Pb3 -0.00005 0.00089 -0.00013
Pb4 -0.00002 -0.00087 0.00039
Pb5 -0.00027 -0.00065 -0.00106
Pb6 -0.00007 0.00031 0.00007

Br26 moved by -0.00057 0.01499 0.00000
B1 0.00078 -0.00019 0.00024
B2 -0.00069 -0.00064 -0.00090
B3 -0.00175 0.00073 0.00052
B4 0.00069 -0.00097 -0.00073
B5 -0.00252 0.00170 -0.00100
B6 0.00130 0.00035 -0.00106
Cu1 0.00076 -0.00150 -0.00013
Cu2 0.00045 0.00030 -0.00065
Cu3 -0.01673 0.01728 0.01290
Cu4 0.00197 0.04549 -0.02850
Cu5 -0.00042 -0.00083 0.00053
Cu6 0.00066 -0.00139 -0.00064
Br1 -0.00107 -0.00159 -0.00384
Br2 -0.00032 0.00414 0.00208
Br3 0.00087 -0.00271 0.00280
Br4 -0.00012 -0.00093 0.00138
Br5 -0.00453 0.01346 -0.00247
Br6 -0.00027 -0.00605 -0.00152
Br7 0.00033 0.00009 0.00234
Br8 0.00355 0.00412 -0.00238
Br9 -0.00025 -0.00088 -0.00127
Br10 0.00005 -0.00149 -0.00066
Br11 -0.00046 0.00030 0.00157
Br12 0.00086 -0.00059 -0.00214
Br13 0.00226 0.00001 0.00424
Br14 0.00040 0.00053 -0.00008
Br15 0.00090 -0.00109 -0.00410
Br16 0.00093 0.00564 0.00086
Br17 0.00180 -0.00066 0.00255
Br18 0.00066 0.00134 -0.00055
Br19 -0.00797 0.01776 0.00110
Br20 -0.00001 -0.00190 -0.00105
Br21 -0.00046 -0.00153 0.00179
Br22 -0.00213 0.00144 -0.00289
Br23 0.00034 0.00023 -0.00085
Br24 -0.00049 -0.00076 0.00015
Br25 0.00361 -0.00658 -0.00388
Br26 0.02267 -0.08553 0.01736
Br27 -0.00062 -0.00056 0.00189
Br28 0.00008 0.00043 -0.00012
Br29 -0.00156 -0.00271 -0.00294
Br30 -0.00144 0.00283 0.00205
Br31 -0.00208 -0.00285 0.00284
Br32 0.00035 0.00128 -0.00113
Br33 0.00003 0.00059 -0.00099
Br34 -0.00044 -0.00302 -0.00034
Br35 -0.00130 0.00135 0.00596
Br36 0.00179 0.00128 -0.00178
Br37 0.00038 0.00249 -0.00183
Br38 -0.00020 0.00057 0.00141
Br39 0.00028 0.00079 0.00093
Br40 -0.00026 -0.00033 -0.00098
Br41 -0.00024 -0.00055 0.00098
Br42 0.00003 0.00049 0.00187
Pb1 -0.00003 0.00139 0.00097
Pb2 0.00001 0.00001 -0.00003
Pb3 -0.00005 0.00089 0.00027
Pb4 -0.00002 -0.00096 0.00037
Pb5 -0.00026 -0.00072 -0.00104
Pb6 -0.00007 0.00019 0.00053

Br26 moved by 0.00057 -0.01499 0.00000
B1 0.00046 -0.00041 -0.00087
B2 -0.00091 0.00038 -0.00100
B3 -0.00130 0.00172 0.00051
B4 0.00035 -0.00095 0.00004
B5 -0.00330 0.00014 -0.00025
B6 0.00083 0.00121 -0.00130
Cu1 0.00030 0.00034 -0.00008
Cu2 0.00054 -0.00028 0.00080
Cu3 0.01738 -0.01868 -0.01326
Cu4 -0.00239 -0.04075 0.02619
Cu5 0.00037 0.00114 -0.00093
Cu6 0.00004 0.00117 -0.00030
Br1 -0.00059 -0.00173 -0.00251
Br2 -0.00036 0.00437 0.00197
Br3 0.00110 -0.00306 0.00303
Br4 -0.00012 -0.00084 0.00136
Br5 0.00592 -0.01522 -0.00205
Br6 -0.00009 -0.00544 -0.00150
Br7 0.00054 0.00021 0.00306
Br8 0.00408 0.00480 -0.00304
Br9 -0.00024 -0.00076 -0.00117
Br10 0.00004 -0.00135 -0.00042
Br11 -0.00041 -0.00007 0.00139
Br12 0.00051 -0.00060 -0.00205
Br13 -0.00188 -0.00306 -0.00181
Br14 0.00039 0.00070 0.00015
Br15 0.00110 -0.00118 -0.00463
Br16 0.00089 0.00537 0.00084
Br17 0.00393 -0.00360 0.00546
Br18 0.00066 0.00125 -0.00064
Br19 0.00687 -0.01421 -0.00267
Br20 -0.00014 -0.00162 -0.00075
Br21 -0.00050 -0.00168 0.00173
Br22 -0.00193 0.00128 -0.00267
Br23 0.00033 0.00024 -0.00061
Br24 -0.00049 -0.00086 0.00019
Br25 -0.00481 0.00693 0.00815
Br26 -0.02236 0.08602 -0.01836
Br27 -0.00069 0.00097 0.00267
Br28 0.00008 0.00033 -0.00023
Br29 -0.00150 -0.00281 -0.00285
Br30 -0.00130 0.00242 0.00199
Br31 -0.00191 -0.00248 0.00260
Br32 0.00035 0.00129 -0.00090
Br33 0.00015 -0.00047 -0.00090
Br34 -0.00062 -0.00358 -0.00042
Br35 -0.00111 0.00160 0.00556
Br36 0.00155 0.00095 -0.00163
Br37 0.00038 0.00241 -0.00194
Br38 -0.00020 0.00050 0.00133
Br39 0.00056 -0.00057 0.00069
Br40 -0.00048 -0.00089 -0.00092
Br41 0.00031 -0.00188 0.00080
Br42 0.00003 0.00036 0.00199
Pb1 -0.00002 0.00122 0.00092
Pb2 0.00002 -0.00014 0.00011
Pb3 -0.00004 0.00088 -0.00031
Pb4 -0.00002 -0.00075 0.00047
Pb5 -0.00027 -0.00055 -0.00087
Pb6 -0.00007 0.00027 -0.00013

Br26 moved by -0.00030 -0.00359 0.01456
B1 0.00025 -0.00017 -0.00093
B2 -0.00181 0.00125 -0.00129
B3 -0.00140 0.00126 0.00026
B4 0.00022 -0.00198 -0.00027
B5 -0.00288 0.00060 -0.00094
B6 0.00103 0.00096 -0.00112
Cu1 0.00046 -0.00034 0.00001
Cu2 0.00034 -0.00039 0.00144
Cu3 -0.01647 0.01116 0.02505
Cu4 -0.00380 -0.03741 0.03528
Cu5 -0.00007 -0.00007 0.00049
Cu6 0.00027 0.00011 -0.00034
Br1 -0.00031 -0.00180 -0.00197
Br2 -0.00004 0.00367 0.00191
Br3 0.00100 -0.00290 0.00297
Br4 -0.00011 -0.00077 0.00158
Br5 0.00227 -0.00262 -0.00571
Br6 -0.00014 -0.00554 -0.00149
Br7 0.00057 0.00020 0.00309
Br8 0.00380 0.00446 -0.00266
Br9 -0.00024 -0.00077 -0.00102
Br10 0.00005 -0.00150 -0.00026
Br11 -0.00040 0.00014 0.00126
Br12 0.00061 -0.00063 -0.00212
Br13 0.00133 0.00135 0.00261
Br14 0.00039 0.00063 0.00032
Br15 0.00101 -0.00096 -0.00426
Br16 0.00096 0.00588 0.00059
Br17 0.00551 -0.00517 0.00787
Br18 0.00066 0.00131 -0.00054
Br19 0.00326 -0.00226 -0.00534
Br20 -0.00006 -0.00179 -0.00080
Br21 -0.00052 -0.00159 0.00190
Br22 -0.00184 0.00119 -0.00260
Br23 0.00033 0.00027 -0.00050
Br24 -0.00049 -0.00083 0.00040
Br25 -0.01110 -0.00474 0.02522
Br26 0.02291 0.03849 -0.08362
Br27 -0.00091 0.00024 0.00136
Br28 0.00007 0.00041 -0.00005
Br29 -0.00155 -0.00279 -0.00298
Br30 -0.00132 0.00247 0.00199
Br31 -0.00184 -0.00233 0.00252
Br32 0.00035 0.00125 -0.00080
Br33 0.00011 0.00006 -0.00101
Br34 -0.00054 -0.00331 -0.00034
Br35 -0.00127 0.00154 0.00602
Br36 0.00161 0.00105 -0.00161
Br37 0.00038 0.00249 -0.00176
Br38 -0.00020 0.00052 0.00148
Br39 0.00041 0.00011 0.00059
Br40 -0.00043 -0.00055 -0.00101
Br41 -0.00001 -0.00128 0.00093
Br42 0.00004 0.00023 0.00216
Pb1 -0.00003 0.00140 0.00048
Pb2 0.00002 -0.00020 -0.00040
Pb3 -0.00005 0.00094 -0.00057
Pb4 -0.00002 -0.00084 0.00028
Pb5 -0.00027 -0.00066 -0.00124
Pb6 -0.00007 0.00051 -0.00049

Br26 moved by 0.00030 0.00359 -0.01456
B1 0.00097 -0.00042 0.00029
B2 0.00019 -0.00149 -0.00061
B3 -0.00165 0.00118 0.00077
B4 0.00081 0.00003 -0.00043
B5 -0.00294 0.00123 -0.00033
B6 0.00110 0.00059 -0.00123
Cu1 0.00061 -0.00084 -0.00021
Cu2 0.00065 0.00040 -0.00127
Cu3 0.01690 -0.01261 -0.02500
Cu4 0.00347 0.04216 -0.03690
Cu5 0.00004 0.00034 -0.00089
Cu6 0.00043 -0.00035 -0.00060
Br1 -0.00134 -0.00152 -0.00436
Br2 -0.00063 0.00482 0.00213
Br3 0.00097 -0.00287 0.00287
Br4 -0.00012 -0.00100 0.00116
Br5 -0.00107 0.00132 0.00115
Br6 -0.00022 -0.00595 -0.00152
Br7 0.00030 0.00011 0.00232
Br8 0.00383 0.00446 -0.00276
Br9 -0.00025 -0.00086 -0.00141
Br10 0.00005 -0.00135 -0.00081
Br11 -0.00048 0.00010 0.00170
Br12 0.00076 -0.00055 -0.00208
Br13 -0.00096 -0.00441 -0.00010
Br14 0.00040 0.00059 -0.00024
Br15 0.00098 -0.00131 -0.00445
Br16 0.00086 0.00515 0.00111
Br17 0.00031 0.00081 0.00031
Br18 0.00066 0.00128 -0.00065
Br19 -0.00418 0.00532 0.00377
Br20 -0.00009 -0.00174 -0.00100
Br21 -0.00044 -0.00162 0.00162
Br22 -0.00222 0.00152 -0.00295
Br23 0.00034 0.00020 -0.00094
Br24 -0.00049 -0.00078 -0.00005
Br25 0.01028 0.00527 -0.02166
Br26 -0.02292 -0.03803 0.08194
Br27 -0.00039 0.00022 0.00323
Br28 0.00008 0.00034 -0.00030
Br29 -0.00150 -0.00273 -0.00282
Br30 -0.00142 0.00277 0.00204
Br31 -0.00215 -0.00299 0.00292
Br32 0.00035 0.00131 -0.00122
Br33 0.00007 0.00008 -0.00089
Br34 -0.00052 -0.00328 -0.00042
Br35 -0.00114 0.00141 0.00551
Br36 0.00174 0.00119 -0.00179
Br37 0.00038 0.00242 -0.00201
Br38 -0.00020 0.00055 0.00126
Br39 0.00041 0.00012 0.00104
Br40 -0.00033 -0.00064 -0.00089
Br41 0.00008 -0.00113 0.00086
Br42 0.00003 0.00061 0.00171
Pb1 -0.00002 0.00123 0.00138
Pb2 0.00001 0.00007 0.00046
Pb3 -0.00005 0.00083 0.00051
Pb4 -0.00002 -0.00087 0.00056
Pb5 -0.00027 -0.00060 -0.00068
Pb6 -0.00008 -0.00004 0.00087

Br27 moved by 0.01500 0.00000 0.00002
B1 0.00076 -0.00030 0.00039
B2 -0.00079 -0.00012 -0.00092
B3 -0.00146 0.00123 0.00043
B4 0.00047 -0.00106 -0.00035
B5 -0.00284 0.00105 -0.00066
B6 0.00108 0.00082 -0.00110
Cu1 0.00055 -0.00050 -0.00013
Cu2 0.00048 0.00009 0.00014
Cu3 0.00049 -0.00100 -0.00026
Cu4 0.00502 0.00499 -0.00276
Cu5 0.02416 -0.01737 -0.02346
Cu6 0.00027 -0.00030 -0.00036
Br1 -0.00084 -0.00166 -0.00322
Br2 -0.00033 0.00424 0.00202
Br3 0.00097 -0.00287 0.00290
Br4 -0.00012 -0.00088 0.00135
Br5 0.00051 -0.00067 -0.00216
Br6 -0.00019 -0.00577 -0.00153
Br7 0.00041 0.00009 0.00257
Br8 0.00377 0.00439 -0.00267
Br9 -0.00025 -0.00085 -0.00126
Br10 0.00005 -0.00145 -0.00058
Br11 -0.00045 0.00010 0.00148
Br12 0.00070 -0.00064 -0.00211
Br13 0.00004 -0.00130 0.00120
Br14 0.00040 0.00063 -0.00002
Br15 0.00101 -0.00112 -0.00439
Br16 0.00092 0.00554 0.00087
Br17 0.00282 -0.00211 0.00398
Br18 0.00066 0.00129 -0.00062
Br19 0.00667 0.00568 -0.00964
Br20 -0.00003 -0.00173 -0.00115
Br21 -0.00052 -0.00160 0.00186
Br22 -0.00065 0.00206 -0.00183
Br23 0.00034 0.00024 -0.00079
Br24 -0.00049 -0.00075 0.00014
Br25 0.00129 -0.00533 0.00314
Br26 -0.00070 0.00126 -0.00226
Br27 -0.04246 0.02104 0.03098
Br28 0.00008 0.00039 -0.00017
Br29 -0.00155 -0.00277 -0.00295
Br30 -0.00136 0.00258 0.00200
Br31 -0.00195 -0.00256 0.00272
Br32 0.00035 0.00127 -0.00105
Br33 0.00009 -0.00012 -0.00081
Br34 -0.00052 -0.00327 -0.00037
Br35 -0.00122 0.00146 0.00579
Br36 0.00162 0.00104 -0.00172
Br37 0.00038 0.00245 -0.00187
Br38 -0.00020 0.00052 0.00136
Br39 0.00372 -0.00729 0.00315
Br40 -0.00092 0.00108 0.00100
Br41 0.00014 -0.00135 0.00085
Br42 0.00003 0.00041 0.00190
Pb1 -0.00003 0.00137 0.00100
Pb2 0.00002 -0.00010 0.00009
Pb3 -0.00005 0.00083 0.00013
Pb4 -0.00002 -0.00085 0.00047
Pb5 -0.00027 -0.00064 -0.00099
Pb6 -0.00007 0.00024 0.00028

Br27 moved by -0.01500 0.00000 -0.00002
B1 0.00047 -0.00027 -0.00102
B2 -0.00082 -0.00015 -0.00099
B3 -0.00160 0.00120 0.00061
B4 0.00057 -0.00085 -0.00035
B5 -0.00298 0.00080 -0.00061
B6 0.00105 0.00073 -0.00126
Cu1 0.00053 -0.00069 -0.00007
Cu2 0.00051 -0.00007 0.00002
Cu3 -0.00064 0.00006 0.00062
Cu4 -0.00546 -0.00255 0.00251
Cu5 -0.02541 0.01864 0.02436
Cu6 0.00042 0.00006 -0.00057
Br1 -0.00082 -0.00166 -0.00314
Br2 -0.00035 0.00427 0.00203
Br3 0.00100 -0.00290 0.00293
Br4 -0.00012 -0.00089 0.00138
Br5 0.00073 -0.00075 -0.00237
Br6 -0.00017 -0.00572 -0.00148
Br7 0.00046 0.00020 0.00284
Br8 0.00386 0.00453 -0.00275
Br9 -0.00024 -0.00078 -0.00118
Br10 0.00005 -0.00140 -0.00049
Br11 -0.00043 0.00014 0.00148
Br12 0.00067 -0.00054 -0.00209
Br13 0.00030 -0.00170 0.00134
Br14 0.00039 0.00060 0.00009
Br15 0.00098 -0.00115 -0.00433
Br16 0.00090 0.00547 0.00083
Br17 0.00289 -0.00215 0.00401
Br18 0.00066 0.00130 -0.00057
Br19 -0.00749 -0.00257 0.00826
Br20 -0.00012 -0.00181 -0.00066
Br21 -0.00044 -0.00161 0.00166
Br22 -0.00339 0.00062 -0.00379
Br23 0.00033 0.00022 -0.00067
Br24 -0.00049 -0.00087 0.00020
Br25 -0.00251 0.00570 0.00103
Br26 0.00188 0.00128 -0.00166
Br27 0.04217 -0.02196 -0.02774
Br28 0.00008 0.00036 -0.00017
Br29 -0.00151 -0.00274 -0.00284
Br30 -0.00138 0.00267 0.00203
Br31 -0.00205 -0.00276 0.00272
Br32 0.00035 0.00130 -0.00098
Br33 0.00009 0.00026 -0.00109
Br34 -0.00053 -0.00332 -0.00039
Br35 -0.00119 0.00149 0.00574
Br36 0.00172 0.00120 -0.00169
Br37 0.00038 0.00245 -0.00190
Br38 -0.00020 0.00055 0.00139
Br39 -0.00282 0.00768 -0.00154
Br40 0.00015 -0.00220 -0.00283
Br41 -0.00007 -0.00106 0.00094
Br42 0.00003 0.00044 0.00197
Pb1 -0.00002 0.00125 0.00088
Pb2 0.00001 -0.00002 -0.00001
Pb3 -0.00005 0.00094 -0.00017
Pb4 -0.00002 -0.00086 0.00036
Pb5 -0.00027 -0.00062 -0.00092
Pb6 -0.00007 0.00021 0.00012

Br27 moved by -0.00057 0.01499 0.00000
B1 0.00026 0.00081 -0.00006
B2 -0.00042 -0.00064 -0.00047
B3 -0.00180 0.00090 0.00080
B4 0.00083 -0.00029 -0.00048
B5 -0.00293 0.00060 -0.00081
B6 0.00117 0.00031 -0.00135
Cu1 0.00075 -0.00175 -0.00006
Cu2 0.00078 -0.00102 -0.00009
Cu3 -0.00106 -0.00043 0.00109
Cu4 0.00295 0.04357 -0.02818
Cu5 -0.01869 0.01907 0.01440
Cu6 0.00086 -0.00105 -0.00129
Br1 -0.00096 -0.00161 -0.00355
Br2 -0.00041 0.00439 0.00199
Br3 0.00096 -0.00281 0.00289
Br4 -0.00012 -0.00094 0.00131
Br5 0.00071 -0.00042 -0.00230
Br6 -0.00011 -0.00551 -0.00151
Br7 0.00049 -0.00001 0.00275
Br8 0.00382 0.00449 -0.00271
Br9 -0.00025 -0.00082 -0.00118
Br10 0.00005 -0.00145 -0.00057
Br11 -0.00053 0.00052 0.00156
Br12 0.00060 -0.00008 -0.00210
Br13 0.00043 -0.00156 0.00124
Br14 0.00040 0.00056 -0.00005
Br15 0.00094 -0.00122 -0.00428
Br16 0.00083 0.00518 0.00090
Br17 0.00262 -0.00167 0.00382
Br18 0.00066 0.00131 -0.00053
Br19 0.00340 -0.00502 -0.00701
Br20 0.00028 -0.00203 -0.00145
Br21 -0.00041 -0.00158 0.00158
Br22 -0.00159 0.00107 -0.00132
Br23 0.00034 0.00019 -0.00082
Br24 -0.00049 -0.00083 0.00011
Br25 -0.00779 0.01629 0.00364
Br26 0.00061 0.00052 -0.00212
Br27 0.02285 -0.08884 0.01708
Br28 0.00008 0.00036 -0.00017
Br29 -0.00149 -0.00266 -0.00271
Br30 -0.00148 0.00293 0.00205
Br31 -0.00217 -0.00299 0.00276
Br32 0.00035 0.00132 -0.00106
Br33 -0.00019 0.00095 -0.00101
Br34 -0.00047 -0.00316 -0.00040
Br35 -0.00126 0.00153 0.00593
Br36 0.00181 0.00127 -0.00175
Br37 0.00038 0.00248 -0.00190
Br38 -0.00020 0.00059 0.00142
Br39 -0.00572 0.01685 -0.00022
Br40 0.00094 0.00133 0.00243
Br41 -0.00020 -0.00038 0.00093
Br42 0.00003 0.00051 0.00195
Pb1 -0.00002 0.00129 0.00084
Pb2 0.00001 0.00004 0.00012
Pb3 -0.00005 0.00098 0.00013
Pb4 -0.00002 -0.00090 0.00028
Pb5 -0.00027 -0.00069 -0.00089
Pb6 -0.00007 0.00015 0.00037

Br27 moved by 0.00057 -0.01499 0.00000
B1 0.00097 -0.00140 -0.00058
B2 -0.00118 0.00037 -0.00143
B3 -0.00126 0.00154 0.00023
B4 0.00022 -0.00162 -0.00023
B5 -0.00289 0.00124 -0.00046
B6 0.00096 0.00123 -0.00101
Cu1 0.00033 0.00055 -0.00014
Cu2 0.00022 0.00104 0.00025
Cu3 0.00095 -0.00056 -0.00073
Cu4 -0.00367 -0.04403 0.03045
Cu5 0.01789 -0.01844 -0.01409
Cu6 -0.00016 0.00081 0.00036
Br1 -0.00070 -0.00171 -0.00282
Br2 -0.00027 0.00412 0.00205
Br3 0.00101 -0.00296 0.00294
Br4 -0.00012 -0.00083 0.00142
Br5 0.00052 -0.00100 -0.00223
Br6 -0.00024 -0.00598 -0.00151
Br7 0.00038 0.00031 0.00266
Br8 0.00381 0.00443 -0.00271
Br9 -0.00024 -0.00081 -0.00125
Br10 0.00005 -0.00139 -0.00050
Br11 -0.00035 -0.00027 0.00140
Br12 0.00078 -0.00110 -0.00210
Br13 -0.00010 -0.00142 0.00129
Br14 0.00039 0.00066 0.00012
Br15 0.00105 -0.00106 -0.00444
Br16 0.00099 0.00582 0.00080
Br17 0.00310 -0.00258 0.00417
Br18 0.00066 0.00128 -0.00066
Br19 -0.00429 0.00825 0.00529
Br20 -0.00042 -0.00150 -0.00036
Br21 -0.00055 -0.00163 0.00193
Br22 -0.00245 0.00166 -0.00424
Br23 0.00033 0.00028 -0.00063
Br24 -0.00049 -0.00078 0.00023
Br25 0.00682 -0.01628 0.00046
Br26 0.00058 0.00205 -0.00179
Br27 -0.02324 0.09139 -0.01548
Br28 0.00008 0.00039 -0.00018
Br29 -0.00157 -0.00285 -0.00308
Br30 -0.00127 0.00232 0.00199
Br31 -0.00183 -0.00235 0.00267
Br32 0.00035 0.00125 -0.00097
Br33 0.00036 -0.00080 -0.00088
Br34 -0.00058 -0.00343 -0.00037
Br35 -0.00116 0.00141 0.00560
Br36 0.00154 0.00097 -0.00165
Br37 0.00038 0.00242 -0.00187
Br38 -0.00020 0.00047 0.00133
Br39 0.00636 -0.01622 0.00183
Br40 -0.00173 -0.00245 -0.00423
Br41 0.00026 -0.00202 0.00085
Br42 0.00003 0.00034 0.00192
Pb1 -0.00003 0.00133 0.00104
Pb2 0.00002 -0.00016 -0.00004
Pb3 -0.00005 0.00080 -0.00018
Pb4 -0.00002 -0.00081 0.00056
Pb5 -0.00027 -0.00057 -0.00102
Pb6 -0.00007 0.00031 0.00003

Br27 moved by -0.00030 -0.00359 0.01456
B1 0.00010 0.00085 -0.00109
B2 -0.00104 0.00012 -0.00132
B3 -0.00148 0.00137 0.00048
B4 0.00063 -0.00104 -0.00065
B5 -0.00301 0.00073 -0.00061
B6 0.00104 0.00070 -0.00128
Cu1 0.00045 -0.00028 -0.00003
Cu2 0.00041 0.00032 0.00016
Cu3 -0.00007 -0.00049 0.00059
Cu4 -0.00482 -0.04140 0.03802
Cu5 -0.01743 0.01194 0.02606
Cu6 -0.00012 -0.00010 0.00096
Br1 -0.00075 -0.00167 -0.00293
Br2 -0.00030 0.00418 0.00205
Br3 0.00099 -0.00288 0.00294
Br4 -0.00012 -0.00086 0.00150
Br5 0.00066 -0.00079 -0.00241
Br6 -0.00019 -0.00578 -0.00143
Br7 0.00073 0.00002 0.00353
Br8 0.00390 0.00459 -0.00278
Br9 -0.00024 -0.00074 -0.00110
Br10 0.00004 -0.00138 -0.00037
Br11 -0.00039 0.00000 0.00143
Br12 0.00070 -0.00074 -0.00207
Br13 0.00013 -0.00158 0.00131
Br14 0.00039 0.00056 0.00024
Br15 0.00094 -0.00110 -0.00417
Br16 0.00091 0.00561 0.00080
Br17 0.00301 -0.00236 0.00415
Br18 0.00066 0.00132 -0.00052
Br19 -0.01033 -0.00334 0.02176
Br20 -0.00031 -0.00201 -0.00041
Br21 -0.00046 -0.00162 0.00172
Br22 -0.00046 0.00152 0.00038
Br23 0.00034 0.00022 -0.00057
Br24 -0.00049 -0.00095 0.00033
Br25 0.00328 -0.00402 -0.00239
Br26 0.00031 0.00105 -0.00295
Br27 0.02423 0.03916 -0.08093
Br28 0.00008 0.00036 -0.00010
Br29 -0.00151 -0.00273 -0.00283
Br30 -0.00138 0.00266 0.00203
Br31 -0.00206 -0.00272 0.00279
Br32 0.00035 0.00130 -0.00089
Br33 0.00028 -0.00016 -0.00121
Br34 -0.00056 -0.00341 -0.00040
Br35 -0.00118 0.00149 0.00571
Br36 0.00168 0.00118 -0.00166
Br37 0.00038 0.00245 -0.00186
Br38 -0.00020 0.00054 0.00144
Br39 0.00222 -0.00241 -0.00343
Br40 0.00038 0.00232 0.00006
Br41 0.00008 -0.00146 0.00090
Br42 0.00003 0.00042 0.00206
Pb1 -0.00002 0.00119 0.00073
Pb2 0.00001 0.00001 -0.00027
Pb3 -0.00005 0.00106 -0.00053
Pb4 -0.00002 -0.00088 0.00025
Pb5 -0.00027 -0.00059 -0.00104
Pb6 -0.00007 0.00026 -0.00013

Br27 moved by 0.00030 0.00359 -0.01456
B1 0.00115 -0.00146 0.00049
B2 -0.00056 -0.00039 -0.00058
B3 -0.00158 0.00106 0.00056
B4 0.00041 -0.00087 -0.00004
B5 -0.00280 0.00112 -0.00065
B6 0.00108 0.00086 -0.00108
Cu1 0.00062 -0.00091 -0.00018
Cu2 0.00058 -0.00030 -0.00001
Cu3 -0.00006 -0.00044 -0.00023
Cu4 0.00404 0.04087 -0.03649
Cu5 0.01681 -0.01114 -0.02620
Cu6 0.00083 -0.00014 -0.00191
Br1 -0.00091 -0.00164 -0.00344
Br2 -0.00038 0.00432 0.00199
Br3 0.00098 -0.00289 0.00289
Br4 -0.00012 -0.00091 0.00123
Br5 0.00058 -0.00062 -0.00212
Br6 -0.00017 -0.00572 -0.00158
Br7 0.00013 0.00029 0.00185
Br8 0.00373 0.00433 -0.00264
Br9 -0.00025 -0.00090 -0.00133
Br10 0.00005 -0.00147 -0.00071
Br11 -0.00049 0.00024 0.00154
Br12 0.00068 -0.00044 -0.00213
Br13 0.00021 -0.00141 0.00123
Br14 0.00040 0.00067 -0.00017
Br15 0.00106 -0.00117 -0.00457
Br16 0.00091 0.00539 0.00089
Br17 0.00270 -0.00189 0.00384
Br18 0.00066 0.00127 -0.00068
Br19 0.00912 0.00637 -0.02287
Br20 0.00018 -0.00150 -0.00144
Br21 -0.00050 -0.00159 0.00180
Br22 -0.00365 0.00118 -0.00604
Br23 0.00034 0.00025 -0.00089
Br24 -0.00049 -0.00067 0.00001
Br25 -0.00443 0.00452 0.00647
Br26 0.00087 0.00147 -0.00097
Br27 -0.02443 -0.03644 0.08330
Br28 0.00008 0.00039 -0.00024
Br29 -0.00155 -0.00279 -0.00296
Br30 -0.00137 0.00259 0.00200
Br31 -0.00194 -0.00260 0.00264
Br32 0.00035 0.00126 -0.00115
Br33 -0.00011 0.00030 -0.00069
Br34 -0.00049 -0.00318 -0.00037
Br35 -0.00123 0.00145 0.00581
Br36 0.00167 0.00106 -0.00175
Br37 0.00038 0.00245 -0.00191
Br38 -0.00020 0.00052 0.00130
Br39 -0.00135 0.00253 0.00512
Br40 -0.00116 -0.00345 -0.00192
Br41 -0.00001 -0.00095 0.00088
Br42 0.00003 0.00043 0.00180
Pb1 -0.00003 0.00143 0.00116
Pb2 0.00002 -0.00014 0.00036
Pb3 -0.00005 0.00071 0.00050
Pb4 -0.00002 -0.00082 0.00059
Pb5 -0.00027 -0.00068 -0.00086
Pb6 -0.00007 0.00020 0.00053

Br28 moved by 0.01500 0.00000 0.00002
B1 0.00061 -0.00029 -0.00032
B2 -0.00081 -0.00010 -0.00091
B3 -0.00154 0.00120 0.00050
B4 0.00022 -0.00101 -0.00035
B5 -0.00291 0.00091 -0.00061
B6 0.00107 0.00075 -0.00124
Cu1 0.00054 -0.00059 -0.00010
Cu2 0.00049 0.00002 0.00008
Cu3 -0.00007 -0.00046 0.00019
Cu4 -0.00026 0.00108 -0.00002
Cu5 -0.00002 0.00013 -0.00020
Cu6 0.00035 -0.00013 -0.00047
Br1 -0.00084 -0.00166 -0.00320
Br2 -0.00033 0.00423 0.00201
Br3 0.00100 -0.00289 0.00294
Br4 -0.00061 -0.00084 0.00121
Br5 0.00062 -0.00071 -0.00227
Br6 -0.00019 -0.00575 -0.00151
Br7 0.00043 0.00015 0.00270
Br8 0.00382 0.00446 -0.00271
Br9 -0.00029 -0.00082 -0.00123
Br10 0.00010 -0.00149 -0.00052
Br11 -0.00044 0.00012 0.00148
Br12 0.00069 -0.00059 -0.00210
Br13 0.00017 -0.00150 0.00127
Br14 0.00051 0.00025 0.00019
Br15 0.00109 -0.00114 -0.00477
Br16 0.00094 0.00550 0.00085
Br17 0.00286 -0.00213 0.00399
Br18 0.00366 0.00127 -0.00059
Br19 -0.00047 0.00159 -0.00081
Br20 -0.00007 -0.00177 -0.00090
Br21 -0.00045 -0.00158 0.00174
Br22 -0.00203 0.00136 -0.00277
Br23 0.00035 0.00025 -0.00070
Br24 -0.00020 -0.00026 -0.00008
Br25 -0.00057 0.00019 0.00206
Br26 0.00059 0.00128 -0.00197
Br27 -0.00066 0.00021 0.00230
Br28 -0.02123 0.00029 0.00037
Br29 -0.00146 -0.00274 -0.00286
Br30 -0.00135 0.00264 0.00202
Br31 -0.00198 -0.00265 0.00275
Br32 0.00035 0.00127 -0.00103
Br33 0.00009 0.00007 -0.00095
Br34 -0.00046 -0.00328 -0.00039
Br35 -0.00110 0.00156 0.00573
Br36 0.00168 0.00114 -0.00170
Br37 0.01113 0.00232 -0.00178
Br38 0.00311 0.00056 0.00134
Br39 0.00041 0.00012 0.00082
Br40 -0.00038 -0.00059 -0.00095
Br41 0.00003 -0.00120 0.00089
Br42 0.00016 0.00032 0.00190
Pb1 0.00000 0.00138 0.00099
Pb2 0.00040 -0.00033 0.00009
Pb3 -0.00007 0.00083 -0.00016
Pb4 0.00130 -0.00067 0.00039
Pb5 0.00208 -0.00061 -0.00083
Pb6 -0.00008 0.00035 0.00020

Br28 moved by -0.01500 0.00000 -0.00002
B1 0.00062 -0.00030 -0.00031
B2 -0.00081 -0.00016 -0.00099
B3 -0.00150 0.00124 0.00051
B4 0.00083 -0.00092 -0.00037
B5 -0.00291 0.00092 -0.00066
B6 0.00105 0.00079 -0.00114
Cu1 0.00054 -0.00059 -0.00011
Cu2 0.00050 0.00001 0.00007
Cu3 -0.00007 -0.00047 0.00018
Cu4 -0.00026 0.00108 -0.00003
Cu5 -0.00002 0.00014 -0.00020
Cu6 0.00035 -0.00011 -0.00047
Br1 -0.00082 -0.00166 -0.00316
Br2 -0.00035 0.00427 0.00204
Br3 0.00097 -0.00288 0.00290
Br4 0.00037 -0.00093 0.00153
Br5 0.00062 -0.00071 -0.00226
Br6 -0.00017 -0.00573 -0.00150
Br7 0.00043 0.00015 0.00270
Br8 0.00381 0.00446 -0.00271
Br9 -0.00020 -0.00081 -0.00121
Br10 0.00000 -0.00136 -0.00056
Br11 -0.00044 0.00012 0.00148
Br12 0.00069 -0.00059 -0.00210
Br13 0.00017 -0.00150 0.00127
Br14 0.00028 0.00099 -0.00014
Br15 0.00089 -0.00113 -0.00393
Br16 0.00088 0.00552 0.00086
Br17 0.00286 -0.00213 0.00400
Br18 -0.00235 0.00139 -0.00068
Br19 -0.00047 0.00159 -0.00080
Br20 -0.00008 -0.00176 -0.00091
Br21 -0.00051 -0.00163 0.00180
Br22 -0.00203 0.00136 -0.00278
Br23 0.00032 0.00021 -0.00076
Br24 -0.00078 -0.00139 0.00043
Br25 -0.00057 0.00020 0.00207
Br26 0.00059 0.00128 -0.00196
Br27 -0.00066 0.00020 0.00230
Br28 0.02141 0.00038 -0.00147
Br29 -0.00159 -0.00278 -0.00291
Br30 -0.00139 0.00261 0.00201
Br31 -0.00202 -0.00268 0.00269
Br32 0.00035 0.00129 -0.00101
Br33 0.00009 0.00007 -0.00095
Br34 -0.00059 -0.00331 -0.00038
Br35 -0.00131 0.00138 0.00580
Br36 0.00166 0.00110 -0.00170
Br37 -0.01036 0.00266 -0.00193
Br38 -0.00352 0.00062 0.00141
Br39 0.00041 0.00012 0.00082
Br40 -0.00038 -0.00059 -0.00095
Br41 0.00003 -0.00121 0.00089
Br42 -0.00009 0.00049 0.00194
Pb1 -0.00005 0.00123 0.00092
Pb2 -0.00037 0.00021 0.00002
Pb3 -0.00002 0.00096 0.00013
Pb4 -0.00136 -0.00109 0.00050
Pb5 -0.00263 -0.00074 -0.00041
Pb6 -0.00006 0.00012 0.00020

Br28 moved by -0.00057 0.01499 0.00000
B1 0.00086 -0.00075 -0.00011
B2 -0.00066 -0.00135 -0.00208
B3 -0.00179 0.00168 0.00159
B4 0.00152 -0.00051 -0.00119
B5 -0.00247 0.00082 -0.00142
B6 0.00211 0.00188 0.00176
Cu1 0.00049 -0.00056 0.00011
Cu2 0.00052 -0.00015 0.00013
Cu3 -0.00002 -0.00064 0.00013
Cu4 -0.00023 0.00101 -0.00007
Cu5 -0.00006 0.00025 -0.00015
Cu6 0.00024 0.00010 -0.00028
Br1 -0.00067 -0.00144 -0.00280
Br2 -0.00057 0.00506 0.00250
Br3 0.00027 -0.00245 0.00183
Br4 -0.00039 -0.00057 0.00442
Br5 0.00059 -0.00066 -0.00226
Br6 -0.00023 -0.00570 -0.00135
Br7 0.00043 0.00016 0.00238
Br8 0.00359 0.00428 -0.00234
Br9 -0.00025 -0.00028 -0.00025
Br10 -0.00002 0.00159 -0.00021
Br11 -0.00044 0.00014 0.00146
Br12 0.00069 -0.00055 -0.00222
Br13 0.00016 -0.00143 0.00127
Br14 0.00034 0.00693 -0.00191
Br15 0.00065 -0.00016 -0.00298
Br16 0.00078 0.00488 0.00086
Br17 0.00274 -0.00192 0.00398
Br18 0.00062 0.00028 -0.00497
Br19 -0.00051 0.00157 -0.00079
Br20 -0.00014 -0.00142 -0.00083
Br21 -0.00028 -0.00176 0.00143
Br22 -0.00223 0.00158 -0.00302
Br23 0.00034 0.00037 -0.00155
Br24 0.00008 0.00331 -0.00216
Br25 -0.00059 0.00026 0.00208
Br26 0.00057 0.00133 -0.00192
Br27 -0.00064 0.00019 0.00228
Br28 0.00084 -0.04766 0.00429
Br29 -0.00205 -0.00338 -0.00570
Br30 -0.00131 0.00230 0.00149
Br31 -0.00265 -0.00323 0.00365
Br32 0.00034 0.00186 -0.00072
Br33 0.00016 0.00005 -0.00107
Br34 -0.00059 -0.00366 -0.00067
Br35 -0.00142 0.00157 0.00608
Br36 0.00180 0.00121 -0.00194
Br37 -0.00008 0.00140 -0.00308
Br38 -0.00037 0.00341 0.00776
Br39 0.00045 0.00004 0.00073
Br40 -0.00035 -0.00068 -0.00098
Br41 0.00005 -0.00125 0.00082
Br42 -0.00028 0.00681 0.00351
Pb1 0.00005 -0.00145 -0.00150
Pb2 -0.00003 -0.00189 -0.00223
Pb3 0.00011 -0.00270 0.00212
Pb4 0.00027 0.02780 -0.00665
Pb5 -0.00037 0.00859 0.00245
Pb6 0.00001 -0.00450 0.00030

Br28 moved by 0.00057 -0.01499 0.00000
B1 0.00037 0.00015 -0.00053
B2 -0.00095 0.00108 0.00019
B3 -0.00128 0.00073 -0.00053
B4 -0.00048 -0.00142 0.00048
B5 -0.00335 0.00105 0.00018
B6 0.00003 -0.00030 -0.00409
Cu1 0.00058 -0.00062 -0.00031
Cu2 0.00047 0.00018 0.00003
Cu3 -0.00012 -0.00029 0.00024
Cu4 -0.00029 0.00114 0.00002
Cu5 0.00003 0.00001 -0.00025
Cu6 0.00045 -0.00034 -0.00066
Br1 -0.00100 -0.00188 -0.00358
Br2 -0.00010 0.00344 0.00155
Br3 0.00169 -0.00331 0.00399
Br4 0.00016 -0.00119 -0.00173
Br5 0.00065 -0.00076 -0.00228
Br6 -0.00013 -0.00581 -0.00168
Br7 0.00044 0.00015 0.00303
Br8 0.00404 0.00463 -0.00308
Br9 -0.00024 -0.00135 -0.00217
Br10 0.00011 -0.00445 -0.00085
Br11 -0.00044 0.00010 0.00150
Br12 0.00068 -0.00063 -0.00198
Br13 0.00019 -0.00158 0.00127
Br14 0.00045 -0.00582 0.00204
Br15 0.00134 -0.00211 -0.00576
Br16 0.00104 0.00614 0.00085
Br17 0.00297 -0.00233 0.00400
Br18 0.00069 0.00226 0.00377
Br19 -0.00043 0.00161 -0.00083
Br20 -0.00001 -0.00210 -0.00098
Br21 -0.00068 -0.00146 0.00206
Br22 -0.00183 0.00114 -0.00253
Br23 0.00033 0.00011 0.00013
Br24 -0.00107 -0.00501 0.00258
Br25 -0.00055 0.00013 0.00204
Br26 0.00062 0.00123 -0.00202
Br27 -0.00068 0.00022 0.00232
Br28 -0.00067 0.04666 -0.00388
Br29 -0.00101 -0.00215 -0.00012
Br30 -0.00142 0.00293 0.00254
Br31 -0.00134 -0.00209 0.00179
Br32 0.00036 0.00070 -0.00132
Br33 0.00001 0.00009 -0.00083
Br34 -0.00046 -0.00291 -0.00009
Br35 -0.00099 0.00137 0.00544
Br36 0.00156 0.00104 -0.00149
Br37 0.00085 0.00343 -0.00080
Br38 -0.00004 -0.00226 -0.00490
Br39 0.00037 0.00020 0.00090
Br40 -0.00041 -0.00050 -0.00092
Br41 0.00001 -0.00115 0.00096
Br42 0.00034 -0.00593 0.00038
Pb1 -0.00010 0.00411 0.00333
Pb2 0.00007 0.00150 0.00226
Pb3 -0.00021 0.00447 -0.00222
Pb4 -0.00031 -0.02740 0.00677
Pb5 -0.00017 -0.00981 -0.00435
Pb6 -0.00015 0.00497 0.00011

Br28 moved by -0.00030 -0.00359 0.01456
B1 0.00048 0.00022 -0.00011
B2 -0.00089 0.00022 -0.00072
B3 -0.00054 0.00191 -0.00141
B4 0.00165 -0.00251 -0.00207
B5 -0.00295 -0.00007 -0.00175
B6 0.00017 0.00096 -0.00309
Cu1 0.00062 -0.00048 -0.00055
Cu2 0.00059 0.00007 -0.00023
Cu3 0.00003 -0.00055 -0.00006
Cu4 -0.00016 0.00100 -0.00026
Cu5 0.00005 0.00022 -0.00053
Cu6 0.00043 0.00008 -0.00090
Br1 -0.00084 -0.00174 -0.00317
Br2 -0.00029 0.00411 0.00186
Br3 0.00158 -0.00347 0.00372
Br4 -0.00009 -0.00112 0.00026
Br5 0.00058 -0.00069 -0.00219
Br6 -0.00004 -0.00490 -0.00112
Br7 0.00041 0.00006 0.00268
Br8 0.00396 0.00460 -0.00282
Br9 -0.00024 -0.00094 -0.00207
Br10 0.00008 -0.00188 -0.00150
Br11 -0.00051 0.00007 0.00166
Br12 0.00068 -0.00063 -0.00191
Br13 0.00013 -0.00151 0.00136
Br14 0.00039 0.00054 -0.00093
Br15 -0.00008 0.00009 -0.00073
Br16 0.00086 0.00680 0.00148
Br17 0.00293 -0.00223 0.00397
Br18 0.00064 -0.00365 0.00319
Br19 -0.00054 0.00159 -0.00070
Br20 -0.00004 -0.00197 -0.00109
Br21 -0.00067 -0.00139 0.00339
Br22 -0.00192 0.00117 -0.00274
Br23 0.00033 -0.00014 -0.00120
Br24 -0.00089 -0.00422 -0.00071
Br25 -0.00061 0.00024 0.00218
Br26 0.00055 0.00132 -0.00184
Br27 -0.00066 0.00021 0.00238
Br28 0.00149 0.01532 -0.04184
Br29 -0.00121 -0.00259 -0.00115
Br30 -0.00136 0.00249 0.00219
Br31 -0.00237 -0.00285 0.00323
Br32 0.00035 0.00099 -0.00145
Br33 0.00004 -0.00002 -0.00078
Br34 -0.00060 -0.00375 -0.00019
Br35 -0.00140 0.00161 0.00636
Br36 0.00099 0.00039 -0.00086
Br37 0.00014 0.00717 0.00537
Br38 -0.00026 0.00593 -0.00404
Br39 0.00039 0.00005 0.00101
Br40 -0.00043 -0.00065 -0.00072
Br41 -0.00003 -0.00129 0.00108
Br42 0.00024 -0.00304 0.00007
Pb1 -0.00001 0.00072 0.00370
Pb2 0.00002 -0.00146 0.00369
Pb3 -0.00010 0.00275 0.00090
Pb4 -0.00034 -0.00743 0.01169
Pb5 -0.00067 -0.00754 0.01914
Pb6 -0.00007 0.00183 0.00086

Br28 moved by 0.00030 0.00359 -0.01456
B1 0.00075 -0.00081 -0.00050
B2 -0.00072 -0.00049 -0.00119
B3 -0.00251 0.00053 0.00244
B4 -0.00062 0.00060 0.00134
B5 -0.00287 0.00190 0.00048
B6 0.00196 0.00059 0.00073
Cu1 0.00045 -0.00071 0.00035
Cu2 0.00041 -0.00004 0.00039
Cu3 -0.00017 -0.00038 0.00043
Cu4 -0.00036 0.00116 0.00020
Cu5 -0.00009 0.00005 0.00013
Cu6 0.00027 -0.00032 -0.00004
Br1 -0.00082 -0.00158 -0.00319
Br2 -0.00038 0.00440 0.00219
Br3 0.00038 -0.00230 0.00211
Br4 -0.00015 -0.00066 0.00250
Br5 0.00066 -0.00073 -0.00234
Br6 -0.00031 -0.00659 -0.00189
Br7 0.00045 0.00024 0.00271
Br8 0.00367 0.00433 -0.00260
Br9 -0.00025 -0.00070 -0.00037
Br10 0.00001 -0.00097 0.00042
Br11 -0.00038 0.00017 0.00130
Br12 0.00069 -0.00056 -0.00228
Br13 0.00022 -0.00149 0.00118
Br14 0.00040 0.00072 0.00098
Br15 0.00209 -0.00240 -0.00812
Br16 0.00096 0.00420 0.00022
Br17 0.00279 -0.00202 0.00403
Br18 0.00068 0.00639 -0.00450
Br19 -0.00041 0.00159 -0.00091
Br20 -0.00011 -0.00155 -0.00072
Br21 -0.00029 -0.00182 0.00013
Br22 -0.00214 0.00155 -0.00282
Br23 0.00035 0.00060 -0.00026
Br24 -0.00009 0.00256 0.00105
Br25 -0.00052 0.00015 0.00194
Br26 0.00063 0.00125 -0.00209
Br27 -0.00065 0.00020 0.00223
Br28 -0.00129 -0.01521 0.04094
Br29 -0.00185 -0.00293 -0.00463
Br30 -0.00138 0.00276 0.00184
Br31 -0.00162 -0.00248 0.00220
Br32 0.00035 0.00158 -0.00058
Br33 0.00013 0.00015 -0.00111
Br34 -0.00045 -0.00284 -0.00057
Br35 -0.00101 0.00133 0.00517
Br36 0.00235 0.00185 -0.00254
Br37 0.00061 -0.00220 -0.00902
Br38 -0.00014 -0.00490 0.00674
Br39 0.00044 0.00019 0.00062
Br40 -0.00033 -0.00054 -0.00118
Br41 0.00009 -0.00112 0.00070
Br42 -0.00017 0.00389 0.00379
Pb1 -0.00005 0.00190 -0.00180
Pb2 0.00001 0.00132 -0.00361
Pb3 0.00001 -0.00098 -0.00093
Pb4 0.00029 0.00620 -0.01095
Pb5 0.00010 0.00634 -0.02023
Pb6 -0.00007 -0.00138 -0.00047

Br29 moved by 0.01500 0.00000 0.00002
B1 0.00047 -0.00043 -0.00078
B2 -0.00071 0.00014 -0.00038
B3 -0.00136 0.00119 0.00011
B4 0.00021 -0.00110 0.00026
B5 -0.00265 0.00095 -0.00115
B6 0.03957 0.02074 0.04666
Cu1 0.00056 -0.00064 -0.00048
Cu2 0.00044 0.00043 -0.00008
Cu3 -0.00009 -0.00029 0.00015
Cu4 -0.00025 0.00106 -0.00004
Cu5 0.00003 -0.00004 -0.00025
Cu6 0.00050 -0.00041 -0.00065
Br1 -0.00088 -0.00176 -0.00367
Br2 -0.00022 0.00414 0.00208
Br3 0.00842 -0.00679 0.02285
Br4 -0.00012 -0.00091 0.00123
Br5 0.00067 -0.00078 -0.00227
Br6 -0.00019 -0.00571 -0.00144
Br7 0.00052 0.00021 0.00298
Br8 0.00367 0.00431 -0.00254
Br9 -0.00018 -0.00068 -0.00085
Br10 0.00015 -0.00124 -0.00028
Br11 -0.00043 0.00005 0.00155
Br12 0.00066 -0.00073 -0.00171
Br13 0.00016 -0.00164 0.00133
Br14 0.00038 0.00082 0.00007
Br15 0.00110 -0.00114 -0.00470
Br16 0.00095 0.00552 0.00077
Br17 0.00274 -0.00206 0.00384
Br18 0.00296 0.00171 -0.00084
Br19 -0.00046 0.00163 -0.00081
Br20 -0.00009 -0.00164 -0.00082
Br21 -0.00055 -0.00156 0.00204
Br22 -0.00195 0.00128 -0.00265
Br23 0.00033 0.00028 -0.00059
Br24 -0.00049 -0.00083 0.00014
Br25 -0.00058 0.00014 0.00210
Br26 0.00061 0.00125 -0.00200
Br27 -0.00067 0.00025 0.00233
Br28 0.00014 -0.00015 0.00003
Br29 -0.04478 -0.01932 -0.07138
Br30 -0.00854 0.00229 0.00294
Br31 -0.00186 -0.00245 0.00246
Br32 0.00289 0.00119 -0.00086
Br33 -0.00002 0.00014 -0.00071
Br34 -0.00052 -0.00323 -0.00033
Br35 -0.00131 0.00150 0.00612
Br36 0.00157 0.00101 -0.00158
Br37 0.00039 0.00246 -0.00172
Br38 -0.00017 0.00031 0.00164
Br39 0.00036 0.00025 0.00090
Br40 -0.00039 -0.00047 -0.00094
Br41 0.00002 -0.00115 0.00097
Br42 0.00012 0.00079 0.00294
Pb1 -0.00011 0.00123 0.00004
Pb2 0.00001 -0.00005 0.00035
Pb3 -0.00004 0.00070 -0.00030
Pb4 -0.00044 0.00045 -0.00050
Pb5 -0.00028 -0.00037 -0.00137
Pb6 -0.00029 -0.00083 -0.00021

Br29 moved by -0.01500 0.00000 -0.00002
B1 0.00077 -0.00017 0.00015
B2 -0.00090 -0.00040 -0.00151
B3 -0.00169 0.00124 0.00092
B4 0.00082 -0.00083 -0.00095
B5 -0.00316 0.00089 -0.00013
B6 -0.03679 -0.01939 -0.04954
Cu1 0.00051 -0.00054 0.00027
Cu2 0.00056 -0.00040 0.00024
Cu3 -0.00005 -0.00064 0.00021
Cu4 -0.00027 0.00109 -0.00002
Cu5 -0.00006 0.00030 -0.00015
Cu6 0.00020 0.00017 -0.00029
Br1 -0.00078 -0.00156 -0.00270
Br2 -0.00046 0.00436 0.00196
Br3 -0.00629 0.00110 -0.01734
Br4 -0.00012 -0.00086 0.00150
Br5 0.00057 -0.00064 -0.00226
Br6 -0.00017 -0.00578 -0.00157
Br7 0.00035 0.00009 0.00242
Br8 0.00396 0.00461 -0.00288
Br9 -0.00031 -0.00095 -0.00158
Br10 -0.00005 -0.00160 -0.00079
Br11 -0.00045 0.00019 0.00142
Br12 0.00072 -0.00045 -0.00248
Br13 0.00018 -0.00136 0.00121
Br14 0.00041 0.00041 0.00000
Br15 0.00089 -0.00113 -0.00403
Br16 0.00087 0.00550 0.00092
Br17 0.00297 -0.00220 0.00415
Br18 -0.00164 0.00079 -0.00034
Br19 -0.00048 0.00155 -0.00081
Br20 -0.00006 -0.00188 -0.00098
Br21 -0.00041 -0.00165 0.00148
Br22 -0.00211 0.00144 -0.00290
Br23 0.00034 0.00019 -0.00086
Br24 -0.00049 -0.00079 0.00020
Br25 -0.00056 0.00025 0.00203
Br26 0.00057 0.00131 -0.00194
Br27 -0.00064 0.00017 0.00228
Br28 0.00001 0.00089 -0.00038
Br29 0.04084 0.01372 0.06620
Br30 0.00584 0.00311 0.00126
Br31 -0.00212 -0.00287 0.00296
Br32 -0.00217 0.00147 -0.00114
Br33 0.00019 -0.00001 -0.00118
Br34 -0.00054 -0.00336 -0.00044
Br35 -0.00111 0.00144 0.00542
Br36 0.00178 0.00123 -0.00182
Br37 0.00038 0.00245 -0.00206
Br38 -0.00023 0.00075 0.00111
Br39 0.00046 -0.00001 0.00073
Br40 -0.00038 -0.00071 -0.00096
Br41 0.00005 -0.00126 0.00082
Br42 -0.00006 0.00007 0.00095
Pb1 0.00007 0.00138 0.00182
Pb2 0.00002 -0.00007 -0.00027
Pb3 -0.00005 0.00107 0.00025
Pb4 0.00040 -0.00210 0.00131
Pb5 -0.00026 -0.00089 -0.00055
Pb6 0.00014 0.00127 0.00062

Br29 moved by -0.00057 0.01499 0.00000
B1 0.00053 -0.00038 -0.00059
B2 -0.00057 -0.00054 -0.00097
B3 -0.00143 0.00125 0.00033
B4 -0.00005 -0.00169 0.00056
B5 -0.00279 0.00091 -0.00088
B6 0.01918 0.04813 0.05507
Cu1 0.00050 -0.00021 -0.00007
Cu2 0.00047 -0.00001 0.00012
Cu3 -0.00004 -0.00057 0.00018
Cu4 -0.00021 0.00090 -0.00008
Cu5 0.00011 -0.00005 -0.00039
Cu6 0.00031 0.00002 -0.00073
Br1 -0.00087 -0.00165 -0.00326
Br2 -0.00040 0.00438 0.00226
Br3 -0.00448 -0.00789 -0.00751
Br4 -0.00012 -0.00087 0.00121
Br5 0.00062 -0.00067 -0.00228
Br6 -0.00018 -0.00572 -0.00147
Br7 0.00048 0.00019 0.00286
Br8 0.00375 0.00439 -0.00262
Br9 -0.00025 -0.00073 -0.00100
Br10 -0.00003 -0.00127 -0.00040
Br11 -0.00045 0.00002 0.00151
Br12 0.00068 -0.00060 -0.00218
Br13 0.00015 -0.00146 0.00127
Br14 0.00040 0.00080 0.00002
Br15 0.00110 -0.00113 -0.00471
Br16 0.00105 0.00590 0.00082
Br17 0.00268 -0.00191 0.00385
Br18 0.00134 0.00520 -0.00297
Br19 -0.00049 0.00166 -0.00078
Br20 -0.00009 -0.00168 -0.00085
Br21 -0.00052 -0.00159 0.00189
Br22 -0.00199 0.00131 -0.00271
Br23 0.00033 0.00026 -0.00067
Br24 -0.00049 -0.00081 0.00008
Br25 -0.00059 0.00024 0.00210
Br26 0.00060 0.00134 -0.00198
Br27 -0.00067 0.00030 0.00235
Br28 0.00009 -0.00020 -0.00016
Br29 -0.01612 -0.07477 -0.07192
Br30 0.00088 0.01853 0.02593
Br31 -0.00172 -0.00237 0.00204
Br32 -0.00058 0.00574 0.00115
Br33 0.00013 -0.00013 -0.00091
Br34 -0.00053 -0.00329 -0.00036
Br35 -0.00126 0.00149 0.00594
Br36 0.00161 0.00106 -0.00165
Br37 0.00038 0.00243 -0.00183
Br38 -0.00020 0.00041 0.00158
Br39 0.00042 0.00010 0.00086
Br40 -0.00051 -0.00056 -0.00067
Br41 0.00005 -0.00131 0.00092
Br42 -0.00003 0.00126 0.00309
Pb1 -0.00001 0.00130 0.00037
Pb2 0.00001 -0.00017 0.00048
Pb3 -0.00004 0.00072 -0.00015
Pb4 0.00003 0.00380 -0.00178
Pb5 -0.00027 -0.00040 -0.00109
Pb6 0.00005 0.00059 0.00078

Br29 moved by 0.00057 -0.01499 0.00000
B1 0.00070 -0.00022 -0.00005
B2 -0.00103 0.00027 -0.00094
B3 -0.00163 0.00118 0.00071
B4 0.00109 -0.00024 -0.00127
B5 -0.00302 0.00094 -0.00039
B6 -0.01740 -0.04585 -0.05828
Cu1 0.00057 -0.00098 -0.00014
Cu2 0.00052 0.00004 0.00003
Cu3 -0.00009 -0.00036 0.00018
Cu4 -0.00031 0.00125 0.00002
Cu5 -0.00014 0.00031 -0.00001
Cu6 0.00039 -0.00026 -0.00021
Br1 -0.00079 -0.00167 -0.00311
Br2 -0.00028 0.00414 0.00179
Br3 0.00651 0.00202 0.01350
Br4 -0.00012 -0.00090 0.00153
Br5 0.00062 -0.00075 -0.00225
Br6 -0.00018 -0.00577 -0.00154
Br7 0.00039 0.00012 0.00254
Br8 0.00388 0.00452 -0.00280
Br9 -0.00024 -0.00090 -0.00143
Br10 0.00013 -0.00157 -0.00066
Br11 -0.00043 0.00022 0.00145
Br12 0.00069 -0.00058 -0.00201
Br13 0.00019 -0.00155 0.00128
Br14 0.00039 0.00044 0.00005
Br15 0.00089 -0.00114 -0.00401
Br16 0.00077 0.00512 0.00089
Br17 0.00302 -0.00234 0.00414
Br18 -0.00006 -0.00274 0.00183
Br19 -0.00045 0.00152 -0.00083
Br20 -0.00006 -0.00184 -0.00095
Br21 -0.00045 -0.00162 0.00163
Br22 -0.00207 0.00141 -0.00285
Br23 0.00034 0.00021 -0.00079
Br24 -0.00049 -0.00079 0.00026
Br25 -0.00055 0.00015 0.00203
Br26 0.00059 0.00123 -0.00196
Br27 -0.00064 0.00011 0.00226
Br28 0.00006 0.00098 -0.00020
Br29 0.01344 0.06892 0.06703
Br30 -0.00365 -0.01359 -0.02243
Br31 -0.00227 -0.00295 0.00339
Br32 0.00124 -0.00302 -0.00309
Br33 0.00004 0.00027 -0.00098
Br34 -0.00052 -0.00330 -0.00041
Br35 -0.00116 0.00145 0.00559
Br36 0.00173 0.00118 -0.00176
Br37 0.00038 0.00248 -0.00195
Br38 -0.00020 0.00065 0.00113
Br39 0.00041 0.00014 0.00077
Br40 -0.00025 -0.00062 -0.00123
Br41 0.00002 -0.00110 0.00087
Br42 0.00009 -0.00041 0.00085
Pb1 -0.00004 0.00133 0.00147
Pb2 0.00002 0.00002 -0.00039
Pb3 -0.00005 0.00103 0.00010
Pb4 -0.00007 -0.00557 0.00280
Pb5 -0.00026 -0.00087 -0.00081
Pb6 -0.00019 -0.00014 -0.00038

Br29 moved by -0.00030 -0.00359 0.01456
B1 0.00018 -0.00060 -0.00157
B2 -0.00066 0.00102 0.00120
B3 -0.00098 0.00117 -0.00079
B4 -0.00092 -0.00172 0.00275
B5 -0.00221 0.00087 -0.00213
B6 0.03990 0.03998 0.14549
Cu1 0.00063 -0.00045 -0.00100
Cu2 0.00040 0.00102 -0.00032
Cu3 -0.00010 -0.00008 0.00009
Cu4 -0.00022 0.00095 -0.00009
Cu5 0.00018 -0.00039 -0.00045
Cu6 0.00072 -0.00073 -0.00110
Br1 -0.00102 -0.00197 -0.00484
Br2 -0.00001 0.00373 0.00194
Br3 0.02001 -0.00627 0.03552
Br4 -0.00012 -0.00100 0.00084
Br5 0.00074 -0.00086 -0.00230
Br6 -0.00019 -0.00554 -0.00128
Br7 0.00066 0.00031 0.00348
Br8 0.00344 0.00407 -0.00224
Br9 -0.00019 -0.00061 -0.00050
Br10 0.00009 -0.00123 0.00033
Br11 -0.00042 -0.00010 0.00166
Br12 0.00072 -0.00096 -0.00143
Br13 0.00012 -0.00182 0.00142
Br14 0.00038 0.00096 0.00015
Br15 0.00141 -0.00124 -0.00590
Br16 0.00114 0.00572 0.00045
Br17 0.00261 -0.00203 0.00352
Br18 -0.00022 -0.00374 0.00056
Br19 -0.00045 0.00173 -0.00080
Br20 -0.00011 -0.00147 -0.00070
Br21 -0.00070 -0.00147 0.00266
Br22 -0.00179 0.00111 -0.00242
Br23 0.00033 0.00034 -0.00033
Br24 -0.00049 -0.00113 0.00010
Br25 -0.00060 0.00008 0.00217
Br26 0.00065 0.00123 -0.00205
Br27 -0.00071 0.00036 0.00240
Br28 0.00009 -0.00221 0.00090
Br29 -0.06116 -0.05281 -0.19331
Br30 0.00095 0.01876 0.01131
Br31 -0.00129 -0.00181 0.00128
Br32 0.00064 0.00369 0.00050
Br33 -0.00022 0.00010 -0.00045
Br34 -0.00051 -0.00314 -0.00021
Br35 -0.00153 0.00157 0.00672
Br36 0.00134 0.00077 -0.00130
Br37 0.00038 0.00251 -0.00120
Br38 -0.00023 0.00025 0.00288
Br39 0.00029 0.00042 0.00107
Br40 -0.00051 -0.00028 -0.00077
Br41 0.00001 -0.00113 0.00110
Br42 0.00027 0.00142 0.00500
Pb1 -0.00009 0.00111 -0.00073
Pb2 -0.00001 0.00037 0.00116
Pb3 -0.00004 0.00064 -0.00088
Pb4 -0.00015 0.00145 -0.00334
Pb5 -0.00029 0.00024 -0.00267
Pb6 -0.00014 -0.00114 -0.00159

Br29 moved by 0.00030 0.00359 -0.01456
B1 0.00105 0.00000 0.00093
B2 -0.00096 -0.00124 -0.00307
B3 -0.00206 0.00126 0.00181
B4 0.00195 -0.00019 -0.00342
B5 -0.00360 0.00098 0.00084
B6 -0.04139 -0.04311 -0.15643
Cu1 0.00044 -0.00073 0.00079
Cu2 0.00060 -0.00100 0.00047
Cu3 -0.00004 -0.00085 0.00028
Cu4 -0.00031 0.00121 0.00003
Cu5 -0.00021 0.00065 0.00004
Cu6 -0.00002 0.00048 0.00015
Br1 -0.00064 -0.00136 -0.00154
Br2 -0.00066 0.00476 0.00208
Br3 -0.01862 0.00057 -0.03045
Br4 -0.00012 -0.00077 0.00189
Br5 0.00050 -0.00056 -0.00223
Br6 -0.00017 -0.00595 -0.00173
Br7 0.00021 -0.00001 0.00193
Br8 0.00418 0.00485 -0.00318
Br9 -0.00030 -0.00102 -0.00193
Br10 0.00001 -0.00161 -0.00142
Br11 -0.00046 0.00034 0.00131
Br12 0.00066 -0.00023 -0.00276
Br13 0.00022 -0.00118 0.00112
Br14 0.00041 0.00025 -0.00008
Br15 0.00058 -0.00103 -0.00284
Br16 0.00068 0.00528 0.00125
Br17 0.00310 -0.00224 0.00448
Br18 0.00152 0.00626 -0.00178
Br19 -0.00049 0.00145 -0.00081
Br20 -0.00004 -0.00205 -0.00111
Br21 -0.00026 -0.00174 0.00087
Br22 -0.00227 0.00161 -0.00313
Br23 0.00035 0.00013 -0.00112
Br24 -0.00049 -0.00050 0.00024
Br25 -0.00054 0.00031 0.00196
Br26 0.00054 0.00133 -0.00189
Br27 -0.00061 0.00005 0.00221
Br28 0.00006 0.00289 -0.00123
Br29 0.06233 0.05207 0.19668
Br30 -0.00373 -0.01359 -0.00717
Br31 -0.00270 -0.00350 0.00414
Br32 0.00008 -0.00114 -0.00258
Br33 0.00039 0.00004 -0.00143
Br34 -0.00054 -0.00345 -0.00056
Br35 -0.00089 0.00137 0.00482
Br36 0.00200 0.00146 -0.00210
Br37 0.00038 0.00239 -0.00257
Br38 -0.00018 0.00083 -0.00011
Br39 0.00054 -0.00018 0.00057
Br40 -0.00025 -0.00090 -0.00112
Br41 0.00006 -0.00128 0.00069
Br42 -0.00020 -0.00051 -0.00102
Pb1 0.00004 0.00149 0.00259
Pb2 0.00004 -0.00047 -0.00107
Pb3 -0.00006 0.00114 0.00083
Pb4 0.00011 -0.00314 0.00417
Pb5 -0.00025 -0.00149 0.00073
Pb6 0.00000 0.00158 0.00202

Br30 moved by 0.01500 0.00000 0.00002
B1 0.00064 -0.00026 -0.00023
B2 -0.00122 0.00091 -0.00063
B3 -0.00156 0.00119 0.00055
B4 0.00059 -0.00025 -0.00079
B5 -0.00291 0.00093 -0.00063
B6 0.03560 -0.04142 -0.01716
Cu1 0.00068 -0.00102 -0.00026
Cu2 0.00052 0.00010 -0.00006
Cu3 -0.00009 -0.00028 0.00012
Cu4 -0.00030 0.00128 -0.00002
Cu5 -0.00015 0.00033 -0.00005
Cu6 0.00037 -0.00032 -0.00032
Br1 -0.00082 -0.00183 -0.00348
Br2 -0.00014 0.00361 0.00182
Br3 0.00527 -0.02229 0.00658
Br4 -0.00012 -0.00095 0.00138
Br5 0.00061 -0.00078 -0.00222
Br6 -0.00018 -0.00574 -0.00150
Br7 0.00042 0.00014 0.00265
Br8 0.00382 0.00446 -0.00272
Br9 -0.00024 -0.00081 -0.00125
Br10 0.00003 -0.00140 -0.00071
Br11 -0.00045 0.00020 0.00149
Br12 0.00062 -0.00054 -0.00187
Br13 0.00019 -0.00157 0.00130
Br14 0.00040 0.00047 0.00000
Br15 0.00100 -0.00117 -0.00426
Br16 0.00089 0.00518 0.00083
Br17 0.00301 -0.00243 0.00413
Br18 0.00191 0.00172 -0.00143
Br19 -0.00045 0.00152 -0.00082
Br20 -0.00007 -0.00180 -0.00092
Br21 -0.00047 -0.00160 0.00174
Br22 -0.00204 0.00137 -0.00280
Br23 0.00034 0.00022 -0.00076
Br24 -0.00049 -0.00086 0.00019
Br25 -0.00055 0.00013 0.00205
Br26 0.00059 0.00121 -0.00194
Br27 -0.00065 0.00010 0.00227
Br28 0.00010 0.00043 -0.00015
Br29 -0.00872 -0.00081 -0.00019
Br30 -0.03510 0.06232 0.01282
Br31 -0.00133 -0.00308 0.00304
Br32 0.00014 0.00117 -0.00126
Br33 0.00037 0.00018 -0.00117
Br34 -0.00052 -0.00328 -0.00039
Br35 -0.00121 0.00147 0.00575
Br36 0.00169 0.00114 -0.00171
Br37 0.00039 0.00246 -0.00187
Br38 -0.00015 0.00056 0.00146
Br39 0.00042 0.00013 0.00078
Br40 -0.00021 -0.00059 -0.00118
Br41 0.00001 -0.00104 0.00091
Br42 0.00005 0.00059 0.00192
Pb1 -0.00003 0.00119 0.00102
Pb2 0.00001 0.00012 -0.00009
Pb3 -0.00005 0.00097 0.00005
Pb4 -0.00014 -0.00122 0.00030
Pb5 -0.00027 -0.00061 -0.00099
Pb6 -0.00005 0.00020 0.00064

Br30 moved by -0.01500 0.00000 -0.00002
B1 0.00060 -0.00033 -0.00039
B2 -0.00039 -0.00116 -0.00128
B3 -0.00150 0.00125 0.00049
B4 0.00047 -0.00163 0.00008
B5 -0.00291 0.00092 -0.00063
B6 -0.03270 0.04279 0.01471
Cu1 0.00039 -0.00018 0.00005
Cu2 0.00048 -0.00008 0.00021
Cu3 -0.00005 -0.00064 0.00024
Cu4 -0.00022 0.00088 -0.00004
Cu5 0.00012 -0.00006 -0.00035
Cu6 0.00032 0.00008 -0.00062
Br1 -0.00084 -0.00149 -0.00288
Br2 -0.00054 0.00489 0.00222
Br3 -0.00314 0.01674 -0.00080
Br4 -0.00012 -0.00082 0.00136
Br5 0.00063 -0.00064 -0.00231
Br6 -0.00018 -0.00575 -0.00151
Br7 0.00045 0.00016 0.00275
Br8 0.00382 0.00446 -0.00271
Br9 -0.00025 -0.00082 -0.00119
Br10 0.00006 -0.00145 -0.00038
Br11 -0.00044 0.00004 0.00147
Br12 0.00075 -0.00065 -0.00232
Br13 0.00016 -0.00143 0.00124
Br14 0.00039 0.00074 0.00007
Br15 0.00100 -0.00111 -0.00446
Br16 0.00093 0.00582 0.00086
Br17 0.00271 -0.00183 0.00387
Br18 -0.00059 0.00087 0.00030
Br19 -0.00049 0.00166 -0.00079
Br20 -0.00008 -0.00173 -0.00089
Br21 -0.00049 -0.00161 0.00177
Br22 -0.00202 0.00135 -0.00276
Br23 0.00034 0.00025 -0.00069
Br24 -0.00049 -0.00076 0.00016
Br25 -0.00059 0.00026 0.00207
Br26 0.00060 0.00136 -0.00200
Br27 -0.00067 0.00031 0.00233
Br28 0.00006 0.00032 -0.00020
Br29 0.00566 -0.00487 -0.00574
Br30 0.03138 -0.05689 -0.00854
Br31 -0.00266 -0.00229 0.00239
Br32 0.00056 0.00138 -0.00078
Br33 -0.00019 -0.00003 -0.00074
Br34 -0.00053 -0.00331 -0.00038
Br35 -0.00120 0.00147 0.00577
Br36 0.00166 0.00110 -0.00170
Br37 0.00037 0.00245 -0.00191
Br38 -0.00025 0.00051 0.00129
Br39 0.00040 0.00011 0.00085
Br40 -0.00055 -0.00058 -0.00072
Br41 0.00006 -0.00137 0.00087
Br42 0.00002 0.00026 0.00194
Pb1 -0.00002 0.00142 0.00087
Pb2 0.00002 -0.00024 0.00016
Pb3 -0.00005 0.00080 -0.00010
Pb4 0.00009 -0.00052 0.00055
Pb5 -0.00026 -0.00065 -0.00092
Pb6 -0.00010 0.00027 -0.00022

Br30 moved by -0.00057 0.01499 0.00000
B1 0.00045 -0.00054 -0.00092
B2 0.00031 -0.00285 -0.00127
B3 -0.00137 0.00129 0.00025
B4 -0.00076 -0.00277 0.00148
B5 -0.00276 0.00100 -0.00090
B6 -0.04466 0.20655 0.06135
Cu1 0.00028 0.00102 0.00009
Cu2 0.00041 -0.00014 0.00042
Cu3 0.00000 -0.00093 0.00032
Cu4 -0.00012 0.00045 -0.00011
Cu5 0.00038 -0.00045 -0.00071
Cu6 0.00030 0.00020 -0.00128
Br1 -0.00089 -0.00126 -0.00289
Br2 -0.00081 0.00553 0.00263
Br3 -0.01674 0.02942 -0.00142
Br4 -0.00010 -0.00066 0.00120
Br5 0.00064 -0.00052 -0.00239
Br6 -0.00019 -0.00579 -0.00150
Br7 0.00055 0.00024 0.00305
Br8 0.00372 0.00436 -0.00258
Br9 -0.00023 -0.00072 -0.00079
Br10 0.00004 -0.00137 0.00039
Br11 -0.00044 -0.00020 0.00149
Br12 0.00086 -0.00077 -0.00263
Br13 0.00012 -0.00131 0.00120
Br14 0.00038 0.00141 0.00012
Br15 0.00110 -0.00111 -0.00482
Br16 0.00134 0.00683 0.00084
Br17 0.00231 -0.00116 0.00343
Br18 0.00123 -0.00008 -0.00321
Br19 -0.00053 0.00182 -0.00075
Br20 -0.00011 -0.00156 -0.00079
Br21 -0.00054 -0.00160 0.00192
Br22 -0.00194 0.00127 -0.00263
Br23 0.00033 0.00034 -0.00054
Br24 -0.00049 -0.00049 0.00004
Br25 -0.00063 0.00037 0.00213
Br26 0.00062 0.00149 -0.00207
Br27 -0.00070 0.00052 0.00242
Br28 0.00009 0.00007 -0.00039
Br29 -0.00170 0.01331 0.01777
Br30 0.06206 -0.25504 -0.07488
Br31 -0.00150 0.00015 0.00143
Br32 0.00036 0.00218 0.00024
Br33 0.00006 -0.00053 -0.00075
Br34 -0.00054 -0.00330 -0.00035
Br35 -0.00124 0.00148 0.00602
Br36 0.00158 0.00102 -0.00164
Br37 0.00038 0.00242 -0.00195
Br38 -0.00016 0.00020 0.00082
Br39 0.00042 0.00013 0.00094
Br40 -0.00074 -0.00034 -0.00021
Br41 0.00011 -0.00162 0.00094
Br42 0.00008 -0.00009 0.00306
Pb1 -0.00005 0.00185 -0.00017
Pb2 0.00002 -0.00091 0.00078
Pb3 -0.00003 0.00027 -0.00041
Pb4 -0.00024 0.00225 0.00103
Pb5 -0.00027 -0.00063 -0.00082
Pb6 -0.00006 -0.00070 -0.00201

Br30 moved by 0.00057 -0.01499 0.00000
B1 0.00079 -0.00006 0.00029
B2 -0.00193 0.00260 -0.00063
B3 -0.00169 0.00114 0.00078
B4 0.00182 0.00088 -0.00222
B5 -0.00305 0.00085 -0.00037
B6 0.04243 -0.19066 -0.05778
Cu1 0.00079 -0.00219 -0.00031
Cu2 0.00058 0.00017 -0.00027
Cu3 -0.00014 0.00000 0.00005
Cu4 -0.00040 0.00171 0.00006
Cu5 -0.00041 0.00071 0.00031
Cu6 0.00040 -0.00046 0.00034
Br1 -0.00077 -0.00206 -0.00347
Br2 0.00013 0.00296 0.00141
Br3 0.01818 -0.03440 0.00712
Br4 -0.00014 -0.00111 0.00154
Br5 0.00060 -0.00090 -0.00214
Br6 -0.00017 -0.00570 -0.00152
Br7 0.00032 0.00006 0.00235
Br8 0.00391 0.00456 -0.00284
Br9 -0.00026 -0.00091 -0.00165
Br10 0.00005 -0.00147 -0.00146
Br11 -0.00044 0.00044 0.00148
Br12 0.00051 -0.00042 -0.00156
Br13 0.00023 -0.00169 0.00135
Br14 0.00041 -0.00020 -0.00004
Br15 0.00089 -0.00118 -0.00389
Br16 0.00047 0.00415 0.00086
Br17 0.00340 -0.00309 0.00457
Br18 0.00009 0.00268 0.00198
Br19 -0.00041 0.00137 -0.00086
Br20 -0.00004 -0.00196 -0.00102
Br21 -0.00042 -0.00161 0.00160
Br22 -0.00212 0.00145 -0.00293
Br23 0.00034 0.00012 -0.00091
Br24 -0.00049 -0.00113 0.00030
Br25 -0.00051 0.00001 0.00200
Br26 0.00057 0.00107 -0.00187
Br27 -0.00061 -0.00011 0.00219
Br28 0.00006 0.00069 0.00004
Br29 -0.00137 -0.01863 -0.02320
Br30 -0.05992 0.24510 0.07280
Br31 -0.00249 -0.00560 0.00402
Br32 0.00034 0.00038 -0.00228
Br33 0.00010 0.00066 -0.00112
Br34 -0.00052 -0.00329 -0.00042
Br35 -0.00117 0.00146 0.00551
Br36 0.00176 0.00122 -0.00177
Br37 0.00038 0.00248 -0.00182
Br38 -0.00024 0.00087 0.00193
Br39 0.00040 0.00012 0.00069
Br40 -0.00002 -0.00084 -0.00170
Br41 -0.00005 -0.00079 0.00084
Br42 -0.00001 0.00094 0.00081
Pb1 0.00000 0.00077 0.00205
Pb2 0.00001 0.00079 -0.00071
Pb3 -0.00006 0.00151 0.00036
Pb4 0.00020 -0.00396 -0.00018
Pb5 -0.00027 -0.00064 -0.00109
Pb6 -0.00008 0.00116 0.00242

Br30 moved by -0.00030 -0.00359 0.01456
B1 0.00054 -0.00038 -0.00056
B2 -0.00075 0.00023 -0.00038
B3 -0.00145 0.00121 0.00033
B4 0.00033 -0.00189 0.00004
B5 -0.00276 0.00094 -0.00092
B6 -0.00364 0.00934 0.02762
Cu1 0.00058 -0.00057 -0.00016
Cu2 0.00049 0.00016 0.00000
Cu3 -0.00007 -0.00039 0.00013
Cu4 -0.00024 0.00110 -0.00009
Cu5 -0.00007 0.00023 -0.00013
Cu6 0.00039 -0.00049 -0.00053
Br1 -0.00087 -0.00175 -0.00363
Br2 -0.00031 0.00411 0.00197
Br3 0.00945 -0.01831 -0.00144
Br4 -0.00012 -0.00086 0.00114
Br5 0.00063 -0.00074 -0.00226
Br6 -0.00019 -0.00573 -0.00147
Br7 0.00048 0.00019 0.00284
Br8 0.00374 0.00438 -0.00261
Br9 -0.00024 -0.00075 -0.00102
Br10 0.00005 -0.00131 -0.00028
Br11 -0.00044 0.00005 0.00151
Br12 0.00074 -0.00049 -0.00219
Br13 0.00017 -0.00156 0.00130
Br14 0.00039 0.00088 -0.00002
Br15 0.00092 -0.00092 -0.00447
Br16 0.00100 0.00583 0.00087
Br17 0.00280 -0.00213 0.00387
Br18 -0.00047 0.00049 0.00316
Br19 -0.00050 0.00156 -0.00076
Br20 -0.00008 -0.00169 -0.00086
Br21 -0.00051 -0.00159 0.00190
Br22 -0.00199 0.00132 -0.00272
Br23 0.00033 0.00026 -0.00068
Br24 -0.00049 -0.00080 0.00003
Br25 -0.00058 0.00016 0.00210
Br26 0.00059 0.00126 -0.00196
Br27 -0.00066 0.00016 0.00229
Br28 0.00008 -0.00006 -0.00007
Br29 -0.00047 0.01700 0.00718
Br30 -0.00469 -0.01008 -0.03662
Br31 -0.00215 -0.00201 0.00250
Br32 0.00046 0.00180 -0.00058
Br33 -0.00020 -0.00016 -0.00024
Br34 -0.00053 -0.00327 -0.00036
Br35 -0.00127 0.00149 0.00596
Br36 0.00163 0.00107 -0.00165
Br37 0.00038 0.00244 -0.00181
Br38 -0.00025 0.00035 0.00161
Br39 0.00035 0.00021 0.00085
Br40 -0.00028 -0.00053 -0.00119
Br41 0.00005 -0.00115 0.00088
Br42 0.00003 0.00054 0.00229
Pb1 -0.00003 0.00131 0.00043
Pb2 0.00001 -0.00019 0.00065
Pb3 -0.00004 0.00069 -0.00011
Pb4 0.00005 -0.00018 -0.00025
Pb5 -0.00027 -0.00039 -0.00116
Pb6 -0.00007 -0.00042 -0.00033

Br30 moved by 0.00030 0.00359 -0.01456
B1 0.00070 -0.00021 -0.00006
B2 -0.00087 -0.00047 -0.00152
B3 -0.00161 0.00122 0.00071
B4 0.00076 0.00001 -0.00085
B5 -0.00306 0.00091 -0.00034
B6 0.00610 -0.00901 -0.03067
Cu1 0.00049 -0.00062 -0.00006
Cu2 0.00050 -0.00013 0.00016
Cu3 -0.00007 -0.00054 0.00023
Cu4 -0.00028 0.00106 0.00003
Cu5 0.00003 0.00003 -0.00027
Cu6 0.00030 0.00025 -0.00041
Br1 -0.00079 -0.00158 -0.00274
Br2 -0.00036 0.00438 0.00207
Br3 -0.00751 0.01252 0.00740
Br4 -0.00012 -0.00091 0.00160
Br5 0.00061 -0.00068 -0.00228
Br6 -0.00017 -0.00577 -0.00155
Br7 0.00039 0.00012 0.00256
Br8 0.00390 0.00455 -0.00281
Br9 -0.00025 -0.00088 -0.00142
Br10 0.00004 -0.00154 -0.00080
Br11 -0.00044 0.00019 0.00145
Br12 0.00064 -0.00070 -0.00200
Br13 0.00018 -0.00145 0.00125
Br14 0.00040 0.00033 0.00009
Br15 0.00106 -0.00135 -0.00422
Br16 0.00081 0.00515 0.00084
Br17 0.00293 -0.00213 0.00413
Br18 0.00173 0.00207 -0.00421
Br19 -0.00044 0.00162 -0.00086
Br20 -0.00007 -0.00183 -0.00095
Br21 -0.00045 -0.00162 0.00162
Br22 -0.00207 0.00140 -0.00284
Br23 0.00034 0.00020 -0.00078
Br24 -0.00049 -0.00081 0.00031
Br25 -0.00056 0.00022 0.00203
Br26 0.00059 0.00130 -0.00198
Br27 -0.00065 0.00025 0.00231
Br28 0.00008 0.00082 -0.00027
Br29 -0.00255 -0.02228 -0.01295
Br30 0.00163 0.01637 0.04107
Br31 -0.00186 -0.00336 0.00301
Br32 0.00024 0.00076 -0.00146
Br33 0.00038 0.00031 -0.00170
Br34 -0.00053 -0.00332 -0.00040
Br35 -0.00115 0.00146 0.00556
Br36 0.00172 0.00117 -0.00176
Br37 0.00038 0.00247 -0.00197
Br38 -0.00016 0.00072 0.00113
Br39 0.00048 0.00003 0.00078
Br40 -0.00048 -0.00065 -0.00071
Br41 0.00002 -0.00126 0.00090
Br42 0.00004 0.00031 0.00156
Pb1 -0.00002 0.00131 0.00146
Pb2 0.00002 0.00006 -0.00058
Pb3 -0.00005 0.00109 0.00006
Pb4 -0.00009 -0.00155 0.00112
Pb5 -0.00026 -0.00088 -0.00075
Pb6 -0.00007 0.00089 0.00074

Br31 moved by 0.01500 0.00000 0.00002
B1 0.00080 -0.00026 0.00016
B2 -0.00061 -0.00096 -0.00130
B3 -0.00177 0.00127 0.00111
B4 0.06450 0.05137 -0.05190
B5 -0.00306 0.00098 -0.00026
B6 0.00148 -0.00105 -0.00214
Cu1 0.00060 -0.00100 0.00000
Cu2 0.00056 -0.00017 0.00005
Cu3 -0.00005 -0.00043 0.00010
Cu4 -0.00032 0.00157 0.00012
Cu5 -0.00003 0.00062 0.00032
Cu6 0.00049 -0.00051 -0.00014
Br1 -0.00075 -0.00150 -0.00288
Br2 -0.00052 0.00474 0.00220
Br3 0.00093 -0.00266 0.00288
Br4 -0.00012 -0.00082 0.00096
Br5 0.00057 -0.00074 -0.00221
Br6 -0.00018 -0.00583 -0.00157
Br7 0.00035 0.00010 0.00237
Br8 0.00390 0.00454 -0.00282
Br9 -0.00025 -0.00083 -0.00133
Br10 0.00005 -0.00123 -0.00058
Br11 -0.00046 0.00026 0.00146
Br12 0.00066 -0.00049 -0.00208
Br13 0.00021 -0.00149 0.00126
Br14 0.00038 0.00128 -0.00037
Br15 0.00590 0.00399 -0.02264
Br16 0.00066 0.02084 -0.00405
Br17 0.00285 -0.00188 0.00386
Br18 0.00072 0.00116 -0.00048
Br19 -0.00046 0.00185 -0.00035
Br20 -0.00007 -0.00182 -0.00096
Br21 -0.00037 -0.00167 0.00139
Br22 -0.00214 0.00148 -0.00293
Br23 0.00034 0.00021 -0.00101
Br24 -0.00049 -0.00071 -0.00046
Br25 -0.00054 0.00011 0.00203
Br26 0.00052 0.00119 -0.00183
Br27 -0.00061 0.00003 0.00220
Br28 0.00010 -0.00028 -0.00072
Br29 -0.00140 -0.00248 -0.00210
Br30 -0.00071 0.00317 0.00202
Br31 -0.07297 -0.07526 0.07814
Br32 0.00036 0.00142 -0.00091
Br33 0.00003 0.00024 -0.00098
Br34 -0.00053 -0.00338 -0.00049
Br35 -0.00113 0.00144 0.00552
Br36 0.00181 0.00126 -0.00187
Br37 0.00039 0.00234 -0.00217
Br38 -0.00020 0.00034 0.00141
Br39 0.00039 0.00005 0.00078
Br40 0.00052 -0.00005 -0.00296
Br41 0.00001 -0.00096 0.00078
Br42 0.00004 0.00052 0.00190
Pb1 -0.00003 0.00124 0.00118
Pb2 0.00008 -0.00097 0.00184
Pb3 -0.00004 0.00054 0.00065
Pb4 -0.00004 -0.00025 -0.00003
Pb5 -0.00028 -0.00031 -0.00030
Pb6 -0.00006 -0.00019 0.00013

Br31 moved by -0.01500 0.00000 -0.00002
B1 0.00044 -0.00034 -0.00078
B2 -0.00099 0.00068 -0.00061
B3 -0.00128 0.00116 -0.00007
B4 -0.06396 -0.05555 0.05345
B5 -0.00275 0.00087 -0.00100
B6 0.00066 0.00260 -0.00023
Cu1 0.00047 -0.00019 -0.00021
Cu2 0.00043 0.00019 0.00010
Cu3 -0.00009 -0.00050 0.00027
Cu4 -0.00020 0.00058 -0.00018
Cu5 -0.00001 -0.00035 -0.00072
Cu6 0.00021 0.00027 -0.00080
Br1 -0.00091 -0.00182 -0.00348
Br2 -0.00016 0.00377 0.00185
Br3 0.00103 -0.00310 0.00295
Br4 -0.00011 -0.00095 0.00177
Br5 0.00067 -0.00068 -0.00232
Br6 -0.00017 -0.00567 -0.00145
Br7 0.00051 0.00020 0.00303
Br8 0.00374 0.00438 -0.00261
Br9 -0.00024 -0.00080 -0.00111
Br10 0.00005 -0.00162 -0.00050
Br11 -0.00042 -0.00002 0.00150
Br12 0.00072 -0.00070 -0.00211
Br13 0.00013 -0.00151 0.00128
Br14 0.00041 -0.00005 0.00044
Br15 -0.00369 -0.00632 0.01417
Br16 0.00139 -0.00989 0.00578
Br17 0.00286 -0.00237 0.00414
Br18 0.00060 0.00142 -0.00071
Br19 -0.00047 0.00133 -0.00126
Br20 -0.00008 -0.00170 -0.00085
Br21 -0.00059 -0.00154 0.00212
Br22 -0.00192 0.00124 -0.00262
Br23 0.00034 0.00026 -0.00045
Br24 -0.00049 -0.00091 0.00080
Br25 -0.00060 0.00028 0.00210
Br26 0.00066 0.00137 -0.00210
Br27 -0.00071 0.00037 0.00241
Br28 0.00006 0.00103 0.00037
Br29 -0.00166 -0.00304 -0.00369
Br30 -0.00204 0.00213 0.00204
Br31 0.06903 0.07223 -0.07519
Br32 0.00034 0.00114 -0.00112
Br33 0.00015 -0.00010 -0.00091
Br34 -0.00052 -0.00321 -0.00028
Br35 -0.00128 0.00150 0.00600
Br36 0.00153 0.00098 -0.00154
Br37 0.00038 0.00257 -0.00161
Br38 -0.00021 0.00073 0.00133
Br39 0.00044 0.00019 0.00086
Br40 -0.00128 -0.00113 0.00102
Br41 0.00005 -0.00144 0.00100
Br42 0.00003 0.00033 0.00197
Pb1 -0.00002 0.00138 0.00070
Pb2 -0.00005 0.00085 -0.00175
Pb3 -0.00006 0.00123 -0.00069
Pb4 0.00000 -0.00146 0.00087
Pb5 -0.00026 -0.00096 -0.00161
Pb6 -0.00008 0.00065 0.00027

Br31 moved by -0.00057 0.01499 0.00000
B1 0.00083 -0.00020 0.00030
B2 -0.00003 -0.00176 -0.00063
B3 -0.00184 0.00127 0.00126
B4 0.04861 0.09318 -0.06947
B5 -0.00309 0.00097 -0.00021
B6 0.00084 -0.00061 -0.00266
Cu1 0.00066 -0.00118 -0.00007
Cu2 0.00063 -0.00030 -0.00002
Cu3 0.00000 -0.00045 -0.00006
Cu4 -0.00047 0.00189 0.00002
Cu5 -0.00004 0.00108 0.00050
Cu6 0.00052 -0.00119 -0.00008
Br1 -0.00078 -0.00145 -0.00305
Br2 -0.00075 0.00522 0.00221
Br3 0.00071 -0.00217 0.00277
Br4 -0.00007 -0.00125 0.00041
Br5 0.00051 -0.00075 -0.00215
Br6 -0.00018 -0.00582 -0.00157
Br7 0.00033 0.00007 0.00228
Br8 0.00391 0.00456 -0.00284
Br9 -0.00025 -0.00083 -0.00138
Br10 0.00005 -0.00119 -0.00069
Br11 -0.00048 0.00035 0.00150
Br12 0.00065 -0.00042 -0.00207
Br13 0.00023 -0.00148 0.00127
Br14 0.00039 0.00105 -0.00049
Br15 0.00441 -0.00633 -0.00831
Br16 0.01816 0.03673 -0.00982
Br17 0.00261 -0.00125 0.00334
Br18 0.00063 0.00095 -0.00069
Br19 0.00013 0.00198 -0.00005
Br20 -0.00006 -0.00187 -0.00099
Br21 -0.00034 -0.00168 0.00131
Br22 -0.00216 0.00150 -0.00297
Br23 0.00034 0.00018 -0.00110
Br24 -0.00047 -0.00072 -0.00061
Br25 -0.00051 0.00005 0.00204
Br26 0.00045 0.00110 -0.00168
Br27 -0.00056 -0.00011 0.00217
Br28 0.00010 -0.00018 -0.00049
Br29 -0.00133 -0.00247 -0.00196
Br30 -0.00181 0.00553 0.00343
Br31 -0.07132 -0.12690 0.08672
Br32 0.00036 0.00147 -0.00101
Br33 -0.00012 0.00025 -0.00074
Br34 -0.00053 -0.00339 -0.00052
Br35 -0.00112 0.00144 0.00548
Br36 0.00185 0.00130 -0.00191
Br37 0.00039 0.00235 -0.00217
Br38 -0.00020 0.00039 0.00138
Br39 0.00040 -0.00008 0.00076
Br40 0.00024 0.00037 -0.00359
Br41 0.00000 -0.00069 0.00073
Br42 0.00003 0.00065 0.00183
Pb1 -0.00002 0.00116 0.00130
Pb2 -0.00002 0.00015 0.00201
Pb3 -0.00004 0.00055 0.00084
Pb4 -0.00003 -0.00036 0.00003
Pb5 -0.00028 -0.00029 -0.00031
Pb6 -0.00006 -0.00037 0.00048

Br31 moved by 0.00057 -0.01499 0.00000
B1 0.00040 -0.00039 -0.00092
B2 -0.00158 0.00147 -0.00128
B3 -0.00122 0.00117 -0.00021
B4 -0.05079 -0.09749 0.07294
B5 -0.00273 0.00088 -0.00105
B6 0.00128 0.00213 0.00027
Cu1 0.00041 -0.00001 -0.00013
Cu2 0.00037 0.00032 0.00017
Cu3 -0.00014 -0.00049 0.00042
Cu4 -0.00004 0.00026 -0.00009
Cu5 0.00000 -0.00078 -0.00090
Cu6 0.00017 0.00094 -0.00086
Br1 -0.00088 -0.00187 -0.00330
Br2 0.00007 0.00330 0.00184
Br3 0.00124 -0.00357 0.00306
Br4 -0.00016 -0.00052 0.00231
Br5 0.00073 -0.00067 -0.00238
Br6 -0.00018 -0.00567 -0.00144
Br7 0.00053 0.00023 0.00312
Br8 0.00372 0.00436 -0.00258
Br9 -0.00024 -0.00080 -0.00106
Br10 0.00005 -0.00166 -0.00039
Br11 -0.00040 -0.00010 0.00146
Br12 0.00073 -0.00077 -0.00212
Br13 0.00011 -0.00152 0.00127
Br14 0.00040 0.00018 0.00056
Br15 -0.00230 0.00417 -0.00071
Br16 -0.01687 -0.02657 0.01182
Br17 0.00310 -0.00299 0.00465
Br18 0.00068 0.00163 -0.00049
Br19 -0.00109 0.00119 -0.00156
Br20 -0.00009 -0.00166 -0.00082
Br21 -0.00062 -0.00153 0.00219
Br22 -0.00190 0.00122 -0.00259
Br23 0.00034 0.00028 -0.00036
Br24 -0.00050 -0.00089 0.00094
Br25 -0.00062 0.00034 0.00209
Br26 0.00074 0.00147 -0.00225
Br27 -0.00075 0.00051 0.00244
Br28 0.00006 0.00092 0.00013
Br29 -0.00173 -0.00304 -0.00380
Br30 -0.00096 -0.00015 0.00065
Br31 0.07102 0.12458 -0.08544
Br32 0.00034 0.00110 -0.00102
Br33 0.00029 -0.00011 -0.00115
Br34 -0.00052 -0.00320 -0.00025
Br35 -0.00129 0.00150 0.00605
Br36 0.00150 0.00094 -0.00150
Br37 0.00038 0.00255 -0.00161
Br38 -0.00020 0.00067 0.00136
Br39 0.00043 0.00032 0.00087
Br40 -0.00098 -0.00157 0.00166
Br41 0.00007 -0.00171 0.00106
Br42 0.00003 0.00020 0.00204
Pb1 -0.00003 0.00146 0.00058
Pb2 0.00006 -0.00029 -0.00189
Pb3 -0.00006 0.00122 -0.00088
Pb4 -0.00002 -0.00133 0.00080
Pb5 -0.00026 -0.00096 -0.00159
Pb6 -0.00008 0.00082 -0.00009

Br31 moved by -0.00030 -0.00359 0.01456
B1 0.00031 -0.00033 -0.00108
B2 -0.00120 0.00117 -0.00042
B3 -0.00112 0.00112 -0.00047
B4 -0.06668 -0.10099 0.11473
B5 -0.00265 0.00080 -0.00127
B6 0.00044 0.00457 0.00114
Cu1 0.00047 -0.00008 -0.00026
Cu2 0.00041 0.00028 0.00009
Cu3 -0.00010 -0.00057 0.00031
Cu4 0.00014 0.00036 -0.00024
Cu5 0.00000 -0.00010 -0.00085
Cu6 0.00038 0.00046 -0.00080
Br1 -0.00094 -0.00186 -0.00371
Br2 -0.00002 0.00341 0.00173
Br3 0.00132 -0.00384 0.00311
Br4 -0.00029 -0.00135 0.00208
Br5 0.00070 -0.00066 -0.00234
Br6 -0.00017 -0.00559 -0.00140
Br7 0.00056 0.00023 0.00324
Br8 0.00368 0.00433 -0.00254
Br9 -0.00025 -0.00079 -0.00105
Br10 0.00005 -0.00174 -0.00056
Br11 -0.00042 -0.00007 0.00151
Br12 0.00073 -0.00073 -0.00208
Br13 0.00011 -0.00151 0.00128
Br14 0.00041 -0.00055 0.00071
Br15 -0.01900 -0.00956 0.02860
Br16 -0.00743 -0.00840 -0.00088
Br17 0.00297 -0.00260 0.00432
Br18 0.00062 0.00172 -0.00071
Br19 -0.00014 0.00290 0.00100
Br20 -0.00008 -0.00168 -0.00081
Br21 -0.00066 -0.00149 0.00236
Br22 -0.00184 0.00115 -0.00252
Br23 0.00034 0.00027 -0.00028
Br24 -0.00050 -0.00104 0.00120
Br25 -0.00065 0.00041 0.00219
Br26 0.00072 0.00145 -0.00221
Br27 -0.00068 0.00033 0.00242
Br28 0.00010 0.00143 0.00065
Br29 -0.00182 -0.00350 -0.00473
Br30 -0.00097 0.00068 0.00111
Br31 0.09475 0.11939 -0.14745
Br32 0.00034 0.00102 -0.00130
Br33 0.00018 -0.00003 -0.00101
Br34 -0.00051 -0.00315 -0.00021
Br35 -0.00134 0.00153 0.00618
Br36 0.00144 0.00089 -0.00142
Br37 0.00038 0.00266 -0.00138
Br38 -0.00020 0.00090 0.00139
Br39 0.00044 0.00025 0.00085
Br40 -0.00183 -0.00241 0.00320
Br41 0.00004 -0.00156 0.00105
Br42 0.00003 0.00035 0.00192
Pb1 -0.00002 0.00134 0.00058
Pb2 -0.00012 0.00168 -0.00327
Pb3 -0.00006 0.00151 -0.00111
Pb4 0.00000 -0.00215 0.00103
Pb5 -0.00026 -0.00117 -0.00217
Pb6 -0.00009 0.00092 0.00055

Br31 moved by 0.00030 0.00359 -0.01456
B1 0.00093 -0.00026 0.00047
B2 -0.00041 -0.00145 -0.00149
B3 -0.00194 0.00132 0.00152
B4 0.06232 0.09243 -0.11047
B5 -0.00317 0.00105 0.00002
B6 0.00169 -0.00301 -0.00349
Cu1 0.00060 -0.00111 0.00006
Cu2 0.00059 -0.00025 0.00007
Cu3 -0.00004 -0.00036 0.00005
Cu4 -0.00067 0.00180 0.00018
Cu5 -0.00003 0.00037 0.00045
Cu6 0.00032 -0.00071 -0.00014
Br1 -0.00072 -0.00145 -0.00265
Br2 -0.00066 0.00510 0.00232
Br3 0.00065 -0.00193 0.00273
Br4 0.00006 -0.00042 0.00064
Br5 0.00054 -0.00076 -0.00218
Br6 -0.00019 -0.00591 -0.00161
Br7 0.00030 0.00007 0.00215
Br8 0.00395 0.00460 -0.00289
Br9 -0.00025 -0.00084 -0.00139
Br10 0.00005 -0.00111 -0.00052
Br11 -0.00046 0.00031 0.00145
Br12 0.00065 -0.00045 -0.00211
Br13 0.00023 -0.00149 0.00126
Br14 0.00038 0.00178 -0.00065
Br15 0.02037 0.00711 -0.03647
Br16 0.00922 0.01947 0.00245
Br17 0.00274 -0.00165 0.00368
Br18 0.00069 0.00086 -0.00049
Br19 -0.00081 0.00025 -0.00266
Br20 -0.00007 -0.00185 -0.00100
Br21 -0.00030 -0.00172 0.00114
Br22 -0.00222 0.00157 -0.00304
Br23 0.00034 0.00020 -0.00119
Br24 -0.00048 -0.00058 -0.00087
Br25 -0.00049 -0.00002 0.00193
Br26 0.00046 0.00111 -0.00173
Br27 -0.00063 0.00008 0.00218
Br28 0.00005 -0.00068 -0.00100
Br29 -0.00124 -0.00201 -0.00105
Br30 -0.00177 0.00455 0.00289
Br31 -0.09273 -0.11797 0.14743
Br32 0.00036 0.00155 -0.00073
Br33 -0.00001 0.00017 -0.00088
Br34 -0.00054 -0.00344 -0.00056
Br35 -0.00107 0.00141 0.00534
Br36 0.00191 0.00135 -0.00199
Br37 0.00038 0.00224 -0.00240
Br38 -0.00020 0.00016 0.00134
Br39 0.00038 -0.00002 0.00079
Br40 0.00112 0.00130 -0.00525
Br41 0.00003 -0.00084 0.00073
Br42 0.00004 0.00049 0.00194
Pb1 -0.00003 0.00128 0.00131
Pb2 0.00015 -0.00179 0.00337
Pb3 -0.00003 0.00026 0.00108
Pb4 -0.00005 0.00044 -0.00017
Pb5 -0.00027 -0.00010 0.00027
Pb6 -0.00005 -0.00047 -0.00015

Br32 moved by 0.01500 0.00000 0.00002
B1 0.00057 -0.00030 -0.00035
B2 -0.00057 0.00015 -0.00089
B3 -0.00152 0.00121 0.00051
B4 0.00051 -0.00099 -0.00035
B5 -0.00290 0.00093 -0.00064
B6 0.00159 0.00104 -0.00148
Cu1 0.00054 -0.00059 -0.00011
Cu2 0.00050 0.00002 0.00008
Cu3 -0.00007 -0.00045 0.00018
Cu4 -0.00026 0.00107 -0.00003
Cu5 -0.00001 0.00012 -0.00020
Cu6 0.00035 -0.00013 -0.00048
Br1 0.00150 -0.00183 -0.00360
Br2 0.00160 0.00429 0.00276
Br3 0.00105 -0.00289 0.00298
Br4 -0.00009 -0.00086 0.00138
Br5 0.00062 -0.00072 -0.00226
Br6 -0.00017 -0.00575 -0.00151
Br7 0.00049 0.00015 0.00276
Br8 0.00381 0.00445 -0.00270
Br9 0.00057 -0.00084 -0.00122
Br10 0.01069 -0.00165 -0.00028
Br11 -0.00044 0.00012 0.00148
Br12 0.00069 -0.00059 -0.00209
Br13 0.00017 -0.00151 0.00127
Br14 -0.00006 0.00043 0.00001
Br15 0.00100 -0.00113 -0.00436
Br16 0.00092 0.00552 0.00085
Br17 0.00286 -0.00220 0.00406
Br18 0.00068 0.00130 -0.00062
Br19 -0.00047 0.00159 -0.00081
Br20 -0.00007 -0.00175 -0.00090
Br21 -0.00048 -0.00161 0.00176
Br22 -0.00203 0.00136 -0.00278
Br23 0.00030 0.00025 -0.00072
Br24 -0.00053 -0.00080 0.00017
Br25 -0.00057 0.00019 0.00207
Br26 0.00059 0.00128 -0.00197
Br27 -0.00066 0.00021 0.00231
Br28 0.00008 0.00037 -0.00018
Br29 0.00100 -0.00362 -0.00277
Br30 -0.00158 0.00263 0.00212
Br31 -0.00199 -0.00265 0.00271
Br32 -0.04730 0.00093 -0.00267
Br33 0.00008 0.00007 -0.00094
Br34 -0.00053 -0.00329 -0.00038
Br35 -0.00120 0.00147 0.00577
Br36 0.00167 0.00112 -0.00170
Br37 0.00038 0.00245 -0.00189
Br38 -0.00018 0.00053 0.00135
Br39 0.00041 0.00012 0.00082
Br40 -0.00038 -0.00059 -0.00095
Br41 0.00003 -0.00120 0.00090
Br42 0.00329 0.00027 0.00184
Pb1 -0.00037 0.00146 0.00097
Pb2 -0.00003 -0.00006 0.00000
Pb3 0.00010 0.00083 -0.00005
Pb4 -0.00001 -0.00085 0.00045
Pb5 -0.00026 -0.00063 -0.00095
Pb6 0.02608 0.00153 0.00125

Br32 moved by -0.01500 0.00000 -0.00002
B1 0.00066 -0.00029 -0.00029
B2 -0.00103 -0.00037 -0.00101
B3 -0.00153 0.00122 0.00052
B4 0.00053 -0.00092 -0.00035
B5 -0.00291 0.00092 -0.00063
B6 0.00055 0.00047 -0.00089
Cu1 0.00054 -0.00059 -0.00010
Cu2 0.00050 0.00000 0.00008
Cu3 -0.00007 -0.00047 0.00018
Cu4 -0.00026 0.00108 -0.00003
Cu5 -0.00002 0.00014 -0.00020
Cu6 0.00035 -0.00011 -0.00046
Br1 -0.00316 -0.00141 -0.00281
Br2 -0.00227 0.00422 0.00118
Br3 0.00091 -0.00287 0.00285
Br4 -0.00015 -0.00091 0.00134
Br5 0.00062 -0.00070 -0.00227
Br6 -0.00019 -0.00574 -0.00151
Br7 0.00038 0.00016 0.00265
Br8 0.00382 0.00446 -0.00271
Br9 -0.00106 -0.00080 -0.00122
Br10 -0.01059 -0.00123 -0.00067
Br11 -0.00044 0.00012 0.00148
Br12 0.00069 -0.00059 -0.00210
Br13 0.00017 -0.00150 0.00127
Br14 0.00084 0.00084 0.00006
Br15 0.00100 -0.00114 -0.00437
Br16 0.00090 0.00549 0.00085
Br17 0.00285 -0.00207 0.00393
Br18 0.00064 0.00129 -0.00058
Br19 -0.00047 0.00159 -0.00081
Br20 -0.00008 -0.00177 -0.00091
Br21 -0.00048 -0.00161 0.00176
Br22 -0.00203 0.00136 -0.00277
Br23 0.00037 0.00022 -0.00073
Br24 -0.00045 -0.00080 0.00017
Br25 -0.00057 0.00020 0.00206
Br26 0.00059 0.00128 -0.00196
Br27 -0.00066 0.00020 0.00230
Br28 0.00008 0.00039 -0.00017
Br29 -0.00407 -0.00200 -0.00306
Br30 -0.00116 0.00263 0.00191
Br31 -0.00200 -0.00267 0.00273
Br32 0.04798 0.00078 -0.00122
Br33 0.00009 0.00007 -0.00095
Br34 -0.00053 -0.00330 -0.00038
Br35 -0.00121 0.00147 0.00576
Br36 0.00167 0.00112 -0.00170
Br37 0.00038 0.00245 -0.00189
Br38 -0.00022 0.00052 0.00138
Br39 0.00041 0.00012 0.00081
Br40 -0.00038 -0.00059 -0.00095
Br41 0.00003 -0.00120 0.00089
Br42 -0.00323 0.00047 0.00211
Pb1 0.00031 0.00120 0.00092
Pb2 0.00006 -0.00009 0.00010
Pb3 -0.00020 0.00092 -0.00001
Pb4 -0.00004 -0.00087 0.00042
Pb5 -0.00027 -0.00063 -0.00096
Pb6 -0.02621 -0.00013 0.00098

Br32 moved by -0.00057 0.01499 0.00000
B1 0.00039 -0.00044 -0.00081
B2 -0.00050 0.00324 0.00222
B3 -0.00148 0.00108 0.00029
B4 0.00031 -0.00141 -0.00018
B5 -0.00287 0.00101 -0.00066
B6 0.00066 0.00055 -0.00382
Cu1 0.00056 -0.00057 -0.00023
Cu2 0.00047 0.00015 0.00001
Cu3 -0.00009 -0.00034 0.00018
Cu4 -0.00026 0.00105 -0.00004
Cu5 0.00003 0.00003 -0.00026
Cu6 0.00041 -0.00023 -0.00058
Br1 -0.00121 0.00231 -0.00708
Br2 -0.00023 0.00275 0.00062
Br3 0.00114 -0.00324 0.00330
Br4 -0.00012 -0.00075 0.00141
Br5 0.00065 -0.00076 -0.00226
Br6 -0.00018 -0.00578 -0.00153
Br7 0.00055 0.00025 0.00293
Br8 0.00378 0.00441 -0.00269
Br9 -0.00028 -0.00157 -0.00167
Br10 -0.00025 -0.00249 0.00426
Br11 -0.00043 0.00009 0.00150
Br12 0.00068 -0.00063 -0.00202
Br13 0.00017 -0.00156 0.00129
Br14 0.00042 0.00098 -0.00008
Br15 0.00101 -0.00111 -0.00447
Br16 0.00096 0.00575 0.00093
Br17 0.00282 -0.00247 0.00347
Br18 0.00066 0.00142 -0.00092
Br19 -0.00047 0.00162 -0.00080
Br20 -0.00007 -0.00167 -0.00082
Br21 -0.00053 -0.00157 0.00188
Br22 -0.00191 0.00126 -0.00259
Br23 0.00034 0.00037 -0.00046
Br24 -0.00049 -0.00029 0.00018
Br25 -0.00057 0.00016 0.00208
Br26 0.00061 0.00128 -0.00200
Br27 -0.00067 0.00024 0.00233
Br28 0.00006 0.00095 -0.00033
Br29 -0.00176 0.00157 0.00061
Br30 -0.00147 0.00351 0.00276
Br31 -0.00186 -0.00248 0.00250
Br32 0.00228 -0.02555 -0.02455
Br33 0.00005 0.00007 -0.00088
Br34 -0.00051 -0.00318 -0.00032
Br35 -0.00121 0.00144 0.00583
Br36 0.00165 0.00110 -0.00168
Br37 0.00038 0.00249 -0.00192
Br38 -0.00018 0.00069 0.00101
Br39 0.00039 0.00017 0.00087
Br40 -0.00041 -0.00054 -0.00091
Br41 0.00003 -0.00119 0.00093
Br42 0.00001 -0.00040 -0.00383
Pb1 -0.00003 0.00441 0.00248
Pb2 0.00003 -0.00092 0.00013
Pb3 -0.00005 -0.00014 -0.00062
Pb4 -0.00006 -0.00168 0.00144
Pb5 -0.00025 -0.00113 -0.00085
Pb6 -0.00111 0.01767 0.02444

Br32 moved by 0.00057 -0.01499 0.00000
B1 0.00085 -0.00015 0.00019
B2 -0.00110 -0.00351 -0.00415
B3 -0.00158 0.00136 0.00075
B4 0.00074 -0.00051 -0.00053
B5 -0.00295 0.00083 -0.00060
B6 0.00147 0.00101 0.00149
Cu1 0.00052 -0.00062 0.00003
Cu2 0.00052 -0.00013 0.00014
Cu3 -0.00005 -0.00059 0.00018
Cu4 -0.00027 0.00110 -0.00001
Cu5 -0.00006 0.00024 -0.00014
Cu6 0.00029 -0.00001 -0.00035
Br1 -0.00046 -0.00548 0.00066
Br2 -0.00045 0.00576 0.00344
Br3 0.00082 -0.00252 0.00253
Br4 -0.00012 -0.00102 0.00133
Br5 0.00059 -0.00066 -0.00227
Br6 -0.00018 -0.00572 -0.00148
Br7 0.00031 0.00005 0.00247
Br8 0.00385 0.00451 -0.00273
Br9 -0.00021 -0.00005 -0.00077
Br10 0.00033 -0.00033 -0.00538
Br11 -0.00045 0.00016 0.00146
Br12 0.00069 -0.00055 -0.00218
Br13 0.00017 -0.00145 0.00125
Br14 0.00038 0.00020 0.00015
Br15 0.00098 -0.00117 -0.00425
Br16 0.00086 0.00526 0.00077
Br17 0.00289 -0.00178 0.00453
Br18 0.00065 0.00117 -0.00026
Br19 -0.00047 0.00157 -0.00081
Br20 -0.00008 -0.00185 -0.00099
Br21 -0.00043 -0.00164 0.00163
Br22 -0.00215 0.00146 -0.00297
Br23 0.00033 0.00009 -0.00100
Br24 -0.00048 -0.00134 0.00016
Br25 -0.00057 0.00023 0.00204
Br26 0.00058 0.00129 -0.00194
Br27 -0.00064 0.00017 0.00228
Br28 0.00009 -0.00021 -0.00001
Br29 -0.00128 -0.00724 -0.00650
Br30 -0.00127 0.00172 0.00127
Br31 -0.00214 -0.00285 0.00295
Br32 -0.00154 0.02856 0.02250
Br33 0.00013 0.00007 -0.00102
Br34 -0.00055 -0.00341 -0.00044
Br35 -0.00120 0.00150 0.00569
Br36 0.00169 0.00114 -0.00173
Br37 0.00039 0.00241 -0.00186
Br38 -0.00022 0.00037 0.00174
Br39 0.00044 0.00006 0.00076
Br40 -0.00035 -0.00065 -0.00099
Br41 0.00004 -0.00122 0.00086
Br42 0.00006 0.00122 0.00779
Pb1 -0.00002 -0.00184 -0.00062
Pb2 0.00000 0.00082 -0.00006
Pb3 -0.00005 0.00192 0.00059
Pb4 0.00001 -0.00002 -0.00061
Pb5 -0.00028 -0.00012 -0.00106
Pb6 0.00091 -0.01760 -0.02388

Br32 moved by -0.00030 -0.00359 0.01456
B1 0.00012 -0.00076 -0.00170
B2 -0.00181 0.00272 -0.00173
B3 -0.00132 0.00112 -0.00004
B4 0.00031 -0.00043 0.00050
B5 -0.00243 0.00115 -0.00152
B6 0.00114 -0.00028 -0.00288
Cu1 0.00064 -0.00070 -0.00038
Cu2 0.00060 0.00003 -0.00028
Cu3 -0.00002 -0.00021 -0.00017
Cu4 -0.00022 0.00130 -0.00025
Cu5 0.00004 0.00012 -0.00038
Cu6 0.00044 -0.00027 -0.00067
Br1 -0.00086 -0.00473 -0.00224
Br2 0.00057 0.00168 0.00587
Br3 0.00084 -0.00294 0.00276
Br4 -0.00015 -0.00124 0.00038
Br5 0.00054 -0.00083 -0.00211
Br6 -0.00020 -0.00581 -0.00145
Br7 0.00072 0.00038 0.00342
Br8 0.00352 0.00413 -0.00235
Br9 -0.00025 -0.00108 -0.00043
Br10 -0.00021 -0.00212 0.00509
Br11 -0.00048 0.00014 0.00161
Br12 0.00065 -0.00058 -0.00195
Br13 0.00016 -0.00159 0.00139
Br14 0.00028 0.00335 -0.00023
Br15 0.00112 -0.00131 -0.00491
Br16 0.00092 0.00532 0.00059
Br17 0.00323 -0.00295 0.00445
Br18 0.00067 0.00130 -0.00153
Br19 -0.00046 0.00158 -0.00078
Br20 -0.00011 -0.00139 -0.00063
Br21 -0.00059 -0.00155 0.00214
Br22 -0.00178 0.00114 -0.00239
Br23 0.00032 0.00045 -0.00042
Br24 -0.00049 -0.00001 -0.00043
Br25 -0.00060 0.00010 0.00221
Br26 0.00056 0.00117 -0.00178
Br27 -0.00069 0.00015 0.00241
Br28 0.00007 0.00053 -0.00049
Br29 -0.00141 -0.00172 -0.00169
Br30 -0.00157 0.00362 0.00257
Br31 -0.00192 -0.00270 0.00249
Br32 0.00070 -0.01553 -0.05994
Br33 0.00004 0.00012 -0.00086
Br34 -0.00050 -0.00314 -0.00030
Br35 -0.00136 0.00150 0.00649
Br36 0.00155 0.00099 -0.00158
Br37 0.00038 0.00240 -0.00188
Br38 -0.00018 -0.00026 0.00079
Br39 0.00037 0.00014 0.00094
Br40 -0.00040 -0.00054 -0.00089
Br41 0.00000 -0.00114 0.00098
Br42 -0.00005 -0.00380 0.00645
Pb1 -0.00005 0.00393 -0.00049
Pb2 0.00002 -0.00099 0.00214
Pb3 -0.00001 -0.00097 -0.00059
Pb4 -0.00005 -0.00037 0.00290
Pb5 -0.00026 -0.00041 -0.00094
Pb6 -0.00006 0.02178 0.04468

Br32 moved by 0.00030 0.00359 -0.01456
B1 0.00112 0.00017 0.00109
B2 0.00021 -0.00304 -0.00019
B3 -0.00174 0.00132 0.00108
B4 0.00073 -0.00149 -0.00122
B5 -0.00339 0.00069 0.00027
B6 0.00098 0.00185 0.00052
Cu1 0.00043 -0.00048 0.00018
Cu2 0.00039 0.00000 0.00044
Cu3 -0.00012 -0.00072 0.00053
Cu4 -0.00030 0.00085 0.00019
Cu5 -0.00007 0.00014 -0.00002
Cu6 0.00025 0.00003 -0.00027
Br1 -0.00079 0.00145 -0.00410
Br2 -0.00127 0.00690 -0.00199
Br3 0.00114 -0.00283 0.00308
Br4 -0.00009 -0.00052 0.00236
Br5 0.00070 -0.00058 -0.00242
Br6 -0.00016 -0.00569 -0.00157
Br7 0.00015 -0.00008 0.00197
Br8 0.00412 0.00479 -0.00307
Br9 -0.00024 -0.00055 -0.00201
Br10 0.00030 -0.00071 -0.00616
Br11 -0.00040 0.00010 0.00135
Br12 0.00072 -0.00061 -0.00225
Br13 0.00018 -0.00141 0.00116
Br14 0.00051 -0.00213 0.00031
Br15 0.00087 -0.00097 -0.00381
Br16 0.00090 0.00569 0.00111
Br17 0.00248 -0.00130 0.00355
Br18 0.00065 0.00129 0.00035
Br19 -0.00048 0.00161 -0.00084
Br20 -0.00004 -0.00214 -0.00118
Br21 -0.00037 -0.00167 0.00137
Br22 -0.00228 0.00158 -0.00317
Br23 0.00035 0.00002 -0.00103
Br24 -0.00048 -0.00161 0.00077
Br25 -0.00054 0.00029 0.00192
Br26 0.00063 0.00140 -0.00216
Br27 -0.00063 0.00026 0.00220
Br28 0.00008 0.00023 0.00015
Br29 -0.00164 -0.00379 -0.00409
Br30 -0.00116 0.00162 0.00147
Br31 -0.00207 -0.00263 0.00295
Br32 0.00006 0.01733 0.05741
Br33 0.00013 0.00002 -0.00104
Br34 -0.00055 -0.00345 -0.00046
Br35 -0.00105 0.00145 0.00502
Br36 0.00180 0.00126 -0.00183
Br37 0.00039 0.00250 -0.00190
Br38 -0.00022 0.00133 0.00196
Br39 0.00045 0.00009 0.00069
Br40 -0.00036 -0.00064 -0.00101
Br41 0.00007 -0.00127 0.00081
Br42 0.00011 0.00457 -0.00247
Pb1 0.00000 -0.00134 0.00239
Pb2 0.00001 0.00087 -0.00207
Pb3 -0.00009 0.00276 0.00054
Pb4 0.00000 -0.00136 -0.00208
Pb5 -0.00027 -0.00085 -0.00097
Pb6 -0.00013 -0.02056 -0.04376

Br33 moved by 0.01500 0.00000 0.00002
B1 0.00064 -0.00020 -0.00018
B2 -0.00090 0.00007 -0.00094
B3 -0.00159 0.00121 0.00053
B4 0.00063 -0.00084 -0.00051
B5 -0.00290 0.00100 -0.00061
B6 0.00126 0.00055 -0.00077
Cu1 0.00566 -0.00003 -0.00097
Cu2 0.00091 0.00017 -0.00038
Cu3 -0.00002 -0.00035 0.00021
Cu4 -0.00030 0.00140 -0.00006
Cu5 -0.00017 0.00022 -0.00004
Cu6 0.02516 -0.01841 -0.02552
Br1 -0.00082 -0.00169 -0.00319
Br2 -0.00030 0.00416 0.00198
Br3 0.00052 -0.00217 0.00338
Br4 -0.00012 -0.00089 0.00138
Br5 0.00058 -0.00077 -0.00220
Br6 -0.00019 -0.00578 -0.00152
Br7 0.00041 0.00012 0.00260
Br8 0.00382 0.00444 -0.00270
Br9 -0.00025 -0.00084 -0.00126
Br10 0.00005 -0.00145 -0.00059
Br11 -0.00185 0.00005 0.00150
Br12 0.00312 -0.00642 -0.00152
Br13 0.00019 -0.00167 0.00128
Br14 0.00040 0.00058 0.00001
Br15 0.00093 -0.00114 -0.00421
Br16 0.00091 0.00552 0.00087
Br17 0.00290 -0.00221 0.00403
Br18 0.00066 0.00132 -0.00065
Br19 -0.00036 0.00136 -0.00085
Br20 -0.00006 -0.00185 -0.00092
Br21 -0.00048 -0.00161 0.00174
Br22 -0.00205 0.00138 -0.00280
Br23 0.00034 0.00023 -0.00076
Br24 -0.00049 -0.00079 0.00017
Br25 -0.00055 0.00007 0.00205
Br26 0.00057 0.00122 -0.00196
Br27 -0.00066 -0.00007 0.00244
Br28 0.00008 0.00045 -0.00020
Br29 -0.00164 -0.00272 -0.00320
Br30 -0.00109 0.00262 0.00173
Br31 -0.00206 -0.00287 0.00276
Br32 0.00035 0.00124 -0.00108
Br33 -0.04108 0.02508 0.02932
Br34 -0.00051 -0.00327 -0.00040
Br35 -0.00120 0.00146 0.00574
Br36 0.00173 0.00115 -0.00165
Br37 0.00038 0.00245 -0.00190
Br38 -0.00020 0.00056 0.00132
Br39 0.00017 0.00161 0.00248
Br40 0.00307 -0.00843 0.00151
Br41 0.00676 0.00354 -0.00841
Br42 0.00003 0.00040 0.00187
Pb1 -0.00003 0.00133 0.00103
Pb2 0.00002 -0.00006 -0.00001
Pb3 -0.00005 0.00089 0.00007
Pb4 -0.00002 -0.00095 0.00059
Pb5 -0.00027 -0.00068 -0.00091
Pb6 -0.00007 0.00030 0.00030

Br33 moved by -0.01500 0.00000 -0.00002
B1 0.00060 -0.00039 -0.00044
B2 -0.00071 -0.00033 -0.00096
B3 -0.00147 0.00122 0.00050
B4 0.00042 -0.00108 -0.00020
B5 -0.00292 0.00085 -0.00065
B6 0.00088 0.00098 -0.00159
Cu1 -0.00462 -0.00142 0.00098
Cu2 0.00009 -0.00014 0.00055
Cu3 -0.00012 -0.00058 0.00016
Cu4 -0.00023 0.00075 0.00000
Cu5 0.00014 0.00005 -0.00036
Cu6 -0.02324 0.01718 0.02327
Br1 -0.00084 -0.00163 -0.00317
Br2 -0.00038 0.00434 0.00207
Br3 0.00143 -0.00361 0.00242
Br4 -0.00012 -0.00088 0.00135
Br5 0.00066 -0.00065 -0.00232
Br6 -0.00017 -0.00572 -0.00150
Br7 0.00046 0.00018 0.00280
Br8 0.00382 0.00449 -0.00272
Br9 -0.00024 -0.00080 -0.00118
Br10 0.00005 -0.00140 -0.00048
Br11 0.00097 0.00021 0.00144
Br12 -0.00167 0.00529 -0.00272
Br13 0.00015 -0.00132 0.00126
Br14 0.00039 0.00064 0.00006
Br15 0.00106 -0.00113 -0.00451
Br16 0.00091 0.00549 0.00083
Br17 0.00281 -0.00205 0.00396
Br18 0.00066 0.00127 -0.00054
Br19 -0.00058 0.00182 -0.00077
Br20 -0.00009 -0.00167 -0.00088
Br21 -0.00049 -0.00160 0.00177
Br22 -0.00201 0.00134 -0.00275
Br23 0.00034 0.00024 -0.00069
Br24 -0.00049 -0.00083 0.00017
Br25 -0.00059 0.00032 0.00208
Br26 0.00061 0.00134 -0.00197
Br27 -0.00066 0.00048 0.00217
Br28 0.00008 0.00030 -0.00015
Br29 -0.00142 -0.00280 -0.00259
Br30 -0.00165 0.00264 0.00232
Br31 -0.00194 -0.00245 0.00268
Br32 0.00035 0.00132 -0.00096
Br33 0.04016 -0.02360 -0.02979
Br34 -0.00054 -0.00332 -0.00036
Br35 -0.00121 0.00148 0.00578
Br36 0.00162 0.00109 -0.00175
Br37 0.00038 0.00245 -0.00187
Br38 -0.00020 0.00051 0.00143
Br39 0.00067 -0.00143 -0.00091
Br40 -0.00390 0.00708 -0.00339
Br41 -0.00681 -0.00588 0.00997
Br42 0.00003 0.00045 0.00199
Pb1 -0.00003 0.00129 0.00085
Pb2 0.00001 -0.00006 0.00009
Pb3 -0.00005 0.00088 -0.00011
Pb4 -0.00002 -0.00077 0.00025
Pb5 -0.00027 -0.00058 -0.00100
Pb6 -0.00007 0.00016 0.00010

Br33 moved by -0.00057 0.01499 0.00000
B1 0.00071 -0.00076 -0.00055
B2 -0.00078 -0.00046 -0.00119
B3 -0.00121 0.00172 0.00048
B4 0.00022 -0.00140 0.00004
B5 -0.00336 0.00045 -0.00020
B6 0.00055 0.00215 -0.00116
Cu1 0.00108 0.04276 -0.02965
Cu2 0.00045 -0.00095 0.00060
Cu3 -0.00002 -0.00139 0.00018
Cu4 -0.00004 -0.00034 -0.00001
Cu5 0.00056 -0.00120 -0.00109
Cu6 -0.01749 0.01834 0.01366
Br1 -0.00079 -0.00159 -0.00298
Br2 -0.00042 0.00447 0.00204
Br3 0.00175 -0.00220 0.00502
Br4 -0.00012 -0.00085 0.00134
Br5 0.00072 -0.00040 -0.00242
Br6 -0.00012 -0.00562 -0.00151
Br7 0.00047 0.00025 0.00292
Br8 0.00406 0.00487 -0.00293
Br9 -0.00024 -0.00078 -0.00125
Br10 0.00005 -0.00134 -0.00051
Br11 -0.00041 -0.00051 0.00087
Br12 -0.00710 0.01550 0.00035
Br13 -0.00001 -0.00091 0.00142
Br14 0.00039 0.00068 0.00008
Br15 0.00109 -0.00111 -0.00460
Br16 0.00095 0.00565 0.00082
Br17 0.00286 -0.00208 0.00404
Br18 0.00066 0.00124 -0.00070
Br19 -0.00065 0.00239 -0.00077
Br20 -0.00016 -0.00142 -0.00086
Br21 -0.00051 -0.00168 0.00170
Br22 -0.00207 0.00141 -0.00280
Br23 0.00033 0.00024 -0.00066
Br24 -0.00049 -0.00084 0.00015
Br25 -0.00071 0.00098 0.00200
Br26 0.00048 0.00181 -0.00185
Br27 -0.00084 0.00108 0.00227
Br28 0.00008 0.00035 -0.00026
Br29 -0.00145 -0.00296 -0.00290
Br30 -0.00127 0.00204 0.00164
Br31 -0.00183 -0.00246 0.00266
Br32 0.00035 0.00128 -0.00096
Br33 0.02555 -0.08992 0.01499
Br34 -0.00063 -0.00366 -0.00031
Br35 -0.00107 0.00152 0.00546
Br36 0.00154 0.00103 -0.00171
Br37 0.00038 0.00240 -0.00198
Br38 -0.00020 0.00050 0.00127
Br39 0.00148 0.00222 0.00424
Br40 -0.00658 0.01641 -0.00188
Br41 0.00416 -0.00814 -0.00539
Br42 0.00003 0.00039 0.00191
Pb1 -0.00002 0.00122 0.00109
Pb2 0.00002 -0.00013 0.00016
Pb3 -0.00005 0.00086 -0.00017
Pb4 -0.00002 -0.00076 0.00061
Pb5 -0.00027 -0.00055 -0.00080
Pb6 -0.00007 0.00021 0.00007

Br33 moved by 0.00057 -0.01499 0.00000
B1 0.00052 0.00017 -0.00007
B2 -0.00083 0.00020 -0.00071
B3 -0.00184 0.00071 0.00056
B4 0.00083 -0.00052 -0.00075
B5 -0.00245 0.00140 -0.00106
B6 0.00159 -0.00060 -0.00118
Cu1 -0.00001 -0.04148 0.02720
Cu2 0.00054 0.00100 -0.00046
Cu3 -0.00013 0.00047 0.00019
Cu4 -0.00049 0.00249 -0.00005
Cu5 -0.00059 0.00145 0.00069
Cu6 0.01892 -0.01892 -0.01528
Br1 -0.00087 -0.00173 -0.00339
Br2 -0.00026 0.00403 0.00201
Br3 0.00022 -0.00355 0.00085
Br4 -0.00012 -0.00092 0.00139
Br5 0.00053 -0.00104 -0.00211
Br6 -0.00024 -0.00588 -0.00150
Br7 0.00039 0.00005 0.00247
Br8 0.00357 0.00405 -0.00249
Br9 -0.00025 -0.00086 -0.00118
Br10 0.00005 -0.00151 -0.00057
Br11 -0.00048 0.00079 0.00204
Br12 0.00826 -0.01628 -0.00450
Br13 0.00036 -0.00211 0.00113
Br14 0.00040 0.00054 -0.00001
Br15 0.00090 -0.00117 -0.00412
Br16 0.00087 0.00536 0.00088
Br17 0.00286 -0.00218 0.00396
Br18 0.00066 0.00135 -0.00049
Br19 -0.00029 0.00079 -0.00084
Br20 0.00001 -0.00211 -0.00095
Br21 -0.00046 -0.00154 0.00181
Br22 -0.00200 0.00132 -0.00276
Br23 0.00034 0.00023 -0.00079
Br24 -0.00049 -0.00078 0.00019
Br25 -0.00043 -0.00059 0.00212
Br26 0.00070 0.00076 -0.00208
Br27 -0.00047 -0.00068 0.00233
Br28 0.00008 0.00040 -0.00008
Br29 -0.00161 -0.00256 -0.00289
Br30 -0.00147 0.00321 0.00239
Br31 -0.00217 -0.00286 0.00277
Br32 0.00035 0.00128 -0.00107
Br33 -0.02611 0.08800 -0.01399
Br34 -0.00042 -0.00293 -0.00046
Br35 -0.00134 0.00143 0.00606
Br36 0.00181 0.00121 -0.00169
Br37 0.00038 0.00250 -0.00180
Br38 -0.00020 0.00056 0.00147
Br39 -0.00064 -0.00203 -0.00270
Br40 0.00602 -0.01799 -0.00001
Br41 -0.00413 0.00567 0.00728
Br42 0.00003 0.00046 0.00196
Pb1 -0.00003 0.00140 0.00080
Pb2 0.00001 0.00001 -0.00008
Pb3 -0.00005 0.00091 0.00013
Pb4 -0.00002 -0.00095 0.00024
Pb5 -0.00026 -0.00071 -0.00111
Pb6 -0.00007 0.00025 0.00033

Br33 moved by -0.00030 -0.00359 0.01456
B1 0.00060 -0.00042 -0.00041
B2 -0.00069 -0.00028 -0.00090
B3 -0.00145 0.00112 0.00020
B4 0.00067 -0.00074 -0.00049
B5 -0.00265 0.00113 -0.00094
B6 0.00086 0.00035 -0.00200
Cu1 -0.00154 -0.03878 0.03636
Cu2 0.00028 0.00000 0.00089
Cu3 -0.00012 -0.00019 0.00023
Cu4 -0.00034 0.00146 0.00003
Cu5 -0.00052 0.00032 0.00132
Cu6 -0.01733 0.01117 0.02633
Br1 -0.00086 -0.00165 -0.00324
Br2 -0.00036 0.00426 0.00208
Br3 0.00175 -0.00147 0.00509
Br4 -0.00012 -0.00089 0.00141
Br5 0.00060 -0.00073 -0.00226
Br6 -0.00021 -0.00580 -0.00149
Br7 0.00045 0.00018 0.00277
Br8 0.00368 0.00425 -0.00256
Br9 -0.00024 -0.00080 -0.00110
Br10 0.00005 -0.00143 -0.00043
Br11 -0.00053 -0.00005 0.00045
Br12 0.00427 -0.00465 -0.00697
Br13 0.00025 -0.00157 0.00107
Br14 0.00039 0.00061 0.00011
Br15 0.00099 -0.00115 -0.00435
Br16 0.00086 0.00535 0.00084
Br17 0.00279 -0.00204 0.00394
Br18 0.00066 0.00130 -0.00041
Br19 -0.00044 0.00132 -0.00077
Br20 -0.00008 -0.00170 -0.00088
Br21 -0.00053 -0.00156 0.00197
Br22 -0.00202 0.00137 -0.00276
Br23 0.00034 0.00026 -0.00064
Br24 -0.00049 -0.00083 0.00025
Br25 -0.00052 -0.00013 0.00214
Br26 0.00068 0.00112 -0.00207
Br27 -0.00048 -0.00006 0.00203
Br28 0.00008 0.00026 -0.00001
Br29 -0.00132 -0.00267 -0.00237
Br30 -0.00162 0.00294 0.00291
Br31 -0.00207 -0.00251 0.00271
Br32 0.00035 0.00135 -0.00092
Br33 0.02339 0.03464 -0.08166
Br34 -0.00051 -0.00317 -0.00040
Br35 -0.00128 0.00146 0.00597
Br36 0.00164 0.00106 -0.00163
Br37 0.00038 0.00248 -0.00175
Br38 -0.00020 0.00048 0.00157
Br39 0.00133 0.00287 0.00182
Br40 0.00148 -0.00304 -0.00559
Br41 -0.00993 -0.00626 0.02340
Br42 0.00003 0.00047 0.00208
Pb1 -0.00003 0.00133 0.00065
Pb2 0.00001 0.00000 -0.00009
Pb3 -0.00005 0.00087 -0.00020
Pb4 -0.00002 -0.00076 -0.00007
Pb5 -0.00027 -0.00056 -0.00127
Pb6 -0.00007 0.00013 0.00002

Br33 moved by 0.00030 0.00359 -0.01456
B1 0.00064 -0.00018 -0.00021
B2 -0.00092 0.00001 -0.00101
B3 -0.00160 0.00132 0.00081
B4 0.00038 -0.00117 -0.00022
B5 -0.00316 0.00073 -0.00033
B6 0.00126 0.00119 -0.00038
Cu1 0.00271 0.04025 -0.03821
Cu2 0.00072 0.00003 -0.00073
Cu3 -0.00002 -0.00073 0.00014
Cu4 -0.00019 0.00070 -0.00009
Cu5 0.00048 -0.00005 -0.00170
Cu6 0.01866 -0.01199 -0.02757
Br1 -0.00080 -0.00167 -0.00312
Br2 -0.00031 0.00425 0.00197
Br3 0.00024 -0.00425 0.00080
Br4 -0.00012 -0.00088 0.00133
Br5 0.00065 -0.00070 -0.00227
Br6 -0.00015 -0.00569 -0.00153
Br7 0.00042 0.00012 0.00263
Br8 0.00394 0.00466 -0.00286
Br9 -0.00025 -0.00084 -0.00133
Br10 0.00005 -0.00142 -0.00065
Br11 -0.00035 0.00033 0.00250
Br12 -0.00288 0.00335 0.00281
Br13 0.00009 -0.00144 0.00148
Br14 0.00040 0.00062 -0.00004
Br15 0.00100 -0.00113 -0.00437
Br16 0.00095 0.00565 0.00086
Br17 0.00292 -0.00222 0.00405
Br18 0.00066 0.00129 -0.00077
Br19 -0.00051 0.00187 -0.00084
Br20 -0.00007 -0.00182 -0.00093
Br21 -0.00044 -0.00165 0.00156
Br22 -0.00204 0.00135 -0.00280
Br23 0.00034 0.00021 -0.00081
Br24 -0.00049 -0.00079 0.00009
Br25 -0.00061 0.00051 0.00199
Br26 0.00050 0.00145 -0.00187
Br27 -0.00083 0.00046 0.00257
Br28 0.00008 0.00049 -0.00033
Br29 -0.00174 -0.00285 -0.00341
Br30 -0.00113 0.00232 0.00118
Br31 -0.00193 -0.00282 0.00273
Br32 0.00034 0.00121 -0.00111
Br33 -0.02421 -0.03678 0.08217
Br34 -0.00054 -0.00342 -0.00036
Br35 -0.00113 0.00148 0.00556
Br36 0.00170 0.00117 -0.00177
Br37 0.00038 0.00243 -0.00202
Br38 -0.00020 0.00058 0.00118
Br39 -0.00049 -0.00269 -0.00023
Br40 -0.00229 0.00199 0.00364
Br41 0.01027 0.00401 -0.02213
Br42 0.00003 0.00038 0.00179
Pb1 -0.00002 0.00129 0.00122
Pb2 0.00002 -0.00012 0.00016
Pb3 -0.00005 0.00090 0.00015
Pb4 -0.00002 -0.00095 0.00089
Pb5 -0.00027 -0.00070 -0.00065
Pb6 -0.00007 0.00033 0.00037

Br34 moved by 0.01500 0.00000 0.00002
B1 0.00089 -0.00143 -0.00062
B2 -0.00083 -0.00018 -0.00105
B3 0.03321 0.04570 0.01670
B4 0.00053 -0.00094 -0.00036
B5 -0.00369 -0.00016 0.00001
B6 0.00103 0.00081 -0.00121
Cu1 0.00048 -0.00025 -0.00016
Cu2 0.00059 -0.00016 -0.00013
Cu3 0.00000 -0.00068 0.00013
Cu4 -0.00024 0.00089 0.00000
Cu5 -0.00002 -0.00003 -0.00005
Cu6 0.00025 0.00034 -0.00030
Br1 -0.00081 -0.00164 -0.00312
Br2 -0.00035 0.00429 0.00204
Br3 0.00100 -0.00291 0.00293
Br4 -0.00011 -0.00088 0.00142
Br5 0.00059 -0.00062 -0.00223
Br6 -0.00003 -0.00538 -0.00142
Br7 0.00046 0.00034 0.00298
Br8 0.00492 0.00385 -0.00327
Br9 -0.00024 -0.00073 -0.00126
Br10 0.00004 -0.00122 -0.00052
Br11 -0.00051 -0.00010 0.00127
Br12 0.00070 -0.00067 -0.00207
Br13 0.00014 -0.00143 0.00129
Br14 0.00038 0.00060 0.00024
Br15 0.00100 -0.00114 -0.00435
Br16 0.00091 0.00549 0.00084
Br17 0.00287 -0.00213 0.00403
Br18 0.00067 0.00128 -0.00062
Br19 -0.00048 0.00166 -0.00083
Br20 -0.00014 -0.00117 -0.00067
Br21 -0.00784 -0.00223 0.00011
Br22 -0.00221 0.00174 -0.00296
Br23 0.00013 0.00035 -0.00044
Br24 -0.00046 -0.00098 0.00025
Br25 -0.00058 0.00027 0.00207
Br26 0.00058 0.00138 -0.00196
Br27 -0.00066 0.00026 0.00228
Br28 0.00014 0.00031 -0.00026
Br29 -0.00152 -0.00276 -0.00288
Br30 -0.00136 0.00261 0.00202
Br31 -0.00200 -0.00267 0.00273
Br32 0.00035 0.00131 -0.00098
Br33 0.00010 -0.00004 -0.00096
Br34 -0.03383 -0.06522 -0.00981
Br35 -0.00110 0.00153 0.00542
Br36 0.00577 0.02055 -0.00551
Br37 0.00190 0.00228 -0.00275
Br38 -0.00017 0.00043 0.00131
Br39 0.00055 0.00017 0.00049
Br40 -0.00038 -0.00069 -0.00096
Br41 -0.00002 -0.00161 0.00112
Br42 0.00003 0.00049 0.00189
Pb1 -0.00002 0.00106 0.00117
Pb2 0.00000 0.00007 -0.00010
Pb3 -0.00002 0.00082 -0.00056
Pb4 -0.00003 -0.00085 0.00047
Pb5 -0.00046 -0.00005 -0.00098
Pb6 -0.00007 0.00010 0.00013

Br34 moved by -0.01500 0.00000 -0.00002
B1 0.00036 0.00083 -0.00001
B2 -0.00078 -0.00009 -0.00086
B3 -0.03553 -0.04318 -0.01561
B4 0.00052 -0.00097 -0.00035
B5 -0.00212 0.00198 -0.00127
B6 0.00109 0.00074 -0.00115
Cu1 0.00059 -0.00092 -0.00005
Cu2 0.00040 0.00017 0.00028
Cu3 -0.00013 -0.00025 0.00024
Cu4 -0.00029 0.00126 -0.00006
Cu5 -0.00001 0.00030 -0.00035
Cu6 0.00044 -0.00058 -0.00063
Br1 -0.00085 -0.00167 -0.00324
Br2 -0.00033 0.00422 0.00201
Br3 0.00097 -0.00286 0.00291
Br4 -0.00013 -0.00089 0.00132
Br5 0.00065 -0.00080 -0.00230
Br6 -0.00033 -0.00611 -0.00159
Br7 0.00041 -0.00004 0.00242
Br8 0.00271 0.00512 -0.00214
Br9 -0.00025 -0.00090 -0.00118
Br10 0.00005 -0.00162 -0.00055
Br11 -0.00036 0.00035 0.00169
Br12 0.00067 -0.00051 -0.00213
Br13 0.00021 -0.00157 0.00125
Br14 0.00041 0.00063 -0.00016
Br15 0.00099 -0.00114 -0.00437
Br16 0.00091 0.00552 0.00086
Br17 0.00284 -0.00212 0.00397
Br18 0.00065 0.00131 -0.00057
Br19 -0.00046 0.00152 -0.00079
Br20 -0.00001 -0.00235 -0.00113
Br21 0.00689 -0.00081 0.00357
Br22 -0.00185 0.00099 -0.00260
Br23 0.00054 0.00012 -0.00101
Br24 -0.00052 -0.00064 0.00010
Br25 -0.00056 0.00012 0.00206
Br26 0.00061 0.00119 -0.00198
Br27 -0.00066 0.00015 0.00233
Br28 0.00001 0.00044 -0.00008
Br29 -0.00154 -0.00275 -0.00291
Br30 -0.00138 0.00263 0.00202
Br31 -0.00199 -0.00266 0.00271
Br32 0.00035 0.00126 -0.00105
Br33 0.00007 0.00017 -0.00094
Br34 0.03188 0.05852 0.00884
Br35 -0.00131 0.00141 0.00610
Br36 -0.00225 -0.01853 0.00216
Br37 -0.00114 0.00262 -0.00110
Br38 -0.00023 0.00063 0.00143
Br39 0.00028 0.00007 0.00114
Br40 -0.00039 -0.00049 -0.00094
Br41 0.00009 -0.00080 0.00066
Br42 0.00003 0.00036 0.00198
Pb1 -0.00003 0.00155 0.00071
Pb2 0.00003 -0.00019 0.00017
Pb3 -0.00007 0.00094 0.00050
Pb4 -0.00002 -0.00086 0.00037
Pb5 -0.00007 -0.00118 -0.00093
Pb6 -0.00007 0.00035 0.00026

Br34 moved by -0.00057 0.01499 0.00000
B1 0.00162 -0.00301 -0.00057
B2 -0.00096 -0.00038 -0.00159
B3 0.04048 0.19051 0.05412
B4 0.00065 -0.00085 -0.00060
B5 -0.00487 -0.00091 0.00143
B6 0.00089 0.00088 -0.00145
Cu1 0.00041 0.00041 -0.00057
Cu2 0.00098 -0.00057 -0.00057
Cu3 0.00012 -0.00117 0.00003
Cu4 -0.00018 0.00058 0.00004
Cu5 -0.00004 -0.00021 0.00015
Cu6 0.00010 0.00104 -0.00020
Br1 -0.00073 -0.00157 -0.00281
Br2 -0.00038 0.00445 0.00215
Br3 0.00106 -0.00301 0.00300
Br4 -0.00012 -0.00077 0.00181
Br5 0.00048 -0.00034 -0.00211
Br6 0.00046 -0.00443 -0.00138
Br7 0.00042 0.00055 0.00299
Br8 0.00310 0.00969 -0.00392
Br9 -0.00023 -0.00058 -0.00138
Br10 0.00002 -0.00057 -0.00046
Br11 -0.00113 0.00026 0.00251
Br12 0.00080 -0.00085 -0.00202
Br13 0.00011 -0.00123 0.00124
Br14 0.00039 0.00065 0.00096
Br15 0.00097 -0.00112 -0.00414
Br16 0.00090 0.00543 0.00086
Br17 0.00295 -0.00219 0.00417
Br18 0.00065 0.00126 -0.00066
Br19 -0.00050 0.00176 -0.00084
Br20 -0.00040 -0.00048 -0.00035
Br21 0.00080 0.01492 0.02241
Br22 -0.00259 0.00235 -0.00339
Br23 0.00040 0.00115 0.00054
Br24 -0.00051 -0.00132 0.00136
Br25 -0.00060 0.00043 0.00206
Br26 0.00054 0.00156 -0.00192
Br27 -0.00064 0.00034 0.00222
Br28 0.00009 0.00000 -0.00073
Br29 -0.00147 -0.00276 -0.00273
Br30 -0.00136 0.00262 0.00205
Br31 -0.00208 -0.00276 0.00284
Br32 0.00035 0.00140 -0.00083
Br33 0.00011 -0.00029 -0.00091
Br34 -0.05851 -0.24553 -0.06804
Br35 -0.00105 0.00139 0.00511
Br36 0.01859 0.03134 -0.00647
Br37 0.00028 0.00105 -0.00441
Br38 -0.00021 0.00019 0.00115
Br39 0.00065 0.00015 0.00018
Br40 -0.00037 -0.00083 -0.00097
Br41 -0.00005 -0.00143 0.00039
Br42 0.00003 0.00073 0.00180
Pb1 -0.00002 0.00040 0.00173
Pb2 0.00001 0.00048 -0.00109
Pb3 -0.00004 -0.00009 -0.00226
Pb4 -0.00002 -0.00083 0.00055
Pb5 -0.00029 0.00250 -0.00028
Pb6 -0.00006 -0.00038 -0.00019

Br34 moved by 0.00057 -0.01499 0.00000
B1 -0.00038 0.00240 -0.00005
B2 -0.00065 0.00011 -0.00032
B3 -0.04805 -0.20196 -0.05859
B4 0.00039 -0.00106 -0.00011
B5 -0.00098 0.00274 -0.00266
B6 0.00124 0.00067 -0.00091
Cu1 0.00066 -0.00157 0.00038
Cu2 0.00001 0.00060 0.00072
Cu3 -0.00026 0.00023 0.00033
Cu4 -0.00034 0.00157 -0.00009
Cu5 0.00001 0.00047 -0.00055
Cu6 0.00059 -0.00130 -0.00073
Br1 -0.00093 -0.00175 -0.00355
Br2 -0.00029 0.00405 0.00190
Br3 0.00090 -0.00276 0.00284
Br4 -0.00012 -0.00100 0.00092
Br5 0.00076 -0.00108 -0.00242
Br6 -0.00081 -0.00704 -0.00163
Br7 0.00045 -0.00025 0.00241
Br8 0.00447 -0.00057 -0.00151
Br9 -0.00026 -0.00105 -0.00106
Br10 0.00007 -0.00227 -0.00062
Br11 0.00025 -0.00002 0.00045
Br12 0.00058 -0.00034 -0.00218
Br13 0.00024 -0.00177 0.00130
Br14 0.00040 0.00057 -0.00089
Br15 0.00102 -0.00115 -0.00458
Br16 0.00092 0.00558 0.00084
Br17 0.00277 -0.00207 0.00382
Br18 0.00066 0.00133 -0.00053
Br19 -0.00044 0.00143 -0.00077
Br20 0.00025 -0.00303 -0.00145
Br21 -0.00182 -0.01834 -0.01928
Br22 -0.00147 0.00038 -0.00217
Br23 0.00028 -0.00067 -0.00198
Br24 -0.00047 -0.00030 -0.00102
Br25 -0.00053 -0.00004 0.00206
Br26 0.00065 0.00101 -0.00202
Br27 -0.00068 0.00007 0.00238
Br28 0.00006 0.00075 0.00038
Br29 -0.00159 -0.00276 -0.00306
Br30 -0.00139 0.00262 0.00199
Br31 -0.00191 -0.00256 0.00260
Br32 0.00035 0.00117 -0.00120
Br33 0.00006 0.00043 -0.00099
Br34 0.06261 0.25351 0.07298
Br35 -0.00137 0.00156 0.00640
Br36 -0.01575 -0.02979 0.00320
Br37 0.00048 0.00384 0.00067
Br38 -0.00020 0.00087 0.00160
Br39 0.00018 0.00010 0.00144
Br40 -0.00039 -0.00035 -0.00093
Br41 0.00013 -0.00097 0.00138
Br42 0.00004 0.00012 0.00206
Pb1 -0.00003 0.00221 0.00016
Pb2 0.00002 -0.00061 0.00117
Pb3 -0.00006 0.00186 0.00220
Pb4 -0.00002 -0.00088 0.00030
Pb5 -0.00024 -0.00377 -0.00165
Pb6 -0.00008 0.00084 0.00059

Br34 moved by -0.00030 -0.00359 0.01456
B1 0.00067 0.00015 0.00028
B2 -0.00088 -0.00019 -0.00122
B3 0.00170 0.00705 0.02804
B4 0.00068 -0.00092 -0.00068
B5 -0.00301 0.00015 0.00000
B6 0.00099 0.00075 -0.00137
Cu1 0.00061 -0.00099 -0.00017
Cu2 0.00054 0.00021 0.00025
Cu3 -0.00005 -0.00043 0.00014
Cu4 -0.00026 0.00116 -0.00007
Cu5 -0.00003 0.00034 -0.00027
Cu6 0.00046 0.00008 -0.00051
Br1 -0.00079 -0.00163 -0.00303
Br2 -0.00035 0.00431 0.00207
Br3 0.00103 -0.00293 0.00298
Br4 -0.00012 -0.00081 0.00159
Br5 0.00059 -0.00075 -0.00226
Br6 -0.00011 -0.00540 -0.00154
Br7 0.00037 0.00003 0.00223
Br8 0.00421 0.00437 -0.00344
Br9 -0.00024 -0.00079 -0.00143
Br10 0.00004 -0.00114 -0.00059
Br11 -0.00074 0.00055 0.00184
Br12 0.00067 -0.00056 -0.00212
Br13 0.00015 -0.00157 0.00127
Br14 0.00039 0.00073 0.00029
Br15 0.00093 -0.00111 -0.00415
Br16 0.00090 0.00551 0.00090
Br17 0.00290 -0.00217 0.00406
Br18 0.00065 0.00128 -0.00050
Br19 -0.00047 0.00154 -0.00080
Br20 -0.00005 -0.00197 -0.00097
Br21 -0.00068 0.01831 0.01212
Br22 -0.00209 0.00134 -0.00289
Br23 0.00031 0.00074 -0.00031
Br24 -0.00049 -0.00069 0.00058
Br25 -0.00057 0.00018 0.00207
Br26 0.00058 0.00125 -0.00193
Br27 -0.00065 0.00016 0.00231
Br28 0.00006 0.00018 0.00009
Br29 -0.00149 -0.00274 -0.00275
Br30 -0.00138 0.00266 0.00204
Br31 -0.00208 -0.00278 0.00283
Br32 0.00035 0.00131 -0.00097
Br33 0.00006 0.00023 -0.00096
Br34 0.00576 -0.01114 -0.03933
Br35 -0.00123 0.00169 0.00557
Br36 -0.00718 -0.01561 -0.00554
Br37 -0.00032 0.00170 0.00171
Br38 -0.00021 0.00010 0.00148
Br39 0.00044 0.00011 0.00081
Br40 -0.00038 -0.00075 -0.00085
Br41 0.00009 -0.00230 0.00213
Br42 0.00003 0.00042 0.00180
Pb1 -0.00003 0.00117 0.00154
Pb2 0.00001 -0.00008 -0.00050
Pb3 -0.00003 0.00020 -0.00055
Pb4 -0.00003 -0.00060 0.00020
Pb5 -0.00017 0.00005 -0.00162
Pb6 -0.00006 0.00005 0.00010

Br34 moved by 0.00030 0.00359 -0.01456
B1 0.00058 -0.00076 -0.00090
B2 -0.00073 -0.00008 -0.00069
B3 -0.00442 -0.00330 -0.02638
B4 0.00037 -0.00099 -0.00003
B5 -0.00286 0.00165 -0.00117
B6 0.00114 0.00080 -0.00099
Cu1 0.00046 -0.00019 -0.00004
Cu2 0.00046 -0.00018 -0.00009
Cu3 -0.00008 -0.00050 0.00022
Cu4 -0.00026 0.00099 0.00001
Cu5 0.00000 -0.00008 -0.00013
Cu6 0.00024 -0.00031 -0.00042
Br1 -0.00087 -0.00169 -0.00333
Br2 -0.00033 0.00419 0.00198
Br3 0.00094 -0.00284 0.00286
Br4 -0.00012 -0.00096 0.00115
Br5 0.00065 -0.00067 -0.00227
Br6 -0.00024 -0.00606 -0.00148
Br7 0.00049 0.00027 0.00317
Br8 0.00343 0.00458 -0.00205
Br9 -0.00025 -0.00084 -0.00101
Br10 0.00006 -0.00170 -0.00049
Br11 -0.00014 -0.00029 0.00114
Br12 0.00071 -0.00062 -0.00208
Br13 0.00019 -0.00144 0.00127
Br14 0.00040 0.00050 -0.00022
Br15 0.00106 -0.00117 -0.00457
Br16 0.00092 0.00550 0.00080
Br17 0.00281 -0.00208 0.00393
Br18 0.00066 0.00131 -0.00069
Br19 -0.00047 0.00164 -0.00082
Br20 -0.00010 -0.00154 -0.00083
Br21 -0.00026 -0.02177 -0.00862
Br22 -0.00198 0.00139 -0.00267
Br23 0.00036 -0.00026 -0.00113
Br24 -0.00049 -0.00093 -0.00022
Br25 -0.00057 0.00021 0.00205
Br26 0.00060 0.00131 -0.00200
Br27 -0.00067 0.00025 0.00230
Br28 0.00009 0.00056 -0.00043
Br29 -0.00157 -0.00278 -0.00304
Br30 -0.00136 0.00259 0.00199
Br31 -0.00192 -0.00255 0.00261
Br32 0.00035 0.00125 -0.00107
Br33 0.00011 -0.00009 -0.00094
Br34 -0.00715 0.00348 0.03815
Br35 -0.00117 0.00125 0.00592
Br36 0.01049 0.01783 0.00201
Br37 0.00112 0.00323 -0.00563
Br38 -0.00019 0.00096 0.00127
Br39 0.00039 0.00013 0.00081
Br40 -0.00038 -0.00044 -0.00104
Br41 -0.00001 -0.00016 -0.00027
Br42 0.00003 0.00043 0.00206
Pb1 -0.00002 0.00144 0.00035
Pb2 0.00002 -0.00004 0.00057
Pb3 -0.00006 0.00156 0.00049
Pb4 -0.00002 -0.00111 0.00064
Pb5 -0.00037 -0.00129 -0.00031
Pb6 -0.00008 0.00041 0.00029

Br35 moved by 0.01500 0.00000 0.00002
B1 0.00031 -0.00018 -0.00099
B2 -0.00065 -0.00013 -0.00054
B3 -0.00141 0.00087 -0.00011
B4 0.00035 -0.00084 0.00011
B5 0.03751 -0.01853 -0.05040
B6 0.00131 0.00076 -0.00066
Cu1 0.00055 -0.00099 0.00003
Cu2 0.00047 -0.00011 0.00036
Cu3 -0.00025 -0.00022 0.00041
Cu4 -0.00034 0.00126 0.00004
Cu5 -0.00003 0.00019 -0.00018
Cu6 0.00037 -0.00023 -0.00045
Br1 -0.00089 -0.00169 -0.00347
Br2 -0.00033 0.00420 0.00197
Br3 0.00085 -0.00273 0.00274
Br4 -0.00012 -0.00094 0.00123
Br5 0.00064 -0.00072 -0.00233
Br6 -0.00734 -0.00615 -0.00367
Br7 0.00054 0.00016 0.00308
Br8 0.01056 0.00929 -0.02240
Br9 0.00232 0.00032 -0.00140
Br10 0.00011 -0.00096 -0.00074
Br11 -0.00044 0.00042 0.00115
Br12 0.00068 -0.00052 -0.00218
Br13 0.00036 -0.00157 0.00105
Br14 0.00040 0.00061 0.00007
Br15 0.00109 -0.00120 -0.00464
Br16 0.00091 0.00538 0.00076
Br17 0.00276 -0.00203 0.00387
Br18 0.00075 0.00114 -0.00100
Br19 -0.00043 0.00153 -0.00084
Br20 -0.00004 -0.00177 -0.00081
Br21 -0.00055 -0.00149 0.00226
Br22 -0.00186 0.00115 -0.00249
Br23 0.00033 0.00026 -0.00057
Br24 -0.00048 -0.00105 0.00015
Br25 -0.00051 0.00008 0.00197
Br26 0.00063 0.00119 -0.00206
Br27 -0.00067 0.00016 0.00232
Br28 0.00018 0.00016 -0.00042
Br29 -0.00163 -0.00281 -0.00324
Br30 -0.00137 0.00259 0.00195
Br31 -0.00192 -0.00257 0.00260
Br32 0.00035 0.00127 -0.00118
Br33 0.00009 0.00020 -0.00099
Br34 -0.00042 -0.00313 -0.00036
Br35 -0.04580 0.01511 0.07760
Br36 0.00157 0.00108 -0.00156
Br37 0.00275 0.00359 -0.00169
Br38 -0.00008 0.00003 -0.00007
Br39 0.00040 0.00011 0.00085
Br40 -0.00036 -0.00058 -0.00100
Br41 -0.00002 -0.00112 0.00092
Br42 0.00005 0.00066 0.00173
Pb1 -0.00045 -0.00027 0.00189
Pb2 0.00001 0.00015 0.00030
Pb3 -0.00004 0.00090 -0.00036
Pb4 -0.00015 -0.00077 0.00137
Pb5 -0.00049 0.00051 -0.00053
Pb6 -0.00007 -0.00002 0.00060

Br35 moved by -0.01500 0.00000 -0.00002
B1 0.00092 -0.00040 0.00034
B2 -0.00096 -0.00014 -0.00136
B3 -0.00164 0.00156 0.00114
B4 0.00069 -0.00108 -0.00081
B5 -0.04272 0.02061 0.04982
B6 0.00083 0.00079 -0.00168
Cu1 0.00052 -0.00019 -0.00023
Cu2 0.00052 0.00013 -0.00020
Cu3 0.00011 -0.00071 -0.00004
Cu4 -0.00018 0.00090 -0.00009
Cu5 0.00000 0.00007 -0.00022
Cu6 0.00033 -0.00001 -0.00049
Br1 -0.00077 -0.00163 -0.00290
Br2 -0.00034 0.00430 0.00207
Br3 0.00111 -0.00303 0.00309
Br4 -0.00012 -0.00084 0.00150
Br5 0.00060 -0.00070 -0.00221
Br6 0.00705 -0.00549 0.00050
Br7 0.00033 0.00014 0.00233
Br8 -0.00276 -0.00046 0.01728
Br9 -0.00281 -0.00185 -0.00105
Br10 -0.00001 -0.00187 -0.00034
Br11 -0.00044 -0.00018 0.00181
Br12 0.00070 -0.00067 -0.00202
Br13 -0.00001 -0.00143 0.00149
Br14 0.00039 0.00061 0.00000
Br15 0.00090 -0.00108 -0.00408
Br16 0.00091 0.00562 0.00094
Br17 0.00295 -0.00223 0.00412
Br18 0.00057 0.00144 -0.00020
Br19 -0.00051 0.00165 -0.00078
Br20 -0.00011 -0.00176 -0.00099
Br21 -0.00041 -0.00172 0.00127
Br22 -0.00219 0.00156 -0.00305
Br23 0.00034 0.00021 -0.00087
Br24 -0.00049 -0.00057 0.00019
Br25 -0.00062 0.00031 0.00215
Br26 0.00055 0.00138 -0.00188
Br27 -0.00065 0.00025 0.00229
Br28 -0.00003 0.00058 0.00008
Br29 -0.00143 -0.00271 -0.00256
Br30 -0.00137 0.00266 0.00209
Br31 -0.00207 -0.00275 0.00284
Br32 0.00034 0.00129 -0.00086
Br33 0.00008 -0.00006 -0.00090
Br34 -0.00063 -0.00346 -0.00040
Br35 0.04255 -0.01211 -0.06683
Br36 0.00177 0.00117 -0.00184
Br37 -0.00197 0.00123 -0.00211
Br38 -0.00033 0.00102 0.00278
Br39 0.00042 0.00013 0.00079
Br40 -0.00040 -0.00060 -0.00091
Br41 0.00009 -0.00129 0.00087
Br42 0.00001 0.00020 0.00213
Pb1 0.00042 0.00282 0.00002
Pb2 0.00002 -0.00027 -0.00022
Pb3 -0.00005 0.00087 0.00031
Pb4 0.00011 -0.00093 -0.00051
Pb5 -0.00005 -0.00176 -0.00139
Pb6 -0.00007 0.00047 -0.00020

Br35 moved by -0.00057 0.01499 0.00000
B1 0.00112 -0.00093 0.00040
B2 -0.00087 -0.00010 -0.00108
B3 -0.00172 0.00086 0.00060
B4 0.00060 -0.00103 -0.00056
B5 -0.02395 0.04483 0.05427
B6 0.00099 0.00076 -0.00135
Cu1 0.00053 -0.00066 -0.00006
Cu2 0.00047 0.00021 0.00012
Cu3 -0.00018 -0.00010 -0.00001
Cu4 -0.00011 0.00092 -0.00024
Cu5 0.00003 -0.00004 -0.00027
Cu6 0.00038 -0.00025 -0.00048
Br1 -0.00081 -0.00166 -0.00309
Br2 -0.00033 0.00425 0.00204
Br3 0.00103 -0.00292 0.00298
Br4 -0.00012 -0.00086 0.00142
Br5 0.00061 -0.00078 -0.00224
Br6 -0.00288 0.00870 0.02267
Br7 0.00034 0.00015 0.00242
Br8 0.01010 0.00025 -0.01383
Br9 0.00054 0.00356 -0.00358
Br10 0.00007 -0.00177 -0.00060
Br11 -0.00041 0.00013 0.00145
Br12 0.00068 -0.00063 -0.00209
Br13 0.00029 -0.00166 0.00128
Br14 0.00039 0.00064 -0.00005
Br15 0.00095 -0.00111 -0.00424
Br16 0.00091 0.00557 0.00089
Br17 0.00290 -0.00218 0.00404
Br18 0.00066 0.00134 -0.00043
Br19 -0.00050 0.00168 -0.00076
Br20 -0.00022 -0.00142 -0.00091
Br21 -0.00045 -0.00159 0.00168
Br22 -0.00227 0.00163 -0.00332
Br23 0.00034 0.00026 -0.00086
Br24 -0.00050 -0.00061 0.00015
Br25 -0.00071 0.00018 0.00242
Br26 0.00063 0.00116 -0.00193
Br27 -0.00067 0.00027 0.00234
Br28 0.00016 0.00048 0.00000
Br29 -0.00150 -0.00273 -0.00277
Br30 -0.00137 0.00264 0.00204
Br31 -0.00203 -0.00270 0.00277
Br32 0.00035 0.00125 -0.00099
Br33 0.00007 0.00011 -0.00094
Br34 -0.00047 -0.00339 -0.00018
Br35 0.01426 -0.06889 -0.06056
Br36 0.00180 0.00129 -0.00184
Br37 0.00212 0.00724 0.00015
Br38 -0.00023 0.00152 0.00285
Br39 0.00040 0.00019 0.00082
Br40 -0.00040 -0.00052 -0.00092
Br41 0.00003 -0.00117 0.00089
Br42 0.00006 0.00031 0.00203
Pb1 -0.00061 0.00724 -0.00238
Pb2 0.00002 -0.00024 -0.00006
Pb3 -0.00005 0.00072 0.00036
Pb4 -0.00003 -0.00077 -0.00002
Pb5 -0.00041 -0.00007 -0.00057
Pb6 -0.00007 0.00041 0.00015

Br35 moved by 0.00057 -0.01499 0.00000
B1 0.00011 0.00035 -0.00102
B2 -0.00074 -0.00017 -0.00082
B3 -0.00133 0.00157 0.00042
B4 0.00044 -0.00088 -0.00013
B5 0.01789 -0.04377 -0.05485
B6 0.00114 0.00079 -0.00100
Cu1 0.00054 -0.00053 -0.00015
Cu2 0.00053 -0.00019 0.00004
Cu3 0.00004 -0.00082 0.00038
Cu4 -0.00042 0.00123 0.00018
Cu5 -0.00007 0.00030 -0.00013
Cu6 0.00032 0.00000 -0.00046
Br1 -0.00085 -0.00166 -0.00327
Br2 -0.00034 0.00425 0.00201
Br3 0.00094 -0.00284 0.00285
Br4 -0.00012 -0.00092 0.00131
Br5 0.00063 -0.00064 -0.00229
Br6 0.00250 -0.01994 -0.02517
Br7 0.00052 0.00015 0.00298
Br8 -0.00241 0.00879 0.00827
Br9 -0.00101 -0.00505 0.00110
Br10 0.00003 -0.00111 -0.00046
Br11 -0.00047 0.00012 0.00151
Br12 0.00069 -0.00056 -0.00211
Br13 0.00006 -0.00134 0.00126
Br14 0.00040 0.00057 0.00012
Br15 0.00104 -0.00117 -0.00449
Br16 0.00091 0.00543 0.00080
Br17 0.00282 -0.00208 0.00396
Br18 0.00065 0.00124 -0.00078
Br19 -0.00044 0.00150 -0.00086
Br20 0.00007 -0.00211 -0.00090
Br21 -0.00052 -0.00162 0.00185
Br22 -0.00179 0.00109 -0.00223
Br23 0.00033 0.00020 -0.00059
Br24 -0.00048 -0.00103 0.00019
Br25 -0.00042 0.00021 0.00170
Br26 0.00055 0.00140 -0.00201
Br27 -0.00064 0.00014 0.00227
Br28 -0.00001 0.00026 -0.00036
Br29 -0.00156 -0.00278 -0.00302
Br30 -0.00137 0.00261 0.00199
Br31 -0.00196 -0.00262 0.00266
Br32 0.00035 0.00131 -0.00104
Br33 0.00010 0.00003 -0.00095
Br34 -0.00058 -0.00321 -0.00059
Br35 -0.01642 0.07223 0.07144
Br36 0.00154 0.00095 -0.00156
Br37 -0.00142 -0.00251 -0.00401
Br38 -0.00018 -0.00047 -0.00020
Br39 0.00043 0.00005 0.00081
Br40 -0.00036 -0.00066 -0.00098
Br41 0.00003 -0.00124 0.00090
Br42 0.00001 0.00055 0.00187
Pb1 0.00055 -0.00452 0.00404
Pb2 0.00001 0.00013 0.00014
Pb3 -0.00004 0.00107 -0.00041
Pb4 -0.00002 -0.00096 0.00090
Pb5 -0.00012 -0.00118 -0.00135
Pb6 -0.00007 0.00005 0.00023

Br35 moved by -0.00030 -0.00359 0.01456
B1 0.00199 -0.00093 0.00282
B2 -0.00134 -0.00012 -0.00234
B3 -0.00167 0.00283 0.00279
B4 0.00101 -0.00119 -0.00157
B5 -0.04912 0.04025 0.15759
B6 0.00037 0.00062 -0.00276
Cu1 0.00049 0.00029 -0.00044
Cu2 0.00053 0.00055 -0.00069
Cu3 0.00038 -0.00097 -0.00055
Cu4 -0.00002 0.00053 -0.00033
Cu5 0.00006 -0.00010 -0.00029
Cu6 0.00032 0.00012 -0.00056
Br1 -0.00063 -0.00156 -0.00219
Br2 -0.00034 0.00436 0.00218
Br3 0.00134 -0.00327 0.00340
Br4 -0.00012 -0.00080 0.00174
Br5 0.00056 -0.00074 -0.00209
Br6 -0.00327 0.01072 0.00902
Br7 0.00004 0.00005 0.00112
Br8 -0.01669 -0.00148 0.03193
Br9 -0.00057 -0.00567 -0.00067
Br10 0.00012 -0.00484 0.00074
Br11 -0.00046 -0.00031 0.00191
Br12 0.00073 -0.00084 -0.00188
Br13 -0.00020 -0.00150 0.00181
Br14 0.00039 0.00018 -0.00007
Br15 0.00074 -0.00099 -0.00360
Br16 0.00092 0.00577 0.00106
Br17 0.00319 -0.00249 0.00444
Br18 0.00059 0.00153 0.00015
Br19 -0.00057 0.00178 -0.00071
Br20 -0.00028 -0.00163 -0.00132
Br21 -0.00021 -0.00201 0.00005
Br22 -0.00272 0.00220 -0.00415
Br23 0.00036 0.00008 -0.00136
Br24 -0.00050 -0.00056 0.00025
Br25 -0.00071 0.00041 0.00237
Br26 0.00050 0.00151 -0.00168
Br27 -0.00063 0.00035 0.00229
Br28 0.00002 0.00066 0.00047
Br29 -0.00120 -0.00258 -0.00191
Br30 -0.00138 0.00287 0.00227
Br31 -0.00223 -0.00294 0.00305
Br32 0.00036 0.00136 -0.00027
Br33 0.00007 -0.00024 -0.00082
Br34 -0.00087 -0.00391 -0.00076
Br35 0.06918 -0.04593 -0.20107
Br36 0.00186 0.00109 -0.00210
Br37 0.00013 0.00437 -0.00096
Br38 -0.00075 0.00210 0.00589
Br39 0.00044 0.00017 0.00074
Br40 -0.00045 -0.00057 -0.00081
Br41 0.00015 -0.00141 0.00085
Br42 0.00001 0.00032 0.00372
Pb1 0.00034 0.00337 -0.00191
Pb2 0.00002 -0.00019 -0.00076
Pb3 -0.00008 0.00153 0.00131
Pb4 0.00009 -0.00136 -0.00123
Pb5 -0.00017 -0.00207 -0.00238
Pb6 -0.00009 0.00119 -0.00176

Br35 moved by 0.00030 0.00359 -0.01456
B1 -0.00077 0.00033 -0.00348
B2 -0.00026 -0.00015 0.00045
B3 -0.00139 -0.00044 -0.00178
B4 0.00003 -0.00072 0.00087
B5 0.03932 -0.03388 -0.14944
B6 0.00177 0.00094 0.00042
Cu1 0.00059 -0.00148 0.00024
Cu2 0.00047 -0.00053 0.00085
Cu3 -0.00052 0.00005 0.00092
Cu4 -0.00051 0.00163 0.00028
Cu5 -0.00009 0.00036 -0.00011
Cu6 0.00038 -0.00036 -0.00038
Br1 -0.00103 -0.00177 -0.00418
Br2 -0.00033 0.00414 0.00186
Br3 0.00062 -0.00249 0.00242
Br4 -0.00012 -0.00097 0.00100
Br5 0.00068 -0.00068 -0.00245
Br6 0.00287 -0.02210 -0.01210
Br7 0.00083 0.00025 0.00430
Br8 0.02371 0.01026 -0.03653
Br9 0.00009 0.00409 -0.00172
Br10 -0.00002 0.00210 -0.00185
Br11 -0.00042 0.00055 0.00105
Br12 0.00065 -0.00035 -0.00232
Br13 0.00054 -0.00150 0.00072
Br14 0.00040 0.00107 0.00014
Br15 0.00125 -0.00129 -0.00513
Br16 0.00090 0.00523 0.00064
Br17 0.00252 -0.00176 0.00355
Br18 0.00073 0.00106 -0.00135
Br19 -0.00037 0.00140 -0.00091
Br20 0.00013 -0.00189 -0.00048
Br21 -0.00075 -0.00120 0.00348
Br22 -0.00134 0.00051 -0.00139
Br23 0.00031 0.00039 -0.00009
Br24 -0.00048 -0.00104 0.00010
Br25 -0.00043 -0.00002 0.00175
Br26 0.00069 0.00106 -0.00226
Br27 -0.00068 0.00006 0.00232
Br28 0.00014 0.00008 -0.00079
Br29 -0.00187 -0.00294 -0.00388
Br30 -0.00136 0.00237 0.00176
Br31 -0.00177 -0.00238 0.00238
Br32 0.00034 0.00120 -0.00177
Br33 0.00010 0.00037 -0.00108
Br34 -0.00018 -0.00266 0.00002
Br35 -0.06698 0.04424 0.20263
Br36 0.00149 0.00116 -0.00131
Br37 0.00065 0.00058 -0.00276
Br38 0.00036 -0.00111 -0.00331
Br39 0.00039 0.00006 0.00088
Br40 -0.00031 -0.00061 -0.00109
Br41 -0.00008 -0.00100 0.00093
Br42 0.00006 0.00052 0.00011
Pb1 -0.00039 -0.00073 0.00373
Pb2 0.00001 0.00005 0.00084
Pb3 -0.00001 0.00021 -0.00138
Pb4 -0.00013 -0.00033 0.00208
Pb5 -0.00037 0.00082 0.00042
Pb6 -0.00005 -0.00075 0.00219

Br36 moved by 0.01500 0.00000 0.00002
B1 0.00089 -0.00213 -0.00125
B2 -0.00066 -0.00007 -0.00051
B3 0.07020 0.05797 -0.05665
B4 0.00023 -0.00093 0.00028
B5 -0.00310 -0.00003 -0.00078
B6 0.00127 0.00084 -0.00066
Cu1 0.00033 0.00012 0.00011
Cu2 0.00050 0.00015 -0.00003
Cu3 -0.00001 -0.00063 0.00013
Cu4 -0.00020 0.00072 0.00000
Cu5 0.00017 -0.00047 0.00007
Cu6 0.00028 0.00020 -0.00004
Br1 -0.00090 -0.00170 -0.00347
Br2 -0.00032 0.00417 0.00196
Br3 0.00086 -0.00276 0.00275
Br4 -0.00012 -0.00102 0.00106
Br5 0.00063 -0.00065 -0.00227
Br6 -0.00004 -0.00519 -0.00133
Br7 0.00055 0.00043 0.00350
Br8 0.00384 0.00482 -0.00298
Br9 -0.00024 -0.00068 -0.00112
Br10 0.00005 -0.00133 -0.00060
Br11 -0.00051 -0.00007 0.00165
Br12 0.00079 -0.00080 -0.00217
Br13 0.00010 -0.00148 0.00132
Br14 0.00040 0.00042 0.00003
Br15 0.00113 -0.00121 -0.00476
Br16 0.00092 0.00542 0.00074
Br17 0.00277 -0.00203 0.00388
Br18 0.00066 0.00126 -0.00090
Br19 -0.00047 0.00185 -0.00089
Br20 0.00069 -0.00194 -0.00116
Br21 0.00442 0.00364 -0.01665
Br22 -0.00203 0.00154 -0.00278
Br23 0.00039 0.00006 -0.00066
Br24 -0.00047 -0.00147 -0.00041
Br25 -0.00061 0.00025 0.00212
Br26 0.00060 0.00140 -0.00201
Br27 -0.00071 0.00034 0.00234
Br28 0.00009 0.00049 -0.00084
Br29 -0.00163 -0.00282 -0.00325
Br30 -0.00135 0.00254 0.00195
Br31 -0.00185 -0.00248 0.00253
Br32 0.00035 0.00126 -0.00115
Br33 0.00014 -0.00006 -0.00101
Br34 0.00336 0.01412 -0.00517
Br35 -0.00131 0.00160 0.00598
Br36 -0.08126 -0.07738 0.07881
Br37 0.00044 0.00255 -0.00233
Br38 -0.00021 0.00121 0.00093
Br39 0.00044 0.00098 -0.00062
Br40 -0.00039 -0.00059 -0.00102
Br41 0.00128 -0.00109 0.00159
Br42 0.00003 0.00062 0.00187
Pb1 -0.00002 0.00088 0.00091
Pb2 0.00001 0.00026 0.00077
Pb3 -0.00006 0.00152 -0.00041
Pb4 -0.00002 -0.00121 0.00115
Pb5 -0.00023 -0.00156 0.00096
Pb6 -0.00007 0.00017 0.00050

Br36 moved by -0.01500 0.00000 -0.00002
B1 0.00034 0.00153 0.00063
B2 -0.00095 -0.00020 -0.00140
B3 -0.07216 -0.05279 0.05492
B4 0.00081 -0.00099 -0.00100
B5 -0.00271 0.00188 -0.00049
B6 0.00085 0.00071 -0.00170
Cu1 0.00075 -0.00131 -0.00031
Cu2 0.00049 -0.00013 0.00019
Cu3 -0.00013 -0.00030 0.00023
Cu4 -0.00033 0.00144 -0.00006
Cu5 -0.00020 0.00075 -0.00048
Cu6 0.00043 -0.00045 -0.00089
Br1 -0.00076 -0.00162 -0.00289
Br2 -0.00035 0.00433 0.00209
Br3 0.00111 -0.00301 0.00308
Br4 -0.00012 -0.00075 0.00168
Br5 0.00061 -0.00077 -0.00226
Br6 -0.00032 -0.00631 -0.00168
Br7 0.00031 -0.00013 0.00190
Br8 0.00379 0.00411 -0.00244
Br9 -0.00025 -0.00096 -0.00132
Br10 0.00005 -0.00152 -0.00047
Br11 -0.00037 0.00031 0.00131
Br12 0.00059 -0.00039 -0.00203
Br13 0.00024 -0.00152 0.00122
Br14 0.00039 0.00080 0.00004
Br15 0.00086 -0.00107 -0.00396
Br16 0.00090 0.00558 0.00097
Br17 0.00295 -0.00222 0.00412
Br18 0.00066 0.00133 -0.00029
Br19 -0.00047 0.00133 -0.00072
Br20 -0.00084 -0.00163 -0.00066
Br21 -0.00561 -0.00679 0.01992
Br22 -0.00203 0.00119 -0.00278
Br23 0.00028 0.00041 -0.00079
Br24 -0.00050 -0.00015 0.00076
Br25 -0.00053 0.00014 0.00201
Br26 0.00058 0.00116 -0.00193
Br27 -0.00061 0.00007 0.00227
Br28 0.00007 0.00026 0.00050
Br29 -0.00143 -0.00270 -0.00253
Br30 -0.00139 0.00271 0.00209
Br31 -0.00214 -0.00284 0.00291
Br32 0.00035 0.00130 -0.00088
Br33 0.00003 0.00020 -0.00088
Br34 -0.00466 -0.02052 0.00434
Br35 -0.00110 0.00134 0.00554
Br36 0.08400 0.07666 -0.07920
Br37 0.00032 0.00236 -0.00144
Br38 -0.00020 -0.00014 0.00181
Br39 0.00039 -0.00075 0.00225
Br40 -0.00037 -0.00059 -0.00088
Br41 -0.00122 -0.00129 0.00023
Br42 0.00003 0.00023 0.00200
Pb1 -0.00004 0.00174 0.00097
Pb2 0.00002 -0.00039 -0.00069
Pb3 -0.00003 0.00025 0.00036
Pb4 -0.00003 -0.00050 -0.00031
Pb5 -0.00031 0.00030 -0.00288
Pb6 -0.00007 0.00029 -0.00011

Br36 moved by -0.00057 0.01499 0.00000
B1 0.00032 -0.00155 -0.00160
B2 -0.00067 -0.00009 -0.00056
B3 0.05163 0.09214 -0.06804
B4 0.00024 -0.00092 0.00027
B5 -0.00353 -0.00070 -0.00012
B6 0.00127 0.00086 -0.00066
Cu1 0.00009 0.00043 0.00019
Cu2 0.00056 0.00015 -0.00017
Cu3 0.00004 -0.00074 0.00008
Cu4 -0.00017 0.00065 -0.00002
Cu5 0.00015 -0.00056 0.00016
Cu6 0.00038 -0.00012 0.00024
Br1 -0.00089 -0.00170 -0.00345
Br2 -0.00033 0.00419 0.00197
Br3 0.00086 -0.00276 0.00275
Br4 -0.00012 -0.00099 0.00112
Br5 0.00062 -0.00061 -0.00224
Br6 0.00010 -0.00479 -0.00132
Br7 0.00060 0.00051 0.00366
Br8 0.00421 0.00496 -0.00354
Br9 -0.00023 -0.00064 -0.00119
Br10 0.00005 -0.00122 -0.00062
Br11 -0.00059 -0.00027 0.00169
Br12 0.00079 -0.00092 -0.00220
Br13 0.00007 -0.00146 0.00134
Br14 0.00040 0.00048 0.00005
Br15 0.00113 -0.00121 -0.00474
Br16 0.00092 0.00542 0.00073
Br17 0.00277 -0.00204 0.00389
Br18 0.00066 0.00125 -0.00092
Br19 -0.00048 0.00193 -0.00092
Br20 -0.00108 0.00163 0.00056
Br21 0.00302 -0.00706 -0.00174
Br22 -0.00230 0.00211 -0.00296
Br23 0.00032 -0.00012 -0.00085
Br24 -0.00048 -0.00132 -0.00011
Br25 -0.00061 0.00028 0.00213
Br26 0.00060 0.00144 -0.00199
Br27 -0.00074 0.00035 0.00240
Br28 0.00010 0.00046 -0.00087
Br29 -0.00163 -0.00282 -0.00326
Br30 -0.00135 0.00253 0.00194
Br31 -0.00186 -0.00249 0.00254
Br32 0.00035 0.00127 -0.00115
Br33 0.00011 -0.00001 -0.00103
Br34 0.01914 0.02774 -0.00942
Br35 -0.00125 0.00164 0.00576
Br36 -0.07418 -0.11971 0.07961
Br37 0.00042 0.00214 -0.00278
Br38 -0.00021 0.00093 0.00090
Br39 0.00088 0.00173 -0.00148
Br40 -0.00039 -0.00068 -0.00097
Br41 0.00074 -0.00119 0.00125
Br42 0.00003 0.00064 0.00181
Pb1 -0.00002 0.00076 0.00117
Pb2 0.00001 0.00025 0.00062
Pb3 -0.00005 0.00137 -0.00040
Pb4 -0.00002 -0.00116 0.00118
Pb5 -0.00032 -0.00046 0.00081
Pb6 -0.00007 0.00010 0.00051

Br36 moved by 0.00057 -0.01499 0.00000
B1 0.00093 0.00098 0.00101
B2 -0.00094 -0.00018 -0.00135
B3 -0.05147 -0.08775 0.06534
B4 0.00081 -0.00100 -0.00099
B5 -0.00228 0.00256 -0.00114
B6 0.00086 0.00069 -0.00170
Cu1 0.00098 -0.00161 -0.00038
Cu2 0.00043 -0.00012 0.00033
Cu3 -0.00018 -0.00018 0.00029
Cu4 -0.00035 0.00152 -0.00003
Cu5 -0.00019 0.00083 -0.00056
Cu6 0.00032 -0.00016 -0.00118
Br1 -0.00077 -0.00162 -0.00291
Br2 -0.00035 0.00431 0.00208
Br3 0.00111 -0.00300 0.00308
Br4 -0.00012 -0.00078 0.00162
Br5 0.00063 -0.00081 -0.00229
Br6 -0.00046 -0.00671 -0.00169
Br7 0.00026 -0.00022 0.00171
Br8 0.00342 0.00396 -0.00187
Br9 -0.00026 -0.00100 -0.00125
Br10 0.00005 -0.00163 -0.00045
Br11 -0.00028 0.00051 0.00127
Br12 0.00058 -0.00027 -0.00200
Br13 0.00027 -0.00155 0.00120
Br14 0.00039 0.00075 0.00002
Br15 0.00086 -0.00107 -0.00398
Br16 0.00090 0.00560 0.00097
Br17 0.00294 -0.00222 0.00411
Br18 0.00065 0.00134 -0.00027
Br19 -0.00046 0.00125 -0.00069
Br20 0.00099 -0.00531 -0.00242
Br21 -0.00409 0.00374 0.00553
Br22 -0.00175 0.00058 -0.00259
Br23 0.00035 0.00059 -0.00061
Br24 -0.00050 -0.00028 0.00046
Br25 -0.00053 0.00011 0.00200
Br26 0.00059 0.00112 -0.00194
Br27 -0.00057 0.00006 0.00221
Br28 0.00006 0.00029 0.00054
Br29 -0.00143 -0.00269 -0.00253
Br30 -0.00139 0.00272 0.00209
Br31 -0.00213 -0.00284 0.00290
Br32 0.00035 0.00130 -0.00088
Br33 0.00006 0.00016 -0.00087
Br34 -0.01963 -0.03356 0.00842
Br35 -0.00116 0.00130 0.00576
Br36 0.07380 0.11955 -0.07932
Br37 0.00034 0.00276 -0.00098
Br38 -0.00020 0.00012 0.00185
Br39 -0.00007 -0.00152 0.00317
Br40 -0.00037 -0.00048 -0.00093
Br41 -0.00066 -0.00122 0.00050
Br42 0.00003 0.00021 0.00206
Pb1 -0.00003 0.00187 0.00071
Pb2 0.00002 -0.00038 -0.00055
Pb3 -0.00005 0.00038 0.00037
Pb4 -0.00003 -0.00054 -0.00035
Pb5 -0.00021 -0.00079 -0.00276
Pb6 -0.00007 0.00036 -0.00011

Br36 moved by -0.00030 -0.00359 0.01456
B1 0.00002 0.00336 0.00164
B2 -0.00100 -0.00027 -0.00162
B3 -0.06684 -0.08630 0.10582
B4 0.00094 -0.00100 -0.00127
B5 -0.00272 0.00217 -0.00019
B6 0.00074 0.00074 -0.00192
Cu1 0.00088 -0.00160 -0.00054
Cu2 0.00050 -0.00025 0.00022
Cu3 -0.00013 -0.00028 0.00020
Cu4 -0.00030 0.00145 -0.00013
Cu5 -0.00013 0.00052 -0.00039
Cu6 0.00035 0.00017 -0.00100
Br1 -0.00073 -0.00159 -0.00275
Br2 -0.00037 0.00440 0.00212
Br3 0.00118 -0.00309 0.00315
Br4 -0.00011 -0.00066 0.00186
Br5 0.00060 -0.00075 -0.00227
Br6 -0.00036 -0.00654 -0.00180
Br7 0.00021 -0.00063 0.00089
Br8 0.00366 0.00419 -0.00236
Br9 -0.00026 -0.00108 -0.00150
Br10 0.00004 -0.00147 -0.00054
Br11 -0.00031 0.00036 0.00121
Br12 0.00056 -0.00021 -0.00190
Br13 0.00025 -0.00150 0.00122
Br14 0.00039 0.00097 0.00008
Br15 0.00080 -0.00103 -0.00379
Br16 0.00090 0.00561 0.00101
Br17 0.00298 -0.00225 0.00416
Br18 0.00065 0.00132 -0.00016
Br19 -0.00048 0.00135 -0.00071
Br20 0.00034 -0.00351 -0.00137
Br21 -0.02024 -0.00962 0.03415
Br22 -0.00176 0.00049 -0.00260
Br23 0.00028 0.00068 -0.00081
Br24 -0.00045 0.00022 0.00101
Br25 -0.00054 0.00014 0.00204
Br26 0.00057 0.00117 -0.00189
Br27 -0.00065 0.00012 0.00231
Br28 0.00007 0.00013 0.00081
Br29 -0.00138 -0.00268 -0.00238
Br30 -0.00138 0.00271 0.00211
Br31 -0.00220 -0.00292 0.00300
Br32 0.00035 0.00131 -0.00085
Br33 0.00013 0.00009 -0.00085
Br34 -0.00899 -0.01602 -0.00309
Br35 -0.00106 0.00129 0.00533
Br36 0.09562 0.10905 -0.14138
Br37 0.00026 0.00198 -0.00120
Br38 -0.00019 -0.00059 0.00202
Br39 -0.00059 -0.00210 0.00403
Br40 -0.00034 -0.00064 -0.00093
Br41 0.00075 0.00040 0.00417
Br42 0.00003 0.00014 0.00192
Pb1 -0.00004 0.00195 0.00129
Pb2 0.00001 -0.00057 -0.00116
Pb3 -0.00003 -0.00042 0.00052
Pb4 -0.00003 -0.00025 -0.00063
Pb5 -0.00040 0.00111 -0.00413
Pb6 -0.00007 0.00023 -0.00017

Br36 moved by 0.00030 0.00359 -0.01456
B1 0.00122 -0.00396 -0.00227
B2 -0.00061 0.00000 -0.00030
B3 0.06929 0.09478 -0.10920
B4 0.00011 -0.00091 0.00055
B5 -0.00310 -0.00031 -0.00107
B6 0.00139 0.00081 -0.00045
Cu1 0.00020 0.00040 0.00033
Cu2 0.00050 0.00026 -0.00006
Cu3 -0.00001 -0.00065 0.00016
Cu4 -0.00022 0.00071 0.00008
Cu5 0.00009 -0.00025 0.00000
Cu6 0.00034 -0.00040 0.00006
Br1 -0.00093 -0.00173 -0.00360
Br2 -0.00031 0.00411 0.00193
Br3 0.00079 -0.00268 0.00268
Br4 -0.00013 -0.00111 0.00088
Br5 0.00064 -0.00066 -0.00226
Br6 0.00000 -0.00497 -0.00121
Br7 0.00065 0.00093 0.00451
Br8 0.00398 0.00473 -0.00306
Br9 -0.00023 -0.00056 -0.00093
Br10 0.00005 -0.00138 -0.00053
Br11 -0.00057 -0.00011 0.00174
Br12 0.00081 -0.00096 -0.00229
Br13 0.00009 -0.00150 0.00133
Br14 0.00040 0.00025 0.00000
Br15 0.00119 -0.00124 -0.00492
Br16 0.00092 0.00540 0.00069
Br17 0.00274 -0.00201 0.00383
Br18 0.00066 0.00126 -0.00102
Br19 -0.00046 0.00183 -0.00090
Br20 -0.00049 0.00001 -0.00039
Br21 0.01991 0.00657 -0.03149
Br22 -0.00231 0.00224 -0.00296
Br23 0.00039 -0.00020 -0.00063
Br24 -0.00053 -0.00184 -0.00066
Br25 -0.00060 0.00025 0.00209
Br26 0.00062 0.00140 -0.00205
Br27 -0.00067 0.00029 0.00230
Br28 0.00008 0.00062 -0.00114
Br29 -0.00167 -0.00284 -0.00341
Br30 -0.00136 0.00254 0.00193
Br31 -0.00180 -0.00241 0.00244
Br32 0.00035 0.00125 -0.00118
Br33 0.00005 0.00005 -0.00104
Br34 0.00795 0.00932 0.00245
Br35 -0.00135 0.00165 0.00619
Br36 -0.09842 -0.11289 0.14287
Br37 0.00050 0.00292 -0.00255
Br38 -0.00021 0.00165 0.00073
Br39 0.00137 0.00225 -0.00227
Br40 -0.00041 -0.00054 -0.00098
Br41 -0.00066 -0.00276 -0.00229
Br42 0.00003 0.00071 0.00195
Pb1 -0.00001 0.00067 0.00059
Pb2 0.00002 0.00045 0.00122
Pb3 -0.00007 0.00218 -0.00059
Pb4 -0.00001 -0.00146 0.00145
Pb5 -0.00013 -0.00238 0.00220
Pb6 -0.00008 0.00022 0.00055

Br37 moved by 0.01500 0.00000 0.00002
B1 0.00061 -0.00030 -0.00034
B2 -0.00080 -0.00013 -0.00093
B3 -0.00135 0.00116 0.00060
B4 0.00046 -0.00097 -0.00034
B5 -0.00244 0.00082 -0.00045
B6 0.00107 0.00078 -0.00118
Cu1 0.00054 -0.00060 -0.00010
Cu2 0.00049 0.00001 0.00008
Cu3 -0.00007 -0.00046 0.00019
Cu4 -0.00026 0.00108 -0.00003
Cu5 -0.00002 0.00013 -0.00020
Cu6 0.00035 -0.00012 -0.00047
Br1 -0.00083 -0.00166 -0.00319
Br2 -0.00034 0.00425 0.00202
Br3 0.00098 -0.00288 0.00292
Br4 -0.00015 -0.00088 0.00135
Br5 0.00062 -0.00071 -0.00227
Br6 -0.00037 -0.00573 -0.00154
Br7 0.00044 0.00015 0.00272
Br8 0.00387 0.00445 -0.00273
Br9 -0.00021 -0.00081 -0.00122
Br10 0.00005 -0.00145 -0.00054
Br11 -0.00044 0.00012 0.00148
Br12 0.00069 -0.00059 -0.00210
Br13 0.00017 -0.00150 0.00127
Br14 0.00035 0.00059 0.00003
Br15 0.00107 -0.00113 -0.00442
Br16 0.00092 0.00550 0.00085
Br17 0.00285 -0.00213 0.00399
Br18 0.00142 0.00129 -0.00057
Br19 -0.00047 0.00159 -0.00081
Br20 -0.00007 -0.00176 -0.00090
Br21 0.00179 -0.00049 0.00163
Br22 -0.00202 0.00135 -0.00277
Br23 0.00036 0.00025 -0.00070
Br24 -0.00097 -0.00114 0.00011
Br25 -0.00057 0.00019 0.00206
Br26 0.00059 0.00128 -0.00197
Br27 -0.00066 0.00021 0.00231
Br28 0.01083 0.00033 -0.00026
Br29 -0.00152 -0.00276 -0.00290
Br30 -0.00136 0.00262 0.00202
Br31 -0.00199 -0.00266 0.00272
Br32 0.00035 0.00128 -0.00102
Br33 0.00009 0.00007 -0.00095
Br34 0.00100 -0.00335 -0.00106
Br35 0.00114 0.00339 0.00602
Br36 0.00173 0.00117 -0.00182
Br37 -0.04580 -0.00009 -0.00126
Br38 0.00257 0.00066 0.00144
Br39 0.00041 0.00012 0.00082
Br40 -0.00038 -0.00059 -0.00095
Br41 0.00003 -0.00121 0.00089
Br42 0.00005 0.00042 0.00193
Pb1 0.00000 0.00135 0.00095
Pb2 0.00015 -0.00008 0.00008
Pb3 -0.00011 0.00096 -0.00011
Pb4 -0.00031 -0.00088 0.00039
Pb5 0.02553 -0.00076 -0.00098
Pb6 -0.00007 0.00025 0.00021

Br37 moved by -0.01500 0.00000 -0.00002
B1 0.00063 -0.00030 -0.00030
B2 -0.00081 -0.00014 -0.00096
B3 -0.00170 0.00122 0.00044
B4 0.00058 -0.00095 -0.00035
B5 -0.00337 0.00107 -0.00081
B6 0.00107 0.00077 -0.00117
Cu1 0.00054 -0.00059 -0.00010
Cu2 0.00050 0.00001 0.00008
Cu3 -0.00007 -0.00047 0.00018
Cu4 -0.00026 0.00108 -0.00003
Cu5 -0.00002 0.00013 -0.00020
Cu6 0.00035 -0.00012 -0.00047
Br1 -0.00083 -0.00166 -0.00317
Br2 -0.00034 0.00426 0.00203
Br3 0.00098 -0.00288 0.00291
Br4 -0.00009 -0.00089 0.00138
Br5 0.00062 -0.00071 -0.00226
Br6 0.00000 -0.00578 -0.00147
Br7 0.00043 0.00015 0.00269
Br8 0.00375 0.00446 -0.00269
Br9 -0.00028 -0.00082 -0.00120
Br10 0.00005 -0.00140 -0.00053
Br11 -0.00044 0.00012 0.00148
Br12 0.00069 -0.00059 -0.00210
Br13 0.00017 -0.00150 0.00127
Br14 0.00044 0.00063 0.00004
Br15 0.00093 -0.00115 -0.00431
Br16 0.00090 0.00551 0.00085
Br17 0.00286 -0.00213 0.00400
Br18 -0.00011 0.00131 -0.00063
Br19 -0.00047 0.00159 -0.00081
Br20 -0.00008 -0.00176 -0.00091
Br21 -0.00274 -0.00280 0.00193
Br22 -0.00204 0.00136 -0.00279
Br23 0.00031 0.00022 -0.00074
Br24 0.00000 -0.00053 0.00024
Br25 -0.00057 0.00020 0.00206
Br26 0.00059 0.00128 -0.00197
Br27 -0.00066 0.00021 0.00230
Br28 -0.01067 0.00046 -0.00021
Br29 -0.00154 -0.00276 -0.00290
Br30 -0.00138 0.00262 0.00202
Br31 -0.00200 -0.00266 0.00271
Br32 0.00035 0.00129 -0.00101
Br33 0.00009 0.00007 -0.00095
Br34 -0.00204 -0.00325 0.00037
Br35 -0.00357 -0.00033 0.00554
Br36 0.00161 0.00108 -0.00159
Br37 0.04658 0.00579 -0.00063
Br38 -0.00298 0.00050 0.00123
Br39 0.00041 0.00012 0.00081
Br40 -0.00038 -0.00059 -0.00095
Br41 0.00003 -0.00120 0.00089
Br42 0.00002 0.00044 0.00195
Pb1 -0.00005 0.00127 0.00090
Pb2 -0.00012 -0.00002 0.00001
Pb3 0.00001 0.00083 0.00003
Pb4 0.00027 -0.00088 0.00045
Pb5 -0.02609 -0.00138 -0.00277
Pb6 -0.00007 0.00021 0.00018

Br37 moved by -0.00057 0.01499 0.00000
B1 0.00083 -0.00070 -0.00018
B2 -0.00083 -0.00025 -0.00116
B3 -0.00189 0.00443 0.00348
B4 0.00077 -0.00108 -0.00085
B5 -0.00237 0.00069 -0.00325
B6 0.00102 0.00087 -0.00121
Cu1 0.00052 -0.00044 -0.00014
Cu2 0.00051 0.00008 -0.00003
Cu3 -0.00001 -0.00055 0.00006
Cu4 -0.00021 0.00097 -0.00010
Cu5 0.00000 0.00008 -0.00022
Cu6 0.00034 -0.00004 -0.00047
Br1 -0.00079 -0.00163 -0.00307
Br2 -0.00036 0.00436 0.00208
Br3 0.00101 -0.00293 0.00294
Br4 -0.00011 -0.00074 0.00162
Br5 0.00061 -0.00070 -0.00224
Br6 -0.00017 -0.00492 -0.00080
Br7 0.00042 0.00017 0.00261
Br8 0.00371 0.00422 -0.00228
Br9 -0.00022 -0.00066 -0.00155
Br10 0.00004 -0.00085 -0.00071
Br11 -0.00045 0.00006 0.00154
Br12 0.00070 -0.00064 -0.00208
Br13 0.00013 -0.00151 0.00132
Br14 0.00040 0.00111 0.00003
Br15 0.00086 -0.00105 -0.00414
Br16 0.00089 0.00559 0.00094
Br17 0.00287 -0.00214 0.00402
Br18 0.00062 0.00062 -0.00102
Br19 -0.00050 0.00163 -0.00078
Br20 -0.00014 -0.00154 -0.00082
Br21 0.00069 0.00220 -0.00217
Br22 -0.00216 0.00153 -0.00297
Br23 0.00034 0.00036 -0.00069
Br24 -0.00041 -0.00058 0.00001
Br25 -0.00060 0.00023 0.00212
Br26 0.00058 0.00132 -0.00192
Br27 -0.00066 0.00024 0.00231
Br28 -0.00050 -0.00066 0.00442
Br29 -0.00153 -0.00278 -0.00284
Br30 -0.00137 0.00259 0.00200
Br31 -0.00211 -0.00277 0.00291
Br32 0.00035 0.00132 -0.00105
Br33 0.00009 0.00002 -0.00093
Br34 -0.00075 -0.00470 -0.00150
Br35 -0.00010 0.00641 0.00898
Br36 0.00176 0.00081 -0.00226
Br37 -0.00083 -0.02334 -0.02464
Br38 -0.00039 -0.00062 -0.00377
Br39 0.00042 0.00013 0.00079
Br40 -0.00039 -0.00060 -0.00092
Br41 0.00004 -0.00126 0.00087
Br42 0.00005 0.00052 0.00157
Pb1 -0.00004 0.00052 0.00206
Pb2 0.00001 -0.00108 -0.00050
Pb3 -0.00003 0.00006 0.00005
Pb4 -0.00003 0.00206 0.00187
Pb5 -0.00057 0.01582 0.02234
Pb6 -0.00006 -0.00023 0.00032

Br37 moved by 0.00057 -0.01499 0.00000
B1 0.00041 0.00010 -0.00044
B2 -0.00078 -0.00002 -0.00075
B3 -0.00116 -0.00199 -0.00242
B4 0.00027 -0.00083 0.00013
B5 -0.00344 0.00116 0.00195
B6 0.00111 0.00069 -0.00115
Cu1 0.00055 -0.00074 -0.00006
Cu2 0.00049 -0.00006 0.00018
Cu3 -0.00013 -0.00038 0.00030
Cu4 -0.00031 0.00118 0.00004
Cu5 -0.00003 0.00018 -0.00018
Cu6 0.00036 -0.00020 -0.00047
Br1 -0.00087 -0.00169 -0.00329
Br2 -0.00031 0.00415 0.00197
Br3 0.00095 -0.00284 0.00289
Br4 -0.00013 -0.00103 0.00112
Br5 0.00063 -0.00072 -0.00229
Br6 -0.00019 -0.00656 -0.00220
Br7 0.00045 0.00013 0.00279
Br8 0.00393 0.00470 -0.00313
Br9 -0.00027 -0.00097 -0.00089
Br10 0.00006 -0.00199 -0.00037
Br11 -0.00043 0.00018 0.00142
Br12 0.00068 -0.00055 -0.00212
Br13 0.00021 -0.00149 0.00122
Br14 0.00039 0.00013 0.00004
Br15 0.00113 -0.00123 -0.00458
Br16 0.00093 0.00542 0.00076
Br17 0.00284 -0.00212 0.00398
Br18 0.00070 0.00196 -0.00017
Br19 -0.00045 0.00155 -0.00083
Br20 -0.00001 -0.00198 -0.00099
Br21 -0.00168 -0.00556 0.00576
Br22 -0.00190 0.00119 -0.00259
Br23 0.00033 0.00011 -0.00077
Br24 -0.00057 -0.00099 0.00033
Br25 -0.00054 0.00016 0.00201
Br26 0.00061 0.00125 -0.00201
Br27 -0.00066 0.00018 0.00230
Br28 0.00066 0.00138 -0.00471
Br29 -0.00153 -0.00273 -0.00295
Br30 -0.00137 0.00266 0.00204
Br31 -0.00188 -0.00256 0.00253
Br32 0.00035 0.00124 -0.00098
Br33 0.00008 0.00012 -0.00096
Br34 -0.00030 -0.00190 0.00072
Br35 -0.00227 -0.00330 0.00263
Br36 0.00158 0.00143 -0.00115
Br37 0.00150 0.02776 0.02082
Br38 -0.00002 0.00172 0.00642
Br39 0.00040 0.00011 0.00084
Br40 -0.00037 -0.00058 -0.00098
Br41 0.00002 -0.00115 0.00091
Br42 0.00002 0.00033 0.00229
Pb1 -0.00001 0.00208 -0.00017
Pb2 0.00002 0.00094 0.00057
Pb3 -0.00006 0.00169 -0.00009
Pb4 -0.00001 -0.00373 -0.00101
Pb5 0.00010 -0.01668 -0.02435
Pb6 -0.00008 0.00068 0.00008

Br37 moved by -0.00030 -0.00359 0.01456
B1 0.00074 0.00028 0.00057
B2 -0.00099 -0.00021 -0.00153
B3 -0.00058 0.00373 -0.00065
B4 0.00110 -0.00141 -0.00177
B5 -0.00317 -0.00030 -0.00189
B6 0.00060 0.00097 -0.00209
Cu1 0.00062 -0.00053 -0.00048
Cu2 0.00062 -0.00007 -0.00021
Cu3 0.00004 -0.00062 -0.00004
Cu4 -0.00019 0.00103 -0.00019
Cu5 0.00000 0.00031 -0.00041
Cu6 0.00038 0.00016 -0.00078
Br1 -0.00074 -0.00161 -0.00278
Br2 -0.00037 0.00439 0.00209
Br3 0.00127 -0.00321 0.00327
Br4 -0.00012 -0.00065 0.00167
Br5 0.00056 -0.00066 -0.00218
Br6 -0.00001 -0.00482 -0.00105
Br7 0.00032 -0.00003 0.00213
Br8 0.00410 0.00467 -0.00282
Br9 -0.00022 -0.00081 -0.00213
Br10 0.00004 -0.00120 -0.00087
Br11 -0.00052 0.00011 0.00163
Br12 0.00068 -0.00059 -0.00196
Br13 0.00013 -0.00147 0.00134
Br14 0.00038 0.00146 -0.00059
Br15 0.00066 -0.00091 -0.00362
Br16 0.00090 0.00589 0.00114
Br17 0.00297 -0.00225 0.00413
Br18 0.00066 0.00102 0.00019
Br19 -0.00052 0.00156 -0.00073
Br20 -0.00004 -0.00198 -0.00119
Br21 -0.00113 -0.00481 0.00317
Br22 -0.00209 0.00132 -0.00299
Br23 0.00033 -0.00011 -0.00176
Br24 -0.00064 0.00219 -0.00016
Br25 -0.00060 0.00026 0.00214
Br26 0.00055 0.00133 -0.00184
Br27 -0.00064 0.00019 0.00233
Br28 -0.00003 -0.00049 0.00566
Br29 -0.00136 -0.00269 -0.00220
Br30 -0.00136 0.00257 0.00209
Br31 -0.00224 -0.00292 0.00311
Br32 0.00035 0.00124 -0.00101
Br33 0.00007 0.00000 -0.00084
Br34 -0.00133 -0.00549 0.00302
Br35 -0.00134 0.00228 0.00640
Br36 0.00121 0.00030 -0.00112
Br37 0.00178 -0.01307 -0.06057
Br38 -0.00019 -0.00326 0.00516
Br39 0.00042 0.00001 0.00094
Br40 -0.00040 -0.00069 -0.00079
Br41 -0.00004 -0.00130 0.00104
Br42 0.00005 -0.00045 0.00130
Pb1 -0.00005 0.00166 0.00355
Pb2 0.00007 -0.00202 -0.00052
Pb3 -0.00005 -0.00012 0.00217
Pb4 -0.00007 0.00194 -0.00095
Pb5 -0.00050 0.01942 0.04425
Pb6 -0.00007 0.00045 0.00020

Br37 moved by 0.00030 0.00359 -0.01456
B1 0.00050 -0.00086 -0.00119
B2 -0.00062 -0.00006 -0.00038
B3 -0.00246 -0.00126 0.00170
B4 -0.00005 -0.00050 0.00105
B5 -0.00266 0.00213 0.00064
B6 0.00153 0.00058 -0.00028
Cu1 0.00046 -0.00066 0.00027
Cu2 0.00038 0.00009 0.00036
Cu3 -0.00017 -0.00031 0.00040
Cu4 -0.00033 0.00112 0.00013
Cu5 -0.00003 -0.00005 0.00001
Cu6 0.00031 -0.00040 -0.00016
Br1 -0.00092 -0.00171 -0.00358
Br2 -0.00031 0.00412 0.00195
Br3 0.00070 -0.00256 0.00256
Br4 -0.00012 -0.00112 0.00106
Br5 0.00068 -0.00076 -0.00235
Br6 -0.00035 -0.00667 -0.00196
Br7 0.00054 0.00033 0.00326
Br8 0.00354 0.00426 -0.00260
Br9 -0.00027 -0.00083 -0.00031
Br10 0.00005 -0.00165 -0.00021
Br11 -0.00036 0.00013 0.00133
Br12 0.00069 -0.00060 -0.00224
Br13 0.00021 -0.00153 0.00121
Br14 0.00041 -0.00023 0.00065
Br15 0.00133 -0.00137 -0.00509
Br16 0.00092 0.00512 0.00056
Br17 0.00274 -0.00200 0.00386
Br18 0.00065 0.00157 -0.00137
Br19 -0.00042 0.00162 -0.00088
Br20 -0.00011 -0.00155 -0.00062
Br21 0.00017 0.00155 0.00033
Br22 -0.00197 0.00140 -0.00257
Br23 0.00034 0.00058 0.00029
Br24 -0.00033 -0.00380 0.00050
Br25 -0.00054 0.00013 0.00199
Br26 0.00064 0.00124 -0.00209
Br27 -0.00067 0.00022 0.00228
Br28 0.00019 0.00123 -0.00601
Br29 -0.00169 -0.00283 -0.00358
Br30 -0.00138 0.00268 0.00195
Br31 -0.00175 -0.00241 0.00233
Br32 0.00035 0.00132 -0.00102
Br33 0.00011 0.00014 -0.00106
Br34 0.00025 -0.00116 -0.00364
Br35 -0.00108 0.00065 0.00511
Br36 0.00213 0.00193 -0.00229
Br37 -0.00104 0.01876 0.05738
Br38 -0.00020 0.00439 -0.00252
Br39 0.00041 0.00022 0.00069
Br40 -0.00036 -0.00049 -0.00111
Br41 0.00010 -0.00111 0.00074
Br42 0.00002 0.00129 0.00256
Pb1 0.00000 0.00097 -0.00165
Pb2 -0.00003 0.00188 0.00059
Pb3 -0.00005 0.00188 -0.00220
Pb4 0.00002 -0.00363 0.00177
Pb5 0.00000 -0.02145 -0.04677
Pb6 -0.00008 0.00001 0.00019

Br38 moved by 0.01500 0.00000 0.00002
B1 0.00062 -0.00027 -0.00028
B2 -0.00080 -0.00014 -0.00096
B3 -0.00151 0.00121 0.00049
B4 0.00054 -0.00096 -0.00032
B5 -0.00331 0.00089 -0.00061
B6 0.00107 0.00076 -0.00117
Cu1 0.00054 -0.00060 -0.00010
Cu2 0.00050 0.00000 0.00008
Cu3 -0.00007 -0.00047 0.00019
Cu4 -0.00026 0.00108 -0.00002
Cu5 -0.00002 0.00014 -0.00019
Cu6 0.00035 -0.00012 -0.00046
Br1 -0.00083 -0.00166 -0.00318
Br2 -0.00034 0.00425 0.00203
Br3 0.00097 -0.00288 0.00290
Br4 -0.00016 -0.00088 0.00136
Br5 0.00062 -0.00071 -0.00227
Br6 -0.00013 -0.00579 -0.00152
Br7 0.00042 0.00015 0.00268
Br8 0.00383 0.00448 -0.00267
Br9 -0.00069 -0.00079 -0.00134
Br10 0.00016 -0.00171 -0.00040
Br11 -0.00044 0.00012 0.00148
Br12 0.00069 -0.00059 -0.00210
Br13 0.00017 -0.00150 0.00127
Br14 0.00045 0.00055 0.00006
Br15 0.00111 -0.00104 -0.00439
Br16 0.00089 0.00549 0.00084
Br17 0.00286 -0.00213 0.00400
Br18 0.01149 0.00108 -0.00054
Br19 -0.00047 0.00159 -0.00081
Br20 -0.00007 -0.00178 -0.00091
Br21 -0.00043 -0.00158 0.00179
Br22 -0.00203 0.00136 -0.00278
Br23 0.00034 0.00023 -0.00073
Br24 -0.00037 -0.00083 0.00017
Br25 -0.00057 0.00020 0.00206
Br26 0.00059 0.00128 -0.00197
Br27 -0.00066 0.00020 0.00230
Br28 0.00339 0.00028 -0.00019
Br29 -0.00150 -0.00276 -0.00293
Br30 -0.00132 0.00267 0.00199
Br31 -0.00199 -0.00266 0.00272
Br32 0.00037 0.00130 -0.00099
Br33 0.00009 0.00007 -0.00095
Br34 -0.00050 -0.00330 -0.00040
Br35 -0.00108 0.00145 0.00518
Br36 0.00167 0.00112 -0.00170
Br37 0.00316 0.00233 -0.00180
Br38 -0.02163 0.00052 0.00295
Br39 0.00041 0.00012 0.00081
Br40 -0.00038 -0.00059 -0.00095
Br41 0.00003 -0.00120 0.00089
Br42 0.00037 0.00093 0.00171
Pb1 0.00037 0.00114 0.00096
Pb2 0.00004 0.00001 0.00005
Pb3 -0.00006 0.00096 -0.00003
Pb4 0.00245 -0.00075 -0.00034
Pb5 0.00113 -0.00046 -0.00102
Pb6 -0.00008 0.00017 0.00007

Br38 moved by -0.01500 0.00000 -0.00002
B1 0.00062 -0.00032 -0.00034
B2 -0.00080 -0.00014 -0.00095
B3 -0.00155 0.00123 0.00057
B4 0.00050 -0.00094 -0.00037
B5 -0.00252 0.00096 -0.00063
B6 0.00107 0.00080 -0.00116
Cu1 0.00054 -0.00059 -0.00010
Cu2 0.00050 0.00002 0.00008
Cu3 -0.00007 -0.00046 0.00018
Cu4 -0.00026 0.00107 -0.00003
Cu5 -0.00001 0.00013 -0.00020
Cu6 0.00035 -0.00012 -0.00047
Br1 -0.00083 -0.00166 -0.00318
Br2 -0.00034 0.00426 0.00202
Br3 0.00099 -0.00288 0.00292
Br4 -0.00008 -0.00088 0.00138
Br5 0.00062 -0.00071 -0.00226
Br6 -0.00023 -0.00571 -0.00150
Br7 0.00044 0.00015 0.00272
Br8 0.00380 0.00445 -0.00276
Br9 0.00020 -0.00084 -0.00110
Br10 -0.00007 -0.00115 -0.00066
Br11 -0.00044 0.00012 0.00148
Br12 0.00069 -0.00059 -0.00210
Br13 0.00017 -0.00150 0.00127
Br14 0.00034 0.00067 0.00002
Br15 0.00089 -0.00124 -0.00434
Br16 0.00093 0.00551 0.00086
Br17 0.00286 -0.00213 0.00400
Br18 -0.01018 0.00143 -0.00072
Br19 -0.00047 0.00159 -0.00081
Br20 -0.00008 -0.00174 -0.00089
Br21 -0.00053 -0.00163 0.00171
Br22 -0.00203 0.00136 -0.00278
Br23 0.00033 0.00024 -0.00072
Br24 -0.00061 -0.00075 0.00019
Br25 -0.00057 0.00019 0.00207
Br26 0.00059 0.00128 -0.00197
Br27 -0.00066 0.00021 0.00231
Br28 -0.00324 0.00035 -0.00016
Br29 -0.00156 -0.00277 -0.00289
Br30 -0.00142 0.00258 0.00205
Br31 -0.00200 -0.00266 0.00272
Br32 0.00033 0.00127 -0.00103
Br33 0.00009 0.00007 -0.00095
Br34 -0.00056 -0.00329 -0.00037
Br35 -0.00132 0.00149 0.00632
Br36 0.00168 0.00113 -0.00172
Br37 -0.00240 0.00250 -0.00190
Br38 0.02120 0.00062 0.00057
Br39 0.00041 0.00012 0.00082
Br40 -0.00038 -0.00059 -0.00095
Br41 0.00003 -0.00120 0.00089
Br42 -0.00031 -0.00004 0.00215
Pb1 -0.00042 0.00147 0.00089
Pb2 -0.00001 -0.00013 0.00000
Pb3 -0.00003 0.00080 -0.00002
Pb4 -0.00248 -0.00088 0.00050
Pb5 -0.00166 -0.00075 -0.00094
Pb6 -0.00006 0.00027 0.00031

Br38 moved by -0.00057 0.01499 0.00000
B1 0.00067 -0.00152 -0.00139
B2 -0.00054 -0.00058 -0.00073
B3 -0.00251 0.00228 0.00348
B4 0.00090 -0.00111 -0.00101
B5 -0.00167 0.00131 -0.00175
B6 0.00138 0.00120 -0.00016
Cu1 0.00045 -0.00041 0.00011
Cu2 0.00042 0.00018 0.00015
Cu3 -0.00005 -0.00048 0.00014
Cu4 -0.00021 0.00092 -0.00009
Cu5 0.00001 -0.00005 -0.00018
Cu6 0.00031 -0.00016 -0.00030
Br1 -0.00082 -0.00163 -0.00356
Br2 -0.00042 0.00458 0.00211
Br3 0.00087 -0.00279 0.00270
Br4 -0.00012 -0.00036 0.00234
Br5 0.00065 -0.00073 -0.00229
Br6 -0.00036 -0.00618 -0.00146
Br7 0.00061 0.00036 0.00312
Br8 0.00306 0.00381 -0.00171
Br9 -0.00047 -0.00042 0.00168
Br10 -0.00005 0.00454 -0.00231
Br11 -0.00040 0.00004 0.00143
Br12 0.00071 -0.00066 -0.00218
Br13 0.00014 -0.00153 0.00130
Br14 0.00033 0.00355 0.00034
Br15 0.00082 -0.00098 -0.00412
Br16 0.00087 0.00551 0.00098
Br17 0.00266 -0.00191 0.00375
Br18 0.00020 0.00020 -0.00177
Br19 -0.00050 0.00166 -0.00079
Br20 -0.00022 -0.00096 -0.00045
Br21 -0.00020 -0.00212 -0.00105
Br22 -0.00214 0.00157 -0.00280
Br23 0.00031 0.00077 -0.00047
Br24 -0.00084 0.00557 0.00167
Br25 -0.00060 0.00021 0.00212
Br26 0.00060 0.00132 -0.00198
Br27 -0.00067 0.00027 0.00233
Br28 -0.00008 0.00317 0.00605
Br29 -0.00175 -0.00288 -0.00321
Br30 -0.00135 0.00228 0.00175
Br31 -0.00219 -0.00280 0.00306
Br32 0.00035 0.00144 -0.00181
Br33 0.00011 0.00004 -0.00101
Br34 -0.00063 -0.00364 -0.00091
Br35 -0.00170 0.00245 0.00767
Br36 0.00235 0.00155 -0.00273
Br37 0.00036 0.00131 -0.00611
Br38 0.00055 -0.04543 0.00471
Br39 0.00042 0.00019 0.00072
Br40 -0.00039 -0.00054 -0.00097
Br41 0.00010 -0.00122 0.00076
Br42 0.00054 0.00492 -0.00036
Pb1 0.00000 -0.00089 -0.00140
Pb2 0.00011 -0.00284 -0.00241
Pb3 0.00002 -0.00379 0.00007
Pb4 -0.00015 0.00827 0.00410
Pb5 0.00008 0.02658 -0.00746
Pb6 0.00008 -0.00341 0.00227

Br38 moved by 0.00057 -0.01499 0.00000
B1 0.00055 0.00093 0.00074
B2 -0.00106 0.00031 -0.00115
B3 -0.00054 0.00013 -0.00247
B4 0.00015 -0.00083 0.00028
B5 -0.00414 0.00055 0.00049
B6 0.00073 0.00037 -0.00222
Cu1 0.00062 -0.00077 -0.00032
Cu2 0.00057 -0.00015 0.00001
Cu3 -0.00009 -0.00045 0.00022
Cu4 -0.00031 0.00123 0.00003
Cu5 -0.00004 0.00031 -0.00023
Cu6 0.00039 -0.00008 -0.00065
Br1 -0.00084 -0.00169 -0.00281
Br2 -0.00025 0.00392 0.00193
Br3 0.00111 -0.00299 0.00315
Br4 -0.00012 -0.00141 0.00038
Br5 0.00059 -0.00069 -0.00224
Br6 0.00000 -0.00532 -0.00156
Br7 0.00026 -0.00006 0.00229
Br8 0.00457 0.00511 -0.00371
Br9 -0.00003 -0.00123 -0.00406
Br10 0.00014 -0.00728 0.00118
Br11 -0.00048 0.00020 0.00153
Br12 0.00067 -0.00053 -0.00202
Br13 0.00020 -0.00147 0.00124
Br14 0.00046 -0.00231 -0.00028
Br15 0.00117 -0.00130 -0.00458
Br16 0.00095 0.00552 0.00074
Br17 0.00305 -0.00234 0.00424
Br18 0.00111 0.00246 0.00068
Br19 -0.00045 0.00152 -0.00082
Br20 0.00007 -0.00256 -0.00135
Br21 -0.00076 -0.00108 0.00460
Br22 -0.00191 0.00114 -0.00275
Br23 0.00036 -0.00030 -0.00099
Br24 -0.00013 -0.00722 -0.00136
Br25 -0.00054 0.00018 0.00200
Br26 0.00059 0.00125 -0.00196
Br27 -0.00064 0.00015 0.00228
Br28 0.00024 -0.00250 -0.00651
Br29 -0.00131 -0.00263 -0.00255
Br30 -0.00139 0.00295 0.00228
Br31 -0.00180 -0.00252 0.00238
Br32 0.00034 0.00112 -0.00025
Br33 0.00006 0.00010 -0.00089
Br34 -0.00042 -0.00294 0.00015
Br35 -0.00070 0.00050 0.00387
Br36 0.00099 0.00069 -0.00067
Br37 0.00040 0.00364 0.00235
Br38 -0.00096 0.04831 -0.00274
Br39 0.00040 0.00004 0.00091
Br40 -0.00037 -0.00064 -0.00093
Br41 -0.00004 -0.00118 0.00102
Br42 -0.00046 -0.00398 0.00415
Pb1 -0.00006 0.00372 0.00333
Pb2 -0.00007 0.00268 0.00253
Pb3 -0.00011 0.00555 -0.00012
Pb4 0.00012 -0.01003 -0.00326
Pb5 -0.00063 -0.02997 0.00629
Pb6 -0.00022 0.00387 -0.00181

Br38 moved by -0.00030 -0.00359 0.01456
B1 0.00055 0.00004 -0.00010
B2 -0.00096 0.00038 -0.00073
B3 -0.00065 0.00143 -0.00139
B4 0.00064 -0.00198 -0.00174
B5 -0.00172 -0.00024 -0.00227
B6 0.00002 0.00143 -0.00313
Cu1 0.00062 -0.00042 -0.00056
Cu2 0.00056 0.00017 -0.00026
Cu3 0.00004 -0.00051 -0.00009
Cu4 -0.00016 0.00097 -0.00025
Cu5 0.00007 0.00013 -0.00051
Cu6 0.00045 -0.00001 -0.00089
Br1 -0.00084 -0.00176 -0.00319
Br2 -0.00026 0.00403 0.00183
Br3 0.00168 -0.00362 0.00381
Br4 -0.00011 -0.00102 0.00051
Br5 0.00059 -0.00072 -0.00218
Br6 -0.00023 -0.00440 -0.00073
Br7 0.00042 0.00008 0.00270
Br8 0.00345 0.00426 -0.00222
Br9 -0.00023 -0.00101 -0.00232
Br10 0.00005 -0.00156 -0.00154
Br11 -0.00049 0.00004 0.00166
Br12 0.00069 -0.00066 -0.00190
Br13 0.00011 -0.00155 0.00139
Br14 0.00043 0.00019 -0.00093
Br15 0.00074 -0.00101 -0.00352
Br16 0.00100 0.00642 0.00128
Br17 0.00296 -0.00229 0.00401
Br18 0.00033 0.00611 0.00657
Br19 -0.00053 0.00162 -0.00071
Br20 -0.00007 -0.00189 -0.00105
Br21 -0.00069 -0.00148 0.00351
Br22 -0.00196 0.00123 -0.00280
Br23 0.00034 -0.00005 -0.00115
Br24 -0.00025 -0.00438 -0.00167
Br25 -0.00062 0.00023 0.00220
Br26 0.00056 0.00131 -0.00185
Br27 -0.00067 0.00024 0.00238
Br28 -0.00001 0.00586 -0.00553
Br29 -0.00122 -0.00250 -0.00126
Br30 -0.00129 0.00217 0.00220
Br31 -0.00191 -0.00262 0.00267
Br32 0.00034 0.00089 -0.00150
Br33 0.00003 -0.00003 -0.00076
Br34 -0.00056 -0.00344 -0.00021
Br35 -0.00249 0.00269 0.01033
Br36 0.00108 0.00054 -0.00094
Br37 0.00040 -0.00228 0.00180
Br38 0.00143 0.01570 -0.04104
Br39 0.00038 0.00010 0.00100
Br40 -0.00044 -0.00060 -0.00074
Br41 -0.00001 -0.00128 0.00107
Br42 -0.00030 -0.00298 0.00102
Pb1 -0.00001 0.00003 0.00471
Pb2 0.00003 -0.00065 0.00278
Pb3 -0.00003 0.00254 0.00066
Pb4 -0.00050 -0.00803 0.01999
Pb5 -0.00062 -0.00798 0.01044
Pb6 -0.00013 0.00208 0.00113

Br38 moved by 0.00030 0.00359 -0.01456
B1 0.00069 -0.00063 -0.00051
B2 -0.00065 -0.00066 -0.00119
B3 -0.00240 0.00101 0.00243
B4 0.00041 0.00007 0.00104
B5 -0.00408 0.00210 0.00103
B6 0.00212 0.00012 0.00078
Cu1 0.00046 -0.00076 0.00035
Cu2 0.00043 -0.00015 0.00042
Cu3 -0.00017 -0.00042 0.00045
Cu4 -0.00037 0.00118 0.00020
Cu5 -0.00010 0.00013 0.00011
Cu6 0.00025 -0.00023 -0.00004
Br1 -0.00082 -0.00156 -0.00317
Br2 -0.00042 0.00448 0.00222
Br3 0.00028 -0.00214 0.00202
Br4 -0.00013 -0.00075 0.00223
Br5 0.00065 -0.00070 -0.00235
Br6 -0.00014 -0.00708 -0.00228
Br7 0.00045 0.00022 0.00269
Br8 0.00418 0.00466 -0.00320
Br9 -0.00026 -0.00062 -0.00013
Br10 0.00005 -0.00132 0.00048
Br11 -0.00039 0.00020 0.00130
Br12 0.00069 -0.00053 -0.00230
Br13 0.00023 -0.00146 0.00115
Br14 0.00036 0.00103 0.00101
Br15 0.00125 -0.00127 -0.00521
Br16 0.00082 0.00458 0.00042
Br17 0.00275 -0.00196 0.00398
Br18 0.00100 -0.00359 -0.00790
Br19 -0.00041 0.00156 -0.00091
Br20 -0.00008 -0.00164 -0.00076
Br21 -0.00027 -0.00173 0.00000
Br22 -0.00211 0.00149 -0.00276
Br23 0.00033 0.00051 -0.00030
Br24 -0.00073 0.00277 0.00201
Br25 -0.00051 0.00016 0.00192
Br26 0.00063 0.00125 -0.00209
Br27 -0.00065 0.00018 0.00223
Br28 0.00016 -0.00507 0.00522
Br29 -0.00184 -0.00302 -0.00453
Br30 -0.00145 0.00308 0.00184
Br31 -0.00208 -0.00271 0.00277
Br32 0.00036 0.00168 -0.00053
Br33 0.00015 0.00016 -0.00113
Br34 -0.00050 -0.00316 -0.00056
Br35 0.00006 0.00030 0.00136
Br36 0.00226 0.00170 -0.00247
Br37 0.00036 0.00704 -0.00546
Br38 -0.00188 -0.01402 0.04431
Br39 0.00045 0.00014 0.00063
Br40 -0.00032 -0.00058 -0.00116
Br41 0.00008 -0.00113 0.00072
Br42 0.00038 0.00387 0.00285
Pb1 -0.00004 0.00261 -0.00283
Pb2 0.00000 0.00052 -0.00271
Pb3 -0.00006 -0.00076 -0.00070
Pb4 0.00049 0.00626 -0.01998
Pb5 0.00009 0.00622 -0.01225
Pb6 -0.00001 -0.00162 -0.00075

Br39 moved by 0.01500 0.00000 0.00002
B1 0.00055 0.00022 -0.00010
B2 -0.00085 0.00001 -0.00092
B3 -0.00181 0.00100 0.00052
B4 0.00056 -0.00099 -0.00039
B5 -0.00284 0.00104 -0.00066
B6 0.00118 0.00070 -0.00097
Cu1 0.00038 -0.00043 0.00005
Cu2 0.00044 0.00038 0.00004
Cu3 -0.00002 -0.00034 0.00019
Cu4 0.00030 0.00122 -0.00032
Cu5 0.00530 0.00142 -0.00164
Cu6 0.02222 -0.01626 -0.02217
Br1 -0.00083 -0.00168 -0.00321
Br2 -0.00031 0.00418 0.00201
Br3 0.00089 -0.00281 0.00282
Br4 -0.00012 -0.00089 0.00135
Br5 0.00065 -0.00089 -0.00224
Br6 -0.00019 -0.00579 -0.00152
Br7 0.00041 0.00007 0.00255
Br8 0.00378 0.00441 -0.00269
Br9 -0.00025 -0.00085 -0.00126
Br10 0.00005 -0.00145 -0.00059
Br11 -0.00035 -0.00010 0.00145
Br12 0.00072 -0.00088 -0.00197
Br13 0.00017 -0.00160 0.00127
Br14 0.00040 0.00061 -0.00002
Br15 0.00099 -0.00113 -0.00435
Br16 0.00092 0.00555 0.00085
Br17 0.00288 -0.00218 0.00400
Br18 0.00066 0.00130 -0.00064
Br19 -0.00192 0.00140 -0.00081
Br20 0.00000 -0.00196 -0.00070
Br21 -0.00045 -0.00158 0.00176
Br22 -0.00198 0.00127 -0.00273
Br23 0.00034 0.00023 -0.00080
Br24 -0.00049 -0.00076 0.00014
Br25 -0.00064 0.00017 0.00214
Br26 0.00059 0.00114 -0.00200
Br27 0.00257 -0.00576 0.00276
Br28 0.00008 0.00042 -0.00019
Br29 -0.00158 -0.00275 -0.00302
Br30 -0.00136 0.00263 0.00196
Br31 -0.00202 -0.00268 0.00274
Br32 0.00035 0.00126 -0.00106
Br33 -0.00017 0.00115 0.00027
Br34 -0.00039 -0.00306 -0.00030
Br35 -0.00122 0.00146 0.00578
Br36 0.00170 0.00160 -0.00259
Br37 0.00038 0.00246 -0.00188
Br38 -0.00020 0.00054 0.00134
Br39 -0.03530 0.02265 0.03078
Br40 0.00413 0.00388 -0.01087
Br41 0.00208 -0.00878 0.00284
Br42 0.00003 0.00041 0.00189
Pb1 -0.00003 0.00136 0.00100
Pb2 0.00002 -0.00009 0.00007
Pb3 -0.00005 0.00087 0.00013
Pb4 -0.00002 -0.00089 0.00052
Pb5 -0.00027 -0.00068 -0.00094
Pb6 -0.00007 0.00027 0.00029

Br39 moved by -0.01500 0.00000 -0.00002
B1 0.00069 -0.00081 -0.00053
B2 -0.00076 -0.00027 -0.00099
B3 -0.00126 0.00142 0.00052
B4 0.00048 -0.00093 -0.00032
B5 -0.00297 0.00080 -0.00061
B6 0.00095 0.00086 -0.00139
Cu1 0.00069 -0.00075 -0.00026
Cu2 0.00055 -0.00036 0.00012
Cu3 -0.00012 -0.00059 0.00017
Cu4 -0.00082 0.00093 0.00025
Cu5 -0.00529 -0.00089 0.00103
Cu6 -0.02242 0.01692 0.02236
Br1 -0.00083 -0.00164 -0.00316
Br2 -0.00037 0.00432 0.00204
Br3 0.00107 -0.00295 0.00302
Br4 -0.00012 -0.00088 0.00138
Br5 0.00059 -0.00052 -0.00229
Br6 -0.00017 -0.00570 -0.00149
Br7 0.00045 0.00023 0.00285
Br8 0.00385 0.00452 -0.00273
Br9 -0.00024 -0.00079 -0.00118
Br10 0.00005 -0.00139 -0.00049
Br11 -0.00053 0.00033 0.00152
Br12 0.00065 -0.00031 -0.00223
Br13 0.00017 -0.00140 0.00127
Br14 0.00039 0.00061 0.00009
Br15 0.00101 -0.00115 -0.00438
Br16 0.00090 0.00546 0.00085
Br17 0.00283 -0.00208 0.00399
Br18 0.00066 0.00129 -0.00056
Br19 0.00097 0.00176 -0.00078
Br20 -0.00014 -0.00157 -0.00110
Br21 -0.00051 -0.00163 0.00175
Br22 -0.00208 0.00145 -0.00282
Br23 0.00034 0.00024 -0.00066
Br24 -0.00049 -0.00085 0.00020
Br25 -0.00050 0.00022 0.00198
Br26 0.00059 0.00142 -0.00193
Br27 -0.00397 0.00609 0.00188
Br28 0.00008 0.00034 -0.00016
Br29 -0.00148 -0.00276 -0.00277
Br30 -0.00138 0.00261 0.00208
Br31 -0.00197 -0.00265 0.00269
Br32 0.00035 0.00131 -0.00097
Br33 0.00032 -0.00096 -0.00211
Br34 -0.00066 -0.00353 -0.00046
Br35 -0.00120 0.00149 0.00575
Br36 0.00165 0.00065 -0.00082
Br37 0.00038 0.00244 -0.00189
Br38 -0.00020 0.00053 0.00140
Br39 0.03689 -0.02356 -0.03033
Br40 -0.00477 -0.00510 0.00913
Br41 -0.00195 0.00647 -0.00106
Br42 0.00003 0.00044 0.00198
Pb1 -0.00003 0.00126 0.00088
Pb2 0.00001 -0.00003 0.00001
Pb3 -0.00005 0.00090 -0.00018
Pb4 -0.00002 -0.00083 0.00032
Pb5 -0.00027 -0.00059 -0.00097
Pb6 -0.00007 0.00019 0.00010

Br39 moved by -0.00057 0.01499 0.00000
B1 0.00021 0.00022 -0.00078
B2 -0.00048 -0.00068 -0.00073
B3 -0.00194 0.00100 0.00069
B4 0.00055 -0.00021 -0.00002
B5 -0.00309 0.00042 -0.00067
B6 0.00075 0.00099 -0.00171
Cu1 0.00125 -0.00201 -0.00096
Cu2 0.00080 -0.00150 0.00009
Cu3 0.00004 -0.00146 0.00017
Cu4 -0.00033 0.00007 0.00060
Cu5 0.00072 0.04114 -0.02730
Cu6 -0.01850 0.01959 0.01527
Br1 -0.00089 -0.00159 -0.00329
Br2 -0.00046 0.00450 0.00203
Br3 0.00119 -0.00309 0.00317
Br4 -0.00012 -0.00092 0.00122
Br5 0.00049 0.00018 -0.00241
Br6 -0.00010 -0.00547 -0.00145
Br7 0.00055 0.00011 0.00296
Br8 0.00391 0.00462 -0.00278
Br9 -0.00024 -0.00077 -0.00114
Br10 0.00005 -0.00140 -0.00049
Br11 -0.00067 0.00099 0.00153
Br12 0.00047 0.00030 -0.00209
Br13 0.00002 -0.00091 0.00132
Br14 0.00039 0.00064 -0.00001
Br15 0.00107 -0.00129 -0.00461
Br16 0.00082 0.00510 0.00060
Br17 0.00269 -0.00186 0.00387
Br18 0.00065 0.00125 -0.00057
Br19 -0.00030 0.00084 -0.00122
Br20 0.00016 -0.00181 -0.00062
Br21 -0.00018 -0.00161 0.00116
Br22 -0.00183 0.00090 -0.00261
Br23 0.00034 0.00017 -0.00075
Br24 -0.00049 -0.00090 0.00005
Br25 -0.00051 0.00047 0.00202
Br26 0.00037 0.00197 -0.00181
Br27 -0.00817 0.01648 0.00358
Br28 0.00008 0.00029 -0.00026
Br29 -0.00140 -0.00277 -0.00258
Br30 -0.00136 0.00263 0.00211
Br31 -0.00206 -0.00286 0.00281
Br32 0.00035 0.00134 -0.00097
Br33 0.00160 0.00223 0.00248
Br34 -0.00049 -0.00328 -0.00039
Br35 -0.00122 0.00154 0.00584
Br36 0.00255 0.00277 -0.00350
Br37 0.00038 0.00246 -0.00199
Br38 -0.00020 0.00061 0.00137
Br39 0.02521 -0.08796 0.01601
Br40 0.00378 -0.00791 -0.00652
Br41 -0.00604 0.01513 0.00037
Br42 0.00003 0.00049 0.00200
Pb1 -0.00002 0.00121 0.00081
Pb2 0.00001 0.00000 0.00033
Pb3 -0.00005 0.00100 -0.00004
Pb4 -0.00002 -0.00080 0.00031
Pb5 -0.00027 -0.00067 -0.00067
Pb6 -0.00007 0.00011 0.00017

Br39 moved by 0.00057 -0.01499 0.00000
B1 0.00103 -0.00082 0.00015
B2 -0.00113 0.00041 -0.00118
B3 -0.00111 0.00143 0.00034
B4 0.00050 -0.00171 -0.00069
B5 -0.00273 0.00142 -0.00060
B6 0.00138 0.00056 -0.00065
Cu1 -0.00017 0.00084 0.00076
Cu2 0.00019 0.00153 0.00008
Cu3 -0.00017 0.00053 0.00019
Cu4 -0.00020 0.00207 -0.00065
Cu5 -0.00075 -0.04327 0.02915
Cu6 0.01840 -0.01937 -0.01540
Br1 -0.00077 -0.00173 -0.00307
Br2 -0.00022 0.00401 0.00202
Br3 0.00077 -0.00268 0.00267
Br4 -0.00012 -0.00085 0.00151
Br5 0.00076 -0.00160 -0.00212
Br6 -0.00026 -0.00603 -0.00156
Br7 0.00032 0.00019 0.00244
Br8 0.00372 0.00430 -0.00264
Br9 -0.00025 -0.00086 -0.00129
Br10 0.00005 -0.00145 -0.00058
Br11 -0.00021 -0.00075 0.00143
Br12 0.00090 -0.00148 -0.00211
Br13 0.00032 -0.00210 0.00122
Br14 0.00040 0.00059 0.00009
Br15 0.00092 -0.00099 -0.00411
Br16 0.00100 0.00591 0.00110
Br17 0.00303 -0.00239 0.00412
Br18 0.00066 0.00133 -0.00062
Br19 -0.00064 0.00230 -0.00034
Br20 -0.00031 -0.00171 -0.00119
Br21 -0.00078 -0.00160 0.00235
Br22 -0.00223 0.00183 -0.00294
Br23 0.00033 0.00030 -0.00070
Br24 -0.00049 -0.00071 0.00029
Br25 -0.00064 -0.00005 0.00210
Br26 0.00081 0.00061 -0.00212
Br27 0.00705 -0.01648 0.00100
Br28 0.00007 0.00046 -0.00009
Br29 -0.00166 -0.00275 -0.00321
Br30 -0.00138 0.00262 0.00192
Br31 -0.00193 -0.00246 0.00263
Br32 0.00035 0.00123 -0.00106
Br33 -0.00145 -0.00205 -0.00429
Br34 -0.00057 -0.00331 -0.00037
Br35 -0.00120 0.00140 0.00569
Br36 0.00081 -0.00051 0.00005
Br37 0.00038 0.00244 -0.00178
Br38 -0.00020 0.00046 0.00138
Br39 -0.02363 0.09008 -0.01740
Br40 -0.00450 0.00679 0.00450
Br41 0.00591 -0.01715 0.00142
Br42 0.00003 0.00035 0.00187
Pb1 -0.00003 0.00141 0.00107
Pb2 0.00002 -0.00012 -0.00025
Pb3 -0.00005 0.00077 -0.00001
Pb4 -0.00002 -0.00091 0.00052
Pb5 -0.00027 -0.00060 -0.00124
Pb6 -0.00007 0.00035 0.00022

Br39 moved by -0.00030 -0.00359 0.01456
B1 0.00124 -0.00198 -0.00029
B2 -0.00094 -0.00010 -0.00126
B3 -0.00046 0.00218 0.00037
B4 0.00067 -0.00115 -0.00079
B5 -0.00292 0.00099 -0.00057
B6 0.00103 0.00059 -0.00145
Cu1 -0.00003 -0.00065 0.00123
Cu2 0.00041 0.00034 0.00017
Cu3 -0.00014 -0.00027 0.00025
Cu4 -0.00057 0.00092 0.00086
Cu5 -0.00237 -0.04071 0.03858
Cu6 -0.01770 0.01224 0.02691
Br1 -0.00079 -0.00164 -0.00301
Br2 -0.00032 0.00425 0.00208
Br3 0.00102 -0.00287 0.00300
Br4 -0.00011 -0.00085 0.00157
Br5 0.00067 -0.00106 -0.00215
Br6 -0.00021 -0.00585 -0.00150
Br7 0.00041 0.00050 0.00300
Br8 0.00384 0.00449 -0.00271
Br9 -0.00024 -0.00077 -0.00114
Br10 0.00004 -0.00136 -0.00040
Br11 -0.00037 -0.00008 0.00149
Br12 0.00083 -0.00076 -0.00237
Br13 0.00029 -0.00167 0.00119
Br14 0.00039 0.00057 0.00028
Br15 0.00091 -0.00106 -0.00407
Br16 0.00092 0.00560 0.00101
Br17 0.00293 -0.00220 0.00409
Br18 0.00066 0.00133 -0.00044
Br19 -0.00059 0.00135 -0.00198
Br20 -0.00012 -0.00071 -0.00065
Br21 -0.00089 -0.00168 0.00242
Br22 -0.00227 0.00175 -0.00311
Br23 0.00033 0.00032 -0.00049
Br24 -0.00049 -0.00086 0.00042
Br25 -0.00061 0.00027 0.00199
Br26 0.00071 0.00125 -0.00220
Br27 0.00334 -0.00442 -0.00250
Br28 0.00008 0.00031 0.00002
Br29 -0.00148 -0.00271 -0.00271
Br30 -0.00141 0.00274 0.00206
Br31 -0.00201 -0.00266 0.00271
Br32 0.00035 0.00132 -0.00089
Br33 0.00136 0.00299 0.00013
Br34 -0.00085 -0.00392 -0.00055
Br35 -0.00118 0.00146 0.00568
Br36 0.00010 -0.00154 0.00122
Br37 0.00038 0.00242 -0.00175
Br38 -0.00020 0.00042 0.00153
Br39 0.02589 0.03911 -0.08536
Br40 -0.01129 -0.00493 0.02301
Br41 0.00212 -0.00270 -0.00339
Br42 0.00003 0.00042 0.00204
Pb1 -0.00003 0.00126 0.00079
Pb2 0.00001 0.00000 -0.00043
Pb3 -0.00005 0.00083 -0.00055
Pb4 -0.00002 -0.00081 0.00008
Pb5 -0.00027 -0.00044 -0.00140
Pb6 -0.00007 0.00020 -0.00011

Br39 moved by 0.00030 0.00359 -0.01456
B1 -0.00002 0.00143 -0.00033
B2 -0.00067 -0.00017 -0.00064
B3 -0.00261 0.00024 0.00066
B4 0.00036 -0.00079 0.00010
B5 -0.00290 0.00086 -0.00069
B6 0.00110 0.00098 -0.00090
Cu1 0.00112 -0.00053 -0.00145
Cu2 0.00058 -0.00032 -0.00001
Cu3 0.00000 -0.00066 0.00011
Cu4 0.00004 0.00124 -0.00091
Cu5 0.00223 0.03828 -0.03726
Cu6 0.01776 -0.01185 -0.02745
Br1 -0.00087 -0.00168 -0.00336
Br2 -0.00036 0.00426 0.00197
Br3 0.00094 -0.00290 0.00284
Br4 -0.00012 -0.00093 0.00116
Br5 0.00057 -0.00036 -0.00238
Br6 -0.00015 -0.00565 -0.00151
Br7 0.00046 -0.00020 0.00239
Br8 0.00379 0.00443 -0.00271
Br9 -0.00025 -0.00087 -0.00130
Br10 0.00005 -0.00148 -0.00068
Br11 -0.00051 0.00031 0.00147
Br12 0.00054 -0.00041 -0.00182
Br13 0.00005 -0.00133 0.00135
Br14 0.00040 0.00066 -0.00022
Br15 0.00109 -0.00122 -0.00467
Br16 0.00090 0.00541 0.00069
Br17 0.00278 -0.00205 0.00390
Br18 0.00066 0.00126 -0.00075
Br19 -0.00035 0.00178 0.00038
Br20 -0.00003 -0.00284 -0.00118
Br21 -0.00006 -0.00153 0.00107
Br22 -0.00179 0.00096 -0.00244
Br23 0.00034 0.00015 -0.00097
Br24 -0.00049 -0.00075 -0.00009
Br25 -0.00053 0.00013 0.00213
Br26 0.00047 0.00132 -0.00174
Br27 -0.00467 0.00494 0.00705
Br28 0.00008 0.00044 -0.00037
Br29 -0.00158 -0.00281 -0.00309
Br30 -0.00133 0.00250 0.00197
Br31 -0.00197 -0.00265 0.00272
Br32 0.00035 0.00124 -0.00115
Br33 -0.00121 -0.00280 -0.00199
Br34 -0.00019 -0.00265 -0.00022
Br35 -0.00124 0.00148 0.00585
Br36 0.00331 0.00390 -0.00478
Br37 0.00038 0.00248 -0.00203
Br38 -0.00020 0.00065 0.00120
Br39 -0.02408 -0.03679 0.08450
Br40 0.01022 0.00362 -0.02434
Br41 -0.00202 0.00016 0.00520
Br42 0.00003 0.00043 0.00182
Pb1 -0.00002 0.00136 0.00110
Pb2 0.00002 -0.00013 0.00053
Pb3 -0.00005 0.00094 0.00052
Pb4 -0.00002 -0.00090 0.00077
Pb5 -0.00026 -0.00083 -0.00050
Pb6 -0.00007 0.00025 0.00051

Br40 moved by 0.01500 0.00000 0.00002
B1 0.00078 -0.00053 -0.00011
B2 -0.00089 -0.00004 -0.00105
B3 -0.00150 0.00124 0.00045
B4 0.00043 -0.00140 -0.00037
B5 -0.00290 0.00104 -0.00054
B6 0.00084 0.00136 -0.00110
Cu1 0.00105 -0.00025 -0.00044
Cu2 0.00043 0.00041 0.00011
Cu3 -0.00010 -0.00032 0.00018
Cu4 -0.00026 0.00090 -0.00003
Cu5 0.02367 -0.01781 -0.02390
Cu6 0.00550 0.00066 -0.00143
Br1 -0.00081 -0.00167 -0.00312
Br2 -0.00032 0.00422 0.00203
Br3 0.00106 -0.00300 0.00301
Br4 -0.00012 -0.00087 0.00137
Br5 0.00060 -0.00090 -0.00219
Br6 -0.00020 -0.00582 -0.00153
Br7 0.00039 0.00018 0.00261
Br8 0.00381 0.00444 -0.00273
Br9 -0.00025 -0.00084 -0.00127
Br10 0.00005 -0.00142 -0.00057
Br11 -0.00044 -0.00020 0.00150
Br12 0.00080 -0.00087 -0.00211
Br13 0.00033 -0.00178 0.00121
Br14 0.00039 0.00064 0.00001
Br15 0.00108 -0.00107 -0.00450
Br16 0.00100 0.00581 0.00092
Br17 0.00290 -0.00219 0.00403
Br18 0.00066 0.00128 -0.00067
Br19 0.00136 -0.00606 0.00122
Br20 -0.00010 -0.00165 -0.00092
Br21 -0.00048 -0.00160 0.00176
Br22 -0.00209 0.00147 -0.00290
Br23 0.00034 0.00024 -0.00075
Br24 -0.00049 -0.00077 0.00015
Br25 -0.00054 0.00005 0.00220
Br26 0.00053 0.00139 -0.00199
Br27 -0.00118 0.00150 0.00338
Br28 0.00008 0.00041 -0.00022
Br29 -0.00153 -0.00289 -0.00306
Br30 -0.00120 0.00227 0.00204
Br31 -0.00109 -0.00203 0.00140
Br32 0.00035 0.00126 -0.00104
Br33 0.00361 -0.00606 -0.00048
Br34 -0.00052 -0.00329 -0.00038
Br35 -0.00119 0.00145 0.00569
Br36 0.00166 0.00110 -0.00167
Br37 0.00038 0.00244 -0.00191
Br38 -0.00020 0.00053 0.00131
Br39 0.00480 0.00444 -0.00915
Br40 -0.03878 0.02486 0.03173
Br41 -0.00134 -0.00145 0.00086
Br42 0.00003 0.00039 0.00188
Pb1 -0.00003 0.00133 0.00105
Pb2 0.00002 -0.00013 0.00008
Pb3 -0.00005 0.00085 0.00005
Pb4 -0.00002 -0.00085 0.00059
Pb5 -0.00027 -0.00064 -0.00090
Pb6 -0.00007 0.00027 0.00023

Br40 moved by -0.01500 0.00000 -0.00002
B1 0.00046 -0.00006 -0.00052
B2 -0.00072 -0.00023 -0.00086
B3 -0.00155 0.00120 0.00059
B4 0.00062 -0.00051 -0.00034
B5 -0.00291 0.00081 -0.00073
B6 0.00129 0.00020 -0.00126
Cu1 0.00002 -0.00093 0.00025
Cu2 0.00056 -0.00039 0.00004
Cu3 -0.00004 -0.00061 0.00018
Cu4 -0.00026 0.00126 -0.00002
Cu5 -0.02281 0.01716 0.02235
Cu6 -0.00483 -0.00118 0.00070
Br1 -0.00085 -0.00165 -0.00324
Br2 -0.00036 0.00428 0.00202
Br3 0.00091 -0.00276 0.00283
Br4 -0.00012 -0.00090 0.00137
Br5 0.00064 -0.00051 -0.00234
Br6 -0.00016 -0.00567 -0.00148
Br7 0.00047 0.00012 0.00279
Br8 0.00382 0.00448 -0.00269
Br9 -0.00024 -0.00080 -0.00117
Br10 0.00005 -0.00142 -0.00050
Br11 -0.00044 0.00045 0.00146
Br12 0.00057 -0.00032 -0.00209
Br13 0.00001 -0.00122 0.00134
Br14 0.00040 0.00059 0.00006
Br15 0.00091 -0.00121 -0.00421
Br16 0.00082 0.00520 0.00078
Br17 0.00281 -0.00207 0.00397
Br18 0.00066 0.00131 -0.00052
Br19 -0.00236 0.00915 -0.00283
Br20 -0.00005 -0.00187 -0.00089
Br21 -0.00048 -0.00161 0.00175
Br22 -0.00197 0.00125 -0.00265
Br23 0.00034 0.00023 -0.00070
Br24 -0.00049 -0.00084 0.00019
Br25 -0.00060 0.00034 0.00193
Br26 0.00065 0.00118 -0.00194
Br27 -0.00011 -0.00114 0.00116
Br28 0.00008 0.00034 -0.00012
Br29 -0.00152 -0.00263 -0.00273
Br30 -0.00154 0.00297 0.00199
Br31 -0.00290 -0.00332 0.00407
Br32 0.00035 0.00131 -0.00099
Br33 -0.00336 0.00629 -0.00146
Br34 -0.00053 -0.00331 -0.00038
Br35 -0.00123 0.00149 0.00583
Br36 0.00169 0.00113 -0.00174
Br37 0.00038 0.00246 -0.00186
Br38 -0.00020 0.00054 0.00144
Br39 -0.00410 -0.00416 0.01063
Br40 0.03724 -0.02485 -0.03247
Br41 0.00141 -0.00094 0.00091
Br42 0.00003 0.00046 0.00198
Pb1 -0.00003 0.00128 0.00083
Pb2 0.00001 0.00000 -0.00001
Pb3 -0.00005 0.00092 -0.00010
Pb4 -0.00002 -0.00086 0.00026
Pb5 -0.00027 -0.00062 -0.00101
Pb6 -0.00007 0.00019 0.00017

Br40 moved by -0.00057 0.01499 0.00000
B1 0.00018 0.00043 -0.00088
B2 -0.00055 -0.00062 -0.00084
B3 -0.00156 0.00164 0.00105
B4 0.00056 -0.00109 -0.00010
B5 -0.00314 0.00038 -0.00062
B6 0.00082 0.00090 -0.00159
Cu1 0.00051 -0.00215 0.00071
Cu2 0.00084 -0.00143 0.00000
Cu3 0.00007 -0.00141 0.00018
Cu4 0.00018 0.00013 -0.00065
Cu5 -0.01914 0.02015 0.01594
Cu6 0.00088 0.04351 -0.03004
Br1 -0.00087 -0.00159 -0.00322
Br2 -0.00044 0.00448 0.00204
Br3 0.00116 -0.00312 0.00308
Br4 -0.00012 -0.00090 0.00127
Br5 0.00058 -0.00013 -0.00235
Br6 -0.00010 -0.00546 -0.00145
Br7 0.00056 0.00007 0.00300
Br8 0.00394 0.00466 -0.00279
Br9 -0.00024 -0.00077 -0.00114
Br10 0.00005 -0.00139 -0.00047
Br11 -0.00069 0.00095 0.00159
Br12 0.00050 0.00028 -0.00206
Br13 -0.00007 -0.00075 0.00129
Br14 0.00039 0.00065 0.00002
Br15 0.00114 -0.00116 -0.00479
Br16 0.00084 0.00528 0.00084
Br17 0.00273 -0.00192 0.00392
Br18 0.00065 0.00125 -0.00057
Br19 -0.00628 0.01780 -0.00169
Br20 -0.00001 -0.00202 -0.00089
Br21 -0.00042 -0.00171 0.00147
Br22 -0.00179 0.00095 -0.00245
Br23 0.00034 0.00018 -0.00073
Br24 -0.00049 -0.00089 0.00009
Br25 -0.00068 0.00084 0.00200
Br26 0.00054 0.00157 -0.00185
Br27 0.00101 0.00208 0.00570
Br28 0.00008 0.00029 -0.00025
Br29 -0.00141 -0.00272 -0.00256
Br30 -0.00138 0.00289 0.00215
Br31 -0.00149 -0.00168 0.00112
Br32 0.00035 0.00134 -0.00095
Br33 -0.00790 0.01742 0.00046
Br34 -0.00063 -0.00354 -0.00060
Br35 -0.00120 0.00155 0.00580
Br36 0.00167 0.00102 -0.00178
Br37 0.00038 0.00244 -0.00199
Br38 -0.00020 0.00058 0.00138
Br39 0.00472 -0.00725 -0.00483
Br40 0.02548 -0.09196 0.01606
Br41 0.00001 -0.00138 0.00032
Br42 0.00003 0.00048 0.00201
Pb1 -0.00002 0.00121 0.00081
Pb2 0.00001 -0.00005 0.00028
Pb3 -0.00005 0.00098 -0.00009
Pb4 -0.00002 -0.00078 0.00030
Pb5 -0.00027 -0.00061 -0.00072
Pb6 -0.00007 0.00012 0.00011

Br40 moved by 0.00057 -0.01499 0.00000
B1 0.00106 -0.00103 0.00026
B2 -0.00106 0.00035 -0.00106
B3 -0.00149 0.00080 -0.00001
B4 0.00047 -0.00083 -0.00061
B5 -0.00268 0.00147 -0.00064
B6 0.00131 0.00066 -0.00076
Cu1 0.00056 0.00099 -0.00093
Cu2 0.00015 0.00147 0.00015
Cu3 -0.00020 0.00047 0.00019
Cu4 -0.00071 0.00201 0.00058
Cu5 0.01993 -0.02034 -0.01719
Cu6 -0.00020 -0.04133 0.02684
Br1 -0.00079 -0.00172 -0.00314
Br2 -0.00023 0.00402 0.00201
Br3 0.00081 -0.00264 0.00275
Br4 -0.00012 -0.00087 0.00146
Br5 0.00066 -0.00129 -0.00218
Br6 -0.00026 -0.00603 -0.00156
Br7 0.00031 0.00023 0.00240
Br8 0.00369 0.00426 -0.00263
Br9 -0.00025 -0.00087 -0.00130
Br10 0.00005 -0.00146 -0.00060
Br11 -0.00019 -0.00070 0.00137
Br12 0.00087 -0.00147 -0.00213
Br13 0.00042 -0.00226 0.00125
Br14 0.00040 0.00057 0.00005
Br15 0.00086 -0.00111 -0.00394
Br16 0.00098 0.00574 0.00086
Br17 0.00299 -0.00234 0.00408
Br18 0.00066 0.00133 -0.00063
Br19 0.00554 -0.01503 0.00009
Br20 -0.00014 -0.00150 -0.00091
Br21 -0.00054 -0.00150 0.00204
Br22 -0.00228 0.00177 -0.00310
Br23 0.00034 0.00029 -0.00073
Br24 -0.00049 -0.00072 0.00025
Br25 -0.00046 -0.00045 0.00212
Br26 0.00063 0.00102 -0.00208
Br27 -0.00230 -0.00171 -0.00118
Br28 0.00007 0.00047 -0.00010
Br29 -0.00165 -0.00280 -0.00323
Br30 -0.00136 0.00236 0.00190
Br31 -0.00250 -0.00362 0.00433
Br32 0.00035 0.00123 -0.00108
Br33 0.00787 -0.01686 -0.00233
Br34 -0.00043 -0.00305 -0.00017
Br35 -0.00121 0.00140 0.00572
Br36 0.00167 0.00122 -0.00162
Br37 0.00038 0.00246 -0.00178
Br38 -0.00020 0.00049 0.00137
Br39 -0.00394 0.00743 0.00658
Br40 -0.02701 0.08883 -0.01485
Br41 0.00005 -0.00100 0.00142
Br42 0.00003 0.00037 0.00186
Pb1 -0.00003 0.00141 0.00107
Pb2 0.00002 -0.00008 -0.00019
Pb3 -0.00005 0.00079 0.00005
Pb4 -0.00002 -0.00093 0.00055
Pb5 -0.00026 -0.00065 -0.00118
Pb6 -0.00007 0.00034 0.00029

Br40 moved by -0.00030 -0.00359 0.01456
B1 0.00058 -0.00050 -0.00061
B2 -0.00082 -0.00002 -0.00088
B3 -0.00134 0.00113 0.00003
B4 0.00140 0.00071 -0.00079
B5 -0.00278 0.00097 -0.00088
B6 0.00156 -0.00042 -0.00102
Cu1 0.00027 -0.00046 0.00071
Cu2 0.00042 0.00022 0.00015
Cu3 -0.00008 -0.00036 0.00026
Cu4 -0.00085 0.00104 0.00134
Cu5 -0.01814 0.01262 0.02718
Cu6 -0.00170 -0.03859 0.03682
Br1 -0.00085 -0.00168 -0.00326
Br2 -0.00030 0.00415 0.00201
Br3 0.00074 -0.00252 0.00269
Br4 -0.00012 -0.00091 0.00153
Br5 0.00064 -0.00069 -0.00233
Br6 -0.00020 -0.00576 -0.00147
Br7 0.00048 0.00021 0.00292
Br8 0.00375 0.00440 -0.00262
Br9 -0.00024 -0.00078 -0.00110
Br10 0.00005 -0.00144 -0.00044
Br11 -0.00036 0.00005 0.00119
Br12 0.00070 -0.00077 -0.00207
Br13 0.00010 -0.00153 0.00133
Br14 0.00040 0.00047 0.00022
Br15 0.00056 -0.00128 -0.00341
Br16 0.00070 0.00487 0.00067
Br17 0.00285 -0.00214 0.00402
Br18 0.00066 0.00139 -0.00040
Br19 0.00168 0.00000 -0.00496
Br20 -0.00011 -0.00162 -0.00088
Br21 -0.00057 -0.00155 0.00206
Br22 -0.00200 0.00133 -0.00271
Br23 0.00033 0.00027 -0.00056
Br24 -0.00049 -0.00088 0.00040
Br25 -0.00042 0.00003 0.00186
Br26 0.00064 0.00119 -0.00206
Br27 0.00083 0.00299 0.00328
Br28 0.00008 0.00037 0.00008
Br29 -0.00155 -0.00249 -0.00272
Br30 -0.00159 0.00330 0.00192
Br31 -0.00412 -0.00558 0.00677
Br32 0.00035 0.00131 -0.00096
Br33 0.00427 -0.00473 -0.00603
Br34 -0.00052 -0.00326 -0.00024
Br35 -0.00125 0.00148 0.00590
Br36 0.00159 0.00112 -0.00166
Br37 0.00038 0.00249 -0.00169
Br38 -0.00020 0.00050 0.00159
Br39 -0.01034 -0.00390 0.02425
Br40 0.02525 0.03542 -0.08573
Br41 0.00009 -0.00171 -0.00015
Br42 0.00003 0.00047 0.00205
Pb1 -0.00003 0.00128 0.00067
Pb2 0.00001 0.00016 -0.00051
Pb3 -0.00005 0.00095 -0.00040
Pb4 -0.00002 -0.00096 -0.00001
Pb5 -0.00027 -0.00058 -0.00142
Pb6 -0.00007 0.00022 0.00007

Br40 moved by 0.00030 0.00359 -0.01456
B1 0.00066 -0.00011 -0.00002
B2 -0.00079 -0.00025 -0.00102
B3 -0.00170 0.00132 0.00099
B4 -0.00034 -0.00259 0.00008
B5 -0.00303 0.00088 -0.00039
B6 0.00058 0.00195 -0.00134
Cu1 0.00081 -0.00073 -0.00092
Cu2 0.00058 -0.00020 0.00000
Cu3 -0.00006 -0.00057 0.00011
Cu4 0.00031 0.00111 -0.00138
Cu5 0.01876 -0.01301 -0.02800
Cu6 0.00249 0.04106 -0.03949
Br1 -0.00081 -0.00164 -0.00310
Br2 -0.00037 0.00436 0.00203
Br3 0.00122 -0.00323 0.00314
Br4 -0.00012 -0.00086 0.00121
Br5 0.00060 -0.00073 -0.00220
Br6 -0.00016 -0.00573 -0.00154
Br7 0.00038 0.00009 0.00248
Br8 0.00388 0.00452 -0.00280
Br9 -0.00025 -0.00085 -0.00133
Br10 0.00005 -0.00141 -0.00063
Br11 -0.00052 0.00020 0.00177
Br12 0.00068 -0.00043 -0.00213
Br13 0.00024 -0.00147 0.00121
Br14 0.00039 0.00075 -0.00014
Br15 0.00142 -0.00099 -0.00529
Br16 0.00111 0.00612 0.00103
Br17 0.00286 -0.00211 0.00397
Br18 0.00066 0.00120 -0.00079
Br19 -0.00266 0.00332 0.00332
Br20 -0.00004 -0.00189 -0.00092
Br21 -0.00040 -0.00167 0.00146
Br22 -0.00207 0.00139 -0.00285
Br23 0.00034 0.00020 -0.00089
Br24 -0.00049 -0.00074 -0.00005
Br25 -0.00071 0.00035 0.00227
Br26 0.00054 0.00138 -0.00187
Br27 -0.00212 -0.00263 0.00130
Br28 0.00008 0.00038 -0.00042
Br29 -0.00151 -0.00302 -0.00306
Br30 -0.00115 0.00197 0.00212
Br31 0.00005 0.00016 -0.00116
Br32 0.00035 0.00126 -0.00107
Br33 -0.00408 0.00475 0.00420
Br34 -0.00054 -0.00334 -0.00052
Br35 -0.00116 0.00146 0.00563
Br36 0.00174 0.00111 -0.00174
Br37 0.00038 0.00242 -0.00208
Br38 -0.00020 0.00056 0.00116
Br39 0.01147 0.00427 -0.02318
Br40 -0.02696 -0.03872 0.08634
Br41 -0.00002 -0.00065 0.00193
Br42 0.00003 0.00038 0.00182
Pb1 -0.00003 0.00133 0.00120
Pb2 0.00002 -0.00028 0.00057
Pb3 -0.00004 0.00082 0.00034
Pb4 -0.00002 -0.00075 0.00083
Pb5 -0.00027 -0.00068 -0.00050
Pb6 -0.00007 0.00024 0.00032

Br41 moved by 0.01500 0.00000 0.00002
B1 0.00053 -0.00012 -0.00033
B2 -0.00076 -0.00009 -0.00081
B3 -0.00145 0.00111 0.00104
B4 0.00054 -0.00087 -0.00033
B5 -0.00280 0.00095 -0.00076
B6 0.00119 0.00061 -0.00115
Cu1 0.02436 -0.01776 -0.02358
Cu2 0.00046 -0.00024 0.00011
Cu3 -0.00007 -0.00036 0.00019
Cu4 -0.00030 0.00143 0.00001
Cu5 0.00037 0.00041 -0.00073
Cu6 0.00568 0.00114 -0.00188
Br1 -0.00085 -0.00168 -0.00328
Br2 -0.00033 0.00420 0.00201
Br3 0.00096 -0.00274 0.00284
Br4 -0.00012 -0.00091 0.00133
Br5 0.00063 -0.00084 -0.00211
Br6 -0.00018 -0.00571 -0.00149
Br7 0.00044 0.00013 0.00270
Br8 0.00375 0.00435 -0.00266
Br9 -0.00025 -0.00082 -0.00120
Br10 0.00005 -0.00145 -0.00056
Br11 0.00313 -0.00684 0.00379
Br12 0.00012 0.00132 -0.00011
Br13 0.00011 -0.00137 0.00120
Br14 0.00040 0.00059 -0.00001
Br15 0.00100 -0.00115 -0.00438
Br16 0.00090 0.00547 0.00085
Br17 0.00283 -0.00210 0.00396
Br18 0.00066 0.00130 -0.00061
Br19 -0.00047 0.00131 -0.00075
Br20 -0.00004 -0.00183 -0.00091
Br21 -0.00046 -0.00161 0.00146
Br22 -0.00198 0.00128 -0.00273
Br23 0.00034 0.00020 -0.00077
Br24 -0.00049 -0.00084 0.00011
Br25 -0.00058 0.00002 0.00214
Br26 0.00075 0.00101 -0.00208
Br27 -0.00056 -0.00002 0.00230
Br28 0.00008 0.00040 -0.00023
Br29 -0.00154 -0.00275 -0.00292
Br30 -0.00139 0.00270 0.00205
Br31 -0.00202 -0.00270 0.00271
Br32 0.00035 0.00128 -0.00105
Br33 0.00693 0.00443 -0.00998
Br34 -0.00058 -0.00340 -0.00036
Br35 -0.00126 0.00147 0.00588
Br36 0.00293 0.00186 -0.00078
Br37 0.00038 0.00246 -0.00195
Br38 -0.00020 0.00060 0.00134
Br39 0.00239 -0.00580 0.00155
Br40 -0.00176 -0.00067 -0.00093
Br41 -0.04143 0.02133 0.02887
Br42 0.00003 0.00045 0.00193
Pb1 -0.00002 0.00130 0.00090
Pb2 0.00001 -0.00003 0.00013
Pb3 -0.00005 0.00095 0.00006
Pb4 -0.00002 -0.00091 0.00047
Pb5 -0.00027 -0.00070 -0.00078
Pb6 -0.00007 0.00023 0.00028

Br41 moved by -0.01500 0.00000 -0.00002
B1 0.00071 -0.00048 -0.00030
B2 -0.00085 -0.00018 -0.00109
B3 -0.00159 0.00133 -0.00002
B4 0.00051 -0.00104 -0.00038
B5 -0.00302 0.00089 -0.00051
B6 0.00094 0.00094 -0.00120
Cu1 -0.02452 0.01758 0.02469
Cu2 0.00052 0.00026 0.00005
Cu3 -0.00007 -0.00056 0.00017
Cu4 -0.00022 0.00072 -0.00006
Cu5 -0.00041 -0.00015 0.00032
Cu6 -0.00496 -0.00111 0.00073
Br1 -0.00081 -0.00164 -0.00308
Br2 -0.00035 0.00430 0.00204
Br3 0.00100 -0.00303 0.00299
Br4 -0.00012 -0.00086 0.00141
Br5 0.00061 -0.00058 -0.00242
Br6 -0.00018 -0.00578 -0.00152
Br7 0.00042 0.00018 0.00270
Br8 0.00388 0.00457 -0.00276
Br9 -0.00024 -0.00082 -0.00123
Br10 0.00005 -0.00140 -0.00051
Br11 -0.00394 0.00725 -0.00084
Br12 0.00124 -0.00245 -0.00402
Br13 0.00024 -0.00164 0.00134
Br14 0.00039 0.00064 0.00008
Br15 0.00100 -0.00112 -0.00435
Br16 0.00092 0.00554 0.00086
Br17 0.00288 -0.00216 0.00403
Br18 0.00066 0.00129 -0.00058
Br19 -0.00047 0.00187 -0.00086
Br20 -0.00011 -0.00169 -0.00089
Br21 -0.00050 -0.00160 0.00205
Br22 -0.00208 0.00144 -0.00283
Br23 0.00033 0.00027 -0.00068
Br24 -0.00049 -0.00078 0.00023
Br25 -0.00056 0.00037 0.00199
Br26 0.00043 0.00155 -0.00186
Br27 -0.00076 0.00043 0.00231
Br28 0.00008 0.00036 -0.00012
Br29 -0.00152 -0.00277 -0.00287
Br30 -0.00135 0.00254 0.00198
Br31 -0.00198 -0.00263 0.00272
Br32 0.00035 0.00129 -0.00098
Br33 -0.00664 -0.00435 0.00831
Br34 -0.00047 -0.00320 -0.00041
Br35 -0.00115 0.00147 0.00564
Br36 0.00044 0.00036 -0.00267
Br37 0.00038 0.00244 -0.00182
Br38 -0.00020 0.00046 0.00140
Br39 -0.00164 0.00600 0.00012
Br40 0.00100 -0.00053 -0.00095
Br41 0.04259 -0.02506 -0.02846
Br42 0.00003 0.00040 0.00194
Pb1 -0.00003 0.00132 0.00098
Pb2 0.00002 -0.00009 -0.00004
Pb3 -0.00005 0.00082 -0.00011
Pb4 -0.00002 -0.00080 0.00038
Pb5 -0.00027 -0.00056 -0.00113
Pb6 -0.00007 0.00023 0.00011

Br41 moved by -0.00057 0.01499 0.00000
B1 0.00066 -0.00067 -0.00057
B2 -0.00074 -0.00057 -0.00119
B3 -0.00099 0.00259 0.00067
B4 0.00013 -0.00157 0.00015
B5 -0.00322 0.00053 -0.00033
B6 0.00059 0.00162 -0.00133
Cu1 -0.01767 0.01797 0.01430
Cu2 0.00095 -0.00101 -0.00061
Cu3 0.00005 -0.00143 0.00018
Cu4 0.00002 -0.00023 -0.00012
Cu5 -0.00008 -0.00135 0.00052
Cu6 0.00122 0.04104 -0.02774
Br1 -0.00079 -0.00157 -0.00296
Br2 -0.00044 0.00455 0.00203
Br3 0.00117 -0.00328 0.00304
Br4 -0.00011 -0.00085 0.00132
Br5 0.00050 0.00003 -0.00245
Br6 -0.00013 -0.00562 -0.00150
Br7 0.00048 0.00023 0.00292
Br8 0.00399 0.00469 -0.00282
Br9 -0.00024 -0.00078 -0.00122
Br10 0.00005 -0.00135 -0.00048
Br11 -0.00616 0.01665 0.00041
Br12 0.00191 0.00141 0.00168
Br13 0.00012 -0.00115 0.00139
Br14 0.00039 0.00070 0.00007
Br15 0.00115 -0.00108 -0.00473
Br16 0.00095 0.00566 0.00081
Br17 0.00284 -0.00205 0.00402
Br18 0.00066 0.00123 -0.00067
Br19 -0.00073 0.00233 -0.00064
Br20 -0.00014 -0.00150 -0.00089
Br21 -0.00053 -0.00180 0.00177
Br22 -0.00204 0.00137 -0.00277
Br23 0.00033 0.00023 -0.00067
Br24 -0.00049 -0.00085 0.00014
Br25 -0.00063 0.00069 0.00206
Br26 0.00041 0.00196 -0.00188
Br27 -0.00081 0.00103 0.00224
Br28 0.00008 0.00033 -0.00027
Br29 -0.00147 -0.00286 -0.00284
Br30 -0.00121 0.00221 0.00198
Br31 -0.00176 -0.00214 0.00248
Br32 0.00035 0.00130 -0.00094
Br33 0.00457 -0.00678 -0.00750
Br34 -0.00093 -0.00354 -0.00157
Br35 -0.00112 0.00151 0.00556
Br36 0.00172 0.00112 -0.00011
Br37 0.00038 0.00240 -0.00200
Br38 -0.00020 0.00051 0.00129
Br39 -0.00718 0.01600 0.00304
Br40 -0.00058 -0.00081 -0.00152
Br41 0.02512 -0.08831 0.01546
Br42 0.00003 0.00040 0.00194
Pb1 -0.00002 0.00123 0.00101
Pb2 0.00002 -0.00014 0.00021
Pb3 -0.00005 0.00086 -0.00016
Pb4 -0.00002 -0.00075 0.00053
Pb5 -0.00027 -0.00053 -0.00077
Pb6 -0.00007 0.00019 0.00003

Br41 moved by 0.00057 -0.01499 0.00000
B1 0.00058 0.00007 -0.00005
B2 -0.00087 0.00030 -0.00072
B3 -0.00206 -0.00015 0.00036
B4 0.00091 -0.00034 -0.00086
B5 -0.00259 0.00132 -0.00094
B6 0.00154 -0.00007 -0.00103
Cu1 0.01803 -0.01883 -0.01384
Cu2 0.00004 0.00105 0.00077
Cu3 -0.00019 0.00050 0.00019
Cu4 -0.00054 0.00237 0.00007
Cu5 0.00005 0.00160 -0.00091
Cu6 -0.00055 -0.04379 0.02906
Br1 -0.00087 -0.00175 -0.00340
Br2 -0.00024 0.00396 0.00202
Br3 0.00080 -0.00249 0.00279
Br4 -0.00012 -0.00092 0.00142
Br5 0.00074 -0.00146 -0.00208
Br6 -0.00023 -0.00587 -0.00151
Br7 0.00039 0.00007 0.00248
Br8 0.00364 0.00423 -0.00260
Br9 -0.00025 -0.00086 -0.00121
Br10 0.00005 -0.00150 -0.00059
Br11 0.00510 -0.01602 0.00254
Br12 -0.00056 -0.00254 -0.00578
Br13 0.00023 -0.00187 0.00116
Br14 0.00040 0.00053 0.00000
Br15 0.00085 -0.00119 -0.00400
Br16 0.00087 0.00535 0.00089
Br17 0.00287 -0.00221 0.00397
Br18 0.00066 0.00136 -0.00052
Br19 -0.00021 0.00085 -0.00097
Br20 -0.00001 -0.00202 -0.00092
Br21 -0.00043 -0.00142 0.00174
Br22 -0.00202 0.00135 -0.00279
Br23 0.00034 0.00023 -0.00078
Br24 -0.00049 -0.00077 0.00020
Br25 -0.00051 -0.00029 0.00206
Br26 0.00077 0.00062 -0.00205
Br27 -0.00051 -0.00062 0.00236
Br28 0.00008 0.00043 -0.00007
Br29 -0.00159 -0.00265 -0.00295
Br30 -0.00153 0.00304 0.00206
Br31 -0.00224 -0.00318 0.00295
Br32 0.00035 0.00126 -0.00109
Br33 -0.00436 0.00700 0.00551
Br34 -0.00013 -0.00305 0.00078
Br35 -0.00130 0.00143 0.00596
Br36 0.00162 0.00114 -0.00330
Br37 0.00038 0.00251 -0.00178
Br38 -0.00020 0.00056 0.00145
Br39 0.00821 -0.01616 -0.00145
Br40 -0.00018 -0.00041 -0.00033
Br41 -0.02435 0.08801 -0.01656
Br42 0.00003 0.00045 0.00193
Pb1 -0.00003 0.00139 0.00087
Pb2 0.00001 0.00001 -0.00013
Pb3 -0.00005 0.00091 0.00011
Pb4 -0.00002 -0.00096 0.00031
Pb5 -0.00026 -0.00073 -0.00115
Pb6 -0.00007 0.00027 0.00037

Br41 moved by -0.00030 -0.00359 0.01456
B1 0.00074 -0.00050 -0.00025
B2 -0.00081 -0.00021 -0.00105
B3 -0.00088 0.00176 -0.00045
B4 0.00077 -0.00063 -0.00070
B5 -0.00284 0.00111 -0.00070
B6 0.00100 0.00059 -0.00147
Cu1 -0.01735 0.01106 0.02651
Cu2 0.00002 0.00019 0.00154
Cu3 -0.00009 -0.00029 0.00027
Cu4 -0.00034 0.00134 0.00004
Cu5 -0.00025 0.00029 0.00052
Cu6 -0.00230 -0.04119 0.03766
Br1 -0.00082 -0.00164 -0.00312
Br2 -0.00035 0.00428 0.00203
Br3 0.00101 -0.00292 0.00296
Br4 -0.00012 -0.00087 0.00149
Br5 0.00073 -0.00087 -0.00245
Br6 -0.00022 -0.00587 -0.00152
Br7 0.00041 0.00017 0.00265
Br8 0.00378 0.00448 -0.00269
Br9 -0.00025 -0.00082 -0.00119
Br10 0.00005 -0.00141 -0.00047
Br11 0.00123 -0.00247 -0.00268
Br12 0.00171 0.00227 -0.00088
Br13 0.00022 -0.00167 0.00120
Br14 0.00039 0.00060 0.00016
Br15 0.00090 -0.00116 -0.00412
Br16 0.00088 0.00541 0.00087
Br17 0.00286 -0.00214 0.00400
Br18 0.00066 0.00132 -0.00046
Br19 -0.00034 0.00151 -0.00104
Br20 -0.00009 -0.00177 -0.00086
Br21 -0.00074 -0.00161 0.00232
Br22 -0.00211 0.00149 -0.00285
Br23 0.00033 0.00030 -0.00062
Br24 -0.00049 -0.00077 0.00033
Br25 -0.00055 0.00016 0.00200
Br26 0.00056 0.00122 -0.00193
Br27 -0.00067 0.00006 0.00234
Br28 0.00008 0.00032 0.00003
Br29 -0.00147 -0.00271 -0.00270
Br30 -0.00139 0.00277 0.00203
Br31 -0.00216 -0.00295 0.00289
Br32 0.00035 0.00131 -0.00094
Br33 -0.01027 -0.00498 0.02211
Br34 -0.00022 -0.00369 0.00095
Br35 -0.00120 0.00146 0.00576
Br36 0.00227 0.00148 0.00118
Br37 0.00038 0.00245 -0.00171
Br38 -0.00020 0.00041 0.00153
Br39 0.00409 -0.00394 -0.00413
Br40 -0.00031 -0.00110 -0.00197
Br41 0.02378 0.03692 -0.08345
Br42 0.00003 0.00041 0.00200
Pb1 -0.00003 0.00135 0.00084
Pb2 0.00001 -0.00004 -0.00027
Pb3 -0.00005 0.00078 -0.00023
Pb4 -0.00002 -0.00079 0.00010
Pb5 -0.00027 -0.00050 -0.00144
Pb6 -0.00007 0.00020 0.00003

Br41 moved by 0.00030 0.00359 -0.01456
B1 0.00049 -0.00009 -0.00037
B2 -0.00080 -0.00006 -0.00085
B3 -0.00220 0.00066 0.00151
B4 0.00027 -0.00129 0.00000
B5 -0.00298 0.00073 -0.00056
B6 0.00113 0.00097 -0.00087
Cu1 0.01781 -0.01169 -0.02643
Cu2 0.00099 -0.00017 -0.00140
Cu3 -0.00004 -0.00064 0.00010
Cu4 -0.00018 0.00081 -0.00009
Cu5 0.00022 -0.00003 -0.00092
Cu6 0.00289 0.03831 -0.03699
Br1 -0.00084 -0.00168 -0.00325
Br2 -0.00033 0.00422 0.00201
Br3 0.00095 -0.00285 0.00286
Br4 -0.00012 -0.00090 0.00124
Br5 0.00050 -0.00054 -0.00208
Br6 -0.00014 -0.00562 -0.00149
Br7 0.00046 0.00013 0.00275
Br8 0.00386 0.00444 -0.00273
Br9 -0.00025 -0.00082 -0.00125
Br10 0.00005 -0.00143 -0.00061
Br11 -0.00206 0.00259 0.00569
Br12 -0.00035 -0.00340 -0.00327
Br13 0.00012 -0.00133 0.00134
Br14 0.00040 0.00062 -0.00009
Br15 0.00109 -0.00112 -0.00461
Br16 0.00094 0.00560 0.00083
Br17 0.00285 -0.00211 0.00399
Br18 0.00066 0.00127 -0.00074
Br19 -0.00060 0.00167 -0.00057
Br20 -0.00005 -0.00176 -0.00095
Br21 -0.00022 -0.00161 0.00118
Br22 -0.00195 0.00123 -0.00270
Br23 0.00034 0.00016 -0.00084
Br24 -0.00049 -0.00084 0.00001
Br25 -0.00059 0.00023 0.00212
Br26 0.00063 0.00135 -0.00201
Br27 -0.00065 0.00036 0.00227
Br28 0.00008 0.00043 -0.00038
Br29 -0.00159 -0.00281 -0.00310
Br30 -0.00135 0.00247 0.00200
Br31 -0.00183 -0.00237 0.00254
Br32 0.00035 0.00125 -0.00109
Br33 0.01016 0.00496 -0.02350
Br34 -0.00085 -0.00287 -0.00179
Br35 -0.00121 0.00149 0.00576
Br36 0.00106 0.00074 -0.00468
Br37 0.00038 0.00246 -0.00207
Br38 -0.00020 0.00066 0.00121
Br39 -0.00328 0.00429 0.00571
Br40 -0.00045 -0.00013 0.00009
Br41 -0.02269 -0.03708 0.08295
Br42 0.00003 0.00044 0.00186
Pb1 -0.00002 0.00126 0.00105
Pb2 0.00002 -0.00009 0.00036
Pb3 -0.00005 0.00100 0.00019
Pb4 -0.00002 -0.00092 0.00075
Pb5 -0.00027 -0.00077 -0.00046
Pb6 -0.00007 0.00026 0.00037

Br42 moved by 0.01500 0.00000 0.00002
B1 0.00064 -0.00026 -0.00035
B2 -0.00081 -0.00015 -0.00100
B3 -0.00153 0.00123 0.00052
B4 0.00051 -0.00093 -0.00031
B5 -0.00291 0.00091 -0.00064
B6 0.00087 0.00077 -0.00120
Cu1 0.00054 -0.00059 -0.00010
Cu2 0.00050 0.00001 0.00007
Cu3 -0.00007 -0.00046 0.00018
Cu4 -0.00026 0.00108 -0.00003
Cu5 -0.00002 0.00013 -0.00020
Cu6 0.00035 -0.00012 -0.00047
Br1 -0.00076 -0.00166 -0.00313
Br2 -0.00030 0.00426 0.00205
Br3 0.00096 -0.00287 0.00286
Br4 -0.00012 -0.00090 0.00135
Br5 0.00062 -0.00071 -0.00226
Br6 -0.00012 -0.00576 -0.00149
Br7 0.00054 0.00011 0.00275
Br8 0.00381 0.00447 -0.00270
Br9 0.01037 -0.00075 -0.00121
Br10 0.00314 -0.00127 -0.00052
Br11 -0.00044 0.00012 0.00148
Br12 0.00069 -0.00059 -0.00210
Br13 0.00017 -0.00150 0.00127
Br14 0.00051 0.00053 0.00000
Br15 0.00100 -0.00115 -0.00438
Br16 0.00091 0.00549 0.00084
Br17 0.00287 -0.00214 0.00402
Br18 0.00017 0.00132 -0.00073
Br19 -0.00047 0.00159 -0.00081
Br20 -0.00009 -0.00176 -0.00089
Br21 -0.00048 -0.00161 0.00176
Br22 -0.00203 0.00136 -0.00278
Br23 0.00030 0.00023 -0.00074
Br24 -0.00044 -0.00086 0.00018
Br25 -0.00057 0.00019 0.00206
Br26 0.00059 0.00128 -0.00197
Br27 -0.00066 0.00020 0.00230
Br28 0.00020 0.00008 -0.00004
Br29 -0.00143 -0.00281 -0.00265
Br30 -0.00136 0.00268 0.00203
Br31 -0.00200 -0.00266 0.00271
Br32 0.00361 0.00141 -0.00105
Br33 0.00009 0.00007 -0.00095
Br34 -0.00053 -0.00330 -0.00038
Br35 -0.00119 0.00150 0.00577
Br36 0.00167 0.00112 -0.00170
Br37 0.00040 0.00246 -0.00187
Br38 0.00014 0.00102 0.00115
Br39 0.00041 0.00012 0.00082
Br40 -0.00038 -0.00059 -0.00095
Br41 0.00003 -0.00120 0.00089
Br42 -0.02147 -0.00004 0.00140
Pb1 0.00250 0.00125 0.00162
Pb2 0.00000 0.00004 0.00004
Pb3 -0.00002 0.00094 0.00003
Pb4 0.00039 -0.00103 0.00042
Pb5 -0.00028 -0.00068 -0.00106
Pb6 0.00123 0.00042 0.00008

Br42 moved by -0.01500 0.00000 -0.00002
B1 0.00059 -0.00034 -0.00029
B2 -0.00081 -0.00013 -0.00092
B3 -0.00153 0.00121 0.00052
B4 0.00053 -0.00098 -0.00039
B5 -0.00289 0.00094 -0.00065
B6 0.00125 0.00078 -0.00117
Cu1 0.00054 -0.00059 -0.00010
Cu2 0.00050 0.00002 0.00008
Cu3 -0.00007 -0.00047 0.00018
Cu4 -0.00026 0.00107 -0.00003
Cu5 -0.00001 0.00013 -0.00020
Cu6 0.00035 -0.00012 -0.00047
Br1 -0.00090 -0.00166 -0.00321
Br2 -0.00038 0.00425 0.00199
Br3 0.00101 -0.00290 0.00298
Br4 -0.00012 -0.00088 0.00137
Br5 0.00062 -0.00071 -0.00227
Br6 -0.00024 -0.00573 -0.00152
Br7 0.00033 0.00020 0.00266
Br8 0.00382 0.00445 -0.00271
Br9 -0.01087 -0.00080 -0.00116
Br10 -0.00305 -0.00147 -0.00055
Br11 -0.00044 0.00012 0.00148
Br12 0.00069 -0.00059 -0.00210
Br13 0.00017 -0.00150 0.00127
Br14 0.00028 0.00066 0.00005
Br15 0.00099 -0.00113 -0.00434
Br16 0.00091 0.00552 0.00086
Br17 0.00285 -0.00212 0.00397
Br18 0.00115 0.00127 -0.00046
Br19 -0.00047 0.00159 -0.00081
Br20 -0.00006 -0.00176 -0.00091
Br21 -0.00048 -0.00161 0.00176
Br22 -0.00204 0.00137 -0.00278
Br23 0.00038 0.00024 -0.00072
Br24 -0.00054 -0.00075 0.00015
Br25 -0.00057 0.00020 0.00206
Br26 0.00059 0.00128 -0.00197
Br27 -0.00066 0.00021 0.00231
Br28 -0.00004 0.00069 -0.00032
Br29 -0.00161 -0.00270 -0.00312
Br30 -0.00139 0.00258 0.00201
Br31 -0.00200 -0.00266 0.00272
Br32 -0.00291 0.00123 -0.00107
Br33 0.00009 0.00007 -0.00095
Br34 -0.00053 -0.00329 -0.00038
Br35 -0.00123 0.00145 0.00580
Br36 0.00167 0.00112 -0.00170
Br37 0.00037 0.00244 -0.00191
Br38 -0.00054 0.00001 0.00159
Br39 0.00041 0.00012 0.00082
Br40 -0.00038 -0.00059 -0.00095
Br41 0.00003 -0.00121 0.00089
Br42 0.02155 0.00079 0.00173
Pb1 -0.00254 0.00129 0.00093
Pb2 0.00003 -0.00015 0.00004
Pb3 -0.00007 0.00082 -0.00004
Pb4 -0.00043 -0.00067 0.00044
Pb5 -0.00025 -0.00057 -0.00084
Pb6 -0.00138 -0.00001 0.00036

Br42 moved by -0.00057 0.01499 0.00000
B1 0.00030 -0.00048 -0.00091
B2 0.00010 0.00111 0.00227
B3 -0.00179 0.00078 0.00075
B4 0.00060 -0.00234 -0.00150
B5 -0.00322 0.00129 0.00037
B6 0.00000 0.00114 -0.00210
Cu1 0.00048 -0.00046 -0.00006
Cu2 0.00038 0.00022 0.00027
Cu3 -0.00013 -0.00045 0.00041
Cu4 -0.00026 0.00087 0.00003
Cu5 0.00003 -0.00004 -0.00025
Cu6 0.00037 -0.00018 -0.00052
Br1 -0.00110 -0.00208 -0.00663
Br2 -0.00022 0.00394 0.00149
Br3 0.00165 -0.00342 0.00378
Br4 -0.00013 -0.00029 0.00174
Br5 0.00072 -0.00069 -0.00239
Br6 -0.00018 -0.00610 -0.00179
Br7 0.00058 0.00033 0.00291
Br8 0.00391 0.00455 -0.00291
Br9 -0.00081 -0.00196 -0.00225
Br10 0.00002 0.00117 0.00563
Br11 -0.00039 0.00005 0.00140
Br12 0.00071 -0.00067 -0.00212
Br13 0.00018 -0.00152 0.00122
Br14 0.00008 0.00655 0.00151
Br15 0.00073 -0.00088 -0.00388
Br16 0.00097 0.00637 0.00132
Br17 0.00212 -0.00169 0.00279
Br18 0.00048 0.00154 0.00250
Br19 -0.00049 0.00165 -0.00079
Br20 -0.00004 -0.00174 -0.00079
Br21 -0.00049 -0.00160 0.00142
Br22 -0.00186 0.00124 -0.00248
Br23 0.00032 0.00072 0.00022
Br24 -0.00055 0.00221 0.00046
Br25 -0.00056 0.00020 0.00202
Br26 0.00064 0.00135 -0.00214
Br27 -0.00067 0.00029 0.00232
Br28 -0.00001 0.00670 -0.00215
Br29 -0.00117 -0.00191 -0.00170
Br30 -0.00121 0.00212 0.00202
Br31 -0.00190 -0.00243 0.00270
Br32 0.00013 0.00044 -0.00553
Br33 0.00007 0.00003 -0.00091
Br34 -0.00046 -0.00299 -0.00031
Br35 -0.00098 0.00136 0.00562
Br36 0.00187 0.00134 -0.00194
Br37 0.00037 0.00255 -0.00275
Br38 0.00027 0.00493 -0.00100
Br39 0.00040 0.00019 0.00082
Br40 -0.00041 -0.00054 -0.00089
Br41 0.00006 -0.00123 0.00087
Br42 0.00043 -0.04741 0.00694
Pb1 -0.00001 0.01050 0.00444
Pb2 0.00010 -0.00477 -0.00002
Pb3 0.00003 -0.00190 -0.00238
Pb4 -0.00008 -0.00286 -0.00193
Pb5 -0.00011 -0.00427 0.00128
Pb6 0.00011 0.02915 -0.00649

Br42 moved by 0.00057 -0.01499 0.00000
B1 0.00094 -0.00009 0.00032
B2 -0.00170 -0.00135 -0.00414
B3 -0.00127 0.00164 0.00026
B4 0.00044 0.00043 0.00082
B5 -0.00261 0.00054 -0.00161
B6 0.00213 0.00040 -0.00026
Cu1 0.00059 -0.00073 -0.00015
Cu2 0.00061 -0.00020 -0.00011
Cu3 -0.00001 -0.00048 -0.00004
Cu4 -0.00027 0.00128 -0.00008
Cu5 -0.00007 0.00031 -0.00014
Cu6 0.00032 -0.00006 -0.00041
Br1 -0.00057 -0.00125 0.00023
Br2 -0.00045 0.00455 0.00255
Br3 0.00031 -0.00234 0.00206
Br4 -0.00011 -0.00148 0.00100
Br5 0.00053 -0.00073 -0.00214
Br6 -0.00018 -0.00538 -0.00123
Br7 0.00028 -0.00003 0.00247
Br8 0.00374 0.00439 -0.00252
Br9 0.00032 0.00024 -0.00029
Br10 0.00007 -0.00394 -0.00659
Br11 -0.00049 0.00019 0.00156
Br12 0.00066 -0.00051 -0.00207
Br13 0.00016 -0.00148 0.00132
Br14 0.00071 -0.00530 -0.00141
Br15 0.00127 -0.00139 -0.00486
Br16 0.00085 0.00463 0.00038
Br17 0.00359 -0.00256 0.00519
Br18 0.00084 0.00106 -0.00374
Br19 -0.00045 0.00154 -0.00083
Br20 -0.00010 -0.00181 -0.00103
Br21 -0.00048 -0.00161 0.00211
Br22 -0.00220 0.00148 -0.00308
Br23 0.00035 -0.00026 -0.00166
Br24 -0.00043 -0.00384 -0.00011
Br25 -0.00058 0.00019 0.00210
Br26 0.00055 0.00121 -0.00180
Br27 -0.00064 0.00012 0.00229
Br28 0.00016 -0.00606 0.00186
Br29 -0.00188 -0.00361 -0.00410
Br30 -0.00153 0.00314 0.00203
Br31 -0.00209 -0.00289 0.00273
Br32 0.00056 0.00207 0.00348
Br33 0.00011 0.00011 -0.00098
Br34 -0.00059 -0.00360 -0.00045
Br35 -0.00144 0.00159 0.00587
Br36 0.00147 0.00090 -0.00146
Br37 0.00039 0.00236 -0.00100
Br38 -0.00069 -0.00396 0.00382
Br39 0.00043 0.00005 0.00080
Br40 -0.00035 -0.00064 -0.00101
Br41 0.00001 -0.00118 0.00091
Br42 -0.00035 0.04649 -0.00230
Pb1 -0.00005 -0.00784 -0.00255
Pb2 -0.00007 0.00466 0.00011
Pb3 -0.00012 0.00370 0.00229
Pb4 0.00004 0.00089 0.00271
Pb5 -0.00042 0.00301 -0.00325
Pb6 -0.00025 -0.02657 0.00616

Br42 moved by -0.00030 -0.00359 0.01456
B1 0.00056 -0.00124 -0.00184
B2 -0.00163 0.00007 -0.00298
B3 -0.00139 0.00171 0.00075
B4 0.00056 -0.00055 -0.00013
B5 -0.00179 0.00171 -0.00261
B6 0.00005 -0.00065 -0.00293
Cu1 0.00061 -0.00051 -0.00043
Cu2 0.00058 0.00020 -0.00034
Cu3 0.00004 -0.00033 -0.00029
Cu4 -0.00014 0.00115 -0.00035
Cu5 0.00007 0.00004 -0.00045
Cu6 0.00044 -0.00021 -0.00071
Br1 -0.00065 -0.00161 -0.00114
Br2 -0.00029 0.00406 0.00219
Br3 0.00131 -0.00305 0.00338
Br4 -0.00012 -0.00119 0.00090
Br5 0.00054 -0.00081 -0.00210
Br6 -0.00027 -0.00626 -0.00138
Br7 0.00063 0.00025 0.00359
Br8 0.00307 0.00367 -0.00179
Br9 -0.00024 0.00414 0.00587
Br10 -0.00003 0.00381 -0.00594
Br11 -0.00048 0.00006 0.00165
Br12 0.00067 -0.00064 -0.00190
Br13 0.00012 -0.00162 0.00145
Br14 0.00061 -0.00248 -0.00178
Br15 0.00103 -0.00123 -0.00438
Br16 0.00092 0.00536 0.00071
Br17 0.00346 -0.00270 0.00485
Br18 0.00069 0.00108 -0.00163
Br19 -0.00050 0.00162 -0.00074
Br20 -0.00025 -0.00087 -0.00046
Br21 -0.00047 -0.00169 0.00174
Br22 -0.00207 0.00138 -0.00275
Br23 0.00033 0.00013 -0.00157
Br24 -0.00045 -0.00123 -0.00077
Br25 -0.00064 0.00015 0.00229
Br26 0.00054 0.00121 -0.00172
Br27 -0.00069 0.00020 0.00243
Br28 0.00008 0.00040 -0.00119
Br29 -0.00066 -0.00185 0.00007
Br30 -0.00142 0.00383 0.00265
Br31 -0.00206 -0.00283 0.00269
Br32 0.00017 -0.00409 0.00307
Br33 0.00003 0.00005 -0.00082
Br34 -0.00058 -0.00350 -0.00057
Br35 -0.00146 0.00157 0.00761
Br36 0.00157 0.00094 -0.00170
Br37 0.00037 0.00207 -0.00240
Br38 -0.00054 -0.00276 0.00049
Br39 0.00037 0.00016 0.00094
Br40 -0.00042 -0.00053 -0.00083
Br41 0.00002 -0.00119 0.00097
Br42 0.00048 0.01579 -0.03934
Pb1 0.00001 -0.00529 0.02086
Pb2 0.00002 0.00144 0.00080
Pb3 -0.00002 0.00030 0.00263
Pb4 -0.00006 -0.00229 0.00397
Pb5 -0.00033 0.00114 0.00003
Pb6 -0.00029 -0.00649 0.01139

Br42 moved by 0.00030 0.00359 -0.01456
B1 0.00068 0.00064 0.00121
B2 0.00002 -0.00034 0.00107
B3 -0.00166 0.00072 0.00029
B4 0.00049 -0.00137 -0.00059
B5 -0.00402 0.00015 0.00134
B6 0.00209 0.00220 0.00055
Cu1 0.00046 -0.00067 0.00023
Cu2 0.00041 -0.00018 0.00050
Cu3 -0.00018 -0.00060 0.00066
Cu4 -0.00038 0.00100 0.00030
Cu5 -0.00011 0.00022 0.00005
Cu6 0.00025 -0.00003 -0.00023
Br1 -0.00101 -0.00171 -0.00521
Br2 -0.00039 0.00444 0.00185
Br3 0.00065 -0.00272 0.00246
Br4 -0.00011 -0.00058 0.00184
Br5 0.00070 -0.00060 -0.00243
Br6 -0.00009 -0.00524 -0.00163
Br7 0.00024 0.00005 0.00181
Br8 0.00455 0.00525 -0.00363
Br9 -0.00026 -0.00570 -0.00818
Br10 0.00012 -0.00669 0.00482
Br11 -0.00040 0.00018 0.00131
Br12 0.00070 -0.00054 -0.00229
Br13 0.00022 -0.00139 0.00110
Br14 0.00018 0.00371 0.00185
Br15 0.00096 -0.00104 -0.00433
Br16 0.00090 0.00565 0.00099
Br17 0.00226 -0.00155 0.00315
Br18 0.00062 0.00151 0.00046
Br19 -0.00044 0.00156 -0.00088
Br20 0.00010 -0.00264 -0.00135
Br21 -0.00049 -0.00152 0.00177
Br22 -0.00199 0.00134 -0.00281
Br23 0.00034 0.00034 0.00011
Br24 -0.00052 -0.00039 0.00111
Br25 -0.00049 0.00024 0.00184
Br26 0.00065 0.00136 -0.00222
Br27 -0.00062 0.00021 0.00218
Br28 0.00008 0.00039 0.00083
Br29 -0.00241 -0.00370 -0.00596
Br30 -0.00132 0.00141 0.00138
Br31 -0.00194 -0.00250 0.00275
Br32 0.00053 0.00681 -0.00523
Br33 0.00014 0.00009 -0.00107
Br34 -0.00047 -0.00309 -0.00020
Br35 -0.00095 0.00138 0.00392
Br36 0.00178 0.00130 -0.00171
Br37 0.00039 0.00283 -0.00138
Br38 0.00013 0.00379 0.00225
Br39 0.00045 0.00008 0.00069
Br40 -0.00034 -0.00065 -0.00107
Br41 0.00004 -0.00122 0.00081
Br42 -0.00038 -0.01563 0.04265
Pb1 -0.00007 0.00798 -0.01817
Pb2 0.00001 -0.00157 -0.00072
Pb3 -0.00007 0.00147 -0.00266
Pb4 0.00001 0.00057 -0.00313
Pb5 -0.00020 -0.00241 -0.00192
Pb6 0.00014 0.00743 -0.01109

Pb1 moved by 0.01500 0.00000 0.00002
B1 0.00056 -0.00038 -0.00028
B2 -0.00079 -0.00014 -0.00092
B3 -0.00154 0.00121 0.00054
B4 0.00053 -0.00098 -0.00037
B5 -0.00265 0.00117 -0.00073
B6 0.00113 0.00079 -0.00116
Cu1 0.00054 -0.00059 -0.00010
Cu2 0.00049 0.00001 0.00009
Cu3 -0.00007 -0.00046 0.00019
Cu4 -0.00026 0.00108 -0.00003
Cu5 -0.00002 0.00013 -0.00020
Cu6 0.00035 -0.00012 -0.00047
Br1 -0.00084 -0.00166 -0.00321
Br2 -0.00035 0.00425 0.00202
Br3 0.00099 -0.00289 0.00293
Br4 -0.00011 -0.00087 0.00137
Br5 0.00062 -0.00071 -0.00227
Br6 -0.00036 -0.00565 -0.00149
Br7 0.00020 0.00018 0.00260
Br8 0.00389 0.00445 -0.00289
Br9 0.02580 -0.00022 -0.00005
Br10 0.00132 -0.00123 -0.00066
Br11 -0.00044 0.00012 0.00148
Br12 0.00069 -0.00059 -0.00210
Br13 0.00017 -0.00150 0.00127
Br14 0.00039 0.00078 0.00001
Br15 0.00099 -0.00113 -0.00436
Br16 0.00091 0.00552 0.00086
Br17 0.00285 -0.00212 0.00398
Br18 0.00080 0.00129 -0.00055
Br19 -0.00047 0.00159 -0.00081
Br20 -0.00005 -0.00175 -0.00092
Br21 -0.00048 -0.00161 0.00174
Br22 -0.00205 0.00136 -0.00278
Br23 0.00028 0.00025 -0.00071
Br24 -0.00050 -0.00074 0.00019
Br25 -0.00057 0.00019 0.00206
Br26 0.00059 0.00128 -0.00197
Br27 -0.00066 0.00021 0.00231
Br28 0.00010 0.00046 -0.00014
Br29 -0.00162 -0.00275 -0.00296
Br30 -0.00137 0.00260 0.00201
Br31 -0.00200 -0.00266 0.00272
Br32 0.00001 0.00125 -0.00106
Br33 0.00009 0.00007 -0.00095
Br34 -0.00053 -0.00329 -0.00038
Br35 -0.00165 0.00088 0.00601
Br36 0.00168 0.00113 -0.00171
Br37 0.00041 0.00244 -0.00191
Br38 0.00019 0.00053 0.00140
Br39 0.00041 0.00012 0.00082
Br40 -0.00038 -0.00059 -0.00095
Br41 0.00003 -0.00120 0.00089
Br42 0.00255 0.00053 0.00193
Pb1 -0.02988 0.00071 -0.00011
Pb2 0.00003 -0.00019 0.00002
Pb3 0.00013 0.00077 -0.00007
Pb4 -0.00015 -0.00076 0.00034
Pb5 -0.00010 -0.00081 -0.00086
Pb6 0.00014 0.00023 0.00038

Pb1 moved by -0.01500 0.00000 -0.00002
B1 0.00067 -0.00020 -0.00033
B2 -0.00082 -0.00013 -0.00099
B3 -0.00151 0.00123 0.00049
B4 0.00051 -0.00094 -0.00033
B5 -0.00314 0.00060 -0.00058
B6 0.00099 0.00075 -0.00122
Cu1 0.00054 -0.00059 -0.00011
Cu2 0.00050 0.00001 0.00007
Cu3 -0.00006 -0.00047 0.00018
Cu4 -0.00026 0.00108 -0.00003
Cu5 -0.00002 0.00014 -0.00020
Cu6 0.00035 -0.00012 -0.00047
Br1 -0.00082 -0.00166 -0.00315
Br2 -0.00033 0.00425 0.00203
Br3 0.00098 -0.00288 0.00291
Br4 -0.00012 -0.00090 0.00136
Br5 0.00062 -0.00071 -0.00226
Br6 0.00000 -0.00581 -0.00151
Br7 0.00067 0.00012 0.00278
Br8 0.00373 0.00448 -0.00251
Br9 -0.02629 -0.00058 -0.00074
Br10 -0.00123 -0.00163 -0.00043
Br11 -0.00044 0.00012 0.00149
Br12 0.00069 -0.00059 -0.00210
Br13 0.00017 -0.00150 0.00128
Br14 0.00040 0.00045 0.00006
Br15 0.00100 -0.00114 -0.00437
Br16 0.00091 0.00549 0.00084
Br17 0.00287 -0.00214 0.00401
Br18 0.00052 0.00129 -0.00065
Br19 -0.00047 0.00159 -0.00081
Br20 -0.00010 -0.00178 -0.00089
Br21 -0.00048 -0.00160 0.00179
Br22 -0.00201 0.00135 -0.00277
Br23 0.00039 0.00022 -0.00073
Br24 -0.00048 -0.00087 0.00014
Br25 -0.00057 0.00020 0.00206
Br26 0.00059 0.00128 -0.00197
Br27 -0.00066 0.00020 0.00230
Br28 0.00005 0.00031 -0.00023
Br29 -0.00143 -0.00276 -0.00282
Br30 -0.00137 0.00266 0.00203
Br31 -0.00200 -0.00266 0.00271
Br32 0.00069 0.00129 -0.00098
Br33 0.00009 0.00007 -0.00095
Br34 -0.00053 -0.00330 -0.00038
Br35 -0.00078 0.00208 0.00558
Br36 0.00166 0.00111 -0.00169
Br37 0.00035 0.00246 -0.00186
Br38 -0.00059 0.00045 0.00132
Br39 0.00041 0.00012 0.00082
Br40 -0.00038 -0.00059 -0.00095
Br41 0.00003 -0.00121 0.00090
Br42 -0.00250 0.00028 0.00163
Pb1 0.02982 0.00115 0.00063
Pb2 0.00000 0.00006 0.00007
Pb3 -0.00022 0.00098 -0.00001
Pb4 0.00011 -0.00102 0.00055
Pb5 -0.00043 -0.00042 -0.00107
Pb6 -0.00028 0.00037 0.00007

Pb1 moved by -0.00057 0.01499 0.00000
B1 0.00209 0.00083 0.00351
B2 -0.00135 -0.00020 -0.00252
B3 -0.00089 0.00272 0.00048
B4 0.00044 -0.00001 0.00043
B5 -0.00050 -0.00645 -0.00854
B6 0.00149 0.00018 -0.00100
Cu1 0.00056 -0.00044 -0.00024
Cu2 0.00060 -0.00008 -0.00021
Cu3 0.00009 -0.00078 -0.00003
Cu4 -0.00024 0.00099 0.00002
Cu5 -0.00009 0.00031 -0.00004
Cu6 0.00028 0.00013 -0.00042
Br1 -0.00065 -0.00145 -0.00214
Br2 -0.00034 0.00424 0.00227
Br3 0.00066 -0.00260 0.00251
Br4 -0.00012 -0.00138 0.00148
Br5 0.00055 -0.00066 -0.00217
Br6 0.00007 -0.00231 0.00023
Br7 -0.00047 0.00042 0.00142
Br8 0.00270 0.00446 -0.00054
Br9 -0.00091 0.01676 0.02489
Br10 0.00027 0.02846 -0.00149
Br11 -0.00050 0.00007 0.00165
Br12 0.00068 -0.00059 -0.00204
Br13 0.00008 -0.00144 0.00139
Br14 0.00032 -0.00313 0.00098
Br15 0.00119 -0.00134 -0.00461
Br16 0.00088 0.00487 0.00054
Br17 0.00322 -0.00247 0.00458
Br18 0.00065 0.00033 -0.00271
Br19 -0.00047 0.00159 -0.00083
Br20 -0.00010 -0.00266 -0.00178
Br21 -0.00043 -0.00177 0.00206
Br22 -0.00264 0.00186 -0.00398
Br23 0.00040 -0.00060 -0.00195
Br24 -0.00039 -0.00554 0.00059
Br25 -0.00059 0.00031 0.00207
Br26 0.00055 0.00136 -0.00186
Br27 -0.00060 0.00019 0.00218
Br28 0.00016 -0.00239 -0.00146
Br29 -0.00160 -0.00277 -0.00309
Br30 -0.00149 0.00316 0.00214
Br31 -0.00206 -0.00282 0.00271
Br32 0.00049 0.00442 0.00248
Br33 0.00011 -0.00002 -0.00095
Br34 -0.00078 -0.00421 -0.00075
Br35 -0.00273 0.00726 0.00930
Br36 0.00125 0.00055 -0.00119
Br37 0.00042 0.00167 -0.00173
Br38 -0.00037 -0.00190 -0.00054
Br39 0.00046 0.00002 0.00074
Br40 -0.00036 -0.00069 -0.00100
Br41 0.00003 -0.00128 0.00092
Br42 -0.00008 0.00958 -0.00258
Pb1 0.00093 -0.05629 -0.01290
Pb2 -0.00012 0.00448 -0.00049
Pb3 -0.00026 0.00880 0.00186
Pb4 0.00004 0.00011 0.00745
Pb5 -0.00040 0.00702 -0.00195
Pb6 -0.00011 -0.00889 -0.01316

Pb1 moved by 0.00057 -0.01499 0.00000
B1 -0.00085 -0.00144 -0.00415
B2 -0.00026 -0.00007 0.00062
B3 -0.00217 -0.00029 0.00056
B4 0.00061 -0.00192 -0.00115
B5 -0.00533 0.00838 0.00732
B6 0.00064 0.00138 -0.00135
Cu1 0.00051 -0.00074 0.00003
Cu2 0.00040 0.00011 0.00036
Cu3 -0.00023 -0.00015 0.00039
Cu4 -0.00028 0.00116 -0.00008
Cu5 0.00006 -0.00005 -0.00036
Cu6 0.00042 -0.00037 -0.00052
Br1 -0.00101 -0.00187 -0.00423
Br2 -0.00034 0.00427 0.00177
Br3 0.00131 -0.00317 0.00332
Br4 -0.00012 -0.00039 0.00125
Br5 0.00069 -0.00076 -0.00236
Br6 -0.00043 -0.00923 -0.00326
Br7 0.00134 -0.00011 0.00400
Br8 0.00493 0.00445 -0.00489
Br9 0.00034 -0.01869 -0.02719
Br10 -0.00018 -0.02893 -0.00032
Br11 -0.00038 0.00017 0.00131
Br12 0.00069 -0.00060 -0.00216
Br13 0.00027 -0.00156 0.00115
Br14 0.00047 0.00438 -0.00092
Br15 0.00080 -0.00093 -0.00410
Br16 0.00094 0.00615 0.00117
Br17 0.00249 -0.00179 0.00341
Br18 0.00067 0.00227 0.00154
Br19 -0.00047 0.00160 -0.00078
Br20 -0.00005 -0.00086 -0.00002
Br21 -0.00053 -0.00144 0.00145
Br22 -0.00142 0.00086 -0.00158
Br23 0.00027 0.00107 0.00050
Br24 -0.00058 0.00397 -0.00025
Br25 -0.00055 0.00007 0.00206
Br26 0.00064 0.00120 -0.00207
Br27 -0.00072 0.00022 0.00243
Br28 0.00000 0.00316 0.00112
Br29 -0.00146 -0.00274 -0.00269
Br30 -0.00126 0.00208 0.00189
Br31 -0.00193 -0.00251 0.00273
Br32 0.00021 -0.00184 -0.00450
Br33 0.00006 0.00016 -0.00095
Br34 -0.00028 -0.00238 -0.00001
Br35 0.00033 -0.00443 0.00230
Br36 0.00210 0.00170 -0.00222
Br37 0.00034 0.00323 -0.00206
Br38 -0.00002 0.00274 0.00326
Br39 0.00037 0.00022 0.00089
Br40 -0.00041 -0.00049 -0.00090
Br41 0.00004 -0.00113 0.00086
Br42 0.00014 -0.00875 0.00658
Pb1 -0.00093 0.05722 0.01525
Pb2 0.00015 -0.00463 0.00057
Pb3 0.00017 -0.00707 -0.00192
Pb4 -0.00009 -0.00180 -0.00669
Pb5 -0.00013 -0.00838 0.00006
Pb6 -0.00003 0.00929 0.01353

Pb1 moved by -0.00030 -0.00359 0.01456
B1 0.00000 0.00162 0.00162
B2 0.00038 -0.00064 0.00173
B3 -0.00160 -0.00086 -0.00160
B4 0.00005 -0.00105 0.00067
B5 -0.00671 0.00170 0.00911
B6 0.00239 0.00220 0.00247
Cu1 0.00047 -0.00110 0.00050
Cu2 0.00039 -0.00056 0.00095
Cu3 -0.00038 -0.00048 0.00118
Cu4 -0.00058 0.00129 0.00063
Cu5 -0.00021 0.00042 0.00027
Cu6 0.00022 -0.00011 -0.00005
Br1 -0.00116 -0.00178 -0.00537
Br2 -0.00042 0.00446 0.00180
Br3 0.00042 -0.00236 0.00199
Br4 -0.00011 -0.00065 0.00139
Br5 0.00074 -0.00055 -0.00256
Br6 -0.00011 -0.00583 -0.00240
Br7 0.00028 0.00068 0.00128
Br8 0.00609 0.00650 -0.00622
Br9 -0.00088 0.01864 0.04276
Br10 -0.00022 -0.01418 0.00932
Br11 -0.00038 0.00038 0.00110
Br12 0.00069 -0.00039 -0.00246
Br13 0.00036 -0.00128 0.00084
Br14 0.00030 0.00356 0.00130
Br15 0.00121 -0.00120 -0.00515
Br16 0.00088 0.00534 0.00074
Br17 0.00207 -0.00128 0.00295
Br18 0.00068 0.00101 -0.00076
Br19 -0.00036 0.00144 -0.00098
Br20 0.00038 -0.00371 -0.00172
Br21 -0.00070 -0.00113 0.00295
Br22 -0.00151 0.00090 -0.00216
Br23 0.00026 0.00052 0.00184
Br24 -0.00051 0.00045 0.00079
Br25 -0.00037 0.00017 0.00156
Br26 0.00070 0.00129 -0.00244
Br27 -0.00061 0.00012 0.00210
Br28 0.00009 -0.00131 0.00231
Br29 -0.00237 -0.00332 -0.00466
Br30 -0.00127 0.00142 0.00121
Br31 -0.00174 -0.00227 0.00245
Br32 0.00035 0.00204 -0.00292
Br33 0.00017 0.00024 -0.00120
Br34 -0.00025 -0.00230 0.00050
Br35 0.00009 -0.00307 0.00140
Br36 0.00175 0.00148 -0.00142
Br37 0.00040 0.00373 0.00095
Br38 -0.00014 -0.00121 0.00503
Br39 0.00046 0.00002 0.00065
Br40 -0.00028 -0.00069 -0.00123
Br41 0.00000 -0.00112 0.00080
Br42 0.00030 0.00157 0.02297
Pb1 0.00041 0.00060 -0.08000
Pb2 0.00003 -0.00171 0.00004
Pb3 0.00014 -0.00230 -0.00603
Pb4 -0.00010 0.00610 -0.00059
Pb5 -0.00026 -0.00096 -0.00623
Pb6 0.00008 -0.01045 0.00603

Pb1 moved by 0.00030 0.00359 -0.01456
B1 0.00122 -0.00221 -0.00227
B2 -0.00199 0.00037 -0.00363
B3 -0.00146 0.00328 0.00262
B4 0.00099 -0.00086 -0.00138
B5 0.00087 0.00018 -0.01025
B6 -0.00026 -0.00065 -0.00484
Cu1 0.00060 -0.00009 -0.00070
Cu2 0.00060 0.00058 -0.00079
Cu3 0.00024 -0.00044 -0.00081
Cu4 0.00006 0.00087 -0.00069
Cu5 0.00017 -0.00015 -0.00067
Cu6 0.00048 -0.00013 -0.00089
Br1 -0.00051 -0.00155 -0.00099
Br2 -0.00025 0.00405 0.00224
Br3 0.00155 -0.00341 0.00384
Br4 -0.00013 -0.00112 0.00133
Br5 0.00050 -0.00087 -0.00197
Br6 -0.00025 -0.00568 -0.00063
Br7 0.00059 -0.00040 0.00412
Br8 0.00155 0.00242 0.00078
Br9 0.00033 -0.01952 -0.04458
Br10 0.00031 0.01192 -0.01048
Br11 -0.00050 -0.00014 0.00186
Br12 0.00069 -0.00079 -0.00173
Br13 -0.00001 -0.00173 0.00170
Br14 0.00050 -0.00234 -0.00124
Br15 0.00078 -0.00108 -0.00358
Br16 0.00094 0.00567 0.00095
Br17 0.00364 -0.00298 0.00504
Br18 0.00064 0.00158 -0.00044
Br19 -0.00058 0.00174 -0.00063
Br20 -0.00053 0.00019 -0.00008
Br21 -0.00026 -0.00208 0.00057
Br22 -0.00255 0.00182 -0.00338
Br23 0.00041 -0.00005 -0.00329
Br24 -0.00047 -0.00205 -0.00045
Br25 -0.00077 0.00022 0.00257
Br26 0.00048 0.00127 -0.00150
Br27 -0.00071 0.00029 0.00251
Br28 0.00007 0.00206 -0.00265
Br29 -0.00069 -0.00219 -0.00112
Br30 -0.00148 0.00383 0.00282
Br31 -0.00225 -0.00306 0.00298
Br32 0.00034 0.00052 0.00088
Br33 0.00000 -0.00010 -0.00070
Br34 -0.00081 -0.00428 -0.00126
Br35 -0.00249 0.00586 0.01021
Br36 0.00160 0.00076 -0.00199
Br37 0.00037 0.00119 -0.00470
Br38 -0.00026 0.00227 -0.00229
Br39 0.00036 0.00022 0.00098
Br40 -0.00048 -0.00049 -0.00067
Br41 0.00007 -0.00129 0.00099
Br42 -0.00022 -0.00087 -0.01993
Pb1 -0.00041 0.00087 0.08204
Pb2 0.00001 0.00158 0.00004
Pb3 -0.00023 0.00404 0.00599
Pb4 0.00006 -0.00782 0.00146
Pb5 -0.00027 -0.00029 0.00429
Pb6 -0.00022 0.01102 -0.00564

Pb2 moved by 0.01500 0.00000 0.00002
B1 0.00063 -0.00030 -0.00027
B2 -0.00084 -0.00023 -0.00095
B3 -0.00144 0.00125 0.00054
B4 0.00066 -0.00064 -0.00040
B5 -0.00290 0.00090 -0.00066
B6 0.00108 0.00077 -0.00115
Cu1 0.00054 -0.00059 -0.00010
Cu2 0.00050 0.00000 0.00008
Cu3 -0.00007 -0.00047 0.00018
Cu4 -0.00026 0.00108 -0.00003
Cu5 -0.00002 0.00014 -0.00019
Cu6 0.00035 -0.00012 -0.00046
Br1 -0.00103 -0.00169 -0.00326
Br2 -0.00032 0.00428 0.00202
Br3 0.00097 -0.00287 0.00290
Br4 0.02636 -0.00082 0.00136
Br5 0.00062 -0.00071 -0.00226
Br6 -0.00018 -0.00573 -0.00150
Br7 0.00042 0.00015 0.00267
Br8 0.00382 0.00446 -0.00271
Br9 -0.00024 -0.00080 -0.00121
Br10 0.00004 -0.00125 -0.00056
Br11 -0.00044 0.00012 0.00148
Br12 0.00069 -0.00059 -0.00210
Br13 0.00017 -0.00150 0.00127
Br14 0.00171 0.00103 -0.00017
Br15 0.00075 -0.00170 -0.00419
Br16 0.00067 0.00555 0.00083
Br17 0.00284 -0.00212 0.00399
Br18 0.00068 0.00127 -0.00063
Br19 -0.00047 0.00159 -0.00081
Br20 -0.00008 -0.00176 -0.00091
Br21 -0.00059 -0.00163 0.00183
Br22 -0.00204 0.00137 -0.00280
Br23 0.00002 0.00025 -0.00078
Br24 0.00196 -0.00077 0.00022
Br25 -0.00057 0.00020 0.00206
Br26 0.00059 0.00128 -0.00197
Br27 -0.00066 0.00020 0.00230
Br28 0.00046 0.00038 -0.00015
Br29 -0.00153 -0.00276 -0.00293
Br30 -0.00137 0.00263 0.00202
Br31 -0.00193 -0.00270 0.00256
Br32 0.00030 0.00130 -0.00101
Br33 0.00009 0.00007 -0.00095
Br34 -0.00054 -0.00331 -0.00039
Br35 -0.00121 0.00148 0.00577
Br36 0.00167 0.00112 -0.00172
Br37 0.00052 0.00245 -0.00183
Br38 -0.00018 0.00061 0.00143
Br39 0.00041 0.00012 0.00081
Br40 -0.00038 -0.00059 -0.00096
Br41 0.00003 -0.00120 0.00089
Br42 0.00002 0.00051 0.00196
Pb1 -0.00001 0.00117 0.00091
Pb2 -0.03028 -0.00025 0.00011
Pb3 0.00014 0.00080 0.00015
Pb4 0.00016 -0.00110 0.00056
Pb5 -0.00038 -0.00045 -0.00108
Pb6 0.00010 0.00012 0.00018

Pb2 moved by -0.01500 0.00000 -0.00002
B1 0.00060 -0.00030 -0.00035
B2 -0.00076 -0.00006 -0.00097
B3 -0.00162 0.00120 0.00051
B4 0.00037 -0.00120 -0.00027
B5 -0.00291 0.00094 -0.00061
B6 0.00105 0.00079 -0.00120
Cu1 0.00054 -0.00059 -0.00010
Cu2 0.00049 0.00002 0.00008
Cu3 -0.00007 -0.00046 0.00018
Cu4 -0.00026 0.00107 -0.00003
Cu5 -0.00001 0.00013 -0.00021
Cu6 0.00035 -0.00012 -0.00047
Br1 -0.00063 -0.00163 -0.00310
Br2 -0.00036 0.00424 0.00203
Br3 0.00099 -0.00289 0.00293
Br4 -0.02664 -0.00177 -0.00030
Br5 0.00062 -0.00071 -0.00227
Br6 -0.00018 -0.00576 -0.00152
Br7 0.00045 0.00015 0.00273
Br8 0.00381 0.00446 -0.00271
Br9 -0.00025 -0.00083 -0.00122
Br10 0.00005 -0.00160 -0.00051
Br11 -0.00044 0.00012 0.00148
Br12 0.00069 -0.00059 -0.00210
Br13 0.00017 -0.00150 0.00127
Br14 -0.00092 0.00019 0.00027
Br15 0.00125 -0.00059 -0.00458
Br16 0.00115 0.00542 0.00086
Br17 0.00287 -0.00213 0.00400
Br18 0.00063 0.00132 -0.00056
Br19 -0.00047 0.00159 -0.00080
Br20 -0.00007 -0.00176 -0.00090
Br21 -0.00036 -0.00159 0.00168
Br22 -0.00202 0.00135 -0.00276
Br23 0.00065 0.00024 -0.00066
Br24 -0.00294 -0.00082 0.00042
Br25 -0.00057 0.00019 0.00206
Br26 0.00059 0.00128 -0.00197
Br27 -0.00066 0.00021 0.00231
Br28 -0.00032 0.00046 -0.00017
Br29 -0.00153 -0.00276 -0.00287
Br30 -0.00137 0.00262 0.00202
Br31 -0.00206 -0.00263 0.00287
Br32 0.00040 0.00127 -0.00103
Br33 0.00009 0.00007 -0.00095
Br34 -0.00052 -0.00329 -0.00038
Br35 -0.00120 0.00147 0.00576
Br36 0.00168 0.00112 -0.00170
Br37 0.00024 0.00246 -0.00194
Br38 -0.00023 0.00044 0.00134
Br39 0.00041 0.00012 0.00082
Br40 -0.00038 -0.00059 -0.00094
Br41 0.00003 -0.00121 0.00089
Br42 0.00005 0.00034 0.00191
Pb1 -0.00004 0.00144 0.00095
Pb2 0.03037 0.00089 0.00135
Pb3 -0.00023 0.00083 -0.00025
Pb4 -0.00020 -0.00065 0.00030
Pb5 -0.00015 -0.00075 -0.00087
Pb6 -0.00024 0.00037 0.00025

Pb2 moved by -0.00057 0.01499 0.00000
B1 0.00003 -0.00038 -0.00179
B2 0.00047 0.00095 0.00294
B3 -0.00199 0.00055 0.00077
B4 0.00264 -0.00825 -0.00707
B5 -0.00296 0.00181 0.00019
B6 0.00044 0.00212 -0.00136
Cu1 0.00048 -0.00039 -0.00009
Cu2 0.00039 0.00023 0.00022
Cu3 -0.00010 -0.00044 0.00030
Cu4 -0.00018 0.00080 -0.00015
Cu5 0.00009 -0.00009 -0.00049
Cu6 0.00038 -0.00005 -0.00064
Br1 -0.00161 -0.00135 -0.00447
Br2 -0.00026 0.00333 0.00113
Br3 0.00144 -0.00345 0.00346
Br4 -0.00051 0.01633 0.02714
Br5 0.00071 -0.00070 -0.00237
Br6 -0.00023 -0.00637 -0.00187
Br7 0.00065 0.00041 0.00366
Br8 0.00372 0.00430 -0.00271
Br9 -0.00025 -0.00135 -0.00111
Br10 -0.00002 -0.00518 0.00039
Br11 -0.00040 0.00003 0.00142
Br12 0.00072 -0.00068 -0.00212
Br13 0.00017 -0.00152 0.00125
Br14 0.00069 0.02785 0.00023
Br15 -0.00032 0.00362 -0.00067
Br16 0.00108 0.00888 0.00224
Br17 0.00228 -0.00162 0.00280
Br18 0.00068 0.00052 -0.00026
Br19 -0.00054 0.00168 -0.00070
Br20 -0.00005 -0.00179 -0.00065
Br21 -0.00046 -0.00157 0.00151
Br22 -0.00167 0.00103 -0.00221
Br23 0.00038 0.00326 0.00284
Br24 -0.00055 0.00849 -0.00483
Br25 -0.00059 0.00021 0.00211
Br26 0.00062 0.00136 -0.00208
Br27 -0.00070 0.00030 0.00240
Br28 -0.00022 -0.00119 -0.00201
Br29 -0.00152 -0.00286 -0.00248
Br30 -0.00119 0.00178 0.00169
Br31 -0.00291 -0.00247 0.00454
Br32 0.00037 0.00041 -0.00219
Br33 0.00009 0.00000 -0.00090
Br34 -0.00040 -0.00274 -0.00027
Br35 -0.00100 0.00130 0.00560
Br36 0.00200 0.00145 -0.00214
Br37 0.00035 0.00144 -0.00416
Br38 -0.00013 -0.00223 0.00009
Br39 0.00038 0.00018 0.00090
Br40 -0.00045 -0.00058 -0.00072
Br41 0.00006 -0.00128 0.00090
Br42 0.00013 -0.00431 0.00233
Pb1 -0.00015 0.00588 0.00036
Pb2 0.00059 -0.05514 -0.01504
Pb3 -0.00013 -0.00797 -0.01348
Pb4 -0.00014 0.00718 -0.00085
Pb5 -0.00015 0.00030 0.00656
Pb6 -0.00029 0.00798 0.00196

Pb2 moved by 0.00057 -0.01499 0.00000
B1 0.00120 -0.00021 0.00116
B2 -0.00209 -0.00121 -0.00484
B3 -0.00107 0.00188 0.00027
B4 -0.00158 0.00624 0.00633
B5 -0.00286 0.00005 -0.00144
B6 0.00168 -0.00056 -0.00101
Cu1 0.00059 -0.00079 -0.00011
Cu2 0.00060 -0.00021 -0.00006
Cu3 -0.00004 -0.00049 0.00007
Cu4 -0.00035 0.00135 0.00010
Cu5 -0.00012 0.00035 0.00009
Cu6 0.00032 -0.00019 -0.00030
Br1 -0.00005 -0.00198 -0.00190
Br2 -0.00042 0.00517 0.00291
Br3 0.00053 -0.00232 0.00238
Br4 0.00035 -0.01779 -0.02451
Br5 0.00054 -0.00072 -0.00217
Br6 -0.00013 -0.00513 -0.00114
Br7 0.00022 -0.00010 0.00174
Br8 0.00391 0.00462 -0.00271
Br9 -0.00024 -0.00029 -0.00133
Br10 0.00011 0.00231 -0.00146
Br11 -0.00048 0.00021 0.00154
Br12 0.00066 -0.00050 -0.00208
Br13 0.00018 -0.00148 0.00130
Br14 0.00010 -0.02901 0.00055
Br15 0.00229 -0.00582 -0.00807
Br16 0.00074 0.00217 -0.00053
Br17 0.00344 -0.00264 0.00519
Br18 0.00063 0.00206 -0.00091
Br19 -0.00040 0.00151 -0.00092
Br20 -0.00010 -0.00173 -0.00116
Br21 -0.00051 -0.00164 0.00200
Br22 -0.00239 0.00169 -0.00334
Br23 0.00029 -0.00280 -0.00430
Br24 -0.00043 -0.01007 0.00504
Br25 -0.00055 0.00018 0.00202
Br26 0.00056 0.00120 -0.00186
Br27 -0.00062 0.00011 0.00220
Br28 0.00034 0.00222 0.00170
Br29 -0.00153 -0.00266 -0.00330
Br30 -0.00155 0.00346 0.00235
Br31 -0.00109 -0.00284 0.00090
Br32 0.00033 0.00215 0.00016
Br33 0.00009 0.00014 -0.00099
Br34 -0.00066 -0.00384 -0.00050
Br35 -0.00141 0.00165 0.00592
Br36 0.00135 0.00079 -0.00127
Br37 0.00041 0.00346 0.00036
Br38 -0.00027 0.00328 0.00265
Br39 0.00044 0.00006 0.00073
Br40 -0.00031 -0.00060 -0.00118
Br41 0.00000 -0.00113 0.00088
Br42 -0.00006 0.00512 0.00154
Pb1 0.00010 -0.00323 0.00151
Pb2 -0.00060 0.05667 0.01459
Pb3 0.00003 0.00979 0.01346
Pb4 0.00010 -0.00880 0.00167
Pb5 -0.00038 -0.00159 -0.00838
Pb6 0.00014 -0.00748 -0.00155

Pb2 moved by -0.00030 -0.00359 0.01456
B1 0.00183 -0.00076 0.00226
B2 -0.00167 0.00161 0.00078
B3 -0.00275 0.00272 0.00425
B4 -0.00283 -0.00032 0.00824
B5 -0.00334 0.00092 0.00029
B6 0.00105 -0.00121 -0.00317
Cu1 0.00043 -0.00070 0.00034
Cu2 0.00031 0.00021 0.00047
Cu3 -0.00031 -0.00022 0.00080
Cu4 -0.00058 0.00120 0.00082
Cu5 -0.00017 -0.00026 0.00074
Cu6 0.00030 -0.00076 0.00018
Br1 -0.00094 -0.00116 -0.00446
Br2 0.00024 0.00245 0.00125
Br3 0.00091 -0.00250 0.00316
Br4 -0.00022 0.01791 0.04555
Br5 0.00074 -0.00079 -0.00243
Br6 -0.00023 -0.00597 -0.00156
Br7 0.00005 -0.00004 0.00072
Br8 0.00409 0.00477 -0.00296
Br9 -0.00024 -0.00058 -0.00117
Br10 -0.00007 0.00159 0.00078
Br11 -0.00034 0.00011 0.00126
Br12 0.00069 -0.00064 -0.00222
Br13 0.00023 -0.00159 0.00113
Br14 0.00009 -0.01295 0.00983
Br15 0.00208 -0.00434 -0.00932
Br16 0.00098 0.00572 0.00008
Br17 0.00342 -0.00262 0.00472
Br18 0.00066 0.00248 0.00208
Br19 -0.00021 0.00169 -0.00117
Br20 -0.00013 -0.00158 -0.00114
Br21 0.00029 -0.00221 -0.00002
Br22 -0.00281 0.00222 -0.00381
Br23 0.00035 0.00102 -0.00255
Br24 -0.00045 0.00027 0.02256
Br25 -0.00043 0.00010 0.00168
Br26 0.00074 0.00120 -0.00238
Br27 -0.00060 0.00026 0.00198
Br28 0.00016 -0.00139 0.00339
Br29 -0.00123 -0.00230 -0.00177
Br30 -0.00153 0.00354 0.00288
Br31 -0.00004 -0.00075 -0.00050
Br32 0.00030 0.00158 0.00139
Br33 0.00004 0.00019 -0.00106
Br34 -0.00069 -0.00453 -0.00122
Br35 -0.00100 0.00142 0.00499
Br36 0.00230 0.00163 -0.00263
Br37 0.00042 0.00218 -0.00203
Br38 -0.00020 -0.00121 0.00383
Br39 0.00045 0.00039 0.00039
Br40 -0.00032 -0.00036 -0.00148
Br41 0.00011 -0.00102 0.00062
Br42 0.00001 0.00148 0.00258
Pb1 -0.00002 -0.00029 0.00095
Pb2 0.00026 -0.00051 -0.08091
Pb3 0.00013 -0.00994 0.00537
Pb4 -0.00003 -0.00119 -0.00459
Pb5 -0.00039 0.00640 -0.00211
Pb6 0.00012 -0.00255 -0.00565

Pb2 moved by 0.00030 0.00359 -0.01456
B1 -0.00060 0.00016 -0.00288
B2 0.00006 -0.00188 -0.00265
B3 -0.00031 -0.00028 -0.00320
B4 0.00390 -0.00165 -0.00906
B5 -0.00248 0.00092 -0.00155
B6 0.00108 0.00278 0.00082
Cu1 0.00064 -0.00048 -0.00055
Cu2 0.00069 -0.00019 -0.00032
Cu3 0.00017 -0.00072 -0.00043
Cu4 0.00005 0.00095 -0.00087
Cu5 0.00013 0.00053 -0.00114
Cu6 0.00040 0.00053 -0.00112
Br1 -0.00072 -0.00215 -0.00191
Br2 -0.00092 0.00605 0.00279
Br3 0.00106 -0.00326 0.00268
Br4 0.00003 -0.02046 -0.04345
Br5 0.00050 -0.00062 -0.00210
Br6 -0.00013 -0.00552 -0.00145
Br7 0.00082 0.00035 0.00468
Br8 0.00354 0.00415 -0.00246
Br9 -0.00025 -0.00105 -0.00126
Br10 0.00017 -0.00443 -0.00185
Br11 -0.00054 0.00013 0.00170
Br12 0.00068 -0.00055 -0.00197
Br13 0.00011 -0.00141 0.00141
Br14 0.00070 0.01362 -0.00969
Br15 -0.00011 0.00215 0.00058
Br16 0.00084 0.00531 0.00164
Br17 0.00229 -0.00162 0.00327
Br18 0.00065 0.00010 -0.00329
Br19 -0.00073 0.00150 -0.00044
Br20 -0.00002 -0.00194 -0.00067
Br21 -0.00125 -0.00100 0.00353
Br22 -0.00125 0.00050 -0.00174
Br23 0.00032 -0.00054 0.00110
Br24 -0.00055 -0.00175 -0.02139
Br25 -0.00070 0.00029 0.00245
Br26 0.00045 0.00137 -0.00155
Br27 -0.00071 0.00015 0.00262
Br28 -0.00001 0.00215 -0.00373
Br29 -0.00183 -0.00322 -0.00403
Br30 -0.00121 0.00170 0.00115
Br31 -0.00396 -0.00458 0.00596
Br32 0.00040 0.00098 -0.00342
Br33 0.00013 -0.00006 -0.00084
Br34 -0.00037 -0.00207 0.00046
Br35 -0.00141 0.00152 0.00654
Br36 0.00104 0.00060 -0.00078
Br37 0.00035 0.00273 -0.00174
Br38 -0.00021 0.00227 -0.00109
Br39 0.00037 -0.00015 0.00124
Br40 -0.00044 -0.00082 -0.00041
Br41 -0.00004 -0.00139 0.00117
Br42 0.00006 -0.00064 0.00129
Pb1 -0.00003 0.00292 0.00092
Pb2 -0.00025 0.00160 0.08078
Pb3 -0.00023 0.01161 -0.00540
Pb4 -0.00001 -0.00054 0.00546
Pb5 -0.00014 -0.00765 0.00017
Pb6 -0.00027 0.00303 0.00605

Pb3 moved by 0.01500 0.00000 0.00002
B1 0.00088 -0.00033 -0.00013
B2 -0.00075 -0.00013 -0.00094
B3 -0.00156 0.00124 0.00046
B4 0.00050 -0.00096 -0.00032
B5 -0.00292 0.00092 -0.00061
B6 0.00106 0.00076 -0.00120
Cu1 0.00054 -0.00059 -0.00010
Cu2 0.00050 0.00001 0.00008
Cu3 -0.00007 -0.00046 0.00019
Cu4 -0.00026 0.00108 -0.00002
Cu5 -0.00002 0.00013 -0.00020
Cu6 0.00035 -0.00012 -0.00047
Br1 -0.00091 -0.00164 -0.00324
Br2 -0.00034 0.00423 0.00202
Br3 0.00098 -0.00288 0.00292
Br4 -0.00046 -0.00091 0.00132
Br5 0.00062 -0.00071 -0.00227
Br6 -0.00018 -0.00574 -0.00151
Br7 0.00004 0.00028 0.00257
Br8 0.00383 0.00447 -0.00272
Br9 -0.00023 -0.00085 -0.00125
Br10 0.00045 -0.00153 -0.00057
Br11 -0.00044 0.00012 0.00148
Br12 0.00069 -0.00059 -0.00210
Br13 0.00017 -0.00150 0.00127
Br14 0.00291 0.00067 0.00004
Br15 0.00099 -0.00114 -0.00439
Br16 0.00090 0.00551 0.00084
Br17 0.00287 -0.00213 0.00402
Br18 0.00066 0.00131 -0.00059
Br19 -0.00047 0.00159 -0.00081
Br20 -0.00026 -0.00191 -0.00092
Br21 -0.00071 -0.00177 0.00180
Br22 -0.00203 0.00139 -0.00266
Br23 0.02656 0.00125 0.00101
Br24 0.00083 -0.00035 -0.00002
Br25 -0.00057 0.00019 0.00206
Br26 0.00059 0.00128 -0.00197
Br27 -0.00066 0.00020 0.00231
Br28 0.00006 0.00054 -0.00019
Br29 -0.00152 -0.00276 -0.00289
Br30 -0.00137 0.00263 0.00203
Br31 -0.00199 -0.00265 0.00270
Br32 0.00050 0.00129 -0.00097
Br33 0.00009 0.00007 -0.00095
Br34 -0.00051 -0.00329 -0.00037
Br35 -0.00120 0.00147 0.00574
Br36 0.00165 0.00112 -0.00168
Br37 0.00032 0.00246 -0.00188
Br38 -0.00022 0.00060 0.00140
Br39 0.00041 0.00012 0.00081
Br40 -0.00038 -0.00059 -0.00095
Br41 0.00003 -0.00120 0.00089
Br42 0.00006 0.00050 0.00197
Pb1 0.00015 0.00112 0.00107
Pb2 0.00020 -0.00008 0.00024
Pb3 -0.03008 -0.00035 -0.00183
Pb4 -0.00001 -0.00098 0.00040
Pb5 -0.00008 -0.00074 -0.00102
Pb6 -0.00022 0.00035 0.00011

Pb3 moved by -0.01500 0.00000 -0.00002
B1 0.00035 -0.00035 -0.00053
B2 -0.00087 -0.00015 -0.00099
B3 -0.00149 0.00122 0.00059
B4 0.00054 -0.00095 -0.00039
B5 -0.00289 0.00093 -0.00067
B6 0.00107 0.00079 -0.00115
Cu1 0.00054 -0.00059 -0.00010
Cu2 0.00050 0.00001 0.00007
Cu3 -0.00007 -0.00047 0.00018
Cu4 -0.00026 0.00107 -0.00003
Cu5 -0.00001 0.00013 -0.00021
Cu6 0.00035 -0.00012 -0.00047
Br1 -0.00074 -0.00167 -0.00311
Br2 -0.00034 0.00429 0.00203
Br3 0.00098 -0.00289 0.00291
Br4 0.00022 -0.00089 0.00141
Br5 0.00062 -0.00071 -0.00226
Br6 -0.00018 -0.00576 -0.00151
Br7 0.00083 0.00005 0.00288
Br8 0.00380 0.00445 -0.00269
Br9 -0.00026 -0.00078 -0.00118
Br10 -0.00035 -0.00140 -0.00053
Br11 -0.00044 0.00012 0.00148
Br12 0.00069 -0.00059 -0.00210
Br13 0.00017 -0.00150 0.00127
Br14 -0.00212 0.00051 -0.00028
Br15 0.00100 -0.00113 -0.00433
Br16 0.00092 0.00550 0.00086
Br17 0.00285 -0.00213 0.00398
Br18 0.00065 0.00128 -0.00061
Br19 -0.00047 0.00159 -0.00080
Br20 0.00011 -0.00158 -0.00087
Br21 -0.00026 -0.00144 0.00171
Br22 -0.00203 0.00135 -0.00288
Br23 -0.02584 0.00002 -0.00079
Br24 -0.00181 -0.00125 0.00034
Br25 -0.00057 0.00019 0.00207
Br26 0.00059 0.00128 -0.00197
Br27 -0.00066 0.00021 0.00230
Br28 0.00010 0.00021 -0.00016
Br29 -0.00154 -0.00276 -0.00291
Br30 -0.00137 0.00262 0.00201
Br31 -0.00201 -0.00268 0.00274
Br32 0.00020 0.00128 -0.00107
Br33 0.00009 0.00007 -0.00095
Br34 -0.00055 -0.00331 -0.00040
Br35 -0.00121 0.00148 0.00580
Br36 0.00169 0.00112 -0.00172
Br37 0.00044 0.00244 -0.00189
Br38 -0.00019 0.00047 0.00134
Br39 0.00041 0.00012 0.00082
Br40 -0.00038 -0.00059 -0.00095
Br41 0.00003 -0.00121 0.00089
Br42 0.00001 0.00036 0.00188
Pb1 -0.00020 0.00153 0.00079
Pb2 -0.00017 0.00010 -0.00011
Pb3 0.02993 0.00137 0.00041
Pb4 -0.00004 -0.00074 0.00046
Pb5 -0.00045 -0.00055 -0.00092
Pb6 0.00008 0.00004 0.00033

Pb3 moved by -0.00057 0.01499 0.00000
B1 -0.00091 -0.00756 -0.00712
B2 -0.00032 -0.00073 -0.00066
B3 -0.00290 0.00232 0.00442
B4 0.00116 -0.00097 -0.00178
B5 -0.00223 0.00234 -0.00092
B6 0.00112 0.00165 -0.00032
Cu1 0.00046 -0.00040 0.00006
Cu2 0.00042 0.00025 0.00013
Cu3 -0.00006 -0.00033 0.00006
Cu4 -0.00015 0.00094 -0.00030
Cu5 0.00010 -0.00017 -0.00040
Cu6 0.00035 -0.00021 -0.00041
Br1 -0.00086 -0.00164 -0.00353
Br2 -0.00049 0.00479 0.00214
Br3 0.00105 -0.00300 0.00289
Br4 -0.00003 0.00221 0.00488
Br5 0.00065 -0.00077 -0.00228
Br6 -0.00033 -0.00661 -0.00186
Br7 0.00150 0.00519 0.00636
Br8 0.00331 0.00382 -0.00211
Br9 -0.00022 -0.00168 -0.00095
Br10 -0.00019 -0.00322 -0.00246
Br11 -0.00039 0.00003 0.00143
Br12 0.00071 -0.00068 -0.00215
Br13 0.00016 -0.00157 0.00131
Br14 0.00029 0.00966 -0.00488
Br15 0.00077 -0.00091 -0.00344
Br16 0.00086 0.00542 0.00111
Br17 0.00252 -0.00181 0.00353
Br18 0.00067 0.00083 -0.00048
Br19 -0.00053 0.00167 -0.00073
Br20 -0.00052 0.00146 0.00051
Br21 0.00050 -0.00117 0.00044
Br22 -0.00110 0.00153 -0.00082
Br23 -0.00005 0.01667 0.02486
Br24 -0.00019 0.02728 -0.00004
Br25 -0.00062 0.00015 0.00224
Br26 0.00058 0.00128 -0.00191
Br27 -0.00071 0.00029 0.00250
Br28 0.00001 -0.00321 0.00085
Br29 -0.00171 -0.00292 -0.00319
Br30 -0.00129 0.00201 0.00167
Br31 -0.00234 -0.00301 0.00327
Br32 0.00030 0.00026 -0.00318
Br33 0.00010 0.00004 -0.00097
Br34 -0.00059 -0.00427 -0.00133
Br35 -0.00119 0.00130 0.00640
Br36 0.00231 0.00164 -0.00290
Br37 0.00045 0.00164 -0.00311
Br38 -0.00012 -0.00412 0.00192
Br39 0.00040 0.00023 0.00078
Br40 -0.00042 -0.00050 -0.00086
Br41 0.00010 -0.00122 0.00078
Br42 0.00010 -0.00237 0.00064
Pb1 -0.00014 0.00920 -0.00037
Pb2 0.00001 -0.00897 -0.01326
Pb3 0.00027 -0.05417 -0.01453
Pb4 -0.00014 0.00359 -0.00013
Pb5 -0.00051 0.00732 0.00071
Pb6 0.00005 0.00115 0.00750

Pb3 moved by 0.00057 -0.01499 0.00000
B1 0.00215 0.00705 0.00654
B2 -0.00129 0.00047 -0.00125
B3 -0.00016 0.00011 -0.00340
B4 -0.00011 -0.00094 0.00108
B5 -0.00359 -0.00050 -0.00033
B6 0.00101 -0.00010 -0.00205
Cu1 0.00062 -0.00079 -0.00027
Cu2 0.00058 -0.00023 0.00003
Cu3 -0.00008 -0.00060 0.00031
Cu4 -0.00037 0.00121 0.00024
Cu5 -0.00013 0.00043 0.00000
Cu6 0.00035 -0.00003 -0.00053
Br1 -0.00080 -0.00168 -0.00282
Br2 -0.00018 0.00371 0.00191
Br3 0.00092 -0.00276 0.00294
Br4 -0.00021 -0.00397 -0.00213
Br5 0.00059 -0.00065 -0.00225
Br6 -0.00002 -0.00488 -0.00115
Br7 -0.00064 -0.00497 -0.00093
Br8 0.00433 0.00510 -0.00332
Br9 -0.00027 0.00005 -0.00149
Br10 0.00031 0.00009 0.00134
Br11 -0.00049 0.00021 0.00153
Br12 0.00066 -0.00051 -0.00204
Br13 0.00019 -0.00144 0.00123
Br14 0.00050 -0.00847 0.00509
Br15 0.00122 -0.00137 -0.00529
Br16 0.00096 0.00558 0.00059
Br17 0.00319 -0.00245 0.00446
Br18 0.00065 0.00176 -0.00071
Br19 -0.00041 0.00152 -0.00089
Br20 0.00037 -0.00502 -0.00233
Br21 -0.00146 -0.00203 0.00308
Br22 -0.00296 0.00118 -0.00474
Br23 0.00064 -0.01651 -0.02622
Br24 -0.00077 -0.02658 -0.00030
Br25 -0.00052 0.00024 0.00189
Br26 0.00060 0.00128 -0.00202
Br27 -0.00061 0.00012 0.00210
Br28 0.00014 0.00398 -0.00121
Br29 -0.00134 -0.00260 -0.00259
Br30 -0.00146 0.00324 0.00237
Br31 -0.00165 -0.00232 0.00216
Br32 0.00040 0.00232 0.00117
Br33 0.00008 0.00009 -0.00092
Br34 -0.00046 -0.00231 0.00056
Br35 -0.00122 0.00164 0.00511
Br36 0.00104 0.00060 -0.00051
Br37 0.00031 0.00326 -0.00066
Br38 -0.00028 0.00523 0.00082
Br39 0.00043 0.00000 0.00085
Br40 -0.00034 -0.00068 -0.00104
Br41 -0.00003 -0.00118 0.00101
Br42 -0.00003 0.00323 0.00323
Pb1 0.00009 -0.00667 0.00227
Pb2 0.00002 0.00879 0.01331
Pb3 -0.00032 0.05436 0.01499
Pb4 0.00009 -0.00533 0.00097
Pb5 -0.00002 -0.00862 -0.00263
Pb6 -0.00019 -0.00067 -0.00719

Pb3 moved by -0.00030 -0.00359 0.01456
B1 0.00377 0.00097 0.00871
B2 0.00025 0.00122 0.00283
B3 -0.00088 0.00322 0.00234
B4 -0.00074 -0.00160 0.00215
B5 -0.00273 -0.00108 -0.00287
B6 0.00153 0.00081 -0.00011
Cu1 0.00036 -0.00031 0.00036
Cu2 0.00034 0.00001 0.00048
Cu3 -0.00011 -0.00105 0.00081
Cu4 -0.00045 0.00053 0.00084
Cu5 -0.00028 0.00016 0.00077
Cu6 0.00008 0.00015 0.00022
Br1 -0.00149 -0.00225 -0.00494
Br2 -0.00015 0.00311 0.00124
Br3 0.00070 -0.00255 0.00263
Br4 -0.00013 -0.00010 -0.00045
Br5 0.00075 -0.00051 -0.00249
Br6 -0.00009 -0.00487 -0.00055
Br7 -0.00052 -0.00347 -0.00224
Br8 0.00387 0.00483 -0.00240
Br9 -0.00023 0.00043 0.00156
Br10 0.00008 -0.00337 0.00288
Br11 -0.00038 0.00002 0.00135
Br12 0.00073 -0.00066 -0.00233
Br13 0.00012 -0.00138 0.00116
Br14 0.00076 0.00193 0.02175
Br15 0.00141 -0.00129 -0.00630
Br16 0.00096 0.00577 0.00058
Br17 0.00229 -0.00162 0.00305
Br18 0.00067 0.00150 -0.00059
Br19 -0.00037 0.00168 -0.00105
Br20 -0.00010 -0.00182 -0.00175
Br21 -0.00015 -0.00115 0.00023
Br22 -0.00411 0.00314 -0.00612
Br23 0.00032 0.01976 0.04432
Br24 -0.00070 -0.01304 0.00971
Br25 -0.00050 0.00044 0.00165
Br26 0.00070 0.00157 -0.00244
Br27 -0.00050 0.00034 0.00178
Br28 -0.00005 0.00333 0.00100
Br29 -0.00175 -0.00285 -0.00372
Br30 -0.00132 0.00240 0.00192
Br31 -0.00127 -0.00172 0.00171
Br32 0.00034 0.00094 -0.00121
Br33 0.00017 -0.00006 -0.00115
Br34 -0.00102 -0.00524 -0.00122
Br35 -0.00154 0.00187 0.00704
Br36 0.00115 0.00060 -0.00096
Br37 0.00030 0.00271 0.00061
Br38 -0.00023 0.00175 0.00194
Br39 0.00057 0.00008 0.00029
Br40 -0.00030 -0.00068 -0.00136
Br41 0.00010 -0.00133 0.00068
Br42 0.00005 -0.00118 0.00433
Pb1 -0.00003 0.00126 -0.00433
Pb2 0.00020 -0.01096 0.00537
Pb3 -0.00020 -0.00112 -0.08103
Pb4 -0.00001 -0.00243 0.00051
Pb5 -0.00007 -0.00373 -0.00660
Pb6 -0.00019 0.00689 -0.00059

Pb3 moved by 0.00030 0.00359 -0.01456
B1 -0.00251 -0.00151 -0.00923
B2 -0.00186 -0.00150 -0.00474
B3 -0.00216 -0.00079 -0.00133
B4 0.00178 -0.00031 -0.00286
B5 -0.00309 0.00291 0.00159
B6 0.00060 0.00075 -0.00224
Cu1 0.00071 -0.00087 -0.00056
Cu2 0.00065 0.00001 -0.00032
Cu3 -0.00003 0.00012 -0.00045
Cu4 -0.00007 0.00163 -0.00089
Cu5 0.00025 0.00010 -0.00117
Cu6 0.00062 -0.00039 -0.00115
Br1 -0.00017 -0.00106 -0.00142
Br2 -0.00053 0.00539 0.00280
Br3 0.00126 -0.00322 0.00320
Br4 -0.00011 -0.00168 0.00318
Br5 0.00049 -0.00091 -0.00204
Br6 -0.00027 -0.00662 -0.00246
Br7 0.00138 0.00368 0.00767
Br8 0.00376 0.00410 -0.00302
Br9 -0.00026 -0.00205 -0.00397
Br10 0.00001 0.00051 -0.00397
Br11 -0.00050 0.00022 0.00161
Br12 0.00064 -0.00053 -0.00187
Br13 0.00022 -0.00163 0.00139
Br14 0.00005 -0.00083 -0.02252
Br15 0.00058 -0.00099 -0.00242
Br16 0.00086 0.00524 0.00112
Br17 0.00343 -0.00264 0.00494
Br18 0.00065 0.00108 -0.00060
Br19 -0.00057 0.00151 -0.00056
Br20 -0.00005 -0.00173 -0.00008
Br21 -0.00081 -0.00207 0.00329
Br22 0.00004 -0.00042 0.00055
Br23 0.00030 -0.01852 -0.04512
Br24 -0.00028 0.01196 -0.00943
Br25 -0.00063 -0.00005 0.00247
Br26 0.00049 0.00100 -0.00149
Br27 -0.00082 0.00007 0.00282
Br28 0.00021 -0.00258 -0.00136
Br29 -0.00131 -0.00267 -0.00208
Br30 -0.00143 0.00285 0.00211
Br31 -0.00273 -0.00360 0.00372
Br32 0.00036 0.00162 -0.00083
Br33 0.00000 0.00020 -0.00075
Br34 -0.00003 -0.00134 0.00046
Br35 -0.00088 0.00107 0.00449
Br36 0.00219 0.00163 -0.00244
Br37 0.00047 0.00219 -0.00437
Br38 -0.00018 -0.00067 0.00080
Br39 0.00026 0.00015 0.00134
Br40 -0.00046 -0.00051 -0.00054
Br41 -0.00003 -0.00108 0.00111
Br42 0.00002 0.00202 -0.00046
Pb1 -0.00002 0.00138 0.00617
Pb2 -0.00017 0.01095 -0.00531
Pb3 0.00013 0.00170 0.08118
Pb4 -0.00003 0.00072 0.00034
Pb5 -0.00046 0.00244 0.00469
Pb6 0.00005 -0.00644 0.00101

Pb4 moved by 0.01500 0.00000 0.00002
B1 0.00062 -0.00032 -0.00033
B2 -0.00079 -0.00015 -0.00093
B3 -0.00154 0.00122 0.00055
B4 0.00049 -0.00096 -0.00045
B5 -0.00279 0.00095 -0.00063
B6 0.00134 0.00091 -0.00092
Cu1 0.00053 -0.00059 -0.00010
Cu2 0.00049 0.00001 0.00008
Cu3 -0.00007 -0.00047 0.00018
Cu4 -0.00026 0.00107 -0.00003
Cu5 -0.00002 0.00013 -0.00020
Cu6 0.00035 -0.00012 -0.00047
Br1 -0.00083 -0.00166 -0.00321
Br2 -0.00034 0.00426 0.00203
Br3 0.00099 -0.00289 0.00300
Br4 -0.00018 -0.00087 0.00137
Br5 0.00062 -0.00071 -0.00227
Br6 -0.00019 -0.00575 -0.00151
Br7 0.00044 0.00015 0.00271
Br8 0.00381 0.00445 -0.00272
Br9 -0.00010 -0.00082 -0.00118
Br10 0.00007 -0.00135 -0.00050
Br11 -0.00044 0.00012 0.00148
Br12 0.00069 -0.00059 -0.00210
Br13 0.00017 -0.00150 0.00127
Br14 0.00038 0.00067 0.00006
Br15 0.00075 -0.00132 -0.00430
Br16 0.00093 0.00553 0.00088
Br17 0.00284 -0.00211 0.00398
Br18 0.02664 0.00156 -0.00090
Br19 -0.00047 0.00159 -0.00080
Br20 -0.00008 -0.00175 -0.00090
Br21 -0.00048 -0.00161 0.00173
Br22 -0.00203 0.00136 -0.00278
Br23 0.00034 0.00025 -0.00072
Br24 -0.00051 -0.00066 0.00014
Br25 -0.00057 0.00020 0.00206
Br26 0.00059 0.00128 -0.00197
Br27 -0.00066 0.00021 0.00230
Br28 0.00141 0.00071 -0.00036
Br29 -0.00196 -0.00274 -0.00306
Br30 -0.00148 0.00239 0.00203
Br31 -0.00201 -0.00267 0.00274
Br32 0.00037 0.00125 -0.00105
Br33 0.00009 0.00007 -0.00095
Br34 -0.00053 -0.00329 -0.00039
Br35 -0.00133 0.00146 0.00587
Br36 0.00168 0.00113 -0.00172
Br37 0.00009 0.00244 -0.00194
Br38 0.00225 0.00052 0.00109
Br39 0.00041 0.00012 0.00081
Br40 -0.00038 -0.00059 -0.00095
Br41 0.00003 -0.00121 0.00089
Br42 0.00044 0.00042 0.00191
Pb1 -0.00016 0.00141 0.00085
Pb2 0.00019 -0.00016 0.00001
Pb3 -0.00003 0.00077 -0.00005
Pb4 -0.02981 -0.00122 0.00081
Pb5 -0.00012 -0.00059 -0.00078
Pb6 0.00011 0.00005 0.00032

Pb4 moved by -0.01500 0.00000 -0.00002
B1 0.00062 -0.00028 -0.00030
B2 -0.00082 -0.00012 -0.00096
B3 -0.00152 0.00121 0.00048
B4 0.00054 -0.00098 -0.00027
B5 -0.00303 0.00091 -0.00061
B6 0.00081 0.00072 -0.00140
Cu1 0.00054 -0.00060 -0.00010
Cu2 0.00050 0.00001 0.00008
Cu3 -0.00007 -0.00046 0.00018
Cu4 -0.00026 0.00108 -0.00003
Cu5 -0.00002 0.00013 -0.00020
Cu6 0.00035 -0.00012 -0.00047
Br1 -0.00083 -0.00166 -0.00317
Br2 -0.00034 0.00424 0.00202
Br3 0.00097 -0.00289 0.00282
Br4 -0.00006 -0.00090 0.00135
Br5 0.00062 -0.00071 -0.00227
Br6 -0.00017 -0.00576 -0.00151
Br7 0.00043 0.00015 0.00270
Br8 0.00383 0.00447 -0.00271
Br9 -0.00039 -0.00082 -0.00125
Br10 0.00002 -0.00151 -0.00055
Br11 -0.00044 0.00012 0.00148
Br12 0.00069 -0.00059 -0.00210
Br13 0.00017 -0.00150 0.00127
Br14 0.00041 0.00055 0.00002
Br15 0.00124 -0.00096 -0.00441
Br16 0.00089 0.00549 0.00083
Br17 0.00287 -0.00214 0.00401
Br18 -0.02537 0.00022 -0.00196
Br19 -0.00047 0.00159 -0.00081
Br20 -0.00007 -0.00177 -0.00091
Br21 -0.00048 -0.00160 0.00178
Br22 -0.00203 0.00136 -0.00277
Br23 0.00033 0.00022 -0.00073
Br24 -0.00047 -0.00095 0.00021
Br25 -0.00057 0.00019 0.00206
Br26 0.00059 0.00128 -0.00197
Br27 -0.00066 0.00020 0.00230
Br28 -0.00125 0.00004 0.00004
Br29 -0.00111 -0.00280 -0.00278
Br30 -0.00126 0.00283 0.00200
Br31 -0.00198 -0.00266 0.00269
Br32 0.00033 0.00131 -0.00099
Br33 0.00009 0.00007 -0.00095
Br34 -0.00052 -0.00329 -0.00038
Br35 -0.00107 0.00148 0.00565
Br36 0.00167 0.00112 -0.00169
Br37 0.00067 0.00248 -0.00182
Br38 -0.00268 0.00059 0.00197
Br39 0.00041 0.00012 0.00082
Br40 -0.00038 -0.00059 -0.00095
Br41 0.00003 -0.00120 0.00090
Br42 -0.00038 0.00052 0.00198
Pb1 0.00011 0.00127 0.00099
Pb2 -0.00017 0.00007 0.00009
Pb3 -0.00006 0.00100 -0.00001
Pb4 0.02985 0.00026 0.00139
Pb5 -0.00041 -0.00082 -0.00117
Pb6 -0.00025 0.00038 0.00009

Pb4 moved by -0.00057 0.01499 0.00000
B1 0.00065 0.00060 0.00058
B2 -0.00150 0.00121 -0.00117
B3 -0.00097 0.00112 -0.00096
B4 -0.00106 0.00015 0.00347
B5 -0.00348 0.00021 -0.00016
B6 -0.00068 -0.00610 -0.00773
Cu1 0.00063 -0.00081 -0.00039
Cu2 0.00054 0.00008 -0.00008
Cu3 -0.00012 -0.00026 0.00019
Cu4 -0.00036 0.00132 0.00011
Cu5 -0.00003 0.00014 -0.00009
Cu6 0.00046 -0.00039 -0.00059
Br1 -0.00084 -0.00182 -0.00265
Br2 -0.00006 0.00339 0.00170
Br3 0.00191 -0.00277 0.00476
Br4 -0.00010 -0.00176 0.00018
Br5 0.00061 -0.00078 -0.00222
Br6 -0.00007 -0.00521 -0.00141
Br7 0.00026 -0.00004 0.00239
Br8 0.00422 0.00486 -0.00322
Br9 -0.00030 -0.00185 -0.00342
Br10 0.00012 -0.00423 -0.00182
Br11 -0.00047 0.00016 0.00154
Br12 0.00066 -0.00059 -0.00190
Br13 0.00019 -0.00158 0.00128
Br14 0.00049 -0.00409 0.00052
Br15 0.00210 -0.00073 -0.00565
Br16 0.00103 0.00457 -0.00005
Br17 0.00330 -0.00269 0.00457
Br18 0.00004 0.01824 0.02496
Br19 -0.00039 0.00156 -0.00089
Br20 0.00003 -0.00239 -0.00124
Br21 -0.00066 -0.00137 0.00271
Br22 -0.00197 0.00124 -0.00281
Br23 0.00035 -0.00024 -0.00060
Br24 -0.00057 -0.00441 0.00118
Br25 -0.00053 0.00011 0.00200
Br26 0.00061 0.00118 -0.00198
Br27 -0.00065 0.00016 0.00226
Br28 0.00024 0.02681 -0.00003
Br29 -0.00024 0.00201 0.00065
Br30 -0.00172 0.00574 0.00349
Br31 -0.00139 -0.00215 0.00152
Br32 0.00036 0.00045 -0.00070
Br33 0.00000 0.00016 -0.00083
Br34 -0.00052 -0.00327 -0.00011
Br35 -0.00112 0.00157 0.00525
Br36 0.00132 0.00080 -0.00117
Br37 0.00039 0.00534 0.00169
Br38 -0.00022 0.00970 -0.00379
Br39 0.00038 0.00017 0.00087
Br40 -0.00037 -0.00051 -0.00104
Br41 -0.00002 -0.00110 0.00098
Br42 -0.00017 -0.00132 0.00001
Pb1 0.00010 0.00226 0.00839
Pb2 -0.00022 0.00794 0.00167
Pb3 -0.00017 0.00536 -0.00055
Pb4 0.00036 -0.05487 -0.01443
Pb5 -0.00019 -0.00949 -0.01411
Pb6 -0.00019 0.00820 -0.00114

Pb4 moved by 0.00057 -0.01499 0.00000
B1 0.00059 -0.00119 -0.00119
B2 -0.00012 -0.00148 -0.00074
B3 -0.00208 0.00131 0.00199
B4 0.00211 -0.00205 -0.00417
B5 -0.00234 0.00162 -0.00110
B6 0.00280 0.00758 0.00534
Cu1 0.00044 -0.00038 0.00018
Cu2 0.00046 -0.00006 0.00023
Cu3 -0.00002 -0.00067 0.00017
Cu4 -0.00017 0.00084 -0.00017
Cu5 0.00000 0.00013 -0.00031
Cu6 0.00024 0.00015 -0.00035
Br1 -0.00082 -0.00150 -0.00370
Br2 -0.00062 0.00511 0.00235
Br3 0.00006 -0.00299 0.00108
Br4 -0.00014 -0.00002 0.00255
Br5 0.00063 -0.00064 -0.00231
Br6 -0.00029 -0.00628 -0.00160
Br7 0.00060 0.00034 0.00300
Br8 0.00341 0.00406 -0.00220
Br9 -0.00019 0.00021 0.00096
Br10 -0.00003 0.00137 0.00074
Br11 -0.00041 0.00008 0.00142
Br12 0.00072 -0.00059 -0.00229
Br13 0.00015 -0.00143 0.00126
Br14 0.00030 0.00527 -0.00045
Br15 -0.00011 -0.00155 -0.00308
Br16 0.00079 0.00643 0.00175
Br17 0.00241 -0.00157 0.00343
Br18 0.00135 -0.01534 -0.02625
Br19 -0.00055 0.00162 -0.00072
Br20 -0.00017 -0.00114 -0.00057
Br21 -0.00030 -0.00184 0.00081
Br22 -0.00209 0.00148 -0.00275
Br23 0.00032 0.00071 -0.00085
Br24 -0.00041 0.00276 -0.00083
Br25 -0.00061 0.00028 0.00213
Br26 0.00058 0.00138 -0.00196
Br27 -0.00066 0.00025 0.00235
Br28 -0.00008 -0.02839 0.00040
Br29 -0.00281 -0.00746 -0.00647
Br30 -0.00102 -0.00046 0.00056
Br31 -0.00260 -0.00317 0.00392
Br32 0.00034 0.00210 -0.00132
Br33 0.00018 -0.00002 -0.00107
Br34 -0.00053 -0.00332 -0.00065
Br35 -0.00129 0.00137 0.00627
Br36 0.00203 0.00144 -0.00224
Br37 0.00038 -0.00045 -0.00547
Br38 -0.00018 -0.00860 0.00639
Br39 0.00044 0.00007 0.00076
Br40 -0.00039 -0.00067 -0.00086
Br41 0.00008 -0.00131 0.00080
Br42 0.00022 0.00244 0.00389
Pb1 -0.00015 0.00034 -0.00642
Pb2 0.00025 -0.00803 -0.00158
Pb3 0.00007 -0.00356 0.00050
Pb4 -0.00046 0.05477 0.01472
Pb5 -0.00035 0.00828 0.01222
Pb6 0.00005 -0.00765 0.00152

Pb4 moved by -0.00030 -0.00359 0.01456
B1 0.00108 -0.00029 0.00078
B2 -0.00064 -0.00216 -0.00310
B3 -0.00275 0.00078 0.00306
B4 0.00098 0.00115 0.00142
B5 -0.00432 0.00220 0.00302
B6 0.00439 0.00202 0.00756
Cu1 0.00040 -0.00099 0.00084
Cu2 0.00046 -0.00062 0.00069
Cu3 -0.00020 -0.00059 0.00063
Cu4 -0.00046 0.00130 0.00038
Cu5 -0.00025 0.00042 0.00042
Cu6 0.00006 -0.00001 0.00042
Br1 -0.00065 -0.00120 -0.00191
Br2 -0.00068 0.00519 0.00289
Br3 -0.00115 -0.00110 -0.00034
Br4 -0.00020 -0.00057 0.00383
Br5 0.00061 -0.00062 -0.00237
Br6 -0.00020 -0.00697 -0.00234
Br7 0.00024 0.00007 0.00188
Br8 0.00440 0.00499 -0.00364
Br9 -0.00024 -0.00115 -0.00133
Br10 0.00006 -0.00299 0.00185
Br11 -0.00038 0.00035 0.00116
Br12 0.00068 -0.00037 -0.00257
Br13 0.00027 -0.00130 0.00103
Br14 0.00036 0.00181 0.00062
Br15 0.00133 -0.00067 -0.00583
Br16 0.00065 0.00346 0.00006
Br17 0.00280 -0.00181 0.00431
Br18 0.00084 0.02007 0.04367
Br19 -0.00038 0.00147 -0.00098
Br20 -0.00004 -0.00196 -0.00100
Br21 -0.00012 -0.00179 -0.00023
Br22 -0.00232 0.00171 -0.00308
Br23 0.00035 0.00044 -0.00073
Br24 -0.00060 0.00221 0.00139
Br25 -0.00047 0.00021 0.00179
Br26 0.00062 0.00126 -0.00212
Br27 -0.00061 0.00008 0.00211
Br28 -0.00006 -0.01303 0.00964
Br29 -0.00269 -0.00611 -0.00808
Br30 -0.00141 0.00248 0.00114
Br31 -0.00258 -0.00317 0.00350
Br32 0.00036 0.00247 0.00164
Br33 0.00028 0.00023 -0.00140
Br34 -0.00048 -0.00317 -0.00064
Br35 -0.00031 0.00103 0.00414
Br36 0.00247 0.00196 -0.00267
Br37 0.00036 0.00316 -0.00376
Br38 -0.00073 0.00198 0.02388
Br39 0.00052 0.00001 0.00043
Br40 -0.00022 -0.00072 -0.00137
Br41 0.00009 -0.00112 0.00058
Br42 0.00005 -0.00137 0.00540
Pb1 -0.00015 0.00795 -0.00018
Pb2 0.00020 -0.00318 -0.00567
Pb3 -0.00005 -0.00071 0.00005
Pb4 0.00059 -0.00131 -0.08064
Pb5 -0.00010 -0.01142 0.00463
Pb6 -0.00007 0.00003 -0.00486

Pb4 moved by 0.00030 0.00359 -0.01456
B1 0.00016 -0.00031 -0.00141
B2 -0.00098 0.00191 0.00121
B3 -0.00031 0.00165 -0.00203
B4 0.00005 -0.00307 -0.00210
B5 -0.00150 -0.00035 -0.00428
B6 -0.00228 -0.00051 -0.01002
Cu1 0.00067 -0.00020 -0.00105
Cu2 0.00053 0.00065 -0.00054
Cu3 0.00007 -0.00033 -0.00027
Cu4 -0.00006 0.00085 -0.00044
Cu5 0.00022 -0.00016 -0.00082
Cu6 0.00063 -0.00024 -0.00136
Br1 -0.00101 -0.00212 -0.00446
Br2 0.00001 0.00331 0.00115
Br3 0.00313 -0.00466 0.00619
Br4 -0.00004 -0.00121 -0.00110
Br5 0.00063 -0.00080 -0.00216
Br6 -0.00016 -0.00453 -0.00068
Br7 0.00063 0.00023 0.00352
Br8 0.00323 0.00393 -0.00178
Br9 -0.00025 -0.00048 -0.00110
Br10 0.00004 0.00014 -0.00293
Br11 -0.00050 -0.00011 0.00180
Br12 0.00069 -0.00082 -0.00162
Br13 0.00007 -0.00171 0.00151
Br14 0.00043 -0.00059 -0.00054
Br15 0.00067 -0.00159 -0.00289
Br16 0.00117 0.00754 0.00164
Br17 0.00291 -0.00245 0.00368
Br18 0.00053 -0.01825 -0.04551
Br19 -0.00056 0.00171 -0.00064
Br20 -0.00011 -0.00156 -0.00081
Br21 -0.00085 -0.00142 0.00374
Br22 -0.00174 0.00101 -0.00247
Br23 0.00032 0.00003 -0.00072
Br24 -0.00038 -0.00382 -0.00103
Br25 -0.00067 0.00018 0.00234
Br26 0.00057 0.00130 -0.00182
Br27 -0.00071 0.00033 0.00250
Br28 0.00022 0.01322 -0.00990
Br29 -0.00035 0.00067 0.00227
Br30 -0.00134 0.00279 0.00292
Br31 -0.00141 -0.00215 0.00193
Br32 0.00034 0.00008 -0.00369
Br33 -0.00011 -0.00009 -0.00049
Br34 -0.00058 -0.00341 -0.00013
Br35 -0.00211 0.00191 0.00738
Br36 0.00088 0.00028 -0.00074
Br37 0.00040 0.00175 -0.00001
Br38 0.00028 -0.00078 -0.02029
Br39 0.00031 0.00023 0.00120
Br40 -0.00054 -0.00046 -0.00053
Br41 -0.00002 -0.00129 0.00121
Br42 0.00001 0.00223 -0.00153
Pb1 0.00010 -0.00532 0.00203
Pb2 -0.00017 0.00308 0.00575
Pb3 -0.00005 0.00249 -0.00010
Pb4 -0.00063 0.00082 0.08126
Pb5 -0.00043 0.01005 -0.00652
Pb6 -0.00007 0.00041 0.00529

Pb5 moved by 0.01500 0.00000 0.00002
B1 0.00063 -0.00030 -0.00029
B2 -0.00080 -0.00016 -0.00098
B3 -0.00132 0.00148 0.00050
B4 0.00062 -0.00094 -0.00036
B5 -0.00291 0.00093 -0.00071
B6 0.00108 0.00078 -0.00115
Cu1 0.00054 -0.00059 -0.00010
Cu2 0.00050 0.00001 0.00008
Cu3 -0.00007 -0.00047 0.00018
Cu4 -0.00026 0.00107 -0.00003
Cu5 -0.00002 0.00013 -0.00020
Cu6 0.00035 -0.00011 -0.00047
Br1 -0.00082 -0.00166 -0.00317
Br2 -0.00034 0.00427 0.00203
Br3 0.00097 -0.00288 0.00290
Br4 0.00002 -0.00089 0.00142
Br5 0.00062 -0.00071 -0.00226
Br6 -0.00016 -0.00572 -0.00148
Br7 0.00043 0.00015 0.00267
Br8 0.00380 0.00445 -0.00270
Br9 -0.00030 -0.00080 -0.00120
Br10 0.00003 -0.00132 -0.00052
Br11 -0.00044 0.00012 0.00148
Br12 0.00069 -0.00059 -0.00210
Br13 0.00017 -0.00150 0.00127
Br14 0.00042 0.00072 0.00007
Br15 0.00089 -0.00114 -0.00427
Br16 0.00090 0.00550 0.00085
Br17 0.00286 -0.00212 0.00400
Br18 0.00036 0.00126 -0.00066
Br19 -0.00047 0.00159 -0.00081
Br20 -0.00008 -0.00175 -0.00090
Br21 -0.00081 -0.00208 0.00193
Br22 -0.00204 0.00137 -0.00279
Br23 0.00036 0.00021 -0.00076
Br24 -0.00007 -0.00086 0.00017
Br25 -0.00057 0.00020 0.00206
Br26 0.00059 0.00129 -0.00197
Br27 -0.00066 0.00021 0.00230
Br28 0.00245 0.00035 -0.00064
Br29 -0.00154 -0.00276 -0.00292
Br30 -0.00137 0.00262 0.00201
Br31 -0.00201 -0.00267 0.00272
Br32 0.00035 0.00130 -0.00101
Br33 0.00009 0.00007 -0.00095
Br34 -0.00072 -0.00331 -0.00029
Br35 -0.00143 0.00132 0.00582
Br36 0.00171 0.00107 -0.00185
Br37 0.02622 0.00351 -0.00054
Br38 0.00119 0.00093 0.00114
Br39 0.00041 0.00012 0.00081
Br40 -0.00038 -0.00059 -0.00095
Br41 0.00003 -0.00121 0.00089
Br42 0.00002 0.00058 0.00190
Pb1 0.00014 0.00116 0.00089
Pb2 -0.00010 0.00002 -0.00004
Pb3 0.00014 0.00067 0.00011
Pb4 0.00012 -0.00072 0.00065
Pb5 -0.02996 -0.00168 -0.00195
Pb6 -0.00006 0.00009 0.00019

Pb5 moved by -0.01500 0.00000 -0.00002
B1 0.00060 -0.00029 -0.00035
B2 -0.00080 -0.00011 -0.00092
B3 -0.00172 0.00088 0.00049
B4 0.00043 -0.00099 -0.00036
B5 -0.00290 0.00093 -0.00055
B6 0.00105 0.00078 -0.00121
Cu1 0.00054 -0.00060 -0.00010
Cu2 0.00049 0.00001 0.00008
Cu3 -0.00007 -0.00046 0.00019
Cu4 -0.00026 0.00108 -0.00003
Cu5 -0.00002 0.00013 -0.00020
Cu6 0.00035 -0.00013 -0.00047
Br1 -0.00084 -0.00167 -0.00319
Br2 -0.00033 0.00424 0.00201
Br3 0.00099 -0.00289 0.00293
Br4 -0.00026 -0.00089 0.00131
Br5 0.00062 -0.00071 -0.00227
Br6 -0.00020 -0.00578 -0.00153
Br7 0.00044 0.00016 0.00274
Br8 0.00383 0.00447 -0.00272
Br9 -0.00020 -0.00084 -0.00122
Br10 0.00006 -0.00152 -0.00056
Br11 -0.00044 0.00012 0.00148
Br12 0.00069 -0.00059 -0.00210
Br13 0.00017 -0.00150 0.00127
Br14 0.00037 0.00052 -0.00001
Br15 0.00110 -0.00113 -0.00444
Br16 0.00092 0.00552 0.00086
Br17 0.00286 -0.00213 0.00399
Br18 0.00096 0.00130 -0.00054
Br19 -0.00047 0.00159 -0.00081
Br20 -0.00007 -0.00177 -0.00090
Br21 -0.00016 -0.00111 0.00163
Br22 -0.00202 0.00135 -0.00276
Br23 0.00031 0.00026 -0.00069
Br24 -0.00090 -0.00085 0.00015
Br25 -0.00057 0.00019 0.00206
Br26 0.00059 0.00128 -0.00197
Br27 -0.00066 0.00020 0.00231
Br28 -0.00227 0.00036 0.00000
Br29 -0.00152 -0.00275 -0.00287
Br30 -0.00137 0.00262 0.00202
Br31 -0.00199 -0.00265 0.00272
Br32 0.00034 0.00126 -0.00103
Br33 0.00009 0.00007 -0.00095
Br34 -0.00033 -0.00325 -0.00047
Br35 -0.00099 0.00163 0.00570
Br36 0.00163 0.00117 -0.00155
Br37 -0.02541 0.00217 -0.00156
Br38 -0.00160 0.00014 0.00158
Br39 0.00041 0.00012 0.00082
Br40 -0.00038 -0.00059 -0.00095
Br41 0.00003 -0.00120 0.00090
Br42 0.00005 0.00026 0.00196
Pb1 -0.00019 0.00143 0.00096
Pb2 0.00013 -0.00021 0.00017
Pb3 -0.00023 0.00114 -0.00017
Pb4 -0.00017 -0.00085 0.00025
Pb5 0.02935 -0.00031 -0.00134
Pb6 -0.00008 0.00036 0.00023

Pb5 moved by -0.00057 0.01499 0.00000
B1 0.00001 0.00107 -0.00048
B2 -0.00085 0.00073 -0.00007
B3 0.00005 -0.00563 -0.00623
B4 0.00009 -0.00172 -0.00012
B5 -0.00457 0.00174 0.00337
B6 0.00044 0.00069 -0.00264
Cu1 0.00064 -0.00088 -0.00030
Cu2 0.00051 -0.00008 0.00014
Cu3 -0.00017 -0.00026 0.00034
Cu4 -0.00033 0.00130 0.00002
Cu5 0.00000 0.00025 -0.00034
Cu6 0.00045 -0.00026 -0.00074
Br1 -0.00099 -0.00185 -0.00343
Br2 -0.00018 0.00364 0.00168
Br3 0.00135 -0.00321 0.00346
Br4 -0.00018 -0.00194 -0.00083
Br5 0.00063 -0.00073 -0.00229
Br6 -0.00008 -0.00669 -0.00249
Br7 0.00043 0.00003 0.00310
Br8 0.00445 0.00506 -0.00390
Br9 -0.00023 -0.00171 -0.00235
Br10 0.00017 -0.00608 -0.00015
Br11 -0.00045 0.00023 0.00144
Br12 0.00066 -0.00052 -0.00202
Br13 0.00024 -0.00151 0.00119
Br14 0.00047 -0.00211 -0.00125
Br15 0.00103 -0.00109 -0.00460
Br16 0.00099 0.00614 0.00096
Br17 0.00292 -0.00225 0.00397
Br18 0.00064 0.00428 0.00298
Br19 -0.00044 0.00152 -0.00081
Br20 0.00013 -0.00262 -0.00122
Br21 -0.00149 0.00298 0.00553
Br22 -0.00159 0.00080 -0.00224
Br23 0.00036 -0.00054 -0.00040
Br24 -0.00079 -0.00280 -0.00184
Br25 -0.00052 0.00011 0.00199
Br26 0.00061 0.00120 -0.00202
Br27 -0.00067 0.00015 0.00233
Br28 0.00006 0.00956 -0.00497
Br29 -0.00127 -0.00251 -0.00194
Br30 -0.00135 0.00263 0.00228
Br31 -0.00167 -0.00232 0.00226
Br32 0.00035 0.00078 -0.00092
Br33 0.00004 0.00015 -0.00086
Br34 0.00004 -0.00016 0.00109
Br35 -0.00006 0.00208 0.00445
Br36 0.00074 0.00125 0.00011
Br37 -0.00035 0.01853 0.02317
Br38 -0.00011 0.02997 0.00066
Br39 0.00037 0.00008 0.00101
Br40 -0.00039 -0.00057 -0.00089
Br41 -0.00004 -0.00111 0.00106
Br42 -0.00002 -0.00321 0.00286
Pb1 -0.00023 0.00899 0.00248
Pb2 0.00016 0.00089 0.00746
Pb3 -0.00015 0.00882 -0.00124
Pb4 0.00010 -0.00976 -0.01284
Pb5 0.00021 -0.05619 -0.01464
Pb6 -0.00019 0.00467 -0.00031

Pb5 moved by 0.00057 -0.01499 0.00000
B1 0.00124 -0.00166 -0.00013
B2 -0.00076 -0.00101 -0.00184
B3 -0.00312 0.00815 0.00730
B4 0.00096 -0.00019 -0.00059
B5 -0.00125 0.00009 -0.00463
B6 0.00169 0.00087 0.00028
Cu1 0.00044 -0.00030 0.00009
Cu2 0.00048 0.00010 0.00002
Cu3 0.00003 -0.00067 0.00003
Cu4 -0.00019 0.00085 -0.00007
Cu5 -0.00003 0.00002 -0.00006
Cu6 0.00025 0.00002 -0.00019
Br1 -0.00067 -0.00146 -0.00292
Br2 -0.00049 0.00487 0.00237
Br3 0.00062 -0.00256 0.00237
Br4 -0.00006 0.00018 0.00359
Br5 0.00061 -0.00069 -0.00224
Br6 -0.00028 -0.00480 -0.00052
Br7 0.00044 0.00027 0.00228
Br8 0.00319 0.00387 -0.00152
Br9 -0.00026 0.00008 -0.00008
Br10 -0.00008 0.00327 -0.00093
Br11 -0.00043 0.00001 0.00152
Br12 0.00071 -0.00066 -0.00217
Br13 0.00010 -0.00149 0.00135
Br14 0.00032 0.00335 0.00133
Br15 0.00097 -0.00118 -0.00411
Br16 0.00082 0.00486 0.00074
Br17 0.00279 -0.00201 0.00403
Br18 0.00067 -0.00168 -0.00416
Br19 -0.00050 0.00166 -0.00080
Br20 -0.00028 -0.00090 -0.00059
Br21 0.00055 -0.00627 -0.00199
Br22 -0.00247 0.00192 -0.00333
Br23 0.00031 0.00101 -0.00107
Br24 -0.00016 0.00090 0.00215
Br25 -0.00062 0.00028 0.00214
Br26 0.00057 0.00137 -0.00191
Br27 -0.00065 0.00026 0.00227
Br28 0.00009 -0.00884 0.00476
Br29 -0.00179 -0.00301 -0.00385
Br30 -0.00139 0.00262 0.00176
Br31 -0.00232 -0.00301 0.00317
Br32 0.00035 0.00179 -0.00112
Br33 0.00014 -0.00001 -0.00104
Br34 -0.00110 -0.00647 -0.00187
Br35 -0.00235 0.00088 0.00708
Br36 0.00261 0.00098 -0.00353
Br37 0.00104 -0.01394 -0.02686
Br38 -0.00030 -0.02656 0.00135
Br39 0.00046 0.00015 0.00062
Br40 -0.00037 -0.00061 -0.00100
Br41 0.00010 -0.00130 0.00073
Br42 0.00008 0.00408 0.00100
Pb1 0.00018 -0.00641 -0.00061
Pb2 -0.00013 -0.00100 -0.00747
Pb3 0.00005 -0.00713 0.00121
Pb4 -0.00015 0.00800 0.01365
Pb5 -0.00070 0.05330 0.01332
Pb6 0.00005 -0.00424 0.00071

Pb5 moved by -0.00030 -0.00359 0.01456
B1 0.00066 -0.00235 -0.00231
B2 -0.00039 -0.00017 0.00012
B3 -0.00467 0.00229 0.00936
B4 -0.00089 0.00049 0.00329
B5 -0.00204 0.00295 0.00055
B6 0.00234 0.00035 0.00136
Cu1 0.00029 -0.00058 0.00084
Cu2 0.00022 0.00024 0.00070
Cu3 -0.00027 -0.00019 0.00064
Cu4 -0.00041 0.00108 0.00036
Cu5 -0.00007 -0.00038 0.00040
Cu6 0.00022 -0.00069 0.00040
Br1 -0.00100 -0.00171 -0.00403
Br2 -0.00031 0.00408 0.00195
Br3 0.00019 -0.00202 0.00191
Br4 -0.00012 -0.00119 0.00123
Br5 0.00075 -0.00081 -0.00246
Br6 -0.00055 -0.00755 -0.00222
Br7 0.00068 0.00064 0.00388
Br8 0.00307 0.00377 -0.00178
Br9 -0.00031 -0.00052 0.00120
Br10 0.00001 -0.00037 0.00010
Br11 -0.00026 0.00009 0.00110
Br12 0.00072 -0.00065 -0.00246
Br13 0.00023 -0.00157 0.00114
Br14 0.00041 -0.00111 0.00245
Br15 0.00187 -0.00177 -0.00608
Br16 0.00092 0.00432 0.00005
Br17 0.00258 -0.00182 0.00372
Br18 0.00066 0.00202 -0.00249
Br19 -0.00035 0.00170 -0.00100
Br20 -0.00026 -0.00084 -0.00007
Br21 0.00040 -0.00488 -0.00360
Br22 -0.00211 0.00174 -0.00253
Br23 0.00034 0.00138 0.00192
Br24 -0.00042 -0.00252 0.00374
Br25 -0.00051 0.00009 0.00190
Br26 0.00069 0.00122 -0.00225
Br27 -0.00068 0.00028 0.00222
Br28 -0.00020 0.00141 0.02108
Br29 -0.00199 -0.00297 -0.00487
Br30 -0.00140 0.00275 0.00178
Br31 -0.00144 -0.00209 0.00178
Br32 0.00035 0.00150 -0.00100
Br33 0.00014 0.00020 -0.00124
Br34 -0.00068 -0.00340 -0.00124
Br35 -0.00106 0.00172 0.00478
Br36 0.00377 0.00289 -0.00483
Br37 0.00056 0.02166 0.04358
Br38 -0.00032 -0.01262 0.01112
Br39 0.00044 0.00041 0.00038
Br40 -0.00032 -0.00037 -0.00136
Br41 0.00022 -0.00104 0.00041
Br42 -0.00006 0.00349 0.00322
Pb1 0.00013 -0.00152 -0.00493
Pb2 -0.00012 0.00695 -0.00108
Pb3 -0.00007 0.00061 -0.00499
Pb4 0.00013 -0.01146 0.00601
Pb5 0.00032 -0.00176 -0.08210
Pb6 -0.00006 -0.00138 0.00026

Pb5 moved by 0.00030 0.00359 -0.01456
B1 0.00058 0.00174 0.00168
B2 -0.00121 -0.00010 -0.00202
B3 0.00160 0.00019 -0.00822
B4 0.00193 -0.00241 -0.00400
B5 -0.00377 -0.00111 -0.00184
B6 -0.00021 0.00121 -0.00371
Cu1 0.00078 -0.00060 -0.00104
Cu2 0.00077 -0.00022 -0.00054
Cu3 0.00014 -0.00074 -0.00028
Cu4 -0.00012 0.00107 -0.00042
Cu5 0.00003 0.00064 -0.00080
Cu6 0.00047 0.00045 -0.00133
Br1 -0.00066 -0.00161 -0.00234
Br2 -0.00037 0.00443 0.00209
Br3 0.00177 -0.00374 0.00392
Br4 -0.00012 -0.00058 0.00150
Br5 0.00049 -0.00061 -0.00207
Br6 0.00019 -0.00394 -0.00079
Br7 0.00019 -0.00034 0.00152
Br8 0.00455 0.00515 -0.00364
Br9 -0.00018 -0.00111 -0.00363
Br10 0.00008 -0.00247 -0.00118
Br11 -0.00062 0.00015 0.00185
Br12 0.00066 -0.00054 -0.00174
Br13 0.00011 -0.00143 0.00141
Br14 0.00038 0.00234 -0.00238
Br15 0.00012 -0.00050 -0.00263
Br16 0.00090 0.00670 0.00165
Br17 0.00313 -0.00243 0.00427
Br18 0.00065 0.00056 0.00129
Br19 -0.00059 0.00149 -0.00061
Br20 0.00011 -0.00267 -0.00174
Br21 -0.00135 0.00159 0.00713
Br22 -0.00195 0.00099 -0.00303
Br23 0.00033 -0.00090 -0.00336
Br24 -0.00056 0.00089 -0.00340
Br25 -0.00063 0.00030 0.00223
Br26 0.00049 0.00134 -0.00168
Br27 -0.00063 0.00013 0.00239
Br28 0.00039 -0.00078 -0.02225
Br29 -0.00107 -0.00255 -0.00092
Br30 -0.00134 0.00249 0.00225
Br31 -0.00255 -0.00323 0.00365
Br32 0.00035 0.00106 -0.00104
Br33 0.00003 -0.00007 -0.00066
Br34 -0.00038 -0.00322 0.00045
Br35 -0.00136 0.00121 0.00674
Br36 -0.00042 -0.00065 0.00140
Br37 0.00015 -0.01599 -0.04667
Br38 -0.00009 0.01426 -0.00846
Br39 0.00039 -0.00017 0.00124
Br40 -0.00044 -0.00081 -0.00053
Br41 -0.00015 -0.00137 0.00137
Br42 0.00013 -0.00264 0.00064
Pb1 -0.00018 0.00411 0.00681
Pb2 0.00015 -0.00709 0.00119
Pb3 -0.00002 0.00118 0.00492
Pb4 -0.00017 0.00986 -0.00518
Pb5 -0.00084 -0.00074 0.08036
Pb6 -0.00008 0.00183 0.00015

Pb6 moved by 0.01500 0.00000 0.00002
B1 0.00067 -0.00028 -0.00029
B2 -0.00050 -0.00021 -0.00084
B3 -0.00152 0.00120 0.00049
B4 0.00050 -0.00096 -0.00032
B5 -0.00293 0.00091 -0.00060
B6 0.00101 0.00070 -0.00118
Cu1 0.00054 -0.00059 -0.00010
Cu2 0.00050 0.00001 0.00008
Cu3 -0.00007 -0.00047 0.00019
Cu4 -0.00026 0.00108 -0.00002
Cu5 -0.00002 0.00013 -0.00020
Cu6 0.00035 -0.00012 -0.00047
Br1 -0.00123 -0.00145 -0.00334
Br2 -0.00055 0.00418 0.00189
Br3 0.00097 -0.00288 0.00292
Br4 -0.00010 -0.00092 0.00133
Br5 0.00062 -0.00071 -0.00227
Br6 -0.00018 -0.00574 -0.00151
Br7 0.00035 0.00016 0.00264
Br8 0.00383 0.00447 -0.00272
Br9 -0.00060 -0.00082 -0.00125
Br10 0.00257 -0.00127 -0.00030
Br11 -0.00044 0.00012 0.00148
Br12 0.00069 -0.00059 -0.00210
Br13 0.00017 -0.00150 0.00127
Br14 0.00079 0.00066 0.00003
Br15 0.00100 -0.00114 -0.00439
Br16 0.00091 0.00551 0.00085
Br17 0.00285 -0.00209 0.00415
Br18 0.00060 0.00130 -0.00059
Br19 -0.00047 0.00159 -0.00081
Br20 -0.00008 -0.00179 -0.00091
Br21 -0.00049 -0.00160 0.00177
Br22 -0.00202 0.00136 -0.00276
Br23 0.00048 0.00023 -0.00067
Br24 -0.00047 -0.00073 0.00021
Br25 -0.00057 0.00020 0.00206
Br26 0.00059 0.00128 -0.00197
Br27 -0.00066 0.00020 0.00230
Br28 0.00006 0.00045 -0.00015
Br29 -0.00175 -0.00265 -0.00294
Br30 -0.00135 0.00264 0.00202
Br31 -0.00199 -0.00265 0.00270
Br32 0.02649 0.00087 -0.00120
Br33 0.00009 0.00007 -0.00095
Br34 -0.00053 -0.00328 -0.00037
Br35 -0.00121 0.00147 0.00573
Br36 0.00167 0.00112 -0.00170
Br37 0.00039 0.00247 -0.00188
Br38 -0.00021 0.00068 0.00135
Br39 0.00041 0.00012 0.00082
Br40 -0.00038 -0.00059 -0.00095
Br41 0.00003 -0.00120 0.00089
Br42 0.00134 0.00065 0.00182
Pb1 0.00018 0.00118 0.00107
Pb2 0.00018 -0.00028 0.00019
Pb3 -0.00020 0.00104 -0.00014
Pb4 0.00016 -0.00096 0.00040
Pb5 -0.00025 -0.00075 -0.00098
Pb6 -0.03000 0.00018 0.00023

Pb6 moved by -0.01500 0.00000 -0.00002
B1 0.00057 -0.00030 -0.00032
B2 -0.00110 0.00003 -0.00102
B3 -0.00153 0.00124 0.00054
B4 0.00053 -0.00096 -0.00037
B5 -0.00289 0.00093 -0.00066
B6 0.00113 0.00083 -0.00119
Cu1 0.00054 -0.00059 -0.00010
Cu2 0.00050 0.00001 0.00008
Cu3 -0.00007 -0.00046 0.00018
Cu4 -0.00026 0.00107 -0.00003
Cu5 -0.00002 0.00013 -0.00020
Cu6 0.00035 -0.00012 -0.00047
Br1 -0.00043 -0.00189 -0.00308
Br2 -0.00012 0.00430 0.00214
Br3 0.00099 -0.00289 0.00291
Br4 -0.00014 -0.00085 0.00141
Br5 0.00062 -0.00071 -0.00226
Br6 -0.00017 -0.00575 -0.00150
Br7 0.00051 0.00013 0.00275
Br8 0.00381 0.00445 -0.00270
Br9 0.00011 -0.00079 -0.00117
Br10 -0.00247 -0.00154 -0.00047
Br11 -0.00044 0.00012 0.00148
Br12 0.00069 -0.00059 -0.00210
Br13 0.00017 -0.00150 0.00127
Br14 0.00000 0.00065 0.00006
Br15 0.00099 -0.00113 -0.00434
Br16 0.00091 0.00550 0.00086
Br17 0.00286 -0.00217 0.00383
Br18 0.00072 0.00129 -0.00061
Br19 -0.00047 0.00159 -0.00081
Br20 -0.00007 -0.00174 -0.00090
Br21 -0.00048 -0.00161 0.00175
Br22 -0.00204 0.00137 -0.00280
Br23 0.00019 0.00023 -0.00078
Br24 -0.00051 -0.00090 0.00015
Br25 -0.00057 0.00020 0.00206
Br26 0.00059 0.00129 -0.00197
Br27 -0.00066 0.00021 0.00230
Br28 0.00009 0.00030 -0.00019
Br29 -0.00132 -0.00287 -0.00284
Br30 -0.00140 0.00262 0.00202
Br31 -0.00200 -0.00267 0.00273
Br32 -0.02581 0.00086 -0.00248
Br33 0.00009 0.00007 -0.00095
Br34 -0.00053 -0.00331 -0.00039
Br35 -0.00120 0.00147 0.00579
Br36 0.00167 0.00112 -0.00171
Br37 0.00038 0.00244 -0.00189
Br38 -0.00019 0.00039 0.00140
Br39 0.00041 0.00012 0.00081
Br40 -0.00038 -0.00059 -0.00095
Br41 0.00003 -0.00121 0.00089
Br42 -0.00127 0.00020 0.00207
Pb1 -0.00023 0.00129 0.00076
Pb2 -0.00015 0.00013 -0.00010
Pb3 0.00010 0.00080 0.00006
Pb4 -0.00020 -0.00073 0.00047
Pb5 -0.00028 -0.00051 -0.00094
Pb6 0.02988 0.00105 0.00153

Pb6 moved by -0.00057 0.01499 0.00000
B1 0.00103 -0.00091 -0.00016
B2 -0.00203 -0.00786 -0.00865
B3 -0.00153 0.00211 0.00136
B4 0.00105 0.00065 -0.00046
B5 -0.00221 0.00091 -0.00219
B6 0.00264 0.00184 0.00263
Cu1 0.00053 -0.00060 0.00000
Cu2 0.00062 -0.00024 -0.00005
Cu3 0.00005 -0.00069 -0.00014
Cu4 -0.00020 0.00120 -0.00020
Cu5 -0.00007 0.00034 -0.00019
Cu6 0.00025 0.00012 -0.00033
Br1 0.00001 0.00402 0.00059
Br2 -0.00108 0.00768 0.00358
Br3 0.00036 -0.00235 0.00176
Br4 -0.00008 -0.00171 0.00154
Br5 0.00050 -0.00066 -0.00216
Br6 -0.00022 -0.00576 -0.00125
Br7 0.00039 0.00013 0.00250
Br8 0.00342 0.00409 -0.00213
Br9 -0.00013 0.00230 0.00226
Br10 -0.00011 0.00762 -0.00528
Br11 -0.00049 0.00017 0.00155
Br12 0.00068 -0.00051 -0.00218
Br13 0.00014 -0.00143 0.00134
Br14 0.00018 -0.00153 -0.00196
Br15 0.00106 -0.00133 -0.00403
Br16 0.00079 0.00453 0.00052
Br17 0.00383 -0.00194 0.00616
Br18 0.00071 0.00047 -0.00182
Br19 -0.00049 0.00154 -0.00078
Br20 -0.00021 -0.00119 -0.00078
Br21 -0.00031 -0.00179 0.00148
Br22 -0.00234 0.00166 -0.00318
Br23 0.00030 -0.00074 -0.00287
Br24 -0.00041 -0.00358 -0.00113
Br25 -0.00061 0.00025 0.00217
Br26 0.00051 0.00124 -0.00170
Br27 -0.00064 0.00012 0.00231
Br28 0.00019 -0.00437 0.00032
Br29 -0.00257 -0.00244 -0.00424
Br30 -0.00140 0.00168 0.00111
Br31 -0.00242 -0.00327 0.00328
Br32 0.00019 0.01910 0.02504
Br33 0.00016 0.00005 -0.00105
Br34 -0.00065 -0.00391 -0.00073
Br35 -0.00145 0.00164 0.00680
Br36 0.00161 0.00099 -0.00173
Br37 0.00040 0.00200 -0.00177
Br38 -0.00025 -0.00312 0.00239
Br39 0.00045 0.00000 0.00076
Br40 -0.00034 -0.00070 -0.00098
Br41 0.00003 -0.00124 0.00086
Br42 0.00020 0.02712 0.00199
Pb1 -0.00008 -0.00775 -0.01235
Pb2 -0.00011 0.00771 -0.00094
Pb3 0.00010 0.00178 0.00712
Pb4 -0.00020 0.00709 0.00218
Pb5 -0.00040 0.00383 -0.00152
Pb6 0.00061 -0.05439 -0.01466

Pb6 moved by 0.00057 -0.01499 0.00000
B1 0.00020 0.00031 -0.00046
B2 0.00042 0.00750 0.00670
B3 -0.00153 0.00033 -0.00031
B4 0.00000 -0.00256 -0.00026
B5 -0.00360 0.00094 0.00092
B6 -0.00051 -0.00027 -0.00498
Cu1 0.00054 -0.00058 -0.00020
Cu2 0.00037 0.00026 0.00021
Cu3 -0.00019 -0.00025 0.00050
Cu4 -0.00032 0.00095 0.00014
Cu5 0.00003 -0.00008 -0.00021
Cu6 0.00044 -0.00036 -0.00061
Br1 -0.00166 -0.00723 -0.00700
Br2 0.00040 0.00086 0.00048
Br3 0.00161 -0.00342 0.00408
Br4 -0.00016 -0.00007 0.00120
Br5 0.00074 -0.00076 -0.00238
Br6 -0.00013 -0.00574 -0.00176
Br7 0.00048 0.00017 0.00290
Br8 0.00421 0.00483 -0.00329
Br9 -0.00036 -0.00395 -0.00471
Br10 0.00021 -0.01044 0.00407
Br11 -0.00039 0.00007 0.00141
Br12 0.00069 -0.00067 -0.00202
Br13 0.00020 -0.00157 0.00121
Br14 0.00059 0.00299 0.00206
Br15 0.00093 -0.00095 -0.00468
Br16 0.00103 0.00647 0.00118
Br17 0.00188 -0.00230 0.00184
Br18 0.00061 0.00211 0.00062
Br19 -0.00045 0.00164 -0.00083
Br20 0.00006 -0.00233 -0.00103
Br21 -0.00065 -0.00142 0.00203
Br22 -0.00173 0.00107 -0.00237
Br23 0.00037 0.00120 0.00139
Br24 -0.00056 0.00195 0.00146
Br25 -0.00053 0.00014 0.00196
Br26 0.00067 0.00132 -0.00224
Br27 -0.00067 0.00029 0.00229
Br28 -0.00004 0.00509 -0.00066
Br29 -0.00048 -0.00308 -0.00156
Br30 -0.00133 0.00355 0.00293
Br31 -0.00158 -0.00206 0.00216
Br32 0.00058 -0.01623 -0.02720
Br33 0.00002 0.00009 -0.00084
Br34 -0.00041 -0.00268 -0.00004
Br35 -0.00096 0.00130 0.00473
Br36 0.00173 0.00125 -0.00168
Br37 0.00036 0.00290 -0.00200
Br38 -0.00015 0.00416 0.00036
Br39 0.00037 0.00023 0.00087
Br40 -0.00042 -0.00048 -0.00092
Br41 0.00003 -0.00117 0.00093
Br42 -0.00013 -0.02861 0.00260
Pb1 0.00003 0.01042 0.01425
Pb2 0.00014 -0.00775 0.00101
Pb3 -0.00020 -0.00004 -0.00708
Pb4 0.00015 -0.00876 -0.00133
Pb5 -0.00013 -0.00507 -0.00040
Pb6 -0.00081 0.05651 0.01457

Pb6 moved by -0.00030 -0.00359 0.01456
B1 0.00186 0.00117 0.00342
B2 0.00211 0.00084 0.00841
B3 -0.00201 0.00125 0.00162
B4 0.00074 -0.00314 -0.00242
B5 -0.00428 0.00039 0.00200
B6 0.00042 0.00271 0.00061
Cu1 0.00029 -0.00031 0.00052
Cu2 0.00018 0.00010 0.00096
Cu3 -0.00025 -0.00091 0.00120
Cu4 -0.00040 0.00040 0.00062
Cu5 -0.00013 0.00004 0.00026
Cu6 0.00016 0.00012 -0.00004
Br1 -0.00155 -0.00561 -0.00790
Br2 -0.00022 0.00424 0.00127
Br3 0.00159 -0.00336 0.00358
Br4 -0.00009 0.00037 0.00414
Br5 0.00089 -0.00045 -0.00271
Br6 -0.00013 -0.00561 -0.00172
Br7 -0.00031 -0.00049 0.00092
Br8 0.00467 0.00538 -0.00377
Br9 -0.00026 -0.00003 -0.00310
Br10 0.00026 -0.00002 0.02142
Br11 -0.00031 0.00003 0.00114
Br12 0.00077 -0.00069 -0.00246
Br13 0.00021 -0.00134 0.00097
Br14 0.00040 -0.00124 0.00354
Br15 0.00067 -0.00061 -0.00312
Br16 0.00096 0.00644 0.00167
Br17 0.00082 -0.00035 0.00064
Br18 0.00059 0.00158 0.00194
Br19 -0.00049 0.00167 -0.00090
Br20 0.00004 -0.00292 -0.00168
Br21 -0.00027 -0.00170 0.00090
Br22 -0.00262 0.00188 -0.00375
Br23 0.00038 -0.00009 -0.00095
Br24 -0.00048 -0.00251 0.00256
Br25 -0.00048 0.00039 0.00165
Br26 0.00074 0.00161 -0.00263
Br27 -0.00058 0.00039 0.00202
Br28 0.00005 0.00159 0.00040
Br29 -0.00167 -0.00228 -0.00425
Br30 -0.00095 0.00071 0.00118
Br31 -0.00196 -0.00224 0.00300
Br32 -0.00028 0.02016 0.04241
Br33 0.00017 -0.00005 -0.00113
Br34 -0.00056 -0.00353 -0.00049
Br35 -0.00075 0.00140 0.00354
Br36 0.00198 0.00147 -0.00197
Br37 0.00039 0.00267 -0.00188
Br38 -0.00031 0.00338 0.00256
Br39 0.00049 0.00012 0.00052
Br40 -0.00036 -0.00065 -0.00109
Br41 0.00011 -0.00136 0.00070
Br42 -0.00019 -0.01268 0.01177
Pb1 0.00013 -0.00953 0.00677
Pb2 0.00001 -0.00021 -0.00515
Pb3 -0.00018 0.00780 -0.00078
Pb4 0.00013 -0.00402 -0.00539
Pb5 -0.00025 -0.00219 -0.00090
Pb6 0.00010 -0.00016 -0.08065

Pb6 moved by 0.00030 0.00359 -0.01456
B1 -0.00062 -0.00176 -0.00404
B2 -0.00374 -0.00115 -0.01043
B3 -0.00105 0.00118 -0.00059
B4 0.00030 0.00124 0.00172
B5 -0.00153 0.00145 -0.00326
B6 0.00172 -0.00116 -0.00293
Cu1 0.00078 -0.00088 -0.00072
Cu2 0.00081 -0.00009 -0.00081
Cu3 0.00012 -0.00002 -0.00084
Cu4 -0.00013 0.00176 -0.00068
Cu5 0.00010 0.00023 -0.00066
Cu6 0.00054 -0.00036 -0.00090
Br1 -0.00010 0.00242 0.00148
Br2 -0.00046 0.00429 0.00279
Br3 0.00037 -0.00240 0.00224
Br4 -0.00015 -0.00215 -0.00143
Br5 0.00035 -0.00096 -0.00181
Br6 -0.00023 -0.00588 -0.00130
Br7 0.00118 0.00079 0.00448
Br8 0.00296 0.00354 -0.00165
Br9 -0.00023 -0.00160 0.00068
Br10 -0.00018 -0.00268 -0.02167
Br11 -0.00057 0.00021 0.00182
Br12 0.00060 -0.00049 -0.00173
Br13 0.00013 -0.00167 0.00157
Br14 0.00039 0.00247 -0.00347
Br15 0.00132 -0.00166 -0.00561
Br16 0.00085 0.00456 0.00002
Br17 0.00490 -0.00390 0.00737
Br18 0.00073 0.00101 -0.00314
Br19 -0.00045 0.00152 -0.00072
Br20 -0.00019 -0.00060 -0.00012
Br21 -0.00070 -0.00151 0.00262
Br22 -0.00144 0.00084 -0.00180
Br23 0.00030 0.00056 -0.00050
Br24 -0.00049 0.00089 -0.00222
Br25 -0.00066 0.00000 0.00247
Br26 0.00045 0.00095 -0.00130
Br27 -0.00073 0.00002 0.00259
Br28 0.00011 -0.00085 -0.00074
Br29 -0.00139 -0.00322 -0.00154
Br30 -0.00180 0.00453 0.00285
Br31 -0.00203 -0.00309 0.00244
Br32 0.00103 -0.01836 -0.04506
Br33 0.00000 0.00019 -0.00077
Br34 -0.00049 -0.00306 -0.00027
Br35 -0.00166 0.00154 0.00798
Br36 0.00136 0.00077 -0.00143
Br37 0.00037 0.00223 -0.00189
Br38 -0.00010 -0.00231 0.00019
Br39 0.00033 0.00011 0.00112
Br40 -0.00040 -0.00053 -0.00081
Br41 -0.00005 -0.00105 0.00109
Br42 0.00026 0.01295 -0.00783
Pb1 -0.00018 0.01204 -0.00488
Pb2 0.00002 0.00007 0.00526
Pb3 0.00009 -0.00602 0.00071
Pb4 -0.00018 0.00234 0.00623
Pb5 -0.00028 0.00093 -0.00102
Pb6 -0.00028 0.00179 0.08086
```

### The modes' shifts

Each relaxed mode's eigenvector was applied to the two cells' dynamical matrices, which gives its frequency in each to first order and keeps the modes paired. The bulk modulus from the two cells is 0.2482/0.02400 = 10.3 GPa. For the highest mode the slope is (832.62 − 831.31)/0.2482 = 5.31 cm⁻¹ per GPa, and its Grüneisen parameter, the modulus times the slope over the frequency, is 10.3 × 5.31/832.4 = 0.07. An error bar is half the difference between the slopes from squeezing and from stretching, so it holds both the noise and the curvature.

| cm⁻¹ | Symmetry | Squeezed | Stretched | Slope (cm⁻¹ per GPa) | Grüneisen parameter | Kinetic energy and motion |
| --- | --- | --- | --- | --- | --- | --- |
| 5.89 | A | 6.12 | 5.94 | 0.70 ± 1.16 | 1.23 | Br 69%, Cu 19% |
| 9.90 | A | 10.61 | 9.42 | 4.76 ± 0.89 | 4.98 | Br 67%, Cu 17%, Pb 16% |
| 12.85 | A | 13.11 | 12.78 | 1.32 ± 0.73 | 1.06 | Br 74%, Pb 23% |
| 13.52 | A | 14.29 | 13.19 | 4.39 ± 1.75 | 3.36 | Br 73%, Pb 23% |
| 14.94 | A | 15.50 | 14.54 | 3.87 ± 0.60 | 2.68 | Br 72%, Pb 24% |
| 16.16 | A | 16.32 | 16.10 | 0.90 ± 0.35 | 0.58 | Br 78%, Pb 18%; shifts BBr₃ groups |
| 16.88 | A | 17.37 | 16.52 | 3.45 ± 0.53 | 2.12 | Br 67%, Pb 30% |
| 17.88 | A | 18.47 | 17.44 | 4.14 ± 0.56 | 2.39 | Br 62%, Pb 35% |
| 18.56 | A | 19.12 | 18.10 | 4.11 ± 0.35 | 2.29 | Br 64%, Pb 33% |
| 19.87 | A | 20.59 | 19.28 | 5.26 ± 0.49 | 2.74 | Br 77% |
| 20.23 | A | 21.14 | 19.52 | 6.52 ± 0.80 | 3.33 | Br 69%, Pb 24% |
| 20.70 | A | 21.46 | 20.11 | 5.45 ± 0.66 | 2.73 | Br 75%, Pb 17% |
| 22.22 | A | 23.29 | 21.32 | 7.94 ± 0.64 | 3.69 | Br 68%, Pb 22% |
| 23.48 | A | 24.04 | 23.18 | 3.46 ± 1.00 | 1.52 | Br 81% |
| 24.52 | A | 25.38 | 23.86 | 6.15 ± 0.78 | 2.60 | Br 82%; shifts BBr₃ groups |
| 24.56 | A | 25.18 | 24.03 | 4.66 ± 0.34 | 1.96 | Br 78%, Pb 17% |
| 25.98 | A | 26.91 | 25.28 | 6.58 ± 0.84 | 2.62 | Br 83% |
| 26.58 | A | 27.40 | 25.89 | 6.08 ± 0.51 | 2.36 | Br 75% |
| 27.22 | A | 28.14 | 26.45 | 6.82 ± 0.53 | 2.59 | Br 77%, Pb 17% |
| 27.69 | A | 28.39 | 27.08 | 5.25 ± 0.35 | 1.96 | Br 76% |
| 28.47 | A | 29.27 | 27.87 | 5.65 ± 0.76 | 2.05 | Br 75%, Pb 21% |
| 29.22 | A | 30.19 | 28.40 | 7.25 ± 0.56 | 2.56 | Br 71%, Pb 20% |
| 30.04 | A | 30.80 | 29.44 | 5.46 ± 0.58 | 1.88 | Br 61%, Pb 34% |
| 30.43 | A | 31.23 | 29.74 | 6.03 ± 0.40 | 2.05 | Br 64%, Pb 29% |
| 31.39 | A | 32.12 | 30.76 | 5.47 ± 0.39 | 1.80 | Br 55%, Pb 42% |
| 31.98 | A | 32.45 | 31.63 | 3.29 ± 0.44 | 1.07 | Br 56%, Pb 42% |
| 32.68 | A | 33.15 | 32.31 | 3.40 ± 0.39 | 1.08 | Br 54%, Pb 44% |
| 33.62 | A | 34.12 | 33.26 | 3.48 ± 0.55 | 1.07 | Br 56%, Pb 43% |
| 33.98 | A | 35.49 | 32.61 | 11.61 ± 0.42 | 3.53 | Br 81%, Pb 15%; shifts BBr₃ groups |
| 34.72 | A | 35.54 | 34.02 | 6.12 ± 0.46 | 1.82 | Br 68%, Pb 30% |
| 35.20 | A | 36.30 | 34.23 | 8.34 ± 0.47 | 2.45 | Br 70%, Pb 27% |
| 36.12 | A | 37.23 | 35.12 | 8.50 ± 0.38 | 2.43 | Br 70%, Pb 26% |
| 36.65 | A | 37.62 | 35.82 | 7.27 ± 0.53 | 2.05 | Br 83% |
| 37.71 | A | 39.00 | 36.55 | 9.86 ± 0.46 | 2.70 | Br 78%, Pb 18% |
| 38.34 | A | 39.35 | 37.49 | 7.52 ± 0.57 | 2.03 | Br 86% |
| 38.71 | A | 39.85 | 37.68 | 8.75 ± 0.34 | 2.34 | Br 84% |
| 39.30 | A | 41.08 | 37.69 | 13.65 ± 0.54 | 3.59 | Br 79%, Pb 16% |
| 39.93 | A | 41.18 | 38.80 | 9.59 ± 0.39 | 2.48 | Br 87% |
| 40.37 | A | 41.85 | 39.05 | 11.27 ± 0.56 | 2.89 | Br 88% |
| 41.53 | A | 42.98 | 40.21 | 11.16 ± 0.46 | 2.78 | Br 79%, Pb 17% |
| 42.65 | A | 43.85 | 41.61 | 9.03 ± 0.58 | 2.19 | Br 92%; turns BBr₃ groups |
| 43.65 | A | 44.74 | 42.70 | 8.20 ± 0.45 | 1.94 | Br 89% |
| 44.06 | A | 45.32 | 42.98 | 9.46 ± 0.62 | 2.22 | Br 94% |
| 45.43 | A | 46.61 | 44.46 | 8.69 ± 0.76 | 1.98 | Br 89% |
| 46.55 | A | 47.96 | 45.36 | 10.47 ± 0.75 | 2.33 | Br 89%; turns BBr₃ groups |
| 47.42 | A | 49.02 | 45.99 | 12.18 ± 0.57 | 2.66 | Br 89% |
| 47.52 | A | 48.92 | 46.31 | 10.53 ± 0.63 | 2.29 | Br 87% |
| 47.98 | A | 49.13 | 47.01 | 8.52 ± 0.66 | 1.84 | Br 71%, Pb 23% |
| 48.75 | A | 50.46 | 47.24 | 13.01 ± 0.64 | 2.76 | Br 83% |
| 49.05 | A | 50.48 | 47.78 | 10.91 ± 0.50 | 2.30 | Br 84% |
| 49.60 | A | 50.99 | 48.36 | 10.57 ± 0.53 | 2.20 | Br 87% |
| 49.98 | A | 51.28 | 48.80 | 9.96 ± 0.38 | 2.06 | Br 85% |
| 50.53 | A | 51.90 | 49.36 | 10.25 ± 0.70 | 2.10 | Br 83% |
| 51.81 | A | 52.56 | 51.14 | 5.70 ± 0.32 | 1.14 | Br 71%, Cu 25% |
| 52.27 | A | 53.78 | 50.94 | 11.43 ± 0.60 | 2.26 | Br 84% |
| 52.61 | A | 54.29 | 51.09 | 12.92 ± 0.54 | 2.54 | Br 89%; turns BBr₃ groups |
| 53.45 | A | 54.49 | 52.50 | 8.01 ± 0.31 | 1.55 | Br 55%, Pb 42% |
| 53.98 | A | 55.36 | 52.71 | 10.66 ± 0.34 | 2.04 | Br 77%, Pb 15% |
| 55.19 | A | 56.25 | 54.26 | 8.03 ± 0.40 | 1.51 | Br 79%, Cu 18% |
| 56.48 | A | 58.29 | 54.80 | 14.09 ± 0.36 | 2.58 | Br 88% |
| 56.98 | A | 59.03 | 55.08 | 15.90 ± 0.47 | 2.89 | Br 93%; turns BBr₃ groups |
| 58.22 | A | 59.44 | 57.10 | 9.43 ± 0.26 | 1.68 | Br 90% |
| 59.08 | A | 60.12 | 58.12 | 8.04 ± 0.25 | 1.41 | Br 80%, Cu 17% |
| 60.01 | A | 61.64 | 58.49 | 12.72 ± 0.28 | 2.19 | Br 91% |
| 61.68 | A | 62.58 | 60.85 | 6.96 ± 0.23 | 1.17 | Br 63%, Pb 34% |
| 61.82 | A | 62.59 | 61.13 | 5.89 ± 0.28 | 0.99 | Br 53%, Pb 45% |
| 62.49 | A | 63.61 | 61.45 | 8.69 ± 0.22 | 1.44 | Br 80%, Pb 16% |
| 63.38 | A | 64.68 | 62.16 | 10.17 ± 0.26 | 1.66 | Br 55%, Pb 44% |
| 63.43 | A | 64.74 | 62.19 | 10.26 ± 0.17 | 1.67 | Br 82%, Pb 17% |
| 64.06 | A | 65.23 | 62.93 | 9.29 ± 0.07 | 1.50 | Br 77%, Pb 22% |
| 64.91 | A | 65.83 | 63.98 | 7.43 ± 0.08 | 1.18 | Br 74%, Pb 26% |
| 65.33 | A | 66.15 | 64.49 | 6.68 ± 0.13 | 1.06 | Br 71%, Pb 29% |
| 66.38 | A | 67.81 | 65.00 | 11.29 ± 0.11 | 1.76 | Br 93% |
| 66.99 | A | 68.69 | 65.40 | 13.28 ± 0.32 | 2.05 | Br 92% |
| 67.79 | A | 69.46 | 66.22 | 13.06 ± 0.20 | 1.99 | Br 93% |
| 69.14 | A | 69.48 | 68.86 | 2.53 ± 0.19 | 0.38 | Br 69%, Cu 31% |
| 69.95 | A | 71.10 | 68.89 | 8.88 ± 0.28 | 1.31 | Br 79%, Cu 20% |
| 70.07 | A | 70.01 | 70.18 | -0.68 ± 0.17 | -0.10 | Cu 60%, Br 40% |
| 71.18 | A | 72.25 | 70.18 | 8.35 ± 0.22 | 1.21 | Br 80%, Cu 19% |
| 73.49 | A | 73.72 | 73.27 | 1.83 ± 0.07 | 0.26 | Br 66%, Cu 34% |
| 73.83 | A | 74.48 | 73.15 | 5.35 ± 0.13 | 0.75 | Br 94% |
| 74.05 | A | 74.38 | 73.76 | 2.53 ± 0.13 | 0.35 | Br 69%, Cu 31% |
| 74.07 | A | 74.55 | 73.57 | 3.95 ± 0.12 | 0.55 | Br 92% |
| 74.55 | A | 75.31 | 73.77 | 6.19 ± 0.16 | 0.86 | Br 94% |
| 77.22 | A | 77.10 | 77.40 | -1.21 ± 0.23 | -0.16 | Br 51%, Cu 49% |
| 77.67 | A | 77.04 | 78.33 | -5.19 ± 0.20 | -0.69 | Cu 59%, Br 41% |
| 78.98 | A | 78.91 | 79.09 | -0.71 ± 0.19 | -0.09 | Br 52%, Cu 48% |
| 79.50 | A | 79.10 | 79.94 | -3.37 ± 0.17 | -0.44 | Cu 53%, Br 47% |
| 80.54 | A | 80.08 | 81.03 | -3.83 ± 0.17 | -0.49 | Cu 53%, Br 47% |
| 83.20 | A | 83.08 | 83.34 | -1.06 ± 0.11 | -0.13 | Br 75%, Pb 25% |
| 97.61 | A | 98.59 | 96.65 | 7.85 ± 0.03 | 0.83 | Br 94% |
| 97.73 | A | 98.76 | 96.75 | 8.10 ± 0.06 | 0.86 | Br 94% |
| 99.99 | A | 101.11 | 98.90 | 8.92 ± 0.04 | 0.92 | Br 96% |
| 102.66 | A | 103.71 | 101.67 | 8.25 ± 0.14 | 0.83 | Br 85% |
| 102.93 | A | 103.87 | 102.03 | 7.42 ± 0.07 | 0.75 | Br 86% |
| 106.43 | A | 106.64 | 106.23 | 1.68 ± 0.04 | 0.16 | Br 61%, Cu 39% |
| 108.66 | A | 109.20 | 108.12 | 4.35 ± 0.02 | 0.41 | Br 84%, Pb 16% |
| 109.65 | A | 110.17 | 109.13 | 4.17 ± 0.02 | 0.39 | Br 99% |
| 112.75 | A | 113.33 | 112.12 | 4.89 ± 0.23 | 0.45 | Br 87% |
| 113.13 | A | 113.38 | 112.87 | 2.05 ± 0.07 | 0.19 | Br 86% |
| 113.72 | A | 114.07 | 113.35 | 2.89 ± 0.11 | 0.26 | Br 88% |
| 113.76 | A | 114.27 | 113.22 | 4.23 ± 0.18 | 0.38 | Br 88% |
| 114.13 | A | 114.69 | 113.53 | 4.68 ± 0.22 | 0.42 | Br 89% |
| 114.33 | A | 114.43 | 114.26 | 0.68 ± 0.10 | 0.06 | Br 72%, Cu 28% |
| 114.50 | A | 115.04 | 113.92 | 4.50 ± 0.19 | 0.41 | Br 90% |
| 114.64 | A | 115.39 | 113.84 | 6.23 ± 0.24 | 0.56 | Br 89% |
| 115.17 | A | 116.04 | 114.26 | 7.18 ± 0.28 | 0.65 | Br 90% |
| 115.34 | A | 115.57 | 115.12 | 1.79 ± 0.05 | 0.16 | Br 72%, Cu 28% |
| 118.37 | A | 119.05 | 117.74 | 5.27 ± 0.10 | 0.46 | Br 100% |
| 120.22 | A | 120.37 | 120.10 | 1.10 ± 0.13 | 0.09 | Br 73%, Cu 27% |
| 123.71 | A | 124.56 | 122.87 | 6.81 ± 0.03 | 0.57 | Br 85% |
| 126.16 | A | 126.75 | 125.57 | 4.73 ± 0.04 | 0.39 | Br 99% |
| 127.22 | A | 127.75 | 126.70 | 4.25 ± 0.01 | 0.35 | Br 97% |
| 127.72 | A | 127.98 | 127.47 | 2.06 ± 0.01 | 0.17 | Br 82%, Pb 18% |
| 128.11 | A | 128.33 | 127.90 | 1.71 ± 0.01 | 0.14 | Br 80%, Pb 20% |
| 138.22 | A | 138.77 | 137.69 | 4.37 ± 0.01 | 0.33 | Br 95% |
| 138.73 | A | 139.26 | 138.20 | 4.27 ± 0.01 | 0.32 | Br 95% |
| 147.91 | A | 148.45 | 147.38 | 4.32 ± 0.02 | 0.30 | Br 83%, Pb 16% |
| 148.32 | A | 149.03 | 147.62 | 5.67 ± 0.05 | 0.40 | Br 82%, Pb 17% |
| 150.82 | A | 150.81 | 150.90 | -0.39 ± 0.33 | -0.03 | Br 97%; bends BBr₃ groups |
| 151.51 | A | 151.60 | 151.48 | 0.46 ± 0.27 | 0.03 | Br 96%; bends BBr₃ groups |
| 152.00 | A | 152.29 | 151.78 | 2.08 ± 0.25 | 0.14 | Br 94%; bends BBr₃ groups |
| 152.29 | A | 152.55 | 152.09 | 1.86 ± 0.22 | 0.13 | Br 97%; bends BBr₃ groups |
| 152.95 | A | 153.38 | 152.58 | 3.21 ± 0.20 | 0.22 | Br 95%; bends BBr₃ groups |
| 153.57 | A | 153.90 | 153.29 | 2.45 ± 0.21 | 0.16 | Br 95%; bends BBr₃ groups |
| 154.19 | A | 154.68 | 153.76 | 3.71 ± 0.26 | 0.25 | Br 96%; bends BBr₃ groups |
| 154.57 | A | 155.18 | 154.02 | 4.66 ± 0.21 | 0.31 | Br 95%; bends BBr₃ groups |
| 154.87 | A | 155.46 | 154.34 | 4.51 ± 0.20 | 0.30 | Br 94%; bends BBr₃ groups |
| 155.51 | A | 156.16 | 154.94 | 4.93 ± 0.24 | 0.33 | Br 97%; bends BBr₃ groups |
| 155.98 | A | 156.73 | 155.31 | 5.75 ± 0.26 | 0.38 | Br 92%; bends BBr₃ groups |
| 156.35 | A | 156.98 | 155.72 | 5.08 ± 0.02 | 0.34 | Br 84% |
| 156.91 | A | 158.04 | 155.78 | 9.11 ± 0.09 | 0.60 | Br 76%, Pb 23% |
| 157.30 | A | 157.94 | 156.68 | 5.07 ± 0.04 | 0.33 | Br 87%; bends BBr₃ groups |
| 159.14 | A | 159.98 | 158.30 | 6.73 ± 0.09 | 0.44 | Br 75%, Pb 25% |
| 159.44 | A | 160.37 | 158.49 | 7.55 ± 0.13 | 0.49 | Br 75%, Pb 25% |
| 168.49 | A | 168.93 | 168.06 | 3.48 ± 0.03 | 0.21 | Br 99% |
| 169.86 | A | 170.36 | 169.37 | 3.98 ± 0.01 | 0.24 | Br 100% |
| 170.93 | A | 171.15 | 170.72 | 1.71 ± 0.03 | 0.10 | Br 99% |
| 172.30 | A | 172.71 | 171.88 | 3.34 ± 0.02 | 0.20 | Br 99% |
| 175.50 | A | 175.81 | 175.20 | 2.47 ± 0.01 | 0.15 | Br 100% |
| 179.66 | A | 180.25 | 179.06 | 4.79 ± 0.06 | 0.28 | Br 100% |
| 226.03 | A | 226.31 | 225.72 | 2.36 ± 0.14 | 0.11 | Cu 70%, Br 30%; stretches Cu–Br |
| 227.73 | A | 228.29 | 227.16 | 4.53 ± 0.12 | 0.21 | Cu 68%, Br 32%; stretches Cu–Br |
| 229.16 | A | 229.66 | 228.64 | 4.11 ± 0.10 | 0.19 | Cu 65%, Br 35%; stretches Cu–Br |
| 231.61 | A | 232.23 | 230.94 | 5.21 ± 0.24 | 0.23 | Cu 63%, Br 37%; stretches Cu–Br |
| 237.64 | A | 238.08 | 237.18 | 3.61 ± 0.15 | 0.16 | Cu 70%, Br 30%; stretches Cu–Br |
| 240.86 | A | 241.26 | 240.42 | 3.40 ± 0.19 | 0.15 | Cu 70%, Br 30%; stretches Cu–Br |
| 246.10 | A | 246.30 | 245.86 | 1.78 ± 0.17 | 0.07 | Cu 71%, Br 29%; stretches Cu–Br |
| 246.70 | A | 247.03 | 246.32 | 2.88 ± 0.21 | 0.12 | Cu 70%, Br 30%; stretches Cu–Br |
| 249.79 | A | 250.11 | 249.45 | 2.64 ± 0.16 | 0.11 | Cu 71%, Br 29%; stretches Cu–Br |
| 250.33 | A | 250.71 | 249.92 | 3.19 ± 0.11 | 0.13 | Cu 71%, Br 29%; stretches Cu–Br |
| 251.84 | A | 252.17 | 251.47 | 2.82 ± 0.21 | 0.12 | Cu 73%, Br 27%; stretches Cu–Br |
| 253.66 | A | 254.00 | 253.27 | 2.93 ± 0.19 | 0.12 | Cu 71%, Br 29%; stretches Cu–Br |
| 276.23 | A | 276.34 | 275.92 | 1.71 ± 0.85 | 0.06 | Br 100%; stretches B–Br symmetrically |
| 277.50 | A | 277.64 | 277.20 | 1.78 ± 0.64 | 0.07 | Br 100%; stretches B–Br symmetrically |
| 277.51 | A | 277.59 | 277.10 | 1.97 ± 1.36 | 0.07 | Br 100%; stretches B–Br symmetrically |
| 277.64 | A | 277.74 | 277.27 | 1.89 ± 1.06 | 0.07 | Br 100%; stretches B–Br symmetrically |
| 278.10 | A | 278.40 | 277.54 | 3.49 ± 1.07 | 0.13 | Br 100%; stretches B–Br symmetrically |
| 278.12 | A | 278.48 | 277.61 | 3.49 ± 0.67 | 0.13 | Br 100%; stretches B–Br symmetrically |
| 363.51 | A | 362.53 | 364.59 | -8.30 ± 0.50 | -0.24 | B 96%; bends BBr₃ groups |
| 364.12 | A | 363.17 | 365.27 | -8.50 ± 0.91 | -0.24 | B 96%; bends BBr₃ groups |
| 364.71 | A | 363.73 | 365.85 | -8.56 ± 0.78 | -0.24 | B 96%; bends BBr₃ groups |
| 364.84 | A | 363.89 | 365.94 | -8.23 ± 0.71 | -0.23 | B 96%; bends BBr₃ groups |
| 365.53 | A | 364.67 | 366.58 | -7.68 ± 0.87 | -0.22 | B 96%; bends BBr₃ groups |
| 367.38 | A | 366.75 | 368.31 | -6.28 ± 1.29 | -0.18 | B 96%; bends BBr₃ groups |
| 780.35 | A | 779.47 | 780.43 | -3.90 ± 3.19 | -0.05 | B 93%; stretches B–Br out of phase |
| 783.23 | A | 782.44 | 783.36 | -3.72 ± 2.61 | -0.05 | B 93%; stretches B–Br out of phase |
| 784.57 | A | 783.80 | 784.74 | -3.80 ± 2.42 | -0.05 | B 93%; stretches B–Br out of phase |
| 786.33 | A | 786.43 | 785.81 | 2.49 ± 1.69 | 0.03 | B 93%; stretches B–Br out of phase |
| 787.46 | A | 787.09 | 787.32 | -0.91 ± 2.08 | -0.01 | B 93%; stretches B–Br out of phase |
| 794.03 | A | 793.80 | 793.67 | 0.50 ± 2.40 | 0.01 | B 93%; stretches B–Br out of phase |
| 818.28 | A | 818.77 | 817.20 | 6.35 ± 2.41 | 0.08 | B 93%; stretches B–Br out of phase |
| 826.75 | A | 827.39 | 825.61 | 7.20 ± 2.12 | 0.09 | B 93%; stretches B–Br out of phase |
| 827.73 | A | 828.04 | 826.96 | 4.37 ± 1.91 | 0.05 | B 93%; stretches B–Br out of phase |
| 829.22 | A | 829.54 | 828.35 | 4.77 ± 2.25 | 0.06 | B 93%; stretches B–Br out of phase |
| 830.46 | A | 830.79 | 829.33 | 5.87 ± 3.26 | 0.07 | B 93%; stretches B–Br out of phase |
| 832.39 | A | 832.62 | 831.31 | 5.31 ± 3.48 | 0.07 | B 93%; stretches B–Br out of phase |

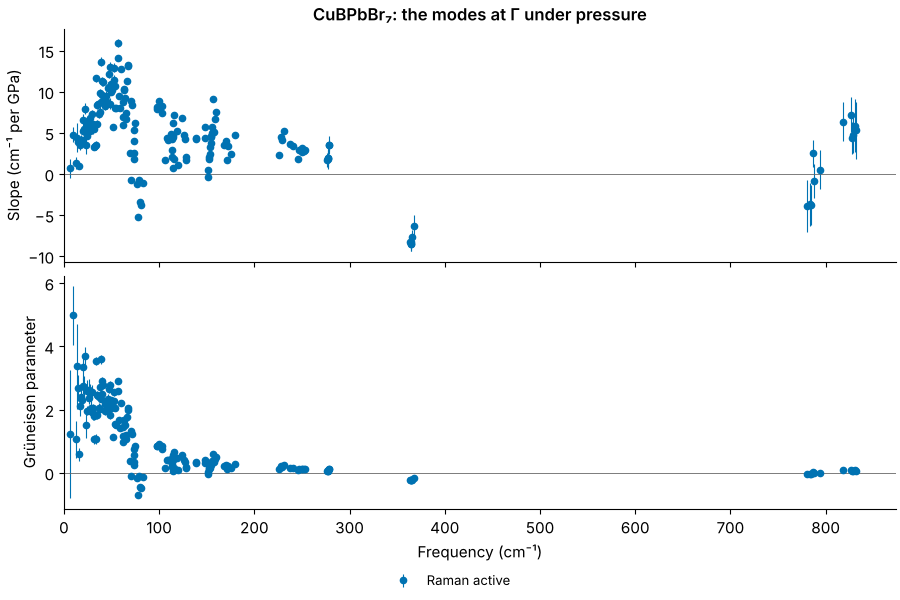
The slope with pressure (top) and the Grüneisen parameter (bottom) of each mode at Γ of polymorph S4 of CuBPbBr7. An error bar is half the difference between the slopes from squeezing and from stretching.

The error bars are numerical, and rounded up. They leave out the functional's own error, which is usually the larger, and all effects of temperature.

```
Our DFT code, r²SCAN+rVV10+U with spin, the forces in the squeezed cell: 60 atoms (P1 at rest), 8×2×2 k-points, 500 eV, 48 s (median of 419 runs) on one NVIDIA GB200 GPU
Our DFT code, r²SCAN+rVV10+U with spin, the forces in the stretched cell: 60 atoms (P1 at rest), 8×2×2 k-points, 500 eV, 43 s (median of 363 runs) on one NVIDIA GB200 GPU
```

## The linear electro-optic effect: polymorph S4 of CuBPbBr7

The modes are from r²SCAN+rVV10 with a Hubbard U of 3.57 eV on Cu, and the response to a field from HSE06, in our DFT code. The log of the vibrations tells of the spins and the U.

A field changes the inverse of ε∞ by r times the field, which is the linear electro-optic effect. In a field too fast for the crystal to change its shape, r has two parts. The electrons' is −4d/n⁴ along a principal axis, from the second-harmonic tensor d that was calculated for the second harmonics, in HSE06. In pm/V, with the light's pairs xx, yy, zz, yz, xz and xy as rows and the field along x, y and z as columns, it is:

```
-0.108   0.024   0.011
 0.010  -0.092  -0.007
-0.139   0.083   0.026
-0.124  -0.001   0.067
 0.022  -0.134  -0.126
 0.018   0.005  -0.117
```

The ions' part comes from modes that both carry a dipole p and have a Raman tensor R. A field E moves the mode by p·E/ω², which changes ε∞ by 4πR/V times that. The dipoles and tensors are those calculated for the infrared and Raman spectra. The tensors are from frozen modes in HSE06, in version 0.2.0. Each mode gives the following to r₁₁, the largest entry of the whole, and to its own largest entry, in pm/V:

| cm⁻¹ | Symmetry | Size of p (e/√amu) | Size of R (Å²/√amu) | To r₁₁ | Its largest |
| --- | --- | --- | --- | --- | --- |
| 5.9 | A | 0.0022 | 0.082 | 0.0034 | 0.0213 |
| 9.9 | A | 0.0074 | 0.132 | -0.0024 | 0.0678 |
| 12.9 | A | 0.0015 | 0.242 | 0.0020 | 0.0196 |
| 13.5 | A | 0.0040 | 0.153 | 0.0000 | 0.0253 |
| 14.9 | A | 0.0065 | 0.347 | -0.0007 | 0.1023 |
| 16.2 | A | 0.0037 | 0.122 | -0.0022 | 0.0072 |
| 16.9 | A | 0.0050 | 0.103 | 0.0000 | 0.0179 |
| 17.9 | A | 0.0060 | 0.301 | -0.0115 | 0.0348 |
| 18.6 | A | 0.0129 | 0.134 | 0.0071 | 0.0366 |
| 19.9 | A | 0.0194 | 0.136 | -0.0143 | 0.0391 |
| 20.2 | A | 0.0155 | 0.439 | -0.0049 | 0.1350 |
| 20.7 | A | 0.0109 | 0.256 | 0.0136 | 0.0645 |
| 22.2 | A | 0.0466 | 0.157 | -0.0114 | 0.0843 |
| 23.5 | A | 0.0037 | 0.256 | 0.0040 | 0.0088 |
| 24.5 | A | 0.0332 | 0.179 | -0.0346 | 0.0549 |
| 24.6 | A | 0.0466 | 0.253 | -0.0730 | 0.1129 |
| 26.0 | A | 0.0160 | 0.174 | 0.0015 | 0.0290 |
| 26.6 | A | 0.0212 | 0.222 | 0.0291 | 0.0825 |
| 27.2 | A | 0.0409 | 0.222 | -0.0079 | 0.1022 |
| 27.7 | A | 0.0216 | 0.338 | 0.0365 | 0.0732 |
| 28.5 | A | 0.0059 | 0.397 | 0.0031 | 0.0220 |
| 29.2 | A | 0.0127 | 0.174 | -0.0001 | 0.0226 |
| 30.0 | A | 0.0132 | 0.412 | 0.0028 | 0.0256 |
| 30.4 | A | 0.0160 | 0.356 | 0.0214 | 0.0316 |
| 31.4 | A | 0.0109 | 0.296 | 0.0025 | 0.0237 |
| 32.0 | A | 0.0159 | 0.350 | 0.0043 | 0.0469 |
| 32.7 | A | 0.0155 | 0.194 | -0.0061 | 0.0216 |
| 33.6 | A | 0.0126 | 0.328 | -0.0064 | 0.0323 |
| 34.0 | A | 0.0056 | 0.735 | 0.0013 | 0.0392 |
| 34.7 | A | 0.0201 | 0.407 | 0.0153 | 0.0359 |
| 35.2 | A | 0.0153 | 0.187 | -0.0025 | 0.0110 |
| 36.1 | A | 0.0224 | 0.309 | 0.0019 | 0.0383 |
| 36.6 | A | 0.0101 | 0.335 | -0.0025 | 0.0128 |
| 37.7 | A | 0.0025 | 0.162 | 0.0000 | 0.0026 |
| 38.3 | A | 0.0383 | 0.175 | -0.0213 | 0.0399 |
| 38.7 | A | 0.0327 | 0.535 | 0.0061 | 0.0847 |
| 39.3 | A | 0.0824 | 0.127 | -0.0049 | 0.0699 |
| 39.9 | A | 0.0426 | 0.374 | 0.0045 | 0.0994 |
| 40.4 | A | 0.0482 | 0.390 | -0.0015 | 0.0659 |
| 41.5 | A | 0.0292 | 0.413 | 0.0076 | 0.0428 |
| 42.7 | A | 0.0680 | 0.409 | 0.0483 | 0.1232 |
| 43.7 | A | 0.0501 | 0.089 | -0.0056 | 0.0202 |
| 44.1 | A | 0.0215 | 0.386 | -0.0252 | 0.0288 |
| 45.4 | A | 0.0279 | 0.584 | 0.0282 | 0.0567 |
| 46.5 | A | 0.0361 | 0.459 | -0.0361 | 0.0404 |
| 47.4 | A | 0.0185 | 0.397 | 0.0135 | 0.0244 |
| 47.5 | A | 0.0236 | 0.388 | 0.0152 | 0.0227 |
| 48.0 | A | 0.0077 | 0.602 | 0.0092 | 0.0140 |
| 48.8 | A | 0.0020 | 0.474 | -0.0006 | 0.0051 |
| 49.1 | A | 0.0107 | 0.633 | -0.0112 | 0.0192 |
| 49.6 | A | 0.0270 | 0.324 | -0.0170 | 0.0280 |
| 50.0 | A | 0.0285 | 0.351 | -0.0020 | 0.0401 |
| 50.5 | A | 0.0164 | 0.506 | 0.0118 | 0.0340 |
| 51.8 | A | 0.0312 | 0.271 | -0.0057 | 0.0232 |
| 52.3 | A | 0.0372 | 0.276 | 0.0017 | 0.0285 |
| 52.6 | A | 0.0169 | 0.891 | 0.0004 | 0.0465 |
| 53.4 | A | 0.0245 | 0.809 | 0.0002 | 0.0603 |
| 54.0 | A | 0.0134 | 0.687 | 0.0030 | 0.0310 |
| 55.2 | A | 0.0263 | 0.706 | 0.0444 | 0.0532 |
| 56.5 | A | 0.0466 | 0.778 | -0.0185 | 0.0692 |
| 57.0 | A | 0.0361 | 0.418 | 0.0057 | 0.0364 |
| 58.2 | A | 0.0129 | 1.108 | 0.0024 | 0.0393 |
| 59.1 | A | 0.0264 | 0.683 | 0.0348 | 0.0348 |
| 60.0 | A | 0.0112 | 1.033 | 0.0186 | 0.0265 |
| 61.7 | A | 0.0124 | 1.147 | -0.0127 | 0.0306 |
| 61.8 | A | 0.0474 | 0.893 | -0.0936 | 0.0992 |
| 62.5 | A | 0.0100 | 1.150 | 0.0228 | 0.0247 |
| 63.4 | A | 0.0100 | 0.097 | 0.0004 | 0.0012 |
| 63.4 | A | 0.2293 | 0.507 | -0.2470 | 0.2642 |
| 64.1 | A | 0.4534 | 0.244 | 0.1500 | 0.2492 |
| 64.9 | A | 0.4671 | 0.131 | -0.0698 | 0.0906 |
| 65.3 | A | 0.0324 | 0.089 | -0.0060 | 0.0060 |
| 66.4 | A | 0.2311 | 0.500 | 0.0814 | 0.2127 |
| 67.0 | A | 0.0045 | 1.094 | 0.0002 | 0.0083 |
| 67.8 | A | 0.0125 | 1.587 | -0.0251 | 0.0296 |
| 69.1 | A | 0.0160 | 0.132 | -0.0003 | 0.0039 |
| 70.0 | A | 0.0478 | 0.328 | 0.0050 | 0.0327 |
| 70.1 | A | 0.0127 | 0.541 | 0.0007 | 0.0090 |
| 71.2 | A | 0.0357 | 0.266 | -0.0035 | 0.0212 |
| 73.5 | A | 0.0089 | 0.237 | 0.0026 | 0.0026 |
| 73.8 | A | 0.0045 | 1.319 | -0.0001 | 0.0105 |
| 74.1 | A | 0.0301 | 0.280 | -0.0014 | 0.0104 |
| 74.1 | A | 0.0044 | 0.418 | -0.0002 | 0.0025 |
| 74.6 | A | 0.0190 | 0.617 | -0.0001 | 0.0158 |
| 77.2 | A | 0.1855 | 0.178 | -0.0361 | 0.0523 |
| 77.7 | A | 0.3333 | 0.205 | 0.0355 | 0.1128 |
| 79.0 | A | 0.1622 | 0.104 | 0.0123 | 0.0150 |
| 79.5 | A | 0.0200 | 0.208 | 0.0043 | 0.0043 |
| 80.5 | A | 0.1546 | 0.237 | 0.0116 | 0.0338 |
| 83.2 | A | 0.6789 | 0.022 | 0.0000 | 0.0170 |
| 97.6 | A | 0.0122 | 0.471 | -0.0003 | 0.0055 |
| 97.7 | A | 0.0176 | 0.375 | -0.0043 | 0.0059 |
| 100.0 | A | 0.0133 | 1.433 | 0.0224 | 0.0224 |
| 102.7 | A | 0.0303 | 0.249 | -0.0049 | 0.0054 |
| 102.9 | A | 0.0222 | 0.066 | 0.0000 | 0.0008 |
| 106.4 | A | 0.0069 | 0.357 | 0.0001 | 0.0012 |
| 108.7 | A | 0.0150 | 5.542 | 0.0019 | 0.0685 |
| 109.6 | A | 0.0059 | 3.071 | 0.0000 | 0.0105 |
| 112.7 | A | 0.1353 | 0.402 | 0.0041 | 0.0436 |
| 113.1 | A | 0.1033 | 0.374 | 0.0015 | 0.0315 |
| 113.7 | A | 0.3462 | 0.308 | -0.0178 | 0.0769 |
| 113.8 | A | 0.1110 | 0.203 | -0.0085 | 0.0170 |
| 114.1 | A | 0.2407 | 0.121 | -0.0171 | 0.0171 |
| 114.3 | A | 0.0133 | 0.469 | 0.0013 | 0.0031 |
| 114.5 | A | 0.3753 | 0.324 | -0.0259 | 0.0989 |
| 114.6 | A | 0.0910 | 0.499 | -0.0061 | 0.0355 |
| 115.2 | A | 0.3310 | 0.157 | 0.0191 | 0.0370 |
| 115.3 | A | 0.0230 | 0.399 | 0.0002 | 0.0049 |
| 118.4 | A | 0.0520 | 0.242 | -0.0018 | 0.0052 |
| 120.2 | A | 0.0081 | 0.543 | 0.0004 | 0.0021 |
| 123.7 | A | 0.4914 | 0.071 | 0.0009 | 0.0114 |
| 126.2 | A | 0.0149 | 0.197 | 0.0001 | 0.0011 |
| 127.2 | A | 0.0073 | 0.183 | -0.0001 | 0.0006 |
| 127.7 | A | 0.0201 | 0.099 | -0.0001 | 0.0012 |
| 128.1 | A | 0.0137 | 0.162 | 0.0002 | 0.0008 |
| 138.2 | A | 0.0039 | 0.078 | 0.0000 | 0.0001 |
| 138.7 | A | 0.0058 | 0.215 | 0.0000 | 0.0004 |
| 147.9 | A | 0.0024 | 0.230 | 0.0000 | 0.0001 |
| 148.3 | A | 0.0094 | 0.115 | 0.0000 | 0.0003 |
| 150.8 | A | 0.0147 | 0.693 | 0.0004 | 0.0026 |
| 151.5 | A | 0.0167 | 0.623 | 0.0000 | 0.0028 |
| 152.0 | A | 0.0437 | 0.835 | 0.0001 | 0.0112 |
| 152.3 | A | 0.0477 | 1.295 | -0.0004 | 0.0207 |
| 153.0 | A | 0.0403 | 0.345 | 0.0004 | 0.0040 |
| 153.6 | A | 0.0880 | 1.157 | 0.0002 | 0.0358 |
| 154.2 | A | 0.0763 | 0.652 | 0.0001 | 0.0206 |
| 154.6 | A | 0.0436 | 0.581 | 0.0002 | 0.0077 |
| 154.9 | A | 0.1573 | 0.857 | 0.0000 | 0.0416 |
| 155.5 | A | 0.0470 | 0.808 | 0.0004 | 0.0145 |
| 156.0 | A | 0.2171 | 0.821 | -0.0022 | 0.0795 |
| 156.3 | A | 0.3566 | 1.243 | -0.0004 | 0.1886 |
| 156.9 | A | 0.0533 | 2.979 | 0.0024 | 0.0598 |
| 157.3 | A | 0.2479 | 1.270 | 0.0027 | 0.1591 |
| 159.1 | A | 0.0209 | 0.273 | -0.0005 | 0.0026 |
| 159.4 | A | 0.0590 | 0.233 | -0.0002 | 0.0038 |
| 168.5 | A | 0.0130 | 0.395 | 0.0001 | 0.0009 |
| 169.9 | A | 0.0089 | 0.767 | 0.0003 | 0.0016 |
| 170.9 | A | 0.0031 | 0.409 | 0.0000 | 0.0003 |
| 172.3 | A | 0.0081 | 0.916 | -0.0005 | 0.0016 |
| 175.5 | A | 0.0040 | 5.719 | -0.0004 | 0.0083 |
| 179.7 | A | 0.0103 | 1.398 | 0.0000 | 0.0031 |
| 226.0 | A | 0.7386 | 0.232 | 0.0064 | 0.0242 |
| 227.7 | A | 0.4391 | 0.358 | -0.0016 | 0.0296 |
| 229.2 | A | 0.0972 | 0.209 | 0.0000 | 0.0031 |
| 231.6 | A | 0.0293 | 0.182 | 0.0003 | 0.0006 |
| 237.6 | A | 0.0346 | 0.262 | 0.0000 | 0.0009 |
| 240.9 | A | 0.1818 | 0.664 | 0.0009 | 0.0164 |
| 246.1 | A | 0.0289 | 0.425 | 0.0000 | 0.0012 |
| 246.7 | A | 0.0514 | 0.676 | -0.0003 | 0.0036 |
| 249.8 | A | 0.0730 | 0.287 | 0.0000 | 0.0018 |
| 250.3 | A | 0.0894 | 0.435 | -0.0006 | 0.0031 |
| 251.8 | A | 0.1090 | 0.584 | 0.0001 | 0.0058 |
| 253.7 | A | 0.3458 | 0.066 | -0.0010 | 0.0021 |
| 276.2 | A | 0.0127 | 1.778 | -0.0014 | 0.0031 |
| 277.5 | A | 0.0143 | 1.535 | 0.0012 | 0.0030 |
| 277.5 | A | 0.0065 | 0.986 | -0.0001 | 0.0009 |
| 277.6 | A | 0.0172 | 1.259 | -0.0008 | 0.0025 |
| 278.1 | A | 0.0087 | 3.906 | -0.0004 | 0.0045 |
| 278.1 | A | 0.0169 | 2.297 | -0.0015 | 0.0040 |
| 363.5 | A | 0.1663 | 0.499 | -0.0024 | 0.0049 |
| 364.1 | A | 0.1590 | 0.888 | -0.0117 | 0.0117 |
| 364.7 | A | 0.0533 | 0.359 | -0.0017 | 0.0017 |
| 364.8 | A | 0.0303 | 0.284 | 0.0008 | 0.0008 |
| 365.5 | A | 0.0542 | 1.100 | -0.0049 | 0.0049 |
| 367.4 | A | 0.0422 | 0.806 | 0.0031 | 0.0031 |
| 780.4 | A | 0.9257 | 0.238 | -0.0001 | 0.0019 |
| 783.2 | A | 0.5522 | 0.429 | -0.0022 | 0.0027 |
| 784.6 | A | 1.0721 | 0.389 | -0.0012 | 0.0047 |
| 786.3 | A | 1.1795 | 0.386 | -0.0003 | 0.0052 |
| 787.5 | A | 0.5113 | 0.322 | 0.0000 | 0.0019 |
| 794.0 | A | 0.1768 | 2.558 | -0.0019 | 0.0061 |
| 818.3 | A | 1.7136 | 0.282 | 0.0001 | 0.0065 |
| 826.8 | A | 0.1750 | 2.217 | 0.0006 | 0.0052 |
| 827.7 | A | 0.2092 | 1.064 | -0.0020 | 0.0040 |
| 829.2 | A | 0.1522 | 0.953 | 0.0001 | 0.0017 |
| 830.5 | A | 0.2851 | 1.081 | 0.0014 | 0.0055 |
| 832.4 | A | 0.1328 | 0.986 | -0.0001 | 0.0010 |

Together with the electrons' part, the tensor at zero strain is:

```
-0.255   0.029   0.057
 0.040  -0.083  -0.050
-0.150   0.153   0.079
-0.154   0.026   0.101
 0.084  -0.101  -0.143
 0.021   0.055  -0.147
```

So r₁₁ is -0.108 from the electrons plus -0.147 from the ions, or -0.255 pm/V. The estimate for d gives an error of 0.001, an error of 0.843 Å² in each atom's Raman slopes 0.248, the tests of the frequencies 0.000 and the error of ε∞ 0.009, which is 0.248 in quadrature. A slow field also strains the crystal, which adds a part that isn't included. The light's frequency is taken as zero.

The entries depend on the axes, which are the Cartesian ones of the relaxed cell. Over all directions the largest coefficient is 0.464, with the light polarised along (-0.65, 0.33, 0.69) and the field along (-0.71, 0.33, 0.63).

### A check with other Raman tensors

The tensors above were kept so that r agrees with the Raman spectrum. Averaged over the symmetry, they are these slopes of the cell's polarisability in Å², for a shift of one atom of each site along each axis, as xx, yy, zz, yz, xz and xy:

```
B1 x -1.872 0.877 0.979 0.715 0.167 -0.659
B1 y -1.729 -1.463 1.125 -1.384 0.757 0.768
B1 z -0.582 -0.365 2.115 1.407 -0.163 -0.009
B2 x 2.122 -0.047 -0.043 -0.453 -0.118 0.420
B2 y 1.475 -0.355 -3.307 1.384 -0.549 -0.083
B2 z 0.823 -0.219 -2.033 -1.200 0.863 -0.119
B3 x 2.314 0.669 -0.834 -1.081 0.252 -0.441
B3 y -1.039 -0.314 1.336 -1.926 -1.070 0.119
B3 z -0.813 -0.866 2.118 1.625 0.063 -0.204
B4 x -1.822 -0.011 0.753 0.713 0.042 0.269
B4 y 0.503 0.253 -1.347 1.569 1.734 0.022
B4 z 0.784 0.730 -1.983 -1.539 0.070 0.355
B5 x 2.139 0.002 -0.323 -0.397 0.280 -0.582
B5 y -0.976 0.037 3.547 -1.349 -1.250 -0.513
B5 z -0.757 -0.477 2.084 0.859 -0.486 -0.181
B6 x 2.461 -0.159 -0.829 -0.704 -0.332 0.523
B6 y 1.454 0.479 -1.712 1.605 -0.755 -0.351
B6 z 0.613 0.940 -1.952 -1.376 0.056 -0.179
Cu1 x -0.100 0.966 0.227 -0.381 -0.121 -0.642
Cu1 y -0.279 -2.202 -0.652 0.780 -0.270 0.586
Cu1 z -0.386 -0.288 -0.208 -0.206 0.139 0.178
Cu2 x 0.911 1.087 0.157 -0.100 -0.179 -0.384
Cu2 y -0.215 0.710 0.362 -0.514 0.147 0.026
Cu2 z 0.210 -0.195 -0.200 0.229 0.064 0.091
Cu3 x -0.352 -0.667 0.186 0.140 0.130 0.484
Cu3 y 0.113 -1.126 -0.848 0.302 -0.050 0.424
Cu3 z 0.542 1.369 0.953 0.387 -0.549 -0.788
Cu4 x -0.373 -1.170 -0.345 0.298 -0.012 0.580
Cu4 y 0.374 0.782 0.799 -0.731 0.188 -0.277
Cu4 z -0.140 -0.152 -0.316 0.144 -0.059 0.129
Cu5 x -1.053 -1.011 0.100 -0.138 -0.208 0.401
Cu5 y 0.200 1.197 -0.996 0.324 0.325 -1.212
Cu5 z -0.535 -0.191 -0.496 -0.008 -0.114 0.115
Cu6 x 0.745 0.238 0.018 0.021 -0.058 -0.041
Cu6 y 0.149 1.127 0.859 -0.335 -0.332 -0.055
Cu6 z 0.151 -0.665 -0.208 -0.019 0.197 0.281
Br1 x 1.237 1.097 0.384 0.696 1.913 1.524
Br1 y 1.619 3.323 1.885 5.790 0.599 1.071
Br1 z 0.694 5.070 10.567 0.237 -0.481 0.161
Br2 x 2.577 -0.174 0.887 0.210 -0.150 -2.173
Br2 y -2.945 -8.813 -3.148 -1.417 -0.035 0.392
Br2 z -0.613 -1.081 -4.331 -2.824 0.665 0.143
Br3 x -6.133 -0.180 -0.267 -0.814 -1.449 1.121
Br3 y 1.417 7.211 2.938 -1.820 -0.165 -0.880
Br3 z -1.569 -2.236 -10.119 2.850 -0.804 -0.306
Br4 x 0.168 -0.182 -0.400 -0.091 -0.427 0.281
Br4 y -2.133 -3.320 -2.543 -4.055 -0.578 -0.394
Br4 z -3.501 -2.886 -9.333 0.535 -0.031 -0.244
Br5 x -4.820 2.356 -0.372 -1.317 2.027 -3.040
Br5 y -2.335 -8.682 1.095 4.842 -1.375 1.025
Br5 z 1.523 3.068 12.912 0.937 -1.644 -0.934
Br6 x 0.971 0.677 0.747 0.475 0.424 2.214
Br6 y 2.579 8.852 2.673 1.660 0.342 0.815
Br6 z 0.626 1.374 5.033 3.232 0.611 0.290
Br7 x -1.691 -1.324 -0.839 -0.602 -1.988 -1.584
Br7 y -1.678 -3.258 -1.668 -5.586 -0.628 -1.286
Br7 z -0.949 -4.656 -10.507 -0.423 -0.305 -0.037
Br8 x -5.626 -0.501 -1.113 -0.726 0.555 -0.992
Br8 y -0.998 -8.209 -3.083 2.459 -0.489 -1.047
Br8 z 1.223 1.814 11.592 -2.036 -2.282 -0.524
Br9 x -0.396 0.126 0.295 0.105 0.377 -0.211
Br9 y 2.354 3.503 2.760 4.178 0.486 0.496
Br9 z 3.391 3.019 8.499 -0.137 0.109 0.174
Br10 x 0.446 -0.423 0.025 -0.386 -3.605 0.657
Br10 y 1.323 15.817 1.735 5.295 -0.241 -0.367
Br10 z -4.408 10.229 1.171 0.524 0.003 -0.364
Br11 x 4.603 -1.899 0.905 2.081 -1.963 1.757
Br11 y 1.052 6.249 1.047 -5.622 1.439 0.255
Br11 z -1.573 -4.518 -13.990 1.583 1.850 0.526
Br12 x -5.695 -3.600 -2.481 -0.586 3.098 0.294
Br12 y 0.789 2.071 -1.728 4.087 -0.870 -4.123
Br12 z 2.675 4.308 13.800 -2.424 -2.205 -0.694
Br13 x 5.464 2.534 1.124 1.411 -2.307 0.141
Br13 y -0.732 -2.458 -0.257 -3.916 1.732 4.502
Br13 z -2.591 -2.716 -13.992 -1.472 3.498 1.549
Br14 x -0.528 0.247 -0.026 0.329 3.614 -0.785
Br14 y -1.461 -14.837 -1.786 -5.481 0.217 0.249
Br14 z 4.430 -9.917 -1.701 -0.762 -0.244 0.185
Br15 x -2.685 -0.694 -0.718 -0.688 1.924 1.597
Br15 y 1.746 3.080 1.409 5.358 -0.505 -1.289
Br15 z 0.724 4.007 10.140 0.677 -1.386 0.023
Br16 x -0.801 -0.979 -0.556 -0.399 0.305 -2.434
Br16 y -2.666 -10.259 -3.427 -1.218 -0.175 -0.642
Br16 z -0.049 -1.361 -4.810 -2.411 -0.119 -0.028
Br17 x -5.574 -0.550 -2.689 0.448 -1.663 1.242
Br17 y 1.164 7.055 3.086 -2.556 1.009 -0.505
Br17 z -1.492 -2.009 -11.821 2.024 -1.930 0.465
Br18 x -0.626 0.092 0.216 -0.103 -0.170 0.200
Br18 y -2.293 -3.248 -2.561 -4.049 -0.053 0.353
Br18 z -3.392 -3.048 -9.040 0.452 0.710 -0.193
Br19 x -5.076 1.629 -0.616 -0.983 1.805 -2.251
Br19 y -1.650 -7.667 -0.756 4.683 -1.185 0.311
Br19 z 1.644 3.484 13.542 -0.653 -1.624 -1.028
Br20 x -1.581 -1.129 -1.169 -0.143 0.300 2.548
Br20 y 3.299 9.975 3.185 1.438 -0.120 -0.816
Br20 z 0.653 1.495 4.442 2.510 -0.703 -0.126
Br21 x 1.882 0.579 0.628 0.781 -2.015 -1.522
Br21 y -1.703 -2.866 -1.502 -5.345 0.568 0.991
Br21 z -0.704 -3.941 -10.639 -0.418 0.730 -0.008
Br22 x 5.650 0.436 0.003 0.303 1.569 -0.613
Br22 y -0.469 -6.676 -2.874 2.685 -0.127 0.122
Br22 z 1.337 1.748 10.348 -3.154 1.165 0.633
Br23 x 0.433 -0.179 -0.169 0.075 0.369 -0.259
Br23 y 2.246 3.261 2.761 4.023 -0.059 -0.295
Br23 z 3.536 2.941 9.072 -0.435 -0.447 0.073
Br24 x 0.660 -0.661 0.039 -0.412 -3.566 0.578
Br24 y 1.388 15.215 2.094 5.291 -0.328 -1.018
Br24 z -4.185 9.949 1.587 0.606 -0.433 -0.863
Br25 x 4.228 -1.445 1.757 0.170 -1.577 1.941
Br25 y 1.758 8.823 1.924 -4.982 0.765 -1.317
Br25 z -1.379 -4.961 -13.078 2.303 1.004 0.504
Br26 x -6.013 -3.418 -0.501 -1.958 2.931 -0.265
Br26 y 0.998 5.217 -1.674 4.517 -1.688 -5.886
Br26 z 2.092 3.061 13.321 -2.923 -0.375 -0.837
Br27 x 6.513 3.536 1.855 1.222 -2.894 0.301
Br27 y -0.935 -2.520 0.318 -4.050 1.002 5.283
Br27 z -2.152 -2.231 -12.256 0.596 1.851 0.664
Br28 x -0.586 0.681 -0.046 0.378 3.539 -0.586
Br28 y -1.385 -15.402 -1.907 -5.236 0.251 0.971
Br28 z 4.294 -9.761 -1.404 -0.441 0.223 0.696
Br29 x 1.804 0.970 1.036 0.444 1.854 1.532
Br29 y 1.539 2.881 1.607 5.342 0.394 0.906
Br29 z 0.942 4.140 10.422 0.232 0.448 -0.036
Br30 x 1.705 0.652 0.857 0.253 -0.635 -2.434
Br30 y -3.076 -9.384 -3.177 -1.367 0.039 0.534
Br30 z -1.037 -1.374 -4.974 -3.002 0.864 0.274
Br31 x 5.395 1.121 1.946 -0.734 -2.254 1.744
Br31 y 1.891 7.682 3.663 -2.461 -1.412 0.977
Br31 z -2.085 -2.153 -10.591 3.098 2.765 -0.545
Br32 x -0.354 -0.031 -0.226 -0.157 -0.405 0.289
Br32 y -2.301 -3.358 -2.770 -4.020 -0.188 -0.097
Br32 z -3.502 -2.942 -8.927 0.300 0.053 -0.116
Br33 x -5.773 -1.188 -1.118 -0.636 2.462 -1.664
Br33 y -0.969 -2.603 -0.164 3.920 -0.437 -2.069
Br33 z 2.054 2.898 11.965 0.273 -2.115 -0.730
Br34 x 2.070 -0.333 1.386 -0.218 -0.004 2.564
Br34 y 3.211 9.843 3.685 1.479 -0.398 0.245
Br34 z 0.503 1.594 5.594 2.726 0.529 -0.236
Br35 x 2.315 0.970 0.920 0.468 -1.531 -1.514
Br35 y -1.601 -2.265 -1.634 -5.462 0.467 1.101
Br35 z -0.422 -4.863 -10.389 0.115 1.124 -0.052
Br36 x -6.102 -1.627 -2.445 0.818 1.858 -0.805
Br36 y -1.012 -7.757 -3.908 3.285 0.746 -1.146
Br36 z 1.946 2.705 10.553 -3.291 -2.877 0.289
Br37 x -0.040 -0.131 -0.120 -0.033 0.196 -0.393
Br37 y 1.942 3.066 2.309 3.993 0.096 -0.113
Br37 z 3.415 2.991 9.424 -0.276 -0.374 0.054
Br38 x 0.387 -0.472 -0.001 -0.312 -3.655 0.779
Br38 y 1.499 14.875 1.845 5.303 -0.224 -0.569
Br38 z -4.457 9.652 1.735 0.850 -0.154 -0.637
Br39 x 5.110 1.686 2.105 0.221 -2.340 0.522
Br39 y -0.242 1.508 2.687 -5.551 0.445 2.869
Br39 z -2.104 -4.853 -13.471 2.900 2.519 -0.276
Br40 x -5.211 -0.399 -2.592 -0.200 3.074 -1.147
Br40 y -0.443 -1.860 -1.945 4.464 -0.369 -2.049
Br40 z 2.773 4.373 14.270 -2.316 -3.230 0.047
Br41 x 6.325 0.671 1.465 1.665 -3.003 1.458
Br41 y 0.323 2.572 0.498 -4.542 1.745 2.603
Br41 z -2.340 -1.967 -13.222 0.617 2.344 1.022
Br42 x -0.488 0.385 -0.070 0.327 3.601 -0.588
Br42 y -1.351 -15.899 -1.931 -5.241 0.309 0.680
Br42 z 4.347 -10.182 -1.247 -0.288 -0.006 0.316
Pb1 x 0.069 0.895 -0.053 0.104 -1.761 0.802
Pb1 y -3.289 -15.546 -5.355 -3.032 0.163 0.475
Pb1 z -7.078 2.149 -0.686 -3.467 -0.610 0.400
Pb2 x 0.462 -1.019 0.010 -0.113 1.593 -0.784
Pb2 y 3.407 15.407 5.120 3.495 -0.180 -0.899
Pb2 z 6.933 -1.500 1.021 2.581 0.810 -0.142
Pb3 x -0.630 0.896 -0.081 0.063 -1.577 0.900
Pb3 y -3.278 -15.469 -5.709 -3.560 0.061 1.216
Pb3 z -7.057 1.234 -0.397 -2.937 0.514 0.039
Pb4 x 0.952 -0.721 -0.036 -0.027 1.559 -0.824
Pb4 y 3.463 15.924 5.534 3.353 -0.066 -1.287
Pb4 z 6.991 -1.257 0.450 2.763 -0.483 0.269
Pb5 x -0.546 1.004 -0.007 0.091 -1.519 0.742
Pb5 y -3.418 -15.495 -5.214 -3.426 0.258 1.050
Pb5 z -7.050 1.361 -1.055 -2.897 0.023 0.419
Pb6 x 0.427 -0.753 0.075 -0.130 1.666 -0.788
Pb6 y 3.324 15.313 5.698 3.325 -0.113 -0.851
Pb6 z 7.032 -1.873 0.646 3.164 0.365 0.072
```

With them the tensor at zero strain, in pm/V, is:

```
-0.254   0.028   0.057
 0.046  -0.078  -0.055
-0.150   0.148   0.086
-0.152   0.028   0.096
 0.083  -0.100  -0.143
 0.019   0.052  -0.143
```

So they differ from the spectrum's by 6.6% in root mean square, have an estimated error of 13.8% of their largest entry, and give r₁₁ = -0.254, which is 0.2% from the first value; the whole tensor moves by 3.0% in root mean square, and its largest over all directions becomes 0.460.

The error bars are numerical, and rounded up. They leave out the functional's own error, which is usually the larger, and all effects of temperature.

For polymorph S4 of CuBPbBr7, the program warns that its third-order run isn't converged in its k-points, as a finer mesh didn't fit in the GPU's memory, and that the Raman and second-harmonic tensors of that run may each be off by about 14%.

## Optical properties of CuBPbBr7 in polymorph S4

It is one ordered structure, in space group P1.

#### Set-up

The cell has 60 atoms, and these vectors in Å, which fix the axes x, y and z and all fractional coordinates: a₁ = (4.2729, 0.0038, 0.0048); a₂ = (-0.7261, 18.5976, -0.0194); a₃ = (-0.5479, -5.7669, 23.4790). The ground state is that of r²SCAN+rVV10 in VASP, at 600 eV on a 4×1×1 mesh, with 522 valence electrons. A Hubbard U − J of 3.1 eV on the d shell of Cu is added, as calculated in VASP for this composition, chosen within the range tried to match HSE06's moment, and the structure is kept as it was relaxed, without a U and with the relaxation's own spins. The spins are in the lowest collinear order that was found for a cell of 60 atoms, with opposed sublattices.

```
       N       E                     dE             d eps       ncg     rms          rms(c)
DAV:   1     0.871188655732E+04    0.87119E+04   -0.23987E+05  4995   0.196E+03
DAV:   2     0.120881985223E+04   -0.75031E+04   -0.70558E+04  5205   0.736E+02
DAV:   3    -0.715212103106E+03   -0.19240E+04   -0.17804E+04  7230   0.507E+02
DAV:   4    -0.107921471308E+04   -0.36400E+03   -0.34878E+03  7920   0.282E+02
DAV:   5    -0.112843674047E+04   -0.49222E+02   -0.48031E+02  7920   0.152E+02
DAV:   6    -0.113592665562E+04   -0.74899E+01   -0.73600E+01  7920   0.597E+01    0.229E+01
DAV:   7    -0.101979466464E+04    0.11613E+03   -0.91985E+01  6855   0.132E+02    0.128E+01
DAV:   8    -0.101948766773E+04    0.30700E+00   -0.11255E+01  7875   0.225E+01    0.954E+00
DAV:   9    -0.101894324975E+04    0.54442E+00   -0.42152E+00  7635   0.159E+01    0.515E+00
DAV:  10    -0.101921740154E+04   -0.27415E+00   -0.22214E+00  7710   0.190E+01    0.210E+00
DAV:  11    -0.101931749298E+04   -0.10009E+00   -0.49243E-01  7785   0.397E+00    0.173E+00
DAV:  12    -0.101931054107E+04    0.69519E-02   -0.23711E-01  6735   0.105E+01    0.818E-01
DAV:  13    -0.101931890693E+04   -0.83659E-02   -0.79361E-02  7155   0.471E+00    0.403E-01
DAV:  14    -0.101931896247E+04   -0.55542E-04   -0.29022E-02  7425   0.252E+00    0.174E-01
DAV:  15    -0.101931872095E+04    0.24152E-03   -0.36933E-03  7485   0.409E-01    0.870E-02
DAV:  16    -0.101931828182E+04    0.43913E-03   -0.12286E-03  7545   0.242E-01    0.426E-02
DAV:  17    -0.101931820443E+04    0.77385E-04   -0.51986E-04  6645   0.167E-01    0.242E-02
DAV:  18    -0.101931802444E+04    0.17999E-03   -0.36827E-05  3630   0.233E-01    0.151E-02
DAV:  19    -0.101931799655E+04    0.27890E-04   -0.34413E-04  6120   0.143E-01    0.139E-02
DAV:  20    -0.101931797250E+04    0.24044E-04   -0.10423E-04  4455   0.954E-02    0.105E-02
DAV:  21    -0.101931794774E+04    0.24760E-04   -0.63428E-05  3825   0.867E-02    0.628E-03
DAV:  22    -0.101931796178E+04   -0.14037E-04   -0.79466E-05  3990   0.643E-02
   1 F= -.10193180E+04 E0= -.10193180E+04  d E =-.413180-123  mag=     2.0000
```

Its density was then held while many empty bands were found on other meshes. ε₂ is the sum of the squared dipoles of all the vertical transitions at each energy, broadened by Gaussians of 0.1 eV, since tetrahedra need too much memory in so large a cell. This treats electrons and holes as independent, so it has no excitons, no local fields and no transitions that need a phonon. These are the optical run's main settings.

```
ENCUT = 600
NBANDS = 767
ISMEAR = 0
SIGMA = 0.1
ISPIN = 2
LDAU = True
LDAUL = -1 2 -1 -1
LDAUU = 0.0 3.1 0.0 0.0
METAGGA = R2SCAN
LUSE_VDW = True
BPARAM = 11.95
CPARAM = 0.0093
ICHARG = 11
LOPTICS = True
OMEGAMAX = 120
NEDOS = 12001
CSHIFT = 1e-06
```

#### Convergence

Both meshes are moved off Γ by half a step, along each axis that has more than one point. A point that lies right on a light band's edge gives that edge too much weight, and here the edge is at Γ.

On the 4×1×1 mesh VASP's real part begins with the static tensor:

```
  frequency dependent      REAL DIELECTRIC FUNCTION (independent particle, no local field effects) density-density
     E(ev)        X           Y           Z
    0.000000    4.033378    4.666051    4.290258
```

On the 5×1×1 mesh VASP's real part begins with the static tensor:

```
  frequency dependent      REAL DIELECTRIC FUNCTION (independent particle, no local field effects) density-density
     E(ev)        X           Y           Z
    0.000000    4.043659    4.668792    4.290490
```

| Mesh | Distinct points | Bands | Complete to (eV) | Least direct gap (eV) | ε₁(0) along x | Along y | Along z | Mean |
| --- | --- | --- | --- | --- | --- | --- | --- | --- |
| 4×1×1 | 2 | 780 | 24.54 | 1.334 | 4.033 | 4.665 | 4.290 | 4.329 |
| 5×1×1 | 3 | 780 | 24.39 | 1.313 | 4.043 | 4.667 | 4.290 | 4.333 |

A run is complete up to its top band's lowest level, measured from the valence top. VASP rounds the number of bands up to suit its processors, so two meshes can have unlike numbers. The finer mesh is the one used from here on. As a check, the static limit was also summed directly from the dipoles at the mesh's points, as ε = 1 + (8π e²/V) Σ w r²/ΔE, where r² is the squared dipole as a mean over x, y and z, with e² = 14.400 eV Å, V = 1865.41 Å³ and w each point's weight with its spins. That gives 4.334, against 4.334 from VASP. Up to 22 eV, where both runs are complete, this sum is 4.289 on the coarser mesh and 4.293 on the finer. The table shows how this sum and the oscillator strengths build up with the transitions' energy.

| Up to (eV) | ε₁(0) so far | Electrons' worth of strength |
| --- | --- | --- |
| 2 | 1.145 | 0.55 |
| 3 | 1.347 | 2.41 |
| 4 | 1.479 | 4.61 |
| 5 | 1.878 | 16.03 |
| 6 | 2.462 | 39.62 |
| 7 | 2.728 | 54.69 |
| 8 | 2.942 | 70.92 |
| 9 | 3.163 | 92.62 |
| 10 | 3.416 | 123.65 |
| 12 | 3.859 | 194.99 |
| 14 | 4.061 | 240.41 |
| 16 | 4.163 | 270.98 |
| 18 | 4.222 | 294.11 |
| 20 | 4.262 | 313.21 |
| 22 | 4.293 | 332.12 |
| 24 | 4.308 | 342.41 |
| 26 | 4.317 | 350.02 |
| 28 | 4.321 | 353.66 |
| 30 | 4.323 | 355.94 |
| all | 4.334 | 377.35 |

A complete set of bands would give about the cell's 522 electrons, so 145 are missing, all in transitions above 24.39 eV. One electron's strength at the energy ΔE adds (4π e² ħ²/mV)/ΔE² = 0.74 eV²/ΔE² to the static permittivity. So the permittivity here is too low, by at most 145 × 0.74/24.39² = 0.18, and by less as far as those transitions lie higher.

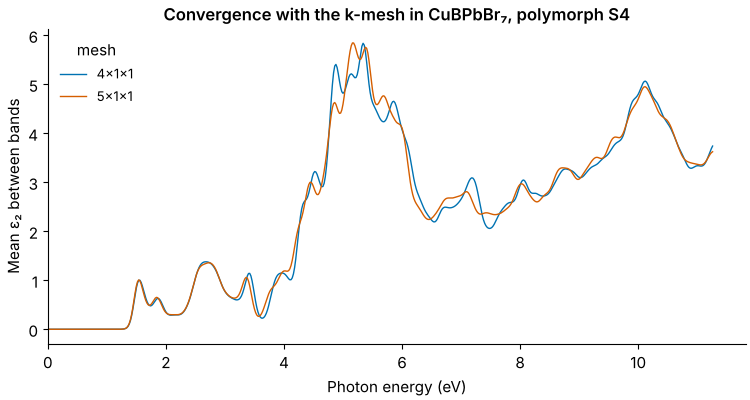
The mean ε₂ of transitions between bands on each k-mesh, as calculated, with no shift and no further smoothing.

#### The gap

The band edges were sought on the finer mesh and in a further run at the held density, at Γ and at the points where the band edges lay without a U. These are VASP's levels in eV round the gap, where the edges and the least direct gap lie.

```
 spin component 1
 k-point     2 :       0.0000    0.0000    0.0000
  band No.  band energies     occupation
    261      -0.5388      1.00000
    262      -0.4853      1.00000
    263       0.8824      0.00000
    264       0.9900      0.00000
 spin component 2
 k-point     2 :       0.0000    0.0000    0.0000
  band No.  band energies     occupation
    259      -0.5426      1.00000
    260      -0.4854      1.00000
    261       0.7835      0.00000
    262       0.8070      0.00000
```

So r²SCAN+rVV10+U has the valence top at Γ, spin 1 and the conduction bottom at Γ, spin 2, and its gap is 0.7835 − (-0.4853) = 1.269 eV. The least direct gap is 1.269 eV, at Γ, spin 2.

A semilocal functional tends to make gaps too narrow, so the levels were calculated again in the hybrid HSE06, with no U. A gap needs fewer k-points than a spectrum does. It was run at 500 eV on a 3×1×1 mesh, with the points where the band edges lay without a U added at no weight where the mesh lacks them. r²SCAN+U was run first with the same settings and no rVV10, to give the starting orbitals and a gap to compare with.

```
 spin component 1
 k-point     1 :       0.0000    0.0000    0.0000
  band No.  band energies     occupation
    261      -0.5269      1.00000
    262      -0.4830      1.00000
    263       0.9006      0.00000
    264       1.0067      0.00000
 k-point     2 :       0.3333    0.0000    0.0000
  band No.  band energies     occupation
    261      -0.6336      1.00000
    262      -0.5400      1.00000
    263       0.9129      0.00000
    264       0.9816      0.00000
 k-point     3 :       0.5000    0.5000    0.0000
  band No.  band energies     occupation
    261      -0.6720      1.00000
    262      -0.5446      1.00000
    263       0.9156      0.00000
    264       0.9732      0.00000
 spin component 2
 k-point     1 :       0.0000    0.0000    0.0000
  band No.  band energies     occupation
    259      -0.5401      1.00000
    260      -0.4833      1.00000
    261       0.7958      0.00000
    262       0.8201      0.00000
 k-point     2 :       0.3333    0.0000    0.0000
  band No.  band energies     occupation
    259      -0.6720      1.00000
    260      -0.6315      1.00000
    261       0.8119      0.00000
    262       0.8524      0.00000
 k-point     3 :       0.5000    0.5000    0.0000
  band No.  band energies     occupation
    259      -0.7185      1.00000
    260      -0.6943      1.00000
    261       0.8226      0.00000
    262       0.8569      0.00000
```

Its gap is 0.7958 − (-0.4830) = 1.279 eV, and its least direct gap among these few points 1.279 eV. The hybrid then took these settings and cycles.

```
ENCUT = 500
NBANDS = 300
ISPIN = 2
GGA = PE
LHFCALC = True
HFSCREEN = 0.20787
PRECFOCK = Fast
```

```
       N       E                     dE             d eps       ncg     rms          rms(c)
DAV:   1    -0.227786934194E+03   -0.22779E+03   -0.20482E+01  5370   0.276E+01    0.380E+00
DAV:   2    -0.227624903807E+03    0.16203E+00   -0.77184E-01  6840   0.103E+01    0.267E+00
DAV:   3    -0.227489962423E+03    0.13494E+00   -0.27565E-01  6000   0.484E+00    0.174E+00
DAV:   4    -0.227443077392E+03    0.46885E-01   -0.82247E-02  6000   0.239E+00    0.114E+00
DAV:   5    -0.227426618450E+03    0.16459E-01   -0.42326E-02  5370   0.187E+00    0.730E-01
DAV:   6    -0.227421193628E+03    0.54248E-02   -0.11070E-02  3570   0.656E-01    0.493E-01
DAV:   7    -0.227419077458E+03    0.21162E-02   -0.38106E-03  3060   0.542E-01    0.340E-01
DAV:   8    -0.227418382506E+03    0.69495E-03   -0.31725E-03  3030   0.362E-01    0.237E-01
DAV:   9    -0.227418083324E+03    0.29918E-03   -0.94615E-04  2580   0.276E-01
   1 F= -.22741808E+03 E0= -.22741808E+03  d E =-.279201E-72  mag=     2.0000
```

These are its levels at every point that was run.

```
 spin component 1
 k-point     1 :       0.0000    0.0000    0.0000
  band No.  band energies     occupation
    261      -0.8803      1.00000
    262      -0.8687      1.00000
    263       1.2515      0.00000
    264       1.3240      0.00000
 k-point     2 :       0.3333    0.0000    0.0000
  band No.  band energies     occupation
    261      -0.9895      1.00000
    262      -0.9513      1.00000
    263       1.2646      0.00000
    264       1.3058      0.00000
 k-point     3 :       0.5000    0.5000    0.0000
  band No.  band energies     occupation
    261      -1.0608      1.00000
    262      -0.9600      1.00000
    263       1.2670      0.00000
    264       1.3000      0.00000
 spin component 2
 k-point     1 :       0.0000    0.0000    0.0000
  band No.  band energies     occupation
    259      -0.8809      1.00000
    260      -0.8681      1.00000
    261       1.1160      0.00000
    262       1.1594      0.00000
 k-point     2 :       0.3333    0.0000    0.0000
  band No.  band energies     occupation
    259      -1.0249      1.00000
    260      -0.9878      1.00000
    261       1.1463      0.00000
    262       1.1806      0.00000
 k-point     3 :       0.5000    0.5000    0.0000
  band No.  band energies     occupation
    259      -1.1324      1.00000
    260      -1.0613      1.00000
    261       1.1621      0.00000
    262       1.1803      0.00000
```

The valence top lies at Γ in spin 2 and the conduction bottom at Γ in spin 2, so the gap is 1.1160 − (-0.8681) = 1.984 eV. Among these points the least direct gap is 1.984 eV, at Γ. At the same settings the hybrid thus changes the gap by +0.705 eV. Those settings, with no rVV10, a lower cutoff and fewer points, take the gap from r²SCAN+rVV10+U's 1.269 to 1.279 eV, which no error bar here covers. Against the gap of the spectrum's own bands, HSE06's lies 1.9841 − 1.2688 = 0.7153 eV higher. Moving all their empty levels up by that puts their least direct gap at 1.269 + 0.715 = 1.98 eV.

These are the gaps within each spin, from the levels of those two runs.

| Spin | r²SCAN+U (eV) | HSE06 (eV) | Change |
| --- | --- | --- | --- |
| 1 | 1.384 | 2.121 | +0.737 |
| 2 | 1.279 | 1.984 | +0.705 |

For an error bar both were run again on a 2×1×1 mesh. First r²SCAN+U, then HSE06:

```
 spin component 1
 k-point     1 :       0.0000    0.0000    0.0000
  band No.  band energies     occupation
    261      -0.5130      1.00000
    262      -0.4777      1.00000
    263       0.9206      0.00000
    264       1.0265      0.00000
 spin component 2
 k-point     2 :       0.5000    0.0000    0.0000
  band No.  band energies     occupation
    259      -0.7179      1.00000
    260      -0.6918      1.00000
    261       0.8048      0.00000
    262       0.8384      0.00000
```

```
 spin component 2
 k-point     1 :       0.0000    0.0000    0.0000
  band No.  band energies     occupation
    259      -0.8928      1.00000
    260      -0.8773      1.00000
    261       1.1358      0.00000
    262       1.1785      0.00000
 spin component 2
 k-point     2 :       0.5000    0.0000    0.0000
  band No.  band energies     occupation
    259      -1.1272      1.00000
    260      -1.0978      1.00000
    261       1.1344      0.00000
    262       1.1864      0.00000
```

Here the gaps are 0.8048 − (-0.4777) = 1.282 eV and 1.1344 − (-0.8773) = 2.012 eV, so the hybrid's change is +0.729 eV. HSE06's gaps on the two meshes differ by |1.9841 − 2.0117| = 0.0276 eV.

Heavy atoms' orbitals make up part of the band edges, so r²SCAN+U was also run with spinors and spin–orbit coupling, self-consistently on a 3×1×1 mesh with the points where the band edges lay without a U added, and with the spins along z. These are the edges without the coupling, and then with it, where each level holds one electron.

```
 spin component 1
 k-point     1 :       0.0000    0.0000    0.0000
  band No.  band energies     occupation
    261      -0.5269      1.00000
    262      -0.4830      1.00000
    263       0.9006      0.00000
    264       1.0066      0.00000
 spin component 2
 k-point     1 :       0.0000    0.0000    0.0000
  band No.  band energies     occupation
    259      -0.5401      1.00000
    260      -0.4832      1.00000
    261       0.7958      0.00000
    262       0.8200      0.00000
```

```
 k-point     1 :       0.0000    0.0000    0.0000
  band No.  band energies     occupation
    519      -0.4861      1.00000
    520      -0.4857      1.00000
    521      -0.4477      1.00000
    522      -0.4474      1.00000
    523       0.7832      0.00000
    524       0.8050      0.00000
    525       0.8816      0.00000
    526       0.9769      0.00000
```

The gap goes from 0.7958 − (-0.4830) = 1.279 eV to 0.7832 − (-0.4474) = 1.231 eV, a change of -0.048 eV. Added to HSE06's gap, that gives 1.94 eV. The spectrum below leaves the coupling out.

#### Which transitions are allowed

A transition's oscillator strength along an axis is f = ΔE |r|² / (ħ²/2m), with r the dipole between its two states, read from VASP's file WAVEDER. It is added up over degenerate levels, for one spin. ħ²/2m is 3.810 eV Å². Here and below, physical constants are CODATA's. V1 is the highest filled band and C1 the lowest empty one. Here a transition counts as allowed if f reaches 0.05 along some axis, as forbidden if it stays under 0.001, and as weak in between. These are the lowest at the points of the further run, among those from at most the 11 highest filled bands to at most the 7 lowest empty ones, with r²SCAN+rVV10+U's own energies.

At (0.1, 0, 0):

| ΔE (eV) | Spin | From | To | r² along x, y, z (Å²) | f along x | f along y | f along z | Kind |
| --- | --- | --- | --- | --- | --- | --- | --- | --- |
| 1.313 | 2 | V1 (Br p 86% and Pb s 13%) | C1 (Cu d 65% and Br p 32%) | 0.0001, 0.0003, 0.0001 | 0.0000 | 0.0001 | 0.0001 | forbidden |
| 1.330 | 2 | V1 (Br p 86% and Pb s 13%) | C2 (Cu d 65% and Br p 33%) | 0.0004, 0.0019, 0.0000 | 0.0001 | 0.0007 | 0.0000 | forbidden |
| 1.343 | 2 | V2 (Br p 80% and Pb s 18%) | C1 (Cu d 65% and Br p 32%) | 0.0003, 0.0006, 0.0007 | 0.0001 | 0.0002 | 0.0003 | forbidden |
| 1.360 | 2 | V2 (Br p 80% and Pb s 18%) | C2 (Cu d 65% and Br p 33%) | 0.0001, 0.0002, 0.0001 | 0.0000 | 0.0001 | 0.0000 | forbidden |
| 1.365 | 2 | V3 (Br p 79% and Pb s 19%) | C1 (Cu d 65% and Br p 32%) | 0.0000, 0.0001, 0.0002 | 0.0000 | 0.0001 | 0.0001 | forbidden |
| 1.382 | 2 | V3 (Br p 79% and Pb s 19%) | C2 (Cu d 65% and Br p 33%) | 0.0000, 0.0009, 0.0001 | 0.0000 | 0.0003 | 0.0000 | forbidden |
| 1.386 | 2 | V4 (Br p 79% and Pb s 18%) | C1 (Cu d 65% and Br p 32%) | 0.0003, 0.0018, 0.0016 | 0.0001 | 0.0006 | 0.0006 | forbidden |
| 1.393 | 2 | V5 (Br p 79% and Pb s 19%) | C1 (Cu d 65% and Br p 32%) | 0.0006, 0.0012, 0.0002 | 0.0002 | 0.0004 | 0.0001 | forbidden |
| 1.401 | 1 | V1 (Br p 86% and Pb s 12%) | C1 (Cu d 65% and Br p 33%) | 0.0006, 0.0004, 0.0005 | 0.0002 | 0.0001 | 0.0002 | forbidden |
| 1.403 | 2 | V4 (Br p 79% and Pb s 18%) | C2 (Cu d 65% and Br p 33%) | 0.0012, 0.0036, 0.0016 | 0.0004 | 0.0013 | 0.0006 | weak |
| 1.409 | 2 | V5 (Br p 79% and Pb s 19%) | C2 (Cu d 65% and Br p 33%) | 0.0018, 0.0014, 0.0039 | 0.0007 | 0.0005 | 0.0014 | weak |
| 1.426 | 1 | V2 (Br p 78% and Cu d 14%) | C1 (Cu d 65% and Br p 33%) | 0.0000, 0.0002, 0.0007 | 0.0000 | 0.0001 | 0.0003 | forbidden |

At Γ:

| ΔE (eV) | Spin | From | To | r² along x, y, z (Å²) | f along x | f along y | f along z | Kind |
| --- | --- | --- | --- | --- | --- | --- | --- | --- |
| 1.269 | 2 | V1 (Br p 88% and Pb s 11%) | C1 (Cu d 65% and Br p 32%) | 0.0001, 0.0004, 0.0000 | 0.0000 | 0.0001 | 0.0000 | forbidden |
| 1.292 | 2 | V1 (Br p 88% and Pb s 11%) | C2 (Cu d 66% and Br p 32%) | 0.0000, 0.0012, 0.0001 | 0.0000 | 0.0004 | 0.0000 | forbidden |
| 1.326 | 2 | V2 (Br p 80% and Pb s 18%) | C1 (Cu d 65% and Br p 32%) | 0.0002, 0.0000, 0.0000 | 0.0001 | 0.0000 | 0.0000 | forbidden |
| 1.331 | 2 | V3 (Br p 80% and Pb s 17%) | C1 (Cu d 65% and Br p 32%) | 0.0000, 0.0000, 0.0002 | 0.0000 | 0.0000 | 0.0001 | forbidden |
| 1.350 | 2 | V2 (Br p 80% and Pb s 18%) | C2 (Cu d 66% and Br p 32%) | 0.0002, 0.0007, 0.0008 | 0.0001 | 0.0002 | 0.0003 | forbidden |
| 1.355 | 2 | V3 (Br p 80% and Pb s 17%) | C2 (Cu d 66% and Br p 32%) | 0.0000, 0.0022, 0.0024 | 0.0000 | 0.0008 | 0.0009 | forbidden |
| 1.368 | 1 | V1 (Br p 88% and Pb s 11%) | C1 (Cu d 65% and Br p 33%) | 0.0001, 0.0010, 0.0009 | 0.0001 | 0.0003 | 0.0003 | forbidden |
| 1.413 | 2 | V4 (Br p 79% and Pb s 18%) | C1 (Cu d 65% and Br p 32%) | 0.0023, 0.0137, 0.0004 | 0.0009 | 0.0051 | 0.0001 | weak |
| 1.417 | 2 | V5 (Br p 78% and Pb s 19%) | C1 (Cu d 65% and Br p 32%) | 0.0002, 0.0061, 0.0005 | 0.0001 | 0.0023 | 0.0002 | weak |
| 1.421 | 1 | V2 (Br p 79% and Pb s 11%) | C1 (Cu d 65% and Br p 33%) | 0.0014, 0.0022, 0.0005 | 0.0005 | 0.0008 | 0.0002 | forbidden |
| 1.428 | 1 | V3 (Br p 80% and Pb s 14%) | C1 (Cu d 65% and Br p 33%) | 0.0000, 0.0004, 0.0000 | 0.0000 | 0.0001 | 0.0000 | forbidden |
| 1.435 | 1 | V4 (Br p 77% and Cu d 11%) | C1 (Cu d 65% and Br p 33%) | 0.0000, 0.0000, 0.0010 | 0.0000 | 0.0000 | 0.0004 | forbidden |

At (0.5, 0.5, 0):

| ΔE (eV) | Spin | From | To | r² along x, y, z (Å²) | f along x | f along y | f along z | Kind |
| --- | --- | --- | --- | --- | --- | --- | --- | --- |
| 1.460 | 1 | V1 (Br p 78% and Cu d 21%) | C1 (Cu d 65% and Br p 33%) | 0.0085, 0.0381, 0.0001 | 0.0032 | 0.0146 | 0.0000 | weak |
| 1.510 | 2 | V1 (Br p 83% and Pb s 13%) | C1 (Cu d 66% and Br p 32%) | 0.0000, 0.0000, 0.0017 | 0.0000 | 0.0000 | 0.0007 | forbidden |
| 1.519 | 1 | V1 (Br p 78% and Cu d 21%) | C2 (Cu d 60% and Br p 38%) | 0.4070, 1.6569, 0.0001 | 0.1622 | 0.6605 | 0.0000 | allowed |
| 1.544 | 2 | V1 (Br p 83% and Pb s 13%) | C2 (Cu d 63% and Br p 35%) | 0.0005, 0.0002, 0.0002 | 0.0002 | 0.0001 | 0.0001 | forbidden |
| 1.546 | 2 | V2 (Br p 77% and Cu d 20%) | C1 (Cu d 66% and Br p 32%) | 0.0036, 0.0200, 0.0014 | 0.0014 | 0.0081 | 0.0006 | weak |
| 1.576 | 2 | V3 (Br p 86% and Pb s 11%) | C1 (Cu d 66% and Br p 32%) | 0.0005, 0.0017, 0.0047 | 0.0002 | 0.0007 | 0.0019 | weak |
| 1.580 | 2 | V2 (Br p 77% and Cu d 20%) | C2 (Cu d 63% and Br p 35%) | 0.0001, 0.0007, 0.0001 | 0.0001 | 0.0003 | 0.0000 | forbidden |
| 1.583 | 1 | V2 (Br p 82% and Cu d 14%) | C1 (Cu d 65% and Br p 33%) | 0.0317, 0.2432, 0.0001 | 0.0132 | 0.1010 | 0.0000 | allowed |
| 1.601 | 1 | V3 (Br p 83% and Pb s 10%) | C1 (Cu d 65% and Br p 33%) | 0.0094, 0.0493, 0.0000 | 0.0040 | 0.0207 | 0.0000 | weak |
| 1.606 | 2 | V4 (Br p 84%) | C1 (Cu d 66% and Br p 32%) | 0.0001, 0.0005, 0.0000 | 0.0000 | 0.0002 | 0.0000 | forbidden |
| 1.610 | 2 | V3 (Br p 86% and Pb s 11%) | C2 (Cu d 63% and Br p 35%) | 0.0007, 0.0002, 0.0034 | 0.0003 | 0.0001 | 0.0014 | weak |
| 1.613 | 2 | V5 (Br p 84% and Pb s 10%) | C1 (Cu d 66% and Br p 32%) | 0.0012, 0.0006, 0.0023 | 0.0005 | 0.0003 | 0.0010 | forbidden |

The lowest transition, at Γ, goes from Br p 88% and Pb s 11% to Cu d 65% and Br p 32%. It is forbidden. The lowest allowed one at the points listed lies 0.250 eV higher, at (0.5, 0.5, 0).

#### The spectrum

These are rows of VASP's imaginary part, every 0.1 eV and then every 0.5, on the 5×1×1 mesh, from just under the gap, before any shift.

```
  frequency dependent IMAGINARY DIELECTRIC FUNCTION (independent particle, no local field effects) density-density
     E(ev)      X         Y         Z
    1.000000    0.000000    0.000000    0.000000
    1.100000    0.000003    0.000011    0.000004
    1.200000    0.000176    0.000592    0.000236
    1.300000    0.005714    0.020465    0.003937
    1.400000    0.117005    0.471420    0.020198
    1.500000    0.514311    2.115875    0.045101
    1.600000    0.483018    1.958130    0.078326
    1.700000    0.271105    1.064661    0.154420
    1.800000    0.323212    1.278634    0.215995
    1.900000    0.304795    1.123766    0.255571
    2.000000    0.186217    0.570609    0.257607
    2.100000    0.180828    0.510446    0.204020
    2.200000    0.194494    0.523348    0.174537
    2.300000    0.247813    0.620537    0.215510
    2.400000    0.447083    0.953414    0.447592
    2.500000    0.750943    1.434747    0.967787
    2.600000    0.827376    1.666101    1.355136
    2.700000    0.828840    1.626517    1.609330
    2.800000    0.760374    1.484673    1.715744
    2.900000    0.604497    1.373254    1.186328
    3.000000    0.443417    1.359951    0.540033
    3.100000    0.373755    1.255312    0.337640
    3.200000    0.391632    1.166778    0.387639
    3.300000    0.366136    1.643952    0.649361
    3.400000    0.248469    1.874918    0.850973
    3.500000    0.163912    0.685436    0.427027
    3.600000    0.166103    0.397457    0.295514
    3.700000    0.402659    0.748018    0.571369
    3.800000    0.767458    0.912586    0.843388
    3.900000    0.764032    1.122986    1.120718
    4.000000    0.829278    1.444308    1.303907
    4.100000    1.008955    1.520864    1.204452
    4.200000    1.442173    2.534762    1.506107
    4.300000    1.418554    3.067753    2.390424
    4.400000    1.394373    3.295882    3.835100
    4.500000    1.501149    3.630024    3.521428
    4.600000    1.914468    4.413626    2.084448
    4.700000    3.236881    4.756027    2.298717
    4.800000    4.549412    4.416422    4.173900
    4.900000    4.457496    3.903178    5.108210
    5.000000    4.950484    3.922332    4.901601
    5.100000    7.592511    4.127467    4.805744
    5.200000    8.410452    4.266987    4.712454
    5.300000    6.971995    4.459972    5.186812
    5.400000    7.720070    4.514777    5.026461
    5.500000    5.850391    3.869372    4.739268
    5.600000    4.297973    3.687719    5.791328
    5.700000    3.762973    3.484611    7.083549
    5.800000    2.957647    3.368657    7.074034
    5.900000    2.766765    3.368157    6.538380
    6.000000    3.102192    3.567247    5.674933
    6.100000    2.475988    3.032435    4.588860
    6.200000    1.886952    2.336401    3.834177
    6.300000    1.904068    2.106824    3.345878
    6.400000    2.051369    1.937386    2.802266
    6.500000    2.220255    1.931146    2.650422
    6.600000    2.572947    2.045837    2.615482
    6.700000    3.064425    2.344640    2.428561
    6.800000    3.489211    2.471112    2.068352
    6.900000    3.561536    2.421598    2.059960
    7.000000    3.477955    2.726307    2.036951
    7.100000    3.288939    3.331311    1.806292
    7.200000    2.892495    3.135960    1.707815
    7.300000    2.421339    2.921501    1.770281
    7.400000    2.174428    3.137443    1.839253
    7.500000    1.963004    3.147054    1.948070
    7.600000    1.841963    2.994955    2.153021
    7.700000    2.017114    2.779841    2.398735
    7.800000    2.050470    2.630225    2.794539
    7.900000    2.020666    2.797533    3.275954
    8.000000    2.287196    3.282383    3.320052
    8.100000    2.298131    3.320805    2.992711
    8.200000    2.096528    3.190948    2.724604
    8.300000    1.960430    3.046931    2.785236
    8.400000    1.989354    3.077510    3.115135
    8.500000    2.117814    3.276282    3.155242
    8.600000    2.360175    3.523088    3.548009
    8.700000    2.476161    3.605596    3.795346
    8.800000    2.499799    3.748845    3.588905
    8.900000    2.497431    3.627681    3.325997
    9.000000    2.574789    3.325700    3.295494
    9.100000    2.864114    3.352370    3.481978
    9.200000    3.209008    3.693945    3.315014
    9.300000    3.376009    3.958955    3.207581
    9.400000    3.363263    3.840425    3.289897
    9.500000    3.734734    3.929008    3.562421
    9.600000    4.185877    3.943413    3.614550
    9.700000    4.257462    3.990878    3.499491
    9.800000    4.434257    4.461920    3.655603
    9.900000    4.577431    4.919837    3.967167
   10.000000    4.336223    5.258097    4.517831
   10.100000    4.096492    5.628429    5.126321
   10.200000    4.110190    5.239768    5.097682
   10.300000    3.995079    4.771892    4.892150
   10.400000    3.572093    4.704148    4.796335
   10.500000    3.623806    4.759471    4.332617
   10.600000    3.806885    4.235712    3.913125
   10.700000    3.732726    3.678508    3.584329
   10.800000    3.374313    3.559089    3.420426
   10.900000    3.137910    3.766119    3.272752
   11.000000    3.179866    3.693906    3.237059
   11.100000    3.172041    3.427229    3.488792
   11.200000    3.166164    3.606827    3.852367
   11.500000    3.386190    3.888804    3.586174
   12.000000    2.734909    2.963571    3.070125
   12.500000    2.326861    2.232108    2.379935
   13.000000    1.961746    1.768331    1.965934
   13.500000    1.857426    1.602782    1.708862
   14.000000    1.664035    1.393520    1.480440
   14.500000    1.457627    1.251501    1.248979
   15.000000    1.375524    1.060259    1.143353
   15.500000    1.144053    0.973145    0.917491
   16.000000    1.104364    0.902945    0.882264
   16.500000    0.986134    0.820453    0.801569
   17.000000    0.865241    0.717572    0.764269
   17.500000    0.816598    0.649178    0.682441
   18.000000    0.788557    0.610781    0.649729
   18.500000    0.694253    0.531726    0.621526
   19.000000    0.657596    0.498480    0.502957
   19.500000    0.649467    0.524427    0.498133
   20.000000    0.613585    0.515320    0.509307
   20.500000    0.652643    0.561026    0.623191
   21.000000    0.584747    0.564453    0.526416
   21.500000    0.495524    0.451220    0.506344
   22.000000    0.393863    0.345790    0.357223
   22.500000    0.300719    0.263201    0.278712
   23.000000    0.255586    0.237123    0.257455
   23.500000    0.244124    0.223119    0.234236
   24.000000    0.223115    0.203261    0.212803
```

Every transition under 30 eV was moved up by the 0.715 eV that brings the gap to HSE06's, with its dipole kept, and ε₁ was found again. That takes the mean static permittivity from 4.33 to 3.97, with principal values from 3.58 to 4.35.

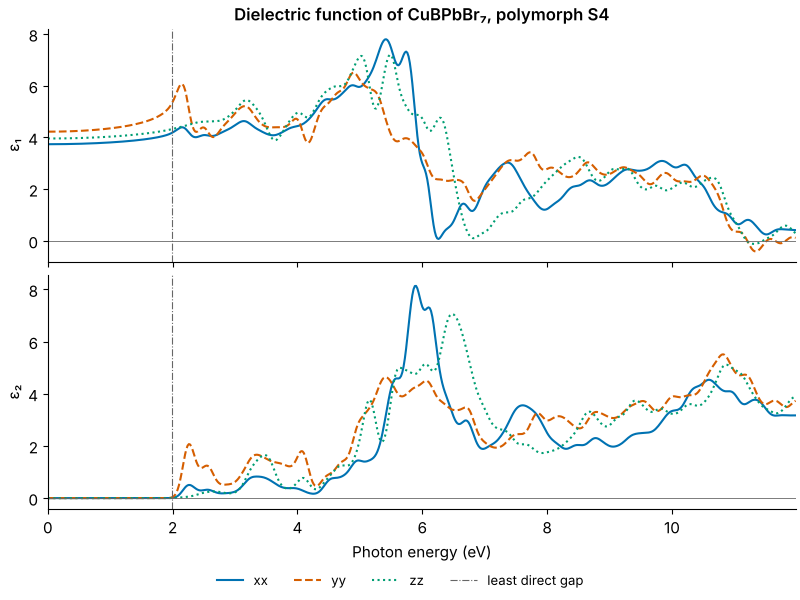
The real (top) and imaginary (bottom) diagonal parts of the dielectric tensor from independent transitions in r²SCAN+rVV10+U, moved up by 0.72 eV to HSE06's gap, smoothed by 0.05 eV.

The table gives the tensor that results, in the axes above, each value as a mean over 0.02 eV. The complex index is n + ik = √ε, the absorption coefficient is α = 4πk/λ, and the reflectance face on is |(√ε − 1)/(√ε + 1)|². In the table n, k and α are those of the mean of the tensor's diagonal, and R is the mean over its three principal polarisations.

| Energy (eV) | ε₁ xx | ε₁ yy | ε₁ zz | ε₁ xy | ε₁ xz | ε₁ yz | ε₂ xx | ε₂ yy | ε₂ zz | ε₂ xy | ε₂ xz | ε₂ yz | n | k | α (1/µm) | R (%) |
| --- | --- | --- | --- | --- | --- | --- | --- | --- | --- | --- | --- | --- | --- | --- | --- | --- |
| 0.0 | 3.74 | 4.22 | 3.96 | -0.26 | -0.15 | 0.02 | 0.00 | 0.00 | 0.00 | 0.00 | 0.00 | 0.00 | 1.993 | 0.000 | 0.00 | 11.0 |
| 0.5 | 3.75 | 4.25 | 3.98 | -0.26 | -0.15 | 0.02 | 0.00 | 0.00 | 0.00 | 0.00 | 0.00 | 0.00 | 1.999 | 0.000 | 0.00 | 11.1 |
| 1.0 | 3.81 | 4.35 | 4.03 | -0.29 | -0.16 | 0.01 | 0.00 | 0.00 | 0.00 | 0.00 | 0.00 | 0.00 | 2.016 | 0.000 | 0.00 | 11.3 |
| 1.1 | 3.82 | 4.38 | 4.05 | -0.30 | -0.16 | 0.01 | 0.00 | 0.00 | 0.00 | 0.00 | 0.00 | 0.00 | 2.021 | 0.000 | 0.00 | 11.4 |
| 1.2 | 3.84 | 4.42 | 4.06 | -0.31 | -0.17 | 0.01 | 0.00 | 0.00 | 0.00 | 0.00 | 0.00 | 0.00 | 2.027 | 0.000 | 0.00 | 11.5 |
| 1.3 | 3.86 | 4.46 | 4.09 | -0.33 | -0.17 | 0.01 | 0.00 | 0.00 | 0.00 | 0.00 | 0.00 | 0.00 | 2.034 | 0.000 | 0.00 | 11.6 |
| 1.4 | 3.88 | 4.51 | 4.11 | -0.34 | -0.17 | 0.01 | 0.00 | 0.00 | 0.00 | 0.00 | 0.00 | 0.00 | 2.041 | 0.000 | 0.00 | 11.7 |
| 1.5 | 3.91 | 4.57 | 4.13 | -0.36 | -0.18 | 0.01 | 0.00 | 0.00 | 0.00 | 0.00 | 0.00 | 0.00 | 2.050 | 0.000 | 0.00 | 11.8 |
| 1.6 | 3.94 | 4.64 | 4.16 | -0.39 | -0.18 | 0.01 | 0.00 | 0.00 | 0.00 | 0.00 | 0.00 | 0.00 | 2.061 | 0.000 | 0.00 | 12.0 |
| 1.7 | 3.98 | 4.73 | 4.19 | -0.42 | -0.19 | 0.01 | 0.00 | 0.00 | 0.00 | 0.00 | 0.00 | 0.00 | 2.074 | 0.000 | 0.00 | 12.2 |
| 1.8 | 4.03 | 4.85 | 4.23 | -0.47 | -0.20 | 0.01 | 0.00 | 0.00 | 0.00 | 0.00 | 0.00 | 0.00 | 2.090 | 0.000 | 0.00 | 12.4 |
| 1.9 | 4.09 | 5.02 | 4.27 | -0.54 | -0.21 | 0.00 | 0.00 | 0.00 | 0.00 | 0.00 | 0.00 | 0.00 | 2.112 | 0.000 | 0.00 | 12.7 |
| 2.0 | 4.18 | 5.33 | 4.33 | -0.67 | -0.22 | 0.00 | 0.00 | 0.01 | 0.00 | -0.01 | 0.00 | 0.00 | 2.148 | 0.001 | 0.03 | 13.2 |
| 2.1 | 4.37 | 6.00 | 4.39 | -0.99 | -0.24 | 0.00 | 0.08 | 0.32 | 0.02 | -0.15 | -0.01 | 0.00 | 2.218 | 0.031 | 0.66 | 14.1 |
| 2.2 | 4.41 | 6.09 | 4.45 | -1.01 | -0.25 | -0.01 | 0.45 | 1.85 | 0.04 | -0.90 | -0.01 | 0.00 | 2.239 | 0.174 | 3.89 | 14.8 |
| 2.3 | 4.03 | 4.39 | 4.52 | -0.16 | -0.26 | -0.01 | 0.52 | 2.13 | 0.07 | -1.04 | -0.02 | 0.00 | 2.089 | 0.217 | 5.07 | 13.6 |
| 2.4 | 4.00 | 4.16 | 4.59 | -0.02 | -0.28 | -0.02 | 0.29 | 1.15 | 0.14 | -0.55 | -0.04 | 0.00 | 2.066 | 0.127 | 3.09 | 12.5 |
| 2.5 | 4.12 | 4.51 | 4.61 | -0.17 | -0.29 | -0.02 | 0.30 | 1.20 | 0.21 | -0.57 | -0.05 | -0.01 | 2.105 | 0.136 | 3.44 | 13.0 |
| 2.6 | 4.05 | 4.02 | 4.62 | 0.09 | -0.30 | -0.03 | 0.33 | 1.24 | 0.25 | -0.58 | -0.07 | 0.01 | 2.061 | 0.147 | 3.88 | 12.5 |
| 2.7 | 4.08 | 4.04 | 4.63 | 0.10 | -0.30 | -0.05 | 0.20 | 0.63 | 0.26 | -0.27 | -0.07 | -0.01 | 2.063 | 0.088 | 2.41 | 12.2 |
| 2.8 | 4.21 | 4.42 | 4.67 | -0.06 | -0.34 | -0.05 | 0.18 | 0.50 | 0.21 | -0.20 | -0.06 | 0.00 | 2.107 | 0.071 | 2.00 | 12.7 |
| 2.9 | 4.32 | 4.65 | 4.82 | -0.15 | -0.40 | -0.09 | 0.19 | 0.52 | 0.17 | -0.20 | -0.07 | 0.00 | 2.145 | 0.069 | 2.04 | 13.3 |
| 3.0 | 4.47 | 4.94 | 5.04 | -0.27 | -0.48 | -0.12 | 0.23 | 0.59 | 0.20 | -0.24 | -0.10 | -0.02 | 2.196 | 0.078 | 2.38 | 14.0 |
| 3.1 | 4.64 | 5.19 | 5.35 | -0.33 | -0.62 | -0.20 | 0.41 | 0.89 | 0.40 | -0.39 | -0.22 | -0.06 | 2.253 | 0.125 | 3.93 | 14.9 |
| 3.2 | 4.62 | 5.23 | 5.49 | -0.25 | -0.62 | -0.26 | 0.71 | 1.35 | 0.90 | -0.53 | -0.53 | -0.21 | 2.271 | 0.217 | 7.05 | 15.5 |
| 3.3 | 4.40 | 4.88 | 5.25 | -0.12 | -0.40 | -0.13 | 0.83 | 1.68 | 1.32 | -0.57 | -0.70 | -0.38 | 2.220 | 0.288 | 9.63 | 15.2 |
| 3.4 | 4.27 | 4.55 | 4.95 | -0.02 | -0.21 | 0.01 | 0.83 | 1.65 | 1.57 | -0.57 | -0.77 | -0.39 | 2.164 | 0.311 | 10.72 | 14.7 |
| 3.5 | 4.14 | 4.40 | 4.43 | 0.05 | 0.06 | 0.14 | 0.77 | 1.51 | 1.71 | -0.49 | -0.80 | -0.42 | 2.102 | 0.316 | 11.20 | 14.0 |
| 3.6 | 4.07 | 4.39 | 3.85 | 0.01 | 0.34 | 0.31 | 0.63 | 1.39 | 1.29 | -0.48 | -0.61 | -0.29 | 2.044 | 0.270 | 9.85 | 12.9 |
| 3.7 | 4.12 | 4.40 | 3.95 | 0.08 | 0.34 | 0.27 | 0.46 | 1.35 | 0.61 | -0.54 | -0.29 | -0.16 | 2.048 | 0.197 | 7.40 | 12.5 |
| 3.8 | 4.27 | 4.40 | 4.36 | 0.17 | 0.19 | 0.26 | 0.38 | 1.27 | 0.36 | -0.52 | -0.15 | -0.15 | 2.090 | 0.160 | 6.16 | 12.9 |
| 3.9 | 4.39 | 4.57 | 4.74 | 0.26 | 0.07 | 0.26 | 0.39 | 1.17 | 0.37 | -0.50 | -0.18 | -0.10 | 2.142 | 0.150 | 5.92 | 13.6 |
| 4.0 | 4.43 | 4.86 | 5.01 | 0.35 | 0.08 | 0.30 | 0.38 | 1.56 | 0.60 | -0.43 | -0.21 | -0.08 | 2.192 | 0.194 | 7.85 | 14.4 |
| 4.1 | 4.52 | 4.01 | 4.84 | 0.42 | 0.08 | 0.29 | 0.27 | 1.96 | 0.86 | -0.31 | -0.18 | 0.10 | 2.125 | 0.242 | 10.05 | 13.9 |
| 4.2 | 4.74 | 3.70 | 4.74 | 0.40 | 0.07 | 0.07 | 0.17 | 0.81 | 0.49 | -0.15 | -0.15 | 0.07 | 2.099 | 0.117 | 4.99 | 12.7 |
| 4.3 | 5.05 | 4.59 | 5.22 | 0.33 | 0.01 | 0.07 | 0.16 | 0.36 | 0.28 | -0.06 | -0.13 | -0.05 | 2.227 | 0.060 | 2.63 | 14.5 |
| 4.4 | 5.42 | 5.17 | 5.67 | 0.25 | -0.02 | 0.08 | 0.36 | 0.71 | 0.52 | -0.01 | -0.19 | -0.11 | 2.331 | 0.113 | 5.03 | 16.1 |
| 4.5 | 5.49 | 5.30 | 5.86 | 0.18 | 0.03 | 0.13 | 0.73 | 0.92 | 0.81 | 0.04 | -0.23 | -0.17 | 2.362 | 0.173 | 7.91 | 16.6 |
| 4.6 | 5.45 | 5.67 | 6.00 | 0.03 | 0.07 | 0.23 | 0.77 | 1.06 | 1.09 | 0.01 | -0.16 | -0.21 | 2.398 | 0.203 | 9.47 | 17.2 |
| 4.7 | 5.65 | 5.79 | 5.96 | 0.07 | -0.03 | 0.35 | 0.81 | 1.43 | 1.29 | -0.14 | -0.12 | -0.19 | 2.421 | 0.243 | 11.60 | 17.7 |
| 4.8 | 5.92 | 6.12 | 6.13 | 0.13 | -0.09 | 0.51 | 0.96 | 1.46 | 1.20 | -0.04 | -0.24 | -0.10 | 2.473 | 0.244 | 11.86 | 18.4 |
| 4.9 | 6.06 | 6.66 | 6.71 | 0.03 | -0.01 | 0.55 | 1.38 | 2.32 | 1.43 | 0.02 | -0.37 | 0.20 | 2.567 | 0.333 | 16.55 | 20.0 |
| 5.0 | 5.89 | 6.16 | 7.23 | -0.13 | 0.15 | 0.33 | 1.45 | 3.05 | 2.17 | -0.09 | -0.35 | 0.38 | 2.572 | 0.433 | 21.92 | 20.6 |
| 5.1 | 6.18 | 5.95 | 6.94 | -0.04 | 0.20 | -0.05 | 1.38 | 3.28 | 3.67 | -0.28 | -0.31 | 0.45 | 2.578 | 0.539 | 27.85 | 21.4 |
| 5.2 | 6.57 | 5.85 | 5.15 | 0.09 | 0.33 | -0.15 | 1.49 | 3.60 | 3.78 | -0.30 | -0.22 | -0.14 | 2.492 | 0.593 | 31.25 | 21.1 |
| 5.3 | 7.29 | 5.68 | 5.14 | 0.23 | 0.26 | 0.28 | 1.80 | 4.27 | 2.20 | -0.22 | -0.03 | -0.08 | 2.518 | 0.548 | 29.43 | 20.9 |
| 5.4 | 7.91 | 4.79 | 6.67 | 0.14 | 0.13 | 0.30 | 2.94 | 4.72 | 2.12 | -0.04 | -0.02 | 0.07 | 2.616 | 0.623 | 34.10 | 22.9 |
| 5.5 | 7.55 | 4.05 | 7.48 | 0.11 | 0.13 | 0.28 | 4.35 | 4.49 | 3.84 | -0.22 | -0.13 | 0.42 | 2.645 | 0.799 | 44.53 | 24.4 |
| 5.6 | 6.55 | 3.78 | 6.16 | 0.28 | 0.19 | -0.47 | 4.62 | 3.97 | 5.13 | -0.05 | -0.06 | 0.42 | 2.515 | 0.909 | 51.62 | 23.8 |
| 5.7 | 7.29 | 3.99 | 5.36 | 0.08 | 0.19 | -0.56 | 4.73 | 3.87 | 4.91 | 0.06 | -0.05 | -0.54 | 2.519 | 0.894 | 51.64 | 23.5 |
| 5.8 | 7.27 | 3.95 | 4.94 | -0.04 | 0.21 | 0.16 | 7.18 | 4.12 | 4.85 | -0.08 | 0.14 | -0.82 | 2.549 | 1.055 | 62.04 | 25.2 |
| 5.9 | 4.35 | 3.65 | 4.87 | 0.12 | -0.15 | 0.49 | 8.53 | 4.27 | 4.69 | -0.22 | 0.13 | -0.72 | 2.401 | 1.214 | 72.62 | 26.1 |
| 6.0 | 2.83 | 3.45 | 4.83 | 0.22 | -0.04 | 0.94 | 7.02 | 4.40 | 5.10 | -0.01 | -0.18 | -0.73 | 2.274 | 1.211 | 73.65 | 25.8 |
| 6.1 | 2.38 | 2.78 | 4.14 | 0.02 | 0.05 | 1.50 | 7.57 | 4.56 | 5.12 | 0.07 | -0.09 | -0.31 | 2.194 | 1.310 | 81.01 | 27.1 |
| 6.2 | -0.02 | 2.34 | 4.47 | -0.08 | 0.08 | 1.63 | 6.38 | 3.98 | 4.72 | -0.13 | -0.10 | 0.47 | 1.972 | 1.274 | 80.06 | 26.6 |
| 6.3 | 0.17 | 2.40 | 4.91 | 0.07 | -0.01 | 1.35 | 4.45 | 3.71 | 5.62 | -0.24 | -0.01 | 1.00 | 1.964 | 1.169 | 74.61 | 24.4 |
| 6.4 | 0.50 | 2.29 | 4.06 | 0.21 | -0.05 | 0.99 | 3.84 | 3.51 | 6.94 | -0.16 | -0.21 | 1.50 | 1.945 | 1.224 | 79.43 | 23.7 |
| 6.5 | 0.68 | 2.38 | 2.53 | 0.18 | 0.15 | 0.36 | 3.07 | 3.36 | 7.10 | -0.02 | -0.22 | 1.71 | 1.836 | 1.228 | 80.92 | 22.3 |
| 6.6 | 1.38 | 2.35 | 1.27 | 0.07 | 0.16 | -0.34 | 2.75 | 3.36 | 6.67 | -0.04 | -0.08 | 1.64 | 1.767 | 1.206 | 80.66 | 21.2 |
| 6.7 | 1.45 | 2.16 | 0.42 | 0.09 | 0.10 | -0.76 | 3.10 | 3.56 | 5.78 | -0.15 | -0.13 | 1.03 | 1.688 | 1.228 | 83.39 | 22.5 |
| 6.8 | 1.03 | 1.48 | 0.04 | 0.26 | 0.21 | -0.62 | 2.60 | 3.17 | 4.73 | -0.15 | -0.18 | 0.67 | 1.492 | 1.172 | 80.81 | 21.1 |
| 6.9 | 1.49 | 1.64 | 0.21 | 0.32 | 0.36 | -0.65 | 1.92 | 2.39 | 3.90 | 0.05 | -0.07 | 0.55 | 1.426 | 0.959 | 67.07 | 16.8 |
| 7.0 | 2.13 | 2.00 | 0.33 | 0.19 | 0.30 | -0.65 | 1.87 | 2.14 | 3.44 | 0.17 | 0.14 | 0.24 | 1.480 | 0.839 | 59.56 | 15.3 |
| 7.1 | 2.45 | 2.29 | 0.55 | 0.06 | 0.15 | -0.36 | 2.04 | 1.96 | 2.88 | 0.12 | 0.15 | 0.09 | 1.527 | 0.751 | 54.06 | 13.8 |
| 7.2 | 2.76 | 2.64 | 0.94 | 0.10 | 0.19 | -0.20 | 2.18 | 1.92 | 2.65 | 0.05 | 0.11 | 0.20 | 1.612 | 0.699 | 50.98 | 13.1 |
| 7.3 | 2.99 | 2.96 | 1.11 | 0.14 | 0.19 | -0.14 | 2.52 | 2.02 | 2.62 | 0.11 | 0.29 | 0.37 | 1.689 | 0.706 | 52.23 | 13.6 |
| 7.4 | 3.06 | 3.15 | 1.08 | 0.10 | -0.07 | -0.38 | 2.98 | 2.30 | 2.48 | 0.23 | 0.39 | 0.57 | 1.729 | 0.748 | 56.07 | 14.6 |
| 7.5 | 2.73 | 3.08 | 1.24 | -0.05 | -0.26 | -0.71 | 3.46 | 2.47 | 2.11 | 0.24 | 0.19 | 0.30 | 1.720 | 0.779 | 59.20 | 15.0 |
| 7.6 | 2.26 | 3.14 | 1.59 | -0.11 | -0.24 | -0.58 | 3.58 | 2.43 | 2.05 | 0.26 | 0.00 | -0.06 | 1.716 | 0.783 | 60.31 | 14.6 |
| 7.7 | 1.84 | 3.46 | 1.62 | -0.36 | -0.09 | -0.32 | 3.49 | 2.63 | 2.06 | 0.22 | -0.13 | -0.11 | 1.715 | 0.795 | 62.03 | 14.9 |
| 7.8 | 1.52 | 3.33 | 1.75 | -0.40 | 0.03 | -0.22 | 3.32 | 3.27 | 1.83 | -0.12 | 0.00 | -0.01 | 1.698 | 0.827 | 65.36 | 15.0 |
| 7.9 | 1.21 | 2.72 | 2.06 | -0.17 | -0.05 | -0.23 | 2.96 | 3.21 | 1.71 | -0.25 | 0.05 | 0.04 | 1.628 | 0.807 | 64.63 | 14.2 |
| 8.0 | 1.20 | 2.78 | 2.34 | -0.06 | -0.05 | -0.21 | 2.47 | 2.91 | 1.76 | -0.14 | -0.01 | 0.08 | 1.626 | 0.732 | 59.32 | 13.0 |
| 8.1 | 1.42 | 2.85 | 2.56 | -0.11 | -0.02 | -0.30 | 2.19 | 3.09 | 1.82 | -0.16 | 0.04 | 0.10 | 1.668 | 0.710 | 58.26 | 12.8 |
| 8.2 | 1.56 | 2.65 | 2.80 | 0.02 | -0.11 | -0.38 | 2.01 | 3.16 | 1.92 | -0.19 | 0.07 | -0.02 | 1.683 | 0.702 | 58.38 | 12.7 |
| 8.3 | 1.87 | 2.46 | 3.00 | 0.07 | -0.15 | -0.27 | 1.85 | 3.04 | 2.13 | -0.04 | -0.03 | -0.22 | 1.707 | 0.685 | 57.65 | 12.5 |
| 8.4 | 2.11 | 2.47 | 3.14 | -0.01 | -0.09 | -0.03 | 1.98 | 2.80 | 2.35 | 0.06 | -0.09 | -0.17 | 1.743 | 0.682 | 58.10 | 12.8 |
| 8.5 | 2.11 | 2.65 | 3.29 | -0.17 | 0.03 | 0.01 | 2.05 | 2.65 | 2.71 | 0.10 | -0.09 | -0.03 | 1.780 | 0.695 | 59.85 | 13.3 |
| 8.6 | 2.26 | 3.02 | 3.11 | -0.35 | 0.11 | 0.02 | 2.01 | 2.74 | 3.22 | -0.02 | 0.09 | 0.05 | 1.824 | 0.728 | 63.46 | 14.1 |
| 8.7 | 2.38 | 3.03 | 2.56 | -0.39 | -0.07 | 0.03 | 2.23 | 3.22 | 3.36 | -0.26 | 0.28 | 0.18 | 1.820 | 0.807 | 71.15 | 15.3 |
| 8.8 | 2.17 | 2.70 | 2.28 | -0.23 | -0.29 | -0.12 | 2.33 | 3.33 | 3.05 | -0.44 | 0.23 | 0.29 | 1.752 | 0.828 | 73.88 | 15.1 |
| 8.9 | 2.11 | 2.56 | 2.39 | -0.05 | -0.44 | -0.29 | 2.14 | 3.22 | 2.75 | -0.48 | 0.07 | 0.24 | 1.723 | 0.784 | 70.76 | 14.2 |
| 9.0 | 2.25 | 2.56 | 2.72 | 0.07 | -0.44 | -0.29 | 1.98 | 3.08 | 2.75 | -0.38 | -0.12 | 0.07 | 1.750 | 0.743 | 67.78 | 13.7 |
| 9.1 | 2.49 | 2.72 | 2.81 | 0.02 | -0.35 | -0.21 | 1.97 | 3.06 | 3.08 | -0.35 | -0.22 | 0.11 | 1.799 | 0.752 | 69.32 | 14.3 |
| 9.2 | 2.70 | 2.87 | 2.73 | 0.07 | -0.33 | -0.30 | 2.09 | 3.23 | 3.14 | -0.51 | -0.21 | 0.16 | 1.832 | 0.769 | 71.70 | 14.9 |
| 9.3 | 2.79 | 2.81 | 2.86 | 0.40 | -0.43 | -0.42 | 2.33 | 3.49 | 3.45 | -0.47 | -0.33 | 0.05 | 1.871 | 0.826 | 77.85 | 16.3 |
| 9.4 | 2.72 | 2.66 | 2.44 | 0.43 | -0.31 | -0.32 | 2.46 | 3.59 | 3.81 | -0.14 | -0.60 | -0.07 | 1.844 | 0.891 | 84.91 | 16.9 |
| 9.5 | 2.71 | 2.52 | 2.05 | 0.30 | -0.01 | -0.33 | 2.49 | 3.73 | 3.64 | -0.05 | -0.64 | -0.02 | 1.805 | 0.911 | 87.68 | 17.1 |
| 9.6 | 2.76 | 2.20 | 1.95 | 0.24 | 0.15 | -0.33 | 2.51 | 3.69 | 3.37 | -0.03 | -0.50 | -0.08 | 1.766 | 0.903 | 87.86 | 16.9 |
| 9.7 | 2.93 | 2.19 | 2.14 | 0.20 | 0.17 | -0.33 | 2.55 | 3.36 | 3.27 | 0.00 | -0.39 | -0.07 | 1.778 | 0.860 | 84.58 | 16.3 |
| 9.8 | 3.10 | 2.50 | 2.10 | 0.12 | 0.22 | -0.42 | 2.81 | 3.32 | 3.47 | 0.03 | -0.35 | -0.12 | 1.826 | 0.877 | 87.08 | 16.9 |
| 9.9 | 3.08 | 2.68 | 1.92 | 0.07 | 0.23 | -0.42 | 3.16 | 3.64 | 3.35 | -0.03 | -0.24 | -0.29 | 1.844 | 0.917 | 92.05 | 17.7 |
| 10.0 | 2.87 | 2.45 | 2.03 | 0.09 | 0.19 | -0.31 | 3.37 | 3.94 | 3.21 | -0.05 | -0.19 | -0.41 | 1.834 | 0.956 | 96.88 | 18.0 |
| 10.1 | 2.83 | 2.27 | 2.21 | 0.06 | 0.15 | -0.17 | 3.35 | 3.85 | 3.26 | -0.01 | -0.17 | -0.46 | 1.829 | 0.953 | 97.59 | 17.9 |
| 10.2 | 3.00 | 2.32 | 2.28 | -0.04 | 0.15 | -0.04 | 3.64 | 3.91 | 3.51 | -0.08 | -0.18 | -0.43 | 1.872 | 0.984 | 101.74 | 18.8 |
| 10.3 | 2.77 | 2.25 | 2.08 | 0.01 | 0.11 | 0.08 | 4.14 | 3.95 | 3.64 | -0.21 | -0.16 | -0.38 | 1.863 | 1.050 | 109.58 | 19.8 |
| 10.4 | 2.35 | 2.40 | 2.09 | 0.11 | 0.14 | 0.11 | 4.27 | 3.97 | 3.50 | -0.22 | -0.24 | -0.24 | 1.845 | 1.060 | 111.77 | 19.9 |
| 10.5 | 2.17 | 2.58 | 2.30 | 0.16 | 0.21 | 0.04 | 4.40 | 4.38 | 3.62 | -0.17 | -0.20 | -0.27 | 1.885 | 1.096 | 116.67 | 20.8 |
| 10.6 | 1.68 | 2.35 | 2.43 | 0.13 | 0.23 | 0.23 | 4.59 | 4.87 | 3.92 | -0.16 | -0.16 | -0.32 | 1.885 | 1.183 | 127.11 | 22.6 |
| 10.7 | 1.24 | 2.00 | 2.46 | 0.18 | 0.20 | 0.35 | 4.36 | 5.20 | 4.42 | -0.23 | -0.11 | -0.08 | 1.862 | 1.251 | 135.69 | 23.9 |
| 10.8 | 1.09 | 1.40 | 2.00 | 0.31 | 0.18 | 0.23 | 4.12 | 5.59 | 5.07 | -0.14 | -0.12 | 0.19 | 1.824 | 1.351 | 147.92 | 25.6 |
| 10.9 | 1.06 | 0.56 | 1.21 | 0.21 | 0.18 | -0.11 | 4.09 | 5.33 | 5.13 | -0.02 | -0.14 | 0.21 | 1.715 | 1.414 | 156.19 | 26.7 |
| 11.0 | 0.69 | 0.33 | 0.79 | 0.15 | 0.21 | -0.24 | 4.06 | 4.82 | 4.91 | -0.12 | -0.17 | -0.06 | 1.619 | 1.419 | 158.22 | 27.0 |
| 11.1 | 0.62 | 0.38 | 0.39 | 0.25 | 0.34 | -0.07 | 3.61 | 4.67 | 4.82 | -0.15 | -0.13 | -0.28 | 1.558 | 1.401 | 157.66 | 26.6 |
| 11.2 | 0.86 | 0.06 | -0.05 | 0.32 | 0.30 | 0.08 | 3.60 | 4.79 | 4.42 | -0.09 | 0.04 | -0.16 | 1.511 | 1.413 | 160.37 | 27.2 |
| 11.3 | 0.72 | -0.44 | -0.13 | 0.34 | 0.19 | 0.08 | 3.79 | 4.35 | 3.97 | -0.04 | 0.03 | -0.17 | 1.429 | 1.412 | 161.75 | 27.8 |
| 11.4 | 0.42 | -0.37 | -0.09 | 0.38 | 0.19 | 0.18 | 3.74 | 3.75 | 3.63 | 0.06 | -0.01 | -0.09 | 1.358 | 1.364 | 157.64 | 27.1 |
| 11.5 | 0.20 | 0.00 | 0.08 | 0.30 | 0.22 | 0.12 | 3.43 | 3.55 | 3.43 | 0.18 | 0.02 | 0.00 | 1.335 | 1.299 | 151.45 | 25.4 |
| 11.6 | 0.34 | 0.11 | 0.17 | 0.17 | 0.16 | 0.09 | 3.16 | 3.74 | 3.30 | 0.21 | 0.05 | 0.00 | 1.343 | 1.265 | 148.75 | 24.2 |
| 11.7 | 0.46 | -0.10 | 0.41 | 0.08 | 0.12 | 0.04 | 3.17 | 3.72 | 3.22 | 0.13 | 0.03 | 0.01 | 1.349 | 1.250 | 148.18 | 23.8 |
| 11.8 | 0.44 | -0.07 | 0.62 | 0.10 | 0.13 | 0.05 | 3.18 | 3.46 | 3.44 | 0.07 | -0.04 | -0.05 | 1.361 | 1.234 | 147.61 | 23.4 |
| 11.9 | 0.43 | 0.18 | 0.52 | 0.11 | 0.22 | 0.15 | 3.17 | 3.55 | 3.79 | 0.08 | -0.03 | 0.00 | 1.397 | 1.254 | 151.29 | 23.7 |
| 12.0 | 0.40 | 0.03 | 0.13 | 0.09 | 0.24 | 0.09 | 3.17 | 3.80 | 3.91 | 0.04 | 0.07 | 0.13 | 1.382 | 1.313 | 159.67 | 25.2 |
| 12.5 | -0.17 | -0.80 | -0.49 | 0.09 | 0.01 | -0.18 | 3.07 | 3.40 | 3.49 | 0.19 | 0.01 | 0.00 | 1.198 | 1.386 | 175.56 | 29.0 |
| 13.0 | -0.25 | -0.90 | -0.81 | 0.01 | 0.03 | 0.10 | 2.45 | 2.76 | 2.63 | 0.11 | -0.02 | 0.04 | 1.010 | 1.293 | 170.41 | 29.2 |
| 13.5 | -0.24 | -1.01 | -0.85 | 0.05 | 0.07 | -0.01 | 1.99 | 2.14 | 2.17 | 0.10 | -0.02 | 0.10 | 0.869 | 1.207 | 165.20 | 29.8 |
| 14.0 | -0.21 | -0.73 | -0.76 | -0.03 | 0.09 | 0.02 | 1.98 | 1.61 | 1.80 | 0.03 | -0.01 | -0.01 | 0.810 | 1.107 | 157.04 | 28.5 |
| 14.5 | -0.29 | -0.64 | -0.60 | -0.02 | 0.07 | 0.08 | 1.88 | 1.56 | 1.55 | 0.03 | 0.10 | 0.05 | 0.784 | 1.060 | 155.84 | 27.7 |
| 15.0 | -0.33 | -0.58 | -0.55 | 0.03 | 0.05 | -0.06 | 1.60 | 1.31 | 1.37 | 0.01 | 0.05 | 0.05 | 0.714 | 0.998 | 151.78 | 27.8 |
| 15.5 | -0.21 | -0.50 | -0.45 | 0.03 | 0.03 | -0.05 | 1.38 | 1.10 | 1.14 | 0.00 | 0.10 | 0.02 | 0.663 | 0.908 | 142.66 | 26.7 |
| 16.0 | -0.24 | -0.35 | -0.39 | 0.00 | 0.00 | -0.02 | 1.22 | 0.98 | 1.01 | 0.03 | 0.03 | -0.02 | 0.631 | 0.850 | 137.78 | 25.7 |
| 16.5 | -0.13 | -0.29 | -0.19 | 0.02 | 0.01 | -0.01 | 1.13 | 0.95 | 0.94 | 0.01 | -0.04 | -0.05 | 0.643 | 0.785 | 131.25 | 22.7 |
| 17.0 | -0.12 | -0.21 | -0.18 | 0.03 | 0.03 | -0.01 | 1.03 | 0.80 | 0.81 | 0.01 | 0.03 | -0.02 | 0.604 | 0.730 | 125.83 | 22.6 |
| 17.5 | -0.11 | -0.16 | -0.09 | 0.03 | 0.00 | 0.00 | 0.94 | 0.79 | 0.79 | 0.03 | 0.02 | -0.03 | 0.602 | 0.695 | 123.32 | 21.2 |
| 18.0 | -0.02 | -0.09 | -0.06 | 0.00 | 0.01 | 0.01 | 0.83 | 0.67 | 0.73 | 0.04 | 0.01 | -0.02 | 0.587 | 0.633 | 115.49 | 19.8 |
| 18.5 | 0.06 | -0.03 | -0.01 | 0.02 | 0.02 | 0.01 | 0.76 | 0.60 | 0.65 | 0.01 | 0.05 | -0.01 | 0.584 | 0.576 | 108.03 | 18.1 |
| 19.0 | 0.02 | 0.02 | 0.05 | 0.01 | -0.03 | 0.01 | 0.79 | 0.58 | 0.63 | 0.01 | 0.03 | -0.01 | 0.591 | 0.563 | 108.45 | 17.1 |
| 19.5 | 0.08 | 0.09 | 0.06 | 0.02 | 0.01 | 0.01 | 0.65 | 0.54 | 0.54 | 0.01 | 0.02 | -0.01 | 0.572 | 0.503 | 99.44 | 16.1 |
| 20.0 | 0.19 | 0.17 | 0.17 | 0.02 | 0.01 | 0.01 | 0.61 | 0.50 | 0.50 | 0.03 | 0.03 | -0.01 | 0.608 | 0.439 | 88.98 | 12.6 |
| 20.5 | 0.17 | 0.20 | 0.21 | 0.01 | 0.00 | -0.01 | 0.67 | 0.50 | 0.51 | 0.02 | 0.04 | 0.00 | 0.626 | 0.448 | 92.99 | 12.0 |
| 21.0 | 0.20 | 0.25 | 0.27 | 0.00 | 0.00 | 0.00 | 0.61 | 0.50 | 0.52 | 0.03 | 0.01 | 0.00 | 0.645 | 0.422 | 89.85 | 10.6 |
| 21.5 | 0.09 | 0.21 | 0.24 | -0.01 | -0.01 | -0.01 | 0.67 | 0.62 | 0.55 | 0.02 | 0.02 | -0.03 | 0.639 | 0.478 | 104.26 | 12.3 |
| 22.0 | 0.05 | 0.10 | 0.14 | 0.00 | 0.00 | 0.03 | 0.49 | 0.41 | 0.45 | 0.01 | 0.01 | -0.04 | 0.528 | 0.429 | 95.61 | 16.1 |
| 22.5 | 0.07 | 0.10 | 0.08 | 0.00 | -0.01 | 0.01 | 0.45 | 0.43 | 0.48 | 0.02 | 0.02 | 0.00 | 0.523 | 0.433 | 98.82 | 16.6 |
| 23.0 | 0.12 | 0.17 | 0.15 | 0.00 | 0.00 | 0.01 | 0.33 | 0.28 | 0.31 | 0.02 | 0.01 | 0.00 | 0.490 | 0.309 | 72.14 | 15.3 |
| 23.5 | 0.19 | 0.23 | 0.22 | -0.01 | 0.00 | 0.00 | 0.27 | 0.24 | 0.26 | 0.02 | 0.01 | 0.01 | 0.523 | 0.249 | 59.25 | 12.1 |
| 24.0 | 0.24 | 0.28 | 0.26 | -0.02 | 0.00 | 0.01 | 0.24 | 0.23 | 0.25 | 0.01 | 0.02 | 0.01 | 0.554 | 0.216 | 52.60 | 10.0 |
| 24.5 | 0.27 | 0.31 | 0.29 | -0.01 | -0.01 | 0.00 | 0.23 | 0.22 | 0.23 | 0.00 | 0.01 | 0.00 | 0.573 | 0.200 | 49.55 | 8.9 |
| 25.0 | 0.31 | 0.34 | 0.32 | -0.01 | -0.01 | 0.00 | 0.21 | 0.21 | 0.20 | 0.00 | 0.00 | 0.00 | 0.594 | 0.173 | 43.84 | 7.6 |

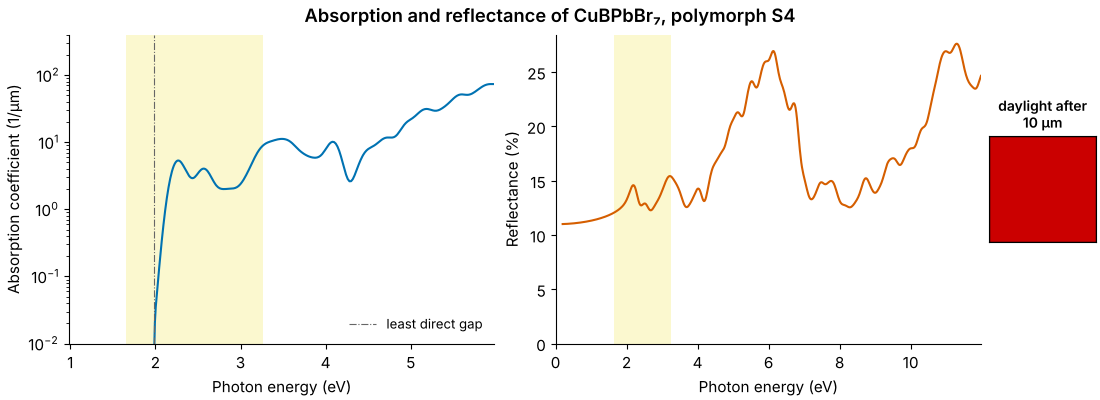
The absorption coefficient of the mean permittivity (left), and the reflectance face on as a mean over polarisations, smoothed by 0.05 eV (middle), moved up by 0.72 eV to HSE06's gap. Yellow marks the visible range. The square is the colour of daylight after 10 µm of the crystal, with no loss to reflection.

Daylight that has passed 10 µm of the crystal has the CIELAB coordinates L* 38, a* 81, b* 65, which is dark red. With no shift it has L* 0, a* 0, b* 0, which is black. Daylight and the eye are the CIE's standards, D65 and the observer of 1931.

These are the most prominent peaks of the mean ε₂ between bands below 12 eV, after smoothing by 0.1 eV. The shares are those of the transitions within 0.25 eV of each, by the shells on which they start and end.

| Energy (eV) | ε₂ | Largest shares |
| --- | --- | --- |
| 2.30 | 0.72 | Br p → Cu d 50%, Br p → Br p 28% and Cu d → Cu d 9% |
| 3.42 | 1.29 | Br p → Cu d 56% and Br p → Br p 33% |
| 5.96 | 5.61 | Br p → Pb p 35%, Br p → Br p 24% and Br p → B p 17% |
| 10.84 | 4.81 | Br p → Br d 23% and Br p → Br p 22% |

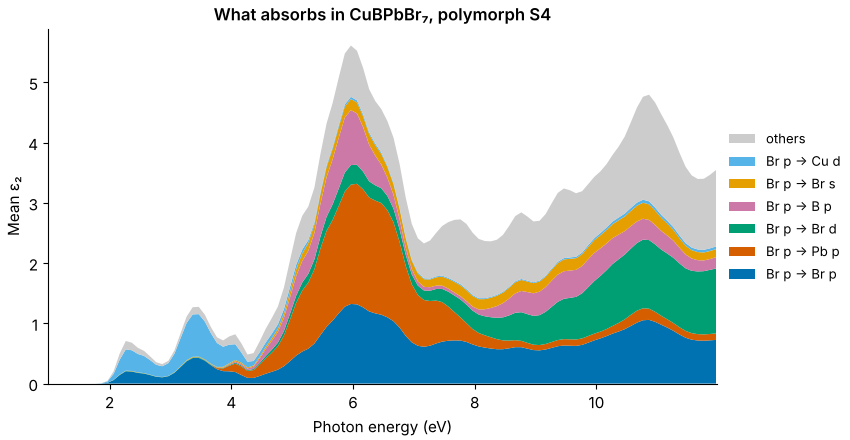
The mean ε₂, moved up by 0.72 eV to HSE06's gap, smoothed by 0.1 eV and split by the shells on which its transitions start and end. The shares are those at the coarser mesh's points, by the states' weights in the atoms' spheres.

#### Energy loss and films

A fast electron loses energy in proportion to −Im(1/ε), which peaks at a plasmon, where ε₁ passes through zero. A peak at which ε₁ stays far from zero comes from transitions between bands, and the main plasmon can lie above the range shown. Local fields, which are left out, move such peaks, and transitions above 30 eV count here only by their static part.

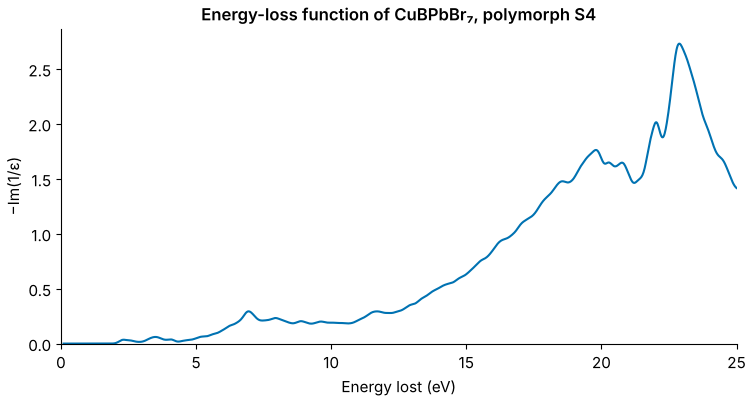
The loss function of the mean permittivity, as fast electrons would see it at small angles, moved up by 0.72 eV to HSE06's gap, smoothed by 0.1 eV.

| Peak (eV) | −Im(1/ε) | ε₁ there | ε₂ there |
| --- | --- | --- | --- |
| 19.80 | 1.76 | 0.11 | 0.54 |
| 22.88 | 2.73 | 0.12 | 0.32 |

A free-standing film of thickness d passes the share |(1 − r²) e^(iδ) / (1 − r² e^(2iδ))|² of the light, with r = (√ε − 1)/(√ε + 1) and δ = 2π √ε d/λ. The table gives it in %, for the mean permittivity.

| Wavelength (nm) | 50 nm | 200 nm | 1000 nm |
| --- | --- | --- | --- |
| 193 | 1.5 | 0.0 | 0.0 |
| 248 | 24.5 | 0.8 | 0.0 |
| 355 | 39.7 | 7.9 | 0.0 |
| 405 | 50.2 | 39.8 | 3.2 |
| 486 | 51.9 | 34.4 | 1.4 |
| 589 | 57.6 | 49.9 | 30.2 |
| 656 | 67.6 | 70.9 | 61.0 |
| 1064 | 84.3 | 78.6 | 83.9 |
| 1550 | 91.8 | 63.8 | 65.6 |
| 2500 | 96.7 | 71.4 | 66.3 |

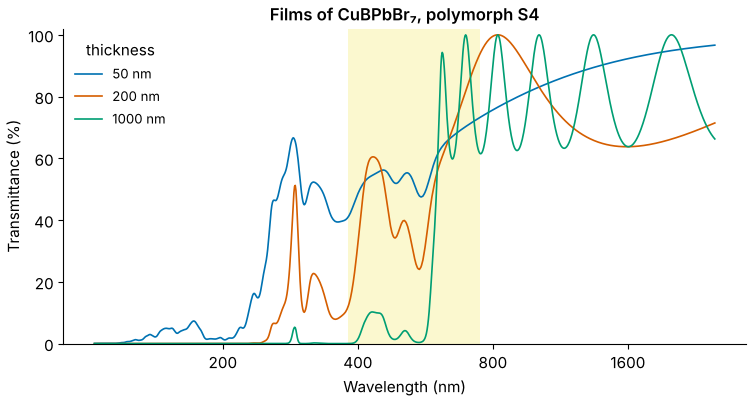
The transmittance of free-standing films of fine grains, with their interference fringes, moved up by 0.72 eV to HSE06's gap. Yellow marks the visible range.

#### Refractive index

Under the gap the principal indices are the roots of the tensor's eigenvalues, and the birefringence is the greatest less the least. The lattice's part, which lowers the index in the infrared, is left out.

| Wavelength (nm) | Least | Middle | Greatest | Mean | Birefringence |
| --- | --- | --- | --- | --- | --- |
| 1064 | 1.910 | 2.024 | 2.133 | 2.023 | 0.224 |
| 1550 | 1.900 | 2.010 | 2.106 | 2.005 | 0.206 |
| 2500 | 1.896 | 2.002 | 2.093 | 1.997 | 0.197 |
| 5000 | 1.893 | 1.999 | 2.087 | 1.993 | 0.194 |

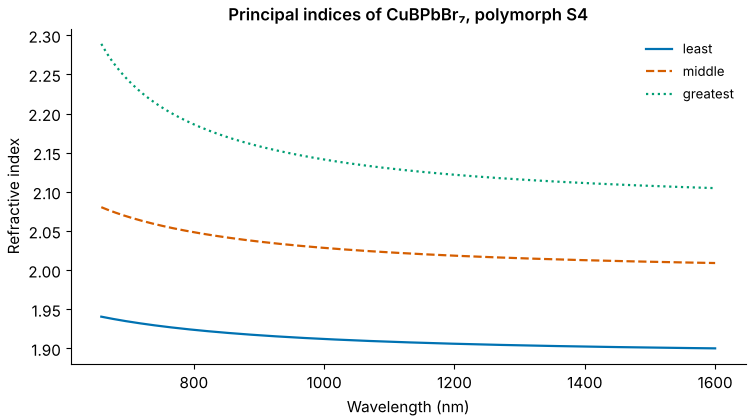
The three principal refractive indices where the crystal doesn't absorb by direct transitions, moved up by 0.72 eV to HSE06's gap. The lattice's part is left out.

Up to 1.49 eV the mean permittivity fits Sellmeier's form n² = 3.1114 + 0.8624 λ²/(λ² − 0.14372), with λ in µm, and misses by 1.9e-04 as a root mean square. From it come the group index, n − λ dn/dλ, and the dispersion of the group velocity, λ³/(2πc²) d²n/dλ². The lattice's part, which turns the dispersion negative in the infrared, is left out.

| Wavelength (nm) | Index | Group index | Dispersion (fs²/mm) |
| --- | --- | --- | --- |
| 1064 | 2.025 | 2.096 | 474 |
| 1550 | 2.007 | 2.036 | 259 |
| 2500 | 1.999 | 2.009 | 142 |

#### As a solar absorber

A film of thickness d with a mirror behind it absorbs the share 1 − exp(−2αd) of each energy in the standard spectrum AM1.5G (ASTM G173, 1000 W/m²), which gives its short-circuit current J. Its dark current is taken as the emission of a perfect absorber with its gap of 1.9841 eV, without spin–orbit coupling, at 300 K: J₀ = 2πq (kT)³ (x² + 2x + 2) exp(−x)/(h³c²) = 7.71e-28 mA/cm², with q the electron's charge and x the gap over kT. So a weak edge lowers the current, and isn't allowed to raise the open-circuit voltage, V = kT ln(J/J₀ + 1)/q. The efficiency is the greatest power on the diode's curve, J × V × the fill factor, over the sunlight's. All the sunlight above the gap would give 14.9 mA/cm² and 23.2%, which is Shockley and Queisser's limit. Defects, reflection and transport are left out.

| Thickness (nm) | J (mA/cm²) | Share of the light above the gap (%) | V (V) | Fill factor | Efficiency (%) |
| --- | --- | --- | --- | --- | --- |
| 50 | 3.80 | 25 | 1.648 | 0.920 | 5.8 |
| 100 | 6.27 | 42 | 1.661 | 0.921 | 9.6 |
| 200 | 9.16 | 61 | 1.671 | 0.921 | 14.1 |
| 500 | 12.04 | 81 | 1.678 | 0.921 | 18.6 |
| 1000 | 13.00 | 87 | 1.680 | 0.921 | 20.1 |
| 2000 | 13.51 | 90 | 1.681 | 0.921 | 20.9 |
| 5000 | 14.05 | 94 | 1.682 | 0.921 | 21.8 |

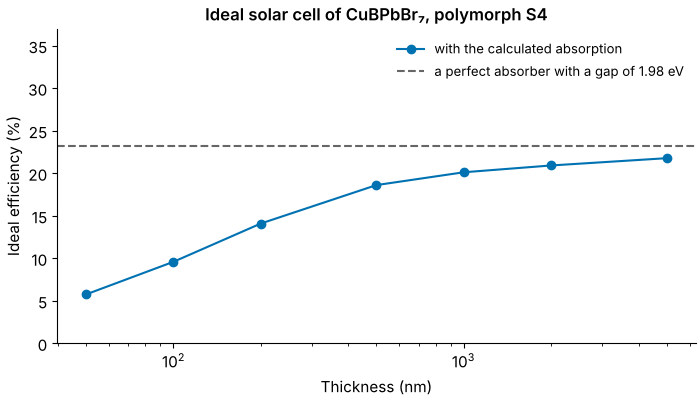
An ideal solar cell's efficiency against the film's thickness, with two passes of the light and a perfect absorber's dark current.

#### Error bars

Each value was found again from the coarser mesh's spectrum, and with the gap raised by its own error bar. Its error bar is the root of the sum of the two changes' squares. That covers the sampling of the Brillouin zone alone, and not along a₂ and a₃, where both meshes have the same count. The last column has each value with r²SCAN+rVV10+U's own gap, and so shows how much it hangs on the functional. Neither covers excitons, local fields or the lattice's motion.

|  | Finer mesh | Coarser mesh | Gap raised by its error bar | ± | With no shift |
| --- | --- | --- | --- | --- | --- |
| Mean electronic permittivity after the shift | 3.974 | 3.970 | 3.962 | 0.012 | 4.333 |
| Least principal permittivity | 3.582 | 3.576 | 3.573 | 0.011 | 3.836 |
| Greatest principal permittivity | 4.348 | 4.345 | 4.333 | 0.016 | 4.829 |
| Mean index at 1064 nm | 2.0225 | 2.0215 | 2.0189 | 0.0038 | 2.1526 |
| Birefringence at 1064 nm without local fields | 0.2239 | 0.2246 | 0.2214 | 0.0026 | 0.3600 |
| Energy at which absorption first reaches 1 per µm (eV) | 2.117 | 2.121 | 2.144 | 0.027 | 1.422 |
| Absorption 0.5 eV above the least direct gap (1/µm) | 3.24 | 3.00 | 3.28 | 0.24 | 2.26 |
| Absorption 1 eV above the least direct gap (1/µm) | 2.27 | 2.21 | 2.29 | 0.06 | 1.70 |
| Ideal solar efficiency of a 500 nm film (%) | 18.61 | 18.50 | 18.14 | 0.48 | 26.76 |
| Ideal solar efficiency of a 2 µm film (%) | 20.92 | 20.82 | 20.37 | 0.55 | 30.87 |
| Solar limit of a perfect absorber with the same gap (%) | 23.18 | 23.18 | 22.59 | 0.59 | 32.94 |
| Reflectance at 589 nm (%) | 14.14 | 14.08 | 13.81 | 0.33 | 13.43 |

The error bar of HSE06's gaps is the 0.0276 eV between its two meshes, and covers the mesh alone.

#### Limits

The shift rests on HSE06. Another hybrid can give another gap, which the error bars don't cover.

Local fields differ between the axes, so they can change the birefringence by far more than its error bar here. A self-consistent response to a field includes them, and this spectrum doesn't.

Gaussians at a few k-points give the absorption just above the edge as separate bumps, and what they spill under the least direct gap is cut from ε₂ but kept in ε₁. So the onset and any thin film's efficiency are rough.

Transitions within an open shell (d–d or f–f), which are weak but can set a crystal's colour, aren't described by independent electrons. Nor are the multiplets and the pull of a hole left in such a shell, so an edge that starts on one is rough.

Not in the loss function: the higher bands that are left out lower its peak, often by over 10% in height, and can make another peak the highest. They also raise the permittivity, by up to about 8% in other structures.

Further known sources of error: the limited number of empty bands.

## Carrier masses and polarons of CuBPbBr7 (S4)

The bands are VASP's, in r²SCAN, with a Hubbard U where the polymorph has one.

The values are those of state S4, which stands for the polymorph.

### The bands

The cell, in Å, is the one relaxed in r²SCAN+rVV10, with 60 atoms. Tensors below are in its Cartesian frame, directions in square brackets are the nearest short multiples of its vectors, within 8°, and k-points are fractions of its reciprocal vectors.

```
    4.2729     0.0038     0.0048
   -0.7261    18.5976    -0.0194
   -0.5479    -5.7669    23.4790
```

The density was found in r²SCAN+U without spin–orbit coupling, in VASP, with plane waves to 500 eV on a 6×2×2 mesh. rVV10, which serves the forces, is left out. U − J is 3.1 eV on Cu d, as fixed by matching HSE06's moment in this compound. The moments were started opposed, as in the lowest of the calculated orders that fit this cell, and the cell ended with 2.0 μB. That state is kept at every temperature. That parts the two spins' edges by 1 meV for holes and 100 meV for electrons. Once heat disorders the moments both spins would count alike, which can double a band's effective density of states and add up to (k/e) ln 2 to the size of its Seebeck coefficient.

VASP printed these iterations, with the energy, its change and the residuals:

```
       N       E                     dE             d eps       ncg     rms          rms(c)
DAV:   1     0.815932850694E+04    0.81593E+04   -0.22216E+05 24285   0.166E+03
DAV:   2     0.944273121667E+03   -0.72151E+04   -0.68021E+04 24000   0.629E+02
DAV:   3    -0.793477403191E+03   -0.17378E+04   -0.16115E+04 37860   0.441E+02
DAV:   4    -0.111512207649E+04   -0.32164E+03   -0.30749E+03 42240   0.232E+02
DAV:   5    -0.114919048374E+04   -0.34068E+02   -0.33190E+02 42240   0.124E+02
DAV:   6    -0.115302309341E+04   -0.38326E+01   -0.37691E+01 42240   0.380E+01    0.229E+01
DAV:   7    -0.103630239193E+04    0.11672E+03   -0.83010E+01 33825   0.111E+02    0.130E+01
DAV:   8    -0.103575876096E+04    0.54363E+00   -0.92368E+00 39930   0.171E+01    0.963E+00
DAV:   9    -0.103521969951E+04    0.53906E+00   -0.40199E+00 39450   0.130E+01    0.512E+00
DAV:  10    -0.103553772135E+04   -0.31802E+00   -0.22107E+00 40230   0.169E+01    0.206E+00
DAV:  11    -0.103562560330E+04   -0.87882E-01   -0.46706E-01 40245   0.343E+00    0.176E+00
DAV:  12    -0.103561570347E+04    0.98998E-02   -0.21897E-01 35520   0.833E+00    0.750E-01
DAV:  13    -0.103562633450E+04   -0.10631E-01   -0.73879E-02 38220   0.302E+00    0.418E-01
DAV:  14    -0.103562633489E+04   -0.38998E-06   -0.26495E-02 36165   0.224E+00    0.171E-01
DAV:  15    -0.103562621096E+04    0.12393E-03   -0.33450E-03 36945   0.382E-01    0.826E-02
DAV:  16    -0.103562585981E+04    0.35115E-03   -0.96425E-04 26640   0.203E-01    0.451E-02
DAV:  17    -0.103562574231E+04    0.11751E-03   -0.53662E-04 21390   0.204E-01    0.232E-02
DAV:  18    -0.103562560740E+04    0.13491E-03   -0.22230E-04 18525   0.176E-01    0.178E-02
DAV:  19    -0.103562553560E+04    0.71799E-04   -0.58290E-04 20175   0.188E-01    0.152E-02
DAV:  20    -0.103562552748E+04    0.81232E-05   -0.19734E-04 17130   0.102E-01    0.104E-02
DAV:  21    -0.103562552057E+04    0.69068E-05   -0.10242E-04 15705   0.112E-01
   1 F= -.10356255E+04 E0= -.10356255E+04  d E =-.278028E-12  mag=     2.0000
```

Transport needs the bands' slopes within a few kT of each edge, which a uniform mesh smooths over where a valley is narrow. So the levels were found on a 10×4×2 mesh. No band bends sharply enough near an edge to need a finer spacing there. The mesh has 44 distinct k-points. 95 valence and 6 conduction levels come within 1.2 eV of the edges, and BoltzTraP2 fitted each by a Fourier series that reaches 133 Å in real space.

These are the levels in eV that VASP returned at those k-points, beginning with the nearest to either edge. V1 is the highest valence level and C1 the lowest conduction level.

| k | V3 | V2 | V1 | C1 | C2 | C3 |
| --- | --- | --- | --- | --- | --- | --- |
| (0, 0, 0.5) | −0.5340 | −0.4791 | −0.4785 | 0.7873 | 0.8106 | 0.8858 |
| (0.1, 0.25, 0) | −0.5274 | −0.5198 | −0.5198 | 0.7860 | 0.8138 | 0.8871 |
| (0.5, 0, 0) | −0.7080 | −0.7051 | −0.5566 | 0.7860 | 0.8198 | 0.8963 |
| (0.5, 0, 0.5) | −0.7123 | −0.7092 | −0.5557 | 0.7860 | 0.8197 | 0.8964 |
| (0.1, 0.25, 0.5) | −0.5292 | −0.5205 | −0.5197 | 0.7861 | 0.8138 | 0.8871 |
| (0, 0, 0) | −0.5323 | −0.4792 | −0.4791 | 0.7872 | 0.8107 | 0.8858 |
| (0.2, 0.5, 0) | −0.5420 | −0.5042 | −0.5036 | 0.7872 | 0.8201 | 0.8910 |
| (0.2, 0.5, 0.5) | −0.5405 | −0.5043 | −0.5039 | 0.7873 | 0.8201 | 0.8910 |
| (0.4, −0.25, 0) | −0.6433 | −0.6413 | −0.5504 | 0.7882 | 0.8191 | 0.8955 |
| (0.4, −0.25, 0.5) | −0.6436 | −0.6436 | −0.5508 | 0.7882 | 0.8190 | 0.8956 |
| (0.3, −0.25, 0) | −0.5737 | −0.5690 | −0.5441 | 0.7904 | 0.8256 | 0.8948 |
| (0.3, −0.25, 0.5) | −0.5707 | −0.5695 | −0.5471 | 0.7904 | 0.8256 | 0.8948 |
| (0.3, 0.5, 0) | −0.5691 | −0.5629 | −0.5370 | 0.7937 | 0.8173 | 0.8938 |
| (0.3, 0.5, 0.5) | −0.5637 | −0.5630 | −0.5414 | 0.7938 | 0.8173 | 0.8939 |
| (0.4, 0, 0) | −0.6722 | −0.6702 | −0.5545 | 0.7950 | 0.8282 | 0.8971 |
| (0.4, 0, 0.5) | −0.6788 | −0.6761 | −0.5540 | 0.7950 | 0.8281 | 0.8972 |
| (0, 0.25, 0.5) | −0.5213 | −0.4892 | −0.4885 | 0.7978 | 0.8277 | 0.8879 |
| (0.1, 0.5, 0) | −0.5294 | −0.5005 | −0.5004 | 0.7964 | 0.8387 | 0.8901 |
| (0.1, 0.5, 0.5) | −0.5335 | −0.5004 | −0.5004 | 0.7964 | 0.8388 | 0.8901 |
| (0, 0.25, 0) | −0.5215 | −0.4891 | −0.4890 | 0.7978 | 0.8277 | 0.8878 |
| (0.2, 0.25, 0) | −0.5378 | −0.5248 | −0.5241 | 0.7992 | 0.8151 | 0.8905 |
| (0.2, 0.25, 0.5) | −0.5386 | −0.5249 | −0.5232 | 0.7993 | 0.8151 | 0.8905 |
| (0.1, 0, 0) | −0.5349 | −0.5103 | −0.5101 | 0.8005 | 0.8176 | 0.8877 |
| (0.1, 0, 0.5) | −0.5358 | −0.5105 | −0.5099 | 0.8005 | 0.8176 | 0.8877 |
| (0.2, −0.25, 0) | −0.5460 | −0.5136 | −0.5133 | 0.8005 | 0.8472 | 0.8940 |
| (0.2, −0.25, 0.5) | −0.5457 | −0.5138 | −0.5136 | 0.8005 | 0.8473 | 0.8940 |
| (0, 0.5, 0) | −0.5199 | −0.5086 | −0.5086 | 0.8024 | 0.8547 | 0.8906 |
| (0, 0.5, 0.5) | −0.5201 | −0.5097 | −0.5086 | 0.8024 | 0.8547 | 0.8906 |
| (0.5, 0.25, 0.5) | −0.7013 | −0.6893 | −0.5549 | 0.8027 | 0.8291 | 0.8980 |
| (0.5, 0.25, 0) | −0.6987 | −0.6922 | −0.5556 | 0.8028 | 0.8292 | 0.8980 |
| (0.1, −0.25, 0) | −0.5215 | −0.4977 | −0.4976 | 0.8037 | 0.8529 | 0.8911 |
| (0.1, −0.25, 0.5) | −0.5215 | −0.4979 | −0.4977 | 0.8037 | 0.8530 | 0.8911 |
| (0.3, 0, 0) | −0.6076 | −0.6064 | −0.5487 | 0.8060 | 0.8505 | 0.8977 |
| (0.3, 0, 0.5) | −0.6092 | −0.6070 | −0.5487 | 0.8061 | 0.8504 | 0.8978 |
| (0.2, 0, 0) | −0.5501 | −0.5495 | −0.5407 | 0.8082 | 0.8477 | 0.8935 |
| (0.2, 0, 0.5) | −0.5494 | −0.5491 | −0.5400 | 0.8082 | 0.8477 | 0.8935 |
| (0.4, 0.5, 0) | −0.6393 | −0.6375 | −0.5483 | 0.8106 | 0.8306 | 0.8977 |
| (0.4, 0.5, 0.5) | −0.6381 | −0.6371 | −0.5488 | 0.8106 | 0.8306 | 0.8977 |
| (0.4, 0.25, 0.5) | −0.6600 | −0.6584 | −0.5530 | 0.8109 | 0.8491 | 0.9000 |
| (0.4, 0.25, 0) | −0.6623 | −0.6607 | −0.5532 | 0.8110 | 0.8492 | 0.8999 |
| (0.3, 0.25, 0) | −0.5917 | −0.5894 | −0.5409 | 0.8118 | 0.8384 | 0.8964 |
| (0.3, 0.25, 0.5) | −0.5902 | −0.5892 | −0.5420 | 0.8119 | 0.8384 | 0.8965 |
| (0.5, 0.5, 0.5) | −0.6936 | −0.6721 | −0.5553 | 0.8137 | 0.8476 | 0.9004 |
| (0.5, 0.5, 0) | −0.6918 | −0.6786 | −0.5556 | 0.8138 | 0.8477 | 0.9003 |

BoltzTraP2 returned −0.4785 eV for the valence band's top and 0.7860 eV for the conduction band's bottom. Their difference is a gap of 1.264 eV, against 0.384 eV in the run that relaxed the cell, which had rVV10 and other settings, and no Hubbard term. The gap is left as it is, with no hybrid's correction.

A series can swing between its points, so 36 further k-points beside the edges were calculated and kept out of the fit:

| k | V1 calculated | V1 fitted | C1 calculated | C1 fitted |
| --- | --- | --- | --- | --- |
| (−0.003, 0.011, 0.035) | −0.4792 | −0.4791 | 0.7873 | 0.7874 |
| (0.016, −0.028, 0.026) | −0.4799 | −0.4800 | 0.7885 | 0.7884 |
| (0.01, 0.071, −0.096) | −0.4804 | −0.4808 | 0.7878 | 0.7884 |
| (0.041, −0.057, −0.176) | −0.4841 | −0.4848 | 0.7939 | 0.7931 |
| (−0.003, 0.011, −0.464) | −0.4786 | −0.4785 | 0.7873 | 0.7874 |
| (0.016, −0.028, −0.474) | −0.4793 | −0.4794 | 0.7886 | 0.7885 |
| (0.01, 0.071, 0.404) | −0.4798 | −0.4803 | 0.7878 | 0.7885 |
| (0.041, −0.057, 0.324) | −0.4839 | −0.4847 | 0.7938 | 0.7931 |
| (−0.003, 0.261, 0.035) | −0.4896 | −0.4897 | 0.7986 | 0.7986 |
| (0.016, 0.222, 0.026) | −0.4884 | −0.4901 | 0.7941 | 0.7946 |
| (0.01, 0.321, −0.096) | −0.4958 | −0.4976 | 0.7992 | 0.7992 |
| (0.041, 0.193, −0.176) | −0.4918 | −0.4969 | 0.7889 | 0.7907 |
| (−0.003, 0.261, −0.464) | −0.4893 | −0.4892 | 0.7986 | 0.7986 |
| (0.016, 0.222, −0.474) | −0.4880 | −0.4895 | 0.7941 | 0.7946 |
| (0.01, 0.321, 0.404) | −0.4951 | −0.4972 | 0.7992 | 0.7992 |
| (0.041, 0.193, 0.324) | −0.4911 | −0.4966 | 0.7890 | 0.7907 |
| (0.097, 0.261, 0.035) | −0.5186 | −0.5188 | 0.7862 | 0.7860 |
| (0.116, 0.222, 0.026) | −0.5255 | −0.5225 | 0.7869 | 0.7877 |
| (0.11, 0.321, −0.096) | −0.5166 | −0.5161 | 0.7868 | 0.7867 |
| (0.141, 0.193, −0.176) | −0.5245 | −0.5253 | 0.7921 | 0.7928 |
| (0.097, 0.261, −0.464) | −0.5189 | −0.5187 | 0.7862 | 0.7861 |
| (0.116, 0.222, −0.474) | −0.5241 | −0.5230 | 0.7870 | 0.7878 |
| (0.11, 0.321, 0.404) | −0.5158 | −0.5165 | 0.7869 | 0.7868 |
| (0.141, 0.193, 0.324) | −0.5246 | −0.5255 | 0.7921 | 0.7928 |
| (0.097, −0.239, 0.035) | −0.4981 | −0.4974 | 0.8038 | 0.8038 |
| (0.116, −0.278, 0.026) | −0.4960 | −0.4984 | 0.8031 | 0.8032 |
| (0.11, −0.179, −0.096) | −0.5041 | −0.5024 | 0.8044 | 0.8049 |
| (0.141, −0.307, −0.176) | −0.4950 | −0.4986 | 0.8013 | 0.8011 |
| (0.497, 0.011, 0.035) | −0.5566 | −0.5566 | 0.7861 | 0.7862 |
| (−0.484, −0.028, 0.026) | −0.5565 | −0.5565 | 0.7871 | 0.7872 |
| (−0.49, 0.071, −0.096) | −0.5563 | −0.5563 | 0.7871 | 0.7877 |
| (−0.459, −0.057, −0.176) | −0.5564 | −0.5561 | 0.7914 | 0.7914 |
| (0.497, 0.011, −0.464) | −0.5557 | −0.5557 | 0.7861 | 0.7862 |
| (−0.484, −0.028, −0.474) | −0.5557 | −0.5557 | 0.7871 | 0.7872 |
| (−0.49, 0.071, 0.404) | −0.5555 | −0.5555 | 0.7870 | 0.7877 |
| (−0.459, −0.057, 0.324) | −0.5555 | −0.5557 | 0.7914 | 0.7914 |

Over all the bands, weighted by how near each level is to its edge, the root mean square miss is 2.1 meV. The series doesn't overshoot the calculated edges.

### Valleys and band edges

A valley is a minimum of a band's distance from the gap. Minima with a barrier of under 15 meV between them count as one valley, which is placed at a point of symmetry if it holds one, and its depth is that of its lowest point. These lie within 0.3 eV of their edge. Copies are those that symmetry makes, less any that are joined in that way, and more copies or bands hold more carriers at the same energy. Each band here holds one electron to a cell, since the two spins are counted apart.

| Carriers | k | Depth (eV) | Copies | Bands |
| --- | --- | --- | --- | --- |
| holes | (0, 0, 0.5) | 0.000 | 1 | 2 |
| holes | (0, 0.5, 0) | 0.040 | 1 | 4 |
| holes | (0, 0.5, 0.5) | 0.048 | 1 | 1 |
| holes | (0, 0.5, 0.5) | 0.072 | 1 | 2 |
| holes | (0.107, 0.042, 0) | 0.108 | 2 | 1 |
| holes | (0.107, 0.042, 0.5) | 0.109 | 2 | 1 |
| holes | (0.095, −0.417, 0.5) | 0.203 | 2 | 2 |
| holes | (0, 0.5, 0.5) | 0.234 | 1 | 2 |
| electrons | (0.5, 0, 0.5) | 0.000 | 1 | 1 |
| electrons | (0, 0, 0.5) | 0.023 | 1 | 1 |
| electrons | (0, 0, 0.5) | 0.100 | 1 | 1 |
| electrons | (0.5, 0.5, 0.5) | 0.174 | 1 | 1 |
| electrons | (0, 0, 0.5) | 0.198 | 1 | 1 |

The highest valence band is 0.08 eV wide among the calculated points, and the lowest conduction band 0.03 eV.

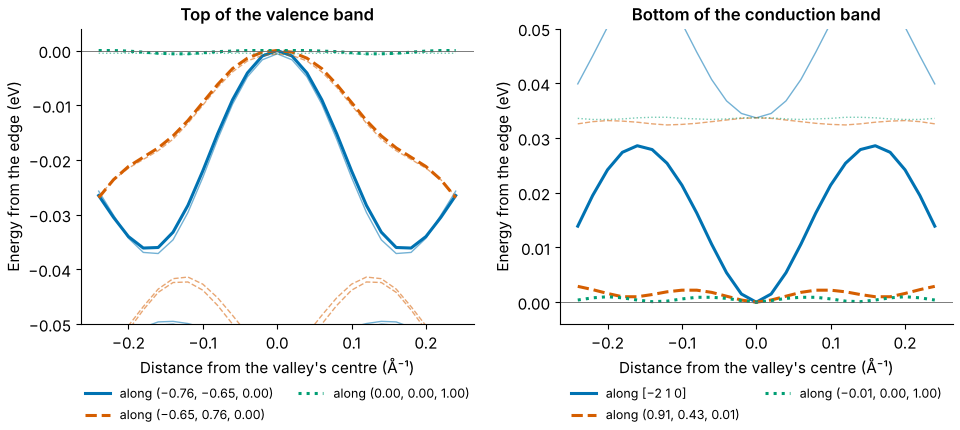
The interpolated bands of CuBPbBr7 (S4) near each edge, in r²SCAN+U, along the three principal axes of that side's conductivity. Thick lines are the band at the edge, and thin ones any of the next three that come into view. The two panels have their own scales.

The band at the holes' edge, in eV from that edge, through k = (0, 0, 0.5):

| Distance (Å⁻¹) | Along (−0.76, −0.65, 0.00) | Along (−0.65, 0.76, 0.00) | Along (0.00, 0.00, 1.00) |
| --- | --- | --- | --- |
| −0.24 | −0.0265 | −0.0269 | 0.0000 |
| −0.22 | −0.0305 | −0.0236 | 0.0000 |
| −0.20 | −0.0340 | −0.0212 | −0.0001 |
| −0.18 | −0.0361 | −0.0195 | −0.0003 |
| −0.16 | −0.0360 | −0.0178 | −0.0005 |
| −0.14 | −0.0332 | −0.0156 | −0.0006 |
| −0.12 | −0.0283 | −0.0128 | −0.0006 |
| −0.10 | −0.0220 | −0.0095 | −0.0004 |
| −0.08 | −0.0152 | −0.0062 | −0.0002 |
| −0.06 | −0.0090 | −0.0033 | −0.0001 |
| −0.04 | −0.0041 | −0.0014 | 0.0000 |
| −0.02 | −0.0010 | −0.0003 | 0.0000 |
| 0.00 | 0.0000 | 0.0000 | 0.0000 |
| 0.02 | −0.0010 | −0.0003 | 0.0000 |
| 0.04 | −0.0041 | −0.0014 | 0.0000 |
| 0.06 | −0.0090 | −0.0033 | −0.0001 |
| 0.08 | −0.0152 | −0.0062 | −0.0002 |
| 0.10 | −0.0220 | −0.0095 | −0.0004 |
| 0.12 | −0.0283 | −0.0128 | −0.0006 |
| 0.14 | −0.0332 | −0.0156 | −0.0006 |
| 0.16 | −0.0360 | −0.0178 | −0.0005 |
| 0.18 | −0.0361 | −0.0195 | −0.0003 |
| 0.20 | −0.0340 | −0.0212 | −0.0001 |
| 0.22 | −0.0305 | −0.0236 | 0.0000 |
| 0.24 | −0.0265 | −0.0269 | 0.0000 |

Its rise is its mean move away from the gap at ±0.04 Å⁻¹, and a parabola has m/mₑ = 3.81 eV Å² × k² over that rise. These masses are the fitted series' at this one point, and the next section's average over all the warm carriers. A rise that is smaller than the fit's miss of 2.1 meV gives only a rough one.

| Along | Rise (meV) | Mass (mₑ) |
| --- | --- | --- |
| (−0.76, −0.65, 0.00) | 4.10 | 1.5 |
| (−0.65, 0.76, 0.00) | 1.40 | 4.4 |
| (0.00, 0.00, 1.00) | 0.00 | flat |

The band at the electrons' edge, in eV from that edge, through k = (0.5, 0, 0.5):

| Distance (Å⁻¹) | Along [−2 1 0] | Along (0.91, 0.43, 0.01) | Along (−0.01, 0.00, 1.00) |
| --- | --- | --- | --- |
| −0.24 | 0.0139 | 0.0029 | 0.0004 |
| −0.22 | 0.0195 | 0.0023 | 0.0008 |
| −0.20 | 0.0242 | 0.0016 | 0.0010 |
| −0.18 | 0.0274 | 0.0010 | 0.0008 |
| −0.16 | 0.0286 | 0.0010 | 0.0004 |
| −0.14 | 0.0279 | 0.0014 | 0.0001 |
| −0.12 | 0.0254 | 0.0019 | 0.0002 |
| −0.10 | 0.0214 | 0.0022 | 0.0006 |
| −0.08 | 0.0163 | 0.0022 | 0.0009 |
| −0.06 | 0.0106 | 0.0018 | 0.0009 |
| −0.04 | 0.0054 | 0.0011 | 0.0007 |
| −0.02 | 0.0015 | 0.0004 | 0.0003 |
| 0.00 | 0.0000 | 0.0000 | 0.0000 |
| 0.02 | 0.0015 | 0.0004 | 0.0003 |
| 0.04 | 0.0054 | 0.0011 | 0.0007 |
| 0.06 | 0.0106 | 0.0018 | 0.0009 |
| 0.08 | 0.0163 | 0.0022 | 0.0009 |
| 0.10 | 0.0214 | 0.0022 | 0.0006 |
| 0.12 | 0.0254 | 0.0019 | 0.0002 |
| 0.14 | 0.0279 | 0.0014 | 0.0001 |
| 0.16 | 0.0286 | 0.0010 | 0.0004 |
| 0.18 | 0.0274 | 0.0010 | 0.0008 |
| 0.20 | 0.0242 | 0.0016 | 0.0010 |
| 0.22 | 0.0195 | 0.0023 | 0.0008 |
| 0.24 | 0.0139 | 0.0029 | 0.0004 |

Its rises and masses are found in the same way. A rise that is smaller than the fit's miss gives only a rough mass.

| Along | Rise (meV) | Mass (mₑ) |
| --- | --- | --- |
| [−2 1 0] | 5.40 | 1.1 |
| (0.91, 0.43, 0.01) | 1.10 | 5.5 |
| (−0.01, 0.00, 1.00) | 0.70 | 8.7 |

### Effective masses

The mass that counts for conduction averages over every valley and band that the carriers occupy. With one time τ between collisions, σ = ne²τ/m, so the calculated σ/τ and n give the tensor 1/m without any knowledge of τ.

For holes at 300 K, BoltzTraP2 returned these densities and conductivities, with σ/τ in 10¹⁶ S/(m s):

| Fermi level into the band (eV) | Holes per cm³ | xx | xy | xz | yy | yz | zz |
| --- | --- | --- | --- | --- | --- | --- | --- |
| −0.260 | 1.40×10¹⁶ | 0.0059 | 0.0012 | 0.0000 | 0.0054 | 0.0000 | 0.0000 |
| −0.240 | 3.04×10¹⁶ | 0.0127 | 0.0026 | 0.0000 | 0.0118 | 0.0000 | 0.0001 |
| −0.220 | 6.60×10¹⁶ | 0.0275 | 0.0057 | 0.0000 | 0.0256 | 0.0000 | 0.0001 |
| −0.200 | 1.43×10¹⁷ | 0.0596 | 0.0123 | 0.0001 | 0.0555 | 0.0000 | 0.0003 |
| −0.180 | 3.10×10¹⁷ | 0.1292 | 0.0267 | 0.0001 | 0.1202 | 0.0001 | 0.0006 |
| −0.160 | 6.72×10¹⁷ | 0.2799 | 0.0578 | 0.0003 | 0.2603 | 0.0001 | 0.0012 |
| −0.140 | 1.45×10¹⁸ | 0.6060 | 0.1251 | 0.0006 | 0.5635 | 0.0003 | 0.0027 |
| −0.120 | 3.15×10¹⁸ | 1.3107 | 0.2698 | 0.0013 | 1.2180 | 0.0006 | 0.0057 |
| −0.100 | 6.80×10¹⁸ | 2.8277 | 0.5787 | 0.0028 | 2.6239 | 0.0014 | 0.0124 |
| −0.080 | 1.46×10¹⁹ | 6.0679 | 1.2258 | 0.0061 | 5.6124 | 0.0030 | 0.0266 |
| −0.060 | 3.12×10¹⁹ | 12.8785 | 2.5306 | 0.0129 | 11.8289 | 0.0063 | 0.0566 |
| −0.040 | 6.56×10¹⁹ | 26.7548 | 4.9570 | 0.0272 | 24.2090 | 0.0131 | 0.1180 |

Between those rows, the 1.0×10¹⁷ holes per cm³ of a net doping of 10¹⁷ have this σ/τ, in the same unit:

```
    0.041673     0.008622     0.000041
    0.008622     0.038776     0.000020
    0.000041     0.000020     0.000182
```

Dividing by ne²/mₑ = 0.2818, also in that unit, gives 1/m in 1/mₑ:

```
    0.14789     0.03060     0.00015
    0.03060     0.13760     0.00007
    0.00015     0.00007     0.00065
```

Its principal masses are 5.8 along (0.76, 0.65, 0.00), 9.0 along (−0.65, 0.76, 0.00) and over 30 along (0.00, 0.00, 1.00). The conductivity mass of grains side by side is their harmonic mean, 10.5 mₑ. The Fermi level lies 0.209 eV from the edge, inside the gap, where one parabolic band of free electrons would hold 7.66×10¹⁵ per cm³. The density-of-states mass is therefore (1.00×10¹⁷/7.66×10¹⁵)^(2/3) = 5.54 mₑ.

With four different tenths of the k-points left out of the fit, though never the two at the edges, the conductivity mass is 10.89, 10.45, 11.20 and 10.16. Its largest change, 0.72 mₑ, is taken as the error from the sampling.

For electrons at 300 K, BoltzTraP2 returned these densities and conductivities, with σ/τ in 10¹⁶ S/(m s):

| Fermi level into the band (eV) | Electrons per cm³ | xx | xy | xz | yy | yz | zz |
| --- | --- | --- | --- | --- | --- | --- | --- |
| −0.274 | 1.10×10¹⁶ | 0.0010 | −0.0020 | 0.0000 | 0.0044 | 0.0000 | 0.0000 |
| −0.254 | 2.39×10¹⁶ | 0.0022 | −0.0044 | 0.0000 | 0.0095 | 0.0000 | 0.0000 |
| −0.234 | 5.17×10¹⁶ | 0.0049 | −0.0095 | 0.0000 | 0.0206 | 0.0000 | 0.0000 |
| −0.214 | 1.12×10¹⁷ | 0.0106 | −0.0206 | 0.0000 | 0.0447 | −0.0001 | 0.0001 |
| −0.194 | 2.43×10¹⁷ | 0.0229 | −0.0446 | 0.0001 | 0.0968 | −0.0001 | 0.0001 |
| −0.174 | 5.26×10¹⁷ | 0.0496 | −0.0966 | 0.0002 | 0.2097 | −0.0002 | 0.0003 |
| −0.154 | 1.14×10¹⁸ | 0.1074 | −0.2091 | 0.0003 | 0.4541 | −0.0005 | 0.0006 |
| −0.134 | 2.47×10¹⁸ | 0.2322 | −0.4521 | 0.0007 | 0.9816 | −0.0011 | 0.0012 |
| −0.114 | 5.33×10¹⁸ | 0.5004 | −0.9744 | 0.0015 | 2.1156 | −0.0024 | 0.0026 |
| −0.094 | 1.15×10¹⁹ | 1.0712 | −2.0865 | 0.0033 | 4.5297 | −0.0051 | 0.0056 |
| −0.074 | 2.44×10¹⁹ | 2.2616 | −4.4067 | 0.0069 | 9.5645 | −0.0108 | 0.0116 |
| −0.054 | 5.11×10¹⁹ | 4.6403 | −9.0479 | 0.0141 | 19.6288 | −0.0224 | 0.0235 |

Between those rows, the 1.0×10¹⁷ electrons per cm³ of a net doping of 10¹⁷ have this σ/τ, in the same unit:

```
    0.009429    -0.018361     0.000029
   -0.018361     0.039867    -0.000045
    0.000029    -0.000045     0.000049
```

Dividing by ne²/mₑ = 0.2818, also in that unit, gives 1/m in 1/mₑ:

```
    0.03346    -0.06516     0.00010
   -0.06516     0.14147    -0.00016
    0.00010    -0.00016     0.00017
```

Its principal masses are 5.8 along [−2 1 0], over 30 along (0.90, 0.43, 0.01) and over 30 along (−0.01, 0.00, 1.00). The conductivity mass of grains side by side is their harmonic mean, 17.1 mₑ. The Fermi level lies 0.217 eV from the edge, inside the gap, where one parabolic band of free electrons would hold 5.59×10¹⁵ per cm³. The density-of-states mass is therefore (1.00×10¹⁷/5.59×10¹⁵)^(2/3) = 6.84 mₑ.

With four different tenths of the k-points left out of the fit, though never the two at the edges, the conductivity mass is 17.35, 18.57, 17.65 and 18.01. Its largest change, 1.4 mₑ, is taken as the error from the sampling. BoltzTraP2's four fits and sums, for both carriers, took 35 s on 4 CPUs (AMD EPYC).

Hotter carriers reach further from the edge, where a band is no longer a parabola and other valleys begin:

| Carriers | T (K) | Lightest | Middle | Heaviest | Conductivity mass | Density-of-states mass |
| --- | --- | --- | --- | --- | --- | --- |
| holes | 300 | 5.75 | 8.95 | over 30 | 10.5 | 5.54 |
| holes | 600 | 7.00 | 12.2 | over 30 | 13.3 | 5.38 |
| holes | 900 | 7.93 | 16.3 | over 30 | 16.0 | 5.03 |
| electrons | 300 | 5.81 | over 30 | over 30 | 17.1 | 6.84 |
| electrons | 600 | 10.7 | over 30 | over 30 | over 30 | 4.76 |
| electrons | 900 | 16.1 | over 30 | over 30 | over 30 | 3.83 |

### Polarons

A carrier in a polar crystal polarises the ions round it, and drags that cloud along. The coupling comes from the gap between the electronic permittivity ε∞ and the static one ε₀, which were calculated with the infrared response:

```
    3.674    -0.279    -0.112
   -0.279     4.062    -0.057
   -0.112    -0.057     3.493
```

```
    9.329    -0.293    -0.022
   -0.293     6.752    -0.474
   -0.022    -0.474     4.802
```

For long waves along x, y and z the longitudinal modes are the zeros of ε(ω), and each contributes a part of 1/ε∞ − 1/ε₀, here divided by three for the mean over the directions. The strongest are:

| Wave along | Energy (meV) | Frequency (THz) | Part of 1/ε∞ − 1/ε₀ |
| --- | --- | --- | --- |
| x | 16.8 | 4.06 | 0.0310 |
| x | 11.0 | 2.67 | 0.0144 |
| y | 12.1 | 2.92 | 0.0109 |
| z | 20.2 | 4.88 | 0.0075 |
| y | 12.1 | 2.93 | 0.0056 |
| y | 29.1 | 7.03 | 0.0048 |
| y | 15.7 | 3.79 | 0.0036 |
| z | 15.8 | 3.82 | 0.0032 |
| x | 28.5 | 6.89 | 0.0025 |
| x | 9.1 | 2.20 | 0.0025 |
| y | 30.0 | 7.25 | 0.0012 |
| y | 102.3 | 24.73 | 0.0012 |
| z | 102.4 | 24.76 | 0.0011 |
| z | 2.8 | 0.67 | 0.0010 |
| z | 31.6 | 7.64 | 0.0010 |
| z | 102.6 | 24.81 | 0.0010 |
| z | 5.0 | 1.22 | 0.0010 |
| y | 12.1 | 2.93 | 0.0009 |
| z | 98.5 | 23.82 | 0.0008 |
| z | 15.8 | 3.83 | 0.0008 |
| z | 3.4 | 0.82 | 0.0007 |
| z | 98.4 | 23.79 | 0.0007 |
| z | 5.4 | 1.31 | 0.0007 |
| x | 97.7 | 23.63 | 0.0006 |
| z | 4.9 | 1.19 | 0.0006 |
| y | 19.6 | 4.73 | 0.0006 |
| y | 31.5 | 7.62 | 0.0005 |

All of them add up to 0.1137. They are replaced by the one phonon that a slow carrier would absorb as often, which is 14.1 meV at 300 K.

For holes, with their conductivity mass at 300 K, Fröhlich's coupling is α = (1/ε∞ − 1/ε₀) √(m Ry/ħω) = 0.1137 × √(10.5 × 13.606/0.0141) = 11.43. Feynman's model ties the carrier by a spring to a second particle that stands for the cloud, and chooses its two frequencies v and w, in units of ω, to make the energy least. At 0 K they are 16.75 and 1.15, which binds the polaron by 236 meV. At 300 K the free energy is least for 26.52 and 6.36. The length √(ħ/mω) is 7.2 Å, so the radius is 7.2 × √(3v/(2(v² − w²))) = 1.8 Å. That is under 5 Å, no more than a few bonds, so the continuum fails: its binding isn't to be believed, and its mass and mobility aren't given. Such a carrier is likely to trap itself on one site and move by hopping.

For electrons, with their conductivity mass at 300 K, Fröhlich's coupling is α = (1/ε∞ − 1/ε₀) √(m Ry/ħω) = 0.1137 × √(17.1 × 13.606/0.0141) = 14.60. Feynman's model ties the carrier by a spring to a second particle that stands for the cloud, and chooses its two frequencies v and w, in units of ω, to make the energy least. At 0 K they are 28.43 and 1.08, which binds the polaron by 360 meV. At 300 K the free energy is least for 36.83 and 4.90. The length √(ħ/mω) is 5.6 Å, so the radius is 5.6 × √(3v/(2(v² − w²))) = 1.1 Å. That is under 5 Å, no more than a few bonds, so the continuum fails: its binding isn't to be believed, and its mass and mobility aren't given. Such a carrier is likely to trap itself on one site and move by hopping.

| Carriers | T (K) | Phonon (meV) | α | v | w | Radius (Å) |
| --- | --- | --- | --- | --- | --- | --- |
| holes | 300 | 14.1 | 11.43 | 26.52 | 6.36 | 1.8 |
| holes | 600 | 14.2 | 11.40 | 38.62 | 16.13 | 1.6 |
| holes | 900 | 14.2 | 11.41 | 51.69 | 26.65 | 1.4 |
| electrons | 300 | 14.1 | 14.60 | 36.83 | 4.90 | 1.1 |
| electrons | 600 | 14.2 | 14.57 | 47.26 | 13.56 | 1.0 |
| electrons | 900 | 14.2 | 14.58 | 59.76 | 23.57 | 0.97 |

The model takes one round, parabolic band, with its mass at 300 K in every row, and one phonon, and leaves out the short-range pull of the lattice, which can trap a carrier even where the radius is large.

### The undoped crystal, and its dopants

A band holds carriers as N = 2(m kT/2πħ²)^(3/2) levels at its edge would, with m the density-of-states mass above. Heat then excites nᵢ = √(N_c N_v) exp(−E_g/2kT) of each kind. The gap is 1.264 eV, as these bands have it, and is kept at its value for atoms at rest.

| T (K) | N_c (per cm³) | N_v (per cm³) | E_g/2kT | nᵢ (per cm³) | Fermi level above the valence top (eV) |
| --- | --- | --- | --- | --- | --- |
| 300 | 4.49×10²⁰ | 3.28×10²⁰ | 24.46 | 9.18×10⁹ | 0.628 |
| 600 | 7.38×10²⁰ | 8.87×10²⁰ | 12.23 | 3.96×10¹⁵ | 0.637 |
| 900 | 9.76×10²⁰ | 1.47×10²¹ | 8.15 | 3.46×10¹⁷ | 0.648 |

A singly charged acceptor that kept the band's shape would hold one of its holes as a hydrogen atom does. With the mean static permittivity of 6.961, it is bound by 13.606 eV × 10.5/6.961² = 2940 meV, at a radius of 0.529 Å × 6.961/10.5 = 0.35 Å. That is under 5 Å, too small for this picture, so the real level depends on the dopant and is likely to be deep.

A singly charged donor that kept the band's shape would hold one of its electrons as a hydrogen atom does. With the mean static permittivity of 6.961, it is bound by 13.606 eV × 17.1/6.961² = 4810 meV, at a radius of 0.529 Å × 6.961/17.1 = 0.22 Å. That is under 5 Å, too small for this picture, so the real level depends on the dopant and is likely to be deep.

### Limits

A mass's error bar is its largest change when a tenth of the k-points is left out of the fit. That covers the sampling alone, and not the functional or the model. Spin–orbit coupling is left out of S4, though heavy elements make up much of a band edge in the run that relaxed the cell, so that side's mass is uncertain. Any open shell's filling is the one in which the run settled, and wasn't compared with others. No Boltzmann mobility is given. Moments that heat has disordered would scatter the carriers and change their bands, which this calculation leaves out. Whether the crystal can be doped is a question for its defects.

## The gap against temperature of CuBPbBr7 in polymorph S4

Structure: S4 (P1), 60 atoms
Spins: collinear, with opposed sublattices (Cu↑, Cu↑, Cu↑, Cu↓, Cu↓, Cu↑), held fully ordered at every temperature; U − J: Cu 3.1 eV, from the calculation of the Hubbard U

Atoms move even at 0 K, and that moves the band edges. The shift is found here by freezing the motion. In a supercell every phonon is given its root mean square amplitude at a temperature, with a random sign, and DFT gives the levels of that one arrangement. Each pattern of signs is calculated forward and reversed, which cancels every term that is odd in the displacements, and several patterns show how much is left of the cross terms between modes. The same signs serve at every temperature. Freezing the atoms is sound between levels that lie far more than a phonon's energy apart, and is rough for closer ones.

The levels are from VASP with r²SCAN+rVV10+U at a cutoff of 500 eV. The density is summed at the one wave vector (¼, ¼, ¼) of the supercell, which can split degenerate levels a little, and the wave vectors of the band edges are added with no weight. The weighted point alone sets the Fermi level, so the occupations that VASP prints at the others mean nothing, and the edges are found by counting bands. Only differences from the same supercell at rest are used. A single edge's shift is measured from the cell's mean electrostatic potential, and only the gap's is free of that reference.

### The magnetic state

The crystal's own cell was first run in r²SCAN+rVV10+U with its moment free, at 600 eV and on a 6×2×1 mesh. VASP's last line, and its levels at the edges, were:

```
   1 F= -.10193193E+04 E0= -.10193193E+04  d E =-.346831-129  mag=     2.0003
 spin component 1
 k-point     1 :       0.0000    0.0000    0.0000
  band No.  band energies     occupation
    261      -0.5384      1.00000
    262      -0.4869      1.00000
    263       0.8862      0.00000
    264       0.9938      0.00000
 spin component 2
 k-point     4 :       0.5000    0.0000    0.0000
  band No.  band energies     occupation
    259      -0.7477      1.00000
    260      -0.7160      1.00000
    261       0.7861      0.00000
    262       0.8201      0.00000
```

The moments within the atoms' spheres, in μB, are +0.56 on Cu, +0.56 on Cu, +0.56 on Cu, −0.55 on Cu, −0.55 on Cu and +0.56 on Cu, and the gap is 1.273 eV. Every supercell is held at this cell's net moment, 2 μB for each cell in it, and takes these edges' wave vectors. The supercells' energies can't be compared with this one, as their cutoff and wave vectors differ.

### The supercells and their phonons

A displaced supercell samples only the phonons whose waves fit it, so it should be wide in every direction. Among the multiples of the cell of its size, the roundest was taken. There is no smaller one to check it against.

| Supercell | Atoms | Rows, in the cell's vectors | Lengths (Å) | Volume (Å³) |
| --- | --- | --- | --- | --- |
| Main | 60 | 1 0 0; 0 1 0; 0 0 1 | 4.27, 18.61, 24.18 | 1865 |

The phonons come from PET-MAD, a potential learned from r²SCAN, which is the one meant here unless another is named, by displacements of 0.02 Å at DFT's lattice. Its atoms were first relaxed, and moved by at most 0.180 Å. The modes are then laid on DFT's own positions. The main supercell has 177 modes besides the translations, of which 1 lie under 0.25 THz or are imaginary and are given no amplitude. Their frequencies in THz are:

```
0.20 0.29 0.39 0.41 0.45 0.49 0.50 0.53 0.56 0.59 0.60 0.63 0.65 0.70 0.72 0.72
0.76 0.77 0.78 0.81 0.83 0.85 0.86 0.88 0.93 0.96 0.98 1.00 1.00 1.01 1.04 1.06
1.08 1.09 1.11 1.14 1.15 1.19 1.21 1.22 1.26 1.29 1.32 1.33 1.34 1.37 1.38 1.39
1.42 1.43 1.45 1.45 1.47 1.53 1.53 1.56 1.59 1.61 1.63 1.64 1.66 1.67 1.74 1.79
1.84 1.87 1.87 1.89 1.90 1.92 1.93 1.95 1.96 1.96 1.97 1.99 1.99 2.05 2.06 2.07
2.09 2.23 2.25 2.26 2.33 2.35 2.40 2.44 2.44 2.55 2.67 2.86 2.87 2.87 2.88 2.90
2.94 2.99 3.01 3.01 3.15 3.18 3.23 3.32 3.34 3.35 3.37 3.38 3.39 3.40 3.44 3.45
3.63 3.68 3.69 3.83 3.83 4.17 4.19 4.38 4.38 4.55 4.57 4.58 4.62 4.62 4.64 4.65
4.67 4.68 4.70 4.70 4.71 4.72 4.73 4.74 4.75 4.77 4.78 4.80 5.10 6.42 6.45 6.58
6.60 6.64 6.69 6.89 6.91 7.04 7.07 7.10 7.16 8.16 8.20 8.21 8.21 8.21 8.22 10.67
10.71 10.75 10.75 10.78 10.81 23.41 23.50 23.52 23.60 23.65 23.86 24.47 24.55 24.94 24.96 25.01
25.04
```

A mode of angular frequency ω has the mean square amplitude σ² = (ħ/2ω) coth(ħω/2kT), in coordinates weighted by the square root of the mass. Summed over the modes, that gives each element's root mean square displacement along one axis, in pm:

| T (K) | B | Cu | Br | Pb |
| --- | --- | --- | --- | --- |
| 0 | 7.1 | 5.8 | 6.1 | 4.6 |
| 75 | 11.8 | 10.2 | 11.4 | 9.5 |
| 150 | 15.8 | 14.0 | 15.9 | 13.4 |
| 300 | 21.8 | 19.7 | 22.3 | 18.8 |
| 600 | 30.5 | 27.8 | 31.5 | 26.6 |

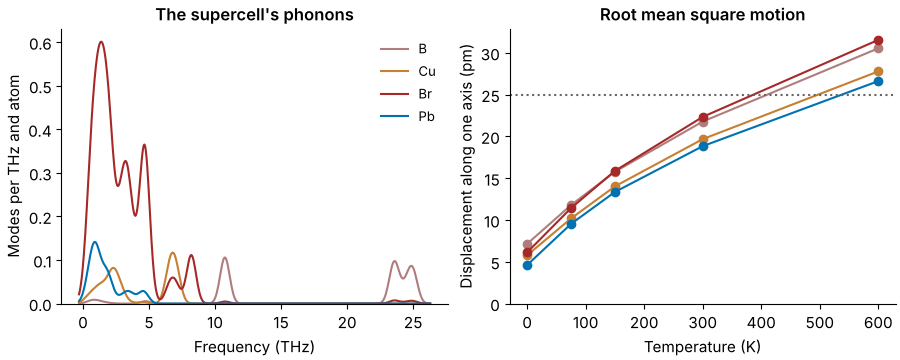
The phonons from which the supercell of 60 atoms is displaced, divided among the elements by their shares of each mode's kinetic energy (left), and each element's harmonic motion (right). Temperatures at which any element passes the dotted line aren't used.

Harmonic motion is taken as a guide only up to 25 pm, and the supercells are displaced as at 0, 150 and 300 K.

### The main supercell, of 60 atoms

At rest its 522 electrons fill 262 and 260 bands in the two spins. VASP's settings, its cycles and its levels round the gap were:

```
ENCUT = 500
EDIFF = 1.8e-05
NBANDS = 316
ISMEAR = 0
SIGMA = 0.02
ISPIN = 2
NUPDOWN = 2
LDAU = True
LDAUL = -1 2 -1 -1
LDAUU = 0.0 3.1 0.0 0.0
METAGGA = R2SCAN
LUSE_VDW = True
BPARAM = 11.95
CPARAM = 0.0093
ISYM = -1
```

```
       N       E                     dE             d eps       ncg     rms          rms(c)
DAV:   1     0.812806527988E+04    0.81281E+04   -0.22268E+05  4590   0.166E+03
DAV:   2     0.925402942936E+03   -0.72027E+04   -0.68117E+04  4560   0.630E+02
DAV:   3    -0.783155790230E+03   -0.17086E+04   -0.15844E+04  7110   0.441E+02
DAV:   4    -0.110099414080E+04   -0.31784E+03   -0.30475E+03  7920   0.230E+02
DAV:   5    -0.113414826291E+04   -0.33154E+02   -0.32277E+02  7920   0.125E+02
DAV:   6    -0.113777685684E+04   -0.36286E+01   -0.35718E+01  7920   0.378E+01    0.215E+01
DAV:   7    -0.102077212146E+04    0.11700E+03   -0.82055E+01  6360   0.105E+02    0.116E+01
DAV:   8    -0.102023450609E+04    0.53762E+00   -0.85362E+00  7395   0.169E+01    0.934E+00
DAV:   9    -0.101979263799E+04    0.44187E+00   -0.54838E+00  7500   0.167E+01    0.453E+00
DAV:  10    -0.102007554576E+04   -0.28291E+00   -0.24156E+00  7500   0.191E+01    0.238E+00
DAV:  11    -0.102014368772E+04   -0.68142E-01   -0.39329E-01  7725   0.379E+00    0.204E+00
DAV:  12    -0.102015114542E+04   -0.74577E-02   -0.25861E-01  6645   0.847E+00    0.671E-01
DAV:  13    -0.102016163825E+04   -0.10493E-01   -0.74750E-02  7350   0.225E+00    0.375E-01
DAV:  14    -0.102016251409E+04   -0.87584E-03   -0.21326E-02  7305   0.219E+00    0.170E-01
DAV:  15    -0.102016209108E+04    0.42301E-03   -0.33528E-03  7350   0.451E-01    0.973E-02
DAV:  16    -0.102016159626E+04    0.49482E-03   -0.13092E-03  6870   0.198E-01    0.462E-02
DAV:  17    -0.102016144556E+04    0.15070E-03   -0.42032E-04  6510   0.183E-01    0.251E-02
DAV:  18    -0.102016130255E+04    0.14301E-03   -0.31331E-05  3600   0.168E-01    0.192E-02
DAV:  19    -0.102016121236E+04    0.90192E-04   -0.33906E-04  5700   0.208E-01    0.165E-02
DAV:  20    -0.102016121461E+04   -0.22503E-05   -0.39605E-04  5685   0.107E-01    0.131E-02
DAV:  21    -0.102016120119E+04    0.13423E-04   -0.27512E-05  3645   0.372E-02
   1 F= -.10201612E+04 E0= -.10201612E+04  d E =0.000000E+00  mag=     2.0001
```

```
 spin component 2
 k-point     2 :       0.0000    0.0000    0.0000
  band No.  band energies     occupation
    255      -0.7320      1.00000
    256      -0.6359      1.00000
    257      -0.6324      1.00000
    258      -0.5495      1.00000
    259      -0.5443      1.00000
    260      -0.4894      1.00000
    261       0.7640      0.00000
    262       0.7877      0.00000
    263       0.9636      0.00000
    264       1.1568      0.00000
    265       2.7194      0.00000
    266       2.7351      0.00000
```

In the supercell's zone the valence edge lies at Γ in spin 2 (the other spin's is within 10 meV), and the conduction edge at Γ in spin 2. The gap at rest is 0.7640 − (−0.4894) = 1.2534 eV, the energy is −1020.1612 eV, and the root mean square force 0.040 eV/Å.

Vibrations mix levels that are closer than a phonon's energy, which here reaches 104 meV. So each edge is followed as the mean of a group of levels, cut off at the widest spacing that starts within 100 meV of the edge and ends beyond 35 meV. That is the mean of 3 levels within 0.060 eV for the valence edge, at −0.5277 eV, and the mean of 2 levels within 0.024 eV for the conduction edge, at 0.7758 eV. Their separation at rest is 1.3036 eV, and its change is taken as the gap's shift.

#### Main supercell at 0 K

Pattern 1, forward: 22 cycles, energy −1019.2754 eV, root mean square force 0.423 eV/Å.

```
 spin component 2
 k-point     2 :       0.0000    0.0000    0.0000
  band No.  band energies     occupation
    255      -0.7239      1.00000
    256      -0.6379      1.00000
    257      -0.5933      1.00000
    258      -0.5594      1.00000
    259      -0.4921      1.00000
    260      -0.4408      1.00000
    261       0.6326      0.00000
    262       0.8208      0.00000
    263       0.9297      0.00000
    264       1.1568      0.00000
    265       2.7368      0.00000
    266       2.7573      0.00000
```

Pattern 1, reversed: 22 cycles, energy −1019.2706 eV, root mean square force 0.432 eV/Å.

```
 spin component 2
 k-point     2 :       0.0000    0.0000    0.0000
  band No.  band energies     occupation
    255      -0.6893      1.00000
    256      -0.6789      1.00000
    257      -0.5769      1.00000
    258      -0.5465      1.00000
    259      -0.5201      1.00000
    260      -0.4474      1.00000
    261       0.6785      0.00000
    262       0.8976      0.00000
    263       0.9529      0.00000
    264       1.2140      0.00000
    265       2.6803      0.00000
    266       2.6959      0.00000
```

Pattern 2, forward: 22 cycles, energy −1019.2938 eV, root mean square force 0.441 eV/Å.

```
 spin component 2
 k-point     2 :       0.0000    0.0000    0.0000
  band No.  band energies     occupation
    255      -0.6963      1.00000
    256      -0.6400      1.00000
    257      -0.6147      1.00000
    258      -0.5443      1.00000
    259      -0.5113      1.00000
    260      -0.4243      1.00000
    261       0.6873      0.00000
    262       0.8749      0.00000
    263       0.9385      0.00000
    264       1.1837      0.00000
    265       2.6938      0.00000
    266       2.7215      0.00000
```

Pattern 2, reversed: 22 cycles, energy −1019.2236 eV, root mean square force 0.428 eV/Å.

```
 spin component 2
 k-point     2 :       0.0000    0.0000    0.0000
  band No.  band energies     occupation
    255      -0.6740      1.00000
    256      -0.6401      1.00000
    257      -0.5822      1.00000
    258      -0.5281      1.00000
    259      -0.5181      1.00000
    260      -0.4240      1.00000
    261       0.6181      0.00000
    262       0.8469      0.00000
    263       0.9039      0.00000
    264       1.1652      0.00000
    265       2.7163      0.00000
    266       2.7281      0.00000
```

Pattern 3, forward: 22 cycles, energy −1019.2498 eV, root mean square force 0.424 eV/Å.

```
 spin component 2
 k-point     2 :       0.0000    0.0000    0.0000
  band No.  band energies     occupation
    255      -0.7288      1.00000
    256      -0.6722      1.00000
    257      -0.5938      1.00000
    258      -0.5000      1.00000
    259      -0.4171      1.00000
    260      -0.3316      1.00000
    261       0.7003      0.00000
    262       0.7881      0.00000
    263       0.9818      0.00000
    264       1.1956      0.00000
    265       2.7451      0.00000
    266       2.8063      0.00000
```

Pattern 3, reversed: 22 cycles, energy −1019.3012 eV, root mean square force 0.440 eV/Å.

```
 spin component 2
 k-point     2 :       0.0000    0.0000    0.0000
  band No.  band energies     occupation
    255      -0.7101      1.00000
    256      -0.6721      1.00000
    257      -0.6291      1.00000
    258      -0.5797      1.00000
    259      -0.4975      1.00000
    260      -0.4325      1.00000
    261       0.6625      0.00000
    262       0.8163      0.00000
    263       0.9518      0.00000
    264       1.1362      0.00000
    265       2.5956      0.00000
    266       2.6278      0.00000
```

| Pattern | Separation, forward (eV) | Reversed (eV) | Their mean (eV) | Less that at rest (meV) | Valence edge's shift (meV) | Conduction edge's shift (meV) |
| --- | --- | --- | --- | --- | --- | --- |
| 1 | 1.2241 | 1.2927 | 1.2584 | −45.2 | +26.7 | −18.5 |
| 2 | 1.2744 | 1.2226 | 1.2485 | −55.1 | +36.1 | −19.1 |
| 3 | 1.1604 | 1.2426 | 1.2015 | −102.0 | +68.0 | −34.0 |

The mean shift of the gap is −67.4 meV, with a standard error of 17.5 meV over the 3 patterns.

#### Main supercell at 150 K

Pattern 1, forward: 22 cycles, energy −1018.5215 eV, root mean square force 0.444 eV/Å.

```
 spin component 2
 k-point     2 :       0.0000    0.0000    0.0000
  band No.  band energies     occupation
    255      -0.6913      1.00000
    256      -0.6144      1.00000
    257      -0.5446      1.00000
    258      -0.5232      1.00000
    259      -0.4508      1.00000
    260      -0.3898      1.00000
    261       0.5774      0.00000
    262       0.8056      0.00000
    263       0.9053      0.00000
    264       1.1824      0.00000
    265       2.7585      0.00000
    266       2.7888      0.00000
```

Pattern 1, reversed: 21 cycles, energy −1018.4769 eV, root mean square force 0.468 eV/Å.

```
 spin component 2
 k-point     2 :       0.0000    0.0000    0.0000
  band No.  band energies     occupation
    255      -0.6770      1.00000
    256      -0.6358      1.00000
    257      -0.5644      1.00000
    258      -0.5586      1.00000
    259      -0.4814      1.00000
    260      -0.3984      1.00000
    261       0.6439      0.00000
    262       0.9483      0.00000
    263       0.9879      0.00000
    264       1.2505      0.00000
    265       2.6294      0.00000
    266       2.6712      0.00000
```

Pattern 2, forward: 23 cycles, energy −1018.5231 eV, root mean square force 0.469 eV/Å.

```
 spin component 2
 k-point     2 :       0.0000    0.0000    0.0000
  band No.  band energies     occupation
    255      -0.6756      1.00000
    256      -0.6239      1.00000
    257      -0.6062      1.00000
    258      -0.5339      1.00000
    259      -0.4892      1.00000
    260      -0.3633      1.00000
    261       0.6526      0.00000
    262       0.8906      0.00000
    263       0.9320      0.00000
    264       1.1959      0.00000
    265       2.6711      0.00000
    266       2.7008      0.00000
```

Pattern 2, reversed: 22 cycles, energy −1018.4459 eV, root mean square force 0.462 eV/Å.

```
 spin component 2
 k-point     2 :       0.0000    0.0000    0.0000
  band No.  band energies     occupation
    255      -0.6258      1.00000
    256      -0.6006      1.00000
    257      -0.5409      1.00000
    258      -0.4866      1.00000
    259      -0.4395      1.00000
    260      -0.3622      1.00000
    261       0.5451      0.00000
    262       0.7943      0.00000
    263       0.8644      0.00000
    264       1.1507      0.00000
    265       2.6938      0.00000
    266       2.7151      0.00000
```

Pattern 3, forward: 22 cycles, energy −1018.4952 eV, root mean square force 0.452 eV/Å.

```
 spin component 2
 k-point     2 :       0.0000    0.0000    0.0000
  band No.  band energies     occupation
    255      -0.6990      1.00000
    256      -0.6703      1.00000
    257      -0.5871      1.00000
    258      -0.4585      1.00000
    259      -0.3384      1.00000
    260      -0.1692      0.99993
    261       0.6695      0.00000
    262       0.7770      0.00000
    263       0.9935      0.00000
    264       1.1830      0.00000
    265       2.7001      0.00000
    266       2.8206      0.00000
```

Pattern 3, reversed: 22 cycles, energy −1018.5515 eV, root mean square force 0.473 eV/Å.

```
 spin component 2
 k-point     2 :       0.0000    0.0000    0.0000
  band No.  band energies     occupation
    255      -0.6837      1.00000
    256      -0.6158      1.00000
    257      -0.5609      1.00000
    258      -0.5484      1.00000
    259      -0.3941      1.00000
    260      -0.3608      1.00000
    261       0.6093      0.00000
    262       0.8112      0.00000
    263       0.9378      0.00000
    264       1.1018      0.00000
    265       2.5326      0.00000
    266       2.5742      0.00000
```

| Pattern | Separation, forward (eV) | Reversed (eV) | Their mean (eV) | Less that at rest (meV) | Valence edge's shift (meV) | Conduction edge's shift (meV) |
| --- | --- | --- | --- | --- | --- | --- |
| 1 | 1.1461 | 1.2756 | 1.2108 | −92.7 | +60.7 | −32.0 |
| 2 | 1.2337 | 1.0991 | 1.1664 | −137.1 | +82.0 | −55.2 |
| 3 | 1.0453 | 1.1447 | 1.0950 | −208.6 | +149.5 | −59.1 |

The mean shift of the gap is −146.2 meV, with a standard error of 33.7 meV over the 3 patterns.

#### Main supercell at 300 K

Pattern 1, forward: 23 cycles, energy −1017.3158 eV, root mean square force 0.517 eV/Å.

```
 spin component 2
 k-point     2 :       0.0000    0.0000    0.0000
  band No.  band energies     occupation
    255      -0.6029      1.00000
    256      -0.5870      1.00000
    257      -0.5051      1.00000
    258      -0.4699      1.00000
    259      -0.4160      1.00000
    260      -0.3328      1.00000
    261       0.5092      0.00000
    262       0.7878      0.00000
    263       0.8678      0.00000
    264       1.2167      0.00000
    265       2.7550      0.00000
    266       2.8093      0.00000
```

Pattern 1, reversed: 21 cycles, energy −1017.2236 eV, root mean square force 0.539 eV/Å.

```
 spin component 2
 k-point     2 :       0.0000    0.0000    0.0000
  band No.  band energies     occupation
    255      -0.6373      1.00000
    256      -0.5907      1.00000
    257      -0.5525      1.00000
    258      -0.4890      1.00000
    259      -0.4229      1.00000
    260      -0.2980      1.00000
    261       0.5868      0.00000
    262       0.9754      0.00000
    263       1.0323      0.00000
    264       1.2851      0.00000
    265       2.5849      0.00000
    266       2.6416      0.00000
```

Pattern 2, forward: 22 cycles, energy −1017.2664 eV, root mean square force 0.548 eV/Å.

```
 spin component 2
 k-point     2 :       0.0000    0.0000    0.0000
  band No.  band energies     occupation
    255      -0.6560      1.00000
    256      -0.5898      1.00000
    257      -0.5709      1.00000
    258      -0.5115      1.00000
    259      -0.4425      1.00000
    260      -0.3066      1.00000
    261       0.5995      0.00000
    262       0.8439      0.00000
    263       0.9615      0.00000
    264       1.2074      0.00000
    265       2.6302      0.00000
    266       2.6768      0.00000
```

Pattern 2, reversed: 23 cycles, energy −1017.2131 eV, root mean square force 0.541 eV/Å.

```
 spin component 2
 k-point     2 :       0.0000    0.0000    0.0000
  band No.  band energies     occupation
    255      -0.5532      1.00000
    256      -0.5286      1.00000
    257      -0.4841      1.00000
    258      -0.4419      1.00000
    259      -0.3515      1.00000
    260      -0.2849      1.00000
    261       0.4575      0.00000
    262       0.7293      0.00000
    263       0.8236      0.00000
    264       1.1581      0.00000
    265       2.6538      0.00000
    266       2.7032      0.00000
```

Pattern 3, forward: 22 cycles, energy −1017.2641 eV, root mean square force 0.526 eV/Å.

```
 spin component 2
 k-point     2 :       0.0000    0.0000    0.0000
  band No.  band energies     occupation
    255      -0.6472      1.00000
    256      -0.6005      1.00000
    257      -0.5649      1.00000
    258      -0.3961      1.00000
    259      -0.2492      1.00000
    260       0.0381      1.00000
    261       0.6088      0.00000
    262       0.7610      0.00000
    263       0.9962      0.00000
    264       1.1640      0.00000
    265       2.6372      0.00000
    266       2.7830      0.00000
```

Pattern 3, reversed: 21 cycles, energy −1017.3635 eV, root mean square force 0.544 eV/Å.

```
 spin component 2
 k-point     2 :       0.0000    0.0000    0.0000
  band No.  band energies     occupation
    255      -0.6376      1.00000
    256      -0.5376      1.00000
    257      -0.5064      1.00000
    258      -0.4791      1.00000
    259      -0.2798      1.00000
    260      -0.2568      1.00000
    261       0.5353      0.00000
    262       0.7916      0.00000
    263       0.9279      0.00000
    264       1.0693      0.00000
    265       2.4501      0.00000
    266       2.5040      0.00000
```

| Pattern | Separation, forward (eV) | Reversed (eV) | Their mean (eV) | Less that at rest (meV) | Valence edge's shift (meV) | Conduction edge's shift (meV) |
| --- | --- | --- | --- | --- | --- | --- |
| 1 | 1.0547 | 1.1844 | 1.1196 | −184.0 | +123.0 | −61.0 |
| 2 | 1.1419 | 0.9528 | 1.0474 | −256.2 | +137.9 | −118.3 |
| 3 | 0.8873 | 1.0020 | 0.9447 | −358.9 | +257.3 | −101.7 |

The mean shift of the gap is −266.4 meV, with a standard error of 50.7 meV over the 3 patterns.

### Wider groups of levels

Displacements also make the edge's levels repel those a little further out. That narrows the gap in the real crystal too, but a supercell holds only a few of those levels, and one that happens to lie close can push far too hard. In a flat band the outermost level is also just that of the site which the displacements favour most. The mean of a wider group, cut off at the widest spacing between 0.15 and 0.35 eV from the edge, has none of these effects among its own levels, real or not, though it keeps those with deeper ones, and may take in other bands that move differently. Its difference from the edge's own shift is counted as an error. In the main supercell the wide groups have 5 and 3 of the valence and conduction levels, whose means lie 1.4087 eV apart at rest.

| Supercell | T (K) | Pattern | Separation, forward (eV) | Reversed (eV) | Their mean less that at rest (meV) |
| --- | --- | --- | --- | --- | --- |
| Main | 0 | 1 | 1.3391 | 1.3970 | −40.7 |
| Main | 0 | 2 | 1.3805 | 1.3281 | −54.4 |
| Main | 0 | 3 | 1.3263 | 1.3724 | −59.4 |
| Main | 150 | 1 | 1.2673 | 1.3878 | −81.2 |
| Main | 150 | 2 | 1.3484 | 1.2206 | −124.3 |
| Main | 150 | 3 | 1.2580 | 1.2821 | −138.7 |
| Main | 300 | 1 | 1.1838 | 1.3355 | −149.1 |
| Main | 300 | 2 | 1.2859 | 1.0883 | −221.6 |
| Main | 300 | 3 | 1.1432 | 1.1635 | −255.4 |

### The amplitudes against DFT's forces

The displaced supercells also test the amplitudes. DFT's forces F do the work W = −F·u against the displacements u, which for harmonic motion is twice the energy E above rest. So 2E − W/2 is the quadratic part of DFT's energy, which should equal the potential's harmonic energy, and W/2 − E is the quartic part.

| T (K) | Pattern | Potential's harmonic energy (eV) | E, mean of the pair (eV) | W, mean of the pair (eV) | Quadratic part (eV) | Quartic part (eV) |
| --- | --- | --- | --- | --- | --- | --- |
| 0 | 1 | 0.834 | 0.888 | 1.779 | 0.887 | 0.001 |
| 0 | 2 | 0.834 | 0.903 | 1.813 | 0.899 | 0.004 |
| 0 | 3 | 0.834 | 0.886 | 1.777 | 0.883 | 0.003 |
| 150 | 1 | 1.495 | 1.662 | 3.387 | 1.630 | 0.032 |
| 150 | 2 | 1.495 | 1.677 | 3.431 | 1.638 | 0.039 |
| 150 | 3 | 1.495 | 1.638 | 3.342 | 1.605 | 0.033 |
| 300 | 1 | 2.504 | 2.891 | 6.038 | 2.764 | 0.127 |
| 300 | 2 | 2.504 | 2.921 | 6.108 | 2.789 | 0.133 |
| 300 | 3 | 2.504 | 2.847 | 5.984 | 2.703 | 0.145 |

The mean work over twice the potential's mean harmonic energy is r = 1.073 at 0 K, r = 1.133 at 150 K and r = 1.206 at 300 K. A ratio above 1, from either part, means that DFT's own amplitudes would be smaller. Their squares, and with them the shift, go as 1/√r at 0 K and nearer to 1/r when warm.

### Polar waves longer than the supercell

A periodic supercell holds no wave longer than itself, and so misses the long-range field of those longitudinal optical phonons, which binds a free electron and a free hole. That part is added by Fröhlich's model, to lowest order, over a sphere of wave vectors with the volume of the supercell's zone. Its radius is q = (6π²/1865)^(1/3) = 0.3166 Å⁻¹. A phonon of energy ħω and strength s moves an edge of mass m into the gap by s (e²k/π) [(n + 1) arctan(q/k) + (n/2) ln|(q − k)/(q + k)|], where k = √(2mω/ħ), n is its Bose occupation and e² = 14.400 eV Å. The second term, for absorption, works against the first, so this part need not grow on warming. Its singularity at q = k is rounded off over a tenth of k.

The phonons and strengths are the poles of the inverse of the direction-averaged permittivity, from this structure's Born charges, modes at Γ and electronic permittivity, ε∞ = 3.743. Those three are taken from the calculation of the permittivity and Born charges, by perturbation theory and finite displacements. The strengths add up to 0.1205, which is 1/ε∞ less the inverse of the static permittivity. The bands' curvatures are second differences of VASP's r²SCAN levels in the relaxed structure, at each edge and 0.05 Å⁻¹ to either side of it:

| Inverse mass (1/mₑ) | Along x | Along y | Along z |
| --- | --- | --- | --- |
| Holes | 0.651 | 2.583 | 0.000 |
| Electrons | 0.189 | 0.672 | 0.000 |

The masses are the inverses of these, and are capped at 50 electron masses. An inverse mass under 0.1 means that the level moves by under 1 meV over that step, or the wrong way, so it shows little more than that the band is flat there. The formula is averaged over 400 directions d, along each of which the inverse mass is the sum of d²/m over x, y and z. Those masses are from a run without a U that started from parallel spins, and the permittivity has its own calculation's spin order and U, so they need not be of the supercell's electronic state.

| Phonon (meV) | Strength s | Hole at 0 K (meV) | Electron at 0 K (meV) | Hole at 150 K (meV) | Electron at 150 K (meV) | Hole at 300 K (meV) | Electron at 300 K (meV) |
| --- | --- | --- | --- | --- | --- | --- | --- |
| 1.23 | 0.0001 | 0.0 | 0.0 | 0.2 | 0.3 | 0.3 | 0.5 |
| 2.47 | 0.0001 | 0.0 | 0.1 | 0.2 | 0.3 | 0.3 | 0.5 |
| 2.76 | 0.0007 | 0.2 | 0.3 | 0.7 | 1.2 | 1.4 | 2.2 |
| 3.05 | 0.0009 | 0.2 | 0.3 | 0.9 | 1.4 | 1.7 | 2.6 |
| 3.30 | 0.0001 | 0.0 | 0.0 | 0.1 | 0.2 | 0.2 | 0.3 |
| 3.38 | 0.0004 | 0.1 | 0.2 | 0.4 | 0.6 | 0.7 | 1.1 |
| 3.43 | 0.0001 | 0.0 | 0.1 | 0.1 | 0.2 | 0.2 | 0.3 |
| 4.76 | 0.0001 | 0.0 | 0.0 | 0.1 | 0.1 | 0.2 | 0.2 |
| 4.88 | 0.0006 | 0.2 | 0.3 | 0.5 | 0.7 | 0.8 | 1.2 |
| 4.95 | 0.0002 | 0.1 | 0.1 | 0.2 | 0.2 | 0.3 | 0.4 |
| 5.01 | 0.0003 | 0.1 | 0.1 | 0.2 | 0.3 | 0.4 | 0.6 |
| 5.30 | 0.0004 | 0.1 | 0.2 | 0.3 | 0.4 | 0.5 | 0.8 |
| 5.42 | 0.0002 | 0.1 | 0.1 | 0.2 | 0.2 | 0.3 | 0.4 |
| 7.99 | 0.0002 | 0.1 | 0.1 | 0.1 | 0.2 | 0.2 | 0.3 |
| 8.20 | 0.0005 | 0.2 | 0.3 | 0.3 | 0.5 | 0.5 | 0.7 |
| 8.56 | 0.0076 | 2.7 | 4.4 | 5.0 | 7.3 | 8.1 | 11.4 |
| 8.58 | 0.0037 | 1.3 | 2.2 | 2.5 | 3.6 | 4.0 | 5.6 |
| 8.68 | 0.0009 | 0.3 | 0.5 | 0.6 | 0.8 | 0.9 | 1.3 |
| 8.69 | 0.0005 | 0.2 | 0.3 | 0.3 | 0.5 | 0.5 | 0.7 |
| 8.83 | 0.0002 | 0.1 | 0.1 | 0.1 | 0.2 | 0.2 | 0.3 |
| 9.72 | 0.0013 | 0.5 | 0.8 | 0.8 | 1.2 | 1.3 | 1.8 |
| 9.83 | 0.0010 | 0.4 | 0.6 | 0.6 | 0.9 | 1.0 | 1.4 |
| 10.00 | 0.0003 | 0.1 | 0.2 | 0.2 | 0.3 | 0.3 | 0.5 |
| 11.22 | 0.0343 | 13.8 | 22.0 | 21.3 | 30.7 | 32.8 | 44.1 |
| 14.25 | 0.0002 | 0.1 | 0.1 | 0.1 | 0.1 | 0.1 | 0.2 |
| 14.64 | 0.0052 | 2.3 | 3.7 | 3.1 | 4.5 | 4.5 | 5.9 |
| 14.71 | 0.0055 | 2.4 | 3.9 | 3.3 | 4.7 | 4.7 | 6.2 |
| 15.77 | 0.0001 | 0.1 | 0.1 | 0.1 | 0.1 | 0.1 | 0.1 |
| 15.82 | 0.0056 | 2.6 | 4.1 | 3.4 | 4.8 | 4.8 | 6.2 |
| 15.86 | 0.0137 | 6.3 | 9.9 | 8.1 | 11.7 | 11.5 | 15.0 |
| 15.89 | 0.0050 | 2.3 | 3.6 | 3.0 | 4.3 | 4.2 | 5.5 |
| 19.21 | 0.0002 | 0.1 | 0.1 | 0.1 | 0.1 | 0.1 | 0.2 |
| 19.45 | 0.0002 | 0.1 | 0.1 | 0.1 | 0.2 | 0.1 | 0.2 |
| 19.46 | 0.0003 | 0.1 | 0.2 | 0.2 | 0.2 | 0.2 | 0.3 |
| 19.70 | 0.0059 | 3.0 | 4.6 | 3.5 | 5.0 | 4.7 | 6.0 |
| 19.73 | 0.0007 | 0.3 | 0.5 | 0.4 | 0.6 | 0.5 | 0.7 |
| 19.79 | 0.0035 | 1.8 | 2.7 | 2.1 | 3.0 | 2.8 | 3.6 |
| 28.16 | 0.0005 | 0.3 | 0.4 | 0.3 | 0.4 | 0.3 | 0.4 |
| 28.40 | 0.0002 | 0.1 | 0.2 | 0.1 | 0.2 | 0.1 | 0.2 |
| 28.61 | 0.0087 | 5.0 | 7.5 | 5.4 | 7.7 | 6.5 | 8.3 |
| 28.72 | 0.0003 | 0.2 | 0.3 | 0.2 | 0.3 | 0.3 | 0.3 |
| 29.89 | 0.0007 | 0.4 | 0.6 | 0.4 | 0.6 | 0.5 | 0.7 |
| 31.23 | 0.0001 | 0.1 | 0.1 | 0.1 | 0.1 | 0.1 | 0.1 |
| 31.54 | 0.0021 | 1.2 | 1.8 | 1.3 | 1.9 | 1.5 | 2.0 |
| 45.08 | 0.0001 | 0.1 | 0.1 | 0.1 | 0.1 | 0.1 | 0.1 |
| 45.16 | 0.0002 | 0.1 | 0.2 | 0.1 | 0.2 | 0.1 | 0.2 |
| 96.82 | 0.0002 | 0.1 | 0.2 | 0.1 | 0.2 | 0.1 | 0.2 |
| 97.35 | 0.0001 | 0.1 | 0.1 | 0.1 | 0.1 | 0.1 | 0.1 |
| 97.99 | 0.0026 | 2.2 | 2.9 | 2.2 | 2.9 | 2.2 | 2.9 |
| 98.46 | 0.0001 | 0.1 | 0.1 | 0.1 | 0.1 | 0.1 | 0.1 |
| 102.05 | 0.0033 | 2.8 | 3.8 | 2.8 | 3.8 | 2.9 | 3.7 |
| 102.52 | 0.0001 | 0.1 | 0.1 | 0.1 | 0.1 | 0.1 | 0.1 |
| 102.64 | 0.0002 | 0.2 | 0.2 | 0.2 | 0.2 | 0.2 | 0.2 |
| 102.99 | 0.0003 | 0.3 | 0.4 | 0.3 | 0.4 | 0.3 | 0.4 |
| Sum | 0.1205 | 55.5 | 85.9 | 77.1 | 110.9 | 111.2 | 149.2 |

Both edges move into the gap, so its shift is minus their sum. A band isn't parabolic over the whole sphere, so the sum is repeated with every mass halved and doubled, and the larger change is its error bar.

| T (K) | Shift of the gap (meV) | With the masses halved | Doubled | Error bar |
| --- | --- | --- | --- | --- |
| 0 | −141.5 | −110.1 | −176.5 | 35.1 |
| 150 | −188.0 | −153.3 | −218.9 | 34.7 |
| 300 | −260.4 | −221.6 | −282.3 | 38.8 |

Fröhlich's coupling constant, the sum of s e²k/2ħω averaged over directions, is 4.69 for holes and 8.45 for electrons with these masses. The carriers' calculation uses its own bands' thermally averaged masses and one effective phonon, so its constants differ.

### Thermal expansion

The expansion hasn't been calculated up to these temperatures, so the shifts are at a fixed lattice.

### Error bars and the sum

The sampling error is the standard error over the patterns. The error from the choice of levels is the difference from the wide groups' mean shifts, of −51.5 meV at 0 K, −114.7 meV at 150 K and −208.7 meV at 300 K. The error from the amplitudes is the shift times |1/√r − 1| at 0 K, and times |1/r − 1| above.

| T (K) | Sampling (meV) | Choice of levels (meV) | Supercell's size, by the wider groups (meV) | Amplitudes (meV) | In quadrature (meV) | DFT's restoring work over the harmonic one |
| --- | --- | --- | --- | --- | --- | --- |
| 0 | 17.5 | 15.9 | not tested | 2.3 | 23.8 | 1.07 |
| 150 | 33.7 | 31.5 | not tested | 17.1 | 49.2 | 1.13 |
| 300 | 50.7 | 57.7 | not tested | 45.6 | 89.3 | 1.21 |

The parts add up as follows, and their bars in quadrature.

| T (K) | In the supercell (meV) | By longer polar waves (meV) | In all (meV) |
| --- | --- | --- | --- |
| 0 | −67 ± 24 | −141 ± 35 | −208 ± 42 |
| 150 | −146 ± 49 | −188 ± 35 | −334 ± 60 |
| 300 | −266 ± 89 | −260 ± 39 | −526 ± 97 |

Between 150 and 300 K the slope is (−526 − (−334))/150 = −1.280 meV/K. The patterns' own slopes in the supercell are −0.608, −0.794 and −1.002 meV/K, with a standard error of 0.114. The errors from the levels, the size and the amplitudes change between those temperatures by 0.175, 0.000 and 0.190 meV/K, and all four in quadrature give ±0.282 meV/K.

If one phonon of energy E did it all, the supercell's shift would be A coth(E/2kT). A least-squares fit to the three temperatures gives A = −68.3 meV and E = 13.5 meV, and misses by at most 3.5 meV. Fitted one at a time, the patterns give 12.8, 11.4 and 15.4 meV, a standard error of 1.2. Fitted in the same way, the wider groups of levels give 13.1. The supercell's mean phonon has 18.9 meV.

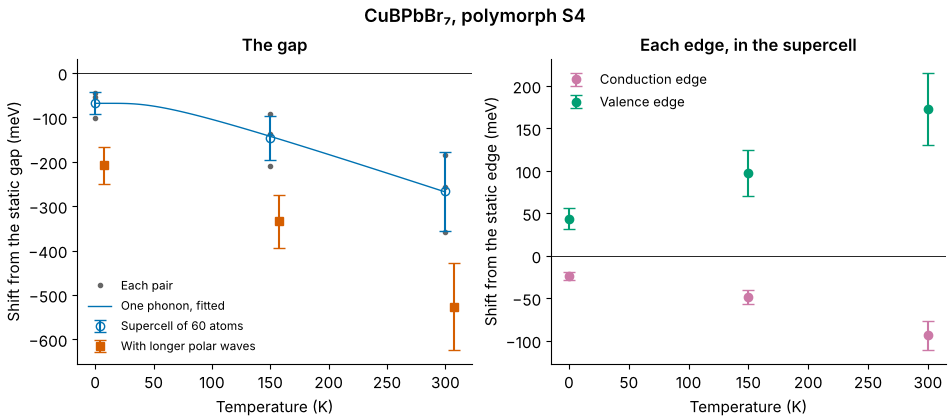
The gap's shift from its value with the atoms at rest, with its error bars (left), and each edge's shift in the main supercell, with its standard error (right). Points of one temperature are set a little apart.

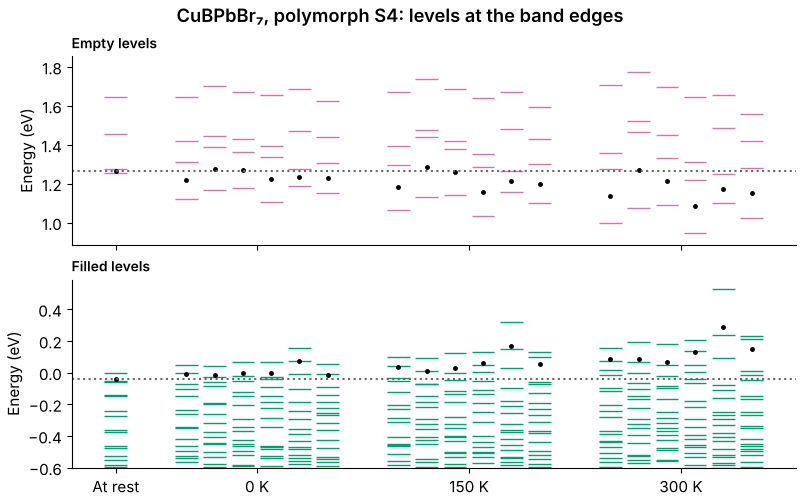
The levels at each band edge's wave vector in the main supercell, at rest and in each displaced arrangement that is used, measured from the highest filled level at rest. Black dots are the means that stand for the edges, and the dotted lines are those at rest.

### Limits

No bar covers the functional's error in the coupling. Self-trapping, spin disorder and spin–orbit coupling are left out. Each edge is followed at one wave vector and in one spin, and another may pass it.

1 of the supercell's 177 modes are imaginary or under 0.25 THz in the potential. They are given no amplitude, so their part of the harmonic shift is missing and no bar covers it.

The phonons are those of the potential's own structure, whose atoms lie up to 0.18 Å from DFT's.

Fröhlich's coupling constant is 4.7 for holes and 8.4 for electrons, from the masses at the very edges and summed over all polar phonons (thermally averaged masses and one effective phonon, as used for mobility, give other values). The longer polar waves are taken only to lowest order, which no bar covers.

The longer polar waves' part is for a free electron and a free hole, and would be smaller for a bound pair. Its bar is from halving and doubling the masses. They come from a run without a U that started from parallel spins, so this state's own may lie outside that range.

Thermal expansion is left out.

Harmonic motion would pass 25 pm at 600 K, so no harmonic displacements were made above 300 K.

### Wall time and hardware

Phonons by finite displacements in PET-MAD, supercells of 60 atoms: 94 s of wall time on 16 virtual x86-64 CPUs (AMD EPYC), loading included
